# Simulated properties of In2Ni3Si3, polymorph S3 (part 2 of 3)

The nominal charges in In2Ni3Si3 are In +3, Ni +2 and Si -4. A structure search gave the polymorphs and their orderings their names. Our DFT code, like VASP, is a plane-wave DFT code. These logs supplement a report on the compound, whose other calculations supply the inputs that aren't derived here.

S3, an ordered state, as partly relaxed in r²SCAN+rVV10 with no U, in fractional coordinates:
P1; a 3.753, b 4.750, c 54.648, α 88.1, β 88.1, γ 90.0
In 0.614 0.955 0.232
In 0.107 0.495 0.246
In 0.943 0.294 0.579
In 0.995 0.946 0.475
In 0.020 0.765 0.423
In 0.209 0.163 0.035
In 0.702 0.681 0.053
In 0.510 0.317 0.443
In 0.855 0.569 0.756
In 0.348 0.110 0.771
In 0.482 0.529 0.501
In 0.236 0.659 0.001
In 0.259 0.408 0.949
In 0.968 0.112 0.527
In 0.453 0.742 0.559
In 0.752 0.949 0.965
Si 0.570 0.417 0.321
Si 0.152 0.034 0.157
Si 0.640 0.565 0.180
Si 0.082 0.885 0.298
Si 0.592 0.175 0.277
Si 0.129 0.275 0.201
Si 0.165 0.575 0.129
Si 0.556 0.874 0.349
Si 0.045 0.399 0.373
Si 0.677 0.053 0.105
Si 0.188 0.337 0.083
Si 0.534 0.114 0.395
Si 0.810 0.034 0.846
Si 0.392 0.645 0.681
Si 0.881 0.178 0.705
Si 0.322 0.503 0.822
Si 0.833 0.793 0.801
Si 0.370 0.888 0.725
Si 0.406 0.187 0.653
Si 0.796 0.492 0.874
Si 0.285 0.018 0.897
Si 0.918 0.661 0.629
Si 0.429 0.945 0.608
Si 0.774 0.734 0.919
Ni 0.084 0.377 0.293
Ni 0.637 0.073 0.184
Ni 0.063 0.644 0.335
Ni 0.063 0.144 0.335
Ni 0.130 0.756 0.199
Ni 0.591 0.694 0.278
Ni 0.678 0.540 0.102
Ni 0.043 0.913 0.376
Ni 0.659 0.806 0.143
Ni 0.659 0.306 0.143
Ni 0.537 0.596 0.390
Ni 0.186 0.854 0.087
Ni 0.324 0.995 0.818
Ni 0.878 0.686 0.709
Ni 0.303 0.262 0.859
Ni 0.303 0.762 0.859
Ni 0.371 0.369 0.724
Ni 0.832 0.311 0.803
Ni 0.920 0.147 0.626
Ni 0.283 0.530 0.901
Ni 0.899 0.417 0.667
Ni 0.899 0.917 0.667
Ni 0.776 0.216 0.915
Ni 0.426 0.463 0.612
In has 0 to 3 Si at 2.71–3.45 Å (uncounted ones from 3.41); Ni has 5 or 6 Si at 2.28–2.65 Å; Si–Si contacts of 2.57–2.58 Å.
By those neighbours, the In polyhedra share corners and edges with one another and form isolated groups and chains; the Ni polyhedra share corners, edges and faces with one another and form sheets. All the bonds between cations and anions together form isolated groups and sheets.

A calculation below may use another cell or other axes, or relax the structure again.

## The vibrations under pressure: polymorph S3 of In2Ni3Si3

The modes are from r²SCAN+rVV10, in our DFT code. The log of the vibrations tells of the occupations.

Pressure shortens bonds and usually raises their frequencies, and a mode that falls instead may point to a coming distortion. The elastic constants and the atoms' shifts under strain, from strained cells, gave the cell and the atoms for a small pressure of each sign. Each of those cells then had its force constants calculated as the relaxed one had, by displacements of 0.015 Å in r²SCAN+rVV10, in our DFT code.

The relaxed cell was strained in each of the six ways, in both senses, with the atoms held at their fractional places. The stress in GPa, positive in tension, and the forces in eV/Å are from r²SCAN+rVV10 on a mesh of 10×8×1 k-points. Shears are engineering strains, and tensors are listed as xx, yy, zz, yz, xz and xy. Our DFT code returned:

```
strain xx +1%
stress 2.3040 0.9750 0.8275 -0.0411 -0.0066 -0.0036
Si1 0.00079 0.01804 0.02172
Si2 0.00033 -0.05360 -0.01275
Si3 -0.00073 0.02656 0.05531
Si4 0.00023 -0.02143 -0.05613
Si5 -0.00014 0.04663 0.04725
Si6 0.00026 -0.05454 -0.03541
Si7 0.00113 0.04861 0.00973
Si8 0.00028 -0.01470 -0.02394
Si9 -0.00018 0.03146 0.06890
Si10 -0.00063 -0.02914 -0.06666
Si11 0.00030 0.04046 0.04482
Si12 -0.00015 -0.03899 -0.05867
Si13 -0.00044 0.02824 0.02403
Si14 -0.00087 -0.01646 -0.03040
Si15 0.00049 0.02008 0.05046
Si16 -0.00001 -0.02391 -0.06188
Si17 0.00084 0.05304 0.04689
Si18 -0.00030 -0.04983 -0.04989
Si19 0.00015 0.01557 0.02363
Si20 -0.00077 -0.01879 -0.03056
Si21 0.00093 0.02465 0.06358
Si22 -0.00042 -0.03100 -0.06890
Si23 0.00095 0.03786 0.05810
Si24 -0.00067 -0.04799 -0.05146
Ni1 -0.00071 -0.00259 -0.03577
Ni2 -0.00014 0.00121 0.00528
Ni3 0.00058 0.00294 -0.00053
Ni4 -0.00053 -0.00159 -0.00134
Ni5 -0.00042 0.03337 -0.06270
Ni6 0.00011 -0.02696 0.05772
Ni7 -0.00125 0.01631 -0.00967
Ni8 0.00094 -0.01170 0.02604
Ni9 0.00017 0.00972 0.01141
Ni10 -0.00011 -0.00668 0.00427
Ni11 -0.00082 0.01692 -0.05313
Ni12 0.00009 -0.02809 0.04748
Ni13 0.00019 -0.00250 -0.02066
Ni14 -0.00007 0.00099 0.03922
Ni15 0.00020 0.00597 0.00271
Ni16 0.00032 -0.00309 0.00083
Ni17 -0.00057 0.02912 -0.04605
Ni18 0.00056 -0.03154 0.05466
Ni19 -0.00069 0.01183 -0.02389
Ni20 0.00036 -0.01525 0.00401
Ni21 -0.00027 -0.00539 0.00190
Ni22 0.00040 0.00158 0.00471
Ni23 0.00029 0.02591 -0.04709
Ni24 0.00054 -0.01731 0.05300
In1 -0.00087 -0.03502 -0.02728
In2 0.00121 0.03476 0.03268
In3 -0.00032 0.01895 0.04728
In4 0.00062 0.00462 0.00677
In5 0.00000 -0.01553 -0.04969
In6 -0.00089 -0.01163 0.03119
In7 0.00085 -0.00049 0.03517
In8 -0.00071 0.00462 0.03358
In9 0.00015 -0.02867 -0.04388
In10 -0.00088 0.03055 0.04156
In11 -0.00004 0.00025 -0.00130
In12 0.00065 0.01541 -0.01576
In13 -0.00053 -0.02239 -0.03763
In14 -0.00042 -0.00227 -0.00739
In15 0.00066 -0.00937 -0.03029
In16 -0.00004 0.02219 0.00479

strain xx -1%
stress -2.5538 -1.0580 -0.6868 -0.0213 -0.0056 -0.0031
Si1 0.00085 -0.03169 -0.04813
Si2 0.00040 -0.00845 0.04765
Si3 -0.00058 -0.00911 -0.05691
Si4 0.00037 0.01710 0.05174
Si5 -0.00018 -0.06640 -0.03910
Si6 -0.00033 0.05754 0.05849
Si7 0.00117 -0.00437 -0.02823
Si8 0.00031 0.03653 0.02379
Si9 -0.00044 -0.04313 -0.04900
Si10 -0.00056 0.03980 0.05451
Si11 -0.00022 -0.05241 -0.05202
Si12 0.00026 0.05079 0.04098
Si13 -0.00043 -0.02290 -0.03167
Si14 -0.00078 0.03478 0.03966
Si15 0.00045 -0.01951 -0.05694
Si16 -0.00004 0.01397 0.05007
Si17 0.00080 -0.05925 -0.04298
Si18 -0.00029 0.06278 0.03681
Si19 0.00030 -0.03708 -0.02408
Si20 -0.00067 0.03791 0.00272
Si21 0.00082 -0.04103 -0.05207
Si22 -0.00052 0.04332 0.05053
Si23 0.00091 -0.05146 -0.03989
Si24 -0.00056 0.04624 0.04027
Ni1 -0.00062 -0.00946 0.03882
Ni2 -0.00032 0.00955 -0.06394
Ni3 0.00062 0.01315 0.00632
Ni4 -0.00067 -0.01103 -0.00604
Ni5 -0.00019 -0.03842 0.04635
Ni6 0.00013 0.04548 -0.05038
Ni7 -0.00097 -0.01058 0.02795
Ni8 0.00076 0.01719 -0.02178
Ni9 0.00010 -0.00012 0.00319
Ni10 -0.00030 0.00327 0.00439
Ni11 -0.00061 -0.03619 0.06249
Ni12 0.00017 0.01804 -0.07625
Ni13 0.00035 -0.00948 0.04546
Ni14 -0.00036 0.00753 -0.03455
Ni15 0.00012 0.01179 0.00794
Ni16 0.00051 -0.01393 0.00494
Ni17 -0.00037 -0.04380 0.06089
Ni18 0.00040 0.04115 -0.05630
Ni19 -0.00047 -0.01561 0.02292
Ni20 -0.00006 0.01190 -0.03388
Ni21 -0.00015 -0.01444 -0.00464
Ni22 0.00044 0.01102 0.00868
Ni23 0.00024 -0.02642 0.08822
Ni24 0.00031 0.03504 -0.06299
In1 -0.00030 0.01846 0.06061
In2 0.00077 -0.01919 -0.05493
In3 -0.00030 -0.02373 -0.04056
In4 0.00072 0.00878 0.01777
In5 -0.00035 0.02712 0.03776
In6 -0.00121 0.02664 -0.01090
In7 0.00139 -0.01397 -0.01174
In8 -0.00054 -0.01432 0.03175
In9 0.00032 0.02767 0.04076
In10 -0.00086 -0.02446 -0.04342
In11 -0.00002 0.00049 -0.00131
In12 0.00048 -0.02478 0.02797
In13 -0.00045 0.01052 0.01831
In14 -0.00024 -0.00798 -0.01851
In15 0.00052 0.00996 -0.02912
In16 -0.00005 0.00917 -0.01846

strain yy +1%
stress 0.9638 2.4129 0.8915 0.0001 -0.0061 -0.0037
Si1 0.00077 -0.00943 -0.01522
Si2 0.00045 -0.02513 0.01772
Si3 -0.00056 -0.01127 0.00973
Si4 0.00035 0.01999 -0.00992
Si5 -0.00029 -0.06195 0.02174
Si6 -0.00013 0.05190 -0.00583
Si7 0.00129 0.01616 -0.01099
Si8 0.00025 0.01203 0.00660
Si9 -0.00033 -0.04338 0.01707
Si10 -0.00063 0.03942 -0.01483
Si11 -0.00009 -0.04669 0.03110
Si12 0.00028 0.04520 -0.04017
Si13 -0.00042 -0.00431 -0.00451
Si14 -0.00082 0.01235 0.00721
Si15 0.00053 -0.02265 0.00399
Si16 -0.00008 0.01793 -0.01664
Si17 0.00081 -0.05313 0.02112
Si18 -0.00042 0.05846 -0.02294
Si19 0.00028 -0.01243 -0.00729
Si20 -0.00068 0.01465 -0.01249
Si21 0.00081 -0.03741 0.01672
Si22 -0.00055 0.04408 -0.01619
Si23 0.00084 -0.04579 0.04069
Si24 -0.00056 0.03938 -0.03850
Ni1 -0.00064 -0.04605 -0.00086
Ni2 -0.00025 0.04134 -0.02821
Ni3 0.00062 0.00636 0.00071
Ni4 -0.00056 -0.00760 -0.00555
Ni5 -0.00036 -0.08208 -0.05302
Ni6 0.00018 0.08848 0.04689
Ni7 -0.00119 -0.04418 0.00957
Ni8 0.00079 0.05618 0.00179
Ni9 -0.00001 0.00786 0.00892
Ni10 -0.00012 -0.00194 0.00674
Ni11 -0.00068 -0.08008 -0.03425
Ni12 0.00027 0.05791 0.03977
Ni13 0.00017 -0.04356 0.00969
Ni14 -0.00031 0.04398 0.00482
Ni15 0.00018 0.00858 0.00326
Ni16 0.00037 -0.01158 0.00426
Ni17 -0.00039 -0.08649 -0.03590
Ni18 0.00060 0.08343 0.04427
Ni19 -0.00056 -0.05515 0.00017
Ni20 0.00019 0.04613 -0.01933
Ni21 -0.00024 -0.00866 0.00085
Ni22 0.00044 0.00879 0.00780
Ni23 0.00016 -0.07247 -0.02269
Ni24 0.00032 0.07902 0.03423
In1 -0.00053 -0.02243 0.03370
In2 0.00096 0.02248 -0.02665
In3 -0.00015 0.01070 -0.00239
In4 0.00081 0.00093 0.01601
In5 -0.00026 -0.00775 -0.00052
In6 -0.00095 0.01927 -0.00003
In7 0.00112 -0.00279 0.00585
In8 -0.00058 0.00037 0.01381
In9 0.00025 -0.01475 0.01357
In10 -0.00083 0.01664 -0.01764
In11 0.00001 0.00001 -0.00152
In12 0.00061 -0.01649 0.03306
In13 -0.00043 -0.02029 -0.00822
In14 -0.00049 0.00068 -0.01654
In15 0.00051 -0.00443 -0.01110
In16 -0.00015 0.03168 -0.03350

strain yy -1%
stress -1.0675 -2.7437 -0.6851 -0.0575 -0.0069 -0.0032
Si1 0.00090 -0.00394 -0.01092
Si2 0.00029 -0.03713 0.01689
Si3 -0.00069 0.03375 -0.00911
Si4 0.00021 -0.02998 0.00386
Si5 -0.00001 0.05313 -0.00846
Si6 0.00005 -0.05963 0.02346
Si7 0.00105 0.02792 -0.00880
Si8 0.00033 0.00983 -0.00610
Si9 -0.00023 0.03919 0.00654
Si10 -0.00063 -0.03571 -0.00125
Si11 0.00022 0.04524 -0.03221
Si12 -0.00026 -0.04211 0.01680
Si13 -0.00044 0.00925 -0.00282
Si14 -0.00089 0.00589 0.00120
Si15 0.00051 0.02889 -0.00911
Si16 -0.00001 -0.03277 0.00281
Si17 0.00086 0.05765 -0.01153
Si18 -0.00031 -0.05684 0.00492
Si19 0.00019 -0.00937 0.00658
Si20 -0.00080 0.00538 -0.01376
Si21 0.00094 0.02737 -0.00238
Si22 -0.00047 -0.03910 -0.00581
Si23 0.00111 0.04107 -0.01695
Si24 -0.00061 -0.05146 0.02177
Ni1 -0.00067 0.03525 -0.00174
Ni2 -0.00031 -0.03187 -0.02389
Ni3 0.00064 0.00941 0.00491
Ni4 -0.00069 -0.00495 -0.00201
Ni5 -0.00025 0.08505 0.03124
Ni6 0.00005 -0.07788 -0.03471
Ni7 -0.00106 0.05421 0.00481
Ni8 0.00090 -0.05526 0.00780
Ni9 0.00029 0.00196 0.00612
Ni10 -0.00031 -0.00120 0.00242
Ni11 -0.00073 0.06854 0.03787
Ni12 0.00000 -0.07325 -0.06181
Ni13 0.00039 0.03291 0.00908
Ni14 -0.00016 -0.03718 0.00579
Ni15 0.00011 0.00904 0.00685
Ni16 0.00047 -0.00547 0.00175
Ni17 -0.00054 0.08008 0.04619
Ni18 0.00040 -0.08179 -0.04062
Ni19 -0.00063 0.05609 -0.00659
Ni20 0.00019 -0.05233 -0.00794
Ni21 -0.00019 -0.01090 -0.00339
Ni22 0.00043 0.00386 0.00567
Ni23 0.00037 0.07766 0.05754
Ni24 0.00053 -0.06909 -0.03839
In1 -0.00067 0.00536 -0.00521
In2 0.00106 -0.00639 0.01017
In3 -0.00041 -0.01650 0.01443
In4 0.00058 0.01180 0.00519
In5 -0.00010 0.02017 -0.01680
In6 -0.00115 -0.00325 0.02249
In7 0.00116 -0.01184 0.01836
In8 -0.00071 -0.01118 0.05008
In9 0.00026 0.01362 -0.02243
In10 -0.00096 -0.01044 0.02117
In11 -0.00004 0.00057 -0.00111
In12 0.00060 0.00471 -0.02283
In13 -0.00065 0.00821 -0.01468
In14 -0.00024 -0.01005 -0.00584
In15 0.00066 0.00618 -0.04686
In16 0.00009 -0.00040 0.02131

strain zz +1%
stress 0.7008 0.7578 2.0769 0.0034 -0.0059 -0.0018
Si1 0.00081 -0.01515 -0.01450
Si2 0.00019 -0.02208 0.01660
Si3 -0.00059 0.03253 -0.07707
Si4 0.00025 -0.02744 0.07119
Si5 -0.00006 0.00206 0.01947
Si6 -0.00021 -0.00841 -0.00460
Si7 0.00094 0.01980 -0.02388
Si8 0.00036 0.01110 0.02250
Si9 -0.00039 0.02268 -0.05563
Si10 -0.00059 -0.02367 0.05834
Si11 -0.00004 0.00454 0.02390
Si12 0.00000 -0.00766 -0.03722
Si13 -0.00034 -0.00394 -0.00207
Si14 -0.00076 0.01713 0.00611
Si15 0.00046 0.02635 -0.07572
Si16 -0.00001 -0.03173 0.07160
Si17 0.00071 0.00661 0.01714
Si18 -0.00023 -0.00499 -0.02371
Si19 0.00016 -0.01049 -0.02304
Si20 -0.00067 0.01051 0.00156
Si21 0.00086 0.01935 -0.05943
Si22 -0.00040 -0.02300 0.05677
Si23 0.00103 0.00677 0.03831
Si24 -0.00055 -0.00940 -0.02300
Ni1 -0.00070 -0.01000 0.04766
Ni2 -0.00015 0.01246 -0.06952
Ni3 0.00056 0.01251 -0.00230
Ni4 -0.00060 -0.01013 -0.01020
Ni5 -0.00020 0.00194 0.00005
Ni6 0.00017 0.00427 -0.00087
Ni7 -0.00087 -0.00059 0.08127
Ni8 0.00082 0.00241 -0.06867
Ni9 0.00018 -0.00504 0.00793
Ni10 -0.00023 0.00570 0.00855
Ni11 -0.00073 0.00021 -0.03747
Ni12 0.00010 -0.00963 0.02158
Ni13 0.00025 -0.01209 0.05458
Ni14 -0.00016 0.00873 -0.04435
Ni15 0.00015 0.01332 0.00440
Ni16 0.00036 -0.01118 -0.00429
Ni17 -0.00053 -0.00284 0.01154
Ni18 0.00044 0.00120 -0.00922
Ni19 -0.00051 -0.00121 0.06978
Ni20 0.00004 0.00173 -0.08104
Ni21 -0.00013 -0.01369 0.00383
Ni22 0.00041 0.00893 0.01412
Ni23 0.00024 0.00293 -0.02294
Ni24 0.00051 -0.00106 0.03686
In1 -0.00039 0.00872 0.00129
In2 0.00081 -0.00949 0.00324
In3 -0.00041 -0.02999 0.06045
In4 0.00048 0.00974 -0.00927
In5 -0.00021 0.03371 -0.06309
In6 -0.00115 0.02680 0.05844
In7 0.00119 -0.01962 0.08655
In8 -0.00071 -0.02977 0.00224
In9 0.00032 0.01730 -0.01583
In10 -0.00091 -0.01428 0.01500
In11 -0.00006 0.00102 -0.00108
In12 0.00050 0.00486 -0.00762
In13 -0.00053 0.01584 -0.07904
In14 -0.00003 -0.00924 0.00852
In15 0.00063 0.02518 0.00035
In16 0.00013 -0.02111 -0.05507

strain zz -1%
stress -0.8167 -0.8234 -2.0635 -0.0571 -0.0077 -0.0045
Si1 0.00085 0.00146 -0.00031
Si2 0.00057 -0.04107 0.00674
Si3 -0.00065 -0.01556 0.09155
Si4 0.00033 0.02393 -0.09248
Si5 -0.00031 -0.01636 -0.00182
Si6 0.00016 0.00744 0.01855
Si7 0.00139 0.02497 0.01440
Si8 0.00027 0.01097 -0.03278
Si9 -0.00026 -0.03336 0.09143
Si10 -0.00065 0.03399 -0.08594
Si11 0.00006 -0.01238 -0.02310
Si12 0.00009 0.01533 0.01304
Si13 -0.00057 0.00940 0.00574
Si14 -0.00092 0.00081 -0.00858
Si15 0.00053 -0.02622 0.08586
Si16 -0.00003 0.02191 -0.09926
Si17 0.00086 -0.00863 -0.00464
Si18 -0.00033 0.01271 0.00064
Si19 0.00026 -0.01087 0.03295
Si20 -0.00080 0.00914 -0.03956
Si21 0.00088 -0.03492 0.08818
Si22 -0.00053 0.03409 -0.09108
Si23 0.00082 -0.01624 -0.01320
Si24 -0.00054 0.00239 0.00495
Ni1 -0.00080 -0.00278 -0.04925
Ni2 -0.00035 -0.00125 0.01623
Ni3 0.00074 0.00325 0.00735
Ni4 -0.00075 -0.00251 0.00352
Ni5 -0.00047 -0.00619 -0.02279
Ni6 0.00025 0.01243 0.01440
Ni7 -0.00152 0.00744 -0.07169
Ni8 0.00102 0.00365 0.07778
Ni9 0.00017 0.01591 0.00623
Ni10 -0.00020 -0.01052 0.00152
Ni11 -0.00079 -0.02061 0.04579
Ni12 0.00025 -0.00045 -0.04564
Ni13 0.00023 -0.00091 -0.03316
Ni14 -0.00015 0.00067 0.05422
Ni15 0.00010 0.00338 0.00699
Ni16 0.00050 -0.00428 0.00893
Ni17 -0.00058 -0.00983 -0.00282
Ni18 0.00062 0.00794 0.01276
Ni19 -0.00084 -0.00315 -0.07574
Ni20 0.00050 -0.00533 0.05670
Ni21 -0.00030 -0.00575 -0.00596
Ni22 0.00054 0.00344 -0.00120
Ni23 0.00020 -0.00430 0.05754
Ni24 0.00049 0.01990 -0.04595
In1 -0.00081 -0.02850 0.02954
In2 0.00124 0.02794 -0.02364
In3 -0.00015 0.02961 -0.05682
In4 0.00082 0.00477 0.03556
In5 -0.00014 -0.02619 0.05411
In6 -0.00105 -0.01589 -0.04327
In7 0.00119 0.00726 -0.06947
In8 -0.00066 0.02178 0.06717
In9 0.00003 -0.02126 0.01089
In10 -0.00075 0.02374 -0.01441
In11 0.00001 -0.00002 -0.00138
In12 0.00080 -0.01267 0.02070
In13 -0.00057 -0.03013 0.06458
In14 -0.00060 -0.00228 -0.03637
In15 0.00060 -0.02669 -0.06390
In16 -0.00030 0.05546 0.04967

strain yz +2%
stress -0.0988 0.0335 0.0873 1.1611 -0.0067 0.0003
Si1 0.00076 0.05723 -0.04188
Si2 0.00047 -0.09662 0.04882
Si3 -0.00034 0.02118 0.03519
Si4 0.00048 -0.01391 -0.04414
Si5 -0.00033 0.03978 0.01221
Si6 -0.00022 -0.04717 0.01164
Si7 0.00116 0.08431 -0.03201
Si8 0.00027 -0.04630 0.02133
Si9 -0.00020 0.00326 0.05542
Si10 -0.00087 -0.00520 -0.04555
Si11 -0.00017 0.07819 -0.01248
Si12 -0.00040 -0.07311 -0.01524
Si13 -0.00080 0.07047 -0.03388
Si14 -0.00064 -0.05375 0.03319
Si15 0.00065 0.01245 0.03740
Si16 -0.00020 -0.01799 -0.04378
Si17 0.00050 0.04613 0.00348
Si18 -0.00039 -0.04559 -0.01258
Si19 0.00027 0.04564 -0.02122
Si20 -0.00078 -0.05115 0.00115
Si21 0.00094 0.00185 0.05353
Si22 -0.00063 -0.00311 -0.05449
Si23 0.00116 0.07224 0.01516
Si24 -0.00039 -0.07006 -0.00830
Ni1 -0.00072 -0.03425 -0.04419
Ni2 -0.00041 0.04049 0.01995
Ni3 0.00063 0.00396 0.00440
Ni4 -0.00097 -0.00737 -0.00969
Ni5 -0.00033 -0.05202 -0.02011
Ni6 0.00023 0.05965 0.01886
Ni7 -0.00133 -0.01165 -0.03875
Ni8 0.00100 0.02704 0.03259
Ni9 0.00019 0.00408 -0.00530
Ni10 -0.00025 0.00128 0.01314
Ni11 -0.00081 -0.07612 0.00689
Ni12 0.00010 0.06381 -0.00760
Ni13 0.00042 -0.04104 -0.03633
Ni14 -0.00049 0.03321 0.04856
Ni15 -0.00003 0.00930 0.01075
Ni16 0.00061 -0.01289 0.00132
Ni17 -0.00025 -0.05831 -0.00742
Ni18 0.00052 0.05696 0.01188
Ni19 -0.00068 -0.02608 -0.03051
Ni20 0.00046 0.02330 0.03656
Ni21 -0.00033 -0.00626 -0.00219
Ni22 0.00071 0.00848 0.01232
Ni23 0.00017 -0.06648 -0.00043
Ni24 0.00058 0.07505 -0.00792
In1 -0.00061 0.02655 0.06218
In2 0.00106 -0.02786 -0.06055
In3 0.00005 -0.01796 -0.04756
In4 0.00079 0.01792 0.00388
In5 -0.00034 0.02069 0.04436
In6 -0.00108 -0.01489 0.08013
In7 0.00182 0.00833 -0.00062
In8 -0.00090 -0.03718 -0.00710
In9 0.00012 0.03568 0.04805
In10 -0.00069 -0.03260 -0.04745
In11 0.00026 -0.00006 -0.00155
In12 0.00095 0.01267 -0.00124
In13 -0.00063 0.01534 0.02124
In14 -0.00049 -0.01623 -0.00390
In15 0.00064 0.03358 0.01082
In16 -0.00022 -0.04691 -0.07043

strain yz -2%
stress -0.0539 -0.0806 -0.0334 -1.2081 -0.0043 -0.0063
Si1 0.00085 -0.07040 0.01965
Si2 0.00030 0.03209 -0.01801
Si3 -0.00078 0.00059 -0.01476
Si4 0.00014 0.00619 0.01610
Si5 -0.00008 -0.05736 0.00244
Si6 0.00005 0.05006 0.00529
Si7 0.00089 -0.03815 0.01607
Si8 0.00047 0.06732 -0.02567
Si9 -0.00048 -0.01019 -0.01619
Si10 -0.00031 0.01152 0.01507
Si11 -0.00013 -0.08533 0.00775
Si12 0.00052 0.08548 -0.00539
Si13 -0.00028 -0.06338 0.03080
Si14 -0.00076 0.07132 -0.02825
Si15 0.00013 -0.00796 -0.02036
Si16 0.00029 0.00344 0.01046
Si17 0.00068 -0.05186 0.00637
Si18 0.00010 0.05633 -0.00817
Si19 0.00011 -0.06616 0.02549
Si20 -0.00051 0.06944 -0.03334
Si21 0.00068 -0.01373 -0.02343
Si22 -0.00024 0.01055 0.01680
Si23 0.00062 -0.08655 0.00641
Si24 -0.00064 0.06446 -0.00894
Ni1 -0.00059 0.02242 0.03376
Ni2 -0.00022 -0.02855 -0.06423
Ni3 0.00052 0.01330 0.00225
Ni4 -0.00041 -0.00458 0.00465
Ni5 -0.00030 0.04891 -0.00438
Ni6 0.00018 -0.04473 -0.00345
Ni7 -0.00070 0.01809 0.04307
Ni8 0.00061 -0.02322 -0.01752
Ni9 0.00033 0.00572 0.02007
Ni10 -0.00041 -0.00727 -0.00552
Ni11 -0.00055 0.05921 0.00020
Ni12 0.00004 -0.07200 -0.01974
Ni13 0.00021 0.02860 0.04743
Ni14 -0.00002 -0.02412 -0.03018
Ni15 0.00005 0.00766 -0.00093
Ni16 0.00038 -0.00222 0.00645
Ni17 -0.00060 0.04659 0.01463
Ni18 0.00038 -0.04905 -0.00539
Ni19 -0.00044 0.02377 0.01872
Ni20 0.00004 -0.02652 -0.05189
Ni21 -0.00008 -0.01484 -0.00167
Ni22 0.00028 0.00338 -0.00084
Ni23 0.00039 0.06567 0.04006
Ni24 0.00020 -0.05951 -0.00012
In1 -0.00025 -0.04186 -0.03742
In2 0.00066 0.04227 0.04567
In3 -0.00079 0.01355 0.05722
In4 0.00052 -0.00604 0.02301
In5 0.00006 -0.00930 -0.05937
In6 -0.00111 0.03058 -0.05518
In7 0.00087 -0.02194 0.01895
In8 -0.00043 0.02758 0.07403
In9 0.00017 -0.03621 -0.05893
In10 -0.00085 0.03833 0.05396
In11 -0.00019 0.00074 -0.00102
In12 0.00020 -0.02605 0.01132
In13 -0.00018 -0.02878 -0.03926
In14 -0.00016 0.00766 -0.02431
In15 0.00061 -0.03317 -0.07204
In16 -0.00005 0.07819 0.06175

strain xz +2%
stress -0.1353 -0.0140 0.0791 -0.0328 1.2302 0.0640
Si1 0.09074 -0.00447 -0.00695
Si2 -0.08923 -0.03241 0.01055
Si3 0.10454 0.00997 -0.00065
Si4 -0.10786 -0.00346 -0.00224
Si5 0.11661 -0.00893 0.00563
Si6 -0.11777 0.00009 0.00958
Si7 0.07430 0.02353 -0.00276
Si8 -0.07397 0.00830 -0.00619
Si9 0.12051 -0.00366 0.01131
Si10 -0.11723 0.00401 -0.00584
Si11 0.11416 -0.00558 -0.00317
Si12 -0.12771 0.00439 -0.00971
Si13 0.08867 0.00304 0.00260
Si14 -0.09036 0.00710 -0.00194
Si15 0.10875 0.00157 -0.00302
Si16 -0.10832 -0.00583 -0.00599
Si17 0.12031 -0.00182 0.00362
Si18 -0.11847 0.00537 -0.00833
Si19 0.07408 -0.00819 0.00646
Si20 -0.07424 0.00867 -0.02028
Si21 0.12154 -0.00638 0.00686
Si22 -0.12082 0.00388 -0.01050
Si23 0.12838 -0.00539 0.00976
Si24 -0.12289 -0.00269 -0.00628
Ni1 -0.13740 -0.00547 -0.00227
Ni2 0.13823 0.00463 -0.02441
Ni3 -0.00540 0.00775 0.00279
Ni4 -0.00570 -0.00603 -0.00336
Ni5 -0.09304 -0.00225 -0.01169
Ni6 0.09648 0.00930 0.00710
Ni7 -0.10531 0.00380 0.00291
Ni8 0.10389 0.00258 0.00735
Ni9 0.00577 0.00463 0.00685
Ni10 0.00294 -0.00173 0.00473
Ni11 -0.13207 -0.00939 0.00140
Ni12 0.13029 -0.00486 -0.01064
Ni13 -0.13671 -0.00581 0.00736
Ni14 0.13641 0.00355 0.00643
Ni15 -0.00446 0.00880 0.00530
Ni16 -0.00420 -0.00794 0.00287
Ni17 -0.09623 -0.00748 0.00391
Ni18 0.09580 0.00511 0.00317
Ni19 -0.10363 -0.00144 -0.00579
Ni20 0.10797 -0.00181 -0.00994
Ni21 0.00607 -0.00973 -0.00117
Ni22 0.00515 0.00613 0.00608
Ni23 -0.14593 -0.00054 0.01527
Ni24 0.13114 0.00856 -0.00173
In1 -0.04683 -0.00778 0.02021
In2 0.04771 0.00711 -0.01430
In3 0.05874 -0.00406 0.00076
In4 -0.00353 0.00834 0.01245
In5 -0.05949 0.00751 -0.00330
In6 0.02925 0.00916 0.01084
In7 0.03252 -0.00834 0.00921
In8 -0.01173 -0.00404 0.03301
In9 -0.04518 0.00056 0.00147
In10 0.04320 0.00201 -0.00370
In11 0.00030 0.00043 -0.00144
In12 -0.01928 -0.00757 0.00887
In13 -0.04706 -0.00610 -0.00729
In14 0.00427 -0.00682 -0.01315
In15 0.01168 -0.00055 -0.03003
In16 0.02168 0.01869 -0.00869

strain xz -2%
stress -0.1332 -0.0150 0.0751 -0.0306 -1.2404 -0.0691
Si1 -0.08927 -0.00585 -0.00654
Si2 0.09011 -0.03203 0.01088
Si3 -0.10580 0.00904 -0.00009
Si4 0.10842 -0.00274 -0.00221
Si5 -0.11698 -0.00862 0.00514
Si6 0.11767 0.00096 0.01001
Si7 -0.07213 0.02320 -0.00273
Si8 0.07465 0.00924 -0.00668
Si9 -0.12129 -0.00385 0.01127
Si10 0.11625 0.00391 -0.00579
Si11 -0.11429 -0.00600 -0.00371
Si12 0.12791 0.00462 -0.00970
Si13 -0.08963 0.00297 0.00258
Si14 0.08887 0.00764 -0.00163
Si15 -0.10787 0.00084 -0.00313
Si16 0.10817 -0.00521 -0.00603
Si17 -0.11869 -0.00229 0.00310
Si18 0.11801 0.00504 -0.00749
Si19 -0.07378 -0.00875 0.00614
Si20 0.07288 0.00894 -0.02022
Si21 -0.11979 -0.00690 0.00673
Si22 0.12013 0.00437 -0.01064
Si23 -0.12688 -0.00512 0.00978
Si24 0.12154 -0.00220 -0.00554
Ni1 0.13621 -0.00493 -0.00167
Ni2 -0.13863 0.00453 -0.02501
Ni3 0.00660 0.00745 0.00263
Ni4 0.00450 -0.00580 -0.00296
Ni5 0.09251 -0.00238 -0.01186
Ni6 -0.09628 0.00903 0.00771
Ni7 0.10304 0.00418 0.00267
Ni8 -0.10220 0.00211 0.00733
Ni9 -0.00553 0.00461 0.00662
Ni10 -0.00341 -0.00148 0.00408
Ni11 0.13034 -0.00920 0.00104
Ni12 -0.13002 -0.00511 -0.01015
Ni13 0.13724 -0.00520 0.00763
Ni14 -0.13673 0.00326 0.00533
Ni15 0.00482 0.00883 0.00544
Ni16 0.00505 -0.00820 0.00307
Ni17 0.09534 -0.00705 0.00366
Ni18 -0.09488 0.00473 0.00338
Ni19 0.10243 -0.00137 -0.00514
Ni20 -0.10781 -0.00235 -0.00994
Ni21 -0.00649 -0.00946 -0.00131
Ni22 -0.00431 0.00599 0.00597
Ni23 0.14626 -0.00036 0.01518
Ni24 -0.13006 0.00840 -0.00148
In1 0.04581 -0.00739 0.01977
In2 -0.04592 0.00648 -0.01469
In3 -0.05946 -0.00518 0.00064
In4 0.00506 0.00903 0.01199
In5 0.05930 0.00800 -0.00317
In6 -0.03105 0.00791 0.01183
In7 -0.03031 -0.00711 0.00859
In8 0.01038 -0.00454 0.03263
In9 0.04569 0.00116 0.00178
In10 -0.04489 0.00157 -0.00401
In11 -0.00022 0.00010 -0.00123
In12 0.02058 -0.00734 0.00898
In13 0.04625 -0.00561 -0.00662
In14 -0.00527 -0.00723 -0.01252
In15 -0.01035 0.00046 -0.02982
In16 -0.02181 0.01822 -0.00986

strain xy +2%
stress -0.1439 -0.0407 0.0791 -0.0171 0.0642 1.6707
Si1 0.02016 -0.00587 -0.01701
Si2 -0.01509 -0.03182 0.02066
Si3 0.01790 0.01053 -0.00135
Si4 -0.01843 -0.00445 -0.00217
Si5 0.07608 -0.00725 0.00430
Si6 -0.07476 -0.00077 0.01076
Si7 0.02054 0.02283 -0.01283
Si8 -0.01828 0.01030 0.00326
Si9 0.04509 -0.00353 0.00869
Si10 -0.04137 0.00376 -0.00428
Si11 0.05434 -0.00365 -0.00237
Si12 -0.05693 0.00298 -0.00978
Si13 0.01674 0.00295 -0.00683
Si14 -0.01982 0.00805 0.00855
Si15 0.01894 0.00248 -0.00328
Si16 -0.01772 -0.00718 -0.00505
Si17 0.07455 -0.00033 0.00233
Si18 -0.07669 0.00387 -0.00720
Si19 0.01936 -0.00988 -0.00319
Si20 -0.02375 0.00907 -0.01041
Si21 0.04149 -0.00606 0.00398
Si22 -0.04644 0.00386 -0.00789
Si23 0.05831 -0.00374 0.00989
Si24 -0.05798 -0.00314 -0.00572
Ni1 0.04098 -0.00592 0.00552
Ni2 -0.04331 0.00500 -0.03177
Ni3 -0.00163 0.00892 0.00374
Ni4 0.00111 -0.00697 -0.00286
Ni5 0.06335 -0.00099 -0.00717
Ni6 -0.06380 0.00786 0.00320
Ni7 0.06781 0.00285 0.01168
Ni8 -0.06759 0.00247 -0.00081
Ni9 0.00080 0.00408 0.00672
Ni10 -0.00320 -0.00137 0.00417
Ni11 0.04977 -0.00819 0.00603
Ni12 -0.04536 -0.00531 -0.01653
Ni13 0.04450 -0.00578 0.01464
Ni14 -0.04186 0.00429 -0.00157
Ni15 0.00043 0.00961 0.00541
Ni16 0.00417 -0.00880 0.00332
Ni17 0.06339 -0.00605 0.00772
Ni18 -0.06304 0.00345 -0.00156
Ni19 0.06758 -0.00183 0.00216
Ni20 -0.06603 -0.00172 -0.01762
Ni21 0.00229 -0.01074 -0.00235
Ni22 -0.00179 0.00684 0.00588
Ni23 0.04545 -0.00031 0.02158
Ni24 -0.04999 0.00757 -0.00625
In1 -0.06253 -0.00743 0.01534
In2 0.06226 0.00665 -0.00993
In3 0.05185 -0.00147 0.00400
In4 -0.00599 0.00884 0.00974
In5 -0.05252 0.00505 -0.00651
In6 -0.02975 0.00955 0.00676
In7 0.02147 -0.00837 0.01388
In8 0.01347 -0.00521 0.03313
In9 -0.06210 0.00055 -0.00234
In10 0.06138 0.00213 0.00086
In11 0.00056 0.00050 -0.00127
In12 0.03380 -0.00427 0.00455
In13 -0.03349 -0.00493 -0.01052
In14 0.00611 -0.00769 -0.01023
In15 -0.01350 0.00063 -0.03039
In16 0.00870 0.01349 -0.00345

strain xy -2%
stress -0.1430 -0.0397 0.0744 -0.0227 -0.0722 -1.6779
Si1 -0.01886 -0.00551 -0.01877
Si2 0.01603 -0.03149 0.02105
Si3 -0.01916 0.01032 -0.00142
Si4 0.01910 -0.00409 -0.00224
Si5 -0.07669 -0.00643 0.00443
Si6 0.07497 -0.00157 0.01061
Si7 -0.01849 0.02271 -0.01291
Si8 0.01880 0.00978 0.00428
Si9 -0.04575 -0.00363 0.00895
Si10 0.04031 0.00375 -0.00388
Si11 -0.05463 -0.00348 -0.00166
Si12 0.05705 0.00259 -0.00947
Si13 -0.01770 0.00327 -0.00783
Si14 0.01830 0.00812 0.00969
Si15 -0.01811 0.00206 -0.00291
Si16 0.01771 -0.00690 -0.00531
Si17 -0.07321 -0.00004 0.00239
Si18 0.07631 0.00319 -0.00695
Si19 -0.01896 -0.00994 -0.00403
Si20 0.02238 0.00883 -0.01018
Si21 -0.03981 -0.00630 0.00370
Si22 0.04562 0.00402 -0.00852
Si23 -0.05657 -0.00343 0.00961
Si24 0.05684 -0.00359 -0.00603
Ni1 -0.04216 -0.00624 0.00638
Ni2 0.04261 0.00495 -0.03135
Ni3 0.00267 0.00815 0.00349
Ni4 -0.00217 -0.00671 -0.00296
Ni5 -0.06377 -0.00102 -0.00737
Ni6 0.06395 0.00823 0.00348
Ni7 -0.06967 0.00309 0.01073
Ni8 0.06918 0.00256 -0.00209
Ni9 -0.00036 0.00380 0.00690
Ni10 0.00263 -0.00109 0.00392
Ni11 -0.05099 -0.00790 0.00564
Ni12 0.04533 -0.00530 -0.01657
Ni13 -0.04376 -0.00560 0.01486
Ni14 0.04137 0.00415 -0.00230
Ni15 -0.00026 0.00900 0.00518
Ni16 -0.00322 -0.00850 0.00348
Ni17 -0.06411 -0.00607 0.00709
Ni18 0.06381 0.00369 -0.00122
Ni19 -0.06872 -0.00170 0.00318
Ni20 0.06631 -0.00169 -0.01733
Ni21 -0.00256 -0.00980 -0.00155
Ni22 0.00250 0.00671 0.00570
Ni23 -0.04483 -0.00031 0.02196
Ni24 0.05065 0.00713 -0.00552
In1 0.06131 -0.00749 0.01526
In2 -0.06025 0.00685 -0.01006
In3 -0.05269 -0.00252 0.00462
In4 0.00737 0.00961 0.00947
In5 0.05243 0.00570 -0.00680
In6 0.02760 0.00839 0.00697
In7 -0.01878 -0.00694 0.01297
In8 -0.01467 -0.00590 0.03309
In9 0.06235 0.00052 -0.00199
In10 -0.06286 0.00224 0.00084
In11 -0.00062 0.00026 -0.00130
In12 -0.03254 -0.00449 0.00534
In13 0.03259 -0.00455 -0.01123
In14 -0.00686 -0.00788 -0.01033
In15 0.01465 0.00140 -0.03039
In16 -0.00897 0.01305 -0.00277
```

### The squeezed cell

Its vectors, as rows in Å, are:

```
 3.7578  -0.0005   0.0008
 0.0004   4.7141   0.0018
 1.8695   1.8468  54.2457
```

It returned this stress in GPa, positive in tension:

```
-1.1901   0.0011   0.0010
 0.0011  -1.1824  -0.0070
 0.0010  -0.0070  -1.2138
```

So its pressure is +1.1949 GPa from the relaxed cell's 0.0006, at a volume -1.20% from it. The largest force left on an atom is 13.2 meV/Å. Its displaced cells returned these forces in eV/Å, with the shifts in Å:

```
at rest
Si1 0.00001 -0.00270 0.00310
Si2 -0.00004 0.00208 -0.00232
Si3 -0.00003 -0.00100 -0.00095
Si4 -0.00003 0.00076 0.00230
Si5 0.00009 -0.00015 0.00270
Si6 0.00003 -0.00007 -0.00213
Si7 0.00002 -0.00245 0.00134
Si8 0.00005 0.00312 -0.00217
Si9 -0.00002 -0.00155 -0.00275
Si10 -0.00018 0.00121 0.00196
Si11 0.00020 0.00052 0.00402
Si12 -0.00013 0.00199 -0.00334
Si13 -0.00003 -0.00021 0.00196
Si14 0.00001 0.00243 -0.00262
Si15 -0.00004 -0.00072 -0.00195
Si16 0.00000 0.00010 0.00168
Si17 -0.00009 -0.00051 0.00232
Si18 0.00012 0.00019 -0.00222
Si19 -0.00005 -0.00284 0.00223
Si20 -0.00001 0.00174 -0.00219
Si21 0.00011 -0.00138 -0.00074
Si22 0.00006 0.00150 0.00265
Si23 0.00009 -0.00178 0.00293
Si24 -0.00009 -0.00066 -0.00339
Ni1 -0.00007 0.00104 -0.00042
Ni2 0.00019 -0.00112 -0.00017
Ni3 -0.00014 0.00044 -0.00122
Ni4 0.00018 0.00050 -0.00068
Ni5 -0.00008 0.00074 -0.00001
Ni6 0.00000 -0.00078 -0.00033
Ni7 0.00015 0.00184 0.00079
Ni8 -0.00011 0.00014 -0.00351
Ni9 -0.00002 0.00030 0.00099
Ni10 -0.00016 -0.00056 0.00016
Ni11 0.00006 0.00054 0.00105
Ni12 -0.00004 -0.00155 0.00275
Ni13 -0.00011 0.00056 -0.00065
Ni14 0.00009 -0.00082 -0.00024
Ni15 0.00002 0.00036 -0.00110
Ni16 0.00024 0.00017 -0.00088
Ni17 -0.00004 0.00066 -0.00011
Ni18 0.00001 -0.00038 -0.00034
Ni19 0.00010 -0.00026 0.00361
Ni20 -0.00015 -0.00011 -0.00062
Ni21 0.00009 -0.00038 0.00105
Ni22 -0.00011 -0.00043 0.00074
Ni23 -0.00010 0.00037 -0.00154
Ni24 0.00001 -0.00051 -0.00111
In1 0.00015 0.00086 -0.00132
In2 -0.00024 -0.00074 0.00121
In3 -0.00016 0.00020 0.00081
In4 0.00002 -0.00418 -0.00422
In5 0.00013 -0.00044 -0.00056
In6 0.00025 -0.00130 0.00422
In7 -0.00037 -0.00174 0.00568
In8 -0.00007 -0.00350 -0.00108
In9 0.00009 0.00081 -0.00057
In10 -0.00005 -0.00089 0.00146
In11 -0.00005 0.00027 0.00000
In12 0.00003 0.00708 0.00054
In13 0.00013 -0.00204 -0.01301
In14 0.00000 0.00400 0.00412
In15 0.00004 0.00355 0.00112
In16 0.00005 -0.00232 0.00097

Si1 moved by 0.01500 0.00000 0.00000
Si1 -0.20905 -0.00301 0.00229
Si2 -0.00008 0.00209 -0.00231
Si3 -0.00004 -0.00100 -0.00094
Si4 0.00483 0.00077 0.00222
Si5 0.00329 -0.00019 0.00269
Si6 0.00037 -0.00009 -0.00212
Si7 0.00002 -0.00246 0.00134
Si8 0.01981 0.00307 -0.00203
Si9 0.00091 -0.00154 -0.00271
Si10 -0.00017 0.00121 0.00196
Si11 0.00019 0.00052 0.00402
Si12 0.00112 0.00197 -0.00335
Si13 -0.00004 -0.00022 0.00196
Si14 0.00002 0.00243 -0.00262
Si15 -0.00006 -0.00071 -0.00195
Si16 0.00000 0.00010 0.00168
Si17 -0.00008 -0.00051 0.00232
Si18 0.00013 0.00018 -0.00222
Si19 -0.00007 -0.00283 0.00222
Si20 -0.00002 0.00175 -0.00219
Si21 0.00012 -0.00139 -0.00073
Si22 0.00007 0.00151 0.00265
Si23 0.00006 -0.00178 0.00294
Si24 -0.00010 -0.00066 -0.00339
Ni1 0.03535 0.00092 -0.00175
Ni2 0.00023 -0.00111 -0.00018
Ni3 0.08412 0.00238 0.00010
Ni4 0.05457 -0.00094 0.00016
Ni5 -0.00009 0.00074 -0.00001
Ni6 0.00186 -0.00077 -0.00038
Ni7 0.00015 0.00184 0.00080
Ni8 0.00085 0.00017 -0.00351
Ni9 -0.00001 0.00029 0.00099
Ni10 -0.00011 -0.00056 0.00016
Ni11 0.00071 0.00053 0.00101
Ni12 -0.00002 -0.00155 0.00275
Ni13 -0.00010 0.00056 -0.00064
Ni14 0.00009 -0.00082 -0.00024
Ni15 0.00002 0.00036 -0.00110
Ni16 0.00025 0.00017 -0.00088
Ni17 -0.00002 0.00066 -0.00011
Ni18 0.00000 -0.00038 -0.00035
Ni19 0.00010 -0.00026 0.00362
Ni20 -0.00015 -0.00011 -0.00063
Ni21 0.00010 -0.00039 0.00104
Ni22 -0.00013 -0.00042 0.00074
Ni23 -0.00008 0.00037 -0.00154
Ni24 0.00003 -0.00052 -0.00111
In1 0.00026 0.00087 -0.00131
In2 0.00024 -0.00074 0.00119
In3 -0.00016 0.00020 0.00081
In4 0.00010 -0.00418 -0.00422
In5 0.00067 -0.00044 -0.00056
In6 0.00027 -0.00129 0.00422
In7 -0.00037 -0.00175 0.00568
In8 -0.00016 -0.00349 -0.00108
In9 0.00011 0.00081 -0.00058
In10 -0.00006 -0.00089 0.00147
In11 -0.00009 0.00027 0.00000
In12 0.00004 0.00708 0.00054
In13 0.00014 -0.00204 -0.01302
In14 0.00000 0.00400 0.00411
In15 0.00004 0.00354 0.00112
In16 0.00005 -0.00232 0.00097

Si1 moved by -0.01500 0.00000 0.00000
Si1 0.20907 -0.00286 0.00239
Si2 -0.00001 0.00207 -0.00231
Si3 -0.00001 -0.00100 -0.00095
Si4 -0.00490 0.00077 0.00223
Si5 -0.00312 -0.00018 0.00271
Si6 -0.00030 -0.00007 -0.00214
Si7 0.00002 -0.00244 0.00134
Si8 -0.01970 0.00306 -0.00203
Si9 -0.00095 -0.00154 -0.00270
Si10 -0.00018 0.00120 0.00197
Si11 0.00022 0.00052 0.00403
Si12 -0.00138 0.00197 -0.00335
Si13 -0.00002 -0.00021 0.00195
Si14 0.00000 0.00243 -0.00262
Si15 -0.00001 -0.00072 -0.00196
Si16 -0.00001 0.00010 0.00168
Si17 -0.00010 -0.00050 0.00231
Si18 0.00011 0.00020 -0.00222
Si19 -0.00003 -0.00284 0.00222
Si20 -0.00001 0.00174 -0.00220
Si21 0.00010 -0.00137 -0.00074
Si22 0.00004 0.00150 0.00265
Si23 0.00012 -0.00178 0.00292
Si24 -0.00007 -0.00066 -0.00339
Ni1 -0.03550 0.00091 -0.00178
Ni2 0.00015 -0.00112 -0.00018
Ni3 -0.08439 0.00231 0.00002
Ni4 -0.05422 -0.00101 0.00017
Ni5 -0.00008 0.00074 -0.00001
Ni6 -0.00185 -0.00078 -0.00039
Ni7 0.00015 0.00184 0.00078
Ni8 -0.00106 0.00017 -0.00354
Ni9 -0.00003 0.00030 0.00099
Ni10 -0.00022 -0.00056 0.00017
Ni11 -0.00060 0.00053 0.00103
Ni12 -0.00006 -0.00155 0.00274
Ni13 -0.00012 0.00056 -0.00066
Ni14 0.00009 -0.00082 -0.00024
Ni15 0.00002 0.00036 -0.00110
Ni16 0.00023 0.00017 -0.00087
Ni17 -0.00005 0.00066 -0.00011
Ni18 0.00002 -0.00037 -0.00033
Ni19 0.00010 -0.00026 0.00362
Ni20 -0.00015 -0.00012 -0.00062
Ni21 0.00007 -0.00038 0.00106
Ni22 -0.00010 -0.00043 0.00074
Ni23 -0.00011 0.00038 -0.00154
Ni24 0.00000 -0.00051 -0.00110
In1 0.00005 0.00086 -0.00131
In2 -0.00072 -0.00073 0.00119
In3 -0.00015 0.00020 0.00080
In4 -0.00007 -0.00417 -0.00422
In5 -0.00040 -0.00043 -0.00055
In6 0.00022 -0.00131 0.00422
In7 -0.00036 -0.00174 0.00568
In8 0.00002 -0.00350 -0.00108
In9 0.00008 0.00081 -0.00057
In10 -0.00004 -0.00089 0.00146
In11 -0.00002 0.00027 0.00000
In12 0.00003 0.00707 0.00054
In13 0.00013 -0.00205 -0.01300
In14 -0.00001 0.00398 0.00412
In15 0.00003 0.00355 0.00111
In16 0.00004 -0.00231 0.00097

Si1 moved by 0.00000 0.01500 0.00001
Si1 -0.00008 -0.09239 -0.02855
Si2 -0.00004 0.00205 -0.00220
Si3 -0.00004 -0.00092 -0.00120
Si4 -0.00003 0.01155 0.00251
Si5 0.00008 0.00333 0.00993
Si6 0.00003 -0.00038 -0.00261
Si7 0.00002 -0.00241 0.00122
Si8 0.00005 0.02425 0.00654
Si9 -0.00003 -0.00334 -0.00227
Si10 -0.00017 0.00123 0.00186
Si11 0.00021 0.00065 0.00394
Si12 -0.00013 0.00207 -0.00256
Si13 -0.00002 -0.00024 0.00196
Si14 0.00001 0.00251 -0.00258
Si15 -0.00003 -0.00076 -0.00193
Si16 -0.00001 0.00013 0.00168
Si17 -0.00010 -0.00051 0.00228
Si18 0.00012 0.00019 -0.00223
Si19 -0.00005 -0.00284 0.00218
Si20 -0.00001 0.00176 -0.00218
Si21 0.00011 -0.00142 -0.00074
Si22 0.00006 0.00145 0.00272
Si23 0.00008 -0.00181 0.00290
Si24 -0.00009 -0.00061 -0.00335
Ni1 -0.00006 0.00320 -0.00146
Ni2 0.00019 -0.00119 -0.00072
Ni3 -0.00010 0.03052 0.01600
Ni4 0.00024 0.02639 -0.00990
Ni5 -0.00007 0.00080 0.00112
Ni6 -0.00001 -0.00272 0.00643
Ni7 0.00015 0.00183 0.00083
Ni8 -0.00011 -0.00004 -0.00340
Ni9 -0.00002 0.00032 0.00080
Ni10 -0.00017 -0.00073 0.00036
Ni11 0.00005 0.00100 0.00155
Ni12 -0.00006 -0.00165 0.00281
Ni13 -0.00011 0.00058 -0.00066
Ni14 0.00010 -0.00085 -0.00014
Ni15 0.00003 0.00034 -0.00112
Ni16 0.00023 0.00017 -0.00087
Ni17 -0.00003 0.00067 -0.00016
Ni18 0.00001 -0.00038 -0.00032
Ni19 0.00010 -0.00023 0.00369
Ni20 -0.00015 -0.00013 -0.00063
Ni21 0.00009 -0.00043 0.00106
Ni22 -0.00011 -0.00036 0.00068
Ni23 -0.00010 0.00037 -0.00154
Ni24 0.00001 -0.00049 -0.00118
In1 0.00016 0.00224 -0.00086
In2 -0.00024 -0.00213 0.00133
In3 -0.00016 0.00021 0.00088
In4 0.00002 -0.00395 -0.00464
In5 0.00014 -0.00046 -0.00096
In6 0.00025 -0.00124 0.00419
In7 -0.00037 -0.00182 0.00564
In8 -0.00007 -0.00377 -0.00104
In9 0.00009 0.00085 -0.00058
In10 -0.00005 -0.00091 0.00148
In11 -0.00006 0.00026 -0.00010
In12 0.00003 0.00708 0.00063
In13 0.00013 -0.00204 -0.01303
In14 0.00000 0.00394 0.00426
In15 0.00004 0.00352 0.00130
In16 0.00005 -0.00233 0.00096

Si1 moved by 0.00000 -0.01500 -0.00001
Si1 0.00011 0.08698 0.03255
Si2 -0.00005 0.00211 -0.00241
Si3 -0.00002 -0.00108 -0.00068
Si4 -0.00003 -0.01003 0.00184
Si5 0.00009 -0.00367 -0.00464
Si6 0.00003 0.00022 -0.00164
Si7 0.00002 -0.00250 0.00144
Si8 0.00005 -0.01778 -0.00987
Si9 -0.00001 0.00019 -0.00318
Si10 -0.00018 0.00118 0.00207
Si11 0.00019 0.00039 0.00410
Si12 -0.00014 0.00199 -0.00413
Si13 -0.00004 -0.00019 0.00195
Si14 0.00001 0.00234 -0.00266
Si15 -0.00004 -0.00067 -0.00198
Si16 0.00000 0.00007 0.00168
Si17 -0.00009 -0.00050 0.00236
Si18 0.00011 0.00018 -0.00221
Si19 -0.00004 -0.00282 0.00226
Si20 -0.00002 0.00173 -0.00221
Si21 0.00012 -0.00134 -0.00073
Si22 0.00005 0.00155 0.00259
Si23 0.00010 -0.00175 0.00297
Si24 -0.00008 -0.00071 -0.00343
Ni1 -0.00009 -0.00120 0.00074
Ni2 0.00019 -0.00104 0.00036
Ni3 -0.00017 -0.02922 -0.01774
Ni4 0.00011 -0.02605 0.00927
Ni5 -0.00010 0.00068 -0.00115
Ni6 0.00002 0.00127 -0.00719
Ni7 0.00015 0.00184 0.00076
Ni8 -0.00011 0.00033 -0.00363
Ni9 -0.00002 0.00028 0.00117
Ni10 -0.00016 -0.00039 -0.00003
Ni11 0.00006 0.00009 0.00060
Ni12 -0.00003 -0.00145 0.00268
Ni13 -0.00011 0.00054 -0.00064
Ni14 0.00009 -0.00079 -0.00035
Ni15 0.00002 0.00038 -0.00108
Ni16 0.00025 0.00016 -0.00088
Ni17 -0.00004 0.00064 -0.00006
Ni18 0.00001 -0.00038 -0.00037
Ni19 0.00010 -0.00030 0.00354
Ni20 -0.00015 -0.00010 -0.00061
Ni21 0.00009 -0.00034 0.00104
Ni22 -0.00011 -0.00049 0.00079
Ni23 -0.00009 0.00038 -0.00153
Ni24 0.00001 -0.00054 -0.00102
In1 0.00015 -0.00052 -0.00177
In2 -0.00024 0.00064 0.00109
In3 -0.00015 0.00018 0.00074
In4 0.00002 -0.00439 -0.00381
In5 0.00013 -0.00042 -0.00016
In6 0.00025 -0.00136 0.00426
In7 -0.00037 -0.00166 0.00572
In8 -0.00008 -0.00323 -0.00112
In9 0.00010 0.00078 -0.00057
In10 -0.00006 -0.00086 0.00145
In11 -0.00005 0.00029 0.00010
In12 0.00003 0.00707 0.00045
In13 0.00013 -0.00205 -0.01299
In14 -0.00001 0.00406 0.00397
In15 0.00004 0.00356 0.00093
In16 0.00005 -0.00230 0.00098

Si1 moved by 0.00052 0.00051 0.01498
Si1 -0.00727 -0.03628 -0.09022
Si2 -0.00004 0.00210 -0.00168
Si3 -0.00003 -0.00094 -0.00035
Si4 0.00013 0.00377 -0.00494
Si5 0.00020 0.00943 0.02600
Si6 0.00005 -0.00030 -0.00247
Si7 0.00003 -0.00239 0.00121
Si8 0.00073 0.01250 0.00488
Si9 0.00001 -0.00137 0.00841
Si10 -0.00019 0.00112 0.00198
Si11 0.00022 0.00062 0.00420
Si12 -0.00009 0.00115 -0.00181
Si13 -0.00003 -0.00018 0.00192
Si14 0.00001 0.00245 -0.00261
Si15 -0.00004 -0.00068 -0.00203
Si16 -0.00001 0.00004 0.00169
Si17 -0.00007 -0.00051 0.00233
Si18 0.00012 0.00015 -0.00216
Si19 -0.00005 -0.00279 0.00242
Si20 -0.00002 0.00173 -0.00217
Si21 0.00011 -0.00136 -0.00073
Si22 0.00006 0.00149 0.00266
Si23 0.00009 -0.00174 0.00283
Si24 -0.00010 -0.00069 -0.00335
Ni1 0.00107 0.00617 0.02417
Ni2 0.00019 -0.00123 -0.00139
Ni3 0.00289 0.01593 0.01214
Ni4 0.00210 -0.00755 0.01316
Ni5 -0.00009 0.00075 -0.00091
Ni6 0.00005 -0.00086 -0.00168
Ni7 0.00014 0.00187 0.00079
Ni8 -0.00006 -0.00090 -0.00038
Ni9 -0.00002 0.00034 0.00071
Ni10 -0.00017 -0.00074 -0.00001
Ni11 0.00007 0.00034 0.00175
Ni12 -0.00004 -0.00168 0.00266
Ni13 -0.00011 0.00055 -0.00063
Ni14 0.00009 -0.00074 -0.00030
Ni15 0.00003 0.00035 -0.00107
Ni16 0.00024 0.00019 -0.00091
Ni17 -0.00004 0.00067 -0.00006
Ni18 0.00001 -0.00039 -0.00036
Ni19 0.00010 -0.00025 0.00352
Ni20 -0.00015 -0.00010 -0.00064
Ni21 0.00009 -0.00050 0.00084
Ni22 -0.00011 -0.00040 0.00071
Ni23 -0.00009 0.00039 -0.00154
Ni24 0.00001 -0.00056 -0.00116
In1 0.00016 0.00218 0.00028
In2 -0.00023 -0.00105 0.00436
In3 -0.00016 0.00024 0.00086
In4 0.00002 -0.00440 -0.00469
In5 0.00015 -0.00029 0.00027
In6 0.00025 -0.00136 0.00420
In7 -0.00038 -0.00178 0.00594
In8 -0.00008 -0.00313 -0.00117
In9 0.00010 0.00080 -0.00052
In10 -0.00006 -0.00086 0.00142
In11 -0.00005 0.00034 -0.00006
In12 0.00003 0.00717 0.00049
In13 0.00013 -0.00200 -0.01301
In14 -0.00001 0.00396 0.00403
In15 0.00004 0.00358 0.00114
In16 0.00005 -0.00235 0.00101

Si1 moved by -0.00052 -0.00051 -0.01498
Si1 0.00719 0.03079 0.09938
Si2 -0.00005 0.00204 -0.00289
Si3 -0.00002 -0.00107 -0.00151
Si4 -0.00020 -0.00232 0.00976
Si5 -0.00003 -0.01031 -0.02152
Si6 0.00002 0.00017 -0.00176
Si7 0.00001 -0.00252 0.00145
Si8 -0.00063 -0.00573 -0.00914
Si9 -0.00005 -0.00180 -0.01374
Si10 -0.00017 0.00129 0.00192
Si11 0.00018 0.00043 0.00384
Si12 -0.00017 0.00278 -0.00490
Si13 -0.00003 -0.00025 0.00200
Si14 0.00001 0.00241 -0.00264
Si15 -0.00004 -0.00075 -0.00188
Si16 0.00000 0.00015 0.00166
Si17 -0.00011 -0.00050 0.00231
Si18 0.00012 0.00022 -0.00228
Si19 -0.00005 -0.00288 0.00204
Si20 -0.00001 0.00176 -0.00222
Si21 0.00011 -0.00140 -0.00074
Si22 0.00005 0.00152 0.00264
Si23 0.00009 -0.00184 0.00304
Si24 -0.00008 -0.00062 -0.00343
Ni1 -0.00141 -0.00434 -0.02637
Ni2 0.00018 -0.00099 0.00098
Ni3 -0.00297 -0.01476 -0.01485
Ni4 -0.00163 0.00844 -0.01459
Ni5 -0.00008 0.00073 0.00085
Ni6 -0.00005 -0.00030 0.00020
Ni7 0.00016 0.00180 0.00081
Ni8 -0.00015 0.00116 -0.00647
Ni9 -0.00002 0.00027 0.00126
Ni10 -0.00016 -0.00038 0.00032
Ni11 0.00004 0.00075 0.00040
Ni12 -0.00004 -0.00142 0.00283
Ni13 -0.00012 0.00057 -0.00068
Ni14 0.00009 -0.00090 -0.00018
Ni15 0.00002 0.00037 -0.00113
Ni16 0.00024 0.00015 -0.00084
Ni17 -0.00003 0.00065 -0.00016
Ni18 0.00001 -0.00036 -0.00033
Ni19 0.00010 -0.00028 0.00370
Ni20 -0.00015 -0.00013 -0.00060
Ni21 0.00009 -0.00027 0.00126
Ni22 -0.00011 -0.00045 0.00076
Ni23 -0.00011 0.00036 -0.00153
Ni24 0.00001 -0.00047 -0.00104
In1 0.00014 -0.00048 -0.00295
In2 -0.00025 -0.00042 -0.00205
In3 -0.00015 0.00015 0.00076
In4 0.00001 -0.00395 -0.00377
In5 0.00012 -0.00058 -0.00143
In6 0.00024 -0.00124 0.00425
In7 -0.00035 -0.00170 0.00544
In8 -0.00006 -0.00384 -0.00100
In9 0.00009 0.00083 -0.00063
In10 -0.00005 -0.00091 0.00151
In11 -0.00006 0.00020 0.00007
In12 0.00004 0.00698 0.00059
In13 0.00013 -0.00208 -0.01302
In14 0.00000 0.00404 0.00422
In15 0.00003 0.00351 0.00108
In16 0.00005 -0.00228 0.00093

Si2 moved by 0.01500 0.00000 0.00000
Si1 -0.00002 -0.00269 0.00310
Si2 -0.20849 0.00236 -0.00156
Si3 0.00467 -0.00102 -0.00087
Si4 -0.00008 0.00075 0.00230
Si5 0.00050 -0.00015 0.00272
Si6 0.00327 -0.00005 -0.00214
Si7 0.01976 -0.00241 0.00121
Si8 0.00004 0.00311 -0.00217
Si9 -0.00003 -0.00154 -0.00275
Si10 0.00106 0.00120 0.00193
Si11 0.00120 0.00054 0.00405
Si12 -0.00013 0.00198 -0.00334
Si13 -0.00002 -0.00021 0.00196
Si14 -0.00001 0.00244 -0.00262
Si15 -0.00003 -0.00073 -0.00195
Si16 -0.00002 0.00010 0.00168
Si17 -0.00010 -0.00051 0.00231
Si18 0.00012 0.00019 -0.00222
Si19 -0.00005 -0.00284 0.00223
Si20 -0.00001 0.00174 -0.00220
Si21 0.00009 -0.00138 -0.00075
Si22 0.00006 0.00150 0.00266
Si23 0.00011 -0.00177 0.00293
Si24 -0.00007 -0.00067 -0.00338
Ni1 0.00002 0.00104 -0.00041
Ni2 0.03558 -0.00100 0.00114
Ni3 -0.00015 0.00044 -0.00122
Ni4 0.00024 0.00050 -0.00069
Ni5 0.00180 0.00073 0.00006
Ni6 -0.00001 -0.00078 -0.00034
Ni7 0.00110 0.00181 0.00080
Ni8 -0.00015 0.00014 -0.00351
Ni9 0.08243 -0.00161 -0.00028
Ni10 0.05558 0.00091 -0.00065
Ni11 0.00009 0.00054 0.00104
Ni12 0.00070 -0.00154 0.00277
Ni13 -0.00011 0.00055 -0.00066
Ni14 0.00010 -0.00081 -0.00025
Ni15 0.00004 0.00037 -0.00109
Ni16 0.00021 0.00016 -0.00087
Ni17 -0.00004 0.00066 -0.00011
Ni18 0.00003 -0.00038 -0.00034
Ni19 0.00011 -0.00026 0.00361
Ni20 -0.00015 -0.00011 -0.00062
Ni21 0.00009 -0.00038 0.00106
Ni22 -0.00011 -0.00043 0.00073
Ni23 -0.00010 0.00037 -0.00154
Ni24 0.00001 -0.00051 -0.00111
In1 0.00073 0.00085 -0.00130
In2 -0.00019 -0.00073 0.00121
In3 -0.00017 0.00019 0.00081
In4 0.00001 -0.00418 -0.00423
In5 0.00014 -0.00044 -0.00056
In6 0.00028 -0.00131 0.00421
In7 -0.00011 -0.00174 0.00568
In8 -0.00005 -0.00349 -0.00108
In9 0.00008 0.00081 -0.00057
In10 -0.00004 -0.00089 0.00147
In11 -0.00004 0.00027 0.00000
In12 0.00001 0.00708 0.00054
In13 0.00012 -0.00205 -0.01301
In14 0.00000 0.00400 0.00412
In15 0.00003 0.00355 0.00112
In16 0.00004 -0.00231 0.00096

Si2 moved by -0.01500 0.00000 0.00000
Si1 0.00005 -0.00270 0.00309
Si2 0.20840 0.00218 -0.00158
Si3 -0.00472 -0.00100 -0.00087
Si4 0.00002 0.00077 0.00229
Si5 -0.00033 -0.00014 0.00269
Si6 -0.00321 -0.00003 -0.00210
Si7 -0.01972 -0.00239 0.00119
Si8 0.00007 0.00312 -0.00217
Si9 -0.00002 -0.00155 -0.00275
Si10 -0.00142 0.00121 0.00192
Si11 -0.00080 0.00052 0.00404
Si12 -0.00014 0.00199 -0.00334
Si13 -0.00004 -0.00021 0.00196
Si14 0.00003 0.00242 -0.00262
Si15 -0.00004 -0.00071 -0.00195
Si16 0.00001 0.00010 0.00168
Si17 -0.00008 -0.00050 0.00233
Si18 0.00012 0.00018 -0.00223
Si19 -0.00004 -0.00283 0.00222
Si20 -0.00002 0.00175 -0.00219
Si21 0.00013 -0.00139 -0.00073
Si22 0.00006 0.00151 0.00265
Si23 0.00008 -0.00179 0.00294
Si24 -0.00010 -0.00065 -0.00340
Ni1 -0.00016 0.00104 -0.00042
Ni2 -0.03521 -0.00099 0.00123
Ni3 -0.00013 0.00044 -0.00121
Ni4 0.00011 0.00050 -0.00067
Ni5 -0.00197 0.00073 0.00005
Ni6 0.00002 -0.00078 -0.00031
Ni7 -0.00080 0.00182 0.00080
Ni8 -0.00007 0.00014 -0.00352
Ni9 -0.08247 -0.00155 -0.00028
Ni10 -0.05591 0.00097 -0.00073
Ni11 0.00002 0.00054 0.00105
Ni12 -0.00078 -0.00153 0.00277
Ni13 -0.00012 0.00057 -0.00065
Ni14 0.00008 -0.00083 -0.00023
Ni15 0.00001 0.00035 -0.00110
Ni16 0.00026 0.00018 -0.00088
Ni17 -0.00003 0.00066 -0.00011
Ni18 0.00000 -0.00038 -0.00034
Ni19 0.00009 -0.00026 0.00361
Ni20 -0.00015 -0.00012 -0.00062
Ni21 0.00008 -0.00038 0.00105
Ni22 -0.00012 -0.00042 0.00074
Ni23 -0.00009 0.00038 -0.00154
Ni24 0.00001 -0.00052 -0.00110
In1 -0.00042 0.00086 -0.00129
In2 -0.00029 -0.00075 0.00120
In3 -0.00015 0.00021 0.00080
In4 0.00002 -0.00417 -0.00422
In5 0.00012 -0.00044 -0.00056
In6 0.00021 -0.00130 0.00422
In7 -0.00062 -0.00174 0.00568
In8 -0.00009 -0.00350 -0.00108
In9 0.00011 0.00081 -0.00058
In10 -0.00007 -0.00089 0.00146
In11 -0.00007 0.00027 0.00000
In12 0.00005 0.00708 0.00054
In13 0.00015 -0.00204 -0.01301
In14 -0.00001 0.00399 0.00411
In15 0.00005 0.00354 0.00112
In16 0.00005 -0.00232 0.00098

Si2 moved by 0.00000 0.01500 0.00001
Si1 0.00002 -0.00273 0.00312
Si2 0.00002 -0.08686 -0.03297
Si3 -0.00002 0.00969 -0.00056
Si4 -0.00004 0.00079 0.00213
Si5 0.00010 -0.00054 0.00233
Si6 0.00004 0.00373 0.00522
Si7 0.00003 0.01751 0.00990
Si8 0.00006 0.00312 -0.00234
Si9 -0.00002 -0.00153 -0.00278
Si10 -0.00018 -0.00036 0.00219
Si11 0.00020 0.00018 0.00490
Si12 -0.00015 0.00213 -0.00349
Si13 -0.00003 -0.00020 0.00199
Si14 0.00001 0.00239 -0.00258
Si15 -0.00004 -0.00067 -0.00197
Si16 0.00000 0.00008 0.00170
Si17 -0.00010 -0.00052 0.00226
Si18 0.00011 0.00017 -0.00218
Si19 -0.00004 -0.00281 0.00225
Si20 -0.00002 0.00177 -0.00220
Si21 0.00011 -0.00139 -0.00059
Si22 0.00005 0.00149 0.00261
Si23 0.00010 -0.00175 0.00296
Si24 -0.00008 -0.00087 -0.00345
Ni1 -0.00007 0.00092 -0.00097
Ni2 0.00017 0.00065 -0.00122
Ni3 -0.00014 0.00042 -0.00134
Ni4 0.00017 0.00040 -0.00055
Ni5 -0.00011 -0.00170 0.00747
Ni6 0.00001 -0.00063 0.00066
Ni7 0.00015 0.00156 0.00099
Ni8 -0.00010 0.00020 -0.00333
Ni9 -0.00004 0.03040 0.01707
Ni10 -0.00019 0.02638 -0.00973
Ni11 0.00005 0.00044 0.00111
Ni12 -0.00003 -0.00092 0.00324
Ni13 -0.00012 0.00051 -0.00057
Ni14 0.00008 -0.00080 -0.00032
Ni15 0.00002 0.00036 -0.00108
Ni16 0.00024 0.00019 -0.00094
Ni17 -0.00003 0.00068 -0.00007
Ni18 0.00002 -0.00037 -0.00034
Ni19 0.00010 -0.00030 0.00361
Ni20 -0.00015 -0.00004 -0.00070
Ni21 0.00009 -0.00038 0.00099
Ni22 -0.00011 -0.00044 0.00073
Ni23 -0.00010 0.00042 -0.00162
Ni24 0.00001 -0.00052 -0.00110
In1 0.00014 -0.00062 -0.00111
In2 -0.00024 0.00054 0.00174
In3 -0.00015 0.00021 0.00079
In4 0.00000 -0.00411 -0.00418
In5 0.00014 -0.00052 -0.00067
In6 0.00025 -0.00126 0.00415
In7 -0.00036 -0.00183 0.00471
In8 -0.00007 -0.00342 -0.00103
In9 0.00010 0.00079 -0.00051
In10 -0.00005 -0.00087 0.00145
In11 -0.00005 0.00025 -0.00005
In12 0.00003 0.00728 0.00080
In13 0.00013 -0.00193 -0.01291
In14 0.00001 0.00404 0.00412
In15 0.00003 0.00351 0.00112
In16 0.00004 -0.00231 0.00113

Si2 moved by 0.00000 -0.01500 -0.00001
Si1 0.00001 -0.00266 0.00306
Si2 -0.00011 0.09075 0.03053
Si3 -0.00003 -0.01167 -0.00108
Si4 -0.00002 0.00073 0.00246
Si5 0.00007 0.00025 0.00306
Si6 0.00002 -0.00381 -0.00931
Si7 0.00001 -0.02240 -0.00829
Si8 0.00005 0.00311 -0.00197
Si9 -0.00002 -0.00156 -0.00271
Si10 -0.00017 0.00281 0.00172
Si11 0.00021 0.00079 0.00315
Si12 -0.00011 0.00184 -0.00318
Si13 -0.00003 -0.00024 0.00193
Si14 0.00001 0.00247 -0.00266
Si15 -0.00004 -0.00076 -0.00194
Si16 -0.00001 0.00012 0.00166
Si17 -0.00008 -0.00049 0.00239
Si18 0.00013 0.00021 -0.00226
Si19 -0.00005 -0.00286 0.00220
Si20 -0.00001 0.00172 -0.00219
Si21 0.00011 -0.00137 -0.00088
Si22 0.00006 0.00151 0.00269
Si23 0.00009 -0.00182 0.00291
Si24 -0.00009 -0.00046 -0.00333
Ni1 -0.00008 0.00116 0.00014
Ni2 0.00021 -0.00277 0.00073
Ni3 -0.00013 0.00046 -0.00110
Ni4 0.00018 0.00060 -0.00082
Ni5 -0.00006 0.00309 -0.00738
Ni6 0.00000 -0.00093 -0.00131
Ni7 0.00015 0.00208 0.00057
Ni8 -0.00011 0.00009 -0.00372
Ni9 0.00001 -0.03024 -0.01578
Ni10 -0.00014 -0.02686 0.00933
Ni11 0.00006 0.00065 0.00098
Ni12 -0.00005 -0.00218 0.00222
Ni13 -0.00011 0.00062 -0.00074
Ni14 0.00010 -0.00084 -0.00016
Ni15 0.00002 0.00036 -0.00111
Ni16 0.00024 0.00016 -0.00082
Ni17 -0.00004 0.00063 -0.00015
Ni18 0.00000 -0.00039 -0.00035
Ni19 0.00010 -0.00022 0.00362
Ni20 -0.00015 -0.00019 -0.00054
Ni21 0.00009 -0.00038 0.00112
Ni22 -0.00012 -0.00042 0.00074
Ni23 -0.00009 0.00033 -0.00146
Ni24 0.00002 -0.00050 -0.00111
In1 0.00016 0.00236 -0.00152
In2 -0.00024 -0.00201 0.00066
In3 -0.00016 0.00019 0.00082
In4 0.00003 -0.00424 -0.00428
In5 0.00013 -0.00035 -0.00045
In6 0.00025 -0.00134 0.00430
In7 -0.00037 -0.00165 0.00667
In8 -0.00007 -0.00358 -0.00114
In9 0.00009 0.00083 -0.00064
In10 -0.00006 -0.00090 0.00148
In11 -0.00006 0.00029 0.00004
In12 0.00004 0.00687 0.00026
In13 0.00013 -0.00216 -0.01311
In14 -0.00002 0.00395 0.00412
In15 0.00004 0.00358 0.00112
In16 0.00005 -0.00233 0.00083

Si2 moved by 0.00052 0.00051 0.01498
Si1 0.00001 -0.00258 0.00366
Si2 -0.00714 -0.03255 -0.09796
Si3 0.00012 0.00231 -0.00830
Si4 -0.00003 0.00086 0.00288
Si5 0.00010 -0.00043 0.00214
Si6 0.00015 0.00997 0.02226
Si7 0.00069 0.00727 0.00704
Si8 0.00006 0.00308 -0.00204
Si9 -0.00002 -0.00162 -0.00269
Si10 -0.00013 0.00131 0.01289
Si11 0.00023 0.00000 0.00553
Si12 -0.00012 0.00212 -0.00312
Si13 -0.00003 -0.00028 0.00201
Si14 0.00001 0.00247 -0.00268
Si15 -0.00004 -0.00077 -0.00195
Si16 0.00000 0.00022 0.00162
Si17 -0.00010 -0.00056 0.00235
Si18 0.00012 0.00022 -0.00221
Si19 -0.00005 -0.00291 0.00220
Si20 -0.00001 0.00179 -0.00213
Si21 0.00011 -0.00138 -0.00077
Si22 0.00006 0.00152 0.00265
Si23 0.00008 -0.00175 0.00297
Si24 -0.00009 -0.00058 -0.00356
Ni1 -0.00007 0.00094 -0.00154
Ni2 0.00145 0.00428 0.02514
Ni3 -0.00014 0.00038 -0.00160
Ni4 0.00018 0.00032 -0.00088
Ni5 -0.00002 0.00063 -0.00072
Ni6 0.00000 -0.00085 -0.00110
Ni7 0.00018 0.00059 0.00429
Ni8 -0.00011 0.00029 -0.00363
Ni9 0.00273 0.01547 0.01465
Ni10 0.00171 -0.00860 0.01417
Ni11 0.00006 0.00047 0.00095
Ni12 -0.00002 -0.00169 0.00354
Ni13 -0.00012 0.00062 -0.00080
Ni14 0.00010 -0.00087 -0.00015
Ni15 0.00002 0.00032 -0.00133
Ni16 0.00024 0.00012 -0.00078
Ni17 -0.00003 0.00068 -0.00016
Ni18 0.00002 -0.00035 -0.00030
Ni19 0.00010 -0.00026 0.00365
Ni20 -0.00015 -0.00011 -0.00067
Ni21 0.00008 -0.00039 0.00111
Ni22 -0.00011 -0.00041 0.00074
Ni23 -0.00010 0.00030 -0.00139
Ni24 0.00001 -0.00049 -0.00112
In1 0.00017 0.00046 0.00206
In2 -0.00024 0.00064 0.00292
In3 -0.00015 0.00015 0.00082
In4 0.00001 -0.00417 -0.00423
In5 0.00013 -0.00041 -0.00040
In6 0.00025 -0.00109 0.00430
In7 -0.00035 -0.00154 0.00621
In8 -0.00006 -0.00357 -0.00117
In9 0.00010 0.00085 -0.00062
In10 -0.00005 -0.00094 0.00155
In11 -0.00005 0.00024 0.00008
In12 0.00004 0.00694 0.00041
In13 0.00014 -0.00187 -0.01314
In14 0.00000 0.00403 0.00412
In15 0.00004 0.00356 0.00112
In16 0.00004 -0.00240 0.00108

Si2 moved by -0.00052 -0.00051 -0.01498
Si1 0.00002 -0.00279 0.00246
Si2 0.00715 0.03685 0.09029
Si3 -0.00018 -0.00424 0.00617
Si4 -0.00003 0.00065 0.00168
Si5 0.00007 0.00012 0.00324
Si6 -0.00008 -0.00956 -0.02557
Si7 -0.00066 -0.01276 -0.00438
Si8 0.00005 0.00315 -0.00227
Si9 -0.00002 -0.00147 -0.00278
Si10 -0.00023 0.00119 -0.00911
Si11 0.00018 0.00107 0.00255
Si12 -0.00014 0.00184 -0.00357
Si13 -0.00003 -0.00015 0.00190
Si14 0.00001 0.00239 -0.00256
Si15 -0.00004 -0.00066 -0.00196
Si16 -0.00001 -0.00002 0.00174
Si17 -0.00008 -0.00045 0.00229
Si18 0.00012 0.00016 -0.00223
Si19 -0.00005 -0.00276 0.00225
Si20 -0.00001 0.00170 -0.00225
Si21 0.00011 -0.00139 -0.00070
Si22 0.00006 0.00148 0.00265
Si23 0.00010 -0.00181 0.00290
Si24 -0.00008 -0.00074 -0.00323
Ni1 -0.00008 0.00113 0.00077
Ni2 -0.00088 -0.00629 -0.02416
Ni3 -0.00013 0.00049 -0.00083
Ni4 0.00018 0.00069 -0.00046
Ni5 -0.00015 0.00047 0.00152
Ni6 0.00001 -0.00072 0.00049
Ni7 0.00011 0.00311 -0.00295
Ni8 -0.00010 0.00000 -0.00342
Ni9 -0.00296 -0.01513 -0.01239
Ni10 -0.00215 0.00757 -0.01375
Ni11 0.00005 0.00063 0.00115
Ni12 -0.00007 -0.00141 0.00190
Ni13 -0.00010 0.00051 -0.00051
Ni14 0.00009 -0.00077 -0.00034
Ni15 0.00002 0.00040 -0.00087
Ni16 0.00023 0.00022 -0.00098
Ni17 -0.00004 0.00064 -0.00007
Ni18 0.00001 -0.00040 -0.00039
Ni19 0.00010 -0.00027 0.00358
Ni20 -0.00015 -0.00013 -0.00058
Ni21 0.00009 -0.00038 0.00099
Ni22 -0.00011 -0.00044 0.00073
Ni23 -0.00009 0.00045 -0.00170
Ni24 0.00002 -0.00053 -0.00109
In1 0.00014 0.00125 -0.00461
In2 -0.00024 -0.00209 -0.00049
In3 -0.00016 0.00025 0.00080
In4 0.00002 -0.00418 -0.00421
In5 0.00014 -0.00046 -0.00074
In6 0.00024 -0.00150 0.00415
In7 -0.00038 -0.00195 0.00523
In8 -0.00008 -0.00342 -0.00100
In9 0.00009 0.00077 -0.00052
In10 -0.00005 -0.00084 0.00138
In11 -0.00005 0.00029 -0.00009
In12 0.00003 0.00720 0.00069
In13 0.00013 -0.00220 -0.01288
In14 -0.00001 0.00396 0.00412
In15 0.00004 0.00353 0.00111
In16 0.00005 -0.00225 0.00088

Si3 moved by 0.01500 0.00000 0.00000
Si1 0.00000 -0.00270 0.00309
Si2 0.00465 0.00211 -0.00227
Si3 -0.11258 -0.00140 -0.00342
Si4 -0.00009 0.00076 0.00230
Si5 -0.00022 -0.00015 0.00270
Si6 0.03895 -0.00098 -0.00145
Si7 0.00099 -0.00246 0.00134
Si8 0.00006 0.00313 -0.00216
Si9 0.00001 -0.00155 -0.00274
Si10 -0.00028 0.00121 0.00199
Si11 0.00025 0.00052 0.00402
Si12 -0.00015 0.00199 -0.00334
Si13 -0.00003 -0.00021 0.00195
Si14 0.00002 0.00243 -0.00262
Si15 -0.00004 -0.00071 -0.00195
Si16 0.00002 0.00010 0.00168
Si17 -0.00006 -0.00050 0.00232
Si18 0.00013 0.00019 -0.00222
Si19 -0.00005 -0.00284 0.00223
Si20 0.00000 0.00175 -0.00219
Si21 0.00012 -0.00139 -0.00074
Si22 0.00005 0.00151 0.00265
Si23 0.00009 -0.00178 0.00293
Si24 -0.00012 -0.00066 -0.00339
Ni1 -0.00009 0.00105 -0.00042
Ni2 -0.00650 -0.00098 -0.00014
Ni3 -0.00020 0.00043 -0.00122
Ni4 0.00019 0.00051 -0.00068
Ni5 0.06039 0.00186 0.00138
Ni6 0.00061 -0.00078 -0.00033
Ni7 0.00219 0.00184 0.00085
Ni8 -0.00008 0.00015 -0.00352
Ni9 0.00199 0.00026 0.00118
Ni10 0.00704 -0.00053 0.00025
Ni11 0.00004 0.00054 0.00104
Ni12 -0.00008 -0.00155 0.00274
Ni13 -0.00011 0.00056 -0.00065
Ni14 0.00008 -0.00083 -0.00024
Ni15 0.00000 0.00036 -0.00110
Ni16 0.00027 0.00017 -0.00088
Ni17 -0.00003 0.00066 -0.00011
Ni18 -0.00004 -0.00037 -0.00034
Ni19 0.00011 -0.00026 0.00361
Ni20 -0.00018 -0.00011 -0.00063
Ni21 0.00009 -0.00038 0.00105
Ni22 -0.00012 -0.00042 0.00073
Ni23 -0.00006 0.00038 -0.00153
Ni24 0.00000 -0.00051 -0.00110
In1 0.00242 0.00090 -0.00135
In2 0.00050 -0.00076 0.00122
In3 -0.00015 0.00020 0.00081
In4 0.00003 -0.00417 -0.00422
In5 0.00010 -0.00043 -0.00056
In6 0.00021 -0.00129 0.00423
In7 -0.00048 -0.00175 0.00568
In8 -0.00005 -0.00350 -0.00108
In9 0.00010 0.00081 -0.00057
In10 -0.00007 -0.00089 0.00146
In11 -0.00006 0.00028 0.00000
In12 0.00002 0.00708 0.00053
In13 0.00015 -0.00204 -0.01301
In14 -0.00001 0.00398 0.00412
In15 0.00003 0.00355 0.00111
In16 0.00002 -0.00233 0.00098

Si3 moved by -0.01500 0.00000 0.00000
Si1 0.00003 -0.00269 0.00310
Si2 -0.00474 0.00211 -0.00225
Si3 0.11252 -0.00137 -0.00332
Si4 0.00003 0.00076 0.00230
Si5 0.00040 -0.00015 0.00271
Si6 -0.03888 -0.00099 -0.00146
Si7 -0.00095 -0.00245 0.00132
Si8 0.00004 0.00311 -0.00217
Si9 -0.00006 -0.00154 -0.00275
Si10 -0.00008 0.00119 0.00200
Si11 0.00015 0.00052 0.00402
Si12 -0.00012 0.00198 -0.00334
Si13 -0.00003 -0.00021 0.00196
Si14 0.00000 0.00243 -0.00262
Si15 -0.00003 -0.00072 -0.00195
Si16 -0.00003 0.00010 0.00167
Si17 -0.00012 -0.00051 0.00232
Si18 0.00010 0.00019 -0.00222
Si19 -0.00005 -0.00283 0.00223
Si20 -0.00003 0.00174 -0.00220
Si21 0.00010 -0.00138 -0.00074
Si22 0.00006 0.00150 0.00265
Si23 0.00009 -0.00178 0.00294
Si24 -0.00005 -0.00066 -0.00339
Ni1 -0.00006 0.00104 -0.00042
Ni2 0.00687 -0.00097 -0.00014
Ni3 -0.00007 0.00044 -0.00122
Ni4 0.00017 0.00050 -0.00068
Ni5 -0.06056 0.00183 0.00131
Ni6 -0.00060 -0.00078 -0.00033
Ni7 -0.00189 0.00184 0.00082
Ni8 -0.00013 0.00014 -0.00351
Ni9 -0.00203 0.00026 0.00116
Ni10 -0.00736 -0.00053 0.00026
Ni11 0.00008 0.00054 0.00105
Ni12 -0.00001 -0.00155 0.00275
Ni13 -0.00011 0.00056 -0.00066
Ni14 0.00010 -0.00081 -0.00025
Ni15 0.00005 0.00037 -0.00110
Ni16 0.00020 0.00017 -0.00087
Ni17 -0.00004 0.00066 -0.00011
Ni18 0.00006 -0.00038 -0.00034
Ni19 0.00009 -0.00026 0.00361
Ni20 -0.00012 -0.00012 -0.00061
Ni21 0.00009 -0.00039 0.00105
Ni22 -0.00011 -0.00043 0.00074
Ni23 -0.00013 0.00037 -0.00154
Ni24 0.00002 -0.00051 -0.00111
In1 -0.00211 0.00090 -0.00135
In2 -0.00099 -0.00074 0.00123
In3 -0.00016 0.00020 0.00081
In4 0.00001 -0.00418 -0.00423
In5 0.00017 -0.00044 -0.00056
In6 0.00029 -0.00130 0.00422
In7 -0.00025 -0.00175 0.00569
In8 -0.00009 -0.00349 -0.00109
In9 0.00009 0.00081 -0.00057
In10 -0.00004 -0.00089 0.00147
In11 -0.00005 0.00026 0.00000
In12 0.00005 0.00707 0.00054
In13 0.00011 -0.00205 -0.01301
In14 0.00000 0.00401 0.00412
In15 0.00005 0.00354 0.00112
In16 0.00007 -0.00230 0.00096

Si3 moved by 0.00000 0.01500 0.00001
Si1 0.00001 -0.00261 0.00317
Si2 -0.00005 0.01280 0.00056
Si3 -0.00007 -0.17729 0.00078
Si4 -0.00003 0.00060 0.00235
Si5 0.00008 0.00008 0.00373
Si6 0.00005 0.02316 -0.02155
Si7 0.00001 -0.00427 0.00151
Si8 0.00005 0.00307 -0.00207
Si9 -0.00003 -0.00156 -0.00278
Si10 -0.00017 0.00501 0.00005
Si11 0.00021 0.00056 0.00398
Si12 -0.00012 0.00191 -0.00319
Si13 -0.00003 -0.00022 0.00203
Si14 0.00001 0.00246 -0.00267
Si15 -0.00004 -0.00077 -0.00192
Si16 -0.00001 0.00012 0.00172
Si17 -0.00009 -0.00052 0.00234
Si18 0.00012 0.00020 -0.00223
Si19 -0.00005 -0.00286 0.00223
Si20 -0.00001 0.00172 -0.00223
Si21 0.00011 -0.00141 -0.00077
Si22 0.00006 0.00153 0.00271
Si23 0.00009 -0.00180 0.00290
Si24 -0.00008 -0.00057 -0.00336
Ni1 -0.00008 0.00122 0.00011
Ni2 0.00019 0.08402 0.00110
Ni3 -0.00014 0.00038 -0.00107
Ni4 0.00019 0.00068 -0.00088
Ni5 -0.00005 0.02305 0.02192
Ni6 0.00000 -0.00047 -0.00067
Ni7 0.00015 0.00330 0.00089
Ni8 -0.00011 0.00015 -0.00358
Ni9 -0.00002 0.01222 -0.02187
Ni10 -0.00017 0.01202 0.01257
Ni11 0.00006 0.00063 0.00099
Ni12 -0.00005 -0.00172 0.00287
Ni13 -0.00011 0.00061 -0.00075
Ni14 0.00010 -0.00086 -0.00013
Ni15 0.00002 0.00034 -0.00113
Ni16 0.00024 0.00018 -0.00085
Ni17 -0.00004 0.00068 -0.00018
Ni18 0.00001 -0.00038 -0.00037
Ni19 0.00010 -0.00025 0.00362
Ni20 -0.00015 -0.00017 -0.00056
Ni21 0.00009 -0.00039 0.00111
Ni22 -0.00012 -0.00040 0.00071
Ni23 -0.00010 0.00034 -0.00160
Ni24 0.00001 -0.00051 -0.00114
In1 0.00016 0.00728 0.00010
In2 -0.00024 -0.00088 0.00176
In3 -0.00016 0.00019 0.00081
In4 0.00001 -0.00421 -0.00419
In5 0.00013 -0.00041 -0.00052
In6 0.00025 -0.00116 0.00415
In7 -0.00037 -0.00164 0.00592
In8 -0.00007 -0.00355 -0.00108
In9 0.00009 0.00083 -0.00062
In10 -0.00005 -0.00090 0.00147
In11 -0.00005 0.00029 0.00003
In12 0.00004 0.00706 0.00057
In13 0.00013 -0.00209 -0.01314
In14 -0.00001 0.00393 0.00413
In15 0.00004 0.00357 0.00112
In16 0.00005 -0.00231 0.00109

Si3 moved by 0.00000 -0.01500 -0.00001
Si1 0.00002 -0.00277 0.00304
Si2 -0.00004 -0.00856 -0.00527
Si3 0.00002 0.17710 -0.00323
Si4 -0.00004 0.00093 0.00225
Si5 0.00010 -0.00040 0.00168
Si6 0.00002 -0.02352 0.01788
Si7 0.00002 -0.00070 0.00125
Si8 0.00005 0.00317 -0.00227
Si9 -0.00001 -0.00153 -0.00271
Si10 -0.00019 -0.00258 0.00384
Si11 0.00020 0.00047 0.00406
Si12 -0.00014 0.00206 -0.00349
Si13 -0.00004 -0.00021 0.00188
Si14 0.00001 0.00239 -0.00256
Si15 -0.00004 -0.00066 -0.00198
Si16 0.00000 0.00008 0.00164
Si17 -0.00009 -0.00049 0.00230
Si18 0.00011 0.00018 -0.00221
Si19 -0.00005 -0.00281 0.00222
Si20 -0.00002 0.00176 -0.00216
Si21 0.00011 -0.00136 -0.00071
Si22 0.00005 0.00148 0.00259
Si23 0.00010 -0.00176 0.00297
Si24 -0.00009 -0.00076 -0.00342
Ni1 -0.00007 0.00086 -0.00097
Ni2 0.00018 -0.08771 -0.00069
Ni3 -0.00013 0.00050 -0.00137
Ni4 0.00017 0.00033 -0.00047
Ni5 -0.00012 -0.02141 -0.02125
Ni6 0.00001 -0.00111 0.00004
Ni7 0.00015 0.00038 0.00075
Ni8 -0.00011 0.00014 -0.00345
Ni9 -0.00002 -0.01162 0.02304
Ni10 -0.00016 -0.01341 -0.01302
Ni11 0.00005 0.00046 0.00110
Ni12 -0.00003 -0.00137 0.00264
Ni13 -0.00011 0.00051 -0.00056
Ni14 0.00009 -0.00079 -0.00035
Ni15 0.00003 0.00039 -0.00107
Ni16 0.00024 0.00015 -0.00090
Ni17 -0.00004 0.00064 -0.00005
Ni18 0.00001 -0.00037 -0.00032
Ni19 0.00010 -0.00028 0.00360
Ni20 -0.00015 -0.00006 -0.00069
Ni21 0.00009 -0.00038 0.00099
Ni22 -0.00011 -0.00045 0.00076
Ni23 -0.00010 0.00041 -0.00147
Ni24 0.00001 -0.00052 -0.00108
In1 0.00015 -0.00560 -0.00260
In2 -0.00024 -0.00058 0.00065
In3 -0.00015 0.00021 0.00080
In4 0.00002 -0.00414 -0.00426
In5 0.00013 -0.00046 -0.00060
In6 0.00024 -0.00144 0.00429
In7 -0.00036 -0.00185 0.00543
In8 -0.00007 -0.00345 -0.00108
In9 0.00010 0.00079 -0.00053
In10 -0.00006 -0.00087 0.00145
In11 -0.00005 0.00025 -0.00003
In12 0.00003 0.00709 0.00050
In13 0.00013 -0.00200 -0.01289
In14 0.00000 0.00406 0.00410
In15 0.00003 0.00352 0.00111
In16 0.00005 -0.00232 0.00086

Si3 moved by 0.00052 0.00051 0.01498
Si1 0.00002 -0.00295 0.00368
Si2 0.00012 0.00273 -0.00937
Si3 -0.00409 -0.00541 -0.15231
Si4 -0.00003 0.00085 0.00247
Si5 0.00008 0.00018 0.00533
Si6 0.00142 -0.01419 0.01238
Si7 0.00005 -0.00178 0.01194
Si8 0.00005 0.00310 -0.00216
Si9 -0.00001 -0.00164 -0.00287
Si10 -0.00019 -0.00061 0.01247
Si11 0.00020 0.00095 0.00511
Si12 -0.00013 0.00218 -0.00325
Si13 -0.00004 -0.00021 0.00197
Si14 0.00001 0.00243 -0.00260
Si15 -0.00003 -0.00069 -0.00201
Si16 0.00000 0.00014 0.00162
Si17 -0.00009 -0.00048 0.00228
Si18 0.00011 0.00021 -0.00222
Si19 -0.00004 -0.00284 0.00223
Si20 -0.00002 0.00172 -0.00208
Si21 0.00011 -0.00132 -0.00084
Si22 0.00005 0.00151 0.00263
Si23 0.00009 -0.00175 0.00293
Si24 -0.00009 -0.00069 -0.00343
Ni1 -0.00007 0.00037 -0.00112
Ni2 -0.00003 0.00268 0.00646
Ni3 -0.00014 0.00045 -0.00123
Ni4 0.00018 0.00064 -0.00133
Ni5 0.00212 0.02149 0.02886
Ni6 0.00003 -0.00047 -0.00167
Ni7 0.00022 0.00155 0.00284
Ni8 -0.00011 0.00005 -0.00325
Ni9 0.00006 -0.01798 0.04574
Ni10 0.00009 0.01109 0.02399
Ni11 0.00006 0.00049 0.00086
Ni12 -0.00003 -0.00115 0.00214
Ni13 -0.00011 0.00051 -0.00068
Ni14 0.00009 -0.00081 -0.00026
Ni15 0.00002 0.00038 -0.00123
Ni16 0.00024 0.00012 -0.00086
Ni17 -0.00003 0.00064 -0.00005
Ni18 0.00001 -0.00039 -0.00027
Ni19 0.00010 -0.00023 0.00355
Ni20 -0.00014 -0.00002 -0.00084
Ni21 0.00008 -0.00037 0.00100
Ni22 -0.00011 -0.00048 0.00077
Ni23 -0.00009 0.00042 -0.00132
Ni24 0.00001 -0.00052 -0.00104
In1 0.00022 0.00276 0.00769
In2 -0.00021 -0.00202 0.00724
In3 -0.00016 0.00015 0.00078
In4 0.00003 -0.00422 -0.00431
In5 0.00012 -0.00039 -0.00041
In6 0.00024 -0.00131 0.00439
In7 -0.00037 -0.00199 0.00599
In8 -0.00007 -0.00356 -0.00108
In9 0.00010 0.00083 -0.00057
In10 -0.00006 -0.00092 0.00149
In11 -0.00006 0.00028 0.00000
In12 0.00003 0.00704 0.00068
In13 0.00013 -0.00201 -0.01298
In14 -0.00001 0.00406 0.00418
In15 0.00004 0.00359 0.00108
In16 0.00004 -0.00219 0.00085

Si3 moved by -0.00052 -0.00051 -0.01498
Si1 0.00001 -0.00244 0.00250
Si2 -0.00020 0.00147 0.00492
Si3 0.00369 0.00252 0.15557
Si4 -0.00003 0.00067 0.00211
Si5 0.00010 -0.00048 0.00011
Si6 -0.00125 0.01362 -0.01674
Si7 -0.00002 -0.00312 -0.00938
Si8 0.00005 0.00313 -0.00218
Si9 -0.00003 -0.00145 -0.00262
Si10 -0.00017 0.00304 -0.00884
Si11 0.00020 0.00010 0.00294
Si12 -0.00013 0.00179 -0.00343
Si13 -0.00003 -0.00021 0.00195
Si14 0.00001 0.00243 -0.00264
Si15 -0.00004 -0.00074 -0.00190
Si16 -0.00001 0.00005 0.00174
Si17 -0.00010 -0.00053 0.00236
Si18 0.00013 0.00017 -0.00222
Si19 -0.00005 -0.00283 0.00222
Si20 -0.00001 0.00177 -0.00231
Si21 0.00011 -0.00144 -0.00064
Si22 0.00006 0.00149 0.00267
Si23 0.00009 -0.00181 0.00294
Si24 -0.00008 -0.00064 -0.00335
Ni1 -0.00008 0.00170 0.00037
Ni2 0.00041 -0.00480 -0.00721
Ni3 -0.00013 0.00041 -0.00120
Ni4 0.00018 0.00037 -0.00002
Ni5 -0.00208 -0.01930 -0.02845
Ni6 -0.00002 -0.00110 0.00100
Ni7 0.00007 0.00210 -0.00128
Ni8 -0.00010 0.00023 -0.00378
Ni9 -0.00008 0.02046 -0.04687
Ni10 -0.00041 -0.01371 -0.02581
Ni11 0.00005 0.00060 0.00124
Ni12 -0.00005 -0.00197 0.00337
Ni13 -0.00011 0.00062 -0.00063
Ni14 0.00009 -0.00083 -0.00022
Ni15 0.00002 0.00034 -0.00096
Ni16 0.00024 0.00022 -0.00089
Ni17 -0.00004 0.00067 -0.00018
Ni18 0.00001 -0.00037 -0.00042
Ni19 0.00010 -0.00029 0.00367
Ni20 -0.00016 -0.00021 -0.00041
Ni21 0.00009 -0.00039 0.00111
Ni22 -0.00011 -0.00038 0.00070
Ni23 -0.00010 0.00033 -0.00175
Ni24 0.00001 -0.00050 -0.00117
In1 0.00009 -0.00093 -0.01021
In2 -0.00027 0.00051 -0.00468
In3 -0.00015 0.00025 0.00083
In4 0.00000 -0.00413 -0.00414
In5 0.00014 -0.00048 -0.00072
In6 0.00025 -0.00129 0.00406
In7 -0.00036 -0.00150 0.00542
In8 -0.00007 -0.00343 -0.00108
In9 0.00009 0.00079 -0.00058
In10 -0.00005 -0.00086 0.00144
In11 -0.00005 0.00027 0.00000
In12 0.00004 0.00712 0.00039
In13 0.00013 -0.00207 -0.01305
In14 0.00000 0.00393 0.00405
In15 0.00003 0.00350 0.00115
In16 0.00005 -0.00245 0.00111

Si4 moved by 0.01500 0.00000 0.00000
Si1 0.00488 -0.00273 0.00304
Si2 -0.00010 0.00207 -0.00231
Si3 -0.00009 -0.00100 -0.00095
Si4 -0.11352 0.00113 0.00471
Si5 0.03948 0.00077 0.00204
Si6 -0.00023 -0.00007 -0.00213
Si7 0.00003 -0.00245 0.00134
Si8 0.00114 0.00311 -0.00215
Si9 0.00017 -0.00153 -0.00279
Si10 -0.00018 0.00120 0.00197
Si11 0.00022 0.00052 0.00402
Si12 -0.00018 0.00199 -0.00333
Si13 -0.00003 -0.00022 0.00195
Si14 -0.00001 0.00243 -0.00262
Si15 0.00000 -0.00072 -0.00196
Si16 -0.00001 0.00010 0.00168
Si17 -0.00010 -0.00050 0.00231
Si18 0.00011 0.00019 -0.00222
Si19 -0.00004 -0.00284 0.00223
Si20 -0.00002 0.00175 -0.00220
Si21 0.00011 -0.00138 -0.00074
Si22 0.00005 0.00150 0.00265
Si23 0.00010 -0.00178 0.00293
Si24 -0.00007 -0.00066 -0.00339
Ni1 -0.00672 0.00090 -0.00046
Ni2 0.00022 -0.00112 -0.00017
Ni3 0.00144 0.00049 -0.00142
Ni4 0.00742 0.00046 -0.00077
Ni5 0.00053 0.00074 -0.00001
Ni6 0.06111 -0.00188 -0.00165
Ni7 0.00016 0.00184 0.00078
Ni8 0.00184 0.00014 -0.00356
Ni9 -0.00011 0.00030 0.00099
Ni10 -0.00013 -0.00056 0.00016
Ni11 -0.00007 0.00055 0.00106
Ni12 -0.00008 -0.00155 0.00274
Ni13 -0.00012 0.00056 -0.00066
Ni14 0.00009 -0.00082 -0.00023
Ni15 0.00003 0.00036 -0.00110
Ni16 0.00023 0.00017 -0.00087
Ni17 -0.00004 0.00066 -0.00012
Ni18 0.00003 -0.00038 -0.00034
Ni19 0.00010 -0.00026 0.00361
Ni20 -0.00015 -0.00012 -0.00062
Ni21 0.00007 -0.00038 0.00105
Ni22 -0.00009 -0.00043 0.00073
Ni23 -0.00010 0.00038 -0.00154
Ni24 0.00002 -0.00051 -0.00110
In1 0.00086 0.00087 -0.00133
In2 0.00202 -0.00077 0.00124
In3 -0.00017 0.00020 0.00081
In4 -0.00004 -0.00417 -0.00422
In5 -0.00012 -0.00043 -0.00056
In6 0.00025 -0.00130 0.00422
In7 -0.00039 -0.00174 0.00568
In8 -0.00002 -0.00350 -0.00109
In9 0.00008 0.00081 -0.00057
In10 -0.00005 -0.00089 0.00146
In11 -0.00002 0.00027 0.00000
In12 0.00004 0.00707 0.00053
In13 0.00013 -0.00205 -0.01300
In14 -0.00006 0.00399 0.00412
In15 0.00003 0.00355 0.00111
In16 0.00006 -0.00232 0.00097

Si4 moved by -0.01500 0.00000 0.00000
Si1 -0.00485 -0.00272 0.00305
Si2 0.00001 0.00209 -0.00232
Si3 0.00003 -0.00101 -0.00095
Si4 0.11346 0.00114 0.00475
Si5 -0.03930 0.00077 0.00202
Si6 0.00029 -0.00008 -0.00213
Si7 0.00001 -0.00246 0.00134
Si8 -0.00103 0.00313 -0.00216
Si9 -0.00022 -0.00154 -0.00278
Si10 -0.00018 0.00121 0.00196
Si11 0.00018 0.00052 0.00403
Si12 -0.00008 0.00199 -0.00334
Si13 -0.00004 -0.00021 0.00196
Si14 0.00003 0.00243 -0.00262
Si15 -0.00007 -0.00071 -0.00195
Si16 0.00000 0.00010 0.00168
Si17 -0.00008 -0.00051 0.00233
Si18 0.00013 0.00019 -0.00222
Si19 -0.00005 -0.00284 0.00222
Si20 -0.00001 0.00174 -0.00219
Si21 0.00011 -0.00139 -0.00074
Si22 0.00007 0.00150 0.00265
Si23 0.00008 -0.00178 0.00293
Si24 -0.00010 -0.00066 -0.00339
Ni1 0.00658 0.00090 -0.00044
Ni2 0.00015 -0.00112 -0.00017
Ni3 -0.00172 0.00047 -0.00139
Ni4 -0.00706 0.00049 -0.00077
Ni5 -0.00069 0.00074 0.00000
Ni6 -0.06110 -0.00190 -0.00171
Ni7 0.00013 0.00183 0.00079
Ni8 -0.00206 0.00014 -0.00355
Ni9 0.00007 0.00030 0.00100
Ni10 -0.00020 -0.00056 0.00016
Ni11 0.00018 0.00054 0.00105
Ni12 0.00000 -0.00155 0.00275
Ni13 -0.00011 0.00056 -0.00065
Ni14 0.00010 -0.00082 -0.00025
Ni15 0.00002 0.00037 -0.00110
Ni16 0.00024 0.00017 -0.00088
Ni17 -0.00003 0.00065 -0.00011
Ni18 0.00000 -0.00038 -0.00035
Ni19 0.00010 -0.00027 0.00361
Ni20 -0.00015 -0.00011 -0.00062
Ni21 0.00010 -0.00039 0.00105
Ni22 -0.00014 -0.00043 0.00074
Ni23 -0.00009 0.00037 -0.00154
Ni24 0.00000 -0.00051 -0.00111
In1 -0.00055 0.00088 -0.00134
In2 -0.00251 -0.00078 0.00124
In3 -0.00014 0.00020 0.00081
In4 0.00008 -0.00418 -0.00422
In5 0.00038 -0.00043 -0.00056
In6 0.00024 -0.00130 0.00422
In7 -0.00034 -0.00174 0.00568
In8 -0.00012 -0.00350 -0.00109
In9 0.00011 0.00081 -0.00058
In10 -0.00006 -0.00088 0.00146
In11 -0.00009 0.00027 0.00000
In12 0.00003 0.00708 0.00055
In13 0.00014 -0.00204 -0.01302
In14 0.00005 0.00401 0.00411
In15 0.00004 0.00354 0.00112
In16 0.00003 -0.00232 0.00097

Si4 moved by 0.00000 0.01500 0.00001
Si1 0.00001 0.00805 0.00582
Si2 -0.00005 0.00211 -0.00222
Si3 -0.00003 -0.00117 -0.00085
Si4 -0.00007 -0.17818 0.00642
Si5 0.00010 0.02361 -0.01722
Si6 0.00003 0.00013 -0.00095
Si7 0.00002 -0.00250 0.00143
Si8 0.00005 0.00132 -0.00184
Si9 -0.00002 0.00232 -0.00471
Si10 -0.00018 0.00118 0.00199
Si11 0.00019 0.00047 0.00417
Si12 -0.00014 0.00188 -0.00335
Si13 -0.00004 -0.00018 0.00191
Si14 0.00001 0.00238 -0.00259
Si15 -0.00003 -0.00065 -0.00198
Si16 0.00000 0.00004 0.00171
Si17 -0.00009 -0.00050 0.00234
Si18 0.00011 0.00016 -0.00219
Si19 -0.00005 -0.00281 0.00221
Si20 -0.00002 0.00170 -0.00219
Si21 0.00011 -0.00133 -0.00070
Si22 0.00006 0.00148 0.00256
Si23 0.00010 -0.00174 0.00284
Si24 -0.00009 -0.00068 -0.00341
Ni1 -0.00007 0.08761 -0.00026
Ni2 0.00019 -0.00100 0.00028
Ni3 -0.00013 0.01293 -0.02416
Ni4 0.00018 0.01291 0.01166
Ni5 -0.00009 0.00109 -0.00049
Ni6 0.00002 0.02163 0.02110
Ni7 0.00014 0.00192 0.00078
Ni8 -0.00010 0.00163 -0.00329
Ni9 -0.00001 0.00030 0.00117
Ni10 -0.00017 -0.00043 -0.00011
Ni11 0.00005 0.00045 0.00129
Ni12 -0.00003 -0.00149 0.00263
Ni13 -0.00011 0.00052 -0.00059
Ni14 0.00009 -0.00079 -0.00033
Ni15 0.00002 0.00037 -0.00107
Ni16 0.00024 0.00017 -0.00090
Ni17 -0.00004 0.00068 -0.00008
Ni18 0.00002 -0.00036 -0.00039
Ni19 0.00010 -0.00027 0.00373
Ni20 -0.00014 -0.00009 -0.00062
Ni21 0.00009 -0.00040 0.00100
Ni22 -0.00011 -0.00045 0.00079
Ni23 -0.00010 0.00040 -0.00155
Ni24 0.00001 -0.00053 -0.00102
In1 0.00015 0.00065 -0.00074
In2 -0.00024 0.00568 0.00268
In3 -0.00016 0.00022 0.00085
In4 0.00002 -0.00421 -0.00404
In5 0.00014 -0.00021 -0.00066
In6 0.00025 -0.00134 0.00424
In7 -0.00036 -0.00172 0.00569
In8 -0.00008 -0.00341 -0.00116
In9 0.00010 0.00078 -0.00054
In10 -0.00006 -0.00087 0.00144
In11 -0.00006 0.00032 -0.00012
In12 0.00003 0.00705 0.00052
In13 0.00014 -0.00208 -0.01298
In14 0.00000 0.00398 0.00393
In15 0.00004 0.00355 0.00116
In16 0.00004 -0.00228 0.00096

Si4 moved by 0.00000 -0.01500 -0.00001
Si1 0.00001 -0.01353 0.00046
Si2 -0.00004 0.00204 -0.00242
Si3 -0.00003 -0.00084 -0.00104
Si4 0.00000 0.17781 -0.00127
Si5 0.00008 -0.02371 0.02204
Si6 0.00003 -0.00025 -0.00332
Si7 0.00001 -0.00241 0.00126
Si8 0.00005 0.00498 -0.00256
Si9 -0.00002 -0.00543 -0.00074
Si10 -0.00018 0.00123 0.00194
Si11 0.00021 0.00057 0.00387
Si12 -0.00012 0.00212 -0.00332
Si13 -0.00003 -0.00025 0.00200
Si14 0.00001 0.00247 -0.00265
Si15 -0.00004 -0.00078 -0.00193
Si16 -0.00001 0.00016 0.00165
Si17 -0.00010 -0.00052 0.00230
Si18 0.00012 0.00021 -0.00226
Si19 -0.00005 -0.00286 0.00225
Si20 -0.00001 0.00179 -0.00220
Si21 0.00011 -0.00143 -0.00078
Si22 0.00006 0.00152 0.00274
Si23 0.00008 -0.00182 0.00304
Si24 -0.00008 -0.00065 -0.00338
Ni1 -0.00008 -0.08398 -0.00133
Ni2 0.00019 -0.00124 -0.00060
Ni3 -0.00014 -0.01206 0.02256
Ni4 0.00018 -0.01165 -0.01226
Ni5 -0.00008 0.00041 0.00046
Ni6 -0.00002 -0.02334 -0.02243
Ni7 0.00015 0.00175 0.00079
Ni8 -0.00011 -0.00134 -0.00379
Ni9 -0.00002 0.00030 0.00082
Ni10 -0.00016 -0.00068 0.00043
Ni11 0.00006 0.00063 0.00079
Ni12 -0.00006 -0.00161 0.00286
Ni13 -0.00011 0.00061 -0.00072
Ni14 0.00009 -0.00085 -0.00015
Ni15 0.00002 0.00035 -0.00113
Ni16 0.00024 0.00017 -0.00085
Ni17 -0.00003 0.00063 -0.00015
Ni18 0.00001 -0.00039 -0.00030
Ni19 0.00010 -0.00026 0.00350
Ni20 -0.00016 -0.00014 -0.00062
Ni21 0.00009 -0.00036 0.00110
Ni22 -0.00012 -0.00040 0.00068
Ni23 -0.00010 0.00035 -0.00153
Ni24 0.00001 -0.00050 -0.00119
In1 0.00016 0.00106 -0.00188
In2 -0.00024 -0.00712 -0.00040
In3 -0.00015 0.00018 0.00077
In4 0.00002 -0.00414 -0.00441
In5 0.00013 -0.00066 -0.00046
In6 0.00025 -0.00126 0.00420
In7 -0.00037 -0.00176 0.00567
In8 -0.00007 -0.00359 -0.00100
In9 0.00009 0.00084 -0.00061
In10 -0.00005 -0.00090 0.00149
In11 -0.00005 0.00023 0.00012
In12 0.00003 0.00710 0.00055
In13 0.00013 -0.00201 -0.01305
In14 -0.00001 0.00401 0.00431
In15 0.00003 0.00354 0.00107
In16 0.00005 -0.00235 0.00098

Si4 moved by 0.00052 0.00051 0.01498
Si1 0.00018 -0.00201 -0.00427
Si2 -0.00004 0.00191 -0.00169
Si3 -0.00003 -0.00096 -0.00076
Si4 -0.00376 -0.00090 -0.15490
Si5 0.00139 -0.01402 0.01748
Si6 0.00002 0.00018 0.00062
Si7 0.00002 -0.00251 0.00124
Si8 0.00009 0.00344 0.00879
Si9 -0.00002 -0.00345 0.00867
Si10 -0.00018 0.00109 0.00183
Si11 0.00020 0.00070 0.00411
Si12 -0.00014 0.00271 -0.00219
Si13 -0.00004 -0.00023 0.00199
Si14 0.00001 0.00244 -0.00269
Si15 -0.00004 -0.00074 -0.00196
Si16 0.00000 0.00015 0.00160
Si17 -0.00010 -0.00050 0.00233
Si18 0.00012 0.00023 -0.00221
Si19 -0.00005 -0.00286 0.00229
Si20 -0.00001 0.00176 -0.00217
Si21 0.00010 -0.00138 -0.00077
Si22 0.00006 0.00152 0.00266
Si23 0.00009 -0.00174 0.00308
Si24 -0.00007 -0.00061 -0.00345
Ni1 -0.00030 0.00447 0.00782
Ni2 0.00019 -0.00174 -0.00108
Ni3 -0.00011 -0.02104 0.04743
Ni4 0.00042 0.01341 0.02450
Ni5 -0.00007 0.00103 -0.00138
Ni6 0.00201 0.01933 0.02797
Ni7 0.00015 0.00170 0.00109
Ni8 -0.00003 0.00023 -0.00184
Ni9 -0.00002 0.00033 0.00102
Ni10 -0.00016 -0.00037 -0.00053
Ni11 0.00006 0.00096 0.00005
Ni12 -0.00004 -0.00160 0.00259
Ni13 -0.00012 0.00059 -0.00071
Ni14 0.00010 -0.00087 -0.00024
Ni15 0.00002 0.00037 -0.00117
Ni16 0.00024 0.00010 -0.00080
Ni17 -0.00004 0.00064 -0.00012
Ni18 0.00002 -0.00040 -0.00025
Ni19 0.00009 -0.00021 0.00343
Ni20 -0.00015 -0.00009 -0.00072
Ni21 0.00009 -0.00031 0.00105
Ni22 -0.00011 -0.00045 0.00070
Ni23 -0.00011 0.00033 -0.00140
Ni24 0.00001 -0.00053 -0.00122
In1 0.00018 -0.00037 0.00455
In2 -0.00018 0.00105 0.00994
In3 -0.00016 0.00012 0.00078
In4 0.00002 -0.00405 -0.00455
In5 0.00012 -0.00065 -0.00032
In6 0.00025 -0.00132 0.00421
In7 -0.00037 -0.00171 0.00588
In8 -0.00008 -0.00369 -0.00099
In9 0.00010 0.00081 -0.00059
In10 -0.00006 -0.00089 0.00146
In11 -0.00005 0.00026 0.00009
In12 0.00003 0.00707 0.00047
In13 0.00013 -0.00203 -0.01306
In14 -0.00001 0.00402 0.00434
In15 0.00004 0.00356 0.00104
In16 0.00005 -0.00229 0.00095

Si4 moved by -0.00052 -0.00051 -0.01498
Si1 -0.00015 -0.00342 0.01027
Si2 -0.00005 0.00224 -0.00292
Si3 -0.00003 -0.00105 -0.00112
Si4 0.00403 0.00339 0.15430
Si5 -0.00132 0.01413 -0.01196
Si6 0.00004 -0.00033 -0.00491
Si7 0.00002 -0.00239 0.00144
Si8 0.00001 0.00279 -0.01302
Si9 -0.00003 0.00034 -0.01386
Si10 -0.00018 0.00132 0.00210
Si11 0.00020 0.00034 0.00393
Si12 -0.00013 0.00127 -0.00448
Si13 -0.00003 -0.00020 0.00193
Si14 0.00001 0.00242 -0.00255
Si15 -0.00003 -0.00069 -0.00195
Si16 -0.00001 0.00005 0.00176
Si17 -0.00009 -0.00051 0.00231
Si18 0.00011 0.00014 -0.00224
Si19 -0.00005 -0.00281 0.00217
Si20 -0.00001 0.00173 -0.00222
Si21 0.00012 -0.00138 -0.00071
Si22 0.00005 0.00148 0.00265
Si23 0.00010 -0.00182 0.00279
Si24 -0.00010 -0.00071 -0.00333
Ni1 0.00015 -0.00252 -0.00825
Ni2 0.00019 -0.00048 0.00065
Ni3 -0.00019 0.01995 -0.04671
Ni4 -0.00007 -0.01093 -0.02373
Ni5 -0.00010 0.00045 0.00137
Ni6 -0.00221 -0.02158 -0.02904
Ni7 0.00015 0.00197 0.00048
Ni8 -0.00018 0.00008 -0.00516
Ni9 -0.00001 0.00027 0.00095
Ni10 -0.00016 -0.00076 0.00085
Ni11 0.00005 0.00013 0.00202
Ni12 -0.00005 -0.00150 0.00290
Ni13 -0.00011 0.00053 -0.00060
Ni14 0.00008 -0.00077 -0.00024
Ni15 0.00002 0.00035 -0.00103
Ni16 0.00024 0.00024 -0.00095
Ni17 -0.00003 0.00067 -0.00010
Ni18 0.00000 -0.00035 -0.00043
Ni19 0.00011 -0.00031 0.00380
Ni20 -0.00015 -0.00014 -0.00052
Ni21 0.00009 -0.00046 0.00105
Ni22 -0.00012 -0.00040 0.00077
Ni23 -0.00009 0.00041 -0.00168
Ni24 0.00001 -0.00050 -0.00099
In1 0.00012 0.00212 -0.00734
In2 -0.00030 -0.00263 -0.00764
In3 -0.00016 0.00028 0.00083
In4 0.00001 -0.00430 -0.00390
In5 0.00014 -0.00023 -0.00083
In6 0.00025 -0.00128 0.00423
In7 -0.00036 -0.00178 0.00550
In8 -0.00006 -0.00330 -0.00116
In9 0.00009 0.00082 -0.00056
In10 -0.00005 -0.00089 0.00147
In11 -0.00006 0.00028 -0.00010
In12 0.00003 0.00707 0.00061
In13 0.00013 -0.00206 -0.01297
In14 0.00000 0.00397 0.00390
In15 0.00004 0.00353 0.00120
In16 0.00004 -0.00234 0.00100

Si5 moved by 0.01500 0.00000 0.00000
Si1 0.00322 -0.00269 0.00310
Si2 0.00037 0.00209 -0.00231
Si3 -0.00034 -0.00101 -0.00094
Si4 0.03936 -0.00006 0.00297
Si5 -0.14403 -0.00142 0.00080
Si6 0.00342 -0.00006 -0.00215
Si7 0.00008 -0.00247 0.00134
Si8 0.00127 0.00312 -0.00220
Si9 -0.00017 -0.00156 -0.00276
Si10 -0.00022 0.00122 0.00196
Si11 0.00020 0.00052 0.00402
Si12 -0.00041 0.00198 -0.00334
Si13 -0.00003 -0.00021 0.00197
Si14 0.00001 0.00244 -0.00262
Si15 -0.00004 -0.00072 -0.00195
Si16 0.00000 0.00010 0.00167
Si17 -0.00010 -0.00051 0.00232
Si18 0.00010 0.00020 -0.00222
Si19 -0.00005 -0.00285 0.00223
Si20 -0.00002 0.00175 -0.00220
Si21 0.00010 -0.00139 -0.00074
Si22 0.00004 0.00151 0.00266
Si23 0.00010 -0.00178 0.00292
Si24 -0.00007 -0.00066 -0.00338
Ni1 0.08325 0.00260 0.00111
Ni2 0.00121 -0.00112 -0.00020
Ni3 -0.00225 0.00046 -0.00120
Ni4 0.00185 0.00054 -0.00068
Ni5 -0.00131 0.00073 -0.00002
Ni6 -0.00219 -0.00060 -0.00033
Ni7 0.00026 0.00184 0.00079
Ni8 -0.00016 0.00015 -0.00348
Ni9 0.00015 0.00030 0.00099
Ni10 0.00006 -0.00057 0.00017
Ni11 0.00043 0.00054 0.00106
Ni12 -0.00001 -0.00155 0.00275
Ni13 -0.00012 0.00057 -0.00065
Ni14 0.00009 -0.00082 -0.00026
Ni15 0.00002 0.00036 -0.00110
Ni16 0.00025 0.00017 -0.00088
Ni17 -0.00001 0.00066 -0.00010
Ni18 0.00001 -0.00038 -0.00034
Ni19 0.00010 -0.00027 0.00362
Ni20 -0.00016 -0.00012 -0.00062
Ni21 0.00008 -0.00039 0.00105
Ni22 -0.00011 -0.00043 0.00074
Ni23 -0.00010 0.00038 -0.00154
Ni24 0.00000 -0.00051 -0.00111
In1 -0.00282 0.00087 -0.00117
In2 0.01841 -0.00043 0.00084
In3 -0.00015 0.00019 0.00081
In4 0.00004 -0.00418 -0.00422
In5 0.00035 -0.00043 -0.00057
In6 0.00025 -0.00129 0.00421
In7 -0.00036 -0.00176 0.00569
In8 -0.00011 -0.00350 -0.00109
In9 0.00010 0.00082 -0.00058
In10 -0.00005 -0.00089 0.00146
In11 -0.00008 0.00027 0.00000
In12 0.00006 0.00708 0.00055
In13 0.00014 -0.00204 -0.01302
In14 0.00003 0.00400 0.00411
In15 0.00001 0.00355 0.00112
In16 0.00003 -0.00232 0.00097

Si5 moved by -0.01500 0.00000 0.00000
Si1 -0.00319 -0.00269 0.00308
Si2 -0.00046 0.00206 -0.00231
Si3 0.00028 -0.00099 -0.00094
Si4 -0.03943 -0.00006 0.00296
Si5 0.14421 -0.00145 0.00088
Si6 -0.00335 -0.00007 -0.00213
Si7 -0.00004 -0.00245 0.00134
Si8 -0.00116 0.00309 -0.00219
Si9 0.00012 -0.00154 -0.00274
Si10 -0.00014 0.00120 0.00197
Si11 0.00020 0.00051 0.00402
Si12 0.00015 0.00200 -0.00335
Si13 -0.00004 -0.00021 0.00195
Si14 0.00001 0.00242 -0.00261
Si15 -0.00003 -0.00071 -0.00196
Si16 -0.00001 0.00009 0.00169
Si17 -0.00009 -0.00050 0.00232
Si18 0.00013 0.00018 -0.00223
Si19 -0.00005 -0.00282 0.00222
Si20 -0.00001 0.00174 -0.00219
Si21 0.00012 -0.00137 -0.00073
Si22 0.00007 0.00149 0.00264
Si23 0.00008 -0.00178 0.00295
Si24 -0.00010 -0.00066 -0.00340
Ni1 -0.08339 0.00260 0.00103
Ni2 -0.00083 -0.00112 -0.00018
Ni3 0.00197 0.00045 -0.00122
Ni4 -0.00149 0.00053 -0.00069
Ni5 0.00115 0.00073 -0.00004
Ni6 0.00220 -0.00058 -0.00031
Ni7 0.00003 0.00184 0.00078
Ni8 -0.00005 0.00014 -0.00350
Ni9 -0.00019 0.00030 0.00098
Ni10 -0.00039 -0.00056 0.00016
Ni11 -0.00032 0.00055 0.00105
Ni12 -0.00008 -0.00155 0.00274
Ni13 -0.00010 0.00055 -0.00066
Ni14 0.00009 -0.00082 -0.00023
Ni15 0.00002 0.00036 -0.00110
Ni16 0.00023 0.00017 -0.00087
Ni17 -0.00006 0.00065 -0.00012
Ni18 0.00001 -0.00037 -0.00034
Ni19 0.00010 -0.00026 0.00361
Ni20 -0.00015 -0.00011 -0.00062
Ni21 0.00010 -0.00038 0.00105
Ni22 -0.00011 -0.00042 0.00073
Ni23 -0.00010 0.00037 -0.00154
Ni24 0.00002 -0.00051 -0.00110
In1 0.00312 0.00088 -0.00116
In2 -0.01889 -0.00043 0.00082
In3 -0.00016 0.00020 0.00080
In4 -0.00001 -0.00417 -0.00423
In5 -0.00009 -0.00043 -0.00057
In6 0.00025 -0.00131 0.00422
In7 -0.00037 -0.00173 0.00568
In8 -0.00004 -0.00350 -0.00108
In9 0.00009 0.00081 -0.00057
In10 -0.00006 -0.00088 0.00146
In11 -0.00003 0.00028 0.00000
In12 0.00001 0.00707 0.00053
In13 0.00013 -0.00205 -0.01300
In14 -0.00003 0.00398 0.00413
In15 0.00006 0.00354 0.00111
In16 0.00006 -0.00232 0.00098

Si5 moved by 0.00000 0.01500 0.00001
Si1 0.00001 0.00070 0.01296
Si2 -0.00005 0.00168 -0.00258
Si3 -0.00003 -0.00076 -0.00062
Si4 -0.00002 0.02437 -0.01226
Si5 0.00007 -0.17978 -0.01812
Si6 0.00004 0.00153 -0.00357
Si7 0.00001 -0.00248 0.00139
Si8 0.00005 0.00310 -0.00299
Si9 -0.00002 -0.00163 -0.00214
Si10 -0.00018 0.00132 0.00207
Si11 0.00020 0.00048 0.00393
Si12 -0.00014 0.00227 -0.00324
Si13 -0.00003 -0.00021 0.00196
Si14 0.00001 0.00243 -0.00263
Si15 -0.00004 -0.00074 -0.00191
Si16 0.00000 0.00010 0.00170
Si17 -0.00010 -0.00055 0.00235
Si18 0.00012 0.00016 -0.00225
Si19 -0.00005 -0.00280 0.00222
Si20 -0.00001 0.00178 -0.00219
Si21 0.00011 -0.00142 -0.00071
Si22 0.00006 0.00147 0.00266
Si23 0.00009 -0.00184 0.00308
Si24 -0.00008 -0.00067 -0.00338
Ni1 -0.00006 0.03174 0.02466
Ni2 0.00019 -0.00033 -0.00026
Ni3 -0.00014 0.00253 0.00097
Ni4 0.00018 0.00212 -0.00076
Ni5 -0.00009 0.00019 -0.00005
Ni6 0.00000 0.09599 -0.00613
Ni7 0.00015 0.00177 0.00027
Ni8 -0.00011 -0.00015 -0.00422
Ni9 -0.00001 0.00049 0.00073
Ni10 -0.00017 -0.00075 0.00032
Ni11 0.00006 0.00058 0.00088
Ni12 -0.00004 -0.00157 0.00305
Ni13 -0.00012 0.00056 -0.00064
Ni14 0.00010 -0.00082 -0.00027
Ni15 0.00002 0.00035 -0.00105
Ni16 0.00024 0.00021 -0.00090
Ni17 -0.00004 0.00065 -0.00014
Ni18 0.00002 -0.00036 -0.00040
Ni19 0.00010 -0.00027 0.00371
Ni20 -0.00015 -0.00012 -0.00061
Ni21 0.00009 -0.00039 0.00109
Ni22 -0.00011 -0.00039 0.00069
Ni23 -0.00011 0.00035 -0.00161
Ni24 0.00002 -0.00048 -0.00129
In1 0.00015 0.00675 0.02029
In2 -0.00024 0.01346 -0.01376
In3 -0.00016 0.00020 0.00085
In4 0.00002 -0.00425 -0.00433
In5 0.00013 -0.00047 -0.00040
In6 0.00025 -0.00125 0.00420
In7 -0.00037 -0.00175 0.00567
In8 -0.00007 -0.00356 -0.00115
In9 0.00010 0.00080 -0.00058
In10 -0.00006 -0.00086 0.00150
In11 -0.00005 0.00022 0.00006
In12 0.00004 0.00704 0.00048
In13 0.00013 -0.00202 -0.01302
In14 -0.00001 0.00405 0.00424
In15 0.00004 0.00353 0.00115
In16 0.00005 -0.00233 0.00102

Si5 moved by 0.00000 -0.01500 -0.00001
Si1 0.00002 -0.00629 -0.00657
Si2 -0.00004 0.00247 -0.00205
Si3 -0.00003 -0.00124 -0.00126
Si4 -0.00004 -0.02295 0.01752
Si5 0.00011 0.18248 0.02258
Si6 0.00002 -0.00168 -0.00071
Si7 0.00003 -0.00242 0.00130
Si8 0.00005 0.00319 -0.00134
Si9 -0.00002 -0.00148 -0.00331
Si10 -0.00018 0.00109 0.00187
Si11 0.00020 0.00056 0.00411
Si12 -0.00013 0.00171 -0.00344
Si13 -0.00003 -0.00022 0.00195
Si14 0.00001 0.00243 -0.00260
Si15 -0.00004 -0.00069 -0.00200
Si16 -0.00001 0.00010 0.00165
Si17 -0.00009 -0.00047 0.00229
Si18 0.00011 0.00021 -0.00220
Si19 -0.00004 -0.00287 0.00223
Si20 -0.00002 0.00171 -0.00220
Si21 0.00012 -0.00134 -0.00077
Si22 0.00005 0.00154 0.00264
Si23 0.00009 -0.00172 0.00279
Si24 -0.00009 -0.00065 -0.00340
Ni1 -0.00009 -0.02948 -0.02477
Ni2 0.00019 -0.00190 -0.00015
Ni3 -0.00014 -0.00161 -0.00331
Ni4 0.00018 -0.00113 -0.00063
Ni5 -0.00008 0.00128 0.00008
Ni6 0.00001 -0.10060 0.00565
Ni7 0.00015 0.00190 0.00130
Ni8 -0.00010 0.00045 -0.00284
Ni9 -0.00003 0.00011 0.00124
Ni10 -0.00016 -0.00037 0.00000
Ni11 0.00005 0.00050 0.00122
Ni12 -0.00004 -0.00153 0.00243
Ni13 -0.00011 0.00056 -0.00066
Ni14 0.00009 -0.00082 -0.00021
Ni15 0.00002 0.00037 -0.00114
Ni16 0.00024 0.00013 -0.00085
Ni17 -0.00003 0.00066 -0.00009
Ni18 0.00000 -0.00039 -0.00028
Ni19 0.00010 -0.00025 0.00352
Ni20 -0.00015 -0.00011 -0.00064
Ni21 0.00009 -0.00038 0.00102
Ni22 -0.00012 -0.00047 0.00077
Ni23 -0.00009 0.00039 -0.00147
Ni24 0.00001 -0.00055 -0.00093
In1 0.00016 -0.00484 -0.02336
In2 -0.00024 -0.01499 0.01576
In3 -0.00015 0.00019 0.00076
In4 0.00001 -0.00410 -0.00413
In5 0.00013 -0.00041 -0.00072
In6 0.00024 -0.00135 0.00425
In7 -0.00036 -0.00173 0.00570
In8 -0.00007 -0.00344 -0.00101
In9 0.00009 0.00082 -0.00057
In10 -0.00005 -0.00091 0.00143
In11 -0.00006 0.00032 -0.00006
In12 0.00003 0.00711 0.00060
In13 0.00013 -0.00207 -0.01301
In14 0.00000 0.00394 0.00400
In15 0.00004 0.00355 0.00109
In16 0.00005 -0.00230 0.00092

Si5 moved by 0.00052 0.00051 0.01498
Si1 0.00011 0.00501 0.02739
Si2 -0.00002 0.00169 -0.00285
Si3 -0.00004 0.00004 0.00167
Si4 0.00138 -0.01838 0.01707
Si5 -0.00503 -0.02662 -0.10914
Si6 0.00015 -0.00144 0.00405
Si7 0.00003 -0.00240 0.00123
Si8 0.00010 0.00377 -0.00069
Si9 -0.00003 -0.00138 -0.00176
Si10 -0.00018 0.00124 0.00234
Si11 0.00021 0.00041 0.00395
Si12 -0.00014 0.00208 -0.00434
Si13 -0.00002 -0.00020 0.00200
Si14 -0.00001 0.00244 -0.00258
Si15 -0.00003 -0.00071 -0.00193
Si16 -0.00001 0.00011 0.00168
Si17 -0.00009 -0.00052 0.00227
Si18 0.00012 0.00015 -0.00225
Si19 -0.00006 -0.00279 0.00230
Si20 -0.00001 0.00176 -0.00220
Si21 0.00011 -0.00139 -0.00075
Si22 0.00005 0.00150 0.00268
Si23 0.00011 -0.00179 0.00279
Si24 -0.00008 -0.00071 -0.00340
Ni1 0.00294 0.02166 0.02017
Ni2 0.00022 -0.00132 -0.00235
Ni3 -0.00021 0.00130 -0.00328
Ni4 0.00024 0.00167 0.00610
Ni5 -0.00012 0.00009 -0.00881
Ni6 -0.00006 0.01119 -0.00336
Ni7 0.00015 0.00147 0.00065
Ni8 -0.00010 -0.00128 -0.00160
Ni9 -0.00001 0.00060 0.00103
Ni10 -0.00016 -0.00057 0.00066
Ni11 0.00006 0.00070 0.00011
Ni12 -0.00005 -0.00157 0.00253
Ni13 -0.00012 0.00059 -0.00069
Ni14 0.00010 -0.00081 -0.00033
Ni15 0.00002 0.00035 -0.00113
Ni16 0.00024 0.00018 -0.00087
Ni17 -0.00003 0.00064 -0.00006
Ni18 0.00001 -0.00040 -0.00028
Ni19 0.00011 -0.00020 0.00357
Ni20 -0.00015 -0.00012 -0.00062
Ni21 0.00009 -0.00036 0.00098
Ni22 -0.00011 -0.00051 0.00076
Ni23 -0.00010 0.00039 -0.00152
Ni24 0.00000 -0.00053 -0.00103
In1 0.00005 0.01931 0.03850
In2 0.00037 -0.01349 0.01204
In3 -0.00016 0.00017 0.00085
In4 0.00000 -0.00408 -0.00424
In5 0.00015 -0.00092 -0.00094
In6 0.00025 -0.00139 0.00426
In7 -0.00037 -0.00175 0.00551
In8 -0.00008 -0.00330 -0.00073
In9 0.00009 0.00084 -0.00056
In10 -0.00005 -0.00089 0.00147
In11 -0.00005 0.00014 -0.00022
In12 0.00004 0.00712 0.00055
In13 0.00013 -0.00206 -0.01292
In14 0.00000 0.00401 0.00414
In15 0.00003 0.00361 0.00120
In16 0.00004 -0.00231 0.00098

Si5 moved by -0.00052 -0.00051 -0.01498
Si1 -0.00009 -0.00978 -0.02029
Si2 -0.00007 0.00245 -0.00177
Si3 -0.00002 -0.00202 -0.00350
Si4 -0.00134 0.01923 -0.01269
Si5 0.00494 0.02629 0.11663
Si6 -0.00008 0.00131 -0.00845
Si7 0.00001 -0.00250 0.00146
Si8 0.00000 0.00241 -0.00359
Si9 -0.00001 -0.00171 -0.00372
Si10 -0.00018 0.00118 0.00160
Si11 0.00019 0.00063 0.00409
Si12 -0.00012 0.00188 -0.00234
Si13 -0.00004 -0.00022 0.00191
Si14 0.00003 0.00243 -0.00265
Si15 -0.00004 -0.00072 -0.00198
Si16 0.00001 0.00008 0.00168
Si17 -0.00010 -0.00049 0.00237
Si18 0.00012 0.00022 -0.00219
Si19 -0.00004 -0.00288 0.00215
Si20 -0.00001 0.00173 -0.00219
Si21 0.00011 -0.00137 -0.00073
Si22 0.00006 0.00151 0.00262
Si23 0.00007 -0.00178 0.00308
Si24 -0.00009 -0.00061 -0.00338
Ni1 -0.00287 -0.01893 -0.02085
Ni2 0.00016 -0.00094 0.00194
Ni3 -0.00006 -0.00045 0.00095
Ni4 0.00012 -0.00065 -0.00750
Ni5 -0.00005 0.00137 0.00871
Ni6 0.00007 -0.01233 0.00250
Ni7 0.00015 0.00220 0.00091
Ni8 -0.00011 0.00156 -0.00543
Ni9 -0.00003 0.00003 0.00095
Ni10 -0.00017 -0.00058 -0.00034
Ni11 0.00005 0.00039 0.00196
Ni12 -0.00004 -0.00153 0.00295
Ni13 -0.00011 0.00053 -0.00062
Ni14 0.00009 -0.00083 -0.00016
Ni15 0.00002 0.00037 -0.00106
Ni16 0.00024 0.00016 -0.00088
Ni17 -0.00004 0.00068 -0.00017
Ni18 0.00001 -0.00035 -0.00041
Ni19 0.00009 -0.00032 0.00367
Ni20 -0.00015 -0.00011 -0.00063
Ni21 0.00009 -0.00040 0.00113
Ni22 -0.00011 -0.00035 0.00071
Ni23 -0.00009 0.00036 -0.00156
Ni24 0.00002 -0.00049 -0.00118
In1 0.00028 -0.01890 -0.04353
In2 -0.00090 0.01243 -0.00981
In3 -0.00015 0.00022 0.00077
In4 0.00003 -0.00427 -0.00421
In5 0.00012 0.00005 -0.00020
In6 0.00025 -0.00121 0.00419
In7 -0.00036 -0.00174 0.00587
In8 -0.00007 -0.00368 -0.00143
In9 0.00010 0.00078 -0.00058
In10 -0.00005 -0.00088 0.00146
In11 -0.00006 0.00040 0.00022
In12 0.00003 0.00703 0.00053
In13 0.00013 -0.00203 -0.01310
In14 -0.00001 0.00398 0.00411
In15 0.00004 0.00349 0.00103
In16 0.00005 -0.00232 0.00097

Si6 moved by 0.01500 0.00000 0.00000
Si1 0.00035 -0.00269 0.00310
Si2 0.00320 0.00209 -0.00229
Si3 0.03889 -0.00019 -0.00161
Si4 -0.00029 0.00076 0.00229
Si5 0.00347 -0.00015 0.00271
Si6 -0.14332 0.00122 -0.00031
Si7 0.00138 -0.00245 0.00136
Si8 0.00003 0.00312 -0.00217
Si9 -0.00001 -0.00154 -0.00274
Si10 -0.00034 0.00121 0.00197
Si11 0.00001 0.00051 0.00402
Si12 -0.00014 0.00199 -0.00334
Si13 -0.00004 -0.00022 0.00196
Si14 0.00002 0.00243 -0.00261
Si15 -0.00004 -0.00072 -0.00195
Si16 0.00000 0.00010 0.00167
Si17 -0.00011 -0.00051 0.00232
Si18 0.00011 0.00019 -0.00222
Si19 -0.00004 -0.00283 0.00223
Si20 -0.00001 0.00175 -0.00220
Si21 0.00008 -0.00138 -0.00073
Si22 0.00006 0.00150 0.00265
Si23 0.00011 -0.00178 0.00294
Si24 -0.00002 -0.00066 -0.00339
Ni1 0.00101 0.00105 -0.00041
Ni2 0.08327 -0.00266 -0.00161
Ni3 -0.00001 0.00044 -0.00122
Ni4 0.00045 0.00049 -0.00067
Ni5 -0.00223 0.00054 -0.00002
Ni6 -0.00124 -0.00078 -0.00030
Ni7 0.00013 0.00183 0.00076
Ni8 -0.00003 0.00014 -0.00351
Ni9 -0.00210 0.00028 0.00099
Ni10 0.00126 -0.00058 0.00018
Ni11 0.00012 0.00054 0.00105
Ni12 0.00031 -0.00155 0.00275
Ni13 -0.00010 0.00056 -0.00066
Ni14 0.00009 -0.00082 -0.00025
Ni15 0.00003 0.00037 -0.00110
Ni16 0.00023 0.00017 -0.00087
Ni17 -0.00004 0.00065 -0.00012
Ni18 0.00004 -0.00038 -0.00034
Ni19 0.00009 -0.00027 0.00361
Ni20 -0.00016 -0.00011 -0.00061
Ni21 0.00009 -0.00039 0.00106
Ni22 -0.00011 -0.00042 0.00073
Ni23 -0.00011 0.00037 -0.00155
Ni24 0.00002 -0.00051 -0.00111
In1 0.01871 0.00054 -0.00092
In2 -0.00318 -0.00076 0.00104
In3 -0.00017 0.00020 0.00081
In4 0.00000 -0.00417 -0.00423
In5 0.00012 -0.00043 -0.00056
In6 0.00019 -0.00131 0.00423
In7 -0.00020 -0.00174 0.00568
In8 -0.00006 -0.00349 -0.00108
In9 0.00009 0.00081 -0.00057
In10 -0.00005 -0.00089 0.00147
In11 -0.00003 0.00026 0.00000
In12 0.00005 0.00708 0.00055
In13 0.00009 -0.00205 -0.01301
In14 -0.00002 0.00401 0.00412
In15 0.00003 0.00354 0.00112
In16 0.00007 -0.00230 0.00096

Si6 moved by -0.01500 0.00000 0.00000
Si1 -0.00032 -0.00269 0.00309
Si2 -0.00328 0.00206 -0.00232
Si3 -0.03894 -0.00020 -0.00161
Si4 0.00023 0.00075 0.00229
Si5 -0.00330 -0.00016 0.00272
Si6 0.14339 0.00119 -0.00024
Si7 -0.00134 -0.00243 0.00138
Si8 0.00007 0.00312 -0.00216
Si9 -0.00004 -0.00155 -0.00275
Si10 -0.00001 0.00122 0.00197
Si11 0.00039 0.00052 0.00403
Si12 -0.00012 0.00198 -0.00334
Si13 -0.00003 -0.00021 0.00195
Si14 0.00000 0.00243 -0.00262
Si15 -0.00003 -0.00071 -0.00196
Si16 0.00000 0.00009 0.00168
Si17 -0.00007 -0.00050 0.00232
Si18 0.00013 0.00019 -0.00222
Si19 -0.00005 -0.00284 0.00223
Si20 -0.00002 0.00174 -0.00219
Si21 0.00014 -0.00138 -0.00074
Si22 0.00005 0.00151 0.00265
Si23 0.00007 -0.00178 0.00293
Si24 -0.00015 -0.00065 -0.00339
Ni1 -0.00115 0.00105 -0.00040
Ni2 -0.08289 -0.00266 -0.00171
Ni3 -0.00026 0.00043 -0.00120
Ni4 -0.00009 0.00051 -0.00068
Ni5 0.00206 0.00055 -0.00001
Ni6 0.00125 -0.00078 -0.00032
Ni7 0.00016 0.00184 0.00077
Ni8 -0.00019 0.00015 -0.00351
Ni9 0.00206 0.00028 0.00098
Ni10 -0.00159 -0.00059 0.00017
Ni11 -0.00001 0.00055 0.00105
Ni12 -0.00040 -0.00155 0.00272
Ni13 -0.00012 0.00056 -0.00065
Ni14 0.00009 -0.00082 -0.00024
Ni15 0.00001 0.00036 -0.00110
Ni16 0.00025 0.00017 -0.00088
Ni17 -0.00003 0.00066 -0.00011
Ni18 -0.00001 -0.00038 -0.00035
Ni19 0.00011 -0.00026 0.00361
Ni20 -0.00015 -0.00012 -0.00063
Ni21 0.00009 -0.00038 0.00105
Ni22 -0.00012 -0.00043 0.00074
Ni23 -0.00008 0.00038 -0.00153
Ni24 0.00000 -0.00052 -0.00111
In1 -0.01840 0.00056 -0.00094
In2 0.00270 -0.00074 0.00107
In3 -0.00014 0.00020 0.00081
In4 0.00003 -0.00418 -0.00422
In5 0.00015 -0.00044 -0.00056
In6 0.00030 -0.00129 0.00422
In7 -0.00053 -0.00175 0.00570
In8 -0.00009 -0.00350 -0.00108
In9 0.00009 0.00081 -0.00058
In10 -0.00006 -0.00089 0.00146
In11 -0.00008 0.00028 0.00000
In12 0.00002 0.00708 0.00053
In13 0.00017 -0.00204 -0.01302
In14 0.00001 0.00398 0.00412
In15 0.00005 0.00355 0.00111
In16 0.00003 -0.00233 0.00098

Si6 moved by 0.00000 0.01500 0.00001
Si1 0.00001 -0.00299 0.00288
Si2 -0.00005 0.00595 0.00724
Si3 -0.00001 0.02239 -0.01599
Si4 -0.00003 0.00094 0.00254
Si5 0.00009 0.00146 0.00129
Si6 0.00002 -0.18207 -0.02169
Si7 0.00002 -0.00285 0.00042
Si8 0.00005 0.00302 -0.00218
Si9 -0.00002 -0.00140 -0.00265
Si10 -0.00018 0.00131 0.00247
Si11 0.00021 0.00064 0.00407
Si12 -0.00013 0.00194 -0.00333
Si13 -0.00005 -0.00022 0.00186
Si14 0.00002 0.00244 -0.00259
Si15 -0.00004 -0.00071 -0.00195
Si16 0.00000 0.00007 0.00172
Si17 -0.00009 -0.00053 0.00231
Si18 0.00011 0.00014 -0.00220
Si19 -0.00005 -0.00283 0.00219
Si20 -0.00002 0.00175 -0.00221
Si21 0.00011 -0.00141 -0.00067
Si22 0.00006 0.00150 0.00262
Si23 0.00009 -0.00175 0.00300
Si24 -0.00008 -0.00070 -0.00321
Ni1 -0.00007 0.00180 -0.00042
Ni2 0.00021 0.02950 0.02427
Ni3 -0.00013 0.00061 -0.00151
Ni4 0.00017 0.00036 -0.00049
Ni5 -0.00008 0.10042 -0.00594
Ni6 0.00001 -0.00139 -0.00044
Ni7 0.00014 0.00156 0.00005
Ni8 -0.00010 0.00009 -0.00405
Ni9 -0.00001 0.00233 0.00320
Ni10 -0.00017 0.00098 0.00002
Ni11 0.00005 0.00050 0.00139
Ni12 -0.00004 -0.00143 0.00255
Ni13 -0.00011 0.00048 -0.00056
Ni14 0.00009 -0.00080 -0.00035
Ni15 0.00002 0.00037 -0.00096
Ni16 0.00024 0.00025 -0.00094
Ni17 -0.00003 0.00066 -0.00011
Ni18 0.00001 -0.00037 -0.00044
Ni19 0.00010 -0.00028 0.00370
Ni20 -0.00015 -0.00012 -0.00057
Ni21 0.00008 -0.00037 0.00106
Ni22 -0.00011 -0.00041 0.00071
Ni23 -0.00009 0.00040 -0.00177
Ni24 0.00001 -0.00051 -0.00116
In1 0.00015 0.01500 -0.01565
In2 -0.00025 0.00494 0.02300
In3 -0.00016 0.00019 0.00083
In4 0.00003 -0.00415 -0.00431
In5 0.00012 -0.00043 -0.00056
In6 0.00024 -0.00132 0.00423
In7 -0.00036 -0.00186 0.00583
In8 -0.00007 -0.00352 -0.00120
In9 0.00010 0.00082 -0.00052
In10 -0.00006 -0.00088 0.00145
In11 -0.00006 0.00025 0.00007
In12 0.00004 0.00704 0.00062
In13 0.00013 -0.00204 -0.01300
In14 -0.00001 0.00410 0.00405
In15 0.00004 0.00352 0.00108
In16 0.00004 -0.00238 0.00088

Si6 moved by 0.00000 -0.01500 -0.00001
Si1 0.00002 -0.00239 0.00332
Si2 -0.00004 -0.00159 -0.01207
Si3 -0.00004 -0.02429 0.01343
Si4 -0.00003 0.00056 0.00204
Si5 0.00008 -0.00175 0.00415
Si6 0.00005 0.17897 0.01837
Si7 0.00002 -0.00212 0.00226
Si8 0.00005 0.00321 -0.00216
Si9 -0.00002 -0.00169 -0.00284
Si10 -0.00017 0.00114 0.00142
Si11 0.00020 0.00038 0.00397
Si12 -0.00014 0.00202 -0.00334
Si13 -0.00002 -0.00020 0.00206
Si14 0.00000 0.00242 -0.00265
Si15 -0.00003 -0.00072 -0.00196
Si16 -0.00001 0.00013 0.00163
Si17 -0.00009 -0.00049 0.00233
Si18 0.00012 0.00023 -0.00224
Si19 -0.00005 -0.00284 0.00226
Si20 -0.00001 0.00174 -0.00218
Si21 0.00011 -0.00135 -0.00081
Si22 0.00006 0.00151 0.00268
Si23 0.00009 -0.00181 0.00287
Si24 -0.00009 -0.00062 -0.00358
Ni1 -0.00007 0.00029 -0.00035
Ni2 0.00017 -0.03189 -0.02534
Ni3 -0.00014 0.00026 -0.00092
Ni4 0.00019 0.00065 -0.00086
Ni5 -0.00008 -0.09593 0.00576
Ni6 0.00000 -0.00017 -0.00026
Ni7 0.00015 0.00209 0.00155
Ni8 -0.00011 0.00019 -0.00299
Ni9 -0.00002 -0.00177 -0.00130
Ni10 -0.00016 -0.00210 0.00033
Ni11 0.00006 0.00059 0.00071
Ni12 -0.00004 -0.00165 0.00294
Ni13 -0.00012 0.00065 -0.00074
Ni14 0.00009 -0.00084 -0.00014
Ni15 0.00002 0.00035 -0.00124
Ni16 0.00024 0.00009 -0.00081
Ni17 -0.00004 0.00065 -0.00012
Ni18 0.00002 -0.00039 -0.00025
Ni19 0.00010 -0.00024 0.00353
Ni20 -0.00015 -0.00011 -0.00067
Ni21 0.00009 -0.00040 0.00104
Ni22 -0.00012 -0.00044 0.00076
Ni23 -0.00010 0.00034 -0.00131
Ni24 0.00001 -0.00051 -0.00106
In1 0.00016 -0.01322 0.01344
In2 -0.00023 -0.00660 -0.02015
In3 -0.00015 0.00021 0.00079
In4 0.00000 -0.00420 -0.00413
In5 0.00014 -0.00045 -0.00056
In6 0.00025 -0.00128 0.00421
In7 -0.00037 -0.00162 0.00553
In8 -0.00008 -0.00347 -0.00097
In9 0.00009 0.00081 -0.00063
In10 -0.00005 -0.00089 0.00147
In11 -0.00005 0.00030 -0.00007
In12 0.00003 0.00711 0.00046
In13 0.00014 -0.00205 -0.01303
In14 0.00000 0.00389 0.00419
In15 0.00003 0.00357 0.00115
In16 0.00005 -0.00226 0.00106

Si6 moved by 0.00052 0.00051 0.01498
Si1 0.00004 -0.00318 0.00275
Si2 0.00005 0.00915 0.02122
Si3 0.00126 -0.01956 0.01389
Si4 -0.00004 0.00194 0.00500
Si5 0.00020 -0.00153 0.00903
Si6 -0.00478 -0.02617 -0.11498
Si7 0.00007 -0.00184 0.00278
Si8 0.00006 0.00324 -0.00233
Si9 -0.00003 -0.00166 -0.00248
Si10 -0.00018 0.00170 0.00304
Si11 0.00017 0.00055 0.00323
Si12 -0.00012 0.00211 -0.00348
Si13 -0.00003 -0.00029 0.00192
Si14 0.00001 0.00239 -0.00261
Si15 -0.00003 -0.00070 -0.00197
Si16 -0.00001 0.00014 0.00163
Si17 -0.00009 -0.00048 0.00224
Si18 0.00010 0.00023 -0.00226
Si19 -0.00005 -0.00278 0.00221
Si20 -0.00001 0.00178 -0.00227
Si21 0.00011 -0.00137 -0.00085
Si22 0.00006 0.00147 0.00260
Si23 0.00011 -0.00177 0.00285
Si24 -0.00008 -0.00054 -0.00332
Ni1 -0.00004 0.00100 -0.00291
Ni2 0.00299 0.01870 0.01986
Ni3 -0.00013 0.00076 -0.00133
Ni4 0.00018 0.00038 -0.00018
Ni5 -0.00017 0.01221 -0.00277
Ni6 -0.00003 -0.00148 -0.00890
Ni7 0.00015 0.00070 0.00268
Ni8 -0.00011 -0.00027 -0.00359
Ni9 -0.00009 0.00087 -0.00142
Ni10 -0.00010 0.00071 0.00698
Ni11 0.00005 0.00057 0.00089
Ni12 -0.00002 -0.00156 0.00186
Ni13 -0.00011 0.00059 -0.00065
Ni14 0.00009 -0.00081 -0.00021
Ni15 0.00002 0.00036 -0.00111
Ni16 0.00023 0.00012 -0.00077
Ni17 -0.00004 0.00064 -0.00006
Ni18 0.00001 -0.00042 -0.00022
Ni19 0.00010 -0.00028 0.00368
Ni20 -0.00015 -0.00019 -0.00053
Ni21 0.00009 -0.00041 0.00106
Ni22 -0.00011 -0.00040 0.00079
Ni23 -0.00010 0.00036 -0.00145
Ni24 0.00001 -0.00052 -0.00103
In1 0.00082 -0.01232 0.00982
In2 -0.00036 0.01877 0.04266
In3 -0.00017 0.00021 0.00075
In4 0.00001 -0.00414 -0.00401
In5 0.00013 -0.00043 -0.00072
In6 0.00024 -0.00116 0.00443
In7 -0.00035 -0.00200 0.00531
In8 -0.00008 -0.00364 -0.00110
In9 0.00011 0.00082 -0.00059
In10 -0.00007 -0.00090 0.00145
In11 -0.00005 0.00034 0.00011
In12 0.00005 0.00699 0.00062
In13 0.00013 -0.00213 -0.01310
In14 0.00000 0.00397 0.00402
In15 0.00004 0.00351 0.00110
In16 0.00004 -0.00236 0.00076

Si6 moved by -0.00052 -0.00051 -0.01498
Si1 -0.00001 -0.00219 0.00344
Si2 -0.00013 -0.00562 -0.02677
Si3 -0.00142 0.01824 -0.01556
Si4 -0.00002 -0.00044 -0.00047
Si5 -0.00002 0.00122 -0.00348
Si6 0.00511 0.02607 0.10870
Si7 -0.00003 -0.00302 -0.00016
Si8 0.00004 0.00300 -0.00202
Si9 -0.00002 -0.00142 -0.00301
Si10 -0.00018 0.00072 0.00088
Si11 0.00023 0.00049 0.00481
Si12 -0.00014 0.00186 -0.00321
Si13 -0.00003 -0.00013 0.00200
Si14 0.00001 0.00247 -0.00263
Si15 -0.00004 -0.00073 -0.00194
Si16 0.00000 0.00006 0.00173
Si17 -0.00010 -0.00053 0.00239
Si18 0.00013 0.00014 -0.00219
Si19 -0.00004 -0.00289 0.00225
Si20 -0.00002 0.00171 -0.00211
Si21 0.00012 -0.00140 -0.00063
Si22 0.00005 0.00154 0.00271
Si23 0.00008 -0.00180 0.00302
Si24 -0.00010 -0.00078 -0.00346
Ni1 -0.00010 0.00110 0.00213
Ni2 -0.00283 -0.02156 -0.02037
Ni3 -0.00014 0.00009 -0.00110
Ni4 0.00017 0.00065 -0.00116
Ni5 0.00000 -0.01115 0.00295
Ni6 0.00004 -0.00007 0.00833
Ni7 0.00015 0.00296 -0.00109
Ni8 -0.00010 0.00056 -0.00342
Ni9 0.00005 -0.00023 0.00328
Ni10 -0.00023 -0.00186 -0.00661
Ni11 0.00006 0.00051 0.00121
Ni12 -0.00006 -0.00155 0.00366
Ni13 -0.00012 0.00053 -0.00066
Ni14 0.00010 -0.00083 -0.00028
Ni15 0.00002 0.00036 -0.00109
Ni16 0.00024 0.00022 -0.00099
Ni17 -0.00003 0.00068 -0.00016
Ni18 0.00001 -0.00033 -0.00046
Ni19 0.00010 -0.00025 0.00355
Ni20 -0.00015 -0.00004 -0.00071
Ni21 0.00009 -0.00036 0.00104
Ni22 -0.00012 -0.00045 0.00068
Ni23 -0.00010 0.00039 -0.00163
Ni24 0.00001 -0.00051 -0.00118
In1 -0.00046 0.01361 -0.01226
In2 -0.00014 -0.01895 -0.03789
In3 -0.00015 0.00018 0.00087
In4 0.00002 -0.00421 -0.00444
In5 0.00013 -0.00045 -0.00042
In6 0.00026 -0.00144 0.00403
In7 -0.00038 -0.00149 0.00607
In8 -0.00007 -0.00334 -0.00106
In9 0.00008 0.00080 -0.00056
In10 -0.00004 -0.00087 0.00148
In11 -0.00006 0.00020 -0.00012
In12 0.00002 0.00717 0.00046
In13 0.00013 -0.00195 -0.01292
In14 -0.00001 0.00402 0.00422
In15 0.00003 0.00358 0.00114
In16 0.00006 -0.00227 0.00119

Si7 moved by 0.01500 0.00000 0.00000
Si1 0.00002 -0.00270 0.00310
Si2 0.01969 0.00203 -0.00220
Si3 0.00095 -0.00100 -0.00090
Si4 -0.00002 0.00077 0.00230
Si5 0.00015 -0.00016 0.00271
Si6 0.00139 -0.00008 -0.00214
Si7 -0.21099 -0.00274 0.00069
Si8 -0.00006 0.00312 -0.00216
Si9 0.00006 -0.00155 -0.00275
Si10 0.00466 0.00121 0.00190
Si11 0.00360 0.00047 0.00403
Si12 -0.00018 0.00199 -0.00334
Si13 -0.00004 -0.00022 0.00196
Si14 0.00000 0.00244 -0.00262
Si15 -0.00004 -0.00072 -0.00195
Si16 0.00002 0.00010 0.00167
Si17 -0.00008 -0.00051 0.00232
Si18 0.00011 0.00019 -0.00223
Si19 -0.00005 -0.00284 0.00222
Si20 -0.00002 0.00174 -0.00219
Si21 0.00009 -0.00138 -0.00074
Si22 0.00005 0.00150 0.00265
Si23 0.00010 -0.00178 0.00294
Si24 -0.00016 -0.00066 -0.00338
Ni1 -0.00005 0.00104 -0.00042
Ni2 0.00110 -0.00109 -0.00018
Ni3 -0.00009 0.00044 -0.00122
Ni4 0.00022 0.00050 -0.00068
Ni5 0.00066 0.00073 -0.00003
Ni6 -0.00009 -0.00078 -0.00034
Ni7 0.04570 0.00171 -0.00072
Ni8 -0.00008 0.00015 -0.00351
Ni9 0.07943 0.00215 0.00228
Ni10 0.05095 -0.00192 0.00103
Ni11 0.00007 0.00054 0.00104
Ni12 0.00175 -0.00155 0.00270
Ni13 -0.00010 0.00056 -0.00064
Ni14 0.00010 -0.00081 -0.00025
Ni15 0.00001 0.00036 -0.00110
Ni16 0.00022 0.00017 -0.00088
Ni17 -0.00002 0.00065 -0.00011
Ni18 -0.00001 -0.00038 -0.00034
Ni19 0.00010 -0.00027 0.00361
Ni20 -0.00016 -0.00011 -0.00063
Ni21 0.00010 -0.00038 0.00106
Ni22 -0.00012 -0.00043 0.00074
Ni23 -0.00011 0.00037 -0.00155
Ni24 0.00001 -0.00051 -0.00110
In1 0.00065 0.00087 -0.00132
In2 -0.00035 -0.00074 0.00123
In3 -0.00016 0.00020 0.00081
In4 0.00004 -0.00419 -0.00422
In5 0.00010 -0.00044 -0.00057
In6 0.00053 -0.00130 0.00423
In7 0.00032 -0.00174 0.00567
In8 -0.00006 -0.00349 -0.00108
In9 0.00010 0.00081 -0.00058
In10 -0.00007 -0.00088 0.00147
In11 -0.00005 0.00028 0.00000
In12 0.00001 0.00707 0.00054
In13 0.00008 -0.00204 -0.01301
In14 -0.00001 0.00399 0.00412
In15 0.00003 0.00354 0.00111
In16 0.00002 -0.00232 0.00097

Si7 moved by -0.01500 0.00000 0.00000
Si1 0.00001 -0.00270 0.00309
Si2 -0.01978 0.00202 -0.00219
Si3 -0.00100 -0.00099 -0.00090
Si4 -0.00004 0.00075 0.00230
Si5 0.00003 -0.00014 0.00269
Si6 -0.00132 -0.00008 -0.00215
Si7 0.21103 -0.00260 0.00082
Si8 0.00016 0.00312 -0.00217
Si9 -0.00010 -0.00154 -0.00274
Si10 -0.00501 0.00122 0.00191
Si11 -0.00320 0.00048 0.00401
Si12 -0.00008 0.00198 -0.00334
Si13 -0.00002 -0.00021 0.00196
Si14 0.00002 0.00242 -0.00262
Si15 -0.00003 -0.00071 -0.00196
Si16 -0.00003 0.00009 0.00169
Si17 -0.00010 -0.00050 0.00232
Si18 0.00012 0.00019 -0.00222
Si19 -0.00004 -0.00283 0.00223
Si20 -0.00001 0.00175 -0.00220
Si21 0.00013 -0.00139 -0.00074
Si22 0.00006 0.00150 0.00265
Si23 0.00008 -0.00178 0.00293
Si24 -0.00002 -0.00066 -0.00340
Ni1 -0.00009 0.00104 -0.00041
Ni2 -0.00073 -0.00109 -0.00017
Ni3 -0.00018 0.00044 -0.00122
Ni4 0.00014 0.00050 -0.00068
Ni5 -0.00082 0.00073 -0.00002
Ni6 0.00010 -0.00079 -0.00032
Ni7 -0.04540 0.00169 -0.00079
Ni8 -0.00013 0.00014 -0.00353
Ni9 -0.07947 0.00209 0.00218
Ni10 -0.05128 -0.00198 0.00105
Ni11 0.00005 0.00055 0.00105
Ni12 -0.00183 -0.00155 0.00272
Ni13 -0.00013 0.00056 -0.00066
Ni14 0.00009 -0.00083 -0.00024
Ni15 0.00003 0.00036 -0.00110
Ni16 0.00026 0.00017 -0.00088
Ni17 -0.00005 0.00066 -0.00011
Ni18 0.00003 -0.00038 -0.00034
Ni19 0.00010 -0.00026 0.00362
Ni20 -0.00014 -0.00012 -0.00062
Ni21 0.00007 -0.00038 0.00105
Ni22 -0.00011 -0.00042 0.00074
Ni23 -0.00009 0.00038 -0.00154
Ni24 0.00002 -0.00052 -0.00111
In1 -0.00034 0.00086 -0.00131
In2 -0.00013 -0.00074 0.00120
In3 -0.00016 0.00020 0.00080
In4 -0.00001 -0.00416 -0.00423
In5 0.00016 -0.00043 -0.00056
In6 -0.00003 -0.00131 0.00423
In7 -0.00105 -0.00173 0.00566
In8 -0.00008 -0.00350 -0.00108
In9 0.00009 0.00081 -0.00057
In10 -0.00004 -0.00089 0.00146
In11 -0.00006 0.00026 0.00000
In12 0.00006 0.00708 0.00055
In13 0.00019 -0.00204 -0.01301
In14 0.00000 0.00400 0.00411
In15 0.00004 0.00355 0.00112
In16 0.00008 -0.00232 0.00098

Si7 moved by 0.00000 0.01500 0.00001
Si1 0.00000 -0.00265 0.00315
Si2 -0.00005 0.02204 0.00754
Si3 -0.00004 -0.00281 -0.00020
Si4 -0.00003 0.00071 0.00224
Si5 0.00008 -0.00018 0.00276
Si6 0.00003 -0.00038 -0.00152
Si7 -0.00007 -0.08722 -0.02640
Si8 0.00005 0.00309 -0.00194
Si9 -0.00002 -0.00157 -0.00267
Si10 -0.00018 0.01131 0.00251
Si11 0.00020 0.00377 0.01014
Si12 -0.00011 0.00184 -0.00320
Si13 -0.00003 -0.00018 0.00196
Si14 0.00001 0.00245 -0.00266
Si15 -0.00004 -0.00077 -0.00194
Si16 -0.00001 0.00011 0.00166
Si17 -0.00008 -0.00051 0.00238
Si18 0.00013 0.00022 -0.00222
Si19 -0.00005 -0.00285 0.00221
Si20 -0.00001 0.00165 -0.00222
Si21 0.00011 -0.00136 -0.00078
Si22 0.00006 0.00151 0.00268
Si23 0.00009 -0.00180 0.00289
Si24 -0.00009 -0.00047 -0.00349
Ni1 -0.00008 0.00108 -0.00021
Ni2 0.00019 -0.00131 -0.00003
Ni3 -0.00013 0.00039 -0.00124
Ni4 0.00019 0.00064 -0.00090
Ni5 -0.00006 0.00142 -0.00043
Ni6 0.00000 -0.00079 -0.00012
Ni7 0.00016 0.00367 0.00042
Ni8 -0.00011 0.00015 -0.00362
Ni9 0.00002 0.02896 0.01860
Ni10 -0.00012 0.02324 -0.00946
Ni11 0.00006 0.00062 0.00093
Ni12 -0.00004 -0.00199 0.00517
Ni13 -0.00011 0.00063 -0.00075
Ni14 0.00010 -0.00085 -0.00016
Ni15 0.00002 0.00043 -0.00113
Ni16 0.00024 0.00011 -0.00080
Ni17 -0.00004 0.00066 -0.00017
Ni18 0.00000 -0.00042 -0.00037
Ni19 0.00010 -0.00022 0.00362
Ni20 -0.00015 -0.00026 -0.00051
Ni21 0.00009 -0.00040 0.00111
Ni22 -0.00012 -0.00041 0.00074
Ni23 -0.00009 0.00028 -0.00161
Ni24 0.00002 -0.00050 -0.00109
In1 0.00016 0.00126 -0.00186
In2 -0.00025 -0.00102 0.00101
In3 -0.00016 0.00018 0.00082
In4 0.00003 -0.00423 -0.00427
In5 0.00013 -0.00038 -0.00050
In6 0.00024 -0.00166 0.00511
In7 -0.00037 -0.00180 0.00574
In8 -0.00008 -0.00351 -0.00113
In9 0.00009 0.00084 -0.00062
In10 -0.00006 -0.00091 0.00146
In11 -0.00006 0.00026 0.00002
In12 0.00004 0.00697 0.00023
In13 0.00013 -0.00224 -0.01301
In14 -0.00002 0.00396 0.00413
In15 0.00004 0.00359 0.00112
In16 0.00005 -0.00240 0.00087

Si7 moved by 0.00000 -0.01500 -0.00001
Si1 0.00002 -0.00274 0.00303
Si2 -0.00004 -0.01788 -0.01117
Si3 -0.00002 0.00076 -0.00167
Si4 -0.00004 0.00081 0.00235
Si5 0.00010 -0.00012 0.00266
Si6 0.00004 0.00035 -0.00273
Si7 0.00011 0.08242 0.02687
Si8 0.00006 0.00315 -0.00238
Si9 -0.00002 -0.00152 -0.00282
Si10 -0.00018 -0.00894 0.00119
Si11 0.00020 -0.00274 -0.00219
Si12 -0.00015 0.00212 -0.00348
Si13 -0.00003 -0.00025 0.00195
Si14 0.00001 0.00241 -0.00258
Si15 -0.00004 -0.00066 -0.00197
Si16 0.00000 0.00009 0.00170
Si17 -0.00010 -0.00050 0.00226
Si18 0.00010 0.00015 -0.00223
Si19 -0.00004 -0.00282 0.00224
Si20 -0.00001 0.00184 -0.00218
Si21 0.00011 -0.00140 -0.00070
Si22 0.00005 0.00149 0.00263
Si23 0.00010 -0.00176 0.00298
Si24 -0.00008 -0.00085 -0.00330
Ni1 -0.00007 0.00101 -0.00062
Ni2 0.00018 -0.00089 -0.00033
Ni3 -0.00014 0.00049 -0.00120
Ni4 0.00017 0.00036 -0.00047
Ni5 -0.00010 0.00008 0.00046
Ni6 0.00001 -0.00077 -0.00052
Ni7 0.00014 -0.00007 0.00131
Ni8 -0.00010 0.00014 -0.00342
Ni9 -0.00005 -0.02796 -0.01590
Ni10 -0.00022 -0.02499 0.01050
Ni11 0.00005 0.00046 0.00116
Ni12 -0.00004 -0.00097 0.00016
Ni13 -0.00012 0.00049 -0.00056
Ni14 0.00009 -0.00079 -0.00033
Ni15 0.00002 0.00029 -0.00106
Ni16 0.00024 0.00023 -0.00095
Ni17 -0.00004 0.00065 -0.00005
Ni18 0.00002 -0.00034 -0.00031
Ni19 0.00010 -0.00030 0.00361
Ni20 -0.00015 0.00003 -0.00072
Ni21 0.00009 -0.00037 0.00100
Ni22 -0.00011 -0.00045 0.00073
Ni23 -0.00010 0.00047 -0.00147
Ni24 0.00001 -0.00053 -0.00112
In1 0.00014 0.00047 -0.00076
In2 -0.00024 -0.00046 0.00142
In3 -0.00015 0.00021 0.00079
In4 0.00001 -0.00412 -0.00419
In5 0.00013 -0.00049 -0.00062
In6 0.00025 -0.00097 0.00336
In7 -0.00037 -0.00168 0.00562
In8 -0.00006 -0.00349 -0.00104
In9 0.00010 0.00078 -0.00053
In10 -0.00005 -0.00086 0.00147
In11 -0.00005 0.00028 -0.00003
In12 0.00003 0.00718 0.00085
In13 0.00013 -0.00185 -0.01301
In14 0.00001 0.00403 0.00411
In15 0.00003 0.00350 0.00111
In16 0.00004 -0.00224 0.00109

Si7 moved by 0.00052 0.00051 0.01498
Si1 0.00002 -0.00280 0.00296
Si2 0.00065 0.01207 0.00346
Si3 0.00001 -0.00098 0.00982
Si4 -0.00003 0.00084 0.00219
Si5 0.00009 -0.00011 0.00258
Si6 0.00007 -0.00102 -0.00063
Si7 -0.00733 -0.03204 -0.09606
Si8 0.00004 0.00322 -0.00195
Si9 -0.00002 -0.00147 -0.00260
Si10 -0.00002 0.00369 -0.00374
Si11 0.00033 0.00819 0.02484
Si12 -0.00012 0.00198 -0.00349
Si13 -0.00004 -0.00022 0.00197
Si14 0.00001 0.00242 -0.00255
Si15 -0.00004 -0.00070 -0.00195
Si16 0.00000 0.00008 0.00179
Si17 -0.00009 -0.00058 0.00227
Si18 0.00012 0.00018 -0.00217
Si19 -0.00005 -0.00280 0.00222
Si20 -0.00001 0.00175 -0.00193
Si21 0.00011 -0.00141 -0.00080
Si22 0.00006 0.00146 0.00264
Si23 0.00009 -0.00180 0.00301
Si24 -0.00008 -0.00056 -0.00340
Ni1 -0.00008 0.00104 -0.00075
Ni2 0.00023 -0.00241 0.00263
Ni3 -0.00013 0.00040 -0.00135
Ni4 0.00018 0.00046 -0.00060
Ni5 -0.00005 0.00047 0.00046
Ni6 0.00001 -0.00093 -0.00030
Ni7 0.00163 0.00766 0.02635
Ni8 -0.00010 0.00020 -0.00357
Ni9 0.00284 0.01575 0.01495
Ni10 0.00162 -0.00909 0.01400
Ni11 0.00004 0.00061 0.00113
Ni12 0.00001 -0.00352 0.00693
Ni13 -0.00011 0.00056 -0.00079
Ni14 0.00010 -0.00082 -0.00030
Ni15 0.00002 0.00037 -0.00120
Ni16 0.00024 0.00017 -0.00110
Ni17 -0.00004 0.00066 -0.00019
Ni18 0.00001 -0.00039 -0.00036
Ni19 0.00009 -0.00029 0.00365
Ni20 -0.00015 -0.00011 -0.00117
Ni21 0.00009 -0.00039 0.00105
Ni22 -0.00011 -0.00040 0.00069
Ni23 -0.00010 0.00048 -0.00171
Ni24 0.00001 -0.00052 -0.00115
In1 0.00018 0.00114 -0.00114
In2 -0.00025 -0.00060 0.00117
In3 -0.00016 0.00023 0.00079
In4 0.00003 -0.00421 -0.00428
In5 0.00013 -0.00048 -0.00066
In6 0.00025 -0.00076 0.00505
In7 -0.00035 -0.00173 0.00887
In8 -0.00007 -0.00348 -0.00110
In9 0.00010 0.00084 -0.00053
In10 -0.00007 -0.00090 0.00146
In11 -0.00005 0.00030 -0.00002
In12 0.00004 0.00700 0.00132
In13 0.00013 -0.00159 -0.01309
In14 -0.00001 0.00400 0.00412
In15 0.00004 0.00349 0.00110
In16 0.00004 -0.00263 0.00116

Si7 moved by -0.00052 -0.00051 -0.01498
Si1 0.00001 -0.00259 0.00319
Si2 -0.00073 -0.00745 -0.00799
Si3 -0.00007 -0.00111 -0.01156
Si4 -0.00004 0.00068 0.00240
Si5 0.00009 -0.00020 0.00282
Si6 0.00000 0.00085 -0.00368
Si7 0.00729 0.02687 0.10186
Si8 0.00006 0.00303 -0.00240
Si9 -0.00002 -0.00163 -0.00290
Si10 -0.00034 -0.00136 0.00795
Si11 0.00007 -0.00765 -0.01771
Si12 -0.00014 0.00199 -0.00318
Si13 -0.00002 -0.00019 0.00194
Si14 0.00001 0.00244 -0.00269
Si15 -0.00003 -0.00072 -0.00196
Si16 -0.00001 0.00011 0.00158
Si17 -0.00009 -0.00043 0.00237
Si18 0.00012 0.00020 -0.00227
Si19 -0.00005 -0.00287 0.00223
Si20 -0.00002 0.00173 -0.00245
Si21 0.00012 -0.00135 -0.00067
Si22 0.00005 0.00154 0.00266
Si23 0.00010 -0.00176 0.00286
Si24 -0.00009 -0.00076 -0.00339
Ni1 -0.00006 0.00104 -0.00005
Ni2 0.00015 0.00013 -0.00280
Ni3 -0.00014 0.00047 -0.00108
Ni4 0.00018 0.00055 -0.00074
Ni5 -0.00011 0.00103 -0.00040
Ni6 0.00000 -0.00063 -0.00033
Ni7 -0.00156 -0.00420 -0.02617
Ni8 -0.00011 0.00008 -0.00346
Ni9 -0.00269 -0.01486 -0.01321
Ni10 -0.00184 0.00781 -0.01374
Ni11 0.00007 0.00047 0.00096
Ni12 -0.00010 0.00099 -0.00250
Ni13 -0.00011 0.00055 -0.00052
Ni14 0.00009 -0.00082 -0.00019
Ni15 0.00003 0.00035 -0.00100
Ni16 0.00023 0.00016 -0.00064
Ni17 -0.00003 0.00065 -0.00003
Ni18 0.00001 -0.00037 -0.00032
Ni19 0.00011 -0.00024 0.00358
Ni20 -0.00015 -0.00012 -0.00007
Ni21 0.00009 -0.00038 0.00105
Ni22 -0.00012 -0.00046 0.00078
Ni23 -0.00009 0.00027 -0.00137
Ni24 0.00001 -0.00051 -0.00106
In1 0.00013 0.00058 -0.00155
In2 -0.00024 -0.00087 0.00124
In3 -0.00015 0.00017 0.00083
In4 0.00000 -0.00414 -0.00417
In5 0.00014 -0.00040 -0.00046
In6 0.00024 -0.00182 0.00338
In7 -0.00038 -0.00175 0.00237
In8 -0.00007 -0.00351 -0.00106
In9 0.00009 0.00079 -0.00062
In10 -0.00004 -0.00087 0.00147
In11 -0.00006 0.00024 0.00001
In12 0.00003 0.00710 -0.00024
In13 0.00013 -0.00250 -0.01292
In14 0.00000 0.00399 0.00411
In15 0.00004 0.00360 0.00113
In16 0.00005 -0.00199 0.00079

Si8 moved by 0.01500 0.00000 0.00000
Si1 0.01977 -0.00265 0.00298
Si2 -0.00006 0.00208 -0.00231
Si3 -0.00002 -0.00100 -0.00094
Si4 0.00105 0.00076 0.00226
Si5 0.00130 -0.00014 0.00273
Si6 0.00002 -0.00007 -0.00211
Si7 -0.00009 -0.00246 0.00134
Si8 -0.20910 0.00337 -0.00163
Si9 0.00474 -0.00156 -0.00270
Si10 -0.00011 0.00121 0.00197
Si11 0.00019 0.00052 0.00403
Si12 0.00391 0.00202 -0.00332
Si13 -0.00003 -0.00021 0.00196
Si14 -0.00001 0.00243 -0.00262
Si15 -0.00004 -0.00072 -0.00196
Si16 -0.00001 0.00010 0.00168
Si17 -0.00009 -0.00051 0.00232
Si18 0.00012 0.00018 -0.00222
Si19 -0.00007 -0.00283 0.00223
Si20 -0.00002 0.00175 -0.00219
Si21 0.00012 -0.00139 -0.00074
Si22 0.00007 0.00150 0.00265
Si23 0.00008 -0.00178 0.00294
Si24 -0.00009 -0.00066 -0.00339
Ni1 0.00071 0.00102 -0.00041
Ni2 0.00020 -0.00111 -0.00018
Ni3 0.07818 -0.00138 -0.00245
Ni4 0.05102 0.00185 -0.00150
Ni5 -0.00014 0.00074 -0.00002
Ni6 0.00083 -0.00077 -0.00032
Ni7 0.00019 0.00183 0.00079
Ni8 0.04446 0.00030 -0.00198
Ni9 0.00002 0.00030 0.00099
Ni10 -0.00013 -0.00056 0.00016
Ni11 0.00174 0.00055 0.00107
Ni12 -0.00003 -0.00155 0.00275
Ni13 -0.00011 0.00056 -0.00065
Ni14 0.00010 -0.00082 -0.00024
Ni15 0.00003 0.00036 -0.00110
Ni16 0.00025 0.00017 -0.00088
Ni17 -0.00005 0.00066 -0.00011
Ni18 0.00001 -0.00038 -0.00034
Ni19 0.00011 -0.00026 0.00361
Ni20 -0.00015 -0.00011 -0.00062
Ni21 0.00009 -0.00038 0.00105
Ni22 -0.00009 -0.00042 0.00073
Ni23 -0.00010 0.00037 -0.00154
Ni24 0.00002 -0.00052 -0.00111
In1 0.00009 0.00086 -0.00132
In2 0.00027 -0.00075 0.00120
In3 -0.00018 0.00020 0.00081
In4 0.00027 -0.00417 -0.00422
In5 0.00061 -0.00044 -0.00054
In6 0.00025 -0.00130 0.00422
In7 -0.00039 -0.00174 0.00568
In8 0.00006 -0.00349 -0.00108
In9 0.00010 0.00082 -0.00057
In10 -0.00005 -0.00089 0.00146
In11 -0.00014 0.00027 -0.00001
In12 0.00002 0.00707 0.00054
In13 0.00013 -0.00204 -0.01302
In14 0.00011 0.00399 0.00412
In15 0.00004 0.00355 0.00112
In16 0.00004 -0.00232 0.00097

Si8 moved by -0.01500 0.00000 0.00000
Si1 -0.01974 -0.00265 0.00298
Si2 -0.00003 0.00208 -0.00232
Si3 -0.00004 -0.00100 -0.00095
Si4 -0.00112 0.00076 0.00225
Si5 -0.00113 -0.00015 0.00271
Si6 0.00005 -0.00007 -0.00213
Si7 0.00013 -0.00245 0.00134
Si8 0.20921 0.00326 -0.00149
Si9 -0.00478 -0.00155 -0.00268
Si10 -0.00025 0.00121 0.00196
Si11 0.00021 0.00052 0.00402
Si12 -0.00417 0.00203 -0.00334
Si13 -0.00003 -0.00021 0.00195
Si14 0.00003 0.00243 -0.00262
Si15 -0.00004 -0.00071 -0.00196
Si16 0.00000 0.00010 0.00167
Si17 -0.00010 -0.00051 0.00232
Si18 0.00012 0.00019 -0.00222
Si19 -0.00002 -0.00284 0.00223
Si20 -0.00001 0.00174 -0.00220
Si21 0.00010 -0.00138 -0.00074
Si22 0.00004 0.00150 0.00265
Si23 0.00011 -0.00178 0.00294
Si24 -0.00008 -0.00066 -0.00339
Ni1 -0.00086 0.00101 -0.00041
Ni2 0.00018 -0.00112 -0.00017
Ni3 -0.07845 -0.00134 -0.00247
Ni4 -0.05066 0.00192 -0.00157
Ni5 -0.00003 0.00074 0.00000
Ni6 -0.00082 -0.00078 -0.00030
Ni7 0.00010 0.00184 0.00079
Ni8 -0.04467 0.00030 -0.00203
Ni9 -0.00005 0.00030 0.00099
Ni10 -0.00020 -0.00056 0.00016
Ni11 -0.00163 0.00055 0.00107
Ni12 -0.00006 -0.00155 0.00274
Ni13 -0.00011 0.00056 -0.00065
Ni14 0.00009 -0.00082 -0.00025
Ni15 0.00002 0.00036 -0.00110
Ni16 0.00023 0.00017 -0.00087
Ni17 -0.00002 0.00065 -0.00011
Ni18 0.00002 -0.00038 -0.00034
Ni19 0.00009 -0.00027 0.00361
Ni20 -0.00015 -0.00012 -0.00062
Ni21 0.00009 -0.00038 0.00105
Ni22 -0.00014 -0.00043 0.00074
Ni23 -0.00010 0.00037 -0.00154
Ni24 0.00001 -0.00051 -0.00110
In1 0.00022 0.00086 -0.00132
In2 -0.00075 -0.00074 0.00121
In3 -0.00013 0.00019 0.00080
In4 -0.00023 -0.00417 -0.00423
In5 -0.00035 -0.00044 -0.00054
In6 0.00024 -0.00130 0.00422
In7 -0.00034 -0.00175 0.00569
In8 -0.00020 -0.00350 -0.00109
In9 0.00009 0.00081 -0.00057
In10 -0.00005 -0.00088 0.00146
In11 0.00003 0.00027 0.00000
In12 0.00005 0.00708 0.00054
In13 0.00013 -0.00205 -0.01301
In14 -0.00012 0.00399 0.00413
In15 0.00003 0.00355 0.00111
In16 0.00005 -0.00232 0.00098

Si8 moved by 0.00000 0.01500 0.00001
Si1 0.00002 0.01820 0.01100
Si2 -0.00005 0.00208 -0.00234
Si3 -0.00002 -0.00105 -0.00095
Si4 -0.00004 -0.00104 0.00269
Si5 0.00010 -0.00025 0.00340
Si6 0.00003 -0.00017 -0.00200
Si7 0.00002 -0.00248 0.00143
Si8 0.00009 -0.08322 -0.02612
Si9 -0.00001 0.00908 -0.00188
Si10 -0.00018 0.00116 0.00208
Si11 0.00020 0.00041 0.00408
Si12 -0.00014 0.00542 0.00217
Si13 -0.00004 -0.00020 0.00193
Si14 0.00002 0.00241 -0.00260
Si15 -0.00004 -0.00068 -0.00199
Si16 0.00000 0.00007 0.00167
Si17 -0.00009 -0.00049 0.00239
Si18 0.00011 0.00022 -0.00219
Si19 -0.00004 -0.00281 0.00212
Si20 -0.00002 0.00173 -0.00219
Si21 0.00012 -0.00134 -0.00074
Si22 0.00005 0.00155 0.00266
Si23 0.00010 -0.00187 0.00272
Si24 -0.00009 -0.00069 -0.00341
Ni1 -0.00008 0.00049 -0.00011
Ni2 0.00019 -0.00107 0.00004
Ni3 -0.00015 0.02854 0.01582
Ni4 0.00015 0.02527 -0.01053
Ni5 -0.00010 0.00073 0.00009
Ni6 0.00002 -0.00028 -0.00040
Ni7 0.00015 0.00187 0.00080
Ni8 -0.00012 0.00212 -0.00384
Ni9 -0.00002 0.00022 0.00102
Ni10 -0.00016 -0.00039 0.00000
Ni11 0.00007 -0.00049 0.00183
Ni12 -0.00004 -0.00147 0.00266
Ni13 -0.00011 0.00055 -0.00067
Ni14 0.00009 -0.00076 -0.00029
Ni15 0.00002 0.00039 -0.00109
Ni16 0.00025 0.00015 -0.00088
Ni17 -0.00004 0.00065 -0.00008
Ni18 0.00001 -0.00038 -0.00034
Ni19 0.00011 -0.00031 0.00352
Ni20 -0.00015 -0.00011 -0.00061
Ni21 0.00009 -0.00036 0.00106
Ni22 -0.00012 -0.00054 0.00085
Ni23 -0.00009 0.00038 -0.00153
Ni24 0.00001 -0.00049 -0.00087
In1 0.00015 0.00045 -0.00147
In2 -0.00024 -0.00047 0.00082
In3 -0.00015 0.00026 0.00072
In4 0.00001 -0.00423 -0.00396
In5 0.00012 -0.00140 -0.00089
In6 0.00025 -0.00134 0.00423
In7 -0.00037 -0.00167 0.00570
In8 -0.00007 -0.00265 0.00001
In9 0.00010 0.00079 -0.00059
In10 -0.00006 -0.00088 0.00143
In11 -0.00005 0.00007 -0.00006
In12 0.00003 0.00709 0.00045
In13 0.00013 -0.00204 -0.01300
In14 0.00000 0.00389 0.00405
In15 0.00003 0.00369 0.00117
In16 0.00005 -0.00233 0.00101

Si8 moved by 0.00000 -0.01500 -0.00001
Si1 0.00001 -0.02382 -0.00583
Si2 -0.00004 0.00207 -0.00227
Si3 -0.00004 -0.00095 -0.00093
Si4 -0.00003 0.00262 0.00190
Si5 0.00007 -0.00016 0.00204
Si6 0.00003 0.00002 -0.00225
Si7 0.00002 -0.00243 0.00124
Si8 0.00002 0.08950 0.02391
Si9 -0.00003 -0.01215 -0.00337
Si10 -0.00017 0.00125 0.00184
Si11 0.00020 0.00064 0.00397
Si12 -0.00012 -0.00142 -0.00875
Si13 -0.00003 -0.00023 0.00198
Si14 0.00000 0.00244 -0.00264
Si15 -0.00004 -0.00074 -0.00192
Si16 0.00000 0.00013 0.00168
Si17 -0.00010 -0.00053 0.00225
Si18 0.00012 0.00015 -0.00226
Si19 -0.00006 -0.00285 0.00234
Si20 0.00000 0.00176 -0.00220
Si21 0.00010 -0.00142 -0.00073
Si22 0.00007 0.00145 0.00265
Si23 0.00008 -0.00170 0.00316
Si24 -0.00008 -0.00063 -0.00337
Ni1 -0.00007 0.00158 -0.00072
Ni2 0.00019 -0.00116 -0.00041
Ni3 -0.00012 -0.02803 -0.01895
Ni4 0.00021 -0.02365 0.00844
Ni5 -0.00007 0.00075 -0.00012
Ni6 -0.00001 -0.00129 -0.00030
Ni7 0.00015 0.00180 0.00078
Ni8 -0.00010 -0.00178 -0.00335
Ni9 -0.00002 0.00038 0.00096
Ni10 -0.00017 -0.00073 0.00032
Ni11 0.00004 0.00143 0.00050
Ni12 -0.00005 -0.00163 0.00283
Ni13 -0.00012 0.00057 -0.00064
Ni14 0.00010 -0.00087 -0.00020
Ni15 0.00003 0.00033 -0.00111
Ni16 0.00023 0.00018 -0.00087
Ni17 -0.00003 0.00066 -0.00015
Ni18 0.00001 -0.00037 -0.00034
Ni19 0.00009 -0.00021 0.00371
Ni20 -0.00015 -0.00012 -0.00063
Ni21 0.00009 -0.00041 0.00104
Ni22 -0.00011 -0.00031 0.00062
Ni23 -0.00010 0.00037 -0.00155
Ni24 0.00001 -0.00054 -0.00135
In1 0.00016 0.00127 -0.00117
In2 -0.00024 -0.00101 0.00159
In3 -0.00016 0.00013 0.00090
In4 0.00002 -0.00411 -0.00451
In5 0.00014 0.00053 -0.00023
In6 0.00025 -0.00126 0.00421
In7 -0.00036 -0.00181 0.00567
In8 -0.00007 -0.00434 -0.00219
In9 0.00009 0.00083 -0.00056
In10 -0.00005 -0.00089 0.00150
In11 -0.00005 0.00047 0.00006
In12 0.00003 0.00706 0.00063
In13 0.00013 -0.00205 -0.01302
In14 -0.00001 0.00411 0.00419
In15 0.00004 0.00340 0.00106
In16 0.00004 -0.00231 0.00093

Si8 moved by 0.00052 0.00051 0.01498
Si1 0.00069 0.00595 0.01009
Si2 -0.00004 0.00189 -0.00218
Si3 -0.00002 -0.00090 -0.00093
Si4 0.00000 0.00110 0.01315
Si5 0.00012 -0.00098 0.00423
Si6 0.00003 -0.00008 -0.00227
Si7 0.00002 -0.00224 0.00157
Si8 -0.00715 -0.02457 -0.10627
Si9 0.00015 0.00104 -0.00936
Si10 -0.00018 0.00122 0.00200
Si11 0.00021 0.00051 0.00376
Si12 0.00000 0.00956 0.01847
Si13 -0.00003 -0.00021 0.00194
Si14 0.00001 0.00239 -0.00243
Si15 -0.00003 -0.00073 -0.00188
Si16 -0.00001 0.00011 0.00169
Si17 -0.00009 -0.00052 0.00233
Si18 0.00011 0.00019 -0.00216
Si19 -0.00005 -0.00295 0.00210
Si20 -0.00002 0.00176 -0.00224
Si21 0.00011 -0.00142 -0.00071
Si22 0.00005 0.00154 0.00260
Si23 0.00009 -0.00146 0.00256
Si24 -0.00009 -0.00069 -0.00340
Ni1 -0.00005 0.00011 0.00183
Ni2 0.00018 -0.00101 -0.00083
Ni3 0.00248 0.01518 0.01263
Ni4 0.00187 -0.00762 0.01286
Ni5 -0.00008 0.00060 -0.00005
Ni6 0.00004 -0.00105 0.00009
Ni7 0.00015 0.00188 0.00085
Ni8 0.00156 0.00603 0.02354
Ni9 -0.00002 0.00029 0.00079
Ni10 -0.00016 -0.00065 0.00017
Ni11 0.00012 -0.00318 0.00884
Ni12 -0.00004 -0.00149 0.00286
Ni13 -0.00012 0.00055 -0.00066
Ni14 0.00009 -0.00081 -0.00039
Ni15 0.00002 0.00034 -0.00105
Ni16 0.00024 0.00020 -0.00089
Ni17 -0.00004 0.00069 -0.00013
Ni18 0.00001 -0.00037 -0.00038
Ni19 0.00010 -0.00016 0.00388
Ni20 -0.00015 -0.00015 -0.00055
Ni21 0.00009 -0.00037 0.00096
Ni22 -0.00011 -0.00038 0.00079
Ni23 -0.00010 0.00040 -0.00155
Ni24 0.00001 -0.00046 -0.00089
In1 0.00015 0.00107 -0.00130
In2 -0.00022 -0.00053 0.00157
In3 -0.00015 0.00019 0.00074
In4 0.00002 -0.00475 -0.00417
In5 0.00015 -0.00035 0.00363
In6 0.00025 -0.00122 0.00419
In7 -0.00037 -0.00177 0.00556
In8 -0.00006 -0.00277 -0.00035
In9 0.00010 0.00082 -0.00054
In10 -0.00005 -0.00091 0.00148
In11 -0.00006 0.00054 0.00083
In12 0.00003 0.00700 0.00053
In13 0.00013 -0.00199 -0.01300
In14 0.00000 0.00434 0.00343
In15 0.00003 0.00354 0.00103
In16 0.00004 -0.00232 0.00100

Si8 moved by -0.00052 -0.00051 -0.01498
Si1 -0.00067 -0.01186 -0.00395
Si2 -0.00005 0.00226 -0.00241
Si3 -0.00003 -0.00111 -0.00094
Si4 -0.00007 0.00051 -0.00866
Si5 0.00005 0.00068 0.00123
Si6 0.00004 -0.00006 -0.00198
Si7 0.00002 -0.00268 0.00113
Si8 0.00734 0.03120 0.09868
Si9 -0.00019 -0.00407 0.00358
Si10 -0.00018 0.00119 0.00192
Si11 0.00020 0.00053 0.00427
Si12 -0.00026 -0.00511 -0.02427
Si13 -0.00004 -0.00022 0.00197
Si14 0.00001 0.00247 -0.00280
Si15 -0.00004 -0.00070 -0.00203
Si16 0.00000 0.00008 0.00166
Si17 -0.00009 -0.00049 0.00230
Si18 0.00012 0.00019 -0.00229
Si19 -0.00005 -0.00272 0.00235
Si20 -0.00001 0.00173 -0.00215
Si21 0.00011 -0.00135 -0.00076
Si22 0.00006 0.00147 0.00270
Si23 0.00009 -0.00211 0.00330
Si24 -0.00008 -0.00063 -0.00338
Ni1 -0.00010 0.00199 -0.00289
Ni2 0.00019 -0.00122 0.00044
Ni3 -0.00294 -0.01456 -0.01482
Ni4 -0.00163 0.00878 -0.01415
Ni5 -0.00009 0.00087 0.00001
Ni6 -0.00003 -0.00051 -0.00081
Ni7 0.00014 0.00179 0.00073
Ni8 -0.00155 -0.00551 -0.02920
Ni9 -0.00002 0.00031 0.00118
Ni10 -0.00017 -0.00047 0.00013
Ni11 -0.00001 0.00360 -0.00552
Ni12 -0.00005 -0.00161 0.00263
Ni13 -0.00011 0.00057 -0.00064
Ni14 0.00009 -0.00083 -0.00009
Ni15 0.00002 0.00039 -0.00114
Ni16 0.00023 0.00014 -0.00086
Ni17 -0.00003 0.00062 -0.00009
Ni18 0.00001 -0.00039 -0.00031
Ni19 0.00010 -0.00037 0.00336
Ni20 -0.00015 -0.00007 -0.00069
Ni21 0.00009 -0.00040 0.00115
Ni22 -0.00011 -0.00047 0.00069
Ni23 -0.00009 0.00035 -0.00153
Ni24 0.00002 -0.00056 -0.00131
In1 0.00016 0.00065 -0.00134
In2 -0.00026 -0.00095 0.00087
In3 -0.00016 0.00020 0.00088
In4 0.00002 -0.00361 -0.00427
In5 0.00012 -0.00054 -0.00464
In6 0.00024 -0.00137 0.00425
In7 -0.00036 -0.00172 0.00581
In8 -0.00008 -0.00420 -0.00178
In9 0.00009 0.00081 -0.00061
In10 -0.00005 -0.00087 0.00145
In11 -0.00005 0.00000 -0.00083
In12 0.00004 0.00715 0.00055
In13 0.00013 -0.00210 -0.01303
In14 -0.00001 0.00365 0.00481
In15 0.00004 0.00356 0.00120
In16 0.00005 -0.00231 0.00095

Si9 moved by 0.01500 0.00000 0.00000
Si1 0.00094 -0.00271 0.00309
Si2 -0.00005 0.00208 -0.00232
Si3 0.00001 -0.00101 -0.00094
Si4 0.00016 0.00075 0.00234
Si5 -0.00006 -0.00016 0.00269
Si6 0.00005 -0.00007 -0.00213
Si7 0.00010 -0.00245 0.00134
Si8 0.00481 0.00316 -0.00213
Si9 -0.12513 -0.00231 -0.00531
Si10 -0.00020 0.00121 0.00196
Si11 0.00018 0.00052 0.00402
Si12 0.03534 0.00115 -0.00265
Si13 -0.00003 -0.00021 0.00195
Si14 0.00002 0.00243 -0.00262
Si15 -0.00004 -0.00072 -0.00195
Si16 0.00000 0.00010 0.00168
Si17 -0.00009 -0.00051 0.00232
Si18 0.00010 0.00019 -0.00223
Si19 -0.00003 -0.00284 0.00222
Si20 -0.00001 0.00174 -0.00219
Si21 0.00011 -0.00138 -0.00074
Si22 0.00007 0.00150 0.00265
Si23 0.00013 -0.00178 0.00294
Si24 -0.00008 -0.00066 -0.00339
Ni1 0.00180 0.00105 -0.00037
Ni2 0.00015 -0.00112 -0.00018
Ni3 0.00106 0.00038 -0.00106
Ni4 0.00688 0.00055 -0.00059
Ni5 -0.00006 0.00074 0.00000
Ni6 -0.00010 -0.00078 -0.00033
Ni7 0.00006 0.00184 0.00080
Ni8 -0.00629 0.00034 -0.00349
Ni9 -0.00002 0.00031 0.00100
Ni10 -0.00013 -0.00057 0.00016
Ni11 0.07760 0.00191 0.00257
Ni12 -0.00005 -0.00155 0.00274
Ni13 -0.00012 0.00056 -0.00065
Ni14 0.00010 -0.00082 -0.00025
Ni15 0.00003 0.00036 -0.00110
Ni16 0.00023 0.00017 -0.00088
Ni17 -0.00003 0.00065 -0.00011
Ni18 0.00001 -0.00038 -0.00035
Ni19 0.00006 -0.00026 0.00360
Ni20 -0.00015 -0.00011 -0.00062
Ni21 0.00009 -0.00038 0.00105
Ni22 -0.00012 -0.00043 0.00074
Ni23 -0.00009 0.00037 -0.00154
Ni24 0.00004 -0.00051 -0.00110
In1 0.00012 0.00086 -0.00132
In2 -0.00039 -0.00074 0.00121
In3 -0.00021 0.00020 0.00081
In4 -0.00029 -0.00418 -0.00422
In5 0.00328 -0.00041 -0.00058
In6 0.00024 -0.00130 0.00422
In7 -0.00033 -0.00174 0.00569
In8 0.00004 -0.00350 -0.00108
In9 0.00010 0.00081 -0.00058
In10 -0.00006 -0.00088 0.00146
In11 -0.00009 0.00027 0.00000
In12 0.00004 0.00708 0.00054
In13 0.00013 -0.00205 -0.01302
In14 0.00005 0.00400 0.00411
In15 0.00010 0.00354 0.00111
In16 0.00005 -0.00232 0.00098

Si9 moved by -0.01500 0.00000 0.00000
Si1 -0.00092 -0.00269 0.00308
Si2 -0.00004 0.00208 -0.00231
Si3 -0.00006 -0.00100 -0.00095
Si4 -0.00023 0.00075 0.00234
Si5 0.00023 -0.00015 0.00271
Si6 0.00002 -0.00007 -0.00212
Si7 -0.00006 -0.00245 0.00134
Si8 -0.00471 0.00314 -0.00214
Si9 0.12509 -0.00232 -0.00521
Si10 -0.00015 0.00121 0.00197
Si11 0.00022 0.00052 0.00402
Si12 -0.03560 0.00116 -0.00268
Si13 -0.00003 -0.00021 0.00196
Si14 0.00000 0.00243 -0.00262
Si15 -0.00003 -0.00072 -0.00196
Si16 0.00000 0.00010 0.00168
Si17 -0.00010 -0.00050 0.00231
Si18 0.00013 0.00019 -0.00222
Si19 -0.00006 -0.00283 0.00223
Si20 -0.00002 0.00174 -0.00220
Si21 0.00011 -0.00138 -0.00074
Si22 0.00005 0.00150 0.00265
Si23 0.00006 -0.00178 0.00293
Si24 -0.00010 -0.00066 -0.00339
Ni1 -0.00194 0.00104 -0.00038
Ni2 0.00022 -0.00111 -0.00017
Ni3 -0.00133 0.00042 -0.00106
Ni4 -0.00652 0.00051 -0.00059
Ni5 -0.00011 0.00074 -0.00001
Ni6 0.00011 -0.00078 -0.00034
Ni7 0.00024 0.00184 0.00078
Ni8 0.00607 0.00034 -0.00348
Ni9 -0.00001 0.00029 0.00098
Ni10 -0.00020 -0.00056 0.00016
Ni11 -0.07749 0.00190 0.00251
Ni12 -0.00003 -0.00155 0.00275
Ni13 -0.00011 0.00056 -0.00065
Ni14 0.00008 -0.00082 -0.00024
Ni15 0.00002 0.00036 -0.00110
Ni16 0.00024 0.00017 -0.00088
Ni17 -0.00005 0.00066 -0.00011
Ni18 0.00001 -0.00038 -0.00034
Ni19 0.00014 -0.00026 0.00361
Ni20 -0.00015 -0.00012 -0.00062
Ni21 0.00008 -0.00038 0.00105
Ni22 -0.00011 -0.00043 0.00073
Ni23 -0.00010 0.00038 -0.00154
Ni24 -0.00002 -0.00051 -0.00111
In1 0.00019 0.00086 -0.00131
In2 -0.00009 -0.00074 0.00121
In3 -0.00010 0.00019 0.00081
In4 0.00033 -0.00417 -0.00423
In5 -0.00302 -0.00040 -0.00058
In6 0.00025 -0.00130 0.00422
In7 -0.00040 -0.00174 0.00568
In8 -0.00018 -0.00350 -0.00107
In9 0.00009 0.00082 -0.00057
In10 -0.00005 -0.00089 0.00146
In11 -0.00002 0.00027 0.00000
In12 0.00003 0.00707 0.00054
In13 0.00014 -0.00204 -0.01301
In14 -0.00006 0.00400 0.00412
In15 -0.00002 0.00355 0.00112
In16 0.00005 -0.00232 0.00097

Si9 moved by 0.00000 0.01500 0.00001
Si1 0.00001 -0.00449 0.00343
Si2 -0.00004 0.00209 -0.00239
Si3 -0.00003 -0.00102 -0.00104
Si4 -0.00003 0.00464 0.00025
Si5 0.00008 -0.00024 0.00286
Si6 0.00004 0.00008 -0.00225
Si7 0.00001 -0.00248 0.00142
Si8 0.00005 0.01377 -0.00003
Si9 -0.00005 -0.18298 -0.00075
Si10 -0.00018 0.00125 0.00195
Si11 0.00020 0.00052 0.00396
Si12 -0.00011 0.02283 -0.02204
Si13 -0.00004 -0.00023 0.00195
Si14 0.00001 0.00239 -0.00262
Si15 -0.00004 -0.00074 -0.00193
Si16 0.00000 0.00012 0.00168
Si17 -0.00010 -0.00052 0.00228
Si18 0.00012 0.00016 -0.00223
Si19 -0.00005 -0.00280 0.00224
Si20 -0.00001 0.00176 -0.00222
Si21 0.00011 -0.00141 -0.00074
Si22 0.00006 0.00148 0.00267
Si23 0.00009 -0.00182 0.00309
Si24 -0.00009 -0.00067 -0.00337
Ni1 -0.00007 0.00260 0.00014
Ni2 0.00019 -0.00100 -0.00004
Ni3 -0.00013 0.01295 -0.02514
Ni4 0.00017 0.01154 0.00901
Ni5 -0.00007 0.00068 0.00007
Ni6 0.00000 -0.00111 -0.00034
Ni7 0.00015 0.00186 0.00075
Ni8 -0.00010 0.08904 -0.00373
Ni9 -0.00002 0.00025 0.00092
Ni10 -0.00016 -0.00056 0.00027
Ni11 0.00006 0.02828 0.02767
Ni12 -0.00005 -0.00155 0.00284
Ni13 -0.00011 0.00056 -0.00063
Ni14 0.00009 -0.00081 -0.00021
Ni15 0.00002 0.00035 -0.00109
Ni16 0.00024 0.00017 -0.00086
Ni17 -0.00003 0.00066 -0.00014
Ni18 0.00001 -0.00037 -0.00035
Ni19 0.00010 -0.00032 0.00361
Ni20 -0.00015 -0.00012 -0.00060
Ni21 0.00009 -0.00039 0.00111
Ni22 -0.00011 -0.00038 0.00067
Ni23 -0.00010 0.00038 -0.00157
Ni24 0.00001 -0.00052 -0.00129
In1 0.00015 0.00079 -0.00134
In2 -0.00024 -0.00046 0.00099
In3 -0.00015 0.00021 0.00094
In4 0.00002 -0.00404 -0.00378
In5 0.00013 0.00554 0.00185
In6 0.00024 -0.00126 0.00423
In7 -0.00036 -0.00176 0.00562
In8 -0.00007 -0.00324 -0.00068
In9 0.00010 0.00085 -0.00058
In10 -0.00005 -0.00091 0.00149
In11 -0.00006 0.00011 0.00020
In12 0.00004 0.00706 0.00059
In13 0.00013 -0.00203 -0.01302
In14 0.00000 0.00411 0.00425
In15 0.00003 0.00346 0.00102
In16 0.00005 -0.00234 0.00095

Si9 moved by 0.00000 -0.01500 -0.00001
Si1 0.00002 -0.00096 0.00286
Si2 -0.00005 0.00206 -0.00224
Si3 -0.00002 -0.00098 -0.00085
Si4 -0.00004 -0.00311 0.00431
Si5 0.00010 -0.00009 0.00254
Si6 0.00003 -0.00022 -0.00200
Si7 0.00002 -0.00243 0.00126
Si8 0.00005 -0.00746 -0.00442
Si9 0.00001 0.18263 -0.00540
Si10 -0.00018 0.00116 0.00198
Si11 0.00021 0.00052 0.00408
Si12 -0.00015 -0.01904 0.01594
Si13 -0.00003 -0.00020 0.00196
Si14 0.00001 0.00247 -0.00262
Si15 -0.00003 -0.00069 -0.00198
Si16 0.00000 0.00007 0.00167
Si17 -0.00009 -0.00050 0.00236
Si18 0.00011 0.00022 -0.00221
Si19 -0.00005 -0.00288 0.00221
Si20 -0.00002 0.00173 -0.00217
Si21 0.00011 -0.00136 -0.00074
Si22 0.00005 0.00152 0.00263
Si23 0.00010 -0.00174 0.00277
Si24 -0.00009 -0.00066 -0.00341
Ni1 -0.00007 -0.00052 -0.00092
Ni2 0.00019 -0.00123 -0.00030
Ni3 -0.00014 -0.01208 0.02186
Ni4 0.00019 -0.01074 -0.01107
Ni5 -0.00010 0.00080 -0.00008
Ni6 0.00001 -0.00045 -0.00031
Ni7 0.00014 0.00181 0.00082
Ni8 -0.00012 -0.09124 -0.00259
Ni9 -0.00002 0.00035 0.00106
Ni10 -0.00016 -0.00057 0.00007
Ni11 0.00005 -0.02703 -0.02480
Ni12 -0.00004 -0.00154 0.00266
Ni13 -0.00011 0.00056 -0.00068
Ni14 0.00009 -0.00083 -0.00028
Ni15 0.00002 0.00037 -0.00111
Ni16 0.00024 0.00016 -0.00089
Ni17 -0.00004 0.00065 -0.00008
Ni18 0.00001 -0.00038 -0.00034
Ni19 0.00010 -0.00020 0.00362
Ni20 -0.00015 -0.00011 -0.00064
Ni21 0.00009 -0.00038 0.00099
Ni22 -0.00011 -0.00047 0.00080
Ni23 -0.00010 0.00037 -0.00151
Ni24 0.00001 -0.00051 -0.00092
In1 0.00015 0.00093 -0.00130
In2 -0.00025 -0.00101 0.00143
In3 -0.00016 0.00019 0.00068
In4 0.00001 -0.00432 -0.00464
In5 0.00014 -0.00643 -0.00285
In6 0.00025 -0.00133 0.00421
In7 -0.00037 -0.00172 0.00574
In8 -0.00007 -0.00376 -0.00149
In9 0.00009 0.00078 -0.00057
In10 -0.00005 -0.00087 0.00144
In11 -0.00005 0.00044 -0.00020
In12 0.00003 0.00709 0.00049
In13 0.00013 -0.00206 -0.01300
In14 0.00000 0.00387 0.00398
In15 0.00004 0.00363 0.00121
In16 0.00005 -0.00230 0.00099

Si9 moved by 0.00052 0.00051 0.01498
Si1 0.00003 -0.00230 0.01410
Si2 -0.00004 0.00204 -0.00226
Si3 -0.00002 -0.00104 -0.00107
Si4 -0.00003 -0.00108 0.01342
Si5 0.00007 0.00042 0.00366
Si6 0.00004 0.00003 -0.00187
Si7 0.00002 -0.00238 0.00149
Si8 0.00021 0.00424 -0.00851
Si9 -0.00452 -0.00592 -0.14834
Si10 -0.00017 0.00121 0.00199
Si11 0.00019 0.00053 0.00395
Si12 0.00114 -0.01309 0.01324
Si13 -0.00003 -0.00025 0.00197
Si14 0.00000 0.00249 -0.00263
Si15 -0.00003 -0.00080 -0.00195
Si16 -0.00001 0.00016 0.00166
Si17 -0.00010 -0.00053 0.00229
Si18 0.00012 0.00020 -0.00218
Si19 -0.00005 -0.00283 0.00218
Si20 -0.00001 0.00177 -0.00221
Si21 0.00012 -0.00140 -0.00078
Si22 0.00005 0.00153 0.00292
Si23 0.00010 -0.00181 0.00299
Si24 -0.00009 -0.00064 -0.00342
Ni1 -0.00001 0.00129 0.00179
Ni2 0.00018 -0.00123 -0.00057
Ni3 -0.00008 -0.01909 0.04211
Ni4 0.00040 0.01049 0.01994
Ni5 -0.00008 0.00074 -0.00013
Ni6 0.00001 -0.00065 -0.00094
Ni7 0.00014 0.00182 0.00097
Ni8 -0.00032 0.00353 0.00044
Ni9 -0.00001 0.00036 0.00097
Ni10 -0.00016 -0.00052 -0.00007
Ni11 0.00287 0.02399 0.02801
Ni12 -0.00005 -0.00151 0.00275
Ni13 -0.00011 0.00061 -0.00071
Ni14 0.00009 -0.00086 -0.00015
Ni15 0.00002 0.00035 -0.00114
Ni16 0.00024 0.00014 -0.00083
Ni17 -0.00003 0.00067 -0.00020
Ni18 0.00001 -0.00040 -0.00026
Ni19 0.00010 -0.00024 0.00360
Ni20 -0.00015 -0.00014 -0.00060
Ni21 0.00009 -0.00027 0.00117
Ni22 -0.00011 -0.00045 0.00072
Ni23 -0.00010 0.00037 -0.00148
Ni24 0.00001 -0.00053 -0.00157
In1 0.00014 0.00087 -0.00125
In2 -0.00024 -0.00090 0.00097
In3 -0.00016 -0.00014 0.00082
In4 0.00001 -0.00311 -0.00276
In5 0.00024 0.00216 0.00913
In6 0.00024 -0.00126 0.00417
In7 -0.00035 -0.00177 0.00559
In8 -0.00006 -0.00504 0.00342
In9 0.00009 0.00087 -0.00057
In10 -0.00004 -0.00093 0.00147
In11 -0.00006 -0.00015 -0.00016
In12 0.00005 0.00707 0.00049
In13 0.00013 -0.00203 -0.01303
In14 0.00000 0.00385 0.00488
In15 0.00004 0.00379 0.00143
In16 0.00004 -0.00233 0.00097

Si9 moved by -0.00052 -0.00051 -0.01498
Si1 -0.00001 -0.00307 -0.00804
Si2 -0.00005 0.00211 -0.00235
Si3 -0.00003 -0.00096 -0.00081
Si4 -0.00004 0.00263 -0.00911
Si5 0.00010 -0.00074 0.00173
Si6 0.00003 -0.00017 -0.00238
Si7 0.00002 -0.00252 0.00119
Si8 -0.00010 0.00203 0.00432
Si9 0.00412 0.00174 0.14798
Si10 -0.00018 0.00121 0.00194
Si11 0.00021 0.00051 0.00409
Si12 -0.00130 0.01658 -0.01988
Si13 -0.00004 -0.00017 0.00194
Si14 0.00002 0.00237 -0.00261
Si15 -0.00004 -0.00063 -0.00196
Si16 0.00000 0.00003 0.00170
Si17 -0.00009 -0.00048 0.00235
Si18 0.00011 0.00018 -0.00227
Si19 -0.00005 -0.00284 0.00227
Si20 -0.00002 0.00172 -0.00218
Si21 0.00011 -0.00137 -0.00069
Si22 0.00006 0.00147 0.00239
Si23 0.00008 -0.00176 0.00288
Si24 -0.00009 -0.00068 -0.00336
Ni1 -0.00014 0.00077 -0.00263
Ni2 0.00019 -0.00099 0.00020
Ni3 -0.00017 0.02188 -0.04756
Ni4 -0.00004 -0.01086 -0.02330
Ni5 -0.00009 0.00074 0.00012
Ni6 0.00000 -0.00092 0.00031
Ni7 0.00015 0.00185 0.00061
Ni8 0.00010 -0.00298 -0.00787
Ni9 -0.00002 0.00024 0.00101
Ni10 -0.00017 -0.00061 0.00039
Ni11 -0.00254 -0.02226 -0.02575
Ni12 -0.00003 -0.00159 0.00275
Ni13 -0.00011 0.00052 -0.00060
Ni14 0.00009 -0.00078 -0.00033
Ni15 0.00002 0.00037 -0.00105
Ni16 0.00024 0.00020 -0.00092
Ni17 -0.00004 0.00064 -0.00002
Ni18 0.00001 -0.00035 -0.00042
Ni19 0.00010 -0.00029 0.00363
Ni20 -0.00015 -0.00009 -0.00064
Ni21 0.00009 -0.00050 0.00094
Ni22 -0.00011 -0.00040 0.00075
Ni23 -0.00009 0.00038 -0.00160
Ni24 0.00001 -0.00049 -0.00065
In1 0.00017 0.00085 -0.00140
In2 -0.00024 -0.00057 0.00145
In3 -0.00015 0.00053 0.00080
In4 0.00003 -0.00524 -0.00566
In5 0.00003 -0.00288 -0.01007
In6 0.00026 -0.00134 0.00427
In7 -0.00038 -0.00172 0.00577
In8 -0.00007 -0.00199 -0.00544
In9 0.00010 0.00076 -0.00057
In10 -0.00006 -0.00085 0.00145
In11 -0.00005 0.00069 0.00018
In12 0.00002 0.00708 0.00059
In13 0.00013 -0.00206 -0.01299
In14 -0.00001 0.00412 0.00336
In15 0.00003 0.00331 0.00081
In16 0.00005 -0.00231 0.00097

Si10 moved by 0.01500 0.00000 0.00000
Si1 0.00002 -0.00269 0.00309
Si2 0.00120 0.00208 -0.00229
Si3 -0.00012 -0.00099 -0.00099
Si4 -0.00003 0.00076 0.00230
Si5 0.00004 -0.00015 0.00270
Si6 -0.00013 -0.00007 -0.00211
Si7 0.00485 -0.00249 0.00129
Si8 0.00012 0.00311 -0.00217
Si9 -0.00005 -0.00154 -0.00274
Si10 -0.12517 0.00189 0.00444
Si11 0.03735 0.00139 0.00334
Si12 -0.00011 0.00199 -0.00334
Si13 -0.00006 -0.00021 0.00196
Si14 0.00002 0.00242 -0.00262
Si15 -0.00004 -0.00072 -0.00196
Si16 0.00001 0.00010 0.00168
Si17 -0.00012 -0.00051 0.00232
Si18 0.00010 0.00018 -0.00222
Si19 -0.00004 -0.00283 0.00223
Si20 -0.00004 0.00174 -0.00220
Si21 0.00014 -0.00138 -0.00073
Si22 0.00006 0.00151 0.00265
Si23 0.00008 -0.00178 0.00293
Si24 -0.00017 -0.00066 -0.00340
Ni1 -0.00010 0.00104 -0.00041
Ni2 0.00199 -0.00111 -0.00022
Ni3 -0.00015 0.00044 -0.00121
Ni4 0.00020 0.00050 -0.00068
Ni5 -0.00008 0.00074 -0.00001
Ni6 0.00004 -0.00078 -0.00033
Ni7 -0.00612 0.00164 0.00075
Ni8 -0.00019 0.00014 -0.00352
Ni9 0.00160 0.00033 0.00084
Ni10 0.00632 -0.00058 0.00008
Ni11 0.00005 0.00054 0.00105
Ni12 0.07547 -0.00286 0.00131
Ni13 -0.00013 0.00056 -0.00066
Ni14 0.00009 -0.00082 -0.00024
Ni15 0.00003 0.00036 -0.00110
Ni16 0.00023 0.00017 -0.00088
Ni17 -0.00003 0.00066 -0.00012
Ni18 0.00002 -0.00038 -0.00034
Ni19 0.00011 -0.00026 0.00361
Ni20 -0.00008 -0.00012 -0.00061
Ni21 0.00009 -0.00038 0.00105
Ni22 -0.00012 -0.00043 0.00074
Ni23 -0.00011 0.00037 -0.00155
Ni24 0.00002 -0.00052 -0.00111
In1 0.00010 0.00086 -0.00131
In2 -0.00027 -0.00074 0.00121
In3 -0.00015 0.00019 0.00081
In4 0.00001 -0.00417 -0.00423
In5 0.00016 -0.00043 -0.00056
In6 0.00008 -0.00130 0.00422
In7 0.00277 -0.00177 0.00571
In8 -0.00008 -0.00350 -0.00108
In9 0.00010 0.00081 -0.00057
In10 -0.00006 -0.00089 0.00146
In11 -0.00006 0.00026 0.00000
In12 0.00005 0.00707 0.00053
In13 0.00020 -0.00205 -0.01301
In14 0.00001 0.00400 0.00412
In15 0.00004 0.00355 0.00112
In16 0.00004 -0.00230 0.00097

Si10 moved by -0.01500 0.00000 0.00000
Si1 0.00001 -0.00270 0.00310
Si2 -0.00129 0.00208 -0.00232
Si3 0.00007 -0.00100 -0.00098
Si4 -0.00004 0.00076 0.00230
Si5 0.00013 -0.00015 0.00270
Si6 0.00020 -0.00006 -0.00213
Si7 -0.00481 -0.00248 0.00132
Si8 -0.00002 0.00312 -0.00216
Si9 0.00000 -0.00155 -0.00275
Si10 0.12481 0.00190 0.00445
Si11 -0.03695 0.00136 0.00334
Si12 -0.00015 0.00198 -0.00333
Si13 0.00000 -0.00021 0.00195
Si14 0.00000 0.00244 -0.00262
Si15 -0.00004 -0.00071 -0.00195
Si16 -0.00001 0.00010 0.00167
Si17 -0.00006 -0.00050 0.00232
Si18 0.00013 0.00019 -0.00223
Si19 -0.00005 -0.00284 0.00223
Si20 0.00001 0.00175 -0.00220
Si21 0.00008 -0.00138 -0.00074
Si22 0.00006 0.00150 0.00265
Si23 0.00010 -0.00178 0.00294
Si24 0.00000 -0.00066 -0.00339
Ni1 -0.00005 0.00105 -0.00042
Ni2 -0.00162 -0.00112 -0.00022
Ni3 -0.00012 0.00043 -0.00122
Ni4 0.00015 0.00051 -0.00068
Ni5 -0.00009 0.00074 -0.00001
Ni6 -0.00003 -0.00079 -0.00032
Ni7 0.00642 0.00165 0.00076
Ni8 -0.00003 0.00014 -0.00352
Ni9 -0.00164 0.00034 0.00086
Ni10 -0.00665 -0.00059 0.00009
Ni11 0.00006 0.00055 0.00105
Ni12 -0.07555 -0.00287 0.00127
Ni13 -0.00010 0.00056 -0.00064
Ni14 0.00010 -0.00082 -0.00025
Ni15 0.00001 0.00036 -0.00110
Ni16 0.00025 0.00017 -0.00087
Ni17 -0.00004 0.00066 -0.00011
Ni18 0.00000 -0.00038 -0.00034
Ni19 0.00009 -0.00026 0.00362
Ni20 -0.00023 -0.00011 -0.00062
Ni21 0.00008 -0.00039 0.00105
Ni22 -0.00010 -0.00042 0.00073
Ni23 -0.00009 0.00038 -0.00154
Ni24 0.00001 -0.00051 -0.00110
In1 0.00021 0.00087 -0.00132
In2 -0.00022 -0.00074 0.00121
In3 -0.00016 0.00020 0.00081
In4 0.00003 -0.00418 -0.00422
In5 0.00011 -0.00044 -0.00056
In6 0.00041 -0.00131 0.00421
In7 -0.00350 -0.00176 0.00569
In8 -0.00006 -0.00350 -0.00108
In9 0.00009 0.00081 -0.00057
In10 -0.00005 -0.00089 0.00147
In11 -0.00005 0.00028 0.00000
In12 0.00002 0.00708 0.00054
In13 0.00007 -0.00204 -0.01302
In14 -0.00001 0.00399 0.00412
In15 0.00004 0.00354 0.00111
In16 0.00005 -0.00232 0.00097

Si10 moved by 0.00000 0.01500 0.00001
Si1 0.00002 -0.00267 0.00301
Si2 -0.00005 0.00050 -0.00225
Si3 -0.00002 0.00279 -0.00288
Si4 -0.00003 0.00073 0.00219
Si5 0.00009 -0.00004 0.00273
Si6 0.00003 0.00002 -0.00163
Si7 0.00002 0.00766 0.00358
Si8 0.00005 0.00307 -0.00215
Si9 -0.00002 -0.00150 -0.00275
Si10 -0.00022 -0.18069 0.00660
Si11 0.00022 0.02203 -0.01580
Si12 -0.00013 0.00199 -0.00342
Si13 -0.00003 -0.00028 0.00197
Si14 0.00001 0.00241 -0.00259
Si15 -0.00003 -0.00068 -0.00194
Si16 0.00000 0.00008 0.00174
Si17 -0.00010 -0.00054 0.00230
Si18 0.00011 0.00013 -0.00222
Si19 -0.00005 -0.00281 0.00220
Si20 -0.00001 0.00186 -0.00227
Si21 0.00011 -0.00140 -0.00072
Si22 0.00005 0.00148 0.00264
Si23 0.00010 -0.00178 0.00296
Si24 -0.00009 -0.00072 -0.00325
Ni1 -0.00007 0.00114 -0.00027
Ni2 0.00019 0.00043 -0.00020
Ni3 -0.00013 0.00041 -0.00124
Ni4 0.00017 0.00049 -0.00057
Ni5 -0.00009 0.00041 -0.00015
Ni6 0.00001 -0.00085 -0.00040
Ni7 0.00016 0.09304 -0.00073
Ni8 -0.00010 0.00019 -0.00353
Ni9 -0.00001 0.01260 -0.02057
Ni10 -0.00017 0.00972 0.00908
Ni11 0.00005 0.00050 0.00113
Ni12 -0.00003 0.02542 0.02783
Ni13 -0.00012 0.00057 -0.00058
Ni14 0.00010 -0.00081 -0.00027
Ni15 0.00003 0.00030 -0.00098
Ni16 0.00024 0.00026 -0.00088
Ni17 -0.00003 0.00068 -0.00012
Ni18 0.00002 -0.00035 -0.00043
Ni19 0.00010 -0.00029 0.00366
Ni20 -0.00015 -0.00019 -0.00046
Ni21 0.00008 -0.00039 0.00104
Ni22 -0.00011 -0.00042 0.00072
Ni23 -0.00010 0.00036 -0.00160
Ni24 0.00001 -0.00051 -0.00113
In1 0.00016 0.00105 -0.00131
In2 -0.00024 -0.00085 0.00116
In3 -0.00015 0.00021 0.00081
In4 0.00001 -0.00416 -0.00420
In5 0.00013 -0.00045 -0.00060
In6 0.00024 -0.00021 0.00443
In7 -0.00036 0.00301 0.00789
In8 -0.00007 -0.00347 -0.00106
In9 0.00009 0.00080 -0.00055
In10 -0.00005 -0.00086 0.00146
In11 -0.00005 0.00026 -0.00002
In12 0.00003 0.00719 0.00112
In13 0.00013 -0.00213 -0.01302
In14 0.00000 0.00401 0.00409
In15 0.00003 0.00353 0.00113
In16 0.00004 -0.00232 0.00127

Si10 moved by 0.00000 -0.01500 -0.00001
Si1 0.00001 -0.00272 0.00319
Si2 -0.00004 0.00368 -0.00248
Si3 -0.00004 -0.00480 0.00102
Si4 -0.00003 0.00078 0.00241
Si5 0.00008 -0.00027 0.00268
Si6 0.00004 -0.00015 -0.00261
Si7 0.00002 -0.01260 -0.00078
Si8 0.00005 0.00316 -0.00219
Si9 -0.00002 -0.00159 -0.00275
Si10 -0.00014 0.18058 -0.00207
Si11 0.00018 -0.02078 0.02323
Si12 -0.00013 0.00198 -0.00325
Si13 -0.00003 -0.00015 0.00194
Si14 0.00001 0.00245 -0.00265
Si15 -0.00004 -0.00075 -0.00197
Si16 -0.00001 0.00011 0.00161
Si17 -0.00009 -0.00047 0.00234
Si18 0.00012 0.00024 -0.00222
Si19 -0.00005 -0.00286 0.00225
Si20 -0.00002 0.00164 -0.00212
Si21 0.00011 -0.00137 -0.00076
Si22 0.00006 0.00152 0.00267
Si23 0.00009 -0.00178 0.00291
Si24 -0.00008 -0.00061 -0.00354
Ni1 -0.00008 0.00094 -0.00057
Ni2 0.00019 -0.00266 -0.00020
Ni3 -0.00014 0.00047 -0.00120
Ni4 0.00018 0.00051 -0.00080
Ni5 -0.00008 0.00107 0.00012
Ni6 0.00000 -0.00071 -0.00025
Ni7 0.00014 -0.08710 0.00174
Ni8 -0.00011 0.00010 -0.00350
Ni9 -0.00003 -0.01203 0.02336
Ni10 -0.00016 -0.01064 -0.00810
Ni11 0.00006 0.00058 0.00096
Ni12 -0.00005 -0.02870 -0.02308
Ni13 -0.00011 0.00055 -0.00073
Ni14 0.00009 -0.00083 -0.00022
Ni15 0.00002 0.00042 -0.00122
Ni16 0.00024 0.00008 -0.00088
Ni17 -0.00004 0.00063 -0.00010
Ni18 0.00001 -0.00041 -0.00025
Ni19 0.00010 -0.00024 0.00357
Ni20 -0.00015 -0.00003 -0.00078
Ni21 0.00009 -0.00038 0.00106
Ni22 -0.00012 -0.00044 0.00075
Ni23 -0.00009 0.00039 -0.00146
Ni24 0.00001 -0.00052 -0.00109
In1 0.00015 0.00068 -0.00132
In2 -0.00024 -0.00063 0.00126
In3 -0.00016 0.00019 0.00080
In4 0.00003 -0.00419 -0.00425
In5 0.00013 -0.00042 -0.00052
In6 0.00026 -0.00237 0.00402
In7 -0.00037 -0.00649 0.00335
In8 -0.00007 -0.00353 -0.00110
In9 0.00010 0.00082 -0.00059
In10 -0.00006 -0.00091 0.00147
In11 -0.00006 0.00028 0.00002
In12 0.00003 0.00697 -0.00006
In13 0.00013 -0.00196 -0.01301
In14 -0.00001 0.00398 0.00414
In15 0.00004 0.00356 0.00110
In16 0.00005 -0.00231 0.00068

Si10 moved by 0.00052 0.00051 0.01498
Si1 0.00001 -0.00280 0.00312
Si2 0.00000 0.00225 0.00875
Si3 -0.00004 -0.00278 0.00985
Si4 -0.00003 0.00079 0.00216
Si5 0.00008 -0.00005 0.00307
Si6 0.00003 0.00046 -0.00105
Si7 0.00018 -0.00147 -0.00451
Si8 0.00006 0.00324 -0.00213
Si9 -0.00003 -0.00156 -0.00272
Si10 -0.00428 -0.00003 -0.14169
Si11 0.00142 -0.01444 0.02021
Si12 -0.00013 0.00195 -0.00338
Si13 -0.00004 -0.00017 0.00195
Si14 0.00002 0.00241 -0.00262
Si15 -0.00004 -0.00068 -0.00201
Si16 0.00001 0.00006 0.00160
Si17 -0.00010 -0.00047 0.00223
Si18 0.00012 0.00022 -0.00226
Si19 -0.00005 -0.00284 0.00224
Si20 -0.00001 0.00175 -0.00221
Si21 0.00011 -0.00140 -0.00074
Si22 0.00006 0.00151 0.00262
Si23 0.00008 -0.00174 0.00292
Si24 -0.00008 -0.00069 -0.00314
Ni1 -0.00007 0.00094 -0.00091
Ni2 0.00025 -0.00072 0.00257
Ni3 -0.00013 0.00055 -0.00125
Ni4 0.00017 0.00048 -0.00087
Ni5 -0.00008 0.00096 -0.00069
Ni6 0.00000 -0.00079 -0.00041
Ni7 -0.00008 0.00556 0.00417
Ni8 -0.00010 0.00011 -0.00329
Ni9 0.00002 -0.01974 0.04496
Ni10 0.00006 0.00892 0.02042
Ni11 0.00005 0.00057 0.00101
Ni12 0.00247 0.02013 0.02889
Ni13 -0.00012 0.00050 -0.00041
Ni14 0.00009 -0.00080 -0.00028
Ni15 0.00003 0.00045 -0.00101
Ni16 0.00024 0.00020 -0.00098
Ni17 -0.00003 0.00063 -0.00003
Ni18 0.00001 -0.00036 -0.00033
Ni19 0.00009 -0.00026 0.00357
Ni20 -0.00015 -0.00020 -0.00076
Ni21 0.00008 -0.00037 0.00103
Ni22 -0.00011 -0.00048 0.00077
Ni23 -0.00011 0.00043 -0.00189
Ni24 0.00002 -0.00052 -0.00106
In1 0.00015 0.00066 -0.00166
In2 -0.00024 -0.00079 0.00130
In3 -0.00015 0.00017 0.00080
In4 0.00002 -0.00419 -0.00427
In5 0.00014 -0.00041 -0.00069
In6 0.00023 -0.00436 0.00878
In7 -0.00026 0.00117 0.01528
In8 -0.00008 -0.00349 -0.00112
In9 0.00010 0.00083 -0.00057
In10 -0.00005 -0.00091 0.00142
In11 -0.00005 0.00031 0.00001
In12 0.00004 0.00843 0.00222
In13 0.00013 -0.00252 -0.01272
In14 -0.00002 0.00401 0.00413
In15 0.00003 0.00355 0.00109
In16 0.00004 -0.00216 0.00052

Si10 moved by -0.00052 -0.00051 -0.01498
Si1 0.00002 -0.00259 0.00306
Si2 -0.00009 0.00190 -0.01323
Si3 -0.00002 0.00075 -0.01145
Si4 -0.00004 0.00073 0.00244
Si5 0.00009 -0.00025 0.00234
Si6 0.00004 -0.00060 -0.00321
Si7 -0.00014 -0.00348 0.00706
Si8 0.00004 0.00300 -0.00221
Si9 -0.00001 -0.00153 -0.00277
Si10 0.00427 0.00348 0.14064
Si11 -0.00111 0.01601 -0.01220
Si12 -0.00014 0.00202 -0.00329
Si13 -0.00002 -0.00025 0.00196
Si14 0.00000 0.00245 -0.00262
Si15 -0.00003 -0.00075 -0.00190
Si16 -0.00001 0.00014 0.00175
Si17 -0.00009 -0.00054 0.00241
Si18 0.00011 0.00016 -0.00218
Si19 -0.00005 -0.00283 0.00221
Si20 -0.00002 0.00173 -0.00217
Si21 0.00011 -0.00136 -0.00073
Si22 0.00005 0.00150 0.00268
Si23 0.00010 -0.00182 0.00295
Si24 -0.00010 -0.00062 -0.00366
Ni1 -0.00007 0.00114 0.00008
Ni2 0.00012 -0.00150 -0.00295
Ni3 -0.00014 0.00032 -0.00118
Ni4 0.00018 0.00053 -0.00049
Ni5 -0.00009 0.00055 0.00065
Ni6 0.00001 -0.00078 -0.00024
Ni7 0.00037 -0.00214 -0.00221
Ni8 -0.00011 0.00017 -0.00374
Ni9 -0.00008 0.01852 -0.04001
Ni10 -0.00039 -0.00879 -0.01818
Ni11 0.00006 0.00051 0.00108
Ni12 -0.00278 -0.02388 -0.02353
Ni13 -0.00011 0.00062 -0.00090
Ni14 0.00010 -0.00084 -0.00020
Ni15 0.00001 0.00028 -0.00120
Ni16 0.00024 0.00014 -0.00077
Ni17 -0.00004 0.00068 -0.00019
Ni18 0.00001 -0.00040 -0.00035
Ni19 0.00011 -0.00027 0.00366
Ni20 -0.00015 -0.00002 -0.00050
Ni21 0.00009 -0.00040 0.00108
Ni22 -0.00012 -0.00037 0.00070
Ni23 -0.00009 0.00031 -0.00118
Ni24 0.00001 -0.00050 -0.00115
In1 0.00016 0.00107 -0.00099
In2 -0.00024 -0.00069 0.00112
In3 -0.00016 0.00022 0.00082
In4 0.00001 -0.00416 -0.00418
In5 0.00013 -0.00047 -0.00043
In6 0.00026 0.00181 -0.00047
In7 -0.00047 -0.00479 -0.00410
In8 -0.00007 -0.00350 -0.00104
In9 0.00009 0.00080 -0.00057
In10 -0.00005 -0.00087 0.00151
In11 -0.00006 0.00023 -0.00001
In12 0.00003 0.00572 -0.00116
In13 0.00013 -0.00156 -0.01331
In14 0.00001 0.00398 0.00410
In15 0.00004 0.00354 0.00114
In16 0.00006 -0.00246 0.00142

Si11 moved by 0.01500 0.00000 0.00000
Si1 0.00000 -0.00269 0.00311
Si2 0.00096 0.00206 -0.00234
Si3 0.00002 -0.00100 -0.00095
Si4 -0.00002 0.00075 0.00230
Si5 0.00009 -0.00015 0.00271
Si6 -0.00016 -0.00007 -0.00215
Si7 0.00342 -0.00245 0.00136
Si8 0.00004 0.00312 -0.00216
Si9 -0.00004 -0.00155 -0.00275
Si10 0.03698 0.00042 0.00266
Si11 -0.12464 -0.00043 0.00218
Si12 -0.00012 0.00199 -0.00333
Si13 -0.00001 -0.00021 0.00196
Si14 0.00000 0.00242 -0.00263
Si15 -0.00002 -0.00072 -0.00195
Si16 -0.00001 0.00010 0.00167
Si17 -0.00008 -0.00050 0.00234
Si18 0.00012 0.00019 -0.00222
Si19 -0.00006 -0.00283 0.00222
Si20 0.00000 0.00174 -0.00220
Si21 0.00009 -0.00139 -0.00074
Si22 0.00006 0.00151 0.00266
Si23 0.00007 -0.00179 0.00294
Si24 0.00035 -0.00066 -0.00340
Ni1 -0.00009 0.00105 -0.00043
Ni2 0.00026 -0.00111 -0.00016
Ni3 -0.00014 0.00044 -0.00122
Ni4 0.00017 0.00051 -0.00069
Ni5 0.00023 0.00074 0.00002
Ni6 0.00005 -0.00079 -0.00033
Ni7 0.06730 0.00311 0.00216
Ni8 -0.00005 0.00014 -0.00351
Ni9 -0.00216 0.00032 0.00100
Ni10 0.00173 -0.00055 0.00015
Ni11 0.00006 0.00055 0.00105
Ni12 -0.00124 -0.00137 0.00273
Ni13 -0.00011 0.00055 -0.00065
Ni14 0.00008 -0.00082 -0.00024
Ni15 0.00004 0.00035 -0.00110
Ni16 0.00023 0.00018 -0.00088
Ni17 -0.00004 0.00066 -0.00011
Ni18 0.00006 -0.00037 -0.00036
Ni19 0.00010 -0.00027 0.00360
Ni20 -0.00013 -0.00010 -0.00062
Ni21 0.00009 -0.00039 0.00105
Ni22 -0.00010 -0.00042 0.00074
Ni23 -0.00010 0.00038 -0.00152
Ni24 0.00002 -0.00051 -0.00111
In1 0.00029 0.00086 -0.00133
In2 -0.00023 -0.00074 0.00123
In3 -0.00015 0.00022 0.00081
In4 0.00001 -0.00418 -0.00422
In5 0.00012 -0.00044 -0.00056
In6 0.00049 -0.00136 0.00430
In7 0.01504 -0.00144 0.00540
In8 -0.00009 -0.00349 -0.00108
In9 0.00009 0.00081 -0.00059
In10 -0.00005 -0.00089 0.00148
In11 -0.00005 0.00027 0.00000
In12 0.00050 0.00709 0.00055
In13 0.00011 -0.00205 -0.01302
In14 -0.00001 0.00399 0.00411
In15 0.00005 0.00353 0.00112
In16 0.00055 -0.00231 0.00097

Si11 moved by -0.01500 0.00000 0.00000
Si1 0.00003 -0.00270 0.00308
Si2 -0.00105 0.00207 -0.00232
Si3 -0.00007 -0.00101 -0.00094
Si4 -0.00005 0.00077 0.00229
Si5 0.00009 -0.00016 0.00269
Si6 0.00022 -0.00007 -0.00211
Si7 -0.00338 -0.00245 0.00134
Si8 0.00006 0.00312 -0.00217
Si9 0.00000 -0.00154 -0.00274
Si10 -0.03733 0.00041 0.00268
Si11 0.12504 -0.00046 0.00219
Si12 -0.00014 0.00198 -0.00335
Si13 -0.00006 -0.00021 0.00195
Si14 0.00002 0.00244 -0.00260
Si15 -0.00005 -0.00071 -0.00196
Si16 0.00001 0.00010 0.00169
Si17 -0.00011 -0.00051 0.00230
Si18 0.00011 0.00019 -0.00222
Si19 -0.00004 -0.00284 0.00223
Si20 -0.00003 0.00175 -0.00219
Si21 0.00013 -0.00137 -0.00074
Si22 0.00005 0.00150 0.00265
Si23 0.00011 -0.00177 0.00293
Si24 -0.00053 -0.00067 -0.00340
Ni1 -0.00006 0.00104 -0.00040
Ni2 0.00012 -0.00112 -0.00016
Ni3 -0.00013 0.00044 -0.00122
Ni4 0.00018 0.00050 -0.00066
Ni5 -0.00040 0.00075 -0.00002
Ni6 -0.00004 -0.00078 -0.00032
Ni7 -0.06700 0.00313 0.00211
Ni8 -0.00017 0.00015 -0.00352
Ni9 0.00213 0.00032 0.00099
Ni10 -0.00206 -0.00054 0.00013
Ni11 0.00005 0.00053 0.00105
Ni12 0.00115 -0.00136 0.00272
Ni13 -0.00012 0.00057 -0.00065
Ni14 0.00010 -0.00081 -0.00025
Ni15 0.00000 0.00037 -0.00110
Ni16 0.00024 0.00016 -0.00087
Ni17 -0.00003 0.00065 -0.00012
Ni18 -0.00004 -0.00039 -0.00033
Ni19 0.00010 -0.00026 0.00362
Ni20 -0.00017 -0.00012 -0.00062
Ni21 0.00009 -0.00038 0.00105
Ni22 -0.00013 -0.00043 0.00073
Ni23 -0.00010 0.00038 -0.00154
Ni24 0.00001 -0.00051 -0.00110
In1 0.00002 0.00087 -0.00131
In2 -0.00025 -0.00074 0.00120
In3 -0.00016 0.00018 0.00081
In4 0.00002 -0.00418 -0.00423
In5 0.00015 -0.00043 -0.00056
In6 0.00000 -0.00128 0.00440
In7 -0.01577 -0.00150 0.00540
In8 -0.00005 -0.00350 -0.00108
In9 0.00010 0.00081 -0.00056
In10 -0.00006 -0.00088 0.00145
In11 -0.00006 0.00028 0.00000
In12 -0.00043 0.00707 0.00048
In13 0.00015 -0.00204 -0.01299
In14 0.00000 0.00400 0.00413
In15 0.00003 0.00356 0.00112
In16 -0.00046 -0.00233 0.00098

Si11 moved by 0.00000 0.01500 0.00001
Si1 0.00002 -0.00256 0.00318
Si2 -0.00004 0.00177 -0.00286
Si3 -0.00003 -0.00097 -0.00052
Si4 -0.00003 0.00071 0.00248
Si5 0.00009 -0.00019 0.00259
Si6 0.00003 0.00007 -0.00210
Si7 0.00001 0.00074 0.00928
Si8 0.00005 0.00300 -0.00217
Si9 -0.00002 -0.00154 -0.00274
Si10 -0.00016 0.02255 -0.01366
Si11 0.00019 -0.16125 -0.00752
Si12 -0.00013 0.00195 -0.00327
Si13 -0.00003 -0.00029 0.00206
Si14 0.00001 0.00247 -0.00268
Si15 -0.00004 -0.00074 -0.00190
Si16 0.00000 0.00011 0.00170
Si17 -0.00009 -0.00063 0.00241
Si18 0.00011 0.00021 -0.00226
Si19 -0.00005 -0.00288 0.00222
Si20 -0.00002 0.00194 -0.00199
Si21 0.00011 -0.00174 -0.00094
Si22 0.00006 0.00149 0.00270
Si23 0.00009 -0.00178 0.00291
Si24 -0.00008 -0.00042 -0.00380
Ni1 -0.00008 0.00101 -0.00028
Ni2 0.00019 -0.00147 -0.00104
Ni3 -0.00014 0.00042 -0.00123
Ni4 0.00018 0.00052 -0.00075
Ni5 -0.00009 0.00095 0.00000
Ni6 0.00001 -0.00080 -0.00039
Ni7 0.00015 0.02785 0.02487
Ni8 -0.00010 0.00015 -0.00363
Ni9 -0.00002 0.00184 0.00286
Ni10 -0.00017 0.00118 0.00019
Ni11 0.00006 0.00056 0.00104
Ni12 -0.00003 0.09190 -0.00455
Ni13 -0.00011 0.00062 -0.00088
Ni14 0.00009 -0.00084 -0.00018
Ni15 0.00002 0.00038 -0.00098
Ni16 0.00024 0.00020 -0.00112
Ni17 -0.00004 0.00064 -0.00017
Ni18 0.00001 -0.00037 -0.00040
Ni19 0.00010 -0.00026 0.00362
Ni20 -0.00015 -0.00002 -0.00075
Ni21 0.00009 -0.00040 0.00109
Ni22 -0.00011 -0.00041 0.00076
Ni23 -0.00010 0.00036 -0.00079
Ni24 0.00001 -0.00049 -0.00112
In1 0.00016 0.00082 -0.00129
In2 -0.00024 -0.00076 0.00095
In3 -0.00015 0.00020 0.00082
In4 0.00002 -0.00415 -0.00424
In5 0.00013 -0.00046 -0.00049
In6 0.00026 0.00229 0.02003
In7 -0.00037 0.01012 -0.00639
In8 -0.00007 -0.00351 -0.00105
In9 0.00010 0.00082 -0.00060
In10 -0.00006 -0.00085 0.00154
In11 -0.00006 0.00025 0.00000
In12 0.00003 0.00616 -0.00196
In13 0.00013 -0.00123 -0.01304
In14 -0.00001 0.00400 0.00411
In15 0.00003 0.00353 0.00113
In16 0.00005 -0.00274 0.00121

Si11 moved by 0.00000 -0.01500 -0.00001
Si1 0.00001 -0.00283 0.00301
Si2 -0.00005 0.00238 -0.00181
Si3 -0.00003 -0.00105 -0.00137
Si4 -0.00003 0.00081 0.00212
Si5 0.00008 -0.00011 0.00281
Si6 0.00004 -0.00019 -0.00216
Si7 0.00003 -0.00576 -0.00636
Si8 0.00005 0.00323 -0.00217
Si9 -0.00002 -0.00155 -0.00276
Si10 -0.00020 -0.02027 0.01828
Si11 0.00021 0.16485 0.01388
Si12 -0.00013 0.00202 -0.00340
Si13 -0.00003 -0.00013 0.00185
Si14 0.00001 0.00239 -0.00256
Si15 -0.00004 -0.00070 -0.00201
Si16 -0.00001 0.00009 0.00166
Si17 -0.00010 -0.00038 0.00223
Si18 0.00012 0.00016 -0.00219
Si19 -0.00005 -0.00280 0.00224
Si20 -0.00001 0.00154 -0.00239
Si21 0.00011 -0.00103 -0.00055
Si22 0.00006 0.00152 0.00260
Si23 0.00010 -0.00178 0.00296
Si24 -0.00009 -0.00088 -0.00298
Ni1 -0.00007 0.00108 -0.00055
Ni2 0.00019 -0.00077 0.00068
Ni3 -0.00013 0.00046 -0.00120
Ni4 0.00018 0.00048 -0.00061
Ni5 -0.00008 0.00053 -0.00001
Ni6 0.00000 -0.00077 -0.00026
Ni7 0.00015 -0.02401 -0.02266
Ni8 -0.00012 0.00014 -0.00340
Ni9 -0.00002 -0.00123 -0.00079
Ni10 -0.00016 -0.00230 0.00011
Ni11 0.00005 0.00053 0.00105
Ni12 -0.00005 -0.09764 0.01072
Ni13 -0.00012 0.00050 -0.00043
Ni14 0.00009 -0.00080 -0.00031
Ni15 0.00002 0.00035 -0.00122
Ni16 0.00023 0.00014 -0.00063
Ni17 -0.00003 0.00067 -0.00006
Ni18 0.00001 -0.00038 -0.00028
Ni19 0.00010 -0.00026 0.00361
Ni20 -0.00015 -0.00021 -0.00049
Ni21 0.00009 -0.00037 0.00101
Ni22 -0.00011 -0.00044 0.00071
Ni23 -0.00009 0.00038 -0.00228
Ni24 0.00001 -0.00053 -0.00109
In1 0.00015 0.00089 -0.00134
In2 -0.00024 -0.00072 0.00147
In3 -0.00016 0.00019 0.00079
In4 0.00001 -0.00420 -0.00421
In5 0.00014 -0.00041 -0.00063
In6 0.00024 -0.00483 -0.01178
In7 -0.00036 -0.01349 0.01739
In8 -0.00008 -0.00348 -0.00111
In9 0.00009 0.00081 -0.00055
In10 -0.00005 -0.00093 0.00139
In11 -0.00005 0.00029 -0.00001
In12 0.00004 0.00800 0.00301
In13 0.00014 -0.00286 -0.01296
In14 0.00000 0.00399 0.00413
In15 0.00004 0.00356 0.00110
In16 0.00005 -0.00190 0.00072

Si11 moved by 0.00052 0.00051 0.01498
Si1 0.00001 -0.00277 0.00328
Si2 -0.00001 0.00289 -0.00085
Si3 -0.00003 -0.00104 0.00015
Si4 -0.00003 0.00091 0.00239
Si5 0.00009 -0.00024 0.00263
Si6 0.00002 -0.00002 -0.00292
Si7 0.00014 0.00410 0.02313
Si8 0.00005 0.00317 -0.00243
Si9 -0.00002 -0.00161 -0.00281
Si10 0.00115 -0.01789 0.01823
Si11 -0.00421 -0.01577 -0.10459
Si12 -0.00013 0.00205 -0.00335
Si13 -0.00001 -0.00032 0.00193
Si14 0.00001 0.00251 -0.00253
Si15 -0.00004 -0.00072 -0.00198
Si16 -0.00002 0.00016 0.00159
Si17 -0.00008 -0.00038 0.00228
Si18 0.00013 0.00020 -0.00225
Si19 -0.00005 -0.00289 0.00226
Si20 0.00000 0.00187 -0.00193
Si21 0.00011 -0.00136 -0.00117
Si22 0.00006 0.00152 0.00263
Si23 0.00008 -0.00180 0.00293
Si24 -0.00009 -0.00102 -0.00363
Ni1 -0.00008 0.00106 -0.00030
Ni2 0.00020 -0.00269 0.00205
Ni3 -0.00013 0.00045 -0.00130
Ni4 0.00017 0.00042 -0.00061
Ni5 -0.00006 0.00081 -0.00086
Ni6 0.00000 -0.00068 -0.00042
Ni7 0.00260 0.01916 0.02325
Ni8 -0.00011 0.00011 -0.00339
Ni9 -0.00010 0.00126 -0.00070
Ni10 -0.00010 0.00076 0.00685
Ni11 0.00007 0.00054 0.00110
Ni12 -0.00011 0.00769 0.00189
Ni13 -0.00011 0.00048 -0.00054
Ni14 0.00010 -0.00080 -0.00033
Ni15 0.00002 0.00051 -0.00114
Ni16 0.00023 -0.00001 -0.00113
Ni17 -0.00004 0.00061 -0.00011
Ni18 0.00001 -0.00045 -0.00025
Ni19 0.00010 -0.00023 0.00352
Ni20 -0.00016 -0.00011 -0.00103
Ni21 0.00009 -0.00035 0.00101
Ni22 -0.00011 -0.00046 0.00072
Ni23 -0.00010 0.00073 -0.00090
Ni24 0.00001 -0.00056 -0.00107
In1 0.00015 0.00072 -0.00169
In2 -0.00024 -0.00089 0.00130
In3 -0.00015 0.00018 0.00079
In4 0.00002 -0.00419 -0.00426
In5 0.00013 -0.00042 -0.00054
In6 0.00027 0.01093 0.03831
In7 0.00010 -0.01445 0.01332
In8 -0.00007 -0.00346 -0.00109
In9 0.00009 0.00086 -0.00065
In10 -0.00005 -0.00090 0.00142
In11 -0.00006 0.00029 0.00003
In12 0.00003 0.00794 0.00061
In13 0.00014 -0.00158 -0.01247
In14 -0.00001 0.00398 0.00420
In15 0.00004 0.00356 0.00110
In16 0.00007 -0.00236 0.00035

Si11 moved by -0.00052 -0.00051 -0.01498
Si1 0.00002 -0.00262 0.00291
Si2 -0.00008 0.00117 -0.00374
Si3 -0.00003 -0.00096 -0.00205
Si4 -0.00003 0.00061 0.00221
Si5 0.00009 -0.00007 0.00277
Si6 0.00004 -0.00012 -0.00134
Si7 -0.00010 -0.00844 -0.01954
Si8 0.00005 0.00307 -0.00191
Si9 -0.00002 -0.00149 -0.00268
Si10 -0.00140 0.01965 -0.01442
Si11 0.00435 0.01665 0.11440
Si12 -0.00013 0.00192 -0.00333
Si13 -0.00006 -0.00010 0.00199
Si14 0.00001 0.00235 -0.00271
Si15 -0.00003 -0.00071 -0.00193
Si16 0.00001 0.00004 0.00176
Si17 -0.00011 -0.00063 0.00236
Si18 0.00010 0.00018 -0.00220
Si19 -0.00004 -0.00279 0.00219
Si20 -0.00003 0.00161 -0.00242
Si21 0.00011 -0.00141 -0.00033
Si22 0.00005 0.00148 0.00267
Si23 0.00010 -0.00176 0.00294
Si24 -0.00008 -0.00029 -0.00315
Ni1 -0.00007 0.00102 -0.00051
Ni2 0.00018 0.00045 -0.00239
Ni3 -0.00014 0.00042 -0.00113
Ni4 0.00019 0.00059 -0.00075
Ni5 -0.00011 0.00068 0.00080
Ni6 0.00001 -0.00088 -0.00025
Ni7 -0.00211 -0.01491 -0.02137
Ni8 -0.00011 0.00017 -0.00364
Ni9 0.00006 -0.00067 0.00278
Ni10 -0.00023 -0.00187 -0.00655
Ni11 0.00004 0.00054 0.00099
Ni12 0.00002 -0.01040 0.00311
Ni13 -0.00012 0.00064 -0.00077
Ni14 0.00009 -0.00084 -0.00016
Ni15 0.00002 0.00022 -0.00107
Ni16 0.00025 0.00035 -0.00065
Ni17 -0.00003 0.00070 -0.00012
Ni18 0.00001 -0.00031 -0.00043
Ni19 0.00010 -0.00030 0.00370
Ni20 -0.00014 -0.00012 -0.00025
Ni21 0.00009 -0.00042 0.00110
Ni22 -0.00012 -0.00039 0.00075
Ni23 -0.00010 0.00003 -0.00214
Ni24 0.00001 -0.00046 -0.00114
In1 0.00015 0.00100 -0.00094
In2 -0.00024 -0.00059 0.00112
In3 -0.00016 0.00021 0.00083
In4 0.00001 -0.00416 -0.00419
In5 0.00013 -0.00045 -0.00058
In6 0.00024 -0.01466 -0.03218
In7 -0.00087 0.01143 -0.00206
In8 -0.00008 -0.00354 -0.00107
In9 0.00009 0.00077 -0.00050
In10 -0.00006 -0.00088 0.00151
In11 -0.00005 0.00025 -0.00003
In12 0.00004 0.00625 0.00048
In13 0.00012 -0.00249 -0.01352
In14 0.00000 0.00401 0.00404
In15 0.00003 0.00352 0.00113
In16 0.00002 -0.00229 0.00159

Si12 moved by 0.01500 0.00000 0.00000
Si1 0.00127 -0.00268 0.00312
Si2 -0.00004 0.00206 -0.00231
Si3 -0.00004 -0.00099 -0.00094
Si4 -0.00008 0.00076 0.00230
Si5 -0.00019 -0.00016 0.00271
Si6 0.00003 -0.00006 -0.00212
Si7 -0.00003 -0.00244 0.00135
Si8 0.00409 0.00308 -0.00220
Si9 0.03545 -0.00078 -0.00342
Si10 -0.00016 0.00120 0.00197
Si11 0.00021 0.00052 0.00402
Si12 -0.12642 0.00308 -0.00162
Si13 -0.00002 -0.00021 0.00195
Si14 -0.00001 0.00242 -0.00261
Si15 -0.00003 -0.00071 -0.00196
Si16 -0.00001 0.00009 0.00168
Si17 -0.00007 -0.00049 0.00233
Si18 0.00012 0.00019 -0.00221
Si19 -0.00006 -0.00283 0.00223
Si20 -0.00001 0.00174 -0.00219
Si21 0.00010 -0.00138 -0.00074
Si22 0.00009 0.00150 0.00265
Si23 0.00009 -0.00178 0.00293
Si24 -0.00010 -0.00066 -0.00339
Ni1 -0.00006 0.00105 -0.00043
Ni2 0.00017 -0.00111 -0.00018
Ni3 -0.00250 0.00044 -0.00121
Ni4 0.00225 0.00047 -0.00066
Ni5 -0.00002 0.00074 -0.00002
Ni6 0.00041 -0.00079 -0.00033
Ni7 0.00022 0.00183 0.00078
Ni8 0.06963 -0.00117 -0.00488
Ni9 -0.00003 0.00028 0.00098
Ni10 -0.00017 -0.00055 0.00016
Ni11 -0.00217 0.00036 0.00108
Ni12 -0.00003 -0.00155 0.00274
Ni13 -0.00011 0.00056 -0.00066
Ni14 0.00009 -0.00081 -0.00024
Ni15 0.00002 0.00036 -0.00110
Ni16 0.00024 0.00017 -0.00088
Ni17 -0.00001 0.00065 -0.00012
Ni18 0.00000 -0.00038 -0.00034
Ni19 0.00013 -0.00027 0.00362
Ni20 -0.00015 -0.00011 -0.00061
Ni21 0.00014 -0.00038 0.00105
Ni22 -0.00016 -0.00043 0.00073
Ni23 -0.00008 0.00038 -0.00154
Ni24 -0.00017 -0.00051 -0.00111
In1 0.00020 0.00085 -0.00131
In2 -0.00009 -0.00073 0.00121
In3 -0.00006 0.00019 0.00081
In4 0.00076 -0.00418 -0.00421
In5 0.01607 -0.00074 -0.00022
In6 0.00024 -0.00130 0.00422
In7 -0.00039 -0.00174 0.00569
In8 0.00150 -0.00349 -0.00117
In9 0.00010 0.00080 -0.00057
In10 -0.00007 -0.00088 0.00146
In11 -0.00037 0.00030 0.00001
In12 0.00002 0.00707 0.00053
In13 0.00014 -0.00204 -0.01300
In14 0.00034 0.00397 0.00412
In15 -0.00025 0.00355 0.00112
In16 0.00004 -0.00232 0.00097

Si12 moved by -0.01500 0.00000 0.00000
Si1 -0.00124 -0.00269 0.00312
Si2 -0.00005 0.00210 -0.00232
Si3 -0.00001 -0.00101 -0.00095
Si4 0.00002 0.00077 0.00230
Si5 0.00037 -0.00015 0.00272
Si6 0.00004 -0.00008 -0.00213
Si7 0.00007 -0.00247 0.00133
Si8 -0.00399 0.00309 -0.00219
Si9 -0.03549 -0.00079 -0.00342
Si10 -0.00020 0.00121 0.00196
Si11 0.00019 0.00052 0.00402
Si12 0.12616 0.00305 -0.00154
Si13 -0.00004 -0.00022 0.00197
Si14 0.00003 0.00244 -0.00262
Si15 -0.00005 -0.00072 -0.00195
Si16 0.00000 0.00011 0.00168
Si17 -0.00012 -0.00052 0.00231
Si18 0.00011 0.00019 -0.00223
Si19 -0.00004 -0.00284 0.00223
Si20 -0.00001 0.00175 -0.00219
Si21 0.00012 -0.00139 -0.00074
Si22 0.00002 0.00151 0.00265
Si23 0.00010 -0.00178 0.00294
Si24 -0.00007 -0.00067 -0.00339
Ni1 -0.00008 0.00105 -0.00043
Ni2 0.00020 -0.00112 -0.00017
Ni3 0.00222 0.00041 -0.00123
Ni4 -0.00190 0.00050 -0.00066
Ni5 -0.00015 0.00074 -0.00001
Ni6 -0.00040 -0.00078 -0.00034
Ni7 0.00007 0.00184 0.00079
Ni8 -0.06984 -0.00115 -0.00492
Ni9 0.00000 0.00031 0.00100
Ni10 -0.00015 -0.00057 0.00016
Ni11 0.00228 0.00035 0.00109
Ni12 -0.00005 -0.00155 0.00275
Ni13 -0.00012 0.00056 -0.00065
Ni14 0.00009 -0.00082 -0.00025
Ni15 0.00003 0.00037 -0.00110
Ni16 0.00024 0.00017 -0.00088
Ni17 -0.00006 0.00066 -0.00011
Ni18 0.00002 -0.00038 -0.00035
Ni19 0.00007 -0.00026 0.00361
Ni20 -0.00016 -0.00012 -0.00063
Ni21 0.00004 -0.00039 0.00105
Ni22 -0.00007 -0.00043 0.00074
Ni23 -0.00011 0.00037 -0.00154
Ni24 0.00019 -0.00051 -0.00110
In1 0.00011 0.00088 -0.00133
In2 -0.00039 -0.00075 0.00122
In3 -0.00025 0.00020 0.00082
In4 -0.00073 -0.00418 -0.00421
In5 -0.01580 -0.00075 -0.00024
In6 0.00026 -0.00130 0.00423
In7 -0.00034 -0.00174 0.00568
In8 -0.00165 -0.00348 -0.00116
In9 0.00009 0.00082 -0.00058
In10 -0.00004 -0.00089 0.00147
In11 0.00026 0.00026 0.00002
In12 0.00005 0.00708 0.00055
In13 0.00012 -0.00205 -0.01302
In14 -0.00035 0.00401 0.00411
In15 0.00032 0.00354 0.00110
In16 0.00005 -0.00231 0.00097

Si12 moved by 0.00000 0.01500 0.00001
Si1 0.00002 -0.00266 0.00230
Si2 -0.00005 0.00223 -0.00218
Si3 -0.00003 -0.00108 -0.00075
Si4 -0.00003 0.00065 0.00302
Si5 0.00008 0.00012 0.00279
Si6 0.00004 -0.00011 -0.00201
Si7 0.00002 -0.00260 0.00134
Si8 0.00005 0.00660 0.00495
Si9 -0.00001 0.01944 -0.01864
Si10 -0.00018 0.00121 0.00193
Si11 0.00020 0.00049 0.00408
Si12 -0.00015 -0.16735 -0.00842
Si13 -0.00003 -0.00018 0.00197
Si14 0.00001 0.00241 -0.00256
Si15 -0.00004 -0.00068 -0.00191
Si16 0.00000 0.00009 0.00169
Si17 -0.00009 -0.00049 0.00234
Si18 0.00012 0.00013 -0.00221
Si19 -0.00005 -0.00292 0.00254
Si20 -0.00001 0.00172 -0.00222
Si21 0.00011 -0.00137 -0.00069
Si22 0.00006 0.00146 0.00263
Si23 0.00010 -0.00158 0.00319
Si24 -0.00009 -0.00066 -0.00343
Ni1 -0.00008 0.00077 -0.00144
Ni2 0.00019 -0.00122 -0.00014
Ni3 -0.00013 0.00218 0.00063
Ni4 0.00017 0.00166 -0.00036
Ni5 -0.00009 0.00073 -0.00016
Ni6 0.00001 -0.00072 -0.00046
Ni7 0.00015 0.00186 0.00077
Ni8 -0.00010 0.02706 0.01894
Ni9 -0.00002 0.00025 0.00104
Ni10 -0.00016 -0.00047 -0.00004
Ni11 0.00007 0.09719 -0.00616
Ni12 -0.00003 -0.00151 0.00269
Ni13 -0.00012 0.00054 -0.00060
Ni14 0.00010 -0.00079 -0.00039
Ni15 0.00003 0.00036 -0.00110
Ni16 0.00023 0.00017 -0.00086
Ni17 -0.00004 0.00064 -0.00014
Ni18 0.00001 -0.00038 -0.00042
Ni19 0.00009 -0.00021 0.00349
Ni20 -0.00015 -0.00009 -0.00066
Ni21 0.00009 -0.00037 0.00089
Ni22 -0.00011 -0.00040 0.00057
Ni23 -0.00010 0.00036 -0.00153
Ni24 0.00001 -0.00063 -0.00106
In1 0.00015 0.00091 -0.00159
In2 -0.00024 -0.00082 0.00116
In3 -0.00016 0.00019 0.00055
In4 0.00002 -0.00414 -0.00540
In5 0.00014 0.01441 -0.01425
In6 0.00024 -0.00131 0.00426
In7 -0.00036 -0.00177 0.00574
In8 -0.00009 -0.00036 0.01165
In9 0.00010 0.00078 -0.00058
In10 -0.00005 -0.00085 0.00142
In11 -0.00005 0.00062 -0.00028
In12 0.00002 0.00706 0.00054
In13 0.00014 -0.00206 -0.01302
In14 -0.00001 0.00438 0.00467
In15 0.00004 0.00339 0.00090
In16 0.00004 -0.00230 0.00096

Si12 moved by 0.00000 -0.01500 -0.00001
Si1 0.00001 -0.00274 0.00394
Si2 -0.00004 0.00193 -0.00244
Si3 -0.00003 -0.00093 -0.00115
Si4 -0.00003 0.00089 0.00158
Si5 0.00010 -0.00044 0.00262
Si6 0.00003 -0.00003 -0.00225
Si7 0.00001 -0.00231 0.00135
Si8 0.00006 -0.00024 -0.00952
Si9 -0.00003 -0.02242 0.01248
Si10 -0.00018 0.00120 0.00200
Si11 0.00020 0.00055 0.00395
Si12 -0.00011 0.16864 0.00342
Si13 -0.00004 -0.00025 0.00194
Si14 0.00001 0.00245 -0.00268
Si15 -0.00004 -0.00075 -0.00200
Si16 -0.00001 0.00011 0.00167
Si17 -0.00009 -0.00052 0.00229
Si18 0.00011 0.00025 -0.00223
Si19 -0.00005 -0.00274 0.00192
Si20 -0.00002 0.00177 -0.00217
Si21 0.00011 -0.00139 -0.00078
Si22 0.00006 0.00154 0.00267
Si23 0.00009 -0.00199 0.00267
Si24 -0.00008 -0.00066 -0.00335
Ni1 -0.00007 0.00131 0.00061
Ni2 0.00019 -0.00101 -0.00021
Ni3 -0.00014 -0.00131 -0.00316
Ni4 0.00018 -0.00068 -0.00097
Ni5 -0.00008 0.00075 0.00014
Ni6 0.00000 -0.00084 -0.00020
Ni7 0.00015 0.00181 0.00080
Ni8 -0.00012 -0.02694 -0.02663
Ni9 -0.00002 0.00034 0.00094
Ni10 -0.00017 -0.00066 0.00036
Ni11 0.00004 -0.09327 0.00745
Ni12 -0.00005 -0.00158 0.00280
Ni13 -0.00010 0.00058 -0.00071
Ni14 0.00008 -0.00085 -0.00009
Ni15 0.00002 0.00036 -0.00109
Ni16 0.00024 0.00017 -0.00089
Ni17 -0.00003 0.00067 -0.00008
Ni18 0.00001 -0.00037 -0.00026
Ni19 0.00011 -0.00032 0.00373
Ni20 -0.00015 -0.00014 -0.00058
Ni21 0.00009 -0.00041 0.00122
Ni22 -0.00012 -0.00045 0.00089
Ni23 -0.00009 0.00039 -0.00155
Ni24 0.00002 -0.00040 -0.00114
In1 0.00016 0.00081 -0.00105
In2 -0.00025 -0.00066 0.00125
In3 -0.00015 0.00021 0.00108
In4 0.00001 -0.00422 -0.00305
In5 0.00012 -0.01537 0.01355
In6 0.00025 -0.00129 0.00418
In7 -0.00037 -0.00172 0.00562
In8 -0.00006 -0.00673 -0.01354
In9 0.00009 0.00084 -0.00056
In10 -0.00005 -0.00093 0.00151
In11 -0.00006 -0.00008 0.00029
In12 0.00004 0.00709 0.00053
In13 0.00013 -0.00202 -0.01301
In14 0.00000 0.00363 0.00358
In15 0.00003 0.00369 0.00134
In16 0.00005 -0.00233 0.00098

Si12 moved by 0.00052 0.00051 0.01498
Si1 0.00006 -0.00190 0.00457
Si2 -0.00005 0.00193 -0.00208
Si3 -0.00002 -0.00085 -0.00085
Si4 -0.00003 0.00074 0.00347
Si5 0.00009 -0.00004 0.00171
Si6 0.00003 -0.00007 -0.00226
Si7 0.00002 -0.00232 0.00119
Si8 0.00019 0.00844 0.01880
Si9 0.00116 -0.01947 0.01397
Si10 -0.00018 0.00112 0.00192
Si11 0.00021 0.00059 0.00401
Si12 -0.00437 -0.00942 -0.10359
Si13 -0.00003 -0.00019 0.00199
Si14 0.00002 0.00239 -0.00270
Si15 -0.00004 -0.00080 -0.00182
Si16 0.00000 0.00006 0.00169
Si17 -0.00009 -0.00042 0.00222
Si18 0.00011 0.00034 -0.00238
Si19 -0.00005 -0.00306 0.00189
Si20 -0.00001 0.00171 -0.00214
Si21 0.00010 -0.00138 -0.00075
Si22 0.00006 0.00168 0.00271
Si23 0.00008 -0.00154 0.00332
Si24 -0.00008 -0.00069 -0.00335
Ni1 -0.00006 -0.00058 0.00148
Ni2 0.00019 -0.00105 -0.00030
Ni3 -0.00022 0.00175 -0.00320
Ni4 0.00025 0.00186 0.00528
Ni5 -0.00009 0.00080 -0.00002
Ni6 0.00002 -0.00073 -0.00105
Ni7 0.00015 0.00180 0.00080
Ni8 0.00221 0.01662 0.01616
Ni9 -0.00002 0.00038 0.00089
Ni10 -0.00017 -0.00072 0.00020
Ni11 -0.00002 0.00806 0.00027
Ni12 -0.00004 -0.00161 0.00281
Ni13 -0.00010 0.00059 -0.00066
Ni14 0.00008 -0.00094 -0.00036
Ni15 0.00002 0.00040 -0.00108
Ni16 0.00024 0.00015 -0.00094
Ni17 -0.00004 0.00052 -0.00004
Ni18 0.00001 -0.00041 -0.00031
Ni19 0.00010 -0.00032 0.00384
Ni20 -0.00015 -0.00012 -0.00071
Ni21 0.00009 -0.00005 0.00135
Ni22 -0.00012 -0.00051 0.00089
Ni23 -0.00010 0.00037 -0.00152
Ni24 0.00001 -0.00064 -0.00172
In1 0.00017 0.00074 -0.00122
In2 -0.00025 -0.00085 0.00074
In3 -0.00016 0.00003 0.00035
In4 0.00004 -0.00462 -0.00086
In5 0.00071 -0.01186 0.00934
In6 0.00025 -0.00130 0.00418
In7 -0.00038 -0.00170 0.00568
In8 -0.00003 0.00591 0.02417
In9 0.00010 0.00085 -0.00065
In10 -0.00006 -0.00091 0.00141
In11 -0.00006 0.00163 0.00058
In12 0.00003 0.00707 0.00057
In13 0.00013 -0.00203 -0.01302
In14 0.00001 0.00355 0.00340
In15 0.00003 0.00337 0.00068
In16 0.00005 -0.00233 0.00102

Si12 moved by -0.00052 -0.00051 -0.01498
Si1 -0.00003 -0.00346 0.00159
Si2 -0.00004 0.00223 -0.00255
Si3 -0.00003 -0.00115 -0.00104
Si4 -0.00003 0.00079 0.00113
Si5 0.00009 -0.00026 0.00371
Si6 0.00004 -0.00007 -0.00200
Si7 0.00002 -0.00259 0.00150
Si8 -0.00009 -0.00270 -0.02406
Si9 -0.00130 0.01705 -0.01939
Si10 -0.00018 0.00129 0.00201
Si11 0.00019 0.00046 0.00403
Si12 0.00436 0.01380 0.09561
Si13 -0.00003 -0.00023 0.00192
Si14 0.00000 0.00248 -0.00254
Si15 -0.00003 -0.00063 -0.00209
Si16 -0.00001 0.00014 0.00166
Si17 -0.00010 -0.00059 0.00242
Si18 0.00013 0.00004 -0.00206
Si19 -0.00005 -0.00261 0.00257
Si20 -0.00001 0.00178 -0.00225
Si21 0.00012 -0.00139 -0.00073
Si22 0.00005 0.00133 0.00258
Si23 0.00010 -0.00204 0.00253
Si24 -0.00009 -0.00063 -0.00343
Ni1 -0.00008 0.00268 -0.00233
Ni2 0.00019 -0.00118 -0.00007
Ni3 -0.00005 -0.00086 0.00068
Ni4 0.00011 -0.00089 -0.00657
Ni5 -0.00008 0.00068 0.00004
Ni6 -0.00001 -0.00083 0.00044
Ni7 0.00015 0.00187 0.00078
Ni8 -0.00262 -0.01688 -0.02343
Ni9 -0.00002 0.00022 0.00109
Ni10 -0.00016 -0.00041 0.00013
Ni11 0.00014 -0.00744 0.00227
Ni12 -0.00005 -0.00148 0.00268
Ni13 -0.00012 0.00054 -0.00064
Ni14 0.00010 -0.00070 -0.00012
Ni15 0.00003 0.00032 -0.00112
Ni16 0.00024 0.00019 -0.00081
Ni17 -0.00003 0.00080 -0.00018
Ni18 0.00001 -0.00035 -0.00038
Ni19 0.00010 -0.00020 0.00340
Ni20 -0.00015 -0.00011 -0.00053
Ni21 0.00009 -0.00073 0.00075
Ni22 -0.00011 -0.00034 0.00059
Ni23 -0.00010 0.00038 -0.00156
Ni24 0.00001 -0.00038 -0.00049
In1 0.00014 0.00097 -0.00142
In2 -0.00023 -0.00062 0.00168
In3 -0.00015 0.00035 0.00129
In4 0.00000 -0.00372 -0.00756
In5 -0.00040 0.01055 -0.01042
In6 0.00024 -0.00130 0.00427
In7 -0.00035 -0.00178 0.00568
In8 -0.00013 -0.01204 -0.02450
In9 0.00009 0.00078 -0.00050
In10 -0.00005 -0.00087 0.00151
In11 -0.00004 -0.00111 -0.00062
In12 0.00003 0.00707 0.00051
In13 0.00013 -0.00206 -0.01301
In14 -0.00002 0.00442 0.00486
In15 0.00004 0.00373 0.00155
In16 0.00004 -0.00230 0.00092

Si13 moved by 0.01500 0.00000 0.00000
Si1 0.00000 -0.00269 0.00310
Si2 -0.00003 0.00208 -0.00232
Si3 -0.00003 -0.00100 -0.00095
Si4 -0.00003 0.00075 0.00230
Si5 0.00009 -0.00015 0.00271
Si6 0.00003 -0.00008 -0.00213
Si7 0.00001 -0.00246 0.00133
Si8 0.00005 0.00311 -0.00216
Si9 -0.00002 -0.00155 -0.00274
Si10 -0.00021 0.00121 0.00195
Si11 0.00023 0.00052 0.00405
Si12 -0.00012 0.00199 -0.00334
Si13 -0.20831 -0.00033 0.00125
Si14 -0.00006 0.00243 -0.00261
Si15 -0.00008 -0.00072 -0.00194
Si16 0.00472 0.00010 0.00160
Si17 0.00320 -0.00054 0.00230
Si18 0.00055 0.00018 -0.00221
Si19 -0.00007 -0.00284 0.00223
Si20 0.01977 0.00167 -0.00206
Si21 0.00127 -0.00138 -0.00070
Si22 0.00007 0.00151 0.00266
Si23 0.00010 -0.00178 0.00293
Si24 0.00082 -0.00067 -0.00341
Ni1 -0.00006 0.00105 -0.00042
Ni2 0.00020 -0.00112 -0.00018
Ni3 -0.00013 0.00044 -0.00121
Ni4 0.00018 0.00050 -0.00068
Ni5 -0.00006 0.00074 0.00000
Ni6 0.00001 -0.00078 -0.00033
Ni7 0.00014 0.00184 0.00079
Ni8 -0.00010 0.00015 -0.00352
Ni9 -0.00002 0.00031 0.00099
Ni10 -0.00018 -0.00057 0.00017
Ni11 0.00006 0.00055 0.00104
Ni12 -0.00008 -0.00155 0.00274
Ni13 0.03561 0.00042 -0.00205
Ni14 0.00018 -0.00081 -0.00025
Ni15 0.08291 0.00220 0.00017
Ni16 0.05517 -0.00134 0.00001
Ni17 -0.00005 0.00065 -0.00012
Ni18 0.00182 -0.00037 -0.00040
Ni19 0.00007 -0.00027 0.00362
Ni20 0.00082 -0.00010 -0.00063
Ni21 0.00008 -0.00039 0.00105
Ni22 -0.00003 -0.00042 0.00073
Ni23 0.00053 0.00036 -0.00155
Ni24 0.00003 -0.00051 -0.00111
In1 0.00016 0.00086 -0.00132
In2 -0.00026 -0.00074 0.00121
In3 -0.00016 0.00019 0.00080
In4 0.00002 -0.00418 -0.00422
In5 0.00012 -0.00044 -0.00056
In6 0.00028 -0.00130 0.00421
In7 -0.00039 -0.00174 0.00568
In8 -0.00008 -0.00349 -0.00109
In9 0.00016 0.00083 -0.00056
In10 0.00045 -0.00089 0.00144
In11 -0.00004 0.00027 0.00000
In12 0.00004 0.00708 0.00055
In13 0.00048 -0.00204 -0.01302
In14 0.00000 0.00401 0.00412
In15 0.00006 0.00354 0.00112
In16 0.00010 -0.00232 0.00097

Si13 moved by -0.01500 0.00000 0.00000
Si1 0.00002 -0.00270 0.00309
Si2 -0.00006 0.00208 -0.00231
Si3 -0.00003 -0.00101 -0.00094
Si4 -0.00004 0.00077 0.00230
Si5 0.00008 -0.00015 0.00269
Si6 0.00004 -0.00006 -0.00213
Si7 0.00003 -0.00246 0.00135
Si8 0.00005 0.00312 -0.00217
Si9 -0.00002 -0.00154 -0.00275
Si10 -0.00015 0.00121 0.00197
Si11 0.00018 0.00052 0.00400
Si12 -0.00014 0.00198 -0.00334
Si13 0.20825 -0.00053 0.00121
Si14 0.00008 0.00243 -0.00262
Si15 0.00001 -0.00071 -0.00196
Si16 -0.00473 0.00011 0.00160
Si17 -0.00339 -0.00053 0.00233
Si18 -0.00031 0.00018 -0.00224
Si19 -0.00002 -0.00284 0.00223
Si20 -0.01980 0.00171 -0.00205
Si21 -0.00105 -0.00137 -0.00069
Si22 0.00005 0.00150 0.00265
Si23 0.00009 -0.00178 0.00294
Si24 -0.00099 -0.00067 -0.00341
Ni1 -0.00008 0.00103 -0.00041
Ni2 0.00018 -0.00111 -0.00017
Ni3 -0.00014 0.00044 -0.00122
Ni4 0.00018 0.00050 -0.00067
Ni5 -0.00011 0.00074 -0.00001
Ni6 0.00000 -0.00078 -0.00032
Ni7 0.00015 0.00183 0.00078
Ni8 -0.00011 0.00014 -0.00351
Ni9 -0.00002 0.00028 0.00099
Ni10 -0.00015 -0.00055 0.00015
Ni11 0.00005 0.00054 0.00105
Ni12 -0.00001 -0.00154 0.00274
Ni13 -0.03584 0.00045 -0.00197
Ni14 0.00001 -0.00083 -0.00025
Ni15 -0.08287 0.00227 0.00017
Ni16 -0.05470 -0.00128 -0.00006
Ni17 -0.00002 0.00066 -0.00010
Ni18 -0.00180 -0.00036 -0.00040
Ni19 0.00013 -0.00026 0.00361
Ni20 -0.00113 -0.00009 -0.00064
Ni21 0.00009 -0.00038 0.00105
Ni22 -0.00020 -0.00043 0.00074
Ni23 -0.00073 0.00035 -0.00158
Ni24 -0.00001 -0.00051 -0.00110
In1 0.00014 0.00086 -0.00132
In2 -0.00023 -0.00074 0.00121
In3 -0.00015 0.00020 0.00081
In4 0.00002 -0.00417 -0.00423
In5 0.00014 -0.00043 -0.00057
In6 0.00022 -0.00130 0.00423
In7 -0.00034 -0.00174 0.00568
In8 -0.00006 -0.00351 -0.00108
In9 0.00003 0.00081 -0.00057
In10 -0.00056 -0.00088 0.00144
In11 -0.00007 0.00027 0.00000
In12 0.00002 0.00707 0.00053
In13 -0.00021 -0.00205 -0.01300
In14 0.00000 0.00398 0.00412
In15 0.00002 0.00355 0.00111
In16 0.00000 -0.00231 0.00098

Si13 moved by 0.00000 0.01500 0.00001
Si1 0.00001 -0.00272 0.00313
Si2 -0.00004 0.00210 -0.00239
Si3 -0.00003 -0.00101 -0.00095
Si4 -0.00004 0.00079 0.00228
Si5 0.00009 -0.00015 0.00271
Si6 0.00003 -0.00008 -0.00220
Si7 0.00002 -0.00242 0.00132
Si8 0.00005 0.00313 -0.00217
Si9 -0.00002 -0.00156 -0.00278
Si10 -0.00018 0.00114 0.00200
Si11 0.00020 0.00045 0.00391
Si12 -0.00013 0.00202 -0.00332
Si13 0.00005 -0.08809 -0.03017
Si14 0.00001 0.00236 -0.00250
Si15 -0.00004 -0.00064 -0.00213
Si16 -0.00001 0.01053 0.00179
Si17 -0.00009 0.00307 0.00953
Si18 0.00013 -0.00024 -0.00261
Si19 -0.00005 -0.00282 0.00203
Si20 0.00000 0.02120 0.00687
Si21 0.00011 -0.00324 -0.00004
Si22 0.00006 0.00150 0.00263
Si23 0.00008 -0.00161 0.00282
Si24 -0.00009 -0.00062 -0.00256
Ni1 -0.00007 0.00107 -0.00049
Ni2 0.00018 -0.00120 -0.00008
Ni3 -0.00014 0.00043 -0.00126
Ni4 0.00018 0.00049 -0.00068
Ni5 -0.00008 0.00077 -0.00001
Ni6 0.00001 -0.00076 -0.00029
Ni7 0.00015 0.00194 0.00071
Ni8 -0.00011 0.00011 -0.00351
Ni9 -0.00002 0.00027 0.00106
Ni10 -0.00016 -0.00052 0.00017
Ni11 0.00005 0.00053 0.00104
Ni12 -0.00005 -0.00147 0.00269
Ni13 -0.00012 0.00235 -0.00180
Ni14 0.00010 -0.00092 -0.00089
Ni15 0.00000 0.03055 0.01603
Ni16 0.00020 0.02627 -0.01004
Ni17 -0.00003 0.00084 0.00097
Ni18 0.00000 -0.00247 0.00644
Ni19 0.00009 -0.00022 0.00381
Ni20 -0.00016 -0.00012 -0.00050
Ni21 0.00009 -0.00038 0.00089
Ni22 -0.00012 -0.00056 0.00086
Ni23 -0.00010 0.00084 -0.00092
Ni24 0.00001 -0.00063 -0.00104
In1 0.00016 0.00088 -0.00130
In2 -0.00024 -0.00075 0.00128
In3 -0.00016 0.00015 0.00070
In4 0.00003 -0.00415 -0.00419
In5 0.00013 -0.00044 -0.00058
In6 0.00025 -0.00116 0.00439
In7 -0.00037 -0.00178 0.00589
In8 -0.00007 -0.00352 -0.00109
In9 0.00009 0.00214 0.00003
In10 -0.00006 -0.00226 0.00168
In11 -0.00006 0.00030 -0.00004
In12 0.00003 0.00710 0.00066
In13 0.00013 -0.00228 -0.01394
In14 -0.00001 0.00404 0.00414
In15 0.00004 0.00357 0.00115
In16 0.00006 -0.00217 0.00083

Si13 moved by 0.00000 -0.01500 -0.00001
Si1 0.00002 -0.00267 0.00306
Si2 -0.00005 0.00207 -0.00225
Si3 -0.00003 -0.00100 -0.00095
Si4 -0.00003 0.00073 0.00231
Si5 0.00009 -0.00016 0.00269
Si6 0.00004 -0.00006 -0.00205
Si7 0.00002 -0.00249 0.00136
Si8 0.00005 0.00310 -0.00217
Si9 -0.00002 -0.00153 -0.00271
Si10 -0.00018 0.00127 0.00192
Si11 0.00020 0.00060 0.00412
Si12 -0.00013 0.00195 -0.00336
Si13 -0.00011 0.08781 0.03189
Si14 0.00001 0.00250 -0.00272
Si15 -0.00003 -0.00079 -0.00177
Si16 0.00000 -0.01035 0.00131
Si17 -0.00010 -0.00413 -0.00504
Si18 0.00011 0.00060 -0.00182
Si19 -0.00005 -0.00285 0.00241
Si20 -0.00003 -0.01758 -0.01025
Si21 0.00012 0.00040 -0.00138
Si22 0.00005 0.00150 0.00267
Si23 0.00010 -0.00195 0.00305
Si24 -0.00008 -0.00060 -0.00423
Ni1 -0.00007 0.00102 -0.00035
Ni2 0.00019 -0.00104 -0.00027
Ni3 -0.00013 0.00045 -0.00118
Ni4 0.00018 0.00052 -0.00068
Ni5 -0.00009 0.00071 0.00000
Ni6 0.00000 -0.00080 -0.00036
Ni7 0.00015 0.00174 0.00087
Ni8 -0.00011 0.00018 -0.00352
Ni9 -0.00002 0.00033 0.00092
Ni10 -0.00017 -0.00060 0.00016
Ni11 0.00006 0.00055 0.00105
Ni12 -0.00004 -0.00163 0.00281
Ni13 -0.00011 -0.00133 0.00063
Ni14 0.00009 -0.00071 0.00039
Ni15 0.00005 -0.02941 -0.01752
Ni16 0.00028 -0.02659 0.00903
Ni17 -0.00004 0.00047 -0.00120
Ni18 0.00002 0.00180 -0.00723
Ni19 0.00010 -0.00031 0.00343
Ni20 -0.00015 -0.00009 -0.00075
Ni21 0.00009 -0.00039 0.00121
Ni22 -0.00011 -0.00029 0.00062
Ni23 -0.00009 -0.00007 -0.00210
Ni24 0.00001 -0.00040 -0.00116
In1 0.00015 0.00084 -0.00133
In2 -0.00024 -0.00073 0.00115
In3 -0.00015 0.00025 0.00091
In4 0.00001 -0.00420 -0.00426
In5 0.00013 -0.00043 -0.00054
In6 0.00024 -0.00142 0.00405
In7 -0.00036 -0.00172 0.00548
In8 -0.00007 -0.00347 -0.00108
In9 0.00010 -0.00052 -0.00116
In10 -0.00005 0.00047 0.00124
In11 -0.00005 0.00024 0.00003
In12 0.00004 0.00704 0.00042
In13 0.00013 -0.00181 -0.01209
In14 0.00000 0.00395 0.00410
In15 0.00003 0.00352 0.00108
In16 0.00004 -0.00246 0.00112

Si13 moved by 0.00052 0.00051 0.01498
Si1 0.00002 -0.00269 0.00306
Si2 -0.00005 0.00211 -0.00226
Si3 -0.00003 -0.00092 -0.00094
Si4 -0.00004 0.00071 0.00233
Si5 0.00010 -0.00015 0.00275
Si6 0.00003 -0.00017 -0.00217
Si7 0.00002 -0.00245 0.00135
Si8 0.00006 0.00310 -0.00218
Si9 -0.00002 -0.00155 -0.00273
Si10 -0.00018 0.00122 0.00196
Si11 0.00021 0.00062 0.00398
Si12 -0.00014 0.00200 -0.00330
Si13 -0.00722 -0.03420 -0.09253
Si14 0.00001 0.00256 -0.00199
Si15 -0.00003 -0.00063 -0.00137
Si16 0.00015 0.00326 -0.00567
Si17 0.00003 0.00903 0.02573
Si18 0.00013 -0.00012 -0.00272
Si19 -0.00004 -0.00288 0.00229
Si20 0.00067 0.01146 0.00496
Si21 0.00015 -0.00121 0.01055
Si22 0.00004 0.00141 0.00270
Si23 0.00010 -0.00164 0.00314
Si24 -0.00005 -0.00133 -0.00173
Ni1 -0.00007 0.00100 -0.00030
Ni2 0.00019 -0.00107 -0.00031
Ni3 -0.00014 0.00040 -0.00117
Ni4 0.00018 0.00056 -0.00071
Ni5 -0.00008 0.00075 0.00004
Ni6 0.00000 -0.00075 -0.00040
Ni7 0.00015 0.00173 0.00096
Ni8 -0.00011 0.00015 -0.00347
Ni9 -0.00003 0.00027 0.00085
Ni10 -0.00016 -0.00055 0.00023
Ni11 0.00006 0.00057 0.00101
Ni12 -0.00004 -0.00161 0.00278
Ni13 0.00096 0.00562 0.02363
Ni14 0.00009 -0.00090 -0.00144
Ni15 0.00298 0.01615 0.01223
Ni16 0.00219 -0.00815 0.01293
Ni17 -0.00004 0.00063 -0.00090
Ni18 0.00007 -0.00038 -0.00120
Ni19 0.00010 -0.00014 0.00355
Ni20 -0.00011 -0.00151 0.00252
Ni21 0.00009 -0.00047 0.00068
Ni22 -0.00012 -0.00057 0.00051
Ni23 -0.00007 0.00028 -0.00075
Ni24 0.00002 -0.00058 -0.00121
In1 0.00015 0.00080 -0.00128
In2 -0.00025 -0.00067 0.00120
In3 -0.00016 0.00021 0.00099
In4 0.00001 -0.00415 -0.00421
In5 0.00014 -0.00047 -0.00056
In6 0.00024 -0.00140 0.00424
In7 -0.00037 -0.00155 0.00553
In8 -0.00007 -0.00348 -0.00107
In9 0.00011 0.00223 0.00110
In10 -0.00005 -0.00128 0.00482
In11 -0.00005 0.00025 0.00006
In12 0.00002 0.00699 0.00042
In13 0.00015 -0.00195 -0.01240
In14 0.00000 0.00401 0.00409
In15 0.00004 0.00346 0.00105
In16 0.00004 -0.00199 0.00076

Si13 moved by -0.00052 -0.00051 -0.01498
Si1 0.00001 -0.00270 0.00314
Si2 -0.00004 0.00205 -0.00237
Si3 -0.00003 -0.00108 -0.00095
Si4 -0.00003 0.00081 0.00227
Si5 0.00008 -0.00016 0.00266
Si6 0.00003 0.00003 -0.00208
Si7 0.00002 -0.00246 0.00132
Si8 0.00005 0.00314 -0.00216
Si9 -0.00002 -0.00154 -0.00276
Si10 -0.00018 0.00120 0.00197
Si11 0.00020 0.00042 0.00406
Si12 -0.00012 0.00197 -0.00337
Si13 0.00705 0.03370 0.09942
Si14 0.00001 0.00229 -0.00319
Si15 -0.00004 -0.00080 -0.00251
Si16 -0.00016 -0.00314 0.00925
Si17 -0.00022 -0.01061 -0.02203
Si18 0.00011 0.00050 -0.00170
Si19 -0.00006 -0.00280 0.00215
Si20 -0.00069 -0.00741 -0.00924
Si21 0.00007 -0.00166 -0.01186
Si22 0.00007 0.00159 0.00258
Si23 0.00008 -0.00191 0.00274
Si24 -0.00012 -0.00004 -0.00509
Ni1 -0.00008 0.00108 -0.00054
Ni2 0.00018 -0.00116 -0.00005
Ni3 -0.00014 0.00048 -0.00127
Ni4 0.00018 0.00044 -0.00065
Ni5 -0.00009 0.00074 -0.00005
Ni6 0.00001 -0.00082 -0.00025
Ni7 0.00014 0.00195 0.00062
Ni8 -0.00010 0.00014 -0.00356
Ni9 -0.00001 0.00033 0.00114
Ni10 -0.00017 -0.00058 0.00010
Ni11 0.00005 0.00052 0.00108
Ni12 -0.00004 -0.00149 0.00272
Ni13 -0.00138 -0.00474 -0.02627
Ni14 0.00010 -0.00073 0.00090
Ni15 -0.00274 -0.01513 -0.01469
Ni16 -0.00160 0.00836 -0.01476
Ni17 -0.00003 0.00068 0.00064
Ni18 -0.00005 0.00002 -0.00033
Ni19 0.00010 -0.00039 0.00370
Ni20 -0.00019 0.00124 -0.00359
Ni21 0.00009 -0.00029 0.00142
Ni22 -0.00011 -0.00029 0.00094
Ni23 -0.00012 0.00049 -0.00227
Ni24 0.00001 -0.00046 -0.00101
In1 0.00016 0.00093 -0.00136
In2 -0.00024 -0.00081 0.00123
In3 -0.00016 0.00018 0.00065
In4 0.00002 -0.00420 -0.00424
In5 0.00013 -0.00040 -0.00057
In6 0.00025 -0.00119 0.00420
In7 -0.00036 -0.00195 0.00583
In8 -0.00007 -0.00351 -0.00109
In9 0.00008 -0.00063 -0.00228
In10 -0.00006 -0.00049 -0.00200
In11 -0.00006 0.00030 -0.00006
In12 0.00004 0.00716 0.00062
In13 0.00012 -0.00212 -0.01367
In14 -0.00001 0.00397 0.00415
In15 0.00003 0.00362 0.00118
In16 0.00005 -0.00264 0.00118

Si14 moved by 0.01500 0.00000 0.00000
Si1 0.00002 -0.00270 0.00309
Si2 -0.00006 0.00208 -0.00231
Si3 -0.00002 -0.00101 -0.00094
Si4 -0.00005 0.00076 0.00230
Si5 0.00009 -0.00015 0.00269
Si6 0.00004 -0.00006 -0.00213
Si7 0.00001 -0.00246 0.00134
Si8 0.00003 0.00312 -0.00217
Si9 -0.00001 -0.00154 -0.00275
Si10 -0.00017 0.00120 0.00197
Si11 0.00019 0.00052 0.00402
Si12 -0.00015 0.00199 -0.00332
Si13 -0.00010 -0.00021 0.00195
Si14 -0.20899 0.00265 -0.00190
Si15 0.00484 -0.00073 -0.00188
Si16 -0.00001 0.00010 0.00168
Si17 0.00027 -0.00050 0.00233
Si18 0.00329 0.00022 -0.00223
Si19 0.01971 -0.00278 0.00209
Si20 -0.00004 0.00174 -0.00220
Si21 0.00012 -0.00138 -0.00074
Si22 0.00097 0.00149 0.00260
Si23 0.00133 -0.00177 0.00295
Si24 -0.00008 -0.00066 -0.00339
Ni1 -0.00008 0.00104 -0.00042
Ni2 0.00019 -0.00112 -0.00017
Ni3 -0.00013 0.00044 -0.00122
Ni4 0.00018 0.00050 -0.00068
Ni5 -0.00009 0.00074 -0.00002
Ni6 0.00002 -0.00079 -0.00032
Ni7 0.00015 0.00184 0.00078
Ni8 -0.00011 0.00014 -0.00352
Ni9 -0.00001 0.00030 0.00100
Ni10 -0.00016 -0.00056 0.00016
Ni11 0.00007 0.00054 0.00104
Ni12 -0.00003 -0.00155 0.00274
Ni13 -0.00007 0.00056 -0.00066
Ni14 0.03565 -0.00070 0.00112
Ni15 0.00004 0.00037 -0.00110
Ni16 0.00029 0.00017 -0.00088
Ni17 0.00181 0.00065 -0.00006
Ni18 0.00002 -0.00038 -0.00034
Ni19 0.00105 -0.00029 0.00364
Ni20 -0.00014 -0.00012 -0.00060
Ni21 0.08422 -0.00228 -0.00021
Ni22 0.05422 0.00106 -0.00010
Ni23 -0.00007 0.00038 -0.00154
Ni24 0.00068 -0.00049 -0.00109
In1 0.00014 0.00086 -0.00131
In2 -0.00022 -0.00074 0.00121
In3 0.00037 0.00020 0.00080
In4 0.00002 -0.00416 -0.00422
In5 0.00013 -0.00043 -0.00056
In6 0.00023 -0.00130 0.00422
In7 -0.00036 -0.00174 0.00568
In8 -0.00007 -0.00351 -0.00108
In9 0.00061 0.00081 -0.00056
In10 0.00004 -0.00089 0.00146
In11 -0.00008 0.00027 0.00000
In12 0.00004 0.00708 0.00053
In13 0.00013 -0.00205 -0.01300
In14 0.00008 0.00399 0.00412
In15 -0.00005 0.00355 0.00111
In16 0.00004 -0.00232 0.00098

Si14 moved by -0.01500 0.00000 0.00000
Si1 0.00000 -0.00269 0.00310
Si2 -0.00003 0.00208 -0.00232
Si3 -0.00003 -0.00100 -0.00095
Si4 -0.00001 0.00076 0.00229
Si5 0.00009 -0.00015 0.00272
Si6 0.00002 -0.00008 -0.00212
Si7 0.00003 -0.00245 0.00134
Si8 0.00007 0.00311 -0.00216
Si9 -0.00003 -0.00155 -0.00274
Si10 -0.00018 0.00121 0.00195
Si11 0.00021 0.00052 0.00402
Si12 -0.00011 0.00198 -0.00334
Si13 0.00003 -0.00021 0.00195
Si14 0.20901 0.00269 -0.00184
Si15 -0.00491 -0.00072 -0.00188
Si16 0.00000 0.00010 0.00167
Si17 -0.00045 -0.00050 0.00232
Si18 -0.00306 0.00022 -0.00221
Si19 -0.01980 -0.00278 0.00209
Si20 0.00001 0.00174 -0.00220
Si21 0.00011 -0.00138 -0.00074
Si22 -0.00086 0.00151 0.00262
Si23 -0.00115 -0.00176 0.00295
Si24 -0.00010 -0.00066 -0.00339
Ni1 -0.00007 0.00105 -0.00042
Ni2 0.00018 -0.00111 -0.00018
Ni3 -0.00015 0.00044 -0.00122
Ni4 0.00018 0.00050 -0.00068
Ni5 -0.00007 0.00075 0.00000
Ni6 -0.00001 -0.00078 -0.00033
Ni7 0.00014 0.00183 0.00080
Ni8 -0.00011 0.00015 -0.00352
Ni9 -0.00003 0.00030 0.00099
Ni10 -0.00017 -0.00057 0.00017
Ni11 0.00004 0.00055 0.00105
Ni12 -0.00006 -0.00155 0.00275
Ni13 -0.00015 0.00056 -0.00064
Ni14 -0.03547 -0.00069 0.00109
Ni15 0.00000 0.00036 -0.00109
Ni16 0.00018 0.00017 -0.00087
Ni17 -0.00188 0.00064 -0.00005
Ni18 0.00000 -0.00038 -0.00034
Ni19 -0.00086 -0.00029 0.00362
Ni20 -0.00016 -0.00011 -0.00063
Ni21 -0.08405 -0.00230 -0.00025
Ni22 -0.05444 0.00104 -0.00012
Ni23 -0.00012 0.00037 -0.00153
Ni24 -0.00066 -0.00050 -0.00107
In1 0.00016 0.00086 -0.00133
In2 -0.00026 -0.00074 0.00121
In3 -0.00069 0.00019 0.00081
In4 0.00001 -0.00418 -0.00422
In5 0.00013 -0.00044 -0.00056
In6 0.00026 -0.00130 0.00422
In7 -0.00037 -0.00174 0.00569
In8 -0.00007 -0.00349 -0.00109
In9 -0.00042 0.00081 -0.00055
In10 -0.00015 -0.00090 0.00145
In11 -0.00003 0.00027 0.00000
In12 0.00003 0.00707 0.00055
In13 0.00014 -0.00204 -0.01302
In14 -0.00009 0.00401 0.00411
In15 0.00012 0.00354 0.00112
In16 0.00005 -0.00231 0.00097

Si14 moved by 0.00000 0.01500 0.00001
Si1 0.00001 -0.00260 0.00312
Si2 -0.00003 0.00204 -0.00228
Si3 -0.00003 -0.00097 -0.00095
Si4 -0.00003 0.00071 0.00231
Si5 0.00009 -0.00015 0.00271
Si6 0.00003 -0.00006 -0.00216
Si7 0.00003 -0.00244 0.00133
Si8 0.00005 0.00310 -0.00220
Si9 -0.00002 -0.00158 -0.00269
Si10 -0.00018 0.00118 0.00194
Si11 0.00019 0.00056 0.00410
Si12 -0.00014 0.00197 -0.00338
Si13 -0.00003 -0.00028 0.00209
Si14 -0.00003 -0.08711 -0.03218
Si15 -0.00003 0.01010 -0.00148
Si16 -0.00001 0.00022 0.00141
Si17 -0.00009 -0.00086 0.00187
Si18 0.00011 0.00373 0.00518
Si19 -0.00003 0.01798 0.01000
Si20 -0.00002 0.00183 -0.00230
Si21 0.00012 -0.00138 -0.00083
Si22 0.00004 -0.00023 0.00307
Si23 0.00010 -0.00179 0.00363
Si24 -0.00008 -0.00057 -0.00343
Ni1 -0.00008 0.00101 -0.00029
Ni2 0.00018 -0.00107 -0.00020
Ni3 -0.00014 0.00040 -0.00122
Ni4 0.00018 0.00055 -0.00071
Ni5 -0.00009 0.00072 0.00002
Ni6 0.00001 -0.00078 -0.00036
Ni7 0.00015 0.00178 0.00077
Ni8 -0.00011 0.00018 -0.00346
Ni9 -0.00001 0.00029 0.00096
Ni10 -0.00018 -0.00057 0.00017
Ni11 0.00006 0.00057 0.00099
Ni12 -0.00004 -0.00152 0.00277
Ni13 -0.00012 0.00052 -0.00122
Ni14 0.00010 0.00139 -0.00142
Ni15 0.00002 0.00036 -0.00130
Ni16 0.00024 0.00002 -0.00071
Ni17 -0.00005 -0.00143 0.00674
Ni18 0.00002 -0.00030 0.00081
Ni19 0.00010 -0.00043 0.00376
Ni20 -0.00016 -0.00011 -0.00055
Ni21 0.00009 0.02922 0.01755
Ni22 -0.00007 0.02614 -0.00921
Ni23 -0.00010 0.00027 -0.00149
Ni24 0.00000 -0.00008 -0.00063
In1 0.00016 0.00083 -0.00131
In2 -0.00024 -0.00071 0.00119
In3 -0.00015 0.00016 0.00041
In4 0.00001 -0.00421 -0.00415
In5 0.00013 -0.00043 -0.00046
In6 0.00025 -0.00129 0.00418
In7 -0.00036 -0.00171 0.00561
In8 -0.00007 -0.00352 -0.00089
In9 0.00009 -0.00059 -0.00047
In10 -0.00005 0.00053 0.00191
In11 -0.00006 0.00023 -0.00012
In12 0.00005 0.00708 0.00057
In13 0.00013 -0.00211 -0.01302
In14 0.00000 0.00422 0.00375
In15 0.00004 0.00331 0.00119
In16 0.00005 -0.00230 0.00095

Si14 moved by 0.00000 -0.01500 -0.00001
Si1 0.00002 -0.00278 0.00308
Si2 -0.00005 0.00212 -0.00236
Si3 -0.00003 -0.00104 -0.00094
Si4 -0.00004 0.00081 0.00229
Si5 0.00008 -0.00015 0.00270
Si6 0.00003 -0.00008 -0.00209
Si7 0.00001 -0.00247 0.00135
Si8 0.00005 0.00313 -0.00213
Si9 -0.00003 -0.00151 -0.00281
Si10 -0.00017 0.00123 0.00198
Si11 0.00021 0.00048 0.00394
Si12 -0.00012 0.00201 -0.00329
Si13 -0.00003 -0.00014 0.00181
Si14 0.00005 0.09198 0.02913
Si15 -0.00004 -0.01153 -0.00217
Si16 0.00000 -0.00003 0.00194
Si17 -0.00010 -0.00014 0.00276
Si18 0.00012 -0.00332 -0.00951
Si19 -0.00006 -0.02388 -0.00655
Si20 -0.00001 0.00166 -0.00208
Si21 0.00010 -0.00138 -0.00064
Si22 0.00008 0.00329 0.00219
Si23 0.00009 -0.00186 0.00226
Si24 -0.00009 -0.00075 -0.00336
Ni1 -0.00007 0.00108 -0.00055
Ni2 0.00020 -0.00116 -0.00015
Ni3 -0.00014 0.00048 -0.00122
Ni4 0.00018 0.00045 -0.00065
Ni5 -0.00008 0.00076 -0.00004
Ni6 0.00000 -0.00079 -0.00029
Ni7 0.00015 0.00189 0.00081
Ni8 -0.00011 0.00011 -0.00357
Ni9 -0.00003 0.00031 0.00103
Ni10 -0.00015 -0.00055 0.00015
Ni11 0.00005 0.00051 0.00109
Ni12 -0.00005 -0.00157 0.00272
Ni13 -0.00011 0.00061 -0.00008
Ni14 0.00009 -0.00295 0.00080
Ni15 0.00002 0.00036 -0.00089
Ni16 0.00023 0.00032 -0.00104
Ni17 -0.00002 0.00262 -0.00685
Ni18 0.00000 -0.00046 -0.00149
Ni19 0.00010 -0.00010 0.00347
Ni20 -0.00015 -0.00012 -0.00069
Ni21 0.00008 -0.03042 -0.01615
Ni22 -0.00016 -0.02633 0.00995
Ni23 -0.00009 0.00048 -0.00159
Ni24 0.00002 -0.00095 -0.00163
In1 0.00015 0.00089 -0.00132
In2 -0.00024 -0.00077 0.00124
In3 -0.00016 0.00025 0.00120
In4 0.00002 -0.00414 -0.00429
In5 0.00014 -0.00045 -0.00066
In6 0.00025 -0.00131 0.00426
In7 -0.00037 -0.00177 0.00576
In8 -0.00008 -0.00347 -0.00127
In9 0.00010 0.00223 -0.00068
In10 -0.00006 -0.00230 0.00101
In11 -0.00005 0.00031 0.00012
In12 0.00002 0.00707 0.00050
In13 0.00013 -0.00198 -0.01301
In14 -0.00001 0.00376 0.00449
In15 0.00004 0.00378 0.00104
In16 0.00004 -0.00233 0.00099

Si14 moved by 0.00052 0.00051 0.01498
Si1 0.00001 -0.00265 0.00311
Si2 -0.00004 0.00212 -0.00238
Si3 -0.00002 -0.00106 -0.00093
Si4 -0.00003 0.00079 0.00223
Si5 0.00008 -0.00017 0.00274
Si6 0.00004 -0.00004 -0.00212
Si7 0.00002 -0.00250 0.00141
Si8 0.00005 0.00314 -0.00199
Si9 -0.00002 -0.00155 -0.00275
Si10 -0.00018 0.00123 0.00196
Si11 0.00019 0.00046 0.00411
Si12 -0.00013 0.00205 -0.00342
Si13 -0.00003 -0.00010 0.00253
Si14 -0.00714 -0.03115 -0.09906
Si15 0.00013 0.00233 -0.00940
Si16 0.00000 0.00018 0.00219
Si17 -0.00009 -0.00071 0.00187
Si18 0.00023 0.01045 0.02188
Si19 0.00062 0.00603 0.00920
Si20 -0.00001 0.00173 -0.00226
Si21 0.00011 -0.00147 -0.00060
Si22 0.00009 0.00179 0.01362
Si23 0.00013 -0.00258 0.00456
Si24 -0.00007 -0.00063 -0.00320
Ni1 -0.00007 0.00113 -0.00048
Ni2 0.00019 -0.00115 -0.00010
Ni3 -0.00014 0.00034 -0.00142
Ni4 0.00018 0.00051 -0.00070
Ni5 -0.00009 0.00072 -0.00004
Ni6 0.00000 -0.00078 -0.00028
Ni7 0.00014 0.00192 0.00069
Ni8 -0.00011 0.00015 -0.00360
Ni9 -0.00001 0.00029 0.00100
Ni10 -0.00017 -0.00056 0.00011
Ni11 0.00006 0.00050 0.00099
Ni12 -0.00004 -0.00150 0.00274
Ni13 -0.00011 0.00044 -0.00160
Ni14 0.00142 0.00451 0.02588
Ni15 0.00003 0.00029 -0.00146
Ni16 0.00023 0.00007 -0.00101
Ni17 0.00002 0.00025 -0.00051
Ni18 0.00002 -0.00042 -0.00120
Ni19 0.00014 -0.00127 0.00647
Ni20 -0.00016 0.00000 -0.00080
Ni21 0.00291 0.01483 0.01479
Ni22 0.00170 -0.00838 0.01467
Ni23 -0.00010 0.00026 -0.00164
Ni24 0.00003 -0.00075 -0.00046
In1 0.00015 0.00089 -0.00137
In2 -0.00024 -0.00076 0.00126
In3 -0.00014 0.00035 0.00171
In4 0.00002 -0.00423 -0.00432
In5 0.00013 -0.00041 -0.00052
In6 0.00025 -0.00132 0.00427
In7 -0.00036 -0.00175 0.00568
In8 -0.00007 -0.00346 -0.00107
In9 0.00010 0.00054 0.00264
In10 -0.00004 0.00039 0.00311
In11 -0.00006 0.00037 -0.00005
In12 0.00004 0.00705 0.00060
In13 0.00012 -0.00205 -0.01288
In14 0.00000 0.00375 0.00367
In15 0.00003 0.00390 0.00101
In16 0.00006 -0.00236 0.00090

Si14 moved by -0.00052 -0.00051 -0.01498
Si1 0.00001 -0.00274 0.00309
Si2 -0.00004 0.00204 -0.00226
Si3 -0.00003 -0.00095 -0.00097
Si4 -0.00003 0.00073 0.00237
Si5 0.00009 -0.00014 0.00267
Si6 0.00003 -0.00010 -0.00214
Si7 0.00002 -0.00241 0.00127
Si8 0.00005 0.00310 -0.00235
Si9 -0.00002 -0.00155 -0.00274
Si10 -0.00018 0.00118 0.00197
Si11 0.00022 0.00058 0.00393
Si12 -0.00013 0.00193 -0.00326
Si13 -0.00003 -0.00032 0.00133
Si14 0.00727 0.03611 0.09085
Si15 -0.00020 -0.00370 0.00526
Si16 -0.00001 0.00002 0.00113
Si17 -0.00009 -0.00032 0.00275
Si18 0.00001 -0.00951 -0.02540
Si19 -0.00073 -0.01224 -0.00482
Si20 -0.00002 0.00176 -0.00212
Si21 0.00011 -0.00129 -0.00085
Si22 0.00002 0.00130 -0.00848
Si23 0.00005 -0.00094 0.00135
Si24 -0.00010 -0.00070 -0.00359
Ni1 -0.00007 0.00096 -0.00037
Ni2 0.00019 -0.00108 -0.00024
Ni3 -0.00013 0.00054 -0.00101
Ni4 0.00018 0.00049 -0.00066
Ni5 -0.00008 0.00076 0.00002
Ni6 0.00001 -0.00079 -0.00038
Ni7 0.00015 0.00176 0.00089
Ni8 -0.00011 0.00013 -0.00342
Ni9 -0.00003 0.00030 0.00099
Ni10 -0.00016 -0.00057 0.00022
Ni11 0.00005 0.00059 0.00109
Ni12 -0.00005 -0.00159 0.00275
Ni13 -0.00012 0.00067 0.00035
Ni14 -0.00104 -0.00591 -0.02500
Ni15 0.00002 0.00043 -0.00072
Ni16 0.00024 0.00026 -0.00072
Ni17 -0.00009 0.00066 0.00112
Ni18 0.00000 -0.00034 0.00054
Ni19 0.00006 0.00077 0.00057
Ni20 -0.00014 -0.00023 -0.00046
Ni21 -0.00292 -0.01588 -0.01241
Ni22 -0.00204 0.00765 -0.01314
Ni23 -0.00009 0.00049 -0.00143
Ni24 -0.00001 -0.00029 -0.00182
In1 0.00015 0.00083 -0.00127
In2 -0.00024 -0.00072 0.00117
In3 -0.00017 0.00005 -0.00005
In4 0.00002 -0.00412 -0.00414
In5 0.00014 -0.00046 -0.00061
In6 0.00024 -0.00127 0.00417
In7 -0.00037 -0.00173 0.00569
In8 -0.00007 -0.00354 -0.00108
In9 0.00009 0.00108 -0.00369
In10 -0.00007 -0.00213 -0.00015
In11 -0.00005 0.00018 0.00004
In12 0.00003 0.00710 0.00048
In13 0.00014 -0.00204 -0.01316
In14 -0.00001 0.00424 0.00457
In15 0.00004 0.00317 0.00123
In16 0.00004 -0.00227 0.00104

Si15 moved by 0.01500 0.00000 0.00000
Si1 -0.00001 -0.00269 0.00310
Si2 -0.00004 0.00208 -0.00232
Si3 -0.00003 -0.00100 -0.00094
Si4 0.00000 0.00076 0.00229
Si5 0.00008 -0.00015 0.00271
Si6 0.00003 -0.00007 -0.00212
Si7 0.00002 -0.00245 0.00134
Si8 0.00005 0.00312 -0.00216
Si9 -0.00003 -0.00155 -0.00274
Si10 -0.00018 0.00121 0.00196
Si11 0.00021 0.00052 0.00402
Si12 -0.00012 0.00199 -0.00334
Si13 -0.00008 -0.00022 0.00197
Si14 0.00489 0.00246 -0.00257
Si15 -0.11353 -0.00109 -0.00442
Si16 -0.00006 0.00010 0.00168
Si17 -0.00037 -0.00051 0.00232
Si18 0.03947 -0.00074 -0.00154
Si19 0.00103 -0.00285 0.00222
Si20 -0.00001 0.00175 -0.00220
Si21 0.00012 -0.00138 -0.00073
Si22 0.00024 0.00149 0.00269
Si23 0.00007 -0.00178 0.00293
Si24 -0.00008 -0.00066 -0.00339
Ni1 -0.00007 0.00104 -0.00041
Ni2 0.00019 -0.00111 -0.00018
Ni3 -0.00015 0.00044 -0.00122
Ni4 0.00020 0.00050 -0.00068
Ni5 -0.00007 0.00074 -0.00001
Ni6 -0.00001 -0.00078 -0.00033
Ni7 0.00014 0.00183 0.00079
Ni8 -0.00010 0.00015 -0.00352
Ni9 -0.00002 0.00030 0.00099
Ni10 -0.00016 -0.00056 0.00017
Ni11 0.00007 0.00054 0.00105
Ni12 -0.00005 -0.00155 0.00276
Ni13 -0.00011 0.00056 -0.00065
Ni14 -0.00657 -0.00068 -0.00022
Ni15 -0.00006 0.00036 -0.00111
Ni16 0.00027 0.00017 -0.00088
Ni17 0.06111 0.00178 0.00128
Ni18 0.00062 -0.00037 -0.00036
Ni19 0.00206 -0.00027 0.00365
Ni20 -0.00014 -0.00011 -0.00063
Ni21 0.00167 -0.00042 0.00123
Ni22 0.00713 -0.00041 0.00082
Ni23 -0.00012 0.00037 -0.00153
Ni24 -0.00013 -0.00051 -0.00111
In1 0.00016 0.00086 -0.00132
In2 -0.00026 -0.00074 0.00121
In3 -0.00041 0.00019 0.00081
In4 -0.00004 -0.00418 -0.00422
In5 0.00012 -0.00044 -0.00057
In6 0.00025 -0.00130 0.00422
In7 -0.00036 -0.00174 0.00568
In8 -0.00007 -0.00349 -0.00108
In9 0.00235 0.00086 -0.00061
In10 0.00068 -0.00090 0.00148
In11 -0.00002 0.00027 0.00000
In12 0.00002 0.00707 0.00054
In13 0.00011 -0.00204 -0.01302
In14 -0.00007 0.00400 0.00412
In15 0.00008 0.00355 0.00113
In16 0.00006 -0.00232 0.00097

Si15 moved by -0.01500 0.00000 0.00000
Si1 0.00004 -0.00270 0.00310
Si2 -0.00005 0.00208 -0.00231
Si3 -0.00002 -0.00100 -0.00095
Si4 -0.00007 0.00076 0.00230
Si5 0.00009 -0.00015 0.00270
Si6 0.00004 -0.00007 -0.00213
Si7 0.00002 -0.00245 0.00134
Si8 0.00005 0.00312 -0.00217
Si9 -0.00001 -0.00155 -0.00275
Si10 -0.00018 0.00120 0.00197
Si11 0.00019 0.00052 0.00402
Si12 -0.00014 0.00199 -0.00333
Si13 0.00001 -0.00021 0.00195
Si14 -0.00487 0.00246 -0.00256
Si15 0.11346 -0.00110 -0.00436
Si16 0.00005 0.00010 0.00168
Si17 0.00019 -0.00049 0.00232
Si18 -0.03924 -0.00073 -0.00156
Si19 -0.00113 -0.00283 0.00221
Si20 -0.00002 0.00174 -0.00220
Si21 0.00010 -0.00138 -0.00074
Si22 -0.00013 0.00149 0.00269
Si23 0.00012 -0.00179 0.00294
Si24 -0.00009 -0.00066 -0.00340
Ni1 -0.00007 0.00105 -0.00043
Ni2 0.00019 -0.00112 -0.00017
Ni3 -0.00012 0.00044 -0.00122
Ni4 0.00016 0.00050 -0.00068
Ni5 -0.00010 0.00074 -0.00001
Ni6 0.00002 -0.00079 -0.00032
Ni7 0.00015 0.00184 0.00079
Ni8 -0.00011 0.00014 -0.00352
Ni9 -0.00002 0.00030 0.00099
Ni10 -0.00017 -0.00056 0.00016
Ni11 0.00004 0.00055 0.00105
Ni12 -0.00004 -0.00155 0.00274
Ni13 -0.00012 0.00056 -0.00066
Ni14 0.00675 -0.00067 -0.00020
Ni15 0.00010 0.00036 -0.00110
Ni16 0.00020 0.00017 -0.00087
Ni17 -0.06118 0.00175 0.00122
Ni18 -0.00060 -0.00038 -0.00034
Ni19 -0.00186 -0.00025 0.00366
Ni20 -0.00016 -0.00012 -0.00061
Ni21 -0.00149 -0.00043 0.00124
Ni22 -0.00736 -0.00039 0.00083
Ni23 -0.00007 0.00038 -0.00154
Ni24 0.00015 -0.00051 -0.00112
In1 0.00014 0.00086 -0.00132
In2 -0.00022 -0.00074 0.00121
In3 0.00010 0.00020 0.00081
In4 0.00007 -0.00418 -0.00422
In5 0.00015 -0.00043 -0.00056
In6 0.00024 -0.00130 0.00422
In7 -0.00037 -0.00175 0.00569
In8 -0.00007 -0.00350 -0.00108
In9 -0.00216 0.00085 -0.00061
In10 -0.00078 -0.00090 0.00148
In11 -0.00009 0.00027 0.00000
In12 0.00005 0.00708 0.00054
In13 0.00015 -0.00205 -0.01301
In14 0.00006 0.00399 0.00411
In15 -0.00001 0.00354 0.00112
In16 0.00004 -0.00232 0.00097

Si15 moved by 0.00000 0.01500 0.00001
Si1 0.00001 -0.00274 0.00314
Si2 -0.00005 0.00213 -0.00237
Si3 -0.00002 -0.00106 -0.00092
Si4 -0.00003 0.00083 0.00227
Si5 0.00008 -0.00017 0.00271
Si6 0.00003 -0.00007 -0.00211
Si7 0.00001 -0.00251 0.00135
Si8 0.00005 0.00315 -0.00219
Si9 -0.00002 -0.00157 -0.00283
Si10 -0.00018 0.00124 0.00200
Si11 0.00020 0.00050 0.00402
Si12 -0.00012 0.00202 -0.00342
Si13 -0.00004 -0.00013 0.00204
Si14 0.00000 0.01329 -0.00001
Si15 -0.00007 -0.17788 0.00150
Si16 0.00000 -0.00005 0.00178
Si17 -0.00010 -0.00031 0.00350
Si18 0.00013 0.02369 -0.02156
Si19 -0.00005 -0.00468 0.00262
Si20 -0.00001 0.00164 -0.00211
Si21 0.00010 -0.00139 -0.00073
Si22 0.00006 0.00535 0.00064
Si23 0.00009 -0.00192 0.00296
Si24 -0.00008 -0.00071 -0.00327
Ni1 -0.00007 0.00108 -0.00050
Ni2 0.00019 -0.00118 -0.00010
Ni3 -0.00014 0.00042 -0.00126
Ni4 0.00018 0.00048 -0.00062
Ni5 -0.00008 0.00077 -0.00006
Ni6 0.00000 -0.00077 -0.00030
Ni7 0.00016 0.00188 0.00077
Ni8 -0.00011 0.00014 -0.00341
Ni9 -0.00002 0.00031 0.00105
Ni10 -0.00016 -0.00055 0.00012
Ni11 0.00006 0.00053 0.00112
Ni12 -0.00004 -0.00154 0.00272
Ni13 -0.00011 0.00068 -0.00020
Ni14 0.00010 0.08428 0.00073
Ni15 0.00002 0.00037 -0.00093
Ni16 0.00024 0.00028 -0.00111
Ni17 -0.00001 0.02323 0.02203
Ni18 0.00001 -0.00006 -0.00081
Ni19 0.00010 0.00119 0.00385
Ni20 -0.00015 -0.00002 -0.00065
Ni21 0.00010 0.01217 -0.02270
Ni22 -0.00012 0.01178 0.01233
Ni23 -0.00010 0.00041 -0.00164
Ni24 0.00001 -0.00060 -0.00087
In1 0.00015 0.00089 -0.00134
In2 -0.00024 -0.00078 0.00125
In3 -0.00015 0.00045 0.00072
In4 0.00001 -0.00420 -0.00439
In5 0.00014 -0.00041 -0.00053
In6 0.00024 -0.00131 0.00425
In7 -0.00036 -0.00177 0.00569
In8 -0.00007 -0.00349 -0.00105
In9 0.00010 0.00721 0.00103
In10 -0.00006 -0.00112 0.00202
In11 -0.00005 0.00031 -0.00009
In12 0.00002 0.00708 0.00059
In13 0.00013 -0.00206 -0.01300
In14 0.00000 0.00397 0.00428
In15 0.00003 0.00360 0.00101
In16 0.00005 -0.00229 0.00095

Si15 moved by 0.00000 -0.01500 -0.00001
Si1 0.00001 -0.00265 0.00306
Si2 -0.00003 0.00203 -0.00226
Si3 -0.00003 -0.00095 -0.00097
Si4 -0.00003 0.00069 0.00232
Si5 0.00009 -0.00013 0.00269
Si6 0.00003 -0.00007 -0.00214
Si7 0.00002 -0.00240 0.00133
Si8 0.00005 0.00309 -0.00215
Si9 -0.00002 -0.00152 -0.00266
Si10 -0.00018 0.00117 0.00193
Si11 0.00020 0.00054 0.00403
Si12 -0.00014 0.00195 -0.00325
Si13 -0.00003 -0.00029 0.00188
Si14 0.00002 -0.00834 -0.00531
Si15 0.00000 0.17835 -0.00597
Si16 -0.00001 0.00026 0.00157
Si17 -0.00009 -0.00072 0.00115
Si18 0.00010 -0.02352 0.01771
Si19 -0.00005 -0.00106 0.00190
Si20 -0.00002 0.00184 -0.00229
Si21 0.00012 -0.00138 -0.00075
Si22 0.00005 -0.00234 0.00461
Si23 0.00010 -0.00166 0.00291
Si24 -0.00009 -0.00061 -0.00352
Ni1 -0.00007 0.00101 -0.00033
Ni2 0.00018 -0.00105 -0.00025
Ni3 -0.00013 0.00046 -0.00117
Ni4 0.00018 0.00053 -0.00074
Ni5 -0.00009 0.00072 0.00004
Ni6 0.00001 -0.00080 -0.00035
Ni7 0.00014 0.00179 0.00081
Ni8 -0.00010 0.00015 -0.00362
Ni9 -0.00002 0.00028 0.00094
Ni10 -0.00017 -0.00057 0.00020
Ni11 0.00005 0.00056 0.00098
Ni12 -0.00004 -0.00155 0.00278
Ni13 -0.00012 0.00045 -0.00112
Ni14 0.00009 -0.08747 -0.00046
Ni15 0.00002 0.00035 -0.00127
Ni16 0.00024 0.00006 -0.00063
Ni17 -0.00006 -0.02177 -0.02157
Ni18 0.00001 -0.00071 0.00015
Ni19 0.00010 -0.00172 0.00343
Ni20 -0.00015 -0.00021 -0.00059
Ni21 0.00008 -0.01294 0.02398
Ni22 -0.00011 -0.01289 -0.01163
Ni23 -0.00009 0.00034 -0.00144
Ni24 0.00001 -0.00042 -0.00133
In1 0.00016 0.00083 -0.00130
In2 -0.00024 -0.00070 0.00117
In3 -0.00016 -0.00006 0.00088
In4 0.00002 -0.00415 -0.00406
In5 0.00013 -0.00046 -0.00060
In6 0.00025 -0.00129 0.00419
In7 -0.00037 -0.00171 0.00567
In8 -0.00007 -0.00351 -0.00111
In9 0.00009 -0.00563 -0.00204
In10 -0.00005 -0.00064 0.00090
In11 -0.00005 0.00023 0.00009
In12 0.00005 0.00707 0.00049
In13 0.00013 -0.00203 -0.01303
In14 -0.00001 0.00402 0.00395
In15 0.00004 0.00349 0.00122
In16 0.00005 -0.00235 0.00099

Si15 moved by 0.00052 0.00051 0.01498
Si1 0.00001 -0.00268 0.00302
Si2 -0.00004 0.00206 -0.00231
Si3 -0.00003 -0.00097 -0.00100
Si4 -0.00003 0.00074 0.00229
Si5 0.00009 -0.00011 0.00272
Si6 0.00003 -0.00006 -0.00214
Si7 0.00002 -0.00244 0.00134
Si8 0.00005 0.00308 -0.00210
Si9 -0.00002 -0.00152 -0.00275
Si10 -0.00018 0.00123 0.00191
Si11 0.00020 0.00057 0.00399
Si12 -0.00014 0.00203 -0.00321
Si13 -0.00002 -0.00039 0.00252
Si14 0.00018 0.00317 -0.00977
Si15 -0.00411 -0.00346 -0.15399
Si16 -0.00001 0.00015 0.00187
Si17 -0.00010 -0.00016 0.00499
Si18 0.00152 -0.01391 0.01228
Si19 -0.00001 -0.00249 0.01310
Si20 -0.00002 0.00166 -0.00228
Si21 0.00012 -0.00148 -0.00087
Si22 0.00006 -0.00039 0.01376
Si23 0.00010 -0.00107 0.00410
Si24 -0.00010 -0.00053 -0.00325
Ni1 -0.00007 0.00099 -0.00042
Ni2 0.00019 -0.00110 -0.00024
Ni3 -0.00014 0.00050 -0.00123
Ni4 0.00018 0.00048 -0.00071
Ni5 -0.00008 0.00071 0.00009
Ni6 0.00000 -0.00080 -0.00034
Ni7 0.00014 0.00185 0.00075
Ni8 -0.00010 0.00019 -0.00368
Ni9 -0.00002 0.00032 0.00093
Ni10 -0.00016 -0.00064 0.00025
Ni11 0.00006 0.00053 0.00093
Ni12 -0.00005 -0.00157 0.00283
Ni13 -0.00010 -0.00006 -0.00131
Ni14 -0.00013 0.00268 0.00764
Ni15 0.00002 0.00032 -0.00112
Ni16 0.00023 0.00041 -0.00158
Ni17 0.00217 0.02149 0.02874
Ni18 0.00002 -0.00010 -0.00167
Ni19 0.00017 -0.00019 0.00519
Ni20 -0.00015 -0.00026 -0.00033
Ni21 0.00014 -0.01994 0.04652
Ni22 0.00013 0.01104 0.02382
Ni23 -0.00008 0.00035 -0.00169
Ni24 0.00001 -0.00009 -0.00205
In1 0.00015 0.00086 -0.00132
In2 -0.00024 -0.00075 0.00121
In3 -0.00017 -0.00001 0.00110
In4 0.00002 -0.00415 -0.00401
In5 0.00013 -0.00052 -0.00059
In6 0.00026 -0.00126 0.00419
In7 -0.00037 -0.00174 0.00566
In8 -0.00007 -0.00348 -0.00115
In9 0.00016 0.00269 0.00818
In10 -0.00002 -0.00220 0.00746
In11 -0.00005 0.00029 0.00009
In12 0.00003 0.00706 0.00058
In13 0.00013 -0.00193 -0.01293
In14 0.00000 0.00410 0.00379
In15 0.00004 0.00333 0.00120
In16 0.00005 -0.00244 0.00101

Si15 moved by -0.00052 -0.00051 -0.01498
Si1 0.00001 -0.00271 0.00317
Si2 -0.00004 0.00210 -0.00233
Si3 -0.00003 -0.00103 -0.00089
Si4 -0.00003 0.00078 0.00231
Si5 0.00008 -0.00020 0.00268
Si6 0.00003 -0.00008 -0.00211
Si7 0.00002 -0.00247 0.00134
Si8 0.00005 0.00316 -0.00224
Si9 -0.00002 -0.00157 -0.00275
Si10 -0.00017 0.00119 0.00201
Si11 0.00020 0.00047 0.00405
Si12 -0.00013 0.00194 -0.00347
Si13 -0.00004 -0.00003 0.00137
Si14 -0.00016 0.00173 0.00473
Si15 0.00370 0.00106 0.15528
Si16 0.00000 0.00005 0.00147
Si17 -0.00009 -0.00085 -0.00031
Si18 -0.00119 0.01387 -0.01683
Si19 -0.00009 -0.00318 -0.00875
Si20 -0.00001 0.00182 -0.00211
Si21 0.00011 -0.00129 -0.00061
Si22 0.00006 0.00342 -0.00876
Si23 0.00008 -0.00250 0.00177
Si24 -0.00008 -0.00078 -0.00353
Ni1 -0.00008 0.00109 -0.00042
Ni2 0.00019 -0.00113 -0.00010
Ni3 -0.00014 0.00038 -0.00120
Ni4 0.00018 0.00052 -0.00064
Ni5 -0.00008 0.00077 -0.00011
Ni6 0.00001 -0.00077 -0.00031
Ni7 0.00015 0.00182 0.00083
Ni8 -0.00011 0.00009 -0.00335
Ni9 -0.00001 0.00027 0.00106
Ni10 -0.00017 -0.00048 0.00008
Ni11 0.00005 0.00055 0.00117
Ni12 -0.00004 -0.00153 0.00266
Ni13 -0.00012 0.00117 0.00009
Ni14 0.00032 -0.00418 -0.00852
Ni15 0.00003 0.00040 -0.00106
Ni16 0.00024 -0.00007 -0.00017
Ni17 -0.00204 -0.01949 -0.02854
Ni18 0.00000 -0.00065 0.00098
Ni19 0.00003 -0.00036 0.00200
Ni20 -0.00015 0.00003 -0.00090
Ni21 0.00006 0.02113 -0.04757
Ni22 -0.00035 -0.01337 -0.02447
Ni23 -0.00011 0.00040 -0.00138
Ni24 0.00001 -0.00095 -0.00015
In1 0.00016 0.00086 -0.00132
In2 -0.00024 -0.00073 0.00121
In3 -0.00014 0.00040 0.00054
In4 0.00002 -0.00420 -0.00444
In5 0.00014 -0.00035 -0.00054
In6 0.00024 -0.00134 0.00426
In7 -0.00036 -0.00174 0.00571
In8 -0.00007 -0.00351 -0.00101
In9 0.00003 -0.00096 -0.00921
In10 -0.00008 0.00039 -0.00438
In11 -0.00006 0.00026 -0.00008
In12 0.00003 0.00710 0.00050
In13 0.00014 -0.00215 -0.01310
In14 -0.00001 0.00388 0.00445
In15 0.00003 0.00375 0.00103
In16 0.00004 -0.00219 0.00093

Si16 moved by 0.01500 0.00000 0.00000
Si1 0.00002 -0.00270 0.00310
Si2 -0.00006 0.00209 -0.00231
Si3 0.00000 -0.00101 -0.00094
Si4 -0.00003 0.00076 0.00230
Si5 0.00009 -0.00015 0.00269
Si6 0.00003 -0.00007 -0.00213
Si7 0.00004 -0.00246 0.00134
Si8 0.00005 0.00312 -0.00217
Si9 -0.00002 -0.00155 -0.00275
Si10 -0.00017 0.00121 0.00197
Si11 0.00019 0.00052 0.00401
Si12 -0.00013 0.00199 -0.00333
Si13 0.00469 -0.00026 0.00189
Si14 0.00001 0.00243 -0.00262
Si15 -0.00009 -0.00071 -0.00196
Si16 -0.11306 0.00048 0.00407
Si17 0.03890 0.00041 0.00166
Si18 -0.00021 0.00018 -0.00222
Si19 -0.00003 -0.00283 0.00223
Si20 0.00087 0.00175 -0.00217
Si21 0.00017 -0.00137 -0.00078
Si22 0.00007 0.00150 0.00265
Si23 0.00008 -0.00178 0.00294
Si24 -0.00004 -0.00066 -0.00339
Ni1 -0.00009 0.00104 -0.00042
Ni2 0.00018 -0.00112 -0.00016
Ni3 -0.00014 0.00044 -0.00122
Ni4 0.00018 0.00050 -0.00068
Ni5 -0.00012 0.00075 -0.00001
Ni6 0.00001 -0.00078 -0.00033
Ni7 0.00012 0.00183 0.00078
Ni8 -0.00011 0.00014 -0.00352
Ni9 -0.00002 0.00029 0.00099
Ni10 -0.00014 -0.00056 0.00016
Ni11 0.00005 0.00054 0.00105
Ni12 0.00002 -0.00155 0.00274
Ni13 -0.00687 0.00041 -0.00068
Ni14 0.00010 -0.00083 -0.00024
Ni15 0.00179 0.00040 -0.00127
Ni16 0.00749 0.00015 -0.00097
Ni17 0.00058 0.00066 -0.00011
Ni18 0.06119 -0.00148 -0.00168
Ni19 0.00012 -0.00026 0.00361
Ni20 0.00171 -0.00012 -0.00065
Ni21 0.00003 -0.00038 0.00106
Ni22 -0.00012 -0.00043 0.00073
Ni23 -0.00010 0.00038 -0.00154
Ni24 0.00001 -0.00051 -0.00111
In1 0.00014 0.00087 -0.00132
In2 -0.00023 -0.00074 0.00121
In3 -0.00017 0.00020 0.00081
In4 0.00002 -0.00417 -0.00422
In5 0.00014 -0.00043 -0.00056
In6 0.00020 -0.00130 0.00423
In7 -0.00035 -0.00175 0.00569
In8 -0.00007 -0.00351 -0.00108
In9 0.00086 0.00082 -0.00059
In10 0.00226 -0.00092 0.00149
In11 -0.00006 0.00027 0.00000
In12 0.00004 0.00707 0.00054
In13 -0.00003 -0.00204 -0.01301
In14 -0.00001 0.00399 0.00412
In15 0.00004 0.00355 0.00112
In16 0.00000 -0.00232 0.00096

Si16 moved by -0.01500 0.00000 0.00000
Si1 0.00001 -0.00269 0.00310
Si2 -0.00003 0.00207 -0.00232
Si3 -0.00005 -0.00100 -0.00095
Si4 -0.00003 0.00076 0.00229
Si5 0.00009 -0.00016 0.00271
Si6 0.00003 -0.00008 -0.00212
Si7 0.00000 -0.00245 0.00133
Si8 0.00005 0.00312 -0.00217
Si9 -0.00002 -0.00155 -0.00274
Si10 -0.00019 0.00121 0.00195
Si11 0.00021 0.00052 0.00403
Si12 -0.00013 0.00198 -0.00334
Si13 -0.00476 -0.00024 0.00191
Si14 0.00001 0.00243 -0.00262
Si15 0.00002 -0.00072 -0.00195
Si16 0.11305 0.00049 0.00417
Si17 -0.03909 0.00041 0.00163
Si18 0.00044 0.00019 -0.00223
Si19 -0.00006 -0.00284 0.00222
Si20 -0.00089 0.00175 -0.00219
Si21 0.00005 -0.00138 -0.00078
Si22 0.00004 0.00150 0.00265
Si23 0.00011 -0.00178 0.00294
Si24 -0.00013 -0.00065 -0.00339
Ni1 -0.00006 0.00105 -0.00042
Ni2 0.00020 -0.00111 -0.00018
Ni3 -0.00014 0.00044 -0.00122
Ni4 0.00018 0.00050 -0.00068
Ni5 -0.00005 0.00074 -0.00001
Ni6 0.00000 -0.00078 -0.00033
Ni7 0.00018 0.00184 0.00080
Ni8 -0.00011 0.00015 -0.00351
Ni9 -0.00001 0.00030 0.00099
Ni10 -0.00019 -0.00057 0.00017
Ni11 0.00006 0.00054 0.00104
Ni12 -0.00010 -0.00155 0.00275
Ni13 0.00664 0.00042 -0.00070
Ni14 0.00009 -0.00082 -0.00025
Ni15 -0.00175 0.00041 -0.00129
Ni16 -0.00702 0.00013 -0.00097
Ni17 -0.00065 0.00065 -0.00010
Ni18 -0.06117 -0.00150 -0.00172
Ni19 0.00007 -0.00027 0.00361
Ni20 -0.00201 -0.00012 -0.00067
Ni21 0.00015 -0.00038 0.00106
Ni22 -0.00010 -0.00043 0.00074
Ni23 -0.00009 0.00037 -0.00153
Ni24 0.00001 -0.00051 -0.00111
In1 0.00017 0.00086 -0.00132
In2 -0.00025 -0.00073 0.00121
In3 -0.00014 0.00020 0.00081
In4 0.00001 -0.00418 -0.00423
In5 0.00013 -0.00044 -0.00056
In6 0.00029 -0.00130 0.00422
In7 -0.00038 -0.00174 0.00568
In8 -0.00007 -0.00349 -0.00108
In9 -0.00067 0.00083 -0.00059
In10 -0.00237 -0.00093 0.00150
In11 -0.00005 0.00027 0.00000
In12 0.00003 0.00708 0.00054
In13 0.00029 -0.00203 -0.01302
In14 0.00000 0.00400 0.00412
In15 0.00003 0.00354 0.00112
In16 0.00009 -0.00233 0.00097

Si16 moved by 0.00000 0.01500 0.00001
Si1 0.00002 -0.00267 0.00304
Si2 -0.00004 0.00206 -0.00219
Si3 -0.00003 -0.00098 -0.00090
Si4 -0.00003 0.00070 0.00235
Si5 0.00009 -0.00015 0.00272
Si6 0.00004 -0.00010 -0.00208
Si7 0.00002 -0.00245 0.00132
Si8 0.00006 0.00309 -0.00215
Si9 -0.00002 -0.00152 -0.00268
Si10 -0.00018 0.00119 0.00192
Si11 0.00020 0.00053 0.00408
Si12 -0.00014 0.00197 -0.00338
Si13 -0.00003 0.01019 0.00484
Si14 0.00001 0.00255 -0.00255
Si15 -0.00003 -0.00087 -0.00190
Si16 -0.00004 -0.17872 0.00510
Si17 -0.00008 0.02309 -0.01780
Si18 0.00010 0.00041 -0.00122
Si19 -0.00005 -0.00292 0.00234
Si20 -0.00001 0.00018 -0.00202
Si21 0.00012 0.00239 -0.00284
Si22 0.00005 0.00150 0.00261
Si23 0.00010 -0.00188 0.00305
Si24 -0.00009 -0.00061 -0.00333
Ni1 -0.00007 0.00100 -0.00034
Ni2 0.00018 -0.00104 -0.00028
Ni3 -0.00013 0.00043 -0.00117
Ni4 0.00017 0.00053 -0.00071
Ni5 -0.00009 0.00073 -0.00005
Ni6 0.00000 -0.00077 -0.00039
Ni7 0.00015 0.00173 0.00088
Ni8 -0.00011 0.00016 -0.00349
Ni9 -0.00002 0.00027 0.00097
Ni10 -0.00017 -0.00053 0.00015
Ni11 0.00006 0.00055 0.00103
Ni12 -0.00004 -0.00154 0.00273
Ni13 -0.00012 0.08720 -0.00030
Ni14 0.00009 -0.00063 0.00027
Ni15 0.00003 0.01264 -0.02381
Ni16 0.00023 0.01297 0.01184
Ni17 -0.00003 0.00094 -0.00054
Ni18 0.00003 0.02201 0.02130
Ni19 0.00010 -0.00024 0.00354
Ni20 -0.00015 0.00134 -0.00041
Ni21 0.00008 -0.00043 0.00118
Ni22 -0.00011 -0.00028 0.00055
Ni23 -0.00009 0.00029 -0.00146
Ni24 0.00001 -0.00044 -0.00115
In1 0.00015 0.00084 -0.00131
In2 -0.00025 -0.00071 0.00115
In3 -0.00015 0.00021 0.00084
In4 0.00001 -0.00422 -0.00424
In5 0.00013 -0.00045 -0.00055
In6 0.00025 -0.00127 0.00424
In7 -0.00036 -0.00174 0.00556
In8 -0.00007 -0.00348 -0.00105
In9 0.00010 0.00063 -0.00002
In10 -0.00005 0.00556 0.00281
In11 -0.00005 0.00027 0.00002
In12 0.00004 0.00710 0.00048
In13 0.00013 -0.00179 -0.01285
In14 -0.00001 0.00397 0.00418
In15 0.00004 0.00352 0.00112
In16 0.00004 -0.00235 0.00097

Si16 moved by 0.00000 -0.01500 -0.00001
Si1 0.00001 -0.00272 0.00315
Si2 -0.00004 0.00210 -0.00244
Si3 -0.00003 -0.00103 -0.00099
Si4 -0.00003 0.00082 0.00225
Si5 0.00008 -0.00015 0.00269
Si6 0.00003 -0.00004 -0.00217
Si7 0.00002 -0.00246 0.00136
Si8 0.00005 0.00315 -0.00218
Si9 -0.00002 -0.00157 -0.00281
Si10 -0.00018 0.00122 0.00201
Si11 0.00020 0.00051 0.00396
Si12 -0.00012 0.00200 -0.00329
Si13 -0.00003 -0.01070 -0.00085
Si14 0.00001 0.00230 -0.00270
Si15 -0.00004 -0.00056 -0.00201
Si16 0.00003 0.17703 -0.00117
Si17 -0.00011 -0.02390 0.02186
Si18 0.00013 -0.00002 -0.00323
Si19 -0.00005 -0.00276 0.00211
Si20 -0.00002 0.00338 -0.00244
Si21 0.00011 -0.00517 0.00141
Si22 0.00006 0.00151 0.00269
Si23 0.00008 -0.00168 0.00282
Si24 -0.00008 -0.00069 -0.00345
Ni1 -0.00008 0.00108 -0.00050
Ni2 0.00019 -0.00119 -0.00006
Ni3 -0.00014 0.00044 -0.00127
Ni4 0.00019 0.00048 -0.00065
Ni5 -0.00008 0.00075 0.00003
Ni6 0.00001 -0.00080 -0.00026
Ni7 0.00015 0.00194 0.00070
Ni8 -0.00011 0.00012 -0.00354
Ni9 -0.00002 0.00032 0.00102
Ni10 -0.00016 -0.00059 0.00017
Ni11 0.00006 0.00053 0.00106
Ni12 -0.00005 -0.00156 0.00277
Ni13 -0.00011 -0.08455 -0.00177
Ni14 0.00010 -0.00101 -0.00074
Ni15 0.00002 -0.01191 0.02244
Ni16 0.00024 -0.01237 -0.01282
Ni17 -0.00004 0.00038 0.00030
Ni18 -0.00001 -0.02293 -0.02267
Ni19 0.00010 -0.00029 0.00368
Ni20 -0.00015 -0.00157 -0.00089
Ni21 0.00010 -0.00033 0.00093
Ni22 -0.00012 -0.00057 0.00092
Ni23 -0.00010 0.00046 -0.00163
Ni24 0.00002 -0.00059 -0.00106
In1 0.00015 0.00088 -0.00133
In2 -0.00024 -0.00076 0.00127
In3 -0.00016 0.00018 0.00078
In4 0.00002 -0.00413 -0.00421
In5 0.00013 -0.00043 -0.00057
In6 0.00025 -0.00133 0.00421
In7 -0.00037 -0.00174 0.00581
In8 -0.00007 -0.00351 -0.00111
In9 0.00009 0.00098 -0.00112
In10 -0.00006 -0.00729 -0.00002
In11 -0.00006 0.00027 -0.00002
In12 0.00003 0.00705 0.00060
In13 0.00013 -0.00230 -0.01316
In14 0.00000 0.00402 0.00406
In15 0.00003 0.00357 0.00111
In16 0.00005 -0.00229 0.00097

Si16 moved by 0.00052 0.00051 0.01498
Si1 0.00001 -0.00270 0.00311
Si2 -0.00005 0.00210 -0.00237
Si3 -0.00002 -0.00096 -0.00100
Si4 -0.00003 0.00079 0.00222
Si5 0.00008 -0.00013 0.00270
Si6 0.00003 -0.00003 -0.00218
Si7 0.00001 -0.00248 0.00144
Si8 0.00005 0.00311 -0.00215
Si9 -0.00002 -0.00154 -0.00276
Si10 -0.00017 0.00127 0.00189
Si11 0.00019 0.00054 0.00394
Si12 -0.00013 0.00200 -0.00333
Si13 0.00013 0.00037 -0.00551
Si14 0.00002 0.00217 -0.00207
Si15 -0.00004 -0.00062 -0.00175
Si16 -0.00374 -0.00229 -0.15531
Si17 0.00120 -0.01410 0.01706
Si18 0.00011 0.00052 0.00042
Si19 -0.00004 -0.00286 0.00224
Si20 0.00002 0.00227 0.00876
Si21 0.00011 -0.00312 0.01055
Si22 0.00006 0.00139 0.00250
Si23 0.00009 -0.00155 0.00300
Si24 -0.00008 -0.00010 -0.00219
Ni1 -0.00008 0.00106 -0.00039
Ni2 0.00019 -0.00115 -0.00017
Ni3 -0.00014 0.00044 -0.00127
Ni4 0.00018 0.00046 -0.00065
Ni5 -0.00008 0.00071 0.00011
Ni6 0.00001 -0.00079 -0.00026
Ni7 0.00015 0.00200 0.00051
Ni8 -0.00011 0.00017 -0.00361
Ni9 -0.00002 0.00035 0.00081
Ni10 -0.00016 -0.00067 0.00026
Ni11 0.00005 0.00052 0.00111
Ni12 -0.00004 -0.00157 0.00298
Ni13 -0.00034 0.00401 0.00671
Ni14 0.00010 -0.00150 -0.00103
Ni15 0.00007 -0.02074 0.04739
Ni16 0.00048 0.01321 0.02482
Ni17 -0.00002 0.00096 -0.00144
Ni18 0.00203 0.01985 0.02809
Ni19 0.00010 -0.00032 0.00395
Ni20 -0.00008 -0.00045 0.00093
Ni21 0.00008 -0.00041 0.00105
Ni22 -0.00012 -0.00026 0.00008
Ni23 -0.00009 0.00086 -0.00231
Ni24 0.00002 -0.00056 -0.00131
In1 0.00015 0.00084 -0.00132
In2 -0.00024 -0.00073 0.00123
In3 -0.00016 0.00020 0.00099
In4 0.00002 -0.00414 -0.00414
In5 0.00014 -0.00046 -0.00060
In6 0.00024 -0.00117 0.00428
In7 -0.00036 -0.00175 0.00571
In8 -0.00007 -0.00346 -0.00113
In9 0.00012 -0.00044 0.00528
In10 0.00002 0.00085 0.01014
In11 -0.00006 0.00031 -0.00002
In12 0.00003 0.00708 0.00048
In13 0.00013 -0.00240 -0.01269
In14 0.00000 0.00392 0.00403
In15 0.00004 0.00351 0.00114
In16 0.00004 -0.00240 0.00106

Si16 moved by -0.00052 -0.00051 -0.01498
Si1 0.00002 -0.00269 0.00308
Si2 -0.00004 0.00206 -0.00226
Si3 -0.00003 -0.00105 -0.00089
Si4 -0.00004 0.00073 0.00238
Si5 0.00010 -0.00018 0.00270
Si6 0.00004 -0.00012 -0.00207
Si7 0.00003 -0.00244 0.00123
Si8 0.00005 0.00312 -0.00218
Si9 -0.00002 -0.00155 -0.00273
Si10 -0.00019 0.00114 0.00204
Si11 0.00021 0.00050 0.00410
Si12 -0.00013 0.00197 -0.00335
Si13 -0.00019 -0.00083 0.00923
Si14 0.00000 0.00269 -0.00315
Si15 -0.00003 -0.00082 -0.00214
Si16 0.00407 0.00342 0.15349
Si17 -0.00148 0.01351 -0.01231
Si18 0.00012 -0.00015 -0.00490
Si19 -0.00005 -0.00281 0.00221
Si20 -0.00004 0.00124 -0.01304
Si21 0.00012 0.00033 -0.01173
Si22 0.00005 0.00161 0.00281
Si23 0.00009 -0.00200 0.00287
Si24 -0.00010 -0.00124 -0.00461
Ni1 -0.00007 0.00103 -0.00045
Ni2 0.00019 -0.00109 -0.00018
Ni3 -0.00014 0.00043 -0.00117
Ni4 0.00018 0.00055 -0.00071
Ni5 -0.00009 0.00077 -0.00013
Ni6 0.00000 -0.00078 -0.00039
Ni7 0.00014 0.00167 0.00107
Ni8 -0.00011 0.00012 -0.00341
Ni9 -0.00002 0.00024 0.00117
Ni10 -0.00016 -0.00045 0.00007
Ni11 0.00006 0.00056 0.00099
Ni12 -0.00005 -0.00152 0.00251
Ni13 0.00011 -0.00301 -0.00762
Ni14 0.00009 -0.00013 0.00045
Ni15 -0.00005 0.01956 -0.04644
Ni16 -0.00002 -0.01140 -0.02444
Ni17 -0.00005 0.00035 0.00123
Ni18 -0.00221 -0.02131 -0.02919
Ni19 0.00010 -0.00020 0.00327
Ni20 -0.00022 0.00024 -0.00215
Ni21 0.00009 -0.00035 0.00104
Ni22 -0.00011 -0.00060 0.00139
Ni23 -0.00010 -0.00009 -0.00078
Ni24 0.00000 -0.00047 -0.00091
In1 0.00016 0.00089 -0.00132
In2 -0.00025 -0.00075 0.00120
In3 -0.00015 0.00019 0.00063
In4 0.00001 -0.00421 -0.00431
In5 0.00013 -0.00041 -0.00052
In6 0.00025 -0.00142 0.00416
In7 -0.00037 -0.00174 0.00565
In8 -0.00007 -0.00353 -0.00104
In9 0.00007 0.00210 -0.00657
In10 -0.00013 -0.00272 -0.00732
In11 -0.00005 0.00023 0.00002
In12 0.00004 0.00707 0.00059
In13 0.00014 -0.00168 -0.01337
In14 -0.00001 0.00407 0.00421
In15 0.00003 0.00358 0.00110
In16 0.00005 -0.00223 0.00088

Si17 moved by 0.01500 0.00000 0.00000
Si1 0.00002 -0.00270 0.00311
Si2 -0.00005 0.00207 -0.00233
Si3 0.00000 -0.00100 -0.00094
Si4 -0.00004 0.00076 0.00229
Si5 0.00008 -0.00016 0.00271
Si6 0.00001 -0.00007 -0.00212
Si7 0.00003 -0.00245 0.00134
Si8 0.00006 0.00312 -0.00217
Si9 -0.00002 -0.00155 -0.00275
Si10 -0.00021 0.00120 0.00196
Si11 0.00022 0.00053 0.00403
Si12 -0.00011 0.00198 -0.00333
Si13 0.00327 -0.00020 0.00196
Si14 0.00037 0.00243 -0.00263
Si15 -0.00031 -0.00072 -0.00194
Si16 0.03899 -0.00071 0.00235
Si17 -0.14400 -0.00178 0.00041
Si18 0.00354 0.00021 -0.00225
Si19 -0.00005 -0.00284 0.00223
Si20 0.00141 0.00173 -0.00223
Si21 -0.00007 -0.00140 -0.00074
Si22 0.00007 0.00151 0.00266
Si23 0.00009 -0.00178 0.00293
Si24 -0.00038 -0.00066 -0.00339
Ni1 -0.00007 0.00105 -0.00042
Ni2 0.00018 -0.00111 -0.00018
Ni3 -0.00014 0.00044 -0.00122
Ni4 0.00018 0.00050 -0.00069
Ni5 -0.00007 0.00074 0.00000
Ni6 0.00001 -0.00079 -0.00033
Ni7 0.00016 0.00184 0.00080
Ni8 -0.00011 0.00014 -0.00351
Ni9 -0.00002 0.00029 0.00099
Ni10 -0.00017 -0.00056 0.00017
Ni11 0.00006 0.00055 0.00103
Ni12 -0.00006 -0.00155 0.00275
Ni13 0.08339 0.00212 0.00087
Ni14 0.00116 -0.00082 -0.00026
Ni15 -0.00207 0.00037 -0.00109
Ni16 0.00165 0.00020 -0.00088
Ni17 -0.00131 0.00065 -0.00012
Ni18 -0.00208 -0.00019 -0.00034
Ni19 0.00018 -0.00027 0.00361
Ni20 -0.00016 -0.00012 -0.00060
Ni21 0.00020 -0.00039 0.00104
Ni22 0.00016 -0.00043 0.00074
Ni23 0.00031 0.00037 -0.00152
Ni24 0.00007 -0.00051 -0.00110
In1 0.00016 0.00086 -0.00133
In2 -0.00024 -0.00074 0.00122
In3 -0.00017 0.00020 0.00081
In4 0.00000 -0.00417 -0.00423
In5 0.00012 -0.00044 -0.00056
In6 0.00030 -0.00129 0.00421
In7 -0.00039 -0.00174 0.00567
In8 -0.00009 -0.00349 -0.00108
In9 -0.00291 0.00083 -0.00043
In10 0.01848 -0.00059 0.00110
In11 -0.00003 0.00027 0.00001
In12 0.00001 0.00707 0.00055
In13 0.00029 -0.00203 -0.01303
In14 -0.00001 0.00400 0.00412
In15 0.00006 0.00354 0.00111
In16 0.00004 -0.00232 0.00097

Si17 moved by -0.01500 0.00000 0.00000
Si1 0.00000 -0.00269 0.00308
Si2 -0.00004 0.00209 -0.00230
Si3 -0.00006 -0.00100 -0.00095
Si4 -0.00002 0.00076 0.00230
Si5 0.00009 -0.00015 0.00270
Si6 0.00005 -0.00007 -0.00213
Si7 0.00001 -0.00246 0.00134
Si8 0.00004 0.00311 -0.00217
Si9 -0.00002 -0.00154 -0.00274
Si10 -0.00015 0.00121 0.00197
Si11 0.00019 0.00051 0.00401
Si12 -0.00015 0.00199 -0.00334
Si13 -0.00333 -0.00021 0.00193
Si14 -0.00035 0.00242 -0.00260
Si15 0.00024 -0.00070 -0.00196
Si16 -0.03900 -0.00071 0.00234
Si17 0.14382 -0.00180 0.00050
Si18 -0.00331 0.00017 -0.00222
Si19 -0.00004 -0.00283 0.00223
Si20 -0.00144 0.00173 -0.00223
Si21 0.00029 -0.00138 -0.00074
Si22 0.00004 0.00150 0.00265
Si23 0.00009 -0.00178 0.00294
Si24 0.00021 -0.00066 -0.00340
Ni1 -0.00008 0.00104 -0.00041
Ni2 0.00020 -0.00111 -0.00016
Ni3 -0.00013 0.00043 -0.00122
Ni4 0.00018 0.00050 -0.00067
Ni5 -0.00010 0.00075 -0.00001
Ni6 0.00000 -0.00078 -0.00032
Ni7 0.00014 0.00183 0.00078
Ni8 -0.00011 0.00015 -0.00352
Ni9 -0.00002 0.00030 0.00099
Ni10 -0.00016 -0.00056 0.00016
Ni11 0.00005 0.00054 0.00106
Ni12 -0.00003 -0.00155 0.00275
Ni13 -0.08361 0.00210 0.00081
Ni14 -0.00098 -0.00083 -0.00026
Ni15 0.00211 0.00039 -0.00109
Ni16 -0.00117 0.00020 -0.00088
Ni17 0.00124 0.00065 -0.00014
Ni18 0.00210 -0.00018 -0.00034
Ni19 0.00002 -0.00026 0.00361
Ni20 -0.00015 -0.00011 -0.00060
Ni21 -0.00002 -0.00037 0.00105
Ni22 -0.00038 -0.00042 0.00073
Ni23 -0.00050 0.00038 -0.00154
Ni24 -0.00004 -0.00051 -0.00112
In1 0.00015 0.00086 -0.00131
In2 -0.00024 -0.00074 0.00120
In3 -0.00014 0.00020 0.00081
In4 0.00004 -0.00418 -0.00422
In5 0.00015 -0.00044 -0.00056
In6 0.00019 -0.00131 0.00423
In7 -0.00034 -0.00174 0.00569
In8 -0.00005 -0.00350 -0.00108
In9 0.00310 0.00083 -0.00040
In10 -0.01858 -0.00057 0.00107
In11 -0.00008 0.00027 0.00000
In12 0.00005 0.00708 0.00053
In13 -0.00003 -0.00205 -0.01301
In14 0.00000 0.00399 0.00412
In15 0.00001 0.00355 0.00111
In16 0.00005 -0.00231 0.00097

Si17 moved by 0.00000 0.01500 0.00001
Si1 0.00001 -0.00270 0.00309
Si2 -0.00005 0.00207 -0.00237
Si3 -0.00002 -0.00101 -0.00092
Si4 -0.00002 0.00077 0.00230
Si5 0.00008 -0.00019 0.00269
Si6 0.00003 -0.00009 -0.00210
Si7 0.00002 -0.00246 0.00126
Si8 0.00005 0.00314 -0.00218
Si9 -0.00003 -0.00156 -0.00277
Si10 -0.00018 0.00117 0.00200
Si11 0.00020 0.00039 0.00415
Si12 -0.00012 0.00200 -0.00325
Si13 -0.00004 0.00328 0.01177
Si14 0.00001 0.00207 -0.00280
Si15 -0.00004 -0.00051 -0.00160
Si16 0.00001 0.02354 -0.01261
Si17 -0.00011 -0.17961 -0.01826
Si18 0.00013 0.00180 -0.00371
Si19 -0.00005 -0.00291 0.00221
Si20 -0.00002 0.00156 -0.00304
Si21 0.00011 -0.00135 -0.00025
Si22 0.00007 0.00165 0.00272
Si23 0.00008 -0.00181 0.00290
Si24 -0.00008 -0.00033 -0.00332
Ni1 -0.00008 0.00106 -0.00045
Ni2 0.00019 -0.00120 -0.00009
Ni3 -0.00014 0.00047 -0.00120
Ni4 0.00018 0.00050 -0.00071
Ni5 -0.00009 0.00075 -0.00014
Ni6 0.00001 -0.00078 -0.00034
Ni7 0.00014 0.00182 0.00084
Ni8 -0.00011 0.00012 -0.00348
Ni9 -0.00002 0.00033 0.00116
Ni10 -0.00016 -0.00048 0.00006
Ni11 0.00005 0.00054 0.00099
Ni12 -0.00004 -0.00153 0.00261
Ni13 -0.00009 0.03130 0.02428
Ni14 0.00010 0.00001 -0.00044
Ni15 0.00003 0.00241 0.00111
Ni16 0.00023 0.00171 -0.00102
Ni17 -0.00004 -0.00001 -0.00015
Ni18 0.00001 0.09609 -0.00606
Ni19 0.00010 -0.00032 0.00318
Ni20 -0.00015 -0.00041 -0.00128
Ni21 0.00009 -0.00025 0.00075
Ni22 -0.00012 -0.00055 0.00089
Ni23 -0.00010 0.00059 -0.00173
Ni24 0.00002 -0.00053 -0.00079
In1 0.00016 0.00087 -0.00130
In2 -0.00024 -0.00074 0.00125
In3 -0.00016 0.00019 0.00084
In4 0.00002 -0.00405 -0.00429
In5 0.00012 -0.00043 -0.00055
In6 0.00024 -0.00146 0.00431
In7 -0.00036 -0.00172 0.00579
In8 -0.00007 -0.00353 -0.00113
In9 0.00009 0.00674 0.02093
In10 -0.00006 0.01318 -0.01341
In11 -0.00006 0.00025 0.00007
In12 0.00004 0.00718 0.00035
In13 0.00013 -0.00213 -0.01283
In14 -0.00001 0.00401 0.00402
In15 0.00004 0.00354 0.00105
In16 0.00004 -0.00241 0.00097

Si17 moved by 0.00000 -0.01500 -0.00001
Si1 0.00002 -0.00269 0.00310
Si2 -0.00004 0.00210 -0.00226
Si3 -0.00003 -0.00099 -0.00097
Si4 -0.00004 0.00075 0.00229
Si5 0.00010 -0.00011 0.00271
Si6 0.00004 -0.00005 -0.00215
Si7 0.00002 -0.00245 0.00142
Si8 0.00005 0.00310 -0.00215
Si9 -0.00002 -0.00154 -0.00272
Si10 -0.00018 0.00124 0.00193
Si11 0.00020 0.00065 0.00389
Si12 -0.00014 0.00197 -0.00342
Si13 -0.00002 -0.00391 -0.00765
Si14 0.00001 0.00279 -0.00244
Si15 -0.00003 -0.00092 -0.00229
Si16 -0.00001 -0.02344 0.01663
Si17 -0.00008 0.18152 0.02195
Si18 0.00010 -0.00144 -0.00077
Si19 -0.00004 -0.00277 0.00225
Si20 -0.00001 0.00199 -0.00135
Si21 0.00011 -0.00144 -0.00119
Si22 0.00005 0.00135 0.00259
Si23 0.00010 -0.00174 0.00297
Si24 -0.00010 -0.00098 -0.00347
Ni1 -0.00007 0.00103 -0.00038
Ni2 0.00019 -0.00103 -0.00025
Ni3 -0.00013 0.00041 -0.00124
Ni4 0.00018 0.00050 -0.00065
Ni5 -0.00008 0.00074 0.00012
Ni6 0.00000 -0.00079 -0.00031
Ni7 0.00015 0.00185 0.00074
Ni8 -0.00011 0.00017 -0.00356
Ni9 -0.00002 0.00026 0.00082
Ni10 -0.00017 -0.00065 0.00027
Ni11 0.00006 0.00054 0.00110
Ni12 -0.00004 -0.00156 0.00288
Ni13 -0.00014 -0.03001 -0.02487
Ni14 0.00009 -0.00166 -0.00012
Ni15 0.00002 -0.00164 -0.00322
Ni16 0.00024 -0.00138 -0.00076
Ni17 -0.00003 0.00132 -0.00003
Ni18 0.00001 -0.09982 0.00556
Ni19 0.00010 -0.00020 0.00405
Ni20 -0.00015 0.00020 0.00001
Ni21 0.00009 -0.00052 0.00135
Ni22 -0.00011 -0.00031 0.00058
Ni23 -0.00010 0.00014 -0.00134
Ni24 0.00001 -0.00050 -0.00143
In1 0.00015 0.00086 -0.00134
In2 -0.00024 -0.00074 0.00118
In3 -0.00015 0.00021 0.00078
In4 0.00001 -0.00430 -0.00416
In5 0.00014 -0.00044 -0.00057
In6 0.00025 -0.00114 0.00413
In7 -0.00037 -0.00176 0.00558
In8 -0.00008 -0.00346 -0.00103
In9 0.00010 -0.00493 -0.02251
In10 -0.00004 -0.01501 0.01591
In11 -0.00005 0.00030 -0.00007
In12 0.00003 0.00698 0.00073
In13 0.00013 -0.00196 -0.01320
In14 0.00000 0.00398 0.00422
In15 0.00003 0.00355 0.00119
In16 0.00005 -0.00222 0.00097

Si17 moved by 0.00052 0.00051 0.01498
Si1 0.00002 -0.00274 0.00311
Si2 -0.00005 0.00201 -0.00229
Si3 -0.00003 -0.00098 -0.00099
Si4 -0.00004 0.00078 0.00231
Si5 0.00008 -0.00012 0.00265
Si6 0.00003 -0.00008 -0.00220
Si7 0.00002 -0.00239 0.00128
Si8 0.00005 0.00318 -0.00216
Si9 -0.00002 -0.00159 -0.00278
Si10 -0.00018 0.00119 0.00188
Si11 0.00023 0.00061 0.00398
Si12 -0.00012 0.00201 -0.00343
Si13 0.00006 0.00749 0.02638
Si14 0.00003 0.00196 -0.00305
Si15 -0.00005 0.00047 0.00070
Si16 0.00140 -0.01925 0.01643
Si17 -0.00520 -0.02672 -0.10914
Si18 0.00022 -0.00121 0.00404
Si19 -0.00004 -0.00271 0.00198
Si20 0.00003 0.00229 -0.00068
Si21 0.00011 -0.00085 0.00056
Si22 0.00005 0.00138 0.00292
Si23 0.00011 -0.00168 0.00282
Si24 -0.00011 -0.00078 -0.00433
Ni1 -0.00007 0.00105 -0.00043
Ni2 0.00020 -0.00109 -0.00018
Ni3 -0.00014 0.00040 -0.00122
Ni4 0.00018 0.00054 -0.00064
Ni5 -0.00008 0.00071 0.00009
Ni6 0.00000 -0.00080 -0.00027
Ni7 0.00015 0.00181 0.00093
Ni8 -0.00011 0.00012 -0.00346
Ni9 -0.00003 0.00031 0.00102
Ni10 -0.00016 -0.00057 0.00020
Ni11 0.00005 0.00053 0.00110
Ni12 -0.00005 -0.00163 0.00285
Ni13 0.00291 0.02106 0.01977
Ni14 0.00012 -0.00092 -0.00269
Ni15 -0.00005 0.00108 -0.00349
Ni16 0.00030 0.00148 0.00572
Ni17 -0.00007 -0.00004 -0.00870
Ni18 -0.00007 0.01142 -0.00312
Ni19 0.00010 -0.00069 0.00354
Ni20 -0.00014 -0.00133 0.00124
Ni21 0.00009 0.00001 0.00098
Ni22 -0.00011 -0.00059 0.00127
Ni23 -0.00008 0.00031 -0.00253
Ni24 0.00001 -0.00047 -0.00130
In1 0.00015 0.00086 -0.00131
In2 -0.00024 -0.00073 0.00120
In3 -0.00016 0.00019 0.00063
In4 0.00001 -0.00417 -0.00428
In5 0.00012 -0.00041 -0.00062
In6 0.00025 -0.00122 0.00398
In7 -0.00037 -0.00181 0.00569
In8 -0.00006 -0.00353 -0.00109
In9 -0.00001 0.01922 0.03890
In10 0.00056 -0.01370 0.01229
In11 -0.00005 0.00027 0.00012
In12 0.00002 0.00710 0.00047
In13 0.00015 -0.00239 -0.01327
In14 0.00000 0.00407 0.00431
In15 0.00004 0.00344 0.00110
In16 0.00004 -0.00217 0.00119

Si17 moved by -0.00052 -0.00051 -0.01498
Si1 0.00001 -0.00265 0.00308
Si2 -0.00004 0.00215 -0.00235
Si3 -0.00003 -0.00102 -0.00090
Si4 -0.00003 0.00074 0.00229
Si5 0.00009 -0.00018 0.00275
Si6 0.00004 -0.00006 -0.00205
Si7 0.00002 -0.00252 0.00139
Si8 0.00005 0.00305 -0.00218
Si9 -0.00003 -0.00150 -0.00271
Si10 -0.00018 0.00123 0.00205
Si11 0.00018 0.00044 0.00406
Si12 -0.00014 0.00196 -0.00324
Si13 -0.00013 -0.00729 -0.02154
Si14 -0.00001 0.00288 -0.00219
Si15 -0.00003 -0.00189 -0.00455
Si16 -0.00131 0.01877 -0.01329
Si17 0.00475 0.02567 0.11584
Si18 0.00001 0.00159 -0.00863
Si19 -0.00005 -0.00296 0.00249
Si20 -0.00006 0.00115 -0.00365
Si21 0.00011 -0.00193 -0.00202
Si22 0.00006 0.00162 0.00239
Si23 0.00008 -0.00187 0.00306
Si24 -0.00007 -0.00054 -0.00245
Ni1 -0.00008 0.00104 -0.00041
Ni2 0.00017 -0.00114 -0.00016
Ni3 -0.00014 0.00047 -0.00121
Ni4 0.00018 0.00047 -0.00072
Ni5 -0.00008 0.00077 -0.00011
Ni6 0.00001 -0.00077 -0.00038
Ni7 0.00015 0.00185 0.00065
Ni8 -0.00010 0.00016 -0.00357
Ni9 -0.00001 0.00029 0.00097
Ni10 -0.00017 -0.00056 0.00012
Ni11 0.00006 0.00056 0.00099
Ni12 -0.00004 -0.00147 0.00264
Ni13 -0.00292 -0.01931 -0.02093
Ni14 0.00006 -0.00075 0.00216
Ni15 0.00010 -0.00039 0.00140
Ni16 0.00017 -0.00112 -0.00752
Ni17 0.00000 0.00134 0.00840
Ni18 0.00009 -0.01176 0.00221
Ni19 0.00010 0.00016 0.00366
Ni20 -0.00016 0.00111 -0.00248
Ni21 0.00008 -0.00075 0.00112
Ni22 -0.00012 -0.00028 0.00018
Ni23 -0.00011 0.00045 -0.00057
Ni24 0.00002 -0.00056 -0.00093
In1 0.00016 0.00086 -0.00132
In2 -0.00025 -0.00075 0.00122
In3 -0.00015 0.00021 0.00099
In4 0.00003 -0.00418 -0.00417
In5 0.00014 -0.00046 -0.00050
In6 0.00025 -0.00139 0.00445
In7 -0.00036 -0.00167 0.00568
In8 -0.00008 -0.00346 -0.00107
In9 0.00021 -0.01890 -0.04243
In10 -0.00072 0.01234 -0.00954
In11 -0.00006 0.00028 -0.00011
In12 0.00005 0.00706 0.00061
In13 0.00011 -0.00169 -0.01277
In14 -0.00001 0.00392 0.00392
In15 0.00004 0.00364 0.00112
In16 0.00005 -0.00246 0.00075

Si18 moved by 0.01500 0.00000 0.00000
Si1 0.00002 -0.00269 0.00310
Si2 -0.00005 0.00207 -0.00231
Si3 -0.00001 -0.00100 -0.00096
Si4 -0.00004 0.00076 0.00230
Si5 0.00007 -0.00015 0.00270
Si6 0.00002 -0.00007 -0.00214
Si7 0.00002 -0.00244 0.00134
Si8 0.00005 0.00311 -0.00217
Si9 -0.00004 -0.00154 -0.00274
Si10 -0.00019 0.00120 0.00197
Si11 0.00021 0.00052 0.00403
Si12 -0.00012 0.00199 -0.00335
Si13 0.00040 -0.00020 0.00195
Si14 0.00318 0.00242 -0.00261
Si15 0.03932 0.00011 -0.00262
Si16 -0.00033 0.00008 0.00168
Si17 0.00333 -0.00050 0.00232
Si18 -0.14396 0.00147 -0.00041
Si19 0.00117 -0.00281 0.00225
Si20 0.00003 0.00174 -0.00220
Si21 0.00010 -0.00138 -0.00074
Si22 -0.00007 0.00150 0.00265
Si23 -0.00019 -0.00179 0.00296
Si24 -0.00012 -0.00066 -0.00340
Ni1 -0.00007 0.00104 -0.00042
Ni2 0.00018 -0.00111 -0.00016
Ni3 -0.00015 0.00043 -0.00122
Ni4 0.00018 0.00050 -0.00068
Ni5 -0.00008 0.00074 0.00000
Ni6 0.00003 -0.00078 -0.00032
Ni7 0.00016 0.00184 0.00078
Ni8 -0.00011 0.00014 -0.00351
Ni9 -0.00002 0.00030 0.00099
Ni10 -0.00017 -0.00057 0.00016
Ni11 0.00004 0.00055 0.00105
Ni12 -0.00005 -0.00155 0.00274
Ni13 0.00094 0.00056 -0.00065
Ni14 0.08351 -0.00237 -0.00169
Ni15 0.00020 0.00037 -0.00109
Ni16 0.00046 0.00016 -0.00087
Ni17 -0.00220 0.00045 -0.00012
Ni18 -0.00123 -0.00037 -0.00032
Ni19 0.00006 -0.00026 0.00359
Ni20 -0.00007 -0.00011 -0.00061
Ni21 -0.00207 -0.00039 0.00105
Ni22 0.00158 -0.00045 0.00074
Ni23 -0.00004 0.00037 -0.00154
Ni24 0.00037 -0.00052 -0.00112
In1 0.00015 0.00086 -0.00131
In2 -0.00023 -0.00073 0.00121
In3 0.00005 0.00020 0.00082
In4 0.00004 -0.00417 -0.00423
In5 0.00014 -0.00044 -0.00056
In6 0.00023 -0.00130 0.00422
In7 -0.00035 -0.00174 0.00569
In8 -0.00010 -0.00350 -0.00108
In9 0.01860 0.00050 -0.00019
In10 -0.00301 -0.00090 0.00131
In11 -0.00007 0.00027 0.00000
In12 0.00005 0.00708 0.00053
In13 0.00019 -0.00205 -0.01301
In14 0.00003 0.00399 0.00412
In15 0.00001 0.00353 0.00112
In16 -0.00001 -0.00231 0.00097

Si18 moved by -0.01500 0.00000 0.00000
Si1 0.00000 -0.00270 0.00310
Si2 -0.00004 0.00209 -0.00232
Si3 -0.00004 -0.00101 -0.00094
Si4 -0.00002 0.00076 0.00230
Si5 0.00011 -0.00016 0.00270
Si6 0.00004 -0.00007 -0.00211
Si7 0.00002 -0.00247 0.00134
Si8 0.00005 0.00312 -0.00216
Si9 -0.00001 -0.00155 -0.00275
Si10 -0.00017 0.00121 0.00196
Si11 0.00020 0.00053 0.00401
Si12 -0.00014 0.00198 -0.00333
Si13 -0.00046 -0.00022 0.00196
Si14 -0.00316 0.00243 -0.00261
Si15 -0.03939 0.00010 -0.00263
Si16 0.00032 0.00011 0.00167
Si17 -0.00352 -0.00052 0.00234
Si18 0.14419 0.00146 -0.00030
Si19 -0.00126 -0.00283 0.00226
Si20 -0.00006 0.00175 -0.00219
Si21 0.00013 -0.00139 -0.00074
Si22 0.00018 0.00152 0.00266
Si23 0.00037 -0.00178 0.00293
Si24 -0.00006 -0.00066 -0.00339
Ni1 -0.00007 0.00104 -0.00041
Ni2 0.00020 -0.00112 -0.00018
Ni3 -0.00013 0.00044 -0.00122
Ni4 0.00018 0.00050 -0.00068
Ni5 -0.00008 0.00074 -0.00002
Ni6 -0.00002 -0.00079 -0.00033
Ni7 0.00014 0.00183 0.00080
Ni8 -0.00011 0.00015 -0.00352
Ni9 -0.00002 0.00029 0.00099
Ni10 -0.00016 -0.00056 0.00017
Ni11 0.00007 0.00054 0.00104
Ni12 -0.00003 -0.00155 0.00276
Ni13 -0.00117 0.00058 -0.00063
Ni14 -0.08332 -0.00238 -0.00178
Ni15 -0.00016 0.00035 -0.00110
Ni16 0.00001 0.00018 -0.00088
Ni17 0.00213 0.00047 -0.00011
Ni18 0.00125 -0.00037 -0.00033
Ni19 0.00014 -0.00027 0.00359
Ni20 -0.00023 -0.00012 -0.00062
Ni21 0.00224 -0.00040 0.00104
Ni22 -0.00181 -0.00046 0.00074
Ni23 -0.00015 0.00038 -0.00154
Ni24 -0.00035 -0.00051 -0.00111
In1 0.00015 0.00087 -0.00132
In2 -0.00025 -0.00075 0.00121
In3 -0.00036 0.00018 0.00081
In4 0.00000 -0.00418 -0.00422
In5 0.00012 -0.00043 -0.00056
In6 0.00027 -0.00129 0.00422
In7 -0.00038 -0.00175 0.00567
In8 -0.00004 -0.00350 -0.00108
In9 -0.01841 0.00051 -0.00020
In10 0.00290 -0.00090 0.00131
In11 -0.00003 0.00027 0.00000
In12 0.00002 0.00707 0.00055
In13 0.00007 -0.00203 -0.01302
In14 -0.00004 0.00400 0.00412
In15 0.00007 0.00356 0.00112
In16 0.00010 -0.00232 0.00098

Si18 moved by 0.00000 0.01500 0.00001
Si1 0.00001 -0.00269 0.00306
Si2 -0.00004 0.00206 -0.00229
Si3 -0.00003 -0.00099 -0.00093
Si4 -0.00003 0.00073 0.00235
Si5 0.00010 -0.00018 0.00267
Si6 0.00003 -0.00011 -0.00208
Si7 0.00002 -0.00242 0.00133
Si8 0.00005 0.00315 -0.00217
Si9 -0.00002 -0.00158 -0.00274
Si10 -0.00018 0.00115 0.00200
Si11 0.00020 0.00055 0.00403
Si12 -0.00013 0.00192 -0.00319
Si13 -0.00003 -0.00063 0.00166
Si14 0.00001 0.00605 0.00715
Si15 -0.00003 0.02294 -0.01700
Si16 -0.00001 0.00031 0.00200
Si17 -0.00007 0.00112 0.00088
Si18 0.00009 -0.18247 -0.02225
Si19 -0.00005 -0.00292 0.00138
Si20 -0.00002 0.00173 -0.00211
Si21 0.00012 -0.00126 -0.00068
Si22 0.00006 0.00143 0.00322
Si23 0.00009 -0.00148 0.00310
Si24 -0.00010 -0.00061 -0.00348
Ni1 -0.00007 0.00103 -0.00042
Ni2 0.00018 -0.00111 -0.00021
Ni3 -0.00013 0.00044 -0.00116
Ni4 0.00018 0.00055 -0.00072
Ni5 -0.00008 0.00076 -0.00007
Ni6 0.00000 -0.00079 -0.00037
Ni7 0.00015 0.00180 0.00086
Ni8 -0.00011 0.00013 -0.00344
Ni9 -0.00002 0.00028 0.00103
Ni10 -0.00016 -0.00052 0.00011
Ni11 0.00006 0.00058 0.00088
Ni12 -0.00005 -0.00156 0.00264
Ni13 -0.00010 0.00135 -0.00070
Ni14 0.00013 0.02972 0.02390
Ni15 0.00003 0.00046 -0.00141
Ni16 0.00023 0.00004 -0.00071
Ni17 -0.00005 0.10043 -0.00598
Ni18 0.00000 -0.00090 -0.00043
Ni19 0.00009 -0.00055 0.00299
Ni20 -0.00015 -0.00018 -0.00103
Ni21 0.00009 0.00162 0.00308
Ni22 -0.00011 0.00122 0.00063
Ni23 -0.00009 0.00044 -0.00117
Ni24 0.00001 -0.00043 -0.00130
In1 0.00016 0.00087 -0.00126
In2 -0.00024 -0.00073 0.00119
In3 -0.00016 0.00015 0.00095
In4 0.00002 -0.00415 -0.00411
In5 0.00013 -0.00044 -0.00052
In6 0.00025 -0.00135 0.00423
In7 -0.00037 -0.00173 0.00573
In8 -0.00007 -0.00350 -0.00106
In9 0.00009 0.01502 -0.01509
In10 -0.00006 0.00491 0.02358
In11 -0.00006 0.00025 0.00005
In12 0.00004 0.00710 0.00041
In13 0.00013 -0.00202 -0.01307
In14 -0.00001 0.00394 0.00401
In15 0.00004 0.00347 0.00105
In16 0.00005 -0.00238 0.00098

Si18 moved by 0.00000 -0.01500 -0.00001
Si1 0.00002 -0.00270 0.00313
Si2 -0.00005 0.00210 -0.00234
Si3 -0.00003 -0.00101 -0.00097
Si4 -0.00003 0.00079 0.00225
Si5 0.00008 -0.00013 0.00274
Si6 0.00003 -0.00003 -0.00217
Si7 0.00002 -0.00249 0.00135
Si8 0.00005 0.00308 -0.00217
Si9 -0.00002 -0.00152 -0.00276
Si10 -0.00018 0.00126 0.00193
Si11 0.00020 0.00050 0.00401
Si12 -0.00013 0.00205 -0.00349
Si13 -0.00003 0.00022 0.00226
Si14 0.00001 -0.00099 -0.01260
Si15 -0.00004 -0.02427 0.01242
Si16 0.00000 -0.00012 0.00134
Si17 -0.00011 -0.00212 0.00379
Si18 0.00014 0.17983 0.01876
Si19 -0.00004 -0.00280 0.00307
Si20 -0.00001 0.00176 -0.00228
Si21 0.00011 -0.00150 -0.00081
Si22 0.00005 0.00160 0.00204
Si23 0.00010 -0.00209 0.00277
Si24 -0.00008 -0.00071 -0.00330
Ni1 -0.00008 0.00106 -0.00042
Ni2 0.00019 -0.00112 -0.00014
Ni3 -0.00014 0.00044 -0.00128
Ni4 0.00018 0.00046 -0.00064
Ni5 -0.00009 0.00072 0.00005
Ni6 0.00001 -0.00078 -0.00028
Ni7 0.00015 0.00187 0.00072
Ni8 -0.00011 0.00016 -0.00359
Ni9 -0.00002 0.00032 0.00095
Ni10 -0.00016 -0.00061 0.00022
Ni11 0.00005 0.00050 0.00122
Ni12 -0.00003 -0.00154 0.00285
Ni13 -0.00012 -0.00022 -0.00055
Ni14 0.00005 -0.03152 -0.02511
Ni15 0.00002 0.00026 -0.00078
Ni16 0.00024 0.00029 -0.00103
Ni17 -0.00002 -0.09607 0.00559
Ni18 0.00002 0.00015 -0.00030
Ni19 0.00011 0.00001 0.00426
Ni20 -0.00015 -0.00004 -0.00021
Ni21 0.00009 -0.00242 -0.00107
Ni22 -0.00011 -0.00206 0.00087
Ni23 -0.00011 0.00031 -0.00189
Ni24 0.00001 -0.00058 -0.00092
In1 0.00015 0.00086 -0.00137
In2 -0.00024 -0.00075 0.00123
In3 -0.00015 0.00025 0.00066
In4 0.00001 -0.00420 -0.00434
In5 0.00013 -0.00043 -0.00060
In6 0.00024 -0.00125 0.00421
In7 -0.00036 -0.00176 0.00564
In8 -0.00007 -0.00349 -0.00110
In9 0.00010 -0.01334 0.01436
In10 -0.00005 -0.00687 -0.02021
In11 -0.00005 0.00030 -0.00005
In12 0.00003 0.00706 0.00067
In13 0.00014 -0.00207 -0.01296
In14 0.00000 0.00405 0.00423
In15 0.00003 0.00361 0.00118
In16 0.00004 -0.00226 0.00096

Si18 moved by 0.00052 0.00051 0.01498
Si1 0.00001 -0.00270 0.00316
Si2 -0.00004 0.00212 -0.00231
Si3 -0.00003 -0.00101 -0.00095
Si4 -0.00003 0.00079 0.00231
Si5 0.00009 -0.00018 0.00267
Si6 0.00003 -0.00005 -0.00216
Si7 0.00001 -0.00245 0.00139
Si8 0.00005 0.00315 -0.00210
Si9 -0.00003 -0.00156 -0.00270
Si10 -0.00018 0.00121 0.00193
Si11 0.00020 0.00049 0.00400
Si12 -0.00012 0.00199 -0.00349
Si13 -0.00001 -0.00061 0.00144
Si14 0.00011 0.00957 0.02065
Si15 0.00128 -0.01919 0.01287
Si16 -0.00001 0.00110 0.00428
Si17 0.00001 -0.00192 0.00874
Si18 -0.00474 -0.02642 -0.11624
Si19 0.00000 -0.00214 0.00367
Si20 0.00000 0.00185 -0.00243
Si21 0.00011 -0.00141 -0.00031
Si22 0.00004 0.00167 0.00364
Si23 0.00008 -0.00169 0.00194
Si24 -0.00008 -0.00080 -0.00355
Ni1 -0.00007 0.00106 -0.00056
Ni2 0.00018 -0.00110 -0.00017
Ni3 -0.00014 0.00046 -0.00130
Ni4 0.00018 0.00042 -0.00066
Ni5 -0.00009 0.00072 0.00005
Ni6 0.00001 -0.00080 -0.00023
Ni7 0.00015 0.00190 0.00072
Ni8 -0.00010 0.00019 -0.00359
Ni9 -0.00002 0.00029 0.00095
Ni10 -0.00017 -0.00056 0.00017
Ni11 0.00005 0.00052 0.00113
Ni12 -0.00004 -0.00153 0.00279
Ni13 -0.00008 0.00041 -0.00272
Ni14 0.00288 0.01916 0.02050
Ni15 0.00003 0.00064 -0.00105
Ni16 0.00024 0.00021 -0.00039
Ni17 -0.00009 0.01223 -0.00286
Ni18 -0.00002 -0.00101 -0.00901
Ni19 0.00011 -0.00167 0.00543
Ni20 -0.00015 -0.00043 -0.00073
Ni21 0.00001 0.00054 -0.00109
Ni22 -0.00005 0.00070 0.00763
Ni23 -0.00010 0.00030 -0.00182
Ni24 0.00001 -0.00036 -0.00202
In1 0.00016 0.00087 -0.00132
In2 -0.00024 -0.00073 0.00123
In3 -0.00014 -0.00026 0.00046
In4 0.00002 -0.00413 -0.00421
In5 0.00014 -0.00046 -0.00054
In6 0.00024 -0.00129 0.00425
In7 -0.00037 -0.00176 0.00570
In8 -0.00008 -0.00345 -0.00100
In9 0.00075 -0.01241 0.01033
In10 -0.00017 0.01898 0.04373
In11 -0.00005 0.00013 -0.00019
In12 0.00004 0.00703 0.00073
In13 0.00013 -0.00201 -0.01324
In14 -0.00001 0.00408 0.00412
In15 0.00003 0.00372 0.00143
In16 0.00005 -0.00242 0.00093

Si18 moved by -0.00052 -0.00051 -0.01498
Si1 0.00001 -0.00269 0.00304
Si2 -0.00005 0.00204 -0.00232
Si3 -0.00003 -0.00099 -0.00095
Si4 -0.00003 0.00073 0.00228
Si5 0.00008 -0.00013 0.00274
Si6 0.00003 -0.00009 -0.00209
Si7 0.00002 -0.00246 0.00129
Si8 0.00005 0.00308 -0.00223
Si9 -0.00002 -0.00153 -0.00279
Si10 -0.00018 0.00121 0.00200
Si11 0.00020 0.00056 0.00404
Si12 -0.00014 0.00198 -0.00318
Si13 -0.00006 0.00020 0.00246
Si14 -0.00008 -0.00534 -0.02681
Si15 -0.00145 0.01843 -0.01657
Si16 0.00001 -0.00092 -0.00099
Si17 -0.00019 0.00090 -0.00394
Si18 0.00524 0.02682 0.10971
Si19 -0.00009 -0.00347 0.00073
Si20 -0.00002 0.00163 -0.00198
Si21 0.00011 -0.00136 -0.00118
Si22 0.00007 0.00133 0.00165
Si23 0.00010 -0.00186 0.00394
Si24 -0.00009 -0.00052 -0.00324
Ni1 -0.00008 0.00103 -0.00027
Ni2 0.00019 -0.00113 -0.00017
Ni3 -0.00013 0.00042 -0.00113
Ni4 0.00018 0.00059 -0.00070
Ni5 -0.00008 0.00076 -0.00006
Ni6 0.00000 -0.00077 -0.00042
Ni7 0.00015 0.00177 0.00086
Ni8 -0.00011 0.00009 -0.00345
Ni9 -0.00002 0.00030 0.00103
Ni10 -0.00016 -0.00056 0.00016
Ni11 0.00006 0.00057 0.00096
Ni12 -0.00005 -0.00157 0.00271
Ni13 -0.00014 0.00074 0.00146
Ni14 -0.00291 -0.02145 -0.02113
Ni15 0.00002 0.00005 -0.00114
Ni16 0.00023 0.00016 -0.00135
Ni17 0.00002 -0.01135 0.00286
Ni18 0.00004 0.00028 0.00840
Ni19 0.00009 0.00115 0.00180
Ni20 -0.00015 0.00020 -0.00048
Ni21 0.00016 -0.00128 0.00308
Ni22 -0.00018 -0.00156 -0.00613
Ni23 -0.00009 0.00045 -0.00124
Ni24 0.00001 -0.00068 -0.00017
In1 0.00015 0.00085 -0.00132
In2 -0.00024 -0.00074 0.00120
In3 -0.00017 0.00066 0.00117
In4 0.00001 -0.00422 -0.00424
In5 0.00013 -0.00041 -0.00058
In6 0.00025 -0.00131 0.00419
In7 -0.00036 -0.00172 0.00566
In8 -0.00006 -0.00355 -0.00116
In9 -0.00051 0.01362 -0.01130
In10 0.00004 -0.01945 -0.03840
In11 -0.00006 0.00042 0.00019
In12 0.00003 0.00712 0.00035
In13 0.00013 -0.00207 -0.01279
In14 0.00000 0.00391 0.00412
In15 0.00004 0.00336 0.00080
In16 0.00005 -0.00222 0.00102

Si19 moved by 0.01500 0.00000 0.00000
Si1 -0.00001 -0.00270 0.00310
Si2 -0.00005 0.00209 -0.00231
Si3 -0.00003 -0.00101 -0.00094
Si4 -0.00003 0.00076 0.00230
Si5 0.00009 -0.00016 0.00269
Si6 0.00004 -0.00007 -0.00213
Si7 0.00002 -0.00246 0.00134
Si8 0.00002 0.00312 -0.00217
Si9 -0.00001 -0.00155 -0.00275
Si10 -0.00018 0.00121 0.00196
Si11 0.00019 0.00052 0.00402
Si12 -0.00014 0.00199 -0.00334
Si13 -0.00006 -0.00021 0.00196
Si14 0.01976 0.00240 -0.00250
Si15 0.00105 -0.00071 -0.00191
Si16 0.00001 0.00010 0.00168
Si17 -0.00010 -0.00051 0.00232
Si18 0.00133 0.00018 -0.00223
Si19 -0.20915 -0.00304 0.00154
Si20 -0.00014 0.00174 -0.00220
Si21 0.00018 -0.00138 -0.00074
Si22 0.00480 0.00151 0.00259
Si23 0.00412 -0.00182 0.00293
Si24 -0.00010 -0.00066 -0.00339
Ni1 -0.00007 0.00104 -0.00042
Ni2 0.00018 -0.00111 -0.00018
Ni3 -0.00014 0.00044 -0.00122
Ni4 0.00020 0.00050 -0.00068
Ni5 -0.00009 0.00074 -0.00001
Ni6 0.00000 -0.00079 -0.00032
Ni7 0.00015 0.00184 0.00079
Ni8 -0.00010 0.00014 -0.00352
Ni9 -0.00001 0.00030 0.00099
Ni10 -0.00016 -0.00056 0.00016
Ni11 0.00007 0.00054 0.00104
Ni12 -0.00004 -0.00155 0.00275
Ni13 -0.00012 0.00057 -0.00066
Ni14 0.00089 -0.00079 -0.00025
Ni15 0.00006 0.00036 -0.00110
Ni16 0.00028 0.00017 -0.00088
Ni17 0.00077 0.00064 -0.00013
Ni18 -0.00004 -0.00038 -0.00035
Ni19 0.04462 -0.00042 0.00214
Ni20 -0.00010 -0.00012 -0.00061
Ni21 0.07839 0.00142 0.00232
Ni22 0.05075 -0.00182 0.00161
Ni23 -0.00009 0.00038 -0.00154
Ni24 0.00170 -0.00052 -0.00113
In1 0.00015 0.00086 -0.00132
In2 -0.00023 -0.00074 0.00121
In3 0.00031 0.00020 0.00079
In4 0.00013 -0.00417 -0.00423
In5 0.00011 -0.00043 -0.00056
In6 0.00024 -0.00130 0.00422
In7 -0.00036 -0.00175 0.00568
In8 -0.00007 -0.00351 -0.00108
In9 0.00061 0.00081 -0.00057
In10 -0.00013 -0.00088 0.00147
In11 -0.00014 0.00027 0.00000
In12 0.00004 0.00708 0.00054
In13 0.00011 -0.00204 -0.01301
In14 0.00025 0.00399 0.00412
In15 0.00017 0.00355 0.00112
In16 0.00004 -0.00232 0.00098

Si19 moved by -0.01500 0.00000 0.00000
Si1 0.00003 -0.00269 0.00310
Si2 -0.00004 0.00207 -0.00232
Si3 -0.00003 -0.00100 -0.00095
Si4 -0.00004 0.00076 0.00230
Si5 0.00009 -0.00015 0.00271
Si6 0.00003 -0.00007 -0.00212
Si7 0.00002 -0.00245 0.00134
Si8 0.00008 0.00311 -0.00217
Si9 -0.00004 -0.00155 -0.00275
Si10 -0.00018 0.00121 0.00197
Si11 0.00021 0.00052 0.00403
Si12 -0.00012 0.00199 -0.00334
Si13 -0.00001 -0.00021 0.00194
Si14 -0.01974 0.00238 -0.00249
Si15 -0.00112 -0.00071 -0.00192
Si16 -0.00002 0.00010 0.00167
Si17 -0.00009 -0.00050 0.00231
Si18 -0.00110 0.00018 -0.00225
Si19 0.20905 -0.00303 0.00170
Si20 0.00011 0.00175 -0.00219
Si21 0.00004 -0.00138 -0.00074
Si22 -0.00469 0.00152 0.00260
Si23 -0.00394 -0.00182 0.00293
Si24 -0.00007 -0.00066 -0.00339
Ni1 -0.00008 0.00104 -0.00042
Ni2 0.00019 -0.00112 -0.00017
Ni3 -0.00014 0.00043 -0.00122
Ni4 0.00016 0.00050 -0.00068
Ni5 -0.00008 0.00074 -0.00001
Ni6 0.00001 -0.00078 -0.00033
Ni7 0.00015 0.00183 0.00079
Ni8 -0.00012 0.00015 -0.00351
Ni9 -0.00003 0.00030 0.00099
Ni10 -0.00017 -0.00056 0.00016
Ni11 0.00004 0.00055 0.00105
Ni12 -0.00004 -0.00155 0.00274
Ni13 -0.00011 0.00056 -0.00064
Ni14 -0.00071 -0.00080 -0.00026
Ni15 -0.00002 0.00036 -0.00110
Ni16 0.00019 0.00017 -0.00087
Ni17 -0.00084 0.00064 -0.00012
Ni18 0.00006 -0.00038 -0.00034
Ni19 -0.04442 -0.00042 0.00206
Ni20 -0.00020 -0.00011 -0.00063
Ni21 -0.07822 0.00140 0.00227
Ni22 -0.05098 -0.00179 0.00158
Ni23 -0.00011 0.00037 -0.00154
Ni24 -0.00167 -0.00052 -0.00113
In1 0.00015 0.00086 -0.00132
In2 -0.00025 -0.00074 0.00121
In3 -0.00062 0.00020 0.00079
In4 -0.00010 -0.00417 -0.00423
In5 0.00015 -0.00044 -0.00056
In6 0.00026 -0.00130 0.00422
In7 -0.00037 -0.00174 0.00569
In8 -0.00007 -0.00349 -0.00109
In9 -0.00042 0.00082 -0.00056
In10 0.00002 -0.00089 0.00147
In11 0.00003 0.00027 0.00001
In12 0.00002 0.00707 0.00054
In13 0.00015 -0.00205 -0.01301
In14 -0.00025 0.00399 0.00412
In15 -0.00010 0.00354 0.00112
In16 0.00005 -0.00231 0.00096

Si19 moved by 0.00000 0.01500 0.00001
Si1 0.00002 -0.00270 0.00314
Si2 -0.00005 0.00210 -0.00239
Si3 -0.00003 -0.00103 -0.00095
Si4 -0.00003 0.00078 0.00227
Si5 0.00008 -0.00011 0.00274
Si6 0.00004 -0.00007 -0.00207
Si7 0.00001 -0.00247 0.00137
Si8 0.00005 0.00314 -0.00229
Si9 -0.00003 -0.00150 -0.00274
Si10 -0.00017 0.00123 0.00196
Si11 0.00021 0.00048 0.00397
Si12 -0.00012 0.00190 -0.00357
Si13 -0.00003 -0.00020 0.00191
Si14 0.00001 0.02347 0.00633
Si15 -0.00005 -0.00256 -0.00154
Si16 0.00000 0.00002 0.00165
Si17 -0.00010 -0.00057 0.00244
Si18 0.00013 0.00018 -0.00157
Si19 -0.00007 -0.08918 -0.02384
Si20 -0.00001 0.00171 -0.00210
Si21 0.00010 -0.00140 -0.00064
Si22 0.00008 0.01210 0.00332
Si23 0.00008 0.00163 0.00844
Si24 -0.00008 -0.00076 -0.00336
Ni1 -0.00007 0.00110 -0.00051
Ni2 0.00020 -0.00114 -0.00015
Ni3 -0.00013 0.00046 -0.00120
Ni4 0.00017 0.00040 -0.00057
Ni5 -0.00008 0.00075 -0.00001
Ni6 0.00000 -0.00078 -0.00030
Ni7 0.00015 0.00188 0.00081
Ni8 -0.00011 0.00009 -0.00357
Ni9 -0.00003 0.00031 0.00100
Ni10 -0.00015 -0.00056 0.00017
Ni11 0.00005 0.00057 0.00127
Ni12 -0.00005 -0.00156 0.00276
Ni13 -0.00011 0.00057 -0.00039
Ni14 0.00009 -0.00132 0.00004
Ni15 0.00002 0.00030 -0.00104
Ni16 0.00024 0.00033 -0.00103
Ni17 -0.00002 0.00115 -0.00016
Ni18 0.00001 -0.00037 -0.00026
Ni19 0.00010 0.00166 0.00341
Ni20 -0.00014 -0.00009 -0.00064
Ni21 0.00009 0.02812 0.01881
Ni22 -0.00011 0.02369 -0.00836
Ni23 -0.00009 0.00045 -0.00163
Ni24 0.00002 -0.00135 -0.00067
In1 0.00015 0.00086 -0.00136
In2 -0.00024 -0.00075 0.00122
In3 -0.00016 -0.00074 0.00046
In4 0.00002 -0.00432 -0.00424
In5 0.00014 -0.00036 -0.00068
In6 0.00025 -0.00129 0.00424
In7 -0.00037 -0.00176 0.00573
In8 -0.00008 -0.00334 -0.00103
In9 0.00009 0.00106 -0.00094
In10 -0.00005 -0.00129 0.00133
In11 -0.00005 0.00010 -0.00004
In12 0.00002 0.00706 0.00052
In13 0.00013 -0.00199 -0.01302
In14 -0.00001 0.00391 0.00438
In15 0.00004 0.00435 0.00219
In16 0.00004 -0.00231 0.00097

Si19 moved by 0.00000 -0.01500 -0.00001
Si1 0.00001 -0.00268 0.00305
Si2 -0.00004 0.00206 -0.00224
Si3 -0.00003 -0.00098 -0.00094
Si4 -0.00003 0.00074 0.00233
Si5 0.00010 -0.00019 0.00266
Si6 0.00003 -0.00007 -0.00218
Si7 0.00003 -0.00244 0.00131
Si8 0.00005 0.00309 -0.00205
Si9 -0.00002 -0.00159 -0.00275
Si10 -0.00019 0.00118 0.00197
Si11 0.00019 0.00056 0.00407
Si12 -0.00014 0.00208 -0.00312
Si13 -0.00003 -0.00023 0.00199
Si14 0.00001 -0.01838 -0.01055
Si15 -0.00003 0.00106 -0.00236
Si16 -0.00001 0.00018 0.00169
Si17 -0.00008 -0.00044 0.00219
Si18 0.00011 0.00030 -0.00291
Si19 -0.00002 0.08346 0.02617
Si20 -0.00002 0.00178 -0.00229
Si21 0.00012 -0.00136 -0.00084
Si22 0.00004 -0.00911 0.00174
Si23 0.00010 -0.00523 -0.00266
Si24 -0.00009 -0.00057 -0.00343
Ni1 -0.00007 0.00098 -0.00033
Ni2 0.00018 -0.00109 -0.00019
Ni3 -0.00014 0.00042 -0.00123
Ni4 0.00018 0.00060 -0.00078
Ni5 -0.00009 0.00073 -0.00001
Ni6 0.00001 -0.00079 -0.00035
Ni7 0.00015 0.00179 0.00078
Ni8 -0.00011 0.00019 -0.00346
Ni9 -0.00001 0.00029 0.00098
Ni10 -0.00017 -0.00056 0.00016
Ni11 0.00006 0.00052 0.00083
Ni12 -0.00004 -0.00153 0.00274
Ni13 -0.00012 0.00056 -0.00090
Ni14 0.00009 -0.00031 -0.00053
Ni15 0.00003 0.00042 -0.00115
Ni16 0.00024 0.00001 -0.00072
Ni17 -0.00005 0.00016 -0.00001
Ni18 0.00002 -0.00038 -0.00041
Ni19 0.00010 -0.00224 0.00398
Ni20 -0.00016 -0.00014 -0.00060
Ni21 0.00008 -0.02851 -0.01600
Ni22 -0.00012 -0.02516 0.01055
Ni23 -0.00010 0.00030 -0.00145
Ni24 0.00000 0.00048 -0.00178
In1 0.00016 0.00086 -0.00128
In2 -0.00024 -0.00073 0.00120
In3 -0.00015 0.00114 0.00115
In4 0.00002 -0.00403 -0.00422
In5 0.00013 -0.00051 -0.00044
In6 0.00024 -0.00131 0.00420
In7 -0.00036 -0.00172 0.00564
In8 -0.00007 -0.00365 -0.00113
In9 0.00009 0.00056 -0.00019
In10 -0.00005 -0.00048 0.00161
In11 -0.00006 0.00043 0.00004
In12 0.00005 0.00709 0.00056
In13 0.00013 -0.00210 -0.01300
In14 0.00000 0.00407 0.00388
In15 0.00003 0.00273 0.00006
In16 0.00005 -0.00233 0.00097

Si19 moved by 0.00052 0.00051 0.01498
Si1 0.00001 -0.00273 0.00328
Si2 -0.00004 0.00211 -0.00235
Si3 -0.00003 -0.00100 -0.00094
Si4 -0.00003 0.00074 0.00236
Si5 0.00009 -0.00016 0.00278
Si6 0.00003 -0.00010 -0.00214
Si7 0.00001 -0.00247 0.00133
Si8 0.00005 0.00301 -0.00229
Si9 -0.00003 -0.00153 -0.00279
Si10 -0.00018 0.00118 0.00198
Si11 0.00019 0.00051 0.00405
Si12 -0.00013 0.00230 -0.00369
Si13 -0.00004 -0.00040 0.00201
Si14 0.00069 0.01167 0.00442
Si15 0.00000 -0.00047 0.00903
Si16 0.00000 0.00021 0.00168
Si17 -0.00009 -0.00053 0.00207
Si18 0.00016 -0.00066 -0.00072
Si19 -0.00735 -0.03091 -0.09860
Si20 -0.00002 0.00197 -0.00194
Si21 0.00011 -0.00135 -0.00068
Si22 0.00022 0.00403 -0.00361
Si23 0.00022 0.00533 0.02374
Si24 -0.00009 -0.00072 -0.00357
Ni1 -0.00008 0.00105 -0.00059
Ni2 0.00019 -0.00114 -0.00017
Ni3 -0.00013 0.00046 -0.00131
Ni4 0.00018 0.00055 -0.00064
Ni5 -0.00009 0.00074 -0.00003
Ni6 0.00000 -0.00075 -0.00034
Ni7 0.00015 0.00178 0.00082
Ni8 -0.00010 0.00026 -0.00327
Ni9 -0.00002 0.00030 0.00104
Ni10 -0.00016 -0.00053 0.00015
Ni11 0.00005 0.00058 0.00123
Ni12 -0.00005 -0.00152 0.00273
Ni13 -0.00012 0.00068 -0.00122
Ni14 0.00012 -0.00177 0.00215
Ni15 0.00002 0.00036 -0.00132
Ni16 0.00024 0.00008 -0.00082
Ni17 0.00000 0.00034 0.00036
Ni18 0.00001 -0.00055 -0.00031
Ni19 0.00156 0.00541 0.02932
Ni20 -0.00014 -0.00007 -0.00062
Ni21 0.00291 0.01464 0.01471
Ni22 0.00168 -0.00875 0.01423
Ni23 -0.00010 0.00043 -0.00141
Ni24 0.00008 -0.00361 0.00555
In1 0.00016 0.00085 -0.00131
In2 -0.00024 -0.00073 0.00127
In3 -0.00013 0.00028 0.00486
In4 0.00003 -0.00381 -0.00491
In5 0.00013 -0.00043 -0.00063
In6 0.00024 -0.00134 0.00425
In7 -0.00036 -0.00168 0.00564
In8 -0.00007 -0.00352 -0.00115
In9 0.00011 0.00107 -0.00021
In10 -0.00006 -0.00069 0.00146
In11 -0.00006 0.00053 0.00079
In12 0.00004 0.00711 0.00057
In13 0.00013 -0.00205 -0.01318
In14 0.00000 0.00345 0.00416
In15 0.00004 0.00425 0.00183
In16 0.00005 -0.00230 0.00090

Si19 moved by -0.00052 -0.00051 -0.01498
Si1 0.00001 -0.00266 0.00291
Si2 -0.00005 0.00205 -0.00228
Si3 -0.00003 -0.00101 -0.00095
Si4 -0.00004 0.00078 0.00224
Si5 0.00008 -0.00015 0.00263
Si6 0.00003 -0.00004 -0.00211
Si7 0.00002 -0.00244 0.00134
Si8 0.00005 0.00323 -0.00204
Si9 -0.00002 -0.00157 -0.00270
Si10 -0.00018 0.00123 0.00195
Si11 0.00021 0.00053 0.00398
Si12 -0.00013 0.00168 -0.00297
Si13 -0.00003 -0.00003 0.00187
Si14 -0.00067 -0.00629 -0.00961
Si15 -0.00007 -0.00106 -0.01283
Si16 -0.00001 -0.00001 0.00166
Si17 -0.00009 -0.00049 0.00257
Si18 0.00008 0.00103 -0.00377
Si19 0.00718 0.02484 0.10632
Si20 -0.00001 0.00153 -0.00247
Si21 0.00011 -0.00141 -0.00080
Si22 -0.00011 -0.00109 0.00920
Si23 -0.00004 -0.00937 -0.01874
Si24 -0.00009 -0.00060 -0.00321
Ni1 -0.00007 0.00103 -0.00025
Ni2 0.00019 -0.00109 -0.00018
Ni3 -0.00014 0.00042 -0.00113
Ni4 0.00018 0.00045 -0.00072
Ni5 -0.00008 0.00075 0.00002
Ni6 0.00000 -0.00082 -0.00031
Ni7 0.00015 0.00190 0.00076
Ni8 -0.00011 0.00003 -0.00377
Ni9 -0.00002 0.00029 0.00094
Ni10 -0.00017 -0.00059 0.00018
Ni11 0.00006 0.00050 0.00085
Ni12 -0.00004 -0.00158 0.00277
Ni13 -0.00011 0.00044 -0.00005
Ni14 0.00007 0.00011 -0.00241
Ni15 0.00002 0.00035 -0.00087
Ni16 0.00024 0.00026 -0.00090
Ni17 -0.00007 0.00095 -0.00052
Ni18 0.00001 -0.00019 -0.00036
Ni19 -0.00158 -0.00617 -0.02346
Ni20 -0.00016 -0.00017 -0.00062
Ni21 -0.00254 -0.01516 -0.01285
Ni22 -0.00180 0.00774 -0.01283
Ni23 -0.00010 0.00032 -0.00167
Ni24 -0.00005 0.00325 -0.00900
In1 0.00015 0.00088 -0.00133
In2 -0.00024 -0.00074 0.00115
In3 -0.00018 0.00013 -0.00336
In4 0.00001 -0.00454 -0.00353
In5 0.00013 -0.00044 -0.00050
In6 0.00025 -0.00125 0.00419
In7 -0.00037 -0.00180 0.00573
In8 -0.00007 -0.00348 -0.00101
In9 0.00008 0.00056 -0.00096
In10 -0.00005 -0.00108 0.00148
In11 -0.00005 0.00001 -0.00080
In12 0.00003 0.00704 0.00050
In13 0.00013 -0.00203 -0.01285
In14 -0.00001 0.00455 0.00406
In15 0.00003 0.00281 0.00037
In16 0.00004 -0.00233 0.00105

Si20 moved by 0.01500 0.00000 0.00000
Si1 0.00001 -0.00269 0.00309
Si2 -0.00004 0.00208 -0.00232
Si3 -0.00002 -0.00100 -0.00095
Si4 -0.00003 0.00075 0.00230
Si5 0.00009 -0.00015 0.00270
Si6 0.00004 -0.00007 -0.00212
Si7 0.00001 -0.00245 0.00135
Si8 0.00004 0.00311 -0.00217
Si9 -0.00002 -0.00155 -0.00274
Si10 -0.00021 0.00121 0.00197
Si11 0.00021 0.00052 0.00403
Si12 -0.00013 0.00199 -0.00334
Si13 0.01975 -0.00016 0.00185
Si14 -0.00002 0.00243 -0.00261
Si15 -0.00003 -0.00071 -0.00195
Si16 0.00088 0.00010 0.00163
Si17 0.00133 -0.00050 0.00233
Si18 0.00016 0.00018 -0.00221
Si19 -0.00017 -0.00284 0.00222
Si20 -0.20967 0.00189 -0.00164
Si21 0.00472 -0.00139 -0.00069
Si22 0.00015 0.00150 0.00265
Si23 0.00003 -0.00178 0.00294
Si24 0.00324 -0.00062 -0.00338
Ni1 -0.00007 0.00105 -0.00042
Ni2 0.00020 -0.00112 -0.00017
Ni3 -0.00012 0.00044 -0.00121
Ni4 0.00018 0.00050 -0.00068
Ni5 -0.00009 0.00074 -0.00001
Ni6 0.00001 -0.00078 -0.00032
Ni7 0.00013 0.00183 0.00078
Ni8 -0.00011 0.00014 -0.00352
Ni9 -0.00003 0.00030 0.00099
Ni10 -0.00016 -0.00056 0.00016
Ni11 0.00006 0.00054 0.00104
Ni12 0.00000 -0.00155 0.00274
Ni13 0.00079 0.00054 -0.00064
Ni14 0.00014 -0.00082 -0.00025
Ni15 0.08006 -0.00143 -0.00231
Ni16 0.04956 0.00158 -0.00175
Ni17 -0.00015 0.00066 -0.00012
Ni18 0.00083 -0.00036 -0.00033
Ni19 0.00013 -0.00026 0.00362
Ni20 0.04526 0.00002 0.00093
Ni21 0.00012 -0.00039 0.00105
Ni22 -0.00007 -0.00042 0.00073
Ni23 0.00158 0.00039 -0.00151
Ni24 0.00002 -0.00052 -0.00111
In1 0.00014 0.00086 -0.00131
In2 -0.00024 -0.00074 0.00121
In3 -0.00018 0.00019 0.00080
In4 0.00001 -0.00418 -0.00422
In5 0.00013 -0.00044 -0.00056
In6 0.00025 -0.00131 0.00422
In7 -0.00037 -0.00174 0.00568
In8 -0.00008 -0.00350 -0.00108
In9 -0.00003 0.00081 -0.00057
In10 0.00050 -0.00089 0.00145
In11 -0.00005 0.00028 0.00000
In12 0.00011 0.00709 0.00054
In13 0.00094 -0.00204 -0.01299
In14 0.00001 0.00399 0.00412
In15 0.00005 0.00355 0.00111
In16 0.00021 -0.00232 0.00096

Si20 moved by -0.01500 0.00000 0.00000
Si1 0.00002 -0.00270 0.00310
Si2 -0.00005 0.00208 -0.00232
Si3 -0.00004 -0.00101 -0.00094
Si4 -0.00003 0.00077 0.00230
Si5 0.00009 -0.00015 0.00270
Si6 0.00003 -0.00007 -0.00213
Si7 0.00003 -0.00246 0.00133
Si8 0.00006 0.00313 -0.00217
Si9 -0.00003 -0.00155 -0.00275
Si10 -0.00015 0.00121 0.00196
Si11 0.00019 0.00053 0.00401
Si12 -0.00013 0.00198 -0.00334
Si13 -0.01981 -0.00018 0.00184
Si14 0.00004 0.00243 -0.00262
Si15 -0.00004 -0.00072 -0.00195
Si16 -0.00088 0.00009 0.00163
Si17 -0.00151 -0.00050 0.00235
Si18 0.00007 0.00019 -0.00223
Si19 0.00008 -0.00284 0.00222
Si20 0.20964 0.00206 -0.00157
Si21 -0.00450 -0.00139 -0.00067
Si22 -0.00004 0.00151 0.00265
Si23 0.00015 -0.00178 0.00294
Si24 -0.00341 -0.00063 -0.00338
Ni1 -0.00007 0.00104 -0.00041
Ni2 0.00017 -0.00111 -0.00018
Ni3 -0.00015 0.00044 -0.00122
Ni4 0.00018 0.00050 -0.00068
Ni5 -0.00008 0.00074 0.00000
Ni6 0.00000 -0.00079 -0.00033
Ni7 0.00017 0.00184 0.00080
Ni8 -0.00010 0.00014 -0.00351
Ni9 0.00000 0.00029 0.00099
Ni10 -0.00017 -0.00056 0.00017
Ni11 0.00005 0.00054 0.00105
Ni12 -0.00009 -0.00155 0.00276
Ni13 -0.00102 0.00053 -0.00064
Ni14 0.00005 -0.00082 -0.00024
Ni15 -0.08002 -0.00148 -0.00241
Ni16 -0.04908 0.00148 -0.00171
Ni17 0.00008 0.00066 -0.00010
Ni18 -0.00081 -0.00036 -0.00032
Ni19 0.00007 -0.00027 0.00361
Ni20 -0.04556 0.00004 0.00088
Ni21 0.00005 -0.00038 0.00105
Ni22 -0.00015 -0.00043 0.00074
Ni23 -0.00178 0.00038 -0.00150
Ni24 0.00000 -0.00051 -0.00110
In1 0.00017 0.00086 -0.00132
In2 -0.00025 -0.00074 0.00121
In3 -0.00013 0.00020 0.00081
In4 0.00002 -0.00417 -0.00422
In5 0.00014 -0.00043 -0.00057
In6 0.00024 -0.00128 0.00423
In7 -0.00036 -0.00175 0.00568
In8 -0.00007 -0.00350 -0.00108
In9 0.00022 0.00081 -0.00059
In10 -0.00060 -0.00089 0.00146
In11 -0.00006 0.00027 0.00000
In12 -0.00004 0.00707 0.00054
In13 -0.00068 -0.00204 -0.01299
In14 -0.00002 0.00400 0.00411
In15 0.00002 0.00354 0.00112
In16 -0.00012 -0.00232 0.00096

Si20 moved by 0.00000 0.01500 0.00001
Si1 0.00002 -0.00268 0.00308
Si2 -0.00005 0.00211 -0.00228
Si3 -0.00003 -0.00102 -0.00097
Si4 -0.00003 0.00071 0.00231
Si5 0.00009 -0.00012 0.00271
Si6 0.00004 -0.00007 -0.00209
Si7 0.00002 -0.00255 0.00135
Si8 0.00006 0.00310 -0.00215
Si9 -0.00002 -0.00153 -0.00272
Si10 -0.00018 0.00132 0.00197
Si11 0.00020 0.00072 0.00414
Si12 -0.00014 0.00196 -0.00338
Si13 -0.00005 0.01909 0.01026
Si14 0.00001 0.00251 -0.00263
Si15 -0.00003 -0.00082 -0.00203
Si16 0.00000 -0.00148 0.00226
Si17 -0.00009 -0.00077 0.00290
Si18 0.00011 0.00017 -0.00211
Si19 -0.00005 -0.00288 0.00244
Si20 -0.00012 -0.08207 -0.02784
Si21 0.00011 0.00916 -0.00017
Si22 0.00005 0.00150 0.00271
Si23 0.00011 -0.00195 0.00304
Si24 -0.00008 0.00260 0.00254
Ni1 -0.00008 0.00102 -0.00036
Ni2 0.00019 -0.00106 -0.00028
Ni3 -0.00013 0.00045 -0.00119
Ni4 0.00018 0.00051 -0.00070
Ni5 -0.00009 0.00068 -0.00002
Ni6 0.00000 -0.00080 -0.00038
Ni7 0.00015 0.00180 0.00091
Ni8 -0.00011 0.00018 -0.00354
Ni9 -0.00002 0.00042 0.00094
Ni10 -0.00017 -0.00071 0.00025
Ni11 0.00007 0.00055 0.00108
Ni12 -0.00004 -0.00173 0.00282
Ni13 -0.00012 0.00021 -0.00006
Ni14 0.00009 -0.00082 0.00005
Ni15 0.00005 0.02862 0.01590
Ni16 0.00031 0.02415 -0.01044
Ni17 -0.00004 0.00063 0.00004
Ni18 0.00002 0.00014 -0.00061
Ni19 0.00010 -0.00026 0.00353
Ni20 -0.00014 0.00147 -0.00105
Ni21 0.00008 -0.00045 0.00107
Ni22 -0.00010 -0.00024 0.00052
Ni23 -0.00009 -0.00056 0.00071
Ni24 0.00001 -0.00043 -0.00121
In1 0.00015 0.00085 -0.00135
In2 -0.00025 -0.00073 0.00116
In3 -0.00015 0.00023 0.00086
In4 0.00001 -0.00419 -0.00424
In5 0.00014 -0.00044 -0.00054
In6 0.00025 -0.00131 0.00396
In7 -0.00037 -0.00178 0.00544
In8 -0.00007 -0.00346 -0.00107
In9 0.00010 0.00054 -0.00082
In10 -0.00005 -0.00065 0.00084
In11 -0.00005 0.00020 0.00003
In12 0.00004 0.00669 0.00040
In13 0.00013 -0.00225 -0.01303
In14 0.00000 0.00397 0.00409
In15 0.00003 0.00358 0.00108
In16 0.00004 -0.00204 0.00184

Si20 moved by 0.00000 -0.01500 -0.00001
Si1 0.00001 -0.00271 0.00311
Si2 -0.00004 0.00206 -0.00236
Si3 -0.00003 -0.00098 -0.00092
Si4 -0.00003 0.00081 0.00228
Si5 0.00009 -0.00019 0.00269
Si6 0.00003 -0.00008 -0.00216
Si7 0.00002 -0.00236 0.00133
Si8 0.00005 0.00314 -0.00218
Si9 -0.00002 -0.00156 -0.00277
Si10 -0.00018 0.00110 0.00196
Si11 0.00020 0.00032 0.00390
Si12 -0.00012 0.00201 -0.00330
Si13 -0.00002 -0.01968 -0.00732
Si14 0.00001 0.00235 -0.00260
Si15 -0.00004 -0.00062 -0.00187
Si16 -0.00001 0.00172 0.00111
Si17 -0.00009 -0.00035 0.00176
Si18 0.00012 0.00020 -0.00233
Si19 -0.00004 -0.00280 0.00200
Si20 0.00009 0.08564 0.02554
Si21 0.00011 -0.01192 -0.00108
Si22 0.00006 0.00151 0.00259
Si23 0.00008 -0.00161 0.00283
Si24 -0.00009 -0.00393 -0.00923
Ni1 -0.00007 0.00107 -0.00048
Ni2 0.00019 -0.00117 -0.00007
Ni3 -0.00014 0.00043 -0.00124
Ni4 0.00018 0.00049 -0.00066
Ni5 -0.00008 0.00080 0.00000
Ni6 0.00001 -0.00077 -0.00027
Ni7 0.00014 0.00188 0.00066
Ni8 -0.00011 0.00011 -0.00349
Ni9 -0.00002 0.00017 0.00105
Ni10 -0.00016 -0.00041 0.00008
Ni11 0.00004 0.00054 0.00101
Ni12 -0.00004 -0.00137 0.00267
Ni13 -0.00011 0.00088 -0.00125
Ni14 0.00010 -0.00082 -0.00055
Ni15 -0.00001 -0.02826 -0.01881
Ni16 0.00017 -0.02320 0.00799
Ni17 -0.00003 0.00067 -0.00027
Ni18 0.00000 -0.00091 -0.00012
Ni19 0.00009 -0.00027 0.00371
Ni20 -0.00016 -0.00167 -0.00035
Ni21 0.00009 -0.00032 0.00103
Ni22 -0.00012 -0.00062 0.00095
Ni23 -0.00010 0.00117 -0.00358
Ni24 0.00001 -0.00060 -0.00100
In1 0.00016 0.00087 -0.00128
In2 -0.00023 -0.00074 0.00126
In3 -0.00016 0.00017 0.00075
In4 0.00003 -0.00416 -0.00421
In5 0.00013 -0.00043 -0.00059
In6 0.00025 -0.00129 0.00449
In7 -0.00037 -0.00171 0.00592
In8 -0.00007 -0.00353 -0.00109
In9 0.00009 0.00109 -0.00033
In10 -0.00006 -0.00113 0.00207
In11 -0.00006 0.00034 -0.00003
In12 0.00003 0.00748 0.00065
In13 0.00013 -0.00183 -0.01299
In14 -0.00001 0.00402 0.00415
In15 0.00004 0.00351 0.00116
In16 0.00006 -0.00257 0.00010

Si20 moved by 0.00052 0.00051 0.01498
Si1 0.00001 -0.00268 0.00312
Si2 -0.00005 0.00208 -0.00225
Si3 -0.00002 -0.00104 -0.00083
Si4 -0.00003 0.00076 0.00232
Si5 0.00009 -0.00015 0.00270
Si6 0.00003 -0.00008 -0.00220
Si7 0.00002 -0.00248 0.00160
Si8 0.00005 0.00313 -0.00221
Si9 -0.00002 -0.00157 -0.00276
Si10 -0.00018 0.00114 0.00195
Si11 0.00020 0.00072 0.00427
Si12 -0.00013 0.00196 -0.00328
Si13 0.00064 0.00877 0.00900
Si14 0.00001 0.00233 -0.00267
Si15 -0.00004 -0.00063 -0.00204
Si16 0.00003 0.00029 0.01252
Si17 -0.00004 -0.00134 0.00389
Si18 0.00011 0.00028 -0.00245
Si19 -0.00006 -0.00275 0.00251
Si20 -0.00721 -0.02758 -0.10482
Si21 0.00026 0.00145 -0.00692
Si22 0.00006 0.00158 0.00278
Si23 0.00009 -0.00183 0.00281
Si24 0.00002 0.00849 0.01848
Ni1 -0.00007 0.00105 -0.00043
Ni2 0.00019 -0.00102 -0.00018
Ni3 -0.00014 0.00044 -0.00117
Ni4 0.00018 0.00052 -0.00072
Ni5 -0.00008 0.00071 -0.00002
Ni6 0.00001 -0.00079 -0.00037
Ni7 0.00015 0.00154 0.00054
Ni8 -0.00011 0.00011 -0.00348
Ni9 -0.00002 0.00031 0.00099
Ni10 -0.00016 -0.00056 -0.00007
Ni11 0.00005 0.00056 0.00102
Ni12 -0.00004 -0.00155 0.00228
Ni13 -0.00008 -0.00039 0.00136
Ni14 0.00010 -0.00080 -0.00066
Ni15 0.00271 0.01572 0.01315
Ni16 0.00187 -0.00814 0.01297
Ni17 -0.00003 0.00044 -0.00012
Ni18 0.00003 -0.00064 0.00002
Ni19 0.00011 -0.00020 0.00346
Ni20 0.00153 0.00641 0.02699
Ni21 0.00009 -0.00036 0.00088
Ni22 -0.00011 -0.00051 0.00076
Ni23 -0.00004 -0.00318 0.00478
Ni24 0.00001 -0.00045 -0.00100
In1 0.00015 0.00085 -0.00137
In2 -0.00024 -0.00071 0.00123
In3 -0.00016 0.00019 0.00072
In4 0.00002 -0.00416 -0.00425
In5 0.00013 -0.00042 -0.00057
In6 0.00025 -0.00189 0.00402
In7 -0.00037 -0.00144 0.00590
In8 -0.00007 -0.00354 -0.00108
In9 0.00009 0.00089 -0.00061
In10 -0.00003 -0.00056 0.00175
In11 -0.00005 0.00030 0.00001
In12 0.00003 0.00694 0.00045
In13 0.00016 -0.00290 -0.00974
In14 0.00000 0.00394 0.00407
In15 0.00004 0.00355 0.00107
In16 0.00006 -0.00108 0.00187

Si20 moved by -0.00052 -0.00051 -0.01498
Si1 0.00001 -0.00271 0.00307
Si2 -0.00004 0.00208 -0.00238
Si3 -0.00003 -0.00097 -0.00106
Si4 -0.00003 0.00076 0.00227
Si5 0.00009 -0.00016 0.00271
Si6 0.00004 -0.00006 -0.00204
Si7 0.00002 -0.00243 0.00108
Si8 0.00005 0.00311 -0.00212
Si9 -0.00002 -0.00152 -0.00274
Si10 -0.00018 0.00128 0.00198
Si11 0.00021 0.00031 0.00378
Si12 -0.00013 0.00201 -0.00339
Si13 -0.00071 -0.00965 -0.00522
Si14 0.00001 0.00254 -0.00254
Si15 -0.00004 -0.00081 -0.00186
Si16 -0.00004 -0.00001 -0.00931
Si17 -0.00014 0.00036 0.00082
Si18 0.00012 0.00010 -0.00200
Si19 -0.00004 -0.00294 0.00197
Si20 0.00727 0.03137 0.09720
Si21 -0.00004 -0.00416 0.00512
Si22 0.00005 0.00143 0.00252
Si23 0.00009 -0.00173 0.00306
Si24 -0.00019 -0.00928 -0.02434
Ni1 -0.00007 0.00104 -0.00040
Ni2 0.00019 -0.00121 -0.00017
Ni3 -0.00013 0.00044 -0.00126
Ni4 0.00018 0.00048 -0.00064
Ni5 -0.00009 0.00078 0.00000
Ni6 0.00000 -0.00078 -0.00028
Ni7 0.00015 0.00213 0.00105
Ni8 -0.00011 0.00018 -0.00355
Ni9 -0.00002 0.00029 0.00100
Ni10 -0.00017 -0.00056 0.00040
Ni11 0.00006 0.00053 0.00107
Ni12 -0.00005 -0.00155 0.00320
Ni13 -0.00015 0.00154 -0.00288
Ni14 0.00009 -0.00084 0.00014
Ni15 -0.00286 -0.01530 -0.01508
Ni16 -0.00150 0.00864 -0.01462
Ni17 -0.00004 0.00086 -0.00013
Ni18 -0.00001 -0.00013 -0.00076
Ni19 0.00009 -0.00032 0.00376
Ni20 -0.00161 -0.00642 -0.02687
Ni21 0.00009 -0.00040 0.00122
Ni22 -0.00012 -0.00035 0.00068
Ni23 -0.00015 0.00334 -0.00667
Ni24 0.00002 -0.00057 -0.00122
In1 0.00016 0.00087 -0.00127
In2 -0.00024 -0.00077 0.00119
In3 -0.00015 0.00021 0.00089
In4 0.00002 -0.00419 -0.00420
In5 0.00013 -0.00046 -0.00056
In6 0.00024 -0.00071 0.00440
In7 -0.00036 -0.00206 0.00545
In8 -0.00007 -0.00345 -0.00108
In9 0.00010 0.00073 -0.00054
In10 -0.00008 -0.00122 0.00123
In11 -0.00006 0.00024 -0.00001
In12 0.00004 0.00719 0.00064
In13 0.00010 -0.00122 -0.01614
In14 -0.00001 0.00405 0.00417
In15 0.00003 0.00354 0.00116
In16 0.00003 -0.00351 0.00010

Si21 moved by 0.01500 0.00000 0.00000
Si1 0.00002 -0.00270 0.00310
Si2 -0.00006 0.00208 -0.00231
Si3 -0.00002 -0.00100 -0.00094
Si4 -0.00003 0.00076 0.00229
Si5 0.00008 -0.00016 0.00271
Si6 0.00001 -0.00007 -0.00213
Si7 0.00000 -0.00245 0.00134
Si8 0.00006 0.00313 -0.00217
Si9 -0.00002 -0.00154 -0.00274
Si10 -0.00015 0.00121 0.00196
Si11 0.00018 0.00052 0.00402
Si12 -0.00014 0.00198 -0.00334
Si13 0.00113 -0.00021 0.00194
Si14 0.00001 0.00243 -0.00262
Si15 -0.00003 -0.00072 -0.00195
Si16 0.00006 0.00009 0.00171
Si17 -0.00028 -0.00051 0.00232
Si18 0.00010 0.00019 -0.00222
Si19 0.00002 -0.00284 0.00222
Si20 0.00459 0.00177 -0.00217
Si21 -0.12494 -0.00208 -0.00324
Si22 0.00001 0.00151 0.00266
Si23 0.00011 -0.00178 0.00293
Si24 0.03676 -0.00149 -0.00270
Ni1 -0.00007 0.00104 -0.00041
Ni2 0.00016 -0.00111 -0.00018
Ni3 -0.00014 0.00044 -0.00122
Ni4 0.00016 0.00050 -0.00068
Ni5 -0.00007 0.00074 0.00000
Ni6 0.00001 -0.00078 -0.00032
Ni7 0.00018 0.00183 0.00078
Ni8 -0.00010 0.00015 -0.00351
Ni9 0.00000 0.00030 0.00099
Ni10 -0.00015 -0.00057 0.00017
Ni11 0.00006 0.00054 0.00104
Ni12 -0.00006 -0.00155 0.00276
Ni13 0.00169 0.00057 -0.00062
Ni14 0.00006 -0.00082 -0.00024
Ni15 0.00121 0.00032 -0.00095
Ni16 0.00693 0.00019 -0.00080
Ni17 0.00001 0.00066 -0.00011
Ni18 -0.00013 -0.00038 -0.00034
Ni19 0.00001 -0.00027 0.00361
Ni20 -0.00639 0.00006 -0.00059
Ni21 0.00008 -0.00038 0.00105
Ni22 -0.00008 -0.00043 0.00074
Ni23 0.07658 0.00171 -0.00005
Ni24 0.00002 -0.00052 -0.00110
In1 0.00015 0.00086 -0.00132
In2 -0.00023 -0.00073 0.00121
In3 -0.00012 0.00019 0.00081
In4 0.00002 -0.00417 -0.00423
In5 0.00014 -0.00044 -0.00057
In6 0.00030 -0.00130 0.00421
In7 -0.00030 -0.00174 0.00568
In8 -0.00007 -0.00349 -0.00108
In9 0.00007 0.00081 -0.00057
In10 -0.00020 -0.00089 0.00147
In11 -0.00006 0.00026 0.00000
In12 -0.00020 0.00709 0.00054
In13 0.00287 -0.00202 -0.01302
In14 -0.00001 0.00400 0.00412
In15 0.00003 0.00354 0.00112
In16 0.00018 -0.00232 0.00099

Si21 moved by -0.01500 0.00000 0.00000
Si1 0.00001 -0.00269 0.00310
Si2 -0.00003 0.00208 -0.00232
Si3 -0.00004 -0.00100 -0.00095
Si4 -0.00003 0.00076 0.00231
Si5 0.00010 -0.00015 0.00270
Si6 0.00006 -0.00007 -0.00212
Si7 0.00004 -0.00245 0.00135
Si8 0.00004 0.00311 -0.00217
Si9 -0.00002 -0.00155 -0.00275
Si10 -0.00021 0.00121 0.00197
Si11 0.00022 0.00052 0.00401
Si12 -0.00012 0.00199 -0.00333
Si13 -0.00119 -0.00020 0.00194
Si14 0.00001 0.00242 -0.00261
Si15 -0.00005 -0.00071 -0.00196
Si16 -0.00006 0.00009 0.00172
Si17 0.00009 -0.00051 0.00231
Si18 0.00013 0.00018 -0.00222
Si19 -0.00012 -0.00283 0.00223
Si20 -0.00462 0.00177 -0.00216
Si21 0.12517 -0.00208 -0.00326
Si22 0.00010 0.00150 0.00265
Si23 0.00007 -0.00178 0.00294
Si24 -0.03693 -0.00153 -0.00271
Ni1 -0.00008 0.00104 -0.00042
Ni2 0.00022 -0.00112 -0.00017
Ni3 -0.00014 0.00043 -0.00122
Ni4 0.00019 0.00050 -0.00068
Ni5 -0.00009 0.00075 -0.00001
Ni6 0.00000 -0.00079 -0.00033
Ni7 0.00012 0.00183 0.00079
Ni8 -0.00011 0.00014 -0.00352
Ni9 -0.00004 0.00029 0.00099
Ni10 -0.00018 -0.00056 0.00016
Ni11 0.00005 0.00055 0.00105
Ni12 -0.00002 -0.00155 0.00274
Ni13 -0.00191 0.00056 -0.00061
Ni14 0.00012 -0.00082 -0.00025
Ni15 -0.00117 0.00032 -0.00094
Ni16 -0.00645 0.00020 -0.00079
Ni17 -0.00008 0.00066 -0.00011
Ni18 0.00015 -0.00038 -0.00035
Ni19 0.00019 -0.00026 0.00362
Ni20 0.00608 0.00007 -0.00058
Ni21 0.00010 -0.00038 0.00105
Ni22 -0.00014 -0.00043 0.00073
Ni23 -0.07677 0.00171 -0.00007
Ni24 0.00000 -0.00051 -0.00111
In1 0.00015 0.00087 -0.00132
In2 -0.00025 -0.00074 0.00121
In3 -0.00019 0.00020 0.00080
In4 0.00001 -0.00418 -0.00422
In5 0.00012 -0.00043 -0.00056
In6 0.00020 -0.00130 0.00422
In7 -0.00043 -0.00174 0.00568
In8 -0.00007 -0.00350 -0.00108
In9 0.00012 0.00081 -0.00056
In10 0.00009 -0.00089 0.00146
In11 -0.00005 0.00028 0.00000
In12 0.00027 0.00708 0.00055
In13 -0.00261 -0.00202 -0.01303
In14 0.00000 0.00398 0.00412
In15 0.00005 0.00355 0.00111
In16 -0.00009 -0.00231 0.00097

Si21 moved by 0.00000 0.01500 0.00001
Si1 0.00001 -0.00274 0.00312
Si2 -0.00004 0.00207 -0.00231
Si3 -0.00003 -0.00103 -0.00088
Si4 -0.00003 0.00081 0.00230
Si5 0.00008 -0.00019 0.00270
Si6 0.00003 -0.00010 -0.00211
Si7 0.00002 -0.00244 0.00131
Si8 0.00005 0.00316 -0.00220
Si9 -0.00002 -0.00157 -0.00276
Si10 -0.00018 0.00119 0.00194
Si11 0.00019 0.00016 0.00406
Si12 -0.00013 0.00200 -0.00333
Si13 -0.00004 -0.00205 0.00230
Si14 0.00001 0.00243 -0.00271
Si15 -0.00004 -0.00072 -0.00205
Si16 0.00000 0.00387 -0.00019
Si17 -0.00010 -0.00047 0.00286
Si18 0.00012 0.00031 -0.00225
Si19 -0.00005 -0.00286 0.00226
Si20 -0.00001 0.01231 0.00018
Si21 0.00008 -0.18126 0.00415
Si22 0.00006 0.00151 0.00268
Si23 0.00009 -0.00176 0.00288
Si24 -0.00006 0.02085 -0.02243
Ni1 -0.00007 0.00105 -0.00044
Ni2 0.00018 -0.00118 -0.00011
Ni3 -0.00014 0.00043 -0.00123
Ni4 0.00018 0.00050 -0.00067
Ni5 -0.00008 0.00080 -0.00012
Ni6 0.00001 -0.00076 -0.00034
Ni7 0.00015 0.00197 0.00072
Ni8 -0.00010 0.00012 -0.00345
Ni9 -0.00001 0.00023 0.00106
Ni10 -0.00017 -0.00044 0.00010
Ni11 0.00005 0.00054 0.00102
Ni12 -0.00005 -0.00143 0.00299
Ni13 -0.00012 0.00212 -0.00081
Ni14 0.00010 -0.00070 -0.00018
Ni15 0.00004 0.01299 -0.02422
Ni16 0.00024 0.01060 0.00742
Ni17 -0.00003 0.00060 -0.00012
Ni18 0.00001 -0.00066 -0.00055
Ni19 0.00010 -0.00024 0.00359
Ni20 -0.00014 0.08840 -0.00135
Ni21 0.00009 -0.00040 0.00102
Ni22 -0.00012 -0.00045 0.00083
Ni23 -0.00011 0.02749 0.02466
Ni24 0.00001 -0.00054 -0.00105
In1 0.00016 0.00088 -0.00129
In2 -0.00024 -0.00076 0.00125
In3 -0.00015 0.00021 0.00076
In4 0.00002 -0.00418 -0.00424
In5 0.00013 -0.00043 -0.00057
In6 0.00024 -0.00118 0.00450
In7 -0.00036 -0.00168 0.00579
In8 -0.00007 -0.00351 -0.00107
In9 0.00009 0.00066 -0.00063
In10 -0.00005 -0.00060 0.00150
In11 -0.00005 0.00029 -0.00002
In12 0.00004 0.00709 0.00081
In13 0.00013 0.00326 -0.01159
In14 -0.00001 0.00401 0.00414
In15 0.00004 0.00352 0.00113
In16 0.00005 -0.00216 0.00128

Si21 moved by 0.00000 -0.01500 -0.00001
Si1 0.00002 -0.00266 0.00308
Si2 -0.00005 0.00209 -0.00232
Si3 -0.00002 -0.00098 -0.00101
Si4 -0.00004 0.00071 0.00230
Si5 0.00010 -0.00011 0.00271
Si6 0.00003 -0.00004 -0.00214
Si7 0.00001 -0.00247 0.00137
Si8 0.00006 0.00308 -0.00213
Si9 -0.00002 -0.00152 -0.00273
Si10 -0.00018 0.00122 0.00198
Si11 0.00021 0.00088 0.00399
Si12 -0.00014 0.00197 -0.00334
Si13 -0.00003 0.00158 0.00171
Si14 0.00001 0.00243 -0.00253
Si15 -0.00003 -0.00071 -0.00186
Si16 -0.00001 -0.00368 0.00351
Si17 -0.00008 -0.00056 0.00178
Si18 0.00011 0.00007 -0.00219
Si19 -0.00005 -0.00281 0.00220
Si20 -0.00001 -0.00877 -0.00471
Si21 0.00015 0.18091 -0.00626
Si22 0.00006 0.00150 0.00263
Si23 0.00010 -0.00181 0.00299
Si24 -0.00011 -0.02237 0.01622
Ni1 -0.00008 0.00103 -0.00040
Ni2 0.00019 -0.00104 -0.00024
Ni3 -0.00013 0.00045 -0.00121
Ni4 0.00017 0.00050 -0.00069
Ni5 -0.00009 0.00068 0.00010
Ni6 0.00000 -0.00081 -0.00031
Ni7 0.00015 0.00169 0.00086
Ni8 -0.00011 0.00016 -0.00358
Ni9 -0.00002 0.00036 0.00092
Ni10 -0.00016 -0.00068 0.00022
Ni11 0.00006 0.00054 0.00107
Ni12 -0.00004 -0.00167 0.00250
Ni13 -0.00011 -0.00100 -0.00045
Ni14 0.00009 -0.00093 -0.00031
Ni15 0.00001 -0.01224 0.02122
Ni16 0.00024 -0.01049 -0.00983
Ni17 -0.00004 0.00070 -0.00010
Ni18 0.00001 -0.00010 -0.00012
Ni19 0.00010 -0.00029 0.00364
Ni20 -0.00016 -0.09080 0.00079
Ni21 0.00008 -0.00037 0.00108
Ni22 -0.00011 -0.00041 0.00064
Ni23 -0.00009 -0.02656 -0.02696
Ni24 0.00001 -0.00049 -0.00116
In1 0.00015 0.00084 -0.00135
In2 -0.00024 -0.00072 0.00118
In3 -0.00016 0.00019 0.00085
In4 0.00002 -0.00417 -0.00421
In5 0.00013 -0.00044 -0.00055
In6 0.00025 -0.00142 0.00393
In7 -0.00038 -0.00180 0.00557
In8 -0.00007 -0.00349 -0.00109
In9 0.00010 0.00096 -0.00051
In10 -0.00006 -0.00117 0.00142
In11 -0.00006 0.00025 0.00002
In12 0.00003 0.00705 0.00031
In13 0.00014 -0.00736 -0.01435
In14 0.00000 0.00398 0.00409
In15 0.00003 0.00357 0.00110
In16 0.00004 -0.00249 0.00065

Si21 moved by 0.00052 0.00051 0.01498
Si1 0.00002 -0.00270 0.00310
Si2 -0.00005 0.00223 -0.00236
Si3 -0.00002 -0.00104 -0.00104
Si4 -0.00003 0.00080 0.00227
Si5 0.00008 -0.00013 0.00269
Si6 0.00004 0.00000 -0.00224
Si7 0.00002 -0.00249 0.00127
Si8 0.00005 0.00311 -0.00215
Si9 -0.00002 -0.00154 -0.00279
Si10 -0.00018 0.00123 0.00196
Si11 0.00020 0.00031 0.00361
Si12 -0.00013 0.00203 -0.00335
Si13 0.00000 0.00040 0.01307
Si14 0.00001 0.00234 -0.00249
Si15 -0.00003 -0.00071 -0.00209
Si16 0.00000 -0.00189 0.01268
Si17 -0.00010 -0.00004 0.00361
Si18 0.00012 0.00026 -0.00179
Si19 -0.00005 -0.00274 0.00229
Si20 0.00014 0.00259 -0.00809
Si21 -0.00433 -0.00281 -0.14271
Si22 0.00005 0.00149 0.00268
Si23 0.00010 -0.00178 0.00285
Si24 0.00123 -0.01606 0.01228
Ni1 -0.00008 0.00108 -0.00048
Ni2 0.00019 -0.00120 0.00005
Ni3 -0.00014 0.00045 -0.00125
Ni4 0.00018 0.00047 -0.00067
Ni5 -0.00008 0.00077 0.00011
Ni6 0.00001 -0.00082 -0.00022
Ni7 0.00014 0.00226 0.00036
Ni8 -0.00011 0.00014 -0.00356
Ni9 -0.00001 0.00038 0.00091
Ni10 -0.00016 -0.00062 0.00029
Ni11 0.00005 0.00053 0.00107
Ni12 -0.00004 -0.00146 0.00338
Ni13 -0.00005 0.00079 0.00142
Ni14 0.00009 -0.00090 -0.00084
Ni15 0.00006 -0.01828 0.04172
Ni16 0.00048 0.00884 0.01819
Ni17 -0.00003 0.00063 -0.00027
Ni18 0.00001 -0.00014 -0.00120
Ni19 0.00009 -0.00028 0.00387
Ni20 -0.00036 0.00326 0.00412
Ni21 0.00009 -0.00030 0.00100
Ni22 -0.00011 -0.00042 0.00051
Ni23 0.00267 0.02291 0.02545
Ni24 0.00001 -0.00049 -0.00113
In1 0.00014 0.00086 -0.00137
In2 -0.00023 -0.00074 0.00122
In3 -0.00016 0.00019 0.00067
In4 0.00001 -0.00418 -0.00419
In5 0.00014 -0.00046 -0.00058
In6 0.00024 -0.00078 0.00474
In7 -0.00036 -0.00191 0.00571
In8 -0.00007 -0.00350 -0.00111
In9 0.00009 0.00084 -0.00051
In10 -0.00006 -0.00108 0.00127
In11 -0.00005 0.00033 0.00000
In12 0.00001 0.00659 0.00205
In13 0.00023 -0.00041 -0.00475
In14 0.00000 0.00399 0.00407
In15 0.00003 0.00356 0.00108
In16 0.00004 -0.00377 0.00560

Si21 moved by -0.00052 -0.00051 -0.01498
Si1 0.00001 -0.00269 0.00309
Si2 -0.00004 0.00194 -0.00228
Si3 -0.00003 -0.00097 -0.00085
Si4 -0.00003 0.00072 0.00233
Si5 0.00009 -0.00018 0.00271
Si6 0.00003 -0.00014 -0.00201
Si7 0.00002 -0.00242 0.00140
Si8 0.00005 0.00312 -0.00219
Si9 -0.00002 -0.00155 -0.00270
Si10 -0.00018 0.00118 0.00197
Si11 0.00020 0.00072 0.00444
Si12 -0.00013 0.00194 -0.00333
Si13 -0.00006 -0.00081 -0.00931
Si14 0.00001 0.00252 -0.00274
Si15 -0.00004 -0.00072 -0.00182
Si16 0.00000 0.00211 -0.00962
Si17 -0.00008 -0.00098 0.00103
Si18 0.00012 0.00012 -0.00265
Si19 -0.00005 -0.00294 0.00217
Si20 -0.00017 0.00096 0.00381
Si21 0.00420 -0.00101 0.14634
Si22 0.00006 0.00151 0.00262
Si23 0.00009 -0.00178 0.00302
Si24 -0.00130 0.01422 -0.01904
Ni1 -0.00006 0.00100 -0.00035
Ni2 0.00019 -0.00103 -0.00038
Ni3 -0.00013 0.00043 -0.00119
Ni4 0.00017 0.00054 -0.00069
Ni5 -0.00009 0.00071 -0.00013
Ni6 0.00000 -0.00075 -0.00044
Ni7 0.00015 0.00140 0.00122
Ni8 -0.00011 0.00014 -0.00347
Ni9 -0.00002 0.00022 0.00108
Ni10 -0.00017 -0.00049 0.00003
Ni11 0.00006 0.00056 0.00102
Ni12 -0.00004 -0.00164 0.00211
Ni13 -0.00018 0.00031 -0.00271
Ni14 0.00010 -0.00074 0.00033
Ni15 0.00001 0.02089 -0.04694
Ni16 0.00000 -0.00980 -0.02188
Ni17 -0.00004 0.00068 0.00004
Ni18 0.00001 -0.00064 0.00054
Ni19 0.00011 -0.00025 0.00335
Ni20 0.00006 -0.00327 -0.00572
Ni21 0.00008 -0.00046 0.00111
Ni22 -0.00011 -0.00043 0.00096
Ni23 -0.00264 -0.02149 -0.02838
Ni24 0.00001 -0.00053 -0.00108
In1 0.00016 0.00086 -0.00127
In2 -0.00025 -0.00074 0.00120
In3 -0.00015 0.00020 0.00095
In4 0.00002 -0.00417 -0.00426
In5 0.00013 -0.00041 -0.00055
In6 0.00026 -0.00183 0.00371
In7 -0.00037 -0.00158 0.00566
In8 -0.00007 -0.00349 -0.00106
In9 0.00010 0.00078 -0.00063
In10 -0.00005 -0.00069 0.00167
In11 -0.00006 0.00021 0.00000
In12 0.00006 0.00754 -0.00092
In13 0.00004 -0.00358 -0.02113
In14 0.00000 0.00400 0.00417
In15 0.00004 0.00352 0.00116
In16 0.00005 -0.00086 -0.00353

Si22 moved by 0.01500 0.00000 0.00000
Si1 0.00003 -0.00269 0.00310
Si2 -0.00004 0.00207 -0.00232
Si3 -0.00003 -0.00100 -0.00095
Si4 -0.00004 0.00076 0.00230
Si5 0.00007 -0.00015 0.00270
Si6 0.00004 -0.00007 -0.00212
Si7 0.00002 -0.00245 0.00134
Si8 0.00007 0.00311 -0.00217
Si9 -0.00001 -0.00154 -0.00275
Si10 -0.00018 0.00120 0.00197
Si11 0.00020 0.00052 0.00403
Si12 -0.00010 0.00198 -0.00333
Si13 -0.00002 -0.00021 0.00194
Si14 0.00093 0.00241 -0.00260
Si15 0.00015 -0.00071 -0.00200
Si16 0.00001 0.00009 0.00168
Si17 -0.00008 -0.00050 0.00232
Si18 -0.00001 0.00020 -0.00223
Si19 0.00470 -0.00285 0.00220
Si20 0.00008 0.00174 -0.00219
Si21 0.00007 -0.00138 -0.00074
Si22 -0.12512 0.00228 0.00514
Si23 0.03547 -0.00094 0.00228
Si24 -0.00009 -0.00066 -0.00339
Ni1 -0.00006 0.00104 -0.00043
Ni2 0.00019 -0.00112 -0.00017
Ni3 -0.00013 0.00044 -0.00122
Ni4 0.00018 0.00050 -0.00068
Ni5 -0.00008 0.00074 -0.00001
Ni6 0.00001 -0.00078 -0.00033
Ni7 0.00015 0.00184 0.00079
Ni8 -0.00015 0.00014 -0.00351
Ni9 -0.00002 0.00029 0.00099
Ni10 -0.00017 -0.00056 0.00016
Ni11 0.00008 0.00054 0.00104
Ni12 -0.00004 -0.00155 0.00274
Ni13 -0.00015 0.00056 -0.00065
Ni14 0.00198 -0.00082 -0.00029
Ni15 0.00002 0.00036 -0.00109
Ni16 0.00025 0.00017 -0.00087
Ni17 -0.00016 0.00065 -0.00010
Ni18 0.00003 -0.00037 -0.00034
Ni19 -0.00613 -0.00046 0.00358
Ni20 -0.00023 -0.00011 -0.00062
Ni21 0.00126 -0.00036 0.00091
Ni22 0.00661 -0.00044 0.00064
Ni23 -0.00011 0.00037 -0.00154
Ni24 0.07778 -0.00189 -0.00259
In1 0.00015 0.00086 -0.00132
In2 -0.00024 -0.00074 0.00121
In3 0.00300 0.00017 0.00084
In4 0.00007 -0.00418 -0.00422
In5 0.00008 -0.00043 -0.00056
In6 0.00025 -0.00129 0.00422
In7 -0.00037 -0.00175 0.00569
In8 -0.00001 -0.00349 -0.00109
In9 -0.00008 0.00081 -0.00057
In10 -0.00007 -0.00088 0.00146
In11 -0.00009 0.00028 0.00000
In12 0.00003 0.00706 0.00054
In13 0.00015 -0.00204 -0.01301
In14 -0.00031 0.00398 0.00412
In15 0.00015 0.00354 0.00111
In16 0.00006 -0.00231 0.00097

Si22 moved by -0.01500 0.00000 0.00000
Si1 0.00000 -0.00270 0.00309
Si2 -0.00005 0.00209 -0.00231
Si3 -0.00002 -0.00100 -0.00094
Si4 -0.00002 0.00076 0.00229
Si5 0.00010 -0.00016 0.00271
Si6 0.00003 -0.00007 -0.00213
Si7 0.00002 -0.00246 0.00134
Si8 0.00004 0.00313 -0.00216
Si9 -0.00003 -0.00155 -0.00274
Si10 -0.00018 0.00121 0.00196
Si11 0.00020 0.00052 0.00402
Si12 -0.00017 0.00198 -0.00334
Si13 -0.00004 -0.00021 0.00197
Si14 -0.00091 0.00245 -0.00262
Si15 -0.00022 -0.00071 -0.00199
Si16 -0.00002 0.00010 0.00168
Si17 -0.00010 -0.00052 0.00232
Si18 0.00024 0.00019 -0.00221
Si19 -0.00480 -0.00289 0.00219
Si20 -0.00011 0.00175 -0.00220
Si21 0.00016 -0.00138 -0.00074
Si22 0.12523 0.00227 0.00518
Si23 -0.03529 -0.00096 0.00225
Si24 -0.00009 -0.00066 -0.00339
Ni1 -0.00008 0.00104 -0.00041
Ni2 0.00019 -0.00112 -0.00018
Ni3 -0.00014 0.00044 -0.00121
Ni4 0.00018 0.00051 -0.00068
Ni5 -0.00008 0.00074 0.00000
Ni6 0.00000 -0.00079 -0.00033
Ni7 0.00014 0.00183 0.00079
Ni8 -0.00007 0.00014 -0.00351
Ni9 -0.00002 0.00030 0.00099
Ni10 -0.00016 -0.00056 0.00016
Ni11 0.00003 0.00054 0.00104
Ni12 -0.00005 -0.00155 0.00275
Ni13 -0.00008 0.00057 -0.00065
Ni14 -0.00180 -0.00082 -0.00028
Ni15 0.00002 0.00036 -0.00110
Ni16 0.00022 0.00017 -0.00088
Ni17 0.00009 0.00065 -0.00011
Ni18 -0.00001 -0.00038 -0.00035
Ni19 0.00633 -0.00047 0.00359
Ni20 -0.00007 -0.00012 -0.00062
Ni21 -0.00108 -0.00033 0.00089
Ni22 -0.00683 -0.00047 0.00065
Ni23 -0.00008 0.00038 -0.00154
Ni24 -0.07775 -0.00186 -0.00261
In1 0.00016 0.00086 -0.00132
In2 -0.00024 -0.00074 0.00121
In3 -0.00331 0.00016 0.00082
In4 -0.00004 -0.00418 -0.00422
In5 0.00019 -0.00044 -0.00056
In6 0.00025 -0.00131 0.00423
In7 -0.00036 -0.00174 0.00568
In8 -0.00014 -0.00350 -0.00108
In9 0.00027 0.00082 -0.00057
In10 -0.00004 -0.00089 0.00147
In11 -0.00001 0.00026 0.00000
In12 0.00004 0.00709 0.00054
In13 0.00011 -0.00204 -0.01302
In14 0.00030 0.00401 0.00412
In15 -0.00008 0.00355 0.00111
In16 0.00003 -0.00232 0.00097

Si22 moved by 0.00000 0.01500 0.00001
Si1 0.00001 -0.00275 0.00309
Si2 -0.00005 0.00207 -0.00229
Si3 -0.00003 -0.00098 -0.00094
Si4 -0.00003 0.00074 0.00232
Si5 0.00010 -0.00019 0.00270
Si6 0.00003 -0.00008 -0.00216
Si7 0.00002 -0.00245 0.00130
Si8 0.00005 0.00317 -0.00213
Si9 -0.00002 -0.00157 -0.00271
Si10 -0.00018 0.00119 0.00197
Si11 0.00021 0.00051 0.00404
Si12 -0.00013 0.00194 -0.00316
Si13 -0.00003 -0.00021 0.00187
Si14 0.00000 0.00070 -0.00236
Si15 -0.00003 0.00312 -0.00397
Si16 -0.00001 0.00009 0.00157
Si17 -0.00008 -0.00036 0.00220
Si18 0.00011 0.00012 -0.00204
Si19 -0.00005 0.00773 0.00448
Si20 -0.00002 0.00174 -0.00212
Si21 0.00012 -0.00138 -0.00075
Si22 0.00003 -0.18280 0.00535
Si23 0.00012 0.01921 -0.01637
Si24 -0.00010 -0.00063 -0.00345
Ni1 -0.00007 0.00105 -0.00035
Ni2 0.00019 -0.00110 -0.00017
Ni3 -0.00013 0.00044 -0.00116
Ni4 0.00018 0.00054 -0.00075
Ni5 -0.00009 0.00073 -0.00003
Ni6 0.00001 -0.00078 -0.00035
Ni7 0.00014 0.00181 0.00081
Ni8 -0.00011 0.00008 -0.00354
Ni9 -0.00002 0.00029 0.00101
Ni10 -0.00016 -0.00055 0.00017
Ni11 0.00006 0.00054 0.00086
Ni12 -0.00004 -0.00154 0.00271
Ni13 -0.00012 0.00068 -0.00055
Ni14 0.00009 0.00074 0.00029
Ni15 0.00002 0.00030 -0.00115
Ni16 0.00024 0.00019 -0.00078
Ni17 -0.00004 0.00032 -0.00016
Ni18 0.00002 -0.00043 -0.00024
Ni19 0.00012 0.09121 0.00263
Ni20 -0.00016 -0.00009 -0.00061
Ni21 0.00010 0.01216 -0.02206
Ni22 -0.00012 0.01083 0.01107
Ni23 -0.00009 0.00038 -0.00148
Ni24 0.00000 0.02710 0.02478
In1 0.00016 0.00083 -0.00129
In2 -0.00025 -0.00070 0.00119
In3 -0.00016 0.00619 0.00310
In4 0.00002 -0.00403 -0.00411
In5 0.00013 -0.00043 -0.00042
In6 0.00025 -0.00134 0.00422
In7 -0.00037 -0.00171 0.00569
In8 -0.00007 -0.00359 -0.00118
In9 0.00010 0.00109 -0.00077
In10 -0.00006 -0.00095 0.00145
In11 -0.00005 0.00008 0.00019
In12 0.00003 0.00710 0.00051
In13 0.00014 -0.00207 -0.01302
In14 0.00000 0.00416 0.00457
In15 0.00003 0.00382 0.00154
In16 0.00004 -0.00230 0.00097

Si22 moved by 0.00000 -0.01500 -0.00001
Si1 0.00001 -0.00265 0.00310
Si2 -0.00004 0.00209 -0.00234
Si3 -0.00003 -0.00103 -0.00095
Si4 -0.00003 0.00078 0.00228
Si5 0.00008 -0.00012 0.00270
Si6 0.00004 -0.00007 -0.00209
Si7 0.00002 -0.00246 0.00138
Si8 0.00005 0.00307 -0.00220
Si9 -0.00002 -0.00153 -0.00278
Si10 -0.00018 0.00122 0.00196
Si11 0.00020 0.00053 0.00400
Si12 -0.00013 0.00203 -0.00351
Si13 -0.00004 -0.00021 0.00205
Si14 0.00002 0.00422 -0.00298
Si15 -0.00004 -0.00457 0.00010
Si16 0.00000 0.00010 0.00179
Si17 -0.00010 -0.00065 0.00245
Si18 0.00012 0.00029 -0.00240
Si19 -0.00004 -0.01347 0.00008
Si20 -0.00001 0.00175 -0.00227
Si21 0.00010 -0.00138 -0.00073
Si22 0.00008 0.18305 0.00062
Si23 0.00007 -0.02259 0.02166
Si24 -0.00008 -0.00069 -0.00333
Ni1 -0.00007 0.00103 -0.00048
Ni2 0.00019 -0.00113 -0.00018
Ni3 -0.00014 0.00043 -0.00128
Ni4 0.00018 0.00046 -0.00061
Ni5 -0.00008 0.00075 0.00001
Ni6 0.00000 -0.00079 -0.00030
Ni7 0.00015 0.00186 0.00077
Ni8 -0.00011 0.00021 -0.00349
Ni9 -0.00002 0.00030 0.00097
Ni10 -0.00017 -0.00057 0.00015
Ni11 0.00005 0.00055 0.00124
Ni12 -0.00005 -0.00155 0.00278
Ni13 -0.00011 0.00044 -0.00075
Ni14 0.00009 -0.00238 -0.00083
Ni15 0.00002 0.00042 -0.00104
Ni16 0.00024 0.00015 -0.00097
Ni17 -0.00003 0.00098 -0.00007
Ni18 0.00000 -0.00032 -0.00045
Ni19 0.00008 -0.08924 0.00388
Ni20 -0.00014 -0.00014 -0.00063
Ni21 0.00007 -0.01292 0.02501
Ni22 -0.00011 -0.01147 -0.00890
Ni23 -0.00010 0.00037 -0.00160
Ni24 0.00002 -0.02829 -0.02778
In1 0.00015 0.00089 -0.00135
In2 -0.00023 -0.00078 0.00123
In3 -0.00015 -0.00577 -0.00160
In4 0.00002 -0.00431 -0.00433
In5 0.00013 -0.00044 -0.00071
In6 0.00024 -0.00126 0.00422
In7 -0.00036 -0.00177 0.00568
In8 -0.00007 -0.00341 -0.00099
In9 0.00009 0.00053 -0.00037
In10 -0.00005 -0.00082 0.00148
In11 -0.00005 0.00046 -0.00020
In12 0.00003 0.00705 0.00056
In13 0.00013 -0.00202 -0.01300
In14 -0.00001 0.00384 0.00364
In15 0.00004 0.00327 0.00070
In16 0.00005 -0.00233 0.00097

Si22 moved by 0.00052 0.00051 0.01498
Si1 0.00001 -0.00263 0.00310
Si2 -0.00004 0.00204 -0.00231
Si3 -0.00003 -0.00094 -0.00097
Si4 -0.00003 0.00067 0.00231
Si5 0.00010 -0.00014 0.00273
Si6 0.00003 -0.00010 -0.00218
Si7 0.00002 -0.00243 0.00133
Si8 0.00005 0.00312 -0.00221
Si9 -0.00002 -0.00152 -0.00248
Si10 -0.00018 0.00119 0.00193
Si11 0.00021 0.00057 0.00400
Si12 -0.00013 0.00197 -0.00327
Si13 -0.00002 -0.00023 0.00200
Si14 0.00003 0.00280 0.00850
Si15 -0.00003 -0.00258 0.00945
Si16 0.00000 0.00006 0.00152
Si17 -0.00009 -0.00043 0.00258
Si18 0.00011 0.00078 -0.00124
Si19 0.00012 -0.00170 -0.00420
Si20 -0.00001 0.00180 -0.00206
Si21 0.00011 -0.00136 -0.00070
Si22 -0.00406 -0.00175 -0.14810
Si23 0.00126 -0.01634 0.01949
Si24 -0.00009 -0.00071 -0.00344
Ni1 -0.00007 0.00100 -0.00035
Ni2 0.00019 -0.00107 -0.00024
Ni3 -0.00013 0.00056 -0.00110
Ni4 0.00018 0.00048 -0.00070
Ni5 -0.00009 0.00072 0.00010
Ni6 0.00000 -0.00077 -0.00041
Ni7 0.00015 0.00181 0.00082
Ni8 -0.00012 0.00017 -0.00353
Ni9 -0.00002 0.00029 0.00094
Ni10 -0.00016 -0.00059 0.00022
Ni11 0.00005 0.00052 0.00059
Ni12 -0.00005 -0.00156 0.00279
Ni13 -0.00012 0.00045 -0.00102
Ni14 0.00017 -0.00054 0.00196
Ni15 0.00003 0.00045 -0.00111
Ni16 0.00024 0.00019 -0.00109
Ni17 -0.00004 0.00078 -0.00075
Ni18 0.00002 -0.00038 -0.00048
Ni19 -0.00012 0.00285 0.00794
Ni20 -0.00016 -0.00012 -0.00046
Ni21 0.00011 -0.02188 0.04742
Ni22 0.00011 0.01094 0.02340
Ni23 -0.00010 0.00040 -0.00152
Ni24 0.00259 0.02230 0.02567
In1 0.00017 0.00082 -0.00131
In2 -0.00025 -0.00068 0.00122
In3 -0.00004 0.00261 0.01030
In4 0.00003 -0.00431 -0.00345
In5 0.00013 -0.00078 -0.00056
In6 0.00026 -0.00129 0.00419
In7 -0.00038 -0.00173 0.00566
In8 -0.00007 -0.00325 -0.00077
In9 0.00009 0.00067 -0.00083
In10 -0.00006 -0.00088 0.00154
In11 -0.00006 -0.00016 -0.00019
In12 0.00004 0.00709 0.00052
In13 0.00013 -0.00206 -0.01312
In14 -0.00002 0.00509 0.00554
In15 0.00004 0.00205 0.00546
In16 0.00005 -0.00227 0.00094

Si22 moved by -0.00052 -0.00051 -0.01498
Si1 0.00002 -0.00276 0.00309
Si2 -0.00005 0.00212 -0.00232
Si3 -0.00002 -0.00106 -0.00092
Si4 -0.00003 0.00085 0.00229
Si5 0.00008 -0.00016 0.00267
Si6 0.00003 -0.00004 -0.00207
Si7 0.00002 -0.00248 0.00135
Si8 0.00005 0.00311 -0.00212
Si9 -0.00002 -0.00157 -0.00301
Si10 -0.00018 0.00122 0.00200
Si11 0.00020 0.00047 0.00405
Si12 -0.00013 0.00201 -0.00341
Si13 -0.00004 -0.00019 0.00189
Si14 -0.00001 0.00204 -0.01360
Si15 -0.00004 0.00113 -0.01307
Si16 0.00000 0.00014 0.00183
Si17 -0.00010 -0.00057 0.00206
Si18 0.00013 -0.00039 -0.00320
Si19 -0.00021 -0.00400 0.00851
Si20 -0.00002 0.00169 -0.00233
Si21 0.00011 -0.00140 -0.00077
Si22 0.00453 0.00584 0.14826
Si23 -0.00117 0.01326 -0.01365
Si24 -0.00008 -0.00061 -0.00334
Ni1 -0.00008 0.00109 -0.00049
Ni2 0.00019 -0.00116 -0.00011
Ni3 -0.00014 0.00032 -0.00134
Ni4 0.00018 0.00053 -0.00066
Ni5 -0.00008 0.00077 -0.00011
Ni6 0.00001 -0.00080 -0.00024
Ni7 0.00014 0.00187 0.00075
Ni8 -0.00010 0.00012 -0.00350
Ni9 -0.00001 0.00030 0.00104
Ni10 -0.00017 -0.00053 0.00010
Ni11 0.00006 0.00056 0.00151
Ni12 -0.00004 -0.00153 0.00271
Ni13 -0.00011 0.00067 -0.00026
Ni14 0.00002 -0.00107 -0.00244
Ni15 0.00002 0.00027 -0.00108
Ni16 0.00024 0.00015 -0.00066
Ni17 -0.00003 0.00054 0.00050
Ni18 0.00001 -0.00037 -0.00021
Ni19 0.00032 -0.00364 -0.00032
Ni20 -0.00014 -0.00011 -0.00078
Ni21 0.00005 0.01919 -0.04229
Ni22 -0.00034 -0.01041 -0.01993
Ni23 -0.00009 0.00035 -0.00155
Ni24 -0.00279 -0.02397 -0.02804
In1 0.00014 0.00090 -0.00133
In2 -0.00023 -0.00080 0.00120
In3 -0.00027 -0.00237 -0.00886
In4 0.00000 -0.00403 -0.00500
In5 0.00014 -0.00009 -0.00056
In6 0.00023 -0.00131 0.00425
In7 -0.00035 -0.00176 0.00570
In8 -0.00007 -0.00374 -0.00139
In9 0.00010 0.00095 -0.00032
In10 -0.00005 -0.00089 0.00140
In11 -0.00005 0.00070 0.00017
In12 0.00003 0.00707 0.00056
In13 0.00013 -0.00202 -0.01290
In14 0.00001 0.00290 0.00267
In15 0.00003 0.00508 -0.00337
In16 0.00004 -0.00236 0.00100

Si23 moved by 0.01500 0.00000 0.00000
Si1 -0.00002 -0.00271 0.00310
Si2 -0.00003 0.00209 -0.00233
Si3 -0.00003 -0.00101 -0.00094
Si4 -0.00002 0.00077 0.00229
Si5 0.00010 -0.00015 0.00272
Si6 0.00005 -0.00007 -0.00211
Si7 0.00003 -0.00246 0.00134
Si8 0.00004 0.00312 -0.00217
Si9 0.00001 -0.00155 -0.00274
Si10 -0.00019 0.00121 0.00196
Si11 0.00018 0.00052 0.00401
Si12 -0.00014 0.00199 -0.00334
Si13 -0.00003 -0.00022 0.00197
Si14 0.00125 0.00242 -0.00264
Si15 -0.00006 -0.00073 -0.00195
Si16 -0.00002 0.00011 0.00167
Si17 -0.00009 -0.00052 0.00233
Si18 -0.00016 0.00019 -0.00223
Si19 0.00398 -0.00282 0.00225
Si20 -0.00007 0.00176 -0.00219
Si21 0.00013 -0.00139 -0.00073
Si22 0.03544 0.00076 0.00333
Si23 -0.12606 -0.00285 0.00113
Si24 -0.00009 -0.00066 -0.00339
Ni1 -0.00007 0.00105 -0.00041
Ni2 0.00018 -0.00112 -0.00017
Ni3 -0.00009 0.00043 -0.00122
Ni4 0.00013 0.00051 -0.00068
Ni5 -0.00009 0.00075 -0.00002
Ni6 0.00002 -0.00078 -0.00033
Ni7 0.00015 0.00184 0.00079
Ni8 -0.00007 0.00014 -0.00352
Ni9 -0.00002 0.00030 0.00099
Ni10 -0.00017 -0.00056 0.00016
Ni11 -0.00012 0.00054 0.00104
Ni12 -0.00003 -0.00155 0.00275
Ni13 -0.00012 0.00057 -0.00065
Ni14 0.00010 -0.00082 -0.00023
Ni15 0.00002 0.00036 -0.00111
Ni16 0.00022 0.00017 -0.00088
Ni17 0.00036 0.00065 -0.00010
Ni18 0.00008 -0.00038 -0.00035
Ni19 0.06980 0.00103 0.00503
Ni20 -0.00009 -0.00012 -0.00063
Ni21 -0.00228 -0.00037 0.00105
Ni22 0.00197 -0.00041 0.00072
Ni23 -0.00008 0.00037 -0.00154
Ni24 -0.00221 -0.00032 -0.00114
In1 0.00014 0.00087 -0.00133
In2 -0.00024 -0.00075 0.00122
In3 0.01577 0.00050 0.00048
In4 0.00038 -0.00417 -0.00422
In5 0.00023 -0.00045 -0.00057
In6 0.00024 -0.00131 0.00423
In7 -0.00035 -0.00174 0.00568
In8 -0.00037 -0.00349 -0.00107
In9 0.00024 0.00082 -0.00059
In10 -0.00001 -0.00089 0.00148
In11 -0.00036 0.00027 -0.00002
In12 0.00004 0.00708 0.00054
In13 0.00012 -0.00204 -0.01302
In14 0.00072 0.00400 0.00411
In15 0.00162 0.00354 0.00119
In16 0.00004 -0.00232 0.00098

Si23 moved by -0.01500 0.00000 0.00000
Si1 0.00004 -0.00268 0.00309
Si2 -0.00006 0.00207 -0.00231
Si3 -0.00003 -0.00100 -0.00095
Si4 -0.00004 0.00075 0.00230
Si5 0.00008 -0.00015 0.00268
Si6 0.00001 -0.00007 -0.00214
Si7 0.00001 -0.00245 0.00134
Si8 0.00007 0.00311 -0.00217
Si9 -0.00006 -0.00154 -0.00275
Si10 -0.00017 0.00120 0.00197
Si11 0.00022 0.00053 0.00403
Si12 -0.00012 0.00198 -0.00333
Si13 -0.00004 -0.00020 0.00194
Si14 -0.00123 0.00241 -0.00264
Si15 -0.00001 -0.00072 -0.00196
Si16 0.00001 0.00009 0.00168
Si17 -0.00009 -0.00049 0.00230
Si18 0.00039 0.00019 -0.00223
Si19 -0.00408 -0.00279 0.00226
Si20 0.00004 0.00173 -0.00220
Si21 0.00009 -0.00138 -0.00074
Si22 -0.03533 0.00073 0.00333
Si23 0.12625 -0.00288 0.00123
Si24 -0.00008 -0.00066 -0.00339
Ni1 -0.00007 0.00104 -0.00042
Ni2 0.00019 -0.00111 -0.00018
Ni3 -0.00018 0.00045 -0.00121
Ni4 0.00023 0.00049 -0.00068
Ni5 -0.00007 0.00074 0.00000
Ni6 -0.00001 -0.00078 -0.00032
Ni7 0.00015 0.00183 0.00078
Ni8 -0.00015 0.00015 -0.00352
Ni9 -0.00001 0.00029 0.00099
Ni10 -0.00016 -0.00056 0.00017
Ni11 0.00023 0.00054 0.00105
Ni12 -0.00006 -0.00155 0.00274
Ni13 -0.00010 0.00056 -0.00065
Ni14 0.00009 -0.00083 -0.00023
Ni15 0.00003 0.00036 -0.00109
Ni16 0.00026 0.00017 -0.00087
Ni17 -0.00044 0.00066 -0.00010
Ni18 -0.00005 -0.00038 -0.00033
Ni19 -0.06960 0.00104 0.00497
Ni20 -0.00021 -0.00011 -0.00061
Ni21 0.00246 -0.00037 0.00106
Ni22 -0.00219 -0.00040 0.00072
Ni23 -0.00011 0.00038 -0.00154
Ni24 0.00223 -0.00033 -0.00116
In1 0.00017 0.00085 -0.00131
In2 -0.00024 -0.00073 0.00121
In3 -0.01608 0.00052 0.00048
In4 -0.00034 -0.00417 -0.00422
In5 0.00003 -0.00042 -0.00057
In6 0.00025 -0.00129 0.00421
In7 -0.00038 -0.00175 0.00569
In8 0.00022 -0.00351 -0.00108
In9 -0.00005 0.00081 -0.00056
In10 -0.00009 -0.00088 0.00145
In11 0.00026 0.00026 -0.00002
In12 0.00002 0.00707 0.00053
In13 0.00015 -0.00204 -0.01301
In14 -0.00073 0.00400 0.00411
In15 -0.00155 0.00353 0.00121
In16 0.00006 -0.00231 0.00096

Si23 moved by 0.00000 0.01500 0.00001
Si1 0.00002 -0.00272 0.00315
Si2 -0.00004 0.00212 -0.00228
Si3 -0.00003 -0.00102 -0.00092
Si4 -0.00003 0.00080 0.00234
Si5 0.00009 -0.00021 0.00270
Si6 0.00004 -0.00004 -0.00211
Si7 0.00002 -0.00248 0.00132
Si8 0.00005 0.00303 -0.00184
Si9 -0.00002 -0.00158 -0.00277
Si10 -0.00018 0.00121 0.00200
Si11 0.00019 0.00052 0.00401
Si12 -0.00013 0.00220 -0.00309
Si13 -0.00003 -0.00004 0.00208
Si14 0.00001 0.00247 -0.00346
Si15 -0.00003 -0.00086 -0.00124
Si16 -0.00001 0.00000 0.00191
Si17 -0.00009 -0.00054 0.00242
Si18 0.00011 0.00050 -0.00215
Si19 -0.00005 0.00053 0.00959
Si20 -0.00001 0.00157 -0.00224
Si21 0.00011 -0.00136 -0.00074
Si22 0.00007 0.02234 -0.01254
Si23 0.00008 -0.16828 -0.00380
Si24 -0.00009 -0.00069 -0.00331
Ni1 -0.00007 0.00107 -0.00056
Ni2 0.00018 -0.00113 -0.00014
Ni3 -0.00014 0.00045 -0.00138
Ni4 0.00018 0.00052 -0.00083
Ni5 -0.00009 0.00073 -0.00008
Ni6 0.00000 -0.00080 -0.00036
Ni7 0.00016 0.00186 0.00075
Ni8 -0.00011 0.00021 -0.00364
Ni9 -0.00002 0.00029 0.00099
Ni10 -0.00017 -0.00056 0.00018
Ni11 0.00005 0.00043 0.00109
Ni12 -0.00005 -0.00156 0.00275
Ni13 -0.00011 0.00045 -0.00065
Ni14 0.00009 -0.00109 -0.00121
Ni15 0.00001 0.00034 -0.00104
Ni16 0.00024 0.00024 -0.00105
Ni17 -0.00003 0.00072 -0.00023
Ni18 0.00001 -0.00039 -0.00049
Ni19 0.00011 0.02678 0.02667
Ni20 -0.00015 -0.00009 -0.00065
Ni21 0.00009 0.00132 0.00296
Ni22 -0.00012 0.00078 0.00101
Ni23 -0.00010 0.00038 -0.00161
Ni24 0.00002 0.09325 -0.00750
In1 0.00015 0.00091 -0.00137
In2 -0.00023 -0.00077 0.00120
In3 -0.00015 0.01511 -0.01329
In4 0.00001 -0.00384 -0.00367
In5 0.00013 -0.00045 -0.00082
In6 0.00024 -0.00131 0.00421
In7 -0.00036 -0.00175 0.00568
In8 -0.00007 -0.00363 -0.00129
In9 0.00010 0.00073 -0.00061
In10 -0.00006 -0.00085 0.00118
In11 -0.00005 0.00065 -0.00032
In12 0.00004 0.00709 0.00052
In13 0.00014 -0.00209 -0.01294
In14 0.00000 0.00404 0.00293
In15 0.00003 0.00677 0.01359
In16 0.00004 -0.00230 0.00100

Si23 moved by 0.00000 -0.01500 -0.00001
Si1 0.00001 -0.00267 0.00305
Si2 -0.00005 0.00204 -0.00235
Si3 -0.00003 -0.00098 -0.00097
Si4 -0.00003 0.00072 0.00226
Si5 0.00008 -0.00009 0.00271
Si6 0.00003 -0.00010 -0.00214
Si7 0.00002 -0.00243 0.00136
Si8 0.00005 0.00320 -0.00250
Si9 -0.00002 -0.00150 -0.00272
Si10 -0.00018 0.00120 0.00193
Si11 0.00022 0.00052 0.00404
Si12 -0.00013 0.00179 -0.00358
Si13 -0.00003 -0.00038 0.00183
Si14 0.00001 0.00240 -0.00182
Si15 -0.00004 -0.00060 -0.00268
Si16 0.00000 0.00020 0.00145
Si17 -0.00009 -0.00047 0.00223
Si18 0.00012 -0.00011 -0.00230
Si19 -0.00004 -0.00632 -0.00491
Si20 -0.00001 0.00192 -0.00216
Si21 0.00011 -0.00141 -0.00074
Si22 0.00004 -0.01945 0.01851
Si23 0.00011 0.16740 0.00799
Si24 -0.00008 -0.00063 -0.00347
Ni1 -0.00008 0.00101 -0.00028
Ni2 0.00019 -0.00110 -0.00021
Ni3 -0.00014 0.00043 -0.00105
Ni4 0.00018 0.00048 -0.00052
Ni5 -0.00008 0.00075 0.00006
Ni6 0.00000 -0.00077 -0.00029
Ni7 0.00014 0.00181 0.00083
Ni8 -0.00011 0.00008 -0.00338
Ni9 -0.00002 0.00030 0.00100
Ni10 -0.00016 -0.00056 0.00015
Ni11 0.00006 0.00065 0.00099
Ni12 -0.00004 -0.00154 0.00274
Ni13 -0.00012 0.00067 -0.00065
Ni14 0.00010 -0.00054 0.00072
Ni15 0.00003 0.00038 -0.00115
Ni16 0.00023 0.00010 -0.00070
Ni17 -0.00004 0.00058 0.00001
Ni18 0.00001 -0.00036 -0.00020
Ni19 0.00008 -0.02715 -0.01879
Ni20 -0.00016 -0.00014 -0.00059
Ni21 0.00008 -0.00208 -0.00076
Ni22 -0.00011 -0.00161 0.00043
Ni23 -0.00010 0.00037 -0.00147
Ni24 0.00001 -0.09711 0.00609
In1 0.00016 0.00082 -0.00127
In2 -0.00025 -0.00070 0.00122
In3 -0.00016 -0.01463 0.01449
In4 0.00002 -0.00452 -0.00479
In5 0.00013 -0.00042 -0.00032
In6 0.00025 -0.00129 0.00423
In7 -0.00037 -0.00174 0.00569
In8 -0.00007 -0.00336 -0.00087
In9 0.00009 0.00089 -0.00052
In10 -0.00005 -0.00093 0.00175
In11 -0.00006 -0.00010 0.00031
In12 0.00003 0.00706 0.00056
In13 0.00013 -0.00200 -0.01309
In14 -0.00001 0.00396 0.00530
In15 0.00004 0.00041 -0.01164
In16 0.00005 -0.00234 0.00094

Si23 moved by 0.00052 0.00051 0.01498
Si1 0.00002 -0.00273 0.00300
Si2 -0.00004 0.00211 -0.00228
Si3 -0.00003 -0.00104 -0.00095
Si4 -0.00003 0.00066 0.00245
Si5 0.00007 -0.00001 0.00255
Si6 0.00004 -0.00001 -0.00221
Si7 0.00002 -0.00251 0.00142
Si8 0.00005 0.00289 -0.00252
Si9 -0.00002 -0.00139 -0.00270
Si10 -0.00018 0.00123 0.00195
Si11 0.00021 0.00050 0.00401
Si12 -0.00014 0.00226 -0.00294
Si13 -0.00004 -0.00033 0.00217
Si14 0.00006 0.00310 -0.00104
Si15 -0.00004 -0.00070 -0.00077
Si16 -0.00001 0.00021 0.00175
Si17 -0.00010 -0.00054 0.00220
Si18 0.00012 0.00036 -0.00324
Si19 0.00008 0.00306 0.02398
Si20 -0.00002 0.00185 -0.00233
Si21 0.00011 -0.00144 -0.00082
Si22 0.00133 -0.01712 0.01931
Si23 -0.00440 -0.01355 -0.09611
Si24 -0.00008 -0.00058 -0.00346
Ni1 -0.00008 0.00093 -0.00055
Ni2 0.00019 -0.00110 -0.00016
Ni3 -0.00014 0.00079 -0.00089
Ni4 0.00017 0.00042 -0.00054
Ni5 -0.00008 0.00072 0.00002
Ni6 0.00000 -0.00094 -0.00028
Ni7 0.00014 0.00185 0.00069
Ni8 -0.00010 0.00008 -0.00327
Ni9 -0.00002 0.00034 0.00099
Ni10 -0.00017 -0.00059 0.00011
Ni11 0.00005 0.00041 0.00042
Ni12 -0.00006 -0.00156 0.00277
Ni13 -0.00011 0.00060 -0.00069
Ni14 0.00011 -0.00242 0.00163
Ni15 0.00003 0.00044 -0.00119
Ni16 0.00023 0.00003 -0.00085
Ni17 -0.00003 0.00068 -0.00089
Ni18 0.00001 -0.00029 -0.00039
Ni19 0.00259 0.01673 0.02357
Ni20 -0.00015 -0.00015 -0.00063
Ni21 0.00000 0.00091 -0.00085
Ni22 -0.00004 0.00094 0.00668
Ni23 -0.00009 0.00032 -0.00145
Ni24 -0.00005 0.00740 -0.00227
In1 0.00015 0.00084 -0.00136
In2 -0.00024 -0.00070 0.00114
In3 0.00037 -0.01082 0.01055
In4 0.00004 -0.00456 -0.00495
In5 0.00013 -0.00059 -0.00103
In6 0.00025 -0.00123 0.00423
In7 -0.00036 -0.00178 0.00571
In8 -0.00008 -0.00371 -0.00151
In9 0.00009 0.00062 -0.00100
In10 -0.00004 -0.00092 0.00154
In11 -0.00007 0.00164 0.00062
In12 0.00004 0.00699 0.00057
In13 0.00013 -0.00202 -0.01296
In14 0.00001 0.00353 0.00744
In15 0.00010 0.01217 0.02464
In16 0.00005 -0.00230 0.00096

Si23 moved by -0.00052 -0.00051 -0.01498
Si1 0.00001 -0.00266 0.00320
Si2 -0.00004 0.00205 -0.00235
Si3 -0.00003 -0.00097 -0.00094
Si4 -0.00003 0.00086 0.00215
Si5 0.00010 -0.00029 0.00285
Si6 0.00003 -0.00013 -0.00204
Si7 0.00002 -0.00241 0.00126
Si8 0.00005 0.00334 -0.00182
Si9 -0.00003 -0.00171 -0.00279
Si10 -0.00018 0.00119 0.00198
Si11 0.00020 0.00054 0.00403
Si12 -0.00012 0.00173 -0.00373
Si13 -0.00003 -0.00010 0.00174
Si14 -0.00003 0.00173 -0.00416
Si15 -0.00003 -0.00074 -0.00315
Si16 0.00000 -0.00002 0.00161
Si17 -0.00009 -0.00047 0.00244
Si18 0.00011 0.00001 -0.00123
Si19 -0.00018 -0.00825 -0.01861
Si20 -0.00001 0.00165 -0.00207
Si21 0.00011 -0.00133 -0.00066
Si22 -0.00112 0.01945 -0.01408
Si23 0.00434 0.00959 0.10329
Si24 -0.00009 -0.00074 -0.00332
Ni1 -0.00007 0.00115 -0.00029
Ni2 0.00018 -0.00113 -0.00019
Ni3 -0.00014 0.00010 -0.00154
Ni4 0.00019 0.00058 -0.00082
Ni5 -0.00009 0.00076 -0.00004
Ni6 0.00001 -0.00064 -0.00037
Ni7 0.00015 0.00182 0.00089
Ni8 -0.00011 0.00020 -0.00378
Ni9 -0.00002 0.00025 0.00099
Ni10 -0.00016 -0.00053 0.00022
Ni11 0.00006 0.00067 0.00167
Ni12 -0.00003 -0.00153 0.00273
Ni13 -0.00011 0.00052 -0.00060
Ni14 0.00008 0.00078 -0.00210
Ni15 0.00002 0.00028 -0.00101
Ni16 0.00024 0.00032 -0.00090
Ni17 -0.00004 0.00062 0.00062
Ni18 0.00001 -0.00046 -0.00032
Ni19 -0.00219 -0.01671 -0.01611
Ni20 -0.00015 -0.00008 -0.00061
Ni21 0.00017 -0.00170 0.00304
Ni22 -0.00019 -0.00176 -0.00528
Ni23 -0.00010 0.00042 -0.00163
Ni24 0.00007 -0.00796 -0.00040
In1 0.00016 0.00089 -0.00128
In2 -0.00025 -0.00078 0.00129
In3 -0.00074 0.01165 -0.00899
In4 -0.00001 -0.00377 -0.00353
In5 0.00013 -0.00027 -0.00012
In6 0.00025 -0.00137 0.00422
In7 -0.00037 -0.00170 0.00566
In8 -0.00007 -0.00330 -0.00065
In9 0.00010 0.00100 -0.00014
In10 -0.00007 -0.00084 0.00140
In11 -0.00004 -0.00108 -0.00058
In12 0.00003 0.00716 0.00051
In13 0.00013 -0.00207 -0.01307
In14 -0.00002 0.00445 0.00076
In15 -0.00002 -0.00595 -0.02424
In16 0.00004 -0.00233 0.00098

Si24 moved by 0.01500 0.00000 0.00000
Si1 0.00000 -0.00270 0.00309
Si2 -0.00003 0.00208 -0.00232
Si3 -0.00006 -0.00100 -0.00095
Si4 -0.00002 0.00075 0.00231
Si5 0.00011 -0.00014 0.00271
Si6 0.00009 -0.00007 -0.00212
Si7 -0.00005 -0.00246 0.00135
Si8 0.00005 0.00311 -0.00217
Si9 -0.00001 -0.00155 -0.00275
Si10 -0.00026 0.00120 0.00197
Si11 0.00064 0.00053 0.00401
Si12 -0.00015 0.00198 -0.00333
Si13 0.00088 -0.00020 0.00198
Si14 0.00002 0.00243 -0.00261
Si15 -0.00003 -0.00071 -0.00196
Si16 0.00004 0.00010 0.00169
Si17 -0.00038 -0.00049 0.00232
Si18 0.00009 0.00018 -0.00221
Si19 -0.00006 -0.00283 0.00222
Si20 0.00331 0.00174 -0.00223
Si21 0.03696 -0.00058 -0.00145
Si22 0.00006 0.00149 0.00265
Si23 0.00008 -0.00178 0.00294
Si24 -0.12796 0.00040 -0.00166
Ni1 -0.00010 0.00104 -0.00043
Ni2 0.00028 -0.00111 -0.00018
Ni3 -0.00013 0.00044 -0.00121
Ni4 0.00020 0.00050 -0.00068
Ni5 -0.00010 0.00074 -0.00001
Ni6 -0.00001 -0.00078 -0.00033
Ni7 0.00026 0.00184 0.00079
Ni8 -0.00012 0.00014 -0.00352
Ni9 -0.00009 0.00028 0.00098
Ni10 -0.00013 -0.00055 0.00016
Ni11 0.00006 0.00055 0.00105
Ni12 0.00002 -0.00155 0.00275
Ni13 -0.00009 0.00057 -0.00067
Ni14 0.00006 -0.00082 -0.00024
Ni15 -0.00235 0.00034 -0.00110
Ni16 0.00261 0.00015 -0.00085
Ni17 0.00003 0.00066 -0.00012
Ni18 0.00047 -0.00039 -0.00035
Ni19 0.00017 -0.00026 0.00362
Ni20 0.07000 -0.00144 -0.00196
Ni21 0.00009 -0.00038 0.00105
Ni22 -0.00013 -0.00042 0.00073
Ni23 -0.00163 0.00018 -0.00149
Ni24 0.00000 -0.00051 -0.00111
In1 0.00015 0.00086 -0.00132
In2 -0.00024 -0.00074 0.00120
In3 -0.00018 0.00020 0.00080
In4 0.00002 -0.00418 -0.00422
In5 0.00014 -0.00042 -0.00056
In6 0.00041 -0.00129 0.00422
In7 -0.00048 -0.00175 0.00569
In8 -0.00005 -0.00351 -0.00108
In9 0.00018 0.00082 -0.00057
In10 0.00008 -0.00090 0.00146
In11 -0.00005 0.00027 -0.00001
In12 0.00006 0.00706 0.00056
In13 0.01620 -0.00234 -0.01265
In14 -0.00001 0.00399 0.00412
In15 0.00002 0.00355 0.00112
In16 0.00108 -0.00232 0.00084

Si24 moved by -0.01500 0.00000 0.00000
Si1 0.00003 -0.00269 0.00311
Si2 -0.00006 0.00207 -0.00231
Si3 0.00000 -0.00101 -0.00094
Si4 -0.00004 0.00077 0.00229
Si5 0.00007 -0.00016 0.00270
Si6 -0.00003 -0.00008 -0.00213
Si7 0.00009 -0.00245 0.00133
Si8 0.00006 0.00312 -0.00216
Si9 -0.00003 -0.00155 -0.00274
Si10 -0.00010 0.00121 0.00195
Si11 -0.00024 0.00052 0.00404
Si12 -0.00011 0.00199 -0.00334
Si13 -0.00094 -0.00019 0.00197
Si14 0.00000 0.00243 -0.00263
Si15 -0.00004 -0.00072 -0.00194
Si16 -0.00005 0.00010 0.00167
Si17 0.00020 -0.00052 0.00234
Si18 0.00015 0.00020 -0.00223
Si19 -0.00003 -0.00284 0.00222
Si20 -0.00334 0.00173 -0.00222
Si21 -0.03674 -0.00061 -0.00145
Si22 0.00006 0.00151 0.00266
Si23 0.00010 -0.00178 0.00293
Si24 0.12779 0.00040 -0.00156
Ni1 -0.00005 0.00105 -0.00041
Ni2 0.00010 -0.00112 -0.00017
Ni3 -0.00014 0.00044 -0.00122
Ni4 0.00016 0.00050 -0.00068
Ni5 -0.00007 0.00074 -0.00001
Ni6 0.00002 -0.00079 -0.00032
Ni7 0.00003 0.00182 0.00079
Ni8 -0.00009 0.00015 -0.00351
Ni9 0.00005 0.00032 0.00100
Ni10 -0.00020 -0.00057 0.00016
Ni11 0.00005 0.00054 0.00104
Ni12 -0.00011 -0.00154 0.00274
Ni13 -0.00014 0.00056 -0.00066
Ni14 0.00013 -0.00082 -0.00025
Ni15 0.00239 0.00034 -0.00110
Ni16 -0.00214 0.00016 -0.00087
Ni17 -0.00010 0.00065 -0.00011
Ni18 -0.00045 -0.00037 -0.00036
Ni19 0.00003 -0.00027 0.00361
Ni20 -0.07031 -0.00144 -0.00201
Ni21 0.00008 -0.00038 0.00105
Ni22 -0.00010 -0.00043 0.00074
Ni23 0.00144 0.00020 -0.00150
Ni24 0.00002 -0.00052 -0.00111
In1 0.00016 0.00086 -0.00132
In2 -0.00024 -0.00074 0.00122
In3 -0.00013 0.00019 0.00082
In4 0.00001 -0.00417 -0.00423
In5 0.00012 -0.00045 -0.00056
In6 0.00008 -0.00131 0.00422
In7 -0.00025 -0.00173 0.00567
In8 -0.00009 -0.00348 -0.00109
In9 0.00001 0.00081 -0.00058
In10 -0.00019 -0.00088 0.00147
In11 -0.00006 0.00027 0.00001
In12 0.00001 0.00708 0.00056
In13 -0.01594 -0.00234 -0.01268
In14 0.00000 0.00400 0.00412
In15 0.00005 0.00354 0.00111
In16 -0.00099 -0.00232 0.00088

Si24 moved by 0.00000 0.01500 0.00001
Si1 0.00002 -0.00264 0.00306
Si2 -0.00005 0.00188 -0.00223
Si3 -0.00003 -0.00091 -0.00097
Si4 -0.00003 0.00075 0.00235
Si5 0.00009 -0.00016 0.00265
Si6 0.00003 -0.00011 -0.00200
Si7 0.00002 -0.00226 0.00144
Si8 0.00005 0.00309 -0.00220
Si9 -0.00002 -0.00155 -0.00273
Si10 -0.00018 0.00115 0.00193
Si11 0.00021 0.00074 0.00365
Si12 -0.00013 0.00198 -0.00336
Si13 -0.00003 -0.00022 0.00133
Si14 0.00001 0.00252 -0.00259
Si15 -0.00004 -0.00077 -0.00183
Si16 -0.00001 0.00014 0.00225
Si17 -0.00009 -0.00019 0.00220
Si18 0.00012 0.00024 -0.00237
Si19 -0.00005 -0.00293 0.00217
Si20 -0.00001 0.00507 0.00647
Si21 0.00014 0.02028 -0.01697
Si22 0.00006 0.00153 0.00260
Si23 0.00009 -0.00181 0.00302
Si24 -0.00011 -0.17282 -0.01411
Ni1 -0.00008 0.00105 -0.00045
Ni2 0.00019 -0.00096 -0.00025
Ni3 -0.00013 0.00041 -0.00119
Ni4 0.00018 0.00050 -0.00064
Ni5 -0.00008 0.00078 0.00005
Ni6 0.00000 -0.00082 -0.00028
Ni7 0.00014 0.00159 0.00097
Ni8 -0.00011 0.00013 -0.00346
Ni9 -0.00002 0.00002 0.00090
Ni10 -0.00016 -0.00039 0.00001
Ni11 0.00006 0.00056 0.00102
Ni12 -0.00005 -0.00158 0.00262
Ni13 -0.00011 0.00016 -0.00120
Ni14 0.00009 -0.00090 -0.00002
Ni15 0.00002 0.00170 0.00009
Ni16 0.00024 0.00196 -0.00098
Ni17 -0.00003 0.00066 -0.00015
Ni18 0.00000 -0.00025 -0.00025
Ni19 0.00011 -0.00025 0.00350
Ni20 -0.00014 0.02713 0.02142
Ni21 0.00009 -0.00039 0.00110
Ni22 -0.00012 -0.00045 0.00070
Ni23 -0.00009 0.09806 -0.00898
Ni24 0.00001 -0.00052 -0.00107
In1 0.00015 0.00084 -0.00127
In2 -0.00024 -0.00071 0.00116
In3 -0.00016 0.00018 0.00087
In4 0.00002 -0.00416 -0.00426
In5 0.00013 -0.00044 -0.00056
In6 0.00025 -0.00186 0.00419
In7 -0.00037 -0.00170 0.00579
In8 -0.00007 -0.00350 -0.00107
In9 0.00009 0.00084 -0.00084
In10 -0.00005 -0.00101 0.00135
In11 -0.00005 0.00024 0.00001
In12 0.00004 0.00883 -0.00012
In13 0.00012 0.01002 -0.02595
In14 0.00000 0.00401 0.00414
In15 0.00004 0.00354 0.00114
In16 0.00004 0.00367 0.01822

Si24 moved by 0.00000 -0.01500 -0.00001
Si1 0.00001 -0.00275 0.00313
Si2 -0.00004 0.00228 -0.00240
Si3 -0.00003 -0.00110 -0.00092
Si4 -0.00003 0.00078 0.00225
Si5 0.00009 -0.00015 0.00275
Si6 0.00004 -0.00003 -0.00224
Si7 0.00002 -0.00264 0.00125
Si8 0.00005 0.00315 -0.00214
Si9 -0.00002 -0.00154 -0.00276
Si10 -0.00018 0.00126 0.00199
Si11 0.00020 0.00028 0.00439
Si12 -0.00014 0.00199 -0.00331
Si13 -0.00004 -0.00020 0.00262
Si14 0.00001 0.00234 -0.00265
Si15 -0.00003 -0.00066 -0.00208
Si16 0.00000 0.00007 0.00111
Si17 -0.00009 -0.00084 0.00246
Si18 0.00011 0.00014 -0.00208
Si19 -0.00005 -0.00274 0.00228
Si20 -0.00002 -0.00145 -0.01110
Si21 0.00008 -0.02293 0.01481
Si22 0.00006 0.00148 0.00271
Si23 0.00009 -0.00175 0.00285
Si24 -0.00006 0.16868 0.00888
Ni1 -0.00007 0.00103 -0.00038
Ni2 0.00019 -0.00127 -0.00010
Ni3 -0.00014 0.00046 -0.00125
Ni4 0.00018 0.00050 -0.00071
Ni5 -0.00009 0.00071 -0.00007
Ni6 0.00001 -0.00075 -0.00037
Ni7 0.00015 0.00208 0.00060
Ni8 -0.00011 0.00015 -0.00357
Ni9 -0.00002 0.00057 0.00108
Ni10 -0.00017 -0.00072 0.00031
Ni11 0.00005 0.00053 0.00107
Ni12 -0.00004 -0.00151 0.00288
Ni13 -0.00012 0.00096 -0.00010
Ni14 0.00010 -0.00074 -0.00048
Ni15 0.00002 -0.00099 -0.00237
Ni16 0.00024 -0.00162 -0.00076
Ni17 -0.00004 0.00065 -0.00007
Ni18 0.00002 -0.00049 -0.00045
Ni19 0.00009 -0.00027 0.00372
Ni20 -0.00016 -0.02754 -0.02329
Ni21 0.00009 -0.00037 0.00100
Ni22 -0.00011 -0.00041 0.00077
Ni23 -0.00011 -0.09444 0.00520
Ni24 0.00001 -0.00051 -0.00114
In1 0.00016 0.00088 -0.00137
In2 -0.00024 -0.00077 0.00126
In3 -0.00015 0.00022 0.00074
In4 0.00002 -0.00419 -0.00419
In5 0.00013 -0.00043 -0.00057
In6 0.00025 -0.00074 0.00427
In7 -0.00036 -0.00178 0.00557
In8 -0.00007 -0.00349 -0.00109
In9 0.00010 0.00078 -0.00031
In10 -0.00006 -0.00075 0.00157
In11 -0.00005 0.00030 -0.00001
In12 0.00003 0.00532 0.00126
In13 0.00014 -0.01416 0.00031
In14 -0.00001 0.00398 0.00410
In15 0.00004 0.00355 0.00109
In16 0.00005 -0.00836 -0.01597

Si24 moved by 0.00052 0.00051 0.01498
Si1 0.00002 -0.00265 0.00314
Si2 -0.00003 0.00201 -0.00248
Si3 -0.00003 -0.00097 -0.00099
Si4 -0.00003 0.00075 0.00224
Si5 0.00010 -0.00014 0.00269
Si6 0.00003 0.00011 -0.00206
Si7 0.00003 -0.00254 0.00133
Si8 0.00005 0.00310 -0.00218
Si9 -0.00002 -0.00153 -0.00278
Si10 -0.00019 0.00135 0.00222
Si11 0.00021 0.00012 0.00378
Si12 -0.00013 0.00195 -0.00329
Si13 0.00000 0.00066 0.00357
Si14 0.00001 0.00240 -0.00242
Si15 -0.00003 -0.00059 -0.00181
Si16 0.00000 0.00016 0.00291
Si17 -0.00010 -0.00042 0.00138
Si18 0.00011 0.00010 -0.00238
Si19 -0.00005 -0.00280 0.00204
Si20 0.00010 0.00746 0.01886
Si21 0.00133 -0.01963 0.01509
Si22 0.00005 0.00144 0.00260
Si23 0.00009 -0.00170 0.00287
Si24 -0.00439 -0.01788 -0.11739
Ni1 -0.00007 0.00105 -0.00039
Ni2 0.00019 -0.00105 -0.00002
Ni3 -0.00014 0.00047 -0.00123
Ni4 0.00018 0.00048 -0.00065
Ni5 -0.00008 0.00068 0.00015
Ni6 -0.00001 -0.00084 -0.00030
Ni7 0.00015 0.00160 0.00040
Ni8 -0.00011 0.00016 -0.00361
Ni9 -0.00003 0.00036 0.00089
Ni10 -0.00017 -0.00076 0.00017
Ni11 0.00006 0.00051 0.00108
Ni12 -0.00003 -0.00148 0.00231
Ni13 -0.00010 -0.00113 0.00095
Ni14 0.00009 -0.00084 -0.00022
Ni15 -0.00006 0.00147 -0.00316
Ni16 0.00032 0.00147 0.00588
Ni17 -0.00003 0.00073 -0.00018
Ni18 0.00003 -0.00018 -0.00103
Ni19 0.00011 -0.00027 0.00368
Ni20 0.00219 0.01711 0.02143
Ni21 0.00009 -0.00038 0.00101
Ni22 -0.00012 -0.00050 0.00076
Ni23 -0.00014 0.00906 -0.00184
Ni24 0.00002 -0.00053 -0.00105
In1 0.00015 0.00086 -0.00144
In2 -0.00024 -0.00078 0.00117
In3 -0.00016 0.00021 0.00084
In4 0.00002 -0.00421 -0.00417
In5 0.00013 -0.00044 -0.00058
In6 0.00026 -0.00195 0.00370
In7 -0.00038 -0.00170 0.00541
In8 -0.00007 -0.00347 -0.00111
In9 0.00011 0.00079 -0.00049
In10 -0.00006 -0.00113 0.00125
In11 -0.00006 0.00031 0.00003
In12 0.00002 0.00785 0.00265
In13 0.00070 -0.01709 -0.00107
In14 -0.00001 0.00394 0.00413
In15 0.00004 0.00359 0.00112
In16 0.00008 0.01529 0.03657

Si24 moved by -0.00052 -0.00051 -0.01498
Si1 0.00001 -0.00274 0.00306
Si2 -0.00006 0.00215 -0.00216
Si3 -0.00003 -0.00104 -0.00090
Si4 -0.00003 0.00078 0.00236
Si5 0.00008 -0.00017 0.00272
Si6 0.00003 -0.00025 -0.00219
Si7 0.00001 -0.00237 0.00133
Si8 0.00005 0.00314 -0.00216
Si9 -0.00002 -0.00157 -0.00271
Si10 -0.00017 0.00106 0.00171
Si11 0.00019 0.00092 0.00426
Si12 -0.00013 0.00203 -0.00338
Si13 -0.00006 -0.00101 0.00031
Si14 0.00001 0.00246 -0.00281
Si15 -0.00004 -0.00084 -0.00210
Si16 -0.00001 0.00004 0.00045
Si17 -0.00009 -0.00059 0.00328
Si18 0.00012 0.00028 -0.00207
Si19 -0.00005 -0.00287 0.00241
Si20 -0.00012 -0.00451 -0.02416
Si21 -0.00121 0.01752 -0.01647
Si22 0.00006 0.00156 0.00270
Si23 0.00009 -0.00186 0.00300
Si24 0.00447 0.01665 0.10886
Ni1 -0.00008 0.00104 -0.00045
Ni2 0.00019 -0.00119 -0.00032
Ni3 -0.00013 0.00040 -0.00121
Ni4 0.00018 0.00052 -0.00071
Ni5 -0.00009 0.00081 -0.00017
Ni6 0.00002 -0.00073 -0.00035
Ni7 0.00015 0.00208 0.00118
Ni8 -0.00010 0.00013 -0.00342
Ni9 -0.00001 0.00024 0.00110
Ni10 -0.00016 -0.00036 0.00018
Ni11 0.00005 0.00058 0.00101
Ni12 -0.00005 -0.00162 0.00321
Ni13 -0.00012 0.00226 -0.00228
Ni14 0.00010 -0.00079 -0.00029
Ni15 0.00010 -0.00073 0.00087
Ni16 0.00016 -0.00115 -0.00761
Ni17 -0.00004 0.00058 -0.00002
Ni18 -0.00001 -0.00058 0.00037
Ni19 0.00009 -0.00026 0.00355
Ni20 -0.00269 -0.01793 -0.02293
Ni21 0.00008 -0.00038 0.00110
Ni22 -0.00011 -0.00036 0.00071
Ni23 -0.00004 -0.00874 -0.00073
Ni24 0.00001 -0.00050 -0.00116
In1 0.00015 0.00087 -0.00120
In2 -0.00024 -0.00070 0.00126
In3 -0.00016 0.00019 0.00077
In4 0.00001 -0.00414 -0.00428
In5 0.00013 -0.00043 -0.00054
In6 0.00024 -0.00063 0.00478
In7 -0.00036 -0.00180 0.00594
In8 -0.00007 -0.00352 -0.00105
In9 0.00008 0.00084 -0.00066
In10 -0.00005 -0.00065 0.00169
In11 -0.00005 0.00024 -0.00003
In12 0.00005 0.00633 -0.00151
In13 -0.00039 0.01252 -0.02481
In14 0.00000 0.00404 0.00411
In15 0.00003 0.00350 0.00111
In16 0.00000 -0.01876 -0.03251

Ni1 moved by 0.01500 0.00000 0.00000
Si1 0.03545 -0.00257 0.00438
Si2 0.00005 0.00209 -0.00231
Si3 -0.00004 -0.00101 -0.00094
Si4 -0.00668 0.00095 0.00226
Si5 0.08341 -0.00177 0.00128
Si6 0.00111 -0.00007 -0.00215
Si7 0.00004 -0.00246 0.00133
Si8 0.00083 0.00312 -0.00217
Si9 0.00185 -0.00155 -0.00276
Si10 -0.00020 0.00121 0.00196
Si11 0.00018 0.00051 0.00402
Si12 -0.00012 0.00198 -0.00333
Si13 -0.00002 -0.00021 0.00196
Si14 0.00000 0.00243 -0.00262
Si15 -0.00003 -0.00072 -0.00195
Si16 -0.00002 0.00010 0.00168
Si17 -0.00009 -0.00051 0.00232
Si18 0.00012 0.00019 -0.00222
Si19 -0.00004 -0.00283 0.00222
Si20 -0.00001 0.00174 -0.00220
Si21 0.00011 -0.00138 -0.00075
Si22 0.00007 0.00150 0.00266
Si23 0.00009 -0.00178 0.00293
Si24 -0.00011 -0.00066 -0.00338
Ni1 -0.13785 0.00103 0.00090
Ni2 -0.00011 -0.00112 -0.00020
Ni3 -0.01013 0.00039 -0.00132
Ni4 -0.01373 0.00063 -0.00092
Ni5 0.00012 0.00074 0.00000
Ni6 0.05117 0.00049 -0.00114
Ni7 0.00014 0.00184 0.00079
Ni8 -0.00079 0.00015 -0.00352
Ni9 0.00014 0.00030 0.00099
Ni10 -0.00008 -0.00056 0.00016
Ni11 0.00061 0.00053 0.00105
Ni12 0.00002 -0.00155 0.00275
Ni13 -0.00012 0.00056 -0.00065
Ni14 0.00010 -0.00082 -0.00025
Ni15 0.00002 0.00036 -0.00110
Ni16 0.00023 0.00017 -0.00088
Ni17 -0.00004 0.00066 -0.00011
Ni18 0.00001 -0.00038 -0.00034
Ni19 0.00006 -0.00027 0.00361
Ni20 -0.00013 -0.00011 -0.00062
Ni21 0.00009 -0.00038 0.00105
Ni22 -0.00010 -0.00043 0.00074
Ni23 -0.00009 0.00037 -0.00154
Ni24 0.00001 -0.00051 -0.00111
In1 0.00035 0.00087 -0.00133
In2 -0.00604 -0.00078 0.00130
In3 -0.00016 0.00020 0.00080
In4 0.00002 -0.00418 -0.00422
In5 0.00018 -0.00043 -0.00055
In6 0.00021 -0.00130 0.00422
In7 -0.00035 -0.00174 0.00568
In8 -0.00005 -0.00349 -0.00108
In9 0.00009 0.00081 -0.00058
In10 -0.00004 -0.00089 0.00146
In11 -0.00003 0.00026 0.00000
In12 0.00004 0.00708 0.00055
In13 0.00014 -0.00205 -0.01301
In14 0.00005 0.00400 0.00412
In15 0.00002 0.00354 0.00112
In16 0.00007 -0.00231 0.00098

Ni1 moved by -0.01500 0.00000 0.00000
Si1 -0.03542 -0.00259 0.00434
Si2 -0.00014 0.00208 -0.00231
Si3 -0.00001 -0.00100 -0.00095
Si4 0.00662 0.00095 0.00225
Si5 -0.08324 -0.00179 0.00121
Si6 -0.00105 -0.00007 -0.00214
Si7 0.00000 -0.00246 0.00135
Si8 -0.00073 0.00313 -0.00217
Si9 -0.00189 -0.00155 -0.00276
Si10 -0.00015 0.00121 0.00196
Si11 0.00022 0.00053 0.00403
Si12 -0.00014 0.00199 -0.00335
Si13 -0.00004 -0.00021 0.00195
Si14 0.00002 0.00243 -0.00262
Si15 -0.00004 -0.00072 -0.00196
Si16 0.00001 0.00010 0.00168
Si17 -0.00010 -0.00050 0.00231
Si18 0.00012 0.00018 -0.00223
Si19 -0.00005 -0.00284 0.00223
Si20 -0.00002 0.00175 -0.00219
Si21 0.00011 -0.00139 -0.00073
Si22 0.00005 0.00150 0.00265
Si23 0.00009 -0.00178 0.00294
Si24 -0.00006 -0.00066 -0.00340
Ni1 0.13770 0.00108 0.00098
Ni2 0.00048 -0.00112 -0.00018
Ni3 0.00986 0.00040 -0.00133
Ni4 0.01408 0.00061 -0.00092
Ni5 -0.00029 0.00073 -0.00001
Ni6 -0.05116 0.00049 -0.00112
Ni7 0.00016 0.00184 0.00077
Ni8 0.00057 0.00014 -0.00349
Ni9 -0.00018 0.00030 0.00098
Ni10 -0.00025 -0.00057 0.00016
Ni11 -0.00050 0.00054 0.00104
Ni12 -0.00010 -0.00155 0.00274
Ni13 -0.00011 0.00056 -0.00066
Ni14 0.00008 -0.00082 -0.00024
Ni15 0.00003 0.00036 -0.00109
Ni16 0.00024 0.00017 -0.00088
Ni17 -0.00003 0.00066 -0.00012
Ni18 0.00001 -0.00038 -0.00034
Ni19 0.00014 -0.00026 0.00361
Ni20 -0.00018 -0.00012 -0.00062
Ni21 0.00009 -0.00038 0.00105
Ni22 -0.00013 -0.00042 0.00073
Ni23 -0.00010 0.00038 -0.00154
Ni24 0.00001 -0.00052 -0.00111
In1 -0.00004 0.00087 -0.00132
In2 0.00556 -0.00078 0.00130
In3 -0.00015 0.00019 0.00081
In4 0.00001 -0.00416 -0.00423
In5 0.00008 -0.00044 -0.00056
In6 0.00029 -0.00129 0.00422
In7 -0.00038 -0.00174 0.00569
In8 -0.00009 -0.00350 -0.00106
In9 0.00010 0.00082 -0.00057
In10 -0.00006 -0.00089 0.00147
In11 -0.00008 0.00027 -0.00001
In12 0.00003 0.00707 0.00054
In13 0.00012 -0.00204 -0.01301
In14 -0.00005 0.00398 0.00412
In15 0.00006 0.00355 0.00112
In16 0.00003 -0.00232 0.00097

Ni1 moved by 0.00000 0.01500 0.00001
Si1 0.00002 -0.00049 0.00815
Si2 -0.00004 0.00196 -0.00241
Si3 -0.00003 -0.00083 -0.00161
Si4 -0.00002 0.08590 0.00322
Si5 0.00009 0.03041 0.02169
Si6 0.00004 0.00070 -0.00221
Si7 0.00002 -0.00242 0.00134
Si8 0.00005 0.00260 -0.00305
Si9 -0.00002 0.00000 -0.00255
Si10 -0.00019 0.00131 0.00186
Si11 0.00021 0.00048 0.00404
Si12 -0.00013 0.00172 -0.00498
Si13 -0.00002 -0.00019 0.00191
Si14 0.00000 0.00240 -0.00253
Si15 -0.00004 -0.00068 -0.00201
Si16 -0.00001 0.00006 0.00169
Si17 -0.00009 -0.00049 0.00232
Si18 0.00012 0.00017 -0.00221
Si19 -0.00005 -0.00277 0.00223
Si20 -0.00001 0.00172 -0.00219
Si21 0.00011 -0.00137 -0.00070
Si22 0.00006 0.00151 0.00261
Si23 0.00010 -0.00175 0.00283
Si24 -0.00009 -0.00065 -0.00339
Ni1 -0.00013 -0.16856 0.02005
Ni2 0.00019 -0.00061 0.00017
Ni3 -0.00013 0.00662 0.01190
Ni4 0.00018 0.00645 -0.02817
Ni5 -0.00009 0.00069 0.00086
Ni6 0.00002 0.03681 -0.02099
Ni7 0.00015 0.00188 0.00089
Ni8 -0.00010 -0.00114 -0.00355
Ni9 -0.00002 0.00032 0.00086
Ni10 -0.00017 -0.00055 0.00051
Ni11 0.00005 0.00045 0.00207
Ni12 -0.00005 -0.00156 0.00278
Ni13 -0.00011 0.00054 -0.00062
Ni14 0.00009 -0.00072 -0.00033
Ni15 0.00002 0.00036 -0.00106
Ni16 0.00024 0.00017 -0.00088
Ni17 -0.00004 0.00065 -0.00005
Ni18 0.00001 -0.00038 -0.00034
Ni19 0.00010 -0.00032 0.00362
Ni20 -0.00015 -0.00010 -0.00063
Ni21 0.00009 -0.00043 0.00096
Ni22 -0.00011 -0.00044 0.00080
Ni23 -0.00010 0.00038 -0.00154
Ni24 0.00001 -0.00053 -0.00095
In1 0.00015 0.00072 -0.00226
In2 -0.00023 0.00033 -0.00759
In3 -0.00016 0.00025 0.00079
In4 0.00002 -0.00415 -0.00425
In5 0.00013 -0.00077 -0.00043
In6 0.00026 -0.00129 0.00423
In7 -0.00037 -0.00181 0.00568
In8 -0.00008 -0.00312 -0.00084
In9 0.00010 0.00079 -0.00055
In10 -0.00006 -0.00086 0.00143
In11 -0.00005 0.00021 -0.00013
In12 0.00004 0.00712 0.00054
In13 0.00013 -0.00204 -0.01306
In14 0.00000 0.00413 0.00397
In15 0.00004 0.00355 0.00108
In16 0.00005 -0.00232 0.00096

Ni1 moved by 0.00000 -0.01500 -0.00001
Si1 0.00001 -0.00488 -0.00224
Si2 -0.00005 0.00220 -0.00223
Si3 -0.00003 -0.00119 -0.00026
Si4 -0.00004 -0.08570 0.00205
Si5 0.00008 -0.03082 -0.01688
Si6 0.00003 -0.00082 -0.00205
Si7 0.00002 -0.00249 0.00135
Si8 0.00005 0.00368 -0.00121
Si9 -0.00002 -0.00312 -0.00297
Si10 -0.00017 0.00110 0.00207
Si11 0.00020 0.00055 0.00400
Si12 -0.00013 0.00226 -0.00173
Si13 -0.00004 -0.00024 0.00200
Si14 0.00001 0.00246 -0.00270
Si15 -0.00003 -0.00075 -0.00190
Si16 0.00000 0.00014 0.00166
Si17 -0.00010 -0.00052 0.00232
Si18 0.00011 0.00020 -0.00223
Si19 -0.00005 -0.00290 0.00222
Si20 -0.00002 0.00177 -0.00220
Si21 0.00011 -0.00139 -0.00078
Si22 0.00006 0.00149 0.00270
Si23 0.00009 -0.00181 0.00305
Si24 -0.00008 -0.00067 -0.00339
Ni1 -0.00001 0.17171 -0.02069
Ni2 0.00019 -0.00162 -0.00054
Ni3 -0.00014 -0.00554 -0.01377
Ni4 0.00018 -0.00530 0.02719
Ni5 -0.00008 0.00081 -0.00091
Ni6 -0.00001 -0.03827 0.01928
Ni7 0.00014 0.00180 0.00068
Ni8 -0.00011 0.00139 -0.00347
Ni9 -0.00002 0.00029 0.00113
Ni10 -0.00016 -0.00057 -0.00019
Ni11 0.00006 0.00062 0.00006
Ni12 -0.00004 -0.00154 0.00271
Ni13 -0.00011 0.00058 -0.00068
Ni14 0.00009 -0.00092 -0.00016
Ni15 0.00002 0.00036 -0.00113
Ni16 0.00024 0.00017 -0.00087
Ni17 -0.00003 0.00066 -0.00017
Ni18 0.00001 -0.00037 -0.00034
Ni19 0.00010 -0.00021 0.00360
Ni20 -0.00015 -0.00013 -0.00061
Ni21 0.00009 -0.00034 0.00114
Ni22 -0.00011 -0.00041 0.00067
Ni23 -0.00010 0.00037 -0.00154
Ni24 0.00001 -0.00050 -0.00127
In1 0.00015 0.00104 -0.00045
In2 -0.00025 -0.00196 0.01019
In3 -0.00015 0.00015 0.00083
In4 0.00002 -0.00420 -0.00420
In5 0.00013 -0.00009 -0.00069
In6 0.00024 -0.00131 0.00421
In7 -0.00036 -0.00167 0.00569
In8 -0.00007 -0.00388 -0.00131
In9 0.00009 0.00083 -0.00060
In10 -0.00005 -0.00091 0.00150
In11 -0.00006 0.00033 0.00012
In12 0.00003 0.00703 0.00054
In13 0.00013 -0.00204 -0.01297
In14 0.00000 0.00386 0.00427
In15 0.00003 0.00354 0.00116
In16 0.00004 -0.00231 0.00099

Ni1 moved by 0.00052 0.00051 0.01498
Si1 0.00133 -0.00362 0.02914
Si2 -0.00004 0.00152 -0.00343
Si3 -0.00003 -0.00046 -0.00174
Si4 -0.00027 0.00428 0.01020
Si5 0.00288 0.02524 0.02292
Si6 0.00006 -0.00006 -0.00464
Si7 0.00001 -0.00226 0.00099
Si8 0.00008 0.00344 0.00021
Si9 0.00005 -0.00098 -0.00050
Si10 -0.00018 0.00137 0.00145
Si11 0.00018 0.00065 0.00412
Si12 -0.00013 0.00095 -0.00147
Si13 -0.00004 -0.00028 0.00207
Si14 0.00001 0.00255 -0.00268
Si15 -0.00003 -0.00080 -0.00195
Si16 0.00000 0.00018 0.00170
Si17 -0.00010 -0.00054 0.00231
Si18 0.00011 0.00018 -0.00236
Si19 -0.00004 -0.00292 0.00205
Si20 -0.00002 0.00180 -0.00222
Si21 0.00012 -0.00140 -0.00080
Si22 0.00005 0.00156 0.00272
Si23 0.00009 -0.00192 0.00281
Si24 -0.00010 -0.00070 -0.00336
Ni1 -0.00473 0.01581 -0.16225
Ni2 0.00016 -0.00066 0.00359
Ni3 -0.00051 0.00916 0.02008
Ni4 -0.00031 -0.02270 0.04979
Ni5 -0.00006 0.00171 -0.00104
Ni6 0.00172 -0.02216 -0.00691
Ni7 0.00015 0.00174 0.00102
Ni8 -0.00015 0.00001 -0.01202
Ni9 0.00000 0.00009 0.00071
Ni10 -0.00017 -0.00064 0.00105
Ni11 0.00007 0.00050 0.00247
Ni12 -0.00004 -0.00148 0.00334
Ni13 -0.00011 0.00062 -0.00075
Ni14 0.00008 -0.00090 0.00007
Ni15 0.00002 0.00031 -0.00118
Ni16 0.00024 0.00023 -0.00090
Ni17 -0.00003 0.00069 -0.00009
Ni18 0.00001 -0.00035 -0.00034
Ni19 0.00010 -0.00022 0.00382
Ni20 -0.00015 -0.00016 -0.00050
Ni21 0.00009 -0.00048 0.00120
Ni22 -0.00012 -0.00033 0.00081
Ni23 -0.00010 0.00040 -0.00153
Ni24 0.00002 -0.00040 -0.00119
In1 0.00018 -0.00179 0.00159
In2 -0.00045 -0.00601 0.04184
In3 -0.00016 0.00019 0.00100
In4 0.00002 -0.00454 -0.00360
In5 0.00014 0.00021 -0.00050
In6 0.00026 -0.00123 0.00423
In7 -0.00037 -0.00173 0.00550
In8 -0.00006 -0.00387 -0.00157
In9 0.00010 0.00087 -0.00068
In10 -0.00006 -0.00093 0.00159
In11 -0.00006 0.00033 0.00022
In12 0.00004 0.00696 0.00052
In13 0.00013 -0.00196 -0.01303
In14 0.00000 0.00377 0.00379
In15 0.00003 0.00357 0.00126
In16 0.00005 -0.00238 0.00100

Ni1 moved by -0.00052 -0.00051 -0.01498
Si1 -0.00113 -0.00156 -0.02184
Si2 -0.00005 0.00264 -0.00116
Si3 -0.00003 -0.00155 -0.00017
Si4 0.00021 -0.00261 -0.00587
Si5 -0.00293 -0.02620 -0.01773
Si6 0.00000 -0.00004 0.00040
Si7 0.00003 -0.00267 0.00170
Si8 0.00003 0.00287 -0.00442
Si9 -0.00009 -0.00214 -0.00490
Si10 -0.00018 0.00105 0.00246
Si11 0.00022 0.00039 0.00392
Si12 -0.00013 0.00302 -0.00523
Si13 -0.00003 -0.00015 0.00184
Si14 0.00001 0.00230 -0.00256
Si15 -0.00004 -0.00063 -0.00196
Si16 0.00000 0.00002 0.00166
Si17 -0.00009 -0.00047 0.00233
Si18 0.00012 0.00018 -0.00208
Si19 -0.00005 -0.00274 0.00239
Si20 -0.00001 0.00169 -0.00218
Si21 0.00010 -0.00136 -0.00067
Si22 0.00006 0.00144 0.00259
Si23 0.00009 -0.00165 0.00308
Si24 -0.00008 -0.00062 -0.00342
Ni1 0.00477 -0.01346 0.15979
Ni2 0.00021 -0.00158 -0.00408
Ni3 0.00022 -0.00718 -0.02099
Ni4 0.00063 0.02222 -0.04854
Ni5 -0.00010 -0.00026 0.00113
Ni6 -0.00180 0.02059 0.00650
Ni7 0.00014 0.00194 0.00054
Ni8 -0.00007 0.00024 0.00480
Ni9 -0.00004 0.00052 0.00125
Ni10 -0.00016 -0.00048 -0.00078
Ni11 0.00004 0.00048 -0.00038
Ni12 -0.00004 -0.00162 0.00216
Ni13 -0.00012 0.00050 -0.00055
Ni14 0.00010 -0.00074 -0.00055
Ni15 0.00002 0.00041 -0.00101
Ni16 0.00023 0.00011 -0.00085
Ni17 -0.00004 0.00063 -0.00014
Ni18 0.00001 -0.00040 -0.00035
Ni19 0.00010 -0.00031 0.00341
Ni20 -0.00015 -0.00007 -0.00074
Ni21 0.00009 -0.00029 0.00092
Ni22 -0.00011 -0.00051 0.00066
Ni23 -0.00009 0.00035 -0.00155
Ni24 0.00001 -0.00063 -0.00104
In1 0.00013 0.00340 -0.00442
In2 -0.00001 0.00517 -0.04258
In3 -0.00015 0.00021 0.00060
In4 0.00002 -0.00381 -0.00483
In5 0.00013 -0.00106 -0.00063
In6 0.00024 -0.00136 0.00422
In7 -0.00036 -0.00176 0.00587
In8 -0.00008 -0.00313 -0.00060
In9 0.00009 0.00076 -0.00046
In10 -0.00005 -0.00084 0.00134
In11 -0.00005 0.00023 -0.00022
In12 0.00003 0.00718 0.00057
In13 0.00013 -0.00212 -0.01299
In14 -0.00001 0.00420 0.00447
In15 0.00004 0.00352 0.00097
In16 0.00005 -0.00225 0.00094

Ni2 moved by 0.01500 0.00000 0.00000
Si1 0.00005 -0.00270 0.00309
Si2 0.03535 0.00196 -0.00365
Si3 -0.00671 -0.00121 -0.00090
Si4 0.00000 0.00077 0.00230
Si5 0.00111 -0.00015 0.00272
Si6 0.08312 0.00157 -0.00062
Si7 0.00093 -0.00247 0.00136
Si8 0.00006 0.00312 -0.00218
Si9 -0.00005 -0.00155 -0.00275
Si10 0.00163 0.00121 0.00199
Si11 0.00027 0.00052 0.00403
Si12 -0.00015 0.00199 -0.00334
Si13 -0.00002 -0.00022 0.00196
Si14 0.00002 0.00242 -0.00262
Si15 -0.00004 -0.00071 -0.00196
Si16 -0.00001 0.00009 0.00168
Si17 -0.00010 -0.00050 0.00233
Si18 0.00011 0.00019 -0.00223
Si19 -0.00005 -0.00283 0.00223
Si20 0.00000 0.00175 -0.00219
Si21 0.00008 -0.00139 -0.00074
Si22 0.00006 0.00150 0.00265
Si23 0.00009 -0.00178 0.00294
Si24 0.00000 -0.00066 -0.00339
Ni1 -0.00037 0.00104 -0.00042
Ni2 -0.13646 -0.00111 -0.00152
Ni3 0.00008 0.00044 -0.00121
Ni4 0.00022 0.00050 -0.00068
Ni5 0.05065 -0.00055 0.00081
Ni6 0.00027 -0.00077 -0.00032
Ni7 -0.00062 0.00184 0.00077
Ni8 -0.00008 0.00014 -0.00349
Ni9 -0.01016 0.00034 0.00110
Ni10 -0.01415 -0.00069 0.00042
Ni11 0.00008 0.00054 0.00105
Ni12 0.00043 -0.00154 0.00275
Ni13 -0.00011 0.00056 -0.00066
Ni14 0.00009 -0.00082 -0.00024
Ni15 0.00003 0.00036 -0.00110
Ni16 0.00025 0.00017 -0.00088
Ni17 -0.00003 0.00065 -0.00011
Ni18 0.00003 -0.00038 -0.00035
Ni19 0.00011 -0.00027 0.00361
Ni20 -0.00016 -0.00011 -0.00061
Ni21 0.00009 -0.00039 0.00105
Ni22 -0.00012 -0.00042 0.00074
Ni23 -0.00011 0.00038 -0.00154
Ni24 0.00002 -0.00051 -0.00111
In1 -0.00575 0.00091 -0.00140
In2 -0.00002 -0.00075 0.00122
In3 -0.00015 0.00020 0.00081
In4 0.00000 -0.00417 -0.00422
In5 0.00016 -0.00044 -0.00057
In6 0.00029 -0.00130 0.00420
In7 -0.00038 -0.00175 0.00568
In8 -0.00007 -0.00349 -0.00109
In9 0.00010 0.00081 -0.00058
In10 -0.00005 -0.00089 0.00147
In11 -0.00006 0.00027 0.00000
In12 0.00004 0.00708 0.00055
In13 0.00013 -0.00205 -0.01301
In14 -0.00001 0.00400 0.00412
In15 0.00004 0.00354 0.00112
In16 0.00003 -0.00231 0.00096

Ni2 moved by -0.01500 0.00000 0.00000
Si1 -0.00003 -0.00270 0.00308
Si2 -0.03544 0.00201 -0.00355
Si3 0.00666 -0.00119 -0.00092
Si4 -0.00007 0.00076 0.00230
Si5 -0.00093 -0.00015 0.00273
Si6 -0.08305 0.00154 -0.00072
Si7 -0.00090 -0.00247 0.00135
Si8 0.00004 0.00312 -0.00217
Si9 0.00001 -0.00155 -0.00274
Si10 -0.00199 0.00121 0.00198
Si11 0.00013 0.00052 0.00402
Si12 -0.00011 0.00199 -0.00334
Si13 -0.00004 -0.00021 0.00195
Si14 0.00000 0.00244 -0.00262
Si15 -0.00003 -0.00072 -0.00195
Si16 0.00000 0.00010 0.00168
Si17 -0.00008 -0.00051 0.00230
Si18 0.00013 0.00019 -0.00222
Si19 -0.00004 -0.00285 0.00223
Si20 -0.00003 0.00174 -0.00219
Si21 0.00014 -0.00138 -0.00074
Si22 0.00006 0.00150 0.00265
Si23 0.00010 -0.00178 0.00293
Si24 -0.00018 -0.00066 -0.00339
Ni1 0.00022 0.00105 -0.00039
Ni2 0.13684 -0.00114 -0.00149
Ni3 -0.00035 0.00043 -0.00121
Ni4 0.00014 0.00051 -0.00067
Ni5 -0.05082 -0.00051 0.00079
Ni6 -0.00026 -0.00078 -0.00033
Ni7 0.00092 0.00183 0.00077
Ni8 -0.00013 0.00014 -0.00352
Ni9 0.01012 0.00033 0.00108
Ni10 0.01382 -0.00067 0.00041
Ni11 0.00003 0.00055 0.00104
Ni12 -0.00051 -0.00153 0.00275
Ni13 -0.00011 0.00056 -0.00065
Ni14 0.00009 -0.00082 -0.00025
Ni15 0.00001 0.00036 -0.00110
Ni16 0.00023 0.00017 -0.00087
Ni17 -0.00004 0.00066 -0.00011
Ni18 0.00000 -0.00038 -0.00034
Ni19 0.00009 -0.00026 0.00361
Ni20 -0.00015 -0.00012 -0.00063
Ni21 0.00009 -0.00038 0.00105
Ni22 -0.00010 -0.00043 0.00073
Ni23 -0.00009 0.00037 -0.00154
Ni24 0.00000 -0.00051 -0.00110
In1 0.00606 0.00089 -0.00139
In2 -0.00047 -0.00075 0.00122
In3 -0.00016 0.00019 0.00080
In4 0.00004 -0.00417 -0.00423
In5 0.00010 -0.00044 -0.00056
In6 0.00020 -0.00130 0.00423
In7 -0.00035 -0.00174 0.00566
In8 -0.00007 -0.00350 -0.00107
In9 0.00009 0.00082 -0.00057
In10 -0.00006 -0.00089 0.00146
In11 -0.00005 0.00027 -0.00001
In12 0.00003 0.00707 0.00054
In13 0.00014 -0.00204 -0.01301
In14 0.00000 0.00399 0.00412
In15 0.00003 0.00355 0.00111
In16 0.00007 -0.00233 0.00098

Ni2 moved by 0.00000 0.01500 0.00001
Si1 0.00002 -0.00277 0.00298
Si2 -0.00005 0.00377 0.00306
Si3 -0.00002 0.08549 -0.00046
Si4 -0.00003 0.00088 0.00165
Si5 0.00009 0.00062 0.00249
Si6 0.00004 0.03068 0.01728
Si7 0.00002 -0.00268 0.00004
Si8 0.00005 0.00317 -0.00206
Si9 -0.00002 -0.00143 -0.00287
Si10 -0.00018 0.00276 0.00232
Si11 0.00020 0.00016 0.00247
Si12 -0.00012 0.00188 -0.00327
Si13 -0.00004 -0.00029 0.00200
Si14 0.00001 0.00247 -0.00265
Si15 -0.00003 -0.00078 -0.00194
Si16 -0.00001 0.00017 0.00165
Si17 -0.00009 -0.00059 0.00235
Si18 0.00012 0.00019 -0.00220
Si19 -0.00005 -0.00286 0.00221
Si20 -0.00002 0.00180 -0.00210
Si21 0.00011 -0.00145 -0.00082
Si22 0.00006 0.00152 0.00269
Si23 0.00009 -0.00180 0.00295
Si24 -0.00009 -0.00051 -0.00333
Ni1 -0.00007 0.00155 0.00004
Ni2 0.00017 -0.17033 0.02054
Ni3 -0.00014 0.00037 -0.00134
Ni4 0.00018 0.00060 -0.00037
Ni5 -0.00008 0.03784 -0.01939
Ni6 0.00000 -0.00092 0.00062
Ni7 0.00015 0.00046 0.00078
Ni8 -0.00012 0.00017 -0.00347
Ni9 -0.00002 0.00590 0.01309
Ni10 -0.00016 0.00531 -0.02835
Ni11 0.00005 0.00056 0.00107
Ni12 -0.00004 -0.00165 0.00362
Ni13 -0.00011 0.00063 -0.00082
Ni14 0.00010 -0.00084 -0.00013
Ni15 0.00003 0.00033 -0.00119
Ni16 0.00024 0.00020 -0.00087
Ni17 -0.00004 0.00065 -0.00019
Ni18 0.00001 -0.00037 -0.00034
Ni19 0.00011 -0.00026 0.00361
Ni20 -0.00015 -0.00017 -0.00057
Ni21 0.00009 -0.00040 0.00110
Ni22 -0.00012 -0.00039 0.00072
Ni23 -0.00010 0.00028 -0.00152
Ni24 0.00001 -0.00048 -0.00113
In1 0.00016 0.00198 -0.01004
In2 -0.00024 -0.00088 0.00035
In3 -0.00015 0.00018 0.00083
In4 0.00002 -0.00421 -0.00427
In5 0.00012 -0.00045 -0.00053
In6 0.00025 -0.00141 0.00439
In7 -0.00037 -0.00166 0.00576
In8 -0.00006 -0.00351 -0.00108
In9 0.00009 0.00086 -0.00062
In10 -0.00005 -0.00093 0.00152
In11 -0.00006 0.00027 0.00001
In12 0.00003 0.00719 0.00068
In13 0.00013 -0.00203 -0.01314
In14 0.00000 0.00398 0.00417
In15 0.00003 0.00356 0.00112
In16 0.00005 -0.00242 0.00089

Ni2 moved by 0.00000 -0.01500 -0.00001
Si1 0.00001 -0.00263 0.00322
Si2 -0.00004 0.00035 -0.00742
Si3 -0.00003 -0.08625 -0.00210
Si4 -0.00003 0.00064 0.00292
Si5 0.00009 -0.00095 0.00292
Si6 0.00003 -0.03072 -0.02095
Si7 0.00002 -0.00226 0.00256
Si8 0.00005 0.00307 -0.00227
Si9 -0.00002 -0.00166 -0.00262
Si10 -0.00018 -0.00033 0.00164
Si11 0.00020 0.00086 0.00559
Si12 -0.00014 0.00209 -0.00341
Si13 -0.00003 -0.00013 0.00191
Si14 0.00001 0.00239 -0.00258
Si15 -0.00004 -0.00065 -0.00197
Si16 0.00000 0.00002 0.00171
Si17 -0.00009 -0.00042 0.00229
Si18 0.00012 0.00018 -0.00224
Si19 -0.00005 -0.00281 0.00225
Si20 -0.00001 0.00168 -0.00228
Si21 0.00011 -0.00131 -0.00066
Si22 0.00006 0.00149 0.00261
Si23 0.00010 -0.00176 0.00292
Si24 -0.00009 -0.00081 -0.00345
Ni1 -0.00007 0.00053 -0.00085
Ni2 0.00021 0.16716 -0.02109
Ni3 -0.00013 0.00049 -0.00110
Ni4 0.00017 0.00041 -0.00098
Ni5 -0.00008 -0.03647 0.02044
Ni6 0.00001 -0.00065 -0.00123
Ni7 0.00014 0.00324 0.00080
Ni8 -0.00010 0.00011 -0.00355
Ni9 -0.00002 -0.00552 -0.01165
Ni10 -0.00016 -0.00659 0.02828
Ni11 0.00006 0.00052 0.00102
Ni12 -0.00004 -0.00143 0.00183
Ni13 -0.00011 0.00049 -0.00049
Ni14 0.00009 -0.00080 -0.00036
Ni15 0.00002 0.00040 -0.00101
Ni16 0.00023 0.00013 -0.00088
Ni17 -0.00004 0.00066 -0.00003
Ni18 0.00001 -0.00038 -0.00035
Ni19 0.00009 -0.00027 0.00361
Ni20 -0.00015 -0.00006 -0.00068
Ni21 0.00009 -0.00036 0.00100
Ni22 -0.00011 -0.00047 0.00075
Ni23 -0.00009 0.00047 -0.00155
Ni24 0.00001 -0.00055 -0.00108
In1 0.00015 -0.00011 0.00723
In2 -0.00025 -0.00063 0.00215
In3 -0.00016 0.00021 0.00079
In4 0.00002 -0.00414 -0.00418
In5 0.00014 -0.00042 -0.00060
In6 0.00024 -0.00120 0.00406
In7 -0.00036 -0.00183 0.00561
In8 -0.00008 -0.00348 -0.00109
In9 0.00010 0.00076 -0.00053
In10 -0.00005 -0.00084 0.00141
In11 -0.00005 0.00027 -0.00001
In12 0.00004 0.00696 0.00040
In13 0.00013 -0.00206 -0.01289
In14 0.00000 0.00402 0.00407
In15 0.00004 0.00353 0.00111
In16 0.00004 -0.00222 0.00105

Ni2 moved by 0.00052 0.00051 0.01498
Si1 0.00001 -0.00325 0.00191
Si2 0.00104 0.00105 0.02201
Si3 -0.00026 0.00274 0.00602
Si4 -0.00003 0.00120 0.00141
Si5 0.00011 -0.00020 0.00054
Si6 0.00305 0.02606 0.01790
Si7 0.00004 -0.00234 0.00393
Si8 0.00005 0.00336 -0.00281
Si9 -0.00003 -0.00141 -0.00313
Si10 -0.00012 0.00126 0.00466
Si11 0.00020 -0.00033 0.00623
Si12 -0.00013 0.00202 -0.00345
Si13 -0.00004 -0.00012 0.00183
Si14 0.00002 0.00241 -0.00255
Si15 -0.00004 -0.00064 -0.00203
Si16 0.00001 -0.00001 0.00169
Si17 -0.00010 -0.00042 0.00231
Si18 0.00013 0.00016 -0.00222
Si19 -0.00005 -0.00282 0.00224
Si20 -0.00001 0.00163 -0.00220
Si21 0.00011 -0.00131 -0.00053
Si22 0.00006 0.00151 0.00258
Si23 0.00010 -0.00175 0.00295
Si24 -0.00009 -0.00073 -0.00324
Ni1 -0.00009 0.00142 0.00348
Ni2 -0.00459 0.01384 -0.15679
Ni3 -0.00011 0.00032 -0.00118
Ni4 0.00017 0.00047 0.00012
Ni5 0.00172 -0.02075 -0.00652
Ni6 0.00002 0.00028 -0.00147
Ni7 0.00011 0.00191 -0.00830
Ni8 -0.00010 -0.00005 -0.00300
Ni9 -0.00035 0.00736 0.02062
Ni10 -0.00064 -0.02249 0.04841
Ni11 0.00004 0.00063 0.00148
Ni12 -0.00003 -0.00140 0.00368
Ni13 -0.00012 0.00043 -0.00045
Ni14 0.00010 -0.00077 -0.00045
Ni15 0.00003 0.00047 -0.00095
Ni16 0.00024 0.00010 -0.00093
Ni17 -0.00004 0.00063 0.00001
Ni18 0.00002 -0.00038 -0.00040
Ni19 0.00010 -0.00027 0.00347
Ni20 -0.00016 0.00001 -0.00082
Ni21 0.00008 -0.00028 0.00098
Ni22 -0.00011 -0.00054 0.00077
Ni23 -0.00010 0.00037 -0.00193
Ni24 0.00002 -0.00058 -0.00105
In1 -0.00008 -0.00502 0.04161
In2 -0.00021 -0.00323 0.00425
In3 -0.00016 0.00028 0.00077
In4 0.00002 -0.00412 -0.00422
In5 0.00014 -0.00054 -0.00072
In6 0.00024 -0.00240 0.00392
In7 -0.00036 -0.00094 0.00574
In8 -0.00007 -0.00336 -0.00103
In9 0.00008 0.00078 -0.00056
In10 -0.00004 -0.00086 0.00137
In11 -0.00005 0.00033 -0.00001
In12 0.00003 0.00738 0.00072
In13 0.00013 -0.00220 -0.01283
In14 -0.00001 0.00399 0.00414
In15 0.00003 0.00348 0.00107
In16 0.00006 -0.00236 0.00097

Ni2 moved by -0.00052 -0.00051 -0.01498
Si1 0.00002 -0.00216 0.00425
Si2 -0.00130 0.00289 -0.02771
Si3 0.00020 -0.00488 -0.00764
Si4 -0.00004 0.00032 0.00321
Si5 0.00006 -0.00015 0.00484
Si6 -0.00276 -0.02557 -0.02195
Si7 -0.00001 -0.00263 -0.00141
Si8 0.00005 0.00291 -0.00153
Si9 -0.00002 -0.00168 -0.00234
Si10 -0.00024 0.00116 -0.00088
Si11 0.00020 0.00142 0.00183
Si12 -0.00013 0.00196 -0.00323
Si13 -0.00002 -0.00030 0.00209
Si14 0.00000 0.00245 -0.00269
Si15 -0.00003 -0.00079 -0.00188
Si16 -0.00001 0.00021 0.00167
Si17 -0.00008 -0.00058 0.00233
Si18 0.00011 0.00022 -0.00222
Si19 -0.00004 -0.00286 0.00222
Si20 -0.00002 0.00184 -0.00220
Si21 0.00012 -0.00144 -0.00095
Si22 0.00005 0.00150 0.00272
Si23 0.00009 -0.00181 0.00292
Si24 -0.00009 -0.00058 -0.00355
Ni1 -0.00005 0.00068 -0.00420
Ni2 0.00478 -0.01641 0.15799
Ni3 -0.00017 0.00054 -0.00123
Ni4 0.00019 0.00052 -0.00143
Ni5 -0.00179 0.02225 0.00626
Ni6 -0.00001 -0.00182 0.00073
Ni7 0.00018 0.00181 0.01018
Ni8 -0.00012 0.00034 -0.00401
Ni9 0.00034 -0.00781 -0.02013
Ni10 0.00034 0.02286 -0.05070
Ni11 0.00007 0.00045 0.00061
Ni12 -0.00006 -0.00162 0.00182
Ni13 -0.00010 0.00070 -0.00088
Ni14 0.00009 -0.00087 -0.00003
Ni15 0.00002 0.00026 -0.00126
Ni16 0.00024 0.00023 -0.00080
Ni17 -0.00003 0.00068 -0.00024
Ni18 0.00000 -0.00038 -0.00027
Ni19 0.00010 -0.00025 0.00374
Ni20 -0.00014 -0.00024 -0.00042
Ni21 0.00009 -0.00049 0.00112
Ni22 -0.00012 -0.00031 0.00070
Ni23 -0.00009 0.00038 -0.00113
Ni24 0.00000 -0.00044 -0.00116
In1 0.00037 0.00611 -0.04108
In2 -0.00026 0.00188 -0.00165
In3 -0.00015 0.00012 0.00085
In4 0.00001 -0.00423 -0.00422
In5 0.00013 -0.00033 -0.00041
In6 0.00025 -0.00021 0.00454
In7 -0.00038 -0.00256 0.00562
In8 -0.00007 -0.00363 -0.00113
In9 0.00011 0.00085 -0.00059
In10 -0.00007 -0.00091 0.00155
In11 -0.00005 0.00021 0.00001
In12 0.00004 0.00678 0.00033
In13 0.00013 -0.00189 -0.01321
In14 0.00000 0.00401 0.00410
In15 0.00004 0.00361 0.00115
In16 0.00004 -0.00228 0.00097

Ni3 moved by 0.01500 0.00000 0.00000
Si1 0.08427 -0.00455 0.00198
Si2 -0.00006 0.00207 -0.00232
Si3 -0.00009 -0.00100 -0.00095
Si4 0.00155 0.00071 0.00250
Si5 -0.00202 -0.00014 0.00267
Si6 0.00016 -0.00007 -0.00213
Si7 0.00007 -0.00245 0.00135
Si8 0.07838 0.00488 -0.00107
Si9 0.00117 -0.00150 -0.00294
Si10 -0.00019 0.00121 0.00197
Si11 0.00020 0.00051 0.00403
Si12 -0.00249 0.00197 -0.00330
Si13 -0.00003 -0.00022 0.00196
Si14 0.00002 0.00243 -0.00262
Si15 -0.00005 -0.00072 -0.00196
Si16 0.00000 0.00010 0.00168
Si17 -0.00010 -0.00051 0.00232
Si18 0.00011 0.00019 -0.00222
Si19 -0.00005 -0.00283 0.00223
Si20 0.00000 0.00175 -0.00220
Si21 0.00011 -0.00139 -0.00074
Si22 0.00006 0.00151 0.00265
Si23 0.00014 -0.00178 0.00293
Si24 -0.00008 -0.00066 -0.00339
Ni1 -0.01006 0.00106 -0.00029
Ni2 0.00040 -0.00112 -0.00016
Ni3 -0.11356 0.00055 -0.00119
Ni4 -0.03279 0.00050 -0.00067
Ni5 0.00005 0.00074 -0.00001
Ni6 0.00239 -0.00077 -0.00033
Ni7 0.00014 0.00184 0.00077
Ni8 -0.01018 0.00013 -0.00365
Ni9 -0.00016 0.00029 0.00099
Ni10 -0.00013 -0.00056 0.00016
Ni11 0.00218 0.00052 0.00104
Ni12 -0.00004 -0.00155 0.00275
Ni13 -0.00011 0.00056 -0.00066
Ni14 0.00009 -0.00082 -0.00023
Ni15 0.00003 0.00036 -0.00110
Ni16 0.00023 0.00017 -0.00087
Ni17 -0.00002 0.00066 -0.00011
Ni18 0.00001 -0.00038 -0.00034
Ni19 0.00010 -0.00026 0.00361
Ni20 -0.00017 -0.00011 -0.00061
Ni21 0.00004 -0.00039 0.00105
Ni22 -0.00008 -0.00043 0.00074
Ni23 -0.00010 0.00037 -0.00154
Ni24 0.00003 -0.00051 -0.00111
In1 0.00020 0.00087 -0.00132
In2 0.00000 -0.00075 0.00122
In3 -0.00019 0.00019 0.00080
In4 0.00001 -0.00417 -0.00422
In5 0.00031 -0.00043 -0.00058
In6 0.00024 -0.00130 0.00422
In7 -0.00036 -0.00174 0.00568
In8 0.00015 -0.00350 -0.00107
In9 0.00009 0.00082 -0.00058
In10 -0.00005 -0.00089 0.00147
In11 -0.00010 0.00027 -0.00001
In12 0.00004 0.00708 0.00054
In13 0.00013 -0.00204 -0.01302
In14 0.00007 0.00399 0.00413
In15 0.00006 0.00355 0.00112
In16 0.00005 -0.00232 0.00097

Ni3 moved by -0.01500 0.00000 0.00000
Si1 -0.08425 -0.00461 0.00193
Si2 -0.00003 0.00209 -0.00231
Si3 0.00004 -0.00100 -0.00094
Si4 -0.00161 0.00071 0.00250
Si5 0.00220 -0.00014 0.00267
Si6 -0.00009 -0.00008 -0.00214
Si7 -0.00003 -0.00246 0.00134
Si8 -0.07827 0.00493 -0.00110
Si9 -0.00121 -0.00150 -0.00297
Si10 -0.00017 0.00121 0.00196
Si11 0.00021 0.00052 0.00401
Si12 0.00223 0.00197 -0.00329
Si13 -0.00004 -0.00021 0.00196
Si14 0.00000 0.00243 -0.00262
Si15 -0.00002 -0.00071 -0.00195
Si16 0.00000 0.00009 0.00168
Si17 -0.00009 -0.00050 0.00232
Si18 0.00013 0.00019 -0.00222
Si19 -0.00005 -0.00284 0.00222
Si20 -0.00003 0.00174 -0.00219
Si21 0.00011 -0.00137 -0.00073
Si22 0.00006 0.00150 0.00265
Si23 0.00005 -0.00178 0.00294
Si24 -0.00009 -0.00066 -0.00339
Ni1 0.00992 0.00104 -0.00026
Ni2 -0.00002 -0.00111 -0.00020
Ni3 0.11329 0.00055 -0.00111
Ni4 0.03315 0.00052 -0.00067
Ni5 -0.00022 0.00073 0.00000
Ni6 -0.00238 -0.00078 -0.00033
Ni7 0.00016 0.00184 0.00079
Ni8 0.00997 0.00015 -0.00366
Ni9 0.00013 0.00030 0.00099
Ni10 -0.00020 -0.00057 0.00017
Ni11 -0.00207 0.00053 0.00102
Ni12 -0.00005 -0.00155 0.00275
Ni13 -0.00012 0.00056 -0.00064
Ni14 0.00010 -0.00082 -0.00025
Ni15 0.00002 0.00036 -0.00110
Ni16 0.00024 0.00017 -0.00088
Ni17 -0.00005 0.00066 -0.00012
Ni18 0.00001 -0.00038 -0.00034
Ni19 0.00010 -0.00026 0.00362
Ni20 -0.00013 -0.00012 -0.00063
Ni21 0.00013 -0.00038 0.00106
Ni22 -0.00014 -0.00043 0.00073
Ni23 -0.00009 0.00037 -0.00154
Ni24 -0.00001 -0.00051 -0.00110
In1 0.00011 0.00088 -0.00132
In2 -0.00048 -0.00076 0.00123
In3 -0.00013 0.00020 0.00081
In4 0.00002 -0.00418 -0.00422
In5 -0.00004 -0.00042 -0.00058
In6 0.00025 -0.00130 0.00422
In7 -0.00037 -0.00174 0.00568
In8 -0.00029 -0.00350 -0.00108
In9 0.00010 0.00081 -0.00057
In10 -0.00005 -0.00088 0.00146
In11 -0.00001 0.00027 -0.00001
In12 0.00003 0.00707 0.00054
In13 0.00014 -0.00205 -0.01301
In14 -0.00008 0.00399 0.00412
In15 0.00002 0.00355 0.00112
In16 0.00004 -0.00232 0.00097

Ni3 moved by 0.00000 0.01500 0.00001
Si1 0.00006 0.02702 0.01690
Si2 -0.00004 0.00206 -0.00236
Si3 -0.00004 -0.00106 -0.00092
Si4 -0.00002 0.01325 -0.01912
Si5 0.00009 0.00189 0.00341
Si6 0.00004 0.00010 -0.00180
Si7 0.00002 -0.00250 0.00130
Si8 0.00004 0.03154 0.01233
Si9 -0.00004 0.01099 -0.02316
Si10 -0.00017 0.00118 0.00208
Si11 0.00020 0.00050 0.00404
Si12 -0.00011 0.00375 -0.00200
Si13 -0.00003 -0.00022 0.00191
Si14 0.00001 0.00239 -0.00272
Si15 -0.00004 -0.00073 -0.00189
Si16 0.00000 0.00009 0.00168
Si17 -0.00009 -0.00048 0.00228
Si18 0.00011 0.00019 -0.00220
Si19 -0.00004 -0.00282 0.00225
Si20 -0.00001 0.00176 -0.00220
Si21 0.00011 -0.00139 -0.00073
Si22 0.00006 0.00151 0.00277
Si23 0.00008 -0.00177 0.00328
Si24 -0.00009 -0.00069 -0.00335
Ni1 -0.00008 0.00696 0.00731
Ni2 0.00019 -0.00118 -0.00030
Ni3 -0.00018 -0.29740 -0.00958
Ni4 0.00018 0.19884 0.00699
Ni5 -0.00008 0.00064 -0.00032
Ni6 0.00002 -0.00089 -0.00235
Ni7 0.00013 0.00184 0.00053
Ni8 -0.00010 0.00690 0.00607
Ni9 -0.00002 0.00044 0.00121
Ni10 -0.00016 -0.00052 0.00001
Ni11 0.00005 0.00031 -0.00112
Ni12 -0.00004 -0.00156 0.00265
Ni13 -0.00012 0.00055 -0.00055
Ni14 0.00009 -0.00086 -0.00037
Ni15 0.00002 0.00036 -0.00107
Ni16 0.00024 0.00018 -0.00090
Ni17 -0.00004 0.00064 -0.00015
Ni18 0.00001 -0.00038 -0.00035
Ni19 0.00010 -0.00032 0.00345
Ni20 -0.00015 -0.00011 -0.00071
Ni21 0.00009 -0.00028 0.00116
Ni22 -0.00011 -0.00045 0.00069
Ni23 -0.00009 0.00040 -0.00155
Ni24 0.00001 -0.00061 -0.00143
In1 0.00016 0.00072 -0.00181
In2 -0.00025 -0.00049 0.00146
In3 -0.00015 0.00025 0.00059
In4 0.00001 -0.00387 -0.00397
In5 0.00013 -0.00020 -0.00058
In6 0.00025 -0.00126 0.00422
In7 -0.00037 -0.00175 0.00576
In8 -0.00007 -0.00371 -0.00157
In9 0.00009 0.00082 -0.00055
In10 -0.00006 -0.00088 0.00142
In11 -0.00005 0.00038 0.00001
In12 0.00003 0.00704 0.00054
In13 0.00013 -0.00203 -0.01300
In14 0.00000 0.00390 0.00429
In15 0.00003 0.00339 0.00108
In16 0.00005 -0.00234 0.00098

Ni3 moved by 0.00000 -0.01500 -0.00001
Si1 -0.00003 -0.03273 -0.01182
Si2 -0.00004 0.00210 -0.00225
Si3 -0.00002 -0.00094 -0.00096
Si4 -0.00005 -0.01174 0.02270
Si5 0.00008 -0.00225 0.00180
Si6 0.00003 -0.00025 -0.00246
Si7 0.00002 -0.00241 0.00137
Si8 0.00006 -0.02503 -0.01555
Si9 -0.00001 -0.01405 0.01865
Si10 -0.00019 0.00124 0.00185
Si11 0.00020 0.00054 0.00400
Si12 -0.00015 0.00026 -0.00450
Si13 -0.00003 -0.00020 0.00200
Si14 0.00001 0.00247 -0.00252
Si15 -0.00003 -0.00070 -0.00202
Si16 0.00000 0.00010 0.00167
Si17 -0.00010 -0.00053 0.00235
Si18 0.00012 0.00019 -0.00224
Si19 -0.00005 -0.00285 0.00221
Si20 -0.00002 0.00173 -0.00219
Si21 0.00011 -0.00137 -0.00075
Si22 0.00005 0.00150 0.00253
Si23 0.00010 -0.00180 0.00260
Si24 -0.00009 -0.00063 -0.00343
Ni1 -0.00007 -0.00520 -0.00863
Ni2 0.00018 -0.00105 -0.00008
Ni3 -0.00009 0.29835 0.00724
Ni4 0.00018 -0.19783 -0.00840
Ni5 -0.00009 0.00084 0.00032
Ni6 -0.00001 -0.00068 0.00183
Ni7 0.00016 0.00182 0.00104
Ni8 -0.00012 -0.00631 -0.01257
Ni9 -0.00002 0.00016 0.00077
Ni10 -0.00017 -0.00061 0.00031
Ni11 0.00006 0.00077 0.00307
Ni12 -0.00005 -0.00154 0.00284
Ni13 -0.00011 0.00058 -0.00076
Ni14 0.00009 -0.00078 -0.00011
Ni15 0.00003 0.00036 -0.00113
Ni16 0.00024 0.00016 -0.00086
Ni17 -0.00003 0.00067 -0.00007
Ni18 0.00001 -0.00037 -0.00033
Ni19 0.00010 -0.00021 0.00378
Ni20 -0.00015 -0.00012 -0.00053
Ni21 0.00009 -0.00049 0.00094
Ni22 -0.00011 -0.00040 0.00078
Ni23 -0.00010 0.00035 -0.00153
Ni24 0.00001 -0.00042 -0.00079
In1 0.00015 0.00101 -0.00082
In2 -0.00023 -0.00101 0.00097
In3 -0.00016 0.00014 0.00103
In4 0.00003 -0.00447 -0.00450
In5 0.00014 -0.00066 -0.00056
In6 0.00025 -0.00134 0.00422
In7 -0.00036 -0.00173 0.00561
In8 -0.00008 -0.00328 -0.00059
In9 0.00010 0.00081 -0.00060
In10 -0.00005 -0.00089 0.00151
In11 -0.00005 0.00016 -0.00003
In12 0.00004 0.00711 0.00054
In13 0.00014 -0.00206 -0.01303
In14 0.00000 0.00407 0.00395
In15 0.00004 0.00371 0.00116
In16 0.00004 -0.00230 0.00096

Ni3 moved by 0.00052 0.00051 0.01498
Si1 0.00286 0.01499 0.01658
Si2 -0.00005 0.00195 -0.00268
Si3 -0.00003 -0.00085 -0.00097
Si4 0.00000 -0.02117 0.04792
Si5 0.00003 0.00207 0.00044
Si6 0.00003 -0.00036 -0.00223
Si7 0.00002 -0.00247 0.00121
Si8 0.00285 0.02163 0.01136
Si9 0.00000 -0.02562 0.04363
Si10 -0.00018 0.00118 0.00193
Si11 0.00020 0.00051 0.00393
Si12 -0.00020 0.00394 -0.00521
Si13 -0.00003 -0.00026 0.00201
Si14 0.00001 0.00243 -0.00283
Si15 -0.00004 -0.00076 -0.00196
Si16 0.00000 0.00015 0.00162
Si17 -0.00009 -0.00049 0.00231
Si18 0.00012 0.00025 -0.00231
Si19 -0.00005 -0.00282 0.00214
Si20 -0.00001 0.00177 -0.00215
Si21 0.00011 -0.00139 -0.00077
Si22 0.00006 0.00156 0.00277
Si23 0.00009 -0.00195 0.00328
Si24 -0.00008 -0.00063 -0.00340
Ni1 -0.00041 0.01346 0.01927
Ni2 0.00019 -0.00123 -0.00019
Ni3 -0.00405 -0.01805 -0.14101
Ni4 -0.00095 0.00018 -0.03255
Ni5 -0.00008 0.00077 0.00033
Ni6 0.00008 -0.00077 0.00717
Ni7 0.00015 0.00168 0.00076
Ni8 -0.00048 0.01473 0.01827
Ni9 -0.00002 0.00047 0.00119
Ni10 -0.00016 -0.00058 0.00021
Ni11 0.00013 0.00083 0.00933
Ni12 -0.00005 -0.00155 0.00271
Ni13 -0.00011 0.00059 -0.00070
Ni14 0.00009 -0.00091 -0.00012
Ni15 0.00002 0.00037 -0.00117
Ni16 0.00024 0.00015 -0.00086
Ni17 -0.00003 0.00062 -0.00008
Ni18 0.00001 -0.00039 -0.00026
Ni19 0.00010 -0.00028 0.00324
Ni20 -0.00015 -0.00013 -0.00071
Ni21 0.00008 -0.00026 0.00121
Ni22 -0.00011 -0.00051 0.00080
Ni23 -0.00009 0.00035 -0.00149
Ni24 0.00001 -0.00057 -0.00122
In1 0.00016 0.00017 -0.00118
In2 -0.00023 -0.00108 0.00124
In3 -0.00015 0.00026 0.00055
In4 0.00002 -0.00407 -0.00400
In5 0.00013 -0.00112 -0.00110
In6 0.00025 -0.00127 0.00426
In7 -0.00037 -0.00176 0.00571
In8 -0.00006 -0.00401 -0.00081
In9 0.00009 0.00083 -0.00065
In10 -0.00005 -0.00090 0.00148
In11 -0.00005 0.00037 -0.00020
In12 0.00003 0.00710 0.00056
In13 0.00013 -0.00207 -0.01302
In14 0.00000 0.00369 0.00450
In15 0.00004 0.00350 0.00097
In16 0.00005 -0.00230 0.00095

Ni3 moved by -0.00052 -0.00051 -0.01498
Si1 -0.00303 -0.02073 -0.01024
Si2 -0.00004 0.00219 -0.00192
Si3 -0.00003 -0.00115 -0.00093
Si4 -0.00005 0.02472 -0.04641
Si5 0.00015 -0.00235 0.00476
Si6 0.00004 0.00021 -0.00205
Si7 0.00002 -0.00243 0.00148
Si8 -0.00256 -0.01501 -0.01586
Si9 -0.00006 0.02054 -0.04623
Si10 -0.00018 0.00123 0.00199
Si11 0.00020 0.00054 0.00410
Si12 -0.00006 0.00003 -0.00128
Si13 -0.00003 -0.00017 0.00191
Si14 0.00001 0.00243 -0.00241
Si15 -0.00004 -0.00067 -0.00194
Si16 0.00000 0.00005 0.00173
Si17 -0.00009 -0.00053 0.00232
Si18 0.00012 0.00013 -0.00213
Si19 -0.00005 -0.00285 0.00232
Si20 -0.00002 0.00172 -0.00224
Si21 0.00011 -0.00137 -0.00071
Si22 0.00006 0.00144 0.00253
Si23 0.00009 -0.00162 0.00260
Si24 -0.00009 -0.00069 -0.00338
Ni1 0.00028 -0.01260 -0.02147
Ni2 0.00018 -0.00098 -0.00024
Ni3 0.00378 0.01885 0.13874
Ni4 0.00131 0.00084 0.03123
Ni5 -0.00008 0.00069 -0.00029
Ni6 -0.00008 -0.00085 -0.00774
Ni7 0.00015 0.00199 0.00080
Ni8 0.00024 -0.01319 -0.02389
Ni9 -0.00001 0.00014 0.00077
Ni10 -0.00017 -0.00057 0.00011
Ni11 -0.00001 0.00031 -0.00730
Ni12 -0.00004 -0.00156 0.00279
Ni13 -0.00011 0.00053 -0.00061
Ni14 0.00009 -0.00074 -0.00036
Ni15 0.00002 0.00035 -0.00103
Ni16 0.00024 0.00019 -0.00089
Ni17 -0.00004 0.00069 -0.00015
Ni18 0.00001 -0.00037 -0.00043
Ni19 0.00010 -0.00024 0.00400
Ni20 -0.00015 -0.00011 -0.00052
Ni21 0.00009 -0.00052 0.00090
Ni22 -0.00012 -0.00033 0.00067
Ni23 -0.00010 0.00040 -0.00160
Ni24 0.00002 -0.00045 -0.00100
In1 0.00015 0.00158 -0.00143
In2 -0.00025 -0.00045 0.00124
In3 -0.00016 0.00013 0.00108
In4 0.00002 -0.00429 -0.00446
In5 0.00013 0.00028 -0.00007
In6 0.00025 -0.00132 0.00418
In7 -0.00036 -0.00173 0.00566
In8 -0.00008 -0.00299 -0.00134
In9 0.00010 0.00080 -0.00050
In10 -0.00006 -0.00088 0.00146
In11 -0.00006 0.00016 0.00018
In12 0.00004 0.00705 0.00052
In13 0.00013 -0.00201 -0.01301
In14 0.00000 0.00428 0.00376
In15 0.00004 0.00359 0.00126
In16 0.00004 -0.00234 0.00100

Ni4 moved by 0.01500 0.00000 0.00000
Si1 0.05442 -0.00123 0.00241
Si2 0.00002 0.00208 -0.00232
Si3 -0.00002 -0.00100 -0.00095
Si4 0.00721 0.00078 0.00244
Si5 0.00176 -0.00016 0.00279
Si6 0.00030 -0.00008 -0.00212
Si7 0.00006 -0.00245 0.00134
Si8 0.05090 0.00178 -0.00148
Si9 0.00667 -0.00156 -0.00290
Si10 -0.00015 0.00120 0.00196
Si11 0.00020 0.00052 0.00402
Si12 0.00194 0.00197 -0.00340
Si13 -0.00003 -0.00021 0.00196
Si14 0.00001 0.00243 -0.00262
Si15 -0.00001 -0.00071 -0.00196
Si16 0.00000 0.00009 0.00168
Si17 -0.00009 -0.00050 0.00232
Si18 0.00011 0.00019 -0.00222
Si19 -0.00003 -0.00284 0.00223
Si20 -0.00001 0.00174 -0.00219
Si21 0.00010 -0.00138 -0.00073
Si22 0.00006 0.00150 0.00265
Si23 0.00005 -0.00178 0.00293
Si24 -0.00007 -0.00066 -0.00339
Ni1 -0.01398 0.00100 -0.00020
Ni2 0.00023 -0.00111 -0.00019
Ni3 -0.03310 0.00042 -0.00124
Ni4 -0.06180 0.00041 -0.00066
Ni5 0.00004 0.00073 -0.00001
Ni6 -0.00053 -0.00085 -0.00039
Ni7 0.00015 0.00184 0.00080
Ni8 -0.01375 0.00020 -0.00373
Ni9 0.00003 0.00030 0.00099
Ni10 -0.00010 -0.00056 0.00017
Ni11 0.00005 0.00061 0.00110
Ni12 -0.00008 -0.00155 0.00274
Ni13 -0.00013 0.00056 -0.00065
Ni14 0.00011 -0.00082 -0.00024
Ni15 0.00002 0.00036 -0.00110
Ni16 0.00023 0.00017 -0.00088
Ni17 -0.00006 0.00066 -0.00011
Ni18 0.00002 -0.00037 -0.00034
Ni19 0.00007 -0.00026 0.00361
Ni20 -0.00014 -0.00012 -0.00063
Ni21 0.00012 -0.00038 0.00105
Ni22 -0.00012 -0.00043 0.00074
Ni23 -0.00010 0.00038 -0.00154
Ni24 0.00000 -0.00051 -0.00110
In1 0.00082 0.00087 -0.00132
In2 -0.00114 -0.00074 0.00122
In3 -0.00009 0.00020 0.00081
In4 0.00003 -0.00418 -0.00423
In5 -0.00073 -0.00045 -0.00056
In6 0.00026 -0.00130 0.00422
In7 -0.00038 -0.00174 0.00568
In8 0.00044 -0.00350 -0.00107
In9 0.00009 0.00081 -0.00057
In10 -0.00005 -0.00088 0.00146
In11 -0.00009 0.00027 0.00000
In12 0.00003 0.00707 0.00054
In13 0.00014 -0.00205 -0.01301
In14 0.00001 0.00399 0.00412
In15 0.00005 0.00355 0.00111
In16 0.00003 -0.00232 0.00097

Ni4 moved by -0.01500 0.00000 0.00000
Si1 -0.05439 -0.00134 0.00241
Si2 -0.00011 0.00209 -0.00232
Si3 -0.00004 -0.00101 -0.00095
Si4 -0.00727 0.00077 0.00244
Si5 -0.00158 -0.00015 0.00278
Si6 -0.00024 -0.00006 -0.00211
Si7 -0.00002 -0.00247 0.00134
Si8 -0.05080 0.00185 -0.00149
Si9 -0.00672 -0.00155 -0.00289
Si10 -0.00020 0.00121 0.00197
Si11 0.00021 0.00053 0.00403
Si12 -0.00221 0.00198 -0.00340
Si13 -0.00003 -0.00021 0.00196
Si14 0.00001 0.00243 -0.00262
Si15 -0.00006 -0.00072 -0.00195
Si16 -0.00001 0.00010 0.00168
Si17 -0.00009 -0.00051 0.00232
Si18 0.00012 0.00018 -0.00222
Si19 -0.00007 -0.00283 0.00223
Si20 -0.00002 0.00175 -0.00220
Si21 0.00013 -0.00139 -0.00074
Si22 0.00006 0.00150 0.00265
Si23 0.00014 -0.00178 0.00294
Si24 -0.00010 -0.00066 -0.00339
Ni1 0.01383 0.00100 -0.00025
Ni2 0.00015 -0.00112 -0.00016
Ni3 0.03283 0.00046 -0.00124
Ni4 0.06216 0.00039 -0.00065
Ni5 -0.00020 0.00075 -0.00002
Ni6 0.00054 -0.00084 -0.00035
Ni7 0.00014 0.00183 0.00077
Ni8 0.01353 0.00018 -0.00369
Ni9 -0.00007 0.00029 0.00099
Ni10 -0.00023 -0.00056 0.00016
Ni11 0.00006 0.00060 0.00108
Ni12 0.00000 -0.00155 0.00275
Ni13 -0.00010 0.00056 -0.00066
Ni14 0.00008 -0.00082 -0.00024
Ni15 0.00003 0.00036 -0.00110
Ni16 0.00024 0.00017 -0.00087
Ni17 -0.00001 0.00065 -0.00011
Ni18 0.00000 -0.00038 -0.00034
Ni19 0.00013 -0.00026 0.00360
Ni20 -0.00017 -0.00011 -0.00061
Ni21 0.00006 -0.00038 0.00105
Ni22 -0.00010 -0.00042 0.00074
Ni23 -0.00010 0.00037 -0.00154
Ni24 0.00002 -0.00052 -0.00111
In1 -0.00052 0.00087 -0.00134
In2 0.00066 -0.00074 0.00119
In3 -0.00023 0.00020 0.00080
In4 0.00000 -0.00417 -0.00423
In5 0.00099 -0.00045 -0.00056
In6 0.00023 -0.00130 0.00422
In7 -0.00035 -0.00174 0.00568
In8 -0.00058 -0.00349 -0.00107
In9 0.00010 0.00082 -0.00057
In10 -0.00006 -0.00089 0.00147
In11 -0.00002 0.00027 0.00000
In12 0.00004 0.00708 0.00054
In13 0.00013 -0.00204 -0.01302
In14 -0.00002 0.00400 0.00413
In15 0.00003 0.00354 0.00111
In16 0.00006 -0.00232 0.00097

Ni4 moved by 0.00000 0.01500 0.00001
Si1 0.00006 0.02396 -0.00629
Si2 -0.00004 0.00198 -0.00249
Si3 -0.00002 -0.00083 -0.00081
Si4 -0.00005 0.01291 0.01360
Si5 0.00009 0.00146 0.00385
Si6 0.00002 -0.00021 -0.00225
Si7 0.00002 -0.00232 0.00129
Si8 0.00003 0.02718 -0.01074
Si9 -0.00001 0.00971 0.00798
Si10 -0.00018 0.00120 0.00194
Si11 0.00021 0.00054 0.00394
Si12 -0.00014 0.00317 -0.00206
Si13 -0.00003 -0.00023 0.00201
Si14 0.00001 0.00248 -0.00261
Si15 -0.00003 -0.00074 -0.00198
Si16 0.00000 0.00012 0.00163
Si17 -0.00009 -0.00050 0.00236
Si18 0.00012 0.00023 -0.00231
Si19 -0.00005 -0.00294 0.00228
Si20 -0.00002 0.00176 -0.00218
Si21 0.00011 -0.00138 -0.00077
Si22 0.00005 0.00154 0.00262
Si23 0.00010 -0.00176 0.00285
Si24 -0.00008 -0.00066 -0.00341
Ni1 -0.00006 0.00690 -0.02336
Ni2 0.00018 -0.00102 -0.00021
Ni3 -0.00012 0.19878 -0.00828
Ni4 0.00014 -0.29153 0.04301
Ni5 -0.00008 0.00089 -0.00016
Ni6 -0.00001 0.00146 0.00037
Ni7 0.00016 0.00174 0.00104
Ni8 -0.00011 0.00585 -0.02624
Ni9 -0.00002 0.00034 0.00094
Ni10 -0.00017 -0.00070 0.00044
Ni11 0.00007 0.00334 0.00228
Ni12 -0.00005 -0.00156 0.00279
Ni13 -0.00011 0.00060 -0.00079
Ni14 0.00009 -0.00084 -0.00010
Ni15 0.00003 0.00036 -0.00114
Ni16 0.00024 0.00017 -0.00087
Ni17 -0.00003 0.00064 -0.00005
Ni18 0.00001 -0.00038 -0.00030
Ni19 0.00010 -0.00021 0.00355
Ni20 -0.00015 -0.00013 -0.00054
Ni21 0.00009 -0.00041 0.00097
Ni22 -0.00012 -0.00042 0.00072
Ni23 -0.00010 0.00036 -0.00151
Ni24 0.00001 -0.00041 -0.00091
In1 0.00016 0.00081 -0.00132
In2 -0.00024 -0.00074 0.00168
In3 -0.00016 0.00010 0.00091
In4 0.00002 -0.00441 -0.00409
In5 0.00013 -0.00032 -0.00019
In6 0.00025 -0.00135 0.00423
In7 -0.00037 -0.00171 0.00563
In8 -0.00007 -0.00356 -0.00143
In9 0.00010 0.00081 -0.00062
In10 -0.00005 -0.00089 0.00151
In11 -0.00005 0.00033 -0.00002
In12 0.00004 0.00713 0.00053
In13 0.00013 -0.00205 -0.01301
In14 -0.00001 0.00401 0.00406
In15 0.00004 0.00363 0.00104
In16 0.00004 -0.00231 0.00096

Ni4 moved by 0.00000 -0.01500 -0.00001
Si1 -0.00003 -0.02848 0.01152
Si2 -0.00005 0.00218 -0.00213
Si3 -0.00003 -0.00118 -0.00107
Si4 -0.00002 -0.01165 -0.00993
Si5 0.00008 -0.00179 0.00164
Si6 0.00004 0.00007 -0.00198
Si7 0.00002 -0.00260 0.00139
Si8 0.00008 -0.02175 0.00735
Si9 -0.00004 -0.01257 -0.01265
Si10 -0.00017 0.00122 0.00199
Si11 0.00020 0.00050 0.00411
Si12 -0.00012 0.00083 -0.00473
Si13 -0.00003 -0.00020 0.00190
Si14 0.00001 0.00237 -0.00263
Si15 -0.00004 -0.00069 -0.00194
Si16 0.00000 0.00007 0.00172
Si17 -0.00009 -0.00051 0.00228
Si18 0.00012 0.00014 -0.00213
Si19 -0.00005 -0.00273 0.00218
Si20 -0.00001 0.00173 -0.00221
Si21 0.00011 -0.00138 -0.00070
Si22 0.00006 0.00146 0.00268
Si23 0.00008 -0.00180 0.00302
Si24 -0.00009 -0.00066 -0.00337
Ni1 -0.00009 -0.00486 0.02195
Ni2 0.00019 -0.00121 -0.00016
Ni3 -0.00015 -0.19790 0.00591
Ni4 0.00022 0.29248 -0.04428
Ni5 -0.00009 0.00058 0.00014
Ni6 0.00002 -0.00303 -0.00108
Ni7 0.00014 0.00192 0.00054
Ni8 -0.00011 -0.00552 0.01976
Ni9 -0.00001 0.00026 0.00104
Ni10 -0.00016 -0.00042 -0.00012
Ni11 0.00004 -0.00225 -0.00013
Ni12 -0.00004 -0.00154 0.00270
Ni13 -0.00012 0.00052 -0.00052
Ni14 0.00010 -0.00080 -0.00038
Ni15 0.00002 0.00036 -0.00105
Ni16 0.00024 0.00017 -0.00088
Ni17 -0.00004 0.00068 -0.00017
Ni18 0.00002 -0.00038 -0.00039
Ni19 0.00010 -0.00032 0.00368
Ni20 -0.00015 -0.00009 -0.00069
Ni21 0.00009 -0.00036 0.00113
Ni22 -0.00011 -0.00043 0.00075
Ni23 -0.00009 0.00039 -0.00157
Ni24 0.00001 -0.00061 -0.00129
In1 0.00015 0.00090 -0.00135
In2 -0.00024 -0.00073 0.00075
In3 -0.00015 0.00029 0.00071
In4 0.00001 -0.00393 -0.00437
In5 0.00013 -0.00058 -0.00094
In6 0.00025 -0.00125 0.00421
In7 -0.00036 -0.00178 0.00574
In8 -0.00007 -0.00341 -0.00070
In9 0.00009 0.00081 -0.00053
In10 -0.00005 -0.00088 0.00142
In11 -0.00005 0.00020 0.00002
In12 0.00003 0.00703 0.00055
In13 0.00013 -0.00204 -0.01302
In14 0.00000 0.00398 0.00418
In15 0.00003 0.00346 0.00119
In16 0.00005 -0.00232 0.00098

Ni4 moved by 0.00052 0.00051 0.01498
Si1 0.00182 -0.01120 0.01700
Si2 -0.00005 0.00221 -0.00254
Si3 -0.00003 -0.00121 -0.00158
Si4 0.00021 0.01234 0.02536
Si5 0.00015 -0.00015 0.00966
Si6 0.00005 0.00011 -0.00162
Si7 0.00002 -0.00267 0.00142
Si8 0.00189 -0.00572 0.01133
Si9 0.00021 0.00959 0.01985
Si10 -0.00018 0.00132 0.00177
Si11 0.00019 0.00045 0.00409
Si12 -0.00006 0.00231 0.00252
Si13 -0.00004 -0.00021 0.00192
Si14 0.00001 0.00240 -0.00263
Si15 -0.00004 -0.00065 -0.00199
Si16 0.00000 0.00007 0.00171
Si17 -0.00010 -0.00053 0.00236
Si18 0.00012 0.00015 -0.00220
Si19 -0.00004 -0.00273 0.00227
Si20 -0.00002 0.00173 -0.00223
Si21 0.00011 -0.00137 -0.00073
Si22 0.00006 0.00143 0.00263
Si23 0.00009 -0.00193 0.00307
Si24 -0.00009 -0.00063 -0.00336
Ni1 -0.00055 -0.02555 0.04763
Ni2 0.00018 -0.00081 0.00056
Ni3 -0.00127 0.01489 -0.03365
Ni4 -0.00192 0.03428 -0.16136
Ni5 -0.00008 0.00084 0.00115
Ni6 -0.00002 -0.00195 0.00254
Ni7 0.00015 0.00194 0.00082
Ni8 -0.00062 -0.02747 0.04793
Ni9 -0.00001 0.00014 0.00098
Ni10 -0.00016 -0.00035 0.00018
Ni11 0.00005 -0.00052 0.00527
Ni12 -0.00004 -0.00149 0.00283
Ni13 -0.00011 0.00053 -0.00058
Ni14 0.00009 -0.00076 -0.00019
Ni15 0.00002 0.00037 -0.00106
Ni16 0.00024 0.00018 -0.00088
Ni17 -0.00004 0.00069 -0.00016
Ni18 0.00001 -0.00035 -0.00043
Ni19 0.00010 -0.00038 0.00363
Ni20 -0.00015 -0.00011 -0.00058
Ni21 0.00009 -0.00043 0.00112
Ni22 -0.00011 -0.00044 0.00074
Ni23 -0.00009 0.00037 -0.00158
Ni24 0.00001 -0.00054 -0.00117
In1 0.00017 -0.00001 -0.00109
In2 -0.00027 0.00096 0.00042
In3 -0.00015 0.00035 0.00080
In4 0.00002 -0.00379 -0.00426
In5 0.00011 0.00110 -0.00156
In6 0.00025 -0.00126 0.00423
In7 -0.00036 -0.00173 0.00561
In8 -0.00006 -0.00386 -0.00048
In9 0.00009 0.00080 -0.00058
In10 -0.00005 -0.00089 0.00146
In11 -0.00006 0.00008 -0.00060
In12 0.00003 0.00701 0.00061
In13 0.00013 -0.00207 -0.01306
In14 0.00000 0.00394 0.00459
In15 0.00004 0.00351 0.00117
In16 0.00005 -0.00233 0.00095

Ni4 moved by -0.00052 -0.00051 -0.01498
Si1 -0.00191 0.00617 -0.01080
Si2 -0.00004 0.00195 -0.00209
Si3 -0.00003 -0.00081 -0.00029
Si4 -0.00028 -0.01239 -0.02287
Si5 0.00003 -0.00013 -0.00402
Si6 0.00002 -0.00025 -0.00258
Si7 0.00002 -0.00225 0.00126
Si8 -0.00167 0.01156 -0.01570
Si9 -0.00025 -0.01123 -0.02342
Si10 -0.00018 0.00109 0.00216
Si11 0.00022 0.00060 0.00395
Si12 -0.00020 0.00164 -0.00940
Si13 -0.00003 -0.00022 0.00198
Si14 0.00001 0.00246 -0.00260
Si15 -0.00004 -0.00078 -0.00192
Si16 -0.00001 0.00012 0.00165
Si17 -0.00008 -0.00048 0.00228
Si18 0.00012 0.00023 -0.00224
Si19 -0.00005 -0.00293 0.00218
Si20 -0.00001 0.00176 -0.00216
Si21 0.00011 -0.00139 -0.00075
Si22 0.00005 0.00157 0.00267
Si23 0.00010 -0.00163 0.00278
Si24 -0.00009 -0.00069 -0.00342
Ni1 0.00044 0.02942 -0.05105
Ni2 0.00019 -0.00143 -0.00096
Ni3 0.00099 -0.01398 0.03114
Ni4 0.00228 -0.03318 0.16021
Ni5 -0.00009 0.00063 -0.00122
Ni6 0.00003 0.00038 -0.00339
Ni7 0.00015 0.00173 0.00077
Ni8 0.00038 0.02601 -0.05229
Ni9 -0.00002 0.00046 0.00101
Ni10 -0.00017 -0.00076 0.00014
Ni11 0.00006 0.00159 -0.00299
Ni12 -0.00005 -0.00160 0.00265
Ni13 -0.00011 0.00059 -0.00073
Ni14 0.00010 -0.00087 -0.00031
Ni15 0.00002 0.00035 -0.00114
Ni16 0.00024 0.00015 -0.00087
Ni17 -0.00003 0.00062 -0.00006
Ni18 0.00001 -0.00040 -0.00025
Ni19 0.00010 -0.00015 0.00360
Ni20 -0.00015 -0.00012 -0.00066
Ni21 0.00009 -0.00034 0.00098
Ni22 -0.00011 -0.00042 0.00074
Ni23 -0.00010 0.00038 -0.00149
Ni24 0.00001 -0.00048 -0.00101
In1 0.00014 0.00171 -0.00161
In2 -0.00021 -0.00242 0.00199
In3 -0.00016 0.00005 0.00082
In4 0.00002 -0.00454 -0.00423
In5 0.00016 -0.00202 0.00045
In6 0.00025 -0.00134 0.00422
In7 -0.00038 -0.00175 0.00576
In8 -0.00009 -0.00308 -0.00159
In9 0.00010 0.00082 -0.00056
In10 -0.00005 -0.00088 0.00146
In11 -0.00005 0.00043 0.00059
In12 0.00003 0.00714 0.00047
In13 0.00013 -0.00202 -0.01297
In14 -0.00001 0.00407 0.00366
In15 0.00004 0.00359 0.00106
In16 0.00004 -0.00230 0.00099

Ni5 moved by 0.01500 0.00000 0.00000
Si1 0.00001 -0.00269 0.00309
Si2 0.00184 0.00212 -0.00233
Si3 0.06045 -0.00221 -0.00225
Si4 0.00058 0.00076 0.00230
Si5 -0.00114 -0.00017 0.00268
Si6 -0.00212 0.00006 -0.00220
Si7 0.00076 -0.00244 0.00137
Si8 0.00000 0.00311 -0.00216
Si9 0.00000 -0.00153 -0.00274
Si10 -0.00018 0.00120 0.00197
Si11 0.00052 0.00051 0.00404
Si12 -0.00006 0.00198 -0.00334
Si13 -0.00001 -0.00020 0.00196
Si14 0.00000 0.00242 -0.00262
Si15 -0.00002 -0.00071 -0.00195
Si16 -0.00004 0.00009 0.00168
Si17 -0.00008 -0.00051 0.00232
Si18 0.00012 0.00019 -0.00223
Si19 -0.00005 -0.00283 0.00222
Si20 -0.00002 0.00173 -0.00219
Si21 0.00012 -0.00138 -0.00074
Si22 0.00006 0.00150 0.00265
Si23 0.00008 -0.00178 0.00294
Si24 -0.00010 -0.00066 -0.00339
Ni1 0.00013 0.00104 -0.00040
Ni2 0.05092 0.00012 -0.00088
Ni3 0.00000 0.00044 -0.00123
Ni4 0.00030 0.00051 -0.00067
Ni5 -0.13746 0.00019 0.00146
Ni6 0.00249 -0.00078 -0.00031
Ni7 0.00049 0.00185 0.00077
Ni8 -0.00009 0.00015 -0.00352
Ni9 0.00229 0.00033 0.00101
Ni10 -0.00060 -0.00057 0.00013
Ni11 0.00001 0.00054 0.00105
Ni12 -0.00066 -0.00155 0.00273
Ni13 -0.00011 0.00056 -0.00065
Ni14 0.00009 -0.00082 -0.00024
Ni15 0.00002 0.00036 -0.00110
Ni16 0.00023 0.00017 -0.00088
Ni17 -0.00004 0.00065 -0.00010
Ni18 0.00001 -0.00038 -0.00035
Ni19 0.00010 -0.00026 0.00361
Ni20 -0.00012 -0.00011 -0.00063
Ni21 0.00009 -0.00038 0.00105
Ni22 -0.00010 -0.00043 0.00074
Ni23 -0.00012 0.00037 -0.00154
Ni24 0.00001 -0.00051 -0.00110
In1 0.02137 0.00121 -0.00068
In2 0.00003 -0.00075 0.00118
In3 -0.00017 0.00020 0.00081
In4 0.00000 -0.00418 -0.00423
In5 0.00010 -0.00045 -0.00056
In6 0.00032 -0.00131 0.00423
In7 -0.00047 -0.00173 0.00569
In8 -0.00006 -0.00349 -0.00107
In9 0.00009 0.00081 -0.00057
In10 -0.00005 -0.00088 0.00146
In11 -0.00006 0.00027 0.00000
In12 0.00006 0.00708 0.00054
In13 0.00016 -0.00205 -0.01301
In14 0.00000 0.00399 0.00412
In15 0.00006 0.00354 0.00111
In16 0.00003 -0.00231 0.00097

Ni5 moved by -0.01500 0.00000 0.00000
Si1 0.00002 -0.00272 0.00310
Si2 -0.00193 0.00217 -0.00233
Si3 -0.06050 -0.00228 -0.00229
Si4 -0.00064 0.00078 0.00230
Si5 0.00132 -0.00016 0.00268
Si6 0.00218 0.00009 -0.00218
Si7 -0.00072 -0.00248 0.00136
Si8 0.00011 0.00313 -0.00218
Si9 -0.00004 -0.00156 -0.00275
Si10 -0.00018 0.00121 0.00196
Si11 -0.00012 0.00052 0.00402
Si12 -0.00020 0.00199 -0.00333
Si13 -0.00006 -0.00022 0.00195
Si14 0.00002 0.00244 -0.00262
Si15 -0.00005 -0.00072 -0.00196
Si16 0.00003 0.00010 0.00168
Si17 -0.00011 -0.00050 0.00232
Si18 0.00012 0.00018 -0.00221
Si19 -0.00004 -0.00284 0.00223
Si20 -0.00001 0.00175 -0.00220
Si21 0.00010 -0.00138 -0.00074
Si22 0.00006 0.00150 0.00265
Si23 0.00010 -0.00178 0.00293
Si24 -0.00007 -0.00066 -0.00339
Ni1 -0.00027 0.00104 -0.00042
Ni2 -0.05055 0.00015 -0.00090
Ni3 -0.00027 0.00044 -0.00122
Ni4 0.00006 0.00050 -0.00067
Ni5 0.13730 0.00018 0.00155
Ni6 -0.00248 -0.00078 -0.00029
Ni7 -0.00020 0.00185 0.00080
Ni8 -0.00013 0.00014 -0.00350
Ni9 -0.00233 0.00029 0.00101
Ni10 0.00027 -0.00054 0.00013
Ni11 0.00010 0.00055 0.00105
Ni12 0.00057 -0.00155 0.00274
Ni13 -0.00012 0.00056 -0.00066
Ni14 0.00010 -0.00082 -0.00025
Ni15 0.00002 0.00036 -0.00110
Ni16 0.00025 0.00017 -0.00087
Ni17 -0.00003 0.00066 -0.00012
Ni18 0.00001 -0.00038 -0.00034
Ni19 0.00010 -0.00026 0.00361
Ni20 -0.00018 -0.00012 -0.00061
Ni21 0.00009 -0.00039 0.00106
Ni22 -0.00012 -0.00042 0.00073
Ni23 -0.00008 0.00038 -0.00154
Ni24 0.00002 -0.00051 -0.00111
In1 -0.02107 0.00121 -0.00072
In2 -0.00051 -0.00076 0.00117
In3 -0.00014 0.00019 0.00081
In4 0.00004 -0.00417 -0.00422
In5 0.00016 -0.00043 -0.00057
In6 0.00017 -0.00129 0.00422
In7 -0.00026 -0.00176 0.00568
In8 -0.00008 -0.00351 -0.00109
In9 0.00010 0.00082 -0.00057
In10 -0.00006 -0.00089 0.00146
In11 -0.00005 0.00027 0.00000
In12 0.00001 0.00707 0.00054
In13 0.00011 -0.00204 -0.01301
In14 -0.00001 0.00400 0.00412
In15 0.00002 0.00355 0.00112
In16 0.00006 -0.00232 0.00098

Ni5 moved by 0.00000 0.01500 0.00001
Si1 0.00002 -0.00264 0.00309
Si2 -0.00005 -0.00020 -0.00228
Si3 -0.00001 0.02106 0.01834
Si4 -0.00003 0.00110 0.00256
Si5 0.00009 -0.00070 0.00208
Si6 0.00004 0.09666 0.00626
Si7 0.00002 -0.00180 0.00106
Si8 0.00005 0.00311 -0.00230
Si9 -0.00002 -0.00161 -0.00275
Si10 -0.00018 0.00088 0.00219
Si11 0.00019 0.00073 0.00407
Si12 -0.00013 0.00198 -0.00328
Si13 -0.00003 -0.00018 0.00196
Si14 0.00001 0.00241 -0.00263
Si15 -0.00004 -0.00069 -0.00198
Si16 0.00000 0.00009 0.00165
Si17 -0.00010 -0.00050 0.00229
Si18 0.00012 0.00021 -0.00225
Si19 -0.00005 -0.00282 0.00222
Si20 -0.00001 0.00168 -0.00223
Si21 0.00011 -0.00132 -0.00071
Si22 0.00006 0.00150 0.00263
Si23 0.00010 -0.00179 0.00291
Si24 -0.00008 -0.00063 -0.00346
Ni1 -0.00007 0.00098 0.00060
Ni2 0.00018 0.03604 -0.02350
Ni3 -0.00013 0.00034 -0.00117
Ni4 0.00017 0.00066 -0.00057
Ni5 -0.00011 -0.15972 -0.00850
Ni6 0.00000 0.00001 -0.00025
Ni7 0.00015 0.00170 0.00109
Ni8 -0.00010 0.00009 -0.00346
Ni9 -0.00001 0.00009 0.00102
Ni10 -0.00017 0.00181 -0.00114
Ni11 0.00006 0.00062 0.00109
Ni12 -0.00004 -0.00145 0.00255
Ni13 -0.00012 0.00057 -0.00063
Ni14 0.00009 -0.00082 -0.00022
Ni15 0.00002 0.00039 -0.00113
Ni16 0.00024 0.00013 -0.00082
Ni17 -0.00004 0.00065 -0.00007
Ni18 0.00001 -0.00040 -0.00031
Ni19 0.00010 -0.00025 0.00358
Ni20 -0.00015 -0.00012 -0.00068
Ni21 0.00009 -0.00037 0.00105
Ni22 -0.00011 -0.00044 0.00076
Ni23 -0.00010 0.00035 -0.00151
Ni24 0.00002 -0.00051 -0.00105
In1 0.00016 0.00236 0.01141
In2 -0.00024 0.00139 -0.00749
In3 -0.00016 0.00021 0.00082
In4 0.00002 -0.00419 -0.00422
In5 0.00014 -0.00041 -0.00047
In6 0.00024 -0.00123 0.00435
In7 -0.00036 -0.00183 0.00592
In8 -0.00008 -0.00354 -0.00109
In9 0.00010 0.00080 -0.00058
In10 -0.00006 -0.00087 0.00146
In11 -0.00005 0.00031 0.00002
In12 0.00004 0.00707 0.00058
In13 0.00013 -0.00213 -0.01304
In14 -0.00001 0.00399 0.00403
In15 0.00004 0.00350 0.00114
In16 0.00005 -0.00227 0.00098

Ni5 moved by 0.00000 -0.01500 -0.00001
Si1 0.00001 -0.00277 0.00307
Si2 -0.00004 0.00459 -0.00261
Si3 -0.00005 -0.02341 -0.02101
Si4 -0.00003 0.00042 0.00200
Si5 0.00009 0.00039 0.00332
Si6 0.00003 -0.09969 -0.01045
Si7 0.00002 -0.00314 0.00167
Si8 0.00005 0.00313 -0.00203
Si9 -0.00002 -0.00148 -0.00275
Si10 -0.00018 0.00154 0.00175
Si11 0.00021 0.00031 0.00396
Si12 -0.00013 0.00199 -0.00340
Si13 -0.00003 -0.00024 0.00195
Si14 0.00001 0.00245 -0.00260
Si15 -0.00004 -0.00074 -0.00193
Si16 -0.00001 0.00011 0.00171
Si17 -0.00009 -0.00051 0.00235
Si18 0.00012 0.00017 -0.00220
Si19 -0.00005 -0.00285 0.00223
Si20 -0.00001 0.00181 -0.00216
Si21 0.00012 -0.00144 -0.00076
Si22 0.00006 0.00151 0.00268
Si23 0.00009 -0.00177 0.00296
Si24 -0.00009 -0.00069 -0.00332
Ni1 -0.00008 0.00110 -0.00138
Ni2 0.00019 -0.03827 0.02211
Ni3 -0.00014 0.00054 -0.00127
Ni4 0.00019 0.00035 -0.00077
Ni5 -0.00006 0.16433 0.00999
Ni6 0.00001 -0.00158 -0.00036
Ni7 0.00015 0.00198 0.00048
Ni8 -0.00011 0.00019 -0.00357
Ni9 -0.00003 0.00049 0.00100
Ni10 -0.00016 -0.00293 0.00138
Ni11 0.00005 0.00047 0.00101
Ni12 -0.00005 -0.00165 0.00293
Ni13 -0.00011 0.00055 -0.00067
Ni14 0.00009 -0.00082 -0.00027
Ni15 0.00002 0.00034 -0.00107
Ni16 0.00024 0.00021 -0.00093
Ni17 -0.00003 0.00066 -0.00015
Ni18 0.00001 -0.00036 -0.00038
Ni19 0.00010 -0.00027 0.00365
Ni20 -0.00015 -0.00010 -0.00057
Ni21 0.00009 -0.00039 0.00105
Ni22 -0.00012 -0.00041 0.00071
Ni23 -0.00009 0.00040 -0.00157
Ni24 0.00001 -0.00052 -0.00116
In1 0.00015 -0.00067 -0.01386
In2 -0.00024 -0.00290 0.01019
In3 -0.00015 0.00018 0.00080
In4 0.00002 -0.00416 -0.00423
In5 0.00013 -0.00046 -0.00065
In6 0.00025 -0.00136 0.00409
In7 -0.00037 -0.00166 0.00545
In8 -0.00006 -0.00345 -0.00107
In9 0.00009 0.00083 -0.00057
In10 -0.00005 -0.00090 0.00147
In11 -0.00005 0.00023 -0.00003
In12 0.00003 0.00708 0.00049
In13 0.00013 -0.00196 -0.01298
In14 0.00000 0.00401 0.00421
In15 0.00004 0.00359 0.00109
In16 0.00005 -0.00236 0.00097

Ni5 moved by 0.00052 0.00051 0.01498
Si1 0.00001 -0.00158 0.00215
Si2 0.00003 0.00965 -0.00410
Si3 0.00198 0.02080 0.02749
Si4 -0.00001 0.00031 0.00090
Si5 0.00006 -0.00023 -0.00613
Si6 -0.00005 -0.00237 -0.00465
Si7 0.00004 -0.00291 0.00176
Si8 0.00004 0.00324 -0.00221
Si9 -0.00002 -0.00147 -0.00288
Si10 -0.00018 0.00106 0.00132
Si11 0.00023 0.00053 0.00322
Si12 -0.00013 0.00184 -0.00337
Si13 -0.00003 -0.00021 0.00199
Si14 0.00000 0.00246 -0.00264
Si15 -0.00004 -0.00076 -0.00186
Si16 -0.00001 0.00005 0.00180
Si17 -0.00009 -0.00063 0.00242
Si18 0.00013 0.00013 -0.00216
Si19 -0.00005 -0.00283 0.00220
Si20 -0.00002 0.00173 -0.00220
Si21 0.00011 -0.00149 -0.00061
Si22 0.00005 0.00148 0.00275
Si23 0.00008 -0.00185 0.00297
Si24 -0.00009 -0.00061 -0.00323
Ni1 -0.00006 0.00193 -0.00151
Ni2 0.00190 -0.01974 -0.00651
Ni3 -0.00014 0.00011 -0.00092
Ni4 0.00019 0.00035 0.00055
Ni5 -0.00474 -0.01383 -0.07016
Ni6 0.00009 -0.00073 0.00943
Ni7 0.00017 0.00293 0.00167
Ni8 -0.00011 0.00071 -0.00362
Ni9 0.00006 -0.00162 0.00859
Ni10 -0.00020 0.00005 0.00298
Ni11 0.00006 0.00051 0.00145
Ni12 -0.00007 -0.00146 0.00423
Ni13 -0.00011 0.00056 -0.00075
Ni14 0.00010 -0.00084 -0.00020
Ni15 0.00002 0.00034 -0.00095
Ni16 0.00024 0.00035 -0.00106
Ni17 -0.00004 0.00071 -0.00029
Ni18 0.00001 -0.00033 -0.00055
Ni19 0.00010 -0.00029 0.00371
Ni20 -0.00015 -0.00026 -0.00037
Ni21 0.00009 -0.00041 0.00115
Ni22 -0.00012 -0.00036 0.00064
Ni23 -0.00010 0.00033 -0.00186
Ni24 0.00001 -0.00047 -0.00125
In1 0.00096 0.00807 0.02231
In2 -0.00026 -0.00276 0.01849
In3 -0.00014 0.00024 0.00089
In4 0.00001 -0.00419 -0.00419
In5 0.00014 -0.00038 -0.00065
In6 0.00027 -0.00110 0.00411
In7 -0.00039 -0.00168 0.00582
In8 -0.00007 -0.00340 -0.00095
In9 0.00009 0.00083 -0.00056
In10 -0.00005 -0.00088 0.00151
In11 -0.00005 0.00017 -0.00018
In12 0.00003 0.00716 0.00088
In13 0.00013 -0.00199 -0.01324
In14 -0.00001 0.00393 0.00415
In15 0.00003 0.00357 0.00124
In16 0.00005 -0.00243 0.00105

Ni5 moved by -0.00052 -0.00051 -0.01498
Si1 0.00002 -0.00385 0.00398
Si2 -0.00011 -0.00501 -0.00136
Si3 -0.00225 -0.02382 -0.02968
Si4 -0.00005 0.00123 0.00360
Si5 0.00012 -0.00007 0.01142
Si6 0.00012 0.00263 0.00012
Si7 0.00000 -0.00208 0.00089
Si8 0.00006 0.00302 -0.00213
Si9 -0.00003 -0.00162 -0.00262
Si10 -0.00018 0.00135 0.00264
Si11 0.00017 0.00051 0.00487
Si12 -0.00013 0.00214 -0.00332
Si13 -0.00004 -0.00021 0.00191
Si14 0.00002 0.00240 -0.00259
Si15 -0.00004 -0.00066 -0.00206
Si16 0.00000 0.00014 0.00156
Si17 -0.00010 -0.00038 0.00222
Si18 0.00011 0.00024 -0.00228
Si19 -0.00005 -0.00284 0.00225
Si20 -0.00001 0.00176 -0.00219
Si21 0.00011 -0.00127 -0.00086
Si22 0.00006 0.00152 0.00255
Si23 0.00010 -0.00171 0.00290
Si24 -0.00009 -0.00072 -0.00355
Ni1 -0.00009 0.00016 0.00065
Ni2 -0.00161 0.01750 0.00647
Ni3 -0.00013 0.00075 -0.00156
Ni4 0.00017 0.00064 -0.00184
Ni5 0.00478 0.01560 0.06931
Ni6 -0.00008 -0.00084 -0.00967
Ni7 0.00013 0.00078 -0.00014
Ni8 -0.00011 -0.00041 -0.00340
Ni9 -0.00010 0.00227 -0.00660
Ni10 -0.00013 -0.00131 -0.00275
Ni11 0.00005 0.00057 0.00066
Ni12 -0.00002 -0.00162 0.00120
Ni13 -0.00011 0.00056 -0.00054
Ni14 0.00009 -0.00080 -0.00029
Ni15 0.00002 0.00038 -0.00124
Ni16 0.00023 -0.00001 -0.00070
Ni17 -0.00003 0.00060 0.00006
Ni18 0.00001 -0.00043 -0.00014
Ni19 0.00010 -0.00024 0.00353
Ni20 -0.00016 0.00004 -0.00087
Ni21 0.00009 -0.00036 0.00096
Ni22 -0.00011 -0.00049 0.00083
Ni23 -0.00009 0.00042 -0.00123
Ni24 0.00001 -0.00056 -0.00096
In1 -0.00056 -0.00591 -0.02420
In2 -0.00023 0.00085 -0.01489
In3 -0.00017 0.00015 0.00073
In4 0.00002 -0.00415 -0.00425
In5 0.00013 -0.00048 -0.00048
In6 0.00022 -0.00151 0.00434
In7 -0.00034 -0.00181 0.00556
In8 -0.00007 -0.00359 -0.00121
In9 0.00010 0.00080 -0.00059
In10 -0.00005 -0.00089 0.00142
In11 -0.00006 0.00037 0.00017
In12 0.00003 0.00699 0.00021
In13 0.00013 -0.00211 -0.01277
In14 0.00000 0.00406 0.00409
In15 0.00004 0.00353 0.00099
In16 0.00004 -0.00220 0.00090

Ni6 moved by 0.01500 0.00000 0.00000
Si1 0.00186 -0.00278 0.00311
Si2 -0.00006 0.00209 -0.00232
Si3 0.00058 -0.00101 -0.00094
Si4 0.06108 0.00204 0.00363
Si5 -0.00211 -0.00032 0.00277
Si6 -0.00121 -0.00005 -0.00210
Si7 -0.00008 -0.00247 0.00135
Si8 0.00087 0.00314 -0.00219
Si9 -0.00013 -0.00156 -0.00274
Si10 -0.00014 0.00121 0.00196
Si11 0.00024 0.00053 0.00402
Si12 0.00027 0.00200 -0.00334
Si13 -0.00003 -0.00021 0.00195
Si14 0.00003 0.00244 -0.00262
Si15 -0.00005 -0.00072 -0.00196
Si16 0.00001 0.00009 0.00168
Si17 -0.00009 -0.00050 0.00231
Si18 0.00014 0.00018 -0.00222
Si19 -0.00006 -0.00284 0.00223
Si20 -0.00001 0.00174 -0.00219
Si21 0.00011 -0.00138 -0.00073
Si22 0.00007 0.00150 0.00265
Si23 0.00011 -0.00178 0.00293
Si24 -0.00010 -0.00067 -0.00340
Ni1 0.05109 -0.00021 0.00030
Ni2 0.00045 -0.00112 -0.00018
Ni3 0.00225 0.00043 -0.00124
Ni4 -0.00036 0.00048 -0.00065
Ni5 0.00240 0.00074 -0.00003
Ni6 -0.13830 -0.00024 -0.00185
Ni7 0.00013 0.00185 0.00078
Ni8 0.00031 0.00013 -0.00351
Ni9 0.00014 0.00029 0.00099
Ni10 -0.00005 -0.00056 0.00015
Ni11 -0.00057 0.00055 0.00105
Ni12 -0.00007 -0.00155 0.00275
Ni13 -0.00011 0.00057 -0.00065
Ni14 0.00010 -0.00082 -0.00024
Ni15 0.00002 0.00036 -0.00110
Ni16 0.00025 0.00017 -0.00087
Ni17 -0.00005 0.00066 -0.00011
Ni18 0.00000 -0.00038 -0.00034
Ni19 0.00012 -0.00026 0.00361
Ni20 -0.00017 -0.00012 -0.00061
Ni21 0.00010 -0.00039 0.00105
Ni22 -0.00013 -0.00042 0.00073
Ni23 -0.00010 0.00038 -0.00154
Ni24 -0.00001 -0.00052 -0.00110
In1 0.00043 0.00088 -0.00130
In2 0.02088 -0.00109 0.00061
In3 -0.00017 0.00019 0.00081
In4 -0.00001 -0.00417 -0.00422
In5 -0.00001 -0.00043 -0.00057
In6 0.00028 -0.00129 0.00422
In7 -0.00038 -0.00176 0.00569
In8 -0.00006 -0.00350 -0.00108
In9 0.00011 0.00082 -0.00057
In10 -0.00007 -0.00089 0.00146
In11 -0.00007 0.00027 0.00000
In12 0.00003 0.00707 0.00053
In13 0.00014 -0.00204 -0.01301
In14 0.00003 0.00400 0.00411
In15 0.00007 0.00354 0.00111
In16 0.00002 -0.00232 0.00098

Ni6 moved by -0.01500 0.00000 0.00000
Si1 -0.00184 -0.00275 0.00313
Si2 -0.00003 0.00208 -0.00230
Si3 -0.00064 -0.00101 -0.00095
Si4 -0.06114 0.00200 0.00362
Si5 0.00228 -0.00029 0.00276
Si6 0.00128 -0.00007 -0.00211
Si7 0.00011 -0.00245 0.00133
Si8 -0.00077 0.00311 -0.00220
Si9 0.00009 -0.00154 -0.00275
Si10 -0.00021 0.00120 0.00197
Si11 0.00016 0.00051 0.00403
Si12 -0.00053 0.00199 -0.00335
Si13 -0.00003 -0.00022 0.00196
Si14 -0.00001 0.00242 -0.00261
Si15 -0.00003 -0.00071 -0.00195
Si16 -0.00001 0.00010 0.00167
Si17 -0.00010 -0.00051 0.00232
Si18 0.00009 0.00019 -0.00222
Si19 -0.00004 -0.00283 0.00222
Si20 -0.00002 0.00175 -0.00220
Si21 0.00011 -0.00139 -0.00074
Si22 0.00005 0.00150 0.00265
Si23 0.00007 -0.00178 0.00294
Si24 -0.00007 -0.00066 -0.00338
Ni1 -0.05124 -0.00021 0.00031
Ni2 -0.00008 -0.00111 -0.00019
Ni3 -0.00252 0.00041 -0.00124
Ni4 0.00072 0.00051 -0.00064
Ni5 -0.00257 0.00074 -0.00003
Ni6 0.13831 -0.00023 -0.00184
Ni7 0.00017 0.00183 0.00079
Ni8 -0.00053 0.00013 -0.00350
Ni9 -0.00018 0.00030 0.00100
Ni10 -0.00028 -0.00057 0.00016
Ni11 0.00068 0.00054 0.00106
Ni12 -0.00002 -0.00154 0.00275
Ni13 -0.00012 0.00056 -0.00065
Ni14 0.00009 -0.00082 -0.00025
Ni15 0.00003 0.00036 -0.00109
Ni16 0.00023 0.00017 -0.00088
Ni17 -0.00002 0.00065 -0.00011
Ni18 0.00002 -0.00038 -0.00034
Ni19 0.00008 -0.00026 0.00362
Ni20 -0.00014 -0.00011 -0.00062
Ni21 0.00008 -0.00038 0.00105
Ni22 -0.00009 -0.00043 0.00074
Ni23 -0.00010 0.00037 -0.00154
Ni24 0.00003 -0.00051 -0.00111
In1 -0.00012 0.00088 -0.00128
In2 -0.02136 -0.00108 0.00058
In3 -0.00014 0.00020 0.00080
In4 0.00004 -0.00418 -0.00423
In5 0.00027 -0.00044 -0.00057
In6 0.00022 -0.00131 0.00422
In7 -0.00035 -0.00173 0.00568
In8 -0.00009 -0.00349 -0.00108
In9 0.00008 0.00080 -0.00057
In10 -0.00004 -0.00088 0.00146
In11 -0.00004 0.00027 0.00000
In12 0.00004 0.00708 0.00055
In13 0.00012 -0.00205 -0.01302
In14 -0.00004 0.00400 0.00413
In15 0.00000 0.00355 0.00112
In16 0.00007 -0.00231 0.00097

Ni6 moved by 0.00000 0.01500 0.00001
Si1 0.00002 -0.00480 0.00302
Si2 -0.00004 0.00224 -0.00237
Si3 -0.00003 -0.00069 -0.00062
Si4 -0.00002 0.02343 0.02242
Si5 0.00009 0.09962 0.01108
Si6 0.00003 -0.00068 -0.00281
Si7 0.00002 -0.00247 0.00119
Si8 0.00006 0.00364 -0.00248
Si9 -0.00002 -0.00187 -0.00261
Si10 -0.00018 0.00114 0.00196
Si11 0.00020 0.00050 0.00413
Si12 -0.00013 0.00204 -0.00329
Si13 -0.00003 -0.00019 0.00199
Si14 0.00001 0.00244 -0.00261
Si15 -0.00003 -0.00070 -0.00197
Si16 0.00000 0.00011 0.00167
Si17 -0.00010 -0.00050 0.00230
Si18 0.00012 0.00018 -0.00224
Si19 -0.00005 -0.00283 0.00226
Si20 -0.00001 0.00172 -0.00220
Si21 0.00011 -0.00136 -0.00077
Si22 0.00006 0.00151 0.00266
Si23 0.00009 -0.00179 0.00278
Si24 -0.00009 -0.00069 -0.00344
Ni1 -0.00006 0.03859 -0.02258
Ni2 0.00019 -0.00126 0.00086
Ni3 -0.00013 0.00034 -0.00119
Ni4 0.00018 0.00275 -0.00188
Ni5 -0.00008 0.00154 0.00000
Ni6 -0.00003 -0.16522 -0.01038
Ni7 0.00015 0.00184 0.00088
Ni8 -0.00011 0.00000 -0.00340
Ni9 -0.00002 0.00012 0.00111
Ni10 -0.00016 -0.00031 0.00027
Ni11 0.00006 0.00077 0.00095
Ni12 -0.00004 -0.00149 0.00273
Ni13 -0.00012 0.00056 -0.00067
Ni14 0.00009 -0.00082 -0.00023
Ni15 0.00003 0.00036 -0.00114
Ni16 0.00024 0.00014 -0.00085
Ni17 -0.00003 0.00066 -0.00009
Ni18 0.00001 -0.00039 -0.00031
Ni19 0.00010 -0.00022 0.00362
Ni20 -0.00015 -0.00008 -0.00064
Ni21 0.00009 -0.00039 0.00102
Ni22 -0.00011 -0.00046 0.00077
Ni23 -0.00010 0.00040 -0.00148
Ni24 0.00001 -0.00052 -0.00106
In1 0.00015 0.00303 -0.01023
In2 -0.00024 0.00066 0.01372
In3 -0.00015 0.00016 0.00083
In4 0.00002 -0.00413 -0.00420
In5 0.00013 -0.00040 -0.00041
In6 0.00024 -0.00134 0.00428
In7 -0.00036 -0.00175 0.00571
In8 -0.00007 -0.00351 -0.00081
In9 0.00009 0.00082 -0.00058
In10 -0.00005 -0.00089 0.00147
In11 -0.00006 0.00014 -0.00007
In12 0.00004 0.00708 0.00043
In13 0.00013 -0.00206 -0.01293
In14 0.00000 0.00400 0.00420
In15 0.00003 0.00360 0.00122
In16 0.00004 -0.00229 0.00100

Ni6 moved by 0.00000 -0.01500 -0.00001
Si1 0.00001 -0.00082 0.00344
Si2 -0.00005 0.00194 -0.00224
Si3 -0.00003 -0.00132 -0.00124
Si4 -0.00005 -0.02155 -0.01703
Si5 0.00009 -0.09698 -0.00578
Si6 0.00003 0.00054 -0.00144
Si7 0.00002 -0.00245 0.00149
Si8 0.00005 0.00263 -0.00191
Si9 -0.00002 -0.00122 -0.00290
Si10 -0.00018 0.00128 0.00197
Si11 0.00020 0.00053 0.00392
Si12 -0.00013 0.00192 -0.00339
Si13 -0.00003 -0.00023 0.00192
Si14 0.00001 0.00242 -0.00263
Si15 -0.00004 -0.00073 -0.00194
Si16 0.00000 0.00008 0.00169
Si17 -0.00009 -0.00051 0.00233
Si18 0.00012 0.00019 -0.00220
Si19 -0.00005 -0.00284 0.00219
Si20 -0.00002 0.00176 -0.00219
Si21 0.00011 -0.00140 -0.00070
Si22 0.00005 0.00150 0.00264
Si23 0.00009 -0.00177 0.00308
Si24 -0.00009 -0.00063 -0.00334
Ni1 -0.00009 -0.03650 0.02280
Ni2 0.00019 -0.00098 -0.00125
Ni3 -0.00014 0.00055 -0.00129
Ni4 0.00018 -0.00174 0.00061
Ni5 -0.00008 -0.00006 -0.00006
Ni6 0.00004 0.16049 0.00822
Ni7 0.00015 0.00184 0.00069
Ni8 -0.00010 0.00028 -0.00362
Ni9 -0.00002 0.00047 0.00088
Ni10 -0.00016 -0.00081 0.00005
Ni11 0.00005 0.00032 0.00116
Ni12 -0.00004 -0.00161 0.00276
Ni13 -0.00011 0.00056 -0.00064
Ni14 0.00009 -0.00082 -0.00026
Ni15 0.00002 0.00036 -0.00106
Ni16 0.00024 0.00020 -0.00090
Ni17 -0.00004 0.00065 -0.00013
Ni18 0.00001 -0.00037 -0.00037
Ni19 0.00010 -0.00031 0.00360
Ni20 -0.00015 -0.00015 -0.00060
Ni21 0.00009 -0.00037 0.00109
Ni22 -0.00012 -0.00040 0.00070
Ni23 -0.00010 0.00036 -0.00160
Ni24 0.00002 -0.00051 -0.00115
In1 0.00016 -0.00127 0.00731
In2 -0.00024 -0.00210 -0.01148
In3 -0.00016 0.00023 0.00078
In4 0.00002 -0.00421 -0.00425
In5 0.00013 -0.00046 -0.00072
In6 0.00026 -0.00126 0.00416
In7 -0.00037 -0.00174 0.00565
In8 -0.00007 -0.00349 -0.00135
In9 0.00010 0.00081 -0.00057
In10 -0.00006 -0.00088 0.00145
In11 -0.00005 0.00040 0.00007
In12 0.00003 0.00707 0.00065
In13 0.00013 -0.00203 -0.01309
In14 -0.00001 0.00399 0.00404
In15 0.00004 0.00349 0.00102
In16 0.00005 -0.00234 0.00094

Ni6 moved by 0.00052 0.00051 0.01498
Si1 0.00008 0.00378 0.00235
Si2 -0.00006 0.00309 -0.00312
Si3 -0.00001 -0.00136 -0.00221
Si4 0.00221 0.02377 0.03088
Si5 0.00000 -0.00290 0.00039
Si6 0.00000 -0.00018 -0.01070
Si7 0.00001 -0.00227 0.00134
Si8 0.00007 0.00312 -0.00170
Si9 -0.00002 -0.00157 -0.00339
Si10 -0.00018 0.00113 0.00189
Si11 0.00019 0.00045 0.00395
Si12 -0.00011 0.00186 -0.00411
Si13 -0.00004 -0.00018 0.00188
Si14 0.00002 0.00240 -0.00256
Si15 -0.00004 -0.00069 -0.00198
Si16 0.00000 0.00003 0.00174
Si17 -0.00010 -0.00052 0.00237
Si18 0.00012 0.00014 -0.00213
Si19 -0.00005 -0.00281 0.00221
Si20 -0.00001 0.00169 -0.00224
Si21 0.00011 -0.00140 -0.00063
Si22 0.00006 0.00148 0.00257
Si23 0.00009 -0.00181 0.00297
Si24 -0.00009 -0.00062 -0.00337
Ni1 0.00172 -0.01777 -0.00738
Ni2 0.00020 -0.00021 -0.00125
Ni3 -0.00006 -0.00168 0.00630
Ni4 0.00014 0.00136 0.00227
Ni5 -0.00001 0.00083 0.00933
Ni6 -0.00485 -0.01573 -0.06944
Ni7 0.00015 0.00229 0.00075
Ni8 -0.00009 0.00140 -0.00236
Ni9 -0.00002 0.00002 0.00132
Ni10 -0.00016 -0.00072 0.00119
Ni11 0.00004 0.00043 0.00269
Ni12 -0.00004 -0.00150 0.00297
Ni13 -0.00011 0.00051 -0.00061
Ni14 0.00009 -0.00076 -0.00022
Ni15 0.00002 0.00038 -0.00098
Ni16 0.00024 0.00021 -0.00091
Ni17 -0.00003 0.00068 -0.00018
Ni18 0.00001 -0.00034 -0.00048
Ni19 0.00010 -0.00034 0.00378
Ni20 -0.00015 -0.00013 -0.00048
Ni21 0.00009 -0.00045 0.00107
Ni22 -0.00011 -0.00034 0.00068
Ni23 -0.00009 0.00035 -0.00175
Ni24 0.00001 -0.00049 -0.00101
In1 0.00014 -0.00073 0.01458
In2 0.00047 0.00604 0.02415
In3 -0.00016 0.00018 0.00080
In4 0.00002 -0.00411 -0.00430
In5 0.00012 -0.00010 -0.00061
In6 0.00024 -0.00140 0.00430
In7 -0.00035 -0.00164 0.00558
In8 -0.00007 -0.00343 -0.00098
In9 0.00009 0.00079 -0.00054
In10 -0.00005 -0.00088 0.00144
In11 -0.00005 0.00012 -0.00011
In12 0.00004 0.00718 0.00073
In13 0.00013 -0.00214 -0.01305
In14 -0.00001 0.00415 0.00419
In15 0.00004 0.00359 0.00110
In16 0.00005 -0.00229 0.00099

Ni6 moved by -0.00052 -0.00051 -0.01498
Si1 -0.00005 -0.00968 0.00471
Si2 -0.00003 0.00111 -0.00146
Si3 -0.00005 -0.00067 0.00041
Si4 -0.00206 -0.02123 -0.02599
Si5 0.00017 0.00219 0.00528
Si6 0.00006 0.00004 0.00656
Si7 0.00003 -0.00267 0.00134
Si8 0.00003 0.00319 -0.00259
Si9 -0.00002 -0.00152 -0.00214
Si10 -0.00018 0.00128 0.00205
Si11 0.00021 0.00058 0.00411
Si12 -0.00015 0.00212 -0.00263
Si13 -0.00003 -0.00024 0.00203
Si14 0.00000 0.00246 -0.00267
Si15 -0.00003 -0.00074 -0.00194
Si16 0.00000 0.00016 0.00161
Si17 -0.00009 -0.00049 0.00227
Si18 0.00011 0.00023 -0.00232
Si19 -0.00005 -0.00286 0.00224
Si20 -0.00002 0.00179 -0.00215
Si21 0.00011 -0.00136 -0.00085
Si22 0.00005 0.00153 0.00273
Si23 0.00010 -0.00175 0.00289
Si24 -0.00008 -0.00071 -0.00342
Ni1 -0.00178 0.01987 0.00621
Ni2 0.00017 -0.00204 0.00094
Ni3 -0.00021 0.00251 -0.00875
Ni4 0.00022 -0.00024 -0.00352
Ni5 -0.00016 0.00067 -0.00976
Ni6 0.00466 0.01388 0.06962
Ni7 0.00014 0.00139 0.00082
Ni8 -0.00012 -0.00114 -0.00461
Ni9 -0.00002 0.00059 0.00070
Ni10 -0.00017 -0.00039 -0.00093
Ni11 0.00007 0.00065 -0.00053
Ni12 -0.00004 -0.00158 0.00250
Ni13 -0.00012 0.00061 -0.00069
Ni14 0.00010 -0.00088 -0.00027
Ni15 0.00002 0.00034 -0.00122
Ni16 0.00024 0.00013 -0.00084
Ni17 -0.00004 0.00063 -0.00004
Ni18 0.00001 -0.00041 -0.00021
Ni19 0.00010 -0.00019 0.00345
Ni20 -0.00015 -0.00010 -0.00076
Ni21 0.00008 -0.00032 0.00103
Ni22 -0.00011 -0.00051 0.00079
Ni23 -0.00010 0.00040 -0.00133
Ni24 0.00001 -0.00054 -0.00118
In1 0.00017 0.00288 -0.01838
In2 -0.00104 -0.00796 -0.02248
In3 -0.00016 0.00022 0.00082
In4 0.00001 -0.00424 -0.00415
In5 0.00015 -0.00077 -0.00053
In6 0.00025 -0.00121 0.00415
In7 -0.00038 -0.00185 0.00578
In8 -0.00007 -0.00355 -0.00118
In9 0.00010 0.00083 -0.00061
In10 -0.00006 -0.00090 0.00149
In11 -0.00006 0.00042 0.00011
In12 0.00003 0.00697 0.00035
In13 0.00013 -0.00195 -0.01297
In14 0.00000 0.00385 0.00403
In15 0.00003 0.00350 0.00112
In16 0.00004 -0.00234 0.00095

Ni7 moved by 0.01500 0.00000 0.00000
Si1 0.00001 -0.00269 0.00308
Si2 0.00091 0.00208 -0.00232
Si3 0.00201 -0.00100 -0.00096
Si4 -0.00002 0.00075 0.00229
Si5 0.00020 -0.00015 0.00271
Si6 0.00002 -0.00007 -0.00213
Si7 0.04558 -0.00232 0.00287
Si8 0.00010 0.00312 -0.00216
Si9 -0.00011 -0.00154 -0.00275
Si10 -0.00645 0.00140 0.00196
Si11 0.06736 -0.00084 0.00277
Si12 -0.00006 0.00198 -0.00334
Si13 -0.00004 -0.00021 0.00196
Si14 0.00001 0.00243 -0.00262
Si15 -0.00004 -0.00071 -0.00196
Si16 -0.00003 0.00010 0.00169
Si17 -0.00008 -0.00051 0.00232
Si18 0.00013 0.00019 -0.00222
Si19 -0.00005 -0.00284 0.00223
Si20 -0.00003 0.00175 -0.00220
Si21 0.00014 -0.00139 -0.00075
Si22 0.00006 0.00150 0.00266
Si23 0.00009 -0.00177 0.00293
Si24 0.00003 -0.00067 -0.00339
Ni1 -0.00008 0.00104 -0.00041
Ni2 -0.00058 -0.00111 -0.00017
Ni3 -0.00015 0.00042 -0.00121
Ni4 0.00018 0.00051 -0.00068
Ni5 0.00026 0.00074 0.00000
Ni6 -0.00001 -0.00078 -0.00032
Ni7 -0.13653 0.00150 0.00161
Ni8 -0.00009 0.00014 -0.00352
Ni9 -0.01070 0.00025 0.00089
Ni10 -0.01352 -0.00046 -0.00006
Ni11 0.00005 0.00055 0.00105
Ni12 0.05530 -0.00021 0.00195
Ni13 -0.00012 0.00056 -0.00066
Ni14 0.00011 -0.00082 -0.00025
Ni15 0.00006 0.00036 -0.00110
Ni16 0.00018 0.00018 -0.00088
Ni17 -0.00005 0.00066 -0.00011
Ni18 0.00001 -0.00038 -0.00034
Ni19 0.00009 -0.00025 0.00362
Ni20 -0.00007 -0.00012 -0.00062
Ni21 0.00007 -0.00038 0.00105
Ni22 -0.00010 -0.00043 0.00074
Ni23 -0.00002 0.00038 -0.00153
Ni24 0.00001 -0.00052 -0.00111
In1 0.00010 0.00086 -0.00131
In2 -0.00018 -0.00073 0.00121
In3 -0.00016 0.00019 0.00080
In4 0.00001 -0.00418 -0.00422
In5 0.00014 -0.00044 -0.00056
In6 -0.00069 -0.00129 0.00422
In7 -0.00375 -0.00175 0.00571
In8 -0.00008 -0.00350 -0.00108
In9 0.00008 0.00081 -0.00057
In10 -0.00004 -0.00088 0.00146
In11 -0.00005 0.00027 0.00000
In12 -0.00005 0.00706 0.00054
In13 0.00014 -0.00204 -0.01301
In14 -0.00001 0.00400 0.00412
In15 0.00004 0.00355 0.00112
In16 0.00045 -0.00233 0.00099

Ni7 moved by -0.01500 0.00000 0.00000
Si1 0.00002 -0.00270 0.00310
Si2 -0.00100 0.00209 -0.00233
Si3 -0.00207 -0.00100 -0.00097
Si4 -0.00005 0.00076 0.00230
Si5 -0.00003 -0.00015 0.00271
Si6 0.00005 -0.00006 -0.00213
Si7 -0.04554 -0.00233 0.00280
Si8 0.00000 0.00312 -0.00217
Si9 0.00007 -0.00155 -0.00274
Si10 0.00609 0.00140 0.00197
Si11 -0.06696 -0.00084 0.00268
Si12 -0.00020 0.00198 -0.00334
Si13 -0.00003 -0.00021 0.00195
Si14 0.00001 0.00243 -0.00261
Si15 -0.00003 -0.00072 -0.00195
Si16 0.00002 0.00010 0.00167
Si17 -0.00010 -0.00050 0.00232
Si18 0.00011 0.00019 -0.00222
Si19 -0.00005 -0.00283 0.00222
Si20 0.00001 0.00174 -0.00219
Si21 0.00008 -0.00138 -0.00073
Si22 0.00005 0.00151 0.00265
Si23 0.00009 -0.00179 0.00294
Si24 -0.00020 -0.00066 -0.00338
Ni1 -0.00006 0.00104 -0.00042
Ni2 0.00096 -0.00112 -0.00015
Ni3 -0.00013 0.00045 -0.00122
Ni4 0.00017 0.00049 -0.00068
Ni5 -0.00043 0.00074 -0.00002
Ni6 0.00002 -0.00078 -0.00034
Ni7 0.13683 0.00150 0.00176
Ni8 -0.00013 0.00015 -0.00352
Ni9 0.01066 0.00024 0.00090
Ni10 0.01319 -0.00046 -0.00006
Ni11 0.00006 0.00054 0.00104
Ni12 -0.05538 -0.00020 0.00196
Ni13 -0.00011 0.00056 -0.00064
Ni14 0.00007 -0.00082 -0.00024
Ni15 -0.00002 0.00036 -0.00109
Ni16 0.00030 0.00017 -0.00088
Ni17 -0.00002 0.00066 -0.00012
Ni18 0.00001 -0.00038 -0.00035
Ni19 0.00011 -0.00027 0.00361
Ni20 -0.00023 -0.00011 -0.00061
Ni21 0.00010 -0.00039 0.00105
Ni22 -0.00012 -0.00042 0.00073
Ni23 -0.00018 0.00038 -0.00155
Ni24 0.00001 -0.00051 -0.00110
In1 0.00021 0.00087 -0.00131
In2 -0.00030 -0.00075 0.00123
In3 -0.00015 0.00020 0.00081
In4 0.00002 -0.00417 -0.00423
In5 0.00013 -0.00043 -0.00056
In6 0.00118 -0.00132 0.00421
In7 0.00302 -0.00176 0.00571
In8 -0.00006 -0.00350 -0.00108
In9 0.00011 0.00082 -0.00058
In10 -0.00007 -0.00089 0.00147
In11 -0.00006 0.00027 0.00000
In12 0.00012 0.00709 0.00053
In13 0.00012 -0.00205 -0.01301
In14 0.00000 0.00399 0.00412
In15 0.00003 0.00354 0.00111
In16 -0.00036 -0.00231 0.00096

Ni7 moved by 0.00000 0.01500 0.00001
Si1 0.00001 -0.00270 0.00313
Si2 -0.00005 0.00184 -0.00352
Si3 -0.00003 0.00045 -0.00128
Si4 -0.00003 0.00084 0.00216
Si5 0.00009 -0.00022 0.00234
Si6 0.00003 -0.00033 -0.00326
Si7 0.00003 -0.00060 0.00714
Si8 0.00005 0.00315 -0.00212
Si9 -0.00002 -0.00152 -0.00276
Si10 -0.00017 0.09026 0.00305
Si11 0.00019 0.02641 0.01990
Si12 -0.00013 0.00201 -0.00338
Si13 -0.00003 -0.00011 0.00184
Si14 0.00001 0.00237 -0.00254
Si15 -0.00004 -0.00067 -0.00194
Si16 -0.00001 0.00000 0.00185
Si17 -0.00009 -0.00052 0.00230
Si18 0.00012 0.00016 -0.00216
Si19 -0.00005 -0.00279 0.00216
Si20 -0.00002 0.00170 -0.00248
Si21 0.00011 -0.00124 -0.00032
Si22 0.00006 0.00147 0.00262
Si23 0.00009 -0.00175 0.00295
Si24 -0.00008 -0.00090 -0.00362
Ni1 -0.00007 0.00108 -0.00051
Ni2 0.00019 -0.00252 -0.00009
Ni3 -0.00014 0.00045 -0.00137
Ni4 0.00018 0.00041 -0.00057
Ni5 -0.00009 0.00060 0.00109
Ni6 0.00002 -0.00079 0.00013
Ni7 0.00011 -0.17155 0.01596
Ni8 -0.00011 0.00016 -0.00359
Ni9 -0.00002 0.00819 0.01727
Ni10 -0.00016 0.00607 -0.02717
Ni11 0.00005 0.00049 0.00112
Ni12 -0.00005 0.03987 -0.01695
Ni13 -0.00011 0.00052 -0.00054
Ni14 0.00009 -0.00080 -0.00033
Ni15 0.00002 0.00029 -0.00097
Ni16 0.00024 0.00021 -0.00072
Ni17 -0.00004 0.00071 -0.00010
Ni18 0.00001 -0.00030 -0.00051
Ni19 0.00010 -0.00029 0.00372
Ni20 -0.00016 -0.00016 -0.00035
Ni21 0.00009 -0.00041 0.00102
Ni22 -0.00012 -0.00041 0.00070
Ni23 -0.00009 0.00038 -0.00227
Ni24 0.00001 -0.00050 -0.00112
In1 0.00015 0.00074 -0.00118
In2 -0.00024 -0.00057 0.00146
In3 -0.00016 0.00021 0.00078
In4 0.00002 -0.00417 -0.00419
In5 0.00014 -0.00042 -0.00061
In6 0.00025 -0.00016 0.00383
In7 -0.00035 -0.00017 -0.00102
In8 -0.00007 -0.00352 -0.00111
In9 0.00010 0.00077 -0.00048
In10 -0.00006 -0.00087 0.00141
In11 -0.00006 0.00031 -0.00002
In12 0.00004 0.00570 0.00127
In13 0.00013 -0.00222 -0.01298
In14 -0.00001 0.00399 0.00412
In15 0.00004 0.00354 0.00113
In16 0.00004 -0.00214 0.00166

Ni7 moved by 0.00000 -0.01500 -0.00001
Si1 0.00001 -0.00269 0.00305
Si2 -0.00004 0.00236 -0.00102
Si3 -0.00003 -0.00247 -0.00063
Si4 -0.00003 0.00068 0.00243
Si5 0.00009 -0.00008 0.00306
Si6 0.00003 0.00020 -0.00102
Si7 0.00001 -0.00433 -0.00462
Si8 0.00005 0.00308 -0.00221
Si9 -0.00002 -0.00157 -0.00273
Si10 -0.00018 -0.08988 0.00147
Si11 0.00021 -0.02546 -0.01247
Si12 -0.00013 0.00196 -0.00330
Si13 -0.00003 -0.00031 0.00207
Si14 0.00001 0.00249 -0.00270
Si15 -0.00003 -0.00076 -0.00197
Si16 0.00000 0.00020 0.00151
Si17 -0.00010 -0.00049 0.00234
Si18 0.00012 0.00022 -0.00229
Si19 -0.00005 -0.00289 0.00229
Si20 -0.00001 0.00178 -0.00190
Si21 0.00011 -0.00153 -0.00117
Si22 0.00005 0.00153 0.00268
Si23 0.00009 -0.00180 0.00293
Si24 -0.00010 -0.00041 -0.00316
Ni1 -0.00007 0.00100 -0.00031
Ni2 0.00018 0.00026 -0.00028
Ni3 -0.00014 0.00043 -0.00106
Ni4 0.00018 0.00059 -0.00079
Ni5 -0.00008 0.00087 -0.00107
Ni6 -0.00001 -0.00078 -0.00078
Ni7 0.00018 0.17691 -0.01414
Ni8 -0.00011 0.00013 -0.00345
Ni9 -0.00002 -0.00738 -0.01464
Ni10 -0.00017 -0.00707 0.02783
Ni11 0.00006 0.00060 0.00097
Ni12 -0.00004 -0.04277 0.02137
Ni13 -0.00012 0.00060 -0.00077
Ni14 0.00009 -0.00084 -0.00016
Ni15 0.00003 0.00043 -0.00123
Ni16 0.00023 0.00013 -0.00104
Ni17 -0.00003 0.00060 -0.00013
Ni18 0.00001 -0.00046 -0.00018
Ni19 0.00010 -0.00024 0.00350
Ni20 -0.00015 -0.00007 -0.00090
Ni21 0.00008 -0.00035 0.00109
Ni22 -0.00011 -0.00044 0.00077
Ni23 -0.00010 0.00037 -0.00079
Ni24 0.00001 -0.00052 -0.00109
In1 0.00016 0.00099 -0.00145
In2 -0.00024 -0.00091 0.00097
In3 -0.00015 0.00018 0.00084
In4 0.00001 -0.00418 -0.00425
In5 0.00013 -0.00045 -0.00052
In6 0.00024 -0.00241 0.00456
In7 -0.00038 -0.00341 0.01242
In8 -0.00007 -0.00347 -0.00106
In9 0.00009 0.00086 -0.00066
In10 -0.00005 -0.00091 0.00152
In11 -0.00005 0.00023 0.00002
In12 0.00002 0.00846 -0.00022
In13 0.00013 -0.00186 -0.01305
In14 0.00000 0.00401 0.00412
In15 0.00003 0.00355 0.00110
In16 0.00005 -0.00250 0.00028

Ni7 moved by 0.00052 0.00051 0.01498
Si1 0.00002 -0.00266 0.00309
Si2 -0.00001 0.00232 0.00131
Si3 0.00005 -0.00089 0.00115
Si4 -0.00003 0.00075 0.00260
Si5 0.00010 -0.00067 0.00258
Si6 0.00003 -0.00085 -0.00028
Si7 0.00172 -0.00270 0.02845
Si8 0.00005 0.00312 -0.00210
Si9 -0.00002 -0.00158 -0.00257
Si10 -0.00039 0.00311 0.00507
Si11 0.00243 0.02476 0.02589
Si12 -0.00013 0.00197 -0.00332
Si13 -0.00003 -0.00029 0.00212
Si14 0.00000 0.00241 -0.00272
Si15 -0.00003 -0.00073 -0.00199
Si16 -0.00001 0.00019 0.00140
Si17 -0.00009 -0.00046 0.00246
Si18 0.00011 0.00026 -0.00229
Si19 -0.00005 -0.00282 0.00225
Si20 -0.00002 0.00187 -0.00247
Si21 0.00011 -0.00145 -0.00115
Si22 0.00006 0.00153 0.00268
Si23 0.00010 -0.00182 0.00284
Si24 -0.00009 -0.00049 -0.00378
Ni1 -0.00006 0.00115 -0.00018
Ni2 0.00016 -0.00121 -0.00956
Ni3 -0.00015 0.00019 -0.00123
Ni4 0.00019 0.00075 -0.00067
Ni5 -0.00008 0.00101 0.00093
Ni6 0.00000 -0.00069 -0.00035
Ni7 -0.00454 0.01115 -0.14750
Ni8 -0.00012 0.00007 -0.00350
Ni9 -0.00042 0.01211 0.02558
Ni10 -0.00065 -0.02349 0.05089
Ni11 0.00006 0.00056 0.00089
Ni12 0.00181 -0.02022 0.00031
Ni13 -0.00011 0.00075 -0.00095
Ni14 0.00010 -0.00083 -0.00001
Ni15 0.00002 0.00015 -0.00123
Ni16 0.00024 0.00027 -0.00062
Ni17 -0.00003 0.00062 -0.00005
Ni18 0.00001 -0.00043 -0.00010
Ni19 0.00010 -0.00025 0.00351
Ni20 -0.00015 -0.00012 0.00029
Ni21 0.00009 -0.00043 0.00103
Ni22 -0.00012 -0.00041 0.00084
Ni23 -0.00009 0.00032 0.00030
Ni24 0.00000 -0.00047 -0.00098
In1 0.00016 0.00138 -0.00049
In2 -0.00025 -0.00088 0.00095
In3 -0.00016 0.00021 0.00087
In4 0.00000 -0.00413 -0.00417
In5 0.00013 -0.00051 -0.00050
In6 0.00025 0.00023 0.00549
In7 -0.00049 -0.00834 0.02942
In8 -0.00007 -0.00346 -0.00104
In9 0.00010 0.00078 -0.00068
In10 -0.00006 -0.00088 0.00157
In11 -0.00006 0.00018 -0.00004
In12 0.00003 0.00687 -0.00298
In13 0.00013 -0.00202 -0.01321
In14 0.00002 0.00399 0.00405
In15 0.00004 0.00355 0.00115
In16 0.00007 -0.00240 0.00075

Ni7 moved by -0.00052 -0.00051 -0.01498
Si1 0.00001 -0.00272 0.00311
Si2 -0.00007 0.00192 -0.00583
Si3 -0.00011 -0.00113 -0.00295
Si4 -0.00003 0.00076 0.00200
Si5 0.00008 0.00037 0.00283
Si6 0.00004 0.00067 -0.00403
Si7 -0.00148 -0.00193 -0.02450
Si8 0.00005 0.00310 -0.00222
Si9 -0.00002 -0.00151 -0.00292
Si10 0.00004 -0.00054 -0.00143
Si11 -0.00224 -0.02447 -0.01821
Si12 -0.00013 0.00200 -0.00334
Si13 -0.00004 -0.00014 0.00179
Si14 0.00002 0.00246 -0.00252
Si15 -0.00004 -0.00070 -0.00191
Si16 0.00000 0.00001 0.00196
Si17 -0.00010 -0.00056 0.00219
Si18 0.00013 0.00012 -0.00215
Si19 -0.00005 -0.00285 0.00220
Si20 -0.00001 0.00162 -0.00193
Si21 0.00011 -0.00132 -0.00032
Si22 0.00006 0.00148 0.00262
Si23 0.00009 -0.00174 0.00303
Si24 -0.00009 -0.00085 -0.00298
Ni1 -0.00008 0.00093 -0.00065
Ni2 0.00021 -0.00110 0.00891
Ni3 -0.00012 0.00069 -0.00120
Ni4 0.00017 0.00025 -0.00070
Ni5 -0.00008 0.00041 -0.00093
Ni6 0.00001 -0.00088 -0.00031
Ni7 0.00496 -0.00719 0.14582
Ni8 -0.00010 0.00022 -0.00356
Ni9 0.00036 -0.01030 -0.02195
Ni10 0.00029 0.02090 -0.04792
Ni11 0.00005 0.00052 0.00120
Ni12 -0.00198 0.01709 0.00557
Ni13 -0.00012 0.00038 -0.00034
Ni14 0.00009 -0.00082 -0.00047
Ni15 0.00003 0.00056 -0.00096
Ni16 0.00024 0.00008 -0.00113
Ni17 -0.00004 0.00070 -0.00018
Ni18 0.00002 -0.00032 -0.00060
Ni19 0.00010 -0.00028 0.00372
Ni20 -0.00016 -0.00011 -0.00152
Ni21 0.00008 -0.00034 0.00108
Ni22 -0.00010 -0.00044 0.00063
Ni23 -0.00011 0.00042 -0.00337
Ni24 0.00002 -0.00055 -0.00123
In1 0.00015 0.00036 -0.00208
In2 -0.00023 -0.00058 0.00146
In3 -0.00015 0.00018 0.00075
In4 0.00003 -0.00422 -0.00428
In5 0.00014 -0.00036 -0.00061
In6 0.00024 -0.00303 0.00290
In7 -0.00023 0.00547 -0.02010
In8 -0.00007 -0.00353 -0.00112
In9 0.00009 0.00084 -0.00047
In10 -0.00005 -0.00089 0.00136
In11 -0.00005 0.00036 0.00004
In12 0.00003 0.00731 0.00410
In13 0.00013 -0.00208 -0.01280
In14 -0.00003 0.00400 0.00418
In15 0.00004 0.00354 0.00109
In16 0.00002 -0.00223 0.00123

Ni8 moved by 0.01500 0.00000 0.00000
Si1 0.00097 -0.00271 0.00312
Si2 -0.00008 0.00209 -0.00232
Si3 0.00000 -0.00100 -0.00095
Si4 0.00192 0.00077 0.00232
Si5 0.00003 -0.00016 0.00271
Si6 0.00011 -0.00006 -0.00214
Si7 0.00004 -0.00246 0.00134
Si8 0.04462 0.00296 -0.00362
Si9 -0.00620 -0.00173 -0.00274
Si10 -0.00026 0.00121 0.00197
Si11 0.00026 0.00053 0.00402
Si12 0.06961 0.00336 -0.00198
Si13 -0.00003 -0.00021 0.00195
Si14 0.00001 0.00243 -0.00262
Si15 -0.00003 -0.00072 -0.00195
Si16 0.00000 0.00010 0.00168
Si17 -0.00009 -0.00050 0.00231
Si18 0.00012 0.00019 -0.00221
Si19 -0.00004 -0.00283 0.00223
Si20 -0.00002 0.00174 -0.00219
Si21 0.00012 -0.00138 -0.00074
Si22 0.00002 0.00150 0.00265
Si23 0.00013 -0.00178 0.00294
Si24 -0.00010 -0.00066 -0.00339
Ni1 -0.00075 0.00105 -0.00045
Ni2 0.00021 -0.00113 -0.00017
Ni3 -0.01021 0.00050 -0.00113
Ni4 -0.01346 0.00039 -0.00046
Ni5 -0.00006 0.00074 0.00000
Ni6 0.00042 -0.00078 -0.00032
Ni7 0.00017 0.00183 0.00078
Ni8 -0.13923 0.00052 -0.00450
Ni9 -0.00001 0.00029 0.00099
Ni10 -0.00017 -0.00056 0.00017
Ni11 0.05706 -0.00086 0.00183
Ni12 -0.00007 -0.00155 0.00275
Ni13 -0.00010 0.00056 -0.00065
Ni14 0.00006 -0.00082 -0.00024
Ni15 0.00002 0.00036 -0.00110
Ni16 0.00023 0.00017 -0.00087
Ni17 -0.00002 0.00066 -0.00012
Ni18 0.00001 -0.00038 -0.00034
Ni19 0.00006 -0.00026 0.00362
Ni20 -0.00016 -0.00012 -0.00062
Ni21 0.00009 -0.00038 0.00106
Ni22 -0.00013 -0.00043 0.00073
Ni23 -0.00009 0.00038 -0.00155
Ni24 0.00000 -0.00051 -0.00111
In1 0.00019 0.00087 -0.00133
In2 -0.00026 -0.00074 0.00120
In3 -0.00016 0.00019 0.00082
In4 0.00039 -0.00417 -0.00421
In5 -0.00524 -0.00039 -0.00064
In6 0.00026 -0.00130 0.00422
In7 -0.00037 -0.00174 0.00568
In8 0.00002 -0.00350 -0.00108
In9 0.00008 0.00081 -0.00057
In10 -0.00005 -0.00089 0.00146
In11 0.00001 0.00027 0.00000
In12 0.00003 0.00708 0.00053
In13 0.00014 -0.00205 -0.01300
In14 -0.00013 0.00398 0.00413
In15 0.00008 0.00355 0.00112
In16 0.00005 -0.00232 0.00097

Ni8 moved by -0.01500 0.00000 0.00000
Si1 -0.00094 -0.00270 0.00309
Si2 -0.00001 0.00208 -0.00231
Si3 -0.00005 -0.00100 -0.00094
Si4 -0.00198 0.00076 0.00231
Si5 0.00014 -0.00015 0.00270
Si6 -0.00005 -0.00008 -0.00212
Si7 -0.00001 -0.00245 0.00133
Si8 -0.04452 0.00299 -0.00367
Si9 0.00616 -0.00173 -0.00274
Si10 -0.00010 0.00121 0.00196
Si11 0.00014 0.00051 0.00402
Si12 -0.06987 0.00335 -0.00201
Si13 -0.00004 -0.00021 0.00196
Si14 0.00001 0.00243 -0.00262
Si15 -0.00004 -0.00071 -0.00196
Si16 -0.00001 0.00010 0.00168
Si17 -0.00009 -0.00051 0.00232
Si18 0.00012 0.00019 -0.00223
Si19 -0.00006 -0.00284 0.00222
Si20 -0.00001 0.00175 -0.00220
Si21 0.00011 -0.00138 -0.00074
Si22 0.00010 0.00150 0.00266
Si23 0.00005 -0.00178 0.00293
Si24 -0.00007 -0.00066 -0.00339
Ni1 0.00061 0.00103 -0.00041
Ni2 0.00016 -0.00111 -0.00019
Ni3 0.00994 0.00047 -0.00111
Ni4 0.01382 0.00040 -0.00043
Ni5 -0.00011 0.00074 0.00000
Ni6 -0.00041 -0.00077 -0.00032
Ni7 0.00013 0.00184 0.00080
Ni8 0.13901 0.00055 -0.00448
Ni9 -0.00003 0.00031 0.00099
Ni10 -0.00016 -0.00057 0.00017
Ni11 -0.05695 -0.00086 0.00185
Ni12 -0.00002 -0.00155 0.00274
Ni13 -0.00013 0.00056 -0.00066
Ni14 0.00013 -0.00082 -0.00024
Ni15 0.00002 0.00036 -0.00110
Ni16 0.00024 0.00017 -0.00088
Ni17 -0.00005 0.00065 -0.00011
Ni18 0.00001 -0.00038 -0.00034
Ni19 0.00014 -0.00027 0.00361
Ni20 -0.00014 -0.00011 -0.00062
Ni21 0.00009 -0.00039 0.00105
Ni22 -0.00009 -0.00043 0.00074
Ni23 -0.00010 0.00037 -0.00153
Ni24 0.00002 -0.00052 -0.00111
In1 0.00012 0.00086 -0.00133
In2 -0.00022 -0.00074 0.00120
In3 -0.00015 0.00020 0.00082
In4 -0.00036 -0.00418 -0.00420
In5 0.00550 -0.00040 -0.00063
In6 0.00023 -0.00130 0.00422
In7 -0.00036 -0.00174 0.00568
In8 -0.00016 -0.00349 -0.00106
In9 0.00011 0.00081 -0.00058
In10 -0.00006 -0.00089 0.00147
In11 -0.00012 0.00027 -0.00001
In12 0.00004 0.00708 0.00055
In13 0.00012 -0.00204 -0.01302
In14 0.00013 0.00399 0.00411
In15 -0.00001 0.00355 0.00112
In16 0.00005 -0.00232 0.00097

Ni8 moved by 0.00000 0.01500 0.00001
Si1 0.00001 -0.00290 0.00204
Si2 -0.00005 0.00214 -0.00217
Si3 -0.00003 -0.00100 -0.00103
Si4 -0.00003 0.00226 0.00233
Si5 0.00009 -0.00046 0.00130
Si6 0.00003 -0.00012 -0.00254
Si7 0.00002 -0.00245 0.00140
Si8 0.00005 0.00507 0.00363
Si9 -0.00001 0.08974 -0.00290
Si10 -0.00018 0.00125 0.00193
Si11 0.00020 0.00053 0.00399
Si12 -0.00014 0.02902 0.01282
Si13 -0.00003 -0.00024 0.00196
Si14 0.00001 0.00247 -0.00261
Si15 -0.00003 -0.00072 -0.00191
Si16 -0.00001 0.00012 0.00170
Si17 -0.00010 -0.00053 0.00230
Si18 0.00011 0.00017 -0.00217
Si19 -0.00005 -0.00289 0.00234
Si20 -0.00001 0.00178 -0.00223
Si21 0.00011 -0.00140 -0.00074
Si22 0.00006 0.00144 0.00268
Si23 0.00009 -0.00172 0.00286
Si24 -0.00009 -0.00067 -0.00337
Ni1 -0.00007 -0.00020 -0.00049
Ni2 0.00019 -0.00109 -0.00037
Ni3 -0.00015 0.00693 0.01222
Ni4 0.00019 0.00612 -0.02776
Ni5 -0.00008 0.00069 0.00055
Ni6 0.00000 -0.00092 0.00094
Ni7 0.00014 0.00185 0.00072
Ni8 -0.00016 -0.17647 0.01907
Ni9 -0.00002 0.00030 0.00085
Ni10 -0.00016 -0.00064 0.00018
Ni11 0.00008 0.04383 -0.01745
Ni12 -0.00004 -0.00157 0.00281
Ni13 -0.00011 0.00057 -0.00065
Ni14 0.00009 -0.00088 -0.00019
Ni15 0.00002 0.00036 -0.00110
Ni16 0.00024 0.00017 -0.00088
Ni17 -0.00003 0.00070 -0.00018
Ni18 0.00001 -0.00037 -0.00037
Ni19 0.00011 -0.00015 0.00383
Ni20 -0.00015 -0.00014 -0.00060
Ni21 0.00009 -0.00044 0.00104
Ni22 -0.00011 -0.00038 0.00062
Ni23 -0.00010 0.00038 -0.00157
Ni24 0.00001 -0.00044 -0.00123
In1 0.00015 0.00111 -0.00113
In2 -0.00024 -0.00099 0.00127
In3 -0.00015 0.00036 0.00116
In4 0.00001 -0.00390 -0.00377
In5 0.00014 0.00100 -0.01113
In6 0.00024 -0.00130 0.00420
In7 -0.00036 -0.00173 0.00566
In8 -0.00006 -0.00386 -0.00165
In9 0.00009 0.00084 -0.00056
In10 -0.00004 -0.00092 0.00150
In11 -0.00005 0.00020 -0.00076
In12 0.00003 0.00706 0.00058
In13 0.00013 -0.00202 -0.01301
In14 0.00000 0.00367 0.00378
In15 0.00003 0.00369 0.00127
In16 0.00005 -0.00233 0.00099

Ni8 moved by 0.00000 -0.01500 -0.00001
Si1 0.00001 -0.00253 0.00409
Si2 -0.00004 0.00202 -0.00245
Si3 -0.00003 -0.00100 -0.00085
Si4 -0.00003 -0.00072 0.00229
Si5 0.00008 0.00015 0.00413
Si6 0.00004 -0.00002 -0.00171
Si7 0.00002 -0.00246 0.00128
Si8 0.00005 0.00118 -0.00781
Si9 -0.00003 -0.09054 -0.00329
Si10 -0.00018 0.00116 0.00200
Si11 0.00020 0.00051 0.00405
Si12 -0.00012 -0.02498 -0.01890
Si13 -0.00004 -0.00018 0.00195
Si14 0.00001 0.00239 -0.00262
Si15 -0.00004 -0.00071 -0.00200
Si16 0.00000 0.00008 0.00165
Si17 -0.00009 -0.00048 0.00234
Si18 0.00012 0.00020 -0.00227
Si19 -0.00004 -0.00279 0.00211
Si20 -0.00002 0.00171 -0.00216
Si21 0.00011 -0.00136 -0.00074
Si22 0.00006 0.00157 0.00263
Si23 0.00009 -0.00185 0.00299
Si24 -0.00008 -0.00065 -0.00341
Ni1 -0.00008 0.00232 -0.00033
Ni2 0.00019 -0.00114 0.00002
Ni3 -0.00012 -0.00628 -0.01528
Ni4 0.00017 -0.00525 0.02610
Ni5 -0.00009 0.00079 -0.00057
Ni6 0.00001 -0.00063 -0.00162
Ni7 0.00015 0.00182 0.00086
Ni8 -0.00006 0.17491 -0.02627
Ni9 -0.00002 0.00029 0.00113
Ni10 -0.00017 -0.00049 0.00015
Ni11 0.00003 -0.04301 0.02060
Ni12 -0.00005 -0.00153 0.00268
Ni13 -0.00011 0.00055 -0.00066
Ni14 0.00010 -0.00076 -0.00030
Ni15 0.00002 0.00037 -0.00110
Ni16 0.00024 0.00017 -0.00087
Ni17 -0.00004 0.00061 -0.00004
Ni18 0.00001 -0.00039 -0.00032
Ni19 0.00009 -0.00038 0.00340
Ni20 -0.00015 -0.00009 -0.00064
Ni21 0.00009 -0.00033 0.00106
Ni22 -0.00011 -0.00048 0.00085
Ni23 -0.00009 0.00037 -0.00151
Ni24 0.00001 -0.00058 -0.00099
In1 0.00016 0.00062 -0.00151
In2 -0.00024 -0.00050 0.00115
In3 -0.00016 0.00004 0.00047
In4 0.00002 -0.00446 -0.00465
In5 0.00012 -0.00172 0.00992
In6 0.00025 -0.00130 0.00425
In7 -0.00037 -0.00176 0.00570
In8 -0.00008 -0.00317 -0.00042
In9 0.00010 0.00078 -0.00058
In10 -0.00006 -0.00085 0.00143
In11 -0.00006 0.00034 0.00076
In12 0.00004 0.00709 0.00050
In13 0.00013 -0.00207 -0.01302
In14 -0.00001 0.00430 0.00444
In15 0.00004 0.00341 0.00097
In16 0.00005 -0.00230 0.00095

Ni8 moved by 0.00052 0.00051 0.01498
Si1 0.00006 -0.00263 0.00604
Si2 -0.00004 0.00228 -0.00241
Si3 -0.00003 -0.00106 -0.00068
Si4 0.00003 0.00107 0.00391
Si5 0.00009 -0.00084 0.00461
Si6 0.00004 -0.00060 -0.00221
Si7 0.00003 -0.00255 0.00129
Si8 0.00151 0.00280 0.02384
Si9 -0.00024 0.00087 0.00157
Si10 -0.00018 0.00120 0.00219
Si11 0.00021 0.00041 0.00415
Si12 0.00240 0.02598 0.01641
Si13 -0.00004 -0.00021 0.00200
Si14 0.00001 0.00249 -0.00271
Si15 -0.00003 -0.00061 -0.00212
Si16 -0.00001 0.00012 0.00158
Si17 -0.00008 -0.00047 0.00237
Si18 0.00012 0.00026 -0.00229
Si19 -0.00005 -0.00290 0.00248
Si20 -0.00002 0.00172 -0.00216
Si21 0.00011 -0.00132 -0.00079
Si22 0.00006 0.00148 0.00263
Si23 0.00010 -0.00191 0.00317
Si24 -0.00009 -0.00060 -0.00349
Ni1 -0.00011 0.00098 -0.00872
Ni2 0.00020 -0.00107 0.00030
Ni3 -0.00047 0.00940 0.01921
Ni4 -0.00031 -0.02157 0.04795
Ni5 -0.00009 0.00079 -0.00009
Ni6 0.00001 -0.00063 0.00084
Ni7 0.00015 0.00177 0.00083
Ni8 -0.00494 0.01686 -0.15767
Ni9 -0.00004 0.00002 0.00111
Ni10 -0.00015 -0.00024 0.00014
Ni11 0.00204 -0.01874 -0.00336
Ni12 -0.00004 -0.00149 0.00253
Ni13 -0.00011 0.00056 -0.00081
Ni14 0.00010 -0.00081 -0.00006
Ni15 0.00003 0.00042 -0.00121
Ni16 0.00023 0.00005 -0.00076
Ni17 -0.00004 0.00064 0.00006
Ni18 0.00001 -0.00041 -0.00023
Ni19 0.00010 -0.00006 0.00303
Ni20 -0.00015 -0.00005 -0.00067
Ni21 0.00008 -0.00054 0.00070
Ni22 -0.00011 -0.00048 0.00074
Ni23 -0.00009 0.00033 -0.00145
Ni24 0.00001 -0.00057 -0.00035
In1 0.00015 0.00075 -0.00169
In2 -0.00023 -0.00046 0.00187
In3 -0.00016 0.00019 0.00089
In4 0.00004 -0.00405 -0.00681
In5 -0.00006 -0.01067 0.03994
In6 0.00024 -0.00142 0.00428
In7 -0.00037 -0.00171 0.00574
In8 -0.00007 -0.00261 0.00144
In9 0.00010 0.00078 -0.00066
In10 -0.00006 -0.00089 0.00150
In11 -0.00005 -0.00088 -0.00155
In12 0.00003 0.00719 0.00049
In13 0.00013 -0.00212 -0.01297
In14 -0.00002 0.00434 0.00430
In15 0.00004 0.00368 0.00088
In16 0.00005 -0.00226 0.00091

Ni8 moved by -0.00052 -0.00051 -0.01498
Si1 -0.00004 -0.00284 0.00004
Si2 -0.00004 0.00188 -0.00221
Si3 -0.00003 -0.00093 -0.00121
Si4 -0.00009 0.00047 0.00061
Si5 0.00008 0.00056 0.00083
Si6 0.00003 0.00045 -0.00205
Si7 0.00001 -0.00235 0.00139
Si8 -0.00160 0.00318 -0.02931
Si9 0.00020 -0.00411 -0.00678
Si10 -0.00018 0.00122 0.00173
Si11 0.00019 0.00064 0.00389
Si12 -0.00245 -0.02137 -0.02271
Si13 -0.00003 -0.00022 0.00192
Si14 0.00001 0.00237 -0.00252
Si15 -0.00004 -0.00082 -0.00179
Si16 0.00000 0.00008 0.00178
Si17 -0.00010 -0.00055 0.00227
Si18 0.00012 0.00011 -0.00215
Si19 -0.00004 -0.00278 0.00197
Si20 -0.00001 0.00177 -0.00223
Si21 0.00011 -0.00144 -0.00069
Si22 0.00006 0.00153 0.00266
Si23 0.00009 -0.00165 0.00266
Si24 -0.00008 -0.00072 -0.00330
Ni1 -0.00004 0.00115 0.00810
Ni2 0.00018 -0.00115 -0.00069
Ni3 0.00022 -0.00967 -0.02324
Ni4 0.00070 0.02404 -0.05200
Ni5 -0.00007 0.00069 0.00009
Ni6 0.00000 -0.00085 -0.00148
Ni7 0.00015 0.00190 0.00077
Ni8 0.00459 -0.01661 0.15259
Ni9 0.00000 0.00057 0.00085
Ni10 -0.00018 -0.00089 0.00021
Ni11 -0.00184 0.01989 0.00521
Ni12 -0.00004 -0.00161 0.00298
Ni13 -0.00011 0.00056 -0.00051
Ni14 0.00009 -0.00083 -0.00041
Ni15 0.00001 0.00030 -0.00099
Ni16 0.00024 0.00029 -0.00099
Ni17 -0.00003 0.00068 -0.00028
Ni18 0.00001 -0.00034 -0.00045
Ni19 0.00010 -0.00046 0.00424
Ni20 -0.00015 -0.00018 -0.00055
Ni21 0.00009 -0.00024 0.00140
Ni22 -0.00012 -0.00036 0.00073
Ni23 -0.00010 0.00042 -0.00163
Ni24 0.00001 -0.00045 -0.00184
In1 0.00016 0.00097 -0.00095
In2 -0.00025 -0.00104 0.00051
In3 -0.00015 0.00018 0.00077
In4 -0.00001 -0.00435 -0.00163
In5 0.00031 0.00911 -0.03826
In6 0.00025 -0.00118 0.00415
In7 -0.00036 -0.00177 0.00562
In8 -0.00007 -0.00431 -0.00346
In9 0.00009 0.00085 -0.00049
In10 -0.00005 -0.00089 0.00143
In11 -0.00006 0.00142 0.00162
In12 0.00004 0.00696 0.00059
In13 0.00013 -0.00196 -0.01305
In14 0.00001 0.00363 0.00388
In15 0.00003 0.00343 0.00135
In16 0.00005 -0.00238 0.00103

Ni9 moved by 0.01500 0.00000 0.00000
Si1 0.00002 -0.00270 0.00310
Si2 0.08242 0.00391 -0.00118
Si3 0.00198 -0.00096 -0.00112
Si4 -0.00012 0.00077 0.00230
Si5 0.00026 -0.00014 0.00271
Si6 -0.00205 -0.00007 -0.00210
Si7 0.07948 -0.00424 0.00028
Si8 0.00009 0.00312 -0.00217
Si9 -0.00002 -0.00155 -0.00274
Si10 0.00144 0.00117 0.00217
Si11 -0.00194 0.00054 0.00398
Si12 -0.00015 0.00199 -0.00333
Si13 -0.00003 -0.00021 0.00195
Si14 0.00002 0.00244 -0.00261
Si15 -0.00004 -0.00072 -0.00196
Si16 -0.00001 0.00010 0.00168
Si17 -0.00009 -0.00051 0.00231
Si18 0.00012 0.00019 -0.00222
Si19 -0.00004 -0.00284 0.00223
Si20 -0.00003 0.00174 -0.00219
Si21 0.00013 -0.00138 -0.00073
Si22 0.00006 0.00150 0.00265
Si23 0.00009 -0.00178 0.00294
Si24 -0.00016 -0.00066 -0.00339
Ni1 0.00009 0.00104 -0.00040
Ni2 -0.00995 -0.00113 -0.00031
Ni3 -0.00028 0.00044 -0.00122
Ni4 0.00023 0.00050 -0.00068
Ni5 0.00223 0.00074 0.00000
Ni6 0.00016 -0.00078 -0.00033
Ni7 -0.01053 0.00185 0.00092
Ni8 -0.00010 0.00014 -0.00353
Ni9 -0.11372 0.00022 0.00089
Ni10 -0.03260 -0.00057 0.00016
Ni11 0.00006 0.00054 0.00105
Ni12 0.00219 -0.00153 0.00276
Ni13 -0.00012 0.00056 -0.00065
Ni14 0.00008 -0.00082 -0.00025
Ni15 0.00003 0.00037 -0.00109
Ni16 0.00024 0.00016 -0.00087
Ni17 -0.00004 0.00066 -0.00011
Ni18 0.00000 -0.00038 -0.00033
Ni19 0.00010 -0.00026 0.00362
Ni20 -0.00016 -0.00012 -0.00062
Ni21 0.00009 -0.00038 0.00105
Ni22 -0.00012 -0.00042 0.00073
Ni23 -0.00015 0.00037 -0.00154
Ni24 0.00001 -0.00051 -0.00111
In1 0.00033 0.00088 -0.00133
In2 -0.00018 -0.00076 0.00121
In3 -0.00017 0.00020 0.00081
In4 0.00003 -0.00417 -0.00423
In5 0.00014 -0.00043 -0.00055
In6 0.00037 -0.00130 0.00423
In7 0.00001 -0.00175 0.00568
In8 -0.00007 -0.00350 -0.00108
In9 0.00010 0.00081 -0.00056
In10 -0.00006 -0.00089 0.00146
In11 -0.00006 0.00027 0.00000
In12 0.00024 0.00708 0.00054
In13 0.00012 -0.00205 -0.01301
In14 0.00000 0.00399 0.00412
In15 0.00004 0.00355 0.00111
In16 -0.00001 -0.00232 0.00097

Ni9 moved by -0.01500 0.00000 0.00000
Si1 0.00000 -0.00269 0.00310
Si2 -0.08251 0.00397 -0.00121
Si3 -0.00204 -0.00095 -0.00115
Si4 0.00006 0.00076 0.00230
Si5 -0.00008 -0.00016 0.00271
Si6 0.00212 -0.00009 -0.00209
Si7 -0.07944 -0.00429 0.00022
Si8 0.00002 0.00312 -0.00217
Si9 -0.00002 -0.00155 -0.00275
Si10 -0.00180 0.00116 0.00215
Si11 0.00235 0.00054 0.00399
Si12 -0.00012 0.00199 -0.00334
Si13 -0.00004 -0.00022 0.00197
Si14 0.00000 0.00242 -0.00263
Si15 -0.00004 -0.00071 -0.00195
Si16 0.00000 0.00010 0.00168
Si17 -0.00010 -0.00050 0.00233
Si18 0.00012 0.00019 -0.00222
Si19 -0.00006 -0.00283 0.00223
Si20 0.00000 0.00175 -0.00219
Si21 0.00009 -0.00139 -0.00075
Si22 0.00005 0.00150 0.00266
Si23 0.00010 -0.00178 0.00293
Si24 -0.00002 -0.00066 -0.00338
Ni1 -0.00023 0.00104 -0.00043
Ni2 0.01032 -0.00113 -0.00033
Ni3 0.00001 0.00044 -0.00122
Ni4 0.00013 0.00051 -0.00069
Ni5 -0.00240 0.00072 0.00000
Ni6 -0.00016 -0.00078 -0.00033
Ni7 0.01082 0.00185 0.00096
Ni8 -0.00012 0.00014 -0.00349
Ni9 0.11369 0.00025 0.00100
Ni10 0.03227 -0.00058 0.00016
Ni11 0.00005 0.00054 0.00104
Ni12 -0.00227 -0.00154 0.00275
Ni13 -0.00010 0.00056 -0.00066
Ni14 0.00011 -0.00082 -0.00024
Ni15 0.00002 0.00035 -0.00110
Ni16 0.00023 0.00018 -0.00088
Ni17 -0.00003 0.00065 -0.00011
Ni18 0.00002 -0.00037 -0.00035
Ni19 0.00010 -0.00026 0.00361
Ni20 -0.00015 -0.00011 -0.00061
Ni21 0.00008 -0.00038 0.00105
Ni22 -0.00011 -0.00043 0.00074
Ni23 -0.00005 0.00038 -0.00154
Ni24 0.00001 -0.00051 -0.00110
In1 -0.00002 0.00087 -0.00132
In2 -0.00030 -0.00074 0.00122
In3 -0.00015 0.00020 0.00081
In4 0.00001 -0.00418 -0.00422
In5 0.00012 -0.00044 -0.00056
In6 0.00012 -0.00130 0.00421
In7 -0.00074 -0.00175 0.00571
In8 -0.00008 -0.00350 -0.00108
In9 0.00009 0.00081 -0.00059
In10 -0.00005 -0.00089 0.00147
In11 -0.00004 0.00027 0.00000
In12 -0.00017 0.00707 0.00052
In13 0.00014 -0.00204 -0.01302
In14 -0.00001 0.00400 0.00412
In15 0.00003 0.00354 0.00112
In16 0.00010 -0.00232 0.00097

Ni9 moved by 0.00000 0.01500 0.00001
Si1 0.00001 -0.00268 0.00313
Si2 -0.00007 0.03255 0.01253
Si3 -0.00002 0.01092 -0.02005
Si4 -0.00004 0.00076 0.00233
Si5 0.00009 0.00004 0.00299
Si6 0.00003 0.00200 -0.00156
Si7 0.00006 0.02586 0.01514
Si8 0.00005 0.00303 -0.00218
Si9 -0.00001 -0.00159 -0.00269
Si10 -0.00018 0.01351 -0.01807
Si11 0.00021 0.00205 0.00487
Si12 -0.00015 0.00194 -0.00325
Si13 -0.00002 -0.00024 0.00193
Si14 0.00001 0.00242 -0.00263
Si15 -0.00004 -0.00070 -0.00193
Si16 -0.00001 0.00007 0.00173
Si17 -0.00009 -0.00047 0.00233
Si18 0.00012 0.00017 -0.00222
Si19 -0.00005 -0.00283 0.00223
Si20 -0.00001 0.00186 -0.00219
Si21 0.00012 -0.00145 -0.00065
Si22 0.00005 0.00150 0.00265
Si23 0.00010 -0.00179 0.00298
Si24 -0.00011 -0.00094 -0.00332
Ni1 -0.00007 0.00106 -0.00062
Ni2 0.00019 0.00475 0.00744
Ni3 -0.00014 0.00057 -0.00105
Ni4 0.00018 0.00055 -0.00084
Ni5 -0.00006 0.00055 -0.00201
Ni6 0.00000 -0.00096 -0.00062
Ni7 0.00015 0.00948 0.01148
Ni8 -0.00012 0.00015 -0.00379
Ni9 -0.00008 -0.29843 -0.01181
Ni10 -0.00014 0.19820 0.00794
Ni11 0.00006 0.00054 0.00098
Ni12 -0.00005 -0.00185 0.00107
Ni13 -0.00012 0.00055 -0.00050
Ni14 0.00009 -0.00082 -0.00027
Ni15 0.00002 0.00034 -0.00100
Ni16 0.00023 0.00024 -0.00101
Ni17 -0.00003 0.00066 -0.00011
Ni18 0.00001 -0.00036 -0.00041
Ni19 0.00010 -0.00027 0.00366
Ni20 -0.00015 -0.00005 -0.00073
Ni21 0.00009 -0.00039 0.00104
Ni22 -0.00011 -0.00042 0.00073
Ni23 -0.00009 0.00038 -0.00148
Ni24 0.00001 -0.00051 -0.00115
In1 0.00015 0.00112 -0.00123
In2 -0.00024 -0.00085 0.00077
In3 -0.00016 0.00019 0.00079
In4 0.00001 -0.00421 -0.00424
In5 0.00014 -0.00038 -0.00049
In6 0.00025 -0.00120 0.00423
In7 -0.00036 -0.00153 0.00561
In8 -0.00007 -0.00351 -0.00109
In9 0.00010 0.00080 -0.00056
In10 -0.00005 -0.00087 0.00143
In11 -0.00005 0.00028 0.00004
In12 0.00003 0.00689 0.00028
In13 0.00014 -0.00181 -0.01283
In14 0.00000 0.00398 0.00412
In15 0.00004 0.00357 0.00109
In16 0.00004 -0.00246 0.00106

Ni9 moved by 0.00000 -0.01500 -0.00001
Si1 0.00001 -0.00271 0.00306
Si2 -0.00002 -0.02811 -0.01608
Si3 -0.00003 -0.01293 0.01918
Si4 -0.00003 0.00076 0.00227
Si5 0.00008 -0.00034 0.00243
Si6 0.00004 -0.00211 -0.00252
Si7 -0.00002 -0.03107 -0.01359
Si8 0.00005 0.00320 -0.00216
Si9 -0.00003 -0.00150 -0.00280
Si10 -0.00018 -0.01112 0.02101
Si11 0.00020 -0.00102 0.00304
Si12 -0.00011 0.00203 -0.00342
Si13 -0.00004 -0.00018 0.00199
Si14 0.00001 0.00244 -0.00261
Si15 -0.00004 -0.00073 -0.00198
Si16 0.00000 0.00013 0.00162
Si17 -0.00009 -0.00054 0.00231
Si18 0.00011 0.00021 -0.00222
Si19 -0.00005 -0.00285 0.00222
Si20 -0.00002 0.00162 -0.00220
Si21 0.00011 -0.00131 -0.00082
Si22 0.00006 0.00151 0.00266
Si23 0.00009 -0.00178 0.00289
Si24 -0.00007 -0.00039 -0.00346
Ni1 -0.00007 0.00103 -0.00019
Ni2 0.00018 -0.00668 -0.00736
Ni3 -0.00013 0.00030 -0.00138
Ni4 0.00018 0.00046 -0.00052
Ni5 -0.00010 0.00095 0.00187
Ni6 0.00001 -0.00061 -0.00006
Ni7 0.00015 -0.00610 -0.01043
Ni8 -0.00010 0.00014 -0.00324
Ni9 0.00004 0.29904 0.01374
Ni10 -0.00019 -0.19934 -0.00751
Ni11 0.00005 0.00054 0.00111
Ni12 -0.00003 -0.00126 0.00456
Ni13 -0.00011 0.00057 -0.00080
Ni14 0.00009 -0.00082 -0.00021
Ni15 0.00002 0.00038 -0.00121
Ni16 0.00024 0.00010 -0.00074
Ni17 -0.00004 0.00065 -0.00011
Ni18 0.00001 -0.00039 -0.00028
Ni19 0.00010 -0.00026 0.00356
Ni20 -0.00015 -0.00018 -0.00051
Ni21 0.00008 -0.00038 0.00106
Ni22 -0.00011 -0.00044 0.00074
Ni23 -0.00010 0.00036 -0.00160
Ni24 0.00002 -0.00052 -0.00106
In1 0.00015 0.00061 -0.00141
In2 -0.00024 -0.00064 0.00164
In3 -0.00016 0.00021 0.00082
In4 0.00002 -0.00414 -0.00421
In5 0.00013 -0.00049 -0.00063
In6 0.00025 -0.00142 0.00422
In7 -0.00037 -0.00195 0.00576
In8 -0.00007 -0.00348 -0.00107
In9 0.00009 0.00083 -0.00059
In10 -0.00005 -0.00090 0.00150
In11 -0.00006 0.00026 -0.00004
In12 0.00004 0.00727 0.00079
In13 0.00013 -0.00229 -0.01319
In14 -0.00001 0.00401 0.00411
In15 0.00003 0.00352 0.00114
In16 0.00005 -0.00217 0.00089

Ni9 moved by 0.00052 0.00051 0.01498
Si1 0.00001 -0.00288 0.00282
Si2 0.00289 0.01969 0.01106
Si3 0.00003 -0.02406 0.04698
Si4 -0.00004 0.00093 0.00233
Si5 0.00010 -0.00040 0.00278
Si6 -0.00003 0.00224 -0.00443
Si7 0.00271 0.01553 0.01540
Si8 0.00005 0.00314 -0.00237
Si9 -0.00001 -0.00162 -0.00276
Si10 -0.00014 -0.01937 0.04312
Si11 0.00013 0.00239 0.00216
Si12 -0.00014 0.00203 -0.00343
Si13 -0.00003 -0.00015 0.00182
Si14 0.00002 0.00240 -0.00262
Si15 -0.00004 -0.00066 -0.00202
Si16 0.00000 0.00008 0.00150
Si17 -0.00009 -0.00034 0.00234
Si18 0.00012 0.00023 -0.00227
Si19 -0.00005 -0.00282 0.00228
Si20 -0.00001 0.00169 -0.00220
Si21 0.00011 -0.00132 -0.00083
Si22 0.00006 0.00152 0.00260
Si23 0.00009 -0.00179 0.00294
Si24 -0.00010 -0.00075 -0.00349
Ni1 -0.00006 0.00090 -0.00065
Ni2 -0.00017 0.01203 0.02070
Ni3 -0.00014 0.00066 -0.00100
Ni4 0.00018 0.00046 -0.00070
Ni5 -0.00001 0.00077 0.00747
Ni6 0.00001 -0.00067 -0.00006
Ni7 -0.00022 0.01738 0.02364
Ni8 -0.00011 0.00000 -0.00339
Ni9 -0.00396 -0.02242 -0.13774
Ni10 -0.00126 -0.00045 -0.03152
Ni11 0.00006 0.00055 0.00099
Ni12 0.00002 -0.00159 0.01063
Ni13 -0.00011 0.00051 -0.00043
Ni14 0.00009 -0.00078 -0.00032
Ni15 0.00002 0.00043 -0.00111
Ni16 0.00023 0.00004 -0.00080
Ni17 -0.00003 0.00059 0.00002
Ni18 0.00001 -0.00042 -0.00020
Ni19 0.00010 -0.00025 0.00351
Ni20 -0.00015 -0.00001 -0.00085
Ni21 0.00009 -0.00036 0.00097
Ni22 -0.00012 -0.00048 0.00081
Ni23 -0.00009 0.00039 -0.00098
Ni24 0.00001 -0.00055 -0.00104
In1 0.00016 0.00056 -0.00149
In2 -0.00024 -0.00140 0.00145
In3 -0.00016 0.00020 0.00078
In4 0.00001 -0.00415 -0.00425
In5 0.00014 -0.00043 -0.00057
In6 0.00025 -0.00236 0.00474
In7 -0.00035 -0.00198 0.00536
In8 -0.00007 -0.00348 -0.00103
In9 0.00010 0.00075 -0.00056
In10 -0.00006 -0.00083 0.00140
In11 -0.00005 0.00030 -0.00001
In12 0.00003 0.00725 -0.00071
In13 0.00013 -0.00214 -0.01265
In14 0.00000 0.00400 0.00414
In15 0.00004 0.00355 0.00108
In16 0.00005 -0.00227 0.00066

Ni9 moved by -0.00052 -0.00051 -0.01498
Si1 0.00002 -0.00251 0.00335
Si2 -0.00278 -0.01517 -0.01583
Si3 -0.00010 0.02007 -0.04583
Si4 -0.00003 0.00058 0.00228
Si5 0.00008 0.00010 0.00266
Si6 0.00010 -0.00239 0.00039
Si7 -0.00286 -0.02085 -0.01256
Si8 0.00005 0.00309 -0.00198
Si9 -0.00003 -0.00147 -0.00273
Si10 -0.00021 0.02375 -0.04203
Si11 0.00027 -0.00136 0.00571
Si12 -0.00012 0.00193 -0.00323
Si13 -0.00003 -0.00028 0.00211
Si14 0.00000 0.00247 -0.00263
Si15 -0.00003 -0.00077 -0.00189
Si16 0.00000 0.00013 0.00185
Si17 -0.00009 -0.00068 0.00230
Si18 0.00011 0.00015 -0.00218
Si19 -0.00005 -0.00285 0.00218
Si20 -0.00002 0.00179 -0.00218
Si21 0.00011 -0.00145 -0.00065
Si22 0.00006 0.00149 0.00271
Si23 0.00009 -0.00178 0.00294
Si24 -0.00008 -0.00056 -0.00329
Ni1 -0.00008 0.00117 -0.00011
Ni2 0.00052 -0.01308 -0.01971
Ni3 -0.00013 0.00021 -0.00142
Ni4 0.00018 0.00056 -0.00066
Ni5 -0.00016 0.00077 -0.00758
Ni6 0.00000 -0.00088 -0.00066
Ni7 0.00053 -0.01503 -0.02356
Ni8 -0.00011 0.00029 -0.00364
Ni9 0.00392 0.02327 0.13972
Ni10 0.00093 -0.00070 0.03178
Ni11 0.00005 0.00054 0.00109
Ni12 -0.00011 -0.00158 -0.00509
Ni13 -0.00012 0.00062 -0.00089
Ni14 0.00010 -0.00087 -0.00015
Ni15 0.00002 0.00029 -0.00111
Ni16 0.00025 0.00030 -0.00095
Ni17 -0.00004 0.00071 -0.00025
Ni18 0.00002 -0.00034 -0.00048
Ni19 0.00010 -0.00027 0.00371
Ni20 -0.00015 -0.00022 -0.00040
Ni21 0.00008 -0.00041 0.00114
Ni22 -0.00011 -0.00037 0.00066
Ni23 -0.00010 0.00036 -0.00208
Ni24 0.00001 -0.00047 -0.00117
In1 0.00015 0.00121 -0.00120
In2 -0.00024 -0.00011 0.00094
In3 -0.00015 0.00020 0.00083
In4 0.00002 -0.00421 -0.00420
In5 0.00013 -0.00044 -0.00056
In6 0.00024 -0.00026 0.00372
In7 -0.00038 -0.00151 0.00604
In8 -0.00007 -0.00351 -0.00112
In9 0.00009 0.00088 -0.00060
In10 -0.00005 -0.00094 0.00154
In11 -0.00005 0.00024 0.00001
In12 0.00003 0.00691 0.00178
In13 0.00013 -0.00194 -0.01337
In14 -0.00001 0.00399 0.00410
In15 0.00003 0.00354 0.00115
In16 0.00005 -0.00236 0.00129

Ni10 moved by 0.01500 0.00000 0.00000
Si1 0.00006 -0.00270 0.00309
Si2 0.05571 0.00060 -0.00158
Si3 0.00717 -0.00101 -0.00110
Si4 0.00001 0.00076 0.00230
Si5 0.00031 -0.00016 0.00269
Si6 0.00146 -0.00008 -0.00220
Si7 0.05115 -0.00110 0.00062
Si8 0.00009 0.00313 -0.00216
Si9 0.00001 -0.00155 -0.00275
Si10 0.00631 0.00121 0.00213
Si11 0.00210 0.00053 0.00409
Si12 -0.00014 0.00198 -0.00334
Si13 -0.00005 -0.00021 0.00196
Si14 0.00001 0.00242 -0.00262
Si15 -0.00003 -0.00071 -0.00195
Si16 0.00002 0.00010 0.00168
Si17 -0.00010 -0.00050 0.00232
Si18 0.00012 0.00019 -0.00222
Si19 -0.00005 -0.00283 0.00223
Si20 -0.00001 0.00174 -0.00219
Si21 0.00013 -0.00138 -0.00073
Si22 0.00005 0.00151 0.00265
Si23 0.00009 -0.00178 0.00293
Si24 -0.00005 -0.00066 -0.00339
Ni1 0.00001 0.00104 -0.00042
Ni2 -0.01380 -0.00107 -0.00035
Ni3 -0.00010 0.00044 -0.00122
Ni4 0.00025 0.00050 -0.00068
Ni5 -0.00052 0.00080 0.00003
Ni6 0.00012 -0.00078 -0.00031
Ni7 -0.01320 0.00180 0.00097
Ni8 -0.00011 0.00015 -0.00351
Ni9 -0.03245 0.00031 0.00103
Ni10 -0.06407 -0.00045 0.00011
Ni11 0.00003 0.00054 0.00104
Ni12 -0.00013 -0.00161 0.00269
Ni13 -0.00011 0.00056 -0.00065
Ni14 0.00009 -0.00082 -0.00024
Ni15 0.00002 0.00035 -0.00110
Ni16 0.00026 0.00018 -0.00088
Ni17 -0.00003 0.00066 -0.00011
Ni18 0.00001 -0.00038 -0.00034
Ni19 0.00010 -0.00027 0.00361
Ni20 -0.00014 -0.00012 -0.00062
Ni21 0.00009 -0.00038 0.00105
Ni22 -0.00012 -0.00043 0.00074
Ni23 -0.00002 0.00038 -0.00155
Ni24 0.00002 -0.00052 -0.00110
In1 -0.00068 0.00086 -0.00132
In2 0.00041 -0.00074 0.00122
In3 -0.00015 0.00020 0.00081
In4 0.00001 -0.00417 -0.00422
In5 0.00010 -0.00044 -0.00057
In6 0.00055 -0.00131 0.00422
In7 -0.00085 -0.00173 0.00569
In8 -0.00008 -0.00350 -0.00108
In9 0.00010 0.00081 -0.00058
In10 -0.00006 -0.00089 0.00147
In11 -0.00005 0.00026 0.00000
In12 -0.00009 0.00708 0.00054
In13 0.00014 -0.00205 -0.01301
In14 -0.00001 0.00400 0.00411
In15 0.00004 0.00355 0.00112
In16 0.00007 -0.00232 0.00098

Ni10 moved by -0.01500 0.00000 0.00000
Si1 -0.00004 -0.00270 0.00310
Si2 -0.05580 0.00066 -0.00162
Si3 -0.00723 -0.00100 -0.00110
Si4 -0.00007 0.00076 0.00230
Si5 -0.00014 -0.00015 0.00270
Si6 -0.00139 -0.00007 -0.00223
Si7 -0.05111 -0.00118 0.00067
Si8 0.00002 0.00312 -0.00217
Si9 -0.00005 -0.00155 -0.00275
Si10 -0.00667 0.00121 0.00212
Si11 -0.00170 0.00054 0.00409
Si12 -0.00012 0.00198 -0.00333
Si13 -0.00002 -0.00021 0.00195
Si14 0.00001 0.00244 -0.00261
Si15 -0.00004 -0.00072 -0.00196
Si16 -0.00003 0.00010 0.00168
Si17 -0.00009 -0.00051 0.00231
Si18 0.00012 0.00019 -0.00222
Si19 -0.00005 -0.00285 0.00222
Si20 -0.00002 0.00174 -0.00220
Si21 0.00010 -0.00138 -0.00074
Si22 0.00006 0.00150 0.00265
Si23 0.00009 -0.00178 0.00294
Si24 -0.00012 -0.00067 -0.00339
Ni1 -0.00016 0.00104 -0.00040
Ni2 0.01418 -0.00106 -0.00037
Ni3 -0.00017 0.00043 -0.00122
Ni4 0.00011 0.00050 -0.00068
Ni5 0.00035 0.00081 0.00006
Ni6 -0.00011 -0.00078 -0.00032
Ni7 0.01350 0.00180 0.00096
Ni8 -0.00010 0.00014 -0.00353
Ni9 0.03242 0.00030 0.00100
Ni10 0.06373 -0.00047 0.00018
Ni11 0.00008 0.00055 0.00105
Ni12 0.00005 -0.00160 0.00271
Ni13 -0.00012 0.00056 -0.00065
Ni14 0.00009 -0.00082 -0.00026
Ni15 0.00002 0.00037 -0.00109
Ni16 0.00021 0.00017 -0.00088
Ni17 -0.00004 0.00066 -0.00011
Ni18 0.00001 -0.00038 -0.00034
Ni19 0.00010 -0.00026 0.00362
Ni20 -0.00016 -0.00011 -0.00062
Ni21 0.00009 -0.00038 0.00105
Ni22 -0.00011 -0.00043 0.00073
Ni23 -0.00017 0.00037 -0.00154
Ni24 0.00000 -0.00051 -0.00111
In1 0.00099 0.00086 -0.00133
In2 -0.00089 -0.00074 0.00121
In3 -0.00017 0.00020 0.00081
In4 0.00003 -0.00418 -0.00423
In5 0.00016 -0.00043 -0.00056
In6 -0.00006 -0.00130 0.00421
In7 0.00012 -0.00174 0.00568
In8 -0.00007 -0.00350 -0.00108
In9 0.00009 0.00081 -0.00056
In10 -0.00005 -0.00088 0.00146
In11 -0.00006 0.00028 0.00000
In12 0.00016 0.00707 0.00054
In13 0.00013 -0.00204 -0.01301
In14 0.00000 0.00399 0.00412
In15 0.00003 0.00354 0.00112
In16 0.00002 -0.00232 0.00097

Ni10 moved by 0.00000 0.01500 0.00001
Si1 0.00001 -0.00286 0.00292
Si2 -0.00007 0.02826 -0.01085
Si3 -0.00003 0.01185 0.01151
Si4 -0.00003 0.00089 0.00248
Si5 0.00008 -0.00034 0.00271
Si6 0.00004 0.00149 -0.00094
Si7 0.00006 0.02207 -0.00842
Si8 0.00005 0.00329 -0.00227
Si9 -0.00003 -0.00154 -0.00270
Si10 -0.00018 0.01128 0.01010
Si11 0.00019 0.00225 0.00533
Si12 -0.00012 0.00208 -0.00349
Si13 -0.00004 -0.00017 0.00197
Si14 0.00002 0.00242 -0.00261
Si15 -0.00004 -0.00070 -0.00203
Si16 0.00000 0.00013 0.00157
Si17 -0.00009 -0.00042 0.00231
Si18 0.00011 0.00023 -0.00222
Si19 -0.00005 -0.00284 0.00225
Si20 -0.00001 0.00159 -0.00219
Si21 0.00010 -0.00126 -0.00081
Si22 0.00006 0.00151 0.00262
Si23 0.00009 -0.00178 0.00291
Si24 -0.00008 -0.00050 -0.00359
Ni1 -0.00007 0.00105 -0.00049
Ni2 0.00018 0.00485 -0.02275
Ni3 -0.00013 0.00048 -0.00122
Ni4 0.00018 0.00036 -0.00046
Ni5 -0.00010 0.00312 0.00063
Ni6 0.00001 -0.00053 -0.00049
Ni7 0.00015 0.00839 -0.02189
Ni8 -0.00010 0.00007 -0.00319
Ni9 0.00001 0.19907 -0.00574
Ni10 -0.00021 -0.29344 0.04614
Ni11 0.00005 0.00054 0.00101
Ni12 -0.00003 0.00078 0.00348
Ni13 -0.00011 0.00055 -0.00075
Ni14 0.00009 -0.00081 -0.00024
Ni15 0.00002 0.00044 -0.00129
Ni16 0.00024 -0.00005 -0.00070
Ni17 -0.00004 0.00061 -0.00004
Ni18 0.00001 -0.00041 -0.00015
Ni19 0.00010 -0.00026 0.00350
Ni20 -0.00015 -0.00010 -0.00067
Ni21 0.00009 -0.00035 0.00104
Ni22 -0.00011 -0.00046 0.00077
Ni23 -0.00010 0.00040 -0.00155
Ni24 0.00001 -0.00054 -0.00103
In1 0.00015 0.00078 -0.00082
In2 -0.00024 -0.00076 0.00121
In3 -0.00016 0.00020 0.00079
In4 0.00002 -0.00413 -0.00420
In5 0.00013 -0.00050 -0.00063
In6 0.00025 -0.00158 0.00392
In7 -0.00037 -0.00165 0.00614
In8 -0.00008 -0.00345 -0.00105
In9 0.00009 0.00080 -0.00062
In10 -0.00005 -0.00090 0.00145
In11 -0.00006 0.00027 -0.00002
In12 0.00003 0.00699 0.00035
In13 0.00013 -0.00211 -0.01294
In14 -0.00001 0.00401 0.00414
In15 0.00004 0.00353 0.00111
In16 0.00005 -0.00218 0.00068

Ni10 moved by 0.00000 -0.01500 -0.00001
Si1 0.00002 -0.00253 0.00327
Si2 -0.00002 -0.02498 0.00716
Si3 -0.00003 -0.01358 -0.01246
Si4 -0.00004 0.00064 0.00210
Si5 0.00009 0.00003 0.00268
Si6 0.00003 -0.00160 -0.00341
Si7 -0.00002 -0.02616 0.01015
Si8 0.00005 0.00295 -0.00207
Si9 -0.00002 -0.00155 -0.00279
Si10 -0.00018 -0.00908 -0.00694
Si11 0.00021 -0.00123 0.00280
Si12 -0.00014 0.00189 -0.00318
Si13 -0.00002 -0.00025 0.00194
Si14 0.00000 0.00244 -0.00262
Si15 -0.00003 -0.00073 -0.00188
Si16 -0.00001 0.00007 0.00179
Si17 -0.00009 -0.00059 0.00233
Si18 0.00012 0.00014 -0.00222
Si19 -0.00005 -0.00283 0.00220
Si20 -0.00001 0.00189 -0.00220
Si21 0.00012 -0.00150 -0.00067
Si22 0.00005 0.00150 0.00268
Si23 0.00009 -0.00178 0.00296
Si24 -0.00010 -0.00083 -0.00319
Ni1 -0.00008 0.00103 -0.00033
Ni2 0.00019 -0.00704 0.02300
Ni3 -0.00014 0.00039 -0.00121
Ni4 0.00018 0.00064 -0.00089
Ni5 -0.00007 -0.00162 -0.00057
Ni6 0.00000 -0.00103 -0.00015
Ni7 0.00014 -0.00475 0.02293
Ni8 -0.00012 0.00022 -0.00384
Ni9 -0.00005 -0.19849 0.00757
Ni10 -0.00012 0.29232 -0.04593
Ni11 0.00006 0.00055 0.00109
Ni12 -0.00006 -0.00389 0.00196
Ni13 -0.00011 0.00057 -0.00055
Ni14 0.00009 -0.00083 -0.00025
Ni15 0.00002 0.00029 -0.00091
Ni16 0.00024 0.00039 -0.00106
Ni17 -0.00003 0.00070 -0.00018
Ni18 0.00001 -0.00035 -0.00054
Ni19 0.00010 -0.00027 0.00373
Ni20 -0.00015 -0.00013 -0.00059
Ni21 0.00009 -0.00041 0.00107
Ni22 -0.00011 -0.00039 0.00070
Ni23 -0.00010 0.00034 -0.00154
Ni24 0.00001 -0.00049 -0.00118
In1 0.00015 0.00093 -0.00183
In2 -0.00024 -0.00071 0.00124
In3 -0.00015 0.00020 0.00082
In4 0.00002 -0.00422 -0.00424
In5 0.00013 -0.00037 -0.00050
In6 0.00025 -0.00104 0.00450
In7 -0.00036 -0.00183 0.00523
In8 -0.00006 -0.00354 -0.00111
In9 0.00010 0.00082 -0.00053
In10 -0.00005 -0.00087 0.00147
In11 -0.00005 0.00027 0.00002
In12 0.00004 0.00717 0.00074
In13 0.00013 -0.00198 -0.01308
In14 0.00000 0.00398 0.00410
In15 0.00004 0.00356 0.00112
In16 0.00005 -0.00245 0.00128

Ni10 moved by 0.00052 0.00051 0.01498
Si1 0.00001 -0.00250 0.00292
Si2 0.00197 -0.00673 0.01166
Si3 0.00021 0.01302 0.02500
Si4 -0.00003 0.00050 0.00162
Si5 0.00010 0.00000 0.00317
Si6 0.00009 -0.00019 0.00461
Si7 0.00171 -0.01140 0.01525
Si8 0.00005 0.00297 -0.00214
Si9 -0.00002 -0.00145 -0.00298
Si10 0.00003 0.00946 0.02035
Si11 0.00027 0.00064 0.01084
Si12 -0.00013 0.00179 -0.00330
Si13 -0.00003 -0.00020 0.00202
Si14 0.00000 0.00244 -0.00267
Si15 -0.00003 -0.00075 -0.00187
Si16 -0.00001 0.00008 0.00177
Si17 -0.00009 -0.00061 0.00236
Si18 0.00011 0.00013 -0.00222
Si19 -0.00005 -0.00283 0.00221
Si20 -0.00002 0.00182 -0.00244
Si21 0.00011 -0.00144 -0.00060
Si22 0.00006 0.00152 0.00271
Si23 0.00009 -0.00177 0.00288
Si24 -0.00008 -0.00081 -0.00341
Ni1 -0.00007 0.00139 0.00051
Ni2 -0.00032 -0.03013 0.05088
Ni3 -0.00014 0.00028 -0.00117
Ni4 0.00019 0.00077 -0.00066
Ni5 -0.00010 -0.00044 0.00302
Ni6 0.00001 -0.00066 0.00074
Ni7 -0.00031 -0.02454 0.04904
Ni8 -0.00011 0.00016 -0.00354
Ni9 -0.00112 0.01475 -0.03109
Ni10 -0.00235 0.03540 -0.16162
Ni11 0.00005 0.00055 0.00116
Ni12 -0.00006 -0.00258 0.00675
Ni13 -0.00011 0.00060 -0.00065
Ni14 0.00010 -0.00083 -0.00020
Ni15 0.00002 0.00023 -0.00092
Ni16 0.00024 0.00036 -0.00074
Ni17 -0.00003 0.00071 -0.00016
Ni18 0.00001 -0.00031 -0.00054
Ni19 0.00010 -0.00028 0.00372
Ni20 -0.00015 -0.00011 -0.00004
Ni21 0.00009 -0.00043 0.00109
Ni22 -0.00012 -0.00038 0.00070
Ni23 -0.00009 0.00026 -0.00163
Ni24 0.00001 -0.00048 -0.00115
In1 0.00013 0.00252 -0.00205
In2 -0.00022 -0.00149 0.00151
In3 -0.00015 0.00020 0.00082
In4 0.00001 -0.00415 -0.00417
In5 0.00013 -0.00047 -0.00059
In6 0.00026 -0.00100 0.00413
In7 -0.00038 -0.00070 0.00496
In8 -0.00006 -0.00343 -0.00106
In9 0.00009 0.00082 -0.00058
In10 -0.00005 -0.00089 0.00150
In11 -0.00005 0.00022 -0.00003
In12 0.00003 0.00724 0.00073
In13 0.00013 -0.00223 -0.01315
In14 0.00000 0.00398 0.00410
In15 0.00003 0.00357 0.00114
In16 0.00005 -0.00217 0.00147

Ni10 moved by -0.00052 -0.00051 -0.01498
Si1 0.00001 -0.00289 0.00327
Si2 -0.00193 0.01050 -0.01630
Si3 -0.00027 -0.01341 -0.02476
Si4 -0.00003 0.00103 0.00296
Si5 0.00007 -0.00031 0.00219
Si6 -0.00002 0.00002 -0.00908
Si7 -0.00178 0.00690 -0.01254
Si8 0.00005 0.00327 -0.00219
Si9 -0.00002 -0.00165 -0.00252
Si10 -0.00040 -0.00841 -0.01825
Si11 0.00013 0.00044 -0.00264
Si12 -0.00013 0.00218 -0.00338
Si13 -0.00004 -0.00022 0.00189
Si14 0.00002 0.00242 -0.00256
Si15 -0.00004 -0.00067 -0.00204
Si16 0.00000 0.00010 0.00159
Si17 -0.00010 -0.00040 0.00228
Si18 0.00012 0.00024 -0.00223
Si19 -0.00005 -0.00284 0.00224
Si20 -0.00001 0.00166 -0.00196
Si21 0.00011 -0.00132 -0.00086
Si22 0.00006 0.00149 0.00259
Si23 0.00009 -0.00179 0.00299
Si24 -0.00009 -0.00052 -0.00339
Ni1 -0.00007 0.00070 -0.00130
Ni2 0.00066 0.02610 -0.04861
Ni3 -0.00013 0.00059 -0.00128
Ni4 0.00017 0.00023 -0.00069
Ni5 -0.00007 0.00192 -0.00283
Ni6 0.00000 -0.00090 -0.00135
Ni7 0.00064 0.03001 -0.05011
Ni8 -0.00011 0.00013 -0.00350
Ni9 0.00109 -0.01421 0.03320
Ni10 0.00202 -0.03678 0.16151
Ni11 0.00006 0.00054 0.00094
Ni12 -0.00003 -0.00051 -0.00144
Ni13 -0.00011 0.00052 -0.00064
Ni14 0.00009 -0.00080 -0.00030
Ni15 0.00002 0.00050 -0.00127
Ni16 0.00023 -0.00003 -0.00102
Ni17 -0.00004 0.00060 -0.00006
Ni18 0.00001 -0.00044 -0.00016
Ni19 0.00010 -0.00025 0.00351
Ni20 -0.00015 -0.00011 -0.00120
Ni21 0.00008 -0.00033 0.00101
Ni22 -0.00011 -0.00047 0.00077
Ni23 -0.00010 0.00050 -0.00147
Ni24 0.00001 -0.00055 -0.00106
In1 0.00018 -0.00082 -0.00058
In2 -0.00026 0.00004 0.00097
In3 -0.00016 0.00019 0.00079
In4 0.00003 -0.00420 -0.00427
In5 0.00014 -0.00040 -0.00054
In6 0.00023 -0.00165 0.00428
In7 -0.00035 -0.00274 0.00639
In8 -0.00008 -0.00356 -0.00111
In9 0.00010 0.00081 -0.00056
In10 -0.00006 -0.00089 0.00142
In11 -0.00006 0.00032 0.00003
In12 0.00004 0.00690 0.00033
In13 0.00013 -0.00186 -0.01285
In14 -0.00001 0.00401 0.00413
In15 0.00004 0.00352 0.00110
In16 0.00004 -0.00245 0.00049

Ni11 moved by 0.01500 0.00000 0.00000
Si1 0.00067 -0.00271 0.00311
Si2 -0.00001 0.00207 -0.00231
Si3 -0.00005 -0.00100 -0.00094
Si4 -0.00016 0.00076 0.00231
Si5 0.00046 -0.00016 0.00270
Si6 0.00010 -0.00007 -0.00213
Si7 0.00003 -0.00245 0.00133
Si8 0.00174 0.00321 -0.00218
Si9 0.07753 -0.00311 -0.00417
Si10 -0.00019 0.00120 0.00196
Si11 0.00020 0.00052 0.00403
Si12 -0.00235 0.00218 -0.00342
Si13 -0.00003 -0.00022 0.00196
Si14 0.00002 0.00243 -0.00262
Si15 -0.00002 -0.00071 -0.00195
Si16 -0.00001 0.00010 0.00168
Si17 -0.00009 -0.00051 0.00231
Si18 0.00010 0.00019 -0.00223
Si19 -0.00004 -0.00284 0.00222
Si20 -0.00001 0.00176 -0.00220
Si21 0.00012 -0.00139 -0.00074
Si22 0.00008 0.00151 0.00265
Si23 -0.00008 -0.00180 0.00294
Si24 -0.00008 -0.00066 -0.00338
Ni1 0.00048 0.00106 -0.00042
Ni2 0.00021 -0.00112 -0.00019
Ni3 0.00199 0.00044 -0.00119
Ni4 0.00018 0.00052 -0.00070
Ni5 -0.00013 0.00074 0.00000
Ni6 -0.00062 -0.00078 -0.00033
Ni7 0.00014 0.00183 0.00079
Ni8 0.05689 0.00154 -0.00426
Ni9 -0.00001 0.00031 0.00100
Ni10 -0.00019 -0.00057 0.00016
Ni11 -0.15760 0.00015 0.00264
Ni12 -0.00004 -0.00155 0.00274
Ni13 -0.00011 0.00056 -0.00064
Ni14 0.00009 -0.00082 -0.00025
Ni15 0.00002 0.00036 -0.00109
Ni16 0.00024 0.00017 -0.00088
Ni17 -0.00005 0.00065 -0.00011
Ni18 0.00001 -0.00038 -0.00034
Ni19 0.00009 -0.00026 0.00362
Ni20 -0.00015 -0.00011 -0.00063
Ni21 0.00011 -0.00039 0.00105
Ni22 -0.00013 -0.00043 0.00074
Ni23 -0.00010 0.00038 -0.00154
Ni24 0.00023 -0.00051 -0.00111
In1 0.00022 0.00086 -0.00131
In2 -0.00042 -0.00074 0.00122
In3 -0.00005 0.00020 0.00080
In4 -0.00051 -0.00418 -0.00420
In5 0.02184 -0.00015 0.00005
In6 0.00025 -0.00130 0.00422
In7 -0.00036 -0.00174 0.00568
In8 -0.00084 -0.00351 -0.00105
In9 0.00011 0.00081 -0.00057
In10 -0.00005 -0.00088 0.00146
In11 0.00044 0.00027 -0.00001
In12 0.00004 0.00708 0.00055
In13 0.00013 -0.00204 -0.01302
In14 -0.00022 0.00398 0.00412
In15 -0.00012 0.00355 0.00111
In16 0.00005 -0.00232 0.00097

Ni11 moved by -0.01500 0.00000 0.00000
Si1 -0.00064 -0.00270 0.00312
Si2 -0.00008 0.00209 -0.00233
Si3 -0.00001 -0.00101 -0.00095
Si4 0.00009 0.00076 0.00229
Si5 -0.00028 -0.00016 0.00272
Si6 -0.00003 -0.00007 -0.00212
Si7 0.00001 -0.00246 0.00135
Si8 -0.00163 0.00318 -0.00220
Si9 -0.07757 -0.00311 -0.00425
Si10 -0.00017 0.00122 0.00197
Si11 0.00020 0.00052 0.00401
Si12 0.00209 0.00218 -0.00341
Si13 -0.00004 -0.00020 0.00196
Si14 0.00000 0.00243 -0.00262
Si15 -0.00005 -0.00072 -0.00195
Si16 0.00001 0.00010 0.00168
Si17 -0.00010 -0.00050 0.00233
Si18 0.00013 0.00018 -0.00222
Si19 -0.00006 -0.00283 0.00223
Si20 -0.00001 0.00173 -0.00219
Si21 0.00010 -0.00138 -0.00074
Si22 0.00003 0.00150 0.00266
Si23 0.00026 -0.00178 0.00293
Si24 -0.00009 -0.00066 -0.00340
Ni1 -0.00063 0.00106 -0.00041
Ni2 0.00016 -0.00111 -0.00016
Ni3 -0.00226 0.00046 -0.00119
Ni4 0.00018 0.00050 -0.00069
Ni5 -0.00003 0.00074 -0.00002
Ni6 0.00063 -0.00079 -0.00034
Ni7 0.00015 0.00184 0.00079
Ni8 -0.05711 0.00151 -0.00423
Ni9 -0.00002 0.00029 0.00099
Ni10 -0.00014 -0.00055 0.00016
Ni11 0.15771 0.00018 0.00271
Ni12 -0.00005 -0.00155 0.00275
Ni13 -0.00012 0.00056 -0.00066
Ni14 0.00010 -0.00082 -0.00024
Ni15 0.00002 0.00036 -0.00110
Ni16 0.00023 0.00017 -0.00088
Ni17 -0.00002 0.00066 -0.00011
Ni18 0.00001 -0.00038 -0.00034
Ni19 0.00011 -0.00027 0.00360
Ni20 -0.00015 -0.00011 -0.00061
Ni21 0.00007 -0.00038 0.00105
Ni22 -0.00010 -0.00043 0.00073
Ni23 -0.00009 0.00037 -0.00154
Ni24 -0.00020 -0.00051 -0.00111
In1 0.00009 0.00086 -0.00132
In2 -0.00007 -0.00074 0.00122
In3 -0.00026 0.00019 0.00081
In4 0.00054 -0.00418 -0.00421
In5 -0.02158 -0.00015 0.00002
In6 0.00024 -0.00130 0.00422
In7 -0.00037 -0.00175 0.00568
In8 0.00070 -0.00352 -0.00106
In9 0.00008 0.00082 -0.00058
In10 -0.00005 -0.00089 0.00147
In11 -0.00055 0.00028 0.00000
In12 0.00002 0.00707 0.00053
In13 0.00013 -0.00205 -0.01301
In14 0.00022 0.00399 0.00412
In15 0.00019 0.00354 0.00112
In16 0.00005 -0.00232 0.00097

Ni11 moved by 0.00000 0.01500 0.00001
Si1 0.00001 -0.00225 0.00290
Si2 -0.00004 0.00198 -0.00239
Si3 -0.00003 -0.00092 -0.00100
Si4 -0.00003 0.00067 0.00272
Si5 0.00008 -0.00011 0.00286
Si6 0.00003 -0.00011 -0.00209
Si7 0.00002 -0.00238 0.00141
Si8 0.00005 0.00228 -0.00577
Si9 -0.00001 0.02595 0.01902
Si10 -0.00018 0.00117 0.00199
Si11 0.00021 0.00053 0.00402
Si12 -0.00012 0.09583 0.00156
Si13 -0.00003 -0.00022 0.00198
Si14 0.00001 0.00246 -0.00266
Si15 -0.00004 -0.00073 -0.00197
Si16 0.00000 0.00011 0.00166
Si17 -0.00009 -0.00051 0.00231
Si18 0.00012 0.00022 -0.00225
Si19 -0.00005 -0.00281 0.00227
Si20 -0.00001 0.00175 -0.00218
Si21 0.00010 -0.00138 -0.00075
Si22 0.00006 0.00150 0.00263
Si23 0.00009 -0.00190 0.00281
Si24 -0.00008 -0.00064 -0.00343
Ni1 -0.00008 0.00096 -0.00040
Ni2 0.00019 -0.00110 -0.00008
Ni3 -0.00014 0.00021 -0.00093
Ni4 0.00019 0.00330 -0.00185
Ni5 -0.00009 0.00081 -0.00004
Ni6 0.00001 -0.00056 -0.00045
Ni7 0.00015 0.00178 0.00081
Ni8 -0.00009 0.04363 -0.02486
Ni9 -0.00002 0.00030 0.00100
Ni10 -0.00017 -0.00057 0.00017
Ni11 0.00001 -0.16446 -0.00977
Ni12 -0.00005 -0.00152 0.00274
Ni13 -0.00012 0.00059 -0.00071
Ni14 0.00010 -0.00083 -0.00014
Ni15 0.00002 0.00037 -0.00113
Ni16 0.00023 0.00015 -0.00085
Ni17 -0.00004 0.00064 -0.00008
Ni18 0.00001 -0.00038 -0.00030
Ni19 0.00010 -0.00019 0.00355
Ni20 -0.00015 -0.00011 -0.00062
Ni21 0.00009 -0.00047 0.00099
Ni22 -0.00011 -0.00034 0.00071
Ni23 -0.00010 0.00035 -0.00149
Ni24 0.00001 -0.00031 -0.00087
In1 0.00016 0.00083 -0.00103
In2 -0.00024 -0.00076 0.00146
In3 -0.00016 0.00022 0.00104
In4 0.00002 -0.00501 -0.00432
In5 0.00014 -0.00164 0.01127
In6 0.00026 -0.00132 0.00421
In7 -0.00038 -0.00171 0.00568
In8 -0.00007 -0.00359 -0.00369
In9 0.00010 0.00080 -0.00058
In10 -0.00006 -0.00087 0.00149
In11 -0.00005 -0.00019 -0.00024
In12 0.00003 0.00709 0.00053
In13 0.00013 -0.00204 -0.01305
In14 -0.00001 0.00418 0.00388
In15 0.00004 0.00358 0.00134
In16 0.00005 -0.00231 0.00097

Ni11 moved by 0.00000 -0.01500 -0.00001
Si1 0.00001 -0.00316 0.00334
Si2 -0.00005 0.00219 -0.00224
Si3 -0.00003 -0.00109 -0.00088
Si4 -0.00003 0.00085 0.00189
Si5 0.00009 -0.00019 0.00255
Si6 0.00004 -0.00003 -0.00216
Si7 0.00002 -0.00253 0.00127
Si8 0.00005 0.00420 0.00093
Si9 -0.00003 -0.02937 -0.02543
Si10 -0.00017 0.00124 0.00193
Si11 0.00019 0.00051 0.00402
Si12 -0.00014 -0.09462 -0.00748
Si13 -0.00004 -0.00020 0.00193
Si14 0.00001 0.00240 -0.00257
Si15 -0.00003 -0.00070 -0.00194
Si16 0.00000 0.00009 0.00170
Si17 -0.00010 -0.00050 0.00233
Si18 0.00011 0.00015 -0.00219
Si19 -0.00004 -0.00286 0.00219
Si20 -0.00002 0.00174 -0.00221
Si21 0.00012 -0.00138 -0.00073
Si22 0.00006 0.00151 0.00267
Si23 0.00009 -0.00167 0.00306
Si24 -0.00009 -0.00068 -0.00335
Ni1 -0.00007 0.00113 -0.00043
Ni2 0.00019 -0.00114 -0.00026
Ni3 -0.00013 0.00066 -0.00148
Ni4 0.00017 -0.00229 0.00044
Ni5 -0.00008 0.00067 0.00002
Ni6 0.00000 -0.00101 -0.00021
Ni7 0.00014 0.00189 0.00077
Ni8 -0.00013 -0.04322 0.01679
Ni9 -0.00002 0.00030 0.00099
Ni10 -0.00016 -0.00055 0.00015
Ni11 0.00010 0.16831 0.01335
Ni12 -0.00004 -0.00157 0.00275
Ni13 -0.00011 0.00053 -0.00060
Ni14 0.00008 -0.00081 -0.00035
Ni15 0.00002 0.00036 -0.00106
Ni16 0.00024 0.00019 -0.00090
Ni17 -0.00003 0.00067 -0.00014
Ni18 0.00001 -0.00038 -0.00039
Ni19 0.00010 -0.00034 0.00367
Ni20 -0.00015 -0.00012 -0.00062
Ni21 0.00009 -0.00029 0.00111
Ni22 -0.00012 -0.00052 0.00076
Ni23 -0.00010 0.00040 -0.00159
Ni24 0.00001 -0.00072 -0.00134
In1 0.00015 0.00090 -0.00162
In2 -0.00024 -0.00072 0.00095
In3 -0.00015 0.00017 0.00057
In4 0.00001 -0.00333 -0.00409
In5 0.00013 0.00070 -0.01230
In6 0.00024 -0.00128 0.00424
In7 -0.00035 -0.00177 0.00569
In8 -0.00007 -0.00340 0.00163
In9 0.00009 0.00083 -0.00057
In10 -0.00005 -0.00090 0.00144
In11 -0.00005 0.00074 0.00023
In12 0.00004 0.00706 0.00055
In13 0.00013 -0.00205 -0.01298
In14 0.00000 0.00381 0.00438
In15 0.00003 0.00352 0.00088
In16 0.00004 -0.00232 0.00097

Ni11 moved by 0.00052 0.00051 0.01498
Si1 0.00003 -0.00225 0.00373
Si2 -0.00005 0.00215 -0.00242
Si3 -0.00003 -0.00106 -0.00113
Si4 -0.00003 0.00101 0.00134
Si5 0.00010 -0.00032 0.00181
Si6 0.00004 0.00027 -0.00229
Si7 0.00001 -0.00257 0.00143
Si8 0.00011 0.00421 0.00419
Si9 0.00256 0.02512 0.02395
Si10 -0.00018 0.00129 0.00194
Si11 0.00020 0.00051 0.00408
Si12 -0.00021 -0.00147 -0.00419
Si13 -0.00004 -0.00022 0.00192
Si14 0.00001 0.00238 -0.00267
Si15 -0.00004 -0.00065 -0.00208
Si16 0.00000 0.00008 0.00174
Si17 -0.00011 -0.00056 0.00237
Si18 0.00012 0.00002 -0.00213
Si19 -0.00005 -0.00261 0.00241
Si20 -0.00002 0.00178 -0.00222
Si21 0.00011 -0.00140 -0.00071
Si22 0.00006 0.00131 0.00220
Si23 0.00008 -0.00173 0.00229
Si24 -0.00008 -0.00069 -0.00336
Ni1 -0.00005 0.00206 0.00096
Ni2 0.00019 -0.00109 0.00026
Ni3 -0.00005 -0.00166 0.00718
Ni4 0.00019 0.00172 0.00334
Ni5 -0.00009 0.00078 0.00038
Ni6 -0.00002 -0.00088 0.00126
Ni7 0.00015 0.00190 0.00063
Ni8 0.00180 -0.01740 -0.00774
Ni9 -0.00001 0.00023 0.00095
Ni10 -0.00017 -0.00060 0.00027
Ni11 -0.00528 -0.01684 -0.06221
Ni12 -0.00004 -0.00153 0.00284
Ni13 -0.00012 0.00053 -0.00057
Ni14 0.00009 -0.00067 -0.00033
Ni15 0.00003 0.00032 -0.00105
Ni16 0.00024 0.00023 -0.00090
Ni17 -0.00003 0.00071 -0.00005
Ni18 0.00001 -0.00032 -0.00048
Ni19 0.00010 -0.00036 0.00438
Ni20 -0.00015 -0.00012 -0.00051
Ni21 0.00009 -0.00070 0.00096
Ni22 -0.00011 -0.00023 0.00065
Ni23 -0.00010 0.00040 -0.00164
Ni24 0.00002 -0.00027 0.00012
In1 0.00017 0.00097 -0.00128
In2 -0.00027 -0.00064 0.00117
In3 -0.00015 0.00115 0.00139
In4 0.00000 -0.00613 -0.00937
In5 0.00094 0.00760 0.02361
In6 0.00026 -0.00128 0.00422
In7 -0.00037 -0.00177 0.00565
In8 -0.00011 -0.00170 0.00160
In9 0.00010 0.00080 -0.00050
In10 -0.00005 -0.00085 0.00151
In11 -0.00004 0.00063 -0.00039
In12 0.00003 0.00707 0.00058
In13 0.00013 -0.00204 -0.01300
In14 -0.00001 0.00459 0.00184
In15 0.00003 0.00311 0.00114
In16 0.00005 -0.00233 0.00097

Ni11 moved by -0.00052 -0.00051 -0.01498
Si1 0.00000 -0.00324 0.00242
Si2 -0.00004 0.00202 -0.00221
Si3 -0.00002 -0.00095 -0.00075
Si4 -0.00003 0.00051 0.00329
Si5 0.00007 0.00002 0.00363
Si6 0.00003 -0.00041 -0.00194
Si7 0.00002 -0.00235 0.00125
Si8 0.00000 0.00296 -0.00990
Si9 -0.00284 -0.02916 -0.02954
Si10 -0.00018 0.00112 0.00200
Si11 0.00020 0.00053 0.00397
Si12 -0.00005 0.00564 -0.00295
Si13 -0.00003 -0.00020 0.00199
Si14 0.00001 0.00248 -0.00256
Si15 -0.00004 -0.00078 -0.00183
Si16 -0.00001 0.00011 0.00162
Si17 -0.00008 -0.00045 0.00226
Si18 0.00011 0.00036 -0.00232
Si19 -0.00005 -0.00305 0.00204
Si20 -0.00001 0.00171 -0.00217
Si21 0.00011 -0.00136 -0.00076
Si22 0.00005 0.00169 0.00311
Si23 0.00010 -0.00183 0.00355
Si24 -0.00009 -0.00064 -0.00342
Ni1 -0.00009 0.00006 -0.00183
Ni2 0.00018 -0.00115 -0.00062
Ni3 -0.00022 0.00255 -0.00961
Ni4 0.00017 -0.00087 -0.00477
Ni5 -0.00008 0.00070 -0.00040
Ni6 0.00003 -0.00069 -0.00196
Ni7 0.00014 0.00177 0.00095
Ni8 -0.00210 0.01765 0.00095
Ni9 -0.00002 0.00036 0.00104
Ni10 -0.00016 -0.00052 0.00004
Ni11 0.00562 0.01753 0.06519
Ni12 -0.00005 -0.00156 0.00265
Ni13 -0.00011 0.00059 -0.00073
Ni14 0.00009 -0.00096 -0.00017
Ni15 0.00002 0.00040 -0.00115
Ni16 0.00024 0.00011 -0.00085
Ni17 -0.00004 0.00060 -0.00017
Ni18 0.00001 -0.00043 -0.00021
Ni19 0.00010 -0.00017 0.00285
Ni20 -0.00015 -0.00011 -0.00073
Ni21 0.00009 -0.00006 0.00113
Ni22 -0.00012 -0.00063 0.00083
Ni23 -0.00009 0.00035 -0.00144
Ni24 0.00000 -0.00076 -0.00232
In1 0.00014 0.00076 -0.00136
In2 -0.00022 -0.00085 0.00127
In3 -0.00016 -0.00074 0.00022
In4 0.00003 -0.00217 0.00095
In5 -0.00058 -0.00803 -0.02404
In6 0.00024 -0.00132 0.00422
In7 -0.00036 -0.00172 0.00571
In8 -0.00004 -0.00535 -0.00344
In9 0.00009 0.00082 -0.00064
In10 -0.00006 -0.00092 0.00142
In11 -0.00007 -0.00005 0.00035
In12 0.00003 0.00708 0.00050
In13 0.00014 -0.00205 -0.01302
In14 0.00000 0.00338 0.00633
In15 0.00004 0.00400 0.00109
In16 0.00004 -0.00231 0.00097

Ni12 moved by 0.01500 0.00000 0.00000
Si1 0.00003 -0.00271 0.00310
Si2 0.00069 0.00211 -0.00233
Si3 -0.00006 -0.00101 -0.00094
Si4 -0.00007 0.00077 0.00230
Si5 0.00012 -0.00015 0.00270
Si6 0.00039 -0.00006 -0.00213
Si7 0.00181 -0.00254 0.00137
Si8 0.00007 0.00312 -0.00216
Si9 -0.00003 -0.00155 -0.00276
Si10 0.07534 0.00275 0.00343
Si11 -0.00100 0.00033 0.00407
Si12 -0.00012 0.00200 -0.00333
Si13 -0.00007 -0.00021 0.00196
Si14 0.00002 0.00244 -0.00261
Si15 -0.00004 -0.00072 -0.00196
Si16 0.00006 0.00010 0.00168
Si17 -0.00011 -0.00051 0.00231
Si18 0.00010 0.00018 -0.00222
Si19 -0.00005 -0.00284 0.00222
Si20 0.00003 0.00175 -0.00219
Si21 0.00009 -0.00139 -0.00074
Si22 0.00006 0.00151 0.00265
Si23 0.00011 -0.00178 0.00292
Si24 -0.00002 -0.00066 -0.00338
Ni1 -0.00001 0.00104 -0.00042
Ni2 0.00066 -0.00113 -0.00017
Ni3 -0.00013 0.00044 -0.00122
Ni4 0.00014 0.00050 -0.00067
Ni5 -0.00070 0.00075 0.00000
Ni6 -0.00002 -0.00079 -0.00032
Ni7 0.05549 0.00048 0.00150
Ni8 -0.00013 0.00015 -0.00351
Ni9 0.00221 0.00028 0.00096
Ni10 -0.00025 -0.00057 0.00017
Ni11 0.00006 0.00054 0.00105
Ni12 -0.15028 -0.00124 0.00100
Ni13 -0.00013 0.00056 -0.00066
Ni14 0.00008 -0.00082 -0.00025
Ni15 0.00003 0.00036 -0.00110
Ni16 0.00024 0.00017 -0.00088
Ni17 -0.00003 0.00066 -0.00012
Ni18 -0.00002 -0.00038 -0.00034
Ni19 0.00011 -0.00027 0.00362
Ni20 0.00005 -0.00011 -0.00062
Ni21 0.00008 -0.00037 0.00106
Ni22 -0.00011 -0.00043 0.00074
Ni23 0.00005 0.00038 -0.00154
Ni24 0.00001 -0.00051 -0.00110
In1 -0.00004 0.00088 -0.00133
In2 -0.00015 -0.00075 0.00121
In3 -0.00016 0.00019 0.00081
In4 0.00001 -0.00417 -0.00422
In5 0.00015 -0.00044 -0.00056
In6 -0.00051 -0.00123 0.00421
In7 0.01574 -0.00202 0.00519
In8 -0.00007 -0.00350 -0.00108
In9 0.00012 0.00082 -0.00057
In10 -0.00008 -0.00089 0.00146
In11 -0.00006 0.00027 0.00000
In12 -0.00019 0.00708 0.00056
In13 0.00032 -0.00204 -0.01302
In14 0.00000 0.00399 0.00411
In15 0.00003 0.00355 0.00111
In16 0.00012 -0.00232 0.00099

Ni12 moved by -0.01500 0.00000 0.00000
Si1 -0.00001 -0.00268 0.00310
Si2 -0.00078 0.00209 -0.00233
Si3 0.00001 -0.00099 -0.00096
Si4 0.00001 0.00075 0.00229
Si5 0.00005 -0.00015 0.00271
Si6 -0.00032 -0.00006 -0.00214
Si7 -0.00177 -0.00254 0.00138
Si8 0.00003 0.00311 -0.00217
Si9 -0.00001 -0.00154 -0.00274
Si10 -0.07569 0.00273 0.00338
Si11 0.00140 0.00034 0.00412
Si12 -0.00014 0.00197 -0.00334
Si13 0.00000 -0.00021 0.00196
Si14 0.00000 0.00242 -0.00262
Si15 -0.00003 -0.00071 -0.00195
Si16 -0.00007 0.00009 0.00168
Si17 -0.00008 -0.00051 0.00232
Si18 0.00013 0.00020 -0.00223
Si19 -0.00005 -0.00283 0.00223
Si20 -0.00006 0.00174 -0.00220
Si21 0.00013 -0.00138 -0.00074
Si22 0.00005 0.00150 0.00266
Si23 0.00008 -0.00178 0.00295
Si24 -0.00015 -0.00066 -0.00340
Ni1 -0.00013 0.00105 -0.00041
Ni2 -0.00028 -0.00113 -0.00017
Ni3 -0.00014 0.00043 -0.00121
Ni4 0.00022 0.00051 -0.00068
Ni5 0.00053 0.00074 0.00001
Ni6 0.00003 -0.00078 -0.00032
Ni7 -0.05519 0.00051 0.00151
Ni8 -0.00008 0.00014 -0.00352
Ni9 -0.00225 0.00030 0.00097
Ni10 -0.00008 -0.00059 0.00020
Ni11 0.00005 0.00054 0.00104
Ni12 0.15020 -0.00128 0.00102
Ni13 -0.00009 0.00056 -0.00065
Ni14 0.00011 -0.00082 -0.00024
Ni15 0.00002 0.00036 -0.00110
Ni16 0.00023 0.00017 -0.00088
Ni17 -0.00004 0.00065 -0.00011
Ni18 0.00004 -0.00038 -0.00035
Ni19 0.00009 -0.00026 0.00361
Ni20 -0.00036 -0.00011 -0.00062
Ni21 0.00009 -0.00039 0.00104
Ni22 -0.00011 -0.00042 0.00073
Ni23 -0.00025 0.00037 -0.00153
Ni24 0.00001 -0.00051 -0.00111
In1 0.00035 0.00085 -0.00132
In2 -0.00034 -0.00072 0.00121
In3 -0.00015 0.00020 0.00080
In4 0.00002 -0.00418 -0.00423
In5 0.00011 -0.00044 -0.00056
In6 0.00101 -0.00125 0.00419
In7 -0.01647 -0.00197 0.00518
In8 -0.00008 -0.00349 -0.00108
In9 0.00007 0.00080 -0.00058
In10 -0.00003 -0.00088 0.00147
In11 -0.00005 0.00027 0.00000
In12 0.00026 0.00705 0.00054
In13 -0.00005 -0.00205 -0.01301
In14 0.00000 0.00400 0.00412
In15 0.00004 0.00354 0.00112
In16 -0.00003 -0.00231 0.00097

Ni12 moved by 0.00000 0.01500 0.00001
Si1 0.00001 -0.00279 0.00297
Si2 -0.00005 0.00272 -0.00250
Si3 -0.00003 -0.00118 -0.00053
Si4 -0.00003 0.00082 0.00224
Si5 0.00008 -0.00017 0.00269
Si6 0.00003 0.00004 -0.00214
Si7 0.00002 -0.00307 -0.00067
Si8 0.00005 0.00320 -0.00211
Si9 -0.00002 -0.00155 -0.00270
Si10 -0.00017 0.02844 0.02354
Si11 0.00021 0.09655 0.00952
Si12 -0.00013 0.00202 -0.00340
Si13 -0.00004 -0.00013 0.00190
Si14 0.00001 0.00245 -0.00257
Si15 -0.00004 -0.00071 -0.00198
Si16 0.00000 0.00011 0.00165
Si17 -0.00009 -0.00049 0.00224
Si18 0.00011 0.00018 -0.00220
Si19 -0.00005 -0.00285 0.00225
Si20 -0.00001 0.00156 -0.00219
Si21 0.00011 -0.00126 -0.00065
Si22 0.00005 0.00151 0.00264
Si23 0.00009 -0.00179 0.00292
Si24 -0.00009 -0.00070 -0.00332
Ni1 -0.00008 0.00103 -0.00034
Ni2 0.00018 -0.00124 -0.00006
Ni3 -0.00014 0.00042 -0.00121
Ni4 0.00018 0.00049 -0.00062
Ni5 -0.00009 0.00084 0.00007
Ni6 0.00000 -0.00072 -0.00028
Ni7 0.00015 0.04312 -0.01882
Ni8 -0.00011 0.00012 -0.00346
Ni9 -0.00001 0.00001 0.00098
Ni10 -0.00016 0.00177 -0.00092
Ni11 0.00006 0.00057 0.00106
Ni12 -0.00005 -0.16629 -0.00846
Ni13 -0.00010 0.00046 -0.00072
Ni14 0.00009 -0.00080 -0.00031
Ni15 0.00002 0.00044 -0.00123
Ni16 0.00024 0.00009 -0.00081
Ni17 -0.00003 0.00065 -0.00011
Ni18 0.00001 -0.00043 -0.00025
Ni19 0.00010 -0.00025 0.00357
Ni20 -0.00015 -0.00015 -0.00064
Ni21 0.00009 -0.00037 0.00102
Ni22 -0.00012 -0.00044 0.00073
Ni23 -0.00009 0.00045 -0.00187
Ni24 0.00001 -0.00054 -0.00108
In1 0.00015 0.00083 -0.00118
In2 -0.00024 -0.00074 0.00147
In3 -0.00016 0.00018 0.00081
In4 0.00002 -0.00418 -0.00426
In5 0.00013 -0.00044 -0.00059
In6 0.00025 -0.00119 0.00275
In7 -0.00037 -0.00282 0.01462
In8 -0.00007 -0.00348 -0.00108
In9 0.00010 0.00084 -0.00052
In10 -0.00005 -0.00090 0.00147
In11 -0.00005 0.00024 -0.00001
In12 0.00003 0.00621 -0.00033
In13 0.00013 -0.00201 -0.01286
In14 0.00000 0.00403 0.00414
In15 0.00003 0.00356 0.00109
In16 0.00005 -0.00228 0.00063

Ni12 moved by 0.00000 -0.01500 -0.00001
Si1 0.00001 -0.00260 0.00322
Si2 -0.00004 0.00146 -0.00218
Si3 -0.00003 -0.00083 -0.00136
Si4 -0.00003 0.00070 0.00235
Si5 0.00009 -0.00014 0.00272
Si6 0.00004 -0.00018 -0.00212
Si7 0.00002 -0.00206 0.00380
Si8 0.00005 0.00304 -0.00223
Si9 -0.00002 -0.00154 -0.00279
Si10 -0.00019 -0.02569 -0.01871
Si11 0.00020 -0.09298 -0.00214
Si12 -0.00013 0.00195 -0.00327
Si13 -0.00003 -0.00030 0.00201
Si14 0.00001 0.00241 -0.00266
Si15 -0.00004 -0.00072 -0.00193
Si16 -0.00001 0.00008 0.00171
Si17 -0.00009 -0.00052 0.00240
Si18 0.00012 0.00020 -0.00224
Si19 -0.00005 -0.00282 0.00220
Si20 -0.00002 0.00192 -0.00220
Si21 0.00011 -0.00150 -0.00082
Si22 0.00006 0.00150 0.00267
Si23 0.00009 -0.00177 0.00295
Si24 -0.00008 -0.00063 -0.00346
Ni1 -0.00007 0.00105 -0.00049
Ni2 0.00019 -0.00101 -0.00029
Ni3 -0.00014 0.00045 -0.00122
Ni4 0.00018 0.00051 -0.00073
Ni5 -0.00008 0.00065 -0.00008
Ni6 0.00001 -0.00084 -0.00036
Ni7 0.00014 -0.03952 0.02137
Ni8 -0.00011 0.00017 -0.00358
Ni9 -0.00002 0.00060 0.00097
Ni10 -0.00016 -0.00291 0.00130
Ni11 0.00005 0.00052 0.00103
Ni12 -0.00003 0.16064 0.01247
Ni13 -0.00012 0.00066 -0.00058
Ni14 0.00010 -0.00084 -0.00018
Ni15 0.00003 0.00028 -0.00097
Ni16 0.00024 0.00026 -0.00095
Ni17 -0.00004 0.00067 -0.00012
Ni18 0.00001 -0.00033 -0.00044
Ni19 0.00010 -0.00027 0.00365
Ni20 -0.00015 -0.00007 -0.00060
Ni21 0.00009 -0.00040 0.00108
Ni22 -0.00011 -0.00041 0.00074
Ni23 -0.00010 0.00030 -0.00122
Ni24 0.00001 -0.00049 -0.00114
In1 0.00015 0.00089 -0.00146
In2 -0.00024 -0.00074 0.00096
In3 -0.00015 0.00021 0.00081
In4 0.00002 -0.00418 -0.00419
In5 0.00014 -0.00043 -0.00054
In6 0.00024 -0.00141 0.00560
In7 -0.00036 -0.00064 -0.00336
In8 -0.00008 -0.00351 -0.00108
In9 0.00009 0.00079 -0.00062
In10 -0.00005 -0.00088 0.00146
In11 -0.00006 0.00030 0.00001
In12 0.00004 0.00790 0.00142
In13 0.00013 -0.00208 -0.01315
In14 0.00000 0.00396 0.00410
In15 0.00004 0.00353 0.00114
In16 0.00004 -0.00236 0.00133

Ni12 moved by 0.00052 0.00051 0.01498
Si1 0.00002 -0.00264 0.00300
Si2 -0.00002 0.00265 -0.00149
Si3 -0.00004 -0.00089 -0.00156
Si4 -0.00004 0.00065 0.00214
Si5 0.00009 0.00015 0.00247
Si6 0.00006 -0.00026 -0.00304
Si7 0.00007 -0.00040 0.00651
Si8 0.00006 0.00304 -0.00205
Si9 -0.00002 -0.00145 -0.00275
Si10 0.00255 0.02803 0.02809
Si11 0.00016 -0.00395 0.00408
Si12 -0.00013 0.00193 -0.00328
Si13 -0.00003 -0.00027 0.00198
Si14 0.00000 0.00246 -0.00262
Si15 -0.00003 -0.00074 -0.00187
Si16 -0.00001 0.00008 0.00191
Si17 -0.00009 -0.00064 0.00242
Si18 0.00010 0.00008 -0.00218
Si19 -0.00004 -0.00283 0.00220
Si20 -0.00002 0.00181 -0.00266
Si21 0.00012 -0.00113 -0.00010
Si22 0.00005 0.00147 0.00269
Si23 0.00010 -0.00177 0.00295
Si24 -0.00008 -0.00081 -0.00384
Ni1 -0.00007 0.00108 0.00017
Ni2 0.00020 -0.00025 0.00075
Ni3 -0.00014 0.00034 -0.00126
Ni4 0.00017 0.00054 -0.00058
Ni5 -0.00011 0.00055 0.00155
Ni6 0.00000 -0.00079 -0.00008
Ni7 0.00209 -0.01590 -0.00200
Ni8 -0.00010 0.00021 -0.00375
Ni9 0.00006 -0.00147 0.00890
Ni10 -0.00017 0.00035 0.00425
Ni11 0.00005 0.00054 0.00114
Ni12 -0.00533 -0.01741 -0.05821
Ni13 -0.00012 0.00067 -0.00101
Ni14 0.00008 -0.00084 -0.00026
Ni15 0.00002 0.00022 -0.00107
Ni16 0.00024 0.00014 -0.00047
Ni17 -0.00003 0.00070 -0.00017
Ni18 0.00001 -0.00030 -0.00040
Ni19 0.00010 -0.00029 0.00377
Ni20 -0.00014 -0.00005 0.00052
Ni21 0.00009 -0.00043 0.00111
Ni22 -0.00010 -0.00033 0.00066
Ni23 -0.00009 0.00002 -0.00268
Ni24 0.00001 -0.00048 -0.00121
In1 0.00014 0.00101 -0.00134
In2 -0.00023 -0.00063 0.00115
In3 -0.00016 0.00020 0.00081
In4 0.00002 -0.00416 -0.00421
In5 0.00013 -0.00045 -0.00054
In6 0.00022 0.00467 0.00504
In7 0.00015 0.00343 0.02312
In8 -0.00007 -0.00352 -0.00108
In9 0.00009 0.00080 -0.00053
In10 -0.00004 -0.00088 0.00155
In11 -0.00006 0.00025 -0.00002
In12 0.00003 0.00434 -0.00080
In13 0.00014 -0.00218 -0.01364
In14 0.00000 0.00399 0.00409
In15 0.00004 0.00353 0.00115
In16 0.00006 -0.00179 0.00255

Ni12 moved by -0.00052 -0.00051 -0.01498
Si1 0.00001 -0.00276 0.00319
Si2 -0.00007 0.00159 -0.00309
Si3 -0.00002 -0.00111 -0.00036
Si4 -0.00003 0.00088 0.00244
Si5 0.00008 -0.00046 0.00292
Si6 0.00001 0.00012 -0.00126
Si7 -0.00003 -0.00535 -0.00260
Si8 0.00005 0.00320 -0.00229
Si9 -0.00002 -0.00164 -0.00275
Si10 -0.00268 -0.02465 -0.02404
Si11 0.00024 0.00485 0.00440
Si12 -0.00013 0.00204 -0.00340
Si13 -0.00003 -0.00016 0.00193
Si14 0.00002 0.00240 -0.00262
Si15 -0.00005 -0.00068 -0.00204
Si16 0.00000 0.00012 0.00144
Si17 -0.00009 -0.00037 0.00221
Si18 0.00013 0.00030 -0.00226
Si19 -0.00005 -0.00284 0.00225
Si20 0.00000 0.00168 -0.00173
Si21 0.00011 -0.00163 -0.00136
Si22 0.00006 0.00154 0.00261
Si23 0.00008 -0.00179 0.00291
Si24 -0.00009 -0.00055 -0.00295
Ni1 -0.00008 0.00101 -0.00101
Ni2 0.00018 -0.00203 -0.00105
Ni3 -0.00013 0.00053 -0.00119
Ni4 0.00019 0.00045 -0.00076
Ni5 -0.00006 0.00093 -0.00150
Ni6 0.00001 -0.00077 -0.00055
Ni7 -0.00171 0.01955 0.00333
Ni8 -0.00011 0.00008 -0.00329
Ni9 -0.00010 0.00204 -0.00694
Ni10 -0.00015 -0.00133 -0.00382
Ni11 0.00006 0.00054 0.00096
Ni12 0.00501 0.01457 0.06292
Ni13 -0.00011 0.00045 -0.00028
Ni14 0.00010 -0.00080 -0.00023
Ni15 0.00002 0.00049 -0.00113
Ni16 0.00023 0.00021 -0.00129
Ni17 -0.00004 0.00061 -0.00006
Ni18 0.00001 -0.00045 -0.00029
Ni19 0.00010 -0.00024 0.00346
Ni20 -0.00016 -0.00019 -0.00176
Ni21 0.00009 -0.00033 0.00099
Ni22 -0.00012 -0.00053 0.00081
Ni23 -0.00011 0.00075 -0.00041
Ni24 0.00001 -0.00054 -0.00100
In1 0.00017 0.00072 -0.00132
In2 -0.00025 -0.00084 0.00128
In3 -0.00015 0.00019 0.00080
In4 0.00001 -0.00419 -0.00423
In5 0.00013 -0.00042 -0.00058
In6 0.00028 -0.00716 0.00315
In7 -0.00096 -0.00734 -0.01244
In8 -0.00007 -0.00348 -0.00109
In9 0.00010 0.00083 -0.00062
In10 -0.00007 -0.00090 0.00138
In11 -0.00005 0.00029 0.00002
In12 0.00003 0.00971 0.00193
In13 0.00013 -0.00191 -0.01236
In14 -0.00001 0.00400 0.00415
In15 0.00004 0.00355 0.00108
In16 0.00004 -0.00283 -0.00062

Ni13 moved by 0.01500 0.00000 0.00000
Si1 0.00002 -0.00270 0.00310
Si2 -0.00004 0.00207 -0.00232
Si3 -0.00003 -0.00100 -0.00094
Si4 -0.00003 0.00076 0.00229
Si5 0.00008 -0.00016 0.00270
Si6 0.00004 -0.00006 -0.00212
Si7 0.00003 -0.00245 0.00134
Si8 0.00005 0.00312 -0.00217
Si9 -0.00003 -0.00155 -0.00275
Si10 -0.00020 0.00120 0.00196
Si11 0.00021 0.00053 0.00402
Si12 -0.00013 0.00197 -0.00333
Si13 0.03570 -0.00012 0.00319
Si14 0.00005 0.00243 -0.00261
Si15 -0.00003 -0.00071 -0.00195
Si16 -0.00676 0.00028 0.00165
Si17 0.08341 -0.00212 0.00090
Si18 0.00117 0.00019 -0.00225
Si19 -0.00005 -0.00284 0.00223
Si20 0.00089 0.00175 -0.00220
Si21 0.00191 -0.00139 -0.00075
Si22 0.00002 0.00150 0.00264
Si23 0.00008 -0.00177 0.00294
Si24 -0.00006 -0.00066 -0.00339
Ni1 -0.00008 0.00104 -0.00041
Ni2 0.00019 -0.00112 -0.00018
Ni3 -0.00013 0.00043 -0.00122
Ni4 0.00016 0.00051 -0.00068
Ni5 -0.00008 0.00074 -0.00001
Ni6 0.00001 -0.00079 -0.00032
Ni7 0.00014 0.00184 0.00079
Ni8 -0.00009 0.00014 -0.00351
Ni9 -0.00003 0.00029 0.00099
Ni10 -0.00016 -0.00056 0.00016
Ni11 0.00006 0.00054 0.00104
Ni12 -0.00006 -0.00154 0.00275
Ni13 -0.13813 0.00058 0.00069
Ni14 -0.00021 -0.00082 -0.00028
Ni15 -0.01006 0.00032 -0.00121
Ni16 -0.01371 0.00028 -0.00112
Ni17 0.00021 0.00065 -0.00010
Ni18 0.05133 0.00089 -0.00114
Ni19 0.00010 -0.00027 0.00361
Ni20 -0.00081 -0.00010 -0.00061
Ni21 0.00028 -0.00038 0.00105
Ni22 -0.00006 -0.00043 0.00073
Ni23 0.00046 0.00036 -0.00154
Ni24 0.00005 -0.00051 -0.00110
In1 0.00015 0.00086 -0.00132
In2 -0.00023 -0.00074 0.00121
In3 -0.00012 0.00020 0.00081
In4 0.00001 -0.00418 -0.00423
In5 0.00014 -0.00044 -0.00056
In6 0.00024 -0.00130 0.00422
In7 -0.00036 -0.00174 0.00568
In8 -0.00008 -0.00349 -0.00108
In9 0.00030 0.00082 -0.00059
In10 -0.00600 -0.00092 0.00154
In11 -0.00006 0.00027 0.00001
In12 0.00005 0.00708 0.00053
In13 0.00017 -0.00205 -0.01300
In14 -0.00003 0.00400 0.00412
In15 0.00004 0.00354 0.00111
In16 0.00010 -0.00232 0.00098

Ni13 moved by -0.01500 0.00000 0.00000
Si1 0.00000 -0.00269 0.00309
Si2 -0.00005 0.00209 -0.00231
Si3 -0.00003 -0.00100 -0.00095
Si4 -0.00003 0.00076 0.00231
Si5 0.00010 -0.00015 0.00271
Si6 0.00002 -0.00008 -0.00213
Si7 0.00001 -0.00246 0.00134
Si8 0.00005 0.00311 -0.00216
Si9 -0.00002 -0.00155 -0.00275
Si10 -0.00016 0.00122 0.00197
Si11 0.00020 0.00052 0.00402
Si12 -0.00013 0.00200 -0.00335
Si13 -0.03576 -0.00010 0.00330
Si14 -0.00003 0.00244 -0.00261
Si15 -0.00004 -0.00072 -0.00196
Si16 0.00675 0.00031 0.00163
Si17 -0.08360 -0.00216 0.00081
Si18 -0.00094 0.00018 -0.00223
Si19 -0.00005 -0.00284 0.00223
Si20 -0.00092 0.00176 -0.00221
Si21 -0.00169 -0.00138 -0.00076
Si22 0.00009 0.00151 0.00266
Si23 0.00010 -0.00179 0.00294
Si24 -0.00011 -0.00067 -0.00340
Ni1 -0.00007 0.00104 -0.00042
Ni2 0.00019 -0.00112 -0.00016
Ni3 -0.00014 0.00044 -0.00122
Ni4 0.00020 0.00050 -0.00068
Ni5 -0.00009 0.00074 -0.00001
Ni6 0.00000 -0.00078 -0.00033
Ni7 0.00015 0.00183 0.00078
Ni8 -0.00012 0.00014 -0.00351
Ni9 -0.00001 0.00030 0.00099
Ni10 -0.00017 -0.00056 0.00016
Ni11 0.00005 0.00055 0.00105
Ni12 -0.00002 -0.00156 0.00275
Ni13 0.13791 0.00055 0.00070
Ni14 0.00039 -0.00082 -0.00024
Ni15 0.01010 0.00032 -0.00121
Ni16 0.01418 0.00030 -0.00113
Ni17 -0.00028 0.00065 -0.00012
Ni18 -0.05131 0.00092 -0.00117
Ni19 0.00010 -0.00026 0.00359
Ni20 0.00051 -0.00012 -0.00060
Ni21 -0.00010 -0.00038 0.00105
Ni22 -0.00016 -0.00043 0.00073
Ni23 -0.00065 0.00037 -0.00154
Ni24 -0.00002 -0.00052 -0.00111
In1 0.00016 0.00087 -0.00132
In2 -0.00025 -0.00074 0.00121
In3 -0.00019 0.00019 0.00081
In4 0.00003 -0.00417 -0.00423
In5 0.00013 -0.00044 -0.00056
In6 0.00026 -0.00130 0.00422
In7 -0.00037 -0.00174 0.00569
In8 -0.00007 -0.00350 -0.00108
In9 -0.00011 0.00083 -0.00057
In10 0.00589 -0.00094 0.00154
In11 -0.00005 0.00027 0.00000
In12 0.00002 0.00707 0.00055
In13 0.00010 -0.00204 -0.01301
In14 0.00002 0.00399 0.00412
In15 0.00004 0.00355 0.00112
In16 -0.00001 -0.00231 0.00098

Ni13 moved by 0.00000 0.01500 0.00001
Si1 0.00001 -0.00267 0.00308
Si2 -0.00005 0.00203 -0.00226
Si3 -0.00003 -0.00095 -0.00100
Si4 -0.00003 0.00071 0.00233
Si5 0.00010 -0.00016 0.00273
Si6 0.00003 -0.00016 -0.00209
Si7 0.00002 -0.00238 0.00134
Si8 0.00005 0.00311 -0.00218
Si9 -0.00002 -0.00154 -0.00270
Si10 -0.00018 0.00122 0.00191
Si11 0.00020 0.00058 0.00394
Si12 -0.00013 0.00197 -0.00331
Si13 -0.00004 0.00164 0.00695
Si14 0.00001 0.00239 -0.00274
Si15 -0.00004 -0.00060 -0.00256
Si16 0.00000 0.08532 0.00260
Si17 -0.00008 0.03010 0.02121
Si18 0.00011 0.00098 -0.00242
Si19 -0.00004 -0.00283 0.00235
Si20 -0.00001 0.00143 -0.00311
Si21 0.00011 0.00017 -0.00056
Si22 0.00005 0.00162 0.00254
Si23 0.00010 -0.00189 0.00298
Si24 -0.00008 -0.00106 -0.00509
Ni1 -0.00007 0.00102 -0.00036
Ni2 0.00019 -0.00104 -0.00031
Ni3 -0.00014 0.00042 -0.00119
Ni4 0.00018 0.00054 -0.00071
Ni5 -0.00009 0.00075 -0.00001
Ni6 0.00001 -0.00079 -0.00038
Ni7 0.00015 0.00179 0.00098
Ni8 -0.00011 0.00015 -0.00351
Ni9 -0.00002 0.00028 0.00094
Ni10 -0.00016 -0.00057 0.00020
Ni11 0.00005 0.00057 0.00101
Ni12 -0.00004 -0.00165 0.00286
Ni13 -0.00014 -0.16869 0.01992
Ni14 0.00009 -0.00027 0.00015
Ni15 0.00002 0.00650 0.01179
Ni16 0.00024 0.00620 -0.02866
Ni17 -0.00004 0.00053 0.00075
Ni18 0.00001 0.03752 -0.02085
Ni19 0.00010 -0.00026 0.00363
Ni20 -0.00015 -0.00161 -0.00050
Ni21 0.00009 -0.00040 0.00092
Ni22 -0.00011 -0.00035 0.00101
Ni23 -0.00010 0.00033 -0.00059
Ni24 0.00001 -0.00050 -0.00107
In1 0.00016 0.00083 -0.00127
In2 -0.00025 -0.00070 0.00118
In3 -0.00016 0.00019 0.00084
In4 0.00001 -0.00417 -0.00417
In5 0.00013 -0.00045 -0.00055
In6 0.00024 -0.00124 0.00408
In7 -0.00036 -0.00167 0.00563
In8 -0.00007 -0.00348 -0.00108
In9 0.00010 0.00069 -0.00154
In10 -0.00005 0.00016 -0.00714
In11 -0.00006 0.00025 0.00001
In12 0.00004 0.00699 0.00051
In13 0.00013 -0.00198 -0.01300
In14 0.00000 0.00397 0.00406
In15 0.00004 0.00352 0.00113
In16 0.00004 -0.00244 0.00134

Ni13 moved by 0.00000 -0.01500 -0.00001
Si1 0.00001 -0.00272 0.00311
Si2 -0.00004 0.00213 -0.00237
Si3 -0.00003 -0.00105 -0.00089
Si4 -0.00003 0.00081 0.00227
Si5 0.00008 -0.00015 0.00267
Si6 0.00003 0.00001 -0.00216
Si7 0.00002 -0.00253 0.00134
Si8 0.00005 0.00313 -0.00216
Si9 -0.00002 -0.00155 -0.00279
Si10 -0.00018 0.00119 0.00202
Si11 0.00021 0.00046 0.00411
Si12 -0.00013 0.00200 -0.00336
Si13 -0.00002 -0.00203 -0.00331
Si14 0.00001 0.00248 -0.00250
Si15 -0.00004 -0.00083 -0.00132
Si16 -0.00001 -0.08644 0.00141
Si17 -0.00011 -0.03121 -0.01715
Si18 0.00012 -0.00059 -0.00203
Si19 -0.00005 -0.00284 0.00211
Si20 -0.00002 0.00210 -0.00120
Si21 0.00011 -0.00295 -0.00094
Si22 0.00006 0.00139 0.00276
Si23 0.00009 -0.00167 0.00289
Si24 -0.00009 -0.00026 -0.00172
Ni1 -0.00007 0.00107 -0.00048
Ni2 0.00019 -0.00119 -0.00003
Ni3 -0.00014 0.00045 -0.00125
Ni4 0.00018 0.00047 -0.00065
Ni5 -0.00008 0.00073 -0.00001
Ni6 0.00000 -0.00078 -0.00027
Ni7 0.00014 0.00188 0.00060
Ni8 -0.00011 0.00013 -0.00351
Ni9 -0.00002 0.00031 0.00104
Ni10 -0.00017 -0.00055 0.00012
Ni11 0.00006 0.00051 0.00108
Ni12 -0.00005 -0.00144 0.00264
Ni13 -0.00009 0.17084 -0.02101
Ni14 0.00010 -0.00137 -0.00066
Ni15 0.00003 -0.00557 -0.01343
Ni16 0.00023 -0.00572 0.02730
Ni17 -0.00003 0.00078 -0.00101
Ni18 0.00001 -0.03816 0.01909
Ni19 0.00010 -0.00027 0.00358
Ni20 -0.00015 0.00135 -0.00075
Ni21 0.00009 -0.00035 0.00118
Ni22 -0.00012 -0.00051 0.00046
Ni23 -0.00010 0.00040 -0.00244
Ni24 0.00001 -0.00053 -0.00114
In1 0.00015 0.00089 -0.00137
In2 -0.00023 -0.00078 0.00124
In3 -0.00015 0.00020 0.00078
In4 0.00002 -0.00418 -0.00428
In5 0.00013 -0.00043 -0.00057
In6 0.00025 -0.00136 0.00436
In7 -0.00037 -0.00182 0.00573
In8 -0.00007 -0.00351 -0.00108
In9 0.00009 0.00096 0.00032
In10 -0.00006 -0.00208 0.01025
In11 -0.00005 0.00030 -0.00001
In12 0.00003 0.00717 0.00057
In13 0.00013 -0.00210 -0.01303
In14 -0.00001 0.00402 0.00417
In15 0.00003 0.00356 0.00110
In16 0.00005 -0.00220 0.00061

Ni13 moved by 0.00052 0.00051 0.01498
Si1 0.00002 -0.00270 0.00312
Si2 -0.00005 0.00217 -0.00246
Si3 -0.00002 -0.00110 -0.00097
Si4 -0.00004 0.00082 0.00225
Si5 0.00009 -0.00014 0.00267
Si6 0.00003 0.00002 -0.00212
Si7 0.00003 -0.00254 0.00121
Si8 0.00005 0.00310 -0.00218
Si9 -0.00002 -0.00152 -0.00280
Si10 -0.00018 0.00128 0.00221
Si11 0.00020 0.00030 0.00415
Si12 -0.00014 0.00204 -0.00335
Si13 0.00124 -0.00126 0.02767
Si14 0.00000 0.00187 -0.00356
Si15 -0.00003 -0.00025 -0.00271
Si16 -0.00023 0.00382 0.00870
Si17 0.00270 0.02477 0.02239
Si18 0.00014 0.00016 -0.00430
Si19 -0.00006 -0.00259 0.00164
Si20 0.00002 0.00237 -0.00006
Si21 0.00017 -0.00152 0.00140
Si22 0.00006 0.00161 0.00225
Si23 0.00009 -0.00179 0.00289
Si24 -0.00009 -0.00125 -0.00183
Ni1 -0.00007 0.00107 -0.00052
Ni2 0.00018 -0.00128 0.00005
Ni3 -0.00014 0.00054 -0.00126
Ni4 0.00018 0.00037 -0.00060
Ni5 -0.00008 0.00077 -0.00012
Ni6 0.00000 -0.00080 -0.00028
Ni7 0.00014 0.00195 0.00048
Ni8 -0.00010 0.00014 -0.00366
Ni9 -0.00002 0.00044 0.00122
Ni10 -0.00017 -0.00066 0.00016
Ni11 0.00006 0.00048 0.00112
Ni12 -0.00005 -0.00162 0.00238
Ni13 -0.00474 0.01545 -0.15975
Ni14 0.00007 -0.00043 0.00325
Ni15 -0.00034 0.00903 0.02055
Ni16 -0.00026 -0.02325 0.04970
Ni17 -0.00002 0.00167 -0.00127
Ni18 0.00174 -0.02165 -0.00697
Ni19 0.00011 -0.00046 0.00402
Ni20 -0.00018 -0.00028 -0.00860
Ni21 0.00011 -0.00045 0.00097
Ni22 -0.00012 -0.00046 0.00138
Ni23 -0.00008 0.00042 -0.00044
Ni24 0.00001 -0.00040 -0.00070
In1 0.00016 0.00095 -0.00140
In2 -0.00025 -0.00082 0.00122
In3 -0.00015 0.00015 0.00069
In4 0.00001 -0.00419 -0.00423
In5 0.00013 -0.00039 -0.00060
In6 0.00025 -0.00148 0.00444
In7 -0.00037 -0.00178 0.00577
In8 -0.00007 -0.00356 -0.00111
In9 0.00011 -0.00178 0.00235
In10 -0.00027 -0.00618 0.04166
In11 -0.00005 0.00034 0.00002
In12 0.00004 0.00674 0.00091
In13 0.00014 -0.00131 -0.01307
In14 0.00000 0.00405 0.00412
In15 0.00003 0.00363 0.00115
In16 0.00004 -0.00261 0.00077

Ni13 moved by -0.00052 -0.00051 -0.01498
Si1 0.00000 -0.00269 0.00307
Si2 -0.00004 0.00200 -0.00217
Si3 -0.00003 -0.00091 -0.00092
Si4 -0.00003 0.00070 0.00235
Si5 0.00008 -0.00017 0.00274
Si6 0.00004 -0.00016 -0.00213
Si7 0.00001 -0.00237 0.00148
Si8 0.00005 0.00313 -0.00216
Si9 -0.00002 -0.00157 -0.00269
Si10 -0.00017 0.00113 0.00173
Si11 0.00020 0.00074 0.00392
Si12 -0.00012 0.00193 -0.00333
Si13 -0.00113 0.00105 -0.02267
Si14 0.00002 0.00300 -0.00164
Si15 -0.00004 -0.00118 -0.00123
Si16 0.00022 -0.00349 -0.00562
Si17 -0.00311 -0.02641 -0.01795
Si18 0.00009 0.00025 -0.00012
Si19 -0.00004 -0.00310 0.00282
Si20 -0.00004 0.00121 -0.00419
Si21 0.00005 -0.00126 -0.00275
Si22 0.00005 0.00140 0.00303
Si23 0.00009 -0.00178 0.00298
Si24 -0.00008 -0.00012 -0.00499
Ni1 -0.00008 0.00102 -0.00033
Ni2 0.00020 -0.00095 -0.00038
Ni3 -0.00013 0.00033 -0.00117
Ni4 0.00018 0.00063 -0.00076
Ni5 -0.00009 0.00072 0.00009
Ni6 0.00001 -0.00077 -0.00037
Ni7 0.00015 0.00172 0.00108
Ni8 -0.00011 0.00014 -0.00336
Ni9 -0.00002 0.00015 0.00077
Ni10 -0.00016 -0.00045 0.00015
Ni11 0.00005 0.00060 0.00097
Ni12 -0.00004 -0.00147 0.00309
Ni13 0.00470 -0.01403 0.15696
Ni14 0.00011 -0.00122 -0.00387
Ni15 0.00036 -0.00722 -0.02123
Ni16 0.00071 0.02210 -0.04885
Ni17 -0.00005 -0.00038 0.00115
Ni18 -0.00181 0.02089 0.00648
Ni19 0.00009 -0.00007 0.00319
Ni20 -0.00013 -0.00001 0.00710
Ni21 0.00007 -0.00030 0.00111
Ni22 -0.00011 -0.00039 0.00004
Ni23 -0.00011 0.00023 -0.00264
Ni24 0.00002 -0.00063 -0.00151
In1 0.00015 0.00078 -0.00124
In2 -0.00023 -0.00066 0.00121
In3 -0.00016 0.00025 0.00093
In4 0.00002 -0.00416 -0.00422
In5 0.00013 -0.00049 -0.00053
In6 0.00024 -0.00114 0.00401
In7 -0.00036 -0.00171 0.00561
In8 -0.00007 -0.00344 -0.00105
In9 0.00007 0.00328 -0.00369
In10 0.00018 0.00505 -0.04189
In11 -0.00006 0.00021 -0.00002
In12 0.00003 0.00742 0.00019
In13 0.00012 -0.00277 -0.01294
In14 -0.00001 0.00394 0.00412
In15 0.00004 0.00346 0.00108
In16 0.00006 -0.00200 0.00115

Ni14 moved by 0.01500 0.00000 0.00000
Si1 0.00001 -0.00269 0.00310
Si2 -0.00003 0.00207 -0.00231
Si3 -0.00004 -0.00100 -0.00095
Si4 -0.00003 0.00076 0.00231
Si5 0.00009 -0.00014 0.00271
Si6 0.00003 -0.00007 -0.00213
Si7 0.00002 -0.00245 0.00134
Si8 0.00006 0.00311 -0.00217
Si9 -0.00001 -0.00155 -0.00275
Si10 -0.00018 0.00121 0.00196
Si11 0.00019 0.00052 0.00403
Si12 -0.00013 0.00199 -0.00335
Si13 0.00005 -0.00021 0.00194
Si14 0.03557 0.00232 -0.00387
Si15 -0.00670 -0.00091 -0.00191
Si16 0.00000 0.00010 0.00168
Si17 0.00098 -0.00050 0.00233
Si18 0.08354 0.00185 -0.00073
Si19 0.00076 -0.00284 0.00223
Si20 0.00003 0.00174 -0.00220
Si21 0.00008 -0.00138 -0.00074
Si22 0.00195 0.00151 0.00268
Si23 0.00010 -0.00179 0.00296
Si24 -0.00012 -0.00066 -0.00340
Ni1 -0.00007 0.00104 -0.00043
Ni2 0.00019 -0.00111 -0.00017
Ni3 -0.00014 0.00044 -0.00122
Ni4 0.00020 0.00050 -0.00068
Ni5 -0.00009 0.00074 0.00000
Ni6 0.00001 -0.00078 -0.00033
Ni7 0.00017 0.00184 0.00079
Ni8 -0.00014 0.00014 -0.00351
Ni9 -0.00003 0.00030 0.00099
Ni10 -0.00017 -0.00056 0.00017
Ni11 0.00005 0.00055 0.00105
Ni12 -0.00006 -0.00155 0.00274
Ni13 -0.00041 0.00056 -0.00065
Ni14 -0.13783 -0.00085 -0.00164
Ni15 0.00018 0.00036 -0.00109
Ni16 0.00034 0.00017 -0.00087
Ni17 0.05108 -0.00063 0.00069
Ni18 0.00021 -0.00037 -0.00034
Ni19 -0.00058 -0.00026 0.00358
Ni20 -0.00017 -0.00012 -0.00060
Ni21 -0.00991 -0.00034 0.00116
Ni22 -0.01402 -0.00054 0.00098
Ni23 -0.00005 0.00038 -0.00154
Ni24 0.00056 -0.00052 -0.00111
In1 0.00016 0.00086 -0.00132
In2 -0.00024 -0.00074 0.00121
In3 -0.00012 0.00020 0.00080
In4 0.00007 -0.00417 -0.00423
In5 0.00012 -0.00043 -0.00056
In6 0.00027 -0.00129 0.00422
In7 -0.00037 -0.00175 0.00570
In8 -0.00009 -0.00350 -0.00109
In9 -0.00574 0.00085 -0.00066
In10 0.00014 -0.00090 0.00147
In11 -0.00003 0.00027 0.00001
In12 0.00001 0.00706 0.00054
In13 0.00015 -0.00203 -0.01302
In14 0.00001 0.00399 0.00412
In15 0.00008 0.00354 0.00110
In16 0.00005 -0.00232 0.00097

Ni14 moved by -0.01500 0.00000 0.00000
Si1 0.00002 -0.00270 0.00310
Si2 -0.00006 0.00209 -0.00232
Si3 -0.00002 -0.00101 -0.00094
Si4 -0.00003 0.00076 0.00229
Si5 0.00009 -0.00016 0.00270
Si6 0.00003 -0.00007 -0.00212
Si7 0.00002 -0.00246 0.00134
Si8 0.00004 0.00312 -0.00217
Si9 -0.00003 -0.00154 -0.00275
Si10 -0.00017 0.00120 0.00197
Si11 0.00021 0.00052 0.00401
Si12 -0.00013 0.00198 -0.00333
Si13 -0.00012 -0.00022 0.00196
Si14 -0.03555 0.00232 -0.00389
Si15 0.00662 -0.00090 -0.00191
Si16 -0.00001 0.00010 0.00167
Si17 -0.00116 -0.00051 0.00234
Si18 -0.08330 0.00178 -0.00079
Si19 -0.00085 -0.00284 0.00223
Si20 -0.00006 0.00175 -0.00220
Si21 0.00014 -0.00139 -0.00073
Si22 -0.00184 0.00150 0.00266
Si23 0.00009 -0.00178 0.00292
Si24 -0.00005 -0.00066 -0.00339
Ni1 -0.00008 0.00104 -0.00041
Ni2 0.00019 -0.00112 -0.00018
Ni3 -0.00013 0.00044 -0.00122
Ni4 0.00016 0.00050 -0.00067
Ni5 -0.00008 0.00074 -0.00001
Ni6 0.00000 -0.00079 -0.00032
Ni7 0.00013 0.00184 0.00079
Ni8 -0.00007 0.00015 -0.00352
Ni9 0.00000 0.00030 0.00099
Ni10 -0.00016 -0.00056 0.00016
Ni11 0.00006 0.00053 0.00105
Ni12 -0.00003 -0.00155 0.00276
Ni13 0.00019 0.00057 -0.00063
Ni14 0.13801 -0.00083 -0.00156
Ni15 -0.00013 0.00036 -0.00109
Ni16 0.00014 0.00017 -0.00088
Ni17 -0.05116 -0.00060 0.00069
Ni18 -0.00019 -0.00037 -0.00035
Ni19 0.00078 -0.00028 0.00362
Ni20 -0.00013 -0.00011 -0.00062
Ni21 0.01009 -0.00034 0.00116
Ni22 0.01380 -0.00055 0.00098
Ni23 -0.00015 0.00037 -0.00154
Ni24 -0.00053 -0.00050 -0.00110
In1 0.00014 0.00087 -0.00131
In2 -0.00024 -0.00074 0.00121
In3 -0.00019 0.00019 0.00080
In4 -0.00004 -0.00417 -0.00422
In5 0.00014 -0.00044 -0.00057
In6 0.00023 -0.00131 0.00423
In7 -0.00036 -0.00174 0.00567
In8 -0.00005 -0.00350 -0.00108
In9 0.00593 0.00085 -0.00066
In10 -0.00025 -0.00090 0.00148
In11 -0.00008 0.00027 0.00000
In12 0.00005 0.00709 0.00054
In13 0.00011 -0.00205 -0.01301
In14 -0.00002 0.00399 0.00412
In15 0.00000 0.00355 0.00112
In16 0.00004 -0.00232 0.00098

Ni14 moved by 0.00000 0.01500 0.00001
Si1 0.00001 -0.00273 0.00318
Si2 -0.00004 0.00210 -0.00236
Si3 -0.00003 -0.00104 -0.00094
Si4 -0.00004 0.00079 0.00225
Si5 0.00009 -0.00015 0.00271
Si6 0.00004 -0.00005 -0.00211
Si7 0.00002 -0.00248 0.00134
Si8 0.00005 0.00317 -0.00216
Si9 -0.00002 -0.00154 -0.00278
Si10 -0.00018 0.00122 0.00198
Si11 0.00020 0.00050 0.00404
Si12 -0.00013 0.00202 -0.00346
Si13 -0.00003 -0.00032 0.00187
Si14 0.00001 0.00459 0.00267
Si15 -0.00003 0.08583 -0.00178
Si16 -0.00001 0.00029 0.00097
Si17 -0.00009 0.00032 0.00221
Si18 0.00013 0.03086 0.01737
Si19 -0.00004 -0.00336 0.00126
Si20 -0.00001 0.00175 -0.00218
Si21 0.00011 -0.00127 -0.00082
Si22 0.00005 0.00308 0.00288
Si23 0.00009 -0.00206 0.00136
Si24 -0.00009 -0.00074 -0.00342
Ni1 -0.00007 0.00114 -0.00050
Ni2 0.00019 -0.00114 -0.00013
Ni3 -0.00014 0.00040 -0.00130
Ni4 0.00018 0.00048 -0.00062
Ni5 -0.00008 0.00074 -0.00003
Ni6 0.00000 -0.00079 -0.00027
Ni7 0.00014 0.00186 0.00078
Ni8 -0.00011 0.00009 -0.00350
Ni9 -0.00002 0.00030 0.00103
Ni10 -0.00017 -0.00055 0.00015
Ni11 0.00005 0.00053 0.00119
Ni12 -0.00005 -0.00153 0.00272
Ni13 -0.00011 0.00112 -0.00026
Ni14 0.00004 -0.17156 0.02014
Ni15 0.00002 0.00036 -0.00126
Ni16 0.00024 0.00018 -0.00051
Ni17 -0.00002 0.03817 -0.01971
Ni18 0.00001 -0.00047 0.00055
Ni19 0.00010 -0.00151 0.00354
Ni20 -0.00015 -0.00010 -0.00054
Ni21 0.00009 0.00554 0.01358
Ni22 -0.00011 0.00540 -0.02714
Ni23 -0.00010 0.00038 -0.00150
Ni24 0.00001 -0.00058 -0.00012
In1 0.00015 0.00089 -0.00134
In2 -0.00024 -0.00076 0.00124
In3 -0.00016 -0.00014 0.00095
In4 0.00002 -0.00404 -0.00436
In5 0.00013 -0.00039 -0.00058
In6 0.00024 -0.00131 0.00424
In7 -0.00036 -0.00175 0.00569
In8 -0.00007 -0.00349 -0.00111
In9 0.00010 0.00209 -0.00955
In10 -0.00005 -0.00115 0.00065
In11 -0.00006 0.00023 -0.00011
In12 0.00004 0.00709 0.00053
In13 0.00013 -0.00208 -0.01301
In14 -0.00001 0.00401 0.00408
In15 0.00003 0.00391 0.00134
In16 0.00005 -0.00229 0.00097

Ni14 moved by 0.00000 -0.01500 -0.00001
Si1 0.00002 -0.00266 0.00302
Si2 -0.00005 0.00206 -0.00227
Si3 -0.00002 -0.00097 -0.00095
Si4 -0.00003 0.00073 0.00235
Si5 0.00009 -0.00015 0.00269
Si6 0.00003 -0.00009 -0.00214
Si7 0.00001 -0.00243 0.00134
Si8 0.00005 0.00306 -0.00218
Si9 -0.00002 -0.00155 -0.00271
Si10 -0.00018 0.00120 0.00195
Si11 0.00021 0.00054 0.00400
Si12 -0.00014 0.00195 -0.00322
Si13 -0.00004 -0.00011 0.00204
Si14 0.00001 0.00025 -0.00763
Si15 -0.00005 -0.08593 -0.00280
Si16 0.00000 -0.00009 0.00236
Si17 -0.00010 -0.00135 0.00244
Si18 0.00011 -0.03038 -0.02122
Si19 -0.00005 -0.00236 0.00311
Si20 -0.00002 0.00174 -0.00222
Si21 0.00011 -0.00150 -0.00065
Si22 0.00006 -0.00005 0.00245
Si23 0.00009 -0.00151 0.00454
Si24 -0.00008 -0.00058 -0.00337
Ni1 -0.00008 0.00095 -0.00033
Ni2 0.00019 -0.00109 -0.00022
Ni3 -0.00013 0.00048 -0.00113
Ni4 0.00018 0.00052 -0.00073
Ni5 -0.00009 0.00075 0.00002
Ni6 0.00001 -0.00078 -0.00038
Ni7 0.00015 0.00181 0.00080
Ni8 -0.00011 0.00020 -0.00353
Ni9 -0.00002 0.00029 0.00094
Ni10 -0.00016 -0.00057 0.00018
Ni11 0.00006 0.00055 0.00090
Ni12 -0.00004 -0.00157 0.00277
Ni13 -0.00011 0.00001 -0.00102
Ni14 0.00014 0.16885 -0.02083
Ni15 0.00002 0.00035 -0.00094
Ni16 0.00024 0.00017 -0.00124
Ni17 -0.00005 -0.03696 0.02055
Ni18 0.00001 -0.00029 -0.00120
Ni19 0.00010 0.00102 0.00368
Ni20 -0.00015 -0.00013 -0.00069
Ni21 0.00009 -0.00652 -0.01204
Ni22 -0.00012 -0.00640 0.02823
Ni23 -0.00009 0.00037 -0.00158
Ni24 0.00002 -0.00043 -0.00213
In1 0.00015 0.00084 -0.00130
In2 -0.00024 -0.00072 0.00119
In3 -0.00015 0.00053 0.00067
In4 0.00002 -0.00430 -0.00409
In5 0.00014 -0.00048 -0.00054
In6 0.00025 -0.00129 0.00420
In7 -0.00037 -0.00173 0.00567
In8 -0.00008 -0.00350 -0.00105
In9 0.00009 -0.00031 0.00823
In10 -0.00006 -0.00066 0.00236
In11 -0.00005 0.00032 0.00012
In12 0.00003 0.00706 0.00055
In13 0.00013 -0.00201 -0.01302
In14 0.00000 0.00398 0.00415
In15 0.00004 0.00319 0.00089
In16 0.00004 -0.00234 0.00097

Ni14 moved by 0.00052 0.00051 0.01498
Si1 0.00001 -0.00259 0.00304
Si2 -0.00005 0.00200 -0.00222
Si3 -0.00003 -0.00089 -0.00097
Si4 -0.00002 0.00067 0.00230
Si5 0.00007 -0.00018 0.00262
Si6 0.00003 -0.00017 -0.00209
Si7 0.00001 -0.00237 0.00129
Si8 0.00006 0.00307 -0.00231
Si9 -0.00003 -0.00150 -0.00266
Si10 -0.00017 0.00119 0.00192
Si11 0.00021 0.00058 0.00393
Si12 -0.00013 0.00184 -0.00347
Si13 -0.00003 -0.00086 0.00079
Si14 0.00116 0.00128 0.02248
Si15 -0.00027 0.00272 0.00625
Si16 0.00000 0.00061 0.00090
Si17 -0.00006 -0.00065 -0.00011
Si18 0.00314 0.02603 0.01852
Si19 -0.00002 -0.00260 0.00441
Si20 -0.00001 0.00206 -0.00262
Si21 0.00011 -0.00132 -0.00132
Si22 0.00012 0.00212 0.00479
Si23 0.00009 -0.00275 0.00479
Si24 -0.00009 -0.00043 -0.00337
Ni1 -0.00008 0.00096 -0.00011
Ni2 0.00019 -0.00100 -0.00038
Ni3 -0.00013 0.00031 -0.00110
Ni4 0.00018 0.00064 -0.00062
Ni5 -0.00008 0.00077 0.00004
Ni6 0.00001 -0.00077 -0.00030
Ni7 0.00014 0.00175 0.00102
Ni8 -0.00011 0.00020 -0.00334
Ni9 -0.00002 0.00027 0.00090
Ni10 -0.00016 -0.00056 0.00022
Ni11 0.00005 0.00065 0.00098
Ni12 -0.00005 -0.00161 0.00274
Ni13 -0.00014 0.00099 0.00297
Ni14 -0.00475 0.01379 -0.16051
Ni15 0.00004 0.00022 -0.00121
Ni16 0.00024 0.00003 0.00000
Ni17 0.00178 -0.02073 -0.00727
Ni18 0.00003 0.00069 -0.00137
Ni19 0.00006 -0.00036 -0.00450
Ni20 -0.00015 -0.00028 -0.00013
Ni21 -0.00027 0.00713 0.02069
Ni22 -0.00056 -0.02210 0.04863
Ni23 -0.00009 0.00050 -0.00096
Ni24 0.00003 -0.00047 0.00032
In1 0.00014 0.00080 -0.00117
In2 -0.00023 -0.00067 0.00111
In3 -0.00015 0.00079 0.00079
In4 0.00002 -0.00437 -0.00455
In5 0.00013 -0.00043 -0.00037
In6 0.00024 -0.00128 0.00419
In7 -0.00036 -0.00170 0.00565
In8 -0.00007 -0.00348 -0.00094
In9 -0.00013 -0.00519 0.04320
In10 -0.00004 -0.00325 0.00452
In11 -0.00006 0.00025 0.00020
In12 0.00003 0.00715 0.00042
In13 0.00013 -0.00211 -0.01308
In14 -0.00001 0.00368 0.00472
In15 0.00004 0.00320 0.00065
In16 0.00004 -0.00226 0.00107

Ni14 moved by -0.00052 -0.00051 -0.01498
Si1 0.00001 -0.00280 0.00316
Si2 -0.00004 0.00216 -0.00242
Si3 -0.00003 -0.00111 -0.00092
Si4 -0.00004 0.00085 0.00229
Si5 0.00010 -0.00012 0.00279
Si6 0.00004 0.00003 -0.00216
Si7 0.00002 -0.00254 0.00140
Si8 0.00005 0.00316 -0.00201
Si9 -0.00002 -0.00158 -0.00283
Si10 -0.00018 0.00123 0.00200
Si11 0.00019 0.00046 0.00411
Si12 -0.00013 0.00214 -0.00323
Si13 -0.00004 0.00042 0.00309
Si14 -0.00131 0.00337 -0.02884
Si15 0.00020 -0.00430 -0.00990
Si16 -0.00001 -0.00041 0.00247
Si17 -0.00013 -0.00039 0.00474
Si18 -0.00268 -0.02500 -0.02276
Si19 -0.00008 -0.00314 -0.00007
Si20 -0.00001 0.00146 -0.00179
Si21 0.00011 -0.00145 -0.00014
Si22 0.00000 0.00090 0.00042
Si23 0.00009 -0.00081 0.00110
Si24 -0.00009 -0.00089 -0.00342
Ni1 -0.00007 0.00112 -0.00073
Ni2 0.00018 -0.00122 0.00004
Ni3 -0.00014 0.00057 -0.00135
Ni4 0.00018 0.00036 -0.00074
Ni5 -0.00009 0.00071 -0.00005
Ni6 0.00000 -0.00080 -0.00035
Ni7 0.00015 0.00192 0.00055
Ni8 -0.00010 0.00009 -0.00369
Ni9 -0.00001 0.00033 0.00107
Ni10 -0.00017 -0.00057 0.00012
Ni11 0.00006 0.00044 0.00113
Ni12 -0.00004 -0.00149 0.00276
Ni13 -0.00008 0.00015 -0.00415
Ni14 0.00475 -0.01570 0.16169
Ni15 0.00000 0.00049 -0.00097
Ni16 0.00024 0.00030 -0.00170
Ni17 -0.00176 0.02206 0.00681
Ni18 0.00000 -0.00142 0.00057
Ni19 0.00013 -0.00013 0.01192
Ni20 -0.00015 0.00004 -0.00109
Ni21 0.00047 -0.00900 -0.02010
Ni22 0.00037 0.02273 -0.04978
Ni23 -0.00010 0.00026 -0.00212
Ni24 -0.00001 -0.00045 -0.00253
In1 0.00017 0.00092 -0.00147
In2 -0.00025 -0.00081 0.00131
In3 -0.00016 -0.00042 0.00083
In4 0.00001 -0.00396 -0.00392
In5 0.00013 -0.00045 -0.00074
In6 0.00026 -0.00131 0.00425
In7 -0.00037 -0.00179 0.00572
In8 -0.00007 -0.00351 -0.00122
In9 0.00031 0.00619 -0.04121
In10 -0.00007 0.00158 -0.00139
In11 -0.00005 0.00028 -0.00021
In12 0.00004 0.00700 0.00067
In13 0.00013 -0.00196 -0.01296
In14 0.00000 0.00431 0.00349
In15 0.00004 0.00389 0.00158
In16 0.00005 -0.00238 0.00087

Ni15 moved by 0.01500 0.00000 0.00000
Si1 0.00001 -0.00269 0.00310
Si2 -0.00003 0.00208 -0.00232
Si3 -0.00005 -0.00101 -0.00094
Si4 -0.00003 0.00076 0.00230
Si5 0.00009 -0.00015 0.00271
Si6 0.00004 -0.00007 -0.00213
Si7 0.00001 -0.00246 0.00134
Si8 0.00006 0.00311 -0.00217
Si9 -0.00002 -0.00155 -0.00274
Si10 -0.00017 0.00121 0.00197
Si11 0.00022 0.00052 0.00402
Si12 -0.00014 0.00199 -0.00334
Si13 0.08287 -0.00211 0.00084
Si14 0.00003 0.00243 -0.00262
Si15 -0.00012 -0.00072 -0.00196
Si16 0.00177 0.00005 0.00189
Si17 -0.00218 -0.00049 0.00228
Si18 0.00030 0.00019 -0.00223
Si19 -0.00001 -0.00284 0.00223
Si20 0.08003 0.00358 -0.00106
Si21 0.00130 -0.00133 -0.00095
Si22 0.00005 0.00151 0.00266
Si23 0.00009 -0.00179 0.00294
Si24 -0.00246 -0.00068 -0.00335
Ni1 -0.00008 0.00104 -0.00042
Ni2 0.00020 -0.00111 -0.00017
Ni3 -0.00013 0.00043 -0.00122
Ni4 0.00018 0.00051 -0.00068
Ni5 -0.00009 0.00074 -0.00001
Ni6 0.00000 -0.00078 -0.00033
Ni7 0.00019 0.00184 0.00078
Ni8 -0.00011 0.00014 -0.00350
Ni9 -0.00001 0.00030 0.00099
Ni10 -0.00016 -0.00056 0.00017
Ni11 0.00005 0.00054 0.00105
Ni12 -0.00004 -0.00155 0.00275
Ni13 -0.01019 0.00057 -0.00050
Ni14 0.00025 -0.00082 -0.00023
Ni15 -0.11465 0.00045 -0.00112
Ni16 -0.03210 0.00016 -0.00087
Ni17 0.00011 0.00065 -0.00011
Ni18 0.00247 -0.00037 -0.00034
Ni19 0.00009 -0.00027 0.00359
Ni20 -0.01050 -0.00013 -0.00079
Ni21 -0.00005 -0.00038 0.00105
Ni22 -0.00007 -0.00043 0.00074
Ni23 0.00230 0.00036 -0.00154
Ni24 0.00002 -0.00051 -0.00110
In1 0.00016 0.00086 -0.00133
In2 -0.00025 -0.00074 0.00122
In3 -0.00014 0.00020 0.00080
In4 0.00002 -0.00418 -0.00423
In5 0.00012 -0.00044 -0.00056
In6 0.00028 -0.00129 0.00423
In7 -0.00031 -0.00175 0.00568
In8 -0.00007 -0.00350 -0.00108
In9 0.00016 0.00082 -0.00058
In10 0.00014 -0.00090 0.00147
In11 -0.00006 0.00027 0.00000
In12 -0.00016 0.00708 0.00055
In13 0.00050 -0.00203 -0.01302
In14 0.00001 0.00399 0.00412
In15 0.00003 0.00354 0.00112
In16 0.00024 -0.00231 0.00097

Ni15 moved by -0.01500 0.00000 0.00000
Si1 0.00002 -0.00270 0.00309
Si2 -0.00006 0.00208 -0.00232
Si3 -0.00001 -0.00100 -0.00095
Si4 -0.00004 0.00076 0.00230
Si5 0.00009 -0.00015 0.00270
Si6 0.00003 -0.00007 -0.00212
Si7 0.00003 -0.00246 0.00134
Si8 0.00005 0.00313 -0.00217
Si9 -0.00002 -0.00155 -0.00275
Si10 -0.00019 0.00121 0.00195
Si11 0.00018 0.00052 0.00402
Si12 -0.00013 0.00198 -0.00333
Si13 -0.08293 -0.00205 0.00082
Si14 -0.00001 0.00243 -0.00262
Si15 0.00004 -0.00072 -0.00195
Si16 -0.00177 0.00005 0.00186
Si17 0.00200 -0.00050 0.00230
Si18 -0.00007 0.00018 -0.00223
Si19 -0.00009 -0.00283 0.00223
Si20 -0.08006 0.00353 -0.00112
Si21 -0.00108 -0.00135 -0.00094
Si22 0.00006 0.00150 0.00265
Si23 0.00010 -0.00177 0.00293
Si24 0.00229 -0.00068 -0.00335
Ni1 -0.00007 0.00104 -0.00042
Ni2 0.00018 -0.00112 -0.00018
Ni3 -0.00014 0.00044 -0.00122
Ni4 0.00018 0.00050 -0.00068
Ni5 -0.00008 0.00074 -0.00001
Ni6 0.00001 -0.00079 -0.00032
Ni7 0.00010 0.00184 0.00079
Ni8 -0.00011 0.00014 -0.00352
Ni9 -0.00003 0.00030 0.00099
Ni10 -0.00016 -0.00056 0.00017
Ni11 0.00006 0.00054 0.00104
Ni12 -0.00005 -0.00154 0.00275
Ni13 0.00997 0.00057 -0.00050
Ni14 -0.00006 -0.00082 -0.00026
Ni15 0.11469 0.00042 -0.00102
Ni16 0.03258 0.00019 -0.00087
Ni17 -0.00018 0.00065 -0.00011
Ni18 -0.00244 -0.00037 -0.00036
Ni19 0.00011 -0.00026 0.00362
Ni20 0.01019 -0.00013 -0.00076
Ni21 0.00023 -0.00038 0.00105
Ni22 -0.00015 -0.00043 0.00074
Ni23 -0.00250 0.00036 -0.00155
Ni24 0.00001 -0.00051 -0.00111
In1 0.00015 0.00086 -0.00131
In2 -0.00023 -0.00074 0.00121
In3 -0.00017 0.00019 0.00080
In4 0.00001 -0.00418 -0.00422
In5 0.00014 -0.00043 -0.00056
In6 0.00022 -0.00130 0.00422
In7 -0.00042 -0.00174 0.00568
In8 -0.00008 -0.00350 -0.00108
In9 0.00003 0.00082 -0.00057
In10 -0.00025 -0.00090 0.00147
In11 -0.00004 0.00027 0.00000
In12 0.00023 0.00708 0.00054
In13 -0.00024 -0.00202 -0.01303
In14 -0.00002 0.00400 0.00412
In15 0.00004 0.00355 0.00111
In16 -0.00014 -0.00234 0.00098

Ni15 moved by 0.00000 0.01500 0.00001
Si1 0.00002 -0.00272 0.00309
Si2 -0.00004 0.00208 -0.00236
Si3 -0.00003 -0.00103 -0.00092
Si4 -0.00003 0.00077 0.00231
Si5 0.00009 -0.00016 0.00269
Si6 0.00004 -0.00006 -0.00212
Si7 0.00002 -0.00239 0.00135
Si8 0.00005 0.00315 -0.00219
Si9 -0.00002 -0.00156 -0.00275
Si10 -0.00018 0.00115 0.00205
Si11 0.00019 0.00053 0.00417
Si12 -0.00014 0.00199 -0.00329
Si13 -0.00006 0.02963 0.01607
Si14 0.00001 0.00243 -0.00268
Si15 -0.00004 -0.00070 -0.00199
Si16 0.00000 0.01236 -0.01940
Si17 -0.00010 0.00149 0.00290
Si18 0.00012 0.00028 -0.00193
Si19 -0.00005 -0.00290 0.00223
Si20 0.00002 0.03034 0.01294
Si21 0.00011 0.01124 -0.02026
Si22 0.00006 0.00144 0.00274
Si23 0.00009 -0.00180 0.00301
Si24 -0.00009 0.00069 -0.00226
Ni1 -0.00007 0.00105 -0.00047
Ni2 0.00019 -0.00115 -0.00006
Ni3 -0.00014 0.00044 -0.00121
Ni4 0.00018 0.00050 -0.00067
Ni5 -0.00009 0.00077 -0.00003
Ni6 0.00000 -0.00078 -0.00030
Ni7 0.00014 0.00176 0.00058
Ni8 -0.00011 0.00014 -0.00345
Ni9 -0.00001 0.00028 0.00106
Ni10 -0.00017 -0.00048 0.00003
Ni11 0.00005 0.00055 0.00101
Ni12 -0.00004 -0.00146 0.00261
Ni13 -0.00012 0.00644 0.00704
Ni14 0.00010 -0.00082 -0.00039
Ni15 -0.00001 -0.29763 -0.01147
Ni16 0.00024 0.19856 0.00668
Ni17 -0.00003 0.00053 -0.00040
Ni18 0.00003 -0.00056 -0.00228
Ni19 0.00009 -0.00026 0.00336
Ni20 -0.00015 0.00714 0.00919
Ni21 0.00009 -0.00023 0.00127
Ni22 -0.00011 -0.00039 0.00063
Ni23 -0.00011 -0.00039 -0.00356
Ni24 0.00001 -0.00053 -0.00120
In1 0.00015 0.00085 -0.00133
In2 -0.00024 -0.00074 0.00122
In3 -0.00015 0.00023 0.00085
In4 0.00002 -0.00420 -0.00421
In5 0.00013 -0.00044 -0.00058
In6 0.00025 -0.00157 0.00419
In7 -0.00036 -0.00176 0.00568
In8 -0.00007 -0.00349 -0.00110
In9 0.00010 0.00068 -0.00105
In10 -0.00005 -0.00054 0.00157
In11 -0.00005 0.00029 0.00003
In12 0.00003 0.00749 0.00058
In13 0.00013 -0.00196 -0.01295
In14 0.00000 0.00398 0.00413
In15 0.00003 0.00353 0.00109
In16 0.00006 -0.00210 0.00052

Ni15 moved by 0.00000 -0.01500 -0.00001
Si1 0.00001 -0.00267 0.00311
Si2 -0.00005 0.00208 -0.00227
Si3 -0.00002 -0.00098 -0.00097
Si4 -0.00003 0.00075 0.00229
Si5 0.00008 -0.00014 0.00271
Si6 0.00003 -0.00008 -0.00213
Si7 0.00002 -0.00253 0.00133
Si8 0.00005 0.00309 -0.00214
Si9 -0.00002 -0.00154 -0.00274
Si10 -0.00018 0.00127 0.00187
Si11 0.00021 0.00051 0.00388
Si12 -0.00012 0.00198 -0.00338
Si13 -0.00001 -0.03034 -0.01324
Si14 0.00001 0.00243 -0.00254
Si15 -0.00003 -0.00072 -0.00191
Si16 0.00000 -0.01219 0.02173
Si17 -0.00009 -0.00255 0.00157
Si18 0.00011 0.00009 -0.00252
Si19 -0.00005 -0.00278 0.00222
Si20 -0.00005 -0.02655 -0.01621
Si21 0.00011 -0.01399 0.01976
Si22 0.00005 0.00156 0.00256
Si23 0.00009 -0.00176 0.00286
Si24 -0.00009 -0.00200 -0.00437
Ni1 -0.00007 0.00104 -0.00037
Ni2 0.00019 -0.00108 -0.00028
Ni3 -0.00014 0.00044 -0.00123
Ni4 0.00018 0.00050 -0.00069
Ni5 -0.00008 0.00071 0.00001
Ni6 0.00001 -0.00078 -0.00035
Ni7 0.00015 0.00191 0.00099
Ni8 -0.00011 0.00015 -0.00358
Ni9 -0.00003 0.00031 0.00092
Ni10 -0.00016 -0.00064 0.00030
Ni11 0.00006 0.00054 0.00108
Ni12 -0.00005 -0.00163 0.00288
Ni13 -0.00011 -0.00563 -0.00881
Ni14 0.00009 -0.00083 -0.00012
Ni15 0.00005 0.29836 0.00934
Ni16 0.00023 -0.19818 -0.00850
Ni17 -0.00004 0.00078 0.00020
Ni18 0.00000 -0.00021 0.00171
Ni19 0.00011 -0.00027 0.00386
Ni20 -0.00016 -0.00706 -0.00991
Ni21 0.00009 -0.00053 0.00083
Ni22 -0.00011 -0.00047 0.00084
Ni23 -0.00008 0.00115 0.00034
Ni24 0.00001 -0.00050 -0.00101
In1 0.00016 0.00087 -0.00131
In2 -0.00024 -0.00074 0.00120
In3 -0.00016 0.00016 0.00077
In4 0.00002 -0.00415 -0.00424
In5 0.00013 -0.00044 -0.00055
In6 0.00024 -0.00102 0.00426
In7 -0.00037 -0.00174 0.00569
In8 -0.00007 -0.00351 -0.00106
In9 0.00009 0.00095 -0.00008
In10 -0.00005 -0.00124 0.00138
In11 -0.00006 0.00025 -0.00003
In12 0.00003 0.00666 0.00047
In13 0.00014 -0.00212 -0.01308
In14 -0.00001 0.00401 0.00411
In15 0.00004 0.00356 0.00114
In16 0.00004 -0.00252 0.00142

Ni15 moved by 0.00052 0.00051 0.01498
Si1 0.00001 -0.00272 0.00313
Si2 -0.00004 0.00210 -0.00256
Si3 -0.00003 -0.00104 -0.00107
Si4 -0.00003 0.00079 0.00223
Si5 0.00009 -0.00011 0.00267
Si6 0.00004 0.00007 -0.00214
Si7 0.00002 -0.00249 0.00123
Si8 0.00005 0.00313 -0.00213
Si9 -0.00002 -0.00154 -0.00279
Si10 -0.00018 0.00132 0.00206
Si11 0.00020 0.00064 0.00400
Si12 -0.00013 0.00198 -0.00331
Si13 0.00272 0.01738 0.01541
Si14 0.00001 0.00223 -0.00297
Si15 -0.00004 -0.00054 -0.00199
Si16 0.00006 -0.02161 0.04714
Si17 -0.00016 0.00173 -0.00028
Si18 0.00013 -0.00012 -0.00218
Si19 -0.00005 -0.00278 0.00200
Si20 0.00288 0.02025 0.01175
Si21 0.00013 -0.02468 0.04513
Si22 0.00006 0.00145 0.00264
Si23 0.00008 -0.00172 0.00284
Si24 -0.00016 0.00061 -0.00531
Ni1 -0.00008 0.00108 -0.00051
Ni2 0.00019 -0.00121 0.00000
Ni3 -0.00013 0.00047 -0.00129
Ni4 0.00018 0.00046 -0.00064
Ni5 -0.00008 0.00071 0.00014
Ni6 0.00000 -0.00083 -0.00020
Ni7 0.00015 0.00196 0.00064
Ni8 -0.00011 0.00014 -0.00362
Ni9 -0.00002 0.00040 0.00100
Ni10 -0.00017 -0.00074 0.00034
Ni11 0.00006 0.00051 0.00110
Ni12 -0.00004 -0.00167 0.00277
Ni13 -0.00045 0.01276 0.01941
Ni14 0.00010 -0.00097 -0.00040
Ni15 -0.00394 -0.02018 -0.14226
Ni16 -0.00086 0.00048 -0.03242
Ni17 -0.00003 0.00079 0.00028
Ni18 0.00009 -0.00042 0.00730
Ni19 0.00010 -0.00040 0.00377
Ni20 -0.00052 0.01547 0.02189
Ni21 0.00009 -0.00016 0.00130
Ni22 -0.00012 -0.00049 0.00078
Ni23 -0.00003 0.00026 0.00698
Ni24 0.00002 -0.00052 -0.00116
In1 0.00016 0.00091 -0.00138
In2 -0.00024 -0.00081 0.00123
In3 -0.00015 0.00019 0.00079
In4 0.00002 -0.00415 -0.00418
In5 0.00013 -0.00043 -0.00059
In6 0.00026 -0.00123 0.00396
In7 -0.00037 -0.00198 0.00563
In8 -0.00007 -0.00351 -0.00111
In9 0.00010 0.00022 -0.00030
In10 -0.00005 -0.00132 0.00130
In11 -0.00006 0.00030 -0.00002
In12 0.00004 0.00703 0.00038
In13 0.00014 -0.00221 -0.01324
In14 0.00000 0.00401 0.00408
In15 0.00003 0.00358 0.00116
In16 0.00006 -0.00282 0.00161

Ni15 moved by -0.00052 -0.00051 -0.01498
Si1 0.00001 -0.00268 0.00307
Si2 -0.00005 0.00206 -0.00208
Si3 -0.00003 -0.00097 -0.00081
Si4 -0.00003 0.00073 0.00237
Si5 0.00009 -0.00020 0.00274
Si6 0.00003 -0.00021 -0.00211
Si7 0.00002 -0.00242 0.00143
Si8 0.00005 0.00311 -0.00221
Si9 -0.00002 -0.00156 -0.00270
Si10 -0.00018 0.00109 0.00187
Si11 0.00020 0.00039 0.00406
Si12 -0.00013 0.00199 -0.00336
Si13 -0.00297 -0.01815 -0.01136
Si14 0.00001 0.00263 -0.00224
Si15 -0.00003 -0.00088 -0.00192
Si16 -0.00005 0.02382 -0.04687
Si17 -0.00002 -0.00273 0.00471
Si18 0.00010 0.00049 -0.00230
Si19 -0.00005 -0.00288 0.00246
Si20 -0.00272 -0.01635 -0.01628
Si21 0.00008 0.01992 -0.04373
Si22 0.00005 0.00156 0.00266
Si23 0.00010 -0.00183 0.00302
Si24 -0.00001 -0.00193 -0.00127
Ni1 -0.00007 0.00101 -0.00034
Ni2 0.00018 -0.00103 -0.00032
Ni3 -0.00014 0.00041 -0.00115
Ni4 0.00018 0.00055 -0.00072
Ni5 -0.00009 0.00077 -0.00016
Ni6 0.00001 -0.00074 -0.00044
Ni7 0.00015 0.00171 0.00093
Ni8 -0.00011 0.00014 -0.00341
Ni9 -0.00002 0.00019 0.00100
Ni10 -0.00016 -0.00037 -0.00002
Ni11 0.00005 0.00058 0.00100
Ni12 -0.00004 -0.00142 0.00272
Ni13 0.00025 -0.01284 -0.02206
Ni14 0.00008 -0.00066 -0.00017
Ni15 0.00399 0.02071 0.14008
Ni16 0.00134 -0.00015 0.03075
Ni17 -0.00004 0.00051 -0.00044
Ni18 -0.00007 -0.00039 -0.00790
Ni19 0.00010 -0.00012 0.00345
Ni20 0.00020 -0.01440 -0.02170
Ni21 0.00009 -0.00059 0.00078
Ni22 -0.00011 -0.00039 0.00070
Ni23 -0.00016 0.00056 -0.01010
Ni24 0.00001 -0.00051 -0.00104
In1 0.00015 0.00082 -0.00127
In2 -0.00024 -0.00068 0.00119
In3 -0.00016 0.00021 0.00082
In4 0.00002 -0.00419 -0.00427
In5 0.00013 -0.00045 -0.00054
In6 0.00024 -0.00138 0.00449
In7 -0.00036 -0.00151 0.00574
In8 -0.00007 -0.00348 -0.00105
In9 0.00009 0.00143 -0.00081
In10 -0.00005 -0.00050 0.00168
In11 -0.00005 0.00024 0.00002
In12 0.00003 0.00713 0.00069
In13 0.00012 -0.00184 -0.01281
In14 -0.00001 0.00398 0.00415
In15 0.00004 0.00351 0.00107
In16 0.00003 -0.00180 0.00032

Ni16 moved by 0.01500 0.00000 0.00000
Si1 0.00002 -0.00270 0.00310
Si2 -0.00007 0.00208 -0.00231
Si3 0.00001 -0.00100 -0.00095
Si4 -0.00004 0.00076 0.00230
Si5 0.00010 -0.00015 0.00270
Si6 0.00002 -0.00007 -0.00213
Si7 0.00000 -0.00245 0.00134
Si8 0.00006 0.00313 -0.00216
Si9 -0.00003 -0.00155 -0.00274
Si10 -0.00019 0.00121 0.00196
Si11 0.00020 0.00052 0.00401
Si12 -0.00013 0.00198 -0.00334
Si13 0.05491 0.00117 0.00126
Si14 0.00006 0.00243 -0.00262
Si15 0.00000 -0.00072 -0.00196
Si16 0.00725 0.00010 0.00183
Si17 0.00132 -0.00050 0.00243
Si18 0.00034 0.00018 -0.00222
Si19 0.00000 -0.00284 0.00222
Si20 0.04931 0.00052 -0.00153
Si21 0.00680 -0.00138 -0.00088
Si22 0.00007 0.00150 0.00265
Si23 0.00007 -0.00178 0.00293
Si24 0.00229 -0.00068 -0.00346
Ni1 -0.00008 0.00104 -0.00041
Ni2 0.00020 -0.00111 -0.00018
Ni3 -0.00014 0.00044 -0.00122
Ni4 0.00017 0.00050 -0.00068
Ni5 -0.00009 0.00074 0.00000
Ni6 0.00001 -0.00078 -0.00032
Ni7 0.00009 0.00184 0.00079
Ni8 -0.00011 0.00014 -0.00352
Ni9 -0.00001 0.00029 0.00098
Ni10 -0.00014 -0.00056 0.00017
Ni11 0.00006 0.00054 0.00105
Ni12 -0.00004 -0.00155 0.00275
Ni13 -0.01406 0.00052 -0.00045
Ni14 0.00019 -0.00082 -0.00026
Ni15 -0.03232 0.00035 -0.00111
Ni16 -0.06167 0.00005 -0.00087
Ni17 0.00008 0.00065 -0.00012
Ni18 -0.00055 -0.00044 -0.00041
Ni19 0.00010 -0.00026 0.00362
Ni20 -0.01330 -0.00007 -0.00080
Ni21 0.00013 -0.00038 0.00106
Ni22 -0.00004 -0.00043 0.00074
Ni23 -0.00030 0.00042 -0.00150
Ni24 0.00000 -0.00052 -0.00111
In1 0.00014 0.00086 -0.00132
In2 -0.00023 -0.00074 0.00121
In3 -0.00018 0.00019 0.00080
In4 0.00001 -0.00417 -0.00423
In5 0.00014 -0.00043 -0.00056
In6 0.00022 -0.00129 0.00422
In7 -0.00041 -0.00175 0.00569
In8 -0.00006 -0.00350 -0.00108
In9 0.00076 0.00081 -0.00058
In10 -0.00092 -0.00088 0.00147
In11 -0.00004 0.00026 0.00000
In12 0.00006 0.00707 0.00053
In13 -0.00070 -0.00205 -0.01301
In14 -0.00001 0.00400 0.00412
In15 0.00003 0.00355 0.00112
In16 0.00061 -0.00232 0.00098

Ni16 moved by -0.01500 0.00000 0.00000
Si1 0.00000 -0.00269 0.00310
Si2 -0.00002 0.00208 -0.00232
Si3 -0.00006 -0.00100 -0.00094
Si4 -0.00002 0.00076 0.00230
Si5 0.00008 -0.00015 0.00270
Si6 0.00004 -0.00007 -0.00212
Si7 0.00004 -0.00246 0.00133
Si8 0.00004 0.00311 -0.00217
Si9 -0.00002 -0.00155 -0.00275
Si10 -0.00017 0.00121 0.00196
Si11 0.00020 0.00052 0.00403
Si12 -0.00013 0.00199 -0.00334
Si13 -0.05498 0.00127 0.00124
Si14 -0.00004 0.00243 -0.00261
Si15 -0.00007 -0.00072 -0.00195
Si16 -0.00726 0.00011 0.00183
Si17 -0.00150 -0.00050 0.00239
Si18 -0.00011 0.00020 -0.00221
Si19 -0.00009 -0.00284 0.00223
Si20 -0.04934 0.00040 -0.00151
Si21 -0.00658 -0.00138 -0.00090
Si22 0.00004 0.00150 0.00265
Si23 0.00011 -0.00178 0.00294
Si24 -0.00246 -0.00067 -0.00346
Ni1 -0.00007 0.00104 -0.00042
Ni2 0.00018 -0.00112 -0.00017
Ni3 -0.00013 0.00044 -0.00122
Ni4 0.00019 0.00050 -0.00068
Ni5 -0.00008 0.00074 -0.00001
Ni6 0.00000 -0.00078 -0.00033
Ni7 0.00021 0.00183 0.00079
Ni8 -0.00010 0.00014 -0.00351
Ni9 -0.00002 0.00030 0.00100
Ni10 -0.00019 -0.00056 0.00016
Ni11 0.00005 0.00055 0.00105
Ni12 -0.00005 -0.00155 0.00275
Ni13 0.01383 0.00052 -0.00047
Ni14 -0.00001 -0.00082 -0.00024
Ni15 0.03236 0.00037 -0.00112
Ni16 0.06215 0.00004 -0.00084
Ni17 -0.00015 0.00065 -0.00012
Ni18 0.00057 -0.00044 -0.00038
Ni19 0.00010 -0.00027 0.00361
Ni20 0.01299 -0.00009 -0.00081
Ni21 0.00005 -0.00039 0.00105
Ni22 -0.00019 -0.00042 0.00073
Ni23 0.00010 0.00044 -0.00147
Ni24 0.00003 -0.00051 -0.00111
In1 0.00017 0.00087 -0.00132
In2 -0.00025 -0.00074 0.00122
In3 -0.00014 0.00020 0.00081
In4 0.00002 -0.00418 -0.00422
In5 0.00013 -0.00044 -0.00056
In6 0.00027 -0.00130 0.00422
In7 -0.00032 -0.00174 0.00568
In8 -0.00008 -0.00350 -0.00108
In9 -0.00057 0.00082 -0.00058
In10 0.00081 -0.00089 0.00147
In11 -0.00006 0.00028 0.00000
In12 0.00000 0.00708 0.00054
In13 0.00097 -0.00205 -0.01301
In14 0.00001 0.00399 0.00412
In15 0.00004 0.00354 0.00111
In16 -0.00052 -0.00231 0.00099

Ni16 moved by 0.00000 0.01500 0.00001
Si1 0.00001 -0.00269 0.00311
Si2 -0.00005 0.00209 -0.00236
Si3 -0.00003 -0.00099 -0.00099
Si4 -0.00003 0.00076 0.00223
Si5 0.00009 -0.00011 0.00271
Si6 0.00003 0.00001 -0.00218
Si7 0.00002 -0.00252 0.00134
Si8 0.00005 0.00310 -0.00213
Si9 -0.00002 -0.00154 -0.00277
Si10 -0.00018 0.00130 0.00199
Si11 0.00021 0.00055 0.00384
Si12 -0.00013 0.00198 -0.00336
Si13 -0.00006 0.02666 -0.00768
Si14 0.00001 0.00228 -0.00271
Si15 -0.00003 -0.00061 -0.00171
Si16 0.00000 0.01263 0.01310
Si17 -0.00009 0.00102 0.00362
Si18 0.00011 0.00006 -0.00218
Si19 -0.00005 -0.00268 0.00213
Si20 0.00004 0.02502 -0.01094
Si21 0.00011 0.00928 0.00863
Si22 0.00005 0.00152 0.00267
Si23 0.00010 -0.00171 0.00279
Si24 -0.00009 0.00114 -0.00218
Ni1 -0.00007 0.00104 -0.00036
Ni2 0.00019 -0.00108 -0.00024
Ni3 -0.00013 0.00045 -0.00124
Ni4 0.00018 0.00050 -0.00067
Ni5 -0.00008 0.00070 0.00017
Ni6 0.00000 -0.00081 -0.00029
Ni7 0.00015 0.00187 0.00089
Ni8 -0.00011 0.00015 -0.00363
Ni9 -0.00003 0.00037 0.00086
Ni10 -0.00016 -0.00078 0.00037
Ni11 0.00006 0.00052 0.00111
Ni12 -0.00004 -0.00163 0.00272
Ni13 -0.00012 0.00650 -0.02382
Ni14 0.00009 -0.00081 -0.00039
Ni15 0.00003 0.19872 -0.00750
Ni16 0.00019 -0.29206 0.04372
Ni17 -0.00004 0.00086 -0.00031
Ni18 0.00000 0.00197 0.00018
Ni19 0.00011 -0.00033 0.00392
Ni20 -0.00014 0.00640 -0.02259
Ni21 0.00009 -0.00034 0.00101
Ni22 -0.00011 -0.00055 0.00090
Ni23 -0.00008 0.00291 -0.00050
Ni24 0.00001 -0.00051 -0.00113
In1 0.00015 0.00087 -0.00137
In2 -0.00024 -0.00075 0.00120
In3 -0.00016 0.00014 0.00077
In4 0.00002 -0.00415 -0.00422
In5 0.00013 -0.00044 -0.00057
In6 0.00024 -0.00115 0.00414
In7 -0.00037 -0.00180 0.00570
In8 -0.00007 -0.00351 -0.00108
In9 0.00010 0.00080 -0.00056
In10 -0.00006 -0.00100 0.00201
In11 -0.00005 0.00026 -0.00002
In12 0.00003 0.00678 0.00053
In13 0.00013 -0.00192 -0.01257
In14 0.00000 0.00402 0.00412
In15 0.00003 0.00359 0.00116
In16 0.00004 -0.00234 0.00063

Ni16 moved by 0.00000 -0.01500 -0.00001
Si1 0.00001 -0.00270 0.00308
Si2 -0.00004 0.00206 -0.00227
Si3 -0.00003 -0.00102 -0.00089
Si4 -0.00003 0.00076 0.00237
Si5 0.00009 -0.00019 0.00270
Si6 0.00004 -0.00015 -0.00207
Si7 0.00002 -0.00239 0.00133
Si8 0.00005 0.00313 -0.00220
Si9 -0.00002 -0.00155 -0.00272
Si10 -0.00018 0.00112 0.00194
Si11 0.00019 0.00049 0.00420
Si12 -0.00013 0.00199 -0.00332
Si13 -0.00001 -0.02620 0.01065
Si14 0.00001 0.00258 -0.00253
Si15 -0.00004 -0.00083 -0.00218
Si16 -0.00001 -0.01271 -0.01069
Si17 -0.00009 -0.00206 0.00111
Si18 0.00013 0.00031 -0.00224
Si19 -0.00005 -0.00300 0.00232
Si20 -0.00007 -0.02233 0.00749
Si21 0.00011 -0.01181 -0.00932
Si22 0.00006 0.00149 0.00263
Si23 0.00009 -0.00185 0.00308
Si24 -0.00008 -0.00244 -0.00469
Ni1 -0.00007 0.00104 -0.00048
Ni2 0.00019 -0.00115 -0.00011
Ni3 -0.00014 0.00043 -0.00120
Ni4 0.00018 0.00050 -0.00070
Ni5 -0.00009 0.00078 -0.00019
Ni6 0.00001 -0.00076 -0.00037
Ni7 0.00014 0.00180 0.00070
Ni8 -0.00011 0.00014 -0.00340
Ni9 -0.00001 0.00022 0.00113
Ni10 -0.00017 -0.00034 -0.00004
Ni11 0.00005 0.00056 0.00098
Ni12 -0.00004 -0.00146 0.00278
Ni13 -0.00011 -0.00542 0.02193
Ni14 0.00009 -0.00083 -0.00012
Ni15 0.00001 -0.19803 0.00541
Ni16 0.00028 0.29244 -0.04535
Ni17 -0.00003 0.00045 0.00007
Ni18 0.00002 -0.00274 -0.00093
Ni19 0.00009 -0.00020 0.00331
Ni20 -0.00016 -0.00661 0.02189
Ni21 0.00009 -0.00043 0.00109
Ni22 -0.00011 -0.00030 0.00056
Ni23 -0.00011 -0.00215 -0.00253
Ni24 0.00001 -0.00051 -0.00108
In1 0.00015 0.00086 -0.00127
In2 -0.00024 -0.00072 0.00123
In3 -0.00015 0.00025 0.00085
In4 0.00002 -0.00419 -0.00423
In5 0.00013 -0.00044 -0.00056
In6 0.00025 -0.00144 0.00430
In7 -0.00036 -0.00168 0.00566
In8 -0.00007 -0.00348 -0.00108
In9 0.00009 0.00081 -0.00061
In10 -0.00005 -0.00076 0.00093
In11 -0.00006 0.00028 0.00002
In12 0.00004 0.00737 0.00052
In13 0.00013 -0.00218 -0.01345
In14 -0.00001 0.00397 0.00411
In15 0.00004 0.00350 0.00108
In16 0.00006 -0.00228 0.00134

Ni16 moved by 0.00052 0.00051 0.01498
Si1 0.00001 -0.00269 0.00306
Si2 -0.00004 0.00202 -0.00222
Si3 -0.00003 -0.00097 -0.00093
Si4 -0.00003 0.00073 0.00237
Si5 0.00009 -0.00018 0.00271
Si6 0.00003 -0.00014 -0.00202
Si7 0.00002 -0.00238 0.00110
Si8 0.00005 0.00311 -0.00218
Si9 -0.00002 -0.00153 -0.00270
Si10 -0.00018 0.00121 0.00185
Si11 0.00020 0.00027 0.00378
Si12 -0.00013 0.00200 -0.00340
Si13 0.00183 -0.00865 0.01582
Si14 0.00001 0.00259 -0.00277
Si15 -0.00004 -0.00096 -0.00263
Si16 0.00024 0.01205 0.02525
Si17 -0.00005 -0.00058 0.00910
Si18 0.00013 0.00034 -0.00172
Si19 -0.00005 -0.00299 0.00227
Si20 0.00172 -0.00686 0.01159
Si21 0.00033 0.00830 0.02025
Si22 0.00006 0.00160 0.00244
Si23 0.00009 -0.00195 0.00296
Si24 0.00000 -0.00074 0.00332
Ni1 -0.00007 0.00104 -0.00044
Ni2 0.00018 -0.00110 -0.00025
Ni3 -0.00013 0.00042 -0.00120
Ni4 0.00017 0.00051 -0.00069
Ni5 -0.00009 0.00079 -0.00018
Ni6 0.00001 -0.00076 -0.00036
Ni7 0.00015 0.00200 0.00105
Ni8 -0.00011 0.00014 -0.00341
Ni9 -0.00001 0.00017 0.00107
Ni10 -0.00017 -0.00039 0.00031
Ni11 0.00005 0.00057 0.00102
Ni12 -0.00004 -0.00149 0.00316
Ni13 -0.00059 -0.02632 0.04749
Ni14 0.00010 -0.00046 0.00057
Ni15 -0.00108 0.01471 -0.03323
Ni16 -0.00186 0.03488 -0.16126
Ni17 -0.00003 0.00081 0.00091
Ni18 -0.00001 -0.00162 0.00246
Ni19 0.00010 -0.00026 0.00362
Ni20 -0.00063 -0.02734 0.04985
Ni21 0.00008 -0.00052 0.00109
Ni22 -0.00010 -0.00017 0.00073
Ni23 -0.00012 -0.00073 0.00253
Ni24 0.00001 -0.00051 -0.00100
In1 0.00016 0.00086 -0.00123
In2 -0.00025 -0.00076 0.00120
In3 -0.00016 0.00017 0.00076
In4 0.00002 -0.00418 -0.00426
In5 0.00013 -0.00044 -0.00054
In6 0.00025 -0.00078 0.00467
In7 -0.00036 -0.00186 0.00572
In8 -0.00007 -0.00347 -0.00106
In9 0.00011 -0.00002 -0.00027
In10 -0.00008 0.00084 0.00067
In11 -0.00006 0.00024 -0.00003
In12 0.00004 0.00742 0.00036
In13 0.00010 -0.00008 -0.01395
In14 -0.00001 0.00402 0.00418
In15 0.00004 0.00360 0.00113
In16 0.00007 -0.00352 0.00154

Ni16 moved by -0.00052 -0.00051 -0.01498
Si1 0.00002 -0.00270 0.00313
Si2 -0.00005 0.00213 -0.00242
Si3 -0.00003 -0.00103 -0.00096
Si4 -0.00003 0.00078 0.00223
Si5 0.00009 -0.00013 0.00270
Si6 0.00003 -0.00001 -0.00224
Si7 0.00002 -0.00252 0.00157
Si8 0.00005 0.00312 -0.00215
Si9 -0.00002 -0.00156 -0.00279
Si10 -0.00018 0.00120 0.00207
Si11 0.00020 0.00077 0.00426
Si12 -0.00013 0.00197 -0.00327
Si13 -0.00201 0.00861 -0.01190
Si14 0.00001 0.00227 -0.00246
Si15 -0.00004 -0.00048 -0.00126
Si16 -0.00025 -0.01345 -0.02400
Si17 -0.00014 -0.00041 -0.00424
Si18 0.00011 0.00004 -0.00268
Si19 -0.00005 -0.00269 0.00218
Si20 -0.00163 0.00993 -0.01600
Si21 -0.00011 -0.00966 -0.01986
Si22 0.00005 0.00141 0.00287
Si23 0.00010 -0.00161 0.00291
Si24 -0.00017 -0.00063 -0.01027
Ni1 -0.00007 0.00105 -0.00039
Ni2 0.00019 -0.00112 -0.00011
Ni3 -0.00014 0.00046 -0.00123
Ni4 0.00018 0.00050 -0.00067
Ni5 -0.00008 0.00069 0.00017
Ni6 0.00000 -0.00081 -0.00030
Ni7 0.00015 0.00167 0.00054
Ni8 -0.00011 0.00015 -0.00363
Ni9 -0.00002 0.00043 0.00092
Ni10 -0.00016 -0.00073 0.00002
Ni11 0.00006 0.00052 0.00107
Ni12 -0.00004 -0.00162 0.00235
Ni13 0.00039 0.02924 -0.05140
Ni14 0.00008 -0.00119 -0.00110
Ni15 0.00112 -0.01395 0.03091
Ni16 0.00234 -0.03434 0.15983
Ni17 -0.00004 0.00050 -0.00117
Ni18 0.00003 0.00086 -0.00335
Ni19 0.00010 -0.00027 0.00362
Ni20 0.00030 0.02536 -0.04844
Ni21 0.00009 -0.00024 0.00103
Ni22 -0.00012 -0.00067 0.00073
Ni23 -0.00007 0.00147 -0.00541
Ni24 0.00002 -0.00051 -0.00122
In1 0.00015 0.00086 -0.00140
In2 -0.00024 -0.00072 0.00123
In3 -0.00016 0.00022 0.00085
In4 0.00002 -0.00417 -0.00418
In5 0.00013 -0.00043 -0.00058
In6 0.00024 -0.00181 0.00375
In7 -0.00037 -0.00163 0.00565
In8 -0.00007 -0.00353 -0.00110
In9 0.00008 0.00162 -0.00094
In10 -0.00003 -0.00259 0.00224
In11 -0.00005 0.00030 0.00003
In12 0.00002 0.00672 0.00071
In13 0.00017 -0.00404 -0.01205
In14 0.00000 0.00397 0.00405
In15 0.00003 0.00349 0.00110
In16 0.00002 -0.00108 0.00047

Ni17 moved by 0.01500 0.00000 0.00000
Si1 0.00003 -0.00269 0.00309
Si2 -0.00005 0.00208 -0.00231
Si3 -0.00002 -0.00100 -0.00094
Si4 -0.00004 0.00075 0.00229
Si5 0.00011 -0.00016 0.00270
Si6 0.00003 -0.00007 -0.00213
Si7 0.00004 -0.00245 0.00134
Si8 0.00004 0.00311 -0.00217
Si9 -0.00001 -0.00154 -0.00274
Si10 -0.00017 0.00121 0.00197
Si11 0.00020 0.00051 0.00401
Si12 -0.00011 0.00198 -0.00334
Si13 -0.00004 -0.00021 0.00195
Si14 0.00185 0.00248 -0.00265
Si15 0.06112 -0.00195 -0.00328
Si16 0.00061 0.00011 0.00167
Si17 -0.00136 -0.00053 0.00231
Si18 -0.00205 0.00031 -0.00227
Si19 0.00076 -0.00282 0.00226
Si20 -0.00013 0.00174 -0.00219
Si21 0.00016 -0.00138 -0.00074
Si22 -0.00007 0.00150 0.00266
Si23 0.00049 -0.00179 0.00294
Si24 -0.00002 -0.00066 -0.00339
Ni1 -0.00007 0.00104 -0.00041
Ni2 0.00019 -0.00111 -0.00018
Ni3 -0.00012 0.00043 -0.00122
Ni4 0.00016 0.00051 -0.00068
Ni5 -0.00009 0.00074 -0.00002
Ni6 -0.00001 -0.00078 -0.00032
Ni7 0.00013 0.00183 0.00079
Ni8 -0.00009 0.00015 -0.00352
Ni9 -0.00002 0.00030 0.00099
Ni10 -0.00016 -0.00056 0.00016
Ni11 0.00004 0.00054 0.00105
Ni12 -0.00004 -0.00155 0.00275
Ni13 0.00013 0.00056 -0.00064
Ni14 0.05121 0.00043 -0.00096
Ni15 0.00017 0.00036 -0.00111
Ni16 0.00035 0.00017 -0.00087
Ni17 -0.13832 0.00011 0.00139
Ni18 0.00250 -0.00038 -0.00032
Ni19 0.00048 -0.00026 0.00359
Ni20 -0.00014 -0.00011 -0.00063
Ni21 0.00253 -0.00035 0.00107
Ni22 -0.00065 -0.00043 0.00070
Ni23 -0.00013 0.00036 -0.00154
Ni24 -0.00060 -0.00051 -0.00112
In1 0.00014 0.00086 -0.00131
In2 -0.00023 -0.00073 0.00121
In3 -0.00028 0.00020 0.00081
In4 0.00006 -0.00417 -0.00423
In5 0.00011 -0.00044 -0.00056
In6 0.00024 -0.00131 0.00423
In7 -0.00035 -0.00173 0.00568
In8 -0.00003 -0.00349 -0.00108
In9 0.02121 0.00115 0.00005
In10 0.00022 -0.00090 0.00142
In11 -0.00007 0.00027 0.00000
In12 0.00004 0.00708 0.00054
In13 0.00009 -0.00206 -0.01301
In14 -0.00004 0.00399 0.00413
In15 0.00004 0.00354 0.00112
In16 0.00007 -0.00230 0.00097

Ni17 moved by -0.01500 0.00000 0.00000
Si1 0.00000 -0.00270 0.00310
Si2 -0.00004 0.00208 -0.00232
Si3 -0.00003 -0.00100 -0.00095
Si4 -0.00003 0.00077 0.00230
Si5 0.00007 -0.00015 0.00270
Si6 0.00003 -0.00008 -0.00212
Si7 0.00000 -0.00245 0.00134
Si8 0.00006 0.00312 -0.00217
Si9 -0.00003 -0.00155 -0.00275
Si10 -0.00018 0.00121 0.00196
Si11 0.00020 0.00053 0.00403
Si12 -0.00015 0.00199 -0.00334
Si13 -0.00002 -0.00023 0.00195
Si14 -0.00183 0.00252 -0.00263
Si15 -0.06119 -0.00200 -0.00329
Si16 -0.00062 0.00010 0.00169
Si17 0.00118 -0.00051 0.00229
Si18 0.00228 0.00037 -0.00230
Si19 -0.00085 -0.00286 0.00225
Si20 0.00010 0.00175 -0.00220
Si21 0.00007 -0.00138 -0.00074
Si22 0.00018 0.00151 0.00265
Si23 -0.00031 -0.00179 0.00295
Si24 -0.00016 -0.00066 -0.00339
Ni1 -0.00007 0.00105 -0.00042
Ni2 0.00019 -0.00111 -0.00017
Ni3 -0.00015 0.00044 -0.00122
Ni4 0.00020 0.00050 -0.00068
Ni5 -0.00008 0.00074 0.00000
Ni6 0.00002 -0.00079 -0.00033
Ni7 0.00016 0.00184 0.00078
Ni8 -0.00012 0.00014 -0.00351
Ni9 -0.00002 0.00029 0.00099
Ni10 -0.00017 -0.00056 0.00016
Ni11 0.00007 0.00055 0.00104
Ni12 -0.00005 -0.00155 0.00275
Ni13 -0.00036 0.00056 -0.00065
Ni14 -0.05103 0.00043 -0.00098
Ni15 -0.00012 0.00036 -0.00110
Ni16 0.00013 0.00017 -0.00087
Ni17 0.13825 0.00010 0.00142
Ni18 -0.00248 -0.00038 -0.00032
Ni19 -0.00028 -0.00024 0.00362
Ni20 -0.00016 -0.00013 -0.00060
Ni21 -0.00236 -0.00038 0.00108
Ni22 0.00042 -0.00041 0.00071
Ni23 -0.00006 0.00038 -0.00154
Ni24 0.00063 -0.00052 -0.00111
In1 0.00017 0.00087 -0.00133
In2 -0.00025 -0.00075 0.00121
In3 -0.00003 0.00019 0.00081
In4 -0.00003 -0.00418 -0.00422
In5 0.00015 -0.00043 -0.00056
In6 0.00026 -0.00129 0.00422
In7 -0.00038 -0.00175 0.00569
In8 -0.00011 -0.00350 -0.00109
In9 -0.02102 0.00116 0.00004
In10 -0.00033 -0.00091 0.00144
In11 -0.00004 0.00027 0.00000
In12 0.00003 0.00707 0.00054
In13 0.00018 -0.00203 -0.01301
In14 0.00003 0.00400 0.00411
In15 0.00003 0.00355 0.00112
In16 0.00002 -0.00233 0.00097

Ni17 moved by 0.00000 0.01500 0.00001
Si1 0.00001 -0.00268 0.00310
Si2 -0.00004 0.00210 -0.00230
Si3 -0.00003 -0.00098 -0.00096
Si4 -0.00003 0.00078 0.00228
Si5 0.00009 -0.00015 0.00268
Si6 0.00003 -0.00007 -0.00215
Si7 0.00002 -0.00245 0.00134
Si8 0.00005 0.00312 -0.00213
Si9 -0.00002 -0.00154 -0.00273
Si10 -0.00018 0.00123 0.00194
Si11 0.00020 0.00050 0.00397
Si12 -0.00013 0.00197 -0.00347
Si13 -0.00003 -0.00004 0.00191
Si14 0.00001 0.00052 -0.00288
Si15 -0.00002 0.02161 0.01741
Si16 0.00000 0.00038 0.00196
Si17 -0.00009 -0.00118 0.00165
Si18 0.00012 0.09697 0.00628
Si19 -0.00005 -0.00236 0.00194
Si20 -0.00001 0.00173 -0.00241
Si21 0.00011 -0.00143 -0.00076
Si22 0.00006 0.00118 0.00279
Si23 0.00009 -0.00170 0.00297
Si24 -0.00008 -0.00065 -0.00332
Ni1 -0.00007 0.00104 -0.00039
Ni2 0.00019 -0.00112 -0.00020
Ni3 -0.00014 0.00042 -0.00125
Ni4 0.00018 0.00048 -0.00064
Ni5 -0.00009 0.00074 0.00004
Ni6 0.00001 -0.00078 -0.00030
Ni7 0.00015 0.00189 0.00075
Ni8 -0.00011 0.00019 -0.00354
Ni9 -0.00002 0.00030 0.00093
Ni10 -0.00016 -0.00061 0.00022
Ni11 0.00005 0.00053 0.00110
Ni12 -0.00004 -0.00156 0.00279
Ni13 -0.00011 0.00044 0.00040
Ni14 0.00009 0.03674 -0.02348
Ni15 0.00002 0.00024 -0.00095
Ni16 0.00024 0.00038 -0.00072
Ni17 -0.00006 -0.16050 -0.00866
Ni18 0.00001 0.00041 -0.00030
Ni19 0.00010 -0.00039 0.00376
Ni20 -0.00015 -0.00013 -0.00050
Ni21 0.00009 -0.00054 0.00114
Ni22 -0.00012 0.00183 -0.00054
Ni23 -0.00010 0.00040 -0.00155
Ni24 0.00002 -0.00029 -0.00123
In1 0.00016 0.00087 -0.00132
In2 -0.00025 -0.00075 0.00121
In3 -0.00015 0.00020 0.00097
In4 0.00002 -0.00416 -0.00416
In5 0.00014 -0.00046 -0.00054
In6 0.00025 -0.00130 0.00425
In7 -0.00037 -0.00173 0.00568
In8 -0.00008 -0.00345 -0.00098
In9 0.00008 0.00208 0.01211
In10 -0.00006 0.00135 -0.00727
In11 -0.00005 0.00014 -0.00008
In12 0.00004 0.00704 0.00053
In13 0.00013 -0.00209 -0.01295
In14 -0.00001 0.00404 0.00415
In15 0.00004 0.00356 0.00140
In16 0.00004 -0.00227 0.00099

Ni17 moved by 0.00000 -0.01500 -0.00001
Si1 0.00001 -0.00271 0.00309
Si2 -0.00004 0.00206 -0.00233
Si3 -0.00003 -0.00102 -0.00093
Si4 -0.00003 0.00074 0.00232
Si5 0.00009 -0.00015 0.00272
Si6 0.00004 -0.00007 -0.00211
Si7 0.00002 -0.00246 0.00134
Si8 0.00005 0.00312 -0.00220
Si9 -0.00002 -0.00155 -0.00277
Si10 -0.00018 0.00118 0.00199
Si11 0.00020 0.00054 0.00407
Si12 -0.00013 0.00200 -0.00320
Si13 -0.00003 -0.00041 0.00197
Si14 0.00001 0.00457 -0.00262
Si15 -0.00005 -0.02340 -0.02211
Si16 -0.00001 -0.00018 0.00137
Si17 -0.00009 0.00016 0.00299
Si18 0.00011 -0.09953 -0.01063
Si19 -0.00005 -0.00335 0.00258
Si20 -0.00001 0.00176 -0.00198
Si21 0.00011 -0.00133 -0.00072
Si22 0.00006 0.00183 0.00253
Si23 0.00009 -0.00185 0.00291
Si24 -0.00009 -0.00067 -0.00346
Ni1 -0.00007 0.00104 -0.00045
Ni2 0.00019 -0.00111 -0.00015
Ni3 -0.00014 0.00045 -0.00118
Ni4 0.00018 0.00052 -0.00072
Ni5 -0.00008 0.00075 -0.00006
Ni6 0.00000 -0.00079 -0.00035
Ni7 0.00015 0.00178 0.00083
Ni8 -0.00011 0.00010 -0.00349
Ni9 -0.00002 0.00030 0.00105
Ni10 -0.00016 -0.00052 0.00011
Ni11 0.00006 0.00056 0.00099
Ni12 -0.00004 -0.00154 0.00270
Ni13 -0.00011 0.00069 -0.00166
Ni14 0.00009 -0.03839 0.02194
Ni15 0.00002 0.00049 -0.00124
Ni16 0.00024 -0.00004 -0.00102
Ni17 -0.00001 0.16499 0.00994
Ni18 0.00001 -0.00116 -0.00034
Ni19 0.00010 -0.00013 0.00346
Ni20 -0.00015 -0.00011 -0.00074
Ni21 0.00009 -0.00024 0.00101
Ni22 -0.00011 -0.00269 0.00192
Ni23 -0.00010 0.00036 -0.00152
Ni24 0.00001 -0.00074 -0.00100
In1 0.00015 0.00086 -0.00132
In2 -0.00023 -0.00073 0.00122
In3 -0.00016 0.00018 0.00065
In4 0.00001 -0.00419 -0.00429
In5 0.00013 -0.00041 -0.00059
In6 0.00025 -0.00130 0.00420
In7 -0.00036 -0.00175 0.00568
In8 -0.00006 -0.00354 -0.00118
In9 0.00010 -0.00049 -0.01308
In10 -0.00005 -0.00315 0.01047
In11 -0.00006 0.00041 0.00008
In12 0.00003 0.00712 0.00054
In13 0.00013 -0.00199 -0.01308
In14 0.00000 0.00395 0.00408
In15 0.00003 0.00353 0.00082
In16 0.00005 -0.00237 0.00096

Ni17 moved by 0.00052 0.00051 0.01498
Si1 0.00001 -0.00274 0.00315
Si2 -0.00005 0.00212 -0.00236
Si3 -0.00003 -0.00107 -0.00088
Si4 -0.00004 0.00079 0.00229
Si5 0.00010 -0.00018 0.00276
Si6 0.00003 -0.00007 -0.00207
Si7 0.00002 -0.00251 0.00126
Si8 0.00005 0.00315 -0.00219
Si9 -0.00002 -0.00158 -0.00283
Si10 -0.00018 0.00120 0.00205
Si11 0.00021 0.00047 0.00403
Si12 -0.00013 0.00196 -0.00327
Si13 -0.00004 0.00086 0.00113
Si14 0.00007 0.00940 -0.00410
Si15 0.00199 0.02130 0.02646
Si16 0.00001 -0.00030 0.00033
Si17 -0.00012 -0.00059 -0.00630
Si18 0.00004 -0.00205 -0.00474
Si19 -0.00003 -0.00293 0.00264
Si20 -0.00002 0.00191 -0.00221
Si21 0.00011 -0.00139 -0.00090
Si22 0.00006 0.00144 0.00205
Si23 0.00011 -0.00190 0.00222
Si24 -0.00009 -0.00070 -0.00348
Ni1 -0.00007 0.00110 -0.00039
Ni2 0.00019 -0.00119 -0.00005
Ni3 -0.00013 0.00040 -0.00118
Ni4 0.00018 0.00056 -0.00073
Ni5 -0.00008 0.00078 -0.00018
Ni6 0.00000 -0.00076 -0.00040
Ni7 0.00015 0.00185 0.00086
Ni8 -0.00011 0.00008 -0.00334
Ni9 -0.00002 0.00030 0.00113
Ni10 -0.00016 -0.00049 0.00011
Ni11 0.00006 0.00057 0.00110
Ni12 -0.00005 -0.00154 0.00269
Ni13 -0.00010 0.00144 -0.00188
Ni14 0.00181 -0.01966 -0.00720
Ni15 0.00003 0.00006 -0.00075
Ni16 0.00024 -0.00002 0.00020
Ni17 -0.00469 -0.01399 -0.06997
Ni18 0.00009 -0.00028 0.00920
Ni19 0.00011 0.00100 0.00473
Ni20 -0.00015 0.00028 -0.00060
Ni21 0.00017 -0.00241 0.00864
Ni22 -0.00015 0.00028 0.00352
Ni23 -0.00010 0.00045 -0.00126
Ni24 -0.00001 -0.00063 0.00047
In1 0.00017 0.00088 -0.00136
In2 -0.00026 -0.00077 0.00124
In3 -0.00017 0.00052 0.00078
In4 0.00001 -0.00403 -0.00413
In5 0.00013 -0.00045 -0.00057
In6 0.00025 -0.00127 0.00430
In7 -0.00037 -0.00180 0.00569
In8 -0.00007 -0.00346 -0.00107
In9 0.00089 0.00808 0.02303
In10 -0.00007 -0.00303 0.01865
In11 -0.00005 0.00014 -0.00012
In12 0.00003 0.00709 0.00049
In13 0.00014 -0.00194 -0.01300
In14 0.00000 0.00406 0.00403
In15 0.00004 0.00359 0.00123
In16 0.00004 -0.00237 0.00105

Ni17 moved by -0.00052 -0.00051 -0.01498
Si1 0.00001 -0.00265 0.00304
Si2 -0.00004 0.00204 -0.00227
Si3 -0.00003 -0.00094 -0.00101
Si4 -0.00003 0.00072 0.00231
Si5 0.00008 -0.00013 0.00265
Si6 0.00004 -0.00008 -0.00218
Si7 0.00002 -0.00239 0.00142
Si8 0.00005 0.00308 -0.00215
Si9 -0.00002 -0.00152 -0.00265
Si10 -0.00018 0.00122 0.00188
Si11 0.00020 0.00058 0.00402
Si12 -0.00013 0.00201 -0.00340
Si13 -0.00002 -0.00133 0.00273
Si14 -0.00005 -0.00402 -0.00201
Si15 -0.00227 -0.02376 -0.03066
Si16 -0.00002 0.00052 0.00295
Si17 -0.00006 -0.00043 0.01084
Si18 0.00020 0.00283 0.00002
Si19 -0.00007 -0.00282 0.00178
Si20 -0.00001 0.00160 -0.00219
Si21 0.00011 -0.00137 -0.00059
Si22 0.00005 0.00156 0.00329
Si23 0.00008 -0.00166 0.00371
Si24 -0.00008 -0.00062 -0.00332
Ni1 -0.00007 0.00098 -0.00044
Ni2 0.00019 -0.00103 -0.00030
Ni3 -0.00014 0.00048 -0.00125
Ni4 0.00018 0.00045 -0.00063
Ni5 -0.00009 0.00070 0.00017
Ni6 0.00001 -0.00080 -0.00026
Ni7 0.00014 0.00181 0.00073
Ni8 -0.00010 0.00021 -0.00369
Ni9 -0.00002 0.00029 0.00085
Ni10 -0.00017 -0.00063 0.00021
Ni11 0.00006 0.00052 0.00098
Ni12 -0.00004 -0.00155 0.00280
Ni13 -0.00013 -0.00030 0.00053
Ni14 -0.00171 0.01799 0.00705
Ni15 0.00002 0.00066 -0.00149
Ni16 0.00023 0.00035 -0.00190
Ni17 0.00483 0.01560 0.06892
Ni18 -0.00007 -0.00048 -0.00948
Ni19 0.00008 -0.00150 0.00244
Ni20 -0.00015 -0.00052 -0.00064
Ni21 0.00001 0.00168 -0.00652
Ni22 -0.00008 -0.00126 -0.00215
Ni23 -0.00009 0.00030 -0.00179
Ni24 0.00003 -0.00040 -0.00274
In1 0.00014 0.00084 -0.00128
In2 -0.00022 -0.00070 0.00119
In3 -0.00015 -0.00013 0.00085
In4 0.00002 -0.00433 -0.00431
In5 0.00013 -0.00043 -0.00055
In6 0.00024 -0.00133 0.00414
In7 -0.00036 -0.00168 0.00567
In8 -0.00007 -0.00353 -0.00109
In9 -0.00061 -0.00601 -0.02344
In10 -0.00004 0.00081 -0.01455
In11 -0.00005 0.00040 0.00011
In12 0.00003 0.00707 0.00059
In13 0.00012 -0.00214 -0.01304
In14 -0.00001 0.00393 0.00421
In15 0.00003 0.00349 0.00100
In16 0.00005 -0.00227 0.00090

Ni18 moved by 0.01500 0.00000 0.00000
Si1 0.00000 -0.00270 0.00309
Si2 -0.00003 0.00209 -0.00231
Si3 -0.00008 -0.00100 -0.00094
Si4 -0.00002 0.00077 0.00231
Si5 0.00009 -0.00014 0.00270
Si6 0.00006 -0.00008 -0.00212
Si7 0.00000 -0.00246 0.00134
Si8 0.00005 0.00312 -0.00217
Si9 -0.00002 -0.00155 -0.00274
Si10 -0.00017 0.00121 0.00196
Si11 0.00025 0.00052 0.00402
Si12 -0.00014 0.00199 -0.00334
Si13 0.00178 -0.00030 0.00197
Si14 0.00002 0.00244 -0.00261
Si15 0.00058 -0.00072 -0.00197
Si16 0.06118 0.00138 0.00303
Si17 -0.00218 -0.00067 0.00238
Si18 -0.00112 0.00019 -0.00219
Si19 -0.00009 -0.00284 0.00223
Si20 0.00081 0.00176 -0.00223
Si21 -0.00003 -0.00138 -0.00073
Si22 0.00007 0.00151 0.00266
Si23 0.00016 -0.00178 0.00293
Si24 0.00037 -0.00067 -0.00340
Ni1 -0.00007 0.00104 -0.00041
Ni2 0.00020 -0.00111 -0.00017
Ni3 -0.00014 0.00044 -0.00122
Ni4 0.00019 0.00050 -0.00068
Ni5 -0.00008 0.00074 -0.00001
Ni6 -0.00001 -0.00079 -0.00033
Ni7 0.00015 0.00184 0.00079
Ni8 -0.00011 0.00014 -0.00352
Ni9 -0.00003 0.00030 0.00099
Ni10 -0.00016 -0.00056 0.00016
Ni11 0.00006 0.00054 0.00105
Ni12 -0.00007 -0.00155 0.00275
Ni13 0.05120 -0.00071 0.00009
Ni14 0.00030 -0.00082 -0.00025
Ni15 0.00248 0.00036 -0.00112
Ni16 -0.00032 0.00016 -0.00084
Ni17 0.00245 0.00065 -0.00014
Ni18 -0.13840 0.00018 -0.00191
Ni19 0.00015 -0.00026 0.00360
Ni20 0.00015 -0.00013 -0.00063
Ni21 0.00022 -0.00038 0.00105
Ni22 -0.00001 -0.00042 0.00073
Ni23 -0.00071 0.00038 -0.00153
Ni24 -0.00003 -0.00052 -0.00110
In1 0.00016 0.00087 -0.00132
In2 -0.00025 -0.00074 0.00121
In3 -0.00019 0.00019 0.00081
In4 0.00002 -0.00418 -0.00423
In5 0.00012 -0.00043 -0.00056
In6 0.00026 -0.00129 0.00422
In7 -0.00038 -0.00175 0.00568
In8 -0.00004 -0.00350 -0.00108
In9 0.00041 0.00083 -0.00053
In10 0.02084 -0.00122 0.00086
In11 -0.00005 0.00027 0.00000
In12 -0.00002 0.00707 0.00055
In13 -0.00001 -0.00203 -0.01302
In14 -0.00003 0.00399 0.00412
In15 0.00005 0.00355 0.00112
In16 0.00019 -0.00232 0.00097

Ni18 moved by -0.01500 0.00000 0.00000
Si1 0.00002 -0.00269 0.00310
Si2 -0.00006 0.00207 -0.00232
Si3 0.00002 -0.00100 -0.00095
Si4 -0.00005 0.00075 0.00229
Si5 0.00009 -0.00016 0.00271
Si6 0.00001 -0.00007 -0.00213
Si7 0.00004 -0.00245 0.00133
Si8 0.00006 0.00312 -0.00217
Si9 -0.00002 -0.00154 -0.00275
Si10 -0.00019 0.00120 0.00196
Si11 0.00015 0.00052 0.00402
Si12 -0.00012 0.00198 -0.00334
Si13 -0.00184 -0.00027 0.00197
Si14 0.00000 0.00243 -0.00262
Si15 -0.00065 -0.00072 -0.00195
Si16 -0.06119 0.00134 0.00299
Si17 0.00200 -0.00064 0.00239
Si18 0.00135 0.00021 -0.00221
Si19 0.00000 -0.00283 0.00223
Si20 -0.00083 0.00174 -0.00222
Si21 0.00025 -0.00139 -0.00074
Si22 0.00004 0.00150 0.00265
Si23 0.00003 -0.00178 0.00294
Si24 -0.00054 -0.00064 -0.00340
Ni1 -0.00007 0.00104 -0.00042
Ni2 0.00017 -0.00111 -0.00018
Ni3 -0.00013 0.00044 -0.00122
Ni4 0.00017 0.00051 -0.00068
Ni5 -0.00009 0.00074 -0.00001
Ni6 0.00001 -0.00078 -0.00033
Ni7 0.00015 0.00183 0.00080
Ni8 -0.00011 0.00014 -0.00351
Ni9 -0.00001 0.00030 0.00099
Ni10 -0.00016 -0.00056 0.00017
Ni11 0.00006 0.00054 0.00104
Ni12 -0.00001 -0.00155 0.00274
Ni13 -0.05143 -0.00069 0.00006
Ni14 -0.00011 -0.00082 -0.00026
Ni15 -0.00243 0.00033 -0.00111
Ni16 0.00079 0.00017 -0.00085
Ni17 -0.00252 0.00066 -0.00013
Ni18 0.13842 0.00016 -0.00183
Ni19 0.00005 -0.00027 0.00362
Ni20 -0.00046 -0.00013 -0.00060
Ni21 -0.00004 -0.00038 0.00106
Ni22 -0.00022 -0.00043 0.00072
Ni23 0.00051 0.00037 -0.00153
Ni24 0.00005 -0.00050 -0.00111
In1 0.00015 0.00086 -0.00131
In2 -0.00023 -0.00073 0.00122
In3 -0.00012 0.00021 0.00081
In4 0.00002 -0.00418 -0.00422
In5 0.00015 -0.00044 -0.00056
In6 0.00024 -0.00130 0.00422
In7 -0.00035 -0.00173 0.00569
In8 -0.00010 -0.00349 -0.00108
In9 -0.00022 0.00083 -0.00055
In10 -0.02094 -0.00123 0.00084
In11 -0.00006 0.00027 0.00000
In12 0.00008 0.00708 0.00053
In13 0.00028 -0.00204 -0.01301
In14 0.00002 0.00400 0.00412
In15 0.00002 0.00354 0.00111
In16 -0.00010 -0.00231 0.00096

Ni18 moved by 0.00000 0.01500 0.00001
Si1 0.00001 -0.00269 0.00308
Si2 -0.00004 0.00209 -0.00229
Si3 -0.00002 -0.00101 -0.00096
Si4 -0.00003 0.00078 0.00227
Si5 0.00008 -0.00014 0.00268
Si6 0.00003 -0.00006 -0.00217
Si7 0.00002 -0.00249 0.00133
Si8 0.00005 0.00311 -0.00216
Si9 -0.00002 -0.00154 -0.00277
Si10 -0.00018 0.00123 0.00198
Si11 0.00021 0.00053 0.00395
Si12 -0.00013 0.00198 -0.00337
Si13 -0.00003 -0.00246 0.00197
Si14 0.00001 0.00252 -0.00265
Si15 -0.00003 -0.00039 -0.00167
Si16 0.00001 0.02275 0.02192
Si17 -0.00009 0.09889 0.01055
Si18 0.00012 -0.00034 -0.00285
Si19 -0.00005 -0.00284 0.00205
Si20 -0.00001 0.00229 -0.00250
Si21 0.00012 -0.00167 -0.00049
Si22 0.00006 0.00144 0.00265
Si23 0.00009 -0.00180 0.00302
Si24 -0.00009 -0.00054 -0.00320
Ni1 -0.00007 0.00104 -0.00040
Ni2 0.00019 -0.00111 -0.00017
Ni3 -0.00014 0.00043 -0.00123
Ni4 0.00018 0.00050 -0.00066
Ni5 -0.00008 0.00072 0.00004
Ni6 0.00000 -0.00079 -0.00029
Ni7 0.00015 0.00191 0.00073
Ni8 -0.00011 0.00016 -0.00355
Ni9 -0.00002 0.00031 0.00095
Ni10 -0.00016 -0.00059 0.00023
Ni11 0.00006 0.00054 0.00110
Ni12 -0.00005 -0.00160 0.00282
Ni13 -0.00011 0.03840 -0.02272
Ni14 0.00009 -0.00091 0.00080
Ni15 0.00002 0.00020 -0.00112
Ni16 0.00024 0.00253 -0.00215
Ni17 -0.00004 0.00144 -0.00005
Ni18 -0.00001 -0.16452 -0.01031
Ni19 0.00010 -0.00030 0.00364
Ni20 -0.00015 -0.00019 -0.00046
Ni21 0.00009 -0.00050 0.00114
Ni22 -0.00012 -0.00027 0.00088
Ni23 -0.00009 0.00044 -0.00178
Ni24 0.00002 -0.00043 -0.00107
In1 0.00015 0.00087 -0.00133
In2 -0.00023 -0.00074 0.00121
In3 -0.00016 0.00022 0.00090
In4 0.00001 -0.00420 -0.00430
In5 0.00013 -0.00043 -0.00054
In6 0.00025 -0.00126 0.00421
In7 -0.00037 -0.00176 0.00566
In8 -0.00007 -0.00353 -0.00107
In9 0.00009 0.00296 -0.00943
In10 -0.00005 0.00039 0.01382
In11 -0.00005 0.00029 0.00003
In12 0.00002 0.00708 0.00062
In13 0.00013 -0.00219 -0.01277
In14 0.00000 0.00400 0.00412
In15 0.00003 0.00351 0.00110
In16 0.00005 -0.00225 0.00104

Ni18 moved by 0.00000 -0.01500 -0.00001
Si1 0.00002 -0.00270 0.00311
Si2 -0.00005 0.00207 -0.00234
Si3 -0.00003 -0.00100 -0.00093
Si4 -0.00003 0.00075 0.00233
Si5 0.00009 -0.00017 0.00273
Si6 0.00004 -0.00008 -0.00208
Si7 0.00002 -0.00241 0.00135
Si8 0.00005 0.00312 -0.00218
Si9 -0.00002 -0.00155 -0.00272
Si10 -0.00018 0.00118 0.00195
Si11 0.00019 0.00052 0.00409
Si12 -0.00013 0.00199 -0.00331
Si13 -0.00003 0.00180 0.00221
Si14 0.00001 0.00236 -0.00256
Si15 -0.00004 -0.00104 -0.00221
Si16 -0.00002 -0.02220 -0.01778
Si17 -0.00010 -0.09703 -0.00600
Si18 0.00012 0.00072 -0.00159
Si19 -0.00004 -0.00284 0.00241
Si20 -0.00002 0.00124 -0.00195
Si21 0.00011 -0.00111 -0.00100
Si22 0.00005 0.00156 0.00266
Si23 0.00009 -0.00176 0.00285
Si24 -0.00008 -0.00079 -0.00358
Ni1 -0.00007 0.00105 -0.00044
Ni2 0.00019 -0.00112 -0.00018
Ni3 -0.00013 0.00044 -0.00121
Ni4 0.00018 0.00050 -0.00070
Ni5 -0.00009 0.00076 -0.00006
Ni6 0.00001 -0.00078 -0.00036
Ni7 0.00015 0.00176 0.00085
Ni8 -0.00011 0.00013 -0.00348
Ni9 -0.00001 0.00028 0.00103
Ni10 -0.00017 -0.00053 0.00010
Ni11 0.00005 0.00054 0.00099
Ni12 -0.00004 -0.00150 0.00268
Ni13 -0.00012 -0.03729 0.02247
Ni14 0.00009 -0.00073 -0.00133
Ni15 0.00002 0.00054 -0.00111
Ni16 0.00024 -0.00219 0.00049
Ni17 -0.00003 -0.00013 -0.00022
Ni18 0.00003 0.16068 0.00810
Ni19 0.00010 -0.00022 0.00358
Ni20 -0.00015 -0.00005 -0.00077
Ni21 0.00008 -0.00027 0.00097
Ni22 -0.00011 -0.00058 0.00058
Ni23 -0.00010 0.00032 -0.00128
Ni24 0.00001 -0.00060 -0.00115
In1 0.00016 0.00085 -0.00131
In2 -0.00025 -0.00073 0.00121
In3 -0.00016 0.00018 0.00071
In4 0.00002 -0.00416 -0.00415
In5 0.00013 -0.00044 -0.00058
In6 0.00025 -0.00133 0.00423
In7 -0.00036 -0.00173 0.00571
In8 -0.00008 -0.00347 -0.00109
In9 0.00010 -0.00131 0.00800
In10 -0.00006 -0.00213 -0.01107
In11 -0.00006 0.00026 -0.00003
In12 0.00004 0.00707 0.00047
In13 0.00013 -0.00189 -0.01326
In14 -0.00001 0.00399 0.00412
In15 0.00004 0.00358 0.00113
In16 0.00004 -0.00239 0.00091

Ni18 moved by 0.00052 0.00051 0.01498
Si1 0.00001 -0.00267 0.00308
Si2 -0.00004 0.00208 -0.00227
Si3 -0.00003 -0.00103 -0.00087
Si4 -0.00003 0.00071 0.00239
Si5 0.00009 -0.00021 0.00277
Si6 0.00004 -0.00017 -0.00200
Si7 0.00002 -0.00248 0.00132
Si8 0.00005 0.00312 -0.00220
Si9 -0.00002 -0.00155 -0.00266
Si10 -0.00018 0.00112 0.00197
Si11 0.00019 0.00047 0.00411
Si12 -0.00013 0.00190 -0.00330
Si13 0.00003 0.00627 0.00172
Si14 0.00001 0.00360 -0.00351
Si15 -0.00002 -0.00119 -0.00321
Si16 0.00222 0.02332 0.03039
Si17 -0.00017 -0.00318 0.00028
Si18 0.00008 0.00011 -0.01088
Si19 -0.00005 -0.00277 0.00224
Si20 0.00001 0.00156 -0.00179
Si21 0.00011 -0.00160 -0.00161
Si22 0.00006 0.00161 0.00252
Si23 0.00008 -0.00193 0.00291
Si24 -0.00007 -0.00056 -0.00411
Ni1 -0.00007 0.00104 -0.00041
Ni2 0.00018 -0.00111 -0.00024
Ni3 -0.00014 0.00043 -0.00113
Ni4 0.00018 0.00055 -0.00077
Ni5 -0.00009 0.00078 -0.00021
Ni6 0.00000 -0.00076 -0.00046
Ni7 0.00015 0.00167 0.00104
Ni8 -0.00010 0.00012 -0.00341
Ni9 -0.00001 0.00023 0.00113
Ni10 -0.00016 -0.00037 -0.00003
Ni11 0.00006 0.00059 0.00091
Ni12 -0.00004 -0.00146 0.00269
Ni13 0.00171 -0.01808 -0.00762
Ni14 0.00011 0.00004 -0.00119
Ni15 0.00011 -0.00166 0.00657
Ni16 0.00021 0.00087 0.00201
Ni17 0.00005 0.00071 0.00903
Ni18 -0.00489 -0.01521 -0.06996
Ni19 0.00010 0.00027 0.00345
Ni20 -0.00014 0.00089 0.00045
Ni21 0.00009 -0.00073 0.00142
Ni22 -0.00011 -0.00053 0.00186
Ni23 -0.00012 0.00056 0.00021
Ni24 0.00001 -0.00056 -0.00071
In1 0.00015 0.00085 -0.00126
In2 -0.00023 -0.00072 0.00123
In3 -0.00015 0.00028 0.00073
In4 0.00002 -0.00425 -0.00421
In5 0.00013 -0.00041 -0.00048
In6 0.00024 -0.00135 0.00435
In7 -0.00036 -0.00167 0.00563
In8 -0.00007 -0.00346 -0.00098
In9 0.00008 -0.00075 0.01515
In10 0.00065 0.00582 0.02431
In11 -0.00005 0.00019 -0.00015
In12 0.00004 0.00727 0.00045
In13 0.00011 -0.00166 -0.01307
In14 -0.00001 0.00396 0.00417
In15 0.00004 0.00359 0.00122
In16 0.00006 -0.00250 0.00098

Ni18 moved by -0.00052 -0.00051 -0.01498
Si1 0.00002 -0.00272 0.00311
Si2 -0.00004 0.00207 -0.00236
Si3 -0.00003 -0.00098 -0.00102
Si4 -0.00004 0.00080 0.00221
Si5 0.00009 -0.00009 0.00264
Si6 0.00003 0.00002 -0.00225
Si7 0.00002 -0.00242 0.00136
Si8 0.00005 0.00312 -0.00213
Si9 -0.00002 -0.00154 -0.00282
Si10 -0.00018 0.00129 0.00195
Si11 0.00021 0.00058 0.00393
Si12 -0.00014 0.00207 -0.00337
Si13 -0.00009 -0.00722 0.00307
Si14 0.00001 0.00130 -0.00168
Si15 -0.00005 -0.00026 -0.00061
Si16 -0.00202 -0.02211 -0.02674
Si17 -0.00002 0.00177 0.00466
Si18 0.00015 0.00026 0.00655
Si19 -0.00004 -0.00292 0.00222
Si20 -0.00004 0.00201 -0.00257
Si21 0.00011 -0.00116 0.00010
Si22 0.00005 0.00140 0.00279
Si23 0.00010 -0.00163 0.00297
Si24 -0.00011 -0.00076 -0.00272
Ni1 -0.00007 0.00104 -0.00042
Ni2 0.00019 -0.00112 -0.00012
Ni3 -0.00013 0.00045 -0.00130
Ni4 0.00018 0.00046 -0.00059
Ni5 -0.00008 0.00070 0.00020
Ni6 0.00001 -0.00081 -0.00019
Ni7 0.00015 0.00200 0.00054
Ni8 -0.00011 0.00017 -0.00363
Ni9 -0.00003 0.00036 0.00084
Ni10 -0.00016 -0.00076 0.00036
Ni11 0.00005 0.00050 0.00118
Ni12 -0.00005 -0.00164 0.00280
Ni13 -0.00185 0.01922 0.00601
Ni14 0.00008 -0.00169 0.00075
Ni15 -0.00007 0.00233 -0.00877
Ni16 0.00027 -0.00039 -0.00367
Ni17 -0.00012 0.00061 -0.00966
Ni18 0.00470 0.01418 0.07001
Ni19 0.00010 -0.00080 0.00377
Ni20 -0.00016 -0.00115 -0.00164
Ni21 0.00009 -0.00003 0.00072
Ni22 -0.00012 -0.00031 -0.00045
Ni23 -0.00008 0.00019 -0.00323
Ni24 0.00002 -0.00046 -0.00153
In1 0.00016 0.00087 -0.00137
In2 -0.00025 -0.00075 0.00119
In3 -0.00016 0.00011 0.00089
In4 0.00001 -0.00411 -0.00424
In5 0.00013 -0.00047 -0.00064
In6 0.00026 -0.00124 0.00408
In7 -0.00037 -0.00181 0.00573
In8 -0.00007 -0.00354 -0.00118
In9 0.00011 0.00281 -0.01747
In10 -0.00084 -0.00803 -0.02211
In11 -0.00005 0.00036 0.00015
In12 0.00003 0.00688 0.00063
In13 0.00015 -0.00241 -0.01298
In14 0.00000 0.00403 0.00406
In15 0.00004 0.00349 0.00101
In16 0.00003 -0.00213 0.00096

Ni19 moved by 0.01500 0.00000 0.00000
Si1 0.00002 -0.00270 0.00310
Si2 -0.00004 0.00208 -0.00231
Si3 -0.00002 -0.00100 -0.00094
Si4 -0.00003 0.00076 0.00229
Si5 0.00008 -0.00016 0.00271
Si6 0.00003 -0.00007 -0.00213
Si7 0.00002 -0.00246 0.00133
Si8 0.00007 0.00312 -0.00217
Si9 -0.00006 -0.00155 -0.00275
Si10 -0.00017 0.00121 0.00196
Si11 0.00020 0.00052 0.00402
Si12 -0.00010 0.00198 -0.00334
Si13 -0.00006 -0.00022 0.00195
Si14 0.00097 0.00244 -0.00262
Si15 0.00192 -0.00072 -0.00197
Si16 0.00002 0.00010 0.00167
Si17 -0.00001 -0.00051 0.00233
Si18 0.00007 0.00018 -0.00222
Si19 0.04448 -0.00270 0.00374
Si20 0.00001 0.00175 -0.00218
Si21 0.00002 -0.00139 -0.00074
Si22 -0.00617 0.00169 0.00264
Si23 0.06980 -0.00313 0.00159
Si24 -0.00002 -0.00066 -0.00339
Ni1 -0.00012 0.00104 -0.00042
Ni2 0.00020 -0.00111 -0.00018
Ni3 -0.00013 0.00044 -0.00122
Ni4 0.00015 0.00050 -0.00068
Ni5 -0.00009 0.00074 -0.00001
Ni6 0.00002 -0.00078 -0.00033
Ni7 0.00014 0.00183 0.00079
Ni8 -0.00015 0.00015 -0.00352
Ni9 -0.00002 0.00030 0.00099
Ni10 -0.00017 -0.00056 0.00016
Ni11 0.00005 0.00054 0.00105
Ni12 -0.00004 -0.00155 0.00274
Ni13 -0.00011 0.00056 -0.00064
Ni14 -0.00059 -0.00081 -0.00025
Ni15 0.00001 0.00035 -0.00110
Ni16 0.00023 0.00018 -0.00088
Ni17 0.00035 0.00065 -0.00011
Ni18 0.00006 -0.00038 -0.00035
Ni19 -0.13895 -0.00067 0.00457
Ni20 -0.00012 -0.00012 -0.00063
Ni21 -0.01004 -0.00042 0.00095
Ni22 -0.01372 -0.00033 0.00049
Ni23 -0.00012 0.00038 -0.00154
Ni24 0.05710 0.00088 -0.00189
In1 0.00016 0.00086 -0.00132
In2 -0.00025 -0.00074 0.00121
In3 -0.00551 0.00015 0.00087
In4 -0.00012 -0.00416 -0.00422
In5 0.00013 -0.00044 -0.00057
In6 0.00024 -0.00131 0.00422
In7 -0.00036 -0.00174 0.00568
In8 -0.00003 -0.00350 -0.00108
In9 0.00006 0.00082 -0.00056
In10 -0.00001 -0.00089 0.00147
In11 0.00002 0.00026 0.00001
In12 0.00004 0.00708 0.00055
In13 0.00015 -0.00204 -0.01302
In14 0.00037 0.00401 0.00409
In15 0.00012 0.00355 0.00110
In16 0.00004 -0.00233 0.00097

Ni19 moved by -0.01500 0.00000 0.00000
Si1 0.00001 -0.00269 0.00310
Si2 -0.00005 0.00208 -0.00232
Si3 -0.00004 -0.00100 -0.00095
Si4 -0.00004 0.00076 0.00230
Si5 0.00009 -0.00015 0.00269
Si6 0.00004 -0.00007 -0.00213
Si7 0.00002 -0.00245 0.00135
Si8 0.00004 0.00311 -0.00217
Si9 0.00002 -0.00155 -0.00275
Si10 -0.00018 0.00121 0.00197
Si11 0.00020 0.00052 0.00402
Si12 -0.00016 0.00199 -0.00333
Si13 0.00000 -0.00021 0.00195
Si14 -0.00095 0.00244 -0.00263
Si15 -0.00199 -0.00072 -0.00197
Si16 -0.00003 0.00009 0.00168
Si17 -0.00017 -0.00050 0.00232
Si18 0.00016 0.00020 -0.00224
Si19 -0.04457 -0.00269 0.00365
Si20 -0.00004 0.00174 -0.00220
Si21 0.00020 -0.00138 -0.00073
Si22 0.00629 0.00168 0.00265
Si23 -0.06961 -0.00316 0.00160
Si24 -0.00015 -0.00067 -0.00340
Ni1 -0.00003 0.00104 -0.00042
Ni2 0.00018 -0.00112 -0.00017
Ni3 -0.00014 0.00044 -0.00122
Ni4 0.00021 0.00050 -0.00068
Ni5 -0.00008 0.00075 -0.00001
Ni6 -0.00001 -0.00078 -0.00032
Ni7 0.00016 0.00184 0.00079
Ni8 -0.00007 0.00014 -0.00352
Ni9 -0.00001 0.00030 0.00099
Ni10 -0.00016 -0.00056 0.00016
Ni11 0.00006 0.00054 0.00105
Ni12 -0.00005 -0.00155 0.00275
Ni13 -0.00012 0.00056 -0.00066
Ni14 0.00078 -0.00082 -0.00022
Ni15 0.00003 0.00037 -0.00109
Ni16 0.00024 0.00016 -0.00088
Ni17 -0.00042 0.00065 -0.00012
Ni18 -0.00004 -0.00038 -0.00035
Ni19 0.13915 -0.00065 0.00462
Ni20 -0.00018 -0.00011 -0.00062
Ni21 0.01022 -0.00045 0.00097
Ni22 0.01349 -0.00032 0.00051
Ni23 -0.00007 0.00037 -0.00154
Ni24 -0.05708 0.00090 -0.00190
In1 0.00015 0.00086 -0.00131
In2 -0.00024 -0.00074 0.00121
In3 0.00520 0.00016 0.00089
In4 0.00015 -0.00417 -0.00424
In5 0.00013 -0.00043 -0.00057
In6 0.00026 -0.00129 0.00422
In7 -0.00038 -0.00175 0.00569
In8 -0.00011 -0.00351 -0.00109
In9 0.00013 0.00081 -0.00056
In10 -0.00009 -0.00089 0.00148
In11 -0.00012 0.00029 0.00000
In12 0.00003 0.00707 0.00053
In13 0.00012 -0.00205 -0.01301
In14 -0.00038 0.00397 0.00411
In15 -0.00005 0.00355 0.00110
In16 0.00006 -0.00231 0.00097

Ni19 moved by 0.00000 0.01500 0.00001
Si1 0.00001 -0.00267 0.00311
Si2 -0.00004 0.00204 -0.00231
Si3 -0.00003 -0.00099 -0.00091
Si4 -0.00003 0.00075 0.00235
Si5 0.00008 -0.00016 0.00276
Si6 0.00003 -0.00009 -0.00214
Si7 0.00002 -0.00242 0.00132
Si8 0.00005 0.00307 -0.00206
Si9 -0.00002 -0.00161 -0.00272
Si10 -0.00018 0.00118 0.00197
Si11 0.00020 0.00052 0.00405
Si12 -0.00014 0.00204 -0.00339
Si13 -0.00003 -0.00016 0.00208
Si14 0.00001 0.00228 -0.00359
Si15 -0.00004 0.00073 -0.00193
Si16 0.00000 0.00012 0.00162
Si17 -0.00010 -0.00056 0.00190
Si18 0.00012 -0.00009 -0.00364
Si19 -0.00005 -0.00090 0.00789
Si20 -0.00001 0.00175 -0.00214
Si21 0.00011 -0.00136 -0.00075
Si22 0.00007 0.09058 0.00318
Si23 0.00009 0.02515 0.01847
Si24 -0.00008 -0.00065 -0.00340
Ni1 -0.00008 0.00099 -0.00037
Ni2 0.00018 -0.00111 -0.00018
Ni3 -0.00014 0.00038 -0.00124
Ni4 0.00018 0.00055 -0.00080
Ni5 -0.00008 0.00075 -0.00004
Ni6 0.00000 -0.00074 -0.00040
Ni7 0.00016 0.00181 0.00081
Ni8 -0.00010 0.00026 -0.00332
Ni9 -0.00002 0.00029 0.00100
Ni10 -0.00017 -0.00056 0.00015
Ni11 0.00006 0.00061 0.00094
Ni12 -0.00005 -0.00154 0.00272
Ni13 -0.00012 0.00056 -0.00084
Ni14 0.00010 -0.00210 -0.00032
Ni15 0.00002 0.00036 -0.00124
Ni16 0.00024 0.00010 -0.00087
Ni17 -0.00004 0.00051 0.00115
Ni18 0.00002 -0.00042 0.00019
Ni19 0.00005 -0.17506 0.02643
Ni20 -0.00015 -0.00008 -0.00071
Ni21 0.00008 0.00625 0.01506
Ni22 -0.00010 0.00528 -0.02600
Ni23 -0.00010 0.00035 -0.00145
Ni24 0.00002 0.04315 -0.02066
In1 0.00016 0.00083 -0.00129
In2 -0.00024 -0.00071 0.00122
In3 -0.00015 0.00150 -0.00973
In4 0.00002 -0.00450 -0.00456
In5 0.00014 -0.00027 -0.00021
In6 0.00025 -0.00130 0.00423
In7 -0.00037 -0.00172 0.00566
In8 -0.00008 -0.00336 -0.00092
In9 0.00010 0.00060 -0.00049
In10 -0.00006 -0.00067 0.00166
In11 -0.00005 0.00020 -0.00079
In12 0.00004 0.00707 0.00056
In13 0.00013 -0.00204 -0.01304
In14 -0.00001 0.00428 0.00454
In15 0.00004 0.00323 0.00047
In16 0.00004 -0.00233 0.00093

Ni19 moved by 0.00000 -0.01500 -0.00001
Si1 0.00002 -0.00273 0.00308
Si2 -0.00005 0.00212 -0.00232
Si3 -0.00003 -0.00102 -0.00097
Si4 -0.00004 0.00077 0.00225
Si5 0.00009 -0.00014 0.00264
Si6 0.00004 -0.00005 -0.00211
Si7 0.00002 -0.00249 0.00136
Si8 0.00005 0.00317 -0.00228
Si9 -0.00002 -0.00149 -0.00277
Si10 -0.00018 0.00123 0.00196
Si11 0.00021 0.00052 0.00399
Si12 -0.00012 0.00193 -0.00327
Si13 -0.00003 -0.00026 0.00183
Si14 0.00001 0.00261 -0.00157
Si15 -0.00003 -0.00217 -0.00200
Si16 -0.00001 0.00007 0.00174
Si17 -0.00009 -0.00044 0.00274
Si18 0.00011 0.00047 -0.00083
Si19 -0.00005 -0.00479 -0.00359
Si20 -0.00002 0.00174 -0.00225
Si21 0.00012 -0.00141 -0.00073
Si22 0.00004 -0.08988 0.00282
Si23 0.00009 -0.02878 -0.01319
Si24 -0.00009 -0.00067 -0.00338
Ni1 -0.00007 0.00110 -0.00047
Ni2 0.00019 -0.00112 -0.00016
Ni3 -0.00014 0.00049 -0.00120
Ni4 0.00018 0.00045 -0.00056
Ni5 -0.00008 0.00073 0.00002
Ni6 0.00000 -0.00083 -0.00025
Ni7 0.00014 0.00186 0.00077
Ni8 -0.00011 0.00003 -0.00372
Ni9 -0.00002 0.00030 0.00098
Ni10 -0.00016 -0.00057 0.00018
Ni11 0.00005 0.00047 0.00115
Ni12 -0.00004 -0.00156 0.00277
Ni13 -0.00011 0.00056 -0.00046
Ni14 0.00008 0.00043 -0.00018
Ni15 0.00002 0.00036 -0.00096
Ni16 0.00024 0.00024 -0.00088
Ni17 -0.00003 0.00078 -0.00135
Ni18 0.00001 -0.00033 -0.00088
Ni19 0.00015 0.17640 -0.01903
Ni20 -0.00015 -0.00014 -0.00053
Ni21 0.00010 -0.00680 -0.01234
Ni22 -0.00013 -0.00600 0.02777
Ni23 -0.00010 0.00040 -0.00163
Ni24 0.00000 -0.04391 0.01738
In1 0.00015 0.00090 -0.00135
In2 -0.00024 -0.00076 0.00120
In3 -0.00017 -0.00125 0.01143
In4 0.00002 -0.00384 -0.00388
In5 0.00012 -0.00060 -0.00092
In6 0.00024 -0.00130 0.00422
In7 -0.00036 -0.00177 0.00570
In8 -0.00007 -0.00364 -0.00125
In9 0.00009 0.00103 -0.00065
In10 -0.00005 -0.00111 0.00127
In11 -0.00006 0.00035 0.00079
In12 0.00003 0.00708 0.00052
In13 0.00013 -0.00205 -0.01299
In14 0.00000 0.00373 0.00368
In15 0.00004 0.00391 0.00167
In16 0.00005 -0.00231 0.00101

Ni19 moved by 0.00052 0.00051 0.01498
Si1 0.00001 -0.00262 0.00300
Si2 -0.00004 0.00208 -0.00228
Si3 -0.00003 -0.00099 -0.00101
Si4 -0.00003 0.00088 0.00211
Si5 0.00009 -0.00006 0.00265
Si6 0.00003 0.00002 -0.00207
Si7 0.00002 -0.00245 0.00137
Si8 0.00005 0.00303 -0.00190
Si9 -0.00003 -0.00155 -0.00276
Si10 -0.00018 0.00125 0.00192
Si11 0.00019 0.00052 0.00393
Si12 -0.00013 0.00187 -0.00309
Si13 -0.00003 -0.00002 0.00187
Si14 0.00006 0.00261 0.00035
Si15 0.00003 -0.00047 -0.00033
Si16 -0.00001 0.00002 0.00202
Si17 -0.00009 -0.00094 0.00227
Si18 0.00012 -0.00047 -0.00045
Si19 0.00162 -0.00294 0.02939
Si20 -0.00001 0.00165 -0.00234
Si21 0.00010 -0.00141 -0.00047
Si22 -0.00017 0.00402 0.00667
Si23 0.00242 0.02152 0.02235
Si24 -0.00008 -0.00077 -0.00332
Ni1 -0.00008 0.00105 -0.00022
Ni2 0.00019 -0.00112 -0.00030
Ni3 -0.00014 0.00028 -0.00159
Ni4 0.00018 0.00043 -0.00066
Ni5 -0.00008 0.00070 0.00008
Ni6 0.00000 -0.00078 -0.00017
Ni7 0.00015 0.00195 0.00068
Ni8 -0.00010 0.00036 -0.00414
Ni9 -0.00001 0.00035 0.00089
Ni10 -0.00017 -0.00068 0.00027
Ni11 0.00006 0.00048 0.00180
Ni12 -0.00004 -0.00159 0.00290
Ni13 -0.00010 0.00058 -0.00023
Ni14 0.00005 -0.00096 -0.00857
Ni15 0.00000 0.00012 -0.00092
Ni16 0.00025 0.00048 -0.00090
Ni17 -0.00003 0.00076 0.00107
Ni18 0.00001 -0.00035 -0.00050
Ni19 -0.00461 0.01655 -0.15261
Ni20 -0.00014 -0.00018 -0.00056
Ni21 -0.00027 0.00968 0.02302
Ni22 -0.00063 -0.02391 0.05201
Ni23 -0.00010 0.00039 -0.00178
Ni24 0.00192 -0.01979 -0.00522
In1 0.00015 0.00086 -0.00132
In2 -0.00024 -0.00078 0.00112
In3 -0.00035 -0.00937 0.03862
In4 -0.00001 -0.00385 -0.00403
In5 0.00014 -0.00041 -0.00050
In6 0.00024 -0.00120 0.00420
In7 -0.00036 -0.00179 0.00572
In8 -0.00007 -0.00337 -0.00131
In9 0.00011 0.00114 0.00008
In10 -0.00006 -0.00106 0.00117
In11 -0.00004 -0.00083 -0.00161
In12 0.00004 0.00695 0.00058
In13 0.00014 -0.00202 -0.01298
In14 0.00002 0.00412 0.00152
In15 0.00004 0.00434 0.00350
In16 0.00003 -0.00232 0.00099

Ni19 moved by -0.00052 -0.00051 -0.01498
Si1 0.00001 -0.00278 0.00319
Si2 -0.00004 0.00209 -0.00235
Si3 -0.00003 -0.00102 -0.00088
Si4 -0.00003 0.00065 0.00249
Si5 0.00009 -0.00024 0.00275
Si6 0.00003 -0.00015 -0.00219
Si7 0.00002 -0.00246 0.00131
Si8 0.00005 0.00322 -0.00243
Si9 -0.00001 -0.00154 -0.00273
Si10 -0.00018 0.00116 0.00202
Si11 0.00021 0.00052 0.00411
Si12 -0.00013 0.00210 -0.00354
Si13 -0.00004 -0.00040 0.00203
Si14 -0.00003 0.00233 -0.00547
Si15 -0.00010 -0.00099 -0.00351
Si16 0.00000 0.00016 0.00134
Si17 -0.00009 -0.00006 0.00238
Si18 0.00012 0.00082 -0.00403
Si19 -0.00152 -0.00248 -0.02380
Si20 -0.00002 0.00183 -0.00205
Si21 0.00012 -0.00136 -0.00099
Si22 0.00028 -0.00086 -0.00165
Si23 -0.00244 -0.02572 -0.01685
Si24 -0.00009 -0.00056 -0.00346
Ni1 -0.00007 0.00104 -0.00063
Ni2 0.00019 -0.00112 -0.00003
Ni3 -0.00013 0.00061 -0.00084
Ni4 0.00018 0.00056 -0.00069
Ni5 -0.00009 0.00078 -0.00010
Ni6 0.00001 -0.00079 -0.00049
Ni7 0.00014 0.00173 0.00089
Ni8 -0.00011 -0.00008 -0.00293
Ni9 -0.00002 0.00025 0.00110
Ni10 -0.00016 -0.00045 0.00005
Ni11 0.00005 0.00060 0.00027
Ni12 -0.00005 -0.00151 0.00259
Ni13 -0.00012 0.00053 -0.00104
Ni14 0.00013 -0.00073 0.00785
Ni15 0.00004 0.00061 -0.00125
Ni16 0.00023 -0.00013 -0.00087
Ni17 -0.00004 0.00047 -0.00130
Ni18 0.00002 -0.00041 -0.00021
Ni19 0.00494 -0.01704 0.15789
Ni20 -0.00016 -0.00004 -0.00069
Ni21 0.00043 -0.00931 -0.01932
Ni22 0.00037 0.02159 -0.04786
Ni23 -0.00009 0.00036 -0.00131
Ni24 -0.00198 0.01869 0.00325
In1 0.00016 0.00087 -0.00132
In2 -0.00024 -0.00070 0.00130
In3 0.00005 0.01046 -0.03981
In4 0.00004 -0.00448 -0.00435
In5 0.00013 -0.00044 -0.00066
In6 0.00026 -0.00140 0.00424
In7 -0.00037 -0.00170 0.00565
In8 -0.00007 -0.00364 -0.00085
In9 0.00008 0.00051 -0.00119
In10 -0.00004 -0.00072 0.00176
In11 -0.00007 0.00138 0.00155
In12 0.00003 0.00720 0.00049
In13 0.00012 -0.00207 -0.01304
In14 -0.00002 0.00392 0.00670
In15 0.00002 0.00267 -0.00142
In16 0.00006 -0.00231 0.00096

Ni20 moved by 0.01500 0.00000 0.00000
Si1 0.00001 -0.00270 0.00310
Si2 -0.00004 0.00208 -0.00231
Si3 -0.00006 -0.00100 -0.00094
Si4 -0.00003 0.00077 0.00229
Si5 0.00008 -0.00015 0.00270
Si6 0.00003 -0.00007 -0.00213
Si7 0.00001 -0.00246 0.00134
Si8 0.00005 0.00312 -0.00216
Si9 -0.00002 -0.00155 -0.00275
Si10 -0.00010 0.00121 0.00196
Si11 0.00022 0.00052 0.00401
Si12 -0.00013 0.00199 -0.00334
Si13 0.00094 -0.00023 0.00198
Si14 0.00002 0.00242 -0.00262
Si15 -0.00003 -0.00071 -0.00195
Si16 0.00185 0.00010 0.00170
Si17 -0.00010 -0.00051 0.00233
Si18 0.00020 0.00019 -0.00223
Si19 0.00001 -0.00283 0.00223
Si20 0.04540 0.00162 -0.00367
Si21 -0.00612 -0.00158 -0.00073
Si22 -0.00002 0.00150 0.00265
Si23 0.00015 -0.00177 0.00293
Si24 0.07007 0.00072 -0.00204
Ni1 -0.00005 0.00104 -0.00042
Ni2 0.00018 -0.00111 -0.00018
Ni3 -0.00015 0.00044 -0.00122
Ni4 0.00019 0.00050 -0.00068
Ni5 -0.00006 0.00074 0.00000
Ni6 -0.00001 -0.00079 -0.00032
Ni7 0.00023 0.00184 0.00079
Ni8 -0.00012 0.00015 -0.00352
Ni9 -0.00002 0.00030 0.00099
Ni10 -0.00015 -0.00056 0.00017
Ni11 0.00005 0.00054 0.00105
Ni12 0.00016 -0.00155 0.00275
Ni13 -0.00077 0.00056 -0.00066
Ni14 0.00007 -0.00082 -0.00025
Ni15 -0.01032 0.00042 -0.00100
Ni16 -0.01291 0.00008 -0.00066
Ni17 -0.00002 0.00066 -0.00011
Ni18 0.00032 -0.00038 -0.00034
Ni19 0.00013 -0.00026 0.00363
Ni20 -0.14115 0.00024 -0.00163
Ni21 0.00008 -0.00039 0.00106
Ni22 -0.00012 -0.00042 0.00074
Ni23 0.05633 -0.00102 -0.00072
Ni24 0.00000 -0.00051 -0.00111
In1 0.00017 0.00087 -0.00132
In2 -0.00025 -0.00074 0.00121
In3 -0.00016 0.00020 0.00081
In4 0.00001 -0.00418 -0.00421
In5 0.00013 -0.00044 -0.00056
In6 0.00033 -0.00131 0.00422
In7 -0.00037 -0.00174 0.00568
In8 -0.00007 -0.00350 -0.00108
In9 0.00015 0.00082 -0.00059
In10 -0.00006 -0.00089 0.00145
In11 -0.00005 0.00028 0.00000
In12 -0.00018 0.00708 0.00057
In13 -0.00392 -0.00201 -0.01306
In14 -0.00001 0.00399 0.00411
In15 0.00003 0.00354 0.00112
In16 -0.00006 -0.00232 0.00098

Ni20 moved by -0.01500 0.00000 0.00000
Si1 0.00002 -0.00270 0.00310
Si2 -0.00005 0.00208 -0.00232
Si3 0.00000 -0.00100 -0.00095
Si4 -0.00003 0.00075 0.00230
Si5 0.00009 -0.00015 0.00270
Si6 0.00004 -0.00007 -0.00212
Si7 0.00003 -0.00246 0.00134
Si8 0.00005 0.00312 -0.00217
Si9 -0.00002 -0.00155 -0.00275
Si10 -0.00025 0.00121 0.00197
Si11 0.00018 0.00052 0.00403
Si12 -0.00014 0.00198 -0.00334
Si13 -0.00101 -0.00022 0.00197
Si14 0.00000 0.00244 -0.00260
Si15 -0.00005 -0.00071 -0.00195
Si16 -0.00186 0.00010 0.00169
Si17 -0.00009 -0.00051 0.00232
Si18 0.00003 0.00019 -0.00223
Si19 -0.00010 -0.00284 0.00222
Si20 -0.04543 0.00161 -0.00369
Si21 0.00635 -0.00158 -0.00074
Si22 0.00014 0.00151 0.00265
Si23 0.00003 -0.00178 0.00294
Si24 -0.07025 0.00072 -0.00209
Ni1 -0.00010 0.00104 -0.00042
Ni2 0.00019 -0.00112 -0.00017
Ni3 -0.00012 0.00044 -0.00122
Ni4 0.00017 0.00050 -0.00068
Ni5 -0.00011 0.00074 -0.00001
Ni6 0.00002 -0.00078 -0.00032
Ni7 0.00007 0.00184 0.00078
Ni8 -0.00010 0.00014 -0.00351
Ni9 -0.00001 0.00030 0.00099
Ni10 -0.00017 -0.00057 0.00017
Ni11 0.00006 0.00054 0.00105
Ni12 -0.00025 -0.00155 0.00275
Ni13 0.00055 0.00056 -0.00065
Ni14 0.00012 -0.00082 -0.00025
Ni15 0.01037 0.00041 -0.00099
Ni16 0.01338 0.00007 -0.00067
Ni17 -0.00005 0.00066 -0.00011
Ni18 -0.00029 -0.00037 -0.00034
Ni19 0.00007 -0.00027 0.00360
Ni20 0.14084 0.00021 -0.00153
Ni21 0.00010 -0.00038 0.00104
Ni22 -0.00011 -0.00044 0.00074
Ni23 -0.05653 -0.00097 -0.00074
Ni24 0.00003 -0.00052 -0.00110
In1 0.00014 0.00086 -0.00132
In2 -0.00023 -0.00073 0.00121
In3 -0.00015 0.00019 0.00081
In4 0.00002 -0.00417 -0.00423
In5 0.00014 -0.00043 -0.00056
In6 0.00016 -0.00129 0.00423
In7 -0.00037 -0.00175 0.00567
In8 -0.00007 -0.00350 -0.00108
In9 0.00003 0.00081 -0.00058
In10 -0.00004 -0.00089 0.00145
In11 -0.00005 0.00026 0.00000
In12 0.00025 0.00707 0.00056
In13 0.00418 -0.00202 -0.01305
In14 0.00000 0.00400 0.00412
In15 0.00004 0.00355 0.00112
In16 0.00015 -0.00231 0.00097

Ni20 moved by 0.00000 0.01500 0.00001
Si1 0.00002 -0.00271 0.00311
Si2 -0.00004 0.00215 -0.00231
Si3 -0.00003 -0.00106 -0.00085
Si4 -0.00003 0.00079 0.00232
Si5 0.00008 -0.00016 0.00270
Si6 0.00004 -0.00007 -0.00220
Si7 0.00002 -0.00259 0.00135
Si8 0.00005 0.00312 -0.00221
Si9 -0.00002 -0.00155 -0.00277
Si10 -0.00018 0.00112 0.00188
Si11 0.00021 0.00062 0.00403
Si12 -0.00013 0.00201 -0.00335
Si13 -0.00004 -0.00024 0.00054
Si14 0.00001 0.00244 -0.00250
Si15 -0.00003 -0.00062 -0.00210
Si16 0.00000 0.00156 0.00129
Si17 -0.00009 -0.00082 0.00112
Si18 0.00012 0.00012 -0.00253
Si19 -0.00005 -0.00281 0.00228
Si20 -0.00002 0.00332 0.00425
Si21 0.00012 0.08920 -0.00086
Si22 0.00006 0.00153 0.00264
Si23 0.00009 -0.00175 0.00290
Si24 -0.00008 0.02672 0.01352
Ni1 -0.00007 0.00106 -0.00046
Ni2 0.00019 -0.00117 -0.00004
Ni3 -0.00013 0.00044 -0.00123
Ni4 0.00018 0.00048 -0.00068
Ni5 -0.00008 0.00073 -0.00015
Ni6 0.00000 -0.00075 -0.00034
Ni7 0.00014 0.00179 0.00078
Ni8 -0.00011 0.00012 -0.00345
Ni9 -0.00002 0.00037 0.00109
Ni10 -0.00017 -0.00055 0.00016
Ni11 0.00006 0.00055 0.00104
Ni12 -0.00004 -0.00159 0.00282
Ni13 -0.00011 -0.00090 -0.00072
Ni14 0.00009 -0.00080 -0.00041
Ni15 0.00002 0.00735 0.01331
Ni16 0.00025 0.00662 -0.02761
Ni17 -0.00003 0.00065 0.00028
Ni18 0.00001 -0.00044 0.00066
Ni19 0.00010 -0.00023 0.00354
Ni20 -0.00018 -0.17696 0.01624
Ni21 0.00009 -0.00035 0.00087
Ni22 -0.00011 -0.00053 0.00082
Ni23 -0.00009 0.04278 -0.02062
Ni24 0.00001 -0.00057 -0.00103
In1 0.00015 0.00090 -0.00136
In2 -0.00024 -0.00077 0.00125
In3 -0.00015 0.00019 0.00076
In4 0.00002 -0.00418 -0.00423
In5 0.00013 -0.00043 -0.00057
In6 0.00025 -0.00132 0.00435
In7 -0.00037 -0.00172 0.00582
In8 -0.00007 -0.00351 -0.00106
In9 0.00009 0.00093 -0.00021
In10 -0.00005 -0.00098 0.00166
In11 -0.00006 0.00031 0.00000
In12 0.00002 0.00775 0.00046
In13 0.00014 -0.00080 -0.01910
In14 -0.00001 0.00401 0.00414
In15 0.00004 0.00354 0.00108
In16 0.00005 -0.00230 -0.00011

Ni20 moved by 0.00000 -0.01500 -0.00001
Si1 0.00001 -0.00268 0.00308
Si2 -0.00005 0.00201 -0.00233
Si3 -0.00003 -0.00095 -0.00105
Si4 -0.00003 0.00074 0.00228
Si5 0.00009 -0.00014 0.00271
Si6 0.00003 -0.00007 -0.00205
Si7 0.00002 -0.00231 0.00133
Si8 0.00005 0.00311 -0.00213
Si9 -0.00002 -0.00154 -0.00272
Si10 -0.00018 0.00129 0.00205
Si11 0.00019 0.00042 0.00402
Si12 -0.00013 0.00196 -0.00333
Si13 -0.00003 -0.00021 0.00328
Si14 0.00001 0.00242 -0.00273
Si15 -0.00004 -0.00081 -0.00180
Si16 0.00000 -0.00135 0.00207
Si17 -0.00009 -0.00020 0.00354
Si18 0.00011 0.00026 -0.00190
Si19 -0.00004 -0.00286 0.00217
Si20 -0.00001 0.00019 -0.00850
Si21 0.00010 -0.09001 -0.00129
Si22 0.00005 0.00148 0.00266
Si23 0.00010 -0.00181 0.00297
Si24 -0.00009 -0.02796 -0.01971
Ni1 -0.00008 0.00103 -0.00037
Ni2 0.00019 -0.00106 -0.00030
Ni3 -0.00014 0.00044 -0.00121
Ni4 0.00018 0.00052 -0.00068
Ni5 -0.00009 0.00075 0.00014
Ni6 0.00001 -0.00082 -0.00031
Ni7 0.00015 0.00189 0.00079
Ni8 -0.00011 0.00017 -0.00358
Ni9 -0.00001 0.00023 0.00089
Ni10 -0.00016 -0.00058 0.00017
Ni11 0.00005 0.00054 0.00105
Ni12 -0.00004 -0.00151 0.00267
Ni13 -0.00012 0.00206 -0.00055
Ni14 0.00010 -0.00084 -0.00009
Ni15 0.00003 -0.00684 -0.01610
Ni16 0.00022 -0.00639 0.02553
Ni17 -0.00004 0.00066 -0.00052
Ni18 0.00001 -0.00030 -0.00138
Ni19 0.00010 -0.00030 0.00369
Ni20 -0.00013 0.17513 -0.01766
Ni21 0.00009 -0.00041 0.00123
Ni22 -0.00012 -0.00032 0.00065
Ni23 -0.00010 -0.04222 0.01865
Ni24 0.00001 -0.00045 -0.00119
In1 0.00016 0.00082 -0.00128
In2 -0.00024 -0.00071 0.00117
In3 -0.00016 0.00020 0.00086
In4 0.00001 -0.00417 -0.00422
In5 0.00013 -0.00044 -0.00055
In6 0.00024 -0.00128 0.00409
In7 -0.00036 -0.00177 0.00554
In8 -0.00007 -0.00349 -0.00110
In9 0.00010 0.00069 -0.00094
In10 -0.00006 -0.00080 0.00126
In11 -0.00005 0.00024 0.00000
In12 0.00005 0.00638 0.00066
In13 0.00013 -0.00319 -0.00702
In14 0.00000 0.00398 0.00410
In15 0.00004 0.00355 0.00115
In16 0.00005 -0.00236 0.00212

Ni20 moved by 0.00052 0.00051 0.01498
Si1 0.00001 -0.00271 0.00308
Si2 -0.00004 0.00200 -0.00236
Si3 -0.00004 -0.00094 -0.00115
Si4 -0.00003 0.00076 0.00220
Si5 0.00009 -0.00014 0.00271
Si6 0.00004 -0.00001 -0.00205
Si7 0.00002 -0.00236 0.00079
Si8 0.00005 0.00313 -0.00209
Si9 -0.00002 -0.00153 -0.00273
Si10 -0.00017 0.00137 0.00183
Si11 0.00020 0.00040 0.00365
Si12 -0.00012 0.00195 -0.00343
Si13 0.00000 -0.00011 0.00490
Si14 0.00002 0.00250 -0.00278
Si15 -0.00004 -0.00073 -0.00167
Si16 0.00007 0.00039 0.00315
Si17 -0.00010 -0.00115 0.00419
Si18 0.00013 -0.00023 -0.00234
Si19 -0.00004 -0.00285 0.00222
Si20 0.00147 0.00129 0.02434
Si21 -0.00011 0.00051 0.00434
Si22 0.00006 0.00151 0.00281
Si23 0.00008 -0.00181 0.00292
Si24 0.00246 0.02295 0.01875
Ni1 -0.00007 0.00104 -0.00030
Ni2 0.00020 -0.00106 -0.00037
Ni3 -0.00013 0.00035 -0.00131
Ni4 0.00017 0.00058 -0.00064
Ni5 -0.00009 0.00068 0.00025
Ni6 0.00001 -0.00080 -0.00018
Ni7 0.00015 0.00210 0.00168
Ni8 -0.00011 0.00016 -0.00358
Ni9 -0.00002 0.00019 0.00077
Ni10 -0.00016 -0.00061 0.00075
Ni11 0.00004 0.00054 0.00116
Ni12 -0.00004 -0.00157 0.00386
Ni13 -0.00014 0.00067 -0.00839
Ni14 0.00010 -0.00074 0.00021
Ni15 -0.00034 0.00958 0.02009
Ni16 -0.00021 -0.02113 0.04679
Ni17 -0.00005 0.00078 -0.00008
Ni18 0.00001 -0.00018 0.00072
Ni19 0.00010 -0.00035 0.00369
Ni20 -0.00509 0.01074 -0.15115
Ni21 0.00008 -0.00064 0.00107
Ni22 -0.00011 -0.00022 0.00086
Ni23 0.00189 -0.01867 -0.00559
Ni24 0.00002 -0.00048 -0.00122
In1 0.00015 0.00087 -0.00126
In2 -0.00024 -0.00078 0.00118
In3 -0.00015 0.00014 0.00084
In4 0.00002 -0.00417 -0.00426
In5 0.00012 -0.00042 -0.00052
In6 0.00025 -0.00051 0.00403
In7 -0.00035 -0.00189 0.00554
In8 -0.00007 -0.00348 -0.00108
In9 0.00009 0.00058 -0.00090
In10 -0.00004 -0.00047 0.00207
In11 -0.00006 0.00015 -0.00003
In12 0.00004 0.00721 -0.00239
In13 -0.00003 -0.00737 0.01749
In14 0.00000 0.00406 0.00417
In15 0.00004 0.00358 0.00117
In16 0.00006 -0.00264 0.00360

Ni20 moved by -0.00052 -0.00051 -0.01498
Si1 0.00002 -0.00268 0.00312
Si2 -0.00005 0.00216 -0.00227
Si3 -0.00002 -0.00107 -0.00073
Si4 -0.00004 0.00076 0.00239
Si5 0.00009 -0.00017 0.00270
Si6 0.00003 -0.00012 -0.00222
Si7 0.00002 -0.00256 0.00189
Si8 0.00005 0.00311 -0.00224
Si9 -0.00002 -0.00157 -0.00277
Si10 -0.00019 0.00105 0.00211
Si11 0.00020 0.00065 0.00442
Si12 -0.00014 0.00203 -0.00325
Si13 -0.00007 -0.00036 -0.00111
Si14 0.00000 0.00236 -0.00245
Si15 -0.00003 -0.00068 -0.00223
Si16 -0.00007 -0.00018 0.00011
Si17 -0.00009 0.00016 0.00051
Si18 0.00011 0.00059 -0.00210
Si19 -0.00006 -0.00281 0.00222
Si20 -0.00170 0.00189 -0.02998
Si21 0.00033 -0.00344 -0.00558
Si22 0.00006 0.00149 0.00249
Si23 0.00010 -0.00174 0.00294
Si24 -0.00242 -0.02356 -0.02522
Ni1 -0.00007 0.00105 -0.00054
Ni2 0.00018 -0.00117 0.00002
Ni3 -0.00014 0.00053 -0.00113
Ni4 0.00019 0.00043 -0.00072
Ni5 -0.00008 0.00079 -0.00025
Ni6 0.00000 -0.00077 -0.00047
Ni7 0.00015 0.00155 -0.00011
Ni8 -0.00011 0.00012 -0.00346
Ni9 -0.00001 0.00041 0.00121
Ni10 -0.00017 -0.00053 -0.00042
Ni11 0.00007 0.00054 0.00094
Ni12 -0.00005 -0.00153 0.00158
Ni13 -0.00009 0.00051 0.00733
Ni14 0.00008 -0.00090 -0.00073
Ni15 0.00041 -0.00999 -0.02385
Ni16 0.00071 0.02291 -0.05120
Ni17 -0.00002 0.00054 -0.00014
Ni18 0.00001 -0.00049 -0.00143
Ni19 0.00010 -0.00018 0.00356
Ni20 0.00465 -0.01128 0.15283
Ni21 0.00010 -0.00013 0.00103
Ni22 -0.00012 -0.00064 0.00062
Ni23 -0.00199 0.01953 0.00217
Ni24 0.00001 -0.00054 -0.00099
In1 0.00016 0.00086 -0.00139
In2 -0.00024 -0.00070 0.00124
In3 -0.00016 0.00026 0.00077
In4 0.00001 -0.00418 -0.00418
In5 0.00014 -0.00045 -0.00061
In6 0.00024 -0.00214 0.00438
In7 -0.00038 -0.00159 0.00581
In8 -0.00007 -0.00352 -0.00108
In9 0.00010 0.00103 -0.00025
In10 -0.00007 -0.00132 0.00082
In11 -0.00005 0.00040 0.00003
In12 0.00003 0.00688 0.00351
In13 0.00028 0.00274 -0.04123
In14 -0.00001 0.00393 0.00407
In15 0.00004 0.00351 0.00106
In16 0.00004 -0.00181 -0.00158

Ni21 moved by 0.01500 0.00000 0.00000
Si1 0.00003 -0.00269 0.00310
Si2 -0.00004 0.00208 -0.00232
Si3 -0.00003 -0.00100 -0.00095
Si4 -0.00005 0.00076 0.00230
Si5 0.00008 -0.00015 0.00270
Si6 0.00003 -0.00007 -0.00212
Si7 0.00003 -0.00245 0.00134
Si8 0.00005 0.00312 -0.00217
Si9 -0.00002 -0.00155 -0.00274
Si10 -0.00017 0.00120 0.00196
Si11 0.00020 0.00052 0.00402
Si12 -0.00008 0.00199 -0.00334
Si13 -0.00004 -0.00021 0.00195
Si14 0.08416 0.00431 -0.00146
Si15 0.00154 -0.00066 -0.00216
Si16 -0.00006 0.00009 0.00168
Si17 0.00002 -0.00050 0.00233
Si18 -0.00204 0.00018 -0.00219
Si19 0.07827 -0.00462 0.00117
Si20 0.00002 0.00174 -0.00220
Si21 0.00010 -0.00138 -0.00074
Si22 0.00122 0.00146 0.00286
Si23 -0.00228 -0.00176 0.00289
Si24 -0.00008 -0.00066 -0.00338
Ni1 -0.00007 0.00104 -0.00042
Ni2 0.00019 -0.00112 -0.00018
Ni3 -0.00018 0.00044 -0.00122
Ni4 0.00021 0.00050 -0.00068
Ni5 -0.00009 0.00074 -0.00001
Ni6 0.00002 -0.00079 -0.00032
Ni7 0.00013 0.00184 0.00079
Ni8 -0.00011 0.00014 -0.00352
Ni9 -0.00002 0.00030 0.00100
Ni10 -0.00017 -0.00056 0.00017
Ni11 0.00008 0.00054 0.00104
Ni12 -0.00005 -0.00155 0.00275
Ni13 0.00008 0.00056 -0.00063
Ni14 -0.00990 -0.00083 -0.00041
Ni15 -0.00012 0.00036 -0.00109
Ni16 0.00028 0.00017 -0.00088
Ni17 0.00241 0.00065 -0.00011
Ni18 0.00014 -0.00037 -0.00035
Ni19 -0.01003 -0.00026 0.00376
Ni20 -0.00016 -0.00011 -0.00062
Ni21 -0.11319 -0.00048 0.00095
Ni22 -0.03309 -0.00045 0.00073
Ni23 -0.00009 0.00037 -0.00154
Ni24 0.00215 -0.00050 -0.00108
In1 0.00015 0.00086 -0.00131
In2 -0.00024 -0.00074 0.00121
In3 0.00006 0.00018 0.00082
In4 0.00009 -0.00417 -0.00423
In5 0.00010 -0.00043 -0.00057
In6 0.00026 -0.00130 0.00422
In7 -0.00037 -0.00174 0.00568
In8 -0.00004 -0.00350 -0.00109
In9 0.00038 0.00082 -0.00059
In10 -0.00001 -0.00089 0.00146
In11 -0.00011 0.00027 0.00000
In12 0.00003 0.00707 0.00054
In13 0.00013 -0.00205 -0.01300
In14 -0.00001 0.00399 0.00412
In15 0.00025 0.00356 0.00112
In16 0.00006 -0.00231 0.00097

Ni21 moved by -0.01500 0.00000 0.00000
Si1 0.00000 -0.00270 0.00310
Si2 -0.00005 0.00208 -0.00231
Si3 -0.00003 -0.00101 -0.00094
Si4 -0.00002 0.00076 0.00230
Si5 0.00010 -0.00015 0.00270
Si6 0.00003 -0.00007 -0.00213
Si7 0.00001 -0.00246 0.00134
Si8 0.00005 0.00312 -0.00217
Si9 -0.00003 -0.00155 -0.00275
Si10 -0.00018 0.00121 0.00197
Si11 0.00020 0.00052 0.00402
Si12 -0.00018 0.00199 -0.00334
Si13 -0.00003 -0.00022 0.00196
Si14 -0.08413 0.00431 -0.00150
Si15 -0.00161 -0.00067 -0.00216
Si16 0.00006 0.00010 0.00168
Si17 -0.00020 -0.00051 0.00232
Si18 0.00227 0.00017 -0.00219
Si19 -0.07836 -0.00462 0.00111
Si20 -0.00005 0.00175 -0.00220
Si21 0.00012 -0.00139 -0.00075
Si22 -0.00111 0.00145 0.00286
Si23 0.00246 -0.00177 0.00290
Si24 -0.00009 -0.00066 -0.00339
Ni1 -0.00007 0.00104 -0.00042
Ni2 0.00019 -0.00111 -0.00017
Ni3 -0.00009 0.00044 -0.00122
Ni4 0.00015 0.00050 -0.00068
Ni5 -0.00008 0.00074 -0.00001
Ni6 -0.00001 -0.00078 -0.00033
Ni7 0.00016 0.00183 0.00078
Ni8 -0.00011 0.00014 -0.00351
Ni9 -0.00002 0.00029 0.00098
Ni10 -0.00016 -0.00056 0.00016
Ni11 0.00003 0.00055 0.00105
Ni12 -0.00004 -0.00155 0.00275
Ni13 -0.00031 0.00056 -0.00066
Ni14 0.01009 -0.00083 -0.00037
Ni15 0.00016 0.00036 -0.00110
Ni16 0.00020 0.00018 -0.00087
Ni17 -0.00248 0.00065 -0.00011
Ni18 -0.00012 -0.00037 -0.00034
Ni19 0.01023 -0.00025 0.00376
Ni20 -0.00014 -0.00012 -0.00060
Ni21 0.11337 -0.00051 0.00102
Ni22 0.03286 -0.00042 0.00073
Ni23 -0.00011 0.00037 -0.00154
Ni24 -0.00212 -0.00049 -0.00109
In1 0.00015 0.00086 -0.00132
In2 -0.00024 -0.00074 0.00121
In3 -0.00037 0.00019 0.00082
In4 -0.00006 -0.00417 -0.00424
In5 0.00017 -0.00043 -0.00056
In6 0.00024 -0.00130 0.00422
In7 -0.00036 -0.00174 0.00568
In8 -0.00010 -0.00351 -0.00108
In9 -0.00019 0.00083 -0.00059
In10 -0.00010 -0.00090 0.00147
In11 0.00000 0.00027 0.00001
In12 0.00004 0.00708 0.00054
In13 0.00014 -0.00204 -0.01302
In14 0.00000 0.00400 0.00411
In15 -0.00017 0.00355 0.00110
In16 0.00004 -0.00232 0.00097

Ni21 moved by 0.00000 0.01500 0.00001
Si1 0.00001 -0.00274 0.00298
Si2 -0.00005 0.00208 -0.00232
Si3 -0.00003 -0.00101 -0.00094
Si4 -0.00003 0.00074 0.00237
Si5 0.00008 -0.00016 0.00272
Si6 0.00003 -0.00005 -0.00215
Si7 0.00002 -0.00247 0.00133
Si8 0.00005 0.00314 -0.00215
Si9 -0.00002 -0.00155 -0.00263
Si10 -0.00017 0.00120 0.00198
Si11 0.00020 0.00051 0.00406
Si12 -0.00013 0.00201 -0.00300
Si13 -0.00004 -0.00021 0.00186
Si14 0.00003 0.03241 0.01231
Si15 -0.00002 0.01184 -0.02240
Si16 0.00000 0.00005 0.00164
Si17 -0.00010 -0.00036 0.00269
Si18 0.00012 0.00223 -0.00128
Si19 -0.00003 0.02534 0.01563
Si20 -0.00002 0.00168 -0.00217
Si21 0.00011 -0.00140 -0.00066
Si22 0.00005 0.01403 -0.01880
Si23 0.00009 -0.00010 0.00410
Si24 -0.00009 -0.00067 -0.00339
Ni1 -0.00007 0.00100 -0.00051
Ni2 0.00018 -0.00114 -0.00007
Ni3 -0.00014 0.00054 -0.00109
Ni4 0.00018 0.00048 -0.00073
Ni5 -0.00008 0.00075 -0.00004
Ni6 0.00000 -0.00079 -0.00039
Ni7 0.00015 0.00181 0.00075
Ni8 -0.00010 0.00009 -0.00367
Ni9 -0.00002 0.00029 0.00102
Ni10 -0.00016 -0.00053 0.00011
Ni11 0.00005 0.00045 0.00073
Ni12 -0.00003 -0.00153 0.00269
Ni13 -0.00011 0.00054 -0.00071
Ni14 0.00009 0.00537 0.00787
Ni15 0.00002 0.00051 -0.00088
Ni16 0.00024 0.00022 -0.00101
Ni17 -0.00002 0.00051 -0.00221
Ni18 0.00001 -0.00049 -0.00070
Ni19 0.00011 0.00611 0.01263
Ni20 -0.00016 -0.00008 -0.00087
Ni21 0.00006 -0.29813 -0.00727
Ni22 -0.00013 0.19790 0.00842
Ni23 -0.00009 0.00035 -0.00160
Ni24 0.00000 -0.00077 -0.00314
In1 0.00016 0.00086 -0.00135
In2 -0.00025 -0.00073 0.00123
In3 -0.00015 0.00045 0.00080
In4 0.00002 -0.00423 -0.00404
In5 0.00013 -0.00038 -0.00078
In6 0.00025 -0.00134 0.00423
In7 -0.00036 -0.00174 0.00573
In8 -0.00008 -0.00367 -0.00112
In9 0.00009 0.00110 -0.00039
In10 -0.00004 -0.00103 0.00096
In11 -0.00005 0.00037 0.00006
In12 0.00003 0.00709 0.00052
In13 0.00013 -0.00206 -0.01295
In14 0.00000 0.00428 0.00438
In15 0.00003 0.00331 0.00062
In16 0.00005 -0.00228 0.00097

Ni21 moved by 0.00000 -0.01500 -0.00001
Si1 0.00002 -0.00265 0.00321
Si2 -0.00004 0.00208 -0.00231
Si3 -0.00003 -0.00100 -0.00095
Si4 -0.00003 0.00078 0.00222
Si5 0.00009 -0.00015 0.00268
Si6 0.00004 -0.00008 -0.00210
Si7 0.00002 -0.00244 0.00135
Si8 0.00005 0.00310 -0.00218
Si9 -0.00002 -0.00154 -0.00286
Si10 -0.00018 0.00121 0.00195
Si11 0.00020 0.00053 0.00398
Si12 -0.00013 0.00197 -0.00368
Si13 -0.00002 -0.00022 0.00203
Si14 -0.00001 -0.02723 -0.01644
Si15 -0.00005 -0.01327 0.01951
Si16 -0.00001 0.00015 0.00170
Si17 -0.00009 -0.00064 0.00195
Si18 0.00011 -0.00181 -0.00297
Si19 -0.00006 -0.03129 -0.01230
Si20 -0.00001 0.00181 -0.00222
Si21 0.00011 -0.00137 -0.00082
Si22 0.00006 -0.01106 0.02312
Si23 0.00009 -0.00349 0.00160
Si24 -0.00009 -0.00065 -0.00339
Ni1 -0.00007 0.00109 -0.00033
Ni2 0.00019 -0.00110 -0.00028
Ni3 -0.00013 0.00034 -0.00134
Ni4 0.00018 0.00052 -0.00063
Ni5 -0.00009 0.00073 0.00002
Ni6 0.00001 -0.00078 -0.00026
Ni7 0.00015 0.00187 0.00083
Ni8 -0.00011 0.00019 -0.00337
Ni9 -0.00002 0.00030 0.00096
Ni10 -0.00016 -0.00059 0.00021
Ni11 0.00006 0.00063 0.00137
Ni12 -0.00005 -0.00156 0.00280
Ni13 -0.00011 0.00059 -0.00056
Ni14 0.00010 -0.00669 -0.00787
Ni15 0.00002 0.00021 -0.00131
Ni16 0.00023 0.00013 -0.00073
Ni17 -0.00005 0.00081 0.00187
Ni18 0.00001 -0.00026 0.00000
Ni19 0.00009 -0.00694 -0.00593
Ni20 -0.00014 -0.00014 -0.00036
Ni21 0.00012 0.29730 0.00927
Ni22 -0.00010 -0.19877 -0.00690
Ni23 -0.00010 0.00040 -0.00148
Ni24 0.00002 -0.00025 0.00107
In1 0.00015 0.00086 -0.00129
In2 -0.00023 -0.00075 0.00120
In3 -0.00016 -0.00007 0.00082
In4 0.00001 -0.00411 -0.00441
In5 0.00013 -0.00049 -0.00035
In6 0.00025 -0.00126 0.00421
In7 -0.00037 -0.00174 0.00564
In8 -0.00007 -0.00333 -0.00105
In9 0.00010 0.00055 -0.00077
In10 -0.00006 -0.00076 0.00196
In11 -0.00005 0.00016 -0.00004
In12 0.00004 0.00706 0.00055
In13 0.00013 -0.00203 -0.01308
In14 -0.00001 0.00370 0.00387
In15 0.00004 0.00378 0.00161
In16 0.00004 -0.00235 0.00098

Ni21 moved by 0.00052 0.00051 0.01498
Si1 0.00001 -0.00269 0.00289
Si2 -0.00004 0.00201 -0.00226
Si3 -0.00003 -0.00094 -0.00101
Si4 -0.00003 0.00071 0.00230
Si5 0.00008 -0.00011 0.00263
Si6 0.00004 -0.00006 -0.00212
Si7 0.00002 -0.00240 0.00134
Si8 0.00005 0.00313 -0.00226
Si9 -0.00002 -0.00148 -0.00263
Si10 -0.00018 0.00120 0.00194
Si11 0.00020 0.00056 0.00398
Si12 -0.00013 0.00183 -0.00303
Si13 -0.00003 -0.00037 0.00158
Si14 0.00302 0.02045 0.01082
Si15 -0.00001 -0.02466 0.04672
Si16 -0.00001 0.00022 0.00168
Si17 -0.00010 -0.00080 0.00229
Si18 0.00005 0.00232 -0.00424
Si19 0.00258 0.01531 0.01597
Si20 -0.00001 0.00176 -0.00237
Si21 0.00011 -0.00141 -0.00079
Si22 0.00010 -0.02062 0.04616
Si23 0.00001 0.00014 0.00088
Si24 -0.00009 -0.00061 -0.00344
Ni1 -0.00007 0.00095 -0.00028
Ni2 0.00019 -0.00107 -0.00024
Ni3 -0.00014 0.00056 -0.00106
Ni4 0.00018 0.00042 -0.00061
Ni5 -0.00009 0.00074 0.00009
Ni6 0.00001 -0.00082 -0.00030
Ni7 0.00015 0.00180 0.00076
Ni8 -0.00010 0.00013 -0.00388
Ni9 -0.00002 0.00029 0.00091
Ni10 -0.00017 -0.00058 0.00020
Ni11 0.00005 0.00048 0.00096
Ni12 -0.00003 -0.00158 0.00281
Ni13 -0.00011 0.00042 -0.00068
Ni14 -0.00026 0.01280 0.02067
Ni15 0.00001 0.00058 -0.00083
Ni16 0.00024 0.00014 -0.00085
Ni17 0.00005 0.00074 0.00736
Ni18 0.00001 -0.00029 -0.00004
Ni19 -0.00025 0.01302 0.02392
Ni20 -0.00015 -0.00029 -0.00059
Ni21 -0.00382 -0.01865 -0.13902
Ni22 -0.00125 -0.00073 -0.03122
Ni23 -0.00010 0.00038 -0.00157
Ni24 0.00008 -0.00028 0.00726
In1 0.00015 0.00084 -0.00130
In2 -0.00024 -0.00071 0.00112
In3 -0.00015 -0.00052 0.00033
In4 0.00002 -0.00448 -0.00388
In5 0.00013 -0.00037 -0.00083
In6 0.00024 -0.00125 0.00417
In7 -0.00036 -0.00175 0.00570
In8 -0.00007 -0.00354 -0.00123
In9 0.00010 0.00048 -0.00060
In10 -0.00005 -0.00154 0.00157
In11 -0.00005 0.00040 -0.00017
In12 0.00003 0.00707 0.00048
In13 0.00013 -0.00207 -0.01295
In14 -0.00001 0.00409 0.00436
In15 0.00004 0.00303 0.00138
In16 0.00005 -0.00230 0.00107

Ni21 moved by -0.00052 -0.00051 -0.01498
Si1 0.00002 -0.00271 0.00332
Si2 -0.00005 0.00215 -0.00238
Si3 -0.00003 -0.00106 -0.00089
Si4 -0.00003 0.00081 0.00230
Si5 0.00009 -0.00019 0.00278
Si6 0.00003 -0.00008 -0.00213
Si7 0.00002 -0.00251 0.00134
Si8 0.00005 0.00310 -0.00207
Si9 -0.00002 -0.00161 -0.00286
Si10 -0.00018 0.00122 0.00199
Si11 0.00020 0.00048 0.00407
Si12 -0.00013 0.00216 -0.00366
Si13 -0.00003 -0.00005 0.00231
Si14 -0.00281 -0.01523 -0.01620
Si15 -0.00008 0.02119 -0.04754
Si16 0.00000 -0.00003 0.00168
Si17 -0.00009 -0.00021 0.00237
Si18 0.00018 -0.00197 0.00001
Si19 -0.00286 -0.02137 -0.01136
Si20 -0.00002 0.00172 -0.00203
Si21 0.00011 -0.00135 -0.00069
Si22 0.00003 0.02562 -0.04374
Si23 0.00018 -0.00369 0.00481
Si24 -0.00009 -0.00071 -0.00334
Ni1 -0.00007 0.00114 -0.00056
Ni2 0.00019 -0.00117 -0.00010
Ni3 -0.00013 0.00033 -0.00138
Ni4 0.00018 0.00058 -0.00075
Ni5 -0.00008 0.00074 -0.00010
Ni6 0.00000 -0.00075 -0.00034
Ni7 0.00015 0.00188 0.00081
Ni8 -0.00011 0.00016 -0.00316
Ni9 -0.00002 0.00031 0.00107
Ni10 -0.00016 -0.00055 0.00013
Ni11 0.00006 0.00060 0.00115
Ni12 -0.00005 -0.00152 0.00269
Ni13 -0.00012 0.00068 -0.00054
Ni14 0.00043 -0.01321 -0.01979
Ni15 0.00003 0.00013 -0.00134
Ni16 0.00023 0.00022 -0.00090
Ni17 -0.00011 0.00063 -0.00766
Ni18 0.00001 -0.00045 -0.00071
Ni19 0.00047 -0.01479 -0.01811
Ni20 -0.00016 0.00007 -0.00063
Ni21 0.00399 0.01796 0.14096
Ni22 0.00102 -0.00014 0.03266
Ni23 -0.00009 0.00037 -0.00152
Ni24 -0.00006 -0.00080 -0.00941
In1 0.00016 0.00089 -0.00134
In2 -0.00024 -0.00077 0.00130
In3 -0.00016 0.00087 0.00133
In4 0.00001 -0.00385 -0.00459
In5 0.00014 -0.00049 -0.00031
In6 0.00025 -0.00135 0.00427
In7 -0.00038 -0.00173 0.00567
In8 -0.00007 -0.00346 -0.00094
In9 0.00009 0.00120 -0.00060
In10 -0.00006 -0.00027 0.00133
In11 -0.00005 0.00015 0.00019
In12 0.00004 0.00708 0.00059
In13 0.00013 -0.00203 -0.01308
In14 0.00000 0.00391 0.00389
In15 0.00003 0.00406 0.00084
In16 0.00005 -0.00233 0.00088

Ni22 moved by 0.01500 0.00000 0.00000
Si1 0.00000 -0.00269 0.00310
Si2 -0.00004 0.00208 -0.00232
Si3 -0.00003 -0.00100 -0.00095
Si4 -0.00001 0.00076 0.00230
Si5 0.00009 -0.00015 0.00270
Si6 0.00004 -0.00007 -0.00212
Si7 0.00002 -0.00246 0.00134
Si8 0.00008 0.00311 -0.00217
Si9 -0.00003 -0.00155 -0.00275
Si10 -0.00019 0.00121 0.00197
Si11 0.00022 0.00052 0.00402
Si12 -0.00018 0.00199 -0.00334
Si13 0.00005 -0.00022 0.00195
Si14 0.05435 0.00105 -0.00192
Si15 0.00721 -0.00074 -0.00211
Si16 -0.00001 0.00011 0.00168
Si17 0.00018 -0.00052 0.00230
Si18 0.00181 0.00019 -0.00229
Si19 0.05082 -0.00154 0.00153
Si20 0.00003 0.00176 -0.00219
Si21 0.00014 -0.00139 -0.00074
Si22 0.00677 0.00151 0.00280
Si23 0.00217 -0.00178 0.00300
Si24 -0.00010 -0.00066 -0.00339
Ni1 -0.00006 0.00104 -0.00043
Ni2 0.00018 -0.00112 -0.00017
Ni3 -0.00011 0.00044 -0.00122
Ni4 0.00017 0.00050 -0.00068
Ni5 -0.00007 0.00075 -0.00001
Ni6 -0.00001 -0.00078 -0.00033
Ni7 0.00016 0.00183 0.00078
Ni8 -0.00013 0.00014 -0.00350
Ni9 -0.00002 0.00030 0.00099
Ni10 -0.00017 -0.00056 0.00016
Ni11 0.00004 0.00055 0.00105
Ni12 -0.00004 -0.00155 0.00276
Ni13 -0.00006 0.00056 -0.00065
Ni14 -0.01382 -0.00078 -0.00041
Ni15 0.00006 0.00036 -0.00110
Ni16 0.00031 0.00017 -0.00087
Ni17 -0.00057 0.00071 -0.00008
Ni18 0.00011 -0.00038 -0.00033
Ni19 -0.01350 -0.00030 0.00379
Ni20 -0.00016 -0.00011 -0.00061
Ni21 -0.03289 -0.00042 0.00107
Ni22 -0.06210 -0.00032 0.00072
Ni23 -0.00013 0.00037 -0.00154
Ni24 0.00001 -0.00057 -0.00115
In1 0.00016 0.00087 -0.00132
In2 -0.00025 -0.00074 0.00122
In3 -0.00103 0.00022 0.00080
In4 0.00004 -0.00418 -0.00424
In5 0.00020 -0.00044 -0.00056
In6 0.00024 -0.00130 0.00422
In7 -0.00036 -0.00174 0.00568
In8 -0.00006 -0.00349 -0.00108
In9 -0.00082 0.00082 -0.00055
In10 0.00062 -0.00090 0.00149
In11 -0.00009 0.00028 0.00000
In12 0.00004 0.00708 0.00054
In13 0.00011 -0.00204 -0.01302
In14 0.00000 0.00399 0.00412
In15 0.00056 0.00353 0.00110
In16 0.00005 -0.00232 0.00097

Ni22 moved by -0.01500 0.00000 0.00000
Si1 0.00003 -0.00270 0.00310
Si2 -0.00005 0.00208 -0.00231
Si3 -0.00002 -0.00100 -0.00094
Si4 -0.00006 0.00076 0.00230
Si5 0.00009 -0.00016 0.00270
Si6 0.00003 -0.00007 -0.00213
Si7 0.00002 -0.00245 0.00134
Si8 0.00003 0.00312 -0.00217
Si9 -0.00001 -0.00155 -0.00274
Si10 -0.00017 0.00120 0.00196
Si11 0.00019 0.00052 0.00402
Si12 -0.00008 0.00198 -0.00333
Si13 -0.00012 -0.00021 0.00196
Si14 -0.05433 0.00099 -0.00193
Si15 -0.00728 -0.00072 -0.00209
Si16 0.00000 0.00009 0.00168
Si17 -0.00036 -0.00050 0.00232
Si18 -0.00158 0.00019 -0.00231
Si19 -0.05092 -0.00152 0.00155
Si20 -0.00006 0.00174 -0.00220
Si21 0.00008 -0.00137 -0.00074
Si22 -0.00666 0.00152 0.00280
Si23 -0.00199 -0.00177 0.00299
Si24 -0.00007 -0.00066 -0.00338
Ni1 -0.00009 0.00104 -0.00041
Ni2 0.00020 -0.00111 -0.00018
Ni3 -0.00017 0.00044 -0.00122
Ni4 0.00019 0.00050 -0.00068
Ni5 -0.00009 0.00074 0.00000
Ni6 0.00002 -0.00079 -0.00033
Ni7 0.00014 0.00184 0.00080
Ni8 -0.00009 0.00014 -0.00352
Ni9 -0.00001 0.00030 0.00099
Ni10 -0.00016 -0.00056 0.00017
Ni11 0.00007 0.00054 0.00104
Ni12 -0.00004 -0.00155 0.00274
Ni13 -0.00016 0.00055 -0.00064
Ni14 0.01400 -0.00078 -0.00046
Ni15 -0.00002 0.00036 -0.00109
Ni16 0.00016 0.00017 -0.00089
Ni17 0.00050 0.00072 -0.00005
Ni18 -0.00009 -0.00037 -0.00034
Ni19 0.01370 -0.00032 0.00383
Ni20 -0.00014 -0.00012 -0.00063
Ni21 0.03306 -0.00035 0.00108
Ni22 0.06187 -0.00034 0.00071
Ni23 -0.00007 0.00038 -0.00154
Ni24 0.00002 -0.00058 -0.00116
In1 0.00015 0.00086 -0.00132
In2 -0.00023 -0.00073 0.00121
In3 0.00072 0.00021 0.00080
In4 -0.00001 -0.00417 -0.00423
In5 0.00006 -0.00043 -0.00056
In6 0.00026 -0.00130 0.00422
In7 -0.00037 -0.00175 0.00569
In8 -0.00008 -0.00350 -0.00108
In9 0.00101 0.00081 -0.00058
In10 -0.00072 -0.00089 0.00146
In11 -0.00002 0.00027 0.00000
In12 0.00002 0.00707 0.00053
In13 0.00015 -0.00205 -0.01300
In14 -0.00001 0.00400 0.00412
In15 -0.00048 0.00355 0.00111
In16 0.00004 -0.00232 0.00097

Ni22 moved by 0.00000 0.01500 0.00001
Si1 0.00002 -0.00263 0.00312
Si2 -0.00005 0.00207 -0.00230
Si3 -0.00003 -0.00098 -0.00100
Si4 -0.00003 0.00074 0.00227
Si5 0.00008 -0.00011 0.00262
Si6 0.00004 -0.00006 -0.00210
Si7 0.00002 -0.00243 0.00137
Si8 0.00005 0.00300 -0.00212
Si9 -0.00002 -0.00150 -0.00277
Si10 -0.00018 0.00122 0.00191
Si11 0.00021 0.00053 0.00399
Si12 -0.00013 0.00201 -0.00343
Si13 -0.00002 -0.00035 0.00182
Si14 0.00003 0.02823 -0.01106
Si15 -0.00005 0.01175 0.01032
Si16 0.00000 0.00025 0.00183
Si17 -0.00010 -0.00063 0.00216
Si18 0.00012 0.00184 -0.00118
Si19 -0.00005 0.02199 -0.00734
Si20 -0.00001 0.00194 -0.00228
Si21 0.00011 -0.00140 -0.00073
Si22 0.00007 0.01254 0.01255
Si23 0.00009 -0.00060 0.00430
Si24 -0.00008 -0.00068 -0.00346
Ni1 -0.00008 0.00103 -0.00033
Ni2 0.00019 -0.00107 -0.00029
Ni3 -0.00014 0.00041 -0.00130
Ni4 0.00018 0.00051 -0.00069
Ni5 -0.00009 0.00072 0.00006
Ni6 0.00001 -0.00081 -0.00024
Ni7 0.00014 0.00185 0.00081
Ni8 -0.00011 0.00019 -0.00357
Ni9 -0.00001 0.00031 0.00093
Ni10 -0.00017 -0.00059 0.00021
Ni11 0.00006 0.00063 0.00124
Ni12 -0.00005 -0.00156 0.00285
Ni13 -0.00011 0.00064 -0.00068
Ni14 0.00010 0.00510 -0.02257
Ni15 0.00002 0.00040 -0.00115
Ni16 0.00023 0.00004 -0.00062
Ni17 -0.00005 0.00292 0.00061
Ni18 0.00001 -0.00022 -0.00045
Ni19 0.00010 0.00535 -0.01960
Ni20 -0.00014 -0.00022 -0.00040
Ni21 0.00010 0.19795 -0.00604
Ni22 -0.00015 -0.29243 0.04433
Ni23 -0.00010 0.00036 -0.00151
Ni24 0.00002 0.00228 0.00010
In1 0.00015 0.00086 -0.00128
In2 -0.00023 -0.00074 0.00118
In3 -0.00016 0.00030 0.00117
In4 0.00002 -0.00418 -0.00428
In5 0.00013 -0.00053 -0.00047
In6 0.00024 -0.00124 0.00420
In7 -0.00037 -0.00175 0.00565
In8 -0.00007 -0.00341 -0.00117
In9 0.00010 0.00078 -0.00009
In10 -0.00005 -0.00091 0.00149
In11 -0.00006 0.00034 -0.00003
In12 0.00004 0.00705 0.00058
In13 0.00013 -0.00199 -0.01309
In14 -0.00001 0.00376 0.00427
In15 0.00004 0.00349 0.00073
In16 0.00004 -0.00237 0.00099

Ni22 moved by 0.00000 -0.01500 -0.00001
Si1 0.00001 -0.00276 0.00307
Si2 -0.00004 0.00209 -0.00233
Si3 -0.00003 -0.00103 -0.00089
Si4 -0.00003 0.00078 0.00233
Si5 0.00009 -0.00019 0.00278
Si6 0.00003 -0.00008 -0.00215
Si7 0.00002 -0.00248 0.00131
Si8 0.00005 0.00323 -0.00222
Si9 -0.00002 -0.00159 -0.00272
Si10 -0.00018 0.00120 0.00202
Si11 0.00020 0.00051 0.00406
Si12 -0.00013 0.00196 -0.00325
Si13 -0.00004 -0.00008 0.00209
Si14 -0.00001 -0.02424 0.00678
Si15 -0.00003 -0.01292 -0.01329
Si16 0.00000 -0.00004 0.00151
Si17 -0.00009 -0.00039 0.00246
Si18 0.00011 -0.00144 -0.00334
Si19 -0.00004 -0.02686 0.01084
Si20 -0.00002 0.00156 -0.00211
Si21 0.00011 -0.00136 -0.00075
Si22 0.00004 -0.00977 -0.00807
Si23 0.00009 -0.00299 0.00168
Si24 -0.00009 -0.00064 -0.00332
Ni1 -0.00007 0.00105 -0.00051
Ni2 0.00018 -0.00115 -0.00006
Ni3 -0.00014 0.00047 -0.00113
Ni4 0.00018 0.00049 -0.00067
Ni5 -0.00008 0.00076 -0.00007
Ni6 0.00000 -0.00076 -0.00041
Ni7 0.00015 0.00182 0.00077
Ni8 -0.00011 0.00009 -0.00345
Ni9 -0.00002 0.00029 0.00105
Ni10 -0.00016 -0.00053 0.00012
Ni11 0.00005 0.00045 0.00084
Ni12 -0.00004 -0.00153 0.00265
Ni13 -0.00011 0.00048 -0.00061
Ni14 0.00008 -0.00670 0.02266
Ni15 0.00002 0.00032 -0.00105
Ni16 0.00024 0.00029 -0.00112
Ni17 -0.00002 -0.00160 -0.00078
Ni18 0.00001 -0.00053 -0.00022
Ni19 0.00010 -0.00593 0.02628
Ni20 -0.00016 -0.00001 -0.00083
Ni21 0.00008 -0.19873 0.00808
Ni22 -0.00008 0.29162 -0.04295
Ni23 -0.00009 0.00039 -0.00156
Ni24 0.00000 -0.00331 -0.00237
In1 0.00016 0.00086 -0.00136
In2 -0.00025 -0.00074 0.00124
In3 -0.00015 0.00011 0.00045
In4 0.00002 -0.00417 -0.00417
In5 0.00013 -0.00034 -0.00065
In6 0.00025 -0.00136 0.00424
In7 -0.00036 -0.00173 0.00571
In8 -0.00008 -0.00359 -0.00100
In9 0.00009 0.00084 -0.00107
In10 -0.00005 -0.00085 0.00147
In11 -0.00005 0.00020 0.00004
In12 0.00003 0.00710 0.00050
In13 0.00013 -0.00210 -0.01294
In14 0.00000 0.00423 0.00398
In15 0.00003 0.00357 0.00146
In16 0.00005 -0.00226 0.00096

Ni22 moved by 0.00052 0.00051 0.01498
Si1 0.00001 -0.00275 0.00307
Si2 -0.00005 0.00207 -0.00231
Si3 -0.00003 -0.00102 -0.00091
Si4 -0.00003 0.00082 0.00226
Si5 0.00009 -0.00019 0.00272
Si6 0.00003 -0.00010 -0.00207
Si7 0.00002 -0.00245 0.00129
Si8 0.00005 0.00323 -0.00212
Si9 -0.00002 -0.00161 -0.00276
Si10 -0.00018 0.00119 0.00200
Si11 0.00021 0.00054 0.00401
Si12 -0.00013 0.00183 -0.00318
Si13 -0.00004 -0.00010 0.00173
Si14 0.00194 -0.00643 0.01131
Si15 0.00020 0.01246 0.02325
Si16 -0.00001 -0.00007 0.00103
Si17 -0.00008 -0.00036 0.00283
Si18 0.00017 0.00010 0.00459
Si19 0.00166 -0.01125 0.01578
Si20 -0.00002 0.00154 -0.00214
Si21 0.00012 -0.00129 -0.00097
Si22 0.00028 0.01114 0.02338
Si23 0.00016 -0.00144 0.00905
Si24 -0.00009 -0.00069 -0.00337
Ni1 -0.00007 0.00110 -0.00033
Ni2 0.00019 -0.00113 -0.00015
Ni3 -0.00013 0.00040 -0.00115
Ni4 0.00018 0.00049 -0.00069
Ni5 -0.00008 0.00077 -0.00011
Ni6 0.00000 -0.00075 -0.00038
Ni7 0.00015 0.00180 0.00090
Ni8 -0.00011 0.00003 -0.00351
Ni9 -0.00002 0.00030 0.00106
Ni10 -0.00016 -0.00053 0.00012
Ni11 0.00006 0.00052 0.00095
Ni12 -0.00004 -0.00155 0.00268
Ni13 -0.00011 0.00084 0.00003
Ni14 -0.00042 -0.02920 0.05043
Ni15 0.00002 0.00025 -0.00106
Ni16 0.00024 0.00033 -0.00087
Ni17 -0.00005 -0.00050 0.00289
Ni18 0.00002 -0.00022 0.00083
Ni19 -0.00038 -0.02609 0.05235
Ni20 -0.00015 -0.00004 -0.00050
Ni21 -0.00104 0.01399 -0.03135
Ni22 -0.00220 0.03325 -0.16037
Ni23 -0.00010 0.00042 -0.00144
Ni24 0.00001 -0.00153 0.00289
In1 0.00016 0.00085 -0.00132
In2 -0.00025 -0.00075 0.00119
In3 -0.00018 0.00181 -0.00020
In4 0.00001 -0.00426 -0.00375
In5 0.00014 -0.00029 -0.00056
In6 0.00024 -0.00132 0.00421
In7 -0.00037 -0.00174 0.00570
In8 -0.00007 -0.00354 -0.00102
In9 0.00007 0.00249 -0.00130
In10 -0.00004 -0.00175 0.00178
In11 -0.00005 0.00011 -0.00059
In12 0.00002 0.00714 0.00048
In13 0.00014 -0.00207 -0.01300
In14 0.00000 0.00437 0.00410
In15 0.00005 0.00311 0.00160
In16 0.00004 -0.00227 0.00099

Ni22 moved by -0.00052 -0.00051 -0.01498
Si1 0.00001 -0.00264 0.00312
Si2 -0.00004 0.00208 -0.00232
Si3 -0.00003 -0.00098 -0.00098
Si4 -0.00003 0.00070 0.00234
Si5 0.00008 -0.00011 0.00268
Si6 0.00004 -0.00004 -0.00218
Si7 0.00002 -0.00246 0.00138
Si8 0.00005 0.00300 -0.00221
Si9 -0.00003 -0.00148 -0.00273
Si10 -0.00018 0.00122 0.00193
Si11 0.00019 0.00050 0.00403
Si12 -0.00013 0.00215 -0.00348
Si13 -0.00003 -0.00033 0.00218
Si14 -0.00181 0.01093 -0.01655
Si15 -0.00028 -0.01232 -0.02504
Si16 0.00000 0.00028 0.00231
Si17 -0.00011 -0.00066 0.00176
Si18 0.00006 0.00024 -0.00925
Si19 -0.00187 0.00598 -0.01130
Si20 -0.00001 0.00196 -0.00224
Si21 0.00011 -0.00148 -0.00051
Si22 -0.00017 -0.00958 -0.01999
Si23 0.00002 -0.00210 -0.00298
Si24 -0.00008 -0.00063 -0.00342
Ni1 -0.00008 0.00098 -0.00049
Ni2 0.00018 -0.00110 -0.00021
Ni3 -0.00014 0.00048 -0.00128
Ni4 0.00018 0.00052 -0.00068
Ni5 -0.00009 0.00072 0.00009
Ni6 0.00001 -0.00082 -0.00028
Ni7 0.00014 0.00187 0.00069
Ni8 -0.00010 0.00026 -0.00352
Ni9 -0.00001 0.00030 0.00092
Ni10 -0.00017 -0.00060 0.00020
Ni11 0.00005 0.00056 0.00112
Ni12 -0.00005 -0.00154 0.00282
Ni13 -0.00011 0.00029 -0.00128
Ni14 0.00057 0.02578 -0.04833
Ni15 0.00002 0.00047 -0.00114
Ni16 0.00023 0.00000 -0.00088
Ni17 -0.00001 0.00181 -0.00292
Ni18 0.00000 -0.00053 -0.00147
Ni19 0.00061 0.02731 -0.04780
Ni20 -0.00015 -0.00019 -0.00075
Ni21 0.00122 -0.01480 0.03354
Ni22 0.00197 -0.03419 0.16162
Ni23 -0.00010 0.00033 -0.00162
Ni24 0.00001 0.00053 -0.00529
In1 0.00015 0.00087 -0.00132
In2 -0.00024 -0.00073 0.00123
In3 -0.00013 -0.00136 0.00180
In4 0.00002 -0.00411 -0.00471
In5 0.00013 -0.00058 -0.00057
In6 0.00025 -0.00128 0.00423
In7 -0.00036 -0.00175 0.00567
In8 -0.00007 -0.00346 -0.00114
In9 0.00012 -0.00088 0.00017
In10 -0.00006 0.00000 0.00121
In11 -0.00006 0.00047 0.00059
In12 0.00004 0.00702 0.00060
In13 0.00013 -0.00201 -0.01303
In14 -0.00001 0.00361 0.00418
In15 0.00002 0.00392 0.00054
In16 0.00005 -0.00237 0.00096

Ni23 moved by 0.01500 0.00000 0.00000
Si1 0.00003 -0.00270 0.00311
Si2 -0.00005 0.00207 -0.00232
Si3 0.00001 -0.00100 -0.00095
Si4 -0.00004 0.00076 0.00229
Si5 0.00009 -0.00016 0.00270
Si6 0.00002 -0.00007 -0.00213
Si7 0.00001 -0.00245 0.00133
Si8 0.00005 0.00312 -0.00217
Si9 -0.00002 -0.00155 -0.00275
Si10 -0.00019 0.00120 0.00196
Si11 0.00020 0.00051 0.00402
Si12 -0.00012 0.00198 -0.00334
Si13 0.00060 -0.00023 0.00197
Si14 0.00003 0.00242 -0.00262
Si15 -0.00006 -0.00072 -0.00194
Si16 -0.00001 0.00010 0.00168
Si17 0.00031 -0.00051 0.00233
Si18 0.00017 0.00020 -0.00222
Si19 -0.00004 -0.00283 0.00223
Si20 0.00166 0.00183 -0.00222
Si21 0.07679 -0.00294 -0.00218
Si22 0.00004 0.00151 0.00265
Si23 0.00011 -0.00178 0.00294
Si24 -0.00162 -0.00047 -0.00348
Ni1 -0.00007 0.00104 -0.00042
Ni2 0.00018 -0.00112 -0.00018
Ni3 -0.00014 0.00044 -0.00121
Ni4 0.00018 0.00050 -0.00068
Ni5 -0.00011 0.00074 -0.00001
Ni6 0.00001 -0.00078 -0.00032
Ni7 0.00023 0.00184 0.00080
Ni8 -0.00010 0.00014 -0.00351
Ni9 -0.00007 0.00030 0.00100
Ni10 -0.00009 -0.00056 0.00017
Ni11 0.00005 0.00054 0.00104
Ni12 0.00011 -0.00155 0.00275
Ni13 0.00044 0.00058 -0.00066
Ni14 0.00014 -0.00082 -0.00024
Ni15 0.00242 0.00036 -0.00108
Ni16 0.00004 0.00020 -0.00091
Ni17 -0.00007 0.00065 -0.00012
Ni18 -0.00060 -0.00037 -0.00035
Ni19 0.00007 -0.00027 0.00361
Ni20 0.05628 0.00124 -0.00134
Ni21 0.00010 -0.00038 0.00105
Ni22 -0.00014 -0.00043 0.00074
Ni23 -0.14950 0.00011 0.00029
Ni24 0.00002 -0.00051 -0.00110
In1 0.00015 0.00086 -0.00131
In2 -0.00022 -0.00073 0.00122
In3 -0.00013 0.00020 0.00081
In4 0.00001 -0.00417 -0.00423
In5 0.00012 -0.00044 -0.00056
In6 -0.00008 -0.00130 0.00421
In7 -0.00020 -0.00174 0.00568
In8 -0.00008 -0.00350 -0.00108
In9 0.00018 0.00081 -0.00057
In10 -0.00029 -0.00089 0.00147
In11 -0.00005 0.00027 0.00000
In12 -0.00067 0.00706 0.00054
In13 0.01453 -0.00183 -0.01258
In14 -0.00001 0.00399 0.00412
In15 0.00003 0.00355 0.00112
In16 -0.00064 -0.00234 0.00098

Ni23 moved by -0.01500 0.00000 0.00000
Si1 0.00000 -0.00269 0.00309
Si2 -0.00004 0.00209 -0.00232
Si3 -0.00007 -0.00100 -0.00095
Si4 -0.00003 0.00076 0.00231
Si5 0.00009 -0.00014 0.00271
Si6 0.00005 -0.00007 -0.00212
Si7 0.00003 -0.00246 0.00134
Si8 0.00005 0.00311 -0.00216
Si9 -0.00003 -0.00155 -0.00274
Si10 -0.00017 0.00121 0.00198
Si11 0.00020 0.00053 0.00402
Si12 -0.00015 0.00199 -0.00334
Si13 -0.00066 -0.00021 0.00196
Si14 -0.00001 0.00243 -0.00262
Si15 -0.00001 -0.00071 -0.00197
Si16 0.00000 0.00009 0.00167
Si17 -0.00050 -0.00052 0.00232
Si18 0.00006 0.00018 -0.00221
Si19 -0.00006 -0.00284 0.00223
Si20 -0.00169 0.00181 -0.00222
Si21 -0.07656 -0.00291 -0.00222
Si22 0.00007 0.00150 0.00266
Si23 0.00008 -0.00178 0.00293
Si24 0.00145 -0.00046 -0.00348
Ni1 -0.00008 0.00104 -0.00041
Ni2 0.00020 -0.00111 -0.00017
Ni3 -0.00013 0.00043 -0.00122
Ni4 0.00018 0.00051 -0.00068
Ni5 -0.00006 0.00074 0.00000
Ni6 0.00000 -0.00079 -0.00033
Ni7 0.00007 0.00184 0.00078
Ni8 -0.00011 0.00015 -0.00352
Ni9 0.00003 0.00030 0.00098
Ni10 -0.00024 -0.00056 0.00016
Ni11 0.00006 0.00054 0.00105
Ni12 -0.00019 -0.00156 0.00274
Ni13 -0.00067 0.00058 -0.00066
Ni14 0.00004 -0.00082 -0.00025
Ni15 -0.00238 0.00039 -0.00105
Ni16 0.00044 0.00017 -0.00088
Ni17 0.00000 0.00065 -0.00011
Ni18 0.00062 -0.00039 -0.00035
Ni19 0.00013 -0.00026 0.00362
Ni20 -0.05658 0.00126 -0.00134
Ni21 0.00008 -0.00039 0.00106
Ni22 -0.00008 -0.00042 0.00073
Ni23 0.14931 0.00005 0.00032
Ni24 0.00001 -0.00051 -0.00111
In1 0.00016 0.00087 -0.00132
In2 -0.00026 -0.00074 0.00120
In3 -0.00018 0.00019 0.00080
In4 0.00002 -0.00418 -0.00422
In5 0.00014 -0.00044 -0.00056
In6 0.00058 -0.00130 0.00422
In7 -0.00053 -0.00175 0.00567
In8 -0.00006 -0.00350 -0.00108
In9 0.00001 0.00082 -0.00056
In10 0.00018 -0.00089 0.00147
In11 -0.00005 0.00027 0.00000
In12 0.00074 0.00706 0.00055
In13 -0.01426 -0.00183 -0.01261
In14 0.00000 0.00400 0.00411
In15 0.00004 0.00354 0.00112
In16 0.00073 -0.00234 0.00099

Ni23 moved by 0.00000 0.01500 0.00001
Si1 0.00001 -0.00270 0.00312
Si2 -0.00005 0.00213 -0.00239
Si3 -0.00003 -0.00103 -0.00090
Si4 -0.00003 0.00078 0.00226
Si5 0.00009 -0.00017 0.00271
Si6 0.00003 -0.00004 -0.00214
Si7 0.00002 -0.00255 0.00145
Si8 0.00005 0.00312 -0.00214
Si9 -0.00002 -0.00154 -0.00275
Si10 -0.00018 0.00120 0.00202
Si11 0.00020 0.00051 0.00436
Si12 -0.00013 0.00197 -0.00334
Si13 -0.00003 0.00024 0.00186
Si14 0.00001 0.00233 -0.00273
Si15 -0.00004 -0.00068 -0.00197
Si16 0.00000 0.00001 0.00216
Si17 -0.00009 -0.00028 0.00224
Si18 0.00012 0.00025 -0.00230
Si19 -0.00005 -0.00276 0.00228
Si20 -0.00001 0.00100 -0.00564
Si21 0.00011 0.02547 0.02013
Si22 0.00006 0.00150 0.00268
Si23 0.00009 -0.00177 0.00288
Si24 -0.00009 0.09421 0.00260
Ni1 -0.00008 0.00105 -0.00040
Ni2 0.00019 -0.00121 -0.00018
Ni3 -0.00014 0.00046 -0.00124
Ni4 0.00018 0.00049 -0.00068
Ni5 -0.00009 0.00072 -0.00005
Ni6 0.00001 -0.00076 -0.00035
Ni7 0.00015 0.00185 0.00074
Ni8 -0.00011 0.00015 -0.00356
Ni9 -0.00002 0.00031 0.00101
Ni10 -0.00016 -0.00054 0.00005
Ni11 0.00006 0.00052 0.00107
Ni12 -0.00004 -0.00148 0.00239
Ni13 -0.00012 0.00053 -0.00055
Ni14 0.00009 -0.00082 -0.00012
Ni15 0.00003 -0.00040 -0.00121
Ni16 0.00023 0.00271 -0.00210
Ni17 -0.00005 0.00068 -0.00004
Ni18 0.00001 -0.00032 -0.00017
Ni19 0.00011 -0.00029 0.00363
Ni20 -0.00016 0.04241 -0.02172
Ni21 0.00009 -0.00041 0.00106
Ni22 -0.00012 -0.00045 0.00077
Ni23 -0.00010 -0.16473 -0.00803
Ni24 0.00001 -0.00048 -0.00109
In1 0.00016 0.00088 -0.00132
In2 -0.00024 -0.00075 0.00125
In3 -0.00016 0.00022 0.00080
In4 0.00002 -0.00415 -0.00420
In5 0.00013 -0.00044 -0.00057
In6 0.00025 -0.00158 0.00413
In7 -0.00037 -0.00170 0.00575
In8 -0.00007 -0.00348 -0.00111
In9 0.00010 0.00086 -0.00038
In10 -0.00006 -0.00104 0.00159
In11 -0.00005 0.00025 -0.00001
In12 0.00005 0.00644 0.00030
In13 0.00013 -0.00246 -0.00397
In14 -0.00001 0.00397 0.00409
In15 0.00004 0.00355 0.00113
In16 0.00004 -0.00176 -0.00318

Ni23 moved by 0.00000 -0.01500 -0.00001
Si1 0.00001 -0.00269 0.00308
Si2 -0.00004 0.00203 -0.00224
Si3 -0.00003 -0.00097 -0.00100
Si4 -0.00003 0.00074 0.00234
Si5 0.00009 -0.00013 0.00269
Si6 0.00004 -0.00010 -0.00211
Si7 0.00002 -0.00236 0.00122
Si8 0.00005 0.00311 -0.00219
Si9 -0.00002 -0.00155 -0.00275
Si10 -0.00018 0.00122 0.00191
Si11 0.00020 0.00053 0.00366
Si12 -0.00013 0.00200 -0.00334
Si13 -0.00004 -0.00067 0.00210
Si14 0.00001 0.00253 -0.00250
Si15 -0.00003 -0.00075 -0.00193
Si16 -0.00001 0.00018 0.00120
Si17 -0.00009 -0.00073 0.00241
Si18 0.00012 0.00013 -0.00214
Si19 -0.00005 -0.00291 0.00217
Si20 -0.00002 0.00272 0.00082
Si21 0.00011 -0.02859 -0.02251
Si22 0.00006 0.00150 0.00263
Si23 0.00009 -0.00179 0.00299
Si24 -0.00009 -0.09829 -0.00866
Ni1 -0.00007 0.00104 -0.00044
Ni2 0.00018 -0.00102 -0.00017
Ni3 -0.00014 0.00041 -0.00120
Ni4 0.00018 0.00052 -0.00068
Ni5 -0.00008 0.00076 0.00004
Ni6 0.00000 -0.00081 -0.00030
Ni7 0.00015 0.00184 0.00084
Ni8 -0.00011 0.00013 -0.00347
Ni9 -0.00002 0.00029 0.00097
Ni10 -0.00017 -0.00059 0.00029
Ni11 0.00005 0.00057 0.00102
Ni12 -0.00004 -0.00162 0.00313
Ni13 -0.00011 0.00060 -0.00075
Ni14 0.00009 -0.00082 -0.00037
Ni15 0.00002 0.00113 -0.00096
Ni16 0.00025 -0.00236 0.00026
Ni17 -0.00002 0.00064 -0.00019
Ni18 0.00001 -0.00044 -0.00054
Ni19 0.00009 -0.00024 0.00359
Ni20 -0.00014 -0.04259 0.01944
Ni21 0.00009 -0.00036 0.00105
Ni22 -0.00011 -0.00041 0.00069
Ni23 -0.00010 0.16835 0.00637
Ni24 0.00001 -0.00055 -0.00112
In1 0.00015 0.00084 -0.00132
In2 -0.00024 -0.00073 0.00117
In3 -0.00015 0.00018 0.00081
In4 0.00001 -0.00420 -0.00425
In5 0.00013 -0.00043 -0.00056
In6 0.00025 -0.00101 0.00431
In7 -0.00036 -0.00179 0.00561
In8 -0.00007 -0.00351 -0.00105
In9 0.00009 0.00077 -0.00078
In10 -0.00005 -0.00073 0.00133
In11 -0.00006 0.00029 0.00001
In12 0.00002 0.00770 0.00079
In13 0.00013 -0.00167 -0.02193
In14 0.00000 0.00402 0.00415
In15 0.00003 0.00354 0.00110
In16 0.00005 -0.00289 0.00524

Ni23 moved by 0.00052 0.00051 0.01498
Si1 0.00001 -0.00270 0.00309
Si2 -0.00004 0.00200 -0.00216
Si3 -0.00002 -0.00107 -0.00073
Si4 -0.00003 0.00075 0.00244
Si5 0.00009 -0.00022 0.00272
Si6 0.00002 -0.00030 -0.00203
Si7 0.00002 -0.00253 0.00117
Si8 0.00005 0.00313 -0.00218
Si9 -0.00002 -0.00158 -0.00268
Si10 -0.00018 0.00114 0.00161
Si11 0.00021 0.00129 0.00462
Si12 -0.00013 0.00199 -0.00332
Si13 0.00000 0.00035 0.00268
Si14 0.00001 0.00248 -0.00273
Si15 -0.00003 -0.00082 -0.00210
Si16 -0.00001 0.00018 0.00095
Si17 -0.00007 -0.00069 0.00137
Si18 0.00012 0.00055 -0.00252
Si19 -0.00005 -0.00293 0.00236
Si20 0.00004 0.00429 0.00269
Si21 0.00264 0.02483 0.02596
Si22 0.00006 0.00156 0.00267
Si23 0.00009 -0.00185 0.00303
Si24 -0.00014 -0.00437 -0.00377
Ni1 -0.00007 0.00104 -0.00040
Ni2 0.00018 -0.00110 -0.00059
Ni3 -0.00013 0.00042 -0.00116
Ni4 0.00018 0.00053 -0.00073
Ni5 -0.00008 0.00077 -0.00032
Ni6 0.00001 -0.00073 -0.00054
Ni7 0.00016 0.00110 0.00267
Ni8 -0.00011 0.00012 -0.00343
Ni9 -0.00002 0.00036 0.00154
Ni10 -0.00016 -0.00058 0.00009
Ni11 0.00005 0.00059 0.00094
Ni12 -0.00004 -0.00189 0.00163
Ni13 -0.00010 0.00150 0.00040
Ni14 0.00010 -0.00079 0.00034
Ni15 0.00011 -0.00160 0.00751
Ni16 0.00021 0.00120 0.00296
Ni17 -0.00004 0.00064 0.00015
Ni18 -0.00001 -0.00062 0.00136
Ni19 0.00010 -0.00018 0.00337
Ni20 0.00175 -0.01829 -0.00441
Ni21 0.00009 -0.00045 0.00103
Ni22 -0.00011 -0.00040 0.00082
Ni23 -0.00511 -0.01249 -0.06191
Ni24 0.00001 -0.00051 -0.00104
In1 0.00017 0.00095 -0.00125
In2 -0.00026 -0.00077 0.00123
In3 -0.00015 0.00020 0.00081
In4 0.00002 -0.00420 -0.00427
In5 0.00014 -0.00043 -0.00054
In6 0.00025 -0.00123 0.00333
In7 -0.00037 -0.00174 0.00611
In8 -0.00007 -0.00350 -0.00105
In9 0.00010 0.00086 -0.00053
In10 -0.00007 -0.00068 0.00140
In11 -0.00006 0.00026 -0.00001
In12 0.00002 0.00737 -0.00451
In13 0.00069 0.00446 0.00274
In14 0.00000 0.00402 0.00413
In15 0.00003 0.00350 0.00113
In16 0.00000 -0.00323 0.00784

Ni23 moved by -0.00052 -0.00051 -0.01498
Si1 0.00002 -0.00269 0.00310
Si2 -0.00005 0.00216 -0.00247
Si3 -0.00003 -0.00094 -0.00116
Si4 -0.00003 0.00077 0.00216
Si5 0.00009 -0.00008 0.00268
Si6 0.00005 0.00016 -0.00222
Si7 0.00002 -0.00238 0.00150
Si8 0.00005 0.00311 -0.00215
Si9 -0.00002 -0.00151 -0.00280
Si10 -0.00018 0.00128 0.00231
Si11 0.00019 -0.00020 0.00341
Si12 -0.00013 0.00198 -0.00335
Si13 -0.00007 -0.00086 0.00120
Si14 0.00001 0.00239 -0.00250
Si15 -0.00004 -0.00062 -0.00180
Si16 0.00001 0.00001 0.00244
Si17 -0.00012 -0.00032 0.00332
Si18 0.00012 -0.00017 -0.00191
Si19 -0.00005 -0.00275 0.00209
Si20 -0.00006 0.00009 -0.00840
Si21 -0.00265 -0.02855 -0.02756
Si22 0.00006 0.00145 0.00264
Si23 0.00009 -0.00171 0.00284
Si24 -0.00004 0.00324 -0.00352
Ni1 -0.00007 0.00104 -0.00043
Ni2 0.00019 -0.00112 0.00022
Ni3 -0.00014 0.00045 -0.00127
Ni4 0.00018 0.00047 -0.00063
Ni5 -0.00009 0.00071 0.00031
Ni6 0.00000 -0.00084 -0.00011
Ni7 0.00014 0.00258 -0.00104
Ni8 -0.00010 0.00017 -0.00361
Ni9 -0.00001 0.00025 0.00044
Ni10 -0.00017 -0.00057 0.00025
Ni11 0.00005 0.00050 0.00115
Ni12 -0.00004 -0.00125 0.00390
Ni13 -0.00013 -0.00034 -0.00175
Ni14 0.00009 -0.00086 -0.00082
Ni15 -0.00006 0.00236 -0.00970
Ni16 0.00026 -0.00100 -0.00482
Ni17 -0.00003 0.00067 -0.00039
Ni18 0.00003 -0.00013 -0.00211
Ni19 0.00010 -0.00035 0.00385
Ni20 -0.00214 0.01803 0.00341
Ni21 0.00009 -0.00032 0.00108
Ni22 -0.00011 -0.00045 0.00064
Ni23 0.00517 0.01318 0.05967
Ni24 0.00001 -0.00051 -0.00118
In1 0.00013 0.00077 -0.00138
In2 -0.00022 -0.00071 0.00119
In3 -0.00016 0.00020 0.00080
In4 0.00002 -0.00415 -0.00418
In5 0.00013 -0.00045 -0.00059
In6 0.00024 -0.00138 0.00506
In7 -0.00036 -0.00175 0.00519
In8 -0.00007 -0.00350 -0.00111
In9 0.00009 0.00076 -0.00064
In10 -0.00004 -0.00111 0.00155
In11 -0.00005 0.00028 0.00001
In12 0.00005 0.00683 0.00557
In13 -0.00036 -0.00824 -0.02822
In14 -0.00001 0.00397 0.00410
In15 0.00004 0.00358 0.00110
In16 0.00009 -0.00158 -0.00535

Ni24 moved by 0.01500 0.00000 0.00000
Si1 0.00003 -0.00270 0.00310
Si2 -0.00004 0.00207 -0.00232
Si3 -0.00004 -0.00100 -0.00095
Si4 -0.00002 0.00076 0.00230
Si5 0.00008 -0.00015 0.00270
Si6 0.00004 -0.00007 -0.00212
Si7 0.00001 -0.00245 0.00134
Si8 0.00006 0.00312 -0.00217
Si9 0.00001 -0.00155 -0.00275
Si10 -0.00017 0.00121 0.00197
Si11 0.00021 0.00052 0.00402
Si12 -0.00031 0.00199 -0.00333
Si13 -0.00001 -0.00021 0.00196
Si14 0.00068 0.00243 -0.00264
Si15 -0.00018 -0.00072 -0.00195
Si16 0.00000 0.00009 0.00169
Si17 -0.00004 -0.00050 0.00231
Si18 0.00048 0.00020 -0.00224
Si19 0.00164 -0.00291 0.00225
Si20 0.00000 0.00174 -0.00220
Si21 0.00012 -0.00138 -0.00074
Si22 0.07782 0.00306 0.00414
Si23 -0.00213 -0.00199 0.00303
Si24 -0.00010 -0.00066 -0.00339
Ni1 -0.00007 0.00104 -0.00041
Ni2 0.00020 -0.00112 -0.00016
Ni3 -0.00012 0.00044 -0.00122
Ni4 0.00017 0.00050 -0.00068
Ni5 -0.00009 0.00075 -0.00001
Ni6 -0.00001 -0.00079 -0.00033
Ni7 0.00015 0.00184 0.00078
Ni8 -0.00012 0.00014 -0.00351
Ni9 -0.00002 0.00029 0.00099
Ni10 -0.00016 -0.00056 0.00016
Ni11 0.00027 0.00054 0.00105
Ni12 -0.00004 -0.00155 0.00275
Ni13 -0.00008 0.00056 -0.00066
Ni14 0.00064 -0.00084 -0.00024
Ni15 0.00003 0.00036 -0.00109
Ni16 0.00022 0.00017 -0.00088
Ni17 -0.00065 0.00066 -0.00010
Ni18 -0.00003 -0.00037 -0.00034
Ni19 0.05719 -0.00165 0.00433
Ni20 -0.00017 -0.00011 -0.00062
Ni21 0.00222 -0.00041 0.00103
Ni22 -0.00012 -0.00043 0.00075
Ni23 -0.00009 0.00038 -0.00154
Ni24 -0.15794 -0.00013 -0.00277
In1 0.00016 0.00087 -0.00132
In2 -0.00023 -0.00074 0.00121
In3 0.02154 -0.00008 0.00024
In4 -0.00020 -0.00417 -0.00422
In5 0.00023 -0.00043 -0.00056
In6 0.00025 -0.00130 0.00422
In7 -0.00037 -0.00174 0.00568
In8 -0.00022 -0.00350 -0.00109
In9 -0.00007 0.00081 -0.00058
In10 0.00000 -0.00089 0.00146
In11 0.00043 0.00026 0.00000
In12 0.00003 0.00707 0.00054
In13 0.00014 -0.00205 -0.01301
In14 -0.00052 0.00400 0.00410
In15 -0.00071 0.00356 0.00109
In16 0.00004 -0.00231 0.00097

Ni24 moved by -0.01500 0.00000 0.00000
Si1 0.00000 -0.00270 0.00310
Si2 -0.00005 0.00208 -0.00231
Si3 -0.00002 -0.00100 -0.00094
Si4 -0.00004 0.00076 0.00230
Si5 0.00010 -0.00016 0.00271
Si6 0.00002 -0.00007 -0.00213
Si7 0.00002 -0.00246 0.00134
Si8 0.00005 0.00312 -0.00216
Si9 -0.00005 -0.00155 -0.00275
Si10 -0.00019 0.00121 0.00196
Si11 0.00020 0.00052 0.00402
Si12 0.00005 0.00200 -0.00334
Si13 -0.00005 -0.00021 0.00195
Si14 -0.00066 0.00245 -0.00263
Si15 0.00010 -0.00072 -0.00196
Si16 0.00000 0.00010 0.00167
Si17 -0.00015 -0.00051 0.00233
Si18 -0.00024 0.00019 -0.00222
Si19 -0.00173 -0.00292 0.00224
Si20 -0.00002 0.00175 -0.00219
Si21 0.00010 -0.00138 -0.00074
Si22 -0.07771 0.00308 0.00410
Si23 0.00231 -0.00197 0.00300
Si24 -0.00008 -0.00066 -0.00340
Ni1 -0.00007 0.00104 -0.00043
Ni2 0.00018 -0.00111 -0.00018
Ni3 -0.00016 0.00044 -0.00121
Ni4 0.00019 0.00050 -0.00068
Ni5 -0.00008 0.00074 -0.00001
Ni6 0.00002 -0.00078 -0.00033
Ni7 0.00015 0.00183 0.00080
Ni8 -0.00010 0.00015 -0.00351
Ni9 -0.00002 0.00030 0.00099
Ni10 -0.00017 -0.00056 0.00017
Ni11 -0.00016 0.00054 0.00105
Ni12 -0.00004 -0.00155 0.00275
Ni13 -0.00015 0.00057 -0.00065
Ni14 -0.00045 -0.00083 -0.00024
Ni15 0.00002 0.00036 -0.00110
Ni16 0.00025 0.00017 -0.00087
Ni17 0.00058 0.00065 -0.00011
Ni18 0.00005 -0.00038 -0.00034
Ni19 -0.05699 -0.00165 0.00435
Ni20 -0.00013 -0.00012 -0.00062
Ni21 -0.00205 -0.00038 0.00103
Ni22 -0.00011 -0.00045 0.00075
Ni23 -0.00010 0.00037 -0.00154
Ni24 0.15796 -0.00015 -0.00269
In1 0.00015 0.00086 -0.00132
In2 -0.00025 -0.00074 0.00122
In3 -0.02185 -0.00009 0.00018
In4 0.00024 -0.00416 -0.00422
In5 0.00003 -0.00044 -0.00056
In6 0.00025 -0.00130 0.00422
In7 -0.00036 -0.00174 0.00569
In8 0.00008 -0.00350 -0.00108
In9 0.00026 0.00081 -0.00058
In10 -0.00011 -0.00089 0.00146
In11 -0.00054 0.00027 0.00000
In12 0.00004 0.00708 0.00054
In13 0.00013 -0.00204 -0.01301
In14 0.00051 0.00399 0.00410
In15 0.00079 0.00357 0.00109
In16 0.00005 -0.00232 0.00097

Ni24 moved by 0.00000 0.01500 0.00001
Si1 0.00001 -0.00267 0.00305
Si2 -0.00004 0.00207 -0.00229
Si3 -0.00003 -0.00100 -0.00096
Si4 -0.00003 0.00075 0.00229
Si5 0.00009 -0.00012 0.00268
Si6 0.00004 -0.00007 -0.00213
Si7 0.00002 -0.00244 0.00133
Si8 0.00005 0.00315 -0.00212
Si9 -0.00002 -0.00155 -0.00277
Si10 -0.00018 0.00121 0.00195
Si11 0.00020 0.00054 0.00397
Si12 -0.00013 0.00188 -0.00346
Si13 -0.00003 -0.00033 0.00190
Si14 0.00002 0.00287 -0.00289
Si15 -0.00003 -0.00081 -0.00152
Si16 0.00000 0.00018 0.00163
Si17 -0.00009 -0.00052 0.00237
Si18 0.00011 0.00026 -0.00207
Si19 -0.00005 -0.00387 -0.00091
Si20 -0.00002 0.00183 -0.00214
Si21 0.00011 -0.00141 -0.00072
Si22 0.00005 0.02936 0.02535
Si23 0.00011 0.09478 0.00700
Si24 -0.00008 -0.00066 -0.00340
Ni1 -0.00007 0.00102 -0.00030
Ni2 0.00019 -0.00108 -0.00024
Ni3 -0.00014 0.00034 -0.00128
Ni4 0.00018 0.00060 -0.00071
Ni5 -0.00008 0.00075 0.00003
Ni6 0.00000 -0.00079 -0.00030
Ni7 0.00014 0.00185 0.00083
Ni8 -0.00010 0.00021 -0.00357
Ni9 -0.00002 0.00030 0.00095
Ni10 -0.00017 -0.00059 0.00020
Ni11 0.00005 0.00075 0.00129
Ni12 -0.00004 -0.00157 0.00278
Ni13 -0.00011 0.00058 -0.00054
Ni14 0.00008 -0.00090 -0.00025
Ni15 0.00002 0.00035 -0.00110
Ni16 0.00023 0.00017 -0.00087
Ni17 -0.00003 0.00088 -0.00023
Ni18 0.00000 -0.00029 -0.00040
Ni19 0.00010 0.04320 -0.01662
Ni20 -0.00015 -0.00018 -0.00059
Ni21 0.00008 -0.00064 0.00131
Ni22 -0.00011 0.00237 -0.00036
Ni23 -0.00010 0.00041 -0.00154
Ni24 -0.00001 -0.16837 -0.01339
In1 0.00015 0.00087 -0.00129
In2 -0.00023 -0.00075 0.00121
In3 -0.00015 -0.00097 0.01252
In4 0.00001 -0.00399 -0.00447
In5 0.00013 -0.00041 -0.00033
In6 0.00024 -0.00127 0.00421
In7 -0.00036 -0.00175 0.00567
In8 -0.00006 -0.00347 -0.00085
In9 0.00010 0.00077 -0.00033
In10 -0.00005 -0.00093 0.00176
In11 -0.00006 -0.00021 -0.00022
In12 0.00004 0.00706 0.00053
In13 0.00013 -0.00199 -0.01304
In14 0.00000 0.00317 0.00399
In15 0.00004 0.00343 -0.00157
In16 0.00005 -0.00236 0.00098

Ni24 moved by 0.00000 -0.01500 -0.00001
Si1 0.00002 -0.00272 0.00314
Si2 -0.00005 0.00209 -0.00234
Si3 -0.00003 -0.00101 -0.00093
Si4 -0.00003 0.00077 0.00231
Si5 0.00009 -0.00019 0.00273
Si6 0.00003 -0.00007 -0.00212
Si7 0.00001 -0.00247 0.00135
Si8 0.00005 0.00309 -0.00222
Si9 -0.00002 -0.00154 -0.00272
Si10 -0.00017 0.00120 0.00197
Si11 0.00020 0.00050 0.00407
Si12 -0.00013 0.00210 -0.00321
Si13 -0.00003 -0.00010 0.00201
Si14 0.00000 0.00201 -0.00240
Si15 -0.00004 -0.00062 -0.00239
Si16 0.00000 0.00002 0.00172
Si17 -0.00009 -0.00049 0.00227
Si18 0.00012 0.00011 -0.00238
Si19 -0.00005 -0.00204 0.00587
Si20 -0.00001 0.00166 -0.00225
Si21 0.00011 -0.00136 -0.00076
Si22 0.00006 -0.02603 -0.01913
Si23 0.00008 -0.09558 -0.00189
Si24 -0.00009 -0.00066 -0.00338
Ni1 -0.00008 0.00106 -0.00053
Ni2 0.00019 -0.00115 -0.00010
Ni3 -0.00014 0.00053 -0.00116
Ni4 0.00018 0.00040 -0.00065
Ni5 -0.00008 0.00074 -0.00005
Ni6 0.00001 -0.00078 -0.00035
Ni7 0.00015 0.00182 0.00075
Ni8 -0.00011 0.00007 -0.00344
Ni9 -0.00002 0.00029 0.00103
Ni10 -0.00016 -0.00053 0.00013
Ni11 0.00006 0.00034 0.00081
Ni12 -0.00004 -0.00153 0.00272
Ni13 -0.00012 0.00054 -0.00076
Ni14 0.00010 -0.00075 -0.00024
Ni15 0.00002 0.00037 -0.00109
Ni16 0.00024 0.00017 -0.00087
Ni17 -0.00004 0.00044 0.00002
Ni18 0.00002 -0.00046 -0.00029
Ni19 0.00010 -0.04386 0.02489
Ni20 -0.00016 -0.00005 -0.00065
Ni21 0.00009 -0.00012 0.00077
Ni22 -0.00012 -0.00323 0.00189
Ni23 -0.00010 0.00034 -0.00154
Ni24 0.00003 0.16459 0.00970
In1 0.00016 0.00085 -0.00135
In2 -0.00025 -0.00073 0.00122
In3 -0.00016 0.00142 -0.01100
In4 0.00002 -0.00436 -0.00400
In5 0.00014 -0.00046 -0.00078
In6 0.00025 -0.00133 0.00423
In7 -0.00037 -0.00174 0.00570
In8 -0.00008 -0.00353 -0.00130
In9 0.00009 0.00085 -0.00081
In10 -0.00006 -0.00085 0.00118
In11 -0.00005 0.00074 0.00023
In12 0.00003 0.00709 0.00055
In13 0.00013 -0.00210 -0.01298
In14 -0.00001 0.00481 0.00421
In15 0.00003 0.00365 0.00370
In16 0.00005 -0.00227 0.00096

Ni24 moved by 0.00052 0.00051 0.01498
Si1 0.00001 -0.00277 0.00304
Si2 -0.00005 0.00209 -0.00233
Si3 -0.00003 -0.00103 -0.00088
Si4 -0.00003 0.00084 0.00218
Si5 0.00008 -0.00033 0.00278
Si6 0.00003 -0.00012 -0.00205
Si7 0.00002 -0.00244 0.00129
Si8 0.00005 0.00336 -0.00196
Si9 -0.00002 -0.00173 -0.00320
Si10 -0.00018 0.00119 0.00200
Si11 0.00020 0.00050 0.00405
Si12 -0.00014 0.00202 -0.00394
Si13 -0.00003 -0.00016 0.00185
Si14 0.00002 0.00299 -0.00194
Si15 -0.00004 -0.00049 -0.00291
Si16 -0.00001 0.00006 0.00148
Si17 -0.00008 -0.00019 0.00212
Si18 0.00012 0.00000 -0.00315
Si19 0.00001 -0.00279 0.01005
Si20 -0.00002 0.00165 -0.00208
Si21 0.00011 -0.00133 -0.00077
Si22 0.00286 0.02916 0.02942
Si23 0.00002 -0.00543 0.00261
Si24 -0.00009 -0.00062 -0.00334
Ni1 -0.00007 0.00120 -0.00048
Ni2 0.00018 -0.00113 -0.00013
Ni3 -0.00014 0.00012 -0.00131
Ni4 0.00018 0.00070 -0.00077
Ni5 -0.00008 0.00080 -0.00015
Ni6 0.00001 -0.00074 -0.00025
Ni7 0.00015 0.00182 0.00092
Ni8 -0.00011 0.00003 -0.00277
Ni9 -0.00002 0.00025 0.00105
Ni10 -0.00016 -0.00049 0.00011
Ni11 0.00006 0.00078 0.00226
Ni12 -0.00004 -0.00152 0.00264
Ni13 -0.00011 0.00060 -0.00024
Ni14 0.00011 0.00016 0.00117
Ni15 0.00003 0.00027 -0.00116
Ni16 0.00024 0.00014 -0.00076
Ni17 -0.00006 0.00055 0.00151
Ni18 0.00001 -0.00034 0.00007
Ni19 0.00211 -0.01775 -0.00080
Ni20 -0.00015 -0.00004 -0.00074
Ni21 0.00016 -0.00250 0.00946
Ni22 -0.00011 0.00098 0.00478
Ni23 -0.00009 0.00039 -0.00146
Ni24 -0.00556 -0.01748 -0.06544
In1 0.00014 0.00092 -0.00126
In2 -0.00023 -0.00076 0.00126
In3 0.00056 0.00779 0.02436
In4 0.00000 -0.00354 -0.00642
In5 0.00014 0.00050 0.00002
In6 0.00024 -0.00135 0.00425
In7 -0.00037 -0.00174 0.00567
In8 -0.00007 -0.00395 -0.00106
In9 0.00009 0.00095 -0.00062
In10 -0.00006 -0.00080 0.00152
In11 -0.00003 0.00055 -0.00035
In12 0.00003 0.00713 0.00050
In13 0.00013 -0.00209 -0.01301
In14 -0.00002 0.00201 -0.00106
In15 0.00001 0.00543 0.00341
In16 0.00004 -0.00231 0.00096

Ni24 moved by -0.00052 -0.00051 -0.01498
Si1 0.00002 -0.00262 0.00315
Si2 -0.00004 0.00207 -0.00230
Si3 -0.00003 -0.00097 -0.00101
Si4 -0.00003 0.00068 0.00242
Si5 0.00009 0.00003 0.00263
Si6 0.00003 -0.00002 -0.00220
Si7 0.00001 -0.00247 0.00138
Si8 0.00006 0.00287 -0.00237
Si9 -0.00003 -0.00136 -0.00229
Si10 -0.00018 0.00123 0.00192
Si11 0.00020 0.00054 0.00399
Si12 -0.00012 0.00195 -0.00270
Si13 -0.00003 -0.00027 0.00206
Si14 -0.00001 0.00196 -0.00325
Si15 -0.00004 -0.00094 -0.00103
Si16 0.00000 0.00014 0.00187
Si17 -0.00010 -0.00083 0.00250
Si18 0.00011 0.00037 -0.00133
Si19 -0.00011 -0.00382 -0.00422
Si20 -0.00001 0.00185 -0.00231
Si21 0.00011 -0.00143 -0.00071
Si22 -0.00251 -0.02520 -0.02402
Si23 0.00016 0.00167 0.00372
Si24 -0.00009 -0.00070 -0.00345
Ni1 -0.00008 0.00088 -0.00033
Ni2 0.00019 -0.00109 -0.00023
Ni3 -0.00013 0.00076 -0.00111
Ni4 0.00017 0.00031 -0.00060
Ni5 -0.00009 0.00068 0.00014
Ni6 0.00000 -0.00083 -0.00041
Ni7 0.00015 0.00185 0.00066
Ni8 -0.00011 0.00026 -0.00426
Ni9 -0.00002 0.00034 0.00093
Ni10 -0.00017 -0.00064 0.00021
Ni11 0.00005 0.00030 -0.00018
Ni12 -0.00005 -0.00158 0.00285
Ni13 -0.00012 0.00053 -0.00106
Ni14 0.00008 -0.00184 -0.00161
Ni15 0.00002 0.00046 -0.00104
Ni16 0.00024 0.00019 -0.00098
Ni17 -0.00001 0.00076 -0.00169
Ni18 0.00001 -0.00041 -0.00075
Ni19 -0.00183 0.01726 0.00779
Ni20 -0.00015 -0.00019 -0.00050
Ni21 0.00001 0.00173 -0.00736
Ni22 -0.00012 -0.00168 -0.00324
Ni23 -0.00010 0.00036 -0.00161
Ni24 0.00537 0.01686 0.06233
In1 0.00017 0.00081 -0.00137
In2 -0.00025 -0.00072 0.00116
In3 -0.00096 -0.00783 -0.02344
In4 0.00003 -0.00479 -0.00196
In5 0.00013 -0.00139 -0.00113
In6 0.00025 -0.00125 0.00419
In7 -0.00036 -0.00175 0.00569
In8 -0.00007 -0.00307 -0.00111
In9 0.00010 0.00068 -0.00054
In10 -0.00005 -0.00097 0.00142
In11 -0.00008 -0.00005 0.00039
In12 0.00003 0.00702 0.00058
In13 0.00013 -0.00200 -0.01302
In14 0.00001 0.00593 0.00927
In15 0.00006 0.00171 -0.00151
In16 0.00005 -0.00233 0.00099

In1 moved by 0.01500 0.00000 0.00000
Si1 0.00012 -0.00270 0.00308
Si2 0.00053 0.00208 -0.00232
Si3 0.00224 -0.00102 -0.00088
Si4 0.00067 0.00075 0.00232
Si5 -0.00288 -0.00020 0.00254
Si6 0.01859 0.00019 -0.00254
Si7 0.00051 -0.00245 0.00135
Si8 -0.00002 0.00312 -0.00217
Si9 -0.00005 -0.00154 -0.00276
Si10 -0.00023 0.00121 0.00196
Si11 0.00034 0.00052 0.00401
Si12 -0.00009 0.00198 -0.00333
Si13 -0.00002 -0.00021 0.00195
Si14 0.00000 0.00244 -0.00262
Si15 -0.00003 -0.00072 -0.00196
Si16 -0.00002 0.00010 0.00168
Si17 -0.00009 -0.00050 0.00231
Si18 0.00012 0.00019 -0.00222
Si19 -0.00005 -0.00284 0.00223
Si20 -0.00003 0.00174 -0.00220
Si21 0.00011 -0.00138 -0.00075
Si22 0.00005 0.00151 0.00266
Si23 0.00008 -0.00178 0.00293
Si24 -0.00009 -0.00066 -0.00339
Ni1 0.00012 0.00105 -0.00035
Ni2 -0.00572 -0.00113 -0.00013
Ni3 -0.00009 0.00044 -0.00121
Ni4 0.00085 0.00050 -0.00068
Ni5 0.02113 0.00040 -0.00066
Ni6 0.00028 -0.00077 -0.00042
Ni7 0.00009 0.00183 0.00080
Ni8 -0.00008 0.00014 -0.00352
Ni9 0.00016 0.00030 0.00099
Ni10 -0.00100 -0.00056 0.00016
Ni11 0.00012 0.00055 0.00106
Ni12 -0.00023 -0.00155 0.00273
Ni13 -0.00012 0.00056 -0.00065
Ni14 0.00010 -0.00082 -0.00026
Ni15 0.00003 0.00036 -0.00110
Ni16 0.00022 0.00017 -0.00087
Ni17 -0.00005 0.00066 -0.00010
Ni18 0.00002 -0.00038 -0.00035
Ni19 0.00010 -0.00026 0.00361
Ni20 -0.00014 -0.00012 -0.00062
Ni21 0.00009 -0.00038 0.00105
Ni22 -0.00011 -0.00043 0.00074
Ni23 -0.00010 0.00038 -0.00152
Ni24 0.00001 -0.00052 -0.00112
In1 -0.06228 0.00145 -0.00048
In2 0.02677 -0.00118 0.00151
In3 -0.00013 0.00021 0.00080
In4 0.00001 -0.00418 -0.00421
In5 0.00010 -0.00044 -0.00056
In6 0.00032 -0.00129 0.00422
In7 -0.00043 -0.00176 0.00571
In8 -0.00002 -0.00350 -0.00108
In9 0.00008 0.00082 -0.00057
In10 -0.00004 -0.00089 0.00146
In11 -0.00008 0.00027 0.00000
In12 0.00003 0.00707 0.00054
In13 0.00018 -0.00204 -0.01302
In14 0.00001 0.00400 0.00411
In15 0.00002 0.00354 0.00111
In16 0.00001 -0.00232 0.00097

In1 moved by -0.01500 0.00000 0.00000
Si1 -0.00010 -0.00270 0.00307
Si2 -0.00062 0.00210 -0.00232
Si3 -0.00230 -0.00103 -0.00087
Si4 -0.00073 0.00076 0.00231
Si5 0.00306 -0.00021 0.00255
Si6 -0.01852 0.00022 -0.00255
Si7 -0.00048 -0.00247 0.00134
Si8 0.00012 0.00312 -0.00217
Si9 0.00001 -0.00155 -0.00273
Si10 -0.00013 0.00121 0.00196
Si11 0.00007 0.00051 0.00402
Si12 -0.00017 0.00199 -0.00335
Si13 -0.00004 -0.00022 0.00196
Si14 0.00002 0.00242 -0.00262
Si15 -0.00005 -0.00071 -0.00195
Si16 0.00001 0.00010 0.00168
Si17 -0.00010 -0.00051 0.00233
Si18 0.00012 0.00019 -0.00222
Si19 -0.00005 -0.00283 0.00222
Si20 0.00000 0.00175 -0.00219
Si21 0.00011 -0.00139 -0.00073
Si22 0.00006 0.00150 0.00264
Si23 0.00011 -0.00178 0.00294
Si24 -0.00008 -0.00066 -0.00339
Ni1 -0.00027 0.00105 -0.00039
Ni2 0.00609 -0.00114 -0.00010
Ni3 -0.00018 0.00043 -0.00122
Ni4 -0.00049 0.00050 -0.00066
Ni5 -0.02130 0.00039 -0.00072
Ni6 -0.00027 -0.00076 -0.00037
Ni7 0.00021 0.00184 0.00079
Ni8 -0.00014 0.00014 -0.00350
Ni9 -0.00019 0.00030 0.00099
Ni10 0.00067 -0.00056 0.00016
Ni11 -0.00001 0.00054 0.00103
Ni12 0.00015 -0.00155 0.00275
Ni13 -0.00011 0.00056 -0.00066
Ni14 0.00008 -0.00082 -0.00023
Ni15 0.00002 0.00036 -0.00110
Ni16 0.00025 0.00017 -0.00088
Ni17 -0.00002 0.00065 -0.00012
Ni18 0.00000 -0.00037 -0.00034
Ni19 0.00010 -0.00027 0.00361
Ni20 -0.00016 -0.00011 -0.00061
Ni21 0.00009 -0.00039 0.00105
Ni22 -0.00012 -0.00042 0.00073
Ni23 -0.00009 0.00037 -0.00156
Ni24 0.00001 -0.00051 -0.00109
In1 0.06259 0.00141 -0.00041
In2 -0.02725 -0.00115 0.00147
In3 -0.00018 0.00019 0.00081
In4 0.00003 -0.00417 -0.00423
In5 0.00016 -0.00043 -0.00057
In6 0.00018 -0.00131 0.00423
In7 -0.00030 -0.00173 0.00566
In8 -0.00012 -0.00349 -0.00108
In9 0.00011 0.00081 -0.00057
In10 -0.00006 -0.00088 0.00146
In11 -0.00003 0.00027 0.00000
In12 0.00004 0.00708 0.00053
In13 0.00009 -0.00205 -0.01300
In14 -0.00002 0.00399 0.00413
In15 0.00006 0.00355 0.00112
In16 0.00008 -0.00231 0.00098

In1 moved by 0.00000 0.01500 0.00001
Si1 0.00002 -0.00133 0.00437
Si2 -0.00005 0.00058 -0.00266
Si3 -0.00002 0.00546 0.00067
Si4 -0.00004 0.00054 0.00107
Si5 0.00008 0.00557 0.02185
Si6 0.00003 0.01406 -0.01577
Si7 0.00002 -0.00206 0.00161
Si8 0.00005 0.00272 -0.00195
Si9 -0.00002 -0.00161 -0.00273
Si10 -0.00018 0.00140 0.00176
Si11 0.00020 0.00048 0.00388
Si12 -0.00014 0.00203 -0.00345
Si13 -0.00003 -0.00019 0.00189
Si14 0.00001 0.00240 -0.00259
Si15 -0.00004 -0.00068 -0.00196
Si16 0.00000 0.00008 0.00165
Si17 -0.00010 -0.00050 0.00232
Si18 0.00011 0.00019 -0.00221
Si19 -0.00005 -0.00283 0.00221
Si20 -0.00001 0.00173 -0.00221
Si21 0.00011 -0.00136 -0.00074
Si22 0.00006 0.00147 0.00261
Si23 0.00010 -0.00173 0.00291
Si24 -0.00009 -0.00068 -0.00340
Ni1 -0.00007 0.00089 -0.00298
Ni2 0.00020 -0.00013 -0.00566
Ni3 -0.00014 0.00029 -0.00192
Ni4 0.00018 0.00046 -0.00153
Ni5 -0.00008 0.00233 0.00675
Ni6 0.00001 0.00140 -0.00207
Ni7 0.00014 0.00171 0.00130
Ni8 -0.00011 0.00039 -0.00363
Ni9 -0.00001 0.00055 0.00066
Ni10 -0.00016 -0.00064 0.00184
Ni11 0.00006 0.00051 0.00115
Ni12 -0.00003 -0.00158 0.00290
Ni13 -0.00012 0.00053 -0.00057
Ni14 0.00009 -0.00079 -0.00031
Ni15 0.00002 0.00035 -0.00105
Ni16 0.00023 0.00018 -0.00088
Ni17 -0.00004 0.00066 -0.00010
Ni18 0.00002 -0.00037 -0.00035
Ni19 0.00010 -0.00030 0.00361
Ni20 -0.00015 -0.00007 -0.00062
Ni21 0.00009 -0.00038 0.00103
Ni22 -0.00011 -0.00043 0.00073
Ni23 -0.00010 0.00040 -0.00145
Ni24 0.00002 -0.00050 -0.00105
In1 0.00016 -0.08617 0.00557
In2 -0.00024 0.05548 -0.00978
In3 -0.00015 0.00023 0.00084
In4 0.00001 -0.00411 -0.00416
In5 0.00014 -0.00051 -0.00056
In6 0.00025 -0.00123 0.00427
In7 -0.00036 -0.00187 0.00565
In8 -0.00008 -0.00335 -0.00107
In9 0.00010 0.00077 -0.00055
In10 -0.00006 -0.00086 0.00145
In11 -0.00005 0.00025 -0.00006
In12 0.00003 0.00700 0.00049
In13 0.00013 -0.00205 -0.01299
In14 0.00000 0.00402 0.00393
In15 0.00003 0.00349 0.00114
In16 0.00004 -0.00228 0.00089

In1 moved by 0.00000 -0.01500 -0.00001
Si1 0.00001 -0.00409 0.00180
Si2 -0.00004 0.00357 -0.00197
Si3 -0.00003 -0.00742 -0.00259
Si4 -0.00003 0.00096 0.00354
Si5 0.00010 -0.00603 -0.01602
Si6 0.00004 -0.01415 0.01114
Si7 0.00001 -0.00285 0.00108
Si8 0.00005 0.00353 -0.00240
Si9 -0.00003 -0.00148 -0.00276
Si10 -0.00018 0.00102 0.00218
Si11 0.00021 0.00055 0.00417
Si12 -0.00012 0.00194 -0.00323
Si13 -0.00003 -0.00023 0.00202
Si14 0.00001 0.00246 -0.00265
Si15 -0.00003 -0.00075 -0.00195
Si16 -0.00001 0.00012 0.00170
Si17 -0.00009 -0.00051 0.00232
Si18 0.00012 0.00018 -0.00223
Si19 -0.00005 -0.00284 0.00224
Si20 -0.00002 0.00176 -0.00218
Si21 0.00011 -0.00140 -0.00074
Si22 0.00006 0.00153 0.00269
Si23 0.00008 -0.00183 0.00296
Si24 -0.00009 -0.00064 -0.00339
Ni1 -0.00007 0.00121 0.00221
Ni2 0.00018 -0.00223 0.00549
Ni3 -0.00013 0.00058 -0.00051
Ni4 0.00018 0.00055 0.00019
Ni5 -0.00008 -0.00070 -0.00715
Ni6 0.00000 -0.00289 0.00166
Ni7 0.00016 0.00196 0.00026
Ni8 -0.00011 -0.00010 -0.00340
Ni9 -0.00002 0.00004 0.00133
Ni10 -0.00017 -0.00048 -0.00151
Ni11 0.00006 0.00058 0.00094
Ni12 -0.00005 -0.00152 0.00259
Ni13 -0.00011 0.00059 -0.00074
Ni14 0.00010 -0.00084 -0.00018
Ni15 0.00002 0.00037 -0.00115
Ni16 0.00024 0.00016 -0.00088
Ni17 -0.00003 0.00065 -0.00013
Ni18 0.00001 -0.00039 -0.00033
Ni19 0.00010 -0.00023 0.00362
Ni20 -0.00016 -0.00016 -0.00062
Ni21 0.00009 -0.00038 0.00108
Ni22 -0.00012 -0.00043 0.00074
Ni23 -0.00009 0.00035 -0.00163
Ni24 0.00001 -0.00052 -0.00116
In1 0.00015 0.08836 -0.00919
In2 -0.00024 -0.05744 0.01307
In3 -0.00016 0.00016 0.00078
In4 0.00003 -0.00424 -0.00429
In5 0.00013 -0.00036 -0.00057
In6 0.00025 -0.00137 0.00417
In7 -0.00037 -0.00161 0.00572
In8 -0.00007 -0.00364 -0.00108
In9 0.00009 0.00085 -0.00060
In10 -0.00005 -0.00091 0.00147
In11 -0.00006 0.00029 0.00005
In12 0.00004 0.00715 0.00059
In13 0.00013 -0.00203 -0.01303
In14 -0.00001 0.00397 0.00430
In15 0.00004 0.00360 0.00109
In16 0.00005 -0.00235 0.00105

In1 moved by 0.00052 0.00051 0.01498
Si1 0.00002 -0.00220 0.00472
Si2 -0.00003 0.00224 0.00096
Si3 0.00005 0.00052 0.00795
Si4 -0.00001 0.00131 0.00822
Si5 -0.00004 0.02250 0.04474
Si6 0.00065 -0.01389 0.00884
Si7 0.00003 -0.00301 0.00158
Si8 0.00005 0.00295 -0.00214
Si9 -0.00003 -0.00156 -0.00267
Si10 -0.00018 0.00122 0.00162
Si11 0.00020 0.00055 0.00364
Si12 -0.00012 0.00171 -0.00324
Si13 -0.00004 -0.00020 0.00199
Si14 0.00002 0.00243 -0.00267
Si15 -0.00004 -0.00073 -0.00196
Si16 0.00000 0.00010 0.00168
Si17 -0.00010 -0.00048 0.00232
Si18 0.00012 0.00024 -0.00222
Si19 -0.00005 -0.00287 0.00224
Si20 -0.00001 0.00171 -0.00224
Si21 0.00011 -0.00135 -0.00079
Si22 0.00006 0.00153 0.00266
Si23 0.00008 -0.00183 0.00290
Si24 -0.00008 -0.00061 -0.00351
Ni1 -0.00007 0.00014 0.00261
Ni2 -0.00002 -0.00938 0.03966
Ni3 -0.00014 -0.00006 -0.00109
Ni4 0.00021 0.00052 -0.00042
Ni5 0.00062 0.01312 0.02265
Ni6 0.00000 -0.00979 0.01702
Ni7 0.00015 0.00196 0.00160
Ni8 -0.00010 0.00034 -0.00389
Ni9 -0.00002 0.00039 0.00081
Ni10 -0.00019 -0.00006 -0.00055
Ni11 0.00006 0.00083 0.00108
Ni12 -0.00005 -0.00141 0.00273
Ni13 -0.00011 0.00061 -0.00073
Ni14 0.00009 -0.00084 -0.00009
Ni15 0.00002 0.00035 -0.00115
Ni16 0.00024 0.00012 -0.00079
Ni17 -0.00003 0.00066 -0.00015
Ni18 0.00001 -0.00038 -0.00029
Ni19 0.00009 -0.00023 0.00361
Ni20 -0.00015 -0.00016 -0.00055
Ni21 0.00009 -0.00041 0.00107
Ni22 -0.00012 -0.00039 0.00074
Ni23 -0.00009 0.00038 -0.00147
Ni24 0.00001 -0.00048 -0.00105
In1 -0.00193 0.00466 -0.15710
In2 0.00073 -0.01036 0.00171
In3 -0.00016 0.00017 0.00086
In4 0.00002 -0.00413 -0.00427
In5 0.00013 -0.00036 -0.00053
In6 0.00024 -0.00105 0.00430
In7 -0.00035 -0.00178 0.00570
In8 -0.00007 -0.00360 -0.00116
In9 0.00009 0.00079 -0.00060
In10 -0.00004 -0.00088 0.00147
In11 -0.00006 0.00024 0.00012
In12 0.00003 0.00694 0.00025
In13 0.00013 -0.00206 -0.01301
In14 0.00000 0.00402 0.00408
In15 0.00004 0.00354 0.00111
In16 0.00005 -0.00229 0.00107

In1 moved by -0.00052 -0.00051 -0.01498
Si1 0.00001 -0.00321 0.00143
Si2 -0.00006 0.00194 -0.00567
Si3 -0.00010 -0.00261 -0.00997
Si4 -0.00006 0.00020 -0.00354
Si5 0.00019 -0.02149 -0.03709
Si6 -0.00064 0.01422 -0.01330
Si7 0.00001 -0.00193 0.00110
Si8 0.00005 0.00329 -0.00221
Si9 -0.00001 -0.00152 -0.00282
Si10 -0.00018 0.00121 0.00230
Si11 0.00021 0.00049 0.00440
Si12 -0.00015 0.00225 -0.00345
Si13 -0.00003 -0.00023 0.00192
Si14 0.00000 0.00243 -0.00257
Si15 -0.00003 -0.00070 -0.00195
Si16 -0.00001 0.00009 0.00168
Si17 -0.00008 -0.00053 0.00232
Si18 0.00011 0.00013 -0.00222
Si19 -0.00005 -0.00280 0.00221
Si20 -0.00002 0.00178 -0.00214
Si21 0.00011 -0.00141 -0.00069
Si22 0.00005 0.00147 0.00264
Si23 0.00010 -0.00173 0.00298
Si24 -0.00009 -0.00071 -0.00327
Ni1 -0.00007 0.00196 -0.00330
Ni2 0.00041 0.00786 -0.04323
Ni3 -0.00014 0.00093 -0.00133
Ni4 0.00015 0.00049 -0.00088
Ni5 -0.00088 -0.01222 -0.02347
Ni6 0.00001 0.00760 -0.01641
Ni7 0.00015 0.00171 -0.00002
Ni8 -0.00011 -0.00006 -0.00313
Ni9 -0.00002 0.00020 0.00114
Ni10 -0.00014 -0.00106 0.00084
Ni11 0.00005 0.00025 0.00101
Ni12 -0.00003 -0.00169 0.00275
Ni13 -0.00012 0.00051 -0.00058
Ni14 0.00010 -0.00080 -0.00039
Ni15 0.00003 0.00037 -0.00104
Ni16 0.00024 0.00022 -0.00096
Ni17 -0.00005 0.00066 -0.00007
Ni18 0.00002 -0.00037 -0.00040
Ni19 0.00010 -0.00030 0.00361
Ni20 -0.00015 -0.00007 -0.00068
Ni21 0.00008 -0.00036 0.00103
Ni22 -0.00011 -0.00046 0.00073
Ni23 -0.00010 0.00037 -0.00161
Ni24 0.00001 -0.00054 -0.00116
In1 0.00237 -0.00425 0.15553
In2 -0.00117 0.00900 0.00039
In3 -0.00016 0.00022 0.00076
In4 0.00001 -0.00422 -0.00417
In5 0.00013 -0.00051 -0.00061
In6 0.00026 -0.00155 0.00415
In7 -0.00038 -0.00171 0.00568
In8 -0.00007 -0.00339 -0.00100
In9 0.00010 0.00083 -0.00055
In10 -0.00006 -0.00090 0.00146
In11 -0.00005 0.00030 -0.00012
In12 0.00004 0.00721 0.00082
In13 0.00013 -0.00203 -0.01302
In14 -0.00001 0.00396 0.00416
In15 0.00004 0.00356 0.00111
In16 0.00004 -0.00235 0.00088

In2 moved by 0.01500 0.00000 0.00000
Si1 0.00049 -0.00270 0.00309
Si2 0.00001 0.00208 -0.00229
Si3 0.00072 -0.00100 -0.00096
Si4 0.00223 0.00078 0.00222
Si5 0.01874 -0.00043 0.00312
Si6 -0.00290 -0.00002 -0.00197
Si7 -0.00009 -0.00246 0.00134
Si8 0.00056 0.00312 -0.00217
Si9 -0.00017 -0.00154 -0.00274
Si10 -0.00020 0.00121 0.00196
Si11 0.00021 0.00052 0.00402
Si12 0.00002 0.00199 -0.00335
Si13 -0.00005 -0.00021 0.00195
Si14 0.00003 0.00243 -0.00262
Si15 -0.00005 -0.00071 -0.00195
Si16 0.00000 0.00009 0.00168
Si17 -0.00009 -0.00050 0.00232
Si18 0.00013 0.00019 -0.00223
Si19 -0.00004 -0.00283 0.00223
Si20 -0.00001 0.00174 -0.00219
Si21 0.00012 -0.00138 -0.00072
Si22 0.00006 0.00150 0.00264
Si23 0.00010 -0.00177 0.00294
Si24 -0.00009 -0.00066 -0.00339
Ni1 -0.00587 0.00107 -0.00049
Ni2 0.00041 -0.00112 -0.00021
Ni3 0.00011 0.00043 -0.00121
Ni4 -0.00072 0.00050 -0.00067
Ni5 0.00019 0.00072 0.00004
Ni6 0.02112 -0.00045 0.00039
Ni7 0.00020 0.00184 0.00078
Ni8 -0.00013 0.00014 -0.00351
Ni9 0.00004 0.00030 0.00099
Ni10 0.00049 -0.00056 0.00015
Ni11 -0.00012 0.00054 0.00103
Ni12 0.00005 -0.00154 0.00275
Ni13 -0.00010 0.00056 -0.00066
Ni14 0.00009 -0.00082 -0.00023
Ni15 0.00002 0.00037 -0.00110
Ni16 0.00025 0.00017 -0.00088
Ni17 -0.00003 0.00065 -0.00013
Ni18 0.00000 -0.00037 -0.00033
Ni19 0.00009 -0.00026 0.00361
Ni20 -0.00016 -0.00011 -0.00062
Ni21 0.00009 -0.00039 0.00105
Ni22 -0.00013 -0.00042 0.00073
Ni23 -0.00008 0.00037 -0.00156
Ni24 0.00002 -0.00051 -0.00109
In1 0.02717 0.00128 -0.00158
In2 -0.06276 -0.00128 0.00032
In3 -0.00018 0.00019 0.00081
In4 0.00005 -0.00417 -0.00423
In5 0.00017 -0.00043 -0.00057
In6 0.00021 -0.00131 0.00423
In7 -0.00033 -0.00173 0.00567
In8 -0.00011 -0.00350 -0.00108
In9 0.00010 0.00080 -0.00057
In10 -0.00007 -0.00088 0.00146
In11 -0.00005 0.00028 0.00000
In12 0.00001 0.00708 0.00053
In13 0.00009 -0.00205 -0.01300
In14 -0.00003 0.00399 0.00413
In15 0.00007 0.00355 0.00111
In16 0.00009 -0.00231 0.00098

In2 moved by -0.01500 0.00000 0.00000
Si1 -0.00047 -0.00270 0.00311
Si2 -0.00010 0.00208 -0.00230
Si3 -0.00077 -0.00100 -0.00096
Si4 -0.00230 0.00078 0.00224
Si5 -0.01856 -0.00041 0.00313
Si6 0.00297 -0.00001 -0.00197
Si7 0.00013 -0.00245 0.00134
Si8 -0.00046 0.00312 -0.00217
Si9 0.00013 -0.00155 -0.00275
Si10 -0.00015 0.00121 0.00197
Si11 0.00019 0.00052 0.00402
Si12 -0.00028 0.00198 -0.00332
Si13 -0.00002 -0.00021 0.00196
Si14 -0.00001 0.00243 -0.00262
Si15 -0.00002 -0.00072 -0.00196
Si16 -0.00001 0.00010 0.00167
Si17 -0.00010 -0.00051 0.00231
Si18 0.00010 0.00018 -0.00222
Si19 -0.00006 -0.00284 0.00223
Si20 -0.00002 0.00175 -0.00220
Si21 0.00010 -0.00139 -0.00075
Si22 0.00006 0.00151 0.00266
Si23 0.00009 -0.00179 0.00293
Si24 -0.00008 -0.00066 -0.00339
Ni1 0.00573 0.00105 -0.00047
Ni2 -0.00004 -0.00113 -0.00025
Ni3 -0.00038 0.00044 -0.00122
Ni4 0.00108 0.00050 -0.00068
Ni5 -0.00035 0.00072 0.00008
Ni6 -0.02111 -0.00044 0.00032
Ni7 0.00009 0.00184 0.00080
Ni8 -0.00009 0.00015 -0.00353
Ni9 -0.00008 0.00030 0.00099
Ni10 -0.00082 -0.00056 0.00015
Ni11 0.00023 0.00054 0.00107
Ni12 -0.00014 -0.00155 0.00274
Ni13 -0.00012 0.00057 -0.00065
Ni14 0.00009 -0.00082 -0.00026
Ni15 0.00003 0.00036 -0.00110
Ni16 0.00022 0.00017 -0.00087
Ni17 -0.00004 0.00066 -0.00010
Ni18 0.00002 -0.00038 -0.00035
Ni19 0.00011 -0.00026 0.00361
Ni20 -0.00014 -0.00012 -0.00062
Ni21 0.00009 -0.00038 0.00105
Ni22 -0.00010 -0.00043 0.00074
Ni23 -0.00011 0.00038 -0.00152
Ni24 0.00000 -0.00052 -0.00112
In1 -0.02686 0.00130 -0.00162
In2 0.06228 -0.00132 0.00037
In3 -0.00013 0.00021 0.00080
In4 -0.00001 -0.00418 -0.00421
In5 0.00009 -0.00044 -0.00056
In6 0.00028 -0.00129 0.00421
In7 -0.00040 -0.00175 0.00570
In8 -0.00003 -0.00350 -0.00108
In9 0.00009 0.00082 -0.00058
In10 -0.00004 -0.00090 0.00147
In11 -0.00006 0.00027 0.00000
In12 0.00006 0.00707 0.00054
In13 0.00017 -0.00204 -0.01302
In14 0.00002 0.00400 0.00410
In15 0.00001 0.00354 0.00112
In16 0.00000 -0.00232 0.00097

In2 moved by 0.00000 0.01500 0.00001
Si1 0.00001 -0.00408 0.00283
Si2 -0.00003 0.00336 -0.00098
Si3 -0.00003 -0.00114 -0.00221
Si4 -0.00003 0.00713 0.00394
Si5 0.00009 0.01405 -0.01056
Si6 0.00002 0.00577 0.01636
Si7 0.00002 -0.00274 0.00149
Si8 0.00005 0.00339 -0.00197
Si9 -0.00002 -0.00127 -0.00292
Si10 -0.00018 0.00109 0.00191
Si11 0.00020 0.00050 0.00387
Si12 -0.00012 0.00191 -0.00345
Si13 -0.00003 -0.00022 0.00202
Si14 0.00001 0.00246 -0.00264
Si15 -0.00003 -0.00076 -0.00196
Si16 -0.00001 0.00012 0.00169
Si17 -0.00009 -0.00050 0.00233
Si18 0.00012 0.00020 -0.00222
Si19 -0.00004 -0.00285 0.00223
Si20 -0.00002 0.00175 -0.00217
Si21 0.00012 -0.00140 -0.00074
Si22 0.00005 0.00154 0.00271
Si23 0.00008 -0.00181 0.00297
Si24 -0.00009 -0.00063 -0.00343
Ni1 -0.00007 0.00225 -0.00612
Ni2 0.00019 -0.00125 -0.00276
Ni3 -0.00013 0.00070 -0.00154
Ni4 0.00018 0.00050 0.00101
Ni5 -0.00008 0.00284 -0.00200
Ni6 0.00000 0.00052 0.00682
Ni7 0.00016 0.00201 0.00063
Ni8 -0.00011 -0.00010 -0.00321
Ni9 -0.00003 0.00020 0.00034
Ni10 -0.00017 -0.00059 -0.00062
Ni11 0.00006 0.00052 0.00116
Ni12 -0.00006 -0.00155 0.00285
Ni13 -0.00011 0.00060 -0.00073
Ni14 0.00009 -0.00084 -0.00017
Ni15 0.00002 0.00037 -0.00116
Ni16 0.00024 0.00015 -0.00089
Ni17 -0.00003 0.00065 -0.00015
Ni18 0.00000 -0.00038 -0.00032
Ni19 0.00010 -0.00024 0.00357
Ni20 -0.00016 -0.00014 -0.00066
Ni21 0.00009 -0.00037 0.00109
Ni22 -0.00012 -0.00043 0.00073
Ni23 -0.00009 0.00037 -0.00157
Ni24 0.00001 -0.00053 -0.00113
In1 0.00015 0.05757 -0.01337
In2 -0.00024 -0.08810 0.00948
In3 -0.00015 0.00018 0.00075
In4 0.00002 -0.00426 -0.00438
In5 0.00013 -0.00055 -0.00044
In6 0.00025 -0.00126 0.00422
In7 -0.00036 -0.00174 0.00568
In8 -0.00007 -0.00355 -0.00107
In9 0.00008 0.00086 -0.00060
In10 -0.00004 -0.00093 0.00147
In11 -0.00006 0.00037 0.00005
In12 0.00003 0.00713 0.00055
In13 0.00013 -0.00204 -0.01300
In14 -0.00001 0.00395 0.00427
In15 0.00004 0.00357 0.00105
In16 0.00005 -0.00233 0.00104

In2 moved by 0.00000 -0.01500 -0.00001
Si1 0.00002 -0.00130 0.00337
Si2 -0.00005 0.00081 -0.00363
Si3 -0.00002 -0.00085 0.00031
Si4 -0.00003 -0.00567 0.00069
Si5 0.00008 -0.01440 0.01635
Si6 0.00005 -0.00576 -0.02102
Si7 0.00002 -0.00218 0.00120
Si8 0.00006 0.00285 -0.00237
Si9 -0.00002 -0.00182 -0.00257
Si10 -0.00018 0.00132 0.00201
Si11 0.00020 0.00054 0.00417
Si12 -0.00014 0.00207 -0.00323
Si13 -0.00003 -0.00020 0.00189
Si14 0.00001 0.00240 -0.00259
Si15 -0.00004 -0.00067 -0.00195
Si16 0.00000 0.00007 0.00166
Si17 -0.00009 -0.00051 0.00230
Si18 0.00011 0.00018 -0.00223
Si19 -0.00005 -0.00283 0.00222
Si20 -0.00001 0.00174 -0.00222
Si21 0.00011 -0.00136 -0.00074
Si22 0.00006 0.00147 0.00259
Si23 0.00010 -0.00174 0.00290
Si24 -0.00008 -0.00069 -0.00336
Ni1 -0.00008 -0.00003 0.00511
Ni2 0.00019 -0.00100 0.00235
Ni3 -0.00014 0.00017 -0.00090
Ni4 0.00018 0.00050 -0.00238
Ni5 -0.00009 -0.00144 0.00174
Ni6 0.00001 -0.00224 -0.00710
Ni7 0.00014 0.00167 0.00095
Ni8 -0.00011 0.00039 -0.00380
Ni9 -0.00001 0.00040 0.00164
Ni10 -0.00016 -0.00054 0.00092
Ni11 0.00006 0.00056 0.00094
Ni12 -0.00003 -0.00155 0.00264
Ni13 -0.00012 0.00052 -0.00057
Ni14 0.00009 -0.00080 -0.00032
Ni15 0.00002 0.00036 -0.00103
Ni16 0.00023 0.00018 -0.00086
Ni17 -0.00004 0.00066 -0.00008
Ni18 0.00002 -0.00037 -0.00036
Ni19 0.00010 -0.00029 0.00365
Ni20 -0.00015 -0.00008 -0.00058
Ni21 0.00008 -0.00039 0.00102
Ni22 -0.00011 -0.00043 0.00074
Ni23 -0.00010 0.00038 -0.00151
Ni24 0.00002 -0.00050 -0.00108
In1 0.00015 -0.05536 0.00987
In2 -0.00024 0.08616 -0.00607
In3 -0.00016 0.00021 0.00086
In4 0.00001 -0.00409 -0.00407
In5 0.00014 -0.00032 -0.00070
In6 0.00025 -0.00134 0.00422
In7 -0.00037 -0.00175 0.00569
In8 -0.00008 -0.00344 -0.00109
In9 0.00011 0.00077 -0.00054
In10 -0.00007 -0.00085 0.00146
In11 -0.00005 0.00017 -0.00005
In12 0.00004 0.00702 0.00053
In13 0.00013 -0.00205 -0.01302
In14 0.00000 0.00404 0.00396
In15 0.00003 0.00353 0.00118
In16 0.00004 -0.00231 0.00091

In2 moved by 0.00052 0.00051 0.01498
Si1 0.00003 -0.00263 0.00633
Si2 -0.00004 0.00267 -0.00056
Si3 -0.00001 -0.00045 0.00492
Si4 0.00004 0.00255 0.01116
Si5 0.00076 -0.01466 0.01377
Si6 -0.00008 0.02102 0.03695
Si7 0.00003 -0.00267 0.00132
Si8 0.00007 0.00276 -0.00181
Si9 -0.00003 -0.00177 -0.00299
Si10 -0.00018 0.00115 0.00205
Si11 0.00022 0.00026 0.00412
Si12 -0.00013 0.00194 -0.00381
Si13 -0.00003 -0.00015 0.00194
Si14 0.00001 0.00241 -0.00257
Si15 -0.00004 -0.00068 -0.00196
Si16 0.00000 0.00004 0.00170
Si17 -0.00009 -0.00047 0.00231
Si18 0.00012 0.00017 -0.00221
Si19 -0.00005 -0.00282 0.00229
Si20 -0.00002 0.00169 -0.00217
Si21 0.00011 -0.00135 -0.00073
Si22 0.00005 0.00149 0.00267
Si23 0.00010 -0.00179 0.00286
Si24 -0.00009 -0.00071 -0.00343
Ni1 -0.00029 -0.00818 0.04353
Ni2 0.00019 -0.00203 0.00264
Ni3 -0.00013 0.00069 -0.00122
Ni4 0.00016 0.00096 -0.00140
Ni5 -0.00007 -0.00771 0.01627
Ni6 0.00079 0.01214 0.02320
Ni7 0.00014 0.00209 0.00052
Ni8 -0.00011 0.00020 -0.00282
Ni9 -0.00002 -0.00014 0.00122
Ni10 -0.00014 -0.00058 0.00038
Ni11 0.00005 0.00079 0.00100
Ni12 -0.00004 -0.00129 0.00268
Ni13 -0.00011 0.00054 -0.00065
Ni14 0.00009 -0.00080 -0.00034
Ni15 0.00003 0.00037 -0.00108
Ni16 0.00023 0.00015 -0.00089
Ni17 -0.00003 0.00065 -0.00009
Ni18 0.00000 -0.00038 -0.00032
Ni19 0.00010 -0.00025 0.00352
Ni20 -0.00015 -0.00007 -0.00066
Ni21 0.00009 -0.00037 0.00097
Ni22 -0.00011 -0.00046 0.00072
Ni23 -0.00009 0.00041 -0.00152
Ni24 0.00001 -0.00052 -0.00106
In1 0.00108 -0.00869 -0.00051
In2 -0.00245 0.00477 -0.15582
In3 -0.00015 0.00024 0.00084
In4 0.00001 -0.00411 -0.00433
In5 0.00014 -0.00046 -0.00060
In6 0.00025 -0.00136 0.00426
In7 -0.00037 -0.00173 0.00579
In8 -0.00007 -0.00334 -0.00093
In9 0.00009 0.00078 -0.00053
In10 -0.00005 -0.00086 0.00144
In11 -0.00005 0.00018 -0.00015
In12 0.00003 0.00713 0.00036
In13 0.00013 -0.00205 -0.01292
In14 -0.00001 0.00401 0.00412
In15 0.00003 0.00355 0.00121
In16 0.00005 -0.00229 0.00104

In2 moved by -0.00052 -0.00051 -0.01498
Si1 0.00000 -0.00278 -0.00005
Si2 -0.00005 0.00150 -0.00402
Si3 -0.00005 -0.00154 -0.00688
Si4 -0.00011 -0.00095 -0.00643
Si5 -0.00053 0.01387 -0.00817
Si6 0.00016 -0.02247 -0.04341
Si7 0.00001 -0.00224 0.00137
Si8 0.00004 0.00351 -0.00254
Si9 -0.00001 -0.00134 -0.00251
Si10 -0.00018 0.00126 0.00187
Si11 0.00019 0.00079 0.00394
Si12 -0.00013 0.00203 -0.00287
Si13 -0.00003 -0.00028 0.00197
Si14 0.00001 0.00246 -0.00266
Si15 -0.00004 -0.00075 -0.00195
Si16 0.00000 0.00016 0.00166
Si17 -0.00010 -0.00054 0.00233
Si18 0.00012 0.00020 -0.00224
Si19 -0.00005 -0.00285 0.00217
Si20 -0.00001 0.00179 -0.00222
Si21 0.00011 -0.00142 -0.00075
Si22 0.00006 0.00152 0.00264
Si23 0.00009 -0.00177 0.00301
Si24 -0.00008 -0.00061 -0.00335
Ni1 0.00013 0.00955 -0.04111
Ni2 0.00018 -0.00022 -0.00314
Ni3 -0.00014 0.00019 -0.00119
Ni4 0.00020 0.00003 0.00008
Ni5 -0.00009 0.00982 -0.01758
Ni6 -0.00069 -0.01311 -0.02304
Ni7 0.00015 0.00158 0.00106
Ni8 -0.00011 0.00009 -0.00420
Ni9 -0.00001 0.00074 0.00073
Ni10 -0.00019 -0.00055 -0.00011
Ni11 0.00006 0.00028 0.00111
Ni12 -0.00005 -0.00181 0.00281
Ni13 -0.00011 0.00059 -0.00066
Ni14 0.00010 -0.00084 -0.00014
Ni15 0.00002 0.00035 -0.00112
Ni16 0.00024 0.00018 -0.00086
Ni17 -0.00004 0.00066 -0.00014
Ni18 0.00002 -0.00038 -0.00036
Ni19 0.00010 -0.00028 0.00370
Ni20 -0.00015 -0.00015 -0.00059
Ni21 0.00009 -0.00040 0.00114
Ni22 -0.00012 -0.00040 0.00076
Ni23 -0.00011 0.00034 -0.00156
Ni24 0.00001 -0.00051 -0.00115
In1 -0.00081 0.01029 -0.00181
In2 0.00184 -0.00494 0.15712
In3 -0.00016 0.00015 0.00077
In4 0.00002 -0.00424 -0.00411
In5 0.00012 -0.00041 -0.00053
In6 0.00025 -0.00124 0.00418
In7 -0.00036 -0.00175 0.00558
In8 -0.00007 -0.00366 -0.00123
In9 0.00010 0.00084 -0.00062
In10 -0.00006 -0.00091 0.00149
In11 -0.00006 0.00037 0.00014
In12 0.00004 0.00702 0.00072
In13 0.00013 -0.00204 -0.01311
In14 0.00000 0.00397 0.00412
In15 0.00004 0.00354 0.00102
In16 0.00004 -0.00234 0.00091

In3 moved by 0.01500 0.00000 0.00000
Si1 0.00001 -0.00270 0.00310
Si2 -0.00005 0.00208 -0.00231
Si3 -0.00002 -0.00100 -0.00095
Si4 -0.00005 0.00076 0.00230
Si5 0.00009 -0.00015 0.00270
Si6 0.00002 -0.00007 -0.00214
Si7 0.00002 -0.00246 0.00134
Si8 0.00003 0.00313 -0.00216
Si9 -0.00008 -0.00155 -0.00274
Si10 -0.00017 0.00121 0.00197
Si11 0.00021 0.00052 0.00402
Si12 -0.00003 0.00198 -0.00335
Si13 -0.00004 -0.00022 0.00195
Si14 0.00054 0.00244 -0.00263
Si15 -0.00029 -0.00071 -0.00197
Si16 -0.00002 0.00010 0.00167
Si17 -0.00011 -0.00051 0.00231
Si18 0.00032 0.00018 -0.00221
Si19 0.00042 -0.00285 0.00225
Si20 -0.00004 0.00175 -0.00220
Si21 0.00014 -0.00138 -0.00074
Si22 0.00321 0.00153 0.00260
Si23 0.01602 -0.00208 0.00332
Si24 -0.00011 -0.00067 -0.00339
Ni1 -0.00008 0.00104 -0.00042
Ni2 0.00019 -0.00111 -0.00018
Ni3 -0.00017 0.00044 -0.00121
Ni4 0.00025 0.00050 -0.00068
Ni5 -0.00010 0.00074 0.00000
Ni6 -0.00001 -0.00078 -0.00033
Ni7 0.00015 0.00183 0.00078
Ni8 -0.00011 0.00015 -0.00353
Ni9 -0.00003 0.00030 0.00099
Ni10 -0.00015 -0.00056 0.00017
Ni11 0.00016 0.00054 0.00105
Ni12 -0.00005 -0.00155 0.00275
Ni13 -0.00008 0.00056 -0.00065
Ni14 0.00013 -0.00082 -0.00024
Ni15 0.00003 0.00037 -0.00109
Ni16 0.00022 0.00017 -0.00088
Ni17 -0.00016 0.00066 -0.00011
Ni18 -0.00002 -0.00038 -0.00034
Ni19 -0.00526 -0.00022 0.00354
Ni20 -0.00015 -0.00011 -0.00062
Ni21 0.00031 -0.00038 0.00105
Ni22 -0.00098 -0.00043 0.00074
Ni23 -0.00007 0.00037 -0.00153
Ni24 0.02171 -0.00022 -0.00042
In1 0.00018 0.00086 -0.00132
In2 -0.00026 -0.00074 0.00122
In3 -0.05430 -0.00031 0.00005
In4 -0.00054 -0.00419 -0.00421
In5 0.00025 -0.00042 -0.00056
In6 0.00024 -0.00130 0.00422
In7 -0.00036 -0.00174 0.00568
In8 0.00013 -0.00350 -0.00107
In9 0.00015 0.00082 -0.00057
In10 -0.00010 -0.00089 0.00147
In11 0.00057 0.00026 -0.00002
In12 0.00003 0.00708 0.00055
In13 0.00013 -0.00204 -0.01302
In14 -0.00404 0.00403 0.00423
In15 0.02212 0.00398 0.00080
In16 0.00004 -0.00232 0.00097

In3 moved by -0.01500 0.00000 0.00000
Si1 0.00002 -0.00270 0.00310
Si2 -0.00004 0.00208 -0.00232
Si3 -0.00003 -0.00100 -0.00094
Si4 -0.00002 0.00076 0.00230
Si5 0.00008 -0.00015 0.00271
Si6 0.00004 -0.00007 -0.00212
Si7 0.00002 -0.00245 0.00134
Si8 0.00007 0.00312 -0.00217
Si9 0.00003 -0.00155 -0.00274
Si10 -0.00019 0.00121 0.00196
Si11 0.00019 0.00052 0.00402
Si12 -0.00023 0.00199 -0.00333
Si13 -0.00003 -0.00021 0.00196
Si14 -0.00052 0.00243 -0.00262
Si15 0.00022 -0.00072 -0.00195
Si16 0.00001 0.00009 0.00168
Si17 -0.00008 -0.00050 0.00233
Si18 -0.00009 0.00019 -0.00223
Si19 -0.00051 -0.00284 0.00224
Si20 0.00002 0.00174 -0.00219
Si21 0.00008 -0.00138 -0.00073
Si22 -0.00310 0.00155 0.00259
Si23 -0.01583 -0.00208 0.00330
Si24 -0.00006 -0.00065 -0.00339
Ni1 -0.00007 0.00105 -0.00042
Ni2 0.00018 -0.00112 -0.00017
Ni3 -0.00011 0.00043 -0.00122
Ni4 0.00011 0.00051 -0.00069
Ni5 -0.00007 0.00074 -0.00002
Ni6 0.00002 -0.00079 -0.00033
Ni7 0.00015 0.00184 0.00079
Ni8 -0.00010 0.00014 -0.00351
Ni9 -0.00001 0.00030 0.00099
Ni10 -0.00017 -0.00056 0.00016
Ni11 -0.00005 0.00055 0.00104
Ni12 -0.00003 -0.00155 0.00275
Ni13 -0.00015 0.00057 -0.00065
Ni14 0.00005 -0.00082 -0.00024
Ni15 0.00001 0.00036 -0.00110
Ni16 0.00026 0.00017 -0.00088
Ni17 0.00009 0.00065 -0.00010
Ni18 0.00005 -0.00038 -0.00035
Ni19 0.00546 -0.00024 0.00355
Ni20 -0.00015 -0.00012 -0.00062
Ni21 -0.00013 -0.00039 0.00105
Ni22 0.00076 -0.00043 0.00074
Ni23 -0.00012 0.00038 -0.00154
Ni24 -0.02168 -0.00023 -0.00045
In1 0.00012 0.00086 -0.00132
In2 -0.00022 -0.00074 0.00121
In3 0.05399 -0.00027 0.00008
In4 0.00057 -0.00419 -0.00423
In5 0.00001 -0.00044 -0.00055
In6 0.00025 -0.00130 0.00422
In7 -0.00037 -0.00174 0.00569
In8 -0.00028 -0.00349 -0.00108
In9 0.00004 0.00081 -0.00058
In10 -0.00001 -0.00089 0.00147
In11 -0.00068 0.00028 -0.00002
In12 0.00004 0.00707 0.00053
In13 0.00013 -0.00205 -0.01300
In14 0.00403 0.00401 0.00427
In15 -0.02205 0.00396 0.00078
In16 0.00005 -0.00232 0.00097

In3 moved by 0.00000 0.01500 0.00001
Si1 0.00001 -0.00268 0.00314
Si2 -0.00005 0.00209 -0.00237
Si3 -0.00003 -0.00101 -0.00099
Si4 -0.00003 0.00078 0.00222
Si5 0.00008 -0.00015 0.00268
Si6 0.00003 -0.00008 -0.00211
Si7 0.00002 -0.00247 0.00137
Si8 0.00005 0.00319 -0.00218
Si9 -0.00002 -0.00154 -0.00308
Si10 -0.00019 0.00122 0.00194
Si11 0.00022 0.00052 0.00401
Si12 -0.00014 0.00198 -0.00350
Si13 -0.00004 -0.00026 0.00197
Si14 0.00001 0.00238 -0.00246
Si15 -0.00004 -0.00046 -0.00217
Si16 0.00000 0.00011 0.00168
Si17 -0.00009 -0.00051 0.00231
Si18 0.00013 0.00014 -0.00268
Si19 -0.00005 -0.00377 0.00235
Si20 -0.00002 0.00178 -0.00221
Si21 0.00011 -0.00137 -0.00075
Si22 0.00006 0.00746 0.00499
Si23 0.00009 0.01299 -0.00862
Si24 -0.00008 -0.00068 -0.00338
Ni1 -0.00007 0.00109 -0.00043
Ni2 0.00019 -0.00113 -0.00009
Ni3 -0.00014 0.00049 -0.00116
Ni4 0.00018 0.00041 -0.00052
Ni5 -0.00008 0.00076 0.00003
Ni6 0.00000 -0.00082 -0.00034
Ni7 0.00014 0.00185 0.00080
Ni8 -0.00011 0.00031 -0.00352
Ni9 -0.00002 0.00029 0.00099
Ni10 -0.00016 -0.00056 0.00017
Ni11 0.00006 0.00057 0.00199
Ni12 -0.00005 -0.00156 0.00275
Ni13 -0.00011 0.00056 -0.00070
Ni14 0.00010 -0.00116 0.00038
Ni15 0.00003 0.00040 -0.00111
Ni16 0.00023 0.00012 -0.00090
Ni17 -0.00003 0.00066 0.00021
Ni18 0.00000 -0.00036 -0.00026
Ni19 0.00010 0.00117 -0.00635
Ni20 -0.00015 -0.00012 -0.00068
Ni21 0.00008 -0.00012 0.00034
Ni22 -0.00011 -0.00034 0.00231
Ni23 -0.00009 0.00040 -0.00154
Ni24 0.00002 -0.00182 0.00682
In1 0.00016 0.00090 -0.00135
In2 -0.00025 -0.00076 0.00126
In3 -0.00019 -0.06335 0.01139
In4 0.00002 -0.00360 -0.00342
In5 0.00014 -0.00069 -0.00055
In6 0.00026 -0.00128 0.00423
In7 -0.00038 -0.00178 0.00569
In8 -0.00008 -0.00311 -0.00074
In9 0.00010 0.00065 -0.00057
In10 -0.00006 -0.00091 0.00151
In11 -0.00006 -0.00001 -0.00092
In12 0.00003 0.00706 0.00054
In13 0.00012 -0.00203 -0.01299
In14 -0.00001 0.00468 0.01772
In15 0.00007 0.04578 -0.01411
In16 0.00005 -0.00231 0.00097

In3 moved by 0.00000 -0.01500 -0.00001
Si1 0.00001 -0.00271 0.00306
Si2 -0.00004 0.00207 -0.00227
Si3 -0.00003 -0.00100 -0.00090
Si4 -0.00003 0.00074 0.00238
Si5 0.00009 -0.00016 0.00273
Si6 0.00004 -0.00006 -0.00214
Si7 0.00002 -0.00244 0.00131
Si8 0.00005 0.00305 -0.00216
Si9 -0.00003 -0.00156 -0.00241
Si10 -0.00017 0.00120 0.00199
Si11 0.00018 0.00052 0.00404
Si12 -0.00012 0.00200 -0.00318
Si13 -0.00003 -0.00016 0.00194
Si14 0.00001 0.00247 -0.00277
Si15 -0.00003 -0.00097 -0.00174
Si16 -0.00001 0.00008 0.00167
Si17 -0.00009 -0.00050 0.00233
Si18 0.00010 0.00024 -0.00177
Si19 -0.00005 -0.00189 0.00214
Si20 -0.00001 0.00171 -0.00218
Si21 0.00012 -0.00139 -0.00073
Si22 0.00005 -0.00450 0.00040
Si23 0.00010 -0.01675 0.01489
Si24 -0.00009 -0.00064 -0.00340
Ni1 -0.00008 0.00100 -0.00040
Ni2 0.00018 -0.00110 -0.00025
Ni3 -0.00013 0.00038 -0.00128
Ni4 0.00018 0.00060 -0.00083
Ni5 -0.00009 0.00072 -0.00005
Ni6 0.00001 -0.00075 -0.00031
Ni7 0.00015 0.00182 0.00078
Ni8 -0.00010 -0.00002 -0.00351
Ni9 -0.00002 0.00031 0.00099
Ni10 -0.00016 -0.00056 0.00016
Ni11 0.00005 0.00052 0.00010
Ni12 -0.00004 -0.00153 0.00274
Ni13 -0.00012 0.00057 -0.00060
Ni14 0.00009 -0.00048 -0.00086
Ni15 0.00002 0.00033 -0.00109
Ni16 0.00024 0.00022 -0.00086
Ni17 -0.00004 0.00065 -0.00044
Ni18 0.00002 -0.00040 -0.00043
Ni19 0.00010 -0.00158 0.01354
Ni20 -0.00015 -0.00011 -0.00056
Ni21 0.00009 -0.00064 0.00175
Ni22 -0.00012 -0.00053 -0.00086
Ni23 -0.00010 0.00035 -0.00154
Ni24 0.00001 0.00058 -0.00890
In1 0.00015 0.00083 -0.00129
In2 -0.00023 -0.00072 0.00117
In3 -0.00012 0.06353 -0.00935
In4 0.00001 -0.00473 -0.00505
In5 0.00012 -0.00017 -0.00058
In6 0.00023 -0.00132 0.00422
In7 -0.00035 -0.00171 0.00568
In8 -0.00007 -0.00388 -0.00141
In9 0.00009 0.00097 -0.00058
In10 -0.00005 -0.00086 0.00141
In11 -0.00005 0.00054 0.00093
In12 0.00004 0.00709 0.00053
In13 0.00014 -0.00206 -0.01303
In14 0.00001 0.00345 -0.00963
In15 0.00000 -0.03833 0.01548
In16 0.00004 -0.00232 0.00098

In3 moved by 0.00052 0.00051 0.01498
Si1 0.00002 -0.00262 0.00315
Si2 -0.00004 0.00206 -0.00231
Si3 -0.00003 -0.00100 -0.00097
Si4 -0.00004 0.00080 0.00227
Si5 0.00009 -0.00011 0.00274
Si6 0.00003 -0.00005 -0.00219
Si7 0.00002 -0.00244 0.00132
Si8 0.00005 0.00303 -0.00224
Si9 -0.00002 -0.00142 -0.00275
Si10 -0.00018 0.00121 0.00196
Si11 0.00020 0.00054 0.00400
Si12 -0.00013 0.00173 -0.00380
Si13 -0.00004 -0.00032 0.00213
Si14 0.00003 0.00204 -0.00173
Si15 -0.00004 -0.00080 -0.00169
Si16 0.00000 0.00013 0.00185
Si17 -0.00010 -0.00048 0.00214
Si18 0.00013 0.00034 -0.00260
Si19 -0.00003 -0.00323 0.00643
Si20 -0.00002 0.00180 -0.00228
Si21 0.00012 -0.00143 -0.00088
Si22 0.00017 0.00411 0.01236
Si23 0.00066 -0.01537 0.01283
Si24 -0.00009 -0.00060 -0.00335
Ni1 -0.00008 0.00102 -0.00022
Ni2 0.00019 -0.00110 -0.00022
Ni3 -0.00014 0.00022 -0.00147
Ni4 0.00018 0.00060 -0.00069
Ni5 -0.00009 0.00075 0.00007
Ni6 0.00001 -0.00076 -0.00034
Ni7 0.00014 0.00181 0.00085
Ni8 -0.00011 0.00050 -0.00347
Ni9 -0.00002 0.00028 0.00097
Ni10 -0.00016 -0.00058 0.00018
Ni11 0.00005 0.00078 0.00166
Ni12 -0.00004 -0.00155 0.00275
Ni13 -0.00011 0.00059 -0.00077
Ni14 0.00009 -0.00069 -0.00025
Ni15 0.00002 0.00040 -0.00111
Ni16 0.00023 0.00013 -0.00092
Ni17 -0.00004 0.00081 -0.00014
Ni18 0.00001 -0.00028 -0.00043
Ni19 -0.00011 -0.01121 0.04428
Ni20 -0.00015 -0.00017 -0.00058
Ni21 0.00010 -0.00037 0.00054
Ni22 -0.00014 -0.00007 -0.00022
Ni23 -0.00009 0.00037 -0.00153
Ni24 0.00083 0.01145 0.02306
In1 0.00015 0.00089 -0.00127
In2 -0.00024 -0.00080 0.00125
In3 -0.00206 0.00914 -0.12741
In4 -0.00001 -0.00320 -0.00536
In5 0.00013 -0.00041 -0.00079
In6 0.00024 -0.00132 0.00422
In7 -0.00036 -0.00172 0.00566
In8 -0.00005 -0.00333 -0.00132
In9 0.00009 0.00093 -0.00061
In10 -0.00005 -0.00088 0.00149
In11 -0.00003 -0.00112 0.00145
In12 0.00003 0.00708 0.00054
In13 0.00013 -0.00203 -0.01291
In14 -0.00013 0.01674 0.04278
In15 0.00076 -0.00854 0.00290
In16 0.00005 -0.00234 0.00102

In3 moved by -0.00052 -0.00051 -0.01498
Si1 0.00001 -0.00277 0.00305
Si2 -0.00005 0.00210 -0.00233
Si3 -0.00003 -0.00101 -0.00092
Si4 -0.00003 0.00072 0.00233
Si5 0.00009 -0.00019 0.00267
Si6 0.00003 -0.00009 -0.00206
Si7 0.00002 -0.00247 0.00136
Si8 0.00005 0.00321 -0.00211
Si9 -0.00002 -0.00168 -0.00274
Si10 -0.00018 0.00120 0.00197
Si11 0.00020 0.00051 0.00404
Si12 -0.00013 0.00226 -0.00287
Si13 -0.00003 -0.00011 0.00178
Si14 -0.00001 0.00283 -0.00353
Si15 -0.00003 -0.00065 -0.00224
Si16 0.00000 0.00007 0.00150
Si17 -0.00009 -0.00054 0.00250
Si18 0.00011 0.00005 -0.00184
Si19 -0.00006 -0.00247 -0.00183
Si20 -0.00001 0.00169 -0.00211
Si21 0.00011 -0.00134 -0.00060
Si22 -0.00006 -0.00098 -0.00680
Si23 -0.00043 0.01137 -0.00685
Si24 -0.00008 -0.00073 -0.00343
Ni1 -0.00007 0.00106 -0.00062
Ni2 0.00019 -0.00113 -0.00013
Ni3 -0.00013 0.00066 -0.00096
Ni4 0.00017 0.00041 -0.00067
Ni5 -0.00008 0.00073 -0.00009
Ni6 0.00000 -0.00081 -0.00032
Ni7 0.00015 0.00186 0.00072
Ni8 -0.00011 -0.00021 -0.00357
Ni9 -0.00002 0.00031 0.00102
Ni10 -0.00017 -0.00055 0.00015
Ni11 0.00006 0.00031 0.00045
Ni12 -0.00005 -0.00155 0.00274
Ni13 -0.00011 0.00053 -0.00052
Ni14 0.00009 -0.00095 -0.00025
Ni15 0.00002 0.00032 -0.00108
Ni16 0.00024 0.00021 -0.00083
Ni17 -0.00003 0.00049 -0.00008
Ni18 0.00001 -0.00047 -0.00026
Ni19 0.00029 0.00987 -0.03419
Ni20 -0.00015 -0.00006 -0.00066
Ni21 0.00008 -0.00038 0.00158
Ni22 -0.00009 -0.00080 0.00170
Ni23 -0.00010 0.00038 -0.00154
Ni24 -0.00071 -0.01196 -0.02448
In1 0.00016 0.00083 -0.00137
In2 -0.00024 -0.00068 0.00117
In3 0.00164 -0.00735 0.12667
In4 0.00004 -0.00511 -0.00311
In5 0.00013 -0.00045 -0.00030
In6 0.00025 -0.00128 0.00422
In7 -0.00037 -0.00177 0.00570
In8 -0.00009 -0.00370 -0.00081
In9 0.00010 0.00070 -0.00052
In10 -0.00006 -0.00089 0.00145
In11 -0.00008 0.00162 -0.00150
In12 0.00004 0.00707 0.00054
In13 0.00013 -0.00206 -0.01311
In14 0.00014 -0.00959 -0.03664
In15 -0.00072 0.01567 -0.00037
In16 0.00004 -0.00229 0.00093

In4 moved by 0.01500 0.00000 0.00000
Si1 0.00010 -0.00269 0.00310
Si2 -0.00005 0.00206 -0.00232
Si3 -0.00002 -0.00100 -0.00093
Si4 -0.00009 0.00076 0.00231
Si5 0.00011 -0.00015 0.00269
Si6 0.00002 -0.00006 -0.00213
Si7 0.00004 -0.00244 0.00135
Si8 0.00030 0.00311 -0.00218
Si9 -0.00033 -0.00154 -0.00275
Si10 -0.00019 0.00120 0.00197
Si11 0.00020 0.00053 0.00403
Si12 0.00061 0.00200 -0.00335
Si13 -0.00003 -0.00020 0.00195
Si14 0.00001 0.00243 -0.00262
Si15 -0.00009 -0.00072 -0.00195
Si16 0.00000 0.00009 0.00168
Si17 -0.00011 -0.00050 0.00231
Si18 0.00014 0.00019 -0.00222
Si19 0.00007 -0.00284 0.00224
Si20 -0.00002 0.00174 -0.00220
Si21 0.00011 -0.00138 -0.00074
Si22 0.00011 0.00150 0.00267
Si23 0.00045 -0.00179 0.00295
Si24 -0.00008 -0.00066 -0.00339
Ni1 -0.00007 0.00104 -0.00042
Ni2 0.00017 -0.00111 -0.00017
Ni3 -0.00014 0.00043 -0.00121
Ni4 0.00019 0.00051 -0.00068
Ni5 -0.00011 0.00074 -0.00002
Ni6 -0.00002 -0.00078 -0.00032
Ni7 0.00014 0.00184 0.00078
Ni8 0.00027 0.00013 -0.00349
Ni9 -0.00001 0.00029 0.00099
Ni10 -0.00017 -0.00056 0.00015
Ni11 -0.00047 0.00055 0.00105
Ni12 -0.00004 -0.00155 0.00275
Ni13 -0.00012 0.00056 -0.00066
Ni14 0.00015 -0.00082 -0.00024
Ni15 0.00003 0.00036 -0.00110
Ni16 0.00023 0.00017 -0.00088
Ni17 0.00001 0.00066 -0.00012
Ni18 0.00001 -0.00038 -0.00034
Ni19 -0.00004 -0.00026 0.00358
Ni20 -0.00015 -0.00011 -0.00061
Ni21 0.00016 -0.00038 0.00105
Ni22 -0.00009 -0.00043 0.00073
Ni23 -0.00010 0.00038 -0.00154
Ni24 -0.00021 -0.00052 -0.00112
In1 0.00014 0.00085 -0.00132
In2 -0.00021 -0.00073 0.00120
In3 -0.00071 0.00021 0.00080
In4 -0.02555 -0.00406 -0.00427
In5 -0.00390 -0.00042 -0.00045
In6 0.00025 -0.00130 0.00422
In7 -0.00037 -0.00174 0.00569
In8 0.01504 -0.00324 -0.00141
In9 0.00007 0.00080 -0.00056
In10 -0.00003 -0.00088 0.00146
In11 0.01714 -0.00010 0.00037
In12 0.00003 0.00707 0.00052
In13 0.00013 -0.00204 -0.01300
In14 -0.00333 0.00398 0.00403
In15 0.00038 0.00354 0.00111
In16 0.00005 -0.00232 0.00097

In4 moved by -0.01500 0.00000 0.00000
Si1 -0.00007 -0.00270 0.00309
Si2 -0.00004 0.00209 -0.00231
Si3 -0.00004 -0.00100 -0.00096
Si4 0.00003 0.00076 0.00229
Si5 0.00006 -0.00016 0.00272
Si6 0.00005 -0.00008 -0.00212
Si7 0.00000 -0.00247 0.00133
Si8 -0.00020 0.00312 -0.00216
Si9 0.00029 -0.00155 -0.00275
Si10 -0.00017 0.00121 0.00196
Si11 0.00020 0.00052 0.00402
Si12 -0.00087 0.00199 -0.00333
Si13 -0.00003 -0.00022 0.00196
Si14 0.00001 0.00243 -0.00262
Si15 0.00002 -0.00071 -0.00195
Si16 -0.00001 0.00010 0.00168
Si17 -0.00007 -0.00051 0.00233
Si18 0.00010 0.00018 -0.00222
Si19 -0.00016 -0.00284 0.00223
Si20 -0.00001 0.00175 -0.00219
Si21 0.00011 -0.00138 -0.00073
Si22 0.00000 0.00151 0.00265
Si23 -0.00027 -0.00178 0.00292
Si24 -0.00009 -0.00066 -0.00340
Ni1 -0.00008 0.00104 -0.00042
Ni2 0.00021 -0.00112 -0.00018
Ni3 -0.00013 0.00045 -0.00121
Ni4 0.00017 0.00050 -0.00067
Ni5 -0.00006 0.00074 0.00000
Ni6 0.00003 -0.00078 -0.00033
Ni7 0.00015 0.00183 0.00080
Ni8 -0.00048 0.00014 -0.00351
Ni9 -0.00003 0.00030 0.00099
Ni10 -0.00016 -0.00056 0.00017
Ni11 0.00058 0.00054 0.00105
Ni12 -0.00004 -0.00155 0.00274
Ni13 -0.00010 0.00056 -0.00065
Ni14 0.00004 -0.00082 -0.00025
Ni15 0.00002 0.00036 -0.00110
Ni16 0.00024 0.00017 -0.00088
Ni17 -0.00008 0.00065 -0.00010
Ni18 0.00001 -0.00037 -0.00035
Ni19 0.00024 -0.00026 0.00362
Ni20 -0.00015 -0.00012 -0.00063
Ni21 0.00001 -0.00039 0.00105
Ni22 -0.00014 -0.00043 0.00074
Ni23 -0.00009 0.00037 -0.00154
Ni24 0.00023 -0.00052 -0.00111
In1 0.00017 0.00087 -0.00132
In2 -0.00027 -0.00074 0.00122
In3 0.00040 0.00020 0.00081
In4 0.02559 -0.00418 -0.00415
In5 0.00416 -0.00041 -0.00042
In6 0.00024 -0.00130 0.00422
In7 -0.00036 -0.00174 0.00567
In8 -0.01518 -0.00316 -0.00153
In9 0.00012 0.00082 -0.00059
In10 -0.00007 -0.00089 0.00147
In11 -0.01725 -0.00006 0.00034
In12 0.00004 0.00708 0.00056
In13 0.00013 -0.00205 -0.01302
In14 0.00332 0.00398 0.00401
In15 -0.00031 0.00355 0.00111
In16 0.00004 -0.00231 0.00098

In4 moved by 0.00000 0.01500 0.00001
Si1 0.00001 -0.00248 0.00286
Si2 -0.00005 0.00215 -0.00231
Si3 -0.00003 -0.00103 -0.00099
Si4 -0.00003 0.00073 0.00242
Si5 0.00008 -0.00023 0.00280
Si6 0.00004 -0.00005 -0.00209
Si7 0.00001 -0.00251 0.00131
Si8 0.00005 0.00307 -0.00275
Si9 -0.00003 -0.00141 -0.00168
Si10 -0.00017 0.00122 0.00195
Si11 0.00020 0.00054 0.00400
Si12 -0.00013 0.00203 -0.00381
Si13 -0.00004 -0.00019 0.00198
Si14 0.00002 0.00240 -0.00267
Si15 -0.00004 -0.00074 -0.00193
Si16 0.00000 0.00005 0.00172
Si17 -0.00009 -0.00038 0.00232
Si18 0.00012 0.00022 -0.00218
Si19 -0.00005 -0.00299 0.00260
Si20 -0.00002 0.00173 -0.00218
Si21 0.00012 -0.00139 -0.00074
Si22 0.00005 0.00164 0.00251
Si23 0.00009 -0.00144 0.00253
Si24 -0.00009 -0.00064 -0.00343
Ni1 -0.00009 0.00107 -0.00078
Ni2 0.00019 -0.00115 -0.00011
Ni3 -0.00013 0.00074 -0.00112
Ni4 0.00018 0.00026 -0.00029
Ni5 -0.00009 0.00072 -0.00003
Ni6 0.00001 -0.00074 -0.00026
Ni7 0.00014 0.00184 0.00083
Ni8 -0.00010 0.00042 -0.00337
Ni9 -0.00002 0.00026 0.00102
Ni10 -0.00016 -0.00051 0.00018
Ni11 0.00006 -0.00029 -0.00089
Ni12 -0.00004 -0.00155 0.00276
Ni13 -0.00012 0.00056 -0.00067
Ni14 0.00009 -0.00069 -0.00046
Ni15 0.00002 0.00033 -0.00108
Ni16 0.00024 0.00019 -0.00088
Ni17 -0.00003 0.00067 0.00003
Ni18 0.00001 -0.00040 -0.00042
Ni19 0.00010 -0.00060 0.00395
Ni20 -0.00015 -0.00012 -0.00061
Ni21 0.00009 -0.00044 0.00074
Ni22 -0.00012 -0.00043 0.00065
Ni23 -0.00009 0.00040 -0.00156
Ni24 0.00001 -0.00033 -0.00049
In1 0.00015 0.00093 -0.00128
In2 -0.00024 -0.00083 0.00128
In3 -0.00015 0.00074 0.00176
In4 0.00007 -0.04818 0.00609
In5 0.00013 0.00028 0.01255
In6 0.00024 -0.00132 0.00419
In7 -0.00036 -0.00174 0.00569
In8 -0.00011 0.01311 -0.01903
In9 0.00009 0.00076 -0.00059
In10 -0.00005 -0.00086 0.00150
In11 -0.00006 0.02683 -0.01468
In12 0.00003 0.00712 0.00053
In13 0.00013 -0.00205 -0.01300
In14 0.00000 0.00358 0.01342
In15 0.00003 0.00341 0.00114
In16 0.00005 -0.00232 0.00101

In4 moved by 0.00000 -0.01500 -0.00001
Si1 0.00002 -0.00292 0.00333
Si2 -0.00004 0.00201 -0.00233
Si3 -0.00003 -0.00097 -0.00090
Si4 -0.00004 0.00079 0.00217
Si5 0.00009 -0.00008 0.00261
Si6 0.00003 -0.00009 -0.00216
Si7 0.00003 -0.00240 0.00137
Si8 0.00005 0.00318 -0.00161
Si9 -0.00001 -0.00169 -0.00381
Si10 -0.00019 0.00120 0.00198
Si11 0.00020 0.00050 0.00404
Si12 -0.00013 0.00196 -0.00290
Si13 -0.00003 -0.00024 0.00193
Si14 0.00000 0.00247 -0.00256
Si15 -0.00004 -0.00069 -0.00198
Si16 -0.00001 0.00014 0.00164
Si17 -0.00009 -0.00063 0.00231
Si18 0.00011 0.00016 -0.00226
Si19 -0.00005 -0.00270 0.00186
Si20 -0.00001 0.00175 -0.00221
Si21 0.00011 -0.00138 -0.00073
Si22 0.00006 0.00136 0.00279
Si23 0.00010 -0.00212 0.00333
Si24 -0.00009 -0.00068 -0.00335
Ni1 -0.00006 0.00102 -0.00005
Ni2 0.00019 -0.00108 -0.00023
Ni3 -0.00014 0.00014 -0.00132
Ni4 0.00018 0.00074 -0.00106
Ni5 -0.00008 0.00076 0.00001
Ni6 0.00000 -0.00082 -0.00039
Ni7 0.00016 0.00183 0.00075
Ni8 -0.00011 -0.00013 -0.00366
Ni9 -0.00002 0.00033 0.00096
Ni10 -0.00017 -0.00061 0.00014
Ni11 0.00005 0.00138 0.00302
Ni12 -0.00005 -0.00155 0.00273
Ni13 -0.00011 0.00056 -0.00064
Ni14 0.00009 -0.00095 -0.00004
Ni15 0.00002 0.00039 -0.00112
Ni16 0.00023 0.00015 -0.00087
Ni17 -0.00004 0.00064 -0.00026
Ni18 0.00001 -0.00036 -0.00027
Ni19 0.00010 0.00006 0.00329
Ni20 -0.00015 -0.00011 -0.00062
Ni21 0.00009 -0.00033 0.00137
Ni22 -0.00011 -0.00042 0.00081
Ni23 -0.00010 0.00035 -0.00152
Ni24 0.00001 -0.00070 -0.00173
In1 0.00016 0.00080 -0.00137
In2 -0.00024 -0.00065 0.00114
In3 -0.00016 -0.00038 -0.00012
In4 -0.00003 0.03997 -0.01467
In5 0.00013 -0.00097 -0.01382
In6 0.00026 -0.00127 0.00425
In7 -0.00037 -0.00174 0.00568
In8 -0.00004 -0.02003 0.01635
In9 0.00010 0.00086 -0.00055
In10 -0.00005 -0.00092 0.00142
In11 -0.00004 -0.02652 0.01537
In12 0.00003 0.00703 0.00055
In13 0.00013 -0.00204 -0.01302
In14 -0.00001 0.00424 -0.00512
In15 0.00004 0.00369 0.00109
In16 0.00004 -0.00231 0.00093

In4 moved by 0.00052 0.00051 0.01498
Si1 0.00002 -0.00310 0.00264
Si2 -0.00005 0.00213 -0.00233
Si3 -0.00003 -0.00097 -0.00103
Si4 -0.00004 0.00094 0.00197
Si5 0.00009 -0.00025 0.00270
Si6 0.00003 -0.00016 -0.00191
Si7 0.00002 -0.00250 0.00128
Si8 0.00006 0.00339 -0.00217
Si9 -0.00003 -0.00111 -0.00126
Si10 -0.00018 0.00123 0.00192
Si11 0.00021 0.00051 0.00398
Si12 -0.00011 0.00082 -0.00001
Si13 -0.00003 -0.00018 0.00197
Si14 0.00001 0.00250 -0.00272
Si15 -0.00004 -0.00088 -0.00173
Si16 0.00000 0.00008 0.00176
Si17 -0.00010 -0.00057 0.00226
Si18 0.00012 0.00030 -0.00221
Si19 -0.00004 -0.00285 0.00155
Si20 -0.00001 0.00173 -0.00222
Si21 0.00011 -0.00139 -0.00070
Si22 0.00006 0.00162 0.00341
Si23 0.00011 -0.00122 0.00220
Si24 -0.00008 -0.00069 -0.00333
Ni1 -0.00007 0.00102 0.00018
Ni2 0.00019 -0.00117 -0.00017
Ni3 -0.00013 0.00072 -0.00099
Ni4 0.00018 0.00062 -0.00068
Ni5 -0.00009 0.00074 0.00002
Ni6 0.00001 -0.00076 -0.00040
Ni7 0.00015 0.00187 0.00084
Ni8 -0.00010 0.00058 -0.00613
Ni9 -0.00002 0.00028 0.00096
Ni10 -0.00016 -0.00054 0.00021
Ni11 0.00004 0.00039 -0.00419
Ni12 -0.00004 -0.00158 0.00276
Ni13 -0.00011 0.00061 -0.00066
Ni14 0.00009 -0.00095 -0.00056
Ni15 0.00002 0.00038 -0.00105
Ni16 0.00024 0.00018 -0.00092
Ni17 -0.00004 0.00072 -0.00002
Ni18 0.00001 -0.00046 -0.00033
Ni19 0.00010 -0.00062 0.00380
Ni20 -0.00014 -0.00012 -0.00066
Ni21 0.00010 -0.00020 0.00139
Ni22 -0.00012 -0.00048 0.00121
Ni23 -0.00010 0.00040 -0.00158
Ni24 0.00000 -0.00075 -0.00331
In1 0.00016 0.00093 -0.00137
In2 -0.00025 -0.00090 0.00111
In3 -0.00017 0.00101 -0.00034
In4 -0.00090 0.00472 -0.09416
In5 -0.00003 0.01284 0.03817
In6 0.00026 -0.00131 0.00421
In7 -0.00038 -0.00173 0.00571
In8 0.00047 -0.01916 0.01402
In9 0.00009 0.00090 -0.00058
In10 -0.00005 -0.00101 0.00142
In11 0.00057 -0.01637 0.00734
In12 0.00003 0.00711 0.00048
In13 0.00013 -0.00203 -0.01297
In14 -0.00013 0.01361 0.03873
In15 0.00004 0.00342 0.00146
In16 0.00005 -0.00232 0.00100

In4 moved by -0.00052 -0.00051 -0.01498
Si1 0.00001 -0.00228 0.00355
Si2 -0.00004 0.00203 -0.00230
Si3 -0.00003 -0.00104 -0.00086
Si4 -0.00003 0.00057 0.00263
Si5 0.00008 -0.00005 0.00271
Si6 0.00004 0.00002 -0.00234
Si7 0.00002 -0.00242 0.00140
Si8 0.00004 0.00284 -0.00221
Si9 -0.00001 -0.00198 -0.00421
Si10 -0.00018 0.00118 0.00201
Si11 0.00019 0.00053 0.00406
Si12 -0.00015 0.00317 -0.00675
Si13 -0.00004 -0.00025 0.00194
Si14 0.00001 0.00236 -0.00252
Si15 -0.00003 -0.00055 -0.00218
Si16 -0.00001 0.00012 0.00159
Si17 -0.00009 -0.00044 0.00237
Si18 0.00012 0.00007 -0.00224
Si19 -0.00005 -0.00282 0.00291
Si20 -0.00001 0.00176 -0.00217
Si21 0.00012 -0.00137 -0.00078
Si22 0.00006 0.00139 0.00187
Si23 0.00008 -0.00235 0.00369
Si24 -0.00009 -0.00063 -0.00345
Ni1 -0.00007 0.00107 -0.00103
Ni2 0.00018 -0.00107 -0.00018
Ni3 -0.00014 0.00018 -0.00143
Ni4 0.00018 0.00036 -0.00066
Ni5 -0.00008 0.00074 -0.00004
Ni6 0.00000 -0.00081 -0.00026
Ni7 0.00014 0.00181 0.00073
Ni8 -0.00012 -0.00032 -0.00093
Ni9 -0.00001 0.00031 0.00102
Ni10 -0.00017 -0.00058 0.00011
Ni11 0.00007 0.00067 0.00626
Ni12 -0.00005 -0.00151 0.00273
Ni13 -0.00011 0.00051 -0.00064
Ni14 0.00009 -0.00069 0.00007
Ni15 0.00002 0.00035 -0.00114
Ni16 0.00024 0.00016 -0.00084
Ni17 -0.00003 0.00059 -0.00021
Ni18 0.00001 -0.00030 -0.00036
Ni19 0.00010 0.00009 0.00344
Ni20 -0.00016 -0.00011 -0.00058
Ni21 0.00008 -0.00056 0.00072
Ni22 -0.00011 -0.00037 0.00026
Ni23 -0.00009 0.00035 -0.00149
Ni24 0.00002 -0.00030 0.00109
In1 0.00014 0.00079 -0.00127
In2 -0.00023 -0.00058 0.00131
In3 -0.00015 -0.00066 0.00190
In4 0.00093 -0.01305 0.08632
In5 0.00031 -0.01450 -0.04133
In6 0.00024 -0.00129 0.00423
In7 -0.00035 -0.00176 0.00566
In8 -0.00066 0.01260 -0.01634
In9 0.00010 0.00072 -0.00056
In10 -0.00005 -0.00076 0.00151
In11 -0.00064 0.01670 -0.00744
In12 0.00004 0.00704 0.00060
In13 0.00013 -0.00206 -0.01306
In14 0.00010 -0.00500 -0.02862
In15 0.00003 0.00370 0.00077
In16 0.00005 -0.00231 0.00094

In5 moved by 0.01500 0.00000 0.00000
Si1 0.00055 -0.00270 0.00310
Si2 -0.00004 0.00208 -0.00232
Si3 -0.00006 -0.00100 -0.00095
Si4 -0.00028 0.00077 0.00230
Si5 0.00031 -0.00015 0.00271
Si6 0.00002 -0.00008 -0.00213
Si7 -0.00001 -0.00245 0.00134
Si8 0.00053 0.00312 -0.00219
Si9 0.00313 -0.00159 -0.00269
Si10 -0.00016 0.00121 0.00197
Si11 0.00019 0.00052 0.00402
Si12 0.01580 0.00229 -0.00370
Si13 -0.00004 -0.00021 0.00196
Si14 0.00001 0.00243 -0.00262
Si15 -0.00005 -0.00071 -0.00196
Si16 0.00000 0.00010 0.00168
Si17 -0.00011 -0.00051 0.00231
Si18 0.00013 0.00019 -0.00222
Si19 -0.00007 -0.00283 0.00223
Si20 -0.00002 0.00175 -0.00219
Si21 0.00012 -0.00138 -0.00073
Si22 0.00000 0.00150 0.00265
Si23 0.00019 -0.00178 0.00293
Si24 -0.00008 -0.00066 -0.00339
Ni1 -0.00002 0.00104 -0.00042
Ni2 0.00022 -0.00112 -0.00017
Ni3 0.00004 0.00044 -0.00122
Ni4 -0.00068 0.00051 -0.00069
Ni5 -0.00011 0.00075 0.00000
Ni6 -0.00013 -0.00078 -0.00034
Ni7 0.00015 0.00184 0.00079
Ni8 -0.00548 0.00012 -0.00345
Ni9 -0.00001 0.00030 0.00100
Ni10 -0.00019 -0.00056 0.00016
Ni11 0.02176 0.00026 0.00039
Ni12 -0.00002 -0.00155 0.00275
Ni13 -0.00011 0.00056 -0.00066
Ni14 0.00008 -0.00083 -0.00024
Ni15 0.00001 0.00036 -0.00110
Ni16 0.00024 0.00017 -0.00088
Ni17 -0.00005 0.00066 -0.00011
Ni18 0.00000 -0.00038 -0.00034
Ni19 0.00010 -0.00025 0.00362
Ni20 -0.00015 -0.00011 -0.00063
Ni21 0.00005 -0.00039 0.00105
Ni22 -0.00004 -0.00043 0.00074
Ni23 -0.00010 0.00037 -0.00154
Ni24 0.00011 -0.00052 -0.00110
In1 0.00013 0.00087 -0.00132
In2 -0.00020 -0.00075 0.00122
In3 -0.00003 0.00020 0.00079
In4 -0.00401 -0.00420 -0.00439
In5 -0.05409 0.00007 0.00016
In6 0.00025 -0.00130 0.00423
In7 -0.00038 -0.00174 0.00569
In8 0.02208 -0.00395 -0.00074
In9 0.00007 0.00081 -0.00056
In10 -0.00002 -0.00088 0.00146
In11 0.00058 0.00027 0.00002
In12 0.00004 0.00707 0.00054
In13 0.00013 -0.00205 -0.01301
In14 -0.00056 0.00401 0.00412
In15 0.00024 0.00353 0.00110
In16 0.00005 -0.00231 0.00097

In5 moved by -0.01500 0.00000 0.00000
Si1 -0.00052 -0.00271 0.00311
Si2 -0.00005 0.00207 -0.00231
Si3 0.00001 -0.00100 -0.00094
Si4 0.00022 0.00076 0.00230
Si5 -0.00013 -0.00015 0.00270
Si6 0.00005 -0.00006 -0.00213
Si7 0.00005 -0.00245 0.00134
Si8 -0.00043 0.00314 -0.00218
Si9 -0.00317 -0.00158 -0.00269
Si10 -0.00020 0.00121 0.00196
Si11 0.00022 0.00053 0.00402
Si12 -0.01606 0.00228 -0.00372
Si13 -0.00002 -0.00021 0.00195
Si14 0.00001 0.00244 -0.00261
Si15 -0.00002 -0.00072 -0.00195
Si16 -0.00001 0.00010 0.00167
Si17 -0.00008 -0.00050 0.00233
Si18 0.00011 0.00019 -0.00223
Si19 -0.00003 -0.00284 0.00222
Si20 -0.00001 0.00174 -0.00219
Si21 0.00010 -0.00138 -0.00074
Si22 0.00011 0.00151 0.00265
Si23 -0.00001 -0.00178 0.00294
Si24 -0.00009 -0.00066 -0.00339
Ni1 -0.00012 0.00104 -0.00042
Ni2 0.00016 -0.00111 -0.00018
Ni3 -0.00031 0.00044 -0.00121
Ni4 0.00104 0.00050 -0.00069
Ni5 -0.00006 0.00074 -0.00001
Ni6 0.00014 -0.00078 -0.00032
Ni7 0.00014 0.00183 0.00079
Ni8 0.00526 0.00010 -0.00346
Ni9 -0.00003 0.00029 0.00099
Ni10 -0.00013 -0.00056 0.00017
Ni11 -0.02165 0.00025 0.00036
Ni12 -0.00006 -0.00155 0.00275
Ni13 -0.00012 0.00056 -0.00065
Ni14 0.00010 -0.00082 -0.00024
Ni15 0.00003 0.00036 -0.00110
Ni16 0.00023 0.00017 -0.00088
Ni17 -0.00002 0.00065 -0.00011
Ni18 0.00003 -0.00038 -0.00035
Ni19 0.00010 -0.00027 0.00361
Ni20 -0.00015 -0.00012 -0.00061
Ni21 0.00012 -0.00038 0.00105
Ni22 -0.00019 -0.00043 0.00074
Ni23 -0.00009 0.00038 -0.00154
Ni24 -0.00009 -0.00051 -0.00110
In1 0.00018 0.00086 -0.00132
In2 -0.00028 -0.00074 0.00120
In3 -0.00028 0.00019 0.00081
In4 0.00405 -0.00420 -0.00433
In5 0.05435 0.00004 0.00019
In6 0.00024 -0.00130 0.00422
In7 -0.00036 -0.00175 0.00568
In8 -0.02223 -0.00390 -0.00078
In9 0.00012 0.00081 -0.00058
In10 -0.00008 -0.00089 0.00147
In11 -0.00069 0.00028 0.00002
In12 0.00003 0.00708 0.00054
In13 0.00013 -0.00204 -0.01301
In14 0.00055 0.00400 0.00411
In15 -0.00016 0.00355 0.00111
In16 0.00005 -0.00232 0.00098

In5 moved by 0.00000 0.01500 0.00001
Si1 0.00001 -0.00271 0.00324
Si2 -0.00004 0.00199 -0.00229
Si3 -0.00003 -0.00098 -0.00090
Si4 -0.00003 0.00099 0.00208
Si5 0.00009 -0.00018 0.00222
Si6 0.00003 -0.00006 -0.00212
Si7 0.00002 -0.00240 0.00130
Si8 0.00005 0.00215 -0.00206
Si9 -0.00002 0.00446 -0.00047
Si10 -0.00018 0.00119 0.00199
Si11 0.00020 0.00049 0.00404
Si12 -0.00012 0.01697 -0.01526
Si13 -0.00004 -0.00021 0.00192
Si14 0.00002 0.00244 -0.00259
Si15 -0.00004 -0.00069 -0.00204
Si16 0.00000 0.00009 0.00165
Si17 -0.00009 -0.00050 0.00234
Si18 0.00012 0.00019 -0.00224
Si19 -0.00004 -0.00276 0.00223
Si20 -0.00002 0.00174 -0.00217
Si21 0.00011 -0.00137 -0.00076
Si22 0.00006 0.00151 0.00230
Si23 0.00008 -0.00180 0.00278
Si24 -0.00007 -0.00066 -0.00340
Ni1 -0.00007 0.00070 0.00023
Ni2 0.00019 -0.00113 -0.00028
Ni3 -0.00014 0.00067 -0.00192
Ni4 0.00018 0.00064 0.00089
Ni5 -0.00009 0.00077 0.00004
Ni6 0.00001 -0.00075 0.00001
Ni7 0.00014 0.00185 0.00071
Ni8 -0.00010 0.00144 -0.01342
Ni9 -0.00001 0.00035 0.00099
Ni10 -0.00017 -0.00063 0.00013
Ni11 0.00006 -0.00052 0.00885
Ni12 -0.00004 -0.00155 0.00273
Ni13 -0.00011 0.00055 -0.00060
Ni14 0.00009 -0.00077 -0.00024
Ni15 0.00002 0.00036 -0.00109
Ni16 0.00024 0.00017 -0.00088
Ni17 -0.00004 0.00063 -0.00012
Ni18 0.00002 -0.00037 -0.00031
Ni19 0.00009 -0.00010 0.00362
Ni20 -0.00015 -0.00011 -0.00061
Ni21 0.00009 -0.00033 0.00111
Ni22 -0.00012 -0.00052 0.00089
Ni23 -0.00010 0.00037 -0.00153
Ni24 0.00002 -0.00049 -0.00016
In1 0.00015 0.00078 -0.00124
In2 -0.00024 -0.00085 0.00120
In3 -0.00015 -0.00007 0.00084
In4 0.00001 -0.00362 0.00952
In5 0.00013 -0.06388 0.00958
In6 0.00024 -0.00130 0.00422
In7 -0.00036 -0.00171 0.00570
In8 -0.00008 0.03846 -0.01548
In9 0.00009 0.00080 -0.00054
In10 -0.00005 -0.00086 0.00144
In11 -0.00006 0.00000 -0.00098
In12 0.00004 0.00706 0.00055
In13 0.00013 -0.00205 -0.01302
In14 0.00000 0.00455 0.00495
In15 0.00003 0.00392 0.00146
In16 0.00005 -0.00231 0.00099

In5 moved by 0.00000 -0.01500 -0.00001
Si1 0.00001 -0.00268 0.00295
Si2 -0.00005 0.00216 -0.00234
Si3 -0.00003 -0.00103 -0.00099
Si4 -0.00003 0.00053 0.00252
Si5 0.00008 -0.00013 0.00319
Si6 0.00003 -0.00008 -0.00213
Si7 0.00002 -0.00251 0.00138
Si8 0.00005 0.00407 -0.00232
Si9 -0.00002 -0.00751 -0.00511
Si10 -0.00018 0.00122 0.00193
Si11 0.00021 0.00055 0.00400
Si12 -0.00014 -0.01281 0.00819
Si13 -0.00002 -0.00021 0.00199
Si14 0.00000 0.00242 -0.00265
Si15 -0.00003 -0.00074 -0.00187
Si16 -0.00001 0.00011 0.00170
Si17 -0.00009 -0.00051 0.00230
Si18 0.00012 0.00019 -0.00220
Si19 -0.00005 -0.00291 0.00223
Si20 -0.00001 0.00175 -0.00222
Si21 0.00012 -0.00139 -0.00071
Si22 0.00005 0.00149 0.00300
Si23 0.00010 -0.00176 0.00309
Si24 -0.00010 -0.00066 -0.00339
Ni1 -0.00007 0.00139 -0.00107
Ni2 0.00019 -0.00110 -0.00007
Ni3 -0.00013 0.00021 -0.00050
Ni4 0.00018 0.00038 -0.00223
Ni5 -0.00007 0.00071 -0.00006
Ni6 0.00000 -0.00081 -0.00066
Ni7 0.00015 0.00182 0.00086
Ni8 -0.00011 -0.00127 0.00643
Ni9 -0.00002 0.00024 0.00099
Ni10 -0.00016 -0.00050 0.00020
Ni11 0.00005 0.00182 -0.00689
Ni12 -0.00004 -0.00154 0.00276
Ni13 -0.00011 0.00057 -0.00070
Ni14 0.00009 -0.00087 -0.00025
Ni15 0.00003 0.00036 -0.00111
Ni16 0.00023 0.00017 -0.00087
Ni17 -0.00003 0.00068 -0.00010
Ni18 0.00001 -0.00038 -0.00037
Ni19 0.00011 -0.00043 0.00361
Ni20 -0.00015 -0.00012 -0.00063
Ni21 0.00009 -0.00044 0.00099
Ni22 -0.00011 -0.00033 0.00058
Ni23 -0.00010 0.00038 -0.00155
Ni24 0.00001 -0.00054 -0.00205
In1 0.00016 0.00094 -0.00140
In2 -0.00024 -0.00062 0.00123
In3 -0.00017 0.00045 0.00078
In4 0.00003 -0.00487 -0.01782
In5 0.00013 0.06323 -0.01113
In6 0.00026 -0.00130 0.00422
In7 -0.00037 -0.00178 0.00567
In8 -0.00006 -0.04582 0.01419
In9 0.00010 0.00082 -0.00061
In10 -0.00006 -0.00091 0.00149
In11 -0.00005 0.00055 0.00096
In12 0.00003 0.00709 0.00053
In13 0.00014 -0.00204 -0.01300
In14 -0.00001 0.00343 0.00331
In15 0.00004 0.00317 0.00076
In16 0.00005 -0.00233 0.00095

In5 moved by 0.00052 0.00051 0.01498
Si1 0.00003 -0.00310 0.00397
Si2 -0.00004 0.00197 -0.00213
Si3 -0.00003 -0.00096 -0.00079
Si4 -0.00004 0.00068 0.00256
Si5 0.00010 0.00000 0.00231
Si6 0.00003 -0.00007 -0.00228
Si7 0.00001 -0.00239 0.00124
Si8 0.00007 0.00276 0.00191
Si9 0.00009 0.00094 0.00673
Si10 -0.00018 0.00117 0.00183
Si11 0.00020 0.00059 0.00404
Si12 0.00040 -0.01118 0.00656
Si13 -0.00003 -0.00023 0.00196
Si14 0.00001 0.00253 -0.00258
Si15 -0.00004 -0.00068 -0.00198
Si16 0.00000 0.00011 0.00164
Si17 -0.00009 -0.00050 0.00226
Si18 0.00012 0.00023 -0.00221
Si19 -0.00005 -0.00295 0.00217
Si20 -0.00001 0.00177 -0.00220
Si21 0.00011 -0.00139 -0.00076
Si22 0.00005 0.00165 0.00264
Si23 0.00010 -0.00204 0.00248
Si24 -0.00009 -0.00066 -0.00341
Ni1 -0.00007 0.00116 -0.00033
Ni2 0.00018 -0.00108 -0.00034
Ni3 -0.00013 0.00043 -0.00177
Ni4 0.00015 0.00089 -0.00165
Ni5 -0.00008 0.00083 -0.00009
Ni6 0.00000 -0.00063 -0.00036
Ni7 0.00015 0.00179 0.00084
Ni8 -0.00030 -0.00995 0.03418
Ni9 -0.00001 0.00037 0.00098
Ni10 -0.00017 -0.00063 0.00014
Ni11 0.00077 0.01201 0.02434
Ni12 -0.00004 -0.00157 0.00277
Ni13 -0.00011 0.00057 -0.00068
Ni14 0.00010 -0.00084 -0.00005
Ni15 0.00002 0.00034 -0.00113
Ni16 0.00024 0.00017 -0.00086
Ni17 -0.00004 0.00068 -0.00013
Ni18 0.00001 -0.00036 -0.00026
Ni19 0.00010 0.00009 0.00369
Ni20 -0.00015 -0.00013 -0.00057
Ni21 0.00008 -0.00060 0.00080
Ni22 -0.00011 -0.00034 0.00074
Ni23 -0.00010 0.00037 -0.00151
Ni24 0.00001 -0.00029 -0.00051
In1 0.00016 0.00087 -0.00128
In2 -0.00024 -0.00062 0.00117
In3 -0.00016 0.00020 0.00055
In4 -0.00015 0.00943 0.03660
In5 -0.00166 0.00709 -0.12643
In6 0.00025 -0.00127 0.00426
In7 -0.00037 -0.00176 0.00576
In8 0.00072 -0.01567 0.00040
In9 0.00010 0.00077 -0.00054
In10 -0.00006 -0.00086 0.00153
In11 -0.00003 -0.00108 0.00152
In12 0.00003 0.00706 0.00057
In13 0.00013 -0.00202 -0.01305
In14 -0.00003 0.00493 0.00298
In15 0.00005 0.00375 0.00082
In16 0.00004 -0.00231 0.00096

In5 moved by -0.00052 -0.00051 -0.01498
Si1 0.00000 -0.00231 0.00224
Si2 -0.00004 0.00219 -0.00249
Si3 -0.00003 -0.00104 -0.00110
Si4 -0.00002 0.00086 0.00206
Si5 0.00008 -0.00031 0.00309
Si6 0.00003 -0.00007 -0.00198
Si7 0.00002 -0.00252 0.00145
Si8 0.00004 0.00349 -0.00639
Si9 -0.00013 -0.00416 -0.01247
Si10 -0.00018 0.00125 0.00209
Si11 0.00020 0.00045 0.00400
Si12 -0.00071 0.01558 -0.01335
Si13 -0.00004 -0.00019 0.00195
Si14 0.00001 0.00233 -0.00266
Si15 -0.00003 -0.00075 -0.00192
Si16 0.00000 0.00009 0.00172
Si17 -0.00009 -0.00052 0.00238
Si18 0.00012 0.00015 -0.00224
Si19 -0.00005 -0.00272 0.00230
Si20 -0.00002 0.00172 -0.00219
Si21 0.00011 -0.00137 -0.00072
Si22 0.00006 0.00136 0.00267
Si23 0.00009 -0.00153 0.00338
Si24 -0.00008 -0.00066 -0.00337
Ni1 -0.00008 0.00092 -0.00050
Ni2 0.00019 -0.00115 -0.00002
Ni3 -0.00014 0.00043 -0.00069
Ni4 0.00021 0.00013 0.00027
Ni5 -0.00009 0.00065 0.00008
Ni6 0.00001 -0.00094 -0.00030
Ni7 0.00015 0.00188 0.00074
Ni8 0.00010 0.01104 -0.04407
Ni9 -0.00002 0.00023 0.00100
Ni10 -0.00016 -0.00049 0.00019
Ni11 -0.00075 -0.01145 -0.02304
Ni12 -0.00004 -0.00152 0.00273
Ni13 -0.00011 0.00055 -0.00062
Ni14 0.00009 -0.00080 -0.00043
Ni15 0.00002 0.00038 -0.00107
Ni16 0.00024 0.00018 -0.00090
Ni17 -0.00003 0.00063 -0.00010
Ni18 0.00001 -0.00040 -0.00043
Ni19 0.00010 -0.00062 0.00355
Ni20 -0.00015 -0.00010 -0.00067
Ni21 0.00009 -0.00017 0.00130
Ni22 -0.00012 -0.00051 0.00073
Ni23 -0.00010 0.00038 -0.00156
Ni24 0.00001 -0.00074 -0.00171
In1 0.00015 0.00086 -0.00137
In2 -0.00024 -0.00087 0.00124
In3 -0.00015 0.00018 0.00104
In4 0.00017 -0.01694 -0.04294
In5 0.00204 -0.00935 0.12766
In6 0.00024 -0.00132 0.00418
In7 -0.00036 -0.00173 0.00560
In8 -0.00082 0.00863 -0.00285
In9 0.00009 0.00086 -0.00061
In10 -0.00005 -0.00091 0.00140
In11 -0.00008 0.00166 -0.00148
In12 0.00004 0.00709 0.00051
In13 0.00013 -0.00207 -0.01297
In14 0.00002 0.00302 0.00528
In15 0.00002 0.00337 0.00139
In16 0.00005 -0.00232 0.00098

In6 moved by 0.01500 0.00000 0.00000
Si1 0.00004 -0.00269 0.00310
Si2 -0.00001 0.00208 -0.00232
Si3 -0.00007 -0.00100 -0.00095
Si4 -0.00003 0.00076 0.00230
Si5 0.00009 -0.00015 0.00270
Si6 -0.00002 -0.00007 -0.00213
Si7 0.00030 -0.00247 0.00133
Si8 0.00006 0.00312 -0.00216
Si9 -0.00003 -0.00155 -0.00275
Si10 -0.00035 0.00119 0.00197
Si11 0.00045 0.00053 0.00396
Si12 -0.00014 0.00198 -0.00333
Si13 0.00000 -0.00021 0.00195
Si14 0.00000 0.00243 -0.00262
Si15 -0.00003 -0.00072 -0.00195
Si16 -0.00005 0.00010 0.00167
Si17 -0.00004 -0.00051 0.00232
Si18 0.00010 0.00019 -0.00223
Si19 -0.00006 -0.00283 0.00222
Si20 -0.00001 0.00174 -0.00219
Si21 0.00016 -0.00138 -0.00075
Si22 0.00006 0.00151 0.00267
Si23 0.00009 -0.00179 0.00294
Si24 0.00008 -0.00066 -0.00340
Ni1 -0.00011 0.00105 -0.00041
Ni2 0.00023 -0.00111 -0.00018
Ni3 -0.00014 0.00044 -0.00122
Ni4 0.00020 0.00050 -0.00068
Ni5 -0.00001 0.00074 0.00001
Ni6 0.00003 -0.00079 -0.00033
Ni7 -0.00079 0.00185 0.00087
Ni8 -0.00009 0.00014 -0.00352
Ni9 0.00011 0.00030 0.00099
Ni10 0.00014 -0.00056 0.00017
Ni11 0.00006 0.00055 0.00105
Ni12 -0.00080 -0.00153 0.00273
Ni13 -0.00012 0.00056 -0.00065
Ni14 0.00011 -0.00082 -0.00026
Ni15 0.00005 0.00037 -0.00109
Ni16 0.00021 0.00017 -0.00087
Ni17 -0.00005 0.00066 -0.00011
Ni18 0.00002 -0.00038 -0.00035
Ni19 0.00009 -0.00026 0.00360
Ni20 -0.00007 -0.00011 -0.00062
Ni21 0.00010 -0.00038 0.00105
Ni22 -0.00012 -0.00043 0.00073
Ni23 -0.00043 0.00038 -0.00152
Ni24 0.00001 -0.00052 -0.00111
In1 0.00022 0.00086 -0.00133
In2 -0.00028 -0.00074 0.00121
In3 -0.00016 0.00021 0.00080
In4 0.00003 -0.00418 -0.00421
In5 0.00014 -0.00044 -0.00056
In6 -0.01471 -0.00088 0.00376
In7 0.01938 -0.00208 0.00598
In8 -0.00007 -0.00349 -0.00109
In9 0.00014 0.00081 -0.00058
In10 -0.00010 -0.00089 0.00147
In11 -0.00005 0.00026 0.00000
In12 -0.00418 0.00696 0.00075
In13 0.00008 -0.00203 -0.01304
In14 -0.00001 0.00401 0.00410
In15 0.00004 0.00353 0.00112
In16 0.00032 -0.00231 0.00094

In6 moved by -0.01500 0.00000 0.00000
Si1 -0.00001 -0.00270 0.00309
Si2 -0.00008 0.00208 -0.00232
Si3 0.00001 -0.00101 -0.00094
Si4 -0.00004 0.00076 0.00230
Si5 0.00009 -0.00016 0.00270
Si6 0.00009 -0.00007 -0.00212
Si7 -0.00026 -0.00245 0.00133
Si8 0.00004 0.00312 -0.00217
Si9 -0.00002 -0.00154 -0.00274
Si10 -0.00001 0.00121 0.00198
Si11 -0.00004 0.00050 0.00394
Si12 -0.00012 0.00199 -0.00335
Si13 -0.00006 -0.00022 0.00196
Si14 0.00002 0.00243 -0.00262
Si15 -0.00004 -0.00071 -0.00196
Si16 0.00004 0.00010 0.00168
Si17 -0.00015 -0.00050 0.00232
Si18 0.00014 0.00018 -0.00222
Si19 -0.00004 -0.00284 0.00223
Si20 -0.00002 0.00174 -0.00220
Si21 0.00006 -0.00138 -0.00072
Si22 0.00006 0.00150 0.00264
Si23 0.00010 -0.00177 0.00293
Si24 -0.00025 -0.00066 -0.00340
Ni1 -0.00003 0.00103 -0.00043
Ni2 0.00014 -0.00112 -0.00016
Ni3 -0.00013 0.00044 -0.00122
Ni4 0.00016 0.00050 -0.00068
Ni5 -0.00016 0.00074 -0.00003
Ni6 -0.00003 -0.00078 -0.00032
Ni7 0.00108 0.00184 0.00079
Ni8 -0.00012 0.00015 -0.00351
Ni9 -0.00014 0.00030 0.00100
Ni10 -0.00047 -0.00056 0.00016
Ni11 0.00005 0.00053 0.00104
Ni12 0.00072 -0.00155 0.00275
Ni13 -0.00010 0.00057 -0.00066
Ni14 0.00007 -0.00082 -0.00023
Ni15 -0.00001 0.00036 -0.00111
Ni16 0.00026 0.00017 -0.00088
Ni17 -0.00002 0.00065 -0.00012
Ni18 0.00000 -0.00038 -0.00033
Ni19 0.00011 -0.00027 0.00362
Ni20 -0.00024 -0.00011 -0.00062
Ni21 0.00008 -0.00039 0.00106
Ni22 -0.00010 -0.00042 0.00074
Ni23 0.00023 0.00038 -0.00155
Ni24 0.00001 -0.00051 -0.00110
In1 0.00008 0.00086 -0.00131
In2 -0.00021 -0.00074 0.00121
In3 -0.00015 0.00018 0.00081
In4 0.00001 -0.00417 -0.00423
In5 0.00013 -0.00043 -0.00057
In6 0.01520 -0.00117 0.00419
In7 -0.02011 -0.00187 0.00585
In8 -0.00007 -0.00350 -0.00107
In9 0.00005 0.00081 -0.00057
In10 -0.00001 -0.00089 0.00146
In11 -0.00006 0.00028 0.00000
In12 0.00425 0.00709 0.00044
In13 0.00019 -0.00205 -0.01299
In14 0.00000 0.00398 0.00413
In15 0.00003 0.00356 0.00111
In16 -0.00023 -0.00231 0.00099

In6 moved by 0.00000 0.01500 0.00001
Si1 0.00002 -0.00264 0.00304
Si2 -0.00005 0.00212 -0.00212
Si3 -0.00003 -0.00086 -0.00096
Si4 -0.00003 0.00072 0.00228
Si5 0.00010 -0.00010 0.00261
Si6 0.00003 -0.00010 -0.00198
Si7 0.00002 -0.00280 0.00188
Si8 0.00005 0.00308 -0.00209
Si9 -0.00003 -0.00151 -0.00271
Si10 -0.00018 0.00226 -0.00119
Si11 0.00016 0.00401 0.01679
Si12 -0.00013 0.00198 -0.00334
Si13 -0.00003 -0.00008 0.00185
Si14 0.00001 0.00244 -0.00264
Si15 -0.00004 -0.00073 -0.00192
Si16 0.00000 0.00013 0.00180
Si17 -0.00009 -0.00067 0.00241
Si18 0.00011 0.00014 -0.00221
Si19 -0.00004 -0.00283 0.00218
Si20 -0.00002 0.00173 -0.00277
Si21 0.00011 -0.00126 -0.00021
Si22 0.00006 0.00146 0.00266
Si23 0.00008 -0.00179 0.00301
Si24 -0.00007 -0.00123 -0.00403
Ni1 -0.00008 0.00106 -0.00035
Ni2 0.00018 -0.00122 -0.00127
Ni3 -0.00014 0.00048 -0.00120
Ni4 0.00018 0.00046 -0.00064
Ni5 -0.00009 0.00080 0.00019
Ni6 0.00002 -0.00082 -0.00042
Ni7 0.00016 0.00294 0.00238
Ni8 -0.00011 0.00015 -0.00364
Ni9 -0.00002 0.00042 -0.00005
Ni10 -0.00017 -0.00083 0.00049
Ni11 0.00005 0.00052 0.00106
Ni12 -0.00004 -0.00145 0.00870
Ni13 -0.00011 0.00062 -0.00083
Ni14 0.00010 -0.00083 -0.00023
Ni15 0.00002 0.00009 -0.00102
Ni16 0.00024 0.00031 -0.00037
Ni17 -0.00005 0.00066 -0.00008
Ni18 0.00002 -0.00034 -0.00040
Ni19 0.00009 -0.00027 0.00372
Ni20 -0.00016 -0.00013 0.00020
Ni21 0.00009 -0.00043 0.00110
Ni22 -0.00011 -0.00037 0.00071
Ni23 -0.00010 0.00008 -0.00146
Ni24 0.00002 -0.00049 -0.00116
In1 0.00016 0.00093 -0.00108
In2 -0.00025 -0.00070 0.00115
In3 -0.00015 0.00022 0.00079
In4 0.00002 -0.00420 -0.00423
In5 0.00013 -0.00044 -0.00054
In6 0.00038 -0.08358 0.00287
In7 -0.00042 0.03518 -0.00195
In8 -0.00007 -0.00353 -0.00110
In9 0.00010 0.00086 -0.00059
In10 -0.00006 -0.00094 0.00154
In11 -0.00006 0.00029 -0.00001
In12 0.00000 0.04769 -0.00875
In13 0.00011 -0.00148 -0.01463
In14 0.00000 0.00402 0.00410
In15 0.00003 0.00350 0.00113
In16 0.00005 -0.00271 0.00353

In6 moved by 0.00000 -0.01500 -0.00001
Si1 0.00001 -0.00275 0.00316
Si2 -0.00004 0.00203 -0.00252
Si3 -0.00003 -0.00115 -0.00093
Si4 -0.00003 0.00080 0.00232
Si5 0.00008 -0.00020 0.00280
Si6 0.00004 -0.00005 -0.00227
Si7 0.00002 -0.00211 0.00079
Si8 0.00005 0.00316 -0.00224
Si9 -0.00002 -0.00158 -0.00278
Si10 -0.00018 0.00010 0.00505
Si11 0.00025 -0.00311 -0.00859
Si12 -0.00014 0.00200 -0.00334
Si13 -0.00003 -0.00035 0.00207
Si14 0.00001 0.00242 -0.00259
Si15 -0.00003 -0.00070 -0.00199
Si16 0.00000 0.00007 0.00156
Si17 -0.00010 -0.00035 0.00223
Si18 0.00012 0.00023 -0.00223
Si19 -0.00005 -0.00284 0.00227
Si20 0.00000 0.00176 -0.00160
Si21 0.00011 -0.00151 -0.00126
Si22 0.00005 0.00154 0.00264
Si23 0.00010 -0.00177 0.00286
Si24 -0.00010 -0.00011 -0.00274
Ni1 -0.00007 0.00103 -0.00049
Ni2 0.00019 -0.00102 0.00092
Ni3 -0.00013 0.00040 -0.00124
Ni4 0.00018 0.00055 -0.00072
Ni5 -0.00008 0.00067 -0.00022
Ni6 -0.00001 -0.00074 -0.00023
Ni7 0.00013 0.00069 -0.00081
Ni8 -0.00011 0.00014 -0.00339
Ni9 -0.00002 0.00020 0.00206
Ni10 -0.00016 -0.00030 -0.00018
Ni11 0.00006 0.00057 0.00103
Ni12 -0.00005 -0.00166 -0.00314
Ni13 -0.00011 0.00050 -0.00048
Ni14 0.00008 -0.00081 -0.00026
Ni15 0.00002 0.00063 -0.00118
Ni16 0.00023 0.00003 -0.00139
Ni17 -0.00003 0.00065 -0.00014
Ni18 0.00001 -0.00041 -0.00029
Ni19 0.00011 -0.00026 0.00351
Ni20 -0.00014 -0.00009 -0.00144
Ni21 0.00009 -0.00034 0.00100
Ni22 -0.00011 -0.00049 0.00076
Ni23 -0.00010 0.00066 -0.00163
Ni24 0.00001 -0.00054 -0.00105
In1 0.00014 0.00080 -0.00157
In2 -0.00023 -0.00078 0.00127
In3 -0.00016 0.00017 0.00083
In4 0.00002 -0.00415 -0.00422
In5 0.00013 -0.00044 -0.00059
In6 0.00012 0.08136 0.00630
In7 -0.00030 -0.03889 0.01420
In8 -0.00008 -0.00346 -0.00106
In9 0.00009 0.00077 -0.00056
In10 -0.00005 -0.00084 0.00139
In11 -0.00005 0.00025 0.00001
In12 0.00006 -0.03342 0.00802
In13 0.00015 -0.00261 -0.01135
In14 -0.00001 0.00397 0.00413
In15 0.00004 0.00358 0.00111
In16 0.00004 -0.00192 -0.00158

In6 moved by 0.00052 0.00051 0.01498
Si1 0.00001 -0.00273 0.00307
Si2 -0.00005 0.00200 -0.00223
Si3 -0.00002 -0.00107 -0.00077
Si4 -0.00003 0.00078 0.00229
Si5 0.00008 -0.00017 0.00273
Si6 0.00003 -0.00007 -0.00193
Si7 0.00003 -0.00159 0.00217
Si8 0.00005 0.00313 -0.00220
Si9 -0.00002 -0.00154 -0.00279
Si10 -0.00018 0.00145 0.00651
Si11 0.00014 0.01701 0.04023
Si12 -0.00014 0.00203 -0.00338
Si13 -0.00004 -0.00004 0.00196
Si14 0.00001 0.00239 -0.00257
Si15 -0.00003 -0.00068 -0.00199
Si16 0.00000 0.00012 0.00174
Si17 -0.00010 -0.00042 0.00208
Si18 0.00011 0.00020 -0.00219
Si19 -0.00005 -0.00281 0.00225
Si20 -0.00002 0.00148 -0.00239
Si21 0.00011 -0.00109 -0.00022
Si22 0.00005 0.00150 0.00262
Si23 0.00010 -0.00179 0.00294
Si24 -0.00008 -0.00072 -0.00397
Ni1 -0.00007 0.00105 -0.00041
Ni2 0.00017 -0.00095 -0.00053
Ni3 -0.00014 0.00044 -0.00117
Ni4 0.00018 0.00051 -0.00067
Ni5 -0.00008 0.00087 -0.00013
Ni6 0.00000 -0.00073 -0.00026
Ni7 0.00012 0.00152 0.00219
Ni8 -0.00011 0.00012 -0.00345
Ni9 -0.00001 0.00031 0.00147
Ni10 -0.00015 -0.00085 0.00011
Ni11 0.00006 0.00053 0.00105
Ni12 -0.00006 -0.00304 0.00406
Ni13 -0.00011 0.00043 -0.00044
Ni14 0.00009 -0.00080 -0.00028
Ni15 0.00003 0.00032 -0.00136
Ni16 0.00024 0.00009 -0.00039
Ni17 -0.00003 0.00068 -0.00003
Ni18 0.00002 -0.00039 -0.00021
Ni19 0.00010 -0.00026 0.00360
Ni20 -0.00015 0.00002 -0.00079
Ni21 0.00009 -0.00037 0.00100
Ni22 -0.00011 -0.00045 0.00072
Ni23 -0.00011 0.00027 -0.00238
Ni24 0.00001 -0.00052 -0.00108
In1 0.00015 0.00091 -0.00124
In2 -0.00023 -0.00073 0.00125
In3 -0.00016 0.00020 0.00080
In4 0.00002 -0.00421 -0.00423
In5 0.00014 -0.00044 -0.00052
In6 -0.00047 -0.00634 -0.06403
In7 0.00045 -0.00575 0.00523
In8 -0.00008 -0.00349 -0.00106
In9 0.00010 0.00075 -0.00048
In10 -0.00005 -0.00090 0.00138
In11 -0.00005 0.00029 0.00000
In12 0.00005 -0.00048 0.02239
In13 0.00012 -0.00268 -0.01204
In14 -0.00001 0.00400 0.00412
In15 0.00004 0.00355 0.00109
In16 0.00004 -0.00084 0.00276

In6 moved by -0.00052 -0.00051 -0.01498
Si1 0.00001 -0.00266 0.00312
Si2 -0.00004 0.00215 -0.00240
Si3 -0.00003 -0.00094 -0.00111
Si4 -0.00003 0.00074 0.00231
Si5 0.00009 -0.00013 0.00267
Si6 0.00003 -0.00008 -0.00233
Si7 0.00001 -0.00332 0.00052
Si8 0.00005 0.00311 -0.00214
Si9 -0.00002 -0.00155 -0.00270
Si10 -0.00017 0.00097 -0.00250
Si11 0.00024 -0.01500 -0.03005
Si12 -0.00013 0.00195 -0.00329
Si13 -0.00002 -0.00039 0.00195
Si14 0.00001 0.00247 -0.00267
Si15 -0.00004 -0.00075 -0.00192
Si16 -0.00001 0.00008 0.00161
Si17 -0.00009 -0.00059 0.00255
Si18 0.00012 0.00018 -0.00225
Si19 -0.00005 -0.00286 0.00220
Si20 -0.00001 0.00201 -0.00199
Si21 0.00011 -0.00167 -0.00127
Si22 0.00006 0.00151 0.00268
Si23 0.00009 -0.00177 0.00293
Si24 -0.00010 -0.00061 -0.00285
Ni1 -0.00007 0.00103 -0.00042
Ni2 0.00020 -0.00128 0.00017
Ni3 -0.00013 0.00043 -0.00126
Ni4 0.00018 0.00050 -0.00069
Ni5 -0.00009 0.00061 0.00010
Ni6 0.00001 -0.00084 -0.00039
Ni7 0.00018 0.00217 -0.00054
Ni8 -0.00011 0.00017 -0.00357
Ni9 -0.00003 0.00029 0.00053
Ni10 -0.00018 -0.00026 0.00023
Ni11 0.00005 0.00056 0.00105
Ni12 -0.00002 -0.00019 0.00167
Ni13 -0.00011 0.00070 -0.00087
Ni14 0.00010 -0.00084 -0.00021
Ni15 0.00002 0.00041 -0.00084
Ni16 0.00024 0.00024 -0.00135
Ni17 -0.00004 0.00063 -0.00019
Ni18 0.00001 -0.00037 -0.00047
Ni19 0.00010 -0.00027 0.00363
Ni20 -0.00015 -0.00024 -0.00048
Ni21 0.00009 -0.00039 0.00110
Ni22 -0.00011 -0.00041 0.00075
Ni23 -0.00008 0.00047 -0.00066
Ni24 0.00001 -0.00051 -0.00113
In1 0.00015 0.00081 -0.00140
In2 -0.00025 -0.00074 0.00118
In3 -0.00015 0.00019 0.00081
In4 0.00002 -0.00414 -0.00421
In5 0.00013 -0.00043 -0.00060
In6 0.00094 0.00266 0.07060
In7 -0.00115 0.00239 0.00583
In8 -0.00007 -0.00350 -0.00110
In9 0.00009 0.00087 -0.00067
In10 -0.00005 -0.00088 0.00156
In11 -0.00006 0.00025 0.00000
In12 0.00003 0.01471 -0.02166
In13 0.00014 -0.00140 -0.01397
In14 0.00000 0.00399 0.00411
In15 0.00004 0.00354 0.00114
In16 0.00005 -0.00379 -0.00085

In7 moved by 0.01500 0.00000 0.00000
Si1 0.00001 -0.00270 0.00308
Si2 0.00021 0.00209 -0.00231
Si3 -0.00014 -0.00101 -0.00095
Si4 -0.00006 0.00076 0.00229
Si5 0.00009 -0.00016 0.00270
Si6 0.00020 -0.00007 -0.00212
Si7 0.00070 -0.00247 0.00134
Si8 0.00002 0.00312 -0.00217
Si9 0.00001 -0.00154 -0.00273
Si10 0.00296 0.00124 0.00193
Si11 0.01561 0.00026 0.00433
Si12 -0.00015 0.00199 -0.00335
Si13 -0.00006 -0.00021 0.00195
Si14 0.00002 0.00243 -0.00261
Si15 -0.00004 -0.00071 -0.00195
Si16 0.00001 0.00010 0.00168
Si17 -0.00012 -0.00050 0.00232
Si18 0.00013 0.00019 -0.00223
Si19 -0.00004 -0.00284 0.00223
Si20 -0.00001 0.00174 -0.00219
Si21 0.00018 -0.00137 -0.00073
Si22 0.00005 0.00149 0.00263
Si23 0.00011 -0.00177 0.00294
Si24 -0.00020 -0.00066 -0.00339
Ni1 -0.00005 0.00103 -0.00042
Ni2 0.00017 -0.00111 -0.00015
Ni3 -0.00013 0.00043 -0.00122
Ni4 0.00016 0.00050 -0.00067
Ni5 -0.00019 0.00074 -0.00003
Ni6 -0.00001 -0.00078 -0.00031
Ni7 -0.00324 0.00187 0.00075
Ni8 -0.00011 0.00015 -0.00352
Ni9 0.00035 0.00030 0.00100
Ni10 -0.00065 -0.00057 0.00017
Ni11 0.00006 0.00053 0.00104
Ni12 0.01606 -0.00133 0.00330
Ni13 -0.00010 0.00056 -0.00066
Ni14 0.00008 -0.00082 -0.00024
Ni15 0.00008 0.00036 -0.00111
Ni16 0.00019 0.00017 -0.00087
Ni17 -0.00002 0.00065 -0.00012
Ni18 -0.00001 -0.00038 -0.00033
Ni19 0.00011 -0.00027 0.00362
Ni20 -0.00015 -0.00012 -0.00061
Ni21 0.00008 -0.00038 0.00106
Ni22 -0.00011 -0.00043 0.00073
Ni23 0.00007 0.00037 -0.00158
Ni24 0.00000 -0.00050 -0.00111
In1 0.00009 0.00087 -0.00130
In2 -0.00021 -0.00074 0.00120
In3 -0.00015 0.00018 0.00082
In4 0.00002 -0.00417 -0.00424
In5 0.00012 -0.00043 -0.00057
In6 0.01999 -0.00121 0.00410
In7 -0.05712 -0.00179 0.00520
In8 -0.00006 -0.00351 -0.00108
In9 0.00005 0.00081 -0.00057
In10 -0.00002 -0.00088 0.00146
In11 -0.00006 0.00028 0.00000
In12 0.00495 0.00704 0.00027
In13 0.00003 -0.00207 -0.01297
In14 0.00000 0.00397 0.00414
In15 0.00003 0.00356 0.00111
In16 0.00020 -0.00231 0.00101

In7 moved by -0.01500 0.00000 0.00000
Si1 0.00002 -0.00270 0.00311
Si2 -0.00030 0.00207 -0.00233
Si3 0.00008 -0.00099 -0.00095
Si4 -0.00001 0.00076 0.00230
Si5 0.00009 -0.00014 0.00271
Si6 -0.00013 -0.00007 -0.00213
Si7 -0.00066 -0.00247 0.00135
Si8 0.00008 0.00312 -0.00216
Si9 -0.00006 -0.00156 -0.00276
Si10 -0.00332 0.00124 0.00192
Si11 -0.01520 0.00029 0.00441
Si12 -0.00011 0.00198 -0.00332
Si13 0.00000 -0.00021 0.00196
Si14 0.00000 0.00243 -0.00262
Si15 -0.00004 -0.00072 -0.00195
Si16 -0.00002 0.00010 0.00168
Si17 -0.00006 -0.00051 0.00232
Si18 0.00011 0.00019 -0.00221
Si19 -0.00005 -0.00283 0.00222
Si20 -0.00001 0.00174 -0.00219
Si21 0.00004 -0.00139 -0.00074
Si22 0.00006 0.00151 0.00267
Si23 0.00008 -0.00179 0.00293
Si24 0.00003 -0.00065 -0.00337
Ni1 -0.00009 0.00105 -0.00042
Ni2 0.00020 -0.00111 -0.00017
Ni3 -0.00014 0.00044 -0.00121
Ni4 0.00020 0.00050 -0.00069
Ni5 0.00002 0.00073 0.00001
Ni6 0.00002 -0.00079 -0.00034
Ni7 0.00354 0.00184 0.00076
Ni8 -0.00011 0.00014 -0.00351
Ni9 -0.00039 0.00029 0.00099
Ni10 0.00032 -0.00056 0.00016
Ni11 0.00005 0.00056 0.00105
Ni12 -0.01615 -0.00132 0.00329
Ni13 -0.00012 0.00056 -0.00064
Ni14 0.00010 -0.00082 -0.00024
Ni15 -0.00003 0.00036 -0.00110
Ni16 0.00028 0.00017 -0.00088
Ni17 -0.00005 0.00066 -0.00011
Ni18 0.00003 -0.00037 -0.00035
Ni19 0.00009 -0.00026 0.00360
Ni20 -0.00015 -0.00011 -0.00063
Ni21 0.00009 -0.00039 0.00104
Ni22 -0.00011 -0.00042 0.00074
Ni23 -0.00026 0.00038 -0.00155
Ni24 0.00002 -0.00052 -0.00111
In1 0.00022 0.00086 -0.00134
In2 -0.00028 -0.00074 0.00122
In3 -0.00016 0.00022 0.00080
In4 0.00002 -0.00418 -0.00421
In5 0.00014 -0.00044 -0.00056
In6 -0.01950 -0.00107 0.00387
In7 0.05639 -0.00199 0.00521
In8 -0.00008 -0.00349 -0.00108
In9 0.00014 0.00081 -0.00058
In10 -0.00009 -0.00089 0.00146
In11 -0.00005 0.00026 0.00000
In12 -0.00489 0.00705 0.00054
In13 0.00023 -0.00206 -0.01301
In14 -0.00001 0.00402 0.00410
In15 0.00004 0.00353 0.00113
In16 -0.00011 -0.00230 0.00094

In7 moved by 0.00000 0.01500 0.00001
Si1 0.00001 -0.00278 0.00306
Si2 -0.00004 0.00198 -0.00212
Si3 -0.00003 -0.00090 -0.00120
Si4 -0.00003 0.00078 0.00233
Si5 0.00007 -0.00016 0.00270
Si6 0.00004 -0.00019 -0.00238
Si7 0.00002 -0.00250 0.00135
Si8 0.00006 0.00319 -0.00219
Si9 -0.00002 -0.00156 -0.00277
Si10 -0.00018 0.00594 0.00482
Si11 0.00024 0.01225 -0.00920
Si12 -0.00013 0.00196 -0.00330
Si13 -0.00003 -0.00024 0.00216
Si14 0.00001 0.00246 -0.00263
Si15 -0.00003 -0.00074 -0.00195
Si16 -0.00001 0.00010 0.00168
Si17 -0.00009 -0.00048 0.00224
Si18 0.00012 0.00020 -0.00224
Si19 -0.00005 -0.00286 0.00229
Si20 -0.00001 0.00171 -0.00188
Si21 0.00011 -0.00132 -0.00090
Si22 0.00005 0.00153 0.00266
Si23 0.00010 -0.00179 0.00290
Si24 -0.00010 -0.00062 -0.00333
Ni1 -0.00007 0.00098 -0.00040
Ni2 0.00018 -0.00103 0.00064
Ni3 -0.00014 0.00043 -0.00123
Ni4 0.00018 0.00053 -0.00067
Ni5 -0.00007 0.00065 0.00006
Ni6 -0.00001 -0.00079 -0.00022
Ni7 0.00015 0.00349 -0.00621
Ni8 -0.00011 0.00016 -0.00348
Ni9 -0.00002 0.00052 0.00075
Ni10 -0.00016 -0.00048 0.00118
Ni11 0.00006 0.00057 0.00102
Ni12 -0.00007 -0.00273 0.00822
Ni13 -0.00011 0.00063 -0.00069
Ni14 0.00009 -0.00083 -0.00020
Ni15 0.00002 0.00035 -0.00133
Ni16 0.00023 0.00011 -0.00099
Ni17 -0.00003 0.00067 -0.00018
Ni18 0.00000 -0.00039 -0.00027
Ni19 0.00010 -0.00024 0.00357
Ni20 -0.00014 -0.00008 -0.00078
Ni21 0.00009 -0.00039 0.00104
Ni22 -0.00011 -0.00044 0.00074
Ni23 -0.00009 0.00042 -0.00155
Ni24 0.00001 -0.00052 -0.00110
In1 0.00014 0.00073 -0.00135
In2 -0.00023 -0.00073 0.00122
In3 -0.00015 0.00016 0.00083
In4 0.00002 -0.00418 -0.00421
In5 0.00014 -0.00040 -0.00058
In6 0.00014 0.03576 -0.00155
In7 -0.00027 -0.05053 0.01919
In8 -0.00008 -0.00349 -0.00110
In9 0.00009 0.00080 -0.00055
In10 -0.00005 -0.00084 0.00145
In11 -0.00005 0.00024 0.00002
In12 0.00004 0.00189 0.00217
In13 0.00015 -0.00224 -0.01212
In14 -0.00001 0.00397 0.00413
In15 0.00004 0.00359 0.00110
In16 0.00004 -0.00229 0.00134

In7 moved by 0.00000 -0.01500 -0.00001
Si1 0.00002 -0.00261 0.00313
Si2 -0.00005 0.00216 -0.00253
Si3 -0.00003 -0.00111 -0.00070
Si4 -0.00003 0.00074 0.00226
Si5 0.00010 -0.00014 0.00270
Si6 0.00003 0.00005 -0.00188
Si7 0.00002 -0.00238 0.00132
Si8 0.00005 0.00305 -0.00214
Si9 -0.00002 -0.00153 -0.00272
Si10 -0.00018 -0.00357 -0.00083
Si11 0.00017 -0.01136 0.01752
Si12 -0.00013 0.00201 -0.00338
Si13 -0.00003 -0.00018 0.00175
Si14 0.00001 0.00240 -0.00260
Si15 -0.00004 -0.00069 -0.00195
Si16 0.00000 0.00010 0.00169
Si17 -0.00009 -0.00053 0.00239
Si18 0.00011 0.00017 -0.00220
Si19 -0.00004 -0.00281 0.00216
Si20 -0.00002 0.00178 -0.00250
Si21 0.00011 -0.00145 -0.00056
Si22 0.00006 0.00147 0.00264
Si23 0.00008 -0.00178 0.00297
Si24 -0.00008 -0.00070 -0.00343
Ni1 -0.00007 0.00111 -0.00043
Ni2 0.00019 -0.00120 -0.00098
Ni3 -0.00014 0.00045 -0.00120
Ni4 0.00018 0.00047 -0.00069
Ni5 -0.00010 0.00083 -0.00008
Ni6 0.00002 -0.00078 -0.00043
Ni7 0.00014 0.00025 0.00770
Ni8 -0.00011 0.00013 -0.00354
Ni9 -0.00002 0.00010 0.00123
Ni10 -0.00017 -0.00067 -0.00086
Ni11 0.00005 0.00051 0.00107
Ni12 -0.00002 -0.00055 -0.00265
Ni13 -0.00011 0.00048 -0.00061
Ni14 0.00010 -0.00081 -0.00029
Ni15 0.00002 0.00037 -0.00087
Ni16 0.00024 0.00023 -0.00077
Ni17 -0.00004 0.00064 -0.00005
Ni18 0.00002 -0.00036 -0.00041
Ni19 0.00010 -0.00029 0.00366
Ni20 -0.00016 -0.00013 -0.00048
Ni21 0.00009 -0.00038 0.00106
Ni22 -0.00012 -0.00042 0.00073
Ni23 -0.00010 0.00033 -0.00156
Ni24 0.00001 -0.00051 -0.00111
In1 0.00017 0.00099 -0.00129
In2 -0.00025 -0.00074 0.00120
In3 -0.00016 0.00023 0.00078
In4 0.00001 -0.00417 -0.00424
In5 0.00013 -0.00047 -0.00055
In6 0.00034 -0.03830 0.00911
In7 -0.00044 0.04736 -0.00762
In8 -0.00006 -0.00351 -0.00106
In9 0.00010 0.00082 -0.00059
In10 -0.00006 -0.00093 0.00148
In11 -0.00006 0.00030 -0.00002
In12 0.00003 0.01217 -0.00078
In13 0.00012 -0.00187 -0.01386
In14 0.00000 0.00402 0.00410
In15 0.00004 0.00350 0.00113
In16 0.00005 -0.00233 0.00064

In7 moved by 0.00052 0.00051 0.01498
Si1 0.00001 -0.00274 0.00335
Si2 -0.00004 0.00109 -0.00180
Si3 -0.00004 -0.00076 -0.00069
Si4 -0.00003 0.00077 0.00249
Si5 0.00009 -0.00017 0.00253
Si6 0.00003 0.00008 -0.00252
Si7 0.00005 -0.00239 0.00463
Si8 0.00005 0.00314 -0.00230
Si9 -0.00002 -0.00161 -0.00283
Si10 -0.00006 0.00370 0.01175
Si11 0.00075 -0.01111 0.01173
Si12 -0.00013 0.00205 -0.00334
Si13 -0.00004 -0.00001 0.00181
Si14 0.00001 0.00236 -0.00262
Si15 -0.00004 -0.00070 -0.00198
Si16 0.00000 -0.00003 0.00171
Si17 -0.00010 -0.00040 0.00231
Si18 0.00013 0.00024 -0.00221
Si19 -0.00005 -0.00279 0.00218
Si20 -0.00001 0.00151 -0.00195
Si21 0.00011 -0.00128 -0.00073
Si22 0.00006 0.00151 0.00263
Si23 0.00008 -0.00179 0.00296
Si24 -0.00008 -0.00056 -0.00366
Ni1 -0.00008 0.00104 -0.00060
Ni2 0.00020 -0.00104 -0.00009
Ni3 -0.00013 0.00051 -0.00120
Ni4 0.00018 0.00045 -0.00075
Ni5 -0.00008 0.00098 0.00012
Ni6 0.00001 -0.00076 -0.00042
Ni7 0.00002 -0.00509 0.02662
Ni8 -0.00011 0.00012 -0.00345
Ni9 -0.00002 0.00022 0.00066
Ni10 -0.00018 -0.00010 -0.00051
Ni11 0.00006 0.00054 0.00102
Ni12 0.00055 0.00762 0.02084
Ni13 -0.00012 0.00051 -0.00057
Ni14 0.00011 -0.00081 -0.00028
Ni15 0.00002 0.00035 -0.00116
Ni16 0.00024 0.00019 -0.00085
Ni17 -0.00004 0.00065 -0.00010
Ni18 0.00000 -0.00040 -0.00039
Ni19 0.00010 -0.00028 0.00364
Ni20 -0.00014 0.00002 -0.00077
Ni21 0.00009 -0.00034 0.00106
Ni22 -0.00012 -0.00046 0.00075
Ni23 -0.00008 0.00045 -0.00107
Ni24 0.00001 -0.00053 -0.00112
In1 0.00017 0.00082 -0.00131
In2 -0.00026 -0.00074 0.00132
In3 -0.00016 0.00020 0.00079
In4 0.00003 -0.00417 -0.00420
In5 0.00014 -0.00042 -0.00049
In6 0.00097 -0.00811 0.00415
In7 -0.00234 0.01024 -0.07149
In8 -0.00008 -0.00353 -0.00103
In9 0.00009 0.00079 -0.00048
In10 -0.00006 -0.00088 0.00144
In11 -0.00005 0.00030 0.00000
In12 0.00011 0.00886 0.01284
In13 0.00013 -0.00130 -0.01290
In14 -0.00001 0.00397 0.00412
In15 0.00004 0.00356 0.00110
In16 0.00005 -0.00354 0.00131

In7 moved by -0.00052 -0.00051 -0.01498
Si1 0.00001 -0.00265 0.00284
Si2 -0.00005 0.00305 -0.00286
Si3 -0.00002 -0.00125 -0.00122
Si4 -0.00003 0.00075 0.00211
Si5 0.00009 -0.00014 0.00289
Si6 0.00004 -0.00021 -0.00174
Si7 -0.00001 -0.00251 -0.00185
Si8 0.00006 0.00310 -0.00204
Si9 -0.00003 -0.00149 -0.00266
Si10 -0.00030 -0.00116 -0.00766
Si11 -0.00031 0.01184 -0.00355
Si12 -0.00013 0.00193 -0.00334
Si13 -0.00003 -0.00042 0.00211
Si14 0.00001 0.00250 -0.00261
Si15 -0.00003 -0.00073 -0.00193
Si16 -0.00001 0.00023 0.00164
Si17 -0.00008 -0.00062 0.00232
Si18 0.00011 0.00014 -0.00223
Si19 -0.00004 -0.00288 0.00227
Si20 -0.00002 0.00199 -0.00244
Si21 0.00011 -0.00150 -0.00075
Si22 0.00006 0.00149 0.00267
Si23 0.00010 -0.00177 0.00291
Si24 -0.00009 -0.00078 -0.00312
Ni1 -0.00007 0.00105 -0.00023
Ni2 0.00018 -0.00119 -0.00025
Ni3 -0.00014 0.00036 -0.00124
Ni4 0.00018 0.00056 -0.00060
Ni5 -0.00009 0.00051 -0.00013
Ni6 0.00000 -0.00081 -0.00023
Ni7 0.00027 0.00825 -0.02289
Ni8 -0.00011 0.00016 -0.00357
Ni9 -0.00002 0.00036 0.00135
Ni10 -0.00015 -0.00102 0.00088
Ni11 0.00005 0.00055 0.00108
Ni12 -0.00056 -0.01026 -0.01449
Ni13 -0.00011 0.00061 -0.00073
Ni14 0.00008 -0.00083 -0.00021
Ni15 0.00002 0.00036 -0.00104
Ni16 0.00023 0.00016 -0.00091
Ni17 -0.00003 0.00066 -0.00012
Ni18 0.00002 -0.00035 -0.00029
Ni19 0.00010 -0.00024 0.00358
Ni20 -0.00016 -0.00026 -0.00048
Ni21 0.00009 -0.00043 0.00104
Ni22 -0.00011 -0.00040 0.00072
Ni23 -0.00011 0.00030 -0.00199
Ni24 0.00002 -0.00050 -0.00109
In1 0.00014 0.00090 -0.00133
In2 -0.00022 -0.00073 0.00110
In3 -0.00015 0.00020 0.00083
In4 0.00001 -0.00418 -0.00425
In5 0.00013 -0.00045 -0.00064
In6 -0.00051 0.00550 0.00456
In7 0.00154 -0.01326 0.07962
In8 -0.00007 -0.00347 -0.00113
In9 0.00010 0.00084 -0.00067
In10 -0.00005 -0.00090 0.00148
In11 -0.00005 0.00024 -0.00001
In12 -0.00005 0.00513 -0.01228
In13 0.00014 -0.00277 -0.01305
In14 0.00000 0.00401 0.00412
In15 0.00003 0.00353 0.00114
In16 0.00004 -0.00110 0.00062

In8 moved by 0.01500 0.00000 0.00000
Si1 -0.00008 -0.00269 0.00309
Si2 -0.00003 0.00208 -0.00231
Si3 -0.00001 -0.00100 -0.00094
Si4 0.00002 0.00076 0.00229
Si5 0.00005 -0.00015 0.00270
Si6 0.00005 -0.00006 -0.00213
Si7 0.00003 -0.00246 0.00134
Si8 0.00019 0.00312 -0.00216
Si9 0.00009 -0.00154 -0.00274
Si10 -0.00019 0.00121 0.00196
Si11 0.00018 0.00052 0.00403
Si12 0.00144 0.00197 -0.00326
Si13 -0.00004 -0.00021 0.00196
Si14 0.00001 0.00243 -0.00261
Si15 -0.00004 -0.00072 -0.00195
Si16 -0.00001 0.00010 0.00168
Si17 -0.00011 -0.00050 0.00233
Si18 0.00009 0.00019 -0.00223
Si19 -0.00005 -0.00284 0.00223
Si20 -0.00002 0.00174 -0.00220
Si21 0.00011 -0.00138 -0.00074
Si22 0.00012 0.00151 0.00265
Si23 -0.00020 -0.00178 0.00295
Si24 -0.00007 -0.00066 -0.00339
Ni1 -0.00005 0.00104 -0.00040
Ni2 0.00019 -0.00111 -0.00018
Ni3 0.00009 0.00044 -0.00122
Ni4 0.00069 0.00050 -0.00068
Ni5 -0.00007 0.00073 -0.00001
Ni6 0.00002 -0.00078 -0.00032
Ni7 0.00014 0.00183 0.00079
Ni8 -0.00002 0.00014 -0.00357
Ni9 -0.00001 0.00030 0.00099
Ni10 -0.00017 -0.00057 0.00017
Ni11 -0.00071 0.00054 0.00104
Ni12 -0.00004 -0.00154 0.00275
Ni13 -0.00012 0.00056 -0.00065
Ni14 0.00007 -0.00082 -0.00024
Ni15 0.00003 0.00036 -0.00110
Ni16 0.00025 0.00017 -0.00088
Ni17 0.00000 0.00065 -0.00011
Ni18 0.00004 -0.00037 -0.00034
Ni19 0.00014 -0.00027 0.00361
Ni20 -0.00015 -0.00012 -0.00062
Ni21 0.00012 -0.00039 0.00105
Ni22 -0.00011 -0.00042 0.00074
Ni23 -0.00010 0.00037 -0.00154
Ni24 -0.00014 -0.00051 -0.00111
In1 0.00020 0.00086 -0.00132
In2 -0.00028 -0.00073 0.00121
In3 0.00005 0.00018 0.00083
In4 0.01513 -0.00449 -0.00381
In5 0.02229 -0.00001 -0.00091
In6 0.00025 -0.00130 0.00422
In7 -0.00036 -0.00175 0.00568
In8 -0.03844 -0.00359 -0.00121
In9 0.00012 0.00081 -0.00058
In10 -0.00007 -0.00089 0.00147
In11 -0.00069 0.00029 -0.00003
In12 0.00004 0.00708 0.00054
In13 0.00013 -0.00204 -0.01302
In14 0.00035 0.00397 0.00413
In15 -0.00038 0.00357 0.00111
In16 0.00004 -0.00232 0.00098

In8 moved by -0.01500 0.00000 0.00000
Si1 0.00010 -0.00270 0.00310
Si2 -0.00006 0.00208 -0.00232
Si3 -0.00005 -0.00100 -0.00095
Si4 -0.00008 0.00077 0.00231
Si5 0.00012 -0.00015 0.00271
Si6 0.00002 -0.00008 -0.00212
Si7 0.00000 -0.00245 0.00134
Si8 -0.00008 0.00312 -0.00217
Si9 -0.00013 -0.00154 -0.00275
Si10 -0.00017 0.00120 0.00197
Si11 0.00022 0.00052 0.00402
Si12 -0.00170 0.00199 -0.00326
Si13 -0.00002 -0.00021 0.00196
Si14 0.00001 0.00243 -0.00262
Si15 -0.00004 -0.00071 -0.00195
Si16 0.00000 0.00010 0.00168
Si17 -0.00008 -0.00051 0.00231
Si18 0.00015 0.00019 -0.00221
Si19 -0.00005 -0.00283 0.00223
Si20 -0.00001 0.00175 -0.00219
Si21 0.00011 -0.00138 -0.00074
Si22 -0.00001 0.00150 0.00266
Si23 0.00039 -0.00178 0.00294
Si24 -0.00010 -0.00066 -0.00339
Ni1 -0.00010 0.00105 -0.00042
Ni2 0.00019 -0.00112 -0.00017
Ni3 -0.00036 0.00043 -0.00123
Ni4 -0.00033 0.00051 -0.00068
Ni5 -0.00010 0.00075 -0.00001
Ni6 -0.00001 -0.00079 -0.00033
Ni7 0.00016 0.00184 0.00079
Ni8 -0.00020 0.00013 -0.00356
Ni9 -0.00002 0.00030 0.00100
Ni10 -0.00016 -0.00056 0.00016
Ni11 0.00082 0.00054 0.00106
Ni12 -0.00005 -0.00155 0.00275
Ni13 -0.00011 0.00056 -0.00065
Ni14 0.00012 -0.00082 -0.00025
Ni15 0.00002 0.00036 -0.00110
Ni16 0.00023 0.00017 -0.00088
Ni17 -0.00007 0.00066 -0.00012
Ni18 -0.00002 -0.00038 -0.00034
Ni19 0.00006 -0.00026 0.00362
Ni20 -0.00016 -0.00011 -0.00062
Ni21 0.00006 -0.00038 0.00105
Ni22 -0.00012 -0.00043 0.00074
Ni23 -0.00009 0.00038 -0.00154
Ni24 0.00016 -0.00052 -0.00112
In1 0.00010 0.00087 -0.00132
In2 -0.00020 -0.00074 0.00121
In3 -0.00036 0.00018 0.00081
In4 -0.01509 -0.00441 -0.00391
In5 -0.02202 0.00002 -0.00093
In6 0.00025 -0.00130 0.00423
In7 -0.00037 -0.00174 0.00569
In8 0.03830 -0.00372 -0.00107
In9 0.00006 0.00081 -0.00056
In10 -0.00003 -0.00088 0.00146
In11 0.00058 0.00027 -0.00003
In12 0.00003 0.00707 0.00053
In13 0.00014 -0.00205 -0.01301
In14 -0.00036 0.00400 0.00413
In15 0.00046 0.00355 0.00111
In16 0.00005 -0.00231 0.00096

In8 moved by 0.00000 0.01500 0.00001
Si1 0.00001 -0.00297 0.00346
Si2 -0.00004 0.00216 -0.00240
Si3 -0.00003 -0.00105 -0.00101
Si4 -0.00003 0.00085 0.00209
Si5 0.00009 -0.00021 0.00289
Si6 0.00004 -0.00009 -0.00228
Si7 0.00003 -0.00247 0.00136
Si8 0.00006 0.00397 -0.00148
Si9 -0.00002 -0.00128 -0.00429
Si10 -0.00018 0.00124 0.00197
Si11 0.00020 0.00050 0.00406
Si12 -0.00014 0.00523 0.00542
Si13 -0.00002 -0.00024 0.00197
Si14 0.00000 0.00241 -0.00257
Si15 -0.00003 -0.00071 -0.00194
Si16 -0.00001 0.00011 0.00171
Si17 -0.00009 -0.00054 0.00228
Si18 0.00012 0.00018 -0.00217
Si19 -0.00005 -0.00269 0.00220
Si20 -0.00001 0.00178 -0.00224
Si21 0.00012 -0.00139 -0.00074
Si22 0.00006 0.00142 0.00290
Si23 0.00010 -0.00191 0.00273
Si24 -0.00010 -0.00067 -0.00337
Ni1 -0.00007 0.00143 -0.00079
Ni2 0.00019 -0.00113 -0.00004
Ni3 -0.00014 0.00022 -0.00172
Ni4 0.00017 0.00043 -0.00106
Ni5 -0.00008 0.00070 0.00009
Ni6 0.00000 -0.00079 -0.00026
Ni7 0.00015 0.00181 0.00082
Ni8 -0.00011 -0.00019 -0.00265
Ni9 -0.00002 0.00029 0.00101
Ni10 -0.00016 -0.00052 0.00023
Ni11 0.00006 0.00043 0.00287
Ni12 -0.00005 -0.00153 0.00273
Ni13 -0.00011 0.00058 -0.00071
Ni14 0.00009 -0.00082 -0.00023
Ni15 0.00002 0.00037 -0.00111
Ni16 0.00024 0.00015 -0.00084
Ni17 -0.00003 0.00070 -0.00008
Ni18 0.00001 -0.00041 -0.00030
Ni19 0.00011 -0.00012 0.00374
Ni20 -0.00015 -0.00012 -0.00060
Ni21 0.00009 -0.00055 0.00101
Ni22 -0.00011 -0.00034 0.00069
Ni23 -0.00010 0.00039 -0.00154
Ni24 0.00001 -0.00048 -0.00155
In1 0.00015 0.00101 -0.00143
In2 -0.00024 -0.00079 0.00138
In3 -0.00016 0.00057 0.00099
In4 -0.00001 0.01239 -0.02041
In5 0.00012 0.04193 -0.01466
In6 0.00025 -0.00133 0.00423
In7 -0.00037 -0.00173 0.00565
In8 -0.00002 -0.06595 0.01818
In9 0.00010 0.00082 -0.00055
In10 -0.00006 -0.00093 0.00146
In11 -0.00005 -0.00042 0.00097
In12 0.00004 0.00710 0.00053
In13 0.00013 -0.00202 -0.01301
In14 -0.00001 0.00386 0.00400
In15 0.00004 0.00372 0.00148
In16 0.00005 -0.00234 0.00096

In8 moved by 0.00000 -0.01500 -0.00001
Si1 0.00001 -0.00243 0.00273
Si2 -0.00005 0.00200 -0.00224
Si3 -0.00002 -0.00095 -0.00088
Si4 -0.00003 0.00067 0.00249
Si5 0.00009 -0.00009 0.00251
Si6 0.00003 -0.00005 -0.00197
Si7 0.00001 -0.00244 0.00133
Si8 0.00005 0.00228 -0.00286
Si9 -0.00002 -0.00180 -0.00122
Si10 -0.00018 0.00118 0.00196
Si11 0.00020 0.00053 0.00398
Si12 -0.00012 -0.00114 -0.01233
Si13 -0.00004 -0.00019 0.00194
Si14 0.00002 0.00245 -0.00266
Si15 -0.00004 -0.00073 -0.00197
Si16 0.00001 0.00008 0.00164
Si17 -0.00010 -0.00047 0.00235
Si18 0.00012 0.00019 -0.00227
Si19 -0.00004 -0.00299 0.00226
Si20 -0.00002 0.00171 -0.00215
Si21 0.00010 -0.00137 -0.00074
Si22 0.00006 0.00159 0.00240
Si23 0.00008 -0.00165 0.00314
Si24 -0.00007 -0.00065 -0.00341
Ni1 -0.00008 0.00066 -0.00003
Ni2 0.00019 -0.00110 -0.00031
Ni3 -0.00014 0.00065 -0.00071
Ni4 0.00018 0.00057 -0.00029
Ni5 -0.00009 0.00078 -0.00010
Ni6 0.00001 -0.00077 -0.00038
Ni7 0.00015 0.00186 0.00075
Ni8 -0.00010 0.00050 -0.00437
Ni9 -0.00002 0.00031 0.00098
Ni10 -0.00016 -0.00061 0.00010
Ni11 0.00005 0.00063 -0.00080
Ni12 -0.00004 -0.00156 0.00277
Ni13 -0.00012 0.00054 -0.00059
Ni14 0.00009 -0.00082 -0.00027
Ni15 0.00002 0.00035 -0.00108
Ni16 0.00024 0.00019 -0.00091
Ni17 -0.00004 0.00061 -0.00014
Ni18 0.00001 -0.00035 -0.00038
Ni19 0.00009 -0.00040 0.00348
Ni20 -0.00015 -0.00011 -0.00064
Ni21 0.00009 -0.00021 0.00108
Ni22 -0.00012 -0.00052 0.00078
Ni23 -0.00010 0.00036 -0.00154
Ni24 0.00001 -0.00055 -0.00066
In1 0.00016 0.00071 -0.00121
In2 -0.00024 -0.00068 0.00105
In3 -0.00015 -0.00020 0.00065
In4 0.00005 -0.02075 0.01250
In5 0.00015 -0.04235 0.01253
In6 0.00024 -0.00126 0.00422
In7 -0.00036 -0.00175 0.00572
In8 -0.00012 0.05842 -0.01969
In9 0.00009 0.00080 -0.00060
In10 -0.00005 -0.00085 0.00147
In11 -0.00006 0.00093 -0.00091
In12 0.00003 0.00705 0.00055
In13 0.00013 -0.00207 -0.01301
In14 0.00001 0.00410 0.00425
In15 0.00004 0.00342 0.00075
In16 0.00004 -0.00229 0.00099

In8 moved by 0.00052 0.00051 0.01498
Si1 0.00001 -0.00267 0.00303
Si2 -0.00004 0.00214 -0.00241
Si3 -0.00002 -0.00100 -0.00095
Si4 -0.00003 0.00068 0.00238
Si5 0.00008 -0.00022 0.00307
Si6 0.00003 -0.00019 -0.00215
Si7 0.00002 -0.00250 0.00133
Si8 0.00006 0.00426 -0.00147
Si9 -0.00002 -0.00114 0.00158
Si10 -0.00018 0.00123 0.00193
Si11 0.00020 0.00055 0.00401
Si12 -0.00008 0.01427 0.02004
Si13 -0.00004 -0.00022 0.00196
Si14 0.00001 0.00262 -0.00262
Si15 -0.00004 -0.00068 -0.00202
Si16 0.00000 0.00013 0.00163
Si17 -0.00010 -0.00056 0.00231
Si18 0.00011 0.00021 -0.00214
Si19 -0.00004 -0.00279 0.00215
Si20 -0.00001 0.00176 -0.00220
Si21 0.00011 -0.00138 -0.00076
Si22 0.00005 0.00141 0.00297
Si23 0.00009 -0.00200 0.00250
Si24 -0.00008 -0.00065 -0.00342
Ni1 -0.00008 0.00129 -0.00092
Ni2 0.00018 -0.00111 -0.00012
Ni3 -0.00012 -0.00006 -0.00097
Ni4 0.00019 0.00013 -0.00014
Ni5 -0.00008 0.00073 0.00013
Ni6 0.00001 -0.00052 -0.00023
Ni7 0.00015 0.00181 0.00084
Ni8 -0.00012 -0.00048 -0.00107
Ni9 -0.00002 0.00029 0.00104
Ni10 -0.00016 -0.00053 0.00019
Ni11 0.00003 -0.00203 0.00356
Ni12 -0.00004 -0.00155 0.00275
Ni13 -0.00012 0.00056 -0.00068
Ni14 0.00009 -0.00085 -0.00010
Ni15 0.00002 0.00035 -0.00112
Ni16 0.00024 0.00017 -0.00086
Ni17 -0.00003 0.00076 -0.00011
Ni18 0.00001 -0.00037 -0.00024
Ni19 0.00011 -0.00009 0.00339
Ni20 -0.00015 -0.00010 -0.00062
Ni21 0.00009 -0.00042 0.00091
Ni22 -0.00011 -0.00051 0.00080
Ni23 -0.00010 0.00034 -0.00151
Ni24 0.00000 -0.00029 -0.00110
In1 0.00015 0.00087 -0.00141
In2 -0.00024 -0.00073 0.00137
In3 -0.00014 0.00054 0.00055
In4 0.00061 -0.02153 0.01105
In5 0.00089 -0.01382 0.00125
In6 0.00024 -0.00132 0.00424
In7 -0.00036 -0.00176 0.00573
In8 -0.00145 0.01378 -0.06238
In9 0.00010 0.00077 -0.00050
In10 -0.00006 -0.00088 0.00149
In11 -0.00008 0.00260 0.00918
In12 0.00003 0.00711 0.00055
In13 0.00014 -0.00206 -0.01305
In14 0.00001 0.00405 0.00442
In15 0.00002 0.00391 0.00199
In16 0.00004 -0.00231 0.00095

In8 moved by -0.00052 -0.00051 -0.01498
Si1 0.00001 -0.00274 0.00317
Si2 -0.00005 0.00202 -0.00223
Si3 -0.00003 -0.00100 -0.00094
Si4 -0.00003 0.00084 0.00222
Si5 0.00009 -0.00008 0.00235
Si6 0.00003 0.00005 -0.00210
Si7 0.00002 -0.00241 0.00135
Si8 0.00004 0.00200 -0.00288
Si9 -0.00002 -0.00196 -0.00714
Si10 -0.00018 0.00119 0.00200
Si11 0.00020 0.00049 0.00403
Si12 -0.00017 -0.01110 -0.02838
Si13 -0.00003 -0.00021 0.00195
Si14 0.00001 0.00224 -0.00262
Si15 -0.00004 -0.00075 -0.00189
Si16 -0.00001 0.00007 0.00172
Si17 -0.00009 -0.00046 0.00232
Si18 0.00012 0.00017 -0.00230
Si19 -0.00005 -0.00289 0.00230
Si20 -0.00002 0.00173 -0.00219
Si21 0.00011 -0.00139 -0.00071
Si22 0.00006 0.00160 0.00233
Si23 0.00010 -0.00157 0.00337
Si24 -0.00009 -0.00067 -0.00336
Ni1 -0.00006 0.00079 0.00009
Ni2 0.00020 -0.00112 -0.00023
Ni3 -0.00015 0.00093 -0.00149
Ni4 0.00016 0.00087 -0.00125
Ni5 -0.00009 0.00075 -0.00014
Ni6 0.00000 -0.00105 -0.00042
Ni7 0.00015 0.00186 0.00075
Ni8 -0.00010 0.00077 -0.00607
Ni9 -0.00002 0.00031 0.00095
Ni10 -0.00017 -0.00059 0.00014
Ni11 0.00008 0.00330 -0.00179
Ni12 -0.00004 -0.00155 0.00274
Ni13 -0.00011 0.00056 -0.00062
Ni14 0.00010 -0.00079 -0.00038
Ni15 0.00002 0.00038 -0.00107
Ni16 0.00024 0.00017 -0.00089
Ni17 -0.00004 0.00055 -0.00012
Ni18 0.00001 -0.00039 -0.00044
Ni19 0.00009 -0.00043 0.00385
Ni20 -0.00015 -0.00013 -0.00062
Ni21 0.00009 -0.00035 0.00120
Ni22 -0.00011 -0.00034 0.00068
Ni23 -0.00010 0.00041 -0.00157
Ni24 0.00002 -0.00074 -0.00110
In1 0.00015 0.00085 -0.00124
In2 -0.00024 -0.00075 0.00106
In3 -0.00017 -0.00016 0.00107
In4 -0.00053 0.01270 -0.01939
In5 -0.00067 0.01294 -0.00208
In6 0.00025 -0.00128 0.00420
In7 -0.00037 -0.00173 0.00563
In8 0.00130 -0.01984 0.06148
In9 0.00009 0.00086 -0.00064
In10 -0.00005 -0.00090 0.00144
In11 -0.00004 -0.00190 -0.00868
In12 0.00003 0.00704 0.00053
In13 0.00013 -0.00203 -0.01298
In14 -0.00001 0.00396 0.00385
In15 0.00005 0.00319 0.00022
In16 0.00005 -0.00232 0.00099

In9 moved by 0.01500 0.00000 0.00000
Si1 0.00003 -0.00270 0.00310
Si2 -0.00006 0.00208 -0.00231
Si3 -0.00002 -0.00101 -0.00094
Si4 -0.00005 0.00076 0.00230
Si5 0.00010 -0.00014 0.00270
Si6 0.00003 -0.00007 -0.00211
Si7 0.00002 -0.00246 0.00135
Si8 0.00006 0.00312 -0.00216
Si9 -0.00002 -0.00155 -0.00275
Si10 -0.00017 0.00121 0.00197
Si11 0.00020 0.00052 0.00402
Si12 -0.00012 0.00199 -0.00333
Si13 0.00003 -0.00022 0.00194
Si14 0.00052 0.00243 -0.00263
Si15 0.00222 -0.00073 -0.00189
Si16 0.00076 0.00009 0.00169
Si17 -0.00309 -0.00056 0.00216
Si18 0.01862 0.00045 -0.00264
Si19 0.00047 -0.00284 0.00223
Si20 -0.00014 0.00175 -0.00220
Si21 0.00008 -0.00139 -0.00074
Si22 -0.00012 0.00151 0.00265
Si23 0.00023 -0.00178 0.00292
Si24 0.00000 -0.00066 -0.00339
Ni1 -0.00008 0.00105 -0.00042
Ni2 0.00019 -0.00112 -0.00018
Ni3 -0.00014 0.00044 -0.00122
Ni4 0.00017 0.00050 -0.00068
Ni5 -0.00009 0.00074 -0.00001
Ni6 0.00002 -0.00079 -0.00034
Ni7 0.00013 0.00184 0.00079
Ni8 -0.00012 0.00014 -0.00351
Ni9 -0.00002 0.00030 0.00099
Ni10 -0.00016 -0.00056 0.00016
Ni11 0.00007 0.00055 0.00105
Ni12 -0.00002 -0.00155 0.00274
Ni13 0.00009 0.00057 -0.00058
Ni14 -0.00574 -0.00083 -0.00020
Ni15 0.00009 0.00036 -0.00109
Ni16 0.00090 0.00017 -0.00087
Ni17 0.02107 0.00031 -0.00077
Ni18 0.00033 -0.00036 -0.00043
Ni19 0.00007 -0.00026 0.00363
Ni20 -0.00009 -0.00012 -0.00063
Ni21 0.00037 -0.00039 0.00104
Ni22 -0.00103 -0.00042 0.00074
Ni23 -0.00001 0.00038 -0.00154
Ni24 -0.00015 -0.00051 -0.00111
In1 0.00014 0.00087 -0.00133
In2 -0.00023 -0.00075 0.00121
In3 -0.00010 0.00020 0.00080
In4 -0.00001 -0.00418 -0.00422
In5 0.00011 -0.00044 -0.00055
In6 0.00029 -0.00130 0.00422
In7 -0.00041 -0.00175 0.00568
In8 -0.00004 -0.00350 -0.00108
In9 -0.06240 0.00139 0.00027
In10 0.02707 -0.00132 0.00176
In11 -0.00004 0.00027 0.00000
In12 0.00001 0.00708 0.00055
In13 0.00001 -0.00203 -0.01303
In14 0.00001 0.00400 0.00412
In15 0.00000 0.00355 0.00111
In16 0.00014 -0.00233 0.00098

In9 moved by -0.01500 0.00000 0.00000
Si1 0.00000 -0.00269 0.00309
Si2 -0.00003 0.00207 -0.00232
Si3 -0.00004 -0.00100 -0.00095
Si4 -0.00002 0.00076 0.00229
Si5 0.00008 -0.00016 0.00270
Si6 0.00003 -0.00008 -0.00214
Si7 0.00002 -0.00245 0.00133
Si8 0.00004 0.00312 -0.00217
Si9 -0.00002 -0.00155 -0.00274
Si10 -0.00019 0.00121 0.00196
Si11 0.00021 0.00052 0.00402
Si12 -0.00014 0.00198 -0.00334
Si13 -0.00010 -0.00021 0.00192
Si14 -0.00050 0.00244 -0.00261
Si15 -0.00229 -0.00074 -0.00188
Si16 -0.00076 0.00009 0.00169
Si17 0.00291 -0.00056 0.00216
Si18 -0.01838 0.00047 -0.00264
Si19 -0.00056 -0.00284 0.00223
Si20 0.00011 0.00174 -0.00220
Si21 0.00014 -0.00137 -0.00073
Si22 0.00023 0.00150 0.00266
Si23 -0.00005 -0.00178 0.00294
Si24 -0.00017 -0.00066 -0.00340
Ni1 -0.00007 0.00104 -0.00042
Ni2 0.00018 -0.00111 -0.00016
Ni3 -0.00013 0.00044 -0.00122
Ni4 0.00019 0.00050 -0.00068
Ni5 -0.00008 0.00074 0.00000
Ni6 -0.00001 -0.00078 -0.00032
Ni7 0.00016 0.00183 0.00078
Ni8 -0.00010 0.00015 -0.00352
Ni9 -0.00002 0.00029 0.00099
Ni10 -0.00017 -0.00056 0.00017
Ni11 0.00004 0.00054 0.00105
Ni12 -0.00006 -0.00155 0.00275
Ni13 -0.00032 0.00056 -0.00061
Ni14 0.00592 -0.00085 -0.00018
Ni15 -0.00004 0.00036 -0.00110
Ni16 -0.00043 0.00017 -0.00086
Ni17 -0.02114 0.00032 -0.00082
Ni18 -0.00031 -0.00035 -0.00039
Ni19 0.00013 -0.00027 0.00360
Ni20 -0.00021 -0.00011 -0.00061
Ni21 -0.00019 -0.00037 0.00105
Ni22 0.00080 -0.00042 0.00072
Ni23 -0.00018 0.00037 -0.00154
Ni24 0.00018 -0.00052 -0.00111
In1 0.00016 0.00086 -0.00131
In2 -0.00025 -0.00073 0.00122
In3 -0.00021 0.00019 0.00082
In4 0.00004 -0.00417 -0.00422
In5 0.00016 -0.00043 -0.00057
In6 0.00021 -0.00130 0.00422
In7 -0.00032 -0.00174 0.00568
In8 -0.00010 -0.00350 -0.00108
In9 0.06259 0.00137 0.00030
In10 -0.02718 -0.00132 0.00173
In11 -0.00006 0.00027 0.00000
In12 0.00006 0.00708 0.00053
In13 0.00026 -0.00205 -0.01301
In14 -0.00002 0.00400 0.00411
In15 0.00007 0.00354 0.00112
In16 -0.00005 -0.00231 0.00097

In9 moved by 0.00000 0.01500 0.00001
Si1 0.00001 -0.00266 0.00308
Si2 -0.00004 0.00206 -0.00227
Si3 -0.00003 -0.00098 -0.00093
Si4 -0.00003 0.00073 0.00229
Si5 0.00009 -0.00016 0.00273
Si6 0.00003 -0.00007 -0.00212
Si7 0.00002 -0.00243 0.00136
Si8 0.00006 0.00310 -0.00216
Si9 -0.00002 -0.00151 -0.00269
Si10 -0.00018 0.00119 0.00198
Si11 0.00020 0.00053 0.00407
Si12 -0.00014 0.00196 -0.00330
Si13 -0.00002 0.00111 0.00333
Si14 0.00001 0.00101 -0.00284
Si15 -0.00003 0.00573 -0.00036
Si16 -0.00001 -0.00008 0.00043
Si17 -0.00010 0.00525 0.02142
Si18 0.00012 0.01439 -0.01592
Si19 -0.00005 -0.00258 0.00248
Si20 -0.00001 0.00147 -0.00211
Si21 0.00011 -0.00153 -0.00070
Si22 0.00005 0.00178 0.00250
Si23 0.00010 -0.00186 0.00275
Si24 -0.00008 -0.00062 -0.00342
Ni1 -0.00008 0.00102 -0.00036
Ni2 0.00019 -0.00106 -0.00021
Ni3 -0.00013 0.00044 -0.00120
Ni4 0.00017 0.00050 -0.00069
Ni5 -0.00009 0.00073 0.00001
Ni6 0.00001 -0.00078 -0.00035
Ni7 0.00014 0.00179 0.00076
Ni8 -0.00011 0.00017 -0.00355
Ni9 -0.00002 0.00028 0.00092
Ni10 -0.00016 -0.00057 0.00017
Ni11 0.00005 0.00053 0.00104
Ni12 -0.00003 -0.00152 0.00273
Ni13 -0.00012 0.00043 -0.00315
Ni14 0.00009 0.00031 -0.00586
Ni15 0.00002 0.00022 -0.00170
Ni16 0.00024 0.00017 -0.00169
Ni17 -0.00004 0.00201 0.00672
Ni18 0.00001 0.00179 -0.00207
Ni19 0.00010 -0.00048 0.00393
Ni20 -0.00015 0.00000 -0.00085
Ni21 0.00008 -0.00011 0.00068
Ni22 -0.00011 -0.00045 0.00243
Ni23 -0.00010 0.00042 -0.00149
Ni24 0.00001 -0.00055 -0.00097
In1 0.00016 0.00082 -0.00134
In2 -0.00025 -0.00069 0.00118
In3 -0.00015 0.00004 0.00093
In4 0.00001 -0.00422 -0.00413
In5 0.00013 -0.00045 -0.00061
In6 0.00025 -0.00125 0.00416
In7 -0.00037 -0.00175 0.00566
In8 -0.00007 -0.00349 -0.00112
In9 0.00009 -0.08632 0.00647
In10 -0.00004 0.05565 -0.00971
In11 -0.00005 0.00038 0.00002
In12 0.00004 0.00702 0.00047
In13 0.00014 -0.00208 -0.01296
In14 0.00000 0.00389 0.00400
In15 0.00004 0.00353 0.00115
In16 0.00004 -0.00220 0.00099

In9 moved by 0.00000 -0.01500 -0.00001
Si1 0.00001 -0.00273 0.00311
Si2 -0.00005 0.00210 -0.00236
Si3 -0.00003 -0.00102 -0.00096
Si4 -0.00003 0.00079 0.00230
Si5 0.00008 -0.00014 0.00267
Si6 0.00003 -0.00007 -0.00213
Si7 0.00002 -0.00248 0.00132
Si8 0.00005 0.00314 -0.00217
Si9 -0.00002 -0.00158 -0.00280
Si10 -0.00018 0.00122 0.00195
Si11 0.00020 0.00052 0.00398
Si12 -0.00012 0.00201 -0.00337
Si13 -0.00004 -0.00155 0.00056
Si14 0.00001 0.00384 -0.00240
Si15 -0.00004 -0.00711 -0.00359
Si16 0.00000 0.00026 0.00295
Si17 -0.00009 -0.00642 -0.01635
Si18 0.00012 -0.01396 0.01109
Si19 -0.00005 -0.00309 0.00198
Si20 -0.00001 0.00203 -0.00229
Si21 0.00011 -0.00124 -0.00077
Si22 0.00006 0.00123 0.00280
Si23 0.00009 -0.00170 0.00313
Si24 -0.00009 -0.00069 -0.00337
Ni1 -0.00007 0.00106 -0.00047
Ni2 0.00019 -0.00117 -0.00014
Ni3 -0.00014 0.00043 -0.00123
Ni4 0.00019 0.00050 -0.00067
Ni5 -0.00008 0.00076 -0.00002
Ni6 0.00000 -0.00079 -0.00030
Ni7 0.00015 0.00188 0.00082
Ni8 -0.00011 0.00011 -0.00348
Ni9 -0.00002 0.00031 0.00106
Ni10 -0.00017 -0.00055 0.00016
Ni11 0.00006 0.00056 0.00105
Ni12 -0.00005 -0.00158 0.00276
Ni13 -0.00011 0.00071 0.00190
Ni14 0.00009 -0.00208 0.00556
Ni15 0.00002 0.00050 -0.00049
Ni16 0.00024 0.00018 -0.00004
Ni17 -0.00003 -0.00056 -0.00731
Ni18 0.00001 -0.00247 0.00161
Ni19 0.00010 -0.00005 0.00328
Ni20 -0.00016 -0.00024 -0.00039
Ni21 0.00009 -0.00066 0.00143
Ni22 -0.00012 -0.00040 -0.00095
Ni23 -0.00009 0.00033 -0.00158
Ni24 0.00001 -0.00047 -0.00125
In1 0.00015 0.00090 -0.00130
In2 -0.00023 -0.00078 0.00124
In3 -0.00016 0.00036 0.00069
In4 0.00002 -0.00413 -0.00432
In5 0.00013 -0.00043 -0.00051
In6 0.00025 -0.00135 0.00428
In7 -0.00036 -0.00173 0.00571
In8 -0.00007 -0.00351 -0.00104
In9 0.00010 0.08843 -0.00863
In10 -0.00006 -0.05792 0.01351
In11 -0.00006 0.00016 -0.00002
In12 0.00003 0.00713 0.00061
In13 0.00012 -0.00200 -0.01308
In14 -0.00001 0.00410 0.00423
In15 0.00004 0.00355 0.00109
In16 0.00005 -0.00244 0.00096

In9 moved by 0.00052 0.00051 0.01498
Si1 0.00001 -0.00270 0.00315
Si2 -0.00004 0.00214 -0.00237
Si3 -0.00003 -0.00105 -0.00093
Si4 -0.00003 0.00079 0.00228
Si5 0.00008 -0.00015 0.00272
Si6 0.00004 -0.00001 -0.00214
Si7 0.00002 -0.00250 0.00139
Si8 0.00005 0.00310 -0.00213
Si9 -0.00002 -0.00155 -0.00274
Si10 -0.00018 0.00123 0.00196
Si11 0.00019 0.00049 0.00395
Si12 -0.00013 0.00197 -0.00341
Si13 -0.00002 0.00041 0.00366
Si14 0.00002 0.00250 0.00048
Si15 0.00004 0.00099 0.00667
Si16 0.00002 0.00064 0.00758
Si17 -0.00023 0.02204 0.04402
Si18 0.00073 -0.01380 0.00853
Si19 -0.00004 -0.00321 0.00263
Si20 -0.00001 0.00149 -0.00222
Si21 0.00011 -0.00144 -0.00067
Si22 0.00005 0.00132 0.00241
Si23 0.00009 -0.00183 0.00250
Si24 -0.00007 -0.00093 -0.00331
Ni1 -0.00008 0.00107 -0.00053
Ni2 0.00018 -0.00116 -0.00016
Ni3 -0.00014 0.00046 -0.00129
Ni4 0.00018 0.00046 -0.00069
Ni5 -0.00009 0.00074 0.00001
Ni6 0.00000 -0.00079 -0.00029
Ni7 0.00015 0.00192 0.00068
Ni8 -0.00011 0.00015 -0.00360
Ni9 -0.00001 0.00031 0.00101
Ni10 -0.00017 -0.00060 0.00015
Ni11 0.00006 0.00054 0.00111
Ni12 -0.00003 -0.00150 0.00279
Ni13 -0.00011 -0.00036 0.00238
Ni14 -0.00011 -0.00932 0.04045
Ni15 0.00002 -0.00013 -0.00083
Ni16 0.00026 0.00019 -0.00054
Ni17 0.00065 0.01298 0.02254
Ni18 0.00002 -0.00933 0.01682
Ni19 0.00010 -0.00019 0.00426
Ni20 -0.00015 0.00025 -0.00096
Ni21 0.00010 -0.00019 0.00102
Ni22 -0.00013 0.00007 0.00002
Ni23 -0.00010 0.00058 -0.00148
Ni24 0.00000 -0.00027 -0.00115
In1 0.00015 0.00088 -0.00134
In2 -0.00023 -0.00077 0.00125
In3 -0.00015 0.00019 0.00077
In4 0.00003 -0.00419 -0.00423
In5 0.00014 -0.00041 -0.00053
In6 0.00025 -0.00131 0.00431
In7 -0.00036 -0.00172 0.00578
In8 -0.00008 -0.00347 -0.00101
In9 -0.00198 0.00478 -0.15630
In10 0.00091 -0.01045 0.00211
In11 -0.00006 0.00021 -0.00014
In12 0.00004 0.00705 0.00056
In13 0.00012 -0.00202 -0.01307
In14 -0.00001 0.00404 0.00402
In15 0.00003 0.00369 0.00122
In16 0.00006 -0.00233 0.00091

In9 moved by -0.00052 -0.00051 -0.01498
Si1 0.00002 -0.00269 0.00304
Si2 -0.00005 0.00202 -0.00227
Si3 -0.00003 -0.00096 -0.00096
Si4 -0.00003 0.00073 0.00232
Si5 0.00009 -0.00015 0.00269
Si6 0.00003 -0.00013 -0.00211
Si7 0.00002 -0.00241 0.00129
Si8 0.00005 0.00313 -0.00220
Si9 -0.00002 -0.00154 -0.00275
Si10 -0.00018 0.00119 0.00196
Si11 0.00021 0.00055 0.00410
Si12 -0.00013 0.00200 -0.00326
Si13 -0.00004 -0.00086 0.00022
Si14 0.00000 0.00238 -0.00582
Si15 -0.00011 -0.00251 -0.01073
Si16 -0.00003 -0.00045 -0.00414
Si17 0.00002 -0.02174 -0.03712
Si18 -0.00055 0.01465 -0.01318
Si19 -0.00006 -0.00249 0.00184
Si20 -0.00002 0.00200 -0.00218
Si21 0.00012 -0.00132 -0.00080
Si22 0.00006 0.00170 0.00291
Si23 0.00010 -0.00174 0.00337
Si24 -0.00010 -0.00040 -0.00349
Ni1 -0.00007 0.00102 -0.00031
Ni2 0.00019 -0.00107 -0.00018
Ni3 -0.00013 0.00041 -0.00114
Ni4 0.00018 0.00055 -0.00067
Ni5 -0.00008 0.00075 -0.00002
Ni6 0.00000 -0.00078 -0.00036
Ni7 0.00015 0.00175 0.00090
Ni8 -0.00011 0.00013 -0.00342
Ni9 -0.00003 0.00029 0.00098
Ni10 -0.00016 -0.00052 0.00017
Ni11 0.00005 0.00055 0.00098
Ni12 -0.00005 -0.00160 0.00271
Ni13 -0.00011 0.00151 -0.00355
Ni14 0.00031 0.00840 -0.04417
Ni15 0.00002 0.00085 -0.00134
Ni16 0.00021 0.00015 -0.00115
Ni17 -0.00081 -0.01226 -0.02355
Ni18 -0.00001 0.00796 -0.01626
Ni19 0.00010 -0.00034 0.00296
Ni20 -0.00015 -0.00048 -0.00027
Ni21 0.00008 -0.00059 0.00106
Ni22 -0.00009 -0.00091 0.00141
Ni23 -0.00010 0.00017 -0.00158
Ni24 0.00002 -0.00075 -0.00107
In1 0.00015 0.00084 -0.00130
In2 -0.00025 -0.00071 0.00117
In3 -0.00016 0.00020 0.00085
In4 0.00001 -0.00415 -0.00422
In5 0.00012 -0.00047 -0.00059
In6 0.00025 -0.00129 0.00413
In7 -0.00037 -0.00176 0.00559
In8 -0.00006 -0.00352 -0.00115
In9 0.00229 -0.00447 0.15624
In10 -0.00098 0.00878 0.00053
In11 -0.00005 0.00033 0.00014
In12 0.00003 0.00710 0.00053
In13 0.00015 -0.00206 -0.01297
In14 0.00000 0.00395 0.00421
In15 0.00004 0.00340 0.00100
In16 0.00003 -0.00231 0.00104

In10 moved by 0.01500 0.00000 0.00000
Si1 0.00000 -0.00269 0.00309
Si2 -0.00003 0.00208 -0.00232
Si3 -0.00005 -0.00100 -0.00095
Si4 -0.00002 0.00076 0.00230
Si5 0.00009 -0.00015 0.00270
Si6 0.00004 -0.00007 -0.00214
Si7 0.00001 -0.00246 0.00133
Si8 0.00005 0.00311 -0.00217
Si9 -0.00003 -0.00155 -0.00274
Si10 -0.00018 0.00121 0.00196
Si11 0.00020 0.00051 0.00402
Si12 -0.00015 0.00198 -0.00334
Si13 0.00047 -0.00022 0.00195
Si14 0.00011 0.00243 -0.00258
Si15 0.00070 -0.00071 -0.00196
Si16 0.00231 0.00013 0.00161
Si17 0.01844 -0.00080 0.00275
Si18 -0.00284 0.00024 -0.00206
Si19 -0.00012 -0.00284 0.00223
Si20 0.00054 0.00176 -0.00219
Si21 -0.00003 -0.00138 -0.00074
Si22 0.00004 0.00150 0.00265
Si23 0.00013 -0.00178 0.00295
Si24 0.00005 -0.00066 -0.00340
Ni1 -0.00006 0.00104 -0.00042
Ni2 0.00019 -0.00111 -0.00016
Ni3 -0.00014 0.00043 -0.00122
Ni4 0.00018 0.00050 -0.00068
Ni5 -0.00008 0.00074 -0.00001
Ni6 -0.00001 -0.00078 -0.00032
Ni7 0.00016 0.00183 0.00078
Ni8 -0.00010 0.00015 -0.00352
Ni9 -0.00002 0.00030 0.00099
Ni10 -0.00017 -0.00056 0.00017
Ni11 0.00006 0.00054 0.00105
Ni12 -0.00007 -0.00155 0.00276
Ni13 -0.00606 0.00058 -0.00072
Ni14 0.00029 -0.00082 -0.00029
Ni15 0.00021 0.00036 -0.00110
Ni16 -0.00063 0.00016 -0.00087
Ni17 0.00024 0.00063 -0.00007
Ni18 0.02090 -0.00003 0.00037
Ni19 0.00014 -0.00027 0.00360
Ni20 -0.00016 -0.00011 -0.00061
Ni21 0.00013 -0.00037 0.00106
Ni22 0.00056 -0.00043 0.00071
Ni23 -0.00033 0.00037 -0.00154
Ni24 0.00007 -0.00051 -0.00111
In1 0.00016 0.00086 -0.00131
In2 -0.00025 -0.00073 0.00122
In3 -0.00020 0.00019 0.00082
In4 0.00004 -0.00417 -0.00422
In5 0.00016 -0.00043 -0.00057
In6 0.00020 -0.00131 0.00422
In7 -0.00033 -0.00173 0.00568
In8 -0.00009 -0.00350 -0.00108
In9 0.02722 0.00124 -0.00084
In10 -0.06221 -0.00145 0.00056
In11 -0.00008 0.00027 0.00000
In12 0.00007 0.00708 0.00054
In13 0.00023 -0.00205 -0.01300
In14 -0.00001 0.00400 0.00411
In15 0.00008 0.00354 0.00112
In16 -0.00003 -0.00231 0.00097

In10 moved by -0.01500 0.00000 0.00000
Si1 0.00002 -0.00270 0.00310
Si2 -0.00006 0.00208 -0.00232
Si3 -0.00001 -0.00101 -0.00094
Si4 -0.00004 0.00077 0.00230
Si5 0.00008 -0.00015 0.00270
Si6 0.00003 -0.00007 -0.00211
Si7 0.00003 -0.00245 0.00135
Si8 0.00005 0.00312 -0.00217
Si9 -0.00002 -0.00155 -0.00276
Si10 -0.00018 0.00120 0.00196
Si11 0.00020 0.00053 0.00402
Si12 -0.00011 0.00199 -0.00333
Si13 -0.00053 -0.00022 0.00196
Si14 -0.00009 0.00243 -0.00261
Si15 -0.00077 -0.00071 -0.00197
Si16 -0.00232 0.00011 0.00161
Si17 -0.01862 -0.00076 0.00273
Si18 0.00307 0.00025 -0.00207
Si19 0.00002 -0.00284 0.00223
Si20 -0.00056 0.00174 -0.00220
Si21 0.00026 -0.00139 -0.00074
Si22 0.00007 0.00151 0.00265
Si23 0.00005 -0.00178 0.00292
Si24 -0.00022 -0.00066 -0.00338
Ni1 -0.00008 0.00105 -0.00042
Ni2 0.00019 -0.00112 -0.00018
Ni3 -0.00014 0.00044 -0.00122
Ni4 0.00018 0.00050 -0.00068
Ni5 -0.00009 0.00074 -0.00001
Ni6 0.00002 -0.00079 -0.00033
Ni7 0.00014 0.00184 0.00079
Ni8 -0.00011 0.00013 -0.00351
Ni9 -0.00002 0.00030 0.00099
Ni10 -0.00016 -0.00056 0.00016
Ni11 0.00006 0.00055 0.00104
Ni12 -0.00002 -0.00155 0.00273
Ni13 0.00583 0.00058 -0.00070
Ni14 -0.00010 -0.00083 -0.00031
Ni15 -0.00017 0.00036 -0.00108
Ni16 0.00111 0.00017 -0.00088
Ni17 -0.00031 0.00064 -0.00003
Ni18 -0.02088 -0.00004 0.00030
Ni19 0.00006 -0.00026 0.00362
Ni20 -0.00014 -0.00012 -0.00064
Ni21 0.00004 -0.00039 0.00104
Ni22 -0.00079 -0.00043 0.00074
Ni23 0.00014 0.00038 -0.00153
Ni24 -0.00004 -0.00052 -0.00110
In1 0.00014 0.00087 -0.00133
In2 -0.00023 -0.00075 0.00121
In3 -0.00011 0.00020 0.00080
In4 0.00000 -0.00418 -0.00422
In5 0.00010 -0.00044 -0.00055
In6 0.00030 -0.00130 0.00422
In7 -0.00040 -0.00175 0.00569
In8 -0.00005 -0.00350 -0.00108
In9 -0.02703 0.00125 -0.00087
In10 0.06211 -0.00146 0.00063
In11 -0.00003 0.00027 0.00000
In12 0.00000 0.00707 0.00055
In13 0.00003 -0.00203 -0.01303
In14 0.00000 0.00399 0.00412
In15 -0.00001 0.00355 0.00111
In16 0.00012 -0.00233 0.00098

In10 moved by 0.00000 0.01500 0.00001
Si1 0.00001 -0.00272 0.00312
Si2 -0.00004 0.00209 -0.00237
Si3 -0.00003 -0.00102 -0.00097
Si4 -0.00003 0.00077 0.00230
Si5 0.00008 -0.00013 0.00270
Si6 0.00003 -0.00007 -0.00214
Si7 0.00002 -0.00248 0.00133
Si8 0.00005 0.00312 -0.00219
Si9 -0.00002 -0.00157 -0.00279
Si10 -0.00018 0.00123 0.00194
Si11 0.00020 0.00056 0.00401
Si12 -0.00013 0.00203 -0.00336
Si13 -0.00004 -0.00157 0.00162
Si14 0.00001 0.00385 -0.00140
Si15 -0.00004 -0.00095 -0.00325
Si16 0.00000 0.00650 0.00327
Si17 -0.00010 0.01356 -0.01099
Si18 0.00011 0.00615 0.01660
Si19 -0.00004 -0.00325 0.00244
Si20 -0.00001 0.00199 -0.00187
Si21 0.00011 -0.00110 -0.00094
Si22 0.00006 0.00144 0.00265
Si23 0.00009 -0.00174 0.00290
Si24 -0.00009 -0.00079 -0.00363
Ni1 -0.00007 0.00107 -0.00046
Ni2 0.00019 -0.00116 -0.00015
Ni3 -0.00014 0.00044 -0.00123
Ni4 0.00018 0.00050 -0.00068
Ni5 -0.00008 0.00075 0.00000
Ni6 0.00000 -0.00079 -0.00032
Ni7 0.00015 0.00185 0.00080
Ni8 -0.00011 0.00011 -0.00351
Ni9 -0.00002 0.00031 0.00104
Ni10 -0.00017 -0.00058 0.00016
Ni11 0.00006 0.00056 0.00108
Ni12 -0.00005 -0.00156 0.00276
Ni13 -0.00010 0.00175 -0.00638
Ni14 0.00009 -0.00108 -0.00268
Ni15 0.00002 0.00071 -0.00152
Ni16 0.00024 0.00004 0.00084
Ni17 -0.00003 0.00286 -0.00221
Ni18 0.00002 0.00081 0.00673
Ni19 0.00010 -0.00004 0.00344
Ni20 -0.00016 -0.00020 -0.00018
Ni21 0.00009 -0.00052 0.00042
Ni22 -0.00012 -0.00046 -0.00015
Ni23 -0.00010 0.00022 -0.00131
Ni24 0.00001 -0.00055 -0.00102
In1 0.00015 0.00089 -0.00131
In2 -0.00023 -0.00078 0.00124
In3 -0.00016 0.00017 0.00082
In4 0.00002 -0.00415 -0.00435
In5 0.00014 -0.00041 -0.00054
In6 0.00025 -0.00135 0.00421
In7 -0.00036 -0.00170 0.00569
In8 -0.00008 -0.00354 -0.00107
In9 0.00011 0.05785 -0.01258
In10 -0.00007 -0.08860 0.00967
In11 -0.00005 0.00024 -0.00003
In12 0.00003 0.00713 0.00058
In13 0.00013 -0.00218 -0.01305
In14 -0.00001 0.00407 0.00415
In15 0.00004 0.00365 0.00110
In16 0.00005 -0.00228 0.00102

In10 moved by 0.00000 -0.01500 -0.00001
Si1 0.00001 -0.00267 0.00307
Si2 -0.00004 0.00207 -0.00226
Si3 -0.00003 -0.00099 -0.00091
Si4 -0.00003 0.00075 0.00230
Si5 0.00009 -0.00017 0.00271
Si6 0.00003 -0.00007 -0.00211
Si7 0.00002 -0.00243 0.00135
Si8 0.00006 0.00311 -0.00215
Si9 -0.00003 -0.00152 -0.00270
Si10 -0.00018 0.00118 0.00198
Si11 0.00021 0.00048 0.00403
Si12 -0.00014 0.00195 -0.00331
Si13 -0.00002 0.00115 0.00231
Si14 0.00001 0.00103 -0.00382
Si15 -0.00003 -0.00047 -0.00068
Si16 -0.00001 -0.00635 0.00012
Si17 -0.00009 -0.01462 0.01602
Si18 0.00012 -0.00562 -0.02147
Si19 -0.00005 -0.00243 0.00202
Si20 -0.00001 0.00151 -0.00253
Si21 0.00011 -0.00167 -0.00054
Si22 0.00005 0.00157 0.00264
Si23 0.00010 -0.00182 0.00298
Si24 -0.00008 -0.00053 -0.00316
Ni1 -0.00007 0.00101 -0.00037
Ni2 0.00019 -0.00107 -0.00020
Ni3 -0.00013 0.00043 -0.00121
Ni4 0.00017 0.00051 -0.00068
Ni5 -0.00009 0.00073 -0.00001
Ni6 0.00001 -0.00078 -0.00034
Ni7 0.00014 0.00181 0.00078
Ni8 -0.00011 0.00018 -0.00352
Ni9 -0.00002 0.00028 0.00094
Ni10 -0.00016 -0.00055 0.00016
Ni11 0.00005 0.00053 0.00101
Ni12 -0.00004 -0.00154 0.00274
Ni13 -0.00012 -0.00049 0.00489
Ni14 0.00009 -0.00058 0.00214
Ni15 0.00002 0.00002 -0.00068
Ni16 0.00023 0.00029 -0.00260
Ni17 -0.00004 -0.00163 0.00176
Ni18 0.00001 -0.00171 -0.00705
Ni19 0.00010 -0.00048 0.00379
Ni20 -0.00015 -0.00003 -0.00105
Ni21 0.00008 -0.00025 0.00168
Ni22 -0.00011 -0.00040 0.00160
Ni23 -0.00010 0.00053 -0.00176
Ni24 0.00001 -0.00047 -0.00120
In1 0.00016 0.00083 -0.00133
In2 -0.00025 -0.00070 0.00118
In3 -0.00016 0.00022 0.00080
In4 0.00001 -0.00420 -0.00410
In5 0.00013 -0.00046 -0.00058
In6 0.00025 -0.00125 0.00423
In7 -0.00037 -0.00179 0.00567
In8 -0.00006 -0.00346 -0.00109
In9 0.00008 -0.05572 0.01055
In10 -0.00004 0.08634 -0.00573
In11 -0.00005 0.00030 0.00003
In12 0.00004 0.00703 0.00050
In13 0.00013 -0.00191 -0.01298
In14 0.00000 0.00392 0.00408
In15 0.00004 0.00344 0.00113
In16 0.00004 -0.00235 0.00092

In10 moved by 0.00052 0.00051 0.01498
Si1 0.00002 -0.00268 0.00305
Si2 -0.00004 0.00206 -0.00223
Si3 -0.00003 -0.00099 -0.00093
Si4 -0.00003 0.00073 0.00230
Si5 0.00009 -0.00011 0.00270
Si6 0.00004 -0.00008 -0.00214
Si7 0.00002 -0.00246 0.00134
Si8 0.00005 0.00308 -0.00215
Si9 -0.00002 -0.00152 -0.00274
Si10 -0.00018 0.00121 0.00192
Si11 0.00021 0.00060 0.00398
Si12 -0.00014 0.00194 -0.00339
Si13 -0.00002 -0.00005 0.00539
Si14 0.00001 0.00294 -0.00095
Si15 -0.00001 -0.00016 0.00386
Si16 0.00007 0.00177 0.01048
Si17 0.00058 -0.01491 0.01338
Si18 0.00002 0.02159 0.03761
Si19 -0.00005 -0.00299 0.00224
Si20 0.00000 0.00115 -0.00190
Si21 0.00011 -0.00134 -0.00095
Si22 0.00005 0.00148 0.00272
Si23 0.00010 -0.00206 0.00302
Si24 -0.00009 -0.00078 -0.00362
Ni1 -0.00008 0.00101 -0.00029
Ni2 0.00019 -0.00106 -0.00026
Ni3 -0.00013 0.00040 -0.00121
Ni4 0.00017 0.00055 -0.00068
Ni5 -0.00009 0.00074 0.00004
Ni6 0.00000 -0.00078 -0.00035
Ni7 0.00014 0.00178 0.00089
Ni8 -0.00011 0.00018 -0.00348
Ni9 -0.00002 0.00027 0.00093
Ni10 -0.00016 -0.00057 0.00021
Ni11 0.00006 0.00057 0.00109
Ni12 -0.00005 -0.00154 0.00283
Ni13 -0.00034 -0.00847 0.04284
Ni14 0.00009 -0.00170 0.00259
Ni15 0.00003 0.00048 -0.00129
Ni16 0.00021 0.00070 -0.00161
Ni17 -0.00003 -0.00783 0.01609
Ni18 0.00079 0.01238 0.02307
Ni19 0.00010 -0.00006 0.00330
Ni20 -0.00015 0.00008 0.00002
Ni21 0.00008 -0.00089 0.00116
Ni22 -0.00008 -0.00042 0.00096
Ni23 -0.00011 0.00049 -0.00161
Ni24 0.00002 -0.00022 -0.00106
In1 0.00015 0.00085 -0.00131
In2 -0.00024 -0.00073 0.00119
In3 -0.00016 0.00025 0.00083
In4 0.00001 -0.00413 -0.00428
In5 0.00013 -0.00046 -0.00050
In6 0.00025 -0.00123 0.00413
In7 -0.00037 -0.00175 0.00566
In8 -0.00007 -0.00351 -0.00106
In9 0.00103 -0.00891 0.00037
In10 -0.00225 0.00454 -0.15580
In11 -0.00006 0.00021 0.00009
In12 0.00004 0.00709 0.00032
In13 0.00014 -0.00215 -0.01297
In14 0.00000 0.00406 0.00406
In15 0.00003 0.00346 0.00106
In16 0.00004 -0.00212 0.00103

In10 moved by -0.00052 -0.00051 -0.01498
Si1 0.00001 -0.00271 0.00315
Si2 -0.00004 0.00210 -0.00240
Si3 -0.00002 -0.00101 -0.00097
Si4 -0.00003 0.00079 0.00230
Si5 0.00009 -0.00019 0.00270
Si6 0.00003 -0.00006 -0.00211
Si7 0.00001 -0.00245 0.00135
Si8 0.00005 0.00315 -0.00218
Si9 -0.00002 -0.00157 -0.00275
Si10 -0.00018 0.00121 0.00201
Si11 0.00019 0.00044 0.00407
Si12 -0.00012 0.00203 -0.00329
Si13 -0.00005 -0.00040 -0.00138
Si14 0.00001 0.00194 -0.00426
Si15 -0.00006 -0.00126 -0.00785
Si16 -0.00008 -0.00149 -0.00699
Si17 -0.00072 0.01343 -0.00853
Si18 0.00023 -0.02253 -0.04432
Si19 -0.00005 -0.00268 0.00223
Si20 -0.00003 0.00236 -0.00249
Si21 0.00011 -0.00144 -0.00053
Si22 0.00006 0.00152 0.00258
Si23 0.00008 -0.00149 0.00286
Si24 -0.00009 -0.00055 -0.00317
Ni1 -0.00007 0.00108 -0.00054
Ni2 0.00018 -0.00117 -0.00008
Ni3 -0.00014 0.00048 -0.00123
Ni4 0.00019 0.00045 -0.00068
Ni5 -0.00008 0.00075 -0.00005
Ni6 0.00000 -0.00079 -0.00030
Ni7 0.00015 0.00189 0.00068
Ni8 -0.00010 0.00011 -0.00355
Ni9 -0.00001 0.00033 0.00105
Ni10 -0.00017 -0.00055 0.00012
Ni11 0.00006 0.00051 0.00100
Ni12 -0.00004 -0.00155 0.00266
Ni13 0.00009 0.00887 -0.04091
Ni14 0.00009 0.00003 -0.00322
Ni15 0.00002 0.00026 -0.00088
Ni16 0.00027 -0.00037 -0.00011
Ni17 -0.00003 0.00976 -0.01757
Ni18 -0.00067 -0.01255 -0.02296
Ni19 0.00010 -0.00046 0.00391
Ni20 -0.00015 -0.00031 -0.00126
Ni21 0.00009 0.00012 0.00093
Ni22 -0.00015 -0.00044 0.00046
Ni23 -0.00009 0.00025 -0.00146
Ni24 0.00001 -0.00080 -0.00115
In1 0.00015 0.00087 -0.00133
In2 -0.00024 -0.00075 0.00124
In3 -0.00015 0.00015 0.00079
In4 0.00002 -0.00422 -0.00417
In5 0.00013 -0.00041 -0.00063
In6 0.00024 -0.00137 0.00431
In7 -0.00036 -0.00173 0.00570
In8 -0.00008 -0.00349 -0.00110
In9 -0.00087 0.01042 -0.00122
In10 0.00203 -0.00500 0.15766
In11 -0.00005 0.00033 -0.00009
In12 0.00003 0.00706 0.00077
In13 0.00012 -0.00192 -0.01307
In14 -0.00001 0.00392 0.00418
In15 0.00004 0.00362 0.00116
In16 0.00005 -0.00252 0.00092

In11 moved by 0.01500 0.00000 0.00000
Si1 -0.00002 -0.00270 0.00310
Si2 -0.00003 0.00208 -0.00231
Si3 -0.00003 -0.00100 -0.00095
Si4 0.00000 0.00076 0.00230
Si5 0.00006 -0.00015 0.00271
Si6 0.00006 -0.00008 -0.00212
Si7 0.00002 -0.00246 0.00134
Si8 -0.00004 0.00312 -0.00217
Si9 -0.00005 -0.00155 -0.00273
Si10 -0.00018 0.00121 0.00197
Si11 0.00021 0.00052 0.00402
Si12 -0.00045 0.00198 -0.00334
Si13 -0.00002 -0.00021 0.00196
Si14 -0.00002 0.00243 -0.00262
Si15 0.00000 -0.00071 -0.00196
Si16 -0.00001 0.00010 0.00167
Si17 -0.00007 -0.00051 0.00232
Si18 0.00010 0.00018 -0.00222
Si19 -0.00013 -0.00284 0.00222
Si20 -0.00001 0.00174 -0.00219
Si21 0.00011 -0.00138 -0.00074
Si22 0.00002 0.00151 0.00264
Si23 -0.00022 -0.00177 0.00293
Si24 -0.00008 -0.00066 -0.00339
Ni1 -0.00005 0.00105 -0.00042
Ni2 0.00018 -0.00112 -0.00017
Ni3 -0.00018 0.00043 -0.00122
Ni4 0.00015 0.00050 -0.00069
Ni5 -0.00009 0.00074 -0.00001
Ni6 -0.00001 -0.00079 -0.00032
Ni7 0.00015 0.00183 0.00079
Ni8 -0.00005 0.00014 -0.00352
Ni9 -0.00003 0.00030 0.00099
Ni10 -0.00016 -0.00056 0.00016
Ni11 0.00055 0.00054 0.00103
Ni12 -0.00004 -0.00155 0.00274
Ni13 -0.00012 0.00056 -0.00065
Ni14 0.00012 -0.00082 -0.00025
Ni15 0.00001 0.00036 -0.00110
Ni16 0.00025 0.00017 -0.00088
Ni17 -0.00005 0.00065 -0.00011
Ni18 0.00001 -0.00038 -0.00034
Ni19 0.00017 -0.00026 0.00363
Ni20 -0.00015 -0.00012 -0.00062
Ni21 0.00003 -0.00038 0.00105
Ni22 -0.00014 -0.00043 0.00075
Ni23 -0.00010 0.00038 -0.00154
Ni24 0.00050 -0.00051 -0.00109
In1 0.00013 0.00086 -0.00132
In2 -0.00023 -0.00074 0.00121
In3 0.00047 0.00018 0.00081
In4 0.01721 -0.00383 -0.00458
In5 0.00077 -0.00043 -0.00056
In6 0.00025 -0.00130 0.00422
In7 -0.00037 -0.00174 0.00568
In8 -0.00071 -0.00351 -0.00103
In9 0.00010 0.00081 -0.00058
In10 -0.00008 -0.00089 0.00146
In11 -0.03456 0.00029 -0.00004
In12 0.00003 0.00708 0.00055
In13 0.00013 -0.00205 -0.01302
In14 0.01722 0.00362 0.00450
In15 -0.00060 0.00357 0.00107
In16 0.00005 -0.00232 0.00097

In11 moved by -0.01500 0.00000 0.00000
Si1 0.00005 -0.00269 0.00309
Si2 -0.00006 0.00208 -0.00231
Si3 -0.00003 -0.00100 -0.00094
Si4 -0.00007 0.00076 0.00230
Si5 0.00011 -0.00016 0.00270
Si6 0.00001 -0.00006 -0.00213
Si7 0.00002 -0.00245 0.00134
Si8 0.00014 0.00312 -0.00216
Si9 0.00001 -0.00155 -0.00273
Si10 -0.00017 0.00120 0.00196
Si11 0.00019 0.00052 0.00403
Si12 0.00019 0.00197 -0.00334
Si13 -0.00005 -0.00021 0.00195
Si14 0.00004 0.00243 -0.00262
Si15 -0.00007 -0.00071 -0.00196
Si16 0.00000 0.00010 0.00168
Si17 -0.00012 -0.00050 0.00232
Si18 0.00014 0.00019 -0.00223
Si19 0.00004 -0.00284 0.00223
Si20 -0.00002 0.00174 -0.00220
Si21 0.00011 -0.00138 -0.00074
Si22 0.00010 0.00151 0.00264
Si23 0.00040 -0.00177 0.00295
Si24 -0.00009 -0.00066 -0.00339
Ni1 -0.00010 0.00104 -0.00041
Ni2 0.00020 -0.00111 -0.00017
Ni3 -0.00009 0.00043 -0.00122
Ni4 0.00021 0.00050 -0.00068
Ni5 -0.00008 0.00074 -0.00001
Ni6 0.00002 -0.00078 -0.00033
Ni7 0.00014 0.00184 0.00079
Ni8 -0.00017 0.00014 -0.00353
Ni9 -0.00001 0.00029 0.00099
Ni10 -0.00017 -0.00056 0.00016
Ni11 -0.00044 0.00054 0.00104
Ni12 -0.00004 -0.00155 0.00275
Ni13 -0.00011 0.00056 -0.00066
Ni14 0.00007 -0.00082 -0.00024
Ni15 0.00003 0.00036 -0.00110
Ni16 0.00023 0.00017 -0.00087
Ni17 -0.00002 0.00065 -0.00011
Ni18 0.00001 -0.00038 -0.00034
Ni19 0.00003 -0.00026 0.00361
Ni20 -0.00015 -0.00011 -0.00062
Ni21 0.00014 -0.00038 0.00105
Ni22 -0.00008 -0.00042 0.00074
Ni23 -0.00010 0.00037 -0.00153
Ni24 -0.00048 -0.00051 -0.00110
In1 0.00018 0.00086 -0.00131
In2 -0.00025 -0.00074 0.00121
In3 -0.00078 0.00020 0.00081
In4 -0.01718 -0.00379 -0.00461
In5 -0.00050 -0.00042 -0.00056
In6 0.00024 -0.00129 0.00422
In7 -0.00036 -0.00174 0.00568
In8 0.00057 -0.00352 -0.00104
In9 0.00008 0.00081 -0.00057
In10 -0.00003 -0.00089 0.00146
In11 0.03445 0.00025 0.00004
In12 0.00004 0.00707 0.00053
In13 0.00013 -0.00204 -0.01301
In14 -0.01723 0.00364 0.00448
In15 0.00067 0.00355 0.00107
In16 0.00005 -0.00232 0.00097

In11 moved by 0.00000 0.01500 0.00001
Si1 0.00001 -0.00271 0.00317
Si2 -0.00005 0.00206 -0.00234
Si3 -0.00002 -0.00098 -0.00094
Si4 -0.00003 0.00080 0.00229
Si5 0.00008 -0.00020 0.00258
Si6 0.00002 -0.00010 -0.00205
Si7 0.00003 -0.00247 0.00137
Si8 0.00005 0.00292 -0.00189
Si9 -0.00002 -0.00171 -0.00315
Si10 -0.00018 0.00119 0.00200
Si11 0.00020 0.00050 0.00404
Si12 -0.00011 0.00233 -0.00197
Si13 -0.00003 -0.00018 0.00193
Si14 0.00001 0.00239 -0.00253
Si15 -0.00004 -0.00067 -0.00194
Si16 0.00000 0.00009 0.00172
Si17 -0.00009 -0.00053 0.00232
Si18 0.00012 0.00016 -0.00237
Si19 -0.00005 -0.00301 0.00249
Si20 -0.00001 0.00168 -0.00216
Si21 0.00010 -0.00136 -0.00068
Si22 0.00007 0.00132 0.00222
Si23 0.00010 -0.00140 0.00428
Si24 -0.00009 -0.00069 -0.00336
Ni1 -0.00008 0.00098 -0.00037
Ni2 0.00019 -0.00112 -0.00011
Ni3 -0.00013 0.00055 -0.00112
Ni4 0.00018 0.00057 -0.00087
Ni5 -0.00008 0.00078 -0.00011
Ni6 0.00001 -0.00091 -0.00047
Ni7 0.00015 0.00188 0.00070
Ni8 -0.00011 0.00007 -0.00468
Ni9 -0.00002 0.00031 0.00102
Ni10 -0.00017 -0.00057 0.00012
Ni11 0.00005 0.00007 0.00140
Ni12 -0.00004 -0.00158 0.00272
Ni13 -0.00011 0.00054 -0.00059
Ni14 0.00009 -0.00087 -0.00026
Ni15 0.00002 0.00038 -0.00107
Ni16 0.00023 0.00016 -0.00091
Ni17 -0.00003 0.00052 -0.00023
Ni18 0.00001 -0.00036 -0.00043
Ni19 0.00009 -0.00034 0.00252
Ni20 -0.00014 -0.00008 -0.00075
Ni21 0.00009 -0.00028 0.00117
Ni22 -0.00011 -0.00035 0.00056
Ni23 -0.00010 0.00036 -0.00155
Ni24 0.00001 -0.00098 -0.00078
In1 0.00015 0.00084 -0.00135
In2 -0.00024 -0.00064 0.00111
In3 -0.00016 -0.00009 -0.00056
In4 0.00001 0.02261 -0.02203
In5 0.00013 -0.00070 -0.00192
In6 0.00024 -0.00128 0.00424
In7 -0.00035 -0.00177 0.00571
In8 -0.00006 -0.00415 0.00117
In9 0.00010 0.00092 -0.00064
In10 -0.00005 -0.00091 0.00141
In11 -0.00005 -0.04997 0.03291
In12 0.00003 0.00704 0.00053
In13 0.00013 -0.00209 -0.01299
In14 -0.00001 0.03045 -0.01293
In15 0.00004 0.00286 0.00343
In16 0.00003 -0.00228 0.00094

In11 moved by 0.00000 -0.01500 -0.00001
Si1 0.00001 -0.00268 0.00303
Si2 -0.00004 0.00210 -0.00229
Si3 -0.00003 -0.00102 -0.00095
Si4 -0.00003 0.00071 0.00231
Si5 0.00009 -0.00011 0.00283
Si6 0.00004 -0.00005 -0.00220
Si7 0.00001 -0.00244 0.00131
Si8 0.00005 0.00333 -0.00244
Si9 -0.00002 -0.00139 -0.00232
Si10 -0.00017 0.00122 0.00192
Si11 0.00021 0.00054 0.00400
Si12 -0.00015 0.00163 -0.00469
Si13 -0.00003 -0.00024 0.00198
Si14 0.00001 0.00247 -0.00272
Si15 -0.00003 -0.00076 -0.00197
Si16 -0.00001 0.00010 0.00164
Si17 -0.00009 -0.00048 0.00232
Si18 0.00012 0.00022 -0.00208
Si19 -0.00005 -0.00268 0.00196
Si20 -0.00002 0.00181 -0.00223
Si21 0.00012 -0.00140 -0.00080
Si22 0.00005 0.00169 0.00306
Si23 0.00009 -0.00214 0.00158
Si24 -0.00009 -0.00063 -0.00343
Ni1 -0.00007 0.00110 -0.00047
Ni2 0.00019 -0.00111 -0.00023
Ni3 -0.00014 0.00033 -0.00132
Ni4 0.00018 0.00044 -0.00051
Ni5 -0.00009 0.00070 0.00009
Ni6 0.00000 -0.00065 -0.00018
Ni7 0.00015 0.00179 0.00088
Ni8 -0.00011 0.00022 -0.00238
Ni9 -0.00002 0.00029 0.00096
Ni10 -0.00016 -0.00056 0.00021
Ni11 0.00006 0.00100 0.00068
Ni12 -0.00005 -0.00152 0.00277
Ni13 -0.00011 0.00058 -0.00073
Ni14 0.00009 -0.00078 -0.00023
Ni15 0.00002 0.00034 -0.00113
Ni16 0.00025 0.00018 -0.00084
Ni17 -0.00004 0.00079 0.00002
Ni18 0.00001 -0.00039 -0.00026
Ni19 0.00011 -0.00019 0.00473
Ni20 -0.00016 -0.00015 -0.00049
Ni21 0.00009 -0.00049 0.00094
Ni22 -0.00012 -0.00050 0.00093
Ni23 -0.00009 0.00039 -0.00153
Ni24 0.00002 -0.00004 -0.00142
In1 0.00015 0.00088 -0.00129
In2 -0.00025 -0.00084 0.00131
In3 -0.00015 0.00046 0.00217
In4 0.00003 -0.03074 0.01289
In5 0.00014 -0.00015 0.00080
In6 0.00025 -0.00132 0.00420
In7 -0.00038 -0.00171 0.00566
In8 -0.00008 -0.00281 -0.00338
In9 0.00009 0.00070 -0.00051
In10 -0.00005 -0.00086 0.00152
In11 -0.00006 0.05052 -0.03291
In12 0.00004 0.00711 0.00055
In13 0.00013 -0.00200 -0.01304
In14 0.00000 -0.02267 0.02185
In15 0.00003 0.00418 -0.00114
In16 0.00006 -0.00236 0.00100

In11 moved by 0.00052 0.00051 0.01498
Si1 0.00001 -0.00279 0.00304
Si2 -0.00005 0.00203 -0.00223
Si3 -0.00003 -0.00097 -0.00095
Si4 -0.00003 0.00064 0.00240
Si5 0.00009 -0.00009 0.00247
Si6 0.00003 0.00000 -0.00201
Si7 0.00002 -0.00243 0.00133
Si8 0.00004 0.00305 -0.00133
Si9 -0.00002 -0.00136 -0.00293
Si10 -0.00018 0.00119 0.00198
Si11 0.00020 0.00053 0.00405
Si12 -0.00014 0.00172 -0.00266
Si13 -0.00003 -0.00025 0.00202
Si14 0.00001 0.00231 -0.00266
Si15 -0.00004 -0.00080 -0.00187
Si16 -0.00001 0.00012 0.00166
Si17 -0.00009 -0.00044 0.00243
Si18 0.00012 0.00024 -0.00242
Si19 -0.00005 -0.00288 0.00304
Si20 -0.00002 0.00177 -0.00218
Si21 0.00011 -0.00140 -0.00073
Si22 0.00005 0.00169 0.00245
Si23 0.00008 -0.00209 0.00358
Si24 -0.00009 -0.00065 -0.00336
Ni1 -0.00007 0.00092 -0.00019
Ni2 0.00019 -0.00111 -0.00018
Ni3 -0.00014 0.00046 -0.00141
Ni4 0.00018 0.00048 -0.00128
Ni5 -0.00008 0.00077 -0.00019
Ni6 0.00001 -0.00086 -0.00044
Ni7 0.00015 0.00182 0.00075
Ni8 -0.00010 -0.00061 -0.00512
Ni9 -0.00002 0.00033 0.00098
Ni10 -0.00016 -0.00058 0.00013
Ni11 0.00007 0.00029 0.00070
Ni12 -0.00004 -0.00156 0.00273
Ni13 -0.00011 0.00058 -0.00063
Ni14 0.00010 -0.00094 -0.00004
Ni15 0.00002 0.00039 -0.00112
Ni16 0.00024 0.00014 -0.00091
Ni17 -0.00004 0.00057 -0.00023
Ni18 0.00001 -0.00035 -0.00050
Ni19 0.00011 -0.00106 0.00203
Ni20 -0.00015 -0.00011 -0.00066
Ni21 0.00008 -0.00033 0.00087
Ni22 -0.00011 -0.00046 0.00014
Ni23 -0.00009 0.00037 -0.00155
Ni24 0.00003 -0.00075 -0.00147
In1 0.00015 0.00081 -0.00120
In2 -0.00024 -0.00068 0.00106
In3 -0.00013 -0.00075 0.00230
In4 0.00060 -0.01812 0.00314
In5 0.00016 -0.00140 0.00090
In6 0.00025 -0.00131 0.00422
In7 -0.00037 -0.00172 0.00569
In8 -0.00009 -0.00268 0.00765
In9 0.00010 0.00084 -0.00071
In10 -0.00006 -0.00091 0.00155
In11 -0.00127 0.03144 -0.03238
In12 0.00003 0.00707 0.00051
In13 0.00013 -0.00203 -0.01300
In14 0.00062 -0.01028 0.01144
In15 0.00002 0.00451 0.01030
In16 0.00005 -0.00231 0.00098

In11 moved by -0.00052 -0.00051 -0.01498
Si1 0.00001 -0.00260 0.00316
Si2 -0.00004 0.00213 -0.00240
Si3 -0.00003 -0.00103 -0.00094
Si4 -0.00003 0.00088 0.00220
Si5 0.00009 -0.00021 0.00293
Si6 0.00003 -0.00014 -0.00224
Si7 0.00002 -0.00248 0.00136
Si8 0.00006 0.00319 -0.00302
Si9 -0.00002 -0.00174 -0.00255
Si10 -0.00018 0.00122 0.00195
Si11 0.00020 0.00052 0.00399
Si12 -0.00012 0.00227 -0.00398
Si13 -0.00003 -0.00018 0.00189
Si14 0.00001 0.00255 -0.00258
Si15 -0.00004 -0.00063 -0.00205
Si16 0.00000 0.00008 0.00170
Si17 -0.00010 -0.00057 0.00221
Si18 0.00012 0.00014 -0.00202
Si19 -0.00004 -0.00279 0.00142
Si20 -0.00001 0.00172 -0.00221
Si21 0.00011 -0.00137 -0.00074
Si22 0.00006 0.00132 0.00285
Si23 0.00011 -0.00149 0.00226
Si24 -0.00008 -0.00067 -0.00343
Ni1 -0.00008 0.00117 -0.00064
Ni2 0.00018 -0.00112 -0.00016
Ni3 -0.00013 0.00042 -0.00103
Ni4 0.00018 0.00052 -0.00008
Ni5 -0.00009 0.00072 0.00017
Ni6 0.00000 -0.00071 -0.00022
Ni7 0.00015 0.00185 0.00083
Ni8 -0.00011 0.00091 -0.00193
Ni9 -0.00002 0.00026 0.00100
Ni10 -0.00016 -0.00054 0.00019
Ni11 0.00004 0.00079 0.00140
Ni12 -0.00004 -0.00154 0.00277
Ni13 -0.00012 0.00055 -0.00068
Ni14 0.00009 -0.00070 -0.00045
Ni15 0.00002 0.00033 -0.00107
Ni16 0.00024 0.00019 -0.00084
Ni17 -0.00003 0.00074 0.00000
Ni18 0.00001 -0.00041 -0.00019
Ni19 0.00009 0.00052 0.00521
Ni20 -0.00015 -0.00011 -0.00058
Ni21 0.00009 -0.00044 0.00123
Ni22 -0.00012 -0.00039 0.00133
Ni23 -0.00010 0.00038 -0.00153
Ni24 -0.00001 -0.00027 -0.00076
In1 0.00016 0.00092 -0.00144
In2 -0.00024 -0.00079 0.00136
In3 -0.00018 0.00112 -0.00063
In4 -0.00060 0.01008 -0.01148
In5 0.00011 0.00055 -0.00207
In6 0.00025 -0.00129 0.00422
In7 -0.00037 -0.00176 0.00568
In8 -0.00005 -0.00450 -0.01031
In9 0.00009 0.00079 -0.00043
In10 -0.00005 -0.00086 0.00138
In11 0.00116 -0.03090 0.03238
In12 0.00004 0.00708 0.00057
In13 0.00013 -0.00205 -0.01303
In14 -0.00058 0.01795 -0.00332
In15 0.00005 0.00277 -0.00757
In16 0.00004 -0.00232 0.00096

In12 moved by 0.01500 0.00000 0.00000
Si1 0.00001 -0.00269 0.00309
Si2 -0.00006 0.00207 -0.00231
Si3 -0.00004 -0.00100 -0.00095
Si4 -0.00003 0.00076 0.00230
Si5 0.00011 -0.00015 0.00270
Si6 0.00005 -0.00007 -0.00211
Si7 -0.00001 -0.00245 0.00134
Si8 0.00004 0.00312 -0.00217
Si9 -0.00002 -0.00154 -0.00273
Si10 -0.00016 0.00121 0.00196
Si11 0.00066 0.00053 0.00399
Si12 -0.00014 0.00198 -0.00334
Si13 -0.00002 -0.00021 0.00195
Si14 0.00002 0.00244 -0.00261
Si15 -0.00005 -0.00073 -0.00195
Si16 0.00000 0.00010 0.00168
Si17 -0.00011 -0.00050 0.00230
Si18 0.00013 0.00019 -0.00222
Si19 -0.00004 -0.00285 0.00223
Si20 0.00006 0.00175 -0.00220
Si21 -0.00012 -0.00138 -0.00074
Si22 0.00005 0.00150 0.00266
Si23 0.00010 -0.00177 0.00294
Si24 -0.00006 -0.00066 -0.00340
Ni1 -0.00007 0.00104 -0.00041
Ni2 0.00019 -0.00111 -0.00018
Ni3 -0.00013 0.00043 -0.00122
Ni4 0.00017 0.00051 -0.00068
Ni5 -0.00006 0.00074 -0.00001
Ni6 0.00000 -0.00078 -0.00032
Ni7 0.00006 0.00185 0.00079
Ni8 -0.00011 0.00014 -0.00352
Ni9 0.00019 0.00029 0.00098
Ni10 -0.00029 -0.00057 0.00017
Ni11 0.00006 0.00054 0.00105
Ni12 -0.00027 -0.00156 0.00276
Ni13 -0.00010 0.00056 -0.00065
Ni14 0.00007 -0.00082 -0.00025
Ni15 -0.00017 0.00036 -0.00109
Ni16 0.00027 0.00017 -0.00086
Ni17 -0.00003 0.00066 -0.00011
Ni18 -0.00004 -0.00039 -0.00034
Ni19 0.00010 -0.00026 0.00361
Ni20 -0.00036 -0.00013 -0.00062
Ni21 0.00008 -0.00039 0.00105
Ni22 -0.00010 -0.00042 0.00072
Ni23 -0.00080 0.00038 -0.00153
Ni24 0.00001 -0.00051 -0.00111
In1 0.00015 0.00086 -0.00132
In2 -0.00026 -0.00074 0.00120
In3 -0.00016 0.00019 0.00080
In4 0.00001 -0.00418 -0.00423
In5 0.00014 -0.00043 -0.00056
In6 -0.00397 -0.00129 0.00426
In7 0.00455 -0.00174 0.00567
In8 -0.00007 -0.00350 -0.00108
In9 0.00007 0.00081 -0.00057
In10 -0.00002 -0.00089 0.00147
In11 -0.00006 0.00027 0.00000
In12 -0.01552 0.00681 0.00090
In13 -0.00333 -0.00203 -0.01296
In14 0.00000 0.00399 0.00413
In15 0.00004 0.00355 0.00112
In16 0.01938 -0.00207 0.00055

In12 moved by -0.01500 0.00000 0.00000
Si1 0.00001 -0.00270 0.00310
Si2 -0.00003 0.00208 -0.00232
Si3 -0.00001 -0.00101 -0.00094
Si4 -0.00003 0.00076 0.00230
Si5 0.00007 -0.00016 0.00270
Si6 0.00002 -0.00007 -0.00214
Si7 0.00004 -0.00245 0.00133
Si8 0.00006 0.00312 -0.00216
Si9 -0.00003 -0.00155 -0.00276
Si10 -0.00019 0.00121 0.00196
Si11 -0.00026 0.00053 0.00403
Si12 -0.00012 0.00199 -0.00334
Si13 -0.00004 -0.00021 0.00197
Si14 0.00000 0.00242 -0.00262
Si15 -0.00002 -0.00070 -0.00196
Si16 -0.00001 0.00010 0.00168
Si17 -0.00007 -0.00051 0.00234
Si18 0.00010 0.00018 -0.00223
Si19 -0.00006 -0.00282 0.00222
Si20 -0.00009 0.00173 -0.00219
Si21 0.00034 -0.00138 -0.00071
Si22 0.00006 0.00150 0.00265
Si23 0.00008 -0.00179 0.00293
Si24 -0.00011 -0.00067 -0.00337
Ni1 -0.00008 0.00104 -0.00042
Ni2 0.00018 -0.00111 -0.00017
Ni3 -0.00014 0.00044 -0.00121
Ni4 0.00019 0.00050 -0.00068
Ni5 -0.00011 0.00074 -0.00001
Ni6 0.00001 -0.00079 -0.00033
Ni7 0.00024 0.00183 0.00078
Ni8 -0.00010 0.00014 -0.00351
Ni9 -0.00022 0.00030 0.00100
Ni10 -0.00004 -0.00056 0.00017
Ni11 0.00005 0.00055 0.00105
Ni12 0.00018 -0.00155 0.00274
Ni13 -0.00013 0.00056 -0.00066
Ni14 0.00011 -0.00082 -0.00024
Ni15 0.00022 0.00036 -0.00111
Ni16 0.00021 0.00017 -0.00088
Ni17 -0.00004 0.00065 -0.00011
Ni18 0.00006 -0.00037 -0.00035
Ni19 0.00010 -0.00027 0.00361
Ni20 0.00006 -0.00011 -0.00065
Ni21 0.00009 -0.00038 0.00105
Ni22 -0.00012 -0.00043 0.00075
Ni23 0.00061 0.00035 -0.00155
Ni24 0.00001 -0.00052 -0.00111
In1 0.00016 0.00086 -0.00131
In2 -0.00022 -0.00074 0.00122
In3 -0.00015 0.00020 0.00081
In4 0.00003 -0.00417 -0.00422
In5 0.00013 -0.00044 -0.00056
In6 0.00446 -0.00122 0.00393
In7 -0.00528 -0.00175 0.00585
In8 -0.00007 -0.00350 -0.00108
In9 0.00012 0.00081 -0.00058
In10 -0.00009 -0.00089 0.00147
In11 -0.00005 0.00027 0.00000
In12 0.01559 0.00661 0.00122
In13 0.00359 -0.00202 -0.01296
In14 -0.00001 0.00400 0.00411
In15 0.00004 0.00354 0.00111
In16 -0.01929 -0.00193 0.00035

In12 moved by 0.00000 0.01500 0.00001
Si1 0.00002 -0.00269 0.00319
Si2 -0.00005 0.00228 -0.00246
Si3 -0.00002 -0.00102 -0.00099
Si4 -0.00003 0.00074 0.00230
Si5 0.00009 -0.00019 0.00275
Si6 0.00003 -0.00010 -0.00221
Si7 0.00002 -0.00256 0.00129
Si8 0.00004 0.00313 -0.00224
Si9 -0.00001 -0.00156 -0.00275
Si10 -0.00018 0.00131 0.00333
Si11 0.00021 -0.00039 0.00486
Si12 -0.00013 0.00197 -0.00334
Si13 -0.00003 -0.00018 0.00187
Si14 0.00002 0.00244 -0.00264
Si15 -0.00004 -0.00071 -0.00198
Si16 -0.00001 0.00012 0.00168
Si17 -0.00010 -0.00041 0.00233
Si18 0.00012 0.00021 -0.00227
Si19 -0.00004 -0.00285 0.00226
Si20 -0.00001 0.00135 -0.00232
Si21 0.00012 -0.00136 -0.00123
Si22 0.00005 0.00153 0.00266
Si23 0.00010 -0.00176 0.00285
Si24 -0.00010 0.00109 -0.00266
Ni1 -0.00007 0.00109 -0.00053
Ni2 0.00019 -0.00100 0.00013
Ni3 -0.00013 0.00040 -0.00119
Ni4 0.00018 0.00055 -0.00074
Ni5 -0.00008 0.00073 0.00008
Ni6 0.00000 -0.00078 -0.00022
Ni7 0.00013 0.00045 0.00060
Ni8 -0.00011 0.00012 -0.00340
Ni9 -0.00001 0.00010 0.00118
Ni10 -0.00016 -0.00065 0.00033
Ni11 0.00006 0.00056 0.00104
Ni12 -0.00003 -0.00238 0.00008
Ni13 -0.00011 0.00047 -0.00098
Ni14 0.00008 -0.00081 -0.00017
Ni15 0.00002 0.00078 -0.00116
Ni16 0.00023 -0.00012 -0.00052
Ni17 -0.00003 0.00062 -0.00010
Ni18 0.00001 -0.00037 -0.00015
Ni19 0.00011 -0.00027 0.00349
Ni20 -0.00015 0.00057 -0.00047
Ni21 0.00009 -0.00037 0.00104
Ni22 -0.00011 -0.00045 0.00080
Ni23 -0.00010 -0.00025 -0.00124
Ni24 0.00001 -0.00053 -0.00105
In1 0.00015 0.00079 -0.00145
In2 -0.00024 -0.00068 0.00127
In3 -0.00015 0.00018 0.00082
In4 0.00001 -0.00413 -0.00420
In5 0.00013 -0.00045 -0.00058
In6 0.00019 0.03913 -0.00384
In7 -0.00037 -0.00690 0.00765
In8 -0.00007 -0.00347 -0.00105
In9 0.00009 0.00076 -0.00059
In10 -0.00005 -0.00084 0.00148
In11 -0.00005 0.00023 0.00000
In12 0.00012 -0.03856 0.01953
In13 0.00013 0.00024 -0.00478
In14 0.00000 0.00397 0.00410
In15 0.00003 0.00357 0.00112
In16 0.00000 0.00729 -0.02057

In12 moved by 0.00000 -0.01500 -0.00001
Si1 0.00001 -0.00270 0.00300
Si2 -0.00004 0.00188 -0.00218
Si3 -0.00003 -0.00099 -0.00091
Si4 -0.00003 0.00079 0.00230
Si5 0.00009 -0.00012 0.00266
Si6 0.00003 -0.00003 -0.00204
Si7 0.00002 -0.00235 0.00138
Si8 0.00006 0.00311 -0.00209
Si9 -0.00003 -0.00153 -0.00274
Si10 -0.00018 0.00109 0.00062
Si11 0.00019 0.00145 0.00312
Si12 -0.00013 0.00200 -0.00334
Si13 -0.00004 -0.00024 0.00204
Si14 0.00000 0.00242 -0.00259
Si15 -0.00003 -0.00072 -0.00193
Si16 0.00000 0.00008 0.00167
Si17 -0.00009 -0.00061 0.00230
Si18 0.00011 0.00017 -0.00218
Si19 -0.00005 -0.00282 0.00219
Si20 -0.00002 0.00213 -0.00209
Si21 0.00011 -0.00141 -0.00027
Si22 0.00007 0.00147 0.00264
Si23 0.00008 -0.00180 0.00302
Si24 -0.00008 -0.00242 -0.00406
Ni1 -0.00008 0.00100 -0.00030
Ni2 0.00019 -0.00123 -0.00046
Ni3 -0.00014 0.00048 -0.00124
Ni4 0.00018 0.00045 -0.00062
Ni5 -0.00009 0.00075 -0.00010
Ni6 0.00001 -0.00079 -0.00043
Ni7 0.00016 0.00321 0.00095
Ni8 -0.00011 0.00016 -0.00363
Ni9 -0.00003 0.00049 0.00082
Ni10 -0.00017 -0.00047 -0.00001
Ni11 0.00005 0.00053 0.00106
Ni12 -0.00006 -0.00069 0.00540
Ni13 -0.00012 0.00065 -0.00031
Ni14 0.00011 -0.00083 -0.00032
Ni15 0.00002 -0.00005 -0.00103
Ni16 0.00024 0.00047 -0.00123
Ni17 -0.00004 0.00070 -0.00012
Ni18 0.00001 -0.00039 -0.00054
Ni19 0.00009 -0.00026 0.00374
Ni20 -0.00016 -0.00080 -0.00075
Ni21 0.00009 -0.00040 0.00106
Ni22 -0.00011 -0.00040 0.00067
Ni23 -0.00010 0.00101 -0.00182
Ni24 0.00002 -0.00050 -0.00116
In1 0.00016 0.00093 -0.00119
In2 -0.00024 -0.00080 0.00115
In3 -0.00016 0.00021 0.00080
In4 0.00002 -0.00422 -0.00425
In5 0.00013 -0.00042 -0.00054
In6 0.00031 -0.04199 0.01411
In7 -0.00036 0.00337 0.00356
In8 -0.00007 -0.00352 -0.00111
In9 0.00010 0.00087 -0.00055
In10 -0.00006 -0.00094 0.00145
In11 -0.00006 0.00031 0.00000
In12 -0.00006 0.05305 -0.01960
In13 0.00013 -0.00429 -0.02143
In14 0.00000 0.00402 0.00413
In15 0.00004 0.00352 0.00111
In16 0.00009 -0.01205 0.02222

In12 moved by 0.00052 0.00051 0.01498
Si1 0.00002 -0.00261 0.00305
Si2 -0.00004 0.00236 -0.00248
Si3 -0.00003 -0.00097 -0.00080
Si4 -0.00004 0.00074 0.00223
Si5 0.00010 -0.00022 0.00272
Si6 0.00004 0.00001 -0.00205
Si7 0.00001 -0.00276 0.00212
Si8 0.00005 0.00303 -0.00218
Si9 -0.00002 -0.00150 -0.00280
Si10 -0.00018 0.00179 0.00366
Si11 0.00025 -0.00198 0.00417
Si12 -0.00014 0.00199 -0.00331
Si13 -0.00002 -0.00008 0.00185
Si14 0.00000 0.00247 -0.00257
Si15 -0.00003 -0.00066 -0.00192
Si16 0.00000 0.00003 0.00163
Si17 -0.00009 -0.00069 0.00226
Si18 0.00011 0.00006 -0.00203
Si19 -0.00005 -0.00286 0.00226
Si20 -0.00001 0.00161 -0.00229
Si21 0.00010 -0.00113 0.00071
Si22 0.00005 0.00148 0.00264
Si23 0.00010 -0.00180 0.00296
Si24 -0.00009 -0.00132 -0.00132
Ni1 -0.00007 0.00104 -0.00045
Ni2 0.00019 -0.00098 0.00004
Ni3 -0.00013 0.00043 -0.00120
Ni4 0.00018 0.00050 -0.00061
Ni5 -0.00008 0.00079 0.00033
Ni6 0.00000 -0.00089 -0.00013
Ni7 0.00015 0.00256 -0.00279
Ni8 -0.00011 0.00018 -0.00356
Ni9 0.00000 0.00003 -0.00024
Ni10 -0.00017 -0.00075 0.00039
Ni11 0.00006 0.00053 0.00108
Ni12 -0.00004 -0.00244 0.00131
Ni13 -0.00012 0.00053 -0.00030
Ni14 0.00009 -0.00083 -0.00037
Ni15 0.00002 0.00044 -0.00126
Ni16 0.00023 0.00015 -0.00104
Ni17 -0.00004 0.00065 -0.00016
Ni18 0.00002 -0.00030 -0.00043
Ni19 0.00011 -0.00025 0.00365
Ni20 -0.00015 -0.00019 -0.00358
Ni21 0.00009 -0.00040 0.00100
Ni22 -0.00011 -0.00039 0.00068
Ni23 -0.00013 0.00011 -0.00651
Ni24 0.00002 -0.00052 -0.00114
In1 0.00016 0.00080 -0.00161
In2 -0.00024 -0.00072 0.00103
In3 -0.00015 0.00020 0.00080
In4 0.00000 -0.00419 -0.00428
In5 0.00013 -0.00042 -0.00054
In6 0.00024 -0.00841 0.02636
In7 -0.00033 -0.00034 0.01847
In8 -0.00006 -0.00351 -0.00107
In9 0.00010 0.00074 -0.00056
In10 -0.00006 -0.00085 0.00123
In11 -0.00005 0.00026 -0.00003
In12 -0.00060 0.02499 -0.07211
In13 0.00002 0.00844 0.00749
In14 0.00000 0.00403 0.00415
In15 0.00003 0.00352 0.00114
In16 0.00076 -0.02153 0.02628

In12 moved by -0.00052 -0.00051 -0.01498
Si1 0.00001 -0.00278 0.00314
Si2 -0.00005 0.00180 -0.00218
Si3 -0.00002 -0.00104 -0.00109
Si4 -0.00002 0.00078 0.00236
Si5 0.00008 -0.00009 0.00269
Si6 0.00002 -0.00015 -0.00221
Si7 0.00002 -0.00213 0.00054
Si8 0.00005 0.00321 -0.00216
Si9 -0.00002 -0.00159 -0.00269
Si10 -0.00018 0.00060 0.00023
Si11 0.00015 0.00304 0.00382
Si12 -0.00012 0.00198 -0.00337
Si13 -0.00004 -0.00032 0.00207
Si14 0.00002 0.00239 -0.00267
Si15 -0.00004 -0.00077 -0.00200
Si16 0.00000 0.00015 0.00174
Si17 -0.00010 -0.00032 0.00239
Si18 0.00012 0.00031 -0.00242
Si19 -0.00005 -0.00282 0.00219
Si20 -0.00002 0.00189 -0.00210
Si21 0.00012 -0.00163 -0.00221
Si22 0.00006 0.00153 0.00267
Si23 0.00009 -0.00176 0.00291
Si24 -0.00009 -0.00005 -0.00558
Ni1 -0.00008 0.00104 -0.00039
Ni2 0.00018 -0.00126 -0.00036
Ni3 -0.00014 0.00044 -0.00124
Ni4 0.00018 0.00051 -0.00075
Ni5 -0.00008 0.00070 -0.00035
Ni6 0.00001 -0.00068 -0.00052
Ni7 0.00014 0.00116 0.00436
Ni8 -0.00010 0.00010 -0.00346
Ni9 -0.00004 0.00055 0.00223
Ni10 -0.00016 -0.00036 -0.00003
Ni11 0.00005 0.00056 0.00101
Ni12 -0.00004 -0.00064 0.00417
Ni13 -0.00010 0.00060 -0.00101
Ni14 0.00010 -0.00081 -0.00012
Ni15 0.00002 0.00029 -0.00094
Ni16 0.00024 0.00017 -0.00071
Ni17 -0.00003 0.00066 -0.00006
Ni18 0.00001 -0.00045 -0.00026
Ni19 0.00009 -0.00028 0.00358
Ni20 -0.00015 -0.00004 0.00231
Ni21 0.00009 -0.00037 0.00111
Ni22 -0.00012 -0.00046 0.00079
Ni23 -0.00007 0.00064 0.00353
Ni24 0.00001 -0.00050 -0.00107
In1 0.00015 0.00092 -0.00103
In2 -0.00024 -0.00075 0.00139
In3 -0.00017 0.00019 0.00081
In4 0.00003 -0.00416 -0.00417
In5 0.00013 -0.00045 -0.00059
In6 0.00024 0.00561 -0.01766
In7 -0.00039 -0.00293 -0.00668
In8 -0.00008 -0.00348 -0.00110
In9 0.00009 0.00089 -0.00059
In10 -0.00005 -0.00093 0.00169
In11 -0.00006 0.00028 0.00003
In12 0.00075 -0.01103 0.07429
In13 0.00026 -0.01311 -0.03461
In14 -0.00001 0.00396 0.00408
In15 0.00005 0.00357 0.00109
In16 -0.00074 0.01761 -0.02485

In13 moved by 0.01500 0.00000 0.00000
Si1 0.00002 -0.00270 0.00310
Si2 -0.00006 0.00208 -0.00231
Si3 -0.00001 -0.00100 -0.00095
Si4 -0.00004 0.00076 0.00230
Si5 0.00009 -0.00015 0.00270
Si6 -0.00001 -0.00008 -0.00212
Si7 -0.00004 -0.00245 0.00133
Si8 0.00005 0.00312 -0.00217
Si9 -0.00003 -0.00155 -0.00275
Si10 -0.00012 0.00121 0.00196
Si11 0.00018 0.00051 0.00402
Si12 -0.00012 0.00199 -0.00334
Si13 0.00031 -0.00022 0.00197
Si14 0.00000 0.00243 -0.00263
Si15 -0.00006 -0.00071 -0.00196
Si16 -0.00017 0.00010 0.00169
Si17 0.00007 -0.00050 0.00233
Si18 0.00018 0.00018 -0.00223
Si19 -0.00007 -0.00284 0.00222
Si20 0.00079 0.00175 -0.00219
Si21 0.00285 -0.00142 -0.00068
Si22 0.00008 0.00151 0.00265
Si23 0.00008 -0.00177 0.00293
Si24 0.01598 -0.00038 -0.00376
Ni1 -0.00007 0.00104 -0.00042
Ni2 0.00018 -0.00111 -0.00017
Ni3 -0.00014 0.00043 -0.00122
Ni4 0.00018 0.00051 -0.00068
Ni5 -0.00006 0.00074 -0.00001
Ni6 0.00002 -0.00078 -0.00033
Ni7 0.00016 0.00183 0.00081
Ni8 -0.00010 0.00014 -0.00352
Ni9 -0.00003 0.00030 0.00099
Ni10 -0.00016 -0.00056 0.00017
Ni11 0.00005 0.00054 0.00104
Ni12 0.00014 -0.00155 0.00275
Ni13 -0.00008 0.00056 -0.00065
Ni14 0.00011 -0.00082 -0.00024
Ni15 0.00039 0.00036 -0.00111
Ni16 -0.00060 0.00018 -0.00089
Ni17 -0.00008 0.00066 -0.00010
Ni18 -0.00013 -0.00037 -0.00036
Ni19 0.00011 -0.00026 0.00362
Ni20 -0.00420 -0.00012 -0.00060
Ni21 0.00008 -0.00038 0.00105
Ni22 -0.00013 -0.00043 0.00074
Ni23 0.01430 0.00017 -0.00200
Ni24 0.00002 -0.00051 -0.00111
In1 0.00020 0.00087 -0.00132
In2 -0.00028 -0.00074 0.00121
In3 -0.00016 0.00019 0.00081
In4 0.00002 -0.00417 -0.00422
In5 0.00013 -0.00044 -0.00056
In6 0.00019 -0.00132 0.00422
In7 -0.00047 -0.00172 0.00566
In8 -0.00008 -0.00350 -0.00108
In9 -0.00003 0.00082 -0.00059
In10 0.00005 -0.00089 0.00147
In11 -0.00006 0.00027 0.00000
In12 -0.00343 0.00705 0.00046
In13 -0.05045 -0.00166 -0.01247
In14 -0.00001 0.00400 0.00412
In15 0.00004 0.00355 0.00111
In16 0.02436 -0.00270 0.00128

In13 moved by -0.01500 0.00000 0.00000
Si1 0.00001 -0.00269 0.00310
Si2 -0.00003 0.00208 -0.00232
Si3 -0.00005 -0.00100 -0.00095
Si4 -0.00003 0.00076 0.00230
Si5 0.00008 -0.00015 0.00270
Si6 0.00007 -0.00006 -0.00213
Si7 0.00007 -0.00245 0.00133
Si8 0.00005 0.00312 -0.00217
Si9 -0.00002 -0.00155 -0.00274
Si10 -0.00024 0.00121 0.00196
Si11 0.00022 0.00052 0.00400
Si12 -0.00014 0.00198 -0.00334
Si13 -0.00038 -0.00021 0.00196
Si14 0.00002 0.00243 -0.00261
Si15 -0.00001 -0.00072 -0.00195
Si16 0.00016 0.00010 0.00169
Si17 -0.00026 -0.00051 0.00231
Si18 0.00005 0.00019 -0.00222
Si19 -0.00003 -0.00284 0.00223
Si20 -0.00082 0.00175 -0.00219
Si21 -0.00263 -0.00141 -0.00068
Si22 0.00004 0.00150 0.00265
Si23 0.00011 -0.00178 0.00294
Si24 -0.01615 -0.00035 -0.00375
Ni1 -0.00008 0.00104 -0.00042
Ni2 0.00019 -0.00112 -0.00018
Ni3 -0.00013 0.00044 -0.00122
Ni4 0.00017 0.00050 -0.00068
Ni5 -0.00011 0.00074 0.00000
Ni6 -0.00001 -0.00079 -0.00032
Ni7 0.00014 0.00184 0.00080
Ni8 -0.00012 0.00015 -0.00352
Ni9 -0.00001 0.00029 0.00100
Ni10 -0.00017 -0.00057 0.00017
Ni11 0.00006 0.00054 0.00105
Ni12 -0.00023 -0.00155 0.00275
Ni13 -0.00015 0.00056 -0.00067
Ni14 0.00007 -0.00082 -0.00025
Ni15 -0.00034 0.00037 -0.00110
Ni16 0.00107 0.00017 -0.00088
Ni17 0.00001 0.00066 -0.00012
Ni18 0.00016 -0.00037 -0.00033
Ni19 0.00009 -0.00026 0.00360
Ni20 0.00390 -0.00014 -0.00057
Ni21 0.00009 -0.00038 0.00105
Ni22 -0.00009 -0.00042 0.00073
Ni23 -0.01449 0.00017 -0.00206
Ni24 0.00001 -0.00051 -0.00111
In1 0.00011 0.00086 -0.00132
In2 -0.00020 -0.00074 0.00121
In3 -0.00016 0.00021 0.00081
In4 0.00002 -0.00418 -0.00422
In5 0.00013 -0.00043 -0.00056
In6 0.00030 -0.00128 0.00423
In7 -0.00026 -0.00175 0.00567
In8 -0.00007 -0.00350 -0.00109
In9 0.00022 0.00081 -0.00056
In10 -0.00015 -0.00089 0.00146
In11 -0.00005 0.00027 0.00000
In12 0.00350 0.00704 0.00046
In13 0.05072 -0.00178 -0.01236
In14 0.00000 0.00399 0.00412
In15 0.00003 0.00354 0.00112
In16 -0.02427 -0.00262 0.00120

In13 moved by 0.00000 0.01500 0.00001
Si1 0.00002 -0.00269 0.00314
Si2 -0.00005 0.00219 -0.00216
Si3 -0.00002 -0.00105 -0.00091
Si4 -0.00003 0.00072 0.00232
Si5 0.00009 -0.00013 0.00269
Si6 0.00003 -0.00007 -0.00222
Si7 0.00002 -0.00264 0.00180
Si8 0.00006 0.00312 -0.00211
Si9 -0.00002 -0.00153 -0.00273
Si10 -0.00018 0.00112 0.00149
Si11 0.00020 0.00134 0.00445
Si12 -0.00013 0.00197 -0.00333
Si13 -0.00003 -0.00044 0.00206
Si14 0.00001 0.00236 -0.00262
Si15 -0.00003 -0.00073 -0.00184
Si16 -0.00001 0.00035 0.00131
Si17 -0.00008 -0.00059 0.00198
Si18 0.00011 0.00021 -0.00219
Si19 -0.00005 -0.00278 0.00221
Si20 -0.00001 0.00153 -0.00303
Si21 0.00011 0.00395 0.00064
Si22 0.00006 0.00148 0.00263
Si23 0.00009 -0.00182 0.00296
Si24 -0.00008 0.01150 -0.01878
Ni1 -0.00008 0.00104 -0.00034
Ni2 0.00018 -0.00110 -0.00033
Ni3 -0.00013 0.00045 -0.00125
Ni4 0.00018 0.00050 -0.00070
Ni5 -0.00009 0.00066 0.00005
Ni6 0.00001 -0.00080 -0.00042
Ni7 0.00015 0.00165 0.00084
Ni8 -0.00011 0.00017 -0.00360
Ni9 -0.00002 0.00053 0.00088
Ni10 -0.00017 -0.00063 -0.00002
Ni11 0.00006 0.00055 0.00105
Ni12 -0.00004 -0.00151 0.00261
Ni13 -0.00012 0.00062 0.00007
Ni14 0.00010 -0.00086 -0.00032
Ni15 0.00002 0.00043 -0.00129
Ni16 0.00024 0.00031 0.00110
Ni17 -0.00005 0.00061 -0.00001
Ni18 0.00002 -0.00053 0.00004
Ni19 0.00010 -0.00026 0.00364
Ni20 -0.00015 0.00104 -0.00565
Ni21 0.00008 -0.00040 0.00103
Ni22 -0.00011 -0.00037 0.00070
Ni23 -0.00010 0.00006 0.00473
Ni24 0.00001 -0.00046 -0.00115
In1 0.00016 0.00085 -0.00134
In2 -0.00025 -0.00074 0.00121
In3 -0.00015 0.00022 0.00082
In4 0.00002 -0.00418 -0.00421
In5 0.00013 -0.00045 -0.00054
In6 0.00026 -0.00076 0.00354
In7 -0.00037 -0.00193 0.00642
In8 -0.00007 -0.00348 -0.00109
In9 0.00011 0.00078 -0.00056
In10 -0.00007 -0.00103 0.00136
In11 -0.00006 0.00023 0.00001
In12 0.00003 0.00932 0.01139
In13 0.00017 -0.07084 -0.00330
In14 0.00000 0.00399 0.00412
In15 0.00003 0.00358 0.00111
In16 0.00001 0.04532 -0.00836

In13 moved by 0.00000 -0.01500 -0.00001
Si1 0.00001 -0.00270 0.00306
Si2 -0.00004 0.00196 -0.00248
Si3 -0.00004 -0.00096 -0.00098
Si4 -0.00003 0.00080 0.00228
Si5 0.00009 -0.00018 0.00272
Si6 0.00004 -0.00007 -0.00203
Si7 0.00002 -0.00226 0.00087
Si8 0.00005 0.00312 -0.00222
Si9 -0.00002 -0.00156 -0.00276
Si10 -0.00017 0.00129 0.00244
Si11 0.00021 -0.00029 0.00359
Si12 -0.00013 0.00200 -0.00335
Si13 -0.00004 0.00003 0.00187
Si14 0.00001 0.00250 -0.00262
Si15 -0.00004 -0.00070 -0.00207
Si16 0.00000 -0.00015 0.00205
Si17 -0.00010 -0.00042 0.00267
Si18 0.00012 0.00016 -0.00226
Si19 -0.00005 -0.00290 0.00224
Si20 -0.00001 0.00194 -0.00137
Si21 0.00011 -0.00668 -0.00218
Si22 0.00006 0.00152 0.00267
Si23 0.00009 -0.00174 0.00291
Si24 -0.00009 -0.01268 0.01169
Ni1 -0.00006 0.00104 -0.00050
Ni2 0.00019 -0.00113 -0.00001
Ni3 -0.00014 0.00042 -0.00119
Ni4 0.00018 0.00050 -0.00065
Ni5 -0.00008 0.00083 -0.00007
Ni6 0.00000 -0.00077 -0.00023
Ni7 0.00014 0.00202 0.00076
Ni8 -0.00011 0.00012 -0.00343
Ni9 -0.00001 0.00005 0.00110
Ni10 -0.00016 -0.00049 0.00035
Ni11 0.00005 0.00054 0.00104
Ni12 -0.00005 -0.00159 0.00289
Ni13 -0.00011 0.00050 -0.00139
Ni14 0.00008 -0.00078 -0.00017
Ni15 0.00003 0.00028 -0.00091
Ni16 0.00024 0.00005 -0.00286
Ni17 -0.00002 0.00070 -0.00021
Ni18 0.00001 -0.00023 -0.00073
Ni19 0.00009 -0.00027 0.00359
Ni20 -0.00016 -0.00135 0.00451
Ni21 0.00009 -0.00037 0.00107
Ni22 -0.00012 -0.00049 0.00077
Ni23 -0.00009 0.00086 -0.00802
Ni24 0.00001 -0.00057 -0.00106
In1 0.00015 0.00088 -0.00131
In2 -0.00023 -0.00075 0.00122
In3 -0.00016 0.00018 0.00079
In4 0.00001 -0.00417 -0.00424
In5 0.00014 -0.00043 -0.00058
In6 0.00023 -0.00188 0.00486
In7 -0.00036 -0.00156 0.00493
In8 -0.00008 -0.00352 -0.00107
In9 0.00008 0.00086 -0.00060
In10 -0.00004 -0.00076 0.00158
In11 -0.00005 0.00032 -0.00001
In12 0.00004 0.00479 -0.01003
In13 0.00009 0.06691 -0.02331
In14 -0.00001 0.00400 0.00412
In15 0.00004 0.00351 0.00112
In16 0.00008 -0.05030 0.01110

In13 moved by 0.00052 0.00051 0.01498
Si1 0.00000 -0.00272 0.00311
Si2 -0.00004 0.00218 -0.00245
Si3 -0.00003 -0.00113 -0.00090
Si4 -0.00002 0.00079 0.00225
Si5 0.00008 -0.00016 0.00279
Si6 0.00003 -0.00006 -0.00222
Si7 0.00002 -0.00247 0.00127
Si8 0.00005 0.00313 -0.00215
Si9 -0.00003 -0.00156 -0.00276
Si10 -0.00017 0.00120 0.00224
Si11 0.00018 0.00051 0.00457
Si12 -0.00012 0.00198 -0.00334
Si13 -0.00003 -0.00114 0.00263
Si14 0.00002 0.00242 -0.00248
Si15 -0.00004 -0.00070 -0.00187
Si16 -0.00001 0.00026 0.00201
Si17 -0.00010 -0.00032 0.00206
Si18 0.00013 0.00014 -0.00245
Si19 -0.00005 -0.00285 0.00206
Si20 0.00001 0.00173 0.00092
Si21 0.00021 0.00014 0.00736
Si22 0.00006 0.00150 0.00254
Si23 0.00009 -0.00171 0.00299
Si24 0.00045 -0.01316 0.00833
Ni1 -0.00007 0.00100 -0.00044
Ni2 0.00019 -0.00124 0.00002
Ni3 -0.00014 0.00045 -0.00123
Ni4 0.00018 0.00051 -0.00073
Ni5 -0.00008 0.00071 -0.00024
Ni6 0.00001 -0.00070 -0.00037
Ni7 0.00015 0.00186 0.00058
Ni8 -0.00010 0.00015 -0.00348
Ni9 -0.00001 0.00048 0.00135
Ni10 -0.00017 -0.00050 0.00001
Ni11 0.00005 0.00051 0.00105
Ni12 -0.00004 -0.00141 0.00210
Ni13 -0.00011 0.00057 -0.00069
Ni14 0.00009 -0.00082 -0.00031
Ni15 0.00004 0.00043 -0.00133
Ni16 0.00021 0.00062 -0.00178
Ni17 -0.00003 0.00071 -0.00009
Ni18 0.00000 -0.00015 -0.00038
Ni19 0.00010 -0.00029 0.00364
Ni20 -0.00030 -0.00586 0.02757
Ni21 0.00010 -0.00032 0.00111
Ni22 -0.00012 -0.00050 0.00075
Ni23 0.00038 0.00912 0.01354
Ni24 0.00001 -0.00054 -0.00110
In1 0.00014 0.00088 -0.00131
In2 -0.00023 -0.00073 0.00131
In3 -0.00017 0.00022 0.00091
In4 0.00003 -0.00416 -0.00418
In5 0.00013 -0.00045 -0.00060
In6 0.00022 -0.00294 0.00520
In7 -0.00035 -0.00088 0.00572
In8 -0.00008 -0.00350 -0.00111
In9 0.00008 0.00087 -0.00063
In10 -0.00003 -0.00093 0.00152
In11 -0.00006 0.00030 0.00002
In12 -0.00010 0.01576 0.02229
In13 -0.00160 0.00508 -0.09984
In14 -0.00001 0.00398 0.00408
In15 0.00005 0.00352 0.00113
In16 0.00094 -0.00982 -0.00053

In13 moved by -0.00052 -0.00051 -0.01498
Si1 0.00002 -0.00267 0.00309
Si2 -0.00005 0.00197 -0.00219
Si3 -0.00003 -0.00087 -0.00098
Si4 -0.00004 0.00073 0.00234
Si5 0.00010 -0.00015 0.00262
Si6 0.00003 -0.00009 -0.00203
Si7 0.00002 -0.00245 0.00141
Si8 0.00005 0.00311 -0.00218
Si9 -0.00002 -0.00154 -0.00273
Si10 -0.00019 0.00122 0.00168
Si11 0.00022 0.00053 0.00349
Si12 -0.00014 0.00199 -0.00333
Si13 -0.00003 0.00072 0.00129
Si14 0.00000 0.00244 -0.00275
Si15 -0.00003 -0.00073 -0.00205
Si16 0.00000 -0.00006 0.00137
Si17 -0.00009 -0.00069 0.00260
Si18 0.00011 0.00024 -0.00200
Si19 -0.00005 -0.00283 0.00239
Si20 -0.00004 0.00179 -0.00542
Si21 0.00001 -0.00297 -0.00903
Si22 0.00005 0.00151 0.00276
Si23 0.00010 -0.00186 0.00288
Si24 -0.00067 0.01226 -0.01527
Ni1 -0.00007 0.00109 -0.00040
Ni2 0.00019 -0.00099 -0.00036
Ni3 -0.00013 0.00042 -0.00121
Ni4 0.00018 0.00049 -0.00063
Ni5 -0.00009 0.00077 0.00022
Ni6 0.00000 -0.00086 -0.00028
Ni7 0.00015 0.00181 0.00099
Ni8 -0.00012 0.00014 -0.00355
Ni9 -0.00002 0.00011 0.00065
Ni10 -0.00016 -0.00063 0.00032
Ni11 0.00006 0.00058 0.00104
Ni12 -0.00005 -0.00170 0.00339
Ni13 -0.00012 0.00055 -0.00061
Ni14 0.00009 -0.00082 -0.00018
Ni15 0.00001 0.00029 -0.00088
Ni16 0.00026 -0.00028 0.00002
Ni17 -0.00004 0.00059 -0.00013
Ni18 0.00002 -0.00062 -0.00031
Ni19 0.00010 -0.00024 0.00358
Ni20 0.00001 0.00616 -0.03121
Ni21 0.00008 -0.00045 0.00099
Ni22 -0.00010 -0.00036 0.00072
Ni23 -0.00064 -0.00878 -0.01725
Ni24 0.00001 -0.00049 -0.00111
In1 0.00016 0.00084 -0.00133
In2 -0.00025 -0.00075 0.00112
In3 -0.00015 0.00018 0.00071
In4 0.00001 -0.00419 -0.00427
In5 0.00013 -0.00043 -0.00052
In6 0.00027 0.00030 0.00320
In7 -0.00038 -0.00261 0.00558
In8 -0.00007 -0.00350 -0.00105
In9 0.00011 0.00076 -0.00053
In10 -0.00007 -0.00085 0.00141
In11 -0.00005 0.00025 -0.00002
In12 0.00015 -0.00101 -0.01998
In13 0.00195 -0.01029 0.07659
In14 0.00000 0.00401 0.00416
In15 0.00003 0.00357 0.00110
In16 -0.00081 0.00530 0.00208

In14 moved by 0.01500 0.00000 0.00000
Si1 0.00002 -0.00269 0.00309
Si2 -0.00004 0.00210 -0.00231
Si3 -0.00003 -0.00101 -0.00095
Si4 -0.00009 0.00076 0.00230
Si5 0.00012 -0.00016 0.00271
Si6 0.00002 -0.00008 -0.00212
Si7 0.00002 -0.00247 0.00134
Si8 0.00017 0.00312 -0.00217
Si9 0.00003 -0.00155 -0.00275
Si10 -0.00017 0.00121 0.00195
Si11 0.00019 0.00052 0.00402
Si12 0.00022 0.00198 -0.00334
Si13 -0.00003 -0.00022 0.00196
Si14 0.00009 0.00243 -0.00261
Si15 -0.00010 -0.00071 -0.00195
Si16 -0.00001 0.00010 0.00168
Si17 -0.00010 -0.00051 0.00232
Si18 0.00015 0.00019 -0.00223
Si19 0.00020 -0.00284 0.00223
Si20 0.00000 0.00175 -0.00219
Si21 0.00010 -0.00139 -0.00074
Si22 -0.00025 0.00151 0.00265
Si23 0.00082 -0.00179 0.00293
Si24 -0.00009 -0.00066 -0.00340
Ni1 -0.00002 0.00104 -0.00041
Ni2 0.00018 -0.00112 -0.00018
Ni3 -0.00006 0.00044 -0.00122
Ni4 0.00020 0.00050 -0.00067
Ni5 -0.00008 0.00074 -0.00001
Ni6 0.00004 -0.00078 -0.00033
Ni7 0.00014 0.00183 0.00081
Ni8 -0.00024 0.00015 -0.00351
Ni9 -0.00002 0.00031 0.00099
Ni10 -0.00017 -0.00056 0.00016
Ni11 -0.00016 0.00054 0.00106
Ni12 -0.00004 -0.00155 0.00275
Ni13 -0.00014 0.00057 -0.00065
Ni14 0.00011 -0.00082 -0.00025
Ni15 0.00004 0.00036 -0.00110
Ni16 0.00023 0.00017 -0.00088
Ni17 -0.00007 0.00065 -0.00011
Ni18 -0.00002 -0.00038 -0.00035
Ni19 0.00047 -0.00026 0.00361
Ni20 -0.00015 -0.00012 -0.00062
Ni21 0.00008 -0.00038 0.00105
Ni22 -0.00011 -0.00043 0.00073
Ni23 -0.00010 0.00037 -0.00154
Ni24 -0.00051 -0.00051 -0.00111
In1 0.00017 0.00087 -0.00132
In2 -0.00026 -0.00074 0.00121
In3 -0.00419 0.00017 0.00069
In4 -0.00331 -0.00416 -0.00412
In5 -0.00042 -0.00044 -0.00056
In6 0.00024 -0.00129 0.00422
In7 -0.00036 -0.00175 0.00568
In8 0.00028 -0.00350 -0.00108
In9 0.00011 0.00081 -0.00058
In10 -0.00006 -0.00089 0.00147
In11 0.01717 0.00061 -0.00035
In12 0.00004 0.00708 0.00054
In13 0.00013 -0.00204 -0.01302
In14 -0.02568 0.00396 0.00405
In15 0.01522 0.00324 0.00153
In16 0.00005 -0.00232 0.00099

In14 moved by -0.01500 0.00000 0.00000
Si1 0.00000 -0.00270 0.00311
Si2 -0.00005 0.00206 -0.00232
Si3 -0.00002 -0.00100 -0.00094
Si4 0.00003 0.00076 0.00230
Si5 0.00006 -0.00015 0.00270
Si6 0.00004 -0.00006 -0.00213
Si7 0.00002 -0.00244 0.00134
Si8 -0.00006 0.00312 -0.00218
Si9 -0.00007 -0.00155 -0.00276
Si10 -0.00019 0.00120 0.00198
Si11 0.00021 0.00052 0.00403
Si12 -0.00048 0.00200 -0.00334
Si13 -0.00003 -0.00021 0.00195
Si14 -0.00007 0.00243 -0.00262
Si15 0.00003 -0.00072 -0.00196
Si16 0.00000 0.00010 0.00168
Si17 -0.00009 -0.00050 0.00231
Si18 0.00008 0.00019 -0.00222
Si19 -0.00030 -0.00283 0.00224
Si20 -0.00003 0.00174 -0.00220
Si21 0.00012 -0.00138 -0.00074
Si22 0.00036 0.00150 0.00266
Si23 -0.00064 -0.00180 0.00295
Si24 -0.00008 -0.00066 -0.00338
Ni1 -0.00012 0.00104 -0.00042
Ni2 0.00019 -0.00112 -0.00017
Ni3 -0.00021 0.00044 -0.00121
Ni4 0.00016 0.00050 -0.00068
Ni5 -0.00009 0.00074 0.00000
Ni6 -0.00003 -0.00079 -0.00032
Ni7 0.00016 0.00184 0.00077
Ni8 0.00002 0.00014 -0.00350
Ni9 -0.00002 0.00029 0.00099
Ni10 -0.00016 -0.00056 0.00016
Ni11 0.00027 0.00055 0.00105
Ni12 -0.00004 -0.00155 0.00274
Ni13 -0.00009 0.00055 -0.00065
Ni14 0.00008 -0.00082 -0.00024
Ni15 0.00001 0.00036 -0.00110
Ni16 0.00025 0.00017 -0.00087
Ni17 0.00000 0.00066 -0.00012
Ni18 0.00004 -0.00038 -0.00034
Ni19 -0.00027 -0.00025 0.00359
Ni20 -0.00015 -0.00011 -0.00062
Ni21 0.00010 -0.00039 0.00105
Ni22 -0.00012 -0.00043 0.00073
Ni23 -0.00009 0.00038 -0.00154
Ni24 0.00053 -0.00051 -0.00111
In1 0.00014 0.00085 -0.00132
In2 -0.00022 -0.00073 0.00121
In3 0.00388 0.00018 0.00067
In4 0.00334 -0.00417 -0.00413
In5 0.00068 -0.00045 -0.00055
In6 0.00026 -0.00130 0.00422
In7 -0.00037 -0.00174 0.00569
In8 -0.00042 -0.00348 -0.00107
In9 0.00008 0.00081 -0.00056
In10 -0.00005 -0.00088 0.00146
In11 -0.01728 0.00063 -0.00037
In12 0.00003 0.00708 0.00053
In13 0.00013 -0.00205 -0.01301
In14 0.02566 0.00392 0.00416
In15 -0.01515 0.00326 0.00148
In16 0.00004 -0.00232 0.00096

In14 moved by 0.00000 0.01500 0.00001
Si1 0.00002 -0.00276 0.00306
Si2 -0.00004 0.00212 -0.00228
Si3 -0.00004 -0.00107 -0.00088
Si4 -0.00004 0.00074 0.00232
Si5 0.00010 -0.00010 0.00271
Si6 0.00005 0.00004 -0.00215
Si7 0.00001 -0.00249 0.00134
Si8 0.00005 0.00301 -0.00182
Si9 -0.00002 -0.00143 -0.00289
Si10 -0.00017 0.00123 0.00197
Si11 0.00020 0.00052 0.00401
Si12 -0.00015 0.00236 -0.00378
Si13 -0.00002 -0.00017 0.00198
Si14 0.00000 0.00267 -0.00287
Si15 -0.00003 -0.00075 -0.00184
Si16 -0.00001 0.00008 0.00160
Si17 -0.00009 -0.00049 0.00239
Si18 0.00012 0.00014 -0.00214
Si19 -0.00005 -0.00292 0.00169
Si20 -0.00002 0.00172 -0.00225
Si21 0.00012 -0.00136 -0.00075
Si22 0.00004 0.00166 0.00374
Si23 0.00009 -0.00175 0.00249
Si24 -0.00010 -0.00065 -0.00344
Ni1 -0.00006 0.00117 -0.00063
Ni2 0.00019 -0.00114 -0.00018
Ni3 -0.00014 0.00036 -0.00151
Ni4 0.00017 0.00051 -0.00074
Ni5 -0.00009 0.00073 -0.00007
Ni6 0.00001 -0.00078 -0.00017
Ni7 0.00016 0.00182 0.00079
Ni8 -0.00011 -0.00017 -0.00316
Ni9 -0.00003 0.00028 0.00100
Ni10 -0.00016 -0.00055 0.00015
Ni11 0.00005 0.00073 0.00165
Ni12 -0.00005 -0.00151 0.00274
Ni13 -0.00010 0.00054 -0.00060
Ni14 0.00009 -0.00081 -0.00055
Ni15 0.00002 0.00035 -0.00108
Ni16 0.00025 0.00019 -0.00085
Ni17 -0.00004 0.00070 -0.00005
Ni18 0.00001 -0.00038 -0.00038
Ni19 0.00012 0.00001 0.00371
Ni20 -0.00016 -0.00010 -0.00055
Ni21 0.00008 -0.00010 0.00113
Ni22 -0.00012 -0.00066 0.00112
Ni23 -0.00010 0.00035 -0.00151
Ni24 0.00002 -0.00134 -0.00306
In1 0.00016 0.00089 -0.00129
In2 -0.00025 -0.00079 0.00123
In3 -0.00015 0.00072 0.01404
In4 0.00002 -0.00442 0.00508
In5 0.00014 0.00014 0.00036
In6 0.00027 -0.00128 0.00422
In7 -0.00039 -0.00176 0.00566
In8 -0.00009 -0.00362 -0.00104
In9 0.00009 0.00071 -0.00052
In10 -0.00005 -0.00081 0.00154
In11 -0.00006 0.02694 -0.01538
In12 0.00003 0.00705 0.00057
In13 0.00014 -0.00205 -0.01303
In14 0.00001 -0.04009 0.01462
In15 0.00003 0.02011 -0.01640
In16 0.00006 -0.00230 0.00096

In14 moved by 0.00000 -0.01500 -0.00001
Si1 0.00000 -0.00264 0.00313
Si2 -0.00005 0.00203 -0.00235
Si3 -0.00002 -0.00094 -0.00101
Si4 -0.00002 0.00078 0.00227
Si5 0.00008 -0.00020 0.00268
Si6 0.00002 -0.00017 -0.00210
Si7 0.00002 -0.00242 0.00134
Si8 0.00005 0.00323 -0.00252
Si9 -0.00003 -0.00167 -0.00261
Si10 -0.00018 0.00119 0.00195
Si11 0.00020 0.00052 0.00404
Si12 -0.00011 0.00161 -0.00289
Si13 -0.00004 -0.00026 0.00194
Si14 0.00002 0.00221 -0.00236
Si15 -0.00004 -0.00069 -0.00206
Si16 0.00000 0.00012 0.00176
Si17 -0.00010 -0.00051 0.00224
Si18 0.00012 0.00024 -0.00232
Si19 -0.00005 -0.00276 0.00279
Si20 -0.00001 0.00177 -0.00214
Si21 0.00010 -0.00140 -0.00073
Si22 0.00007 0.00134 0.00156
Si23 0.00009 -0.00183 0.00341
Si24 -0.00008 -0.00068 -0.00334
Ni1 -0.00008 0.00091 -0.00019
Ni2 0.00018 -0.00109 -0.00016
Ni3 -0.00013 0.00052 -0.00092
Ni4 0.00019 0.00049 -0.00061
Ni5 -0.00008 0.00075 0.00006
Ni6 0.00000 -0.00079 -0.00048
Ni7 0.00014 0.00184 0.00079
Ni8 -0.00010 0.00047 -0.00389
Ni9 -0.00001 0.00031 0.00098
Ni10 -0.00017 -0.00058 0.00018
Ni11 0.00006 0.00036 0.00045
Ni12 -0.00003 -0.00158 0.00275
Ni13 -0.00012 0.00058 -0.00071
Ni14 0.00009 -0.00084 0.00007
Ni15 0.00003 0.00037 -0.00112
Ni16 0.00023 0.00015 -0.00090
Ni17 -0.00003 0.00061 -0.00018
Ni18 0.00001 -0.00038 -0.00031
Ni19 0.00008 -0.00054 0.00352
Ni20 -0.00015 -0.00013 -0.00069
Ni21 0.00009 -0.00068 0.00097
Ni22 -0.00011 -0.00019 0.00034
Ni23 -0.00009 0.00040 -0.00157
Ni24 0.00001 0.00030 0.00082
In1 0.00015 0.00083 -0.00135
In2 -0.00023 -0.00069 0.00119
In3 -0.00016 -0.00050 -0.01229
In4 0.00002 -0.00376 -0.01359
In5 0.00013 -0.00098 -0.00151
In6 0.00023 -0.00132 0.00422
In7 -0.00034 -0.00172 0.00570
In8 -0.00006 -0.00338 -0.00113
In9 0.00010 0.00091 -0.00062
In10 -0.00006 -0.00096 0.00140
In11 -0.00005 -0.02617 0.01469
In12 0.00004 0.00710 0.00051
In13 0.00013 -0.00204 -0.01299
In14 -0.00002 0.04795 -0.00626
In15 0.00004 -0.01310 0.01915
In16 0.00003 -0.00233 0.00098

In14 moved by 0.00052 0.00051 0.01498
Si1 0.00001 -0.00255 0.00299
Si2 -0.00004 0.00208 -0.00231
Si3 -0.00003 -0.00099 -0.00088
Si4 -0.00003 0.00056 0.00253
Si5 0.00008 -0.00003 0.00272
Si6 0.00004 -0.00014 -0.00222
Si7 0.00002 -0.00245 0.00134
Si8 0.00005 0.00305 -0.00285
Si9 -0.00002 -0.00141 -0.00199
Si10 -0.00018 0.00118 0.00198
Si11 0.00019 0.00051 0.00410
Si12 -0.00011 0.00255 -0.00411
Si13 -0.00003 -0.00019 0.00193
Si14 0.00002 0.00207 -0.00307
Si15 -0.00004 -0.00055 -0.00229
Si16 -0.00001 0.00016 0.00158
Si17 -0.00009 -0.00061 0.00252
Si18 0.00012 0.00008 -0.00222
Si19 -0.00004 -0.00259 0.00227
Si20 -0.00001 0.00172 -0.00224
Si21 0.00011 -0.00136 -0.00079
Si22 0.00005 0.00197 0.00410
Si23 0.00012 -0.00297 0.00635
Si24 -0.00009 -0.00064 -0.00338
Ni1 -0.00007 0.00090 -0.00076
Ni2 0.00018 -0.00106 -0.00016
Ni3 -0.00013 0.00060 -0.00087
Ni4 0.00018 0.00044 -0.00022
Ni5 -0.00008 0.00065 0.00003
Ni6 -0.00001 -0.00070 -0.00024
Ni7 0.00015 0.00184 0.00073
Ni8 -0.00010 -0.00020 -0.00329
Ni9 -0.00002 0.00030 0.00101
Ni10 -0.00017 -0.00054 0.00015
Ni11 0.00005 0.00031 -0.00117
Ni12 -0.00005 -0.00153 0.00271
Ni13 -0.00011 0.00051 -0.00065
Ni14 0.00009 -0.00085 0.00037
Ni15 0.00002 0.00037 -0.00113
Ni16 0.00024 0.00018 -0.00081
Ni17 -0.00003 0.00070 -0.00020
Ni18 0.00001 -0.00038 -0.00029
Ni19 0.00010 0.00019 0.00103
Ni20 -0.00016 -0.00010 -0.00057
Ni21 0.00009 -0.00013 0.00128
Ni22 -0.00011 -0.00028 0.00070
Ni23 -0.00009 0.00034 -0.00152
Ni24 -0.00001 -0.00064 -0.00632
In1 0.00014 0.00068 -0.00135
In2 -0.00023 -0.00059 0.00121
In3 -0.00033 0.01426 0.04152
In4 -0.00008 0.00476 0.02852
In5 0.00012 0.00042 -0.00167
In6 0.00023 -0.00131 0.00423
In7 -0.00035 -0.00173 0.00568
In8 -0.00006 -0.00364 -0.00079
In9 0.00010 0.00069 -0.00067
In10 -0.00005 -0.00085 0.00141
In11 0.00052 -0.01609 0.00751
In12 0.00004 0.00706 0.00058
In13 0.00013 -0.00204 -0.01306
In14 -0.00092 0.01293 -0.08634
In15 0.00061 -0.01261 0.01642
In16 0.00004 -0.00234 0.00094

In14 moved by -0.00052 -0.00051 -0.01498
Si1 0.00002 -0.00284 0.00320
Si2 -0.00005 0.00208 -0.00232
Si3 -0.00003 -0.00102 -0.00101
Si4 -0.00003 0.00095 0.00207
Si5 0.00010 -0.00027 0.00269
Si6 0.00003 -0.00001 -0.00203
Si7 0.00002 -0.00246 0.00134
Si8 0.00005 0.00319 -0.00149
Si9 -0.00002 -0.00169 -0.00348
Si10 -0.00018 0.00123 0.00195
Si11 0.00021 0.00053 0.00394
Si12 -0.00015 0.00143 -0.00259
Si13 -0.00003 -0.00024 0.00199
Si14 0.00000 0.00279 -0.00217
Si15 -0.00004 -0.00088 -0.00162
Si16 0.00000 0.00004 0.00177
Si17 -0.00009 -0.00041 0.00212
Si18 0.00012 0.00030 -0.00223
Si19 -0.00006 -0.00308 0.00222
Si20 -0.00002 0.00177 -0.00215
Si21 0.00011 -0.00141 -0.00069
Si22 0.00007 0.00104 0.00118
Si23 0.00007 -0.00061 -0.00039
Si24 -0.00009 -0.00068 -0.00340
Ni1 -0.00007 0.00119 -0.00007
Ni2 0.00019 -0.00116 -0.00020
Ni3 -0.00014 0.00027 -0.00157
Ni4 0.00018 0.00056 -0.00114
Ni5 -0.00008 0.00083 -0.00004
Ni6 0.00002 -0.00087 -0.00041
Ni7 0.00015 0.00184 0.00085
Ni8 -0.00011 0.00049 -0.00375
Ni9 -0.00002 0.00029 0.00097
Ni10 -0.00016 -0.00059 0.00018
Ni11 0.00006 0.00079 0.00327
Ni12 -0.00004 -0.00157 0.00278
Ni13 -0.00011 0.00062 -0.00066
Ni14 0.00009 -0.00079 -0.00084
Ni15 0.00002 0.00036 -0.00106
Ni16 0.00024 0.00016 -0.00094
Ni17 -0.00004 0.00062 -0.00002
Ni18 0.00001 -0.00038 -0.00040
Ni19 0.00010 -0.00069 0.00623
Ni20 -0.00015 -0.00014 -0.00067
Ni21 0.00009 -0.00066 0.00081
Ni22 -0.00012 -0.00055 0.00076
Ni23 -0.00010 0.00041 -0.00156
Ni24 0.00003 -0.00037 0.00413
In1 0.00016 0.00104 -0.00129
In2 -0.00025 -0.00089 0.00121
In3 0.00000 -0.01308 -0.03787
In4 0.00013 -0.01372 -0.03884
In5 0.00015 -0.00125 0.00061
In6 0.00026 -0.00129 0.00421
In7 -0.00038 -0.00176 0.00569
In8 -0.00008 -0.00338 -0.00137
In9 0.00009 0.00093 -0.00048
In10 -0.00005 -0.00092 0.00152
In11 -0.00068 0.01685 -0.00741
In12 0.00003 0.00709 0.00050
In13 0.00013 -0.00204 -0.01297
In14 0.00091 -0.00496 0.09398
In15 -0.00049 0.01926 -0.01403
In16 0.00005 -0.00229 0.00100

In15 moved by 0.01500 0.00000 0.00000
Si1 0.00002 -0.00269 0.00310
Si2 -0.00005 0.00208 -0.00231
Si3 -0.00004 -0.00100 -0.00094
Si4 -0.00004 0.00076 0.00230
Si5 0.00006 -0.00015 0.00270
Si6 0.00002 -0.00007 -0.00212
Si7 0.00001 -0.00245 0.00134
Si8 0.00006 0.00312 -0.00217
Si9 0.00004 -0.00155 -0.00275
Si10 -0.00018 0.00120 0.00196
Si11 0.00021 0.00052 0.00402
Si12 -0.00042 0.00199 -0.00334
Si13 -0.00001 -0.00021 0.00196
Si14 -0.00008 0.00243 -0.00262
Si15 0.00001 -0.00072 -0.00195
Si16 0.00000 0.00010 0.00168
Si17 -0.00006 -0.00050 0.00232
Si18 0.00009 0.00019 -0.00222
Si19 0.00009 -0.00284 0.00223
Si20 0.00000 0.00174 -0.00219
Si21 0.00010 -0.00138 -0.00074
Si22 0.00017 0.00149 0.00265
Si23 0.00168 -0.00178 0.00286
Si24 -0.00010 -0.00066 -0.00339
Ni1 -0.00009 0.00105 -0.00042
Ni2 0.00019 -0.00112 -0.00018
Ni3 -0.00012 0.00043 -0.00122
Ni4 0.00019 0.00050 -0.00068
Ni5 -0.00006 0.00074 -0.00002
Ni6 0.00004 -0.00079 -0.00032
Ni7 0.00015 0.00184 0.00079
Ni8 -0.00007 0.00014 -0.00351
Ni9 -0.00001 0.00030 0.00099
Ni10 -0.00016 -0.00056 0.00016
Ni11 -0.00010 0.00055 0.00105
Ni12 -0.00005 -0.00155 0.00275
Ni13 -0.00011 0.00057 -0.00066
Ni14 0.00013 -0.00083 -0.00025
Ni15 0.00002 0.00036 -0.00110
Ni16 0.00023 0.00017 -0.00087
Ni17 -0.00003 0.00066 -0.00011
Ni18 0.00002 -0.00038 -0.00034
Ni19 0.00018 -0.00025 0.00366
Ni20 -0.00016 -0.00012 -0.00062
Ni21 0.00030 -0.00039 0.00106
Ni22 0.00041 -0.00042 0.00073
Ni23 -0.00010 0.00038 -0.00154
Ni24 -0.00074 -0.00051 -0.00111
In1 0.00013 0.00086 -0.00132
In2 -0.00021 -0.00074 0.00120
In3 0.02193 -0.00022 0.00115
In4 0.00036 -0.00417 -0.00425
In5 0.00033 -0.00042 -0.00056
In6 0.00025 -0.00130 0.00422
In7 -0.00037 -0.00174 0.00569
In8 -0.00049 -0.00351 -0.00107
In9 0.00006 0.00081 -0.00057
In10 -0.00001 -0.00089 0.00146
In11 -0.00069 0.00027 0.00004
In12 0.00003 0.00707 0.00053
In13 0.00013 -0.00205 -0.01300
In14 0.01518 0.00426 0.00379
In15 -0.03836 0.00369 0.00114
In16 0.00005 -0.00231 0.00097

In15 moved by -0.01500 0.00000 0.00000
Si1 0.00001 -0.00270 0.00309
Si2 -0.00003 0.00208 -0.00231
Si3 -0.00002 -0.00100 -0.00095
Si4 -0.00003 0.00076 0.00230
Si5 0.00011 -0.00015 0.00270
Si6 0.00004 -0.00007 -0.00213
Si7 0.00003 -0.00246 0.00134
Si8 0.00004 0.00312 -0.00217
Si9 -0.00008 -0.00155 -0.00275
Si10 -0.00018 0.00121 0.00197
Si11 0.00019 0.00052 0.00402
Si12 0.00016 0.00198 -0.00335
Si13 -0.00005 -0.00022 0.00195
Si14 0.00010 0.00243 -0.00261
Si15 -0.00008 -0.00071 -0.00196
Si16 -0.00001 0.00010 0.00168
Si17 -0.00012 -0.00051 0.00232
Si18 0.00015 0.00018 -0.00222
Si19 -0.00018 -0.00284 0.00223
Si20 -0.00003 0.00175 -0.00220
Si21 0.00012 -0.00138 -0.00073
Si22 -0.00006 0.00150 0.00265
Si23 -0.00149 -0.00177 0.00284
Si24 -0.00007 -0.00066 -0.00339
Ni1 -0.00005 0.00104 -0.00042
Ni2 0.00018 -0.00111 -0.00017
Ni3 -0.00016 0.00044 -0.00122
Ni4 0.00017 0.00050 -0.00068
Ni5 -0.00010 0.00074 0.00000
Ni6 -0.00003 -0.00078 -0.00033
Ni7 0.00014 0.00183 0.00079
Ni8 -0.00015 0.00015 -0.00352
Ni9 -0.00002 0.00029 0.00099
Ni10 -0.00017 -0.00056 0.00016
Ni11 0.00021 0.00054 0.00106
Ni12 -0.00004 -0.00155 0.00275
Ni13 -0.00011 0.00055 -0.00065
Ni14 0.00005 -0.00082 -0.00025
Ni15 0.00002 0.00037 -0.00109
Ni16 0.00024 0.00017 -0.00088
Ni17 -0.00004 0.00065 -0.00011
Ni18 0.00000 -0.00037 -0.00034
Ni19 0.00002 -0.00025 0.00365
Ni20 -0.00015 -0.00011 -0.00062
Ni21 -0.00012 -0.00037 0.00106
Ni22 -0.00063 -0.00043 0.00074
Ni23 -0.00009 0.00037 -0.00153
Ni24 0.00076 -0.00052 -0.00112
In1 0.00017 0.00087 -0.00132
In2 -0.00027 -0.00074 0.00122
In3 -0.02224 -0.00026 0.00118
In4 -0.00032 -0.00416 -0.00423
In5 -0.00007 -0.00042 -0.00058
In6 0.00024 -0.00130 0.00422
In7 -0.00036 -0.00174 0.00568
In8 0.00035 -0.00351 -0.00108
In9 0.00013 0.00081 -0.00057
In10 -0.00010 -0.00089 0.00147
In11 0.00058 0.00026 0.00002
In12 0.00003 0.00708 0.00055
In13 0.00013 -0.00204 -0.01302
In14 -0.01519 0.00428 0.00371
In15 0.03844 0.00370 0.00121
In16 0.00004 -0.00232 0.00098

In15 moved by 0.00000 0.01500 0.00001
Si1 0.00001 -0.00271 0.00313
Si2 -0.00004 0.00204 -0.00230
Si3 -0.00003 -0.00098 -0.00090
Si4 -0.00003 0.00077 0.00231
Si5 0.00009 -0.00016 0.00276
Si6 0.00003 -0.00009 -0.00216
Si7 0.00002 -0.00241 0.00128
Si8 0.00005 0.00326 -0.00218
Si9 -0.00003 -0.00163 -0.00250
Si10 -0.00018 0.00119 0.00197
Si11 0.00019 0.00051 0.00404
Si12 -0.00012 0.00184 -0.00351
Si13 -0.00004 -0.00018 0.00188
Si14 0.00002 0.00220 -0.00224
Si15 -0.00003 -0.00066 -0.00216
Si16 0.00000 0.00007 0.00165
Si17 -0.00010 -0.00052 0.00222
Si18 0.00010 0.00012 -0.00204
Si19 -0.00004 -0.00203 0.00293
Si20 -0.00001 0.00177 -0.00219
Si21 0.00011 -0.00140 -0.00072
Si22 0.00005 0.00178 0.00113
Si23 0.00010 0.00134 0.01202
Si24 -0.00008 -0.00066 -0.00335
Ni1 -0.00008 0.00105 -0.00039
Ni2 0.00018 -0.00110 -0.00024
Ni3 -0.00013 0.00028 -0.00125
Ni4 0.00018 0.00059 -0.00073
Ni5 -0.00009 0.00070 0.00001
Ni6 0.00000 -0.00073 -0.00029
Ni7 0.00015 0.00183 0.00080
Ni8 -0.00011 0.00028 -0.00339
Ni9 -0.00002 0.00032 0.00100
Ni10 -0.00016 -0.00058 0.00019
Ni11 0.00006 0.00057 0.00060
Ni12 -0.00003 -0.00153 0.00274
Ni13 -0.00012 0.00054 -0.00057
Ni14 0.00009 -0.00046 -0.00061
Ni15 0.00002 0.00034 -0.00106
Ni16 0.00024 0.00022 -0.00082
Ni17 -0.00004 0.00067 -0.00007
Ni18 0.00002 -0.00041 -0.00029
Ni19 0.00010 -0.00062 0.00445
Ni20 -0.00016 -0.00012 -0.00058
Ni21 0.00009 -0.00061 0.00054
Ni22 -0.00012 -0.00046 0.00033
Ni23 -0.00010 0.00038 -0.00158
Ni24 0.00001 -0.00062 0.00077
In1 0.00015 0.00081 -0.00133
In2 -0.00024 -0.00072 0.00122
In3 -0.00014 0.04202 -0.01224
In4 0.00001 -0.00430 -0.00437
In5 0.00013 -0.00004 -0.00039
In6 0.00024 -0.00134 0.00423
In7 -0.00035 -0.00169 0.00569
In8 -0.00006 -0.00337 -0.00072
In9 0.00010 0.00080 -0.00043
In10 -0.00006 -0.00078 0.00138
In11 -0.00004 -0.00037 0.00086
In12 0.00004 0.00710 0.00052
In13 0.00014 -0.00201 -0.01304
In14 -0.00001 0.02061 -0.01267
In15 0.00002 -0.05831 0.01969
In16 0.00004 -0.00237 0.00097

In15 moved by 0.00000 -0.01500 -0.00001
Si1 0.00002 -0.00268 0.00306
Si2 -0.00005 0.00212 -0.00233
Si3 -0.00003 -0.00102 -0.00099
Si4 -0.00003 0.00075 0.00229
Si5 0.00009 -0.00014 0.00264
Si6 0.00004 -0.00005 -0.00209
Si7 0.00002 -0.00250 0.00140
Si8 0.00005 0.00297 -0.00216
Si9 -0.00002 -0.00146 -0.00299
Si10 -0.00018 0.00122 0.00196
Si11 0.00021 0.00053 0.00400
Si12 -0.00014 0.00213 -0.00316
Si13 -0.00003 -0.00024 0.00204
Si14 0.00001 0.00267 -0.00299
Si15 -0.00004 -0.00078 -0.00174
Si16 -0.00001 0.00012 0.00171
Si17 -0.00009 -0.00050 0.00242
Si18 0.00013 0.00026 -0.00240
Si19 -0.00005 -0.00365 0.00154
Si20 -0.00002 0.00171 -0.00220
Si21 0.00011 -0.00136 -0.00076
Si22 0.00006 0.00122 0.00419
Si23 0.00008 -0.00502 -0.00591
Si24 -0.00009 -0.00066 -0.00343
Ni1 -0.00007 0.00104 -0.00044
Ni2 0.00019 -0.00113 -0.00011
Ni3 -0.00014 0.00060 -0.00117
Ni4 0.00018 0.00042 -0.00063
Ni5 -0.00008 0.00079 -0.00003
Ni6 0.00001 -0.00084 -0.00037
Ni7 0.00015 0.00184 0.00078
Ni8 -0.00011 0.00000 -0.00364
Ni9 -0.00002 0.00028 0.00099
Ni10 -0.00017 -0.00054 0.00013
Ni11 0.00005 0.00052 0.00149
Ni12 -0.00005 -0.00157 0.00276
Ni13 -0.00011 0.00058 -0.00074
Ni14 0.00010 -0.00118 0.00011
Ni15 0.00003 0.00038 -0.00113
Ni16 0.00023 0.00013 -0.00093
Ni17 -0.00003 0.00064 -0.00016
Ni18 0.00000 -0.00034 -0.00040
Ni19 0.00010 0.00006 0.00276
Ni20 -0.00014 -0.00011 -0.00065
Ni21 0.00008 -0.00015 0.00156
Ni22 -0.00011 -0.00038 0.00114
Ni23 -0.00010 0.00037 -0.00150
Ni24 0.00001 -0.00039 -0.00296
In1 0.00016 0.00091 -0.00131
In2 -0.00024 -0.00076 0.00121
In3 -0.00018 -0.04208 0.01486
In4 0.00002 -0.00402 -0.00410
In5 0.00014 -0.00080 -0.00075
In6 0.00026 -0.00126 0.00421
In7 -0.00038 -0.00179 0.00567
In8 -0.00008 -0.00367 -0.00144
In9 0.00009 0.00082 -0.00072
In10 -0.00005 -0.00099 0.00155
In11 -0.00007 0.00095 -0.00092
In12 0.00003 0.00705 0.00056
In13 0.00013 -0.00208 -0.01299
In14 0.00000 -0.01260 0.02036
In15 0.00006 0.06592 -0.01811
In16 0.00005 -0.00226 0.00097

In15 moved by 0.00052 0.00051 0.01498
Si1 0.00002 -0.00251 0.00312
Si2 -0.00004 0.00208 -0.00231
Si3 -0.00003 -0.00100 -0.00098
Si4 -0.00004 0.00081 0.00222
Si5 0.00009 -0.00012 0.00279
Si6 0.00004 -0.00010 -0.00214
Si7 0.00001 -0.00245 0.00132
Si8 0.00006 0.00318 -0.00225
Si9 -0.00002 -0.00165 -0.00242
Si10 -0.00018 0.00122 0.00194
Si11 0.00020 0.00054 0.00401
Si12 -0.00013 0.00177 -0.00377
Si13 -0.00003 -0.00018 0.00189
Si14 0.00000 0.00250 -0.00273
Si15 -0.00003 -0.00082 -0.00187
Si16 0.00000 0.00010 0.00170
Si17 -0.00009 -0.00058 0.00231
Si18 0.00012 0.00011 -0.00190
Si19 -0.00004 -0.00176 0.00295
Si20 -0.00002 0.00170 -0.00224
Si21 0.00011 -0.00137 -0.00078
Si22 0.00006 0.00194 0.00704
Si23 0.00013 0.01133 0.02808
Si24 -0.00008 -0.00064 -0.00338
Ni1 -0.00008 0.00100 -0.00027
Ni2 0.00019 -0.00111 -0.00022
Ni3 -0.00014 0.00039 -0.00136
Ni4 0.00018 0.00043 -0.00063
Ni5 -0.00008 0.00076 0.00012
Ni6 0.00001 -0.00068 -0.00034
Ni7 0.00015 0.00185 0.00082
Ni8 -0.00011 0.00030 -0.00376
Ni9 -0.00002 0.00027 0.00096
Ni10 -0.00016 -0.00057 0.00018
Ni11 0.00005 0.00078 0.00105
Ni12 -0.00004 -0.00157 0.00278
Ni13 -0.00012 0.00057 -0.00061
Ni14 0.00009 -0.00059 -0.00074
Ni15 0.00002 0.00034 -0.00105
Ni16 0.00024 0.00021 -0.00086
Ni17 -0.00004 0.00095 -0.00001
Ni18 0.00002 -0.00040 -0.00024
Ni19 0.00010 -0.00088 0.00618
Ni20 -0.00015 -0.00015 -0.00056
Ni21 0.00010 -0.00088 0.00133
Ni22 -0.00010 -0.00080 0.00128
Ni23 -0.00010 0.00039 -0.00152
Ni24 -0.00001 -0.00324 0.00167
In1 0.00015 0.00089 -0.00132
In2 -0.00024 -0.00080 0.00131
In3 0.00063 -0.01314 0.00234
In4 0.00003 -0.00416 -0.00390
In5 0.00013 -0.00007 -0.00085
In6 0.00025 -0.00129 0.00419
In7 -0.00037 -0.00176 0.00567
In8 -0.00009 -0.00313 -0.00019
In9 0.00009 0.00084 -0.00046
In10 -0.00005 -0.00090 0.00141
In11 -0.00007 0.00245 0.00864
In12 0.00004 0.00708 0.00057
In13 0.00012 -0.00205 -0.01299
In14 0.00051 -0.01296 0.01933
In15 -0.00130 0.01985 -0.06153
In16 0.00005 -0.00234 0.00099

In15 moved by -0.00052 -0.00051 -0.01498
Si1 0.00001 -0.00288 0.00307
Si2 -0.00005 0.00208 -0.00232
Si3 -0.00003 -0.00101 -0.00091
Si4 -0.00003 0.00071 0.00238
Si5 0.00008 -0.00018 0.00262
Si6 0.00003 -0.00004 -0.00210
Si7 0.00002 -0.00246 0.00136
Si8 0.00005 0.00306 -0.00208
Si9 -0.00002 -0.00145 -0.00307
Si10 -0.00018 0.00120 0.00199
Si11 0.00020 0.00050 0.00403
Si12 -0.00013 0.00222 -0.00291
Si13 -0.00004 -0.00025 0.00203
Si14 0.00002 0.00237 -0.00252
Si15 -0.00004 -0.00061 -0.00203
Si16 -0.00001 0.00009 0.00166
Si17 -0.00009 -0.00043 0.00233
Si18 0.00012 0.00026 -0.00255
Si19 -0.00005 -0.00393 0.00152
Si20 -0.00001 0.00178 -0.00216
Si21 0.00011 -0.00140 -0.00070
Si22 0.00006 0.00108 -0.00167
Si23 0.00004 -0.01408 -0.02055
Si24 -0.00009 -0.00068 -0.00340
Ni1 -0.00007 0.00109 -0.00056
Ni2 0.00018 -0.00112 -0.00013
Ni3 -0.00014 0.00049 -0.00108
Ni4 0.00018 0.00057 -0.00073
Ni5 -0.00008 0.00072 -0.00014
Ni6 0.00000 -0.00089 -0.00031
Ni7 0.00014 0.00182 0.00076
Ni8 -0.00010 -0.00002 -0.00328
Ni9 -0.00002 0.00033 0.00102
Ni10 -0.00016 -0.00056 0.00014
Ni11 0.00006 0.00031 0.00103
Ni12 -0.00004 -0.00153 0.00271
Ni13 -0.00011 0.00055 -0.00069
Ni14 0.00010 -0.00106 0.00024
Ni15 0.00002 0.00038 -0.00115
Ni16 0.00023 0.00013 -0.00090
Ni17 -0.00004 0.00036 -0.00022
Ni18 0.00001 -0.00036 -0.00045
Ni19 0.00010 0.00034 0.00116
Ni20 -0.00015 -0.00008 -0.00068
Ni21 0.00007 0.00012 0.00079
Ni22 -0.00012 -0.00006 0.00022
Ni23 -0.00010 0.00036 -0.00155
Ni24 0.00004 0.00203 -0.00356
In1 0.00016 0.00084 -0.00132
In2 -0.00024 -0.00068 0.00111
In3 -0.00090 0.01354 -0.00102
In4 0.00001 -0.00421 -0.00458
In5 0.00013 -0.00079 -0.00027
In6 0.00024 -0.00131 0.00425
In7 -0.00036 -0.00173 0.00570
In8 -0.00006 -0.00387 -0.00195
In9 0.00010 0.00078 -0.00069
In10 -0.00006 -0.00087 0.00152
In11 -0.00003 -0.00206 -0.00913
In12 0.00003 0.00707 0.00051
In13 0.00014 -0.00204 -0.01303
In14 -0.00057 0.02143 -0.01121
In15 0.00138 -0.01371 0.06248
In16 0.00004 -0.00229 0.00096

In16 moved by 0.01500 0.00000 0.00000
Si1 0.00001 -0.00270 0.00310
Si2 -0.00005 0.00208 -0.00232
Si3 -0.00005 -0.00100 -0.00095
Si4 -0.00002 0.00076 0.00230
Si5 0.00007 -0.00015 0.00270
Si6 0.00005 -0.00007 -0.00214
Si7 -0.00001 -0.00245 0.00133
Si8 0.00005 0.00312 -0.00217
Si9 -0.00002 -0.00155 -0.00275
Si10 -0.00018 0.00120 0.00195
Si11 0.00071 0.00052 0.00402
Si12 -0.00013 0.00198 -0.00334
Si13 0.00002 -0.00020 0.00195
Si14 0.00000 0.00243 -0.00261
Si15 -0.00003 -0.00071 -0.00195
Si16 -0.00005 0.00009 0.00167
Si17 -0.00010 -0.00051 0.00231
Si18 0.00006 0.00019 -0.00222
Si19 -0.00005 -0.00284 0.00223
Si20 0.00015 0.00173 -0.00217
Si21 0.00025 -0.00137 -0.00074
Si22 0.00007 0.00150 0.00265
Si23 0.00008 -0.00179 0.00294
Si24 0.00095 -0.00066 -0.00326
Ni1 -0.00005 0.00104 -0.00042
Ni2 0.00017 -0.00111 -0.00017
Ni3 -0.00013 0.00044 -0.00121
Ni4 0.00017 0.00049 -0.00068
Ni5 -0.00010 0.00074 0.00000
Ni6 -0.00002 -0.00079 -0.00032
Ni7 0.00056 0.00184 0.00081
Ni8 -0.00011 0.00014 -0.00352
Ni9 -0.00007 0.00029 0.00099
Ni10 -0.00014 -0.00056 0.00017
Ni11 0.00006 0.00055 0.00105
Ni12 0.00003 -0.00155 0.00277
Ni13 -0.00006 0.00056 -0.00067
Ni14 0.00010 -0.00082 -0.00025
Ni15 0.00021 0.00037 -0.00110
Ni16 0.00080 0.00016 -0.00087
Ni17 -0.00001 0.00065 -0.00012
Ni18 0.00015 -0.00037 -0.00033
Ni19 0.00009 -0.00027 0.00360
Ni20 -0.00026 -0.00012 -0.00066
Ni21 0.00010 -0.00038 0.00105
Ni22 -0.00011 -0.00043 0.00073
Ni23 -0.00078 0.00037 -0.00155
Ni24 0.00001 -0.00051 -0.00111
In1 0.00012 0.00086 -0.00132
In2 -0.00020 -0.00073 0.00121
In3 -0.00016 0.00021 0.00081
In4 0.00002 -0.00417 -0.00422
In5 0.00013 -0.00044 -0.00056
In6 0.00052 -0.00128 0.00422
In7 -0.00021 -0.00173 0.00567
In8 -0.00008 -0.00349 -0.00109
In9 0.00019 0.00080 -0.00056
In10 -0.00013 -0.00088 0.00146
In11 -0.00005 0.00026 0.00000
In12 0.01937 0.00671 0.00115
In13 0.02445 -0.00169 -0.01328
In14 0.00000 0.00401 0.00411
In15 0.00004 0.00354 0.00112
In16 -0.04641 -0.00233 0.00054

In16 moved by -0.01500 0.00000 0.00000
Si1 0.00001 -0.00269 0.00310
Si2 -0.00004 0.00208 -0.00231
Si3 0.00000 -0.00100 -0.00094
Si4 -0.00004 0.00076 0.00229
Si5 0.00010 -0.00015 0.00271
Si6 0.00001 -0.00007 -0.00211
Si7 0.00005 -0.00246 0.00134
Si8 0.00006 0.00311 -0.00216
Si9 -0.00002 -0.00155 -0.00274
Si10 -0.00017 0.00121 0.00197
Si11 -0.00031 0.00052 0.00401
Si12 -0.00013 0.00199 -0.00334
Si13 -0.00008 -0.00022 0.00196
Si14 0.00002 0.00243 -0.00263
Si15 -0.00005 -0.00072 -0.00195
Si16 0.00004 0.00010 0.00168
Si17 -0.00009 -0.00050 0.00233
Si18 0.00017 0.00018 -0.00222
Si19 -0.00004 -0.00284 0.00222
Si20 -0.00018 0.00175 -0.00219
Si21 -0.00003 -0.00137 -0.00073
Si22 0.00004 0.00150 0.00265
Si23 0.00010 -0.00177 0.00293
Si24 -0.00112 -0.00065 -0.00329
Ni1 -0.00009 0.00104 -0.00042
Ni2 0.00021 -0.00112 -0.00019
Ni3 -0.00014 0.00043 -0.00122
Ni4 0.00019 0.00051 -0.00068
Ni5 -0.00007 0.00074 -0.00002
Ni6 0.00003 -0.00078 -0.00033
Ni7 -0.00026 0.00184 0.00079
Ni8 -0.00011 0.00014 -0.00351
Ni9 0.00004 0.00030 0.00099
Ni10 -0.00019 -0.00056 0.00016
Ni11 0.00005 0.00054 0.00104
Ni12 -0.00012 -0.00155 0.00275
Ni13 -0.00017 0.00056 -0.00064
Ni14 0.00009 -0.00082 -0.00024
Ni15 -0.00017 0.00035 -0.00111
Ni16 -0.00033 0.00018 -0.00088
Ni17 -0.00006 0.00066 -0.00011
Ni18 -0.00013 -0.00038 -0.00035
Ni19 0.00011 -0.00026 0.00363
Ni20 -0.00004 -0.00013 -0.00068
Ni21 0.00008 -0.00039 0.00105
Ni22 -0.00012 -0.00042 0.00074
Ni23 0.00059 0.00038 -0.00150
Ni24 0.00001 -0.00051 -0.00110
In1 0.00019 0.00087 -0.00132
In2 -0.00028 -0.00075 0.00121
In3 -0.00015 0.00019 0.00080
In4 0.00001 -0.00418 -0.00422
In5 0.00013 -0.00044 -0.00056
In6 -0.00003 -0.00129 0.00425
In7 -0.00052 -0.00173 0.00566
In8 -0.00007 -0.00350 -0.00108
In9 0.00000 0.00082 -0.00058
In10 0.00002 -0.00089 0.00147
In11 -0.00005 0.00028 -0.00001
In12 -0.01930 0.00681 0.00097
In13 -0.02419 -0.00160 -0.01337
In14 -0.00001 0.00398 0.00413
In15 0.00003 0.00355 0.00111
In16 0.04651 -0.00254 0.00079

In16 moved by 0.00000 0.01500 0.00001
Si1 0.00001 -0.00271 0.00306
Si2 -0.00004 0.00209 -0.00239
Si3 -0.00004 -0.00100 -0.00082
Si4 -0.00003 0.00079 0.00232
Si5 0.00009 -0.00016 0.00271
Si6 0.00005 -0.00013 -0.00217
Si7 0.00002 -0.00253 0.00103
Si8 0.00005 0.00311 -0.00217
Si9 -0.00002 -0.00157 -0.00275
Si10 -0.00017 0.00120 0.00211
Si11 0.00021 0.00011 0.00400
Si12 -0.00013 0.00200 -0.00335
Si13 -0.00004 -0.00006 0.00228
Si14 0.00001 0.00245 -0.00266
Si15 -0.00004 -0.00069 -0.00208
Si16 0.00000 0.00007 0.00158
Si17 -0.00010 -0.00061 0.00247
Si18 0.00012 0.00013 -0.00232
Si19 -0.00005 -0.00283 0.00224
Si20 -0.00001 0.00201 -0.00100
Si21 0.00011 -0.00121 -0.00220
Si22 0.00006 0.00152 0.00269
Si23 0.00008 -0.00176 0.00295
Si24 -0.00009 0.00543 0.01330
Ni1 -0.00007 0.00104 -0.00048
Ni2 0.00020 -0.00121 -0.00021
Ni3 -0.00014 0.00042 -0.00119
Ni4 0.00018 0.00051 -0.00069
Ni5 -0.00008 0.00079 -0.00012
Ni6 0.00000 -0.00076 -0.00030
Ni7 0.00014 0.00202 0.00069
Ni8 -0.00011 0.00013 -0.00346
Ni9 -0.00002 0.00016 0.00104
Ni10 -0.00017 -0.00043 0.00030
Ni11 0.00005 0.00055 0.00103
Ni12 -0.00005 -0.00151 0.00327
Ni13 -0.00012 0.00044 -0.00095
Ni14 0.00009 -0.00079 -0.00018
Ni15 0.00004 0.00057 -0.00161
Ni16 0.00023 0.00014 -0.00209
Ni17 -0.00002 0.00071 -0.00016
Ni18 0.00001 -0.00030 -0.00053
Ni19 0.00009 -0.00027 0.00361
Ni20 -0.00016 -0.00008 -0.00102
Ni21 0.00009 -0.00035 0.00107
Ni22 -0.00011 -0.00048 0.00079
Ni23 -0.00010 0.00094 -0.00243
Ni24 0.00001 -0.00056 -0.00109
In1 0.00015 0.00090 -0.00129
In2 -0.00024 -0.00075 0.00124
In3 -0.00016 0.00021 0.00078
In4 0.00001 -0.00418 -0.00423
In5 0.00014 -0.00043 -0.00056
In6 0.00025 -0.00169 0.00572
In7 -0.00037 -0.00173 0.00446
In8 -0.00008 -0.00352 -0.00107
In9 0.00008 0.00093 -0.00059
In10 -0.00004 -0.00085 0.00167
In11 -0.00005 0.00031 0.00000
In12 -0.00003 0.01681 -0.01918
In13 0.00010 0.04601 -0.02270
In14 0.00000 0.00401 0.00409
In15 0.00004 0.00349 0.00109
In16 0.00014 -0.06683 0.01647

In16 moved by 0.00000 -0.01500 -0.00001
Si1 0.00002 -0.00268 0.00313
Si2 -0.00005 0.00207 -0.00224
Si3 -0.00001 -0.00101 -0.00107
Si4 -0.00003 0.00073 0.00228
Si5 0.00009 -0.00014 0.00270
Si6 0.00002 -0.00001 -0.00208
Si7 0.00002 -0.00238 0.00166
Si8 0.00005 0.00313 -0.00216
Si9 -0.00002 -0.00153 -0.00274
Si10 -0.00019 0.00121 0.00181
Si11 0.00019 0.00095 0.00405
Si12 -0.00013 0.00197 -0.00332
Si13 -0.00003 -0.00035 0.00164
Si14 0.00001 0.00241 -0.00258
Si15 -0.00004 -0.00074 -0.00183
Si16 -0.00001 0.00013 0.00175
Si17 -0.00009 -0.00041 0.00218
Si18 0.00011 0.00025 -0.00213
Si19 -0.00004 -0.00285 0.00221
Si20 -0.00002 0.00148 -0.00342
Si21 0.00012 -0.00154 0.00073
Si22 0.00005 0.00149 0.00261
Si23 0.00010 -0.00180 0.00292
Si24 -0.00008 -0.00660 -0.02039
Ni1 -0.00008 0.00105 -0.00035
Ni2 0.00018 -0.00102 -0.00014
Ni3 -0.00014 0.00046 -0.00124
Ni4 0.00018 0.00050 -0.00067
Ni5 -0.00009 0.00069 0.00011
Ni6 0.00001 -0.00081 -0.00035
Ni7 0.00015 0.00166 0.00088
Ni8 -0.00011 0.00016 -0.00358
Ni9 -0.00002 0.00044 0.00094
Ni10 -0.00016 -0.00070 0.00003
Ni11 0.00006 0.00054 0.00106
Ni12 -0.00004 -0.00159 0.00223
Ni13 -0.00011 0.00068 -0.00035
Ni14 0.00009 -0.00085 -0.00030
Ni15 0.00001 0.00015 -0.00057
Ni16 0.00024 0.00019 0.00034
Ni17 -0.00005 0.00061 -0.00006
Ni18 0.00002 -0.00045 -0.00015
Ni19 0.00011 -0.00025 0.00362
Ni20 -0.00015 -0.00013 -0.00019
Ni21 0.00008 -0.00042 0.00104
Ni22 -0.00011 -0.00037 0.00068
Ni23 -0.00010 -0.00018 -0.00075
Ni24 0.00001 -0.00047 -0.00112
In1 0.00016 0.00083 -0.00135
In2 -0.00025 -0.00073 0.00119
In3 -0.00016 0.00019 0.00083
In4 0.00002 -0.00417 -0.00422
In5 0.00013 -0.00045 -0.00056
In6 0.00025 -0.00090 0.00273
In7 -0.00036 -0.00177 0.00690
In8 -0.00007 -0.00347 -0.00109
In9 0.00011 0.00069 -0.00056
In10 -0.00006 -0.00092 0.00127
In11 -0.00006 0.00023 0.00000
In12 0.00010 -0.00253 0.02064
In13 0.00016 -0.04961 -0.00431
In14 0.00000 0.00398 0.00415
In15 0.00003 0.00360 0.00114
In16 -0.00004 0.06137 -0.01356

In16 moved by 0.00052 0.00051 0.01498
Si1 0.00002 -0.00271 0.00314
Si2 -0.00006 0.00223 -0.00223
Si3 -0.00002 -0.00089 -0.00107
Si4 -0.00003 0.00075 0.00228
Si5 0.00008 -0.00010 0.00271
Si6 0.00002 -0.00016 -0.00234
Si7 0.00001 -0.00256 0.00152
Si8 0.00005 0.00315 -0.00214
Si9 -0.00002 -0.00157 -0.00275
Si10 -0.00018 0.00150 0.00151
Si11 0.00021 0.00075 0.00341
Si12 -0.00013 0.00197 -0.00329
Si13 -0.00003 -0.00035 0.00177
Si14 0.00001 0.00241 -0.00269
Si15 -0.00003 -0.00074 -0.00192
Si16 -0.00001 0.00009 0.00177
Si17 -0.00009 -0.00050 0.00255
Si18 0.00011 0.00020 -0.00227
Si19 -0.00004 -0.00283 0.00215
Si20 -0.00001 0.00264 -0.00131
Si21 0.00013 -0.00107 0.00372
Si22 0.00005 0.00151 0.00262
Si23 0.00010 -0.00175 0.00293
Si24 -0.00007 0.01607 0.03014
Ni1 -0.00007 0.00103 -0.00039
Ni2 0.00018 -0.00120 -0.00017
Ni3 -0.00014 0.00045 -0.00124
Ni4 0.00018 0.00049 -0.00070
Ni5 -0.00009 0.00075 0.00006
Ni6 0.00001 -0.00075 -0.00031
Ni7 0.00018 0.00253 0.00052
Ni8 -0.00011 0.00016 -0.00357
Ni9 -0.00002 0.00038 0.00069
Ni10 -0.00016 -0.00086 0.00066
Ni11 0.00005 0.00054 0.00105
Ni12 -0.00003 -0.00190 0.00436
Ni13 -0.00011 0.00092 -0.00086
Ni14 0.00009 -0.00082 -0.00014
Ni15 0.00003 -0.00008 -0.00046
Ni16 0.00025 -0.00019 -0.00038
Ni17 -0.00003 0.00067 -0.00003
Ni18 0.00002 -0.00031 -0.00034
Ni19 0.00010 -0.00030 0.00363
Ni20 -0.00016 -0.00123 0.00195
Ni21 0.00009 -0.00039 0.00115
Ni22 -0.00011 -0.00042 0.00075
Ni23 -0.00013 -0.00367 0.00488
Ni24 0.00001 -0.00050 -0.00112
In1 0.00015 0.00079 -0.00122
In2 -0.00023 -0.00068 0.00127
In3 -0.00016 0.00019 0.00085
In4 0.00001 -0.00414 -0.00420
In5 0.00013 -0.00042 -0.00057
In6 0.00024 0.00126 0.00599
In7 -0.00033 -0.00139 0.00597
In8 -0.00006 -0.00352 -0.00110
In9 0.00010 0.00083 -0.00065
In10 -0.00006 -0.00084 0.00153
In11 -0.00006 0.00024 0.00001
In12 0.00082 -0.01437 0.02644
In13 0.00099 -0.01018 -0.01412
In14 0.00001 0.00399 0.00409
In15 0.00003 0.00354 0.00113
In16 -0.00168 0.01135 -0.07561

In16 moved by -0.00052 -0.00051 -0.01498
Si1 0.00001 -0.00268 0.00306
Si2 -0.00003 0.00193 -0.00241
Si3 -0.00004 -0.00112 -0.00082
Si4 -0.00003 0.00077 0.00232
Si5 0.00009 -0.00020 0.00270
Si6 0.00004 0.00002 -0.00191
Si7 0.00003 -0.00234 0.00116
Si8 0.00006 0.00308 -0.00219
Si9 -0.00003 -0.00153 -0.00275
Si10 -0.00018 0.00090 0.00242
Si11 0.00019 0.00029 0.00467
Si12 -0.00013 0.00200 -0.00339
Si13 -0.00003 -0.00008 0.00216
Si14 0.00001 0.00245 -0.00255
Si15 -0.00004 -0.00070 -0.00199
Si16 0.00000 0.00010 0.00159
Si17 -0.00009 -0.00050 0.00210
Si18 0.00013 0.00018 -0.00217
Si19 -0.00005 -0.00284 0.00230
Si20 -0.00002 0.00088 -0.00310
Si21 0.00010 -0.00171 -0.00529
Si22 0.00006 0.00150 0.00268
Si23 0.00008 -0.00181 0.00294
Si24 -0.00009 -0.01849 -0.03893
Ni1 -0.00008 0.00106 -0.00045
Ni2 0.00020 -0.00103 -0.00017
Ni3 -0.00014 0.00043 -0.00119
Ni4 0.00018 0.00051 -0.00066
Ni5 -0.00008 0.00073 -0.00009
Ni6 0.00000 -0.00081 -0.00035
Ni7 0.00012 0.00114 0.00105
Ni8 -0.00011 0.00012 -0.00345
Ni9 -0.00002 0.00022 0.00131
Ni10 -0.00017 -0.00026 -0.00035
Ni11 0.00006 0.00055 0.00104
Ni12 -0.00006 -0.00120 0.00112
Ni13 -0.00012 0.00020 -0.00044
Ni14 0.00010 -0.00082 -0.00035
Ni15 0.00002 0.00081 -0.00175
Ni16 0.00022 0.00053 -0.00140
Ni17 -0.00004 0.00064 -0.00018
Ni18 0.00000 -0.00045 -0.00034
Ni19 0.00010 -0.00023 0.00359
Ni20 -0.00015 0.00100 -0.00327
Ni21 0.00009 -0.00038 0.00096
Ni22 -0.00011 -0.00044 0.00072
Ni23 -0.00007 0.00471 -0.00854
Ni24 0.00001 -0.00053 -0.00109
In1 0.00016 0.00094 -0.00142
In2 -0.00025 -0.00080 0.00115
In3 -0.00016 0.00020 0.00076
In4 0.00002 -0.00421 -0.00425
In5 0.00014 -0.00045 -0.00055
In6 0.00026 -0.00382 0.00246
In7 -0.00040 -0.00210 0.00540
In8 -0.00008 -0.00348 -0.00106
In9 0.00009 0.00080 -0.00051
In10 -0.00005 -0.00094 0.00141
In11 -0.00005 0.00030 -0.00001
In12 -0.00068 0.02775 -0.02480
In13 -0.00076 0.00599 -0.01155
In14 -0.00002 0.00400 0.00415
In15 0.00004 0.00355 0.00110
In16 0.00172 -0.01433 0.07939
```

### The stretched cell

Its vectors, as rows in Å, are:

```
 3.7790  -0.0006   0.0006
 0.0003   4.7309  -0.0035
 1.8768   1.7915  55.0527
```

It returned this stress in GPa, positive in tension:

```
 1.1217  -0.0005  -0.0006
-0.0005   1.0926   0.0029
-0.0006   0.0029   1.1086
```

So its pressure is -1.1082 GPa from the relaxed cell's 0.0006, at a volume +1.20% from it. The largest force left on an atom is 9.0 meV/Å. Its displaced cells returned these forces in eV/Å, with the shifts in Å:

```
at rest
Si1 -0.00008 0.00269 -0.00246
Si2 0.00019 -0.00219 0.00132
Si3 -0.00004 0.00031 0.00058
Si4 0.00007 -0.00055 -0.00274
Si5 -0.00018 0.00104 -0.00155
Si6 0.00005 0.00033 0.00071
Si7 0.00017 0.00247 -0.00454
Si8 -0.00010 -0.00382 0.00244
Si9 0.00001 0.00165 0.00066
Si10 -0.00009 -0.00075 -0.00101
Si11 -0.00004 0.00116 0.00137
Si12 0.00010 0.00079 -0.00104
Si13 -0.00009 0.00041 -0.00070
Si14 0.00008 -0.00250 0.00199
Si15 -0.00002 0.00055 0.00206
Si16 0.00006 0.00009 -0.00112
Si17 -0.00005 0.00025 -0.00048
Si18 0.00001 -0.00087 0.00059
Si19 0.00009 0.00367 -0.00284
Si20 0.00000 -0.00109 0.00333
Si21 0.00012 0.00136 0.00314
Si22 -0.00004 -0.00153 -0.00058
Si23 -0.00009 -0.00102 0.00119
Si24 -0.00004 -0.00090 -0.00243
Ni1 -0.00013 -0.00049 0.00042
Ni2 0.00005 0.00056 0.00017
Ni3 0.00006 0.00045 -0.00042
Ni4 0.00004 -0.00130 0.00054
Ni5 0.00009 -0.00064 -0.00125
Ni6 0.00005 0.00013 0.00246
Ni7 -0.00017 -0.00051 0.00299
Ni8 0.00011 0.00114 -0.00134
Ni9 0.00013 0.00071 0.00065
Ni10 -0.00042 0.00067 0.00189
Ni11 -0.00010 -0.00063 0.00446
Ni12 0.00014 0.00013 0.00273
Ni13 -0.00012 -0.00043 0.00033
Ni14 0.00007 0.00060 0.00040
Ni15 -0.00012 -0.00089 -0.00057
Ni16 0.00039 0.00002 -0.00081
Ni17 0.00002 0.00002 -0.00165
Ni18 -0.00003 0.00054 0.00086
Ni19 -0.00009 -0.00113 0.00167
Ni20 -0.00006 0.00082 -0.00376
Ni21 -0.00004 -0.00061 0.00058
Ni22 -0.00006 0.00124 -0.00022
Ni23 -0.00011 -0.00126 -0.00506
Ni24 0.00006 0.00052 -0.00449
In1 -0.00016 -0.00117 0.00036
In2 0.00021 0.00088 -0.00072
In3 0.00005 -0.00030 0.00079
In4 -0.00002 0.00350 -0.00338
In5 -0.00006 0.00056 -0.00082
In6 -0.00006 -0.00197 0.00169
In7 0.00002 0.00110 0.00111
In8 0.00013 -0.00001 0.00020
In9 -0.00009 -0.00062 -0.00056
In10 0.00009 0.00083 0.00004
In11 0.00002 0.00005 -0.00003
In12 0.00014 0.00447 0.00251
In13 0.00008 -0.00351 -0.00828
In14 0.00004 -0.00369 0.00310
In15 -0.00007 -0.00015 0.00013
In16 -0.00018 -0.00120 0.00536

Si1 moved by 0.01500 0.00000 0.00000
Si1 -0.19642 0.00232 -0.00323
Si2 0.00016 -0.00218 0.00133
Si3 -0.00005 0.00031 0.00059
Si4 0.00469 -0.00054 -0.00282
Si5 0.00302 0.00101 -0.00156
Si6 0.00037 0.00032 0.00071
Si7 0.00017 0.00247 -0.00453
Si8 0.01929 -0.00387 0.00257
Si9 0.00090 0.00165 0.00070
Si10 -0.00009 -0.00074 -0.00101
Si11 -0.00004 0.00116 0.00136
Si12 0.00134 0.00078 -0.00106
Si13 -0.00010 0.00041 -0.00070
Si14 0.00008 -0.00251 0.00199
Si15 -0.00003 0.00055 0.00206
Si16 0.00006 0.00009 -0.00112
Si17 -0.00004 0.00025 -0.00047
Si18 0.00001 -0.00087 0.00059
Si19 0.00007 0.00368 -0.00284
Si20 -0.00001 -0.00109 0.00334
Si21 0.00013 0.00136 0.00315
Si22 -0.00002 -0.00152 -0.00058
Si23 -0.00014 -0.00102 0.00119
Si24 -0.00005 -0.00089 -0.00243
Ni1 0.03180 -0.00062 -0.00083
Ni2 0.00009 0.00057 0.00016
Ni3 0.07983 0.00234 0.00086
Ni4 0.05056 -0.00265 0.00131
Ni5 0.00009 -0.00064 -0.00125
Ni6 0.00183 0.00014 0.00240
Ni7 -0.00016 -0.00051 0.00300
Ni8 0.00092 0.00116 -0.00134
Ni9 0.00014 0.00070 0.00064
Ni10 -0.00037 0.00067 0.00189
Ni11 0.00056 -0.00064 0.00443
Ni12 0.00016 0.00013 0.00274
Ni13 -0.00011 -0.00042 0.00034
Ni14 0.00007 0.00060 0.00040
Ni15 -0.00011 -0.00089 -0.00057
Ni16 0.00040 0.00002 -0.00081
Ni17 0.00004 0.00001 -0.00165
Ni18 -0.00004 0.00053 0.00085
Ni19 -0.00008 -0.00113 0.00167
Ni20 -0.00006 0.00082 -0.00376
Ni21 -0.00003 -0.00062 0.00058
Ni22 -0.00007 0.00125 -0.00022
Ni23 -0.00010 -0.00126 -0.00506
Ni24 0.00008 0.00052 -0.00449
In1 -0.00006 -0.00116 0.00036
In2 0.00069 0.00088 -0.00074
In3 0.00005 -0.00030 0.00079
In4 0.00006 0.00350 -0.00337
In5 0.00049 0.00056 -0.00082
In6 -0.00003 -0.00196 0.00169
In7 0.00002 0.00109 0.00111
In8 0.00005 -0.00001 0.00020
In9 -0.00007 -0.00062 -0.00056
In10 0.00008 0.00083 0.00004
In11 -0.00003 0.00006 -0.00004
In12 0.00014 0.00448 0.00252
In13 0.00009 -0.00351 -0.00828
In14 0.00005 -0.00368 0.00309
In15 -0.00007 -0.00016 0.00014
In16 -0.00018 -0.00120 0.00536

Si1 moved by -0.01500 0.00000 0.00000
Si1 0.19627 0.00257 -0.00316
Si2 0.00022 -0.00219 0.00133
Si3 -0.00002 0.00032 0.00058
Si4 -0.00455 -0.00054 -0.00281
Si5 -0.00338 0.00101 -0.00154
Si6 -0.00028 0.00032 0.00070
Si7 0.00017 0.00248 -0.00454
Si8 -0.01950 -0.00388 0.00257
Si9 -0.00089 0.00165 0.00071
Si10 -0.00009 -0.00075 -0.00100
Si11 -0.00003 0.00115 0.00138
Si12 -0.00115 0.00077 -0.00106
Si13 -0.00008 0.00041 -0.00071
Si14 0.00007 -0.00249 0.00199
Si15 0.00000 0.00055 0.00206
Si16 0.00006 0.00008 -0.00112
Si17 -0.00006 0.00026 -0.00048
Si18 0.00001 -0.00086 0.00059
Si19 0.00012 0.00366 -0.00285
Si20 0.00001 -0.00109 0.00333
Si21 0.00012 0.00137 0.00313
Si22 -0.00006 -0.00153 -0.00058
Si23 -0.00005 -0.00102 0.00118
Si24 -0.00002 -0.00090 -0.00243
Ni1 -0.03206 -0.00061 -0.00086
Ni2 0.00001 0.00055 0.00016
Ni3 -0.07970 0.00222 0.00075
Ni4 -0.05049 -0.00277 0.00138
Ni5 0.00008 -0.00064 -0.00125
Ni6 -0.00174 0.00013 0.00240
Ni7 -0.00018 -0.00050 0.00299
Ni8 -0.00070 0.00116 -0.00137
Ni9 0.00012 0.00071 0.00066
Ni10 -0.00047 0.00068 0.00189
Ni11 -0.00074 -0.00065 0.00444
Ni12 0.00012 0.00013 0.00273
Ni13 -0.00013 -0.00043 0.00032
Ni14 0.00007 0.00060 0.00040
Ni15 -0.00012 -0.00089 -0.00057
Ni16 0.00038 0.00001 -0.00081
Ni17 0.00000 0.00002 -0.00165
Ni18 -0.00002 0.00054 0.00086
Ni19 -0.00009 -0.00112 0.00167
Ni20 -0.00005 0.00082 -0.00375
Ni21 -0.00006 -0.00061 0.00059
Ni22 -0.00005 0.00124 -0.00022
Ni23 -0.00012 -0.00126 -0.00506
Ni24 0.00003 0.00053 -0.00448
In1 -0.00026 -0.00117 0.00037
In2 -0.00026 0.00089 -0.00074
In3 0.00006 -0.00030 0.00079
In4 -0.00011 0.00350 -0.00338
In5 -0.00060 0.00056 -0.00081
In6 -0.00008 -0.00197 0.00169
In7 0.00004 0.00111 0.00110
In8 0.00021 -0.00001 0.00020
In9 -0.00010 -0.00061 -0.00055
In10 0.00010 0.00083 0.00003
In11 0.00006 0.00005 -0.00003
In12 0.00014 0.00447 0.00251
In13 0.00008 -0.00351 -0.00827
In14 0.00003 -0.00370 0.00310
In15 -0.00008 -0.00014 0.00013
In16 -0.00018 -0.00120 0.00535

Si1 moved by 0.00000 0.01500 -0.00001
Si1 -0.00022 -0.08294 -0.03288
Si2 0.00020 -0.00218 0.00144
Si3 -0.00005 0.00038 0.00032
Si4 0.00007 0.01007 -0.00251
Si5 -0.00019 0.00441 0.00500
Si6 0.00005 0.00007 0.00017
Si7 0.00016 0.00248 -0.00468
Si8 -0.00010 0.01624 0.01096
Si9 0.00001 0.00000 0.00105
Si10 -0.00009 -0.00072 -0.00109
Si11 -0.00003 0.00129 0.00128
Si12 0.00009 0.00083 -0.00028
Si13 -0.00008 0.00039 -0.00070
Si14 0.00007 -0.00238 0.00199
Si15 -0.00001 0.00051 0.00206
Si16 0.00006 0.00011 -0.00113
Si17 -0.00005 0.00025 -0.00051
Si18 0.00001 -0.00086 0.00058
Si19 0.00009 0.00361 -0.00288
Si20 0.00001 -0.00108 0.00334
Si21 0.00012 0.00133 0.00313
Si22 -0.00003 -0.00155 -0.00051
Si23 -0.00011 -0.00106 0.00114
Si24 -0.00004 -0.00085 -0.00239
Ni1 -0.00011 0.00218 -0.00086
Ni2 0.00005 0.00047 -0.00030
Ni3 0.00013 0.02904 0.01531
Ni4 0.00012 0.02300 -0.00754
Ni5 0.00009 -0.00059 -0.00007
Ni6 0.00003 -0.00193 0.00945
Ni7 -0.00017 -0.00052 0.00303
Ni8 0.00010 0.00088 -0.00135
Ni9 0.00013 0.00070 0.00047
Ni10 -0.00042 0.00053 0.00210
Ni11 -0.00009 -0.00020 0.00511
Ni12 0.00013 0.00004 0.00280
Ni13 -0.00012 -0.00040 0.00031
Ni14 0.00007 0.00056 0.00051
Ni15 -0.00011 -0.00090 -0.00059
Ni16 0.00038 0.00001 -0.00080
Ni17 0.00002 0.00002 -0.00167
Ni18 -0.00003 0.00052 0.00089
Ni19 -0.00009 -0.00109 0.00168
Ni20 -0.00006 0.00080 -0.00378
Ni21 -0.00005 -0.00064 0.00058
Ni22 -0.00006 0.00129 -0.00025
Ni23 -0.00011 -0.00126 -0.00508
Ni24 0.00006 0.00054 -0.00456
In1 -0.00016 0.00022 0.00084
In2 0.00021 -0.00054 -0.00055
In3 0.00005 -0.00027 0.00092
In4 -0.00002 0.00372 -0.00374
In5 -0.00005 0.00051 -0.00121
In6 -0.00005 -0.00193 0.00166
In7 0.00002 0.00103 0.00105
In8 0.00014 -0.00019 0.00026
In9 -0.00009 -0.00060 -0.00057
In10 0.00009 0.00082 0.00006
In11 0.00002 0.00002 -0.00016
In12 0.00015 0.00448 0.00259
In13 0.00008 -0.00351 -0.00829
In14 0.00004 -0.00375 0.00318
In15 -0.00007 -0.00019 0.00031
In16 -0.00018 -0.00121 0.00535

Si1 moved by 0.00000 -0.01500 0.00001
Si1 0.00007 0.08826 0.02592
Si2 0.00019 -0.00219 0.00123
Si3 -0.00002 0.00025 0.00084
Si4 0.00007 -0.01117 -0.00320
Si5 -0.00017 -0.00237 -0.00820
Si6 0.00004 0.00058 0.00125
Si7 0.00017 0.00246 -0.00442
Si8 -0.00010 -0.02361 -0.00514
Si9 0.00001 0.00324 0.00031
Si10 -0.00010 -0.00077 -0.00093
Si11 -0.00004 0.00102 0.00146
Si12 0.00010 0.00084 -0.00183
Si13 -0.00009 0.00043 -0.00071
Si14 0.00008 -0.00263 0.00198
Si15 -0.00002 0.00059 0.00206
Si16 0.00007 0.00007 -0.00112
Si17 -0.00005 0.00025 -0.00044
Si18 0.00000 -0.00088 0.00061
Si19 0.00010 0.00373 -0.00281
Si20 -0.00001 -0.00110 0.00333
Si21 0.00013 0.00140 0.00315
Si22 -0.00004 -0.00149 -0.00065
Si23 -0.00008 -0.00097 0.00123
Si24 -0.00003 -0.00095 -0.00248
Ni1 -0.00015 -0.00325 0.00180
Ni2 0.00005 0.00065 0.00062
Ni3 0.00000 -0.02771 -0.01547
Ni4 -0.00004 -0.02626 0.00932
Ni5 0.00008 -0.00070 -0.00243
Ni6 0.00006 0.00230 -0.00463
Ni7 -0.00017 -0.00050 0.00297
Ni8 0.00012 0.00139 -0.00133
Ni9 0.00013 0.00072 0.00083
Ni10 -0.00042 0.00082 0.00169
Ni11 -0.00010 -0.00107 0.00386
Ni12 0.00015 0.00022 0.00267
Ni13 -0.00012 -0.00045 0.00035
Ni14 0.00006 0.00064 0.00028
Ni15 -0.00012 -0.00088 -0.00055
Ni16 0.00040 0.00002 -0.00082
Ni17 0.00001 0.00001 -0.00163
Ni18 -0.00003 0.00055 0.00082
Ni19 -0.00008 -0.00117 0.00166
Ni20 -0.00006 0.00084 -0.00374
Ni21 -0.00004 -0.00059 0.00058
Ni22 -0.00006 0.00120 -0.00019
Ni23 -0.00011 -0.00126 -0.00504
Ni24 0.00006 0.00051 -0.00441
In1 -0.00016 -0.00257 -0.00011
In2 0.00022 0.00231 -0.00089
In3 0.00006 -0.00032 0.00066
In4 -0.00003 0.00329 -0.00302
In5 -0.00006 0.00061 -0.00042
In6 -0.00006 -0.00201 0.00173
In7 0.00003 0.00117 0.00116
In8 0.00012 0.00015 0.00014
In9 -0.00008 -0.00063 -0.00054
In10 0.00008 0.00084 0.00002
In11 0.00002 0.00009 0.00010
In12 0.00014 0.00446 0.00244
In13 0.00009 -0.00351 -0.00826
In14 0.00004 -0.00362 0.00302
In15 -0.00007 -0.00011 -0.00006
In16 -0.00018 -0.00118 0.00536

Si1 moved by 0.00051 0.00049 0.01498
Si1 -0.00684 -0.02959 -0.09098
Si2 0.00020 -0.00213 0.00208
Si3 -0.00004 0.00038 0.00118
Si4 0.00023 0.00243 -0.00986
Si5 -0.00007 0.01003 0.02071
Si6 0.00006 0.00005 0.00037
Si7 0.00017 0.00252 -0.00471
Si8 0.00056 0.00528 0.00907
Si9 0.00004 0.00181 0.01148
Si10 -0.00010 -0.00082 -0.00104
Si11 -0.00001 0.00126 0.00156
Si12 0.00014 0.00002 0.00051
Si13 -0.00008 0.00043 -0.00077
Si14 0.00007 -0.00250 0.00204
Si15 -0.00001 0.00058 0.00201
Si16 0.00006 0.00004 -0.00111
Si17 -0.00003 0.00023 -0.00046
Si18 0.00001 -0.00091 0.00070
Si19 0.00009 0.00372 -0.00276
Si20 0.00000 -0.00108 0.00338
Si21 0.00012 0.00138 0.00313
Si22 -0.00003 -0.00157 -0.00051
Si23 -0.00010 -0.00097 0.00110
Si24 -0.00004 -0.00091 -0.00243
Ni1 0.00088 0.00438 0.02278
Ni2 0.00005 0.00051 -0.00117
Ni3 0.00290 0.01461 0.01242
Ni4 0.00180 -0.00849 0.01428
Ni5 0.00008 -0.00064 -0.00206
Ni6 0.00010 0.00027 0.00081
Ni7 -0.00017 -0.00046 0.00305
Ni8 0.00015 0.00004 0.00174
Ni9 0.00013 0.00073 0.00033
Ni10 -0.00042 0.00052 0.00172
Ni11 -0.00007 -0.00079 0.00529
Ni12 0.00014 -0.00001 0.00266
Ni13 -0.00012 -0.00043 0.00037
Ni14 0.00007 0.00069 0.00031
Ni15 -0.00011 -0.00092 -0.00055
Ni16 0.00039 0.00003 -0.00083
Ni17 0.00001 0.00003 -0.00164
Ni18 -0.00003 0.00052 0.00084
Ni19 -0.00009 -0.00119 0.00164
Ni20 -0.00006 0.00082 -0.00379
Ni21 -0.00004 -0.00072 0.00045
Ni22 -0.00006 0.00130 -0.00027
Ni23 -0.00010 -0.00124 -0.00502
Ni24 0.00006 0.00050 -0.00461
In1 -0.00015 0.00017 0.00197
In2 0.00022 0.00062 0.00229
In3 0.00005 -0.00024 0.00086
In4 -0.00002 0.00336 -0.00374
In5 -0.00005 0.00068 0.00001
In6 -0.00005 -0.00201 0.00163
In7 0.00001 0.00106 0.00136
In8 0.00012 0.00034 0.00009
In9 -0.00009 -0.00063 -0.00049
In10 0.00008 0.00085 -0.00001
In11 0.00002 0.00004 -0.00017
In12 0.00014 0.00451 0.00250
In13 0.00008 -0.00345 -0.00828
In14 0.00003 -0.00368 0.00293
In15 -0.00007 -0.00012 0.00025
In16 -0.00018 -0.00125 0.00539

Si1 moved by -0.00051 -0.00049 -0.01498
Si1 0.00659 0.03485 0.08889
Si2 0.00019 -0.00225 0.00063
Si3 -0.00003 0.00025 0.00001
Si4 -0.00009 -0.00359 0.00460
Si5 -0.00029 -0.00850 -0.02467
Si6 0.00003 0.00061 0.00107
Si7 0.00016 0.00243 -0.00437
Si8 -0.00076 -0.01237 -0.00413
Si9 -0.00003 0.00140 -0.00999
Si10 -0.00009 -0.00067 -0.00099
Si11 -0.00006 0.00106 0.00118
Si12 0.00005 0.00152 -0.00264
Si13 -0.00009 0.00039 -0.00063
Si14 0.00008 -0.00250 0.00194
Si15 -0.00002 0.00052 0.00211
Si16 0.00006 0.00013 -0.00113
Si17 -0.00007 0.00027 -0.00049
Si18 0.00001 -0.00082 0.00048
Si19 0.00009 0.00362 -0.00293
Si20 0.00000 -0.00110 0.00329
Si21 0.00013 0.00135 0.00315
Si22 -0.00004 -0.00148 -0.00065
Si23 -0.00009 -0.00107 0.00128
Si24 -0.00003 -0.00088 -0.00244
Ni1 -0.00132 -0.00559 -0.02323
Ni2 0.00004 0.00062 0.00145
Ni3 -0.00260 -0.01344 -0.01350
Ni4 -0.00161 0.00577 -0.01324
Ni5 0.00009 -0.00064 -0.00047
Ni6 0.00000 0.00038 0.00330
Ni7 -0.00017 -0.00056 0.00296
Ni8 0.00008 0.00220 -0.00423
Ni9 0.00013 0.00069 0.00097
Ni10 -0.00042 0.00083 0.00204
Ni11 -0.00012 -0.00047 0.00368
Ni12 0.00014 0.00026 0.00280
Ni13 -0.00012 -0.00042 0.00028
Ni14 0.00007 0.00051 0.00049
Ni15 -0.00012 -0.00087 -0.00059
Ni16 0.00039 0.00000 -0.00079
Ni17 0.00003 0.00000 -0.00166
Ni18 -0.00003 0.00055 0.00088
Ni19 -0.00009 -0.00107 0.00169
Ni20 -0.00006 0.00081 -0.00372
Ni21 -0.00005 -0.00051 0.00071
Ni22 -0.00006 0.00119 -0.00017
Ni23 -0.00012 -0.00128 -0.00510
Ni24 0.00006 0.00054 -0.00435
In1 -0.00017 -0.00253 -0.00129
In2 0.00021 0.00116 -0.00382
In3 0.00005 -0.00036 0.00072
In4 -0.00003 0.00363 -0.00303
In5 -0.00007 0.00045 -0.00169
In6 -0.00006 -0.00193 0.00176
In7 0.00004 0.00115 0.00086
In8 0.00014 -0.00035 0.00031
In9 -0.00009 -0.00060 -0.00062
In10 0.00009 0.00081 0.00009
In11 0.00002 0.00006 0.00011
In12 0.00014 0.00442 0.00253
In13 0.00008 -0.00356 -0.00827
In14 0.00004 -0.00369 0.00328
In15 -0.00008 -0.00019 0.00000
In16 -0.00018 -0.00115 0.00532

Si2 moved by 0.01500 0.00000 0.00000
Si1 -0.00011 0.00269 -0.00246
Si2 -0.19540 -0.00193 0.00211
Si3 0.00453 0.00030 0.00065
Si4 0.00002 -0.00055 -0.00274
Si5 0.00024 0.00105 -0.00154
Si6 0.00324 0.00035 0.00070
Si7 0.01957 0.00252 -0.00467
Si8 -0.00011 -0.00383 0.00244
Si9 -0.00001 0.00166 0.00066
Si10 0.00108 -0.00075 -0.00104
Si11 0.00090 0.00117 0.00140
Si12 0.00010 0.00079 -0.00105
Si13 -0.00008 0.00041 -0.00071
Si14 0.00006 -0.00249 0.00199
Si15 -0.00001 0.00054 0.00206
Si16 0.00005 0.00009 -0.00113
Si17 -0.00006 0.00025 -0.00048
Si18 0.00001 -0.00087 0.00060
Si19 0.00009 0.00366 -0.00284
Si20 0.00000 -0.00109 0.00333
Si21 0.00011 0.00137 0.00313
Si22 -0.00004 -0.00153 -0.00058
Si23 -0.00008 -0.00101 0.00119
Si24 -0.00002 -0.00090 -0.00242
Ni1 -0.00005 -0.00049 0.00043
Ni2 0.03170 0.00066 0.00138
Ni3 0.00006 0.00045 -0.00042
Ni4 0.00009 -0.00130 0.00054
Ni5 0.00190 -0.00065 -0.00118
Ni6 0.00005 0.00013 0.00246
Ni7 0.00071 -0.00053 0.00301
Ni8 0.00007 0.00113 -0.00134
Ni9 0.07807 -0.00111 -0.00056
Ni10 0.05156 0.00209 0.00109
Ni11 -0.00006 -0.00063 0.00446
Ni12 0.00085 0.00013 0.00275
Ni13 -0.00012 -0.00043 0.00033
Ni14 0.00008 0.00061 0.00039
Ni15 -0.00011 -0.00089 -0.00057
Ni16 0.00037 0.00001 -0.00081
Ni17 0.00002 0.00002 -0.00165
Ni18 -0.00002 0.00054 0.00086
Ni19 -0.00009 -0.00112 0.00167
Ni20 -0.00005 0.00082 -0.00375
Ni21 -0.00004 -0.00061 0.00059
Ni22 -0.00006 0.00124 -0.00022
Ni23 -0.00011 -0.00126 -0.00506
Ni24 0.00007 0.00052 -0.00449
In1 0.00033 -0.00117 0.00037
In2 0.00029 0.00088 -0.00072
In3 0.00004 -0.00030 0.00080
In4 -0.00003 0.00350 -0.00338
In5 -0.00005 0.00057 -0.00082
In6 -0.00004 -0.00198 0.00169
In7 0.00033 0.00110 0.00110
In8 0.00015 -0.00001 0.00020
In9 -0.00010 -0.00061 -0.00055
In10 0.00010 0.00083 0.00004
In11 0.00003 0.00005 -0.00003
In12 0.00011 0.00448 0.00251
In13 0.00007 -0.00351 -0.00828
In14 0.00004 -0.00369 0.00310
In15 -0.00009 -0.00015 0.00013
In16 -0.00019 -0.00120 0.00534

Si2 moved by -0.01500 0.00000 0.00000
Si1 -0.00005 0.00269 -0.00247
Si2 0.19579 -0.00205 0.00200
Si3 -0.00460 0.00032 0.00065
Si4 0.00012 -0.00055 -0.00276
Si5 -0.00059 0.00105 -0.00155
Si6 -0.00314 0.00037 0.00073
Si7 -0.01923 0.00253 -0.00469
Si8 -0.00009 -0.00382 0.00243
Si9 0.00002 0.00164 0.00066
Si10 -0.00127 -0.00075 -0.00105
Si11 -0.00097 0.00115 0.00138
Si12 0.00009 0.00079 -0.00104
Si13 -0.00010 0.00041 -0.00070
Si14 0.00009 -0.00251 0.00199
Si15 -0.00002 0.00056 0.00206
Si16 0.00007 0.00009 -0.00112
Si17 -0.00004 0.00025 -0.00047
Si18 0.00000 -0.00087 0.00059
Si19 0.00009 0.00367 -0.00284
Si20 0.00000 -0.00109 0.00334
Si21 0.00014 0.00136 0.00315
Si22 -0.00004 -0.00152 -0.00058
Si23 -0.00011 -0.00102 0.00119
Si24 -0.00005 -0.00089 -0.00244
Ni1 -0.00021 -0.00050 0.00042
Ni2 -0.03161 0.00069 0.00151
Ni3 0.00007 0.00045 -0.00041
Ni4 -0.00002 -0.00130 0.00055
Ni5 -0.00173 -0.00066 -0.00118
Ni6 0.00004 0.00013 0.00246
Ni7 -0.00106 -0.00053 0.00300
Ni8 0.00014 0.00114 -0.00134
Ni9 -0.07781 -0.00107 -0.00056
Ni10 -0.05240 0.00212 0.00107
Ni11 -0.00013 -0.00064 0.00446
Ni12 -0.00057 0.00015 0.00277
Ni13 -0.00012 -0.00042 0.00033
Ni14 0.00005 0.00059 0.00041
Ni15 -0.00012 -0.00090 -0.00057
Ni16 0.00041 0.00002 -0.00081
Ni17 0.00002 0.00001 -0.00165
Ni18 -0.00004 0.00053 0.00086
Ni19 -0.00009 -0.00113 0.00167
Ni20 -0.00007 0.00082 -0.00376
Ni21 -0.00005 -0.00062 0.00058
Ni22 -0.00006 0.00125 -0.00022
Ni23 -0.00010 -0.00126 -0.00506
Ni24 0.00005 0.00052 -0.00448
In1 -0.00066 -0.00118 0.00039
In2 0.00014 0.00088 -0.00074
In3 0.00006 -0.00029 0.00078
In4 -0.00002 0.00350 -0.00338
In5 -0.00006 0.00056 -0.00081
In6 -0.00007 -0.00197 0.00170
In7 -0.00028 0.00110 0.00110
In8 0.00011 -0.00002 0.00020
In9 -0.00007 -0.00062 -0.00056
In10 0.00007 0.00083 0.00003
In11 0.00000 0.00005 -0.00003
In12 0.00018 0.00448 0.00251
In13 0.00010 -0.00351 -0.00828
In14 0.00003 -0.00369 0.00310
In15 -0.00006 -0.00016 0.00013
In16 -0.00018 -0.00120 0.00536

Si2 moved by 0.00000 0.01500 -0.00001
Si1 -0.00007 0.00270 -0.00241
Si2 0.00024 -0.08735 -0.02816
Si3 -0.00004 0.01075 0.00107
Si4 0.00006 -0.00052 -0.00293
Si5 -0.00017 0.00066 -0.00190
Si6 0.00006 0.00407 0.00741
Si7 0.00018 0.02160 0.00375
Si8 -0.00010 -0.00385 0.00225
Si9 0.00001 0.00166 0.00064
Si10 -0.00010 -0.00219 -0.00080
Si11 -0.00004 0.00083 0.00200
Si12 0.00007 0.00090 -0.00117
Si13 -0.00009 0.00039 -0.00068
Si14 0.00008 -0.00254 0.00202
Si15 -0.00002 0.00059 0.00205
Si16 0.00007 0.00008 -0.00111
Si17 -0.00006 0.00025 -0.00051
Si18 0.00000 -0.00089 0.00062
Si19 0.00010 0.00369 -0.00282
Si20 0.00000 -0.00103 0.00331
Si21 0.00013 0.00135 0.00328
Si22 -0.00004 -0.00153 -0.00061
Si23 -0.00009 -0.00096 0.00122
Si24 -0.00004 -0.00106 -0.00251
Ni1 -0.00013 -0.00061 -0.00008
Ni2 0.00004 0.00283 -0.00120
Ni3 0.00006 0.00042 -0.00055
Ni4 0.00004 -0.00138 0.00066
Ni5 0.00005 -0.00321 0.00644
Ni6 0.00005 0.00029 0.00347
Ni7 -0.00018 -0.00082 0.00331
Ni8 0.00011 0.00119 -0.00115
Ni9 0.00011 0.02929 0.01527
Ni10 -0.00042 0.02610 -0.00696
Ni11 -0.00010 -0.00073 0.00451
Ni12 0.00015 0.00071 0.00330
Ni13 -0.00012 -0.00046 0.00040
Ni14 0.00006 0.00062 0.00033
Ni15 -0.00011 -0.00087 -0.00055
Ni16 0.00039 0.00001 -0.00085
Ni17 0.00002 0.00003 -0.00161
Ni18 -0.00002 0.00055 0.00086
Ni19 -0.00008 -0.00118 0.00168
Ni20 -0.00006 0.00087 -0.00384
Ni21 -0.00004 -0.00062 0.00052
Ni22 -0.00006 0.00124 -0.00022
Ni23 -0.00011 -0.00125 -0.00514
Ni24 0.00005 0.00052 -0.00449
In1 -0.00017 -0.00265 0.00059
In2 0.00022 0.00217 -0.00014
In3 0.00006 -0.00029 0.00076
In4 -0.00004 0.00355 -0.00332
In5 -0.00005 0.00049 -0.00092
In6 -0.00005 -0.00188 0.00172
In7 0.00004 0.00099 0.00023
In8 0.00013 0.00007 0.00023
In9 -0.00008 -0.00063 -0.00050
In10 0.00009 0.00084 0.00002
In11 0.00002 0.00003 -0.00008
In12 0.00013 0.00466 0.00281
In13 0.00008 -0.00341 -0.00822
In14 0.00005 -0.00365 0.00308
In15 -0.00007 -0.00018 0.00013
In16 -0.00018 -0.00123 0.00549

Si2 moved by 0.00000 -0.01500 0.00001
Si1 -0.00008 0.00268 -0.00253
Si2 0.00015 0.08276 0.03289
Si3 -0.00003 -0.01009 0.00032
Si4 0.00008 -0.00058 -0.00257
Si5 -0.00019 0.00143 -0.00120
Si6 0.00003 -0.00336 -0.00585
Si7 0.00016 -0.01670 -0.01386
Si8 -0.00010 -0.00380 0.00265
Si9 0.00000 0.00164 0.00070
Si10 -0.00009 0.00074 -0.00122
Si11 -0.00003 0.00141 0.00075
Si12 0.00012 0.00068 -0.00092
Si13 -0.00008 0.00043 -0.00073
Si14 0.00007 -0.00246 0.00195
Si15 -0.00001 0.00050 0.00208
Si16 0.00006 0.00010 -0.00113
Si17 -0.00004 0.00026 -0.00044
Si18 0.00002 -0.00085 0.00056
Si19 0.00009 0.00365 -0.00286
Si20 0.00000 -0.00114 0.00336
Si21 0.00012 0.00138 0.00300
Si22 -0.00003 -0.00152 -0.00055
Si23 -0.00010 -0.00107 0.00116
Si24 -0.00004 -0.00074 -0.00236
Ni1 -0.00014 -0.00038 0.00094
Ni2 0.00006 -0.00160 0.00142
Ni3 0.00007 0.00048 -0.00028
Ni4 0.00004 -0.00123 0.00042
Ni5 0.00012 0.00183 -0.00884
Ni6 0.00005 -0.00003 0.00146
Ni7 -0.00016 -0.00022 0.00266
Ni8 0.00011 0.00109 -0.00154
Ni9 0.00015 -0.02833 -0.01463
Ni10 -0.00042 -0.02411 0.01004
Ni11 -0.00009 -0.00053 0.00441
Ni12 0.00013 -0.00046 0.00213
Ni13 -0.00012 -0.00039 0.00026
Ni14 0.00007 0.00058 0.00047
Ni15 -0.00012 -0.00091 -0.00059
Ni16 0.00039 0.00002 -0.00077
Ni17 0.00001 0.00000 -0.00169
Ni18 -0.00003 0.00052 0.00085
Ni19 -0.00009 -0.00108 0.00165
Ni20 -0.00006 0.00077 -0.00367
Ni21 -0.00004 -0.00061 0.00064
Ni22 -0.00006 0.00125 -0.00023
Ni23 -0.00010 -0.00128 -0.00498
Ni24 0.00006 0.00052 -0.00449
In1 -0.00015 0.00033 0.00014
In2 0.00021 -0.00039 -0.00131
In3 0.00005 -0.00030 0.00082
In4 -0.00001 0.00345 -0.00344
In5 -0.00006 0.00064 -0.00071
In6 -0.00005 -0.00206 0.00168
In7 0.00001 0.00122 0.00199
In8 0.00013 -0.00010 0.00016
In9 -0.00009 -0.00060 -0.00062
In10 0.00008 0.00082 0.00005
In11 0.00002 0.00007 0.00002
In12 0.00015 0.00428 0.00222
In13 0.00008 -0.00361 -0.00834
In14 0.00002 -0.00372 0.00312
In15 -0.00007 -0.00013 0.00013
In16 -0.00018 -0.00117 0.00523

Si2 moved by 0.00051 0.00049 0.01498
Si1 -0.00008 0.00280 -0.00177
Si2 -0.00635 -0.03545 -0.08942
Si3 0.00011 0.00349 -0.00672
Si4 0.00007 -0.00046 -0.00219
Si5 -0.00017 0.00075 -0.00210
Si6 0.00017 0.00986 0.02386
Si7 0.00082 0.01195 0.00101
Si8 -0.00010 -0.00385 0.00250
Si9 0.00000 0.00158 0.00071
Si10 -0.00004 -0.00069 0.00974
Si11 -0.00001 0.00061 0.00284
Si12 0.00010 0.00092 -0.00078
Si13 -0.00009 0.00036 -0.00061
Si14 0.00008 -0.00246 0.00191
Si15 -0.00002 0.00050 0.00206
Si16 0.00007 0.00019 -0.00114
Si17 -0.00006 0.00021 -0.00045
Si18 0.00001 -0.00084 0.00058
Si19 0.00010 0.00361 -0.00285
Si20 0.00000 -0.00109 0.00342
Si21 0.00013 0.00135 0.00308
Si22 -0.00004 -0.00150 -0.00059
Si23 -0.00010 -0.00099 0.00123
Si24 -0.00004 -0.00084 -0.00249
Ni1 -0.00013 -0.00053 -0.00073
Ni2 0.00114 0.00558 0.02334
Ni3 0.00006 0.00041 -0.00082
Ni4 0.00004 -0.00147 0.00034
Ni5 0.00015 -0.00043 -0.00246
Ni6 0.00004 0.00004 0.00175
Ni7 -0.00014 -0.00173 0.00627
Ni8 0.00010 0.00127 -0.00147
Ni9 0.00270 0.01442 0.01389
Ni10 0.00130 -0.00637 0.01577
Ni11 -0.00009 -0.00072 0.00438
Ni12 0.00016 0.00003 0.00358
Ni13 -0.00013 -0.00039 0.00018
Ni14 0.00007 0.00055 0.00049
Ni15 -0.00012 -0.00093 -0.00077
Ni16 0.00039 0.00000 -0.00077
Ni17 0.00002 0.00004 -0.00168
Ni18 -0.00003 0.00055 0.00087
Ni19 -0.00008 -0.00111 0.00164
Ni20 -0.00006 0.00083 -0.00381
Ni21 -0.00005 -0.00062 0.00063
Ni22 -0.00006 0.00125 -0.00021
Ni23 -0.00011 -0.00131 -0.00491
Ni24 0.00006 0.00054 -0.00447
In1 -0.00014 -0.00154 0.00351
In2 0.00022 0.00226 0.00099
In3 0.00006 -0.00033 0.00079
In4 -0.00003 0.00350 -0.00342
In5 -0.00006 0.00057 -0.00063
In6 -0.00006 -0.00177 0.00180
In7 0.00004 0.00137 0.00164
In8 0.00014 -0.00008 0.00013
In9 -0.00009 -0.00057 -0.00060
In10 0.00009 0.00078 0.00012
In11 0.00002 0.00002 0.00006
In12 0.00014 0.00432 0.00246
In13 0.00009 -0.00339 -0.00831
In14 0.00004 -0.00365 0.00309
In15 -0.00008 -0.00015 0.00011
In16 -0.00019 -0.00126 0.00542

Si2 moved by -0.00051 -0.00049 -0.01498
Si1 -0.00008 0.00259 -0.00322
Si2 0.00684 0.03119 0.08922
Si3 -0.00018 -0.00278 0.00765
Si4 0.00007 -0.00064 -0.00334
Si5 -0.00019 0.00132 -0.00102
Si6 -0.00007 -0.00869 -0.02157
Si7 -0.00049 -0.00757 -0.01009
Si8 -0.00011 -0.00379 0.00240
Si9 0.00001 0.00172 0.00064
Si10 -0.00015 -0.00072 -0.01189
Si11 -0.00006 0.00174 -0.00006
Si12 0.00009 0.00065 -0.00132
Si13 -0.00008 0.00046 -0.00080
Si14 0.00007 -0.00254 0.00206
Si15 -0.00002 0.00059 0.00206
Si16 0.00006 -0.00002 -0.00110
Si17 -0.00004 0.00029 -0.00050
Si18 0.00001 -0.00089 0.00060
Si19 0.00009 0.00373 -0.00283
Si20 0.00000 -0.00108 0.00326
Si21 0.00012 0.00137 0.00320
Si22 -0.00003 -0.00155 -0.00057
Si23 -0.00009 -0.00104 0.00115
Si24 -0.00003 -0.00096 -0.00238
Ni1 -0.00013 -0.00046 0.00165
Ni2 -0.00087 -0.00424 -0.02176
Ni3 0.00006 0.00048 0.00001
Ni4 0.00004 -0.00113 0.00077
Ni5 0.00003 -0.00121 0.00076
Ni6 0.00005 0.00021 0.00322
Ni7 -0.00021 0.00075 -0.00051
Ni8 0.00012 0.00100 -0.00122
Ni9 -0.00262 -0.01325 -0.01233
Ni10 -0.00225 0.00780 -0.01192
Ni11 -0.00010 -0.00054 0.00455
Ni12 0.00012 0.00022 0.00185
Ni13 -0.00012 -0.00046 0.00047
Ni14 0.00006 0.00065 0.00030
Ni15 -0.00012 -0.00085 -0.00037
Ni16 0.00038 0.00003 -0.00085
Ni17 0.00002 -0.00001 -0.00162
Ni18 -0.00003 0.00052 0.00085
Ni19 -0.00009 -0.00114 0.00169
Ni20 -0.00006 0.00080 -0.00371
Ni21 -0.00004 -0.00062 0.00054
Ni22 -0.00006 0.00124 -0.00024
Ni23 -0.00011 -0.00121 -0.00522
Ni24 0.00006 0.00051 -0.00450
In1 -0.00018 -0.00080 -0.00273
In2 0.00021 -0.00046 -0.00242
In3 0.00005 -0.00026 0.00080
In4 -0.00002 0.00350 -0.00333
In5 -0.00005 0.00056 -0.00102
In6 -0.00006 -0.00216 0.00160
In7 0.00001 0.00083 0.00065
In8 0.00012 0.00005 0.00027
In9 -0.00009 -0.00066 -0.00051
In10 0.00008 0.00088 -0.00005
In11 0.00002 0.00008 -0.00013
In12 0.00014 0.00460 0.00260
In13 0.00008 -0.00360 -0.00823
In14 0.00003 -0.00373 0.00311
In15 -0.00007 -0.00016 0.00015
In16 -0.00017 -0.00115 0.00530

Si3 moved by 0.01500 0.00000 0.00000
Si1 -0.00009 0.00268 -0.00247
Si2 0.00476 -0.00216 0.00137
Si3 -0.10737 -0.00007 -0.00177
Si4 0.00001 -0.00055 -0.00275
Si5 -0.00050 0.00104 -0.00154
Si6 0.03677 -0.00052 0.00133
Si7 0.00113 0.00247 -0.00454
Si8 -0.00009 -0.00381 0.00245
Si9 0.00004 0.00164 0.00066
Si10 -0.00020 -0.00075 -0.00098
Si11 0.00006 0.00115 0.00136
Si12 0.00009 0.00079 -0.00104
Si13 -0.00008 0.00041 -0.00071
Si14 0.00008 -0.00250 0.00199
Si15 -0.00002 0.00055 0.00206
Si16 0.00008 0.00009 -0.00112
Si17 -0.00002 0.00026 -0.00048
Si18 0.00002 -0.00086 0.00059
Si19 0.00009 0.00367 -0.00284
Si20 0.00001 -0.00109 0.00334
Si21 0.00013 0.00136 0.00314
Si22 -0.00004 -0.00152 -0.00058
Si23 -0.00010 -0.00102 0.00119
Si24 -0.00007 -0.00089 -0.00243
Ni1 -0.00012 -0.00049 0.00043
Ni2 -0.00621 0.00069 0.00020
Ni3 -0.00001 0.00044 -0.00042
Ni4 0.00005 -0.00130 0.00054
Ni5 0.05708 0.00042 0.00008
Ni6 0.00063 0.00013 0.00245
Ni7 0.00183 -0.00051 0.00305
Ni8 0.00012 0.00114 -0.00135
Ni9 0.00230 0.00068 0.00083
Ni10 0.00687 0.00069 0.00198
Ni11 -0.00012 -0.00063 0.00446
Ni12 0.00005 0.00014 0.00273
Ni13 -0.00011 -0.00043 0.00034
Ni14 0.00006 0.00059 0.00040
Ni15 -0.00013 -0.00090 -0.00057
Ni16 0.00041 0.00002 -0.00081
Ni17 0.00002 0.00001 -0.00165
Ni18 -0.00008 0.00054 0.00086
Ni19 -0.00008 -0.00113 0.00167
Ni20 -0.00009 0.00082 -0.00377
Ni21 -0.00004 -0.00061 0.00058
Ni22 -0.00007 0.00125 -0.00022
Ni23 -0.00007 -0.00126 -0.00505
Ni24 0.00005 0.00052 -0.00449
In1 0.00214 -0.00113 0.00033
In2 0.00089 0.00087 -0.00071
In3 0.00006 -0.00030 0.00079
In4 -0.00002 0.00350 -0.00338
In5 -0.00009 0.00056 -0.00082
In6 -0.00008 -0.00196 0.00171
In7 -0.00011 0.00109 0.00110
In8 0.00015 -0.00002 0.00020
In9 -0.00008 -0.00061 -0.00056
In10 0.00007 0.00083 0.00003
In11 0.00002 0.00006 -0.00003
In12 0.00014 0.00448 0.00251
In13 0.00010 -0.00350 -0.00828
In14 0.00004 -0.00370 0.00310
In15 -0.00007 -0.00015 0.00013
In16 -0.00021 -0.00121 0.00537

Si3 moved by -0.01500 0.00000 0.00000
Si1 -0.00006 0.00270 -0.00245
Si2 -0.00438 -0.00215 0.00139
Si3 0.10729 -0.00004 -0.00170
Si4 0.00013 -0.00055 -0.00274
Si5 0.00014 0.00105 -0.00155
Si6 -0.03668 -0.00057 0.00135
Si7 -0.00080 0.00247 -0.00456
Si8 -0.00011 -0.00383 0.00243
Si9 -0.00003 0.00166 0.00066
Si10 0.00001 -0.00076 -0.00097
Si11 -0.00013 0.00115 0.00137
Si12 0.00011 0.00079 -0.00105
Si13 -0.00010 0.00041 -0.00070
Si14 0.00007 -0.00250 0.00198
Si15 -0.00001 0.00054 0.00206
Si16 0.00004 0.00009 -0.00112
Si17 -0.00008 0.00025 -0.00048
Si18 -0.00001 -0.00087 0.00059
Si19 0.00009 0.00367 -0.00284
Si20 -0.00001 -0.00109 0.00333
Si21 0.00012 0.00137 0.00313
Si22 -0.00004 -0.00153 -0.00057
Si23 -0.00009 -0.00102 0.00119
Si24 0.00000 -0.00090 -0.00243
Ni1 -0.00014 -0.00049 0.00041
Ni2 0.00631 0.00070 0.00020
Ni3 0.00013 0.00045 -0.00043
Ni4 0.00003 -0.00131 0.00055
Ni5 -0.05691 0.00040 0.00001
Ni6 -0.00054 0.00012 0.00246
Ni7 -0.00218 -0.00050 0.00303
Ni8 0.00010 0.00113 -0.00133
Ni9 -0.00204 0.00067 0.00082
Ni10 -0.00771 0.00071 0.00198
Ni11 -0.00007 -0.00063 0.00447
Ni12 0.00023 0.00012 0.00274
Ni13 -0.00013 -0.00042 0.00032
Ni14 0.00008 0.00061 0.00040
Ni15 -0.00010 -0.00089 -0.00057
Ni16 0.00037 0.00001 -0.00081
Ni17 0.00001 0.00002 -0.00165
Ni18 0.00002 0.00053 0.00086
Ni19 -0.00010 -0.00113 0.00166
Ni20 -0.00003 0.00082 -0.00374
Ni21 -0.00005 -0.00061 0.00059
Ni22 -0.00006 0.00124 -0.00022
Ni23 -0.00015 -0.00126 -0.00506
Ni24 0.00007 0.00052 -0.00449
In1 -0.00247 -0.00113 0.00033
In2 -0.00047 0.00088 -0.00070
In3 0.00005 -0.00029 0.00079
In4 -0.00003 0.00350 -0.00338
In5 -0.00003 0.00056 -0.00082
In6 -0.00003 -0.00196 0.00169
In7 0.00016 0.00110 0.00111
In8 0.00011 -0.00001 0.00019
In9 -0.00010 -0.00062 -0.00056
In10 0.00010 0.00083 0.00004
In11 0.00002 0.00005 -0.00003
In12 0.00015 0.00447 0.00251
In13 0.00007 -0.00352 -0.00828
In14 0.00004 -0.00367 0.00310
In15 -0.00007 -0.00016 0.00013
In16 -0.00015 -0.00118 0.00534

Si3 moved by 0.00000 0.01500 -0.00001
Si1 -0.00008 0.00276 -0.00239
Si2 0.00018 0.00827 0.00410
Si3 -0.00008 -0.16783 0.00281
Si4 0.00007 -0.00069 -0.00270
Si5 -0.00019 0.00124 -0.00047
Si6 0.00007 0.02241 -0.01768
Si7 0.00016 0.00076 -0.00435
Si8 -0.00010 -0.00387 0.00256
Si9 0.00000 0.00163 0.00063
Si10 -0.00009 0.00296 -0.00294
Si11 -0.00003 0.00122 0.00142
Si12 0.00011 0.00072 -0.00092
Si13 -0.00008 0.00043 -0.00065
Si14 0.00007 -0.00247 0.00194
Si15 -0.00002 0.00050 0.00208
Si16 0.00006 0.00010 -0.00108
Si17 -0.00005 0.00025 -0.00046
Si18 0.00001 -0.00085 0.00058
Si19 0.00009 0.00364 -0.00283
Si20 0.00001 -0.00112 0.00328
Si21 0.00012 0.00135 0.00313
Si22 -0.00004 -0.00151 -0.00054
Si23 -0.00010 -0.00103 0.00115
Si24 -0.00003 -0.00084 -0.00241
Ni1 -0.00014 -0.00030 0.00090
Ni2 0.00004 0.08101 0.00141
Ni3 0.00006 0.00041 -0.00027
Ni4 0.00004 -0.00114 0.00033
Ni5 0.00012 0.02094 0.01941
Ni6 0.00005 0.00043 0.00214
Ni7 -0.00017 0.00090 0.00309
Ni8 0.00011 0.00115 -0.00140
Ni9 0.00013 0.01221 -0.02108
Ni10 -0.00042 0.01254 0.01307
Ni11 -0.00009 -0.00056 0.00441
Ni12 0.00013 -0.00002 0.00288
Ni13 -0.00012 -0.00039 0.00026
Ni14 0.00007 0.00057 0.00049
Ni15 -0.00012 -0.00091 -0.00058
Ni16 0.00039 0.00002 -0.00078
Ni17 0.00002 0.00004 -0.00169
Ni18 -0.00003 0.00053 0.00083
Ni19 -0.00009 -0.00110 0.00165
Ni20 -0.00006 0.00077 -0.00370
Ni21 -0.00004 -0.00061 0.00062
Ni22 -0.00006 0.00125 -0.00024
Ni23 -0.00011 -0.00127 -0.00513
Ni24 0.00006 0.00053 -0.00449
In1 -0.00016 0.00508 0.00166
In2 0.00021 0.00072 -0.00020
In3 0.00005 -0.00031 0.00079
In4 -0.00003 0.00348 -0.00334
In5 -0.00006 0.00059 -0.00077
In6 -0.00005 -0.00182 0.00160
In7 0.00002 0.00119 0.00135
In8 0.00013 -0.00005 0.00021
In9 -0.00009 -0.00061 -0.00060
In10 0.00009 0.00082 0.00004
In11 0.00002 0.00005 0.00000
In12 0.00015 0.00441 0.00249
In13 0.00009 -0.00355 -0.00837
In14 0.00003 -0.00373 0.00313
In15 -0.00007 -0.00013 0.00012
In16 -0.00018 -0.00118 0.00551

Si3 moved by 0.00000 -0.01500 0.00001
Si1 -0.00008 0.00263 -0.00252
Si2 0.00020 -0.01258 -0.00152
Si3 0.00001 0.17024 -0.00220
Si4 0.00007 -0.00040 -0.00279
Si5 -0.00017 0.00082 -0.00261
Si6 0.00002 -0.02197 0.01965
Si7 0.00017 0.00412 -0.00466
Si8 -0.00010 -0.00378 0.00231
Si9 0.00002 0.00167 0.00070
Si10 -0.00010 -0.00445 0.00089
Si11 -0.00004 0.00108 0.00131
Si12 0.00008 0.00086 -0.00117
Si13 -0.00009 0.00040 -0.00075
Si14 0.00008 -0.00253 0.00204
Si15 -0.00001 0.00059 0.00205
Si16 0.00006 0.00008 -0.00117
Si17 -0.00005 0.00026 -0.00050
Si18 0.00000 -0.00088 0.00060
Si19 0.00010 0.00369 -0.00285
Si20 -0.00001 -0.00106 0.00339
Si21 0.00013 0.00137 0.00315
Si22 -0.00004 -0.00154 -0.00062
Si23 -0.00009 -0.00100 0.00123
Si24 -0.00004 -0.00095 -0.00245
Ni1 -0.00012 -0.00068 -0.00007
Ni2 0.00005 -0.08133 -0.00035
Ni3 0.00006 0.00049 -0.00057
Ni4 0.00004 -0.00146 0.00076
Ni5 0.00005 -0.02206 -0.02125
Ni6 0.00005 -0.00018 0.00280
Ni7 -0.00017 -0.00191 0.00297
Ni8 0.00011 0.00113 -0.00128
Ni9 0.00013 -0.01079 0.02159
Ni10 -0.00042 -0.01146 -0.01003
Ni11 -0.00009 -0.00070 0.00451
Ni12 0.00015 0.00028 0.00261
Ni13 -0.00012 -0.00046 0.00040
Ni14 0.00007 0.00063 0.00031
Ni15 -0.00011 -0.00087 -0.00056
Ni16 0.00039 0.00001 -0.00084
Ni17 0.00002 -0.00001 -0.00161
Ni18 -0.00003 0.00054 0.00088
Ni19 -0.00008 -0.00116 0.00168
Ni20 -0.00006 0.00087 -0.00382
Ni21 -0.00005 -0.00062 0.00054
Ni22 -0.00006 0.00124 -0.00020
Ni23 -0.00011 -0.00126 -0.00498
Ni24 0.00006 0.00052 -0.00449
In1 -0.00016 -0.00746 -0.00082
In2 0.00021 0.00106 -0.00125
In3 0.00006 -0.00028 0.00079
In4 -0.00002 0.00352 -0.00341
In5 -0.00006 0.00054 -0.00086
In6 -0.00006 -0.00212 0.00178
In7 0.00003 0.00101 0.00085
In8 0.00013 0.00003 0.00019
In9 -0.00008 -0.00063 -0.00051
In10 0.00008 0.00084 0.00003
In11 0.00001 0.00005 -0.00006
In12 0.00013 0.00453 0.00254
In13 0.00008 -0.00347 -0.00818
In14 0.00004 -0.00365 0.00308
In15 -0.00007 -0.00018 0.00014
In16 -0.00018 -0.00122 0.00521

Si3 moved by 0.00051 0.00049 0.01498
Si1 -0.00007 0.00244 -0.00187
Si2 0.00035 -0.00146 -0.00569
Si3 -0.00386 -0.00322 -0.14479
Si4 0.00007 -0.00047 -0.00260
Si5 -0.00019 0.00137 0.00105
Si6 0.00133 -0.01293 0.01471
Si7 0.00020 0.00307 0.00590
Si8 -0.00010 -0.00383 0.00244
Si9 0.00001 0.00155 0.00054
Si10 -0.00010 -0.00255 0.00929
Si11 -0.00004 0.00152 0.00252
Si12 0.00010 0.00098 -0.00095
Si13 -0.00009 0.00040 -0.00067
Si14 0.00008 -0.00251 0.00201
Si15 -0.00001 0.00057 0.00202
Si16 0.00006 0.00013 -0.00117
Si17 -0.00005 0.00026 -0.00051
Si18 0.00000 -0.00086 0.00059
Si19 0.00010 0.00366 -0.00282
Si20 -0.00001 -0.00111 0.00346
Si21 0.00013 0.00140 0.00300
Si22 -0.00004 -0.00152 -0.00061
Si23 -0.00009 -0.00097 0.00120
Si24 -0.00005 -0.00090 -0.00245
Ni1 -0.00013 -0.00116 -0.00032
Ni2 -0.00015 0.00397 0.00706
Ni3 0.00006 0.00047 -0.00044
Ni4 0.00003 -0.00115 -0.00010
Ni5 0.00214 0.01891 0.02644
Ni6 0.00007 0.00042 0.00127
Ni7 -0.00010 -0.00083 0.00493
Ni8 0.00010 0.00106 -0.00104
Ni9 0.00022 -0.01648 0.04362
Ni10 -0.00017 0.01118 0.02390
Ni11 -0.00009 -0.00069 0.00427
Ni12 0.00015 0.00064 0.00208
Ni13 -0.00012 -0.00047 0.00027
Ni14 0.00006 0.00061 0.00036
Ni15 -0.00011 -0.00087 -0.00069
Ni16 0.00039 -0.00003 -0.00081
Ni17 0.00002 0.00000 -0.00161
Ni18 -0.00003 0.00052 0.00092
Ni19 -0.00009 -0.00111 0.00159
Ni20 -0.00005 0.00091 -0.00395
Ni21 -0.00005 -0.00060 0.00054
Ni22 -0.00006 0.00120 -0.00018
Ni23 -0.00010 -0.00123 -0.00481
Ni24 0.00005 0.00050 -0.00442
In1 -0.00009 0.00058 0.00912
In2 0.00024 -0.00033 0.00497
In3 0.00005 -0.00033 0.00075
In4 -0.00001 0.00347 -0.00349
In5 -0.00007 0.00061 -0.00067
In6 -0.00006 -0.00194 0.00191
In7 0.00002 0.00088 0.00145
In8 0.00014 -0.00009 0.00019
In9 -0.00008 -0.00059 -0.00056
In10 0.00009 0.00080 0.00006
In11 0.00001 0.00006 -0.00003
In12 0.00014 0.00442 0.00266
In13 0.00009 -0.00346 -0.00828
In14 0.00003 -0.00361 0.00316
In15 -0.00007 -0.00012 0.00009
In16 -0.00019 -0.00112 0.00518

Si3 moved by -0.00051 -0.00049 -0.01498
Si1 -0.00008 0.00295 -0.00306
Si2 0.00004 -0.00288 0.00852
Si3 0.00347 0.00298 0.15091
Si4 0.00007 -0.00062 -0.00291
Si5 -0.00017 0.00071 -0.00411
Si6 -0.00114 0.01316 -0.01340
Si7 0.00013 0.00187 -0.01509
Si8 -0.00011 -0.00382 0.00243
Si9 0.00000 0.00175 0.00079
Si10 -0.00009 0.00108 -0.01160
Si11 -0.00003 0.00081 0.00024
Si12 0.00009 0.00059 -0.00115
Si13 -0.00008 0.00042 -0.00073
Si14 0.00007 -0.00249 0.00197
Si15 -0.00002 0.00053 0.00210
Si16 0.00006 0.00004 -0.00107
Si17 -0.00006 0.00024 -0.00044
Si18 0.00002 -0.00088 0.00059
Si19 0.00009 0.00367 -0.00286
Si20 0.00001 -0.00107 0.00321
Si21 0.00012 0.00133 0.00328
Si22 -0.00003 -0.00153 -0.00055
Si23 -0.00010 -0.00106 0.00118
Si24 -0.00003 -0.00089 -0.00241
Ni1 -0.00013 0.00017 0.00125
Ni2 0.00025 -0.00273 -0.00711
Ni3 0.00007 0.00043 -0.00039
Ni4 0.00004 -0.00145 0.00120
Ni5 -0.00177 -0.01951 -0.02852
Ni6 0.00002 -0.00017 0.00364
Ni7 -0.00025 -0.00019 0.00105
Ni8 0.00011 0.00122 -0.00164
Ni9 0.00006 0.01971 -0.04536
Ni10 -0.00066 -0.01124 -0.02216
Ni11 -0.00010 -0.00057 0.00466
Ni12 0.00013 -0.00041 0.00341
Ni13 -0.00012 -0.00038 0.00038
Ni14 0.00007 0.00058 0.00044
Ni15 -0.00012 -0.00091 -0.00045
Ni16 0.00039 0.00006 -0.00081
Ni17 0.00002 0.00003 -0.00169
Ni18 -0.00003 0.00055 0.00080
Ni19 -0.00009 -0.00114 0.00174
Ni20 -0.00006 0.00073 -0.00357
Ni21 -0.00004 -0.00063 0.00063
Ni22 -0.00006 0.00129 -0.00027
Ni23 -0.00011 -0.00129 -0.00530
Ni24 0.00006 0.00055 -0.00455
In1 -0.00023 -0.00282 -0.00830
In2 0.00019 0.00207 -0.00628
In3 0.00006 -0.00026 0.00083
In4 -0.00004 0.00353 -0.00327
In5 -0.00004 0.00051 -0.00097
In6 -0.00005 -0.00200 0.00149
In7 0.00003 0.00132 0.00081
In8 0.00012 0.00006 0.00021
In9 -0.00009 -0.00064 -0.00056
In10 0.00009 0.00086 0.00001
In11 0.00002 0.00004 -0.00003
In12 0.00015 0.00453 0.00236
In13 0.00008 -0.00355 -0.00828
In14 0.00004 -0.00376 0.00304
In15 -0.00007 -0.00018 0.00016
In16 -0.00018 -0.00128 0.00554

Si4 moved by 0.01500 0.00000 0.00000
Si1 0.00454 0.00266 -0.00252
Si2 0.00014 -0.00220 0.00133
Si3 -0.00009 0.00032 0.00058
Si4 -0.10832 -0.00018 -0.00044
Si5 0.03684 0.00192 -0.00219
Si6 -0.00021 0.00032 0.00071
Si7 0.00018 0.00248 -0.00454
Si8 0.00102 -0.00383 0.00245
Si9 0.00017 0.00166 0.00063
Si10 -0.00009 -0.00075 -0.00100
Si11 -0.00003 0.00115 0.00137
Si12 0.00001 0.00079 -0.00104
Si13 -0.00008 0.00041 -0.00071
Si14 0.00006 -0.00249 0.00199
Si15 0.00002 0.00055 0.00206
Si16 0.00006 0.00009 -0.00112
Si17 -0.00006 0.00026 -0.00049
Si18 0.00000 -0.00087 0.00059
Si19 0.00011 0.00366 -0.00284
Si20 0.00000 -0.00108 0.00333
Si21 0.00012 0.00137 0.00314
Si22 -0.00005 -0.00152 -0.00058
Si23 -0.00008 -0.00102 0.00118
Si24 -0.00003 -0.00090 -0.00243
Ni1 -0.00634 -0.00064 0.00038
Ni2 0.00008 0.00055 0.00017
Ni3 0.00179 0.00049 -0.00060
Ni4 0.00742 -0.00134 0.00046
Ni5 0.00068 -0.00064 -0.00125
Ni6 0.05809 -0.00094 0.00120
Ni7 -0.00016 -0.00050 0.00299
Ni8 0.00205 0.00113 -0.00139
Ni9 0.00004 0.00071 0.00066
Ni10 -0.00037 0.00068 0.00189
Ni11 -0.00027 -0.00063 0.00447
Ni12 0.00010 0.00013 0.00273
Ni13 -0.00013 -0.00043 0.00033
Ni14 0.00006 0.00060 0.00040
Ni15 -0.00011 -0.00089 -0.00057
Ni16 0.00038 0.00001 -0.00081
Ni17 0.00001 0.00002 -0.00165
Ni18 -0.00002 0.00054 0.00086
Ni19 -0.00010 -0.00112 0.00167
Ni20 -0.00006 0.00082 -0.00376
Ni21 -0.00006 -0.00061 0.00058
Ni22 -0.00004 0.00125 -0.00022
Ni23 -0.00011 -0.00126 -0.00506
Ni24 0.00008 0.00052 -0.00448
In1 0.00050 -0.00116 0.00035
In2 0.00245 0.00085 -0.00069
In3 0.00004 -0.00030 0.00079
In4 -0.00008 0.00350 -0.00338
In5 -0.00030 0.00057 -0.00082
In6 -0.00005 -0.00197 0.00170
In7 0.00001 0.00111 0.00111
In8 0.00018 -0.00002 0.00020
In9 -0.00010 -0.00061 -0.00055
In10 0.00009 0.00083 0.00004
In11 0.00005 0.00005 -0.00003
In12 0.00014 0.00447 0.00251
In13 0.00008 -0.00351 -0.00827
In14 -0.00002 -0.00369 0.00310
In15 -0.00007 -0.00015 0.00013
In16 -0.00017 -0.00120 0.00536

Si4 moved by -0.01500 0.00000 0.00000
Si1 -0.00470 0.00266 -0.00251
Si2 0.00025 -0.00218 0.00132
Si3 0.00002 0.00031 0.00058
Si4 0.10846 -0.00015 -0.00040
Si5 -0.03719 0.00191 -0.00218
Si6 0.00030 0.00032 0.00070
Si7 0.00015 0.00247 -0.00454
Si8 -0.00123 -0.00382 0.00245
Si9 -0.00015 0.00166 0.00062
Si10 -0.00010 -0.00074 -0.00101
Si11 -0.00004 0.00116 0.00137
Si12 0.00018 0.00079 -0.00105
Si13 -0.00009 0.00042 -0.00070
Si14 0.00009 -0.00251 0.00199
Si15 -0.00005 0.00055 0.00207
Si16 0.00006 0.00009 -0.00112
Si17 -0.00005 0.00025 -0.00047
Si18 0.00001 -0.00086 0.00059
Si19 0.00008 0.00367 -0.00284
Si20 0.00000 -0.00110 0.00334
Si21 0.00013 0.00136 0.00314
Si22 -0.00002 -0.00152 -0.00058
Si23 -0.00011 -0.00102 0.00119
Si24 -0.00004 -0.00089 -0.00243
Ni1 0.00608 -0.00064 0.00040
Ni2 0.00002 0.00056 0.00017
Ni3 -0.00166 0.00048 -0.00058
Ni4 -0.00734 -0.00131 0.00045
Ni5 -0.00051 -0.00065 -0.00123
Ni6 -0.05800 -0.00096 0.00112
Ni7 -0.00018 -0.00051 0.00299
Ni8 -0.00183 0.00114 -0.00137
Ni9 0.00022 0.00071 0.00065
Ni10 -0.00047 0.00067 0.00189
Ni11 0.00008 -0.00063 0.00446
Ni12 0.00018 0.00013 0.00274
Ni13 -0.00011 -0.00043 0.00033
Ni14 0.00007 0.00060 0.00039
Ni15 -0.00012 -0.00089 -0.00057
Ni16 0.00040 0.00002 -0.00081
Ni17 0.00003 0.00001 -0.00164
Ni18 -0.00004 0.00054 0.00085
Ni19 -0.00007 -0.00113 0.00167
Ni20 -0.00006 0.00082 -0.00376
Ni21 -0.00002 -0.00062 0.00058
Ni22 -0.00008 0.00124 -0.00022
Ni23 -0.00010 -0.00127 -0.00506
Ni24 0.00004 0.00053 -0.00449
In1 -0.00082 -0.00116 0.00034
In2 -0.00202 0.00085 -0.00069
In3 0.00007 -0.00030 0.00079
In4 0.00003 0.00349 -0.00337
In5 0.00019 0.00056 -0.00082
In6 -0.00006 -0.00197 0.00169
In7 0.00004 0.00110 0.00110
In8 0.00008 -0.00002 0.00019
In9 -0.00007 -0.00062 -0.00056
In10 0.00008 0.00083 0.00004
In11 -0.00002 0.00006 -0.00003
In12 0.00014 0.00448 0.00252
In13 0.00009 -0.00351 -0.00828
In14 0.00009 -0.00368 0.00310
In15 -0.00008 -0.00015 0.00013
In16 -0.00019 -0.00119 0.00535

Si4 moved by 0.00000 0.01500 -0.00001
Si1 -0.00007 0.01327 0.00025
Si2 0.00019 -0.00216 0.00141
Si3 -0.00003 0.00016 0.00066
Si4 0.00003 -0.17146 0.00151
Si5 -0.00016 0.02368 -0.02036
Si6 0.00004 0.00049 0.00193
Si7 0.00017 0.00242 -0.00445
Si8 -0.00010 -0.00558 0.00269
Si9 0.00001 0.00549 -0.00137
Si10 -0.00009 -0.00077 -0.00099
Si11 -0.00004 0.00111 0.00151
Si12 0.00009 0.00066 -0.00100
Si13 -0.00009 0.00044 -0.00074
Si14 0.00007 -0.00254 0.00201
Si15 -0.00001 0.00060 0.00206
Si16 0.00006 0.00004 -0.00110
Si17 -0.00005 0.00026 -0.00046
Si18 0.00000 -0.00090 0.00063
Si19 0.00009 0.00369 -0.00285
Si20 -0.00001 -0.00113 0.00334
Si21 0.00013 0.00140 0.00316
Si22 -0.00004 -0.00155 -0.00062
Si23 -0.00009 -0.00098 0.00114
Si24 -0.00004 -0.00090 -0.00245
Ni1 -0.00013 0.08132 0.00061
Ni2 0.00005 0.00069 0.00058
Ni3 0.00007 0.01242 -0.02210
Ni4 0.00004 0.01056 0.01173
Ni5 0.00008 -0.00030 -0.00175
Ni6 0.00007 0.02193 0.02264
Ni7 -0.00017 -0.00043 0.00300
Ni8 0.00011 0.00256 -0.00109
Ni9 0.00013 0.00072 0.00083
Ni10 -0.00042 0.00080 0.00162
Ni11 -0.00010 -0.00070 0.00470
Ni12 0.00015 0.00019 0.00264
Ni13 -0.00012 -0.00046 0.00038
Ni14 0.00007 0.00061 0.00033
Ni15 -0.00012 -0.00089 -0.00055
Ni16 0.00039 0.00002 -0.00084
Ni17 0.00001 0.00005 -0.00165
Ni18 -0.00002 0.00056 0.00082
Ni19 -0.00009 -0.00113 0.00180
Ni20 -0.00005 0.00084 -0.00376
Ni21 -0.00004 -0.00064 0.00055
Ni22 -0.00006 0.00125 -0.00020
Ni23 -0.00010 -0.00124 -0.00504
Ni24 0.00006 0.00052 -0.00446
In1 -0.00017 -0.00141 0.00092
In2 0.00021 0.00714 0.00065
In3 0.00005 -0.00026 0.00082
In4 -0.00003 0.00344 -0.00317
In5 -0.00005 0.00078 -0.00086
In6 -0.00006 -0.00201 0.00170
In7 0.00003 0.00113 0.00111
In8 0.00013 0.00005 0.00011
In9 -0.00009 -0.00064 -0.00052
In10 0.00008 0.00084 0.00002
In11 0.00002 0.00012 -0.00013
In12 0.00014 0.00444 0.00251
In13 0.00009 -0.00353 -0.00825
In14 0.00004 -0.00373 0.00289
In15 -0.00007 -0.00015 0.00017
In16 -0.00019 -0.00117 0.00534

Si4 moved by 0.00000 -0.01500 0.00001
Si1 -0.00008 -0.00797 -0.00509
Si2 0.00020 -0.00222 0.00123
Si3 -0.00004 0.00046 0.00050
Si4 0.00011 0.16849 -0.00645
Si5 -0.00020 -0.02140 0.01671
Si6 0.00005 0.00018 -0.00053
Si7 0.00016 0.00253 -0.00461
Si8 -0.00010 -0.00200 0.00213
Si9 0.00001 -0.00219 0.00275
Si10 -0.00009 -0.00072 -0.00102
Si11 -0.00003 0.00120 0.00123
Si12 0.00010 0.00094 -0.00108
Si13 -0.00008 0.00038 -0.00067
Si14 0.00008 -0.00246 0.00196
Si15 -0.00002 0.00049 0.00206
Si16 0.00006 0.00013 -0.00114
Si17 -0.00005 0.00025 -0.00049
Si18 0.00001 -0.00084 0.00055
Si19 0.00009 0.00365 -0.00283
Si20 0.00001 -0.00105 0.00333
Si21 0.00012 0.00132 0.00311
Si22 -0.00004 -0.00150 -0.00053
Si23 -0.00010 -0.00105 0.00124
Si24 -0.00003 -0.00089 -0.00241
Ni1 -0.00013 -0.08075 -0.00050
Ni2 0.00005 0.00043 -0.00023
Ni3 0.00006 -0.01152 0.02208
Ni4 0.00004 -0.01292 -0.00991
Ni5 0.00009 -0.00098 -0.00077
Ni6 0.00003 -0.02184 -0.01838
Ni7 -0.00017 -0.00058 0.00298
Ni8 0.00010 -0.00028 -0.00165
Ni9 0.00013 0.00070 0.00048
Ni10 -0.00042 0.00055 0.00215
Ni11 -0.00009 -0.00056 0.00421
Ni12 0.00013 0.00007 0.00283
Ni13 -0.00012 -0.00039 0.00027
Ni14 0.00006 0.00059 0.00047
Ni15 -0.00012 -0.00090 -0.00059
Ni16 0.00039 0.00001 -0.00078
Ni17 0.00003 -0.00001 -0.00165
Ni18 -0.00004 0.00051 0.00090
Ni19 -0.00009 -0.00112 0.00153
Ni20 -0.00006 0.00080 -0.00375
Ni21 -0.00005 -0.00059 0.00062
Ni22 -0.00006 0.00124 -0.00025
Ni23 -0.00011 -0.00128 -0.00508
Ni24 0.00006 0.00052 -0.00452
In1 -0.00016 -0.00094 -0.00020
In2 0.00021 -0.00532 -0.00222
In3 0.00005 -0.00033 0.00076
In4 -0.00002 0.00356 -0.00358
In5 -0.00007 0.00035 -0.00076
In6 -0.00005 -0.00194 0.00168
In7 0.00002 0.00107 0.00110
In8 0.00014 -0.00008 0.00029
In9 -0.00009 -0.00059 -0.00059
In10 0.00009 0.00082 0.00006
In11 0.00002 -0.00002 0.00006
In12 0.00015 0.00450 0.00252
In13 0.00008 -0.00348 -0.00830
In14 0.00003 -0.00364 0.00332
In15 -0.00008 -0.00015 0.00008
In16 -0.00018 -0.00123 0.00537

Si4 moved by 0.00051 0.00049 0.01498
Si1 0.00007 0.00335 -0.00971
Si2 0.00020 -0.00237 0.00192
Si3 -0.00004 0.00035 0.00074
Si4 -0.00346 -0.00173 -0.15360
Si5 0.00103 -0.01192 0.01276
Si6 0.00004 0.00061 0.00340
Si7 0.00017 0.00244 -0.00461
Si8 -0.00006 -0.00344 0.01309
Si9 0.00001 -0.00033 0.01187
Si10 -0.00009 -0.00085 -0.00114
Si11 -0.00003 0.00132 0.00144
Si12 0.00009 0.00147 0.00019
Si13 -0.00009 0.00040 -0.00069
Si14 0.00008 -0.00251 0.00194
Si15 -0.00002 0.00055 0.00204
Si16 0.00006 0.00013 -0.00119
Si17 -0.00006 0.00025 -0.00045
Si18 0.00001 -0.00084 0.00062
Si19 0.00009 0.00365 -0.00282
Si20 0.00000 -0.00107 0.00337
Si21 0.00012 0.00135 0.00312
Si22 -0.00003 -0.00150 -0.00062
Si23 -0.00010 -0.00090 0.00129
Si24 -0.00002 -0.00086 -0.00246
Ni1 -0.00034 0.00255 0.00872
Ni2 0.00005 -0.00004 -0.00076
Ni3 0.00010 -0.01956 0.04611
Ni4 0.00029 0.01026 0.02398
Ni5 0.00010 -0.00040 -0.00247
Ni6 0.00193 0.01919 0.02972
Ni7 -0.00017 -0.00062 0.00326
Ni8 0.00018 0.00113 0.00025
Ni9 0.00012 0.00077 0.00067
Ni10 -0.00042 0.00083 0.00125
Ni11 -0.00010 -0.00015 0.00347
Ni12 0.00014 0.00008 0.00256
Ni13 -0.00013 -0.00041 0.00030
Ni14 0.00008 0.00058 0.00032
Ni15 -0.00011 -0.00089 -0.00061
Ni16 0.00039 -0.00003 -0.00075
Ni17 0.00001 -0.00001 -0.00162
Ni18 -0.00002 0.00050 0.00092
Ni19 -0.00009 -0.00111 0.00153
Ni20 -0.00006 0.00084 -0.00386
Ni21 -0.00005 -0.00052 0.00056
Ni22 -0.00006 0.00117 -0.00020
Ni23 -0.00012 -0.00130 -0.00494
Ni24 0.00006 0.00049 -0.00455
In1 -0.00013 -0.00234 0.00583
In2 0.00028 0.00255 0.00775
In3 0.00005 -0.00038 0.00070
In4 -0.00002 0.00367 -0.00372
In5 -0.00007 0.00040 -0.00055
In6 -0.00005 -0.00201 0.00166
In7 0.00002 0.00116 0.00127
In8 0.00012 -0.00020 0.00030
In9 -0.00008 -0.00062 -0.00056
In10 0.00008 0.00083 0.00002
In11 0.00001 0.00003 0.00000
In12 0.00014 0.00444 0.00251
In13 0.00009 -0.00346 -0.00832
In14 0.00004 -0.00363 0.00332
In15 -0.00007 -0.00013 0.00009
In16 -0.00017 -0.00120 0.00534

Si4 moved by -0.00051 -0.00049 -0.01498
Si1 -0.00023 0.00198 0.00460
Si2 0.00019 -0.00201 0.00075
Si3 -0.00003 0.00028 0.00043
Si4 0.00392 0.00158 0.14311
Si5 -0.00148 0.01439 -0.01575
Si6 0.00005 0.00005 -0.00202
Si7 0.00017 0.00251 -0.00447
Si8 -0.00014 -0.00420 -0.00811
Si9 0.00000 0.00361 -0.01026
Si10 -0.00009 -0.00064 -0.00087
Si11 -0.00004 0.00098 0.00130
Si12 0.00010 0.00011 -0.00228
Si13 -0.00009 0.00043 -0.00071
Si14 0.00007 -0.00249 0.00203
Si15 -0.00001 0.00055 0.00208
Si16 0.00006 0.00005 -0.00106
Si17 -0.00005 0.00025 -0.00051
Si18 0.00000 -0.00089 0.00056
Si19 0.00009 0.00369 -0.00286
Si20 0.00000 -0.00111 0.00330
Si21 0.00013 0.00138 0.00316
Si22 -0.00004 -0.00154 -0.00053
Si23 -0.00009 -0.00114 0.00108
Si24 -0.00005 -0.00094 -0.00240
Ni1 0.00008 -0.00367 -0.00751
Ni2 0.00005 0.00118 0.00101
Ni3 0.00000 0.01857 -0.04388
Ni4 -0.00021 -0.01146 -0.02086
Ni5 0.00007 -0.00088 -0.00001
Ni6 -0.00203 -0.01959 -0.02521
Ni7 -0.00017 -0.00040 0.00272
Ni8 0.00004 0.00117 -0.00290
Ni9 0.00013 0.00065 0.00062
Ni10 -0.00042 0.00051 0.00253
Ni11 -0.00009 -0.00110 0.00543
Ni12 0.00014 0.00018 0.00290
Ni13 -0.00011 -0.00044 0.00036
Ni14 0.00006 0.00062 0.00048
Ni15 -0.00012 -0.00090 -0.00053
Ni16 0.00039 0.00006 -0.00087
Ni17 0.00002 0.00003 -0.00167
Ni18 -0.00004 0.00057 0.00079
Ni19 -0.00008 -0.00115 0.00181
Ni20 -0.00006 0.00080 -0.00366
Ni21 -0.00004 -0.00071 0.00060
Ni22 -0.00006 0.00132 -0.00025
Ni23 -0.00009 -0.00123 -0.00517
Ni24 0.00005 0.00056 -0.00443
In1 -0.00019 0.00003 -0.00525
In2 0.00015 -0.00086 -0.00931
In3 0.00005 -0.00022 0.00088
In4 -0.00003 0.00333 -0.00304
In5 -0.00005 0.00071 -0.00111
In6 -0.00005 -0.00192 0.00173
In7 0.00003 0.00103 0.00094
In8 0.00014 0.00017 0.00010
In9 -0.00009 -0.00061 -0.00055
In10 0.00009 0.00082 0.00006
In11 0.00002 0.00008 -0.00008
In12 0.00014 0.00451 0.00252
In13 0.00008 -0.00355 -0.00823
In14 0.00004 -0.00375 0.00289
In15 -0.00007 -0.00017 0.00018
In16 -0.00019 -0.00119 0.00536

Si5 moved by 0.01500 0.00000 0.00000
Si1 0.00312 0.00269 -0.00246
Si2 0.00061 -0.00218 0.00133
Si3 -0.00036 0.00031 0.00058
Si4 0.03709 -0.00131 -0.00211
Si5 -0.13674 -0.00020 -0.00335
Si6 0.00331 0.00034 0.00069
Si7 0.00022 0.00246 -0.00454
Si8 0.00108 -0.00382 0.00241
Si9 -0.00014 0.00163 0.00065
Si10 -0.00013 -0.00074 -0.00101
Si11 -0.00001 0.00116 0.00137
Si12 -0.00017 0.00079 -0.00105
Si13 -0.00008 0.00041 -0.00070
Si14 0.00007 -0.00250 0.00199
Si15 -0.00002 0.00054 0.00207
Si16 0.00006 0.00009 -0.00113
Si17 -0.00006 0.00025 -0.00048
Si18 -0.00001 -0.00086 0.00060
Si19 0.00010 0.00366 -0.00284
Si20 0.00000 -0.00109 0.00334
Si21 0.00012 0.00136 0.00314
Si22 -0.00005 -0.00152 -0.00057
Si23 -0.00009 -0.00102 0.00118
Si24 -0.00002 -0.00089 -0.00242
Ni1 0.07897 0.00101 0.00188
Ni2 0.00103 0.00055 0.00015
Ni3 -0.00200 0.00047 -0.00041
Ni4 0.00157 -0.00127 0.00054
Ni5 -0.00114 -0.00065 -0.00125
Ni6 -0.00202 0.00030 0.00245
Ni7 -0.00006 -0.00050 0.00299
Ni8 0.00004 0.00114 -0.00130
Ni9 0.00029 0.00071 0.00064
Ni10 -0.00022 0.00066 0.00190
Ni11 0.00030 -0.00064 0.00447
Ni12 0.00018 0.00012 0.00274
Ni13 -0.00012 -0.00042 0.00033
Ni14 0.00006 0.00060 0.00038
Ni15 -0.00011 -0.00089 -0.00057
Ni16 0.00040 0.00002 -0.00081
Ni17 0.00004 0.00001 -0.00164
Ni18 -0.00003 0.00053 0.00085
Ni19 -0.00009 -0.00114 0.00167
Ni20 -0.00006 0.00082 -0.00375
Ni21 -0.00005 -0.00062 0.00058
Ni22 -0.00006 0.00124 -0.00022
Ni23 -0.00011 -0.00126 -0.00506
Ni24 0.00005 0.00052 -0.00449
In1 -0.00266 -0.00116 0.00048
In2 0.01761 0.00117 -0.00108
In3 0.00005 -0.00029 0.00079
In4 0.00000 0.00349 -0.00337
In5 0.00017 0.00056 -0.00083
In6 -0.00005 -0.00195 0.00169
In7 0.00002 0.00108 0.00111
In8 0.00008 -0.00002 0.00019
In9 -0.00008 -0.00061 -0.00056
In10 0.00009 0.00082 0.00004
In11 0.00000 0.00006 -0.00004
In12 0.00015 0.00448 0.00252
In13 0.00009 -0.00351 -0.00828
In14 0.00007 -0.00369 0.00309
In15 -0.00009 -0.00015 0.00014
In16 -0.00019 -0.00120 0.00535

Si5 moved by -0.01500 0.00000 0.00000
Si1 -0.00328 0.00270 -0.00247
Si2 -0.00022 -0.00220 0.00133
Si3 0.00029 0.00033 0.00058
Si4 -0.03695 -0.00134 -0.00211
Si5 0.13638 -0.00019 -0.00329
Si6 -0.00322 0.00033 0.00070
Si7 0.00011 0.00248 -0.00453
Si8 -0.00129 -0.00385 0.00241
Si9 0.00015 0.00165 0.00067
Si10 -0.00006 -0.00075 -0.00100
Si11 -0.00006 0.00115 0.00137
Si12 0.00036 0.00080 -0.00106
Si13 -0.00010 0.00041 -0.00071
Si14 0.00008 -0.00251 0.00199
Si15 -0.00001 0.00055 0.00206
Si16 0.00006 0.00008 -0.00111
Si17 -0.00004 0.00026 -0.00048
Si18 0.00003 -0.00087 0.00059
Si19 0.00009 0.00368 -0.00284
Si20 0.00000 -0.00109 0.00333
Si21 0.00013 0.00137 0.00314
Si22 -0.00003 -0.00153 -0.00058
Si23 -0.00010 -0.00102 0.00120
Si24 -0.00005 -0.00090 -0.00244
Ni1 -0.07923 0.00099 0.00182
Ni2 -0.00093 0.00055 0.00016
Ni3 0.00213 0.00046 -0.00042
Ni4 -0.00149 -0.00128 0.00053
Ni5 0.00131 -0.00065 -0.00127
Ni6 0.00211 0.00033 0.00247
Ni7 -0.00028 -0.00051 0.00298
Ni8 0.00018 0.00113 -0.00133
Ni9 -0.00003 0.00071 0.00064
Ni10 -0.00062 0.00068 0.00189
Ni11 -0.00049 -0.00062 0.00447
Ni12 0.00011 0.00014 0.00273
Ni13 -0.00011 -0.00043 0.00033
Ni14 0.00007 0.00060 0.00041
Ni15 -0.00012 -0.00089 -0.00057
Ni16 0.00038 0.00001 -0.00080
Ni17 0.00000 0.00001 -0.00166
Ni18 -0.00003 0.00054 0.00086
Ni19 -0.00008 -0.00113 0.00167
Ni20 -0.00005 0.00082 -0.00376
Ni21 -0.00004 -0.00061 0.00058
Ni22 -0.00006 0.00125 -0.00023
Ni23 -0.00011 -0.00127 -0.00506
Ni24 0.00007 0.00052 -0.00449
In1 0.00234 -0.00116 0.00052
In2 -0.01718 0.00118 -0.00108
In3 0.00006 -0.00030 0.00079
In4 -0.00006 0.00351 -0.00339
In5 -0.00029 0.00056 -0.00082
In6 -0.00006 -0.00198 0.00170
In7 0.00004 0.00111 0.00111
In8 0.00019 -0.00001 0.00020
In9 -0.00010 -0.00062 -0.00055
In10 0.00008 0.00083 0.00003
In11 0.00003 0.00005 -0.00003
In12 0.00013 0.00447 0.00251
In13 0.00008 -0.00351 -0.00827
In14 0.00001 -0.00369 0.00311
In15 -0.00005 -0.00015 0.00012
In16 -0.00017 -0.00120 0.00536

Si5 moved by 0.00000 0.01500 -0.00001
Si1 -0.00008 0.00598 0.00677
Si2 0.00019 -0.00258 0.00105
Si3 -0.00004 0.00053 0.00091
Si4 0.00008 0.02195 -0.01634
Si5 -0.00021 -0.16966 -0.02047
Si6 0.00006 0.00191 -0.00068
Si7 0.00016 0.00244 -0.00448
Si8 -0.00010 -0.00392 0.00166
Si9 0.00001 0.00161 0.00122
Si10 -0.00009 -0.00063 -0.00089
Si11 -0.00003 0.00114 0.00129
Si12 0.00009 0.00105 -0.00099
Si13 -0.00009 0.00040 -0.00071
Si14 0.00007 -0.00249 0.00197
Si15 -0.00002 0.00052 0.00209
Si16 0.00006 0.00011 -0.00110
Si17 -0.00005 0.00020 -0.00047
Si18 0.00001 -0.00089 0.00058
Si19 0.00009 0.00371 -0.00285
Si20 0.00000 -0.00104 0.00334
Si21 0.00012 0.00132 0.00315
Si22 -0.00004 -0.00154 -0.00055
Si23 -0.00009 -0.00111 0.00133
Si24 -0.00003 -0.00091 -0.00241
Ni1 -0.00011 0.02914 0.02411
Ni2 0.00005 0.00134 0.00007
Ni3 0.00006 0.00255 0.00176
Ni4 0.00004 0.00026 0.00048
Ni5 0.00008 -0.00122 -0.00131
Ni6 0.00005 0.09180 -0.00346
Ni7 -0.00017 -0.00059 0.00249
Ni8 0.00011 0.00083 -0.00206
Ni9 0.00014 0.00091 0.00042
Ni10 -0.00042 0.00049 0.00203
Ni11 -0.00009 -0.00055 0.00435
Ni12 0.00014 0.00013 0.00300
Ni13 -0.00012 -0.00042 0.00032
Ni14 0.00007 0.00058 0.00041
Ni15 -0.00011 -0.00090 -0.00054
Ni16 0.00039 0.00005 -0.00083
Ni17 0.00001 0.00001 -0.00166
Ni18 -0.00002 0.00054 0.00082
Ni19 -0.00009 -0.00111 0.00174
Ni20 -0.00006 0.00081 -0.00373
Ni21 -0.00005 -0.00063 0.00061
Ni22 -0.00005 0.00131 -0.00028
Ni23 -0.00012 -0.00128 -0.00512
Ni24 0.00006 0.00056 -0.00468
In1 -0.00016 0.00418 0.02016
In2 0.00021 0.01424 -0.01468
In3 0.00005 -0.00032 0.00087
In4 -0.00002 0.00346 -0.00346
In5 -0.00006 0.00051 -0.00069
In6 -0.00005 -0.00191 0.00168
In7 0.00002 0.00108 0.00108
In8 0.00013 -0.00007 0.00016
In9 -0.00008 -0.00061 -0.00055
In10 0.00009 0.00084 0.00007
In11 0.00002 0.00003 -0.00002
In12 0.00015 0.00444 0.00249
In13 0.00008 -0.00348 -0.00830
In14 0.00003 -0.00371 0.00325
In15 -0.00007 -0.00015 0.00019
In16 -0.00018 -0.00122 0.00537

Si5 moved by 0.00000 -0.01500 0.00001
Si1 -0.00008 -0.00079 -0.01150
Si2 0.00020 -0.00181 0.00160
Si3 -0.00003 0.00011 0.00026
Si4 0.00006 -0.02315 0.01149
Si5 -0.00014 0.17463 0.01642
Si6 0.00004 -0.00127 0.00205
Si7 0.00017 0.00252 -0.00459
Si8 -0.00010 -0.00368 0.00322
Si9 0.00001 0.00166 0.00015
Si10 -0.00010 -0.00086 -0.00111
Si11 -0.00004 0.00117 0.00144
Si12 0.00010 0.00054 -0.00110
Si13 -0.00009 0.00042 -0.00069
Si14 0.00008 -0.00251 0.00201
Si15 -0.00001 0.00057 0.00204
Si16 0.00006 0.00007 -0.00115
Si17 -0.00005 0.00030 -0.00049
Si18 0.00000 -0.00083 0.00061
Si19 0.00010 0.00363 -0.00283
Si20 0.00000 -0.00114 0.00333
Si21 0.00013 0.00140 0.00313
Si22 -0.00004 -0.00150 -0.00060
Si23 -0.00010 -0.00093 0.00105
Si24 -0.00004 -0.00088 -0.00246
Ni1 -0.00015 -0.02995 -0.02256
Ni2 0.00005 -0.00022 0.00019
Ni3 0.00006 -0.00162 -0.00251
Ni4 0.00004 -0.00287 0.00058
Ni5 0.00009 -0.00007 -0.00113
Ni6 0.00004 -0.09450 0.00857
Ni7 -0.00017 -0.00042 0.00350
Ni8 0.00011 0.00146 -0.00065
Ni9 0.00012 0.00051 0.00088
Ni10 -0.00041 0.00086 0.00174
Ni11 -0.00010 -0.00072 0.00458
Ni12 0.00014 0.00013 0.00246
Ni13 -0.00012 -0.00042 0.00034
Ni14 0.00006 0.00062 0.00039
Ni15 -0.00011 -0.00088 -0.00060
Ni16 0.00039 -0.00002 -0.00078
Ni17 0.00003 0.00001 -0.00164
Ni18 -0.00004 0.00053 0.00089
Ni19 -0.00008 -0.00115 0.00159
Ni20 -0.00006 0.00083 -0.00379
Ni21 -0.00004 -0.00060 0.00056
Ni22 -0.00007 0.00118 -0.00017
Ni23 -0.00010 -0.00125 -0.00499
Ni24 0.00006 0.00049 -0.00430
In1 -0.00016 -0.00635 -0.01986
In2 0.00022 -0.01251 0.01284
In3 0.00006 -0.00028 0.00071
In4 -0.00003 0.00355 -0.00331
In5 -0.00006 0.00061 -0.00094
In6 -0.00006 -0.00202 0.00171
In7 0.00004 0.00112 0.00113
In8 0.00013 0.00004 0.00024
In9 -0.00009 -0.00062 -0.00056
In10 0.00009 0.00081 0.00000
In11 0.00001 0.00007 -0.00005
In12 0.00014 0.00451 0.00254
In13 0.00009 -0.00354 -0.00825
In14 0.00004 -0.00367 0.00296
In15 -0.00007 -0.00015 0.00007
In16 -0.00018 -0.00117 0.00534

Si5 moved by 0.00051 0.00049 0.01498
Si1 0.00002 0.00970 0.02074
Si2 0.00021 -0.00256 0.00079
Si3 -0.00004 0.00140 0.00316
Si4 0.00137 -0.01864 0.01156
Si5 -0.00497 -0.02311 -0.10648
Si6 0.00015 -0.00106 0.00648
Si7 0.00017 0.00251 -0.00464
Si8 -0.00005 -0.00312 0.00384
Si9 -0.00001 0.00173 0.00179
Si10 -0.00009 -0.00070 -0.00069
Si11 -0.00002 0.00102 0.00136
Si12 0.00009 0.00093 -0.00197
Si13 -0.00008 0.00041 -0.00068
Si14 0.00006 -0.00249 0.00207
Si15 -0.00001 0.00056 0.00209
Si16 0.00005 0.00010 -0.00112
Si17 -0.00004 0.00025 -0.00055
Si18 0.00000 -0.00089 0.00056
Si19 0.00009 0.00370 -0.00277
Si20 0.00000 -0.00106 0.00332
Si21 0.00013 0.00136 0.00312
Si22 -0.00004 -0.00153 -0.00058
Si23 -0.00008 -0.00097 0.00101
Si24 -0.00003 -0.00094 -0.00249
Ni1 0.00270 0.01868 0.02010
Ni2 0.00008 0.00034 -0.00215
Ni3 -0.00001 0.00136 -0.00240
Ni4 0.00009 -0.00019 0.00696
Ni5 0.00004 -0.00133 -0.00982
Ni6 -0.00002 0.01153 -0.00005
Ni7 -0.00017 -0.00085 0.00289
Ni8 0.00011 -0.00026 0.00058
Ni9 0.00014 0.00101 0.00064
Ni10 -0.00041 0.00068 0.00239
Ni11 -0.00009 -0.00049 0.00341
Ni12 0.00014 0.00012 0.00248
Ni13 -0.00012 -0.00038 0.00032
Ni14 0.00007 0.00062 0.00027
Ni15 -0.00012 -0.00090 -0.00060
Ni16 0.00039 0.00001 -0.00077
Ni17 0.00002 -0.00001 -0.00160
Ni18 -0.00004 0.00052 0.00093
Ni19 -0.00008 -0.00108 0.00169
Ni20 -0.00006 0.00080 -0.00374
Ni21 -0.00004 -0.00061 0.00050
Ni22 -0.00006 0.00117 -0.00020
Ni23 -0.00011 -0.00126 -0.00500
Ni24 0.00005 0.00053 -0.00440
In1 -0.00026 0.01546 0.03676
In2 0.00078 -0.01084 0.00923
In3 0.00005 -0.00030 0.00089
In4 -0.00004 0.00372 -0.00329
In5 -0.00004 0.00006 -0.00125
In6 -0.00006 -0.00207 0.00168
In7 0.00002 0.00111 0.00097
In8 0.00012 0.00017 0.00049
In9 -0.00009 -0.00059 -0.00054
In10 0.00009 0.00083 0.00002
In11 0.00002 -0.00013 -0.00029
In12 0.00015 0.00447 0.00254
In13 0.00008 -0.00350 -0.00822
In14 0.00005 -0.00365 0.00304
In15 -0.00008 -0.00011 0.00024
In16 -0.00019 -0.00120 0.00538

Si5 moved by -0.00051 -0.00049 -0.01498
Si1 -0.00018 -0.00374 -0.02481
Si2 0.00018 -0.00184 0.00187
Si3 -0.00003 -0.00075 -0.00195
Si4 -0.00113 0.01690 -0.01725
Si5 0.00436 0.02513 0.10533
Si6 -0.00007 0.00173 -0.00521
Si7 0.00016 0.00244 -0.00443
Si8 -0.00015 -0.00458 0.00110
Si9 0.00002 0.00157 -0.00045
Si10 -0.00010 -0.00080 -0.00132
Si11 -0.00005 0.00129 0.00138
Si12 0.00010 0.00064 -0.00013
Si13 -0.00010 0.00042 -0.00073
Si14 0.00009 -0.00251 0.00191
Si15 -0.00002 0.00054 0.00203
Si16 0.00007 0.00007 -0.00112
Si17 -0.00006 0.00025 -0.00041
Si18 0.00001 -0.00084 0.00062
Si19 0.00010 0.00364 -0.00292
Si20 0.00000 -0.00112 0.00335
Si21 0.00012 0.00136 0.00316
Si22 -0.00003 -0.00152 -0.00057
Si23 -0.00011 -0.00106 0.00137
Si24 -0.00004 -0.00086 -0.00237
Ni1 -0.00276 -0.01906 -0.01910
Ni2 0.00001 0.00076 0.00242
Ni3 0.00013 -0.00049 0.00167
Ni4 -0.00001 -0.00241 -0.00591
Ni5 0.00013 0.00003 0.00726
Ni6 0.00011 -0.01086 0.00476
Ni7 -0.00017 -0.00016 0.00307
Ni8 0.00010 0.00253 -0.00327
Ni9 0.00012 0.00043 0.00066
Ni10 -0.00043 0.00065 0.00138
Ni11 -0.00010 -0.00076 0.00550
Ni12 0.00014 0.00013 0.00297
Ni13 -0.00012 -0.00047 0.00034
Ni14 0.00006 0.00058 0.00053
Ni15 -0.00012 -0.00088 -0.00054
Ni16 0.00039 0.00002 -0.00085
Ni17 0.00002 0.00004 -0.00170
Ni18 -0.00002 0.00055 0.00079
Ni19 -0.00010 -0.00118 0.00165
Ni20 -0.00006 0.00084 -0.00377
Ni21 -0.00004 -0.00062 0.00066
Ni22 -0.00006 0.00132 -0.00024
Ni23 -0.00011 -0.00126 -0.00511
Ni24 0.00007 0.00052 -0.00457
In1 -0.00005 -0.01900 -0.03827
In2 -0.00040 0.01301 -0.01085
In3 0.00006 -0.00030 0.00070
In4 -0.00001 0.00328 -0.00346
In5 -0.00007 0.00107 -0.00040
In6 -0.00005 -0.00187 0.00171
In7 0.00004 0.00109 0.00125
In8 0.00014 -0.00019 -0.00010
In9 -0.00009 -0.00064 -0.00057
In10 0.00009 0.00083 0.00005
In11 0.00001 0.00023 0.00022
In12 0.00014 0.00448 0.00249
In13 0.00008 -0.00352 -0.00833
In14 0.00003 -0.00373 0.00316
In15 -0.00007 -0.00019 0.00002
In16 -0.00018 -0.00119 0.00533

Si6 moved by 0.01500 0.00000 0.00000
Si1 0.00025 0.00270 -0.00246
Si2 0.00338 -0.00218 0.00135
Si3 0.03669 0.00110 -0.00006
Si4 -0.00019 -0.00056 -0.00275
Si5 0.00308 0.00105 -0.00153
Si6 -0.13586 0.00155 0.00245
Si7 0.00150 0.00248 -0.00452
Si8 -0.00012 -0.00382 0.00243
Si9 0.00003 0.00165 0.00067
Si10 -0.00022 -0.00075 -0.00101
Si11 -0.00026 0.00115 0.00137
Si12 0.00009 0.00079 -0.00105
Si13 -0.00010 0.00041 -0.00070
Si14 0.00008 -0.00250 0.00199
Si15 -0.00002 0.00055 0.00206
Si16 0.00007 0.00009 -0.00112
Si17 -0.00007 0.00024 -0.00048
Si18 0.00000 -0.00087 0.00060
Si19 0.00010 0.00367 -0.00284
Si20 0.00001 -0.00109 0.00333
Si21 0.00010 0.00137 0.00314
Si22 -0.00003 -0.00153 -0.00057
Si23 -0.00008 -0.00101 0.00119
Si24 0.00002 -0.00090 -0.00243
Ni1 0.00090 -0.00048 0.00043
Ni2 0.07903 -0.00092 -0.00121
Ni3 0.00018 0.00045 -0.00042
Ni4 0.00032 -0.00131 0.00055
Ni5 -0.00200 -0.00084 -0.00126
Ni6 -0.00120 0.00013 0.00248
Ni7 -0.00022 -0.00050 0.00297
Ni8 0.00020 0.00114 -0.00134
Ni9 -0.00191 0.00068 0.00064
Ni10 0.00090 0.00065 0.00191
Ni11 -0.00003 -0.00063 0.00446
Ni12 0.00051 0.00012 0.00274
Ni13 -0.00012 -0.00043 0.00032
Ni14 0.00007 0.00060 0.00039
Ni15 -0.00011 -0.00088 -0.00057
Ni16 0.00039 0.00001 -0.00081
Ni17 0.00002 0.00001 -0.00165
Ni18 -0.00001 0.00053 0.00086
Ni19 -0.00009 -0.00113 0.00167
Ni20 -0.00006 0.00082 -0.00375
Ni21 -0.00005 -0.00062 0.00059
Ni22 -0.00006 0.00125 -0.00023
Ni23 -0.00012 -0.00127 -0.00507
Ni24 0.00007 0.00053 -0.00449
In1 0.01707 -0.00147 0.00073
In2 -0.00226 0.00087 -0.00088
In3 0.00005 -0.00030 0.00079
In4 -0.00003 0.00350 -0.00338
In5 -0.00008 0.00056 -0.00082
In6 -0.00012 -0.00197 0.00170
In7 0.00019 0.00110 0.00110
In8 0.00014 -0.00001 0.00020
In9 -0.00009 -0.00062 -0.00055
In10 0.00009 0.00083 0.00003
In11 0.00003 0.00005 -0.00004
In12 0.00014 0.00447 0.00253
In13 0.00005 -0.00352 -0.00827
In14 0.00002 -0.00368 0.00310
In15 -0.00009 -0.00016 0.00013
In16 -0.00017 -0.00118 0.00534

Si6 moved by -0.01500 0.00000 0.00000
Si1 -0.00040 0.00269 -0.00247
Si2 -0.00299 -0.00221 0.00132
Si3 -0.03676 0.00107 -0.00004
Si4 0.00033 -0.00055 -0.00275
Si5 -0.00344 0.00103 -0.00153
Si6 0.13595 0.00156 0.00250
Si7 -0.00117 0.00250 -0.00450
Si8 -0.00009 -0.00382 0.00245
Si9 -0.00001 0.00165 0.00066
Si10 0.00003 -0.00073 -0.00100
Si11 0.00019 0.00116 0.00138
Si12 0.00010 0.00079 -0.00104
Si13 -0.00008 0.00042 -0.00071
Si14 0.00007 -0.00250 0.00199
Si15 -0.00001 0.00055 0.00206
Si16 0.00006 0.00009 -0.00112
Si17 -0.00003 0.00026 -0.00048
Si18 0.00001 -0.00086 0.00059
Si19 0.00009 0.00366 -0.00284
Si20 -0.00001 -0.00109 0.00334
Si21 0.00015 0.00136 0.00314
Si22 -0.00004 -0.00152 -0.00058
Si23 -0.00011 -0.00102 0.00119
Si24 -0.00010 -0.00089 -0.00243
Ni1 -0.00116 -0.00049 0.00045
Ni2 -0.07893 -0.00093 -0.00130
Ni3 -0.00005 0.00044 -0.00040
Ni4 -0.00024 -0.00129 0.00054
Ni5 0.00217 -0.00082 -0.00124
Ni6 0.00130 0.00014 0.00247
Ni7 -0.00012 -0.00051 0.00297
Ni8 0.00002 0.00114 -0.00134
Ni9 0.00217 0.00069 0.00064
Ni10 -0.00174 0.00064 0.00189
Ni11 -0.00016 -0.00063 0.00446
Ni12 -0.00023 0.00013 0.00271
Ni13 -0.00012 -0.00043 0.00034
Ni14 0.00006 0.00060 0.00040
Ni15 -0.00012 -0.00090 -0.00057
Ni16 0.00039 0.00002 -0.00081
Ni17 0.00002 0.00002 -0.00164
Ni18 -0.00005 0.00054 0.00085
Ni19 -0.00008 -0.00113 0.00166
Ni20 -0.00006 0.00082 -0.00377
Ni21 -0.00004 -0.00061 0.00058
Ni22 -0.00007 0.00124 -0.00022
Ni23 -0.00009 -0.00126 -0.00505
Ni24 0.00005 0.00052 -0.00448
In1 -0.01739 -0.00144 0.00070
In2 0.00269 0.00089 -0.00085
In3 0.00005 -0.00030 0.00079
In4 -0.00002 0.00350 -0.00337
In5 -0.00004 0.00056 -0.00082
In6 0.00002 -0.00197 0.00169
In7 -0.00013 0.00109 0.00112
In8 0.00012 -0.00002 0.00020
In9 -0.00009 -0.00061 -0.00056
In10 0.00008 0.00083 0.00003
In11 0.00000 0.00006 -0.00003
In12 0.00014 0.00448 0.00251
In13 0.00012 -0.00350 -0.00828
In14 0.00005 -0.00370 0.00310
In15 -0.00005 -0.00014 0.00013
In16 -0.00019 -0.00121 0.00536

Si6 moved by 0.00000 0.01500 -0.00001
Si1 -0.00008 0.00244 -0.00273
Si2 0.00019 0.00162 0.01037
Si3 -0.00001 0.02257 -0.01354
Si4 0.00007 -0.00040 -0.00248
Si5 -0.00017 0.00263 -0.00298
Si6 0.00001 -0.17289 -0.01695
Si7 0.00017 0.00197 -0.00545
Si8 -0.00010 -0.00397 0.00243
Si9 0.00001 0.00183 0.00075
Si10 -0.00010 -0.00060 -0.00053
Si11 -0.00003 0.00122 0.00139
Si12 0.00010 0.00078 -0.00104
Si13 -0.00010 0.00042 -0.00079
Si14 0.00008 -0.00249 0.00200
Si15 -0.00002 0.00055 0.00207
Si16 0.00006 0.00007 -0.00109
Si17 -0.00005 0.00022 -0.00049
Si18 0.00000 -0.00092 0.00061
Si19 0.00009 0.00368 -0.00287
Si20 0.00000 -0.00110 0.00332
Si21 0.00012 0.00135 0.00320
Si22 -0.00004 -0.00154 -0.00059
Si23 -0.00010 -0.00105 0.00129
Si24 -0.00003 -0.00093 -0.00230
Ni1 -0.00013 0.00024 0.00045
Ni2 0.00008 0.03014 0.02320
Ni3 0.00007 0.00060 -0.00068
Ni4 0.00003 -0.00144 0.00078
Ni5 0.00008 0.09403 -0.00723
Ni6 0.00005 -0.00051 0.00226
Ni7 -0.00017 -0.00081 0.00230
Ni8 0.00011 0.00109 -0.00187
Ni9 0.00013 0.00273 0.00279
Ni10 -0.00043 0.00222 0.00172
Ni11 -0.00009 -0.00065 0.00481
Ni12 0.00014 0.00027 0.00250
Ni13 -0.00011 -0.00050 0.00039
Ni14 0.00007 0.00061 0.00035
Ni15 -0.00011 -0.00088 -0.00048
Ni16 0.00039 0.00007 -0.00084
Ni17 0.00002 0.00001 -0.00166
Ni18 -0.00003 0.00055 0.00080
Ni19 -0.00008 -0.00114 0.00174
Ni20 -0.00006 0.00084 -0.00371
Ni21 -0.00005 -0.00061 0.00061
Ni22 -0.00006 0.00129 -0.00027
Ni23 -0.00010 -0.00124 -0.00523
Ni24 0.00006 0.00052 -0.00457
In1 -0.00017 0.01213 -0.01291
In2 0.00021 0.00604 0.01923
In3 0.00005 -0.00031 0.00083
In4 -0.00002 0.00350 -0.00350
In5 -0.00006 0.00058 -0.00081
In6 -0.00006 -0.00199 0.00173
In7 0.00003 0.00098 0.00122
In8 0.00014 -0.00006 0.00010
In9 -0.00008 -0.00061 -0.00050
In10 0.00008 0.00083 0.00004
In11 0.00001 0.00005 0.00005
In12 0.00014 0.00445 0.00260
In13 0.00008 -0.00354 -0.00825
In14 0.00003 -0.00360 0.00305
In15 -0.00007 -0.00017 0.00010
In16 -0.00018 -0.00119 0.00523

Si6 moved by 0.00000 -0.01500 0.00001
Si1 -0.00008 0.00295 -0.00219
Si2 0.00020 -0.00580 -0.00791
Si3 -0.00006 -0.02183 0.01405
Si4 0.00007 -0.00071 -0.00303
Si5 -0.00018 -0.00055 -0.00007
Si6 0.00008 0.17066 0.01928
Si7 0.00017 0.00291 -0.00362
Si8 -0.00010 -0.00368 0.00244
Si9 0.00001 0.00147 0.00057
Si10 -0.00009 -0.00086 -0.00152
Si11 -0.00004 0.00107 0.00134
Si12 0.00009 0.00080 -0.00104
Si13 -0.00008 0.00040 -0.00061
Si14 0.00007 -0.00251 0.00197
Si15 -0.00002 0.00055 0.00206
Si16 0.00006 0.00011 -0.00115
Si17 -0.00005 0.00029 -0.00047
Si18 0.00001 -0.00081 0.00057
Si19 0.00009 0.00365 -0.00282
Si20 0.00000 -0.00108 0.00335
Si21 0.00013 0.00138 0.00308
Si22 -0.00004 -0.00151 -0.00056
Si23 -0.00009 -0.00099 0.00109
Si24 -0.00004 -0.00087 -0.00256
Ni1 -0.00013 -0.00122 0.00046
Ni2 0.00002 -0.02920 -0.02356
Ni3 0.00006 0.00029 -0.00015
Ni4 0.00005 -0.00116 0.00031
Ni5 0.00009 -0.09238 0.00457
Ni6 0.00005 0.00077 0.00261
Ni7 -0.00017 -0.00022 0.00372
Ni8 0.00011 0.00118 -0.00082
Ni9 0.00012 -0.00135 -0.00158
Ni10 -0.00041 -0.00087 0.00209
Ni11 -0.00010 -0.00061 0.00412
Ni12 0.00014 0.00000 0.00296
Ni13 -0.00013 -0.00035 0.00027
Ni14 0.00007 0.00059 0.00044
Ni15 -0.00012 -0.00091 -0.00066
Ni16 0.00039 -0.00004 -0.00078
Ni17 0.00001 0.00002 -0.00164
Ni18 -0.00003 0.00052 0.00091
Ni19 -0.00009 -0.00111 0.00159
Ni20 -0.00005 0.00080 -0.00381
Ni21 -0.00004 -0.00062 0.00056
Ni22 -0.00006 0.00120 -0.00018
Ni23 -0.00011 -0.00129 -0.00488
Ni24 0.00006 0.00052 -0.00441
In1 -0.00015 -0.01442 0.01403
In2 0.00022 -0.00444 -0.02027
In3 0.00005 -0.00029 0.00075
In4 -0.00004 0.00350 -0.00325
In5 -0.00005 0.00054 -0.00083
In6 -0.00005 -0.00195 0.00166
In7 0.00003 0.00122 0.00099
In8 0.00012 0.00004 0.00029
In9 -0.00009 -0.00062 -0.00061
In10 0.00009 0.00082 0.00003
In11 0.00003 0.00005 -0.00011
In12 0.00014 0.00449 0.00243
In13 0.00009 -0.00348 -0.00831
In14 0.00004 -0.00377 0.00315
In15 -0.00007 -0.00013 0.00015
In16 -0.00018 -0.00120 0.00548

Si6 moved by 0.00051 0.00049 0.01498
Si1 -0.00007 0.00215 -0.00281
Si2 0.00029 0.00429 0.02369
Si3 0.00115 -0.01727 0.01489
Si4 0.00007 0.00068 -0.00010
Si5 -0.00007 -0.00028 0.00437
Si6 -0.00447 -0.02341 -0.10505
Si7 0.00022 0.00311 -0.00313
Si8 -0.00010 -0.00368 0.00229
Si9 0.00000 0.00152 0.00095
Si10 -0.00010 -0.00025 0.00006
Si11 -0.00006 0.00120 0.00074
Si12 0.00011 0.00089 -0.00112
Si13 -0.00009 0.00036 -0.00072
Si14 0.00008 -0.00252 0.00199
Si15 -0.00002 0.00055 0.00207
Si16 0.00006 0.00012 -0.00116
Si17 -0.00005 0.00027 -0.00055
Si18 0.00000 -0.00084 0.00055
Si19 0.00009 0.00372 -0.00284
Si20 0.00000 -0.00107 0.00324
Si21 0.00012 0.00136 0.00308
Si22 -0.00003 -0.00155 -0.00062
Si23 -0.00009 -0.00101 0.00108
Si24 -0.00002 -0.00081 -0.00232
Ni1 -0.00009 -0.00053 -0.00210
Ni2 0.00269 0.01901 0.01950
Ni3 0.00007 0.00080 -0.00054
Ni4 0.00005 -0.00145 0.00101
Ni5 0.00001 0.01032 -0.00358
Ni6 0.00001 -0.00061 -0.00588
Ni7 -0.00017 -0.00165 0.00472
Ni8 0.00011 0.00071 -0.00151
Ni9 0.00006 0.00133 -0.00166
Ni10 -0.00037 0.00187 0.00853
Ni11 -0.00010 -0.00057 0.00426
Ni12 0.00016 0.00007 0.00175
Ni13 -0.00012 -0.00041 0.00034
Ni14 0.00007 0.00062 0.00043
Ni15 -0.00012 -0.00088 -0.00056
Ni16 0.00039 -0.00003 -0.00071
Ni17 0.00002 0.00002 -0.00160
Ni18 -0.00003 0.00050 0.00094
Ni19 -0.00009 -0.00113 0.00173
Ni20 -0.00005 0.00075 -0.00369
Ni21 -0.00004 -0.00066 0.00057
Ni22 -0.00006 0.00127 -0.00017
Ni23 -0.00011 -0.00128 -0.00504
Ni24 0.00006 0.00051 -0.00441
In1 0.00046 -0.01321 0.01043
In2 0.00011 0.01842 0.03704
In3 0.00005 -0.00029 0.00075
In4 -0.00003 0.00350 -0.00321
In5 -0.00006 0.00061 -0.00095
In6 -0.00007 -0.00185 0.00191
In7 0.00004 0.00080 0.00088
In8 0.00012 -0.00020 0.00017
In9 -0.00008 -0.00059 -0.00056
In10 0.00008 0.00080 0.00003
In11 0.00002 0.00014 0.00013
In12 0.00015 0.00447 0.00248
In13 0.00008 -0.00361 -0.00833
In14 0.00004 -0.00373 0.00300
In15 -0.00006 -0.00016 0.00009
In16 -0.00019 -0.00123 0.00523

Si6 moved by -0.00051 -0.00049 -0.01498
Si1 -0.00009 0.00324 -0.00213
Si2 0.00010 -0.00925 -0.02190
Si3 -0.00131 0.01855 -0.01354
Si4 0.00007 -0.00179 -0.00545
Si5 -0.00028 0.00234 -0.00732
Si6 0.00481 0.02413 0.10459
Si7 0.00011 0.00189 -0.00602
Si8 -0.00011 -0.00397 0.00258
Si9 0.00001 0.00179 0.00037
Si10 -0.00009 -0.00124 -0.00208
Si11 -0.00001 0.00110 0.00200
Si12 0.00009 0.00068 -0.00098
Si13 -0.00009 0.00047 -0.00068
Si14 0.00007 -0.00248 0.00199
Si15 -0.00001 0.00054 0.00206
Si16 0.00006 0.00005 -0.00109
Si17 -0.00005 0.00023 -0.00041
Si18 0.00001 -0.00089 0.00064
Si19 0.00010 0.00362 -0.00284
Si20 -0.00001 -0.00111 0.00343
Si21 0.00013 0.00136 0.00320
Si22 -0.00005 -0.00150 -0.00053
Si23 -0.00011 -0.00103 0.00129
Si24 -0.00005 -0.00099 -0.00254
Ni1 -0.00016 -0.00044 0.00300
Ni2 -0.00279 -0.01849 -0.01934
Ni3 0.00006 0.00007 -0.00029
Ni4 0.00003 -0.00112 0.00009
Ni5 0.00016 -0.01202 0.00127
Ni6 0.00009 0.00088 0.01087
Ni7 -0.00017 0.00063 0.00128
Ni8 0.00011 0.00158 -0.00114
Ni9 0.00020 0.00012 0.00285
Ni10 -0.00047 -0.00054 -0.00471
Ni11 -0.00009 -0.00069 0.00468
Ni12 0.00012 0.00017 0.00374
Ni13 -0.00012 -0.00044 0.00032
Ni14 0.00007 0.00058 0.00037
Ni15 -0.00011 -0.00090 -0.00058
Ni16 0.00040 0.00006 -0.00091
Ni17 0.00002 0.00001 -0.00170
Ni18 -0.00003 0.00058 0.00077
Ni19 -0.00008 -0.00113 0.00160
Ni20 -0.00006 0.00089 -0.00382
Ni21 -0.00005 -0.00057 0.00059
Ni22 -0.00006 0.00122 -0.00027
Ni23 -0.00010 -0.00125 -0.00507
Ni24 0.00006 0.00054 -0.00457
In1 -0.00073 0.01047 -0.00953
In2 0.00031 -0.01545 -0.03631
In3 0.00006 -0.00031 0.00084
In4 -0.00003 0.00350 -0.00354
In5 -0.00005 0.00051 -0.00070
In6 -0.00004 -0.00208 0.00148
In7 0.00002 0.00140 0.00135
In8 0.00014 0.00018 0.00022
In9 -0.00009 -0.00064 -0.00054
In10 0.00009 0.00085 0.00004
In11 0.00001 -0.00004 -0.00020
In12 0.00013 0.00448 0.00255
In13 0.00009 -0.00341 -0.00822
In14 0.00004 -0.00365 0.00320
In15 -0.00008 -0.00014 0.00017
In16 -0.00017 -0.00117 0.00548

Si7 moved by 0.01500 0.00000 0.00000
Si1 -0.00008 0.00269 -0.00246
Si2 0.01959 -0.00223 0.00143
Si3 0.00093 0.00032 0.00062
Si4 0.00009 -0.00054 -0.00275
Si5 -0.00012 0.00103 -0.00155
Si6 0.00138 0.00032 0.00069
Si7 -0.19786 0.00217 -0.00521
Si8 -0.00021 -0.00381 0.00244
Si9 0.00008 0.00164 0.00066
Si10 0.00445 -0.00074 -0.00107
Si11 0.00332 0.00110 0.00137
Si12 0.00005 0.00079 -0.00105
Si13 -0.00010 0.00041 -0.00071
Si14 0.00007 -0.00250 0.00199
Si15 -0.00001 0.00054 0.00207
Si16 0.00008 0.00009 -0.00113
Si17 -0.00004 0.00025 -0.00048
Si18 0.00000 -0.00087 0.00058
Si19 0.00009 0.00366 -0.00285
Si20 0.00000 -0.00109 0.00334
Si21 0.00010 0.00137 0.00314
Si22 -0.00004 -0.00152 -0.00059
Si23 -0.00008 -0.00102 0.00119
Si24 -0.00011 -0.00090 -0.00242
Ni1 -0.00012 -0.00049 0.00042
Ni2 0.00087 0.00059 0.00016
Ni3 0.00011 0.00045 -0.00042
Ni4 0.00010 -0.00130 0.00055
Ni5 0.00086 -0.00066 -0.00126
Ni6 -0.00004 0.00013 0.00245
Ni7 0.04177 -0.00063 0.00160
Ni8 0.00014 0.00114 -0.00134
Ni9 0.07492 0.00249 0.00189
Ni10 0.04684 -0.00061 0.00270
Ni11 -0.00009 -0.00063 0.00446
Ni12 0.00180 0.00013 0.00269
Ni13 -0.00011 -0.00043 0.00034
Ni14 0.00007 0.00060 0.00039
Ni15 -0.00012 -0.00089 -0.00057
Ni16 0.00038 0.00001 -0.00081
Ni17 0.00003 0.00001 -0.00164
Ni18 -0.00005 0.00054 0.00085
Ni19 -0.00008 -0.00113 0.00167
Ni20 -0.00007 0.00082 -0.00377
Ni21 -0.00003 -0.00061 0.00058
Ni22 -0.00006 0.00124 -0.00022
Ni23 -0.00011 -0.00126 -0.00506
Ni24 0.00005 0.00053 -0.00448
In1 0.00034 -0.00116 0.00036
In2 0.00011 0.00089 -0.00072
In3 0.00005 -0.00030 0.00080
In4 -0.00001 0.00348 -0.00338
In5 -0.00009 0.00056 -0.00082
In6 0.00021 -0.00196 0.00170
In7 0.00073 0.00110 0.00109
In8 0.00014 -0.00001 0.00019
In9 -0.00008 -0.00062 -0.00055
In10 0.00008 0.00083 0.00004
In11 0.00002 0.00006 -0.00003
In12 0.00009 0.00447 0.00252
In13 0.00005 -0.00351 -0.00828
In14 0.00004 -0.00369 0.00310
In15 -0.00008 -0.00015 0.00013
In16 -0.00020 -0.00120 0.00535

Si7 moved by -0.01500 0.00000 0.00000
Si1 -0.00008 0.00269 -0.00247
Si2 -0.01921 -0.00224 0.00144
Si3 -0.00100 0.00032 0.00061
Si4 0.00005 -0.00056 -0.00274
Si5 -0.00024 0.00105 -0.00155
Si6 -0.00129 0.00032 0.00068
Si7 0.19819 0.00235 -0.00503
Si8 0.00001 -0.00383 0.00244
Si9 -0.00007 0.00166 0.00067
Si10 -0.00464 -0.00074 -0.00105
Si11 -0.00339 0.00112 0.00136
Si12 0.00015 0.00079 -0.00104
Si13 -0.00008 0.00041 -0.00069
Si14 0.00008 -0.00251 0.00198
Si15 -0.00002 0.00055 0.00206
Si16 0.00005 0.00009 -0.00111
Si17 -0.00006 0.00025 -0.00048
Si18 0.00002 -0.00087 0.00060
Si19 0.00009 0.00367 -0.00283
Si20 0.00000 -0.00109 0.00333
Si21 0.00015 0.00136 0.00314
Si22 -0.00003 -0.00152 -0.00057
Si23 -0.00011 -0.00102 0.00119
Si24 0.00003 -0.00090 -0.00244
Ni1 -0.00014 -0.00049 0.00043
Ni2 -0.00078 0.00058 0.00017
Ni3 0.00002 0.00045 -0.00042
Ni4 -0.00002 -0.00130 0.00054
Ni5 -0.00069 -0.00066 -0.00126
Ni6 0.00014 0.00012 0.00247
Ni7 -0.04212 -0.00065 0.00146
Ni8 0.00008 0.00113 -0.00135
Ni9 -0.07465 0.00239 0.00179
Ni10 -0.04769 -0.00068 0.00275
Ni11 -0.00010 -0.00063 0.00447
Ni12 -0.00152 0.00013 0.00271
Ni13 -0.00013 -0.00042 0.00031
Ni14 0.00007 0.00060 0.00041
Ni15 -0.00011 -0.00089 -0.00058
Ni16 0.00040 0.00002 -0.00081
Ni17 0.00000 0.00002 -0.00165
Ni18 -0.00001 0.00053 0.00086
Ni19 -0.00009 -0.00113 0.00166
Ni20 -0.00005 0.00081 -0.00375
Ni21 -0.00006 -0.00062 0.00058
Ni22 -0.00006 0.00125 -0.00022
Ni23 -0.00011 -0.00126 -0.00506
Ni24 0.00006 0.00052 -0.00449
In1 -0.00067 -0.00117 0.00036
In2 0.00032 0.00089 -0.00072
In3 0.00006 -0.00030 0.00079
In4 -0.00005 0.00351 -0.00338
In5 -0.00003 0.00056 -0.00081
In6 -0.00032 -0.00198 0.00169
In7 -0.00068 0.00112 0.00109
In8 0.00012 -0.00002 0.00020
In9 -0.00009 -0.00061 -0.00056
In10 0.00010 0.00082 0.00003
In11 0.00002 0.00004 -0.00003
In12 0.00020 0.00447 0.00252
In13 0.00012 -0.00351 -0.00827
In14 0.00004 -0.00368 0.00310
In15 -0.00006 -0.00015 0.00013
In16 -0.00016 -0.00120 0.00536

Si7 moved by 0.00000 0.01500 -0.00001
Si1 -0.00009 0.00270 -0.00242
Si2 0.00019 0.01699 0.01095
Si3 -0.00004 -0.00139 0.00122
Si4 0.00008 -0.00060 -0.00278
Si5 -0.00019 0.00099 -0.00151
Si6 0.00004 -0.00008 0.00134
Si7 0.00006 -0.07883 -0.03049
Si8 -0.00010 -0.00382 0.00269
Si9 0.00001 0.00162 0.00073
Si10 -0.00010 0.00908 -0.00031
Si11 -0.00003 0.00436 0.00714
Si12 0.00011 0.00068 -0.00092
Si13 -0.00009 0.00047 -0.00071
Si14 0.00007 -0.00248 0.00196
Si15 -0.00001 0.00050 0.00208
Si16 0.00006 0.00008 -0.00114
Si17 -0.00005 0.00025 -0.00046
Si18 0.00002 -0.00083 0.00061
Si19 0.00009 0.00366 -0.00285
Si20 0.00000 -0.00119 0.00334
Si21 0.00012 0.00140 0.00308
Si22 -0.00003 -0.00152 -0.00057
Si23 -0.00010 -0.00105 0.00113
Si24 -0.00004 -0.00077 -0.00253
Ni1 -0.00013 -0.00047 0.00060
Ni2 0.00005 0.00032 0.00029
Ni3 0.00007 0.00041 -0.00042
Ni4 0.00004 -0.00118 0.00032
Ni5 0.00011 0.00001 -0.00171
Ni6 0.00004 0.00011 0.00265
Ni7 -0.00015 0.00190 0.00217
Ni8 0.00011 0.00115 -0.00144
Ni9 0.00017 0.02775 0.01722
Ni10 -0.00037 0.02294 -0.00654
Ni11 -0.00009 -0.00055 0.00435
Ni12 0.00014 -0.00014 0.00413
Ni13 -0.00011 -0.00037 0.00029
Ni14 0.00007 0.00057 0.00045
Ni15 -0.00011 -0.00087 -0.00058
Ni16 0.00039 -0.00001 -0.00073
Ni17 0.00002 0.00002 -0.00170
Ni18 -0.00003 0.00050 0.00083
Ni19 -0.00009 -0.00109 0.00166
Ni20 -0.00006 0.00072 -0.00355
Ni21 -0.00005 -0.00062 0.00063
Ni22 -0.00006 0.00126 -0.00023
Ni23 -0.00010 -0.00133 -0.00507
Ni24 0.00006 0.00053 -0.00446
In1 -0.00015 -0.00077 -0.00019
In2 0.00021 0.00060 -0.00094
In3 0.00005 -0.00031 0.00081
In4 -0.00002 0.00346 -0.00343
In5 -0.00006 0.00061 -0.00076
In6 -0.00006 -0.00243 0.00258
In7 0.00003 0.00108 0.00114
In8 0.00012 -0.00003 0.00016
In9 -0.00009 -0.00059 -0.00059
In10 0.00009 0.00080 0.00002
In11 0.00002 0.00004 -0.00001
In12 0.00014 0.00442 0.00216
In13 0.00009 -0.00366 -0.00820
In14 0.00003 -0.00370 0.00313
In15 -0.00007 -0.00012 0.00014
In16 -0.00018 -0.00121 0.00524

Si7 moved by 0.00000 -0.01500 0.00001
Si1 -0.00007 0.00268 -0.00251
Si2 0.00020 -0.02130 -0.00735
Si3 -0.00003 0.00197 -0.00007
Si4 0.00006 -0.00049 -0.00272
Si5 -0.00017 0.00108 -0.00158
Si6 0.00006 0.00085 0.00008
Si7 0.00028 0.08380 0.01936
Si8 -0.00010 -0.00382 0.00221
Si9 0.00001 0.00168 0.00060
Si10 -0.00009 -0.01061 -0.00191
Si11 -0.00004 -0.00206 -0.00447
Si12 0.00008 0.00089 -0.00117
Si13 -0.00009 0.00035 -0.00069
Si14 0.00008 -0.00252 0.00202
Si15 -0.00002 0.00059 0.00205
Si16 0.00006 0.00009 -0.00110
Si17 -0.00006 0.00026 -0.00050
Si18 0.00000 -0.00090 0.00058
Si19 0.00010 0.00368 -0.00283
Si20 0.00000 -0.00099 0.00333
Si21 0.00013 0.00133 0.00320
Si22 -0.00004 -0.00153 -0.00059
Si23 -0.00009 -0.00099 0.00125
Si24 -0.00003 -0.00102 -0.00234
Ni1 -0.00013 -0.00052 0.00025
Ni2 0.00005 0.00083 0.00003
Ni3 0.00006 0.00049 -0.00042
Ni4 0.00004 -0.00143 0.00076
Ni5 0.00006 -0.00129 -0.00074
Ni6 0.00005 0.00015 0.00227
Ni7 -0.00019 -0.00298 0.00394
Ni8 0.00011 0.00113 -0.00125
Ni9 0.00009 -0.02594 -0.01522
Ni10 -0.00047 -0.02222 0.01101
Ni11 -0.00010 -0.00071 0.00457
Ni12 0.00014 0.00055 0.00115
Ni13 -0.00012 -0.00048 0.00037
Ni14 0.00006 0.00063 0.00034
Ni15 -0.00011 -0.00092 -0.00055
Ni16 0.00039 0.00004 -0.00088
Ni17 0.00002 0.00001 -0.00160
Ni18 -0.00002 0.00057 0.00088
Ni19 -0.00009 -0.00117 0.00167
Ni20 -0.00006 0.00092 -0.00396
Ni21 -0.00004 -0.00061 0.00054
Ni22 -0.00006 0.00123 -0.00022
Ni23 -0.00011 -0.00120 -0.00504
Ni24 0.00005 0.00052 -0.00451
In1 -0.00017 -0.00157 0.00093
In2 0.00022 0.00118 -0.00050
In3 0.00006 -0.00028 0.00077
In4 -0.00003 0.00354 -0.00333
In5 -0.00006 0.00051 -0.00087
In6 -0.00005 -0.00153 0.00082
In7 0.00003 0.00112 0.00107
In8 0.00014 0.00000 0.00023
In9 -0.00008 -0.00064 -0.00052
In10 0.00009 0.00086 0.00005
In11 0.00001 0.00007 -0.00005
In12 0.00014 0.00454 0.00287
In13 0.00008 -0.00336 -0.00835
In14 0.00005 -0.00368 0.00307
In15 -0.00007 -0.00018 0.00012
In16 -0.00018 -0.00118 0.00547

Si7 moved by 0.00051 0.00049 0.01498
Si1 -0.00008 0.00256 -0.00264
Si2 0.00087 0.00746 0.00694
Si3 0.00000 0.00039 0.01117
Si4 0.00007 -0.00047 -0.00282
Si5 -0.00018 0.00109 -0.00166
Si6 0.00008 -0.00062 0.00217
Si7 -0.00670 -0.02531 -0.09827
Si8 -0.00011 -0.00371 0.00266
Si9 0.00001 0.00173 0.00079
Si10 0.00005 0.00165 -0.00655
Si11 0.00009 0.00815 0.02074
Si12 0.00010 0.00078 -0.00120
Si13 -0.00010 0.00037 -0.00065
Si14 0.00008 -0.00251 0.00206
Si15 -0.00002 0.00055 0.00207
Si16 0.00007 0.00007 -0.00101
Si17 -0.00005 0.00017 -0.00052
Si18 0.00001 -0.00087 0.00064
Si19 0.00009 0.00370 -0.00283
Si20 0.00001 -0.00107 0.00367
Si21 0.00012 0.00132 0.00301
Si22 -0.00003 -0.00156 -0.00058
Si23 -0.00010 -0.00106 0.00128
Si24 -0.00002 -0.00081 -0.00242
Ni1 -0.00014 -0.00053 0.00015
Ni2 0.00008 -0.00073 0.00266
Ni3 0.00007 0.00041 -0.00054
Ni4 0.00005 -0.00136 0.00065
Ni5 0.00012 -0.00086 -0.00078
Ni6 0.00006 0.00000 0.00248
Ni7 0.00122 0.00528 0.02631
Ni8 0.00011 0.00122 -0.00140
Ni9 0.00280 0.01480 0.01420
Ni10 0.00120 -0.00695 0.01541
Ni11 -0.00011 -0.00057 0.00456
Ni12 0.00019 -0.00204 0.00810
Ni13 -0.00012 -0.00039 0.00020
Ni14 0.00007 0.00060 0.00037
Ni15 -0.00012 -0.00092 -0.00070
Ni16 0.00039 0.00005 -0.00109
Ni17 0.00002 0.00002 -0.00175
Ni18 -0.00003 0.00052 0.00086
Ni19 -0.00009 -0.00115 0.00167
Ni20 -0.00005 0.00086 -0.00421
Ni21 -0.00004 -0.00062 0.00058
Ni22 -0.00006 0.00128 -0.00028
Ni23 -0.00011 -0.00109 -0.00497
Ni24 0.00006 0.00053 -0.00454
In1 -0.00014 -0.00089 0.00056
In2 0.00021 0.00103 -0.00077
In3 0.00005 -0.00026 0.00079
In4 -0.00001 0.00347 -0.00342
In5 -0.00006 0.00053 -0.00093
In6 -0.00005 -0.00145 0.00219
In7 0.00004 0.00137 0.00408
In8 0.00013 0.00000 0.00021
In9 -0.00008 -0.00059 -0.00052
In10 0.00008 0.00082 0.00003
In11 0.00002 0.00008 -0.00004
In12 0.00014 0.00407 0.00332
In13 0.00008 -0.00315 -0.00818
In14 0.00003 -0.00369 0.00312
In15 -0.00007 -0.00022 0.00013
In16 -0.00018 -0.00149 0.00544

Si7 moved by -0.00051 -0.00049 -0.01498
Si1 -0.00008 0.00282 -0.00231
Si2 -0.00047 -0.01138 -0.00418
Si3 -0.00007 0.00017 -0.00986
Si4 0.00007 -0.00062 -0.00267
Si5 -0.00018 0.00098 -0.00144
Si6 0.00001 0.00124 -0.00082
Si7 0.00695 0.02992 0.09217
Si8 -0.00009 -0.00393 0.00220
Si9 0.00001 0.00157 0.00053
Si10 -0.00024 -0.00320 0.00480
Si11 -0.00016 -0.00630 -0.01883
Si12 0.00009 0.00080 -0.00088
Si13 -0.00008 0.00046 -0.00075
Si14 0.00007 -0.00249 0.00192
Si15 -0.00001 0.00054 0.00206
Si16 0.00006 0.00010 -0.00123
Si17 -0.00005 0.00033 -0.00044
Si18 0.00000 -0.00086 0.00055
Si19 0.00010 0.00364 -0.00285
Si20 -0.00001 -0.00112 0.00300
Si21 0.00013 0.00140 0.00327
Si22 -0.00004 -0.00149 -0.00057
Si23 -0.00009 -0.00097 0.00110
Si24 -0.00005 -0.00099 -0.00246
Ni1 -0.00012 -0.00046 0.00074
Ni2 0.00002 0.00180 -0.00217
Ni3 0.00006 0.00049 -0.00029
Ni4 0.00003 -0.00124 0.00046
Ni5 0.00005 -0.00040 -0.00164
Ni6 0.00004 0.00027 0.00246
Ni7 -0.00177 -0.00650 -0.02167
Ni8 0.00011 0.00105 -0.00127
Ni9 -0.00236 -0.01311 -0.01312
Ni10 -0.00193 0.00814 -0.01167
Ni11 -0.00008 -0.00069 0.00436
Ni12 0.00009 0.00289 -0.00374
Ni13 -0.00012 -0.00046 0.00045
Ni14 0.00006 0.00061 0.00042
Ni15 -0.00011 -0.00087 -0.00045
Ni16 0.00039 -0.00002 -0.00053
Ni17 0.00002 0.00001 -0.00155
Ni18 -0.00003 0.00055 0.00086
Ni19 -0.00008 -0.00111 0.00167
Ni20 -0.00006 0.00078 -0.00330
Ni21 -0.00005 -0.00061 0.00058
Ni22 -0.00006 0.00120 -0.00016
Ni23 -0.00010 -0.00144 -0.00513
Ni24 0.00006 0.00052 -0.00443
In1 -0.00018 -0.00144 0.00009
In2 0.00022 0.00076 -0.00068
In3 0.00005 -0.00033 0.00079
In4 -0.00004 0.00353 -0.00334
In5 -0.00006 0.00060 -0.00070
In6 -0.00006 -0.00245 0.00121
In7 0.00001 0.00082 -0.00197
In8 0.00013 -0.00003 0.00019
In9 -0.00009 -0.00064 -0.00059
In10 0.00010 0.00084 0.00004
In11 0.00001 0.00002 -0.00003
In12 0.00014 0.00484 0.00172
In13 0.00009 -0.00386 -0.00837
In14 0.00004 -0.00368 0.00309
In15 -0.00007 -0.00009 0.00012
In16 -0.00018 -0.00090 0.00525

Si8 moved by 0.01500 0.00000 0.00000
Si1 0.01932 0.00273 -0.00258
Si2 0.00018 -0.00219 0.00133
Si3 -0.00003 0.00032 0.00058
Si4 0.00120 -0.00055 -0.00278
Si5 0.00101 0.00104 -0.00151
Si6 0.00003 0.00033 0.00071
Si7 0.00005 0.00247 -0.00454
Si8 -0.19624 -0.00356 0.00299
Si9 0.00452 0.00164 0.00071
Si10 -0.00002 -0.00074 -0.00100
Si11 -0.00005 0.00116 0.00137
Si12 0.00406 0.00083 -0.00103
Si13 -0.00009 0.00041 -0.00070
Si14 0.00005 -0.00251 0.00199
Si15 0.00000 0.00055 0.00206
Si16 0.00006 0.00009 -0.00112
Si17 -0.00004 0.00025 -0.00048
Si18 0.00001 -0.00087 0.00059
Si19 0.00008 0.00367 -0.00284
Si20 -0.00001 -0.00109 0.00333
Si21 0.00013 0.00136 0.00314
Si22 -0.00003 -0.00152 -0.00058
Si23 -0.00012 -0.00101 0.00119
Si24 -0.00003 -0.00090 -0.00243
Ni1 0.00054 -0.00052 0.00043
Ni2 0.00005 0.00056 0.00016
Ni3 0.07392 -0.00129 -0.00160
Ni4 0.04737 -0.00003 -0.00025
Ni5 0.00004 -0.00064 -0.00125
Ni6 0.00087 0.00014 0.00247
Ni7 -0.00013 -0.00051 0.00299
Ni8 0.04057 0.00128 0.00011
Ni9 0.00016 0.00070 0.00065
Ni10 -0.00037 0.00067 0.00189
Ni11 0.00151 -0.00062 0.00448
Ni12 0.00015 0.00013 0.00274
Ni13 -0.00013 -0.00043 0.00032
Ni14 0.00007 0.00060 0.00040
Ni15 -0.00011 -0.00089 -0.00057
Ni16 0.00040 0.00002 -0.00081
Ni17 0.00000 0.00002 -0.00166
Ni18 -0.00003 0.00053 0.00086
Ni19 -0.00010 -0.00113 0.00167
Ni20 -0.00006 0.00082 -0.00375
Ni21 -0.00005 -0.00062 0.00058
Ni22 -0.00002 0.00125 -0.00023
Ni23 -0.00011 -0.00126 -0.00506
Ni24 0.00009 0.00052 -0.00449
In1 -0.00023 -0.00117 0.00035
In2 0.00071 0.00088 -0.00073
In3 0.00006 -0.00030 0.00079
In4 0.00023 0.00350 -0.00338
In5 0.00038 0.00056 -0.00080
In6 -0.00005 -0.00197 0.00170
In7 -0.00001 0.00110 0.00110
In8 0.00023 -0.00001 0.00020
In9 -0.00009 -0.00061 -0.00056
In10 0.00009 0.00083 0.00004
In11 -0.00009 0.00005 -0.00004
In12 0.00014 0.00447 0.00251
In13 0.00008 -0.00351 -0.00828
In14 0.00010 -0.00369 0.00311
In15 -0.00006 -0.00015 0.00013
In16 -0.00019 -0.00120 0.00535

Si8 moved by -0.01500 0.00000 0.00000
Si1 -0.01947 0.00273 -0.00258
Si2 0.00020 -0.00219 0.00132
Si3 -0.00004 0.00031 0.00057
Si4 -0.00106 -0.00055 -0.00279
Si5 -0.00136 0.00105 -0.00154
Si6 0.00006 0.00033 0.00070
Si7 0.00028 0.00247 -0.00453
Si8 0.19604 -0.00371 0.00310
Si9 -0.00451 0.00165 0.00072
Si10 -0.00016 -0.00074 -0.00101
Si11 -0.00002 0.00115 0.00137
Si12 -0.00387 0.00083 -0.00104
Si13 -0.00009 0.00041 -0.00071
Si14 0.00010 -0.00250 0.00199
Si15 -0.00003 0.00055 0.00206
Si16 0.00006 0.00008 -0.00113
Si17 -0.00006 0.00025 -0.00047
Si18 0.00000 -0.00086 0.00059
Si19 0.00010 0.00367 -0.00284
Si20 0.00001 -0.00109 0.00334
Si21 0.00012 0.00137 0.00314
Si22 -0.00005 -0.00153 -0.00058
Si23 -0.00007 -0.00102 0.00119
Si24 -0.00004 -0.00089 -0.00243
Ni1 -0.00080 -0.00052 0.00043
Ni2 0.00005 0.00056 0.00017
Ni3 -0.07380 -0.00125 -0.00160
Ni4 -0.04729 0.00006 -0.00030
Ni5 0.00013 -0.00064 -0.00124
Ni6 -0.00077 0.00013 0.00248
Ni7 -0.00021 -0.00050 0.00299
Ni8 -0.04035 0.00129 0.00006
Ni9 0.00010 0.00071 0.00066
Ni10 -0.00047 0.00067 0.00189
Ni11 -0.00170 -0.00063 0.00448
Ni12 0.00013 0.00013 0.00273
Ni13 -0.00012 -0.00042 0.00033
Ni14 0.00006 0.00060 0.00039
Ni15 -0.00012 -0.00089 -0.00057
Ni16 0.00038 0.00001 -0.00081
Ni17 0.00003 0.00001 -0.00165
Ni18 -0.00003 0.00054 0.00086
Ni19 -0.00008 -0.00113 0.00167
Ni20 -0.00006 0.00082 -0.00376
Ni21 -0.00004 -0.00061 0.00058
Ni22 -0.00010 0.00124 -0.00022
Ni23 -0.00011 -0.00126 -0.00506
Ni24 0.00003 0.00052 -0.00448
In1 -0.00010 -0.00117 0.00036
In2 -0.00029 0.00089 -0.00072
In3 0.00005 -0.00030 0.00079
In4 -0.00028 0.00350 -0.00338
In5 -0.00050 0.00056 -0.00080
In6 -0.00006 -0.00197 0.00169
In7 0.00005 0.00110 0.00111
In8 0.00003 -0.00002 0.00019
In9 -0.00009 -0.00062 -0.00056
In10 0.00008 0.00083 0.00004
In11 0.00013 0.00005 -0.00003
In12 0.00015 0.00448 0.00251
In13 0.00009 -0.00351 -0.00827
In14 -0.00003 -0.00369 0.00311
In15 -0.00009 -0.00015 0.00012
In16 -0.00018 -0.00120 0.00536

Si8 moved by 0.00000 0.01500 -0.00001
Si1 -0.00007 0.02248 0.00524
Si2 0.00019 -0.00221 0.00130
Si3 -0.00003 0.00027 0.00058
Si4 0.00007 -0.00231 -0.00231
Si5 -0.00017 0.00087 -0.00079
Si6 0.00004 0.00018 0.00086
Si7 0.00017 0.00247 -0.00444
Si8 -0.00005 -0.08646 -0.01981
Si9 0.00001 0.01197 0.00174
Si10 -0.00010 -0.00079 -0.00091
Si11 -0.00004 0.00103 0.00146
Si12 0.00009 0.00411 0.00399
Si13 -0.00009 0.00042 -0.00071
Si14 0.00008 -0.00257 0.00203
Si15 -0.00001 0.00057 0.00203
Si16 0.00006 0.00005 -0.00112
Si17 -0.00005 0.00028 -0.00041
Si18 0.00000 -0.00083 0.00063
Si19 0.00010 0.00374 -0.00292
Si20 -0.00001 -0.00111 0.00335
Si21 0.00013 0.00140 0.00314
Si22 -0.00004 -0.00150 -0.00060
Si23 -0.00009 -0.00101 0.00102
Si24 -0.00004 -0.00092 -0.00245
Ni1 -0.00013 -0.00109 0.00068
Ni2 0.00004 0.00062 0.00036
Ni3 0.00004 0.02701 0.01556
Ni4 0.00001 0.02211 -0.00830
Ni5 0.00008 -0.00065 -0.00117
Ni6 0.00006 0.00064 0.00232
Ni7 -0.00017 -0.00047 0.00300
Ni8 0.00011 0.00364 -0.00197
Ni9 0.00013 0.00064 0.00068
Ni10 -0.00041 0.00083 0.00172
Ni11 -0.00009 -0.00146 0.00433
Ni12 0.00015 0.00021 0.00267
Ni13 -0.00011 -0.00044 0.00033
Ni14 0.00006 0.00067 0.00032
Ni15 -0.00012 -0.00087 -0.00056
Ni16 0.00040 0.00002 -0.00083
Ni17 0.00002 0.00001 -0.00165
Ni18 -0.00003 0.00055 0.00084
Ni19 -0.00008 -0.00122 0.00166
Ni20 -0.00006 0.00083 -0.00374
Ni21 -0.00004 -0.00058 0.00060
Ni22 -0.00007 0.00114 -0.00013
Ni23 -0.00010 -0.00126 -0.00505
Ni24 0.00006 0.00056 -0.00431
In1 -0.00016 -0.00158 0.00019
In2 0.00021 0.00121 -0.00118
In3 0.00006 -0.00023 0.00065
In4 -0.00003 0.00346 -0.00314
In5 -0.00007 -0.00026 -0.00112
In6 -0.00005 -0.00199 0.00171
In7 0.00003 0.00116 0.00113
In8 0.00013 0.00057 0.00145
In9 -0.00009 -0.00063 -0.00056
In10 0.00008 0.00082 0.00000
In11 0.00001 -0.00013 -0.00014
In12 0.00014 0.00448 0.00242
In13 0.00009 -0.00351 -0.00827
In14 0.00004 -0.00375 0.00311
In15 -0.00007 -0.00001 0.00011
In16 -0.00018 -0.00120 0.00539

Si8 moved by 0.00000 -0.01500 0.00001
Si1 -0.00009 -0.01737 -0.01112
Si2 0.00020 -0.00216 0.00136
Si3 -0.00005 0.00036 0.00058
Si4 0.00008 0.00128 -0.00317
Si5 -0.00019 0.00111 -0.00226
Si6 0.00005 0.00047 0.00055
Si7 0.00016 0.00247 -0.00465
Si8 -0.00015 0.07889 0.02665
Si9 0.00000 -0.00866 -0.00019
Si10 -0.00009 -0.00071 -0.00110
Si11 -0.00003 0.00128 0.00128
Si12 0.00010 -0.00249 -0.00599
Si13 -0.00009 0.00040 -0.00069
Si14 0.00007 -0.00244 0.00195
Si15 -0.00002 0.00052 0.00209
Si16 0.00006 0.00012 -0.00112
Si17 -0.00006 0.00022 -0.00054
Si18 0.00002 -0.00091 0.00056
Si19 0.00009 0.00360 -0.00276
Si20 0.00000 -0.00107 0.00332
Si21 0.00012 0.00133 0.00314
Si22 -0.00003 -0.00155 -0.00055
Si23 -0.00010 -0.00102 0.00136
Si24 -0.00003 -0.00087 -0.00242
Ni1 -0.00013 0.00010 0.00016
Ni2 0.00005 0.00050 -0.00005
Ni3 0.00009 -0.02647 -0.01705
Ni4 0.00007 -0.02411 0.00870
Ni5 0.00009 -0.00064 -0.00133
Ni6 0.00004 -0.00038 0.00256
Ni7 -0.00017 -0.00055 0.00299
Ni8 0.00011 -0.00131 -0.00085
Ni9 0.00013 0.00077 0.00063
Ni10 -0.00042 0.00052 0.00206
Ni11 -0.00010 0.00004 0.00483
Ni12 0.00014 0.00005 0.00280
Ni13 -0.00013 -0.00041 0.00033
Ni14 0.00007 0.00053 0.00048
Ni15 -0.00011 -0.00091 -0.00058
Ni16 0.00038 0.00001 -0.00078
Ni17 0.00002 0.00002 -0.00165
Ni18 -0.00003 0.00052 0.00087
Ni19 -0.00009 -0.00104 0.00168
Ni20 -0.00005 0.00081 -0.00377
Ni21 -0.00005 -0.00065 0.00056
Ni22 -0.00005 0.00136 -0.00032
Ni23 -0.00011 -0.00127 -0.00507
Ni24 0.00006 0.00049 -0.00466
In1 -0.00016 -0.00076 0.00052
In2 0.00022 0.00056 -0.00027
In3 0.00005 -0.00036 0.00093
In4 -0.00002 0.00356 -0.00363
In5 -0.00004 0.00139 -0.00052
In6 -0.00005 -0.00194 0.00168
In7 0.00002 0.00104 0.00108
In8 0.00013 -0.00059 -0.00106
In9 -0.00009 -0.00060 -0.00055
In10 0.00009 0.00084 0.00007
In11 0.00002 0.00023 0.00007
In12 0.00015 0.00446 0.00262
In13 0.00008 -0.00351 -0.00829
In14 0.00004 -0.00363 0.00310
In15 -0.00008 -0.00029 0.00015
In16 -0.00018 -0.00119 0.00532

Si8 moved by 0.00051 0.00049 0.01498
Si1 0.00058 0.01111 0.00412
Si2 0.00020 -0.00239 0.00140
Si3 -0.00003 0.00044 0.00058
Si4 0.00010 -0.00027 0.00781
Si5 -0.00014 0.00026 -0.00010
Si6 0.00004 0.00032 0.00057
Si7 0.00017 0.00271 -0.00430
Si8 -0.00678 -0.02955 -0.09708
Si9 0.00017 0.00419 -0.00580
Si10 -0.00009 -0.00075 -0.00100
Si11 -0.00003 0.00114 0.00110
Si12 0.00023 0.00770 0.01966
Si13 -0.00008 0.00042 -0.00069
Si14 0.00008 -0.00254 0.00206
Si15 -0.00001 0.00054 0.00209
Si16 0.00006 0.00009 -0.00109
Si17 -0.00005 0.00025 -0.00044
Si18 0.00000 -0.00086 0.00064
Si19 0.00010 0.00359 -0.00303
Si20 0.00000 -0.00109 0.00330
Si21 0.00013 0.00134 0.00316
Si22 -0.00004 -0.00153 -0.00061
Si23 -0.00010 -0.00083 0.00094
Si24 -0.00004 -0.00093 -0.00243
Ni1 -0.00011 -0.00142 0.00267
Ni2 0.00004 0.00066 -0.00047
Ni3 0.00250 0.01376 0.01275
Ni4 0.00160 -0.00853 0.01373
Ni5 0.00009 -0.00079 -0.00125
Ni6 0.00008 -0.00014 0.00298
Ni7 -0.00017 -0.00045 0.00305
Ni8 0.00161 0.00677 0.02292
Ni9 0.00013 0.00071 0.00047
Ni10 -0.00041 0.00056 0.00192
Ni11 -0.00003 -0.00461 0.01340
Ni12 0.00015 0.00018 0.00283
Ni13 -0.00012 -0.00043 0.00030
Ni14 0.00007 0.00060 0.00032
Ni15 -0.00012 -0.00092 -0.00053
Ni16 0.00040 0.00005 -0.00085
Ni17 0.00002 0.00005 -0.00169
Ni18 -0.00003 0.00056 0.00081
Ni19 -0.00008 -0.00104 0.00181
Ni20 -0.00006 0.00078 -0.00367
Ni21 -0.00004 -0.00061 0.00063
Ni22 -0.00006 0.00135 -0.00012
Ni23 -0.00011 -0.00123 -0.00508
Ni24 0.00006 0.00062 -0.00423
In1 -0.00016 -0.00097 0.00038
In2 0.00023 0.00110 -0.00037
In3 0.00006 -0.00025 0.00054
In4 -0.00003 0.00304 -0.00332
In5 -0.00005 0.00090 0.00308
In6 -0.00005 -0.00191 0.00167
In7 0.00002 0.00110 0.00099
In8 0.00014 0.00060 0.00070
In9 -0.00008 -0.00061 -0.00054
In10 0.00009 0.00081 0.00005
In11 0.00001 0.00019 0.00074
In12 0.00014 0.00438 0.00257
In13 0.00009 -0.00346 -0.00825
In14 0.00005 -0.00333 0.00261
In15 -0.00007 -0.00022 0.00020
In16 -0.00019 -0.00121 0.00537

Si8 moved by -0.00051 -0.00049 -0.01498
Si1 -0.00075 -0.00626 -0.00910
Si2 0.00019 -0.00199 0.00129
Si3 -0.00004 0.00019 0.00058
Si4 0.00003 -0.00074 -0.01341
Si5 -0.00022 0.00183 -0.00294
Si6 0.00005 0.00034 0.00085
Si7 0.00017 0.00223 -0.00476
Si8 0.00666 0.02237 0.09883
Si9 -0.00015 -0.00084 0.00684
Si10 -0.00009 -0.00075 -0.00101
Si11 -0.00004 0.00116 0.00163
Si12 -0.00003 -0.00569 -0.02094
Si13 -0.00009 0.00041 -0.00071
Si14 0.00007 -0.00246 0.00191
Si15 -0.00002 0.00055 0.00204
Si16 0.00006 0.00008 -0.00116
Si17 -0.00005 0.00025 -0.00052
Si18 0.00001 -0.00087 0.00054
Si19 0.00009 0.00375 -0.00266
Si20 0.00000 -0.00109 0.00337
Si21 0.00012 0.00139 0.00312
Si22 -0.00003 -0.00152 -0.00055
Si23 -0.00010 -0.00121 0.00142
Si24 -0.00003 -0.00086 -0.00243
Ni1 -0.00016 0.00046 -0.00204
Ni2 0.00005 0.00047 0.00075
Ni3 -0.00255 -0.01311 -0.01338
Ni4 -0.00163 0.00609 -0.01261
Ni5 0.00008 -0.00051 -0.00126
Ni6 0.00002 0.00040 0.00187
Ni7 -0.00017 -0.00056 0.00293
Ni8 -0.00119 -0.00427 -0.02428
Ni9 0.00013 0.00071 0.00081
Ni10 -0.00043 0.00079 0.00184
Ni11 -0.00015 0.00266 -0.00322
Ni12 0.00014 0.00008 0.00264
Ni13 -0.00012 -0.00042 0.00036
Ni14 0.00007 0.00060 0.00048
Ni15 -0.00011 -0.00086 -0.00060
Ni16 0.00039 -0.00002 -0.00077
Ni17 0.00002 -0.00002 -0.00161
Ni18 -0.00003 0.00051 0.00090
Ni19 -0.00009 -0.00122 0.00153
Ni20 -0.00006 0.00086 -0.00384
Ni21 -0.00004 -0.00062 0.00054
Ni22 -0.00006 0.00114 -0.00032
Ni23 -0.00011 -0.00130 -0.00503
Ni24 0.00006 0.00043 -0.00473
In1 -0.00016 -0.00138 0.00033
In2 0.00020 0.00067 -0.00105
In3 0.00005 -0.00035 0.00104
In4 -0.00003 0.00396 -0.00342
In5 -0.00007 0.00021 -0.00460
In6 -0.00006 -0.00202 0.00171
In7 0.00003 0.00109 0.00122
In8 0.00012 -0.00061 -0.00028
In9 -0.00009 -0.00062 -0.00057
In10 0.00009 0.00085 0.00002
In11 0.00002 -0.00009 -0.00080
In12 0.00014 0.00456 0.00247
In13 0.00008 -0.00355 -0.00830
In14 0.00003 -0.00404 0.00358
In15 -0.00007 -0.00007 0.00006
In16 -0.00017 -0.00119 0.00533

Si9 moved by 0.01500 0.00000 0.00000
Si1 0.00082 0.00269 -0.00246
Si2 0.00018 -0.00218 0.00132
Si3 0.00000 0.00031 0.00058
Si4 0.00023 -0.00056 -0.00270
Si5 -0.00032 0.00104 -0.00156
Si6 0.00007 0.00033 0.00070
Si7 0.00024 0.00247 -0.00454
Si8 0.00441 -0.00379 0.00248
Si9 -0.12216 0.00084 -0.00179
Si10 -0.00012 -0.00074 -0.00101
Si11 -0.00006 0.00115 0.00137
Si12 0.03341 0.00001 -0.00041
Si13 -0.00009 0.00041 -0.00071
Si14 0.00009 -0.00250 0.00199
Si15 -0.00003 0.00055 0.00207
Si16 0.00006 0.00009 -0.00112
Si17 -0.00005 0.00025 -0.00047
Si18 0.00000 -0.00086 0.00059
Si19 0.00010 0.00366 -0.00285
Si20 0.00000 -0.00109 0.00334
Si21 0.00013 0.00136 0.00314
Si22 -0.00001 -0.00152 -0.00058
Si23 -0.00008 -0.00102 0.00119
Si24 -0.00003 -0.00090 -0.00243
Ni1 0.00168 -0.00049 0.00046
Ni2 0.00003 0.00056 0.00016
Ni3 0.00137 0.00039 -0.00027
Ni4 0.00671 -0.00126 0.00063
Ni5 0.00010 -0.00064 -0.00124
Ni6 -0.00005 0.00012 0.00246
Ni7 -0.00026 -0.00051 0.00300
Ni8 -0.00552 0.00133 -0.00131
Ni9 0.00013 0.00072 0.00066
Ni10 -0.00039 0.00067 0.00189
Ni11 0.07658 0.00074 0.00594
Ni12 0.00014 0.00013 0.00273
Ni13 -0.00012 -0.00043 0.00033
Ni14 0.00007 0.00060 0.00039
Ni15 -0.00011 -0.00089 -0.00057
Ni16 0.00038 0.00002 -0.00081
Ni17 0.00003 0.00002 -0.00165
Ni18 -0.00003 0.00053 0.00085
Ni19 -0.00010 -0.00113 0.00166
Ni20 -0.00006 0.00082 -0.00376
Ni21 -0.00003 -0.00062 0.00058
Ni22 -0.00008 0.00124 -0.00022
Ni23 -0.00010 -0.00126 -0.00506
Ni24 0.00008 0.00052 -0.00448
In1 -0.00020 -0.00116 0.00036
In2 0.00007 0.00088 -0.00072
In3 0.00004 -0.00029 0.00079
In4 -0.00028 0.00349 -0.00337
In5 0.00302 0.00059 -0.00084
In6 -0.00006 -0.00197 0.00169
In7 0.00006 0.00110 0.00111
In8 0.00001 -0.00002 0.00020
In9 -0.00009 -0.00062 -0.00056
In10 0.00008 0.00083 0.00004
In11 -0.00001 0.00005 -0.00003
In12 0.00015 0.00448 0.00252
In13 0.00008 -0.00351 -0.00828
In14 0.00008 -0.00368 0.00310
In15 -0.00001 -0.00016 0.00013
In16 -0.00018 -0.00120 0.00536

Si9 moved by -0.01500 0.00000 0.00000
Si1 -0.00097 0.00269 -0.00248
Si2 0.00021 -0.00219 0.00133
Si3 -0.00007 0.00032 0.00057
Si4 -0.00009 -0.00055 -0.00270
Si5 -0.00004 0.00103 -0.00154
Si6 0.00002 0.00033 0.00071
Si7 0.00009 0.00247 -0.00453
Si8 -0.00462 -0.00380 0.00247
Si9 0.12217 0.00085 -0.00170
Si10 -0.00006 -0.00075 -0.00100
Si11 -0.00002 0.00116 0.00137
Si12 -0.03322 -0.00001 -0.00041
Si13 -0.00009 0.00041 -0.00070
Si14 0.00006 -0.00250 0.00199
Si15 0.00000 0.00055 0.00206
Si16 0.00006 0.00009 -0.00112
Si17 -0.00005 0.00026 -0.00048
Si18 0.00002 -0.00087 0.00060
Si19 0.00008 0.00367 -0.00284
Si20 -0.00001 -0.00109 0.00333
Si21 0.00012 0.00136 0.00314
Si22 -0.00006 -0.00152 -0.00058
Si23 -0.00011 -0.00101 0.00119
Si24 -0.00004 -0.00090 -0.00243
Ni1 -0.00194 -0.00049 0.00046
Ni2 0.00006 0.00056 0.00017
Ni3 -0.00124 0.00044 -0.00028
Ni4 -0.00663 -0.00130 0.00062
Ni5 0.00007 -0.00064 -0.00125
Ni6 0.00015 0.00013 0.00245
Ni7 -0.00008 -0.00051 0.00299
Ni8 0.00574 0.00135 -0.00131
Ni9 0.00013 0.00070 0.00064
Ni10 -0.00044 0.00068 0.00189
Ni11 -0.07676 0.00071 0.00588
Ni12 0.00014 0.00013 0.00274
Ni13 -0.00012 -0.00042 0.00033
Ni14 0.00006 0.00060 0.00040
Ni15 -0.00012 -0.00089 -0.00057
Ni16 0.00040 0.00001 -0.00081
Ni17 0.00001 0.00001 -0.00165
Ni18 -0.00003 0.00054 0.00086
Ni19 -0.00008 -0.00113 0.00167
Ni20 -0.00006 0.00082 -0.00375
Ni21 -0.00005 -0.00062 0.00058
Ni22 -0.00004 0.00125 -0.00023
Ni23 -0.00011 -0.00126 -0.00506
Ni24 0.00003 0.00052 -0.00449
In1 -0.00013 -0.00117 0.00037
In2 0.00036 0.00089 -0.00072
In3 0.00006 -0.00030 0.00079
In4 0.00022 0.00351 -0.00338
In5 -0.00313 0.00059 -0.00084
In6 -0.00005 -0.00196 0.00169
In7 -0.00001 0.00110 0.00110
In8 0.00025 -0.00002 0.00021
In9 -0.00009 -0.00061 -0.00055
In10 0.00009 0.00082 0.00003
In11 0.00004 0.00005 -0.00003
In12 0.00014 0.00447 0.00251
In13 0.00009 -0.00351 -0.00827
In14 0.00000 -0.00369 0.00310
In15 -0.00014 -0.00015 0.00013
In16 -0.00018 -0.00119 0.00535

Si9 moved by 0.00000 0.01500 -0.00001
Si1 -0.00008 0.00104 -0.00216
Si2 0.00020 -0.00218 0.00125
Si3 -0.00004 0.00029 0.00048
Si4 0.00007 0.00330 -0.00487
Si5 -0.00019 0.00100 -0.00147
Si6 0.00005 0.00051 0.00056
Si7 0.00016 0.00244 -0.00445
Si8 -0.00010 0.00653 0.00457
Si9 -0.00003 -0.17242 0.00213
Si10 -0.00009 -0.00071 -0.00100
Si11 -0.00004 0.00116 0.00129
Si12 0.00012 0.02047 -0.01877
Si13 -0.00010 0.00040 -0.00070
Si14 0.00008 -0.00252 0.00195
Si15 -0.00002 0.00052 0.00209
Si16 0.00006 0.00011 -0.00112
Si17 -0.00006 0.00023 -0.00051
Si18 0.00001 -0.00088 0.00057
Si19 0.00009 0.00369 -0.00286
Si20 0.00000 -0.00108 0.00331
Si21 0.00013 0.00135 0.00314
Si22 -0.00003 -0.00153 -0.00047
Si23 -0.00010 -0.00114 0.00135
Si24 -0.00003 -0.00090 -0.00241
Ni1 -0.00013 0.00099 0.00107
Ni2 0.00005 0.00066 0.00030
Ni3 0.00007 0.01216 -0.02297
Ni4 0.00003 0.00921 0.00934
Ni5 0.00010 -0.00071 -0.00115
Ni6 0.00004 -0.00022 0.00252
Ni7 -0.00017 -0.00048 0.00295
Ni8 0.00011 0.08580 -0.00179
Ni9 0.00013 0.00066 0.00057
Ni10 -0.00042 0.00067 0.00200
Ni11 -0.00008 0.02727 0.03047
Ni12 0.00014 0.00011 0.00283
Ni13 -0.00012 -0.00042 0.00034
Ni14 0.00007 0.00058 0.00051
Ni15 -0.00012 -0.00089 -0.00056
Ni16 0.00039 0.00001 -0.00079
Ni17 0.00002 0.00002 -0.00168
Ni18 -0.00003 0.00054 0.00086
Ni19 -0.00008 -0.00115 0.00162
Ni20 -0.00006 0.00081 -0.00373
Ni21 -0.00005 -0.00061 0.00066
Ni22 -0.00006 0.00129 -0.00027
Ni23 -0.00011 -0.00126 -0.00509
Ni24 0.00006 0.00051 -0.00478
In1 -0.00016 -0.00123 0.00035
In2 0.00022 0.00113 -0.00090
In3 0.00006 -0.00030 0.00086
In4 -0.00002 0.00359 -0.00286
In5 -0.00006 0.00623 0.00165
In6 -0.00006 -0.00194 0.00170
In7 0.00004 0.00108 0.00103
In8 0.00013 0.00015 0.00046
In9 -0.00009 -0.00059 -0.00057
In10 0.00009 0.00081 0.00008
In11 0.00001 -0.00007 0.00012
In12 0.00014 0.00447 0.00256
In13 0.00008 -0.00351 -0.00829
In14 0.00004 -0.00364 0.00328
In15 -0.00008 -0.00020 0.00008
In16 -0.00018 -0.00120 0.00534

Si9 moved by 0.00000 -0.01500 0.00001
Si1 -0.00008 0.00429 -0.00266
Si2 0.00019 -0.00220 0.00139
Si3 -0.00003 0.00034 0.00067
Si4 0.00007 -0.00438 -0.00066
Si5 -0.00017 0.00105 -0.00163
Si6 0.00005 0.00014 0.00085
Si7 0.00017 0.00250 -0.00462
Si8 -0.00010 -0.01411 0.00021
Si9 0.00005 0.17848 -0.00147
Si10 -0.00010 -0.00078 -0.00100
Si11 -0.00003 0.00115 0.00145
Si12 0.00007 -0.01908 0.01724
Si13 -0.00008 0.00042 -0.00070
Si14 0.00007 -0.00248 0.00203
Si15 -0.00001 0.00057 0.00204
Si16 0.00006 0.00006 -0.00112
Si17 -0.00004 0.00027 -0.00045
Si18 0.00000 -0.00085 0.00061
Si19 0.00009 0.00364 -0.00283
Si20 0.00000 -0.00110 0.00336
Si21 0.00012 0.00138 0.00314
Si22 -0.00004 -0.00152 -0.00068
Si23 -0.00009 -0.00089 0.00102
Si24 -0.00004 -0.00090 -0.00245
Ni1 -0.00013 -0.00197 -0.00017
Ni2 0.00005 0.00046 0.00003
Ni3 0.00006 -0.01127 0.02132
Ni4 0.00004 -0.01202 -0.00892
Ni5 0.00007 -0.00057 -0.00134
Ni6 0.00005 0.00047 0.00242
Ni7 -0.00017 -0.00053 0.00303
Ni8 0.00011 -0.08604 -0.00020
Ni9 0.00013 0.00075 0.00073
Ni10 -0.00042 0.00068 0.00179
Ni11 -0.00011 -0.02835 -0.02078
Ni12 0.00014 0.00015 0.00264
Ni13 -0.00012 -0.00043 0.00032
Ni14 0.00007 0.00062 0.00029
Ni15 -0.00012 -0.00089 -0.00058
Ni16 0.00039 0.00002 -0.00083
Ni17 0.00002 0.00001 -0.00162
Ni18 -0.00003 0.00053 0.00086
Ni19 -0.00009 -0.00110 0.00172
Ni20 -0.00006 0.00082 -0.00378
Ni21 -0.00004 -0.00062 0.00051
Ni22 -0.00006 0.00120 -0.00017
Ni23 -0.00011 -0.00127 -0.00503
Ni24 0.00006 0.00054 -0.00419
In1 -0.00016 -0.00110 0.00037
In2 0.00021 0.00064 -0.00054
In3 0.00005 -0.00029 0.00073
In4 -0.00003 0.00341 -0.00386
In5 -0.00006 -0.00512 -0.00318
In6 -0.00005 -0.00200 0.00169
In7 0.00002 0.00112 0.00117
In8 0.00013 -0.00019 -0.00008
In9 -0.00009 -0.00064 -0.00054
In10 0.00009 0.00084 0.00000
In11 0.00002 0.00018 -0.00018
In12 0.00014 0.00448 0.00247
In13 0.00008 -0.00351 -0.00827
In14 0.00004 -0.00373 0.00291
In15 -0.00007 -0.00010 0.00018
In16 -0.00018 -0.00119 0.00537

Si9 moved by 0.00051 0.00049 0.01498
Si1 -0.00006 0.00302 0.00820
Si2 0.00019 -0.00222 0.00136
Si3 -0.00003 0.00028 0.00045
Si4 0.00008 -0.00246 0.00818
Si5 -0.00020 0.00157 -0.00044
Si6 0.00005 0.00042 0.00099
Si7 0.00016 0.00254 -0.00440
Si8 0.00005 -0.00251 -0.00377
Si9 -0.00434 -0.00286 -0.13710
Si10 -0.00009 -0.00075 -0.00097
Si11 -0.00004 0.00118 0.00132
Si12 0.00127 -0.01360 0.01483
Si13 -0.00009 0.00037 -0.00070
Si14 0.00007 -0.00243 0.00204
Si15 -0.00001 0.00049 0.00202
Si16 0.00006 0.00015 -0.00115
Si17 -0.00005 0.00025 -0.00051
Si18 0.00001 -0.00084 0.00060
Si19 0.00009 0.00364 -0.00287
Si20 0.00000 -0.00106 0.00333
Si21 0.00013 0.00134 0.00309
Si22 -0.00004 -0.00140 -0.00037
Si23 -0.00009 -0.00102 0.00101
Si24 -0.00004 -0.00088 -0.00244
Ni1 -0.00007 -0.00020 0.00255
Ni2 0.00005 0.00044 -0.00019
Ni3 0.00013 -0.01739 0.04029
Ni4 0.00026 0.00754 0.01927
Ni5 0.00009 -0.00064 -0.00141
Ni6 0.00005 0.00032 0.00182
Ni7 -0.00018 -0.00053 0.00317
Ni8 -0.00007 0.00421 0.00259
Ni9 0.00013 0.00075 0.00065
Ni10 -0.00042 0.00073 0.00167
Ni11 0.00266 0.02191 0.03052
Ni12 0.00013 0.00017 0.00272
Ni13 -0.00012 -0.00039 0.00027
Ni14 0.00006 0.00059 0.00044
Ni15 -0.00011 -0.00088 -0.00061
Ni16 0.00039 -0.00002 -0.00076
Ni17 0.00003 0.00001 -0.00165
Ni18 -0.00003 0.00050 0.00096
Ni19 -0.00009 -0.00106 0.00164
Ni20 -0.00006 0.00080 -0.00374
Ni21 -0.00004 -0.00051 0.00056
Ni22 -0.00006 0.00113 -0.00014
Ni23 -0.00011 -0.00126 -0.00502
Ni24 0.00006 0.00041 -0.00486
In1 -0.00017 -0.00117 0.00044
In2 0.00022 0.00074 -0.00093
In3 0.00005 -0.00071 0.00069
In4 -0.00003 0.00455 -0.00190
In5 0.00004 0.00313 0.00844
In6 -0.00006 -0.00194 0.00164
In7 0.00004 0.00107 0.00102
In8 0.00013 -0.00157 0.00405
In9 -0.00010 -0.00057 -0.00055
In10 0.00010 0.00079 0.00002
In11 0.00002 -0.00027 -0.00032
In12 0.00015 0.00447 0.00246
In13 0.00008 -0.00349 -0.00829
In14 0.00004 -0.00383 0.00396
In15 -0.00007 0.00017 0.00046
In16 -0.00018 -0.00122 0.00536

Si9 moved by -0.00051 -0.00049 -0.01498
Si1 -0.00010 0.00238 -0.01327
Si2 0.00019 -0.00216 0.00130
Si3 -0.00004 0.00035 0.00070
Si4 0.00006 0.00139 -0.01395
Si5 -0.00016 0.00050 -0.00266
Si6 0.00004 0.00023 0.00042
Si7 0.00017 0.00241 -0.00467
Si8 -0.00025 -0.00510 0.00879
Si9 0.00402 0.00514 0.14338
Si10 -0.00010 -0.00074 -0.00105
Si11 -0.00003 0.00114 0.00142
Si12 -0.00098 0.01470 -0.01689
Si13 -0.00009 0.00045 -0.00071
Si14 0.00008 -0.00258 0.00194
Si15 -0.00002 0.00060 0.00210
Si16 0.00007 0.00002 -0.00110
Si17 -0.00005 0.00025 -0.00045
Si18 0.00001 -0.00089 0.00058
Si19 0.00009 0.00370 -0.00282
Si20 0.00000 -0.00111 0.00333
Si21 0.00012 0.00138 0.00319
Si22 -0.00003 -0.00164 -0.00078
Si23 -0.00010 -0.00101 0.00138
Si24 -0.00004 -0.00091 -0.00242
Ni1 -0.00020 -0.00081 -0.00171
Ni2 0.00005 0.00069 0.00050
Ni3 0.00002 0.02011 -0.04404
Ni4 -0.00017 -0.01144 -0.02010
Ni5 0.00008 -0.00065 -0.00108
Ni6 0.00005 -0.00008 0.00312
Ni7 -0.00017 -0.00049 0.00282
Ni8 0.00030 -0.00167 -0.00564
Ni9 0.00012 0.00066 0.00065
Ni10 -0.00042 0.00062 0.00212
Ni11 -0.00263 -0.02256 -0.02149
Ni12 0.00015 0.00008 0.00276
Ni13 -0.00012 -0.00046 0.00039
Ni14 0.00007 0.00060 0.00037
Ni15 -0.00012 -0.00090 -0.00053
Ni16 0.00039 0.00005 -0.00086
Ni17 0.00001 0.00001 -0.00164
Ni18 -0.00003 0.00057 0.00075
Ni19 -0.00008 -0.00120 0.00170
Ni20 -0.00006 0.00084 -0.00377
Ni21 -0.00004 -0.00072 0.00061
Ni22 -0.00006 0.00136 -0.00030
Ni23 -0.00011 -0.00127 -0.00510
Ni24 0.00006 0.00065 -0.00412
In1 -0.00015 -0.00117 0.00027
In2 0.00021 0.00104 -0.00051
In3 0.00006 0.00011 0.00090
In4 -0.00002 0.00245 -0.00481
In5 -0.00016 -0.00186 -0.00991
In6 -0.00004 -0.00200 0.00175
In7 0.00001 0.00112 0.00118
In8 0.00013 0.00149 -0.00352
In9 -0.00008 -0.00066 -0.00056
In10 0.00008 0.00087 0.00005
In11 0.00002 0.00037 0.00026
In12 0.00013 0.00447 0.00257
In13 0.00009 -0.00353 -0.00827
In14 0.00004 -0.00356 0.00225
In15 -0.00007 -0.00047 -0.00020
In16 -0.00018 -0.00118 0.00535

Si10 moved by 0.01500 0.00000 0.00000
Si1 -0.00008 0.00270 -0.00247
Si2 0.00137 -0.00219 0.00135
Si3 -0.00014 0.00033 0.00054
Si4 0.00007 -0.00055 -0.00274
Si5 -0.00022 0.00104 -0.00154
Si6 -0.00008 0.00033 0.00071
Si7 0.00471 0.00244 -0.00458
Si8 -0.00003 -0.00383 0.00244
Si9 -0.00002 0.00165 0.00067
Si10 -0.12151 -0.00001 0.00138
Si11 0.03464 0.00198 0.00073
Si12 0.00012 0.00079 -0.00105
Si13 -0.00013 0.00042 -0.00069
Si14 0.00008 -0.00251 0.00198
Si15 -0.00002 0.00055 0.00206
Si16 0.00007 0.00009 -0.00112
Si17 -0.00008 0.00025 -0.00048
Si18 0.00000 -0.00087 0.00060
Si19 0.00009 0.00368 -0.00284
Si20 -0.00002 -0.00110 0.00333
Si21 0.00015 0.00137 0.00314
Si22 -0.00004 -0.00152 -0.00058
Si23 -0.00010 -0.00102 0.00119
Si24 -0.00010 -0.00090 -0.00244
Ni1 -0.00015 -0.00050 0.00042
Ni2 0.00179 0.00056 0.00012
Ni3 0.00005 0.00045 -0.00042
Ni4 0.00006 -0.00131 0.00055
Ni5 0.00003 -0.00064 -0.00125
Ni6 0.00008 0.00013 0.00245
Ni7 -0.00591 -0.00071 0.00296
Ni8 0.00003 0.00114 -0.00134
Ni9 0.00175 0.00073 0.00051
Ni10 0.00606 0.00066 0.00181
Ni11 -0.00010 -0.00064 0.00446
Ni12 0.07473 -0.00118 0.00135
Ni13 -0.00014 -0.00042 0.00032
Ni14 0.00007 0.00060 0.00040
Ni15 -0.00010 -0.00089 -0.00058
Ni16 0.00039 0.00001 -0.00081
Ni17 0.00002 0.00001 -0.00165
Ni18 -0.00002 0.00053 0.00086
Ni19 -0.00008 -0.00113 0.00167
Ni20 0.00001 0.00082 -0.00375
Ni21 -0.00004 -0.00061 0.00058
Ni22 -0.00007 0.00124 -0.00022
Ni23 -0.00014 -0.00127 -0.00506
Ni24 0.00006 0.00052 -0.00449
In1 -0.00023 -0.00117 0.00036
In2 0.00020 0.00089 -0.00073
In3 0.00006 -0.00030 0.00079
In4 -0.00004 0.00351 -0.00338
In5 -0.00003 0.00056 -0.00082
In6 -0.00026 -0.00196 0.00168
In7 0.00301 0.00107 0.00113
In8 0.00012 -0.00001 0.00020
In9 -0.00008 -0.00061 -0.00055
In10 0.00008 0.00083 0.00003
In11 0.00001 0.00005 -0.00004
In12 0.00008 0.00447 0.00251
In13 0.00013 -0.00352 -0.00827
In14 0.00004 -0.00368 0.00310
In15 -0.00007 -0.00015 0.00013
In16 -0.00015 -0.00118 0.00535

Si10 moved by -0.01500 0.00000 0.00000
Si1 -0.00008 0.00269 -0.00246
Si2 -0.00098 -0.00218 0.00132
Si3 0.00007 0.00032 0.00054
Si4 0.00007 -0.00055 -0.00274
Si5 -0.00014 0.00104 -0.00155
Si6 0.00017 0.00033 0.00071
Si7 -0.00438 0.00245 -0.00457
Si8 -0.00017 -0.00382 0.00244
Si9 0.00004 0.00165 0.00066
Si10 0.12132 0.00000 0.00138
Si11 -0.03471 0.00194 0.00073
Si12 0.00007 0.00079 -0.00104
Si13 -0.00005 0.00041 -0.00071
Si14 0.00007 -0.00250 0.00199
Si15 -0.00001 0.00055 0.00207
Si16 0.00005 0.00009 -0.00113
Si17 -0.00002 0.00025 -0.00047
Si18 0.00002 -0.00086 0.00059
Si19 0.00009 0.00366 -0.00284
Si20 0.00002 -0.00109 0.00333
Si21 0.00010 0.00136 0.00314
Si22 -0.00004 -0.00153 -0.00058
Si23 -0.00009 -0.00102 0.00119
Si24 0.00003 -0.00090 -0.00243
Ni1 -0.00011 -0.00048 0.00043
Ni2 -0.00169 0.00056 0.00013
Ni3 0.00008 0.00044 -0.00042
Ni4 0.00002 -0.00130 0.00054
Ni5 0.00014 -0.00064 -0.00124
Ni6 0.00001 0.00012 0.00247
Ni7 0.00557 -0.00070 0.00297
Ni8 0.00019 0.00113 -0.00134
Ni9 -0.00149 0.00075 0.00053
Ni10 -0.00690 0.00064 0.00183
Ni11 -0.00009 -0.00063 0.00446
Ni12 -0.07445 -0.00119 0.00130
Ni13 -0.00010 -0.00043 0.00034
Ni14 0.00007 0.00060 0.00039
Ni15 -0.00013 -0.00089 -0.00057
Ni16 0.00039 0.00002 -0.00081
Ni17 0.00001 0.00002 -0.00165
Ni18 -0.00004 0.00054 0.00085
Ni19 -0.00009 -0.00113 0.00167
Ni20 -0.00013 0.00082 -0.00376
Ni21 -0.00005 -0.00062 0.00058
Ni22 -0.00005 0.00125 -0.00023
Ni23 -0.00007 -0.00126 -0.00506
Ni24 0.00005 0.00053 -0.00449
In1 -0.00010 -0.00116 0.00036
In2 0.00023 0.00088 -0.00072
In3 0.00005 -0.00029 0.00079
In4 -0.00002 0.00349 -0.00337
In5 -0.00008 0.00056 -0.00082
In6 0.00015 -0.00198 0.00169
In7 -0.00296 0.00108 0.00112
In8 0.00014 -0.00001 0.00020
In9 -0.00010 -0.00062 -0.00056
In10 0.00009 0.00083 0.00004
In11 0.00002 0.00005 -0.00003
In12 0.00021 0.00448 0.00251
In13 0.00004 -0.00351 -0.00828
In14 0.00003 -0.00369 0.00310
In15 -0.00007 -0.00015 0.00013
In16 -0.00022 -0.00121 0.00536

Si10 moved by 0.00000 0.01500 -0.00001
Si1 -0.00007 0.00272 -0.00254
Si2 0.00019 -0.00364 0.00133
Si3 -0.00003 0.00402 -0.00135
Si4 0.00007 -0.00057 -0.00285
Si5 -0.00017 0.00115 -0.00150
Si6 0.00004 0.00046 0.00120
Si7 0.00017 0.01231 -0.00237
Si8 -0.00010 -0.00386 0.00244
Si9 0.00001 0.00169 0.00066
Si10 -0.00013 -0.17542 0.00284
Si11 -0.00002 0.02131 -0.01729
Si12 0.00009 0.00079 -0.00114
Si13 -0.00009 0.00036 -0.00071
Si14 0.00007 -0.00252 0.00202
Si15 -0.00001 0.00057 0.00208
Si16 0.00006 0.00007 -0.00106
Si17 -0.00005 0.00022 -0.00049
Si18 0.00000 -0.00092 0.00059
Si19 0.00009 0.00368 -0.00287
Si20 0.00000 -0.00100 0.00324
Si21 0.00013 0.00136 0.00320
Si22 -0.00004 -0.00154 -0.00058
Si23 -0.00009 -0.00100 0.00122
Si24 -0.00004 -0.00094 -0.00231
Ni1 -0.00013 -0.00040 0.00060
Ni2 0.00005 0.00202 0.00023
Ni3 0.00006 0.00042 -0.00043
Ni4 0.00004 -0.00130 0.00066
Ni5 0.00008 -0.00100 -0.00141
Ni6 0.00005 0.00007 0.00236
Ni7 -0.00017 0.08634 0.00140
Ni8 0.00011 0.00117 -0.00134
Ni9 0.00014 0.01240 -0.01964
Ni10 -0.00042 0.01063 0.00985
Ni11 -0.00010 -0.00068 0.00455
Ni12 0.00015 0.02718 0.02724
Ni13 -0.00013 -0.00042 0.00038
Ni14 0.00007 0.00061 0.00037
Ni15 -0.00011 -0.00091 -0.00047
Ni16 0.00039 0.00006 -0.00078
Ni17 0.00002 0.00003 -0.00166
Ni18 -0.00003 0.00056 0.00079
Ni19 -0.00009 -0.00115 0.00171
Ni20 -0.00006 0.00074 -0.00364
Ni21 -0.00005 -0.00062 0.00057
Ni22 -0.00006 0.00125 -0.00024
Ni23 -0.00011 -0.00129 -0.00526
Ni24 0.00006 0.00054 -0.00451
In1 -0.00016 -0.00100 0.00037
In2 0.00021 0.00078 -0.00076
In3 0.00005 -0.00029 0.00080
In4 -0.00003 0.00350 -0.00334
In5 -0.00006 0.00055 -0.00087
In6 -0.00006 -0.00112 0.00179
In7 0.00002 0.00570 0.00353
In8 0.00013 0.00002 0.00021
In9 -0.00009 -0.00063 -0.00053
In10 0.00009 0.00086 0.00003
In11 0.00002 0.00003 -0.00004
In12 0.00014 0.00470 0.00321
In13 0.00009 -0.00363 -0.00836
In14 0.00005 -0.00367 0.00308
In15 -0.00008 -0.00016 0.00013
In16 -0.00018 -0.00119 0.00568

Si10 moved by 0.00000 -0.01500 0.00001
Si1 -0.00008 0.00267 -0.00238
Si2 0.00020 -0.00071 0.00122
Si3 -0.00004 -0.00339 0.00253
Si4 0.00007 -0.00053 -0.00264
Si5 -0.00019 0.00092 -0.00159
Si6 0.00005 0.00021 0.00022
Si7 0.00017 -0.00738 -0.00659
Si8 -0.00010 -0.00379 0.00244
Si9 0.00000 0.00161 0.00067
Si10 -0.00006 0.17133 -0.00424
Si11 -0.00006 -0.01880 0.01945
Si12 0.00010 0.00079 -0.00094
Si13 -0.00009 0.00046 -0.00069
Si14 0.00008 -0.00248 0.00196
Si15 -0.00002 0.00052 0.00204
Si16 0.00006 0.00010 -0.00119
Si17 -0.00005 0.00028 -0.00046
Si18 0.00001 -0.00082 0.00059
Si19 0.00009 0.00365 -0.00281
Si20 0.00000 -0.00117 0.00343
Si21 0.00012 0.00136 0.00308
Si22 -0.00003 -0.00151 -0.00057
Si23 -0.00010 -0.00103 0.00117
Si24 -0.00003 -0.00086 -0.00256
Ni1 -0.00013 -0.00058 0.00025
Ni2 0.00005 -0.00090 0.00004
Ni3 0.00006 0.00048 -0.00040
Ni4 0.00004 -0.00130 0.00043
Ni5 0.00009 -0.00028 -0.00110
Ni6 0.00004 0.00019 0.00255
Ni7 -0.00017 -0.08499 0.00402
Ni8 0.00011 0.00110 -0.00133
Ni9 0.00012 -0.01102 0.02172
Ni10 -0.00042 -0.00908 -0.00544
Ni11 -0.00009 -0.00059 0.00437
Ni12 0.00013 -0.02712 -0.02250
Ni13 -0.00011 -0.00043 0.00027
Ni14 0.00006 0.00059 0.00042
Ni15 -0.00012 -0.00087 -0.00067
Ni16 0.00039 -0.00003 -0.00084
Ni17 0.00002 0.00000 -0.00164
Ni18 -0.00003 0.00051 0.00092
Ni19 -0.00009 -0.00111 0.00162
Ni20 -0.00006 0.00090 -0.00387
Ni21 -0.00004 -0.00061 0.00059
Ni22 -0.00006 0.00124 -0.00021
Ni23 -0.00011 -0.00124 -0.00484
Ni24 0.00006 0.00051 -0.00447
In1 -0.00016 -0.00133 0.00035
In2 0.00021 0.00099 -0.00069
In3 0.00005 -0.00030 0.00078
In4 -0.00002 0.00350 -0.00342
In5 -0.00006 0.00058 -0.00076
In6 -0.00005 -0.00280 0.00161
In7 0.00003 -0.00350 -0.00143
In8 0.00013 -0.00005 0.00019
In9 -0.00008 -0.00060 -0.00058
In10 0.00008 0.00080 0.00004
In11 0.00001 0.00007 -0.00002
In12 0.00014 0.00426 0.00180
In13 0.00008 -0.00339 -0.00820
In14 0.00003 -0.00370 0.00313
In15 -0.00007 -0.00014 0.00013
In16 -0.00018 -0.00120 0.00503

Si10 moved by 0.00051 0.00049 0.01498
Si1 -0.00008 0.00262 -0.00249
Si2 0.00024 -0.00202 0.01222
Si3 -0.00004 -0.00149 0.01116
Si4 0.00007 -0.00054 -0.00289
Si5 -0.00018 0.00115 -0.00123
Si6 0.00004 0.00082 0.00177
Si7 0.00031 0.00357 -0.01023
Si8 -0.00010 -0.00373 0.00244
Si9 0.00000 0.00165 0.00070
Si10 -0.00404 -0.00244 -0.13799
Si11 0.00109 -0.01278 0.01696
Si12 0.00010 0.00075 -0.00106
Si13 -0.00010 0.00046 -0.00069
Si14 0.00008 -0.00252 0.00199
Si15 -0.00002 0.00057 0.00203
Si16 0.00007 0.00006 -0.00117
Si17 -0.00006 0.00029 -0.00055
Si18 0.00001 -0.00084 0.00056
Si19 0.00009 0.00367 -0.00283
Si20 0.00000 -0.00115 0.00335
Si21 0.00012 0.00138 0.00324
Si22 -0.00003 -0.00153 -0.00061
Si23 -0.00010 -0.00100 0.00119
Si24 -0.00002 -0.00091 -0.00227
Ni1 -0.00013 -0.00060 0.00004
Ni2 0.00011 0.00095 0.00289
Ni3 0.00007 0.00053 -0.00044
Ni4 0.00004 -0.00131 0.00038
Ni5 0.00009 -0.00042 -0.00193
Ni6 0.00005 0.00012 0.00237
Ni7 -0.00037 0.00279 0.00666
Ni8 0.00011 0.00111 -0.00111
Ni9 0.00017 -0.01785 0.04239
Ni10 -0.00020 0.00924 0.02042
Ni11 -0.00010 -0.00059 0.00442
Ni12 0.00259 0.02123 0.02799
Ni13 -0.00012 -0.00047 0.00050
Ni14 0.00007 0.00061 0.00036
Ni15 -0.00010 -0.00078 -0.00055
Ni16 0.00039 -0.00001 -0.00088
Ni17 0.00002 -0.00001 -0.00160
Ni18 -0.00003 0.00055 0.00085
Ni19 -0.00009 -0.00113 0.00165
Ni20 -0.00006 0.00070 -0.00399
Ni21 -0.00005 -0.00060 0.00057
Ni22 -0.00006 0.00121 -0.00019
Ni23 -0.00012 -0.00126 -0.00555
Ni24 0.00006 0.00051 -0.00447
In1 -0.00016 -0.00136 0.00003
In2 0.00021 0.00084 -0.00068
In3 0.00006 -0.00030 0.00079
In4 -0.00002 0.00349 -0.00344
In5 -0.00005 0.00059 -0.00093
In6 -0.00006 -0.00479 0.00537
In7 0.00012 0.00388 0.01036
In8 0.00013 -0.00002 0.00018
In9 -0.00008 -0.00060 -0.00056
In10 0.00009 0.00080 0.00000
In11 0.00002 0.00010 -0.00003
In12 0.00014 0.00566 0.00415
In13 0.00008 -0.00388 -0.00784
In14 0.00002 -0.00369 0.00310
In15 -0.00007 -0.00015 0.00011
In16 -0.00019 -0.00111 0.00497

Si10 moved by -0.00051 -0.00049 -0.01498
Si1 -0.00008 0.00277 -0.00244
Si2 0.00015 -0.00236 -0.00941
Si3 -0.00003 0.00209 -0.00972
Si4 0.00007 -0.00056 -0.00260
Si5 -0.00018 0.00092 -0.00186
Si6 0.00006 -0.00017 -0.00036
Si7 0.00002 0.00133 0.00103
Si8 -0.00011 -0.00392 0.00244
Si9 0.00001 0.00165 0.00062
Si10 0.00418 0.00195 0.13115
Si11 -0.00125 0.01562 -0.01427
Si12 0.00009 0.00083 -0.00103
Si13 -0.00008 0.00037 -0.00071
Si14 0.00007 -0.00248 0.00199
Si15 -0.00001 0.00052 0.00210
Si16 0.00005 0.00012 -0.00108
Si17 -0.00005 0.00022 -0.00041
Si18 0.00000 -0.00088 0.00062
Si19 0.00010 0.00367 -0.00286
Si20 0.00000 -0.00103 0.00333
Si21 0.00013 0.00135 0.00304
Si22 -0.00004 -0.00152 -0.00054
Si23 -0.00009 -0.00104 0.00119
Si24 -0.00005 -0.00088 -0.00260
Ni1 -0.00013 -0.00039 0.00082
Ni2 -0.00001 0.00017 -0.00261
Ni3 0.00006 0.00036 -0.00040
Ni4 0.00004 -0.00129 0.00071
Ni5 0.00008 -0.00084 -0.00058
Ni6 0.00004 0.00014 0.00255
Ni7 0.00003 -0.00405 -0.00031
Ni8 0.00010 0.00117 -0.00157
Ni9 0.00007 0.01753 -0.03823
Ni10 -0.00064 -0.00671 -0.01480
Ni11 -0.00009 -0.00067 0.00451
Ni12 -0.00252 -0.02159 -0.02260
Ni13 -0.00011 -0.00038 0.00015
Ni14 0.00007 0.00058 0.00043
Ni15 -0.00012 -0.00100 -0.00060
Ni16 0.00039 0.00004 -0.00073
Ni17 0.00002 0.00003 -0.00170
Ni18 -0.00003 0.00053 0.00087
Ni19 -0.00008 -0.00113 0.00168
Ni20 -0.00006 0.00095 -0.00354
Ni21 -0.00004 -0.00063 0.00059
Ni22 -0.00006 0.00128 -0.00025
Ni23 -0.00010 -0.00127 -0.00455
Ni24 0.00006 0.00054 -0.00451
In1 -0.00016 -0.00097 0.00067
In2 0.00022 0.00093 -0.00078
In3 0.00005 -0.00029 0.00080
In4 -0.00003 0.00351 -0.00332
In5 -0.00006 0.00053 -0.00070
In6 -0.00004 0.00092 -0.00210
In7 -0.00007 -0.00183 -0.00833
In8 0.00013 -0.00001 0.00022
In9 -0.00009 -0.00063 -0.00055
In10 0.00009 0.00085 0.00007
In11 0.00001 0.00001 -0.00004
In12 0.00014 0.00328 0.00086
In13 0.00009 -0.00313 -0.00872
In14 0.00005 -0.00369 0.00310
In15 -0.00007 -0.00015 0.00015
In16 -0.00018 -0.00128 0.00573

Si11 moved by 0.01500 0.00000 0.00000
Si1 -0.00008 0.00270 -0.00244
Si2 0.00113 -0.00221 0.00130
Si3 0.00006 0.00032 0.00057
Si4 0.00008 -0.00056 -0.00274
Si5 -0.00016 0.00104 -0.00154
Si6 -0.00018 0.00033 0.00068
Si7 0.00352 0.00249 -0.00452
Si8 -0.00011 -0.00383 0.00244
Si9 -0.00001 0.00165 0.00066
Si10 0.03458 -0.00148 -0.00035
Si11 -0.11653 0.00024 -0.00037
Si12 0.00009 0.00079 -0.00104
Si13 -0.00006 0.00041 -0.00070
Si14 0.00007 -0.00250 0.00198
Si15 -0.00001 0.00055 0.00206
Si16 0.00006 0.00009 -0.00113
Si17 -0.00005 0.00025 -0.00046
Si18 0.00002 -0.00087 0.00059
Si19 0.00009 0.00367 -0.00285
Si20 0.00002 -0.00109 0.00333
Si21 0.00009 0.00135 0.00314
Si22 -0.00004 -0.00152 -0.00057
Si23 -0.00011 -0.00103 0.00120
Si24 0.00036 -0.00089 -0.00245
Ni1 -0.00014 -0.00049 0.00041
Ni2 0.00008 0.00056 0.00018
Ni3 0.00006 0.00045 -0.00041
Ni4 0.00003 -0.00130 0.00053
Ni5 0.00038 -0.00065 -0.00123
Ni6 0.00009 0.00012 0.00245
Ni7 0.06218 0.00070 0.00428
Ni8 0.00016 0.00114 -0.00133
Ni9 -0.00199 0.00073 0.00066
Ni10 0.00139 0.00068 0.00188
Ni11 -0.00008 -0.00062 0.00446
Ni12 -0.00065 0.00030 0.00271
Ni13 -0.00012 -0.00043 0.00033
Ni14 0.00006 0.00059 0.00041
Ni15 -0.00010 -0.00090 -0.00057
Ni16 0.00038 0.00002 -0.00082
Ni17 0.00002 0.00002 -0.00164
Ni18 0.00002 0.00054 0.00085
Ni19 -0.00009 -0.00113 0.00165
Ni20 -0.00006 0.00082 -0.00376
Ni21 -0.00005 -0.00062 0.00058
Ni22 -0.00004 0.00125 -0.00022
Ni23 -0.00012 -0.00126 -0.00505
Ni24 0.00006 0.00052 -0.00449
In1 -0.00004 -0.00117 0.00035
In2 0.00022 0.00089 -0.00071
In3 0.00006 -0.00028 0.00079
In4 -0.00002 0.00351 -0.00337
In5 -0.00007 0.00056 -0.00082
In6 0.00068 -0.00202 0.00177
In7 0.01388 0.00137 0.00085
In8 0.00012 -0.00001 0.00020
In9 -0.00010 -0.00061 -0.00057
In10 0.00010 0.00082 0.00005
In11 0.00002 0.00004 -0.00003
In12 0.00060 0.00449 0.00252
In13 0.00005 -0.00351 -0.00829
In14 0.00003 -0.00369 0.00309
In15 -0.00007 -0.00016 0.00013
In16 0.00023 -0.00120 0.00535

Si11 moved by -0.01500 0.00000 0.00000
Si1 -0.00008 0.00269 -0.00249
Si2 -0.00074 -0.00219 0.00131
Si3 -0.00013 0.00031 0.00058
Si4 0.00006 -0.00054 -0.00275
Si5 -0.00020 0.00104 -0.00156
Si6 0.00027 0.00033 0.00072
Si7 -0.00319 0.00248 -0.00454
Si8 -0.00009 -0.00382 0.00244
Si9 0.00003 0.00165 0.00067
Si10 -0.03477 -0.00151 -0.00034
Si11 0.11646 0.00026 -0.00036
Si12 0.00010 0.00079 -0.00105
Si13 -0.00012 0.00042 -0.00070
Si14 0.00008 -0.00250 0.00200
Si15 -0.00002 0.00055 0.00206
Si16 0.00006 0.00008 -0.00111
Si17 -0.00005 0.00025 -0.00050
Si18 0.00000 -0.00086 0.00059
Si19 0.00009 0.00367 -0.00284
Si20 -0.00002 -0.00109 0.00334
Si21 0.00016 0.00137 0.00314
Si22 -0.00004 -0.00153 -0.00058
Si23 -0.00008 -0.00100 0.00118
Si24 -0.00043 -0.00090 -0.00243
Ni1 -0.00012 -0.00050 0.00045
Ni2 0.00002 0.00055 0.00017
Ni3 0.00007 0.00045 -0.00042
Ni4 0.00005 -0.00130 0.00056
Ni5 -0.00021 -0.00064 -0.00125
Ni6 0.00000 0.00013 0.00247
Ni7 -0.06252 0.00070 0.00424
Ni8 0.00006 0.00114 -0.00135
Ni9 0.00224 0.00072 0.00065
Ni10 -0.00222 0.00070 0.00186
Ni11 -0.00011 -0.00064 0.00446
Ni12 0.00093 0.00031 0.00272
Ni13 -0.00012 -0.00042 0.00033
Ni14 0.00008 0.00060 0.00039
Ni15 -0.00013 -0.00088 -0.00057
Ni16 0.00040 0.00000 -0.00081
Ni17 0.00002 0.00001 -0.00165
Ni18 -0.00008 0.00053 0.00087
Ni19 -0.00008 -0.00113 0.00168
Ni20 -0.00006 0.00082 -0.00376
Ni21 -0.00004 -0.00061 0.00058
Ni22 -0.00008 0.00124 -0.00022
Ni23 -0.00010 -0.00126 -0.00506
Ni24 0.00005 0.00052 -0.00449
In1 -0.00028 -0.00117 0.00037
In2 0.00021 0.00089 -0.00074
In3 0.00005 -0.00032 0.00079
In4 -0.00003 0.00349 -0.00339
In5 -0.00005 0.00057 -0.00082
In6 -0.00079 -0.00196 0.00183
In7 -0.01383 0.00133 0.00086
In8 0.00014 -0.00002 0.00019
In9 -0.00007 -0.00062 -0.00054
In10 0.00008 0.00084 0.00003
In11 0.00001 0.00006 -0.00003
In12 -0.00031 0.00447 0.00247
In13 0.00012 -0.00350 -0.00825
In14 0.00005 -0.00369 0.00311
In15 -0.00008 -0.00014 0.00013
In16 -0.00060 -0.00120 0.00536

Si11 moved by 0.00000 0.01500 -0.00001
Si1 -0.00007 0.00282 -0.00236
Si2 0.00020 -0.00249 0.00075
Si3 -0.00004 0.00038 0.00093
Si4 0.00007 -0.00059 -0.00257
Si5 -0.00017 0.00102 -0.00168
Si6 0.00004 0.00041 0.00075
Si7 0.00016 0.00564 0.00269
Si8 -0.00010 -0.00395 0.00243
Si9 0.00000 0.00166 0.00068
Si10 -0.00007 0.01924 -0.01556
Si11 -0.00007 -0.14971 -0.00714
Si12 0.00010 0.00077 -0.00099
Si13 -0.00009 0.00034 -0.00063
Si14 0.00008 -0.00247 0.00197
Si15 -0.00002 0.00054 0.00210
Si16 0.00006 0.00008 -0.00106
Si17 -0.00004 0.00015 -0.00043
Si18 0.00000 -0.00087 0.00059
Si19 0.00009 0.00363 -0.00285
Si20 0.00000 -0.00094 0.00349
Si21 0.00012 0.00102 0.00310
Si22 -0.00004 -0.00154 -0.00055
Si23 -0.00010 -0.00103 0.00118
Si24 -0.00003 -0.00065 -0.00265
Ni1 -0.00014 -0.00051 0.00051
Ni2 0.00004 0.00020 -0.00065
Ni3 0.00006 0.00043 -0.00045
Ni4 0.00003 -0.00131 0.00049
Ni5 0.00008 -0.00043 -0.00125
Ni6 0.00005 0.00011 0.00241
Ni7 -0.00015 0.02424 0.02483
Ni8 0.00011 0.00115 -0.00147
Ni9 0.00013 0.00226 0.00238
Ni10 -0.00042 0.00232 0.00189
Ni11 -0.00009 -0.00063 0.00448
Ni12 0.00014 0.08747 -0.00410
Ni13 -0.00012 -0.00040 0.00015
Ni14 0.00006 0.00059 0.00044
Ni15 -0.00012 -0.00085 -0.00042
Ni16 0.00039 0.00004 -0.00102
Ni17 0.00001 0.00001 -0.00171
Ni18 -0.00003 0.00056 0.00076
Ni19 -0.00009 -0.00112 0.00166
Ni20 -0.00006 0.00089 -0.00388
Ni21 -0.00005 -0.00064 0.00059
Ni22 -0.00006 0.00127 -0.00022
Ni23 -0.00011 -0.00129 -0.00476
Ni24 0.00006 0.00054 -0.00449
In1 -0.00016 -0.00118 0.00037
In2 0.00021 0.00086 -0.00099
In3 0.00005 -0.00029 0.00080
In4 -0.00002 0.00354 -0.00339
In5 -0.00006 0.00053 -0.00075
In6 -0.00005 0.00070 0.01507
In7 0.00002 0.01196 -0.00973
In8 0.00014 -0.00003 0.00024
In9 -0.00008 -0.00061 -0.00056
In10 0.00008 0.00087 0.00008
In11 0.00002 0.00003 -0.00002
In12 0.00014 0.00356 -0.00005
In13 0.00008 -0.00278 -0.00819
In14 0.00003 -0.00369 0.00307
In15 -0.00007 -0.00016 0.00014
In16 -0.00018 -0.00168 0.00554

Si11 moved by 0.00000 -0.01500 0.00001
Si1 -0.00008 0.00256 -0.00256
Si2 0.00019 -0.00190 0.00187
Si3 -0.00003 0.00024 0.00023
Si4 0.00007 -0.00050 -0.00291
Si5 -0.00018 0.00105 -0.00141
Si6 0.00005 0.00026 0.00065
Si7 0.00017 -0.00079 -0.01153
Si8 -0.00011 -0.00370 0.00244
Si9 0.00001 0.00164 0.00064
Si10 -0.00012 -0.02087 0.01421
Si11 0.00000 0.15445 0.00812
Si12 0.00010 0.00081 -0.00110
Si13 -0.00009 0.00048 -0.00078
Si14 0.00008 -0.00253 0.00200
Si15 -0.00001 0.00055 0.00202
Si16 0.00006 0.00009 -0.00119
Si17 -0.00006 0.00036 -0.00052
Si18 0.00001 -0.00086 0.00059
Si19 0.00009 0.00370 -0.00283
Si20 0.00000 -0.00124 0.00318
Si21 0.00013 0.00170 0.00317
Si22 -0.00004 -0.00150 -0.00061
Si23 -0.00009 -0.00100 0.00120
Si24 -0.00004 -0.00113 -0.00221
Ni1 -0.00013 -0.00048 0.00034
Ni2 0.00005 0.00091 0.00096
Ni3 0.00006 0.00047 -0.00038
Ni4 0.00005 -0.00130 0.00059
Ni5 0.00009 -0.00086 -0.00123
Ni6 0.00004 0.00014 0.00251
Ni7 -0.00019 -0.02506 -0.01824
Ni8 0.00010 0.00112 -0.00121
Ni9 0.00013 -0.00083 -0.00099
Ni10 -0.00042 -0.00098 0.00187
Ni11 -0.00010 -0.00063 0.00445
Ni12 0.00014 -0.08974 0.01032
Ni13 -0.00012 -0.00046 0.00050
Ni14 0.00007 0.00061 0.00035
Ni15 -0.00011 -0.00093 -0.00072
Ni16 0.00039 -0.00001 -0.00060
Ni17 0.00003 0.00002 -0.00159
Ni18 -0.00003 0.00051 0.00096
Ni19 -0.00009 -0.00113 0.00167
Ni20 -0.00006 0.00075 -0.00363
Ni21 -0.00004 -0.00059 0.00057
Ni22 -0.00006 0.00122 -0.00023
Ni23 -0.00010 -0.00124 -0.00534
Ni24 0.00006 0.00051 -0.00448
In1 -0.00016 -0.00116 0.00035
In2 0.00022 0.00091 -0.00045
In3 0.00005 -0.00031 0.00078
In4 -0.00003 0.00346 -0.00337
In5 -0.00005 0.00060 -0.00088
In6 -0.00006 -0.00456 -0.01183
In7 0.00003 -0.00966 0.01161
In8 0.00013 0.00000 0.00016
In9 -0.00009 -0.00062 -0.00055
In10 0.00009 0.00078 0.00000
In11 0.00002 0.00007 -0.00004
In12 0.00014 0.00538 0.00503
In13 0.00009 -0.00424 -0.00834
In14 0.00004 -0.00368 0.00313
In15 -0.00007 -0.00014 0.00012
In16 -0.00018 -0.00073 0.00516

Si11 moved by 0.00051 0.00049 0.01498
Si1 -0.00008 0.00260 -0.00227
Si2 0.00024 -0.00162 0.00276
Si3 -0.00004 0.00038 0.00172
Si4 0.00007 -0.00041 -0.00267
Si5 -0.00018 0.00096 -0.00156
Si6 0.00003 0.00035 0.00007
Si7 0.00028 0.00865 0.01572
Si8 -0.00010 -0.00374 0.00217
Si9 0.00001 0.00157 0.00061
Si10 0.00113 -0.01874 0.01467
Si11 -0.00412 -0.01161 -0.09825
Si12 0.00010 0.00086 -0.00106
Si13 -0.00007 0.00027 -0.00069
Si14 0.00007 -0.00242 0.00207
Si15 -0.00002 0.00054 0.00204
Si16 0.00005 0.00015 -0.00117
Si17 -0.00004 0.00037 -0.00054
Si18 0.00002 -0.00085 0.00054
Si19 0.00009 0.00361 -0.00280
Si20 0.00001 -0.00096 0.00369
Si21 0.00013 0.00133 0.00261
Si22 -0.00003 -0.00149 -0.00060
Si23 -0.00011 -0.00105 0.00119
Si24 -0.00004 -0.00105 -0.00237
Ni1 -0.00013 -0.00049 0.00056
Ni2 0.00006 -0.00096 0.00221
Ni3 0.00007 0.00045 -0.00049
Ni4 0.00003 -0.00135 0.00060
Ni5 0.00011 -0.00058 -0.00214
Ni6 0.00005 0.00025 0.00233
Ni7 0.00207 0.01501 0.02510
Ni8 0.00011 0.00111 -0.00119
Ni9 0.00006 0.00170 -0.00107
Ni10 -0.00036 0.00191 0.00823
Ni11 -0.00009 -0.00063 0.00451
Ni12 0.00010 0.00842 0.00295
Ni13 -0.00012 -0.00051 0.00033
Ni14 0.00008 0.00063 0.00035
Ni15 -0.00012 -0.00074 -0.00065
Ni16 0.00038 -0.00012 -0.00113
Ni17 0.00001 -0.00006 -0.00166
Ni18 -0.00003 0.00043 0.00095
Ni19 -0.00009 -0.00111 0.00154
Ni20 -0.00006 0.00081 -0.00445
Ni21 -0.00005 -0.00058 0.00052
Ni22 -0.00006 0.00121 -0.00021
Ni23 -0.00011 -0.00100 -0.00441
Ni24 0.00007 0.00047 -0.00445
In1 -0.00016 -0.00142 0.00008
In2 0.00021 0.00080 -0.00062
In3 0.00005 -0.00031 0.00079
In4 -0.00002 0.00348 -0.00344
In5 -0.00006 0.00059 -0.00080
In6 -0.00001 0.00782 0.03060
In7 0.00043 -0.01014 0.00717
In8 0.00013 0.00001 0.00018
In9 -0.00009 -0.00056 -0.00064
In10 0.00008 0.00083 0.00001
In11 0.00001 0.00008 -0.00001
In12 0.00015 0.00530 0.00255
In13 0.00009 -0.00307 -0.00798
In14 0.00003 -0.00370 0.00315
In15 -0.00006 -0.00016 0.00015
In16 -0.00016 -0.00152 0.00460

Si11 moved by -0.00051 -0.00049 -0.01498
Si1 -0.00007 0.00278 -0.00267
Si2 0.00015 -0.00284 -0.00007
Si3 -0.00003 0.00026 -0.00057
Si4 0.00007 -0.00068 -0.00282
Si5 -0.00018 0.00111 -0.00153
Si6 0.00006 0.00030 0.00133
Si7 0.00005 -0.00321 -0.02394
Si8 -0.00010 -0.00391 0.00271
Si9 0.00000 0.00173 0.00072
Si10 -0.00123 0.01662 -0.01678
Si11 0.00380 0.01371 0.10258
Si12 0.00010 0.00072 -0.00103
Si13 -0.00011 0.00055 -0.00070
Si14 0.00008 -0.00258 0.00190
Si15 -0.00001 0.00056 0.00209
Si16 0.00007 0.00003 -0.00107
Si17 -0.00006 0.00013 -0.00042
Si18 -0.00001 -0.00088 0.00065
Si19 0.00010 0.00373 -0.00288
Si20 -0.00001 -0.00122 0.00302
Si21 0.00012 0.00139 0.00363
Si22 -0.00004 -0.00156 -0.00055
Si23 -0.00009 -0.00098 0.00119
Si24 -0.00003 -0.00073 -0.00246
Ni1 -0.00013 -0.00050 0.00031
Ni2 0.00004 0.00206 -0.00188
Ni3 0.00006 0.00045 -0.00034
Ni4 0.00005 -0.00125 0.00049
Ni5 0.00006 -0.00070 -0.00039
Ni6 0.00004 0.00001 0.00257
Ni7 -0.00223 -0.01547 -0.01882
Ni8 0.00010 0.00117 -0.00149
Ni9 0.00021 -0.00029 0.00246
Ni10 -0.00047 -0.00056 -0.00447
Ni11 -0.00010 -0.00063 0.00441
Ni12 0.00018 -0.00780 0.00206
Ni13 -0.00012 -0.00034 0.00032
Ni14 0.00006 0.00057 0.00045
Ni15 -0.00011 -0.00104 -0.00049
Ni16 0.00040 0.00015 -0.00051
Ni17 0.00003 0.00008 -0.00165
Ni18 -0.00003 0.00063 0.00077
Ni19 -0.00008 -0.00115 0.00178
Ni20 -0.00005 0.00083 -0.00310
Ni21 -0.00004 -0.00064 0.00064
Ni22 -0.00006 0.00128 -0.00024
Ni23 -0.00010 -0.00152 -0.00566
Ni24 0.00005 0.00058 -0.00452
In1 -0.00016 -0.00092 0.00064
In2 0.00021 0.00098 -0.00083
In3 0.00005 -0.00029 0.00079
In4 -0.00003 0.00353 -0.00332
In5 -0.00005 0.00053 -0.00083
In6 -0.00009 -0.01265 -0.02929
In7 -0.00041 0.01269 -0.00503
In8 0.00013 -0.00005 0.00021
In9 -0.00009 -0.00067 -0.00047
In10 0.00009 0.00082 0.00006
In11 0.00002 0.00003 -0.00005
In12 0.00013 0.00371 0.00243
In13 0.00008 -0.00394 -0.00856
In14 0.00004 -0.00368 0.00304
In15 -0.00008 -0.00015 0.00011
In16 -0.00020 -0.00089 0.00608

Si12 moved by 0.01500 0.00000 0.00000
Si1 0.00117 0.00270 -0.00243
Si2 0.00020 -0.00221 0.00133
Si3 -0.00005 0.00033 0.00058
Si4 -0.00001 -0.00055 -0.00274
Si5 -0.00044 0.00103 -0.00153
Si6 0.00004 0.00033 0.00072
Si7 0.00012 0.00249 -0.00453
Si8 0.00386 -0.00386 0.00241
Si9 0.03333 0.00238 0.00002
Si10 -0.00007 -0.00075 -0.00100
Si11 -0.00004 0.00115 0.00137
Si12 -0.11784 0.00180 0.00061
Si13 -0.00008 0.00041 -0.00071
Si14 0.00004 -0.00251 0.00199
Si15 0.00000 0.00055 0.00206
Si16 0.00005 0.00008 -0.00112
Si17 -0.00004 0.00026 -0.00047
Si18 0.00001 -0.00087 0.00060
Si19 0.00007 0.00367 -0.00284
Si20 0.00000 -0.00109 0.00334
Si21 0.00012 0.00137 0.00314
Si22 -0.00002 -0.00152 -0.00058
Si23 0.00004 -0.00101 0.00118
Si24 -0.00005 -0.00089 -0.00243
Ni1 -0.00014 -0.00049 0.00041
Ni2 0.00005 0.00056 0.00016
Ni3 -0.00228 0.00045 -0.00041
Ni4 0.00200 -0.00133 0.00055
Ni5 0.00014 -0.00065 -0.00126
Ni6 0.00041 0.00012 0.00245
Ni7 -0.00010 -0.00051 0.00299
Ni8 0.06539 -0.00010 -0.00264
Ni9 0.00011 0.00069 0.00064
Ni10 -0.00043 0.00068 0.00189
Ni11 -0.00198 -0.00080 0.00449
Ni12 0.00015 0.00013 0.00273
Ni13 -0.00011 -0.00042 0.00032
Ni14 0.00006 0.00060 0.00040
Ni15 -0.00012 -0.00090 -0.00057
Ni16 0.00040 0.00002 -0.00081
Ni17 0.00005 0.00001 -0.00165
Ni18 -0.00004 0.00054 0.00086
Ni19 -0.00004 -0.00114 0.00168
Ni20 -0.00006 0.00082 -0.00375
Ni21 -0.00001 -0.00062 0.00058
Ni22 -0.00004 0.00125 -0.00022
Ni23 -0.00009 -0.00126 -0.00506
Ni24 -0.00008 0.00052 -0.00449
In1 -0.00013 -0.00119 0.00037
In2 0.00036 0.00089 -0.00072
In3 0.00011 -0.00031 0.00079
In4 0.00028 0.00350 -0.00337
In5 0.01412 0.00030 -0.00051
In6 -0.00006 -0.00196 0.00169
In7 0.00000 0.00110 0.00110
In8 0.00209 -0.00001 0.00011
In9 -0.00008 -0.00062 -0.00055
In10 0.00008 0.00083 0.00003
In11 -0.00038 0.00007 -0.00001
In12 0.00013 0.00447 0.00250
In13 0.00009 -0.00351 -0.00827
In14 0.00033 -0.00371 0.00309
In15 -0.00040 -0.00014 0.00013
In16 -0.00018 -0.00120 0.00535

Si12 moved by -0.01500 0.00000 0.00000
Si1 -0.00132 0.00270 -0.00245
Si2 0.00019 -0.00217 0.00132
Si3 -0.00002 0.00030 0.00058
Si4 0.00015 -0.00054 -0.00274
Si5 0.00008 0.00104 -0.00154
Si6 0.00005 0.00033 0.00070
Si7 0.00022 0.00245 -0.00454
Si8 -0.00407 -0.00385 0.00242
Si9 -0.03331 0.00236 0.00003
Si10 -0.00012 -0.00074 -0.00101
Si11 -0.00003 0.00115 0.00137
Si12 0.11803 0.00179 0.00066
Si13 -0.00010 0.00041 -0.00069
Si14 0.00011 -0.00250 0.00198
Si15 -0.00003 0.00054 0.00207
Si16 0.00007 0.00009 -0.00112
Si17 -0.00007 0.00024 -0.00049
Si18 0.00000 -0.00086 0.00058
Si19 0.00011 0.00367 -0.00284
Si20 0.00000 -0.00108 0.00333
Si21 0.00013 0.00136 0.00314
Si22 -0.00005 -0.00152 -0.00058
Si23 -0.00024 -0.00102 0.00120
Si24 -0.00002 -0.00090 -0.00243
Ni1 -0.00012 -0.00049 0.00040
Ni2 0.00005 0.00056 0.00016
Ni3 0.00240 0.00042 -0.00043
Ni4 -0.00192 -0.00131 0.00056
Ni5 0.00003 -0.00064 -0.00124
Ni6 -0.00032 0.00013 0.00245
Ni7 -0.00024 -0.00051 0.00300
Ni8 -0.06517 -0.00010 -0.00268
Ni9 0.00014 0.00072 0.00066
Ni10 -0.00041 0.00066 0.00189
Ni11 0.00179 -0.00080 0.00450
Ni12 0.00013 0.00013 0.00274
Ni13 -0.00012 -0.00043 0.00034
Ni14 0.00007 0.00059 0.00040
Ni15 -0.00010 -0.00088 -0.00056
Ni16 0.00038 0.00001 -0.00081
Ni17 -0.00001 0.00002 -0.00164
Ni18 -0.00002 0.00054 0.00085
Ni19 -0.00014 -0.00113 0.00166
Ni20 -0.00005 0.00082 -0.00376
Ni21 -0.00007 -0.00062 0.00058
Ni22 -0.00008 0.00125 -0.00022
Ni23 -0.00012 -0.00127 -0.00505
Ni24 0.00020 0.00053 -0.00448
In1 -0.00019 -0.00116 0.00034
In2 0.00007 0.00088 -0.00072
In3 -0.00001 -0.00029 0.00080
In4 -0.00033 0.00349 -0.00336
In5 -0.01424 0.00028 -0.00054
In6 -0.00005 -0.00197 0.00170
In7 0.00005 0.00110 0.00111
In8 -0.00183 0.00000 0.00013
In9 -0.00009 -0.00061 -0.00056
In10 0.00009 0.00083 0.00004
In11 0.00041 0.00005 -0.00002
In12 0.00015 0.00448 0.00253
In13 0.00008 -0.00351 -0.00829
In14 -0.00026 -0.00368 0.00309
In15 0.00026 -0.00016 0.00012
In16 -0.00018 -0.00120 0.00535

Si12 moved by 0.00000 0.01500 -0.00001
Si1 -0.00008 0.00268 -0.00319
Si2 0.00019 -0.00208 0.00146
Si3 -0.00004 0.00025 0.00077
Si4 0.00007 -0.00068 -0.00206
Si5 -0.00018 0.00128 -0.00141
Si6 0.00005 0.00032 0.00081
Si7 0.00017 0.00237 -0.00454
Si8 -0.00011 -0.00047 0.00890
Si9 0.00002 0.02149 -0.01448
Si10 -0.00009 -0.00074 -0.00104
Si11 -0.00004 0.00114 0.00144
Si12 0.00007 -0.15616 -0.00464
Si13 -0.00009 0.00045 -0.00068
Si14 0.00008 -0.00253 0.00203
Si15 -0.00002 0.00056 0.00218
Si16 0.00006 0.00009 -0.00110
Si17 -0.00005 0.00022 -0.00046
Si18 0.00001 -0.00095 0.00064
Si19 0.00009 0.00366 -0.00266
Si20 0.00000 -0.00111 0.00329
Si21 0.00012 0.00137 0.00317
Si22 -0.00004 -0.00164 -0.00058
Si23 -0.00009 -0.00102 0.00134
Si24 -0.00004 -0.00092 -0.00247
Ni1 -0.00013 -0.00082 -0.00068
Ni2 0.00005 0.00049 0.00015
Ni3 0.00006 0.00233 0.00149
Ni4 0.00004 -0.00017 0.00068
Ni5 0.00008 -0.00064 -0.00140
Ni6 0.00005 0.00019 0.00229
Ni7 -0.00017 -0.00050 0.00296
Ni8 0.00012 0.02678 0.01984
Ni9 0.00013 0.00068 0.00070
Ni10 -0.00042 0.00074 0.00171
Ni11 -0.00009 0.08927 -0.00265
Ni12 0.00015 0.00017 0.00269
Ni13 -0.00013 -0.00043 0.00036
Ni14 0.00007 0.00061 0.00022
Ni15 -0.00011 -0.00090 -0.00058
Ni16 0.00039 0.00003 -0.00078
Ni17 0.00002 0.00004 -0.00173
Ni18 -0.00003 0.00052 0.00077
Ni19 -0.00009 -0.00111 0.00167
Ni20 -0.00005 0.00082 -0.00375
Ni21 -0.00004 -0.00067 0.00057
Ni22 -0.00006 0.00131 -0.00040
Ni23 -0.00011 -0.00128 -0.00505
Ni24 0.00005 0.00040 -0.00440
In1 -0.00016 -0.00114 0.00009
In2 0.00021 0.00082 -0.00077
In3 0.00005 -0.00019 0.00052
In4 -0.00002 0.00322 -0.00468
In5 -0.00005 0.01374 -0.01299
In6 -0.00006 -0.00199 0.00172
In7 0.00002 0.00108 0.00117
In8 0.00012 0.00228 0.01095
In9 -0.00009 -0.00061 -0.00056
In10 0.00008 0.00085 0.00001
In11 0.00002 0.00058 0.00002
In12 0.00013 0.00446 0.00252
In13 0.00009 -0.00352 -0.00829
In14 0.00003 -0.00341 0.00352
In15 -0.00007 -0.00040 0.00005
In16 -0.00018 -0.00119 0.00535

Si12 moved by 0.00000 -0.01500 0.00001
Si1 -0.00008 0.00269 -0.00169
Si2 0.00020 -0.00230 0.00119
Si3 -0.00003 0.00038 0.00038
Si4 0.00007 -0.00040 -0.00343
Si5 -0.00017 0.00077 -0.00168
Si6 0.00004 0.00034 0.00060
Si7 0.00016 0.00258 -0.00453
Si8 -0.00010 -0.00706 -0.00425
Si9 -0.00001 -0.01807 0.01516
Si10 -0.00010 -0.00075 -0.00096
Si11 -0.00004 0.00117 0.00129
Si12 0.00012 0.15528 0.00429
Si13 -0.00009 0.00038 -0.00073
Si14 0.00008 -0.00248 0.00194
Si15 -0.00001 0.00053 0.00194
Si16 0.00006 0.00008 -0.00115
Si17 -0.00005 0.00028 -0.00050
Si18 0.00000 -0.00078 0.00054
Si19 0.00009 0.00368 -0.00303
Si20 0.00000 -0.00107 0.00338
Si21 0.00013 0.00136 0.00311
Si22 -0.00004 -0.00141 -0.00058
Si23 -0.00010 -0.00103 0.00103
Si24 -0.00003 -0.00088 -0.00240
Ni1 -0.00013 -0.00018 0.00154
Ni2 0.00005 0.00064 0.00017
Ni3 0.00006 -0.00144 -0.00242
Ni4 0.00004 -0.00245 0.00043
Ni5 0.00009 -0.00065 -0.00109
Ni6 0.00005 0.00007 0.00263
Ni7 -0.00017 -0.00051 0.00302
Ni8 0.00010 -0.02466 -0.02314
Ni9 0.00013 0.00074 0.00060
Ni10 -0.00042 0.00061 0.00207
Ni11 -0.00010 -0.08790 0.01073
Ni12 0.00013 0.00009 0.00278
Ni13 -0.00011 -0.00042 0.00030
Ni14 0.00006 0.00059 0.00058
Ni15 -0.00012 -0.00088 -0.00056
Ni16 0.00039 0.00000 -0.00083
Ni17 0.00002 -0.00001 -0.00157
Ni18 -0.00003 0.00055 0.00094
Ni19 -0.00008 -0.00115 0.00165
Ni20 -0.00006 0.00081 -0.00376
Ni21 -0.00005 -0.00057 0.00060
Ni22 -0.00006 0.00118 -0.00005
Ni23 -0.00011 -0.00125 -0.00506
Ni24 0.00007 0.00065 -0.00457
In1 -0.00016 -0.00120 0.00063
In2 0.00022 0.00096 -0.00069
In3 0.00006 -0.00040 0.00107
In4 -0.00003 0.00377 -0.00204
In5 -0.00006 -0.01271 0.01173
In6 -0.00005 -0.00195 0.00167
In7 0.00003 0.00112 0.00104
In8 0.00014 -0.00239 -0.01032
In9 -0.00009 -0.00062 -0.00055
In10 0.00009 0.00081 0.00007
In11 0.00001 -0.00048 -0.00008
In12 0.00015 0.00448 0.00251
In13 0.00008 -0.00350 -0.00826
In14 0.00004 -0.00396 0.00269
In15 -0.00007 0.00010 0.00022
In16 -0.00018 -0.00120 0.00536

Si12 moved by 0.00051 0.00049 0.01498
Si1 -0.00004 0.00348 -0.00095
Si2 0.00019 -0.00231 0.00160
Si3 -0.00003 0.00043 0.00068
Si4 0.00007 -0.00051 -0.00148
Si5 -0.00018 0.00110 -0.00245
Si6 0.00004 0.00033 0.00064
Si7 0.00016 0.00259 -0.00470
Si8 0.00003 0.00106 0.02236
Si9 0.00109 -0.01535 0.01666
Si10 -0.00010 -0.00084 -0.00102
Si11 -0.00003 0.00121 0.00135
Si12 -0.00382 -0.00862 -0.09338
Si13 -0.00009 0.00045 -0.00068
Si14 0.00009 -0.00256 0.00193
Si15 -0.00002 0.00052 0.00215
Si16 0.00006 0.00003 -0.00109
Si17 -0.00004 0.00036 -0.00059
Si18 0.00000 -0.00072 0.00041
Si19 0.00009 0.00350 -0.00308
Si20 0.00000 -0.00114 0.00341
Si21 0.00012 0.00137 0.00315
Si22 -0.00003 -0.00136 -0.00075
Si23 -0.00010 -0.00088 0.00143
Si24 -0.00003 -0.00091 -0.00242
Ni1 -0.00012 -0.00202 0.00204
Ni2 0.00005 0.00060 0.00007
Ni3 -0.00002 0.00172 -0.00249
Ni4 0.00010 -0.00003 0.00617
Ni5 0.00008 -0.00058 -0.00135
Ni6 0.00007 0.00014 0.00166
Ni7 -0.00017 -0.00054 0.00302
Ni8 0.00226 0.01600 0.01771
Ni9 0.00013 0.00078 0.00058
Ni10 -0.00042 0.00056 0.00189
Ni11 -0.00016 0.00601 0.00496
Ni12 0.00014 0.00007 0.00276
Ni13 -0.00011 -0.00041 0.00036
Ni14 0.00006 0.00051 0.00017
Ni15 -0.00012 -0.00087 -0.00055
Ni16 0.00039 0.00000 -0.00088
Ni17 0.00002 -0.00014 -0.00149
Ni18 -0.00003 0.00051 0.00087
Ni19 -0.00009 -0.00113 0.00181
Ni20 -0.00006 0.00082 -0.00388
Ni21 -0.00004 -0.00035 0.00075
Ni22 -0.00006 0.00114 -0.00004
Ni23 -0.00011 -0.00126 -0.00502
Ni24 0.00006 0.00035 -0.00445
In1 -0.00015 -0.00122 0.00048
In2 0.00021 0.00071 -0.00114
In3 0.00005 -0.00039 0.00019
In4 -0.00002 0.00286 -0.00124
In5 0.00045 -0.00949 0.00724
In6 -0.00005 -0.00197 0.00163
In7 0.00001 0.00115 0.00109
In8 0.00019 0.00783 0.02191
In9 -0.00009 -0.00060 -0.00059
In10 0.00008 0.00081 -0.00001
In11 0.00001 0.00141 0.00084
In12 0.00015 0.00444 0.00254
In13 0.00008 -0.00349 -0.00827
In14 0.00005 -0.00369 0.00250
In15 -0.00008 -0.00030 -0.00042
In16 -0.00018 -0.00121 0.00542

Si12 moved by -0.00051 -0.00049 -0.01498
Si1 -0.00012 0.00193 -0.00400
Si2 0.00020 -0.00207 0.00105
Si3 -0.00004 0.00019 0.00047
Si4 0.00007 -0.00058 -0.00399
Si5 -0.00017 0.00098 -0.00062
Si6 0.00005 0.00033 0.00077
Si7 0.00017 0.00235 -0.00437
Si8 -0.00024 -0.00916 -0.01834
Si9 -0.00117 0.01930 -0.01527
Si10 -0.00009 -0.00065 -0.00099
Si11 -0.00004 0.00110 0.00139
Si12 0.00424 0.01060 0.09012
Si13 -0.00009 0.00037 -0.00073
Si14 0.00006 -0.00244 0.00204
Si15 -0.00001 0.00058 0.00197
Si16 0.00006 0.00015 -0.00115
Si17 -0.00006 0.00014 -0.00036
Si18 0.00001 -0.00101 0.00078
Si19 0.00009 0.00384 -0.00261
Si20 0.00000 -0.00104 0.00326
Si21 0.00013 0.00135 0.00313
Si22 -0.00004 -0.00169 -0.00040
Si23 -0.00009 -0.00116 0.00092
Si24 -0.00004 -0.00088 -0.00245
Ni1 -0.00014 0.00104 -0.00121
Ni2 0.00005 0.00052 0.00024
Ni3 0.00015 -0.00080 0.00158
Ni4 -0.00002 -0.00260 -0.00502
Ni5 0.00009 -0.00071 -0.00112
Ni6 0.00003 0.00012 0.00329
Ni7 -0.00018 -0.00047 0.00297
Ni8 -0.00223 -0.01424 -0.02062
Ni9 0.00013 0.00063 0.00072
Ni10 -0.00042 0.00078 0.00189
Ni11 -0.00003 -0.00771 0.00441
Ni12 0.00014 0.00019 0.00271
Ni13 -0.00013 -0.00044 0.00030
Ni14 0.00007 0.00069 0.00063
Ni15 -0.00011 -0.00091 -0.00059
Ni16 0.00039 0.00003 -0.00074
Ni17 0.00002 0.00017 -0.00180
Ni18 -0.00003 0.00056 0.00084
Ni19 -0.00009 -0.00112 0.00155
Ni20 -0.00006 0.00082 -0.00363
Ni21 -0.00004 -0.00090 0.00041
Ni22 -0.00006 0.00135 -0.00039
Ni23 -0.00011 -0.00127 -0.00510
Ni24 0.00006 0.00070 -0.00452
In1 -0.00017 -0.00113 0.00023
In2 0.00022 0.00107 -0.00030
In3 0.00005 -0.00021 0.00142
In4 -0.00003 0.00415 -0.00546
In5 -0.00052 0.01022 -0.00882
In6 -0.00006 -0.00196 0.00176
In7 0.00004 0.00105 0.00112
In8 0.00006 -0.00713 -0.01985
In9 -0.00009 -0.00063 -0.00052
In10 0.00009 0.00084 0.00009
In11 0.00003 -0.00131 -0.00093
In12 0.00014 0.00451 0.00249
In13 0.00008 -0.00352 -0.00829
In14 0.00003 -0.00371 0.00370
In15 -0.00006 0.00001 0.00068
In16 -0.00018 -0.00118 0.00529

Si13 moved by 0.01500 0.00000 0.00000
Si1 -0.00009 0.00270 -0.00246
Si2 0.00021 -0.00219 0.00132
Si3 -0.00003 0.00032 0.00057
Si4 0.00008 -0.00055 -0.00275
Si5 -0.00017 0.00104 -0.00153
Si6 0.00004 0.00032 0.00070
Si7 0.00016 0.00247 -0.00455
Si8 -0.00010 -0.00383 0.00245
Si9 0.00000 0.00164 0.00067
Si10 -0.00013 -0.00074 -0.00102
Si11 0.00000 0.00116 0.00139
Si12 0.00010 0.00079 -0.00104
Si13 -0.19579 0.00027 -0.00139
Si14 0.00002 -0.00250 0.00199
Si15 -0.00006 0.00054 0.00207
Si16 0.00467 0.00009 -0.00119
Si17 0.00321 0.00022 -0.00049
Si18 0.00044 -0.00088 0.00059
Si19 0.00008 0.00367 -0.00284
Si20 0.01950 -0.00116 0.00347
Si21 0.00121 0.00137 0.00318
Si22 -0.00004 -0.00152 -0.00057
Si23 -0.00009 -0.00101 0.00119
Si24 0.00081 -0.00090 -0.00245
Ni1 -0.00012 -0.00048 0.00042
Ni2 0.00005 0.00055 0.00016
Ni3 0.00007 0.00045 -0.00041
Ni4 0.00004 -0.00130 0.00054
Ni5 0.00010 -0.00064 -0.00124
Ni6 0.00005 0.00012 0.00246
Ni7 -0.00017 -0.00051 0.00300
Ni8 0.00011 0.00114 -0.00134
Ni9 0.00013 0.00071 0.00066
Ni10 -0.00043 0.00067 0.00190
Ni11 -0.00009 -0.00063 0.00446
Ni12 0.00010 0.00013 0.00273
Ni13 0.03184 -0.00056 -0.00099
Ni14 0.00013 0.00060 0.00040
Ni15 0.07849 0.00089 0.00064
Ni16 0.05160 -0.00142 0.00002
Ni17 0.00003 0.00002 -0.00166
Ni18 0.00169 0.00055 0.00079
Ni19 -0.00012 -0.00113 0.00166
Ni20 0.00086 0.00083 -0.00377
Ni21 -0.00005 -0.00062 0.00058
Ni22 0.00002 0.00125 -0.00023
Ni23 0.00053 -0.00127 -0.00508
Ni24 0.00008 0.00052 -0.00449
In1 -0.00015 -0.00116 0.00035
In2 0.00020 0.00088 -0.00071
In3 0.00004 -0.00030 0.00078
In4 -0.00002 0.00349 -0.00337
In5 -0.00007 0.00056 -0.00081
In6 -0.00003 -0.00197 0.00168
In7 -0.00001 0.00110 0.00110
In8 0.00012 0.00000 0.00019
In9 -0.00001 -0.00060 -0.00054
In10 0.00050 0.00083 0.00001
In11 0.00003 0.00005 -0.00003
In12 0.00016 0.00448 0.00252
In13 0.00047 -0.00350 -0.00829
In14 0.00003 -0.00368 0.00310
In15 -0.00005 -0.00016 0.00013
In16 -0.00019 -0.00120 0.00535

Si13 moved by -0.01500 0.00000 0.00000
Si1 -0.00007 0.00268 -0.00247
Si2 0.00018 -0.00218 0.00133
Si3 -0.00004 0.00031 0.00058
Si4 0.00007 -0.00054 -0.00274
Si5 -0.00019 0.00104 -0.00156
Si6 0.00005 0.00034 0.00071
Si7 0.00018 0.00247 -0.00453
Si8 -0.00010 -0.00382 0.00243
Si9 0.00001 0.00166 0.00066
Si10 -0.00006 -0.00075 -0.00100
Si11 -0.00007 0.00116 0.00135
Si12 0.00009 0.00079 -0.00104
Si13 0.19561 0.00010 -0.00144
Si14 0.00013 -0.00250 0.00199
Si15 0.00003 0.00055 0.00206
Si16 -0.00455 0.00010 -0.00120
Si17 -0.00331 0.00023 -0.00048
Si18 -0.00043 -0.00087 0.00059
Si19 0.00011 0.00367 -0.00284
Si20 -0.01950 -0.00112 0.00347
Si21 -0.00096 0.00137 0.00319
Si22 -0.00003 -0.00153 -0.00058
Si23 -0.00010 -0.00102 0.00119
Si24 -0.00088 -0.00091 -0.00245
Ni1 -0.00014 -0.00050 0.00043
Ni2 0.00005 0.00057 0.00017
Ni3 0.00006 0.00045 -0.00042
Ni4 0.00004 -0.00130 0.00055
Ni5 0.00006 -0.00064 -0.00125
Ni6 0.00004 0.00013 0.00246
Ni7 -0.00017 -0.00051 0.00299
Ni8 0.00011 0.00114 -0.00134
Ni9 0.00013 0.00070 0.00065
Ni10 -0.00041 0.00068 0.00188
Ni11 -0.00010 -0.00063 0.00447
Ni12 0.00018 0.00013 0.00273
Ni13 -0.03207 -0.00053 -0.00090
Ni14 0.00000 0.00059 0.00039
Ni15 -0.07872 0.00093 0.00064
Ni16 -0.05082 -0.00137 -0.00002
Ni17 0.00001 0.00001 -0.00164
Ni18 -0.00175 0.00055 0.00080
Ni19 -0.00006 -0.00113 0.00167
Ni20 -0.00097 0.00085 -0.00377
Ni21 -0.00004 -0.00061 0.00058
Ni22 -0.00014 0.00124 -0.00022
Ni23 -0.00074 -0.00129 -0.00509
Ni24 0.00004 0.00053 -0.00449
In1 -0.00017 -0.00117 0.00036
In2 0.00023 0.00089 -0.00073
In3 0.00006 -0.00030 0.00079
In4 -0.00003 0.00351 -0.00338
In5 -0.00005 0.00057 -0.00082
In6 -0.00008 -0.00196 0.00170
In7 0.00006 0.00110 0.00111
In8 0.00014 -0.00003 0.00020
In9 -0.00017 -0.00062 -0.00055
In10 -0.00033 0.00084 0.00001
In11 0.00000 0.00005 -0.00003
In12 0.00012 0.00447 0.00250
In13 -0.00030 -0.00351 -0.00826
In14 0.00005 -0.00370 0.00310
In15 -0.00009 -0.00014 0.00013
In16 -0.00017 -0.00119 0.00536

Si13 moved by 0.00000 0.01500 -0.00001
Si1 -0.00008 0.00267 -0.00244
Si2 0.00019 -0.00221 0.00127
Si3 -0.00004 0.00033 0.00057
Si4 0.00006 -0.00052 -0.00276
Si5 -0.00018 0.00103 -0.00155
Si6 0.00004 0.00034 0.00065
Si7 0.00017 0.00253 -0.00458
Si8 -0.00010 -0.00381 0.00244
Si9 0.00001 0.00164 0.00063
Si10 -0.00009 -0.00080 -0.00096
Si11 -0.00004 0.00109 0.00123
Si12 0.00010 0.00082 -0.00100
Si13 -0.00002 -0.08387 -0.03149
Si14 0.00008 -0.00255 0.00212
Si15 -0.00002 0.00061 0.00189
Si16 0.00005 0.01033 -0.00083
Si17 -0.00004 0.00374 0.00602
Si18 0.00002 -0.00128 0.00019
Si19 0.00009 0.00366 -0.00307
Si20 0.00001 0.01766 0.01220
Si21 0.00012 -0.00038 0.00379
Si22 -0.00003 -0.00153 -0.00058
Si23 -0.00011 -0.00086 0.00110
Si24 -0.00005 -0.00091 -0.00172
Ni1 -0.00013 -0.00046 0.00038
Ni2 0.00005 0.00052 0.00026
Ni3 0.00006 0.00044 -0.00044
Ni4 0.00004 -0.00130 0.00055
Ni5 0.00009 -0.00061 -0.00122
Ni6 0.00005 0.00013 0.00249
Ni7 -0.00017 -0.00043 0.00291
Ni8 0.00011 0.00109 -0.00132
Ni9 0.00013 0.00065 0.00068
Ni10 -0.00042 0.00070 0.00193
Ni11 -0.00010 -0.00063 0.00444
Ni12 0.00014 0.00018 0.00267
Ni13 -0.00012 0.00191 -0.00109
Ni14 0.00007 0.00052 -0.00019
Ni15 -0.00013 0.02788 0.01512
Ni16 0.00036 0.02457 -0.00899
Ni17 0.00003 0.00021 -0.00055
Ni18 -0.00005 -0.00173 0.00780
Ni19 -0.00009 -0.00110 0.00187
Ni20 -0.00007 0.00070 -0.00366
Ni21 -0.00004 -0.00061 0.00043
Ni22 -0.00006 0.00111 -0.00012
Ni23 -0.00011 -0.00079 -0.00433
Ni24 0.00006 0.00042 -0.00445
In1 -0.00016 -0.00115 0.00036
In2 0.00021 0.00087 -0.00067
In3 0.00005 -0.00033 0.00069
In4 -0.00002 0.00353 -0.00337
In5 -0.00006 0.00057 -0.00084
In6 -0.00005 -0.00193 0.00184
In7 0.00002 0.00112 0.00127
In8 0.00013 -0.00005 0.00021
In9 -0.00009 0.00072 0.00010
In10 0.00008 -0.00057 0.00027
In11 0.00002 0.00007 -0.00008
In12 0.00014 0.00458 0.00258
In13 0.00009 -0.00375 -0.00915
In14 0.00003 -0.00363 0.00312
In15 -0.00007 -0.00013 0.00017
In16 -0.00017 -0.00101 0.00520

Si13 moved by 0.00000 -0.01500 0.00001
Si1 -0.00008 0.00271 -0.00248
Si2 0.00019 -0.00216 0.00137
Si3 -0.00003 0.00030 0.00058
Si4 0.00008 -0.00058 -0.00273
Si5 -0.00018 0.00105 -0.00154
Si6 0.00005 0.00032 0.00076
Si7 0.00017 0.00241 -0.00449
Si8 -0.00010 -0.00383 0.00244
Si9 0.00001 0.00166 0.00070
Si10 -0.00010 -0.00070 -0.00105
Si11 -0.00003 0.00123 0.00151
Si12 0.00010 0.00076 -0.00109
Si13 -0.00015 0.08482 0.02800
Si14 0.00008 -0.00245 0.00187
Si15 -0.00001 0.00048 0.00224
Si16 0.00007 -0.01018 -0.00166
Si17 -0.00006 -0.00329 -0.00712
Si18 0.00000 -0.00047 0.00100
Si19 0.00009 0.00367 -0.00263
Si20 -0.00001 -0.01969 -0.00455
Si21 0.00013 0.00303 0.00254
Si22 -0.00004 -0.00152 -0.00058
Si23 -0.00009 -0.00117 0.00128
Si24 -0.00002 -0.00080 -0.00315
Ni1 -0.00013 -0.00052 0.00047
Ni2 0.00005 0.00060 0.00006
Ni3 0.00007 0.00046 -0.00039
Ni4 0.00004 -0.00130 0.00054
Ni5 0.00008 -0.00067 -0.00127
Ni6 0.00004 0.00012 0.00243
Ni7 -0.00017 -0.00058 0.00307
Ni8 0.00011 0.00118 -0.00136
Ni9 0.00012 0.00076 0.00062
Ni10 -0.00042 0.00064 0.00186
Ni11 -0.00008 -0.00063 0.00448
Ni12 0.00014 0.00008 0.00279
Ni13 -0.00012 -0.00286 0.00187
Ni14 0.00007 0.00068 0.00098
Ni15 -0.00010 -0.02923 -0.01558
Ni16 0.00042 -0.02520 0.00808
Ni17 0.00001 -0.00018 -0.00276
Ni18 -0.00001 0.00290 -0.00618
Ni19 -0.00008 -0.00116 0.00147
Ni20 -0.00005 0.00096 -0.00386
Ni21 -0.00005 -0.00063 0.00073
Ni22 -0.00006 0.00139 -0.00032
Ni23 -0.00010 -0.00172 -0.00573
Ni24 0.00006 0.00062 -0.00453
In1 -0.00017 -0.00119 0.00036
In2 0.00021 0.00090 -0.00076
In3 0.00006 -0.00026 0.00088
In4 -0.00003 0.00347 -0.00339
In5 -0.00006 0.00056 -0.00080
In6 -0.00006 -0.00199 0.00155
In7 0.00003 0.00107 0.00094
In8 0.00013 0.00002 0.00019
In9 -0.00009 -0.00196 -0.00119
In10 0.00009 0.00222 -0.00022
In11 0.00002 0.00003 0.00002
In12 0.00015 0.00436 0.00244
In13 0.00008 -0.00327 -0.00741
In14 0.00004 -0.00375 0.00309
In15 -0.00008 -0.00017 0.00009
In16 -0.00019 -0.00138 0.00551

Si13 moved by 0.00051 0.00049 0.01498
Si1 -0.00008 0.00270 -0.00253
Si2 0.00019 -0.00216 0.00141
Si3 -0.00004 0.00037 0.00061
Si4 0.00007 -0.00058 -0.00273
Si5 -0.00017 0.00103 -0.00152
Si6 0.00005 0.00024 0.00069
Si7 0.00016 0.00246 -0.00449
Si8 -0.00010 -0.00383 0.00245
Si9 0.00000 0.00165 0.00067
Si10 -0.00009 -0.00076 -0.00099
Si11 -0.00003 0.00123 0.00137
Si12 0.00009 0.00082 -0.00102
Si13 -0.00676 -0.03213 -0.09074
Si14 0.00007 -0.00237 0.00268
Si15 -0.00001 0.00063 0.00260
Si16 0.00021 0.00312 -0.00847
Si17 0.00008 0.00930 0.02173
Si18 0.00001 -0.00118 0.00007
Si19 0.00010 0.00363 -0.00284
Si20 0.00067 0.00836 0.01059
Si21 0.00016 0.00148 0.01427
Si22 -0.00005 -0.00162 -0.00054
Si23 -0.00008 -0.00088 0.00142
Si24 0.00000 -0.00162 -0.00080
Ni1 -0.00013 -0.00054 0.00053
Ni2 0.00005 0.00060 0.00004
Ni3 0.00006 0.00042 -0.00038
Ni4 0.00004 -0.00127 0.00053
Ni5 0.00008 -0.00064 -0.00124
Ni6 0.00005 0.00017 0.00240
Ni7 -0.00017 -0.00062 0.00316
Ni8 0.00011 0.00116 -0.00134
Ni9 0.00012 0.00066 0.00053
Ni10 -0.00041 0.00074 0.00188
Ni11 -0.00010 -0.00061 0.00446
Ni12 0.00014 0.00012 0.00274
Ni13 0.00082 0.00421 0.02253
Ni14 0.00006 0.00057 -0.00082
Ni15 0.00266 0.01348 0.01235
Ni16 0.00219 -0.00736 0.01288
Ni17 0.00002 -0.00002 -0.00231
Ni18 0.00002 0.00079 -0.00039
Ni19 -0.00009 -0.00102 0.00157
Ni20 -0.00002 -0.00052 -0.00084
Ni21 -0.00004 -0.00068 0.00020
Ni22 -0.00006 0.00110 -0.00044
Ni23 -0.00009 -0.00128 -0.00427
Ni24 0.00006 0.00044 -0.00457
In1 -0.00016 -0.00123 0.00040
In2 0.00021 0.00095 -0.00074
In3 0.00005 -0.00029 0.00097
In4 -0.00003 0.00355 -0.00337
In5 -0.00005 0.00053 -0.00082
In6 -0.00006 -0.00201 0.00172
In7 0.00002 0.00125 0.00107
In8 0.00013 -0.00001 0.00018
In9 -0.00008 0.00082 0.00112
In10 0.00009 0.00044 0.00321
In11 0.00002 0.00001 0.00003
In12 0.00014 0.00434 0.00246
In13 0.00010 -0.00327 -0.00767
In14 0.00004 -0.00366 0.00304
In15 -0.00007 -0.00023 0.00007
In16 -0.00018 -0.00100 0.00521

Si13 moved by -0.00051 -0.00049 -0.01498
Si1 -0.00008 0.00268 -0.00239
Si2 0.00020 -0.00221 0.00123
Si3 -0.00003 0.00026 0.00054
Si4 0.00007 -0.00051 -0.00275
Si5 -0.00019 0.00105 -0.00157
Si6 0.00004 0.00042 0.00072
Si7 0.00017 0.00248 -0.00459
Si8 -0.00011 -0.00381 0.00243
Si9 0.00001 0.00165 0.00066
Si10 -0.00010 -0.00073 -0.00102
Si11 -0.00004 0.00109 0.00137
Si12 0.00010 0.00076 -0.00107
Si13 0.00649 0.03292 0.09212
Si14 0.00008 -0.00264 0.00135
Si15 -0.00002 0.00047 0.00156
Si16 -0.00009 -0.00304 0.00644
Si17 -0.00018 -0.00932 -0.02356
Si18 0.00000 -0.00054 0.00113
Si19 0.00008 0.00370 -0.00285
Si20 -0.00066 -0.01002 -0.00381
Si21 0.00009 0.00114 -0.00783
Si22 -0.00003 -0.00144 -0.00064
Si23 -0.00011 -0.00115 0.00097
Si24 -0.00007 -0.00023 -0.00410
Ni1 -0.00013 -0.00045 0.00032
Ni2 0.00004 0.00052 0.00029
Ni3 0.00006 0.00048 -0.00046
Ni4 0.00004 -0.00133 0.00056
Ni5 0.00009 -0.00065 -0.00125
Ni6 0.00005 0.00008 0.00252
Ni7 -0.00018 -0.00039 0.00282
Ni8 0.00011 0.00112 -0.00134
Ni9 0.00014 0.00075 0.00077
Ni10 -0.00043 0.00060 0.00192
Ni11 -0.00009 -0.00065 0.00446
Ni12 0.00014 0.00014 0.00274
Ni13 -0.00124 -0.00530 -0.02314
Ni14 0.00008 0.00064 0.00156
Ni15 -0.00271 -0.01497 -0.01373
Ni16 -0.00131 0.00725 -0.01454
Ni17 0.00002 0.00004 -0.00103
Ni18 -0.00009 0.00066 0.00129
Ni19 -0.00009 -0.00124 0.00178
Ni20 -0.00010 0.00212 -0.00651
Ni21 -0.00005 -0.00054 0.00095
Ni22 -0.00006 0.00138 -0.00003
Ni23 -0.00013 -0.00122 -0.00580
Ni24 0.00006 0.00060 -0.00441
In1 -0.00016 -0.00111 0.00032
In2 0.00022 0.00082 -0.00070
In3 0.00005 -0.00030 0.00062
In4 -0.00002 0.00345 -0.00338
In5 -0.00006 0.00059 -0.00081
In6 -0.00005 -0.00191 0.00166
In7 0.00003 0.00094 0.00113
In8 0.00013 -0.00002 0.00021
In9 -0.00010 -0.00208 -0.00226
In10 0.00008 0.00122 -0.00323
In11 0.00001 0.00010 -0.00009
In12 0.00015 0.00460 0.00255
In13 0.00007 -0.00373 -0.00894
In14 0.00004 -0.00372 0.00316
In15 -0.00008 -0.00008 0.00019
In16 -0.00018 -0.00139 0.00549

Si14 moved by 0.01500 0.00000 0.00000
Si1 -0.00007 0.00268 -0.00247
Si2 0.00018 -0.00218 0.00133
Si3 -0.00003 0.00031 0.00058
Si4 0.00006 -0.00055 -0.00274
Si5 -0.00018 0.00104 -0.00156
Si6 0.00005 0.00033 0.00071
Si7 0.00016 0.00247 -0.00454
Si8 -0.00012 -0.00382 0.00244
Si9 0.00002 0.00165 0.00066
Si10 -0.00009 -0.00075 -0.00100
Si11 -0.00004 0.00116 0.00137
Si12 0.00006 0.00079 -0.00103
Si13 -0.00014 0.00041 -0.00071
Si14 -0.19626 -0.00231 0.00272
Si15 0.00463 0.00053 0.00214
Si16 0.00005 0.00009 -0.00112
Si17 0.00031 0.00026 -0.00047
Si18 0.00317 -0.00083 0.00059
Si19 0.01949 0.00372 -0.00297
Si20 -0.00004 -0.00109 0.00334
Si21 0.00013 0.00137 0.00314
Si22 0.00085 -0.00153 -0.00063
Si23 0.00113 -0.00101 0.00120
Si24 -0.00002 -0.00089 -0.00243
Ni1 -0.00013 -0.00050 0.00042
Ni2 0.00006 0.00056 0.00016
Ni3 0.00007 0.00045 -0.00042
Ni4 0.00004 -0.00130 0.00054
Ni5 0.00008 -0.00065 -0.00126
Ni6 0.00006 0.00013 0.00246
Ni7 -0.00017 -0.00050 0.00299
Ni8 0.00011 0.00113 -0.00134
Ni9 0.00014 0.00070 0.00065
Ni10 -0.00042 0.00068 0.00189
Ni11 -0.00007 -0.00064 0.00445
Ni12 0.00015 0.00013 0.00273
Ni13 -0.00007 -0.00042 0.00033
Ni14 0.03220 0.00071 0.00167
Ni15 -0.00010 -0.00089 -0.00057
Ni16 0.00045 0.00001 -0.00081
Ni17 0.00181 0.00001 -0.00159
Ni18 -0.00001 0.00054 0.00086
Ni19 0.00073 -0.00115 0.00169
Ni20 -0.00004 0.00082 -0.00375
Ni21 0.07959 -0.00242 -0.00061
Ni22 0.05035 0.00268 -0.00104
Ni23 -0.00008 -0.00126 -0.00506
Ni24 0.00073 0.00055 -0.00447
In1 -0.00017 -0.00117 0.00037
In2 0.00023 0.00089 -0.00073
In3 0.00059 -0.00030 0.00078
In4 -0.00002 0.00351 -0.00337
In5 -0.00006 0.00056 -0.00082
In6 -0.00007 -0.00197 0.00169
In7 0.00003 0.00110 0.00110
In8 0.00013 -0.00003 0.00020
In9 0.00042 -0.00062 -0.00053
In10 0.00017 0.00083 0.00003
In11 -0.00002 0.00005 -0.00003
In12 0.00014 0.00448 0.00250
In13 0.00007 -0.00351 -0.00827
In14 0.00013 -0.00369 0.00310
In15 -0.00015 -0.00015 0.00012
In16 -0.00018 -0.00120 0.00536

Si14 moved by -0.01500 0.00000 0.00000
Si1 -0.00008 0.00269 -0.00246
Si2 0.00021 -0.00219 0.00132
Si3 -0.00004 0.00032 0.00057
Si4 0.00008 -0.00055 -0.00275
Si5 -0.00018 0.00104 -0.00153
Si6 0.00004 0.00033 0.00071
Si7 0.00018 0.00248 -0.00454
Si8 -0.00008 -0.00383 0.00244
Si9 -0.00001 0.00164 0.00067
Si10 -0.00010 -0.00074 -0.00101
Si11 -0.00003 0.00115 0.00137
Si12 0.00013 0.00079 -0.00105
Si13 -0.00004 0.00041 -0.00071
Si14 0.19641 -0.00220 0.00271
Si15 -0.00466 0.00054 0.00213
Si16 0.00007 0.00009 -0.00113
Si17 -0.00041 0.00026 -0.00048
Si18 -0.00316 -0.00083 0.00060
Si19 -0.01930 0.00372 -0.00298
Si20 0.00003 -0.00109 0.00333
Si21 0.00012 0.00136 0.00314
Si22 -0.00092 -0.00152 -0.00061
Si23 -0.00132 -0.00100 0.00121
Si24 -0.00005 -0.00090 -0.00243
Ni1 -0.00013 -0.00049 0.00043
Ni2 0.00004 0.00056 0.00016
Ni3 0.00005 0.00045 -0.00042
Ni4 0.00004 -0.00130 0.00054
Ni5 0.00009 -0.00064 -0.00124
Ni6 0.00003 0.00013 0.00245
Ni7 -0.00017 -0.00051 0.00300
Ni8 0.00011 0.00114 -0.00134
Ni9 0.00012 0.00071 0.00064
Ni10 -0.00042 0.00067 0.00190
Ni11 -0.00012 -0.00063 0.00447
Ni12 0.00013 0.00013 0.00274
Ni13 -0.00016 -0.00043 0.00034
Ni14 -0.03206 0.00073 0.00168
Ni15 -0.00013 -0.00089 -0.00056
Ni16 0.00034 0.00002 -0.00081
Ni17 -0.00177 -0.00001 -0.00158
Ni18 -0.00005 0.00054 0.00086
Ni19 -0.00090 -0.00116 0.00167
Ni20 -0.00008 0.00082 -0.00376
Ni21 -0.07968 -0.00247 -0.00067
Ni22 -0.05047 0.00261 -0.00101
Ni23 -0.00013 -0.00127 -0.00505
Ni24 -0.00061 0.00053 -0.00446
In1 -0.00015 -0.00117 0.00035
In2 0.00020 0.00089 -0.00072
In3 -0.00048 -0.00030 0.00079
In4 -0.00003 0.00349 -0.00337
In5 -0.00006 0.00056 -0.00082
In6 -0.00004 -0.00197 0.00169
In7 0.00002 0.00110 0.00111
In8 0.00014 0.00000 0.00019
In9 -0.00059 -0.00062 -0.00053
In10 0.00000 0.00082 0.00003
In11 0.00005 0.00005 -0.00003
In12 0.00014 0.00447 0.00253
In13 0.00010 -0.00351 -0.00828
In14 -0.00005 -0.00368 0.00309
In15 0.00001 -0.00016 0.00013
In16 -0.00018 -0.00119 0.00535

Si14 moved by 0.00000 0.01500 -0.00001
Si1 -0.00009 0.00281 -0.00247
Si2 0.00020 -0.00223 0.00137
Si3 -0.00004 0.00034 0.00057
Si4 0.00008 -0.00059 -0.00275
Si5 -0.00018 0.00105 -0.00154
Si6 0.00004 0.00034 0.00068
Si7 0.00017 0.00249 -0.00455
Si8 -0.00011 -0.00389 0.00240
Si9 0.00001 0.00163 0.00074
Si10 -0.00010 -0.00077 -0.00103
Si11 -0.00004 0.00119 0.00145
Si12 0.00009 0.00076 -0.00111
Si13 -0.00009 0.00036 -0.00058
Si14 0.00000 -0.08786 -0.02654
Si15 -0.00001 0.01120 0.00250
Si16 0.00006 0.00019 -0.00140
Si17 -0.00004 -0.00006 -0.00097
Si18 0.00000 0.00257 0.00731
Si19 0.00010 0.02334 0.00482
Si20 0.00000 -0.00102 0.00322
Si21 0.00013 0.00136 0.00308
Si22 -0.00005 -0.00312 -0.00025
Si23 -0.00010 -0.00109 0.00191
Si24 -0.00003 -0.00081 -0.00248
Ni1 -0.00014 -0.00054 0.00056
Ni2 0.00004 0.00060 0.00015
Ni3 0.00006 0.00041 -0.00043
Ni4 0.00004 -0.00126 0.00053
Ni5 0.00008 -0.00067 -0.00122
Ni6 0.00005 0.00014 0.00245
Ni7 -0.00017 -0.00055 0.00297
Ni8 0.00011 0.00119 -0.00134
Ni9 0.00014 0.00070 0.00062
Ni10 -0.00043 0.00067 0.00190
Ni11 -0.00009 -0.00062 0.00440
Ni12 0.00014 0.00015 0.00276
Ni13 -0.00013 -0.00048 -0.00015
Ni14 0.00008 0.00330 -0.00095
Ni15 -0.00011 -0.00090 -0.00078
Ni16 0.00039 -0.00013 -0.00062
Ni17 0.00000 -0.00221 0.00543
Ni18 -0.00002 0.00062 0.00207
Ni19 -0.00010 -0.00136 0.00167
Ni20 -0.00006 0.00083 -0.00372
Ni21 -0.00002 0.02747 0.01562
Ni22 0.00000 0.02623 -0.00897
Ni23 -0.00011 -0.00136 -0.00500
Ni24 0.00006 0.00094 -0.00388
In1 -0.00015 -0.00120 0.00037
In2 0.00021 0.00091 -0.00075
In3 0.00006 -0.00035 0.00038
In4 -0.00003 0.00342 -0.00336
In5 -0.00006 0.00059 -0.00067
In6 -0.00005 -0.00195 0.00166
In7 0.00003 0.00112 0.00103
In8 0.00013 -0.00004 0.00036
In9 -0.00009 -0.00206 -0.00041
In10 0.00009 0.00225 0.00051
In11 0.00001 0.00002 -0.00016
In12 0.00015 0.00448 0.00255
In13 0.00008 -0.00356 -0.00831
In14 0.00004 -0.00348 0.00281
In15 -0.00007 -0.00030 0.00020
In16 -0.00018 -0.00120 0.00533

Si14 moved by 0.00000 -0.01500 0.00001
Si1 -0.00007 0.00257 -0.00246
Si2 0.00019 -0.00215 0.00128
Si3 -0.00003 0.00029 0.00059
Si4 0.00006 -0.00051 -0.00273
Si5 -0.00018 0.00103 -0.00155
Si6 0.00005 0.00032 0.00073
Si7 0.00016 0.00245 -0.00453
Si8 -0.00010 -0.00376 0.00248
Si9 0.00001 0.00167 0.00059
Si10 -0.00009 -0.00072 -0.00098
Si11 -0.00003 0.00112 0.00129
Si12 0.00010 0.00082 -0.00098
Si13 -0.00009 0.00046 -0.00084
Si14 0.00015 0.08291 0.03255
Si15 -0.00002 -0.01011 0.00185
Si16 0.00007 -0.00003 -0.00085
Si17 -0.00006 0.00057 0.00000
Si18 0.00001 -0.00426 -0.00602
Si19 0.00008 -0.01628 -0.01143
Si20 0.00000 -0.00116 0.00346
Si21 0.00012 0.00137 0.00321
Si22 -0.00003 0.00014 -0.00094
Si23 -0.00009 -0.00103 0.00049
Si24 -0.00004 -0.00098 -0.00238
Ni1 -0.00013 -0.00045 0.00028
Ni2 0.00006 0.00052 0.00018
Ni3 0.00006 0.00049 -0.00040
Ni4 0.00003 -0.00135 0.00055
Ni5 0.00009 -0.00062 -0.00127
Ni6 0.00004 0.00012 0.00247
Ni7 -0.00017 -0.00046 0.00302
Ni8 0.00011 0.00109 -0.00135
Ni9 0.00012 0.00071 0.00068
Ni10 -0.00041 0.00067 0.00188
Ni11 -0.00010 -0.00064 0.00452
Ni12 0.00014 0.00011 0.00271
Ni13 -0.00011 -0.00037 0.00082
Ni14 0.00006 -0.00203 0.00165
Ni15 -0.00012 -0.00088 -0.00035
Ni16 0.00039 0.00016 -0.00100
Ni17 0.00004 0.00212 -0.00862
Ni18 -0.00004 0.00046 -0.00035
Ni19 -0.00008 -0.00090 0.00166
Ni20 -0.00005 0.00081 -0.00381
Ni21 -0.00007 -0.02912 -0.01512
Ni22 -0.00012 -0.02309 0.00783
Ni23 -0.00010 -0.00117 -0.00512
Ni24 0.00006 0.00011 -0.00515
In1 -0.00017 -0.00114 0.00035
In2 0.00022 0.00087 -0.00069
In3 0.00005 -0.00024 0.00119
In4 -0.00003 0.00358 -0.00339
In5 -0.00005 0.00054 -0.00097
In6 -0.00005 -0.00198 0.00173
In7 0.00003 0.00108 0.00118
In8 0.00013 0.00001 0.00003
In9 -0.00008 0.00084 -0.00070
In10 0.00008 -0.00058 -0.00045
In11 0.00002 0.00009 0.00010
In12 0.00013 0.00447 0.00248
In13 0.00009 -0.00346 -0.00824
In14 0.00004 -0.00391 0.00339
In15 -0.00007 0.00000 0.00005
In16 -0.00018 -0.00119 0.00538

Si14 moved by 0.00051 0.00049 0.01498
Si1 -0.00008 0.00270 -0.00241
Si2 0.00020 -0.00215 0.00125
Si3 -0.00003 0.00027 0.00060
Si4 0.00007 -0.00052 -0.00279
Si5 -0.00018 0.00102 -0.00147
Si6 0.00005 0.00035 0.00070
Si7 0.00017 0.00244 -0.00447
Si8 -0.00010 -0.00379 0.00251
Si9 0.00001 0.00161 0.00072
Si10 -0.00010 -0.00072 -0.00101
Si11 -0.00005 0.00114 0.00146
Si12 0.00010 0.00084 -0.00110
Si13 -0.00009 0.00054 -0.00006
Si14 -0.00655 -0.03480 -0.08952
Si15 0.00014 0.00355 -0.00523
Si16 0.00006 0.00017 -0.00063
Si17 -0.00005 0.00000 -0.00094
Si18 0.00012 0.00880 0.02367
Si19 0.00075 0.01225 0.00371
Si20 0.00000 -0.00110 0.00324
Si21 0.00012 0.00127 0.00326
Si22 0.00000 -0.00125 0.01006
Si23 -0.00005 -0.00176 0.00287
Si24 -0.00002 -0.00085 -0.00221
Ni1 -0.00013 -0.00040 0.00034
Ni2 0.00005 0.00052 0.00025
Ni3 0.00006 0.00036 -0.00055
Ni4 0.00004 -0.00125 0.00050
Ni5 0.00008 -0.00066 -0.00128
Ni6 0.00004 0.00014 0.00247
Ni7 -0.00018 -0.00045 0.00291
Ni8 0.00011 0.00107 -0.00137
Ni9 0.00014 0.00070 0.00065
Ni10 -0.00043 0.00067 0.00186
Ni11 -0.00009 -0.00065 0.00433
Ni12 0.00014 0.00017 0.00271
Ni13 -0.00011 -0.00049 -0.00069
Ni14 0.00124 0.00565 0.02422
Ni15 -0.00011 -0.00098 -0.00097
Ni16 0.00039 -0.00006 -0.00092
Ni17 0.00008 -0.00017 -0.00241
Ni18 -0.00002 0.00050 0.00010
Ni19 -0.00005 -0.00218 0.00445
Ni20 -0.00007 0.00093 -0.00393
Ni21 0.00260 0.01330 0.01377
Ni22 0.00159 -0.00583 0.01357
Ni23 -0.00011 -0.00139 -0.00515
Ni24 0.00008 0.00034 -0.00371
In1 -0.00016 -0.00114 0.00030
In2 0.00022 0.00086 -0.00066
In3 0.00006 -0.00019 0.00170
In4 -0.00002 0.00348 -0.00356
In5 -0.00006 0.00062 -0.00075
In6 -0.00005 -0.00202 0.00174
In7 0.00003 0.00109 0.00110
In8 0.00014 0.00002 0.00031
In9 -0.00008 -0.00088 0.00255
In10 0.00010 0.00216 0.00165
In11 0.00001 0.00008 -0.00013
In12 0.00015 0.00448 0.00250
In13 0.00007 -0.00354 -0.00813
In14 0.00004 -0.00386 0.00275
In15 -0.00008 0.00021 -0.00002
In16 -0.00018 -0.00121 0.00527

Si14 moved by -0.00051 -0.00049 -0.01498
Si1 -0.00008 0.00268 -0.00251
Si2 0.00019 -0.00222 0.00140
Si3 -0.00004 0.00036 0.00056
Si4 0.00007 -0.00058 -0.00270
Si5 -0.00018 0.00106 -0.00163
Si6 0.00004 0.00031 0.00071
Si7 0.00016 0.00250 -0.00461
Si8 -0.00010 -0.00386 0.00237
Si9 0.00000 0.00169 0.00061
Si10 -0.00009 -0.00077 -0.00101
Si11 -0.00002 0.00117 0.00128
Si12 0.00009 0.00075 -0.00099
Si13 -0.00009 0.00029 -0.00139
Si14 0.00680 0.02992 0.09064
Si15 -0.00017 -0.00239 0.00911
Si16 0.00006 0.00001 -0.00165
Si17 -0.00005 0.00049 -0.00004
Si18 -0.00010 -0.00998 -0.02161
Si19 -0.00057 -0.00546 -0.00944
Si20 -0.00001 -0.00107 0.00343
Si21 0.00013 0.00145 0.00303
Si22 -0.00007 -0.00171 -0.01137
Si23 -0.00014 -0.00023 -0.00045
Si24 -0.00005 -0.00095 -0.00266
Ni1 -0.00013 -0.00059 0.00050
Ni2 0.00005 0.00060 0.00008
Ni3 0.00007 0.00054 -0.00029
Ni4 0.00004 -0.00134 0.00058
Ni5 0.00008 -0.00063 -0.00121
Ni6 0.00005 0.00011 0.00244
Ni7 -0.00016 -0.00056 0.00308
Ni8 0.00011 0.00121 -0.00130
Ni9 0.00012 0.00071 0.00065
Ni10 -0.00041 0.00068 0.00192
Ni11 -0.00010 -0.00061 0.00458
Ni12 0.00014 0.00010 0.00276
Ni13 -0.00012 -0.00037 0.00140
Ni14 -0.00093 -0.00423 -0.02212
Ni15 -0.00012 -0.00081 -0.00016
Ni16 0.00039 0.00009 -0.00067
Ni17 -0.00003 -0.00020 -0.00006
Ni18 -0.00004 0.00058 0.00165
Ni19 -0.00012 -0.00006 -0.00132
Ni20 -0.00005 0.00071 -0.00360
Ni21 -0.00287 -0.01480 -0.01236
Ni22 -0.00182 0.00844 -0.01396
Ni23 -0.00010 -0.00114 -0.00495
Ni24 0.00004 0.00070 -0.00532
In1 -0.00016 -0.00120 0.00041
In2 0.00021 0.00092 -0.00078
In3 0.00004 -0.00040 -0.00007
In4 -0.00003 0.00352 -0.00321
In5 -0.00005 0.00051 -0.00088
In6 -0.00005 -0.00192 0.00165
In7 0.00002 0.00111 0.00111
In8 0.00012 -0.00005 0.00010
In9 -0.00009 -0.00036 -0.00356
In10 0.00007 -0.00048 -0.00155
In11 0.00002 0.00003 0.00007
In12 0.00014 0.00447 0.00253
In13 0.00009 -0.00348 -0.00843
In14 0.00003 -0.00351 0.00346
In15 -0.00006 -0.00053 0.00028
In16 -0.00019 -0.00118 0.00543

Si15 moved by 0.01500 0.00000 0.00000
Si1 -0.00010 0.00269 -0.00246
Si2 0.00020 -0.00219 0.00132
Si3 -0.00004 0.00031 0.00058
Si4 0.00010 -0.00055 -0.00275
Si5 -0.00018 0.00104 -0.00154
Si6 0.00004 0.00033 0.00070
Si7 0.00017 0.00248 -0.00454
Si8 -0.00009 -0.00382 0.00245
Si9 0.00000 0.00165 0.00067
Si10 -0.00010 -0.00074 -0.00101
Si11 -0.00003 0.00116 0.00137
Si12 0.00011 0.00079 -0.00105
Si13 -0.00013 0.00041 -0.00069
Si14 0.00472 -0.00247 0.00204
Si15 -0.10838 0.00015 -0.00029
Si16 0.00000 0.00009 -0.00112
Si17 -0.00033 0.00025 -0.00047
Si18 0.03703 -0.00174 0.00122
Si19 0.00120 0.00366 -0.00285
Si20 0.00002 -0.00109 0.00333
Si21 0.00013 0.00136 0.00314
Si22 0.00012 -0.00153 -0.00054
Si23 -0.00015 -0.00101 0.00119
Si24 -0.00003 -0.00090 -0.00243
Ni1 -0.00013 -0.00049 0.00043
Ni2 0.00004 0.00056 0.00016
Ni3 0.00005 0.00045 -0.00042
Ni4 0.00006 -0.00130 0.00054
Ni5 0.00010 -0.00064 -0.00125
Ni6 0.00004 0.00013 0.00246
Ni7 -0.00017 -0.00051 0.00300
Ni8 0.00010 0.00114 -0.00134
Ni9 0.00013 0.00071 0.00065
Ni10 -0.00042 0.00067 0.00189
Ni11 -0.00007 -0.00063 0.00446
Ni12 0.00013 0.00013 0.00274
Ni13 -0.00012 -0.00042 0.00033
Ni14 -0.00619 0.00075 0.00043
Ni15 -0.00020 -0.00090 -0.00058
Ni16 0.00044 0.00002 -0.00082
Ni17 0.05806 0.00110 -0.00031
Ni18 0.00057 0.00054 0.00085
Ni19 0.00185 -0.00113 0.00170
Ni20 -0.00005 0.00082 -0.00376
Ni21 0.00168 -0.00064 0.00075
Ni22 0.00732 0.00126 -0.00014
Ni23 -0.00014 -0.00127 -0.00505
Ni24 -0.00013 0.00052 -0.00449
In1 -0.00015 -0.00117 0.00035
In2 0.00020 0.00088 -0.00072
In3 -0.00020 -0.00031 0.00079
In4 -0.00007 0.00350 -0.00338
In5 -0.00007 0.00056 -0.00082
In6 -0.00005 -0.00197 0.00170
In7 0.00003 0.00111 0.00110
In8 0.00015 -0.00001 0.00020
In9 0.00214 -0.00057 -0.00059
In10 0.00078 0.00082 0.00005
In11 0.00005 0.00005 -0.00003
In12 0.00013 0.00447 0.00252
In13 0.00007 -0.00351 -0.00828
In14 -0.00002 -0.00368 0.00310
In15 -0.00003 -0.00014 0.00014
In16 -0.00017 -0.00120 0.00536

Si15 moved by -0.01500 0.00000 0.00000
Si1 -0.00006 0.00269 -0.00246
Si2 0.00019 -0.00219 0.00133
Si3 -0.00003 0.00031 0.00057
Si4 0.00004 -0.00055 -0.00274
Si5 -0.00018 0.00104 -0.00155
Si6 0.00005 0.00033 0.00071
Si7 0.00016 0.00247 -0.00453
Si8 -0.00011 -0.00382 0.00244
Si9 0.00002 0.00165 0.00066
Si10 -0.00009 -0.00075 -0.00100
Si11 -0.00004 0.00116 0.00137
Si12 0.00008 0.00079 -0.00104
Si13 -0.00004 0.00042 -0.00071
Si14 -0.00457 -0.00247 0.00205
Si15 0.10835 0.00018 -0.00024
Si16 0.00012 0.00009 -0.00112
Si17 0.00023 0.00027 -0.00048
Si18 -0.03702 -0.00175 0.00123
Si19 -0.00102 0.00367 -0.00285
Si20 -0.00002 -0.00109 0.00333
Si21 0.00012 0.00137 0.00313
Si22 -0.00019 -0.00154 -0.00054
Si23 -0.00004 -0.00102 0.00119
Si24 -0.00004 -0.00089 -0.00243
Ni1 -0.00013 -0.00049 0.00042
Ni2 0.00005 0.00056 0.00017
Ni3 0.00008 0.00046 -0.00042
Ni4 0.00002 -0.00131 0.00055
Ni5 0.00007 -0.00064 -0.00125
Ni6 0.00006 0.00012 0.00247
Ni7 -0.00017 -0.00050 0.00299
Ni8 0.00012 0.00113 -0.00134
Ni9 0.00013 0.00071 0.00065
Ni10 -0.00042 0.00068 0.00189
Ni11 -0.00012 -0.00063 0.00446
Ni12 0.00015 0.00013 0.00273
Ni13 -0.00013 -0.00042 0.00032
Ni14 0.00632 0.00074 0.00044
Ni15 -0.00003 -0.00089 -0.00057
Ni16 0.00034 0.00001 -0.00081
Ni17 -0.05802 0.00108 -0.00038
Ni18 -0.00063 0.00053 0.00086
Ni19 -0.00203 -0.00112 0.00171
Ni20 -0.00006 0.00081 -0.00375
Ni21 -0.00177 -0.00066 0.00076
Ni22 -0.00744 0.00128 -0.00014
Ni23 -0.00008 -0.00126 -0.00506
Ni24 0.00025 0.00052 -0.00450
In1 -0.00017 -0.00116 0.00036
In2 0.00023 0.00088 -0.00072
In3 0.00030 -0.00029 0.00079
In4 0.00002 0.00350 -0.00338
In5 -0.00004 0.00057 -0.00082
In6 -0.00006 -0.00197 0.00169
In7 0.00002 0.00110 0.00111
In8 0.00012 -0.00002 0.00020
In9 -0.00232 -0.00058 -0.00059
In10 -0.00061 0.00082 0.00005
In11 -0.00001 0.00005 -0.00003
In12 0.00015 0.00447 0.00251
In13 0.00010 -0.00351 -0.00827
In14 0.00010 -0.00369 0.00310
In15 -0.00012 -0.00016 0.00013
In16 -0.00019 -0.00120 0.00535

Si15 moved by 0.00000 0.01500 -0.00001
Si1 -0.00008 0.00265 -0.00243
Si2 0.00019 -0.00214 0.00128
Si3 -0.00003 0.00027 0.00060
Si4 0.00007 -0.00050 -0.00275
Si5 -0.00018 0.00101 -0.00154
Si6 0.00005 0.00033 0.00071
Si7 0.00016 0.00243 -0.00453
Si8 -0.00010 -0.00380 0.00244
Si9 0.00001 0.00163 0.00061
Si10 -0.00010 -0.00072 -0.00098
Si11 -0.00004 0.00115 0.00136
Si12 0.00010 0.00080 -0.00107
Si13 -0.00009 0.00048 -0.00062
Si14 0.00007 0.00820 0.00458
Si15 -0.00006 -0.16859 0.00566
Si16 0.00006 -0.00005 -0.00103
Si17 -0.00006 0.00042 0.00075
Si18 0.00003 0.02153 -0.01767
Si19 0.00009 0.00185 -0.00253
Si20 0.00001 -0.00119 0.00342
Si21 0.00012 0.00135 0.00314
Si22 -0.00004 0.00228 -0.00265
Si23 -0.00010 -0.00116 0.00126
Si24 -0.00003 -0.00094 -0.00230
Ni1 -0.00013 -0.00047 0.00036
Ni2 0.00005 0.00050 0.00021
Ni3 0.00006 0.00043 -0.00045
Ni4 0.00004 -0.00130 0.00058
Ni5 0.00009 -0.00061 -0.00127
Ni6 0.00005 0.00014 0.00246
Ni7 -0.00016 -0.00046 0.00298
Ni8 0.00010 0.00113 -0.00122
Ni9 0.00013 0.00072 0.00069
Ni10 -0.00042 0.00068 0.00186
Ni11 -0.00010 -0.00063 0.00448
Ni12 0.00014 0.00013 0.00273
Ni13 -0.00012 -0.00030 0.00076
Ni14 0.00006 0.08094 0.00137
Ni15 -0.00012 -0.00089 -0.00039
Ni16 0.00039 0.00014 -0.00106
Ni17 0.00005 0.02197 0.01920
Ni18 -0.00003 0.00086 0.00037
Ni19 -0.00008 0.00026 0.00196
Ni20 -0.00006 0.00090 -0.00376
Ni21 -0.00003 0.01140 -0.02186
Ni22 -0.00006 0.01291 0.01024
Ni23 -0.00011 -0.00123 -0.00515
Ni24 0.00006 0.00047 -0.00427
In1 -0.00017 -0.00114 0.00035
In2 0.00022 0.00085 -0.00068
In3 0.00006 -0.00007 0.00077
In4 -0.00003 0.00345 -0.00357
In5 -0.00006 0.00059 -0.00079
In6 -0.00006 -0.00198 0.00172
In7 0.00003 0.00108 0.00110
In8 0.00013 -0.00002 0.00024
In9 -0.00008 0.00559 0.00096
In10 0.00009 0.00059 0.00058
In11 0.00002 0.00012 -0.00011
In12 0.00013 0.00449 0.00256
In13 0.00009 -0.00354 -0.00827
In14 0.00004 -0.00374 0.00327
In15 -0.00008 -0.00011 0.00003
In16 -0.00018 -0.00115 0.00533

Si15 moved by 0.00000 -0.01500 0.00001
Si1 -0.00008 0.00273 -0.00249
Si2 0.00020 -0.00223 0.00137
Si3 -0.00004 0.00036 0.00055
Si4 0.00007 -0.00060 -0.00274
Si5 -0.00017 0.00107 -0.00156
Si6 0.00005 0.00033 0.00070
Si7 0.00017 0.00252 -0.00454
Si8 -0.00010 -0.00385 0.00244
Si9 0.00001 0.00168 0.00072
Si10 -0.00009 -0.00077 -0.00103
Si11 -0.00003 0.00116 0.00138
Si12 0.00009 0.00077 -0.00101
Si13 -0.00009 0.00035 -0.00077
Si14 0.00008 -0.01312 -0.00068
Si15 0.00003 0.17156 -0.00208
Si16 0.00006 0.00023 -0.00122
Si17 -0.00004 0.00007 -0.00169
Si18 -0.00002 -0.02347 0.01942
Si19 0.00009 0.00542 -0.00309
Si20 -0.00001 -0.00099 0.00324
Si21 0.00013 0.00138 0.00314
Si22 -0.00004 -0.00532 0.00145
Si23 -0.00009 -0.00089 0.00111
Si24 -0.00004 -0.00085 -0.00257
Ni1 -0.00013 -0.00051 0.00049
Ni2 0.00004 0.00062 0.00012
Ni3 0.00006 0.00047 -0.00039
Ni4 0.00004 -0.00130 0.00051
Ni5 0.00008 -0.00067 -0.00122
Ni6 0.00005 0.00011 0.00246
Ni7 -0.00018 -0.00055 0.00300
Ni8 0.00011 0.00114 -0.00146
Ni9 0.00013 0.00069 0.00061
Ni10 -0.00042 0.00067 0.00192
Ni11 -0.00009 -0.00063 0.00444
Ni12 0.00014 0.00013 0.00275
Ni13 -0.00012 -0.00055 -0.00012
Ni14 0.00007 -0.08128 0.00016
Ni15 -0.00011 -0.00089 -0.00075
Ni16 0.00039 -0.00012 -0.00055
Ni17 -0.00001 -0.02178 -0.02183
Ni18 -0.00003 0.00020 0.00136
Ni19 -0.00009 -0.00252 0.00143
Ni20 -0.00006 0.00074 -0.00375
Ni21 -0.00005 -0.01263 0.02222
Ni22 -0.00006 -0.01068 -0.01141
Ni23 -0.00010 -0.00131 -0.00497
Ni24 0.00006 0.00059 -0.00470
In1 -0.00016 -0.00120 0.00037
In2 0.00021 0.00093 -0.00076
In3 0.00005 -0.00053 0.00081
In4 -0.00002 0.00355 -0.00319
In5 -0.00006 0.00053 -0.00085
In6 -0.00005 -0.00195 0.00167
In7 0.00003 0.00112 0.00111
In8 0.00013 -0.00001 0.00015
In9 -0.00009 -0.00687 -0.00194
In10 0.00009 0.00108 -0.00051
In11 0.00002 -0.00002 0.00004
In12 0.00015 0.00446 0.00247
In13 0.00008 -0.00348 -0.00828
In14 0.00004 -0.00364 0.00293
In15 -0.00007 -0.00019 0.00023
In16 -0.00018 -0.00124 0.00538

Si15 moved by 0.00051 0.00049 0.01498
Si1 -0.00008 0.00269 -0.00251
Si2 0.00019 -0.00220 0.00132
Si3 -0.00003 0.00033 0.00054
Si4 0.00007 -0.00055 -0.00276
Si5 -0.00017 0.00106 -0.00151
Si6 0.00005 0.00033 0.00071
Si7 0.00017 0.00248 -0.00453
Si8 -0.00010 -0.00385 0.00246
Si9 0.00001 0.00167 0.00062
Si10 -0.00010 -0.00073 -0.00104
Si11 -0.00004 0.00119 0.00134
Si12 0.00009 0.00091 -0.00096
Si13 -0.00008 0.00025 -0.00018
Si14 0.00024 -0.00181 -0.00502
Si15 -0.00387 -0.00169 -0.14373
Si16 0.00006 0.00011 -0.00095
Si17 -0.00005 0.00064 0.00212
Si18 0.00130 -0.01404 0.01464
Si19 0.00013 0.00408 0.00775
Si20 0.00000 -0.00117 0.00329
Si21 0.00013 0.00127 0.00300
Si22 -0.00004 -0.00349 0.01034
Si23 -0.00009 -0.00033 0.00245
Si24 -0.00005 -0.00077 -0.00226
Ni1 -0.00012 -0.00052 0.00034
Ni2 0.00005 0.00057 0.00012
Ni3 0.00006 0.00053 -0.00045
Ni4 0.00004 -0.00136 0.00057
Ni5 0.00009 -0.00067 -0.00118
Ni6 0.00004 0.00011 0.00248
Ni7 -0.00018 -0.00050 0.00296
Ni8 0.00011 0.00116 -0.00147
Ni9 0.00013 0.00072 0.00062
Ni10 -0.00042 0.00062 0.00196
Ni11 -0.00009 -0.00067 0.00441
Ni12 0.00013 0.00011 0.00278
Ni13 -0.00011 -0.00103 -0.00032
Ni14 -0.00014 0.00371 0.00829
Ni15 -0.00012 -0.00092 -0.00059
Ni16 0.00039 0.00023 -0.00148
Ni17 0.00210 0.01974 0.02614
Ni18 -0.00002 0.00078 -0.00031
Ni19 -0.00002 -0.00116 0.00315
Ni20 -0.00006 0.00069 -0.00353
Ni21 0.00002 -0.01874 0.04398
Ni22 0.00018 0.01141 0.02117
Ni23 -0.00010 -0.00127 -0.00520
Ni24 0.00005 0.00101 -0.00543
In1 -0.00016 -0.00117 0.00034
In2 0.00022 0.00088 -0.00072
In3 0.00004 -0.00046 0.00111
In4 -0.00003 0.00356 -0.00318
In5 -0.00006 0.00048 -0.00090
In6 -0.00005 -0.00194 0.00168
In7 0.00003 0.00110 0.00108
In8 0.00014 0.00001 0.00016
In9 -0.00002 0.00107 0.00796
In10 0.00012 -0.00037 0.00558
In11 0.00001 0.00004 0.00001
In12 0.00014 0.00445 0.00252
In13 0.00008 -0.00341 -0.00816
In14 0.00004 -0.00353 0.00275
In15 -0.00007 -0.00035 0.00022
In16 -0.00018 -0.00132 0.00538

Si15 moved by -0.00051 -0.00049 -0.01498
Si1 -0.00008 0.00269 -0.00241
Si2 0.00020 -0.00217 0.00133
Si3 -0.00004 0.00030 0.00062
Si4 0.00007 -0.00055 -0.00272
Si5 -0.00019 0.00101 -0.00158
Si6 0.00005 0.00032 0.00070
Si7 0.00016 0.00246 -0.00454
Si8 -0.00010 -0.00380 0.00241
Si9 0.00000 0.00163 0.00071
Si10 -0.00009 -0.00076 -0.00097
Si11 -0.00004 0.00112 0.00140
Si12 0.00010 0.00067 -0.00113
Si13 -0.00010 0.00059 -0.00124
Si14 -0.00009 -0.00315 0.00917
Si15 0.00352 0.00185 0.15285
Si16 0.00007 0.00007 -0.00130
Si17 -0.00005 -0.00013 -0.00304
Si18 -0.00120 0.01191 -0.01356
Si19 0.00005 0.00326 -0.01353
Si20 0.00000 -0.00102 0.00337
Si21 0.00012 0.00146 0.00327
Si22 -0.00004 0.00046 -0.01179
Si23 -0.00010 -0.00170 -0.00006
Si24 -0.00003 -0.00102 -0.00260
Ni1 -0.00014 -0.00047 0.00050
Ni2 0.00005 0.00055 0.00021
Ni3 0.00006 0.00037 -0.00039
Ni4 0.00004 -0.00124 0.00052
Ni5 0.00008 -0.00061 -0.00131
Ni6 0.00005 0.00014 0.00244
Ni7 -0.00017 -0.00051 0.00303
Ni8 0.00011 0.00112 -0.00122
Ni9 0.00013 0.00069 0.00069
Ni10 -0.00042 0.00073 0.00183
Ni11 -0.00010 -0.00060 0.00452
Ni12 0.00015 0.00015 0.00269
Ni13 -0.00013 0.00016 0.00106
Ni14 0.00027 -0.00238 -0.00786
Ni15 -0.00011 -0.00087 -0.00054
Ni16 0.00039 -0.00020 -0.00013
Ni17 -0.00187 -0.01906 -0.02902
Ni18 -0.00004 0.00030 0.00201
Ni19 -0.00016 -0.00113 0.00015
Ni20 -0.00005 0.00095 -0.00397
Ni21 -0.00009 0.01939 -0.04589
Ni22 -0.00029 -0.01033 -0.02364
Ni23 -0.00012 -0.00126 -0.00490
Ni24 0.00007 0.00003 -0.00353
In1 -0.00016 -0.00118 0.00038
In2 0.00021 0.00090 -0.00073
In3 0.00007 -0.00013 0.00049
In4 -0.00003 0.00344 -0.00359
In5 -0.00005 0.00064 -0.00073
In6 -0.00006 -0.00199 0.00171
In7 0.00003 0.00109 0.00112
In8 0.00013 -0.00004 0.00023
In9 -0.00015 -0.00220 -0.00897
In10 0.00006 0.00199 -0.00537
In11 0.00002 0.00007 -0.00006
In12 0.00014 0.00450 0.00251
In13 0.00009 -0.00361 -0.00840
In14 0.00004 -0.00385 0.00346
In15 -0.00007 0.00004 0.00003
In16 -0.00018 -0.00107 0.00532

Si16 moved by 0.01500 0.00000 0.00000
Si1 -0.00007 0.00269 -0.00246
Si2 0.00018 -0.00218 0.00133
Si3 -0.00002 0.00031 0.00058
Si4 0.00007 -0.00055 -0.00274
Si5 -0.00018 0.00104 -0.00156
Si6 0.00005 0.00033 0.00070
Si7 0.00018 0.00247 -0.00453
Si8 -0.00010 -0.00382 0.00244
Si9 0.00001 0.00165 0.00066
Si10 -0.00008 -0.00075 -0.00100
Si11 -0.00004 0.00116 0.00136
Si12 0.00009 0.00079 -0.00104
Si13 0.00452 0.00037 -0.00077
Si14 0.00007 -0.00251 0.00199
Si15 -0.00007 0.00055 0.00206
Si16 -0.10788 0.00046 0.00116
Si17 0.03669 0.00113 -0.00112
Si18 -0.00032 -0.00087 0.00060
Si19 0.00011 0.00367 -0.00284
Si20 0.00090 -0.00108 0.00336
Si21 0.00018 0.00137 0.00310
Si22 -0.00002 -0.00153 -0.00058
Si23 -0.00010 -0.00102 0.00119
Si24 0.00001 -0.00089 -0.00243
Ni1 -0.00014 -0.00050 0.00043
Ni2 0.00005 0.00056 0.00017
Ni3 0.00007 0.00045 -0.00042
Ni4 0.00004 -0.00130 0.00055
Ni5 0.00006 -0.00064 -0.00125
Ni6 0.00005 0.00013 0.00246
Ni7 -0.00020 -0.00051 0.00298
Ni8 0.00011 0.00114 -0.00134
Ni9 0.00012 0.00070 0.00065
Ni10 -0.00040 0.00068 0.00189
Ni11 -0.00010 -0.00063 0.00447
Ni12 0.00020 0.00013 0.00273
Ni13 -0.00647 -0.00058 0.00030
Ni14 0.00008 0.00059 0.00040
Ni15 0.00182 -0.00086 -0.00073
Ni16 0.00774 -0.00001 -0.00089
Ni17 0.00063 0.00002 -0.00165
Ni18 0.05787 -0.00052 -0.00042
Ni19 -0.00007 -0.00113 0.00166
Ni20 0.00174 0.00082 -0.00379
Ni21 -0.00010 -0.00061 0.00059
Ni22 -0.00007 0.00125 -0.00023
Ni23 -0.00018 -0.00126 -0.00506
Ni24 0.00006 0.00053 -0.00449
In1 -0.00017 -0.00117 0.00036
In2 0.00022 0.00089 -0.00072
In3 0.00004 -0.00029 0.00079
In4 -0.00002 0.00350 -0.00337
In5 -0.00005 0.00056 -0.00082
In6 -0.00010 -0.00197 0.00170
In7 0.00004 0.00110 0.00111
In8 0.00013 -0.00003 0.00020
In9 0.00062 -0.00061 -0.00057
In10 0.00241 0.00079 0.00006
In11 0.00001 0.00005 -0.00003
In12 0.00014 0.00447 0.00251
In13 -0.00008 -0.00351 -0.00827
In14 0.00004 -0.00370 0.00310
In15 -0.00006 -0.00015 0.00013
In16 -0.00020 -0.00120 0.00534

Si16 moved by -0.01500 0.00000 0.00000
Si1 -0.00008 0.00269 -0.00246
Si2 0.00020 -0.00219 0.00132
Si3 -0.00005 0.00032 0.00058
Si4 0.00007 -0.00055 -0.00275
Si5 -0.00018 0.00104 -0.00154
Si6 0.00004 0.00033 0.00071
Si7 0.00015 0.00248 -0.00454
Si8 -0.00010 -0.00382 0.00244
Si9 0.00001 0.00165 0.00067
Si10 -0.00011 -0.00074 -0.00101
Si11 -0.00003 0.00115 0.00138
Si12 0.00010 0.00079 -0.00105
Si13 -0.00470 0.00039 -0.00075
Si14 0.00008 -0.00250 0.00198
Si15 0.00004 0.00054 0.00207
Si16 0.10800 0.00048 0.00126
Si17 -0.03680 0.00112 -0.00111
Si18 0.00034 -0.00087 0.00058
Si19 0.00008 0.00367 -0.00284
Si20 -0.00090 -0.00109 0.00333
Si21 0.00008 0.00137 0.00310
Si22 -0.00005 -0.00152 -0.00058
Si23 -0.00009 -0.00102 0.00119
Si24 -0.00008 -0.00089 -0.00243
Ni1 -0.00012 -0.00049 0.00042
Ni2 0.00005 0.00056 0.00016
Ni3 0.00006 0.00045 -0.00042
Ni4 0.00004 -0.00130 0.00054
Ni5 0.00011 -0.00065 -0.00124
Ni6 0.00004 0.00013 0.00246
Ni7 -0.00014 -0.00051 0.00300
Ni8 0.00011 0.00114 -0.00134
Ni9 0.00014 0.00071 0.00065
Ni10 -0.00044 0.00067 0.00190
Ni11 -0.00008 -0.00063 0.00446
Ni12 0.00008 0.00013 0.00274
Ni13 0.00624 -0.00057 0.00028
Ni14 0.00005 0.00060 0.00039
Ni15 -0.00205 -0.00085 -0.00075
Ni16 -0.00695 -0.00001 -0.00089
Ni17 -0.00059 0.00001 -0.00164
Ni18 -0.05793 -0.00055 -0.00047
Ni19 -0.00011 -0.00113 0.00167
Ni20 -0.00186 0.00082 -0.00380
Ni21 0.00001 -0.00061 0.00058
Ni22 -0.00005 0.00124 -0.00022
Ni23 -0.00003 -0.00126 -0.00505
Ni24 0.00006 0.00052 -0.00448
In1 -0.00015 -0.00117 0.00036
In2 0.00021 0.00089 -0.00072
In3 0.00007 -0.00030 0.00079
In4 -0.00003 0.00349 -0.00338
In5 -0.00006 0.00056 -0.00082
In6 -0.00001 -0.00197 0.00169
In7 0.00002 0.00110 0.00110
In8 0.00013 -0.00001 0.00019
In9 -0.00080 -0.00060 -0.00057
In10 -0.00224 0.00079 0.00006
In11 0.00002 0.00005 -0.00003
In12 0.00014 0.00447 0.00252
In13 0.00025 -0.00350 -0.00828
In14 0.00004 -0.00368 0.00310
In15 -0.00008 -0.00016 0.00013
In16 -0.00016 -0.00120 0.00535

Si16 moved by 0.00000 0.01500 -0.00001
Si1 -0.00008 0.00271 -0.00251
Si2 0.00019 -0.00220 0.00143
Si3 -0.00003 0.00032 0.00062
Si4 0.00007 -0.00059 -0.00270
Si5 -0.00017 0.00105 -0.00153
Si6 0.00005 0.00031 0.00074
Si7 0.00017 0.00247 -0.00455
Si8 -0.00010 -0.00386 0.00245
Si9 0.00001 0.00167 0.00073
Si10 -0.00009 -0.00076 -0.00104
Si11 -0.00003 0.00115 0.00143
Si12 0.00009 0.00079 -0.00110
Si13 -0.00009 0.01063 0.00209
Si14 0.00007 -0.00239 0.00206
Si15 -0.00001 0.00040 0.00209
Si16 0.00002 -0.17060 0.00294
Si17 -0.00003 0.02274 -0.01951
Si18 -0.00001 -0.00066 0.00164
Si19 0.00009 0.00360 -0.00270
Si20 0.00000 -0.00260 0.00349
Si21 0.00013 0.00504 0.00100
Si22 -0.00004 -0.00153 -0.00063
Si23 -0.00008 -0.00112 0.00129
Si24 -0.00003 -0.00080 -0.00230
Ni1 -0.00013 -0.00054 0.00049
Ni2 0.00005 0.00062 0.00009
Ni3 0.00007 0.00045 -0.00038
Ni4 0.00003 -0.00130 0.00052
Ni5 0.00008 -0.00065 -0.00132
Ni6 0.00004 0.00016 0.00241
Ni7 -0.00017 -0.00061 0.00308
Ni8 0.00011 0.00117 -0.00134
Ni9 0.00013 0.00069 0.00066
Ni10 -0.00042 0.00071 0.00185
Ni11 -0.00009 -0.00062 0.00447
Ni12 0.00014 0.00016 0.00270
Ni13 -0.00013 0.08145 0.00064
Ni14 0.00007 0.00078 0.00089
Ni15 -0.00011 0.01100 -0.02227
Ni16 0.00039 0.01204 0.01058
Ni17 0.00002 0.00028 -0.00203
Ni18 0.00000 0.02225 0.02129
Ni19 -0.00008 -0.00109 0.00157
Ni20 -0.00006 0.00227 -0.00353
Ni21 -0.00005 -0.00065 0.00069
Ni22 -0.00005 0.00139 -0.00040
Ni23 -0.00010 -0.00134 -0.00497
Ni24 0.00005 0.00058 -0.00450
In1 -0.00016 -0.00119 0.00036
In2 0.00021 0.00091 -0.00077
In3 0.00006 -0.00028 0.00082
In4 -0.00003 0.00347 -0.00338
In5 -0.00006 0.00054 -0.00081
In6 -0.00005 -0.00195 0.00172
In7 0.00003 0.00110 0.00104
In8 0.00013 0.00001 0.00021
In9 -0.00008 -0.00081 -0.00004
In10 0.00009 0.00709 0.00128
In11 0.00002 0.00003 -0.00001
In12 0.00015 0.00449 0.00243
In13 0.00008 -0.00324 -0.00810
In14 0.00004 -0.00370 0.00316
In15 -0.00007 -0.00017 0.00012
In16 -0.00018 -0.00127 0.00535

Si16 moved by 0.00000 -0.01500 0.00001
Si1 -0.00008 0.00267 -0.00242
Si2 0.00019 -0.00218 0.00122
Si3 -0.00004 0.00031 0.00053
Si4 0.00007 -0.00050 -0.00279
Si5 -0.00018 0.00102 -0.00156
Si6 0.00005 0.00035 0.00067
Si7 0.00016 0.00248 -0.00452
Si8 -0.00011 -0.00379 0.00243
Si9 0.00001 0.00163 0.00060
Si10 -0.00010 -0.00073 -0.00097
Si11 -0.00004 0.00116 0.00131
Si12 0.00010 0.00078 -0.00098
Si13 -0.00008 -0.00988 -0.00342
Si14 0.00008 -0.00261 0.00190
Si15 -0.00002 0.00068 0.00204
Si16 0.00010 0.16891 -0.00462
Si17 -0.00007 -0.02203 0.01800
Si18 0.00002 -0.00106 -0.00047
Si19 0.00009 0.00374 -0.00298
Si20 0.00000 0.00050 0.00312
Si21 0.00012 -0.00233 0.00532
Si22 -0.00003 -0.00152 -0.00052
Si23 -0.00011 -0.00092 0.00109
Si24 -0.00004 -0.00098 -0.00256
Ni1 -0.00013 -0.00045 0.00036
Ni2 0.00005 0.00050 0.00024
Ni3 0.00006 0.00044 -0.00045
Ni4 0.00004 -0.00130 0.00057
Ni5 0.00009 -0.00063 -0.00118
Ni6 0.00005 0.00010 0.00251
Ni7 -0.00017 -0.00040 0.00290
Ni8 0.00011 0.00110 -0.00134
Ni9 0.00013 0.00072 0.00064
Ni10 -0.00042 0.00064 0.00193
Ni11 -0.00010 -0.00064 0.00445
Ni12 0.00014 0.00009 0.00278
Ni13 -0.00011 -0.08077 -0.00072
Ni14 0.00007 0.00042 -0.00007
Ni15 -0.00012 -0.01278 0.02194
Ni16 0.00039 -0.01175 -0.01147
Ni17 0.00001 -0.00024 -0.00129
Ni18 -0.00006 -0.02135 -0.02025
Ni19 -0.00009 -0.00117 0.00176
Ni20 -0.00006 -0.00064 -0.00403
Ni21 -0.00004 -0.00058 0.00048
Ni22 -0.00007 0.00110 -0.00005
Ni23 -0.00011 -0.00119 -0.00516
Ni24 0.00007 0.00047 -0.00447
In1 -0.00016 -0.00114 0.00036
In2 0.00022 0.00086 -0.00067
In3 0.00005 -0.00031 0.00076
In4 -0.00002 0.00353 -0.00337
In5 -0.00006 0.00058 -0.00082
In6 -0.00005 -0.00199 0.00167
In7 0.00002 0.00111 0.00118
In8 0.00013 -0.00004 0.00019
In9 -0.00009 -0.00043 -0.00107
In10 0.00008 -0.00539 -0.00134
In11 0.00002 0.00008 -0.00006
In12 0.00014 0.00446 0.00260
In13 0.00008 -0.00377 -0.00844
In14 0.00004 -0.00367 0.00304
In15 -0.00008 -0.00014 0.00013
In16 -0.00018 -0.00113 0.00536

Si16 moved by 0.00051 0.00049 0.01498
Si1 -0.00008 0.00269 -0.00245
Si2 0.00019 -0.00218 0.00130
Si3 -0.00003 0.00036 0.00053
Si4 0.00007 -0.00053 -0.00281
Si5 -0.00019 0.00106 -0.00155
Si6 0.00004 0.00036 0.00067
Si7 0.00016 0.00245 -0.00443
Si8 -0.00010 -0.00382 0.00247
Si9 0.00000 0.00165 0.00064
Si10 -0.00009 -0.00068 -0.00105
Si11 -0.00004 0.00122 0.00132
Si12 0.00010 0.00082 -0.00102
Si13 0.00007 0.00113 -0.00817
Si14 0.00008 -0.00278 0.00252
Si15 -0.00002 0.00064 0.00224
Si16 -0.00348 -0.00130 -0.15195
Si17 0.00115 -0.01252 0.01373
Si18 0.00000 -0.00051 0.00317
Si19 0.00010 0.00368 -0.00284
Si20 0.00003 -0.00070 0.01417
Si21 0.00012 -0.00038 0.01423
Si22 -0.00003 -0.00165 -0.00072
Si23 -0.00010 -0.00080 0.00127
Si24 -0.00003 -0.00039 -0.00120
Ni1 -0.00013 -0.00047 0.00044
Ni2 0.00005 0.00055 0.00012
Ni3 0.00006 0.00045 -0.00046
Ni4 0.00004 -0.00134 0.00058
Ni5 0.00008 -0.00067 -0.00112
Ni6 0.00005 0.00011 0.00250
Ni7 -0.00017 -0.00038 0.00275
Ni8 0.00011 0.00114 -0.00145
Ni9 0.00013 0.00075 0.00046
Ni10 -0.00042 0.00057 0.00198
Ni11 -0.00010 -0.00066 0.00452
Ni12 0.00015 0.00007 0.00293
Ni13 -0.00032 0.00259 0.00801
Ni14 0.00007 -0.00007 -0.00040
Ni15 -0.00005 -0.02086 0.04621
Ni16 0.00063 0.01174 0.02283
Ni17 0.00004 0.00030 -0.00285
Ni18 0.00186 0.01961 0.02809
Ni19 -0.00009 -0.00119 0.00203
Ni20 0.00001 0.00044 -0.00233
Ni21 -0.00005 -0.00064 0.00059
Ni22 -0.00007 0.00142 -0.00086
Ni23 -0.00011 -0.00071 -0.00589
Ni24 0.00007 0.00048 -0.00471
In1 -0.00016 -0.00119 0.00036
In2 0.00022 0.00090 -0.00072
In3 0.00005 -0.00027 0.00096
In4 -0.00002 0.00354 -0.00330
In5 -0.00005 0.00055 -0.00088
In6 -0.00006 -0.00187 0.00170
In7 0.00003 0.00109 0.00110
In8 0.00013 0.00000 0.00015
In9 -0.00006 -0.00178 0.00494
In10 0.00016 0.00240 0.00848
In11 0.00001 0.00011 -0.00004
In12 0.00014 0.00448 0.00249
In13 0.00008 -0.00384 -0.00793
In14 0.00004 -0.00375 0.00299
In15 -0.00007 -0.00022 0.00014
In16 -0.00019 -0.00123 0.00549

Si16 moved by -0.00051 -0.00049 -0.01498
Si1 -0.00008 0.00270 -0.00247
Si2 0.00020 -0.00219 0.00134
Si3 -0.00004 0.00027 0.00062
Si4 0.00007 -0.00057 -0.00268
Si5 -0.00017 0.00102 -0.00154
Si6 0.00005 0.00030 0.00074
Si7 0.00017 0.00249 -0.00465
Si8 -0.00011 -0.00382 0.00241
Si9 0.00001 0.00165 0.00069
Si10 -0.00010 -0.00081 -0.00096
Si11 -0.00003 0.00109 0.00142
Si12 0.00010 0.00076 -0.00107
Si13 -0.00025 -0.00035 0.00658
Si14 0.00007 -0.00223 0.00147
Si15 -0.00001 0.00045 0.00190
Si16 0.00392 0.00240 0.14472
Si17 -0.00134 0.01344 -0.01458
Si18 0.00001 -0.00122 -0.00203
Si19 0.00009 0.00366 -0.00284
Si20 -0.00003 -0.00147 -0.00739
Si21 0.00013 0.00308 -0.00766
Si22 -0.00004 -0.00140 -0.00043
Si23 -0.00009 -0.00123 0.00111
Si24 -0.00004 -0.00142 -0.00369
Ni1 -0.00013 -0.00051 0.00041
Ni2 0.00005 0.00057 0.00021
Ni3 0.00006 0.00045 -0.00038
Ni4 0.00004 -0.00126 0.00050
Ni5 0.00009 -0.00061 -0.00137
Ni6 0.00004 0.00014 0.00242
Ni7 -0.00018 -0.00063 0.00324
Ni8 0.00011 0.00113 -0.00123
Ni9 0.00013 0.00067 0.00085
Ni10 -0.00042 0.00078 0.00180
Ni11 -0.00009 -0.00061 0.00440
Ni12 0.00013 0.00019 0.00255
Ni13 0.00008 -0.00357 -0.00698
Ni14 0.00006 0.00129 0.00110
Ni15 -0.00020 0.01723 -0.04426
Ni16 0.00014 -0.01032 -0.02242
Ni17 0.00000 -0.00028 -0.00044
Ni18 -0.00212 -0.01922 -0.02679
Ni19 -0.00008 -0.00107 0.00129
Ni20 -0.00012 0.00121 -0.00517
Ni21 -0.00004 -0.00058 0.00056
Ni22 -0.00006 0.00106 0.00041
Ni23 -0.00011 -0.00180 -0.00425
Ni24 0.00005 0.00056 -0.00427
In1 -0.00016 -0.00115 0.00036
In2 0.00021 0.00087 -0.00072
In3 0.00006 -0.00032 0.00063
In4 -0.00003 0.00346 -0.00346
In5 -0.00006 0.00057 -0.00076
In6 -0.00005 -0.00206 0.00169
In7 0.00002 0.00111 0.00111
In8 0.00013 -0.00003 0.00025
In9 -0.00011 0.00058 -0.00619
In10 0.00001 -0.00084 -0.00851
In11 0.00002 -0.00001 -0.00002
In12 0.00015 0.00446 0.00254
In13 0.00009 -0.00317 -0.00867
In14 0.00003 -0.00362 0.00321
In15 -0.00008 -0.00009 0.00012
In16 -0.00017 -0.00116 0.00521

Si17 moved by 0.01500 0.00000 0.00000
Si1 -0.00007 0.00269 -0.00245
Si2 0.00018 -0.00220 0.00131
Si3 0.00000 0.00032 0.00058
Si4 0.00006 -0.00054 -0.00275
Si5 -0.00019 0.00104 -0.00154
Si6 0.00003 0.00033 0.00071
Si7 0.00018 0.00248 -0.00454
Si8 -0.00010 -0.00382 0.00244
Si9 0.00001 0.00164 0.00066
Si10 -0.00012 -0.00075 -0.00101
Si11 -0.00004 0.00116 0.00138
Si12 0.00011 0.00079 -0.00104
Si13 0.00317 0.00043 -0.00069
Si14 0.00043 -0.00250 0.00198
Si15 -0.00029 0.00054 0.00207
Si16 0.03681 -0.00067 -0.00049
Si17 -0.13654 -0.00097 -0.00229
Si18 0.00331 -0.00084 0.00056
Si19 0.00009 0.00366 -0.00284
Si20 0.00139 -0.00111 0.00330
Si21 -0.00003 0.00135 0.00313
Si22 -0.00002 -0.00151 -0.00057
Si23 -0.00009 -0.00102 0.00119
Si24 -0.00033 -0.00090 -0.00244
Ni1 -0.00012 -0.00049 0.00042
Ni2 0.00003 0.00056 0.00016
Ni3 0.00005 0.00045 -0.00042
Ni4 0.00005 -0.00130 0.00053
Ni5 0.00010 -0.00065 -0.00124
Ni6 0.00005 0.00012 0.00245
Ni7 -0.00016 -0.00050 0.00300
Ni8 0.00011 0.00113 -0.00133
Ni9 0.00013 0.00070 0.00065
Ni10 -0.00042 0.00067 0.00190
Ni11 -0.00008 -0.00063 0.00445
Ni12 0.00013 0.00013 0.00274
Ni13 0.07933 0.00108 0.00179
Ni14 0.00110 0.00060 0.00038
Ni15 -0.00217 -0.00088 -0.00056
Ni16 0.00169 0.00004 -0.00081
Ni17 -0.00128 0.00000 -0.00165
Ni18 -0.00209 0.00071 0.00086
Ni19 -0.00001 -0.00114 0.00166
Ni20 -0.00007 0.00082 -0.00373
Ni21 0.00005 -0.00061 0.00057
Ni22 0.00021 0.00123 -0.00022
Ni23 0.00031 -0.00126 -0.00503
Ni24 0.00012 0.00052 -0.00448
In1 -0.00016 -0.00117 0.00035
In2 0.00022 0.00089 -0.00072
In3 0.00004 -0.00029 0.00079
In4 -0.00005 0.00350 -0.00338
In5 -0.00006 0.00056 -0.00082
In6 -0.00001 -0.00196 0.00169
In7 0.00000 0.00109 0.00110
In8 0.00011 -0.00001 0.00019
In9 -0.00264 -0.00061 -0.00043
In10 0.01735 0.00110 -0.00030
In11 0.00003 0.00005 -0.00003
In12 0.00012 0.00447 0.00253
In13 0.00025 -0.00349 -0.00830
In14 0.00004 -0.00368 0.00310
In15 -0.00005 -0.00016 0.00013
In16 -0.00021 -0.00120 0.00535

Si17 moved by -0.01500 0.00000 0.00000
Si1 -0.00009 0.00269 -0.00248
Si2 0.00020 -0.00218 0.00134
Si3 -0.00007 0.00031 0.00057
Si4 0.00008 -0.00055 -0.00274
Si5 -0.00017 0.00104 -0.00155
Si6 0.00007 0.00032 0.00070
Si7 0.00015 0.00247 -0.00454
Si8 -0.00011 -0.00383 0.00244
Si9 0.00000 0.00166 0.00067
Si10 -0.00007 -0.00074 -0.00100
Si11 -0.00003 0.00115 0.00136
Si12 0.00008 0.00079 -0.00105
Si13 -0.00335 0.00041 -0.00073
Si14 -0.00028 -0.00251 0.00200
Si15 0.00026 0.00056 0.00206
Si16 -0.03669 -0.00070 -0.00049
Si17 0.13644 -0.00099 -0.00222
Si18 -0.00330 -0.00088 0.00060
Si19 0.00010 0.00367 -0.00284
Si20 -0.00139 -0.00110 0.00330
Si21 0.00028 0.00137 0.00314
Si22 -0.00005 -0.00153 -0.00058
Si23 -0.00010 -0.00101 0.00120
Si24 0.00026 -0.00090 -0.00244
Ni1 -0.00014 -0.00050 0.00043
Ni2 0.00007 0.00056 0.00017
Ni3 0.00007 0.00045 -0.00042
Ni4 0.00003 -0.00131 0.00055
Ni5 0.00007 -0.00064 -0.00125
Ni6 0.00004 0.00013 0.00247
Ni7 -0.00018 -0.00051 0.00299
Ni8 0.00011 0.00114 -0.00135
Ni9 0.00013 0.00071 0.00066
Ni10 -0.00042 0.00068 0.00189
Ni11 -0.00010 -0.00064 0.00448
Ni12 0.00015 0.00013 0.00273
Ni13 -0.07957 0.00105 0.00173
Ni14 -0.00097 0.00058 0.00038
Ni15 0.00194 -0.00087 -0.00056
Ni16 -0.00091 0.00004 -0.00082
Ni17 0.00131 0.00001 -0.00169
Ni18 0.00203 0.00074 0.00086
Ni19 -0.00017 -0.00112 0.00167
Ni20 -0.00005 0.00082 -0.00373
Ni21 -0.00014 -0.00061 0.00058
Ni22 -0.00033 0.00125 -0.00023
Ni23 -0.00053 -0.00126 -0.00506
Ni24 0.00000 0.00052 -0.00450
In1 -0.00017 -0.00116 0.00037
In2 0.00021 0.00089 -0.00073
In3 0.00007 -0.00030 0.00079
In4 0.00000 0.00350 -0.00338
In5 -0.00005 0.00057 -0.00082
In6 -0.00010 -0.00198 0.00170
In7 0.00005 0.00110 0.00111
In8 0.00015 -0.00002 0.00021
In9 0.00247 -0.00060 -0.00039
In10 -0.01718 0.00113 -0.00034
In11 0.00001 0.00005 -0.00003
In12 0.00016 0.00448 0.00251
In13 -0.00008 -0.00351 -0.00827
In14 0.00003 -0.00369 0.00310
In15 -0.00010 -0.00015 0.00012
In16 -0.00015 -0.00119 0.00535

Si17 moved by 0.00000 0.01500 -0.00001
Si1 -0.00008 0.00269 -0.00248
Si2 0.00019 -0.00219 0.00128
Si3 -0.00003 0.00031 0.00059
Si4 0.00008 -0.00054 -0.00274
Si5 -0.00018 0.00099 -0.00154
Si6 0.00004 0.00029 0.00073
Si7 0.00017 0.00247 -0.00462
Si8 -0.00011 -0.00379 0.00244
Si9 0.00000 0.00163 0.00066
Si10 -0.00010 -0.00077 -0.00097
Si11 -0.00003 0.00105 0.00149
Si12 0.00011 0.00076 -0.00093
Si13 -0.00009 0.00383 0.00859
Si14 0.00008 -0.00282 0.00175
Si15 -0.00002 0.00073 0.00245
Si16 0.00008 0.02243 -0.01454
Si17 -0.00007 -0.17017 -0.01911
Si18 0.00002 0.00071 -0.00093
Si19 0.00009 0.00355 -0.00286
Si20 0.00000 -0.00136 0.00247
Si21 0.00012 0.00143 0.00355
Si22 -0.00003 -0.00135 -0.00051
Si23 -0.00011 -0.00103 0.00116
Si24 -0.00003 -0.00062 -0.00238
Ni1 -0.00013 -0.00049 0.00043
Ni2 0.00005 0.00048 0.00023
Ni3 0.00006 0.00047 -0.00038
Ni4 0.00004 -0.00127 0.00050
Ni5 0.00008 -0.00064 -0.00134
Ni6 0.00006 0.00013 0.00244
Ni7 -0.00018 -0.00049 0.00300
Ni8 0.00012 0.00112 -0.00130
Ni9 0.00013 0.00075 0.00078
Ni10 -0.00041 0.00073 0.00183
Ni11 -0.00010 -0.00064 0.00438
Ni12 0.00014 0.00014 0.00264
Ni13 -0.00009 0.02927 0.02382
Ni14 0.00007 0.00142 0.00024
Ni15 -0.00011 0.00119 0.00163
Ni16 0.00038 0.00154 -0.00098
Ni17 0.00001 -0.00069 -0.00176
Ni18 -0.00003 0.09206 -0.00493
Ni19 -0.00009 -0.00118 0.00123
Ni20 -0.00006 0.00049 -0.00435
Ni21 -0.00004 -0.00049 0.00030
Ni22 -0.00007 0.00112 -0.00001
Ni23 -0.00011 -0.00104 -0.00525
Ni24 0.00007 0.00052 -0.00416
In1 -0.00016 -0.00117 0.00039
In2 0.00022 0.00089 -0.00069
In3 0.00005 -0.00029 0.00083
In4 -0.00002 0.00359 -0.00341
In5 -0.00007 0.00056 -0.00080
In6 -0.00006 -0.00209 0.00176
In7 0.00003 0.00111 0.00118
In8 0.00014 -0.00004 0.00014
In9 -0.00010 0.00478 0.01912
In10 0.00008 0.01407 -0.01372
In11 0.00002 0.00007 0.00005
In12 0.00015 0.00456 0.00234
In13 0.00008 -0.00360 -0.00812
In14 0.00004 -0.00370 0.00297
In15 -0.00007 -0.00020 0.00009
In16 -0.00019 -0.00126 0.00539

Si17 moved by 0.00000 -0.01500 0.00001
Si1 -0.00007 0.00269 -0.00244
Si2 0.00020 -0.00218 0.00137
Si3 -0.00004 0.00032 0.00057
Si4 0.00006 -0.00055 -0.00274
Si5 -0.00017 0.00109 -0.00155
Si6 0.00005 0.00036 0.00069
Si7 0.00017 0.00248 -0.00446
Si8 -0.00010 -0.00386 0.00244
Si9 0.00001 0.00167 0.00066
Si10 -0.00009 -0.00072 -0.00104
Si11 -0.00004 0.00126 0.00125
Si12 0.00009 0.00082 -0.00116
Si13 -0.00008 -0.00320 -0.00978
Si14 0.00007 -0.00219 0.00222
Si15 -0.00001 0.00038 0.00169
Si16 0.00005 -0.02235 0.01293
Si17 -0.00003 0.17352 0.01720
Si18 -0.00001 -0.00246 0.00207
Si19 0.00009 0.00379 -0.00282
Si20 0.00000 -0.00076 0.00421
Si21 0.00013 0.00127 0.00277
Si22 -0.00005 -0.00170 -0.00064
Si23 -0.00008 -0.00100 0.00122
Si24 -0.00004 -0.00116 -0.00248
Ni1 -0.00013 -0.00049 0.00042
Ni2 0.00005 0.00064 0.00010
Ni3 0.00007 0.00043 -0.00045
Ni4 0.00004 -0.00134 0.00059
Ni5 0.00009 -0.00065 -0.00115
Ni6 0.00004 0.00012 0.00248
Ni7 -0.00017 -0.00053 0.00298
Ni8 0.00010 0.00116 -0.00138
Ni9 0.00013 0.00066 0.00052
Ni10 -0.00042 0.00062 0.00196
Ni11 -0.00009 -0.00062 0.00454
Ni12 0.00014 0.00012 0.00283
Ni13 -0.00015 -0.02994 -0.02247
Ni14 0.00006 -0.00022 0.00049
Ni15 -0.00012 -0.00293 -0.00269
Ni16 0.00040 -0.00152 -0.00066
Ni17 0.00003 0.00071 -0.00149
Ni18 -0.00003 -0.09389 0.00683
Ni19 -0.00008 -0.00108 0.00211
Ni20 -0.00006 0.00117 -0.00318
Ni21 -0.00005 -0.00073 0.00086
Ni22 -0.00005 0.00137 -0.00044
Ni23 -0.00011 -0.00151 -0.00486
Ni24 0.00005 0.00052 -0.00482
In1 -0.00016 -0.00117 0.00033
In2 0.00021 0.00088 -0.00075
In3 0.00006 -0.00031 0.00076
In4 -0.00003 0.00341 -0.00335
In5 -0.00005 0.00056 -0.00084
In6 -0.00005 -0.00185 0.00162
In7 0.00002 0.00109 0.00103
In8 0.00013 0.00001 0.00025
In9 -0.00008 -0.00584 -0.02064
In10 0.00010 -0.01246 0.01339
In11 0.00002 0.00004 -0.00012
In12 0.00014 0.00439 0.00269
In13 0.00008 -0.00343 -0.00843
In14 0.00004 -0.00367 0.00323
In15 -0.00007 -0.00011 0.00017
In16 -0.00017 -0.00113 0.00532

Si17 moved by 0.00051 0.00049 0.01498
Si1 -0.00007 0.00265 -0.00245
Si2 0.00019 -0.00222 0.00135
Si3 -0.00003 0.00033 0.00054
Si4 0.00006 -0.00054 -0.00272
Si5 -0.00018 0.00105 -0.00162
Si6 0.00004 0.00032 0.00063
Si7 0.00016 0.00249 -0.00458
Si8 -0.00010 -0.00376 0.00248
Si9 0.00001 0.00162 0.00063
Si10 -0.00010 -0.00076 -0.00107
Si11 -0.00002 0.00120 0.00132
Si12 0.00010 0.00080 -0.00115
Si13 0.00001 0.00740 0.02246
Si14 0.00009 -0.00301 0.00155
Si15 -0.00002 0.00178 0.00464
Si16 0.00135 -0.01822 0.01310
Si17 -0.00484 -0.02359 -0.10506
Si18 0.00010 -0.00220 0.00644
Si19 0.00009 0.00381 -0.00311
Si20 0.00005 -0.00044 0.00483
Si21 0.00012 0.00188 0.00440
Si22 -0.00004 -0.00167 -0.00030
Si23 -0.00008 -0.00091 0.00110
Si24 -0.00005 -0.00104 -0.00329
Ni1 -0.00012 -0.00048 0.00039
Ni2 0.00006 0.00057 0.00020
Ni3 0.00006 0.00040 -0.00045
Ni4 0.00004 -0.00128 0.00057
Ni5 0.00009 -0.00067 -0.00119
Ni6 0.00004 0.00012 0.00253
Ni7 -0.00016 -0.00048 0.00306
Ni8 0.00010 0.00112 -0.00129
Ni9 0.00012 0.00071 0.00068
Ni10 -0.00042 0.00069 0.00193
Ni11 -0.00010 -0.00065 0.00452
Ni12 0.00013 0.00006 0.00288
Ni13 0.00273 0.01871 0.02007
Ni14 0.00009 0.00052 -0.00209
Ni15 -0.00019 -0.00016 -0.00286
Ni16 0.00044 0.00125 0.00562
Ni17 -0.00001 -0.00071 -0.00997
Ni18 -0.00010 0.01178 -0.00147
Ni19 -0.00009 -0.00157 0.00156
Ni20 -0.00005 -0.00036 -0.00199
Ni21 -0.00004 -0.00023 0.00051
Ni22 -0.00006 0.00107 0.00029
Ni23 -0.00009 -0.00138 -0.00611
Ni24 0.00006 0.00060 -0.00472
In1 -0.00017 -0.00117 0.00037
In2 0.00022 0.00091 -0.00072
In3 0.00005 -0.00026 0.00062
In4 -0.00004 0.00351 -0.00343
In5 -0.00007 0.00058 -0.00084
In6 -0.00006 -0.00184 0.00152
In7 0.00002 0.00103 0.00111
In8 0.00013 -0.00004 0.00019
In9 -0.00017 0.01600 0.03540
In10 0.00066 -0.01098 0.00991
In11 0.00002 0.00007 0.00011
In12 0.00013 0.00447 0.00264
In13 0.00011 -0.00377 -0.00858
In14 0.00004 -0.00364 0.00324
In15 -0.00007 -0.00030 0.00012
In16 -0.00019 -0.00118 0.00553

Si17 moved by -0.00051 -0.00049 -0.01498
Si1 -0.00008 0.00273 -0.00248
Si2 0.00020 -0.00216 0.00130
Si3 -0.00004 0.00030 0.00061
Si4 0.00008 -0.00056 -0.00277
Si5 -0.00018 0.00103 -0.00148
Si6 0.00005 0.00034 0.00078
Si7 0.00017 0.00245 -0.00450
Si8 -0.00010 -0.00389 0.00241
Si9 0.00000 0.00168 0.00070
Si10 -0.00009 -0.00073 -0.00094
Si11 -0.00006 0.00111 0.00143
Si12 0.00009 0.00077 -0.00093
Si13 -0.00019 -0.00599 -0.02300
Si14 0.00006 -0.00202 0.00243
Si15 -0.00001 -0.00067 -0.00046
Si16 -0.00114 0.01775 -0.01554
Si17 0.00449 0.02405 0.10602
Si18 -0.00009 0.00048 -0.00541
Si19 0.00009 0.00353 -0.00256
Si20 -0.00005 -0.00179 0.00190
Si21 0.00013 0.00084 0.00189
Si22 -0.00004 -0.00138 -0.00086
Si23 -0.00011 -0.00112 0.00129
Si24 -0.00002 -0.00075 -0.00157
Ni1 -0.00014 -0.00051 0.00046
Ni2 0.00004 0.00055 0.00013
Ni3 0.00006 0.00050 -0.00038
Ni4 0.00004 -0.00133 0.00051
Ni5 0.00008 -0.00062 -0.00131
Ni6 0.00005 0.00013 0.00239
Ni7 -0.00018 -0.00054 0.00293
Ni8 0.00011 0.00115 -0.00139
Ni9 0.00014 0.00071 0.00063
Ni10 -0.00042 0.00066 0.00185
Ni11 -0.00009 -0.00062 0.00440
Ni12 0.00015 0.00020 0.00259
Ni13 -0.00276 -0.01897 -0.01926
Ni14 0.00004 0.00066 0.00284
Ni15 -0.00004 -0.00165 0.00182
Ni16 0.00034 -0.00121 -0.00729
Ni17 0.00005 0.00073 0.00660
Ni18 0.00004 -0.01030 0.00297
Ni19 -0.00009 -0.00069 0.00174
Ni20 -0.00006 0.00201 -0.00553
Ni21 -0.00005 -0.00097 0.00065
Ni22 -0.00007 0.00139 -0.00075
Ni23 -0.00012 -0.00114 -0.00402
Ni24 0.00006 0.00045 -0.00427
In1 -0.00016 -0.00116 0.00035
In2 0.00021 0.00086 -0.00072
In3 0.00006 -0.00033 0.00097
In4 -0.00002 0.00349 -0.00333
In5 -0.00005 0.00054 -0.00080
In6 -0.00005 -0.00210 0.00187
In7 0.00003 0.00117 0.00110
In8 0.00013 0.00000 0.00021
In9 0.00001 -0.01843 -0.03873
In10 -0.00053 0.01303 -0.01001
In11 0.00001 0.00004 -0.00017
In12 0.00016 0.00448 0.00239
In13 0.00006 -0.00325 -0.00799
In14 0.00003 -0.00374 0.00295
In15 -0.00007 -0.00001 0.00014
In16 -0.00017 -0.00121 0.00516

Si18 moved by 0.01500 0.00000 0.00000
Si1 -0.00008 0.00269 -0.00246
Si2 0.00020 -0.00220 0.00133
Si3 -0.00002 0.00032 0.00057
Si4 0.00007 -0.00055 -0.00274
Si5 -0.00020 0.00104 -0.00155
Si6 0.00004 0.00032 0.00070
Si7 0.00016 0.00248 -0.00454
Si8 -0.00010 -0.00383 0.00244
Si9 0.00000 0.00166 0.00066
Si10 -0.00010 -0.00075 -0.00100
Si11 -0.00003 0.00115 0.00138
Si12 0.00010 0.00079 -0.00105
Si13 0.00035 0.00043 -0.00071
Si14 0.00324 -0.00251 0.00200
Si15 0.03701 0.00134 0.00143
Si16 -0.00027 0.00007 -0.00112
Si17 0.00326 0.00026 -0.00048
Si18 -0.13651 0.00036 0.00233
Si19 0.00129 0.00369 -0.00281
Si20 0.00005 -0.00109 0.00333
Si21 0.00012 0.00137 0.00314
Si22 -0.00017 -0.00152 -0.00058
Si23 -0.00035 -0.00103 0.00121
Si24 -0.00007 -0.00089 -0.00244
Ni1 -0.00013 -0.00049 0.00042
Ni2 0.00004 0.00056 0.00017
Ni3 0.00006 0.00045 -0.00042
Ni4 0.00004 -0.00131 0.00055
Ni5 0.00008 -0.00064 -0.00124
Ni6 0.00007 0.00013 0.00247
Ni7 -0.00016 -0.00050 0.00298
Ni8 0.00011 0.00114 -0.00134
Ni9 0.00013 0.00071 0.00065
Ni10 -0.00042 0.00067 0.00189
Ni11 -0.00011 -0.00063 0.00447
Ni12 0.00014 0.00013 0.00273
Ni13 0.00089 -0.00042 0.00034
Ni14 0.07926 -0.00088 -0.00099
Ni15 0.00007 -0.00089 -0.00056
Ni16 0.00059 0.00001 -0.00080
Ni17 -0.00206 -0.00019 -0.00166
Ni18 -0.00127 0.00054 0.00089
Ni19 -0.00015 -0.00113 0.00165
Ni20 0.00002 0.00082 -0.00375
Ni21 -0.00217 -0.00063 0.00058
Ni22 0.00151 0.00122 -0.00022
Ni23 -0.00005 -0.00127 -0.00506
Ni24 0.00043 0.00052 -0.00450
In1 -0.00016 -0.00117 0.00036
In2 0.00023 0.00089 -0.00073
In3 0.00027 -0.00029 0.00080
In4 0.00000 0.00350 -0.00338
In5 -0.00006 0.00056 -0.00082
In6 -0.00007 -0.00197 0.00169
In7 0.00003 0.00110 0.00111
In8 0.00010 -0.00002 0.00019
In9 0.01716 -0.00091 -0.00018
In10 -0.00241 0.00082 -0.00012
In11 0.00000 0.00006 -0.00003
In12 0.00016 0.00448 0.00251
In13 0.00014 -0.00351 -0.00827
In14 0.00008 -0.00369 0.00310
In15 -0.00012 -0.00017 0.00013
In16 -0.00023 -0.00119 0.00535

Si18 moved by -0.01500 0.00000 0.00000
Si1 -0.00008 0.00269 -0.00246
Si2 0.00019 -0.00218 0.00132
Si3 -0.00005 0.00031 0.00059
Si4 0.00007 -0.00054 -0.00275
Si5 -0.00016 0.00103 -0.00154
Si6 0.00005 0.00033 0.00071
Si7 0.00017 0.00246 -0.00454
Si8 -0.00011 -0.00382 0.00245
Si9 0.00002 0.00164 0.00066
Si10 -0.00008 -0.00074 -0.00101
Si11 -0.00004 0.00116 0.00136
Si12 0.00009 0.00078 -0.00104
Si13 -0.00052 0.00041 -0.00070
Si14 -0.00309 -0.00251 0.00199
Si15 -0.03704 0.00130 0.00144
Si16 0.00039 0.00010 -0.00113
Si17 -0.00336 0.00023 -0.00045
Si18 0.13653 0.00037 0.00241
Si19 -0.00110 0.00367 -0.00282
Si20 -0.00005 -0.00108 0.00334
Si21 0.00014 0.00136 0.00313
Si22 0.00009 -0.00151 -0.00057
Si23 0.00016 -0.00101 0.00119
Si24 0.00000 -0.00090 -0.00243
Ni1 -0.00013 -0.00049 0.00043
Ni2 0.00005 0.00056 0.00016
Ni3 0.00007 0.00045 -0.00041
Ni4 0.00004 -0.00130 0.00054
Ni5 0.00009 -0.00064 -0.00125
Ni6 0.00002 0.00012 0.00246
Ni7 -0.00018 -0.00051 0.00300
Ni8 0.00011 0.00114 -0.00134
Ni9 0.00013 0.00070 0.00065
Ni10 -0.00042 0.00068 0.00190
Ni11 -0.00008 -0.00063 0.00446
Ni12 0.00015 0.00013 0.00275
Ni13 -0.00113 -0.00041 0.00035
Ni14 -0.07913 -0.00091 -0.00108
Ni15 -0.00030 -0.00090 -0.00057
Ni16 0.00019 0.00003 -0.00082
Ni17 0.00210 -0.00016 -0.00165
Ni18 0.00121 0.00055 0.00086
Ni19 -0.00003 -0.00113 0.00164
Ni20 -0.00014 0.00081 -0.00375
Ni21 0.00208 -0.00063 0.00057
Ni22 -0.00163 0.00121 -0.00021
Ni23 -0.00017 -0.00126 -0.00506
Ni24 -0.00032 0.00053 -0.00449
In1 -0.00016 -0.00116 0.00035
In2 0.00020 0.00088 -0.00072
In3 -0.00017 -0.00031 0.00080
In4 -0.00005 0.00350 -0.00337
In5 -0.00006 0.00056 -0.00081
In6 -0.00004 -0.00196 0.00170
In7 0.00002 0.00110 0.00110
In8 0.00016 -0.00001 0.00020
In9 -0.01733 -0.00089 -0.00022
In10 0.00259 0.00082 -0.00009
In11 0.00003 0.00004 -0.00003
In12 0.00013 0.00446 0.00252
In13 0.00003 -0.00350 -0.00828
In14 0.00000 -0.00368 0.00310
In15 -0.00002 -0.00014 0.00013
In16 -0.00013 -0.00120 0.00536

Si18 moved by 0.00000 0.01500 -0.00001
Si1 -0.00008 0.00270 -0.00251
Si2 0.00020 -0.00221 0.00135
Si3 -0.00003 0.00033 0.00059
Si4 0.00007 -0.00058 -0.00272
Si5 -0.00017 0.00101 -0.00157
Si6 0.00005 0.00027 0.00074
Si7 0.00017 0.00251 -0.00454
Si8 -0.00011 -0.00379 0.00244
Si9 0.00001 0.00163 0.00069
Si10 -0.00010 -0.00079 -0.00098
Si11 -0.00004 0.00115 0.00139
Si12 0.00010 0.00070 -0.00090
Si13 -0.00009 0.00001 -0.00101
Si14 0.00007 0.00101 0.01115
Si15 0.00000 0.02311 -0.01199
Si16 0.00006 0.00028 -0.00079
Si17 -0.00003 0.00184 -0.00186
Si18 -0.00003 -0.17454 -0.01756
Si19 0.00009 0.00351 -0.00363
Si20 0.00000 -0.00114 0.00343
Si21 0.00013 0.00149 0.00321
Si22 -0.00003 -0.00154 -0.00005
Si23 -0.00010 -0.00073 0.00131
Si24 -0.00005 -0.00082 -0.00252
Ni1 -0.00012 -0.00053 0.00046
Ni2 0.00005 0.00057 0.00013
Ni3 0.00007 0.00044 -0.00037
Ni4 0.00004 -0.00124 0.00049
Ni5 0.00009 -0.00063 -0.00129
Ni6 0.00004 0.00013 0.00243
Ni7 -0.00017 -0.00054 0.00306
Ni8 0.00011 0.00116 -0.00131
Ni9 0.00013 0.00069 0.00068
Ni10 -0.00042 0.00071 0.00183
Ni11 -0.00009 -0.00060 0.00429
Ni12 0.00013 0.00012 0.00264
Ni13 -0.00011 0.00034 0.00027
Ni14 0.00011 0.03006 0.02316
Ni15 -0.00011 -0.00077 -0.00085
Ni16 0.00039 -0.00012 -0.00065
Ni17 0.00001 0.09463 -0.00760
Ni18 -0.00004 -0.00003 0.00074
Ni19 -0.00009 -0.00144 0.00104
Ni20 -0.00006 0.00074 -0.00419
Ni21 -0.00004 0.00141 0.00261
Ni22 -0.00007 0.00282 -0.00033
Ni23 -0.00010 -0.00119 -0.00473
Ni24 0.00006 0.00065 -0.00462
In1 -0.00016 -0.00117 0.00041
In2 0.00022 0.00091 -0.00074
In3 0.00005 -0.00037 0.00091
In4 -0.00002 0.00348 -0.00325
In5 -0.00006 0.00054 -0.00075
In6 -0.00005 -0.00202 0.00170
In7 0.00002 0.00112 0.00116
In8 0.00013 -0.00002 0.00023
In9 -0.00009 0.01274 -0.01407
In10 0.00008 0.00609 0.02030
In11 0.00001 0.00004 -0.00002
In12 0.00015 0.00449 0.00237
In13 0.00008 -0.00351 -0.00832
In14 0.00004 -0.00371 0.00302
In15 -0.00007 -0.00021 0.00010
In16 -0.00017 -0.00124 0.00537

Si18 moved by 0.00000 -0.01500 0.00001
Si1 -0.00007 0.00268 -0.00242
Si2 0.00019 -0.00216 0.00130
Si3 -0.00004 0.00030 0.00057
Si4 0.00007 -0.00052 -0.00277
Si5 -0.00019 0.00107 -0.00153
Si6 0.00005 0.00038 0.00068
Si7 0.00017 0.00243 -0.00453
Si8 -0.00010 -0.00386 0.00244
Si9 0.00000 0.00167 0.00064
Si10 -0.00009 -0.00070 -0.00103
Si11 -0.00003 0.00116 0.00135
Si12 0.00010 0.00088 -0.00120
Si13 -0.00009 0.00082 -0.00039
Si14 0.00008 -0.00582 -0.00738
Si15 -0.00003 -0.02191 0.01548
Si16 0.00006 -0.00011 -0.00148
Si17 -0.00007 -0.00133 0.00094
Si18 0.00004 0.16990 0.01970
Si19 0.00010 0.00378 -0.00205
Si20 0.00000 -0.00105 0.00323
Si21 0.00012 0.00124 0.00306
Si22 -0.00004 -0.00148 -0.00115
Si23 -0.00009 -0.00132 0.00107
Si24 -0.00002 -0.00097 -0.00234
Ni1 -0.00014 -0.00046 0.00039
Ni2 0.00005 0.00055 0.00020
Ni3 0.00006 0.00045 -0.00047
Ni4 0.00003 -0.00136 0.00059
Ni5 0.00008 -0.00065 -0.00121
Ni6 0.00005 0.00013 0.00249
Ni7 -0.00017 -0.00048 0.00294
Ni8 0.00011 0.00112 -0.00137
Ni9 0.00013 0.00072 0.00062
Ni10 -0.00042 0.00064 0.00195
Ni11 -0.00010 -0.00067 0.00464
Ni12 0.00015 0.00014 0.00283
Ni13 -0.00012 -0.00118 0.00045
Ni14 0.00003 -0.02903 -0.02306
Ni15 -0.00012 -0.00102 -0.00028
Ni16 0.00040 0.00015 -0.00095
Ni17 0.00003 -0.09165 0.00411
Ni18 -0.00002 0.00111 0.00093
Ni19 -0.00008 -0.00084 0.00232
Ni20 -0.00006 0.00090 -0.00333
Ni21 -0.00005 -0.00268 -0.00153
Ni22 -0.00006 -0.00032 -0.00008
Ni23 -0.00012 -0.00134 -0.00537
Ni24 0.00006 0.00041 -0.00436
In1 -0.00016 -0.00117 0.00030
In2 0.00021 0.00087 -0.00071
In3 0.00006 -0.00022 0.00066
In4 -0.00003 0.00351 -0.00351
In5 -0.00006 0.00058 -0.00088
In6 -0.00006 -0.00192 0.00169
In7 0.00003 0.00107 0.00105
In8 0.00013 -0.00001 0.00016
In9 -0.00008 -0.01392 0.01336
In10 0.00009 -0.00460 -0.01982
In11 0.00002 0.00008 -0.00005
In12 0.00014 0.00446 0.00266
In13 0.00009 -0.00351 -0.00824
In14 0.00004 -0.00367 0.00318
In15 -0.00007 -0.00010 0.00016
In16 -0.00019 -0.00115 0.00533

Si18 moved by 0.00051 0.00049 0.01498
Si1 -0.00008 0.00267 -0.00235
Si2 0.00020 -0.00216 0.00132
Si3 -0.00004 0.00031 0.00058
Si4 0.00007 -0.00051 -0.00271
Si5 -0.00018 0.00102 -0.00158
Si6 0.00005 0.00034 0.00066
Si7 0.00016 0.00249 -0.00449
Si8 -0.00010 -0.00379 0.00249
Si9 0.00000 0.00163 0.00068
Si10 -0.00009 -0.00075 -0.00104
Si11 -0.00003 0.00116 0.00132
Si12 0.00011 0.00084 -0.00122
Si13 -0.00007 0.00001 -0.00124
Si14 0.00018 0.00399 0.02428
Si15 0.00119 -0.01691 0.01641
Si16 0.00006 0.00114 0.00142
Si17 0.00005 -0.00119 0.00553
Si18 -0.00454 -0.02515 -0.10620
Si19 0.00014 0.00441 -0.00146
Si20 0.00001 -0.00095 0.00309
Si21 0.00012 0.00133 0.00354
Si22 -0.00005 -0.00143 0.00055
Si23 -0.00010 -0.00088 0.00027
Si24 -0.00002 -0.00105 -0.00250
Ni1 -0.00013 -0.00046 0.00025
Ni2 0.00005 0.00059 0.00018
Ni3 0.00006 0.00045 -0.00050
Ni4 0.00004 -0.00138 0.00056
Ni5 0.00008 -0.00065 -0.00119
Ni6 0.00005 0.00010 0.00254
Ni7 -0.00017 -0.00046 0.00295
Ni8 0.00012 0.00117 -0.00133
Ni9 0.00013 0.00070 0.00061
Ni10 -0.00042 0.00065 0.00192
Ni11 -0.00010 -0.00062 0.00455
Ni12 0.00014 0.00013 0.00277
Ni13 -0.00009 -0.00058 -0.00185
Ni14 0.00269 0.01916 0.02019
Ni15 -0.00011 -0.00062 -0.00053
Ni16 0.00039 0.00008 -0.00030
Ni17 -0.00003 0.01104 -0.00398
Ni18 -0.00006 -0.00013 -0.00757
Ni19 -0.00008 -0.00251 0.00346
Ni20 -0.00006 0.00050 -0.00384
Ni21 -0.00012 0.00035 -0.00150
Ni22 0.00000 0.00232 0.00628
Ni23 -0.00011 -0.00133 -0.00538
Ni24 0.00006 0.00067 -0.00551
In1 -0.00016 -0.00114 0.00034
In2 0.00021 0.00088 -0.00069
In3 0.00007 -0.00078 0.00039
In4 -0.00002 0.00356 -0.00345
In5 -0.00006 0.00057 -0.00074
In6 -0.00006 -0.00197 0.00172
In7 0.00002 0.00107 0.00111
In8 0.00012 0.00001 0.00031
In9 0.00052 -0.01282 0.00948
In10 -0.00001 0.01881 0.03862
In11 0.00002 -0.00015 -0.00025
In12 0.00015 0.00445 0.00265
In13 0.00008 -0.00354 -0.00846
In14 0.00003 -0.00348 0.00320
In15 -0.00008 0.00003 0.00038
In16 -0.00018 -0.00125 0.00527

Si18 moved by -0.00051 -0.00049 -0.01498
Si1 -0.00008 0.00270 -0.00257
Si2 0.00019 -0.00221 0.00133
Si3 -0.00003 0.00032 0.00057
Si4 0.00007 -0.00059 -0.00277
Si5 -0.00018 0.00105 -0.00152
Si6 0.00004 0.00031 0.00075
Si7 0.00018 0.00245 -0.00459
Si8 -0.00010 -0.00386 0.00240
Si9 0.00001 0.00167 0.00065
Si10 -0.00010 -0.00075 -0.00098
Si11 -0.00004 0.00115 0.00142
Si12 0.00009 0.00074 -0.00086
Si13 -0.00011 0.00084 -0.00018
Si14 -0.00003 -0.00958 -0.02117
Si15 -0.00131 0.01865 -0.01210
Si16 0.00007 -0.00098 -0.00373
Si17 -0.00014 0.00169 -0.00633
Si18 0.00480 0.02346 0.10545
Si19 0.00005 0.00298 -0.00428
Si20 -0.00001 -0.00123 0.00357
Si21 0.00013 0.00140 0.00272
Si22 -0.00002 -0.00162 -0.00172
Si23 -0.00009 -0.00114 0.00212
Si24 -0.00005 -0.00075 -0.00237
Ni1 -0.00013 -0.00052 0.00059
Ni2 0.00005 0.00053 0.00015
Ni3 0.00006 0.00045 -0.00033
Ni4 0.00004 -0.00122 0.00052
Ni5 0.00009 -0.00063 -0.00130
Ni6 0.00004 0.00015 0.00238
Ni7 -0.00017 -0.00056 0.00305
Ni8 0.00010 0.00110 -0.00136
Ni9 0.00013 0.00071 0.00069
Ni10 -0.00042 0.00070 0.00186
Ni11 -0.00009 -0.00064 0.00437
Ni12 0.00014 0.00013 0.00271
Ni13 -0.00015 -0.00025 0.00255
Ni14 -0.00276 -0.01857 -0.01955
Ni15 -0.00012 -0.00118 -0.00060
Ni16 0.00039 -0.00002 -0.00131
Ni17 0.00007 -0.01143 0.00091
Ni18 0.00000 0.00122 0.00935
Ni19 -0.00009 0.00025 -0.00013
Ni20 -0.00006 0.00114 -0.00365
Ni21 0.00003 -0.00156 0.00256
Ni22 -0.00012 0.00016 -0.00669
Ni23 -0.00010 -0.00120 -0.00472
Ni24 0.00006 0.00037 -0.00345
In1 -0.00016 -0.00120 0.00037
In2 0.00022 0.00090 -0.00075
In3 0.00004 0.00019 0.00121
In4 -0.00003 0.00344 -0.00331
In5 -0.00006 0.00056 -0.00090
In6 -0.00005 -0.00197 0.00167
In7 0.00003 0.00113 0.00110
In8 0.00014 -0.00005 0.00009
In9 -0.00065 0.01120 -0.01042
In10 0.00017 -0.01595 -0.03632
In11 0.00001 0.00026 0.00019
In12 0.00014 0.00450 0.00239
In13 0.00009 -0.00347 -0.00810
In14 0.00005 -0.00389 0.00300
In15 -0.00006 -0.00034 -0.00012
In16 -0.00018 -0.00115 0.00543

Si19 moved by 0.01500 0.00000 0.00000
Si1 -0.00010 0.00269 -0.00246
Si2 0.00019 -0.00218 0.00133
Si3 -0.00004 0.00031 0.00058
Si4 0.00009 -0.00055 -0.00274
Si5 -0.00018 0.00103 -0.00155
Si6 0.00005 0.00033 0.00070
Si7 0.00016 0.00247 -0.00454
Si8 -0.00011 -0.00382 0.00244
Si9 0.00002 0.00165 0.00066
Si10 -0.00009 -0.00075 -0.00101
Si11 -0.00004 0.00115 0.00136
Si12 0.00007 0.00079 -0.00104
Si13 -0.00011 0.00041 -0.00069
Si14 0.01947 -0.00253 0.00210
Si15 0.00110 0.00055 0.00211
Si16 0.00008 0.00009 -0.00112
Si17 -0.00006 0.00025 -0.00048
Si18 0.00120 -0.00088 0.00058
Si19 -0.19607 0.00347 -0.00352
Si20 -0.00013 -0.00109 0.00333
Si21 0.00020 0.00136 0.00314
Si22 0.00448 -0.00152 -0.00063
Si23 0.00386 -0.00106 0.00118
Si24 -0.00005 -0.00090 -0.00243
Ni1 -0.00012 -0.00050 0.00043
Ni2 0.00004 0.00056 0.00016
Ni3 0.00006 0.00045 -0.00042
Ni4 0.00007 -0.00130 0.00055
Ni5 0.00009 -0.00065 -0.00124
Ni6 0.00003 0.00013 0.00246
Ni7 -0.00017 -0.00050 0.00300
Ni8 0.00010 0.00114 -0.00134
Ni9 0.00014 0.00070 0.00065
Ni10 -0.00042 0.00067 0.00189
Ni11 -0.00006 -0.00063 0.00446
Ni12 0.00014 0.00013 0.00274
Ni13 -0.00013 -0.00042 0.00032
Ni14 0.00076 0.00063 0.00039
Ni15 -0.00008 -0.00089 -0.00057
Ni16 0.00045 0.00002 -0.00081
Ni17 0.00082 0.00000 -0.00167
Ni18 -0.00007 0.00053 0.00085
Ni19 0.04039 -0.00128 0.00029
Ni20 -0.00001 0.00082 -0.00375
Ni21 0.07383 0.00112 0.00179
Ni22 0.04727 -0.00009 0.00060
Ni23 -0.00010 -0.00126 -0.00506
Ni24 0.00166 0.00052 -0.00451
In1 -0.00016 -0.00117 0.00036
In2 0.00022 0.00089 -0.00072
In3 0.00048 -0.00029 0.00077
In4 0.00004 0.00350 -0.00338
In5 -0.00005 0.00057 -0.00081
In6 -0.00006 -0.00196 0.00169
In7 0.00003 0.00109 0.00110
In8 0.00014 -0.00003 0.00020
In9 0.00042 -0.00061 -0.00056
In10 0.00002 0.00083 0.00004
In11 -0.00009 0.00005 -0.00003
In12 0.00015 0.00448 0.00251
In13 0.00006 -0.00351 -0.00827
In14 0.00029 -0.00369 0.00310
In15 0.00003 -0.00014 0.00013
In16 -0.00019 -0.00120 0.00536

Si19 moved by -0.01500 0.00000 0.00000
Si1 -0.00006 0.00269 -0.00246
Si2 0.00019 -0.00219 0.00132
Si3 -0.00003 0.00032 0.00057
Si4 0.00005 -0.00055 -0.00274
Si5 -0.00018 0.00104 -0.00154
Si6 0.00004 0.00033 0.00071
Si7 0.00017 0.00248 -0.00454
Si8 -0.00009 -0.00383 0.00244
Si9 0.00000 0.00165 0.00066
Si10 -0.00009 -0.00075 -0.00100
Si11 -0.00004 0.00115 0.00137
Si12 0.00012 0.00079 -0.00104
Si13 -0.00007 0.00041 -0.00071
Si14 -0.01932 -0.00255 0.00211
Si15 -0.00113 0.00055 0.00210
Si16 0.00005 0.00009 -0.00113
Si17 -0.00005 0.00025 -0.00048
Si18 -0.00119 -0.00087 0.00057
Si19 0.19625 0.00348 -0.00337
Si20 0.00013 -0.00109 0.00334
Si21 0.00005 0.00136 0.00314
Si22 -0.00455 -0.00151 -0.00063
Si23 -0.00405 -0.00105 0.00118
Si24 -0.00002 -0.00090 -0.00244
Ni1 -0.00014 -0.00049 0.00042
Ni2 0.00006 0.00056 0.00017
Ni3 0.00007 0.00045 -0.00042
Ni4 0.00001 -0.00130 0.00054
Ni5 0.00008 -0.00064 -0.00125
Ni6 0.00006 0.00013 0.00246
Ni7 -0.00017 -0.00051 0.00299
Ni8 0.00012 0.00114 -0.00134
Ni9 0.00012 0.00070 0.00065
Ni10 -0.00042 0.00067 0.00189
Ni11 -0.00013 -0.00063 0.00447
Ni12 0.00014 0.00013 0.00273
Ni13 -0.00011 -0.00043 0.00034
Ni14 -0.00063 0.00062 0.00039
Ni15 -0.00015 -0.00089 -0.00057
Ni16 0.00034 0.00002 -0.00080
Ni17 -0.00078 0.00000 -0.00166
Ni18 0.00001 0.00054 0.00086
Ni19 -0.04056 -0.00128 0.00020
Ni20 -0.00011 0.00082 -0.00376
Ni21 -0.07391 0.00109 0.00174
Ni22 -0.04739 -0.00006 0.00059
Ni23 -0.00011 -0.00127 -0.00506
Ni24 -0.00155 0.00052 -0.00451
In1 -0.00017 -0.00117 0.00036
In2 0.00021 0.00088 -0.00072
In3 -0.00037 -0.00030 0.00077
In4 -0.00009 0.00350 -0.00338
In5 -0.00006 0.00056 -0.00081
In6 -0.00004 -0.00197 0.00169
In7 0.00002 0.00110 0.00111
In8 0.00012 -0.00001 0.00019
In9 -0.00059 -0.00061 -0.00054
In10 0.00016 0.00083 0.00004
In11 0.00012 0.00005 -0.00003
In12 0.00014 0.00447 0.00252
In13 0.00011 -0.00351 -0.00828
In14 -0.00022 -0.00369 0.00310
In15 -0.00017 -0.00016 0.00013
In16 -0.00018 -0.00119 0.00535

Si19 moved by 0.00000 0.01500 -0.00001
Si1 -0.00007 0.00263 -0.00241
Si2 0.00019 -0.00217 0.00127
Si3 -0.00004 0.00029 0.00057
Si4 0.00007 -0.00053 -0.00276
Si5 -0.00019 0.00108 -0.00152
Si6 0.00005 0.00035 0.00076
Si7 0.00016 0.00247 -0.00451
Si8 -0.00010 -0.00376 0.00236
Si9 0.00000 0.00167 0.00063
Si10 -0.00009 -0.00073 -0.00101
Si11 -0.00003 0.00112 0.00131
Si12 0.00010 0.00078 -0.00121
Si13 -0.00009 0.00041 -0.00074
Si14 0.00008 0.01744 0.01068
Si15 -0.00002 -0.00127 0.00252
Si16 0.00006 0.00002 -0.00112
Si17 -0.00006 0.00013 -0.00033
Si18 0.00001 -0.00095 0.00129
Si19 0.00007 -0.07898 -0.02706
Si20 0.00000 -0.00111 0.00344
Si21 0.00012 0.00134 0.00321
Si22 -0.00002 0.00878 0.00031
Si23 -0.00010 0.00228 0.00619
Si24 -0.00003 -0.00100 -0.00237
Ni1 -0.00013 -0.00041 0.00030
Ni2 0.00006 0.00053 0.00017
Ni3 0.00006 0.00049 -0.00039
Ni4 0.00003 -0.00141 0.00063
Ni5 0.00009 -0.00062 -0.00124
Ni6 0.00004 0.00012 0.00246
Ni7 -0.00017 -0.00047 0.00302
Ni8 0.00011 0.00105 -0.00133
Ni9 0.00012 0.00071 0.00066
Ni10 -0.00041 0.00068 0.00188
Ni11 -0.00010 -0.00060 0.00463
Ni12 0.00014 0.00012 0.00274
Ni13 -0.00011 -0.00041 0.00054
Ni14 0.00006 0.00006 0.00064
Ni15 -0.00012 -0.00094 -0.00050
Ni16 0.00039 0.00017 -0.00099
Ni17 0.00003 0.00052 -0.00175
Ni18 -0.00003 0.00054 0.00090
Ni19 -0.00008 0.00131 0.00116
Ni20 -0.00005 0.00084 -0.00375
Ni21 -0.00004 0.02635 0.01725
Ni22 -0.00005 0.02400 -0.00836
Ni23 -0.00011 -0.00119 -0.00514
Ni24 0.00007 -0.00011 -0.00494
In1 -0.00017 -0.00117 0.00032
In2 0.00022 0.00088 -0.00071
In3 0.00005 -0.00112 0.00048
In4 -0.00003 0.00345 -0.00333
In5 -0.00005 0.00062 -0.00097
In6 -0.00005 -0.00196 0.00172
In7 0.00003 0.00108 0.00116
In8 0.00013 0.00011 0.00020
In9 -0.00008 -0.00030 -0.00099
In10 0.00009 0.00042 -0.00011
In11 0.00001 -0.00012 -0.00013
In12 0.00013 0.00446 0.00249
In13 0.00009 -0.00345 -0.00826
In14 0.00004 -0.00376 0.00330
In15 -0.00007 0.00042 0.00136
In16 -0.00018 -0.00118 0.00535

Si19 moved by 0.00000 -0.01500 0.00001
Si1 -0.00009 0.00276 -0.00251
Si2 0.00020 -0.00221 0.00138
Si3 -0.00003 0.00034 0.00058
Si4 0.00008 -0.00057 -0.00273
Si5 -0.00017 0.00100 -0.00158
Si6 0.00004 0.00031 0.00065
Si7 0.00017 0.00248 -0.00457
Si8 -0.00011 -0.00390 0.00252
Si9 0.00001 0.00163 0.00069
Si10 -0.00010 -0.00076 -0.00100
Si11 -0.00004 0.00119 0.00143
Si12 0.00009 0.00080 -0.00088
Si13 -0.00009 0.00041 -0.00068
Si14 0.00007 -0.02218 -0.00575
Si15 -0.00001 0.00230 0.00160
Si16 0.00006 0.00016 -0.00114
Si17 -0.00004 0.00037 -0.00062
Si18 0.00000 -0.00068 -0.00015
Si19 0.00012 0.08623 0.01942
Si20 0.00000 -0.00106 0.00324
Si21 0.00013 0.00139 0.00308
Si22 -0.00005 -0.01184 -0.00168
Si23 -0.00009 -0.00435 -0.00390
Si24 -0.00004 -0.00080 -0.00250
Ni1 -0.00013 -0.00058 0.00054
Ni2 0.00004 0.00059 0.00016
Ni3 0.00006 0.00041 -0.00044
Ni4 0.00005 -0.00119 0.00046
Ni5 0.00008 -0.00067 -0.00125
Ni6 0.00005 0.00013 0.00246
Ni7 -0.00017 -0.00055 0.00297
Ni8 0.00011 0.00122 -0.00135
Ni9 0.00014 0.00070 0.00064
Ni10 -0.00042 0.00067 0.00190
Ni11 -0.00009 -0.00066 0.00430
Ni12 0.00014 0.00014 0.00273
Ni13 -0.00013 -0.00045 0.00013
Ni14 0.00007 0.00114 0.00017
Ni15 -0.00011 -0.00084 -0.00064
Ni16 0.00039 -0.00014 -0.00063
Ni17 0.00001 -0.00049 -0.00150
Ni18 -0.00003 0.00054 0.00083
Ni19 -0.00010 -0.00363 0.00230
Ni20 -0.00007 0.00080 -0.00376
Ni21 -0.00004 -0.02722 -0.01542
Ni22 -0.00007 -0.02212 0.00860
Ni23 -0.00011 -0.00134 -0.00497
Ni24 0.00005 0.00132 -0.00428
In1 -0.00016 -0.00117 0.00039
In2 0.00021 0.00089 -0.00073
In3 0.00006 0.00052 0.00110
In4 -0.00002 0.00355 -0.00343
In5 -0.00006 0.00050 -0.00067
In6 -0.00006 -0.00198 0.00167
In7 0.00002 0.00112 0.00106
In8 0.00013 -0.00014 0.00020
In9 -0.00009 -0.00094 -0.00011
In10 0.00009 0.00125 0.00019
In11 0.00002 0.00022 0.00007
In12 0.00015 0.00449 0.00253
In13 0.00008 -0.00357 -0.00829
In14 0.00004 -0.00363 0.00292
In15 -0.00007 -0.00073 -0.00109
In16 -0.00018 -0.00121 0.00535

Si19 moved by 0.00051 0.00049 0.01498
Si1 -0.00008 0.00265 -0.00238
Si2 0.00020 -0.00217 0.00131
Si3 -0.00004 0.00032 0.00060
Si4 0.00007 -0.00056 -0.00273
Si5 -0.00018 0.00103 -0.00147
Si6 0.00005 0.00031 0.00071
Si7 0.00016 0.00247 -0.00453
Si8 -0.00010 -0.00390 0.00226
Si9 0.00000 0.00164 0.00064
Si10 -0.00009 -0.00078 -0.00099
Si11 -0.00004 0.00114 0.00141
Si12 0.00010 0.00098 -0.00128
Si13 -0.00009 0.00020 -0.00071
Si14 0.00074 0.00653 0.00859
Si15 0.00002 0.00073 0.01276
Si16 0.00007 0.00023 -0.00113
Si17 -0.00005 0.00022 -0.00075
Si18 0.00005 -0.00167 0.00202
Si19 -0.00669 -0.02254 -0.09917
Si20 -0.00001 -0.00083 0.00358
Si21 0.00013 0.00138 0.00317
Si22 0.00012 0.00096 -0.00670
Si23 0.00003 0.00548 0.02097
Si24 -0.00004 -0.00097 -0.00260
Ni1 -0.00014 -0.00050 0.00032
Ni2 0.00005 0.00055 0.00015
Ni3 0.00007 0.00045 -0.00037
Ni4 0.00004 -0.00119 0.00062
Ni5 0.00008 -0.00064 -0.00128
Ni6 0.00005 0.00016 0.00242
Ni7 -0.00017 -0.00056 0.00302
Ni8 0.00011 0.00123 -0.00121
Ni9 0.00013 0.00070 0.00068
Ni10 -0.00042 0.00070 0.00186
Ni11 -0.00010 -0.00054 0.00469
Ni12 0.00014 0.00016 0.00271
Ni13 -0.00012 -0.00031 -0.00021
Ni14 0.00009 -0.00037 0.00277
Ni15 -0.00012 -0.00088 -0.00078
Ni16 0.00040 -0.00010 -0.00072
Ni17 0.00005 -0.00029 -0.00107
Ni18 -0.00003 0.00034 0.00095
Ni19 0.00123 0.00429 0.02462
Ni20 -0.00005 0.00087 -0.00377
Ni21 0.00258 0.01301 0.01359
Ni22 0.00158 -0.00619 0.01292
Ni23 -0.00011 -0.00121 -0.00494
Ni24 0.00012 -0.00280 0.00326
In1 -0.00016 -0.00120 0.00037
In2 0.00022 0.00091 -0.00068
In3 0.00007 0.00004 0.00456
In4 -0.00002 0.00387 -0.00386
In5 -0.00005 0.00061 -0.00107
In6 -0.00006 -0.00202 0.00173
In7 0.00004 0.00115 0.00107
In8 0.00013 -0.00009 0.00028
In9 -0.00007 -0.00035 -0.00017
In10 0.00008 0.00102 0.00001
In11 0.00001 0.00017 0.00069
In12 0.00014 0.00451 0.00255
In13 0.00008 -0.00353 -0.00840
In14 0.00004 -0.00411 0.00316
In15 -0.00007 0.00045 0.00063
In16 -0.00018 -0.00117 0.00530

Si19 moved by -0.00051 -0.00049 -0.01498
Si1 -0.00008 0.00273 -0.00255
Si2 0.00019 -0.00221 0.00134
Si3 -0.00003 0.00031 0.00056
Si4 0.00007 -0.00054 -0.00276
Si5 -0.00018 0.00104 -0.00162
Si6 0.00005 0.00035 0.00071
Si7 0.00017 0.00248 -0.00455
Si8 -0.00010 -0.00375 0.00263
Si9 0.00001 0.00166 0.00069
Si10 -0.00010 -0.00072 -0.00102
Si11 -0.00003 0.00117 0.00133
Si12 0.00009 0.00061 -0.00079
Si13 -0.00009 0.00063 -0.00073
Si14 -0.00058 -0.01100 -0.00458
Si15 -0.00005 0.00027 -0.00854
Si16 0.00006 -0.00005 -0.00112
Si17 -0.00005 0.00027 -0.00021
Si18 -0.00004 -0.00007 -0.00089
Si19 0.00680 0.02941 0.09664
Si20 0.00000 -0.00134 0.00306
Si21 0.00013 0.00135 0.00310
Si22 -0.00020 -0.00406 0.00583
Si23 -0.00023 -0.00796 -0.01941
Si24 -0.00003 -0.00082 -0.00226
Ni1 -0.00012 -0.00049 0.00053
Ni2 0.00005 0.00057 0.00017
Ni3 0.00006 0.00045 -0.00047
Ni4 0.00004 -0.00141 0.00046
Ni5 0.00009 -0.00064 -0.00122
Ni6 0.00005 0.00009 0.00250
Ni7 -0.00017 -0.00045 0.00297
Ni8 0.00010 0.00104 -0.00149
Ni9 0.00013 0.00071 0.00062
Ni10 -0.00042 0.00064 0.00193
Ni11 -0.00009 -0.00072 0.00422
Ni12 0.00014 0.00010 0.00276
Ni13 -0.00011 -0.00055 0.00091
Ni14 0.00004 0.00154 -0.00176
Ni15 -0.00011 -0.00091 -0.00035
Ni16 0.00039 0.00013 -0.00087
Ni17 -0.00001 0.00030 -0.00216
Ni18 -0.00003 0.00074 0.00078
Ni19 -0.00161 -0.00677 -0.02261
Ni20 -0.00006 0.00076 -0.00373
Ni21 -0.00249 -0.01399 -0.01264
Ni22 -0.00160 0.00853 -0.01339
Ni23 -0.00011 -0.00132 -0.00517
Ni24 0.00000 0.00454 -0.01350
In1 -0.00016 -0.00114 0.00035
In2 0.00021 0.00087 -0.00077
In3 0.00004 -0.00062 -0.00310
In4 -0.00003 0.00312 -0.00289
In5 -0.00006 0.00051 -0.00057
In6 -0.00005 -0.00191 0.00166
In7 0.00002 0.00105 0.00114
In8 0.00013 0.00005 0.00011
In9 -0.00010 -0.00088 -0.00096
In10 0.00009 0.00064 0.00006
In11 0.00002 -0.00006 -0.00076
In12 0.00014 0.00444 0.00248
In13 0.00009 -0.00349 -0.00816
In14 0.00004 -0.00326 0.00302
In15 -0.00008 -0.00077 -0.00040
In16 -0.00018 -0.00122 0.00541

Si20 moved by 0.01500 0.00000 0.00000
Si1 -0.00009 0.00270 -0.00246
Si2 0.00020 -0.00219 0.00132
Si3 -0.00002 0.00032 0.00057
Si4 0.00007 -0.00056 -0.00274
Si5 -0.00018 0.00104 -0.00155
Si6 0.00006 0.00033 0.00071
Si7 0.00016 0.00247 -0.00453
Si8 -0.00011 -0.00383 0.00244
Si9 0.00001 0.00165 0.00066
Si10 -0.00011 -0.00075 -0.00100
Si11 -0.00001 0.00115 0.00138
Si12 0.00010 0.00079 -0.00104
Si13 0.01941 0.00046 -0.00081
Si14 0.00004 -0.00250 0.00200
Si15 0.00000 0.00055 0.00206
Si16 0.00096 0.00009 -0.00116
Si17 0.00134 0.00026 -0.00046
Si18 0.00006 -0.00087 0.00060
Si19 -0.00003 0.00367 -0.00284
Si20 -0.19619 -0.00097 0.00388
Si21 0.00441 0.00136 0.00318
Si22 0.00005 -0.00153 -0.00058
Si23 -0.00015 -0.00101 0.00119
Si24 0.00314 -0.00086 -0.00242
Ni1 -0.00013 -0.00049 0.00042
Ni2 0.00006 0.00055 0.00017
Ni3 0.00007 0.00045 -0.00042
Ni4 0.00004 -0.00130 0.00054
Ni5 0.00008 -0.00064 -0.00125
Ni6 0.00005 0.00013 0.00246
Ni7 -0.00020 -0.00051 0.00299
Ni8 0.00011 0.00114 -0.00134
Ni9 0.00012 0.00071 0.00065
Ni10 -0.00042 0.00067 0.00189
Ni11 -0.00009 -0.00063 0.00446
Ni12 0.00018 0.00013 0.00272
Ni13 0.00062 -0.00045 0.00034
Ni14 0.00011 0.00060 0.00040
Ni15 0.07571 -0.00259 -0.00173
Ni16 0.04596 0.00137 -0.00165
Ni17 -0.00009 0.00001 -0.00165
Ni18 0.00083 0.00055 0.00087
Ni19 -0.00006 -0.00113 0.00167
Ni20 0.04079 0.00095 -0.00228
Ni21 -0.00002 -0.00062 0.00058
Ni22 0.00000 0.00125 -0.00023
Ni23 0.00154 -0.00125 -0.00504
Ni24 0.00006 0.00052 -0.00449
In1 -0.00018 -0.00117 0.00036
In2 0.00022 0.00088 -0.00072
In3 0.00002 -0.00030 0.00079
In4 -0.00003 0.00350 -0.00338
In5 -0.00006 0.00056 -0.00082
In6 -0.00005 -0.00197 0.00169
In7 0.00003 0.00110 0.00110
In8 0.00012 -0.00001 0.00020
In9 -0.00021 -0.00062 -0.00055
In10 0.00064 0.00083 0.00003
In11 0.00002 0.00006 -0.00003
In12 0.00022 0.00449 0.00252
In13 0.00095 -0.00351 -0.00826
In14 0.00005 -0.00370 0.00310
In15 -0.00006 -0.00015 0.00012
In16 -0.00012 -0.00119 0.00535

Si20 moved by -0.01500 0.00000 0.00000
Si1 -0.00007 0.00268 -0.00246
Si2 0.00019 -0.00218 0.00133
Si3 -0.00005 0.00031 0.00059
Si4 0.00007 -0.00054 -0.00275
Si5 -0.00018 0.00104 -0.00154
Si6 0.00004 0.00033 0.00070
Si7 0.00017 0.00247 -0.00455
Si8 -0.00010 -0.00382 0.00244
Si9 0.00000 0.00165 0.00066
Si10 -0.00007 -0.00074 -0.00101
Si11 -0.00006 0.00116 0.00136
Si12 0.00009 0.00079 -0.00104
Si13 -0.01959 0.00044 -0.00081
Si14 0.00011 -0.00250 0.00198
Si15 -0.00003 0.00054 0.00206
Si16 -0.00084 0.00008 -0.00117
Si17 -0.00144 0.00026 -0.00046
Si18 -0.00004 -0.00086 0.00058
Si19 0.00022 0.00366 -0.00284
Si20 0.19619 -0.00074 0.00400
Si21 -0.00415 0.00135 0.00320
Si22 -0.00013 -0.00152 -0.00058
Si23 -0.00004 -0.00102 0.00119
Si24 -0.00321 -0.00086 -0.00242
Ni1 -0.00013 -0.00049 0.00043
Ni2 0.00004 0.00057 0.00016
Ni3 0.00005 0.00045 -0.00042
Ni4 0.00003 -0.00130 0.00054
Ni5 0.00009 -0.00064 -0.00124
Ni6 0.00004 0.00012 0.00246
Ni7 -0.00015 -0.00050 0.00300
Ni8 0.00011 0.00113 -0.00134
Ni9 0.00014 0.00070 0.00065
Ni10 -0.00042 0.00067 0.00190
Ni11 -0.00010 -0.00063 0.00446
Ni12 0.00010 0.00013 0.00275
Ni13 -0.00086 -0.00045 0.00033
Ni14 0.00002 0.00060 0.00039
Ni15 -0.07594 -0.00268 -0.00184
Ni16 -0.04518 0.00126 -0.00158
Ni17 0.00012 0.00002 -0.00164
Ni18 -0.00088 0.00054 0.00087
Ni19 -0.00012 -0.00113 0.00166
Ni20 -0.04091 0.00097 -0.00237
Ni21 -0.00007 -0.00061 0.00058
Ni22 -0.00012 0.00124 -0.00022
Ni23 -0.00175 -0.00126 -0.00502
Ni24 0.00006 0.00052 -0.00449
In1 -0.00015 -0.00117 0.00035
In2 0.00021 0.00089 -0.00072
In3 0.00008 -0.00029 0.00079
In4 -0.00002 0.00350 -0.00338
In5 -0.00005 0.00057 -0.00082
In6 -0.00006 -0.00196 0.00170
In7 0.00002 0.00109 0.00110
In8 0.00014 -0.00002 0.00020
In9 0.00003 -0.00062 -0.00057
In10 -0.00047 0.00083 0.00004
In11 0.00001 0.00005 -0.00003
In12 0.00007 0.00447 0.00251
In13 -0.00078 -0.00350 -0.00825
In14 0.00002 -0.00368 0.00310
In15 -0.00009 -0.00016 0.00013
In16 -0.00025 -0.00120 0.00535

Si20 moved by 0.00000 0.01500 -0.00001
Si1 -0.00008 0.00270 -0.00246
Si2 0.00020 -0.00213 0.00131
Si3 -0.00003 0.00028 0.00056
Si4 0.00008 -0.00059 -0.00272
Si5 -0.00018 0.00108 -0.00152
Si6 0.00005 0.00031 0.00073
Si7 0.00017 0.00237 -0.00451
Si8 -0.00010 -0.00384 0.00245
Si9 0.00001 0.00166 0.00069
Si10 -0.00010 -0.00066 -0.00107
Si11 -0.00003 0.00131 0.00149
Si12 0.00009 0.00077 -0.00109
Si13 -0.00010 0.01899 0.00742
Si14 0.00008 -0.00243 0.00198
Si15 -0.00001 0.00045 0.00200
Si16 0.00006 -0.00144 -0.00069
Si17 -0.00005 -0.00010 0.00022
Si18 0.00000 -0.00091 0.00073
Si19 0.00009 0.00364 -0.00259
Si20 -0.00013 -0.08166 -0.02126
Si21 0.00012 0.01166 0.00388
Si22 -0.00004 -0.00153 -0.00054
Si23 -0.00008 -0.00118 0.00128
Si24 -0.00002 0.00235 0.00328
Ni1 -0.00013 -0.00052 0.00044
Ni2 0.00005 0.00057 0.00001
Ni3 0.00006 0.00046 -0.00040
Ni4 0.00004 -0.00130 0.00053
Ni5 0.00008 -0.00069 -0.00129
Ni6 0.00004 0.00012 0.00241
Ni7 -0.00017 -0.00047 0.00322
Ni8 0.00011 0.00117 -0.00136
Ni9 0.00013 0.00086 0.00067
Ni10 -0.00042 0.00053 0.00198
Ni11 -0.00008 -0.00063 0.00450
Ni12 0.00014 -0.00002 0.00288
Ni13 -0.00013 -0.00082 0.00084
Ni14 0.00006 0.00059 0.00065
Ni15 -0.00007 0.02587 0.01537
Ni16 0.00046 0.02261 -0.00927
Ni17 0.00001 -0.00002 -0.00151
Ni18 -0.00002 0.00109 0.00058
Ni19 -0.00008 -0.00110 0.00158
Ni20 -0.00004 0.00295 -0.00454
Ni21 -0.00005 -0.00069 0.00059
Ni22 -0.00005 0.00145 -0.00044
Ni23 -0.00010 -0.00217 -0.00342
Ni24 0.00006 0.00060 -0.00457
In1 -0.00016 -0.00118 0.00035
In2 0.00021 0.00089 -0.00074
In3 0.00006 -0.00027 0.00083
In4 -0.00003 0.00350 -0.00337
In5 -0.00006 0.00056 -0.00080
In6 -0.00005 -0.00178 0.00153
In7 0.00002 0.00099 0.00088
In8 0.00013 0.00002 0.00021
In9 -0.00009 -0.00090 -0.00084
In10 0.00009 0.00111 -0.00061
In11 0.00002 -0.00001 -0.00001
In12 0.00015 0.00395 0.00252
In13 0.00007 -0.00364 -0.00830
In14 0.00004 -0.00372 0.00309
In15 -0.00008 -0.00011 0.00007
In16 -0.00019 -0.00099 0.00616

Si20 moved by 0.00000 -0.01500 0.00001
Si1 -0.00008 0.00268 -0.00247
Si2 0.00019 -0.00224 0.00133
Si3 -0.00004 0.00035 0.00059
Si4 0.00006 -0.00051 -0.00276
Si5 -0.00018 0.00099 -0.00157
Si6 0.00004 0.00034 0.00069
Si7 0.00017 0.00258 -0.00457
Si8 -0.00010 -0.00381 0.00244
Si9 0.00001 0.00164 0.00064
Si10 -0.00009 -0.00083 -0.00094
Si11 -0.00004 0.00100 0.00125
Si12 0.00010 0.00081 -0.00100
Si13 -0.00007 -0.01836 -0.00976
Si14 0.00007 -0.00257 0.00201
Si15 -0.00002 0.00064 0.00214
Si16 0.00006 0.00166 -0.00154
Si17 -0.00005 0.00049 -0.00115
Si18 0.00001 -0.00082 0.00045
Si19 0.00009 0.00369 -0.00310
Si20 0.00013 0.07959 0.02987
Si21 0.00013 -0.00894 0.00261
Si22 -0.00003 -0.00152 -0.00062
Si23 -0.00011 -0.00085 0.00109
Si24 -0.00005 -0.00416 -0.00806
Ni1 -0.00013 -0.00046 0.00040
Ni2 0.00005 0.00055 0.00032
Ni3 0.00006 0.00043 -0.00044
Ni4 0.00004 -0.00130 0.00056
Ni5 0.00009 -0.00060 -0.00120
Ni6 0.00005 0.00013 0.00251
Ni7 -0.00017 -0.00055 0.00277
Ni8 0.00011 0.00110 -0.00131
Ni9 0.00013 0.00055 0.00064
Ni10 -0.00042 0.00082 0.00181
Ni11 -0.00011 -0.00064 0.00442
Ni12 0.00014 0.00027 0.00258
Ni13 -0.00011 -0.00006 -0.00020
Ni14 0.00007 0.00061 0.00013
Ni15 -0.00016 -0.02800 -0.01718
Ni16 0.00032 -0.02196 0.00698
Ni17 0.00002 0.00003 -0.00180
Ni18 -0.00004 -0.00003 0.00109
Ni19 -0.00009 -0.00116 0.00176
Ni20 -0.00008 -0.00128 -0.00310
Ni21 -0.00004 -0.00054 0.00057
Ni22 -0.00007 0.00104 -0.00001
Ni23 -0.00011 -0.00050 -0.00646
Ni24 0.00006 0.00045 -0.00440
In1 -0.00016 -0.00116 0.00037
In2 0.00022 0.00088 -0.00069
In3 0.00005 -0.00032 0.00074
In4 -0.00002 0.00350 -0.00338
In5 -0.00006 0.00056 -0.00083
In6 -0.00006 -0.00216 0.00187
In7 0.00003 0.00121 0.00132
In8 0.00013 -0.00005 0.00018
In9 -0.00009 -0.00033 -0.00027
In10 0.00008 0.00055 0.00067
In11 0.00001 0.00012 -0.00006
In12 0.00013 0.00500 0.00248
In13 0.00009 -0.00336 -0.00825
In14 0.00003 -0.00366 0.00312
In15 -0.00006 -0.00019 0.00019
In16 -0.00018 -0.00139 0.00455

Si20 moved by 0.00051 0.00049 0.01498
Si1 -0.00008 0.00270 -0.00242
Si2 0.00019 -0.00221 0.00141
Si3 -0.00003 0.00026 0.00070
Si4 0.00007 -0.00055 -0.00271
Si5 -0.00018 0.00105 -0.00156
Si6 0.00004 0.00031 0.00061
Si7 0.00017 0.00247 -0.00420
Si8 -0.00010 -0.00381 0.00241
Si9 0.00001 0.00162 0.00067
Si10 -0.00010 -0.00083 -0.00100
Si11 -0.00004 0.00131 0.00171
Si12 0.00010 0.00074 -0.00096
Si13 0.00057 0.00918 0.00643
Si14 0.00008 -0.00262 0.00191
Si15 -0.00002 0.00063 0.00202
Si16 0.00010 0.00027 0.00959
Si17 0.00000 -0.00061 0.00108
Si18 0.00001 -0.00076 0.00035
Si19 0.00008 0.00376 -0.00256
Si20 -0.00669 -0.02917 -0.09551
Si21 0.00026 0.00404 -0.00277
Si22 -0.00003 -0.00145 -0.00047
Si23 -0.00010 -0.00106 0.00108
Si24 0.00007 0.00776 0.01830
Ni1 -0.00013 -0.00049 0.00041
Ni2 0.00005 0.00065 0.00019
Ni3 0.00006 0.00045 -0.00038
Ni4 0.00004 -0.00128 0.00049
Ni5 0.00009 -0.00066 -0.00128
Ni6 0.00005 0.00012 0.00239
Ni7 -0.00017 -0.00081 0.00278
Ni8 0.00011 0.00110 -0.00133
Ni9 0.00013 0.00067 0.00061
Ni10 -0.00042 0.00076 0.00155
Ni11 -0.00010 -0.00061 0.00442
Ni12 0.00014 0.00020 0.00236
Ni13 -0.00009 -0.00135 0.00209
Ni14 0.00007 0.00060 -0.00001
Ni15 0.00241 0.01316 0.01312
Ni16 0.00186 -0.00727 0.01260
Ni17 0.00002 -0.00021 -0.00166
Ni18 0.00000 0.00033 0.00129
Ni19 -0.00009 -0.00105 0.00151
Ni20 0.00147 0.00705 0.02127
Ni21 -0.00005 -0.00059 0.00040
Ni22 -0.00005 0.00115 -0.00017
Ni23 -0.00005 -0.00484 0.00230
Ni24 0.00006 0.00059 -0.00436
In1 -0.00017 -0.00117 0.00032
In2 0.00022 0.00091 -0.00068
In3 0.00005 -0.00030 0.00070
In4 -0.00002 0.00349 -0.00338
In5 -0.00006 0.00059 -0.00082
In6 -0.00005 -0.00239 0.00158
In7 0.00002 0.00130 0.00136
In8 0.00013 -0.00006 0.00021
In9 -0.00009 -0.00057 -0.00060
In10 0.00011 0.00122 0.00030
In11 0.00002 0.00010 0.00000
In12 0.00014 0.00424 0.00246
In13 0.00012 -0.00412 -0.00555
In14 0.00004 -0.00375 0.00306
In15 -0.00007 -0.00016 0.00010
In16 -0.00018 -0.00004 0.00629

Si20 moved by -0.00051 -0.00049 -0.01498
Si1 -0.00008 0.00268 -0.00251
Si2 0.00019 -0.00217 0.00124
Si3 -0.00004 0.00037 0.00045
Si4 0.00007 -0.00055 -0.00278
Si5 -0.00018 0.00103 -0.00153
Si6 0.00005 0.00035 0.00081
Si7 0.00016 0.00248 -0.00488
Si8 -0.00010 -0.00384 0.00247
Si9 0.00000 0.00168 0.00066
Si10 -0.00009 -0.00066 -0.00101
Si11 -0.00003 0.00099 0.00103
Si12 0.00010 0.00083 -0.00112
Si13 -0.00075 -0.00878 -0.00800
Si14 0.00007 -0.00238 0.00209
Si15 -0.00001 0.00046 0.00211
Si16 0.00002 -0.00002 -0.01199
Si17 -0.00010 0.00115 -0.00195
Si18 0.00001 -0.00096 0.00084
Si19 0.00010 0.00356 -0.00309
Si20 0.00677 0.02730 0.09909
Si21 -0.00001 -0.00126 0.00875
Si22 -0.00004 -0.00160 -0.00068
Si23 -0.00009 -0.00097 0.00130
Si24 -0.00014 -0.00905 -0.02228
Ni1 -0.00013 -0.00050 0.00044
Ni2 0.00005 0.00047 0.00014
Ni3 0.00006 0.00045 -0.00045
Ni4 0.00004 -0.00133 0.00060
Ni5 0.00008 -0.00062 -0.00122
Ni6 0.00004 0.00013 0.00253
Ni7 -0.00017 -0.00020 0.00322
Ni8 0.00011 0.00118 -0.00135
Ni9 0.00013 0.00074 0.00071
Ni10 -0.00042 0.00059 0.00224
Ni11 -0.00009 -0.00065 0.00451
Ni12 0.00014 0.00006 0.00309
Ni13 -0.00015 0.00052 -0.00163
Ni14 0.00006 0.00060 0.00077
Ni15 -0.00282 -0.01523 -0.01402
Ni16 -0.00119 0.00746 -0.01414
Ni17 0.00002 0.00023 -0.00166
Ni18 -0.00006 0.00072 0.00037
Ni19 -0.00009 -0.00121 0.00182
Ni20 -0.00138 -0.00520 -0.02750
Ni21 -0.00004 -0.00063 0.00076
Ni22 -0.00007 0.00133 -0.00030
Ni23 -0.00016 0.00171 -0.01118
Ni24 0.00006 0.00046 -0.00461
In1 -0.00016 -0.00116 0.00040
In2 0.00021 0.00086 -0.00076
In3 0.00006 -0.00029 0.00087
In4 -0.00003 0.00351 -0.00338
In5 -0.00005 0.00054 -0.00082
In6 -0.00006 -0.00154 0.00180
In7 0.00003 0.00088 0.00084
In8 0.00013 0.00003 0.00019
In9 -0.00008 -0.00066 -0.00050
In10 0.00007 0.00043 -0.00016
In11 0.00001 0.00001 -0.00006
In12 0.00014 0.00469 0.00259
In13 0.00005 -0.00292 -0.01089
In14 0.00003 -0.00362 0.00315
In15 -0.00007 -0.00015 0.00015
In16 -0.00018 -0.00231 0.00443

Si21 moved by 0.01500 0.00000 0.00000
Si1 -0.00007 0.00269 -0.00246
Si2 0.00018 -0.00219 0.00133
Si3 -0.00003 0.00031 0.00058
Si4 0.00007 -0.00055 -0.00275
Si5 -0.00019 0.00103 -0.00154
Si6 0.00002 0.00033 0.00070
Si7 0.00015 0.00247 -0.00454
Si8 -0.00010 -0.00382 0.00244
Si9 0.00001 0.00165 0.00067
Si10 -0.00007 -0.00074 -0.00101
Si11 -0.00007 0.00115 0.00137
Si12 0.00009 0.00079 -0.00105
Si13 0.00099 0.00042 -0.00071
Si14 0.00008 -0.00250 0.00199
Si15 -0.00001 0.00054 0.00207
Si16 0.00011 0.00008 -0.00108
Si17 -0.00021 0.00025 -0.00048
Si18 -0.00001 -0.00086 0.00059
Si19 0.00017 0.00366 -0.00284
Si20 0.00428 -0.00107 0.00335
Si21 -0.12263 0.00064 0.00072
Si22 -0.00008 -0.00152 -0.00057
Si23 -0.00007 -0.00101 0.00119
Si24 0.03510 -0.00170 -0.00178
Ni1 -0.00012 -0.00050 0.00043
Ni2 0.00002 0.00056 0.00016
Ni3 0.00006 0.00045 -0.00042
Ni4 0.00003 -0.00130 0.00054
Ni5 0.00009 -0.00065 -0.00124
Ni6 0.00005 0.00013 0.00246
Ni7 -0.00014 -0.00051 0.00299
Ni8 0.00011 0.00114 -0.00134
Ni9 0.00015 0.00071 0.00065
Ni10 -0.00041 0.00067 0.00190
Ni11 -0.00009 -0.00064 0.00446
Ni12 0.00010 0.00013 0.00275
Ni13 0.00167 -0.00042 0.00036
Ni14 0.00004 0.00060 0.00039
Ni15 0.00117 -0.00093 -0.00043
Ni16 0.00717 0.00004 -0.00074
Ni17 0.00006 0.00001 -0.00165
Ni18 -0.00024 0.00054 0.00086
Ni19 -0.00017 -0.00114 0.00166
Ni20 -0.00569 0.00099 -0.00373
Ni21 -0.00006 -0.00061 0.00058
Ni22 -0.00005 0.00124 -0.00022
Ni23 0.07587 0.00007 -0.00360
Ni24 0.00007 0.00052 -0.00449
In1 -0.00016 -0.00118 0.00035
In2 0.00022 0.00089 -0.00072
In3 0.00009 -0.00030 0.00079
In4 -0.00003 0.00350 -0.00338
In5 -0.00005 0.00056 -0.00082
In6 0.00000 -0.00197 0.00169
In7 0.00010 0.00110 0.00110
In8 0.00013 -0.00001 0.00019
In9 -0.00009 -0.00062 -0.00055
In10 -0.00008 0.00083 0.00004
In11 0.00001 0.00005 -0.00003
In12 -0.00004 0.00448 0.00252
In13 0.00267 -0.00349 -0.00828
In14 0.00003 -0.00368 0.00310
In15 -0.00008 -0.00015 0.00013
In16 -0.00011 -0.00120 0.00537

Si21 moved by -0.01500 0.00000 0.00000
Si1 -0.00009 0.00269 -0.00246
Si2 0.00021 -0.00219 0.00132
Si3 -0.00004 0.00032 0.00057
Si4 0.00007 -0.00055 -0.00273
Si5 -0.00017 0.00104 -0.00155
Si6 0.00008 0.00033 0.00071
Si7 0.00019 0.00248 -0.00453
Si8 -0.00011 -0.00383 0.00244
Si9 0.00001 0.00165 0.00066
Si10 -0.00012 -0.00075 -0.00100
Si11 0.00000 0.00116 0.00136
Si12 0.00010 0.00079 -0.00104
Si13 -0.00117 0.00042 -0.00072
Si14 0.00007 -0.00251 0.00199
Si15 -0.00002 0.00055 0.00206
Si16 0.00001 0.00008 -0.00108
Si17 0.00011 0.00025 -0.00048
Si18 0.00002 -0.00087 0.00059
Si19 0.00002 0.00368 -0.00284
Si20 -0.00428 -0.00106 0.00337
Si21 0.12288 0.00065 0.00071
Si22 0.00001 -0.00153 -0.00058
Si23 -0.00012 -0.00102 0.00119
Si24 -0.03517 -0.00174 -0.00179
Ni1 -0.00014 -0.00049 0.00042
Ni2 0.00008 0.00056 0.00017
Ni3 0.00007 0.00045 -0.00042
Ni4 0.00005 -0.00130 0.00054
Ni5 0.00007 -0.00064 -0.00125
Ni6 0.00005 0.00012 0.00246
Ni7 -0.00020 -0.00051 0.00299
Ni8 0.00011 0.00113 -0.00134
Ni9 0.00011 0.00070 0.00065
Ni10 -0.00043 0.00068 0.00189
Ni11 -0.00010 -0.00062 0.00447
Ni12 0.00018 0.00012 0.00273
Ni13 -0.00191 -0.00043 0.00037
Ni14 0.00009 0.00060 0.00040
Ni15 -0.00140 -0.00092 -0.00043
Ni16 -0.00639 0.00004 -0.00073
Ni17 -0.00002 0.00002 -0.00165
Ni18 0.00018 0.00053 0.00085
Ni19 0.00000 -0.00112 0.00167
Ni20 0.00557 0.00101 -0.00372
Ni21 -0.00003 -0.00062 0.00058
Ni22 -0.00007 0.00125 -0.00023
Ni23 -0.07608 0.00006 -0.00363
Ni24 0.00005 0.00053 -0.00449
In1 -0.00016 -0.00116 0.00036
In2 0.00021 0.00088 -0.00072
In3 0.00002 -0.00029 0.00079
In4 -0.00002 0.00350 -0.00337
In5 -0.00006 0.00057 -0.00081
In6 -0.00011 -0.00197 0.00170
In7 -0.00004 0.00110 0.00111
In8 0.00013 -0.00002 0.00020
In9 -0.00008 -0.00061 -0.00055
In10 0.00026 0.00083 0.00003
In11 0.00002 0.00006 -0.00003
In12 0.00033 0.00447 0.00253
In13 -0.00250 -0.00348 -0.00830
In14 0.00004 -0.00370 0.00310
In15 -0.00006 -0.00015 0.00012
In16 -0.00025 -0.00119 0.00535

Si21 moved by 0.00000 0.01500 -0.00001
Si1 -0.00008 0.00266 -0.00244
Si2 0.00020 -0.00220 0.00132
Si3 -0.00004 0.00030 0.00062
Si4 0.00007 -0.00051 -0.00276
Si5 -0.00019 0.00100 -0.00154
Si6 0.00005 0.00031 0.00071
Si7 0.00017 0.00251 -0.00457
Si8 -0.00011 -0.00379 0.00241
Si9 0.00001 0.00164 0.00064
Si10 -0.00009 -0.00075 -0.00099
Si11 -0.00005 0.00082 0.00135
Si12 0.00010 0.00079 -0.00104
Si13 -0.00009 -0.00132 -0.00044
Si14 0.00008 -0.00251 0.00190
Si15 -0.00002 0.00054 0.00196
Si16 0.00007 0.00377 -0.00299
Si17 -0.00006 0.00032 0.00004
Si18 0.00001 -0.00075 0.00056
Si19 0.00009 0.00365 -0.00282
Si20 0.00000 0.00924 0.00559
Si21 0.00009 -0.17088 0.00761
Si22 -0.00003 -0.00152 -0.00055
Si23 -0.00010 -0.00099 0.00112
Si24 -0.00001 0.01979 -0.02064
Ni1 -0.00013 -0.00048 0.00042
Ni2 0.00005 0.00051 0.00026
Ni3 0.00006 0.00044 -0.00043
Ni4 0.00004 -0.00129 0.00055
Ni5 0.00009 -0.00059 -0.00131
Ni6 0.00005 0.00014 0.00246
Ni7 -0.00017 -0.00032 0.00283
Ni8 0.00011 0.00112 -0.00129
Ni9 0.00013 0.00064 0.00066
Ni10 -0.00042 0.00075 0.00189
Ni11 -0.00010 -0.00063 0.00444
Ni12 0.00014 0.00021 0.00301
Ni13 -0.00013 0.00107 0.00028
Ni14 0.00007 0.00072 0.00048
Ni15 -0.00010 0.01086 -0.02218
Ni16 0.00039 0.01002 0.00657
Ni17 0.00002 -0.00002 -0.00167
Ni18 -0.00003 0.00022 0.00065
Ni19 -0.00009 -0.00111 0.00166
Ni20 -0.00005 0.08465 -0.00444
Ni21 -0.00004 -0.00063 0.00056
Ni22 -0.00006 0.00123 -0.00013
Ni23 -0.00011 0.02579 0.02044
Ni24 0.00006 0.00050 -0.00444
In1 -0.00016 -0.00115 0.00037
In2 0.00022 0.00087 -0.00068
In3 0.00005 -0.00030 0.00074
In4 -0.00002 0.00349 -0.00340
In5 -0.00006 0.00057 -0.00082
In6 -0.00006 -0.00188 0.00193
In7 0.00004 0.00111 0.00110
In8 0.00013 -0.00002 0.00020
In9 -0.00010 -0.00077 -0.00059
In10 0.00009 0.00112 0.00007
In11 0.00002 0.00007 -0.00005
In12 0.00014 0.00459 0.00291
In13 0.00008 0.00126 -0.00709
In14 0.00003 -0.00367 0.00313
In15 -0.00007 -0.00016 0.00016
In16 -0.00018 -0.00100 0.00569

Si21 moved by 0.00000 -0.01500 0.00001
Si1 -0.00007 0.00272 -0.00248
Si2 0.00019 -0.00217 0.00133
Si3 -0.00003 0.00032 0.00054
Si4 0.00007 -0.00059 -0.00273
Si5 -0.00017 0.00108 -0.00155
Si6 0.00004 0.00034 0.00070
Si7 0.00016 0.00244 -0.00450
Si8 -0.00010 -0.00386 0.00247
Si9 0.00001 0.00167 0.00068
Si10 -0.00010 -0.00074 -0.00102
Si11 -0.00002 0.00149 0.00139
Si12 0.00009 0.00078 -0.00105
Si13 -0.00009 0.00210 -0.00087
Si14 0.00007 -0.00250 0.00208
Si15 -0.00001 0.00056 0.00216
Si16 0.00006 -0.00360 0.00072
Si17 -0.00004 0.00016 -0.00099
Si18 0.00000 -0.00099 0.00063
Si19 0.00009 0.00369 -0.00285
Si20 0.00000 -0.01136 0.00095
Si21 0.00016 0.17601 -0.00199
Si22 -0.00004 -0.00153 -0.00060
Si23 -0.00009 -0.00104 0.00125
Si24 -0.00006 -0.02178 0.01633
Ni1 -0.00013 -0.00050 0.00043
Ni2 0.00005 0.00061 0.00008
Ni3 0.00007 0.00046 -0.00041
Ni4 0.00003 -0.00131 0.00053
Ni5 0.00008 -0.00069 -0.00118
Ni6 0.00004 0.00011 0.00246
Ni7 -0.00017 -0.00070 0.00315
Ni8 0.00011 0.00116 -0.00139
Ni9 0.00012 0.00077 0.00064
Ni10 -0.00042 0.00060 0.00189
Ni11 -0.00009 -0.00063 0.00448
Ni12 0.00014 0.00005 0.00245
Ni13 -0.00012 -0.00192 0.00042
Ni14 0.00006 0.00049 0.00031
Ni15 -0.00013 -0.01262 0.02028
Ni16 0.00039 -0.01021 -0.00883
Ni17 0.00001 0.00005 -0.00163
Ni18 -0.00003 0.00086 0.00107
Ni19 -0.00008 -0.00115 0.00168
Ni20 -0.00006 -0.08516 -0.00240
Ni21 -0.00005 -0.00060 0.00060
Ni22 -0.00006 0.00126 -0.00031
Ni23 -0.00010 -0.02812 -0.02980
Ni24 0.00006 0.00055 -0.00454
In1 -0.00016 -0.00119 0.00034
In2 0.00021 0.00091 -0.00076
In3 0.00005 -0.00030 0.00084
In4 -0.00003 0.00351 -0.00335
In5 -0.00006 0.00055 -0.00082
In6 -0.00005 -0.00206 0.00145
In7 0.00001 0.00110 0.00111
In8 0.00013 -0.00001 0.00019
In9 -0.00008 -0.00047 -0.00051
In10 0.00008 0.00054 0.00000
In11 0.00002 0.00004 -0.00001
In12 0.00014 0.00435 0.00216
In13 0.00009 -0.00828 -0.00939
In14 0.00004 -0.00371 0.00307
In15 -0.00007 -0.00014 0.00010
In16 -0.00018 -0.00142 0.00500

Si21 moved by 0.00051 0.00049 0.01498
Si1 -0.00007 0.00268 -0.00247
Si2 0.00019 -0.00205 0.00126
Si3 -0.00003 0.00030 0.00044
Si4 0.00007 -0.00052 -0.00277
Si5 -0.00018 0.00105 -0.00157
Si6 0.00005 0.00039 0.00064
Si7 0.00017 0.00242 -0.00467
Si8 -0.00010 -0.00382 0.00246
Si9 0.00001 0.00165 0.00062
Si10 -0.00009 -0.00069 -0.00091
Si11 -0.00004 0.00110 0.00086
Si12 0.00010 0.00082 -0.00103
Si13 -0.00006 0.00100 0.01025
Si14 0.00007 -0.00257 0.00211
Si15 -0.00001 0.00055 0.00193
Si16 0.00006 -0.00193 0.00968
Si17 -0.00006 0.00064 0.00078
Si18 0.00001 -0.00078 0.00100
Si19 0.00009 0.00373 -0.00280
Si20 0.00014 -0.00009 -0.00231
Si21 -0.00419 -0.00008 -0.13207
Si22 -0.00004 -0.00153 -0.00053
Si23 -0.00009 -0.00100 0.00112
Si24 0.00120 -0.01548 0.01217
Ni1 -0.00013 -0.00045 0.00037
Ni2 0.00005 0.00049 0.00034
Ni3 0.00006 0.00045 -0.00044
Ni4 0.00005 -0.00132 0.00056
Ni5 0.00009 -0.00061 -0.00111
Ni6 0.00005 0.00008 0.00257
Ni7 -0.00017 -0.00004 0.00272
Ni8 0.00011 0.00112 -0.00137
Ni9 0.00013 0.00079 0.00051
Ni10 -0.00042 0.00054 0.00215
Ni11 -0.00009 -0.00065 0.00447
Ni12 0.00014 0.00011 0.00332
Ni13 -0.00005 -0.00025 0.00224
Ni14 0.00006 0.00051 -0.00014
Ni15 -0.00007 -0.01782 0.03996
Ni16 0.00063 0.00755 0.01645
Ni17 0.00003 0.00000 -0.00183
Ni18 -0.00003 0.00082 0.00001
Ni19 -0.00009 -0.00113 0.00194
Ni20 -0.00024 0.00380 0.00112
Ni21 -0.00004 -0.00057 0.00053
Ni22 -0.00006 0.00128 -0.00045
Ni23 0.00260 0.02035 0.02099
Ni24 0.00006 0.00056 -0.00453
In1 -0.00017 -0.00116 0.00033
In2 0.00023 0.00087 -0.00074
In3 0.00005 -0.00031 0.00067
In4 -0.00003 0.00350 -0.00334
In5 -0.00005 0.00055 -0.00084
In6 -0.00006 -0.00150 0.00220
In7 0.00003 0.00084 0.00113
In8 0.00013 -0.00003 0.00018
In9 -0.00009 -0.00058 -0.00046
In10 0.00008 0.00067 -0.00012
In11 0.00001 0.00013 -0.00004
In12 0.00012 0.00410 0.00395
In13 0.00017 -0.00217 -0.00038
In14 0.00004 -0.00372 0.00303
In15 -0.00007 -0.00013 0.00010
In16 -0.00019 -0.00247 0.00971

Si21 moved by -0.00051 -0.00049 -0.01498
Si1 -0.00008 0.00270 -0.00245
Si2 0.00020 -0.00233 0.00138
Si3 -0.00004 0.00032 0.00072
Si4 0.00007 -0.00057 -0.00272
Si5 -0.00017 0.00103 -0.00153
Si6 0.00005 0.00027 0.00077
Si7 0.00016 0.00253 -0.00441
Si8 -0.00010 -0.00383 0.00242
Si9 0.00000 0.00165 0.00071
Si10 -0.00010 -0.00081 -0.00110
Si11 -0.00004 0.00119 0.00188
Si12 0.00009 0.00076 -0.00105
Si13 -0.00012 -0.00016 -0.01182
Si14 0.00008 -0.00244 0.00188
Si15 -0.00002 0.00055 0.00220
Si16 0.00006 0.00213 -0.01222
Si17 -0.00004 -0.00014 -0.00173
Si18 0.00000 -0.00095 0.00019
Si19 0.00009 0.00361 -0.00287
Si20 -0.00014 -0.00203 0.00909
Si21 0.00411 0.00180 0.14329
Si22 -0.00003 -0.00152 -0.00063
Si23 -0.00010 -0.00103 0.00125
Si24 -0.00118 0.01318 -0.01701
Ni1 -0.00013 -0.00054 0.00048
Ni2 0.00005 0.00063 0.00000
Ni3 0.00007 0.00045 -0.00040
Ni4 0.00003 -0.00129 0.00052
Ni5 0.00008 -0.00067 -0.00138
Ni6 0.00005 0.00017 0.00234
Ni7 -0.00017 -0.00098 0.00325
Ni8 0.00011 0.00116 -0.00131
Ni9 0.00013 0.00062 0.00079
Ni10 -0.00042 0.00081 0.00163
Ni11 -0.00009 -0.00061 0.00445
Ni12 0.00014 0.00015 0.00213
Ni13 -0.00018 -0.00062 -0.00156
Ni14 0.00008 0.00069 0.00091
Ni15 -0.00013 0.01784 -0.04402
Ni16 0.00016 -0.00875 -0.01990
Ni17 0.00001 0.00002 -0.00146
Ni18 -0.00003 0.00023 0.00173
Ni19 -0.00008 -0.00113 0.00139
Ni20 0.00013 -0.00195 -0.00895
Ni21 -0.00005 -0.00065 0.00063
Ni22 -0.00006 0.00121 0.00000
Ni23 -0.00260 -0.02225 -0.03097
Ni24 0.00006 0.00050 -0.00445
In1 -0.00015 -0.00118 0.00038
In2 0.00020 0.00090 -0.00071
In3 0.00006 -0.00028 0.00091
In4 -0.00003 0.00350 -0.00341
In5 -0.00006 0.00057 -0.00080
In6 -0.00005 -0.00244 0.00120
In7 0.00002 0.00135 0.00108
In8 0.00013 0.00000 0.00021
In9 -0.00008 -0.00066 -0.00064
In10 0.00009 0.00099 0.00020
In11 0.00002 -0.00002 -0.00003
In12 0.00016 0.00483 0.00113
In13 0.00000 -0.00475 -0.01605
In14 0.00004 -0.00366 0.00317
In15 -0.00007 -0.00018 0.00016
In16 -0.00017 0.00007 0.00111

Si22 moved by 0.01500 0.00000 0.00000
Si1 -0.00006 0.00269 -0.00246
Si2 0.00020 -0.00219 0.00132
Si3 -0.00004 0.00032 0.00057
Si4 0.00006 -0.00055 -0.00274
Si5 -0.00019 0.00104 -0.00155
Si6 0.00005 0.00033 0.00072
Si7 0.00016 0.00248 -0.00453
Si8 -0.00009 -0.00383 0.00244
Si9 0.00003 0.00165 0.00066
Si10 -0.00009 -0.00075 -0.00100
Si11 -0.00004 0.00116 0.00137
Si12 0.00011 0.00079 -0.00104
Si13 -0.00009 0.00042 -0.00071
Si14 0.00096 -0.00251 0.00200
Si15 0.00014 0.00055 0.00202
Si16 0.00007 0.00008 -0.00112
Si17 -0.00003 0.00026 -0.00048
Si18 -0.00013 -0.00086 0.00058
Si19 0.00461 0.00365 -0.00287
Si20 0.00009 -0.00109 0.00334
Si21 0.00008 0.00137 0.00314
Si22 -0.12222 -0.00071 0.00182
Si23 0.03315 -0.00021 0.00056
Si24 -0.00003 -0.00090 -0.00244
Ni1 -0.00012 -0.00050 0.00042
Ni2 0.00005 0.00056 0.00017
Ni3 0.00007 0.00045 -0.00042
Ni4 0.00002 -0.00130 0.00055
Ni5 0.00008 -0.00064 -0.00125
Ni6 0.00005 0.00013 0.00246
Ni7 -0.00017 -0.00050 0.00299
Ni8 0.00010 0.00114 -0.00134
Ni9 0.00013 0.00070 0.00065
Ni10 -0.00043 0.00068 0.00189
Ni11 -0.00007 -0.00063 0.00446
Ni12 0.00015 0.00013 0.00273
Ni13 -0.00014 -0.00043 0.00033
Ni14 0.00190 0.00060 0.00035
Ni15 -0.00012 -0.00089 -0.00057
Ni16 0.00040 0.00001 -0.00080
Ni17 -0.00011 0.00001 -0.00163
Ni18 -0.00001 0.00054 0.00086
Ni19 -0.00577 -0.00134 0.00163
Ni20 -0.00014 0.00082 -0.00376
Ni21 0.00123 -0.00060 0.00045
Ni22 0.00662 0.00123 -0.00030
Ni23 -0.00012 -0.00127 -0.00505
Ni24 0.07690 -0.00084 -0.00592
In1 -0.00016 -0.00117 0.00036
In2 0.00021 0.00088 -0.00072
In3 0.00313 -0.00032 0.00082
In4 0.00002 0.00349 -0.00338
In5 -0.00007 0.00056 -0.00082
In6 -0.00005 -0.00196 0.00169
In7 0.00003 0.00109 0.00111
In8 0.00020 -0.00001 0.00019
In9 -0.00025 -0.00062 -0.00055
In10 0.00008 0.00083 0.00003
In11 -0.00002 0.00006 -0.00003
In12 0.00014 0.00446 0.00251
In13 0.00011 -0.00351 -0.00828
In14 -0.00021 -0.00370 0.00310
In15 -0.00019 -0.00015 0.00012
In16 -0.00017 -0.00119 0.00535

Si22 moved by -0.01500 0.00000 0.00000
Si1 -0.00010 0.00269 -0.00246
Si2 0.00019 -0.00218 0.00133
Si3 -0.00003 0.00031 0.00058
Si4 0.00009 -0.00055 -0.00275
Si5 -0.00017 0.00104 -0.00154
Si6 0.00004 0.00033 0.00070
Si7 0.00017 0.00247 -0.00454
Si8 -0.00011 -0.00382 0.00244
Si9 -0.00002 0.00165 0.00067
Si10 -0.00010 -0.00074 -0.00101
Si11 -0.00004 0.00116 0.00137
Si12 0.00008 0.00079 -0.00105
Si13 -0.00009 0.00041 -0.00069
Si14 -0.00081 -0.00249 0.00199
Si15 -0.00017 0.00055 0.00202
Si16 0.00005 0.00009 -0.00112
Si17 -0.00007 0.00024 -0.00048
Si18 0.00014 -0.00087 0.00060
Si19 -0.00442 0.00363 -0.00288
Si20 -0.00009 -0.00109 0.00333
Si21 0.00017 0.00136 0.00314
Si22 0.12215 -0.00071 0.00185
Si23 -0.03334 -0.00025 0.00056
Si24 -0.00004 -0.00090 -0.00243
Ni1 -0.00014 -0.00049 0.00043
Ni2 0.00005 0.00056 0.00016
Ni3 0.00006 0.00045 -0.00041
Ni4 0.00005 -0.00130 0.00054
Ni5 0.00008 -0.00064 -0.00124
Ni6 0.00004 0.00012 0.00246
Ni7 -0.00017 -0.00051 0.00299
Ni8 0.00012 0.00113 -0.00134
Ni9 0.00013 0.00071 0.00065
Ni10 -0.00041 0.00067 0.00189
Ni11 -0.00012 -0.00063 0.00446
Ni12 0.00014 0.00013 0.00274
Ni13 -0.00010 -0.00042 0.00033
Ni14 -0.00177 0.00060 0.00037
Ni15 -0.00011 -0.00090 -0.00058
Ni16 0.00038 0.00002 -0.00081
Ni17 0.00015 0.00002 -0.00165
Ni18 -0.00004 0.00053 0.00086
Ni19 0.00559 -0.00133 0.00164
Ni20 0.00002 0.00081 -0.00376
Ni21 -0.00132 -0.00057 0.00043
Ni22 -0.00674 0.00121 -0.00030
Ni23 -0.00010 -0.00126 -0.00506
Ni24 -0.07678 -0.00083 -0.00595
In1 -0.00016 -0.00117 0.00036
In2 0.00021 0.00089 -0.00072
In3 -0.00303 -0.00032 0.00081
In4 -0.00007 0.00350 -0.00338
In5 -0.00005 0.00056 -0.00081
In6 -0.00006 -0.00198 0.00170
In7 0.00003 0.00110 0.00110
In8 0.00006 -0.00001 0.00020
In9 0.00008 -0.00061 -0.00056
In10 0.00010 0.00083 0.00004
In11 0.00005 0.00004 -0.00003
In12 0.00015 0.00448 0.00252
In13 0.00006 -0.00351 -0.00828
In14 0.00029 -0.00367 0.00310
In15 0.00005 -0.00014 0.00012
In16 -0.00020 -0.00120 0.00536

Si22 moved by 0.00000 0.01500 -0.00001
Si1 -0.00008 0.00266 -0.00251
Si2 0.00019 -0.00219 0.00135
Si3 -0.00003 0.00033 0.00058
Si4 0.00007 -0.00057 -0.00273
Si5 -0.00017 0.00102 -0.00155
Si6 0.00004 0.00031 0.00068
Si7 0.00017 0.00247 -0.00458
Si8 -0.00010 -0.00379 0.00244
Si9 0.00001 0.00165 0.00078
Si10 -0.00009 -0.00076 -0.00101
Si11 -0.00003 0.00114 0.00141
Si12 0.00009 0.00067 -0.00087
Si13 -0.00008 0.00041 -0.00079
Si14 0.00007 -0.00410 0.00221
Si15 -0.00001 0.00435 -0.00003
Si16 0.00006 0.00008 -0.00124
Si17 -0.00004 0.00043 -0.00063
Si18 0.00000 -0.00089 0.00069
Si19 0.00009 0.01395 -0.00060
Si20 0.00000 -0.00110 0.00341
Si21 0.00013 0.00137 0.00314
Si22 -0.00007 -0.17845 0.00162
Si23 -0.00006 0.01882 -0.01709
Si24 -0.00004 -0.00087 -0.00252
Ni1 -0.00013 -0.00052 0.00054
Ni2 0.00005 0.00058 0.00017
Ni3 0.00007 0.00046 -0.00034
Ni4 0.00004 -0.00126 0.00048
Ni5 0.00008 -0.00065 -0.00127
Ni6 0.00005 0.00015 0.00243
Ni7 -0.00017 -0.00053 0.00301
Ni8 0.00011 0.00111 -0.00141
Ni9 0.00013 0.00071 0.00067
Ni10 -0.00041 0.00068 0.00190
Ni11 -0.00009 -0.00064 0.00416
Ni12 0.00014 0.00014 0.00271
Ni13 -0.00012 -0.00032 0.00044
Ni14 0.00007 0.00208 0.00102
Ni15 -0.00011 -0.00095 -0.00064
Ni16 0.00039 0.00002 -0.00071
Ni17 0.00001 -0.00033 -0.00163
Ni18 -0.00003 0.00048 0.00099
Ni19 -0.00008 0.08612 0.00048
Ni20 -0.00006 0.00086 -0.00376
Ni21 -0.00003 0.01115 -0.02119
Ni22 -0.00006 0.01197 0.00918
Ni23 -0.00010 -0.00127 -0.00498
Ni24 0.00006 0.02825 0.02078
In1 -0.00016 -0.00120 0.00040
In2 0.00021 0.00092 -0.00075
In3 0.00005 0.00538 0.00315
In4 -0.00003 0.00356 -0.00319
In5 -0.00006 0.00056 -0.00076
In6 -0.00005 -0.00200 0.00169
In7 0.00002 0.00112 0.00111
In8 0.00013 -0.00007 0.00014
In9 -0.00008 -0.00035 -0.00071
In10 0.00008 0.00076 0.00003
In11 0.00002 -0.00009 0.00012
In12 0.00014 0.00449 0.00249
In13 0.00009 -0.00353 -0.00829
In14 0.00004 -0.00358 0.00363
In15 -0.00007 0.00004 0.00042
In16 -0.00018 -0.00118 0.00536

Si22 moved by 0.00000 -0.01500 0.00001
Si1 -0.00008 0.00272 -0.00242
Si2 0.00020 -0.00218 0.00130
Si3 -0.00004 0.00029 0.00057
Si4 0.00007 -0.00052 -0.00276
Si5 -0.00019 0.00106 -0.00155
Si6 0.00005 0.00035 0.00073
Si7 0.00017 0.00247 -0.00450
Si8 -0.00010 -0.00385 0.00245
Si9 0.00001 0.00165 0.00054
Si10 -0.00010 -0.00073 -0.00100
Si11 -0.00004 0.00117 0.00133
Si12 0.00010 0.00091 -0.00121
Si13 -0.00009 0.00042 -0.00061
Si14 0.00008 -0.00085 0.00167
Si15 -0.00002 -0.00326 0.00419
Si16 0.00006 0.00009 -0.00100
Si17 -0.00006 0.00007 -0.00032
Si18 0.00001 -0.00082 0.00050
Si19 0.00010 -0.00667 -0.00497
Si20 0.00000 -0.00108 0.00325
Si21 0.00012 0.00136 0.00314
Si22 0.00000 0.17263 -0.00211
Si23 -0.00012 -0.02067 0.01891
Si24 -0.00003 -0.00092 -0.00235
Ni1 -0.00013 -0.00047 0.00031
Ni2 0.00005 0.00054 0.00016
Ni3 0.00006 0.00044 -0.00049
Ni4 0.00004 -0.00134 0.00061
Ni5 0.00009 -0.00063 -0.00122
Ni6 0.00005 0.00010 0.00249
Ni7 -0.00017 -0.00048 0.00298
Ni8 0.00011 0.00117 -0.00128
Ni9 0.00013 0.00071 0.00063
Ni10 -0.00043 0.00066 0.00189
Ni11 -0.00010 -0.00062 0.00477
Ni12 0.00014 0.00012 0.00276
Ni13 -0.00012 -0.00053 0.00022
Ni14 0.00007 -0.00088 -0.00027
Ni15 -0.00012 -0.00083 -0.00050
Ni16 0.00039 0.00002 -0.00092
Ni17 0.00002 0.00036 -0.00167
Ni18 -0.00003 0.00060 0.00072
Ni19 -0.00009 -0.08585 0.00216
Ni20 -0.00005 0.00078 -0.00375
Ni21 -0.00006 -0.01237 0.02317
Ni22 -0.00006 -0.00928 -0.00895
Ni23 -0.00011 -0.00125 -0.00513
Ni24 0.00006 -0.02738 -0.03052
In1 -0.00016 -0.00114 0.00032
In2 0.00022 0.00085 -0.00069
In3 0.00006 -0.00596 -0.00168
In4 -0.00003 0.00344 -0.00355
In5 -0.00006 0.00056 -0.00088
In6 -0.00006 -0.00194 0.00170
In7 0.00004 0.00107 0.00110
In8 0.00013 0.00003 0.00026
In9 -0.00009 -0.00088 -0.00040
In10 0.00009 0.00090 0.00004
In11 0.00001 0.00019 -0.00019
In12 0.00014 0.00446 0.00254
In13 0.00008 -0.00349 -0.00826
In14 0.00004 -0.00379 0.00254
In15 -0.00007 -0.00033 -0.00015
In16 -0.00018 -0.00121 0.00535

Si22 moved by 0.00051 0.00049 0.01498
Si1 -0.00008 0.00276 -0.00240
Si2 0.00020 -0.00222 0.00132
Si3 -0.00004 0.00036 0.00055
Si4 0.00007 -0.00060 -0.00279
Si5 -0.00017 0.00106 -0.00155
Si6 0.00005 0.00031 0.00066
Si7 0.00016 0.00248 -0.00454
Si8 -0.00010 -0.00384 0.00242
Si9 0.00001 0.00176 0.00086
Si10 -0.00009 -0.00075 -0.00104
Si11 -0.00003 0.00119 0.00134
Si12 0.00009 0.00079 -0.00122
Si13 -0.00008 0.00041 -0.00066
Si14 0.00010 -0.00221 0.01277
Si15 -0.00001 -0.00138 0.01327
Si16 0.00006 0.00003 -0.00127
Si17 -0.00005 0.00032 -0.00020
Si18 -0.00001 -0.00031 0.00171
Si19 0.00025 0.00498 -0.00913
Si20 0.00000 -0.00105 0.00343
Si21 0.00013 0.00139 0.00319
Si22 -0.00402 -0.00496 -0.14324
Si23 0.00098 -0.01487 0.01702
Si24 -0.00004 -0.00094 -0.00245
Ni1 -0.00013 -0.00050 0.00044
Ni2 0.00005 0.00059 0.00010
Ni3 0.00006 0.00056 -0.00045
Ni4 0.00004 -0.00142 0.00063
Ni5 0.00008 -0.00067 -0.00113
Ni6 0.00005 0.00012 0.00247
Ni7 -0.00017 -0.00053 0.00303
Ni8 0.00011 0.00120 -0.00137
Ni9 0.00013 0.00072 0.00062
Ni10 -0.00041 0.00063 0.00195
Ni11 -0.00010 -0.00075 0.00410
Ni12 0.00014 0.00011 0.00277
Ni13 -0.00013 -0.00055 0.00000
Ni14 0.00014 0.00093 0.00251
Ni15 -0.00011 -0.00082 -0.00056
Ni16 0.00039 0.00005 -0.00102
Ni17 0.00001 0.00020 -0.00230
Ni18 -0.00002 0.00054 0.00069
Ni19 -0.00029 0.00166 0.00592
Ni20 -0.00006 0.00081 -0.00359
Ni21 -0.00002 -0.02032 0.04422
Ni22 0.00015 0.01136 0.02044
Ni23 -0.00011 -0.00124 -0.00507
Ni24 0.00259 0.02247 0.02144
In1 -0.00015 -0.00120 0.00035
In2 0.00020 0.00093 -0.00071
In3 0.00016 0.00208 0.00985
In4 -0.00002 0.00339 -0.00252
In5 -0.00006 0.00016 -0.00093
In6 -0.00004 -0.00195 0.00166
In7 0.00001 0.00110 0.00109
In8 0.00013 0.00029 0.00053
In9 -0.00009 -0.00075 -0.00077
In10 0.00008 0.00083 0.00011
In11 0.00002 -0.00028 -0.00035
In12 0.00015 0.00448 0.00251
In13 0.00009 -0.00353 -0.00838
In14 0.00002 -0.00260 0.00452
In15 -0.00008 -0.00164 0.00385
In16 -0.00018 -0.00116 0.00531

Si22 moved by -0.00051 -0.00049 -0.01498
Si1 -0.00008 0.00262 -0.00253
Si2 0.00019 -0.00216 0.00133
Si3 -0.00003 0.00027 0.00061
Si4 0.00007 -0.00050 -0.00270
Si5 -0.00019 0.00101 -0.00154
Si6 0.00004 0.00034 0.00075
Si7 0.00017 0.00246 -0.00453
Si8 -0.00011 -0.00380 0.00247
Si9 0.00001 0.00155 0.00046
Si10 -0.00009 -0.00074 -0.00097
Si11 -0.00004 0.00113 0.00140
Si12 0.00010 0.00080 -0.00088
Si13 -0.00010 0.00042 -0.00076
Si14 0.00006 -0.00281 -0.00865
Si15 -0.00002 0.00245 -0.00887
Si16 0.00006 0.00014 -0.00098
Si17 -0.00005 0.00018 -0.00075
Si18 0.00002 -0.00141 -0.00053
Si19 -0.00006 0.00232 0.00331
Si20 0.00000 -0.00113 0.00323
Si21 0.00012 0.00134 0.00309
Si22 0.00428 0.00293 0.13713
Si23 -0.00126 0.01331 -0.01468
Si24 -0.00003 -0.00086 -0.00242
Ni1 -0.00013 -0.00048 0.00040
Ni2 0.00005 0.00053 0.00023
Ni3 0.00006 0.00034 -0.00039
Ni4 0.00004 -0.00118 0.00046
Ni5 0.00009 -0.00061 -0.00136
Ni6 0.00005 0.00013 0.00246
Ni7 -0.00017 -0.00048 0.00296
Ni8 0.00011 0.00107 -0.00131
Ni9 0.00013 0.00069 0.00068
Ni10 -0.00042 0.00071 0.00184
Ni11 -0.00009 -0.00052 0.00483
Ni12 0.00014 0.00015 0.00270
Ni13 -0.00011 -0.00031 0.00067
Ni14 -0.00001 0.00029 -0.00170
Ni15 -0.00012 -0.00097 -0.00058
Ni16 0.00039 -0.00002 -0.00060
Ni17 0.00003 -0.00015 -0.00102
Ni18 -0.00004 0.00054 0.00102
Ni19 0.00011 -0.00418 -0.00220
Ni20 -0.00005 0.00083 -0.00392
Ni21 -0.00009 0.01727 -0.04015
Ni22 -0.00028 -0.00756 -0.01897
Ni23 -0.00010 -0.00128 -0.00505
Ni24 -0.00269 -0.02203 -0.03053
In1 -0.00017 -0.00114 0.00037
In2 0.00023 0.00084 -0.00073
In3 -0.00006 -0.00281 -0.00844
In4 -0.00004 0.00362 -0.00425
In5 -0.00006 0.00097 -0.00070
In6 -0.00007 -0.00199 0.00173
In7 0.00004 0.00109 0.00112
In8 0.00013 -0.00032 -0.00014
In9 -0.00008 -0.00048 -0.00034
In10 0.00009 0.00083 -0.00003
In11 0.00002 0.00039 0.00027
In12 0.00014 0.00447 0.00252
In13 0.00008 -0.00349 -0.00817
In14 0.00005 -0.00477 0.00165
In15 -0.00007 0.00138 -0.00372
In16 -0.00019 -0.00123 0.00540

Si23 moved by 0.01500 0.00000 0.00000
Si1 -0.00012 0.00268 -0.00246
Si2 0.00020 -0.00218 0.00132
Si3 -0.00004 0.00031 0.00058
Si4 0.00009 -0.00054 -0.00275
Si5 -0.00017 0.00104 -0.00153
Si6 0.00006 0.00033 0.00072
Si7 0.00018 0.00247 -0.00454
Si8 -0.00013 -0.00382 0.00244
Si9 0.00002 0.00165 0.00067
Si10 -0.00010 -0.00074 -0.00101
Si11 -0.00005 0.00115 0.00136
Si12 0.00024 0.00079 -0.00105
Si13 -0.00008 0.00040 -0.00069
Si14 0.00130 -0.00251 0.00197
Si15 -0.00007 0.00054 0.00207
Si16 0.00005 0.00010 -0.00113
Si17 -0.00005 0.00024 -0.00047
Si18 -0.00025 -0.00087 0.00058
Si19 0.00405 0.00369 -0.00282
Si20 -0.00005 -0.00107 0.00333
Si21 0.00015 0.00136 0.00314
Si22 0.03321 -0.00222 0.00005
Si23 -0.11790 -0.00201 -0.00052
Si24 -0.00006 -0.00090 -0.00243
Ni1 -0.00014 -0.00049 0.00043
Ni2 0.00005 0.00056 0.00017
Ni3 0.00009 0.00045 -0.00041
Ni4 0.00006 -0.00130 0.00054
Ni5 0.00007 -0.00064 -0.00125
Ni6 0.00007 0.00012 0.00246
Ni7 -0.00018 -0.00051 0.00299
Ni8 0.00017 0.00114 -0.00135
Ni9 0.00012 0.00071 0.00065
Ni10 -0.00041 0.00067 0.00189
Ni11 -0.00023 -0.00064 0.00446
Ni12 0.00015 0.00013 0.00275
Ni13 -0.00012 -0.00042 0.00033
Ni14 0.00005 0.00060 0.00041
Ni15 -0.00013 -0.00090 -0.00058
Ni16 0.00037 0.00002 -0.00081
Ni17 0.00039 0.00002 -0.00164
Ni18 0.00002 0.00054 0.00085
Ni19 0.06515 0.00011 0.00301
Ni20 0.00000 0.00082 -0.00376
Ni21 -0.00240 -0.00060 0.00058
Ni22 0.00191 0.00126 -0.00024
Ni23 -0.00009 -0.00127 -0.00506
Ni24 -0.00184 0.00069 -0.00451
In1 -0.00017 -0.00116 0.00035
In2 0.00021 0.00088 -0.00071
In3 0.01424 -0.00003 0.00049
In4 0.00028 0.00350 -0.00337
In5 0.00000 0.00056 -0.00081
In6 -0.00006 -0.00198 0.00170
In7 0.00004 0.00111 0.00110
In8 -0.00020 -0.00001 0.00021
In9 0.00005 -0.00061 -0.00056
In10 0.00011 0.00083 0.00005
In11 -0.00037 0.00005 -0.00005
In12 0.00015 0.00448 0.00252
In13 0.00007 -0.00351 -0.00828
In14 0.00033 -0.00368 0.00309
In15 0.00189 -0.00016 0.00019
In16 -0.00019 -0.00120 0.00536

Si23 moved by -0.01500 0.00000 0.00000
Si1 -0.00004 0.00270 -0.00246
Si2 0.00018 -0.00219 0.00133
Si3 -0.00003 0.00032 0.00057
Si4 0.00005 -0.00055 -0.00274
Si5 -0.00018 0.00104 -0.00156
Si6 0.00003 0.00033 0.00070
Si7 0.00015 0.00248 -0.00453
Si8 -0.00008 -0.00384 0.00244
Si9 0.00000 0.00166 0.00066
Si10 -0.00009 -0.00075 -0.00100
Si11 -0.00002 0.00116 0.00138
Si12 -0.00004 0.00079 -0.00103
Si13 -0.00009 0.00042 -0.00072
Si14 -0.00115 -0.00251 0.00196
Si15 0.00004 0.00055 0.00205
Si16 0.00007 0.00008 -0.00112
Si17 -0.00005 0.00026 -0.00049
Si18 0.00026 -0.00086 0.00058
Si19 -0.00386 0.00370 -0.00281
Si20 0.00005 -0.00110 0.00334
Si21 0.00010 0.00137 0.00313
Si22 -0.03328 -0.00227 0.00007
Si23 0.11771 -0.00202 -0.00046
Si24 -0.00001 -0.00089 -0.00243
Ni1 -0.00012 -0.00050 0.00042
Ni2 0.00005 0.00056 0.00016
Ni3 0.00004 0.00046 -0.00042
Ni4 0.00002 -0.00131 0.00055
Ni5 0.00010 -0.00065 -0.00124
Ni6 0.00002 0.00013 0.00246
Ni7 -0.00016 -0.00051 0.00299
Ni8 0.00005 0.00114 -0.00135
Ni9 0.00013 0.00070 0.00065
Ni10 -0.00043 0.00067 0.00189
Ni11 0.00004 -0.00063 0.00447
Ni12 0.00013 0.00013 0.00272
Ni13 -0.00012 -0.00043 0.00033
Ni14 0.00008 0.00059 0.00041
Ni15 -0.00010 -0.00089 -0.00057
Ni16 0.00041 0.00001 -0.00080
Ni17 -0.00035 0.00002 -0.00163
Ni18 -0.00008 0.00054 0.00087
Ni19 -0.06532 0.00010 0.00295
Ni20 -0.00012 0.00082 -0.00375
Ni21 0.00231 -0.00060 0.00059
Ni22 -0.00203 0.00127 -0.00023
Ni23 -0.00012 -0.00126 -0.00505
Ni24 0.00196 0.00069 -0.00453
In1 -0.00015 -0.00117 0.00037
In2 0.00022 0.00089 -0.00073
In3 -0.01413 -0.00002 0.00050
In4 -0.00033 0.00351 -0.00336
In5 -0.00012 0.00057 -0.00083
In6 -0.00005 -0.00196 0.00168
In7 0.00001 0.00109 0.00111
In8 0.00047 -0.00002 0.00019
In9 -0.00022 -0.00061 -0.00055
In10 0.00007 0.00083 0.00003
In11 0.00040 0.00004 -0.00005
In12 0.00013 0.00447 0.00251
In13 0.00010 -0.00351 -0.00827
In14 -0.00026 -0.00368 0.00308
In15 -0.00203 -0.00017 0.00022
In16 -0.00017 -0.00119 0.00535

Si23 moved by 0.00000 0.01500 -0.00001
Si1 -0.00008 0.00265 -0.00241
Si2 0.00020 -0.00213 0.00135
Si3 -0.00004 0.00030 0.00062
Si4 0.00007 -0.00052 -0.00263
Si5 -0.00018 0.00095 -0.00150
Si6 0.00005 0.00030 0.00072
Si7 0.00017 0.00244 -0.00458
Si8 -0.00010 -0.00382 0.00264
Si9 0.00000 0.00153 0.00066
Si10 -0.00009 -0.00073 -0.00099
Si11 -0.00005 0.00114 0.00134
Si12 0.00010 0.00080 -0.00090
Si13 -0.00009 0.00057 -0.00057
Si14 0.00007 -0.00253 0.00120
Si15 -0.00001 0.00040 0.00275
Si16 0.00006 -0.00001 -0.00090
Si17 -0.00005 0.00024 -0.00037
Si18 0.00000 -0.00056 0.00071
Si19 0.00009 0.00692 0.00388
Si20 0.00000 -0.00125 0.00329
Si21 0.00013 0.00139 0.00316
Si22 -0.00001 0.01816 -0.01502
Si23 -0.00012 -0.15534 -0.00417
Si24 -0.00004 -0.00092 -0.00234
Ni1 -0.00013 -0.00048 0.00025
Ni2 0.00005 0.00056 0.00019
Ni3 0.00007 0.00040 -0.00043
Ni4 0.00004 -0.00124 0.00036
Ni5 0.00008 -0.00066 -0.00133
Ni6 0.00005 0.00015 0.00238
Ni7 -0.00016 -0.00049 0.00299
Ni8 0.00011 0.00115 -0.00134
Ni9 0.00013 0.00069 0.00064
Ni10 -0.00042 0.00069 0.00192
Ni11 -0.00011 -0.00075 0.00455
Ni12 0.00014 0.00011 0.00275
Ni13 -0.00012 -0.00051 0.00030
Ni14 0.00007 0.00028 -0.00067
Ni15 -0.00012 -0.00091 -0.00051
Ni16 0.00039 0.00008 -0.00099
Ni17 0.00002 0.00007 -0.00181
Ni18 -0.00003 0.00054 0.00069
Ni19 -0.00007 0.02463 0.02338
Ni20 -0.00006 0.00083 -0.00381
Ni21 -0.00004 0.00126 0.00255
Ni22 -0.00006 0.00239 -0.00012
Ni23 -0.00011 -0.00126 -0.00512
Ni24 0.00006 0.08774 -0.01071
In1 -0.00017 -0.00113 0.00032
In2 0.00022 0.00088 -0.00072
In3 0.00006 0.01295 -0.01178
In4 -0.00003 0.00376 -0.00296
In5 -0.00006 0.00068 -0.00110
In6 -0.00006 -0.00196 0.00170
In7 0.00004 0.00109 0.00110
In8 0.00013 -0.00026 0.00012
In9 -0.00009 -0.00070 -0.00059
In10 0.00008 0.00086 -0.00024
In11 0.00002 0.00058 -0.00002
In12 0.00015 0.00448 0.00247
In13 0.00009 -0.00354 -0.00819
In14 0.00004 -0.00393 0.00177
In15 -0.00008 0.00223 0.01069
In16 -0.00019 -0.00119 0.00538

Si23 moved by 0.00000 -0.01500 0.00001
Si1 -0.00008 0.00274 -0.00251
Si2 0.00019 -0.00224 0.00130
Si3 -0.00004 0.00033 0.00053
Si4 0.00007 -0.00058 -0.00286
Si5 -0.00018 0.00113 -0.00159
Si6 0.00004 0.00036 0.00070
Si7 0.00017 0.00250 -0.00450
Si8 -0.00010 -0.00383 0.00225
Si9 0.00001 0.00178 0.00066
Si10 -0.00009 -0.00076 -0.00103
Si11 -0.00002 0.00117 0.00140
Si12 0.00009 0.00080 -0.00118
Si13 -0.00009 0.00025 -0.00084
Si14 0.00008 -0.00247 0.00273
Si15 -0.00002 0.00067 0.00137
Si16 0.00006 0.00019 -0.00134
Si17 -0.00005 0.00026 -0.00057
Si18 0.00001 -0.00115 0.00047
Si19 0.00010 0.00030 -0.00933
Si20 0.00000 -0.00093 0.00337
Si21 0.00012 0.00134 0.00312
Si22 -0.00006 -0.02133 0.01451
Si23 -0.00007 0.15578 0.00481
Si24 -0.00003 -0.00088 -0.00252
Ni1 -0.00013 -0.00050 0.00060
Ni2 0.00005 0.00056 0.00015
Ni3 0.00006 0.00051 -0.00040
Ni4 0.00004 -0.00137 0.00073
Ni5 0.00009 -0.00062 -0.00117
Ni6 0.00005 0.00010 0.00254
Ni7 -0.00018 -0.00053 0.00299
Ni8 0.00011 0.00112 -0.00133
Ni9 0.00013 0.00072 0.00066
Ni10 -0.00042 0.00066 0.00187
Ni11 -0.00008 -0.00051 0.00437
Ni12 0.00014 0.00015 0.00272
Ni13 -0.00013 -0.00034 0.00035
Ni14 0.00006 0.00093 0.00145
Ni15 -0.00011 -0.00088 -0.00063
Ni16 0.00039 -0.00004 -0.00063
Ni17 0.00002 -0.00005 -0.00148
Ni18 -0.00003 0.00054 0.00102
Ni19 -0.00010 -0.02672 -0.01944
Ni20 -0.00006 0.00080 -0.00370
Ni21 -0.00004 -0.00248 -0.00129
Ni22 -0.00006 0.00012 -0.00035
Ni23 -0.00011 -0.00127 -0.00500
Ni24 0.00006 -0.08932 0.00259
In1 -0.00016 -0.00120 0.00040
In2 0.00020 0.00089 -0.00072
In3 0.00005 -0.01344 0.01298
In4 -0.00002 0.00323 -0.00381
In5 -0.00006 0.00045 -0.00055
In6 -0.00005 -0.00197 0.00169
In7 0.00001 0.00111 0.00111
In8 0.00013 0.00024 0.00027
In9 -0.00009 -0.00053 -0.00051
In10 0.00009 0.00080 0.00032
In11 0.00002 -0.00047 -0.00005
In12 0.00014 0.00446 0.00256
In13 0.00008 -0.00347 -0.00836
In14 0.00003 -0.00342 0.00440
In15 -0.00007 -0.00246 -0.01066
In16 -0.00017 -0.00121 0.00534

Si23 moved by 0.00051 0.00049 0.01498
Si1 -0.00007 0.00264 -0.00255
Si2 0.00019 -0.00215 0.00137
Si3 -0.00004 0.00027 0.00059
Si4 0.00007 -0.00060 -0.00263
Si5 -0.00019 0.00118 -0.00173
Si6 0.00005 0.00043 0.00060
Si7 0.00017 0.00242 -0.00445
Si8 -0.00010 -0.00399 0.00221
Si9 0.00001 0.00181 0.00047
Si10 -0.00010 -0.00072 -0.00100
Si11 -0.00003 0.00114 0.00137
Si12 0.00009 0.00095 -0.00078
Si13 -0.00009 0.00033 -0.00047
Si14 0.00012 -0.00180 0.00362
Si15 -0.00002 0.00061 0.00333
Si16 0.00006 0.00018 -0.00104
Si17 -0.00006 0.00022 -0.00056
Si18 0.00001 -0.00074 -0.00035
Si19 0.00022 0.00906 0.01783
Si20 0.00000 -0.00100 0.00321
Si21 0.00012 0.00130 0.00308
Si22 0.00114 -0.01918 0.01535
Si23 -0.00424 -0.01084 -0.09007
Si24 -0.00003 -0.00081 -0.00249
Ni1 -0.00013 -0.00058 0.00021
Ni2 0.00005 0.00056 0.00021
Ni3 0.00006 0.00073 -0.00022
Ni4 0.00004 -0.00140 0.00071
Ni5 0.00009 -0.00067 -0.00122
Ni6 0.00004 -0.00003 0.00258
Ni7 -0.00018 -0.00050 0.00286
Ni8 0.00012 0.00113 -0.00122
Ni9 0.00014 0.00073 0.00065
Ni10 -0.00043 0.00065 0.00183
Ni11 -0.00010 -0.00081 0.00448
Ni12 0.00013 0.00012 0.00275
Ni13 -0.00012 -0.00040 0.00032
Ni14 0.00008 -0.00091 0.00199
Ni15 -0.00011 -0.00083 -0.00065
Ni16 0.00039 -0.00010 -0.00080
Ni17 0.00003 0.00001 -0.00249
Ni18 -0.00003 0.00062 0.00075
Ni19 0.00222 0.01422 0.02098
Ni20 -0.00006 0.00079 -0.00377
Ni21 -0.00013 0.00062 -0.00142
Ni22 0.00001 0.00252 0.00540
Ni23 -0.00010 -0.00132 -0.00501
Ni24 0.00001 0.00756 -0.00440
In1 -0.00016 -0.00118 0.00032
In2 0.00022 0.00090 -0.00077
In3 0.00051 -0.00997 0.00871
In4 -0.00001 0.00356 -0.00396
In5 -0.00006 0.00048 -0.00142
In6 -0.00005 -0.00192 0.00171
In7 0.00003 0.00107 0.00112
In8 0.00012 -0.00021 -0.00033
In9 -0.00009 -0.00087 -0.00094
In10 0.00010 0.00085 0.00011
In11 -0.00001 0.00141 0.00086
In12 0.00015 0.00442 0.00256
In13 0.00008 -0.00348 -0.00823
In14 0.00004 -0.00436 0.00519
In15 0.00001 0.00706 0.02029
In16 -0.00018 -0.00119 0.00532

Si23 moved by -0.00051 -0.00049 -0.01498
Si1 -0.00009 0.00274 -0.00237
Si2 0.00020 -0.00222 0.00128
Si3 -0.00003 0.00035 0.00056
Si4 0.00007 -0.00050 -0.00285
Si5 -0.00017 0.00090 -0.00136
Si6 0.00004 0.00023 0.00081
Si7 0.00016 0.00253 -0.00463
Si8 -0.00010 -0.00366 0.00267
Si9 0.00000 0.00149 0.00085
Si10 -0.00009 -0.00077 -0.00101
Si11 -0.00004 0.00117 0.00137
Si12 0.00010 0.00064 -0.00129
Si13 -0.00008 0.00050 -0.00094
Si14 0.00004 -0.00323 0.00039
Si15 -0.00001 0.00048 0.00078
Si16 0.00006 -0.00001 -0.00121
Si17 -0.00004 0.00028 -0.00039
Si18 0.00000 -0.00100 0.00151
Si19 -0.00004 -0.00127 -0.02265
Si20 0.00000 -0.00118 0.00345
Si21 0.00013 0.00143 0.00320
Si22 -0.00112 0.01548 -0.01656
Si23 0.00382 0.00841 0.09363
Si24 -0.00004 -0.00099 -0.00237
Ni1 -0.00013 -0.00041 0.00063
Ni2 0.00005 0.00056 0.00013
Ni3 0.00007 0.00018 -0.00061
Ni4 0.00004 -0.00121 0.00037
Ni5 0.00008 -0.00061 -0.00127
Ni6 0.00005 0.00028 0.00233
Ni7 -0.00016 -0.00051 0.00312
Ni8 0.00010 0.00114 -0.00149
Ni9 0.00012 0.00068 0.00066
Ni10 -0.00041 0.00070 0.00195
Ni11 -0.00009 -0.00046 0.00444
Ni12 0.00015 0.00013 0.00272
Ni13 -0.00012 -0.00045 0.00035
Ni14 0.00005 0.00210 -0.00118
Ni15 -0.00012 -0.00095 -0.00050
Ni16 0.00039 0.00013 -0.00081
Ni17 0.00001 0.00002 -0.00084
Ni18 -0.00003 0.00046 0.00094
Ni19 -0.00221 -0.01597 -0.01741
Ni20 -0.00006 0.00085 -0.00375
Ni21 0.00004 -0.00187 0.00266
Ni22 -0.00013 -0.00001 -0.00590
Ni23 -0.00011 -0.00121 -0.00511
Ni24 0.00010 -0.00608 -0.00502
In1 -0.00016 -0.00115 0.00040
In2 0.00021 0.00087 -0.00067
In3 -0.00045 0.00977 -0.00719
In4 -0.00004 0.00346 -0.00279
In5 -0.00006 0.00066 -0.00024
In6 -0.00005 -0.00201 0.00168
In7 0.00002 0.00113 0.00109
In8 0.00014 0.00017 0.00073
In9 -0.00009 -0.00037 -0.00017
In10 0.00008 0.00081 -0.00004
In11 0.00004 -0.00129 -0.00089
In12 0.00014 0.00453 0.00247
In13 0.00009 -0.00354 -0.00832
In14 0.00004 -0.00302 0.00096
In15 -0.00015 -0.00810 -0.02169
In16 -0.00018 -0.00120 0.00539

Si24 moved by 0.01500 0.00000 0.00000
Si1 -0.00009 0.00269 -0.00247
Si2 0.00021 -0.00219 0.00132
Si3 -0.00007 0.00032 0.00057
Si4 0.00008 -0.00056 -0.00273
Si5 -0.00016 0.00104 -0.00154
Si6 0.00011 0.00033 0.00072
Si7 0.00010 0.00247 -0.00453
Si8 -0.00010 -0.00383 0.00243
Si9 0.00001 0.00165 0.00066
Si10 -0.00016 -0.00075 -0.00099
Si11 0.00036 0.00116 0.00136
Si12 0.00009 0.00078 -0.00104
Si13 0.00076 0.00041 -0.00067
Si14 0.00009 -0.00250 0.00200
Si15 -0.00001 0.00055 0.00206
Si16 0.00011 0.00009 -0.00111
Si17 -0.00035 0.00026 -0.00047
Si18 -0.00003 -0.00088 0.00061
Si19 0.00008 0.00367 -0.00284
Si20 0.00317 -0.00109 0.00331
Si21 0.03526 0.00214 0.00246
Si22 -0.00003 -0.00153 -0.00058
Si23 -0.00012 -0.00102 0.00120
Si24 -0.12191 0.00010 -0.00074
Ni1 -0.00015 -0.00050 0.00042
Ni2 0.00013 0.00056 0.00017
Ni3 0.00006 0.00045 -0.00042
Ni4 0.00005 -0.00130 0.00054
Ni5 0.00007 -0.00064 -0.00125
Ni6 0.00003 0.00013 0.00246
Ni7 -0.00006 -0.00050 0.00299
Ni8 0.00010 0.00113 -0.00134
Ni9 0.00006 0.00069 0.00064
Ni10 -0.00040 0.00068 0.00189
Ni11 -0.00009 -0.00062 0.00447
Ni12 0.00027 0.00012 0.00274
Ni13 -0.00012 -0.00042 0.00032
Ni14 0.00005 0.00059 0.00040
Ni15 -0.00249 -0.00091 -0.00057
Ni16 0.00262 -0.00001 -0.00078
Ni17 0.00008 0.00002 -0.00166
Ni18 0.00043 0.00053 0.00084
Ni19 -0.00003 -0.00112 0.00167
Ni20 0.06756 -0.00046 -0.00505
Ni21 -0.00004 -0.00062 0.00058
Ni22 -0.00007 0.00125 -0.00023
Ni23 -0.00131 -0.00145 -0.00501
Ni24 0.00006 0.00053 -0.00449
In1 -0.00016 -0.00117 0.00036
In2 0.00020 0.00089 -0.00073
In3 0.00003 -0.00029 0.00078
In4 -0.00002 0.00350 -0.00338
In5 -0.00005 0.00057 -0.00082
In6 0.00003 -0.00196 0.00169
In7 0.00001 0.00109 0.00111
In8 0.00015 -0.00003 0.00021
In9 -0.00002 -0.00061 -0.00055
In10 0.00023 0.00081 0.00003
In11 0.00002 0.00005 -0.00004
In12 0.00004 0.00447 0.00254
In13 0.01465 -0.00377 -0.00797
In14 0.00004 -0.00369 0.00310
In15 -0.00008 -0.00014 0.00013
In16 0.00075 -0.00120 0.00522

Si24 moved by -0.01500 0.00000 0.00000
Si1 -0.00006 0.00269 -0.00246
Si2 0.00018 -0.00219 0.00133
Si3 0.00000 0.00031 0.00059
Si4 0.00006 -0.00054 -0.00276
Si5 -0.00019 0.00103 -0.00155
Si6 -0.00001 0.00032 0.00070
Si7 0.00024 0.00247 -0.00455
Si8 -0.00010 -0.00382 0.00245
Si9 0.00000 0.00165 0.00067
Si10 -0.00003 -0.00074 -0.00102
Si11 -0.00043 0.00115 0.00139
Si12 0.00011 0.00079 -0.00105
Si13 -0.00093 0.00044 -0.00069
Si14 0.00006 -0.00251 0.00198
Si15 -0.00002 0.00054 0.00207
Si16 0.00001 0.00009 -0.00113
Si17 0.00024 0.00025 -0.00046
Si18 0.00004 -0.00085 0.00058
Si19 0.00011 0.00366 -0.00284
Si20 -0.00317 -0.00111 0.00332
Si21 -0.03501 0.00211 0.00247
Si22 -0.00005 -0.00152 -0.00057
Si23 -0.00007 -0.00101 0.00118
Si24 0.12184 0.00012 -0.00067
Ni1 -0.00012 -0.00049 0.00043
Ni2 -0.00003 0.00056 0.00016
Ni3 0.00006 0.00045 -0.00042
Ni4 0.00002 -0.00130 0.00055
Ni5 0.00010 -0.00064 -0.00125
Ni6 0.00006 0.00012 0.00246
Ni7 -0.00028 -0.00052 0.00300
Ni8 0.00012 0.00114 -0.00134
Ni9 0.00020 0.00072 0.00066
Ni10 -0.00044 0.00066 0.00189
Ni11 -0.00010 -0.00064 0.00445
Ni12 0.00001 0.00013 0.00274
Ni13 -0.00012 -0.00043 0.00032
Ni14 0.00008 0.00061 0.00039
Ni15 0.00226 -0.00091 -0.00057
Ni16 -0.00184 0.00000 -0.00080
Ni17 -0.00004 0.00001 -0.00165
Ni18 -0.00049 0.00054 0.00085
Ni19 -0.00014 -0.00114 0.00167
Ni20 -0.06767 -0.00050 -0.00511
Ni21 -0.00005 -0.00061 0.00058
Ni22 -0.00005 0.00124 -0.00022
Ni23 0.00110 -0.00142 -0.00503
Ni24 0.00006 0.00052 -0.00449
In1 -0.00016 -0.00116 0.00036
In2 0.00022 0.00089 -0.00071
In3 0.00007 -0.00030 0.00080
In4 -0.00003 0.00349 -0.00338
In5 -0.00007 0.00055 -0.00082
In6 -0.00014 -0.00198 0.00169
In7 0.00005 0.00110 0.00110
In8 0.00011 0.00000 0.00019
In9 -0.00016 -0.00062 -0.00056
In10 -0.00006 0.00084 0.00005
In11 0.00002 0.00006 -0.00003
In12 0.00024 0.00448 0.00254
In13 -0.01448 -0.00377 -0.00797
In14 0.00004 -0.00368 0.00310
In15 -0.00007 -0.00016 0.00013
In16 -0.00111 -0.00120 0.00527

Si24 moved by 0.00000 0.01500 -0.00001
Si1 -0.00007 0.00274 -0.00248
Si2 0.00019 -0.00235 0.00139
Si3 -0.00003 0.00037 0.00057
Si4 0.00007 -0.00055 -0.00270
Si5 -0.00017 0.00102 -0.00159
Si6 0.00004 0.00030 0.00080
Si7 0.00016 0.00260 -0.00445
Si8 -0.00010 -0.00385 0.00241
Si9 0.00001 0.00165 0.00068
Si10 -0.00009 -0.00078 -0.00102
Si11 -0.00003 0.00139 0.00120
Si12 0.00010 0.00077 -0.00106
Si13 -0.00008 0.00036 -0.00138
Si14 0.00008 -0.00242 0.00204
Si15 -0.00002 0.00050 0.00218
Si16 0.00006 0.00018 -0.00061
Si17 -0.00005 0.00051 -0.00062
Si18 0.00001 -0.00079 0.00044
Si19 0.00009 0.00357 -0.00291
Si20 0.00000 0.00223 0.01150
Si21 0.00016 0.02221 -0.01223
Si22 -0.00004 -0.00150 -0.00062
Si23 -0.00010 -0.00104 0.00128
Si24 -0.00007 -0.16300 -0.01183
Ni1 -0.00013 -0.00048 0.00042
Ni2 0.00005 0.00070 0.00021
Ni3 0.00006 0.00043 -0.00040
Ni4 0.00004 -0.00130 0.00057
Ni5 0.00009 -0.00061 -0.00127
Ni6 0.00004 0.00010 0.00247
Ni7 -0.00017 -0.00085 0.00314
Ni8 0.00011 0.00113 -0.00131
Ni9 0.00013 0.00046 0.00064
Ni10 -0.00042 0.00088 0.00168
Ni11 -0.00009 -0.00062 0.00444
Ni12 0.00013 0.00013 0.00243
Ni13 -0.00012 -0.00086 -0.00015
Ni14 0.00006 0.00053 0.00059
Ni15 -0.00012 0.00059 0.00068
Ni16 0.00039 0.00168 -0.00097
Ni17 0.00002 0.00002 -0.00170
Ni18 -0.00004 0.00065 0.00096
Ni19 -0.00008 -0.00111 0.00154
Ni20 -0.00004 0.02731 0.01667
Ni21 -0.00004 -0.00062 0.00061
Ni22 -0.00006 0.00121 -0.00024
Ni23 -0.00010 0.09040 -0.01215
Ni24 0.00006 0.00051 -0.00444
In1 -0.00016 -0.00116 0.00036
In2 0.00021 0.00090 -0.00076
In3 0.00005 -0.00031 0.00085
In4 -0.00002 0.00349 -0.00342
In5 -0.00006 0.00056 -0.00081
In6 -0.00005 -0.00264 0.00160
In7 0.00001 0.00123 0.00131
In8 0.00013 0.00000 0.00020
In9 -0.00009 -0.00059 -0.00081
In10 0.00009 0.00072 -0.00011
In11 0.00002 0.00004 0.00000
In12 0.00015 0.00599 0.00141
In13 0.00008 0.00729 -0.01985
In14 0.00004 -0.00367 0.00312
In15 -0.00008 -0.00016 0.00014
In16 -0.00020 0.00392 0.02133

Si24 moved by 0.00000 -0.01500 0.00001
Si1 -0.00008 0.00264 -0.00244
Si2 0.00020 -0.00203 0.00126
Si3 -0.00004 0.00026 0.00059
Si4 0.00007 -0.00054 -0.00278
Si5 -0.00018 0.00106 -0.00151
Si6 0.00005 0.00036 0.00062
Si7 0.00017 0.00235 -0.00462
Si8 -0.00010 -0.00379 0.00247
Si9 0.00001 0.00165 0.00065
Si10 -0.00009 -0.00071 -0.00100
Si11 -0.00004 0.00091 0.00154
Si12 0.00009 0.00081 -0.00103
Si13 -0.00009 0.00048 0.00001
Si14 0.00007 -0.00259 0.00194
Si15 -0.00001 0.00060 0.00193
Si16 0.00006 0.00000 -0.00163
Si17 -0.00005 -0.00002 -0.00032
Si18 0.00000 -0.00094 0.00074
Si19 0.00009 0.00377 -0.00277
Si20 0.00000 -0.00428 -0.00508
Si21 0.00010 -0.01936 0.01784
Si22 -0.00004 -0.00155 -0.00054
Si23 -0.00009 -0.00100 0.00110
Si24 0.00000 0.15848 0.00856
Ni1 -0.00013 -0.00050 0.00043
Ni2 0.00005 0.00042 0.00012
Ni3 0.00006 0.00047 -0.00043
Ni4 0.00004 -0.00131 0.00052
Ni5 0.00008 -0.00068 -0.00123
Ni6 0.00005 0.00015 0.00245
Ni7 -0.00017 -0.00016 0.00284
Ni8 0.00011 0.00114 -0.00137
Ni9 0.00013 0.00095 0.00066
Ni10 -0.00042 0.00048 0.00210
Ni11 -0.00010 -0.00064 0.00449
Ni12 0.00015 0.00013 0.00305
Ni13 -0.00013 0.00001 0.00082
Ni14 0.00007 0.00067 0.00020
Ni15 -0.00011 -0.00239 -0.00191
Ni16 0.00039 -0.00165 -0.00064
Ni17 0.00002 0.00002 -0.00160
Ni18 -0.00002 0.00043 0.00075
Ni19 -0.00009 -0.00114 0.00179
Ni20 -0.00007 -0.02586 -0.02480
Ni21 -0.00004 -0.00061 0.00055
Ni22 -0.00006 0.00128 -0.00021
Ni23 -0.00012 -0.09017 0.00130
Ni24 0.00006 0.00053 -0.00454
In1 -0.00016 -0.00116 0.00035
In2 0.00021 0.00086 -0.00068
In3 0.00006 -0.00028 0.00073
In4 -0.00003 0.00350 -0.00334
In5 -0.00006 0.00057 -0.00082
In6 -0.00006 -0.00130 0.00180
In7 0.00003 0.00098 0.00089
In8 0.00013 -0.00002 0.00020
In9 -0.00009 -0.00065 -0.00030
In10 0.00008 0.00094 0.00018
In11 0.00002 0.00007 -0.00006
In12 0.00014 0.00296 0.00368
In13 0.00009 -0.01434 0.00364
In14 0.00003 -0.00370 0.00309
In15 -0.00007 -0.00014 0.00012
In16 -0.00017 -0.00639 -0.01035

Si24 moved by 0.00051 0.00049 0.01498
Si1 -0.00008 0.00273 -0.00246
Si2 0.00021 -0.00227 0.00127
Si3 -0.00004 0.00033 0.00056
Si4 0.00007 -0.00057 -0.00277
Si5 -0.00017 0.00106 -0.00161
Si6 0.00005 0.00046 0.00081
Si7 0.00017 0.00239 -0.00453
Si8 -0.00010 -0.00384 0.00244
Si9 0.00001 0.00167 0.00066
Si10 -0.00010 -0.00062 -0.00085
Si11 -0.00003 0.00094 0.00140
Si12 0.00009 0.00076 -0.00103
Si13 -0.00006 0.00117 0.00088
Si14 0.00007 -0.00255 0.00222
Si15 -0.00001 0.00068 0.00223
Si16 0.00006 0.00021 0.00014
Si17 -0.00006 0.00031 -0.00134
Si18 0.00000 -0.00095 0.00053
Si19 0.00010 0.00373 -0.00301
Si20 0.00011 0.00445 0.02328
Si21 0.00127 -0.01610 0.01789
Si22 -0.00004 -0.00161 -0.00059
Si23 -0.00010 -0.00093 0.00113
Si24 -0.00409 -0.01637 -0.10982
Ni1 -0.00012 -0.00049 0.00046
Ni2 0.00005 0.00066 0.00021
Ni3 0.00006 0.00048 -0.00042
Ni4 0.00004 -0.00133 0.00060
Ni5 0.00009 -0.00072 -0.00111
Ni6 0.00004 0.00006 0.00247
Ni7 -0.00016 -0.00096 0.00281
Ni8 0.00010 0.00115 -0.00143
Ni9 0.00012 0.00073 0.00060
Ni10 -0.00042 0.00057 0.00174
Ni11 -0.00009 -0.00066 0.00448
Ni12 0.00015 0.00012 0.00203
Ni13 -0.00011 -0.00208 0.00184
Ni14 0.00006 0.00056 0.00038
Ni15 -0.00019 0.00020 -0.00258
Ni16 0.00046 0.00128 0.00565
Ni17 0.00002 0.00009 -0.00183
Ni18 -0.00002 0.00070 0.00011
Ni19 -0.00008 -0.00115 0.00170
Ni20 0.00217 0.01683 0.01792
Ni21 -0.00004 -0.00060 0.00054
Ni22 -0.00007 0.00118 -0.00023
Ni23 -0.00013 0.00681 -0.00384
Ni24 0.00006 0.00051 -0.00445
In1 -0.00016 -0.00117 0.00029
In2 0.00021 0.00085 -0.00079
In3 0.00005 -0.00029 0.00083
In4 -0.00002 0.00348 -0.00334
In5 -0.00006 0.00056 -0.00084
In6 -0.00004 -0.00279 0.00062
In7 0.00002 0.00116 0.00084
In8 0.00013 0.00000 0.00019
In9 -0.00008 -0.00066 -0.00039
In10 0.00008 0.00060 -0.00018
In11 0.00001 0.00007 0.00000
In12 0.00013 0.00519 0.00409
In13 0.00059 -0.01743 0.00178
In14 0.00003 -0.00373 0.00311
In15 -0.00007 -0.00011 0.00011
In16 -0.00015 0.01526 0.03855

Si24 moved by -0.00051 -0.00049 -0.01498
Si1 -0.00008 0.00265 -0.00246
Si2 0.00018 -0.00211 0.00138
Si3 -0.00003 0.00029 0.00060
Si4 0.00007 -0.00053 -0.00271
Si5 -0.00019 0.00101 -0.00149
Si6 0.00005 0.00020 0.00060
Si7 0.00016 0.00256 -0.00458
Si8 -0.00010 -0.00381 0.00244
Si9 0.00000 0.00163 0.00067
Si10 -0.00009 -0.00087 -0.00117
Si11 -0.00004 0.00137 0.00131
Si12 0.00010 0.00082 -0.00106
Si13 -0.00012 -0.00027 -0.00233
Si14 0.00008 -0.00246 0.00176
Si15 -0.00002 0.00041 0.00189
Si16 0.00006 -0.00005 -0.00238
Si17 -0.00004 0.00019 0.00040
Si18 0.00001 -0.00078 0.00066
Si19 0.00009 0.00361 -0.00266
Si20 -0.00011 -0.00713 -0.01746
Si21 -0.00112 0.01945 -0.01151
Si22 -0.00003 -0.00144 -0.00056
Si23 -0.00009 -0.00110 0.00125
Si24 0.00426 0.01465 0.10333
Ni1 -0.00014 -0.00050 0.00038
Ni2 0.00005 0.00046 0.00012
Ni3 0.00007 0.00042 -0.00041
Ni4 0.00004 -0.00127 0.00048
Ni5 0.00008 -0.00056 -0.00138
Ni6 0.00006 0.00019 0.00244
Ni7 -0.00018 -0.00003 0.00319
Ni8 0.00012 0.00112 -0.00125
Ni9 0.00014 0.00068 0.00071
Ni10 -0.00042 0.00077 0.00208
Ni11 -0.00010 -0.00060 0.00444
Ni12 0.00013 0.00014 0.00347
Ni13 -0.00013 0.00124 -0.00119
Ni14 0.00007 0.00064 0.00039
Ni15 -0.00004 -0.00198 0.00135
Ni16 0.00032 -0.00126 -0.00725
Ni17 0.00002 -0.00007 -0.00145
Ni18 -0.00004 0.00037 0.00163
Ni19 -0.00010 -0.00111 0.00163
Ni20 -0.00247 -0.01575 -0.02570
Ni21 -0.00005 -0.00063 0.00063
Ni22 -0.00005 0.00131 -0.00022
Ni23 -0.00008 -0.00974 -0.00579
Ni24 0.00006 0.00054 -0.00453
In1 -0.00016 -0.00117 0.00042
In2 0.00022 0.00092 -0.00066
In3 0.00006 -0.00030 0.00075
In4 -0.00003 0.00352 -0.00342
In5 -0.00006 0.00056 -0.00079
In6 -0.00006 -0.00112 0.00280
In7 0.00004 0.00103 0.00134
In8 0.00013 -0.00003 0.00020
In9 -0.00010 -0.00057 -0.00071
In10 0.00009 0.00106 0.00027
In11 0.00002 0.00004 -0.00007
In12 0.00016 0.00379 0.00099
In13 -0.00038 0.00996 -0.01818
In14 0.00005 -0.00364 0.00309
In15 -0.00007 -0.00019 0.00015
In16 -0.00022 -0.01656 -0.02586

Ni1 moved by 0.01500 0.00000 0.00000
Si1 0.03186 0.00282 -0.00127
Si2 0.00028 -0.00218 0.00133
Si3 -0.00003 0.00031 0.00058
Si4 -0.00614 -0.00037 -0.00278
Si5 0.07892 -0.00051 -0.00291
Si6 0.00107 0.00033 0.00069
Si7 0.00018 0.00247 -0.00454
Si8 0.00057 -0.00382 0.00244
Si9 0.00182 0.00165 0.00065
Si10 -0.00012 -0.00074 -0.00101
Si11 -0.00004 0.00115 0.00137
Si12 0.00009 0.00079 -0.00104
Si13 -0.00008 0.00042 -0.00070
Si14 0.00007 -0.00251 0.00199
Si15 -0.00002 0.00055 0.00207
Si16 0.00005 0.00009 -0.00112
Si17 -0.00004 0.00025 -0.00047
Si18 0.00000 -0.00086 0.00059
Si19 0.00010 0.00367 -0.00285
Si20 0.00000 -0.00109 0.00333
Si21 0.00013 0.00137 0.00314
Si22 -0.00003 -0.00153 -0.00057
Si23 -0.00010 -0.00102 0.00119
Si24 -0.00005 -0.00090 -0.00242
Ni1 -0.12855 -0.00051 0.00171
Ni2 -0.00023 0.00056 0.00014
Ni3 -0.00971 0.00041 -0.00052
Ni4 -0.01365 -0.00119 0.00032
Ni5 0.00026 -0.00065 -0.00123
Ni6 0.04875 0.00135 0.00168
Ni7 -0.00018 -0.00050 0.00299
Ni8 -0.00060 0.00114 -0.00134
Ni9 0.00028 0.00071 0.00065
Ni10 -0.00034 0.00067 0.00189
Ni11 0.00053 -0.00064 0.00446
Ni12 0.00019 0.00012 0.00274
Ni13 -0.00013 -0.00043 0.00033
Ni14 0.00008 0.00060 0.00039
Ni15 -0.00013 -0.00089 -0.00057
Ni16 0.00039 0.00002 -0.00082
Ni17 0.00002 0.00002 -0.00165
Ni18 -0.00003 0.00054 0.00085
Ni19 -0.00012 -0.00113 0.00167
Ni20 -0.00003 0.00082 -0.00376
Ni21 -0.00004 -0.00062 0.00058
Ni22 -0.00005 0.00124 -0.00022
Ni23 -0.00010 -0.00127 -0.00506
Ni24 0.00006 0.00052 -0.00449
In1 0.00001 -0.00116 0.00034
In2 -0.00542 0.00085 -0.00065
In3 0.00005 -0.00029 0.00079
In4 -0.00002 0.00349 -0.00337
In5 0.00000 0.00056 -0.00081
In6 -0.00009 -0.00197 0.00169
In7 0.00004 0.00110 0.00110
In8 0.00015 -0.00001 0.00020
In9 -0.00009 -0.00062 -0.00056
In10 0.00010 0.00083 0.00003
In11 0.00004 0.00005 -0.00003
In12 0.00015 0.00448 0.00252
In13 0.00009 -0.00352 -0.00828
In14 0.00009 -0.00369 0.00310
In15 -0.00010 -0.00016 0.00013
In16 -0.00016 -0.00119 0.00536

Ni1 moved by -0.01500 0.00000 0.00000
Si1 -0.03201 0.00278 -0.00129
Si2 0.00011 -0.00219 0.00133
Si3 -0.00004 0.00032 0.00057
Si4 0.00628 -0.00036 -0.00279
Si5 -0.07928 -0.00054 -0.00298
Si6 -0.00098 0.00032 0.00069
Si7 0.00015 0.00247 -0.00453
Si8 -0.00077 -0.00381 0.00243
Si9 -0.00181 0.00165 0.00065
Si10 -0.00007 -0.00075 -0.00100
Si11 -0.00003 0.00116 0.00137
Si12 0.00010 0.00079 -0.00106
Si13 -0.00010 0.00041 -0.00071
Si14 0.00008 -0.00250 0.00199
Si15 -0.00002 0.00055 0.00206
Si16 0.00007 0.00009 -0.00112
Si17 -0.00006 0.00025 -0.00048
Si18 0.00001 -0.00087 0.00059
Si19 0.00009 0.00367 -0.00283
Si20 0.00000 -0.00109 0.00334
Si21 0.00012 0.00136 0.00314
Si22 -0.00005 -0.00152 -0.00058
Si23 -0.00009 -0.00101 0.00119
Si24 -0.00002 -0.00090 -0.00244
Ni1 0.12829 -0.00045 0.00178
Ni2 0.00033 0.00056 0.00016
Ni3 0.00983 0.00041 -0.00052
Ni4 0.01373 -0.00120 0.00030
Ni5 -0.00009 -0.00065 -0.00126
Ni6 -0.04866 0.00134 0.00171
Ni7 -0.00016 -0.00051 0.00297
Ni8 0.00082 0.00113 -0.00132
Ni9 -0.00002 0.00070 0.00065
Ni10 -0.00050 0.00067 0.00189
Ni11 -0.00072 -0.00063 0.00446
Ni12 0.00009 0.00013 0.00273
Ni13 -0.00011 -0.00043 0.00032
Ni14 0.00006 0.00060 0.00040
Ni15 -0.00011 -0.00089 -0.00057
Ni16 0.00039 0.00001 -0.00081
Ni17 0.00002 0.00002 -0.00165
Ni18 -0.00003 0.00053 0.00086
Ni19 -0.00005 -0.00112 0.00167
Ni20 -0.00009 0.00082 -0.00376
Ni21 -0.00005 -0.00062 0.00058
Ni22 -0.00007 0.00125 -0.00023
Ni23 -0.00011 -0.00126 -0.00506
Ni24 0.00006 0.00052 -0.00449
In1 -0.00034 -0.00116 0.00036
In2 0.00585 0.00085 -0.00064
In3 0.00006 -0.00030 0.00079
In4 -0.00003 0.00351 -0.00338
In5 -0.00012 0.00056 -0.00081
In6 -0.00002 -0.00197 0.00169
In7 0.00001 0.00110 0.00112
In8 0.00011 -0.00001 0.00022
In9 -0.00008 -0.00061 -0.00055
In10 0.00007 0.00083 0.00004
In11 0.00000 0.00004 -0.00004
In12 0.00013 0.00446 0.00251
In13 0.00008 -0.00350 -0.00828
In14 -0.00001 -0.00369 0.00311
In15 -0.00005 -0.00015 0.00013
In16 -0.00020 -0.00120 0.00535

Ni1 moved by 0.00000 0.01500 -0.00001
Si1 -0.00008 0.00542 0.00230
Si2 0.00020 -0.00230 0.00129
Si3 -0.00004 0.00050 -0.00009
Si4 0.00008 0.07982 -0.00195
Si5 -0.00016 0.03053 0.01608
Si6 0.00005 0.00107 0.00064
Si7 0.00017 0.00250 -0.00457
Si8 -0.00010 -0.00440 0.00156
Si9 0.00001 0.00312 0.00091
Si10 -0.00010 -0.00066 -0.00112
Si11 -0.00003 0.00114 0.00137
Si12 0.00010 0.00047 -0.00258
Si13 -0.00008 0.00044 -0.00075
Si14 0.00007 -0.00255 0.00209
Si15 -0.00002 0.00057 0.00203
Si16 0.00006 0.00005 -0.00110
Si17 -0.00005 0.00025 -0.00046
Si18 0.00001 -0.00090 0.00062
Si19 0.00009 0.00375 -0.00285
Si20 0.00000 -0.00112 0.00334
Si21 0.00012 0.00137 0.00318
Si22 -0.00004 -0.00155 -0.00059
Si23 -0.00009 -0.00100 0.00111
Si24 -0.00004 -0.00088 -0.00243
Ni1 -0.00019 -0.16213 0.02024
Ni2 0.00004 0.00108 0.00048
Ni3 0.00007 0.00625 0.01207
Ni4 0.00004 0.00427 -0.02587
Ni5 0.00008 -0.00072 -0.00039
Ni6 0.00006 0.03597 -0.01690
Ni7 -0.00017 -0.00047 0.00308
Ni8 0.00012 -0.00020 -0.00141
Ni9 0.00013 0.00070 0.00051
Ni10 -0.00042 0.00070 0.00223
Ni11 -0.00009 -0.00064 0.00534
Ni12 0.00014 0.00011 0.00279
Ni13 -0.00012 -0.00046 0.00037
Ni14 0.00007 0.00071 0.00033
Ni15 -0.00012 -0.00089 -0.00053
Ni16 0.00039 0.00002 -0.00083
Ni17 0.00002 0.00002 -0.00165
Ni18 -0.00003 0.00054 0.00083
Ni19 -0.00009 -0.00122 0.00177
Ni20 -0.00006 0.00084 -0.00376
Ni21 -0.00004 -0.00068 0.00054
Ni22 -0.00006 0.00128 -0.00020
Ni23 -0.00011 -0.00126 -0.00506
Ni24 0.00006 0.00053 -0.00444
In1 -0.00016 -0.00139 -0.00054
In2 0.00022 0.00208 -0.00891
In3 0.00005 -0.00023 0.00076
In4 -0.00003 0.00355 -0.00341
In5 -0.00006 0.00031 -0.00067
In6 -0.00004 -0.00194 0.00171
In7 0.00002 0.00102 0.00113
In8 0.00012 0.00027 0.00041
In9 -0.00009 -0.00063 -0.00053
In10 0.00008 0.00086 0.00001
In11 0.00002 0.00000 -0.00016
In12 0.00014 0.00453 0.00248
In13 0.00008 -0.00351 -0.00832
In14 0.00004 -0.00356 0.00300
In15 -0.00007 -0.00016 0.00012
In16 -0.00018 -0.00120 0.00534

Ni1 moved by 0.00000 -0.01500 0.00001
Si1 -0.00007 -0.00002 -0.00747
Si2 0.00019 -0.00207 0.00135
Si3 -0.00003 0.00012 0.00126
Si4 0.00006 -0.08225 -0.00289
Si5 -0.00020 -0.02856 -0.01974
Si6 0.00004 -0.00040 0.00077
Si7 0.00016 0.00245 -0.00450
Si8 -0.00010 -0.00321 0.00340
Si9 0.00001 0.00016 0.00039
Si10 -0.00009 -0.00083 -0.00090
Si11 -0.00004 0.00117 0.00137
Si12 0.00010 0.00112 0.00046
Si13 -0.00010 0.00039 -0.00066
Si14 0.00008 -0.00246 0.00189
Si15 -0.00001 0.00053 0.00209
Si16 0.00006 0.00013 -0.00114
Si17 -0.00006 0.00025 -0.00049
Si18 0.00000 -0.00083 0.00057
Si19 0.00009 0.00358 -0.00283
Si20 0.00000 -0.00106 0.00333
Si21 0.00013 0.00135 0.00310
Si22 -0.00004 -0.00150 -0.00057
Si23 -0.00010 -0.00103 0.00127
Si24 -0.00003 -0.00091 -0.00244
Ni1 -0.00007 0.16223 -0.01921
Ni2 0.00005 0.00004 -0.00017
Ni3 0.00006 -0.00516 -0.01236
Ni4 0.00004 -0.00674 0.02732
Ni5 0.00009 -0.00056 -0.00214
Ni6 0.00003 -0.03562 0.02080
Ni7 -0.00018 -0.00054 0.00290
Ni8 0.00010 0.00244 -0.00126
Ni9 0.00013 0.00072 0.00080
Ni10 -0.00042 0.00065 0.00155
Ni11 -0.00009 -0.00065 0.00363
Ni12 0.00015 0.00015 0.00267
Ni13 -0.00012 -0.00039 0.00029
Ni14 0.00006 0.00049 0.00047
Ni15 -0.00011 -0.00089 -0.00061
Ni16 0.00039 0.00001 -0.00079
Ni17 0.00002 0.00001 -0.00166
Ni18 -0.00003 0.00053 0.00088
Ni19 -0.00009 -0.00104 0.00156
Ni20 -0.00006 0.00080 -0.00375
Ni21 -0.00004 -0.00055 0.00062
Ni22 -0.00006 0.00121 -0.00025
Ni23 -0.00011 -0.00127 -0.00505
Ni24 0.00006 0.00052 -0.00454
In1 -0.00016 -0.00092 0.00119
In2 0.00021 -0.00045 0.00763
In3 0.00006 -0.00036 0.00082
In4 -0.00003 0.00345 -0.00335
In5 -0.00006 0.00082 -0.00096
In6 -0.00006 -0.00199 0.00167
In7 0.00004 0.00118 0.00108
In8 0.00014 -0.00031 -0.00001
In9 -0.00009 -0.00060 -0.00058
In10 0.00009 0.00080 0.00006
In11 0.00001 0.00011 0.00009
In12 0.00014 0.00441 0.00255
In13 0.00009 -0.00350 -0.00824
In14 0.00004 -0.00381 0.00321
In15 -0.00007 -0.00015 0.00014
In16 -0.00018 -0.00119 0.00537

Ni1 moved by 0.00051 0.00049 0.01498
Si1 0.00110 0.00157 0.02128
Si2 0.00020 -0.00270 0.00016
Si3 -0.00003 0.00080 -0.00025
Si4 -0.00015 0.00271 0.00525
Si5 0.00244 0.02502 0.01778
Si6 0.00008 0.00036 -0.00184
Si7 0.00017 0.00264 -0.00483
Si8 -0.00008 -0.00355 0.00482
Si9 0.00007 0.00231 0.00282
Si10 -0.00010 -0.00057 -0.00142
Si11 -0.00006 0.00124 0.00149
Si12 0.00010 -0.00033 0.00055
Si13 -0.00009 0.00037 -0.00060
Si14 0.00007 -0.00236 0.00191
Si15 -0.00001 0.00048 0.00198
Si16 0.00006 0.00015 -0.00111
Si17 -0.00006 0.00026 -0.00051
Si18 0.00000 -0.00084 0.00042
Si19 0.00010 0.00356 -0.00295
Si20 -0.00001 -0.00107 0.00332
Si21 0.00013 0.00136 0.00309
Si22 -0.00004 -0.00141 -0.00056
Si23 -0.00009 -0.00120 0.00099
Si24 -0.00004 -0.00090 -0.00239
Ni1 -0.00442 0.01398 -0.15125
Ni2 0.00002 0.00100 0.00399
Ni3 -0.00030 0.00850 0.01951
Ni4 -0.00043 -0.02335 0.04908
Ni5 0.00010 0.00031 -0.00232
Ni6 0.00166 -0.02026 -0.00419
Ni7 -0.00016 -0.00061 0.00315
Ni8 0.00007 0.00112 -0.00967
Ni9 0.00014 0.00049 0.00042
Ni10 -0.00043 0.00061 0.00271
Ni11 -0.00007 -0.00082 0.00586
Ni12 0.00014 0.00021 0.00327
Ni13 -0.00012 -0.00039 0.00026
Ni14 0.00006 0.00053 0.00076
Ni15 -0.00012 -0.00091 -0.00064
Ni16 0.00040 0.00003 -0.00082
Ni17 0.00002 0.00003 -0.00155
Ni18 -0.00003 0.00055 0.00088
Ni19 -0.00009 -0.00102 0.00164
Ni20 -0.00005 0.00079 -0.00366
Ni21 -0.00005 -0.00068 0.00060
Ni22 -0.00006 0.00128 -0.00012
Ni23 -0.00011 -0.00125 -0.00508
Ni24 0.00006 0.00060 -0.00428
In1 -0.00014 -0.00367 0.00311
In2 0.00002 -0.00388 0.03681
In3 0.00005 -0.00037 0.00093
In4 -0.00003 0.00307 -0.00279
In5 -0.00005 0.00116 -0.00080
In6 -0.00005 -0.00186 0.00175
In7 0.00003 0.00106 0.00095
In8 0.00014 -0.00032 -0.00022
In9 -0.00009 -0.00058 -0.00066
In10 0.00009 0.00080 0.00015
In11 0.00002 0.00016 0.00014
In12 0.00015 0.00440 0.00242
In13 0.00009 -0.00349 -0.00829
In14 0.00004 -0.00386 0.00294
In15 -0.00008 -0.00004 0.00022
In16 -0.00018 -0.00123 0.00537

Ni1 moved by -0.00051 -0.00049 -0.01498
Si1 -0.00110 0.00401 -0.02514
Si2 0.00019 -0.00167 0.00252
Si3 -0.00004 -0.00017 0.00139
Si4 0.00029 -0.00367 -0.01098
Si5 -0.00301 -0.02356 -0.02107
Si6 0.00002 0.00033 0.00327
Si7 0.00017 0.00229 -0.00423
Si8 -0.00012 -0.00404 0.00019
Si9 -0.00006 0.00097 -0.00141
Si10 -0.00009 -0.00091 -0.00061
Si11 -0.00002 0.00107 0.00124
Si12 0.00009 0.00191 -0.00267
Si13 -0.00009 0.00046 -0.00081
Si14 0.00008 -0.00264 0.00206
Si15 -0.00002 0.00061 0.00214
Si16 0.00006 0.00002 -0.00113
Si17 -0.00005 0.00024 -0.00045
Si18 0.00001 -0.00090 0.00076
Si19 0.00009 0.00379 -0.00274
Si20 0.00000 -0.00111 0.00335
Si21 0.00012 0.00137 0.00319
Si22 -0.00003 -0.00164 -0.00059
Si23 -0.00010 -0.00085 0.00140
Si24 -0.00003 -0.00089 -0.00247
Ni1 0.00434 -0.01468 0.15047
Ni2 0.00007 0.00011 -0.00379
Ni3 0.00040 -0.00656 -0.01892
Ni4 0.00048 0.01932 -0.04547
Ni5 0.00006 -0.00162 -0.00007
Ni6 -0.00164 0.02051 0.00933
Ni7 -0.00018 -0.00039 0.00283
Ni8 0.00015 0.00112 0.00681
Ni9 0.00012 0.00093 0.00086
Ni10 -0.00041 0.00074 0.00102
Ni11 -0.00011 -0.00055 0.00307
Ni12 0.00014 0.00004 0.00220
Ni13 -0.00012 -0.00046 0.00040
Ni14 0.00007 0.00067 0.00004
Ni15 -0.00011 -0.00087 -0.00051
Ni16 0.00039 0.00000 -0.00079
Ni17 0.00001 0.00000 -0.00176
Ni18 -0.00003 0.00052 0.00084
Ni19 -0.00009 -0.00124 0.00170
Ni20 -0.00006 0.00085 -0.00385
Ni21 -0.00004 -0.00055 0.00058
Ni22 -0.00006 0.00122 -0.00033
Ni23 -0.00011 -0.00128 -0.00504
Ni24 0.00005 0.00045 -0.00472
In1 -0.00019 0.00122 -0.00259
In2 0.00043 0.00625 -0.04121
In3 0.00005 -0.00022 0.00064
In4 -0.00002 0.00392 -0.00395
In5 -0.00006 -0.00001 -0.00083
In6 -0.00006 -0.00207 0.00164
In7 0.00002 0.00114 0.00127
In8 0.00012 0.00029 0.00061
In9 -0.00009 -0.00065 -0.00045
In10 0.00009 0.00086 -0.00008
In11 0.00002 -0.00004 -0.00020
In12 0.00013 0.00453 0.00262
In13 0.00008 -0.00353 -0.00826
In14 0.00004 -0.00354 0.00328
In15 -0.00007 -0.00026 0.00004
In16 -0.00018 -0.00117 0.00534

Ni2 moved by 0.01500 0.00000 0.00000
Si1 -0.00004 0.00269 -0.00247
Si2 0.03186 -0.00228 0.00006
Si3 -0.00630 0.00011 0.00062
Si4 0.00010 -0.00055 -0.00274
Si5 0.00080 0.00104 -0.00153
Si6 0.07903 0.00192 0.00216
Si7 0.00099 0.00245 -0.00453
Si8 -0.00011 -0.00382 0.00243
Si9 -0.00001 0.00165 0.00066
Si10 0.00164 -0.00074 -0.00098
Si11 0.00000 0.00115 0.00139
Si12 0.00009 0.00079 -0.00105
Si13 -0.00009 0.00041 -0.00070
Si14 0.00008 -0.00251 0.00199
Si15 -0.00002 0.00055 0.00206
Si16 0.00006 0.00008 -0.00112
Si17 -0.00007 0.00025 -0.00047
Si18 0.00000 -0.00087 0.00059
Si19 0.00008 0.00368 -0.00284
Si20 0.00001 -0.00109 0.00333
Si21 0.00010 0.00136 0.00314
Si22 -0.00004 -0.00153 -0.00058
Si23 -0.00010 -0.00101 0.00119
Si24 0.00005 -0.00090 -0.00244
Ni1 -0.00041 -0.00049 0.00042
Ni2 -0.12710 0.00056 -0.00116
Ni3 0.00026 0.00046 -0.00041
Ni4 0.00009 -0.00130 0.00055
Ni5 0.04816 -0.00189 -0.00048
Ni6 0.00028 0.00014 0.00247
Ni7 -0.00093 -0.00051 0.00297
Ni8 0.00013 0.00114 -0.00132
Ni9 -0.00975 0.00075 0.00076
Ni10 -0.01411 0.00056 0.00215
Ni11 -0.00007 -0.00063 0.00446
Ni12 0.00067 0.00013 0.00274
Ni13 -0.00011 -0.00043 0.00032
Ni14 0.00006 0.00060 0.00040
Ni15 -0.00011 -0.00089 -0.00057
Ni16 0.00040 0.00002 -0.00081
Ni17 0.00002 0.00002 -0.00165
Ni18 -0.00002 0.00054 0.00086
Ni19 -0.00007 -0.00113 0.00166
Ni20 -0.00007 0.00082 -0.00375
Ni21 -0.00005 -0.00062 0.00058
Ni22 -0.00006 0.00125 -0.00022
Ni23 -0.00012 -0.00126 -0.00506
Ni24 0.00006 0.00052 -0.00449
In1 -0.00583 -0.00113 0.00029
In2 0.00042 0.00088 -0.00071
In3 0.00005 -0.00030 0.00079
In4 -0.00004 0.00350 -0.00338
In5 -0.00004 0.00056 -0.00082
In6 -0.00001 -0.00197 0.00167
In7 0.00004 0.00110 0.00111
In8 0.00013 -0.00001 0.00019
In9 -0.00008 -0.00062 -0.00056
In10 0.00009 0.00083 0.00004
In11 0.00001 0.00005 -0.00003
In12 0.00014 0.00447 0.00252
In13 0.00007 -0.00351 -0.00828
In14 0.00003 -0.00368 0.00310
In15 -0.00007 -0.00016 0.00013
In16 -0.00020 -0.00119 0.00535

Ni2 moved by -0.01500 0.00000 0.00000
Si1 -0.00012 0.00268 -0.00247
Si2 -0.03147 -0.00227 0.00020
Si3 0.00623 0.00014 0.00060
Si4 0.00004 -0.00054 -0.00275
Si5 -0.00116 0.00104 -0.00153
Si6 -0.07894 0.00187 0.00205
Si7 -0.00066 0.00246 -0.00453
Si8 -0.00010 -0.00381 0.00244
Si9 0.00002 0.00165 0.00067
Si10 -0.00183 -0.00074 -0.00099
Si11 -0.00007 0.00116 0.00136
Si12 0.00010 0.00079 -0.00105
Si13 -0.00009 0.00042 -0.00071
Si14 0.00007 -0.00249 0.00199
Si15 -0.00001 0.00054 0.00207
Si16 0.00006 0.00009 -0.00112
Si17 -0.00003 0.00025 -0.00049
Si18 0.00001 -0.00086 0.00060
Si19 0.00010 0.00366 -0.00284
Si20 -0.00001 -0.00109 0.00334
Si21 0.00015 0.00137 0.00314
Si22 -0.00004 -0.00152 -0.00058
Si23 -0.00009 -0.00102 0.00119
Si24 -0.00012 -0.00090 -0.00242
Ni1 0.00015 -0.00049 0.00045
Ni2 0.12719 0.00053 -0.00113
Ni3 -0.00013 0.00044 -0.00041
Ni4 -0.00001 -0.00129 0.00055
Ni5 -0.04799 -0.00183 -0.00048
Ni6 -0.00018 0.00013 0.00244
Ni7 0.00058 -0.00051 0.00298
Ni8 0.00009 0.00113 -0.00134
Ni9 0.01002 0.00073 0.00074
Ni10 0.01327 0.00057 0.00211
Ni11 -0.00012 -0.00062 0.00446
Ni12 -0.00039 0.00014 0.00274
Ni13 -0.00013 -0.00042 0.00034
Ni14 0.00007 0.00060 0.00039
Ni15 -0.00012 -0.00089 -0.00057
Ni16 0.00038 0.00001 -0.00080
Ni17 0.00002 0.00001 -0.00165
Ni18 -0.00004 0.00053 0.00086
Ni19 -0.00011 -0.00113 0.00166
Ni20 -0.00005 0.00082 -0.00376
Ni21 -0.00004 -0.00061 0.00058
Ni22 -0.00006 0.00124 -0.00023
Ni23 -0.00009 -0.00127 -0.00505
Ni24 0.00006 0.00052 -0.00448
In1 0.00551 -0.00114 0.00029
In2 0.00001 0.00088 -0.00071
In3 0.00005 -0.00029 0.00079
In4 -0.00001 0.00350 -0.00338
In5 -0.00008 0.00056 -0.00082
In6 -0.00010 -0.00197 0.00170
In7 0.00001 0.00110 0.00108
In8 0.00013 -0.00002 0.00021
In9 -0.00009 -0.00061 -0.00055
In10 0.00009 0.00083 0.00003
In11 0.00002 0.00005 -0.00004
In12 0.00014 0.00447 0.00252
In13 0.00009 -0.00351 -0.00828
In14 0.00004 -0.00369 0.00310
In15 -0.00007 -0.00015 0.00013
In16 -0.00016 -0.00121 0.00536

Ni2 moved by 0.00000 0.01500 -0.00001
Si1 -0.00007 0.00260 -0.00251
Si2 0.00018 0.00001 0.00628
Si3 -0.00003 0.08211 0.00096
Si4 0.00007 -0.00042 -0.00337
Si5 -0.00018 0.00180 -0.00178
Si6 0.00006 0.03005 0.01877
Si7 0.00017 0.00220 -0.00583
Si8 -0.00010 -0.00376 0.00253
Si9 0.00001 0.00175 0.00054
Si10 -0.00009 0.00072 -0.00065
Si11 -0.00003 0.00080 -0.00012
Si12 0.00010 0.00072 -0.00100
Si13 -0.00009 0.00037 -0.00066
Si14 0.00007 -0.00246 0.00195
Si15 -0.00001 0.00048 0.00207
Si16 0.00006 0.00015 -0.00113
Si17 -0.00005 0.00017 -0.00047
Si18 0.00001 -0.00086 0.00062
Si19 0.00009 0.00364 -0.00285
Si20 -0.00001 -0.00108 0.00343
Si21 0.00013 0.00131 0.00307
Si22 -0.00004 -0.00151 -0.00054
Si23 -0.00010 -0.00101 0.00119
Si24 -0.00004 -0.00076 -0.00234
Ni1 -0.00013 0.00003 0.00086
Ni2 0.00003 -0.16044 0.02018
Ni3 0.00006 0.00037 -0.00055
Ni4 0.00004 -0.00121 0.00084
Ni5 0.00008 0.03444 -0.01936
Ni6 0.00004 -0.00004 0.00339
Ni7 -0.00017 -0.00190 0.00299
Ni8 0.00010 0.00117 -0.00127
Ni9 0.00013 0.00584 0.01213
Ni10 -0.00042 0.00612 -0.02528
Ni11 -0.00010 -0.00062 0.00449
Ni12 0.00014 0.00010 0.00348
Ni13 -0.00012 -0.00036 0.00017
Ni14 0.00007 0.00057 0.00048
Ni15 -0.00011 -0.00092 -0.00065
Ni16 0.00039 0.00005 -0.00079
Ni17 0.00002 0.00002 -0.00171
Ni18 -0.00003 0.00053 0.00085
Ni19 -0.00008 -0.00111 0.00163
Ni20 -0.00006 0.00077 -0.00368
Ni21 -0.00004 -0.00063 0.00062
Ni22 -0.00006 0.00127 -0.00023
Ni23 -0.00011 -0.00134 -0.00510
Ni24 0.00006 0.00055 -0.00448
In1 -0.00016 0.00005 -0.00781
In2 0.00022 0.00066 -0.00156
In3 0.00006 -0.00031 0.00081
In4 -0.00003 0.00350 -0.00342
In5 -0.00007 0.00054 -0.00078
In6 -0.00005 -0.00206 0.00179
In7 0.00002 0.00121 0.00121
In8 0.00014 -0.00003 0.00022
In9 -0.00009 -0.00057 -0.00059
In10 0.00009 0.00079 0.00008
In11 0.00002 0.00004 -0.00004
In12 0.00014 0.00454 0.00268
In13 0.00009 -0.00355 -0.00836
In14 0.00004 -0.00370 0.00315
In15 -0.00007 -0.00015 0.00013
In16 -0.00018 -0.00125 0.00533

Ni2 moved by 0.00000 -0.01500 0.00001
Si1 -0.00009 0.00277 -0.00241
Si2 0.00021 -0.00443 -0.00338
Si3 -0.00004 -0.08024 -0.00046
Si4 0.00007 -0.00067 -0.00214
Si5 -0.00018 0.00025 -0.00131
Si6 0.00003 -0.02929 -0.01681
Si7 0.00016 0.00271 -0.00332
Si8 -0.00010 -0.00388 0.00235
Si9 0.00001 0.00155 0.00079
Si10 -0.00010 -0.00219 -0.00133
Si11 -0.00004 0.00150 0.00288
Si12 0.00009 0.00086 -0.00109
Si13 -0.00008 0.00046 -0.00075
Si14 0.00008 -0.00254 0.00203
Si15 -0.00002 0.00061 0.00205
Si16 0.00006 0.00003 -0.00111
Si17 -0.00005 0.00033 -0.00048
Si18 0.00001 -0.00088 0.00056
Si19 0.00009 0.00370 -0.00283
Si20 0.00001 -0.00110 0.00324
Si21 0.00012 0.00142 0.00320
Si22 -0.00004 -0.00154 -0.00061
Si23 -0.00009 -0.00102 0.00119
Si24 -0.00004 -0.00103 -0.00253
Ni1 -0.00013 -0.00101 0.00001
Ni2 0.00007 0.16061 -0.02005
Ni3 0.00006 0.00052 -0.00028
Ni4 0.00004 -0.00139 0.00026
Ni5 0.00009 -0.03583 0.01789
Ni6 0.00005 0.00028 0.00158
Ni7 -0.00018 0.00092 0.00300
Ni8 0.00012 0.00110 -0.00139
Ni9 0.00013 -0.00463 -0.01135
Ni10 -0.00042 -0.00492 0.02870
Ni11 -0.00009 -0.00064 0.00443
Ni12 0.00014 0.00018 0.00195
Ni13 -0.00012 -0.00049 0.00048
Ni14 0.00006 0.00063 0.00031
Ni15 -0.00012 -0.00086 -0.00050
Ni16 0.00039 -0.00003 -0.00082
Ni17 0.00002 0.00001 -0.00159
Ni18 -0.00003 0.00054 0.00087
Ni19 -0.00010 -0.00115 0.00170
Ni20 -0.00006 0.00087 -0.00383
Ni21 -0.00004 -0.00060 0.00055
Ni22 -0.00006 0.00122 -0.00021
Ni23 -0.00011 -0.00119 -0.00501
Ni24 0.00006 0.00050 -0.00449
In1 -0.00017 -0.00225 0.00837
In2 0.00021 0.00108 0.00020
In3 0.00005 -0.00029 0.00077
In4 -0.00002 0.00350 -0.00334
In5 -0.00005 0.00059 -0.00085
In6 -0.00006 -0.00188 0.00159
In7 0.00003 0.00099 0.00101
In8 0.00012 0.00001 0.00019
In9 -0.00009 -0.00067 -0.00053
In10 0.00009 0.00088 -0.00001
In11 0.00002 0.00006 -0.00003
In12 0.00015 0.00440 0.00235
In13 0.00008 -0.00347 -0.00820
In14 0.00003 -0.00367 0.00306
In15 -0.00007 -0.00016 0.00012
In16 -0.00019 -0.00115 0.00538

Ni2 moved by 0.00051 0.00049 0.01498
Si1 -0.00008 0.00222 -0.00377
Si2 0.00113 -0.00351 0.02357
Si3 -0.00025 0.00377 0.00779
Si4 0.00007 -0.00014 -0.00365
Si5 -0.00015 0.00098 -0.00385
Si6 0.00289 0.02497 0.02005
Si7 0.00019 0.00257 -0.00225
Si8 -0.00010 -0.00361 0.00182
Si9 0.00000 0.00179 0.00032
Si10 -0.00004 -0.00060 0.00168
Si11 -0.00003 0.00036 0.00340
Si12 0.00010 0.00078 -0.00113
Si13 -0.00009 0.00051 -0.00082
Si14 0.00008 -0.00252 0.00207
Si15 -0.00002 0.00059 0.00201
Si16 0.00007 0.00002 -0.00116
Si17 -0.00006 0.00032 -0.00045
Si18 0.00002 -0.00090 0.00061
Si19 0.00009 0.00367 -0.00285
Si20 0.00001 -0.00125 0.00336
Si21 0.00012 0.00145 0.00330
Si22 -0.00003 -0.00152 -0.00065
Si23 -0.00009 -0.00100 0.00123
Si24 -0.00003 -0.00084 -0.00239
Ni1 -0.00015 -0.00014 0.00437
Ni2 -0.00436 0.01516 -0.14656
Ni3 0.00008 0.00028 -0.00033
Ni4 0.00004 -0.00129 0.00137
Ni5 0.00176 -0.02105 -0.00786
Ni6 0.00006 0.00116 0.00128
Ni7 -0.00021 -0.00043 -0.00578
Ni8 0.00012 0.00095 -0.00085
Ni9 -0.00019 0.00714 0.01894
Ni10 -0.00086 -0.02005 0.04805
Ni11 -0.00011 -0.00053 0.00486
Ni12 0.00015 0.00021 0.00363
Ni13 -0.00012 -0.00052 0.00045
Ni14 0.00007 0.00064 0.00023
Ni15 -0.00011 -0.00078 -0.00055
Ni16 0.00039 -0.00008 -0.00081
Ni17 0.00001 -0.00003 -0.00156
Ni18 -0.00002 0.00054 0.00088
Ni19 -0.00009 -0.00116 0.00158
Ni20 -0.00006 0.00093 -0.00393
Ni21 -0.00005 -0.00052 0.00054
Ni22 -0.00005 0.00117 -0.00020
Ni23 -0.00011 -0.00128 -0.00530
Ni24 0.00007 0.00046 -0.00448
In1 -0.00038 -0.00648 0.04011
In2 0.00024 -0.00148 0.00213
In3 0.00005 -0.00023 0.00076
In4 -0.00002 0.00352 -0.00337
In5 -0.00005 0.00048 -0.00098
In6 -0.00005 -0.00307 0.00132
In7 0.00003 0.00191 0.00108
In8 0.00013 0.00013 0.00025
In9 -0.00010 -0.00064 -0.00056
In10 0.00009 0.00084 -0.00003
In11 0.00001 0.00015 -0.00009
In12 0.00014 0.00474 0.00273
In13 0.00008 -0.00374 -0.00812
In14 0.00003 -0.00373 0.00314
In15 -0.00007 -0.00020 0.00015
In16 -0.00017 -0.00111 0.00528

Ni2 moved by -0.00051 -0.00049 -0.01498
Si1 -0.00008 0.00315 -0.00118
Si2 -0.00090 -0.00107 -0.02193
Si3 0.00018 -0.00327 -0.00637
Si4 0.00007 -0.00095 -0.00182
Si5 -0.00021 0.00105 0.00073
Si6 -0.00258 -0.02371 -0.01844
Si7 0.00014 0.00232 -0.00699
Si8 -0.00010 -0.00401 0.00305
Si9 0.00001 0.00151 0.00102
Si10 -0.00015 -0.00088 -0.00384
Si11 -0.00004 0.00199 -0.00064
Si12 0.00010 0.00081 -0.00096
Si13 -0.00008 0.00032 -0.00058
Si14 0.00007 -0.00248 0.00191
Si15 -0.00001 0.00051 0.00211
Si16 0.00005 0.00016 -0.00108
Si17 -0.00004 0.00019 -0.00051
Si18 0.00000 -0.00083 0.00058
Si19 0.00010 0.00366 -0.00283
Si20 -0.00001 -0.00094 0.00331
Si21 0.00013 0.00128 0.00297
Si22 -0.00004 -0.00153 -0.00051
Si23 -0.00010 -0.00104 0.00115
Si24 -0.00004 -0.00094 -0.00248
Ni1 -0.00011 -0.00083 -0.00342
Ni2 0.00428 -0.01439 0.14841
Ni3 0.00005 0.00060 -0.00048
Ni4 0.00004 -0.00131 -0.00024
Ni5 -0.00151 0.01977 0.00513
Ni6 0.00003 -0.00088 0.00354
Ni7 -0.00014 -0.00054 0.01205
Ni8 0.00010 0.00132 -0.00180
Ni9 0.00047 -0.00672 -0.01903
Ni10 0.00006 0.02282 -0.04678
Ni11 -0.00008 -0.00073 0.00406
Ni12 0.00013 0.00013 0.00185
Ni13 -0.00011 -0.00033 0.00019
Ni14 0.00006 0.00055 0.00057
Ni15 -0.00012 -0.00100 -0.00060
Ni16 0.00039 0.00010 -0.00079
Ni17 0.00002 0.00006 -0.00173
Ni18 -0.00004 0.00053 0.00084
Ni19 -0.00008 -0.00110 0.00174
Ni20 -0.00005 0.00071 -0.00358
Ni21 -0.00004 -0.00071 0.00062
Ni22 -0.00007 0.00132 -0.00024
Ni23 -0.00010 -0.00125 -0.00480
Ni24 0.00004 0.00059 -0.00448
In1 0.00004 0.00354 -0.03643
In2 0.00020 0.00338 -0.00340
In3 0.00006 -0.00037 0.00082
In4 -0.00003 0.00348 -0.00338
In5 -0.00006 0.00064 -0.00067
In6 -0.00005 -0.00087 0.00208
In7 0.00002 0.00026 0.00112
In8 0.00013 -0.00016 0.00014
In9 -0.00008 -0.00058 -0.00056
In10 0.00008 0.00081 0.00010
In11 0.00002 -0.00005 0.00003
In12 0.00014 0.00421 0.00227
In13 0.00009 -0.00329 -0.00844
In14 0.00004 -0.00364 0.00306
In15 -0.00007 -0.00011 0.00011
In16 -0.00019 -0.00128 0.00542

Ni3 moved by 0.01500 0.00000 0.00000
Si1 0.07969 0.00094 -0.00351
Si2 0.00019 -0.00219 0.00132
Si3 -0.00010 0.00032 0.00057
Si4 0.00180 -0.00060 -0.00254
Si5 -0.00224 0.00105 -0.00158
Si6 0.00016 0.00033 0.00070
Si7 0.00021 0.00248 -0.00453
Si8 0.07377 -0.00214 0.00348
Si9 0.00131 0.00170 0.00048
Si10 -0.00011 -0.00074 -0.00100
Si11 -0.00004 0.00115 0.00137
Si12 -0.00224 0.00077 -0.00101
Si13 -0.00008 0.00041 -0.00070
Si14 0.00009 -0.00250 0.00198
Si15 -0.00003 0.00055 0.00206
Si16 0.00006 0.00009 -0.00112
Si17 -0.00006 0.00025 -0.00048
Si18 0.00000 -0.00086 0.00059
Si19 0.00009 0.00367 -0.00284
Si20 0.00001 -0.00109 0.00333
Si21 0.00012 0.00136 0.00313
Si22 -0.00003 -0.00152 -0.00058
Si23 -0.00007 -0.00101 0.00118
Si24 -0.00003 -0.00090 -0.00243
Ni1 -0.00990 -0.00048 0.00054
Ni2 0.00025 0.00056 0.00017
Ni3 -0.10544 0.00055 -0.00040
Ni4 -0.03229 -0.00130 0.00055
Ni5 0.00023 -0.00064 -0.00125
Ni6 0.00228 0.00014 0.00245
Ni7 -0.00018 -0.00051 0.00298
Ni8 -0.00972 0.00112 -0.00147
Ni9 0.00001 0.00070 0.00065
Ni10 -0.00039 0.00067 0.00189
Ni11 0.00182 -0.00065 0.00446
Ni12 0.00015 0.00013 0.00273
Ni13 -0.00012 -0.00042 0.00032
Ni14 0.00008 0.00060 0.00040
Ni15 -0.00011 -0.00089 -0.00057
Ni16 0.00038 0.00001 -0.00081
Ni17 0.00003 0.00001 -0.00164
Ni18 -0.00003 0.00053 0.00086
Ni19 -0.00006 -0.00113 0.00166
Ni20 -0.00007 0.00082 -0.00375
Ni21 -0.00006 -0.00062 0.00058
Ni22 -0.00007 0.00124 -0.00022
Ni23 -0.00011 -0.00126 -0.00505
Ni24 0.00006 0.00052 -0.00449
In1 -0.00011 -0.00117 0.00036
In2 0.00042 0.00088 -0.00071
In3 0.00004 -0.00030 0.00079
In4 0.00000 0.00351 -0.00337
In5 0.00013 0.00057 -0.00084
In6 -0.00006 -0.00197 0.00169
In7 0.00003 0.00110 0.00111
In8 0.00028 -0.00002 0.00021
In9 -0.00009 -0.00061 -0.00056
In10 0.00009 0.00082 0.00004
In11 0.00001 0.00005 -0.00004
In12 0.00014 0.00448 0.00251
In13 0.00008 -0.00351 -0.00828
In14 0.00009 -0.00370 0.00311
In15 -0.00006 -0.00014 0.00013
In16 -0.00018 -0.00120 0.00535

Ni3 moved by -0.01500 0.00000 0.00000
Si1 -0.07985 0.00082 -0.00358
Si2 0.00020 -0.00218 0.00132
Si3 0.00003 0.00031 0.00058
Si4 -0.00165 -0.00060 -0.00255
Si5 0.00188 0.00105 -0.00158
Si6 -0.00007 0.00032 0.00070
Si7 0.00012 0.00247 -0.00454
Si8 -0.07397 -0.00207 0.00347
Si9 -0.00129 0.00170 0.00045
Si10 -0.00008 -0.00075 -0.00101
Si11 -0.00003 0.00115 0.00136
Si12 0.00244 0.00077 -0.00100
Si13 -0.00009 0.00042 -0.00070
Si14 0.00006 -0.00250 0.00199
Si15 0.00000 0.00055 0.00206
Si16 0.00006 0.00008 -0.00112
Si17 -0.00004 0.00025 -0.00048
Si18 0.00001 -0.00087 0.00059
Si19 0.00010 0.00367 -0.00284
Si20 -0.00001 -0.00109 0.00334
Si21 0.00013 0.00137 0.00315
Si22 -0.00004 -0.00153 -0.00058
Si23 -0.00012 -0.00102 0.00119
Si24 -0.00004 -0.00090 -0.00243
Ni1 0.00964 -0.00049 0.00058
Ni2 -0.00015 0.00056 0.00015
Ni3 0.10557 0.00057 -0.00031
Ni4 0.03236 -0.00128 0.00055
Ni5 -0.00006 -0.00066 -0.00123
Ni6 -0.00219 0.00013 0.00246
Ni7 -0.00016 -0.00050 0.00299
Ni8 0.00994 0.00114 -0.00148
Ni9 0.00025 0.00071 0.00065
Ni10 -0.00044 0.00067 0.00190
Ni11 -0.00201 -0.00065 0.00444
Ni12 0.00014 0.00013 0.00274
Ni13 -0.00011 -0.00043 0.00034
Ni14 0.00006 0.00060 0.00039
Ni15 -0.00012 -0.00089 -0.00057
Ni16 0.00040 0.00001 -0.00081
Ni17 0.00001 0.00001 -0.00165
Ni18 -0.00003 0.00054 0.00086
Ni19 -0.00011 -0.00113 0.00167
Ni20 -0.00005 0.00082 -0.00376
Ni21 -0.00003 -0.00061 0.00058
Ni22 -0.00005 0.00124 -0.00022
Ni23 -0.00011 -0.00126 -0.00506
Ni24 0.00005 0.00052 -0.00449
In1 -0.00022 -0.00115 0.00036
In2 0.00001 0.00087 -0.00070
In3 0.00007 -0.00030 0.00079
In4 -0.00005 0.00350 -0.00337
In5 -0.00024 0.00058 -0.00083
In6 -0.00004 -0.00197 0.00169
In7 0.00002 0.00110 0.00110
In8 -0.00002 -0.00002 0.00020
In9 -0.00008 -0.00062 -0.00055
In10 0.00009 0.00083 0.00003
In11 0.00002 0.00005 -0.00004
In12 0.00014 0.00447 0.00251
In13 0.00009 -0.00351 -0.00827
In14 -0.00002 -0.00369 0.00310
In15 -0.00008 -0.00015 0.00013
In16 -0.00019 -0.00119 0.00535

Ni3 moved by 0.00000 0.01500 -0.00001
Si1 -0.00001 0.03090 0.01013
Si2 0.00019 -0.00222 0.00130
Si3 -0.00004 0.00027 0.00060
Si4 0.00008 0.01142 -0.02273
Si5 -0.00017 0.00310 -0.00078
Si6 0.00005 0.00048 0.00106
Si7 0.00016 0.00244 -0.00458
Si8 -0.00012 0.02306 0.01555
Si9 -0.00001 0.01338 -0.01804
Si10 -0.00009 -0.00078 -0.00092
Si11 -0.00003 0.00113 0.00137
Si12 0.00011 0.00269 0.00024
Si13 -0.00009 0.00040 -0.00073
Si14 0.00008 -0.00254 0.00190
Si15 -0.00002 0.00053 0.00215
Si16 0.00006 0.00009 -0.00112
Si17 -0.00005 0.00027 -0.00053
Si18 0.00000 -0.00087 0.00060
Si19 0.00009 0.00371 -0.00284
Si20 0.00000 -0.00107 0.00334
Si21 0.00013 0.00135 0.00314
Si22 -0.00003 -0.00151 -0.00047
Si23 -0.00010 -0.00107 0.00147
Si24 -0.00003 -0.00092 -0.00240
Ni1 -0.00013 0.00505 0.00752
Ni2 0.00006 0.00049 -0.00001
Ni3 0.00001 -0.28462 -0.00759
Ni4 0.00005 0.18951 0.00770
Ni5 0.00009 -0.00074 -0.00155
Ni6 0.00005 0.00003 0.00045
Ni7 -0.00018 -0.00048 0.00278
Ni8 0.00012 0.00739 0.00740
Ni9 0.00013 0.00085 0.00086
Ni10 -0.00041 0.00071 0.00174
Ni11 -0.00010 -0.00082 0.00243
Ni12 0.00014 0.00010 0.00264
Ni13 -0.00012 -0.00043 0.00041
Ni14 0.00007 0.00055 0.00031
Ni15 -0.00012 -0.00089 -0.00055
Ni16 0.00039 0.00001 -0.00083
Ni17 0.00001 0.00000 -0.00167
Ni18 -0.00003 0.00053 0.00086
Ni19 -0.00008 -0.00116 0.00156
Ni20 -0.00006 0.00082 -0.00384
Ni21 -0.00004 -0.00056 0.00068
Ni22 -0.00006 0.00122 -0.00028
Ni23 -0.00010 -0.00124 -0.00505
Ni24 0.00006 0.00047 -0.00479
In1 -0.00016 -0.00132 -0.00010
In2 0.00021 0.00112 -0.00049
In3 0.00006 -0.00027 0.00069
In4 -0.00004 0.00368 -0.00314
In5 -0.00006 0.00073 -0.00087
In6 -0.00005 -0.00194 0.00169
In7 0.00002 0.00110 0.00116
In8 0.00013 -0.00018 -0.00032
In9 -0.00009 -0.00060 -0.00054
In10 0.00008 0.00083 0.00001
In11 0.00002 0.00021 0.00011
In12 0.00014 0.00443 0.00253
In13 0.00008 -0.00348 -0.00827
In14 0.00004 -0.00385 0.00322
In15 -0.00007 -0.00029 0.00009
In16 -0.00018 -0.00122 0.00536

Ni3 moved by 0.00000 -0.01500 0.00001
Si1 -0.00014 -0.02585 -0.01610
Si2 0.00020 -0.00216 0.00137
Si3 -0.00003 0.00036 0.00056
Si4 0.00006 -0.01252 0.01627
Si5 -0.00018 -0.00107 -0.00249
Si6 0.00004 0.00017 0.00035
Si7 0.00017 0.00251 -0.00450
Si8 -0.00009 -0.03042 -0.00961
Si9 0.00002 -0.01005 0.02030
Si10 -0.00010 -0.00071 -0.00109
Si11 -0.00004 0.00118 0.00137
Si12 0.00008 -0.00108 -0.00216
Si13 -0.00009 0.00042 -0.00067
Si14 0.00007 -0.00246 0.00207
Si15 -0.00001 0.00057 0.00198
Si16 0.00006 0.00008 -0.00113
Si17 -0.00005 0.00023 -0.00043
Si18 0.00001 -0.00086 0.00059
Si19 0.00009 0.00363 -0.00284
Si20 0.00000 -0.00110 0.00333
Si21 0.00012 0.00138 0.00314
Si22 -0.00004 -0.00154 -0.00068
Si23 -0.00009 -0.00096 0.00091
Si24 -0.00004 -0.00088 -0.00246
Ni1 -0.00013 -0.00635 -0.00714
Ni2 0.00004 0.00063 0.00031
Ni3 0.00012 0.28559 0.00686
Ni4 0.00003 -0.19211 -0.00666
Ni5 0.00008 -0.00056 -0.00092
Ni6 0.00004 0.00021 0.00459
Ni7 -0.00016 -0.00053 0.00320
Ni8 0.00010 -0.00483 -0.00958
Ni9 0.00013 0.00057 0.00044
Ni10 -0.00043 0.00063 0.00204
Ni11 -0.00008 -0.00045 0.00636
Ni12 0.00014 0.00016 0.00282
Ni13 -0.00011 -0.00042 0.00025
Ni14 0.00007 0.00065 0.00049
Ni15 -0.00011 -0.00089 -0.00059
Ni16 0.00039 0.00001 -0.00079
Ni17 0.00002 0.00003 -0.00162
Ni18 -0.00003 0.00054 0.00086
Ni19 -0.00009 -0.00109 0.00178
Ni20 -0.00006 0.00082 -0.00367
Ni21 -0.00005 -0.00067 0.00048
Ni22 -0.00006 0.00127 -0.00016
Ni23 -0.00011 -0.00129 -0.00507
Ni24 0.00006 0.00058 -0.00419
In1 -0.00016 -0.00101 0.00083
In2 0.00022 0.00064 -0.00095
In3 0.00005 -0.00033 0.00090
In4 -0.00002 0.00333 -0.00362
In5 -0.00005 0.00040 -0.00077
In6 -0.00005 -0.00199 0.00170
In7 0.00003 0.00109 0.00105
In8 0.00013 0.00015 0.00072
In9 -0.00009 -0.00063 -0.00057
In10 0.00009 0.00083 0.00006
In11 0.00001 -0.00010 -0.00019
In12 0.00014 0.00451 0.00250
In13 0.00009 -0.00353 -0.00829
In14 0.00004 -0.00354 0.00298
In15 -0.00007 -0.00001 0.00017
In16 -0.00018 -0.00117 0.00535

Ni3 moved by 0.00051 0.00049 0.01498
Si1 0.00261 0.01883 0.01049
Si2 0.00019 -0.00233 0.00093
Si3 -0.00003 0.00047 0.00054
Si4 0.00012 -0.02123 0.04084
Si5 -0.00025 0.00325 -0.00372
Si6 0.00004 0.00006 0.00058
Si7 0.00017 0.00248 -0.00466
Si8 0.00250 0.01353 0.01531
Si9 0.00004 -0.02102 0.04432
Si10 -0.00009 -0.00077 -0.00103
Si11 -0.00003 0.00112 0.00129
Si12 0.00002 0.00280 -0.00302
Si13 -0.00009 0.00038 -0.00066
Si14 0.00008 -0.00251 0.00185
Si15 -0.00002 0.00051 0.00204
Si16 0.00006 0.00013 -0.00116
Si17 -0.00005 0.00028 -0.00052
Si18 0.00001 -0.00082 0.00051
Si19 0.00009 0.00369 -0.00279
Si20 0.00000 -0.00107 0.00337
Si21 0.00012 0.00135 0.00312
Si22 -0.00004 -0.00145 -0.00060
Si23 -0.00009 -0.00104 0.00140
Si24 -0.00003 -0.00088 -0.00244
Ni1 -0.00046 0.01134 0.01883
Ni2 0.00005 0.00043 0.00020
Ni3 -0.00355 -0.01615 -0.13162
Ni4 -0.00106 -0.00211 -0.03028
Ni5 0.00009 -0.00060 -0.00090
Ni6 0.00013 0.00012 0.00972
Ni7 -0.00017 -0.00066 0.00296
Ni8 -0.00024 0.01476 0.01913
Ni9 0.00013 0.00088 0.00087
Ni10 -0.00042 0.00066 0.00194
Ni11 -0.00003 -0.00042 0.01234
Ni12 0.00013 0.00014 0.00268
Ni13 -0.00012 -0.00041 0.00030
Ni14 0.00007 0.00056 0.00039
Ni15 -0.00012 -0.00088 -0.00062
Ni16 0.00039 -0.00001 -0.00078
Ni17 0.00002 -0.00003 -0.00155
Ni18 -0.00003 0.00051 0.00094
Ni19 -0.00009 -0.00113 0.00134
Ni20 -0.00006 0.00082 -0.00385
Ni21 -0.00004 -0.00049 0.00060
Ni22 -0.00006 0.00109 -0.00017
Ni23 -0.00010 -0.00129 -0.00503
Ni24 0.00005 0.00042 -0.00440
In1 -0.00016 -0.00179 0.00045
In2 0.00023 0.00051 -0.00072
In3 0.00005 -0.00026 0.00060
In4 -0.00002 0.00361 -0.00338
In5 -0.00006 -0.00018 -0.00148
In6 -0.00006 -0.00194 0.00175
In7 0.00002 0.00108 0.00116
In8 0.00014 -0.00047 0.00049
In9 -0.00009 -0.00059 -0.00059
In10 0.00009 0.00082 0.00003
In11 0.00002 0.00015 -0.00014
In12 0.00014 0.00450 0.00251
In13 0.00008 -0.00354 -0.00828
In14 0.00003 -0.00387 0.00344
In15 -0.00007 -0.00016 -0.00021
In16 -0.00018 -0.00118 0.00534

Ni3 moved by -0.00051 -0.00049 -0.01498
Si1 -0.00294 -0.01378 -0.01529
Si2 0.00020 -0.00206 0.00175
Si3 -0.00004 0.00017 0.00060
Si4 0.00004 0.02210 -0.04933
Si5 -0.00011 -0.00115 0.00043
Si6 0.00005 0.00059 0.00080
Si7 0.00016 0.00248 -0.00441
Si8 -0.00253 -0.02081 -0.01058
Si9 -0.00003 0.02243 -0.04022
Si10 -0.00010 -0.00073 -0.00099
Si11 -0.00004 0.00119 0.00144
Si12 0.00017 -0.00122 0.00109
Si13 -0.00009 0.00044 -0.00074
Si14 0.00008 -0.00249 0.00211
Si15 -0.00001 0.00058 0.00209
Si16 0.00006 0.00005 -0.00108
Si17 -0.00005 0.00022 -0.00044
Si18 0.00001 -0.00091 0.00068
Si19 0.00009 0.00364 -0.00289
Si20 0.00000 -0.00111 0.00330
Si21 0.00013 0.00137 0.00316
Si22 -0.00003 -0.00160 -0.00055
Si23 -0.00010 -0.00101 0.00099
Si24 -0.00004 -0.00091 -0.00243
Ni1 0.00021 -0.01349 -0.01928
Ni2 0.00004 0.00070 0.00005
Ni3 0.00368 0.01697 0.13101
Ni4 0.00114 -0.00049 0.03140
Ni5 0.00008 -0.00071 -0.00153
Ni6 -0.00004 0.00007 -0.00472
Ni7 -0.00017 -0.00035 0.00302
Ni8 0.00044 -0.01130 -0.02050
Ni9 0.00013 0.00055 0.00042
Ni10 -0.00042 0.00067 0.00184
Ni11 -0.00015 -0.00079 -0.00346
Ni12 0.00015 0.00011 0.00280
Ni13 -0.00012 -0.00044 0.00035
Ni14 0.00007 0.00063 0.00042
Ni15 -0.00011 -0.00091 -0.00052
Ni16 0.00039 0.00004 -0.00084
Ni17 0.00002 0.00006 -0.00175
Ni18 -0.00003 0.00057 0.00077
Ni19 -0.00009 -0.00112 0.00199
Ni20 -0.00006 0.00081 -0.00366
Ni21 -0.00004 -0.00074 0.00057
Ni22 -0.00006 0.00140 -0.00028
Ni23 -0.00011 -0.00124 -0.00509
Ni24 0.00006 0.00063 -0.00459
In1 -0.00016 -0.00052 0.00029
In2 0.00020 0.00122 -0.00067
In3 0.00006 -0.00033 0.00100
In4 -0.00003 0.00338 -0.00338
In5 -0.00006 0.00133 -0.00020
In6 -0.00005 -0.00199 0.00163
In7 0.00003 0.00113 0.00105
In8 0.00012 0.00045 -0.00008
In9 -0.00009 -0.00064 -0.00052
In10 0.00009 0.00083 0.00004
In11 0.00001 -0.00005 0.00006
In12 0.00014 0.00445 0.00252
In13 0.00009 -0.00348 -0.00827
In14 0.00004 -0.00352 0.00278
In15 -0.00007 -0.00013 0.00047
In16 -0.00018 -0.00122 0.00538

Ni4 moved by 0.01500 0.00000 0.00000
Si1 0.05046 0.00410 -0.00312
Si2 0.00025 -0.00218 0.00132
Si3 -0.00002 0.00031 0.00057
Si4 0.00745 -0.00053 -0.00260
Si5 0.00135 0.00103 -0.00147
Si6 0.00032 0.00032 0.00071
Si7 0.00022 0.00247 -0.00453
Si8 0.04724 -0.00510 0.00309
Si9 0.00667 0.00164 0.00052
Si10 -0.00008 -0.00075 -0.00101
Si11 -0.00004 0.00115 0.00136
Si12 0.00206 0.00078 -0.00111
Si13 -0.00009 0.00041 -0.00070
Si14 0.00008 -0.00250 0.00199
Si15 0.00000 0.00055 0.00206
Si16 0.00006 0.00008 -0.00112
Si17 -0.00004 0.00026 -0.00047
Si18 0.00001 -0.00086 0.00059
Si19 0.00012 0.00366 -0.00284
Si20 0.00001 -0.00109 0.00334
Si21 0.00011 0.00137 0.00315
Si22 -0.00005 -0.00152 -0.00058
Si23 -0.00007 -0.00102 0.00119
Si24 -0.00002 -0.00090 -0.00243
Ni1 -0.01382 -0.00053 0.00063
Ni2 0.00010 0.00056 0.00016
Ni3 -0.03226 0.00043 -0.00044
Ni4 -0.05575 -0.00141 0.00058
Ni5 0.00020 -0.00065 -0.00126
Ni6 -0.00039 0.00006 0.00240
Ni7 -0.00017 -0.00050 0.00300
Ni8 -0.01312 0.00118 -0.00154
Ni9 0.00017 0.00071 0.00065
Ni10 -0.00036 0.00067 0.00190
Ni11 -0.00013 -0.00057 0.00451
Ni12 0.00010 0.00013 0.00273
Ni13 -0.00013 -0.00043 0.00033
Ni14 0.00007 0.00060 0.00040
Ni15 -0.00012 -0.00089 -0.00057
Ni16 0.00038 0.00001 -0.00082
Ni17 0.00000 0.00002 -0.00166
Ni18 -0.00002 0.00054 0.00086
Ni19 -0.00014 -0.00113 0.00166
Ni20 -0.00005 0.00082 -0.00376
Ni21 -0.00005 -0.00062 0.00058
Ni22 -0.00003 0.00124 -0.00022
Ni23 -0.00011 -0.00126 -0.00506
Ni24 0.00006 0.00052 -0.00448
In1 0.00047 -0.00116 0.00035
In2 -0.00063 0.00088 -0.00071
In3 0.00011 -0.00030 0.00079
In4 -0.00004 0.00350 -0.00339
In5 -0.00089 0.00055 -0.00081
In6 -0.00004 -0.00197 0.00169
In7 0.00001 0.00110 0.00110
In8 0.00061 -0.00001 0.00021
In9 -0.00010 -0.00062 -0.00056
In10 0.00009 0.00083 0.00003
In11 -0.00004 0.00005 -0.00003
In12 0.00014 0.00447 0.00251
In13 0.00009 -0.00351 -0.00827
In14 0.00006 -0.00369 0.00310
In15 -0.00007 -0.00015 0.00012
In16 -0.00019 -0.00119 0.00535

Ni4 moved by -0.01500 0.00000 0.00000
Si1 -0.05061 0.00396 -0.00309
Si2 0.00014 -0.00219 0.00133
Si3 -0.00005 0.00031 0.00058
Si4 -0.00731 -0.00054 -0.00260
Si5 -0.00171 0.00104 -0.00147
Si6 -0.00023 0.00034 0.00072
Si7 0.00011 0.00247 -0.00454
Si8 -0.04744 -0.00502 0.00308
Si9 -0.00666 0.00165 0.00054
Si10 -0.00011 -0.00074 -0.00100
Si11 -0.00003 0.00116 0.00137
Si12 -0.00186 0.00078 -0.00110
Si13 -0.00009 0.00041 -0.00070
Si14 0.00007 -0.00251 0.00199
Si15 -0.00003 0.00055 0.00206
Si16 0.00006 0.00009 -0.00112
Si17 -0.00006 0.00025 -0.00048
Si18 0.00000 -0.00087 0.00059
Si19 0.00006 0.00368 -0.00284
Si20 -0.00001 -0.00109 0.00333
Si21 0.00014 0.00136 0.00313
Si22 -0.00002 -0.00152 -0.00058
Si23 -0.00012 -0.00101 0.00119
Si24 -0.00005 -0.00090 -0.00243
Ni1 0.01356 -0.00053 0.00058
Ni2 0.00000 0.00056 0.00016
Ni3 0.03239 0.00047 -0.00044
Ni4 0.05582 -0.00138 0.00055
Ni5 -0.00003 -0.00064 -0.00126
Ni6 0.00049 0.00008 0.00242
Ni7 -0.00017 -0.00052 0.00299
Ni8 0.01334 0.00117 -0.00150
Ni9 0.00009 0.00070 0.00065
Ni10 -0.00048 0.00068 0.00189
Ni11 -0.00006 -0.00058 0.00450
Ni12 0.00018 0.00013 0.00274
Ni13 -0.00011 -0.00042 0.00032
Ni14 0.00006 0.00060 0.00040
Ni15 -0.00011 -0.00089 -0.00057
Ni16 0.00040 0.00002 -0.00080
Ni17 0.00004 0.00001 -0.00165
Ni18 -0.00004 0.00053 0.00086
Ni19 -0.00004 -0.00113 0.00166
Ni20 -0.00006 0.00082 -0.00375
Ni21 -0.00004 -0.00062 0.00058
Ni22 -0.00009 0.00125 -0.00022
Ni23 -0.00011 -0.00127 -0.00506
Ni24 0.00006 0.00052 -0.00449
In1 -0.00079 -0.00117 0.00034
In2 0.00106 0.00089 -0.00074
In3 0.00000 -0.00030 0.00078
In4 -0.00001 0.00351 -0.00338
In5 0.00078 0.00055 -0.00082
In6 -0.00007 -0.00197 0.00169
In7 0.00004 0.00110 0.00111
In8 -0.00035 -0.00001 0.00021
In9 -0.00008 -0.00061 -0.00055
In10 0.00008 0.00082 0.00004
In11 0.00007 0.00004 -0.00004
In12 0.00015 0.00448 0.00252
In13 0.00008 -0.00351 -0.00828
In14 0.00002 -0.00368 0.00311
In15 -0.00007 -0.00015 0.00013
In16 -0.00017 -0.00120 0.00535

Ni4 moved by 0.00000 0.01500 -0.00001
Si1 -0.00001 0.02775 -0.01088
Si2 0.00019 -0.00226 0.00116
Si3 -0.00003 0.00047 0.00073
Si4 0.00005 0.01106 0.00728
Si5 -0.00018 0.00259 -0.00045
Si6 0.00004 0.00019 0.00056
Si7 0.00017 0.00260 -0.00460
Si8 -0.00014 0.01889 -0.00519
Si9 0.00003 0.01238 0.01019
Si10 -0.00010 -0.00075 -0.00101
Si11 -0.00004 0.00115 0.00132
Si12 0.00009 0.00195 0.00015
Si13 -0.00009 0.00042 -0.00067
Si14 0.00008 -0.00246 0.00203
Si15 -0.00001 0.00055 0.00200
Si16 0.00006 0.00009 -0.00116
Si17 -0.00005 0.00029 -0.00046
Si18 0.00000 -0.00081 0.00052
Si19 0.00009 0.00356 -0.00273
Si20 0.00000 -0.00109 0.00336
Si21 0.00013 0.00137 0.00312
Si22 -0.00004 -0.00148 -0.00070
Si23 -0.00009 -0.00095 0.00109
Si24 -0.00004 -0.00089 -0.00246
Ni1 -0.00012 0.00500 -0.02142
Ni2 0.00005 0.00065 0.00016
Ni3 0.00008 0.19125 -0.00739
Ni4 -0.00003 -0.28081 0.04266
Ni5 0.00009 -0.00051 -0.00142
Ni6 0.00005 0.00230 0.00325
Ni7 -0.00016 -0.00060 0.00322
Ni8 0.00011 0.00639 -0.02291
Ni9 0.00013 0.00074 0.00060
Ni10 -0.00042 0.00055 0.00215
Ni11 -0.00008 0.00202 0.00578
Ni12 0.00014 0.00014 0.00275
Ni13 -0.00011 -0.00040 0.00026
Ni14 0.00006 0.00062 0.00045
Ni15 -0.00011 -0.00090 -0.00060
Ni16 0.00039 0.00001 -0.00079
Ni17 0.00003 -0.00003 -0.00157
Ni18 -0.00004 0.00053 0.00089
Ni19 -0.00009 -0.00110 0.00154
Ni20 -0.00006 0.00081 -0.00371
Ni21 -0.00005 -0.00063 0.00044
Ni22 -0.00006 0.00123 -0.00021
Ni23 -0.00011 -0.00128 -0.00504
Ni24 0.00006 0.00057 -0.00411
In1 -0.00016 -0.00121 0.00033
In2 0.00022 0.00089 -0.00023
In3 0.00005 -0.00039 0.00081
In4 -0.00002 0.00334 -0.00334
In5 -0.00006 0.00062 -0.00051
In6 -0.00006 -0.00200 0.00171
In7 0.00003 0.00110 0.00108
In8 0.00013 0.00000 -0.00009
In9 -0.00008 -0.00063 -0.00058
In10 0.00009 0.00084 0.00004
In11 0.00001 0.00004 -0.00007
In12 0.00015 0.00452 0.00249
In13 0.00009 -0.00352 -0.00826
In14 0.00004 -0.00352 0.00306
In15 -0.00007 -0.00008 0.00002
In16 -0.00018 -0.00119 0.00535

Ni4 moved by 0.00000 -0.01500 0.00001
Si1 -0.00015 -0.02152 0.00505
Si2 0.00019 -0.00211 0.00150
Si3 -0.00004 0.00015 0.00044
Si4 0.00009 -0.01242 -0.01365
Si5 -0.00018 -0.00054 -0.00256
Si6 0.00006 0.00047 0.00088
Si7 0.00016 0.00234 -0.00448
Si8 -0.00006 -0.02733 0.01098
Si9 -0.00001 -0.00885 -0.00808
Si10 -0.00009 -0.00074 -0.00100
Si11 -0.00004 0.00116 0.00142
Si12 0.00011 -0.00034 -0.00234
Si13 -0.00009 0.00041 -0.00073
Si14 0.00008 -0.00255 0.00194
Si15 -0.00002 0.00055 0.00212
Si16 0.00006 0.00009 -0.00108
Si17 -0.00005 0.00021 -0.00050
Si18 0.00001 -0.00093 0.00067
Si19 0.00009 0.00378 -0.00295
Si20 0.00000 -0.00109 0.00331
Si21 0.00013 0.00136 0.00316
Si22 -0.00003 -0.00157 -0.00046
Si23 -0.00010 -0.00108 0.00129
Si24 -0.00003 -0.00090 -0.00241
Ni1 -0.00014 -0.00602 0.02171
Ni2 0.00005 0.00047 0.00015
Ni3 0.00005 -0.19035 0.00661
Ni4 0.00010 0.27817 -0.04148
Ni5 0.00008 -0.00078 -0.00108
Ni6 0.00005 -0.00205 0.00162
Ni7 -0.00018 -0.00042 0.00276
Ni8 0.00011 -0.00408 0.02076
Ni9 0.00013 0.00067 0.00071
Ni10 -0.00042 0.00080 0.00162
Ni11 -0.00011 -0.00327 0.00319
Ni12 0.00014 0.00012 0.00272
Ni13 -0.00013 -0.00045 0.00039
Ni14 0.00007 0.00058 0.00035
Ni15 -0.00012 -0.00089 -0.00054
Ni16 0.00039 0.00002 -0.00083
Ni17 0.00001 0.00006 -0.00173
Ni18 -0.00002 0.00054 0.00083
Ni19 -0.00009 -0.00116 0.00179
Ni20 -0.00006 0.00083 -0.00380
Ni21 -0.00004 -0.00060 0.00072
Ni22 -0.00006 0.00126 -0.00023
Ni23 -0.00011 -0.00125 -0.00507
Ni24 0.00006 0.00048 -0.00485
In1 -0.00016 -0.00114 0.00036
In2 0.00021 0.00089 -0.00120
In3 0.00006 -0.00020 0.00077
In4 -0.00003 0.00366 -0.00343
In5 -0.00006 0.00048 -0.00113
In6 -0.00005 -0.00194 0.00168
In7 0.00002 0.00110 0.00113
In8 0.00013 -0.00001 0.00052
In9 -0.00009 -0.00060 -0.00053
In10 0.00009 0.00082 0.00003
In11 0.00002 0.00005 -0.00001
In12 0.00014 0.00443 0.00254
In13 0.00008 -0.00349 -0.00829
In14 0.00004 -0.00385 0.00314
In15 -0.00008 -0.00022 0.00024
In16 -0.00018 -0.00121 0.00536

Ni4 moved by 0.00051 0.00049 0.01498
Si1 0.00155 -0.00474 0.01131
Si2 0.00019 -0.00206 0.00110
Si3 -0.00004 0.00010 -0.00005
Si4 0.00032 0.00993 0.01867
Si5 -0.00012 0.00106 0.00504
Si6 0.00006 0.00056 0.00118
Si7 0.00017 0.00225 -0.00445
Si8 0.00158 -0.01174 0.01562
Si9 0.00024 0.01182 0.02127
Si10 -0.00009 -0.00063 -0.00118
Si11 -0.00005 0.00110 0.00142
Si12 0.00016 0.00094 0.00449
Si13 -0.00009 0.00042 -0.00072
Si14 0.00008 -0.00251 0.00195
Si15 -0.00002 0.00058 0.00208
Si16 0.00007 0.00006 -0.00108
Si17 -0.00006 0.00020 -0.00045
Si18 0.00001 -0.00091 0.00061
Si19 0.00010 0.00376 -0.00276
Si20 0.00000 -0.00111 0.00328
Si21 0.00013 0.00137 0.00316
Si22 -0.00003 -0.00158 -0.00050
Si23 -0.00010 -0.00120 0.00136
Si24 -0.00004 -0.00087 -0.00237
Ni1 -0.00058 -0.02601 0.04661
Ni2 0.00005 0.00085 0.00093
Ni3 -0.00103 0.01380 -0.03176
Ni4 -0.00181 0.03157 -0.15245
Ni5 0.00009 -0.00053 -0.00013
Ni6 0.00002 -0.00106 0.00515
Ni7 -0.00017 -0.00041 0.00298
Ni8 -0.00039 -0.02506 0.04812
Ni9 0.00013 0.00055 0.00063
Ni10 -0.00042 0.00087 0.00190
Ni11 -0.00009 -0.00165 0.00858
Ni12 0.00015 0.00017 0.00286
Ni13 -0.00012 -0.00045 0.00039
Ni14 0.00007 0.00062 0.00050
Ni15 -0.00012 -0.00088 -0.00053
Ni16 0.00039 0.00004 -0.00083
Ni17 0.00002 0.00007 -0.00173
Ni18 -0.00002 0.00056 0.00076
Ni19 -0.00009 -0.00122 0.00181
Ni20 -0.00006 0.00082 -0.00371
Ni21 -0.00004 -0.00070 0.00064
Ni22 -0.00006 0.00127 -0.00031
Ni23 -0.00011 -0.00126 -0.00513
Ni24 0.00006 0.00051 -0.00486
In1 -0.00014 -0.00205 0.00056
In2 0.00018 0.00255 -0.00150
In3 0.00006 -0.00013 0.00093
In4 -0.00003 0.00368 -0.00343
In5 -0.00008 0.00195 -0.00150
In6 -0.00005 -0.00192 0.00171
In7 0.00004 0.00111 0.00101
In8 0.00015 -0.00033 0.00072
In9 -0.00009 -0.00062 -0.00057
In10 0.00009 0.00083 0.00006
In11 0.00001 0.00011 -0.00054
In12 0.00014 0.00444 0.00255
In13 0.00008 -0.00354 -0.00832
In14 0.00004 -0.00395 0.00341
In15 -0.00007 -0.00023 0.00015
In16 -0.00018 -0.00120 0.00535

Ni4 moved by -0.00051 -0.00049 -0.01498
Si1 -0.00182 0.01048 -0.01624
Si2 0.00020 -0.00230 0.00155
Si3 -0.00003 0.00052 0.00123
Si4 -0.00018 -0.01252 -0.02616
Si5 -0.00024 0.00104 -0.00791
Si6 0.00003 0.00010 0.00029
Si7 0.00016 0.00268 -0.00464
Si8 -0.00168 0.00371 -0.01074
Si9 -0.00022 -0.00716 -0.01811
Si10 -0.00010 -0.00086 -0.00083
Si11 -0.00002 0.00121 0.00132
Si12 0.00003 0.00061 -0.00677
Si13 -0.00009 0.00041 -0.00069
Si14 0.00007 -0.00249 0.00203
Si15 -0.00001 0.00051 0.00204
Si16 0.00006 0.00011 -0.00116
Si17 -0.00004 0.00030 -0.00051
Si18 0.00000 -0.00082 0.00058
Si19 0.00009 0.00359 -0.00293
Si20 0.00000 -0.00107 0.00339
Si21 0.00012 0.00135 0.00312
Si22 -0.00004 -0.00146 -0.00066
Si23 -0.00009 -0.00084 0.00101
Si24 -0.00003 -0.00092 -0.00249
Ni1 0.00035 0.02673 -0.04827
Ni2 0.00005 0.00026 -0.00065
Ni3 0.00116 -0.01287 0.03085
Ni4 0.00189 -0.03408 0.15369
Ni5 0.00008 -0.00077 -0.00241
Ni6 0.00007 0.00131 -0.00042
Ni7 -0.00017 -0.00060 0.00301
Ni8 0.00058 0.02565 -0.04821
Ni9 0.00013 0.00087 0.00068
Ni10 -0.00042 0.00048 0.00188
Ni11 -0.00009 0.00038 0.00051
Ni12 0.00014 0.00009 0.00259
Ni13 -0.00012 -0.00040 0.00027
Ni14 0.00007 0.00059 0.00028
Ni15 -0.00011 -0.00090 -0.00061
Ni16 0.00039 -0.00001 -0.00078
Ni17 0.00002 -0.00005 -0.00156
Ni18 -0.00003 0.00051 0.00096
Ni19 -0.00009 -0.00104 0.00154
Ni20 -0.00006 0.00082 -0.00380
Ni21 -0.00004 -0.00054 0.00052
Ni22 -0.00006 0.00122 -0.00013
Ni23 -0.00011 -0.00127 -0.00499
Ni24 0.00006 0.00054 -0.00410
In1 -0.00018 -0.00032 0.00010
In2 0.00025 -0.00075 0.00004
In3 0.00005 -0.00047 0.00065
In4 -0.00002 0.00335 -0.00336
In5 -0.00003 -0.00088 -0.00010
In6 -0.00005 -0.00201 0.00168
In7 0.00002 0.00108 0.00120
In8 0.00012 0.00034 -0.00024
In9 -0.00008 -0.00061 -0.00053
In10 0.00008 0.00083 0.00000
In11 0.00002 -0.00004 0.00046
In12 0.00014 0.00451 0.00248
In13 0.00008 -0.00348 -0.00823
In14 0.00003 -0.00341 0.00279
In15 -0.00007 -0.00006 0.00012
In16 -0.00018 -0.00119 0.00536

Ni5 moved by 0.01500 0.00000 0.00000
Si1 -0.00007 0.00269 -0.00247
Si2 0.00201 -0.00215 0.00131
Si3 0.05697 -0.00085 -0.00068
Si4 0.00066 -0.00055 -0.00274
Si5 -0.00140 0.00103 -0.00157
Si6 -0.00204 0.00045 0.00063
Si7 0.00094 0.00249 -0.00451
Si8 -0.00015 -0.00383 0.00245
Si9 0.00002 0.00166 0.00067
Si10 -0.00015 -0.00075 -0.00099
Si11 0.00026 0.00114 0.00139
Si12 0.00015 0.00078 -0.00105
Si13 -0.00007 0.00042 -0.00070
Si14 0.00007 -0.00251 0.00199
Si15 0.00000 0.00055 0.00206
Si16 0.00003 0.00008 -0.00112
Si17 -0.00004 0.00025 -0.00048
Si18 0.00000 -0.00086 0.00059
Si19 0.00010 0.00367 -0.00285
Si20 -0.00001 -0.00110 0.00334
Si21 0.00014 0.00137 0.00314
Si22 -0.00004 -0.00153 -0.00058
Si23 -0.00011 -0.00102 0.00119
Si24 -0.00005 -0.00089 -0.00243
Ni1 0.00004 -0.00050 0.00045
Ni2 0.04812 0.00173 -0.00052
Ni3 0.00021 0.00045 -0.00042
Ni4 0.00015 -0.00130 0.00055
Ni5 -0.12896 -0.00114 0.00018
Ni6 0.00239 0.00013 0.00248
Ni7 0.00016 -0.00049 0.00297
Ni8 0.00013 0.00114 -0.00135
Ni9 0.00233 0.00074 0.00066
Ni10 -0.00084 0.00067 0.00186
Ni11 -0.00014 -0.00064 0.00446
Ni12 -0.00046 0.00013 0.00272
Ni13 -0.00012 -0.00043 0.00034
Ni14 0.00006 0.00060 0.00040
Ni15 -0.00011 -0.00089 -0.00057
Ni16 0.00038 0.00002 -0.00081
Ni17 0.00002 0.00001 -0.00164
Ni18 -0.00003 0.00054 0.00085
Ni19 -0.00009 -0.00113 0.00167
Ni20 -0.00003 0.00082 -0.00377
Ni21 -0.00005 -0.00061 0.00058
Ni22 -0.00005 0.00124 -0.00022
Ni23 -0.00013 -0.00127 -0.00505
Ni24 0.00006 0.00052 -0.00448
In1 0.01914 -0.00085 0.00096
In2 0.00050 0.00087 -0.00075
In3 0.00004 -0.00029 0.00079
In4 -0.00005 0.00350 -0.00338
In5 -0.00008 0.00055 -0.00081
In6 0.00001 -0.00198 0.00170
In7 -0.00004 0.00111 0.00111
In8 0.00014 -0.00001 0.00020
In9 -0.00009 -0.00062 -0.00056
In10 0.00009 0.00083 0.00003
In11 0.00001 0.00006 -0.00003
In12 0.00016 0.00448 0.00252
In13 0.00011 -0.00351 -0.00828
In14 0.00004 -0.00369 0.00310
In15 -0.00005 -0.00015 0.00013
In16 -0.00019 -0.00120 0.00535

Ni5 moved by -0.01500 0.00000 0.00000
Si1 -0.00009 0.00267 -0.00246
Si2 -0.00162 -0.00209 0.00131
Si3 -0.05704 -0.00092 -0.00070
Si4 -0.00052 -0.00053 -0.00274
Si5 0.00105 0.00103 -0.00157
Si6 0.00213 0.00049 0.00065
Si7 -0.00061 0.00244 -0.00452
Si8 -0.00006 -0.00381 0.00243
Si9 -0.00001 0.00164 0.00065
Si10 -0.00004 -0.00074 -0.00101
Si11 -0.00033 0.00115 0.00136
Si12 0.00004 0.00079 -0.00104
Si13 -0.00011 0.00041 -0.00070
Si14 0.00008 -0.00250 0.00199
Si15 -0.00003 0.00054 0.00206
Si16 0.00009 0.00009 -0.00112
Si17 -0.00006 0.00026 -0.00048
Si18 0.00001 -0.00087 0.00060
Si19 0.00009 0.00366 -0.00283
Si20 0.00001 -0.00109 0.00333
Si21 0.00012 0.00136 0.00314
Si22 -0.00004 -0.00152 -0.00057
Si23 -0.00008 -0.00101 0.00119
Si24 -0.00002 -0.00090 -0.00243
Ni1 -0.00031 -0.00049 0.00042
Ni2 -0.04802 0.00177 -0.00052
Ni3 -0.00009 0.00045 -0.00042
Ni4 -0.00007 -0.00130 0.00055
Ni5 0.12912 -0.00117 0.00025
Ni6 -0.00229 0.00013 0.00249
Ni7 -0.00050 -0.00049 0.00300
Ni8 0.00009 0.00113 -0.00132
Ni9 -0.00207 0.00070 0.00067
Ni10 0.00000 0.00070 0.00186
Ni11 -0.00005 -0.00063 0.00446
Ni12 0.00074 0.00013 0.00274
Ni13 -0.00012 -0.00043 0.00032
Ni14 0.00007 0.00060 0.00039
Ni15 -0.00012 -0.00089 -0.00057
Ni16 0.00041 0.00001 -0.00080
Ni17 0.00002 0.00001 -0.00165
Ni18 -0.00003 0.00053 0.00086
Ni19 -0.00008 -0.00113 0.00166
Ni20 -0.00008 0.00082 -0.00375
Ni21 -0.00004 -0.00061 0.00059
Ni22 -0.00007 0.00125 -0.00023
Ni23 -0.00009 -0.00126 -0.00506
Ni24 0.00006 0.00052 -0.00449
In1 -0.01946 -0.00086 0.00090
In2 -0.00007 0.00087 -0.00075
In3 0.00007 -0.00030 0.00079
In4 0.00000 0.00350 -0.00338
In5 -0.00004 0.00057 -0.00082
In6 -0.00012 -0.00196 0.00170
In7 0.00010 0.00108 0.00110
In8 0.00012 -0.00002 0.00019
In9 -0.00008 -0.00061 -0.00055
In10 0.00008 0.00082 0.00003
In11 0.00002 0.00005 -0.00003
In12 0.00012 0.00447 0.00251
In13 0.00006 -0.00351 -0.00828
In14 0.00004 -0.00368 0.00310
In15 -0.00009 -0.00015 0.00013
In16 -0.00017 -0.00120 0.00535

Ni5 moved by 0.00000 0.01500 -0.00001
Si1 -0.00008 0.00274 -0.00248
Si2 0.00020 -0.00460 0.00168
Si3 -0.00002 0.02164 0.01871
Si4 0.00007 -0.00021 -0.00253
Si5 -0.00018 0.00046 -0.00220
Si6 0.00005 0.09213 0.00889
Si7 0.00017 0.00310 -0.00477
Si8 -0.00010 -0.00383 0.00230
Si9 0.00001 0.00158 0.00067
Si10 -0.00010 -0.00110 -0.00078
Si11 -0.00004 0.00136 0.00142
Si12 0.00009 0.00079 -0.00099
Si13 -0.00009 0.00044 -0.00070
Si14 0.00007 -0.00253 0.00197
Si15 -0.00002 0.00058 0.00203
Si16 0.00006 0.00008 -0.00115
Si17 -0.00006 0.00026 -0.00050
Si18 0.00001 -0.00085 0.00058
Si19 0.00009 0.00369 -0.00284
Si20 0.00000 -0.00114 0.00331
Si21 0.00012 0.00141 0.00317
Si22 -0.00003 -0.00153 -0.00061
Si23 -0.00009 -0.00103 0.00116
Si24 -0.00003 -0.00086 -0.00251
Ni1 -0.00013 -0.00057 0.00141
Ni2 0.00003 0.03570 -0.02191
Ni3 0.00007 0.00036 -0.00036
Ni4 0.00003 -0.00116 0.00066
Ni5 0.00007 -0.15240 -0.00976
Ni6 0.00004 0.00090 0.00254
Ni7 -0.00017 -0.00059 0.00327
Ni8 0.00011 0.00110 -0.00130
Ni9 0.00014 0.00055 0.00067
Ni10 -0.00043 0.00292 0.00058
Ni11 -0.00009 -0.00056 0.00449
Ni12 0.00014 0.00019 0.00255
Ni13 -0.00012 -0.00042 0.00035
Ni14 0.00007 0.00060 0.00042
Ni15 -0.00012 -0.00087 -0.00060
Ni16 0.00039 -0.00003 -0.00074
Ni17 0.00002 0.00001 -0.00161
Ni18 -0.00003 0.00052 0.00090
Ni19 -0.00009 -0.00113 0.00162
Ni20 -0.00005 0.00082 -0.00381
Ni21 -0.00005 -0.00061 0.00057
Ni22 -0.00006 0.00123 -0.00019
Ni23 -0.00011 -0.00128 -0.00501
Ni24 0.00006 0.00051 -0.00442
In1 -0.00015 0.00000 0.01196
In2 0.00021 0.00260 -0.00836
In3 0.00005 -0.00029 0.00077
In4 -0.00002 0.00346 -0.00341
In5 -0.00005 0.00059 -0.00071
In6 -0.00006 -0.00191 0.00181
In7 0.00003 0.00100 0.00131
In8 0.00012 -0.00005 0.00020
In9 -0.00008 -0.00063 -0.00056
In10 0.00008 0.00084 0.00003
In11 0.00002 0.00009 0.00001
In12 0.00014 0.00448 0.00252
In13 0.00008 -0.00357 -0.00828
In14 0.00003 -0.00368 0.00303
In15 -0.00007 -0.00017 0.00012
In16 -0.00018 -0.00115 0.00536

Ni5 moved by 0.00000 -0.01500 0.00001
Si1 -0.00008 0.00263 -0.00248
Si2 0.00019 0.00045 0.00072
Si3 -0.00005 -0.02136 -0.01831
Si4 0.00007 -0.00089 -0.00299
Si5 -0.00018 0.00161 -0.00090
Si6 0.00005 -0.09431 -0.00741
Si7 0.00016 0.00181 -0.00425
Si8 -0.00010 -0.00381 0.00258
Si9 0.00001 0.00172 0.00066
Si10 -0.00009 -0.00038 -0.00122
Si11 -0.00003 0.00094 0.00132
Si12 0.00010 0.00079 -0.00111
Si13 -0.00009 0.00039 -0.00071
Si14 0.00008 -0.00247 0.00200
Si15 -0.00001 0.00052 0.00210
Si16 0.00006 0.00009 -0.00109
Si17 -0.00005 0.00025 -0.00045
Si18 0.00000 -0.00088 0.00060
Si19 0.00010 0.00364 -0.00284
Si20 0.00000 -0.00104 0.00336
Si21 0.00013 0.00131 0.00311
Si22 -0.00004 -0.00151 -0.00055
Si23 -0.00010 -0.00100 0.00122
Si24 -0.00004 -0.00093 -0.00235
Ni1 -0.00013 -0.00041 -0.00052
Ni2 0.00007 -0.03457 0.02124
Ni3 0.00006 0.00054 -0.00048
Ni4 0.00005 -0.00144 0.00044
Ni5 0.00010 0.15416 0.00873
Ni6 0.00005 -0.00064 0.00242
Ni7 -0.00017 -0.00042 0.00271
Ni8 0.00011 0.00118 -0.00138
Ni9 0.00012 0.00085 0.00067
Ni10 -0.00041 -0.00157 0.00311
Ni11 -0.00010 -0.00071 0.00444
Ni12 0.00014 0.00007 0.00290
Ni13 -0.00012 -0.00044 0.00031
Ni14 0.00007 0.00060 0.00038
Ni15 -0.00011 -0.00091 -0.00054
Ni16 0.00039 0.00006 -0.00087
Ni17 0.00002 0.00002 -0.00169
Ni18 -0.00003 0.00056 0.00082
Ni19 -0.00008 -0.00113 0.00171
Ni20 -0.00006 0.00082 -0.00371
Ni21 -0.00004 -0.00062 0.00059
Ni22 -0.00006 0.00126 -0.00025
Ni23 -0.00010 -0.00124 -0.00510
Ni24 0.00006 0.00054 -0.00456
In1 -0.00017 -0.00237 -0.01107
In2 0.00022 -0.00085 0.00717
In3 0.00005 -0.00031 0.00081
In4 -0.00003 0.00354 -0.00335
In5 -0.00006 0.00053 -0.00092
In6 -0.00005 -0.00202 0.00158
In7 0.00002 0.00119 0.00090
In8 0.00014 0.00002 0.00020
In9 -0.00009 -0.00059 -0.00055
In10 0.00009 0.00081 0.00005
In11 0.00001 0.00001 -0.00007
In12 0.00014 0.00447 0.00251
In13 0.00009 -0.00345 -0.00827
In14 0.00004 -0.00369 0.00317
In15 -0.00007 -0.00013 0.00013
In16 -0.00018 -0.00124 0.00535

Ni5 moved by 0.00051 0.00049 0.01498
Si1 -0.00008 0.00385 -0.00332
Si2 0.00026 0.00558 -0.00092
Si3 0.00184 0.02086 0.02785
Si4 0.00008 -0.00102 -0.00399
Si5 -0.00021 0.00093 -0.01016
Si6 -0.00003 -0.00236 -0.00140
Si7 0.00019 0.00198 -0.00411
Si8 -0.00011 -0.00374 0.00244
Si9 0.00001 0.00175 0.00049
Si10 -0.00010 -0.00091 -0.00165
Si11 -0.00001 0.00115 0.00052
Si12 0.00009 0.00064 -0.00116
Si13 -0.00008 0.00044 -0.00070
Si14 0.00007 -0.00248 0.00195
Si15 -0.00001 0.00052 0.00213
Si16 0.00006 0.00001 -0.00100
Si17 -0.00004 0.00016 -0.00041
Si18 0.00001 -0.00091 0.00065
Si19 0.00009 0.00367 -0.00287
Si20 -0.00001 -0.00114 0.00331
Si21 0.00013 0.00131 0.00328
Si22 -0.00004 -0.00155 -0.00047
Si23 -0.00010 -0.00110 0.00121
Si24 -0.00004 -0.00092 -0.00230
Ni1 -0.00011 0.00038 -0.00071
Ni2 0.00164 -0.01691 -0.00628
Ni3 0.00006 0.00013 -0.00010
Ni4 0.00004 -0.00147 0.00173
Ni5 -0.00424 -0.01477 -0.06522
Ni6 0.00012 0.00016 0.01136
Ni7 -0.00015 0.00055 0.00387
Ni8 0.00010 0.00171 -0.00144
Ni9 0.00021 -0.00118 0.00802
Ni10 -0.00045 0.00129 0.00454
Ni11 -0.00009 -0.00067 0.00492
Ni12 0.00011 0.00020 0.00433
Ni13 -0.00012 -0.00045 0.00032
Ni14 0.00007 0.00057 0.00045
Ni15 -0.00012 -0.00091 -0.00040
Ni16 0.00039 0.00017 -0.00098
Ni17 0.00001 0.00007 -0.00179
Ni18 -0.00003 0.00059 0.00066
Ni19 -0.00008 -0.00113 0.00177
Ni20 -0.00006 0.00073 -0.00357
Ni21 -0.00005 -0.00064 0.00066
Ni22 -0.00006 0.00130 -0.00033
Ni23 -0.00011 -0.00127 -0.00535
Ni24 0.00006 0.00058 -0.00467
In1 0.00057 0.00506 0.02216
In2 0.00020 -0.00020 0.01430
In3 0.00006 -0.00026 0.00091
In4 -0.00003 0.00346 -0.00330
In5 -0.00005 0.00059 -0.00093
In6 -0.00003 -0.00183 0.00158
In7 0.00000 0.00124 0.00116
In8 0.00013 0.00009 0.00034
In9 -0.00009 -0.00062 -0.00053
In10 0.00009 0.00086 0.00006
In11 0.00002 -0.00002 -0.00021
In12 0.00015 0.00455 0.00290
In13 0.00008 -0.00347 -0.00844
In14 0.00003 -0.00377 0.00314
In15 -0.00008 -0.00016 0.00027
In16 -0.00018 -0.00126 0.00547

Ni5 moved by -0.00051 -0.00049 -0.01498
Si1 -0.00008 0.00149 -0.00166
Si2 0.00013 -0.00949 0.00277
Si3 -0.00211 -0.02121 -0.02699
Si4 0.00006 -0.00006 -0.00158
Si5 -0.00015 0.00116 0.00695
Si6 0.00013 0.00338 0.00255
Si7 0.00014 0.00289 -0.00499
Si8 -0.00009 -0.00389 0.00244
Si9 0.00000 0.00157 0.00083
Si10 -0.00009 -0.00058 -0.00032
Si11 -0.00006 0.00115 0.00227
Si12 0.00010 0.00094 -0.00095
Si13 -0.00010 0.00039 -0.00071
Si14 0.00009 -0.00252 0.00203
Si15 -0.00002 0.00057 0.00199
Si16 0.00006 0.00016 -0.00125
Si17 -0.00006 0.00035 -0.00054
Si18 0.00000 -0.00083 0.00054
Si19 0.00009 0.00366 -0.00281
Si20 0.00001 -0.00105 0.00336
Si21 0.00012 0.00142 0.00301
Si22 -0.00003 -0.00150 -0.00069
Si23 -0.00009 -0.00093 0.00117
Si24 -0.00003 -0.00088 -0.00257
Ni1 -0.00015 -0.00136 0.00153
Ni2 -0.00163 0.01801 0.00690
Ni3 0.00006 0.00076 -0.00077
Ni4 0.00003 -0.00114 -0.00057
Ni5 0.00461 0.01375 0.06203
Ni6 -0.00002 0.00008 -0.00602
Ni7 -0.00019 -0.00153 0.00207
Ni8 0.00012 0.00056 -0.00123
Ni9 0.00005 0.00264 -0.00671
Ni10 -0.00039 -0.00007 -0.00085
Ni11 -0.00010 -0.00061 0.00403
Ni12 0.00017 0.00007 0.00109
Ni13 -0.00012 -0.00041 0.00035
Ni14 0.00006 0.00064 0.00034
Ni15 -0.00012 -0.00088 -0.00073
Ni16 0.00038 -0.00014 -0.00064
Ni17 0.00003 -0.00004 -0.00151
Ni18 -0.00003 0.00048 0.00105
Ni19 -0.00009 -0.00113 0.00157
Ni20 -0.00006 0.00091 -0.00395
Ni21 -0.00004 -0.00059 0.00050
Ni22 -0.00006 0.00119 -0.00012
Ni23 -0.00011 -0.00125 -0.00478
Ni24 0.00006 0.00047 -0.00431
In1 -0.00081 -0.00700 -0.02074
In2 0.00022 0.00162 -0.01469
In3 0.00004 -0.00033 0.00067
In4 -0.00002 0.00354 -0.00345
In5 -0.00006 0.00054 -0.00071
In6 -0.00008 -0.00212 0.00182
In7 0.00005 0.00097 0.00107
In8 0.00013 -0.00011 0.00006
In9 -0.00009 -0.00061 -0.00058
In10 0.00009 0.00081 0.00001
In11 0.00002 0.00011 0.00014
In12 0.00014 0.00439 0.00213
In13 0.00008 -0.00355 -0.00810
In14 0.00004 -0.00360 0.00306
In15 -0.00007 -0.00014 -0.00001
In16 -0.00019 -0.00113 0.00524

Ni6 moved by 0.01500 0.00000 0.00000
Si1 0.00171 0.00261 -0.00245
Si2 0.00020 -0.00218 0.00132
Si3 0.00055 0.00030 0.00058
Si4 0.05812 0.00069 -0.00146
Si5 -0.00225 0.00088 -0.00148
Si6 -0.00120 0.00034 0.00073
Si7 0.00008 0.00247 -0.00452
Si8 0.00071 -0.00381 0.00242
Si9 -0.00010 0.00164 0.00067
Si10 -0.00006 -0.00074 -0.00100
Si11 0.00001 0.00116 0.00137
Si12 0.00046 0.00080 -0.00105
Si13 -0.00009 0.00042 -0.00070
Si14 0.00009 -0.00250 0.00198
Si15 -0.00003 0.00055 0.00206
Si16 0.00007 0.00008 -0.00112
Si17 -0.00005 0.00026 -0.00049
Si18 0.00003 -0.00087 0.00060
Si19 0.00008 0.00367 -0.00284
Si20 0.00001 -0.00110 0.00334
Si21 0.00013 0.00137 0.00314
Si22 -0.00003 -0.00152 -0.00058
Si23 -0.00007 -0.00101 0.00118
Si24 -0.00005 -0.00090 -0.00244
Ni1 0.04858 -0.00169 0.00110
Ni2 0.00028 0.00056 0.00016
Ni3 0.00230 0.00044 -0.00044
Ni4 -0.00040 -0.00131 0.00056
Ni5 0.00243 -0.00065 -0.00128
Ni6 -0.13045 0.00062 0.00098
Ni7 -0.00018 -0.00050 0.00299
Ni8 0.00050 0.00113 -0.00134
Ni9 0.00029 0.00070 0.00065
Ni10 -0.00031 0.00068 0.00188
Ni11 -0.00070 -0.00063 0.00447
Ni12 0.00011 0.00013 0.00273
Ni13 -0.00011 -0.00042 0.00033
Ni14 0.00007 0.00060 0.00040
Ni15 -0.00011 -0.00089 -0.00057
Ni16 0.00040 0.00001 -0.00081
Ni17 0.00000 0.00002 -0.00165
Ni18 -0.00003 0.00053 0.00086
Ni19 -0.00007 -0.00113 0.00167
Ni20 -0.00007 0.00082 -0.00375
Ni21 -0.00003 -0.00062 0.00058
Ni22 -0.00008 0.00125 -0.00022
Ni23 -0.00011 -0.00126 -0.00506
Ni24 0.00004 0.00052 -0.00449
In1 0.00016 -0.00115 0.00038
In2 0.01922 0.00058 -0.00127
In3 0.00004 -0.00030 0.00079
In4 -0.00007 0.00350 -0.00337
In5 -0.00020 0.00057 -0.00082
In6 -0.00002 -0.00196 0.00169
In7 0.00001 0.00109 0.00111
In8 0.00017 -0.00002 0.00019
In9 -0.00008 -0.00061 -0.00055
In10 0.00007 0.00082 0.00004
In11 0.00001 0.00005 -0.00003
In12 0.00014 0.00447 0.00250
In13 0.00010 -0.00351 -0.00827
In14 0.00008 -0.00368 0.00309
In15 -0.00005 -0.00015 0.00013
In16 -0.00020 -0.00120 0.00536

Ni6 moved by -0.01500 0.00000 0.00000
Si1 -0.00186 0.00264 -0.00243
Si2 0.00019 -0.00218 0.00133
Si3 -0.00062 0.00031 0.00057
Si4 -0.05798 0.00066 -0.00147
Si5 0.00189 0.00090 -0.00149
Si6 0.00130 0.00034 0.00073
Si7 0.00025 0.00248 -0.00455
Si8 -0.00092 -0.00383 0.00241
Si9 0.00011 0.00165 0.00066
Si10 -0.00013 -0.00075 -0.00100
Si11 -0.00008 0.00115 0.00137
Si12 -0.00027 0.00080 -0.00106
Si13 -0.00009 0.00041 -0.00070
Si14 0.00006 -0.00251 0.00200
Si15 0.00000 0.00055 0.00207
Si16 0.00006 0.00009 -0.00113
Si17 -0.00006 0.00024 -0.00047
Si18 -0.00002 -0.00086 0.00059
Si19 0.00011 0.00367 -0.00284
Si20 -0.00001 -0.00109 0.00333
Si21 0.00012 0.00136 0.00314
Si22 -0.00004 -0.00152 -0.00058
Si23 -0.00012 -0.00102 0.00119
Si24 -0.00002 -0.00089 -0.00242
Ni1 -0.04884 -0.00170 0.00112
Ni2 -0.00018 0.00057 0.00015
Ni3 -0.00217 0.00043 -0.00045
Ni4 0.00048 -0.00131 0.00058
Ni5 -0.00226 -0.00064 -0.00127
Ni6 0.13054 0.00064 0.00099
Ni7 -0.00017 -0.00051 0.00300
Ni8 -0.00028 0.00113 -0.00133
Ni9 -0.00004 0.00071 0.00066
Ni10 -0.00053 0.00067 0.00189
Ni11 0.00052 -0.00063 0.00447
Ni12 0.00017 0.00013 0.00274
Ni13 -0.00012 -0.00043 0.00033
Ni14 0.00006 0.00060 0.00039
Ni15 -0.00011 -0.00089 -0.00056
Ni16 0.00039 0.00002 -0.00081
Ni17 0.00004 0.00001 -0.00165
Ni18 -0.00002 0.00054 0.00085
Ni19 -0.00011 -0.00113 0.00167
Ni20 -0.00004 0.00082 -0.00376
Ni21 -0.00006 -0.00061 0.00058
Ni22 -0.00004 0.00124 -0.00022
Ni23 -0.00010 -0.00127 -0.00506
Ni24 0.00008 0.00053 -0.00449
In1 -0.00048 -0.00115 0.00039
In2 -0.01879 0.00057 -0.00131
In3 0.00007 -0.00029 0.00079
In4 0.00002 0.00350 -0.00338
In5 0.00008 0.00056 -0.00083
In6 -0.00009 -0.00198 0.00170
In7 0.00005 0.00111 0.00110
In8 0.00009 -0.00001 0.00020
In9 -0.00010 -0.00062 -0.00055
In10 0.00010 0.00083 0.00004
In11 0.00002 0.00006 -0.00004
In12 0.00014 0.00448 0.00252
In13 0.00007 -0.00351 -0.00828
In14 0.00000 -0.00369 0.00311
In15 -0.00009 -0.00015 0.00013
In16 -0.00016 -0.00119 0.00535

Ni6 moved by 0.00000 0.01500 -0.00001
Si1 -0.00007 0.00045 -0.00231
Si2 0.00020 -0.00202 0.00124
Si3 -0.00003 0.00062 0.00088
Si4 0.00009 0.02151 0.01632
Si5 -0.00018 0.09563 0.00658
Si6 0.00004 -0.00031 -0.00001
Si7 0.00017 0.00245 -0.00467
Si8 -0.00010 -0.00330 0.00212
Si9 0.00001 0.00130 0.00087
Si10 -0.00009 -0.00081 -0.00101
Si11 -0.00004 0.00114 0.00150
Si12 0.00009 0.00084 -0.00104
Si13 -0.00009 0.00042 -0.00066
Si14 0.00008 -0.00249 0.00200
Si15 -0.00001 0.00056 0.00205
Si16 0.00006 0.00012 -0.00114
Si17 -0.00006 0.00026 -0.00048
Si18 0.00001 -0.00087 0.00057
Si19 0.00009 0.00366 -0.00280
Si20 0.00000 -0.00110 0.00333
Si21 0.00013 0.00138 0.00309
Si22 -0.00004 -0.00150 -0.00059
Si23 -0.00010 -0.00100 0.00103
Si24 -0.00004 -0.00092 -0.00249
Ni1 -0.00012 0.03530 -0.02064
Ni2 0.00005 0.00040 0.00117
Ni3 0.00007 0.00036 -0.00042
Ni4 0.00003 0.00087 -0.00067
Ni5 0.00008 0.00013 -0.00126
Ni6 0.00001 -0.15569 -0.00745
Ni7 -0.00017 -0.00051 0.00309
Ni8 0.00011 0.00104 -0.00117
Ni9 0.00013 0.00054 0.00078
Ni10 -0.00042 0.00091 0.00199
Ni11 -0.00009 -0.00046 0.00436
Ni12 0.00014 0.00020 0.00272
Ni13 -0.00012 -0.00041 0.00029
Ni14 0.00007 0.00060 0.00039
Ni15 -0.00011 -0.00089 -0.00062
Ni16 0.00039 -0.00001 -0.00078
Ni17 0.00002 0.00001 -0.00161
Ni18 -0.00003 0.00052 0.00090
Ni19 -0.00009 -0.00109 0.00165
Ni20 -0.00006 0.00084 -0.00376
Ni21 -0.00005 -0.00062 0.00054
Ni22 -0.00006 0.00119 -0.00017
Ni23 -0.00011 -0.00125 -0.00499
Ni24 0.00006 0.00051 -0.00440
In1 -0.00017 0.00054 -0.00735
In2 0.00022 0.00189 0.01060
In3 0.00006 -0.00033 0.00079
In4 -0.00003 0.00356 -0.00332
In5 -0.00006 0.00056 -0.00069
In6 -0.00006 -0.00201 0.00175
In7 0.00003 0.00109 0.00114
In8 0.00014 0.00002 0.00045
In9 -0.00009 -0.00061 -0.00057
In10 0.00009 0.00082 0.00004
In11 0.00001 -0.00008 -0.00014
In12 0.00014 0.00449 0.00241
In13 0.00009 -0.00352 -0.00822
In14 0.00004 -0.00367 0.00318
In15 -0.00007 -0.00011 0.00021
In16 -0.00018 -0.00117 0.00536

Ni6 moved by 0.00000 -0.01500 0.00001
Si1 -0.00008 0.00470 -0.00235
Si2 0.00019 -0.00234 0.00143
Si3 -0.00004 0.00000 0.00031
Si4 0.00006 -0.02225 -0.02103
Si5 -0.00018 -0.09070 -0.00978
Si6 0.00005 0.00097 0.00143
Si7 0.00017 0.00249 -0.00441
Si8 -0.00011 -0.00431 0.00270
Si9 0.00001 0.00199 0.00044
Si10 -0.00010 -0.00069 -0.00100
Si11 -0.00003 0.00117 0.00125
Si12 0.00010 0.00073 -0.00106
Si13 -0.00009 0.00041 -0.00075
Si14 0.00008 -0.00251 0.00198
Si15 -0.00002 0.00053 0.00208
Si16 0.00006 0.00006 -0.00110
Si17 -0.00005 0.00025 -0.00048
Si18 0.00001 -0.00086 0.00062
Si19 0.00009 0.00368 -0.00288
Si20 0.00000 -0.00108 0.00334
Si21 0.00012 0.00135 0.00319
Si22 -0.00004 -0.00155 -0.00057
Si23 -0.00010 -0.00104 0.00135
Si24 -0.00004 -0.00087 -0.00237
Ni1 -0.00014 -0.03628 0.02250
Ni2 0.00005 0.00072 -0.00089
Ni3 0.00006 0.00054 -0.00046
Ni4 0.00005 -0.00347 0.00185
Ni5 0.00008 -0.00142 -0.00128
Ni6 0.00008 0.15286 0.01090
Ni7 -0.00017 -0.00050 0.00289
Ni8 0.00011 0.00122 -0.00150
Ni9 0.00013 0.00087 0.00052
Ni10 -0.00042 0.00044 0.00178
Ni11 -0.00009 -0.00079 0.00457
Ni12 0.00014 0.00006 0.00274
Ni13 -0.00012 -0.00044 0.00037
Ni14 0.00006 0.00060 0.00040
Ni15 -0.00012 -0.00089 -0.00052
Ni16 0.00039 0.00004 -0.00084
Ni17 0.00002 0.00002 -0.00168
Ni18 -0.00003 0.00055 0.00081
Ni19 -0.00009 -0.00117 0.00168
Ni20 -0.00006 0.00080 -0.00375
Ni21 -0.00004 -0.00061 0.00063
Ni22 -0.00006 0.00130 -0.00028
Ni23 -0.00011 -0.00127 -0.00513
Ni24 0.00006 0.00054 -0.00457
In1 -0.00015 -0.00285 0.00782
In2 0.00021 -0.00010 -0.01222
In3 0.00005 -0.00027 0.00079
In4 -0.00003 0.00345 -0.00343
In5 -0.00006 0.00057 -0.00094
In6 -0.00004 -0.00192 0.00164
In7 0.00002 0.00111 0.00106
In8 0.00013 -0.00005 -0.00005
In9 -0.00008 -0.00062 -0.00054
In10 0.00008 0.00084 0.00002
In11 0.00002 0.00018 0.00007
In12 0.00014 0.00446 0.00262
In13 0.00008 -0.00350 -0.00833
In14 0.00004 -0.00370 0.00302
In15 -0.00007 -0.00019 0.00005
In16 -0.00018 -0.00122 0.00535

Ni6 moved by 0.00051 0.00049 0.01498
Si1 -0.00001 0.00939 -0.00352
Si2 0.00019 -0.00116 0.00058
Si3 -0.00002 -0.00002 -0.00055
Si4 0.00218 0.02116 0.02480
Si5 -0.00026 -0.00213 -0.00336
Si6 0.00001 0.00013 -0.00762
Si7 0.00016 0.00265 -0.00453
Si8 -0.00008 -0.00388 0.00301
Si9 0.00001 0.00170 0.00000
Si10 -0.00010 -0.00085 -0.00109
Si11 -0.00004 0.00110 0.00127
Si12 0.00011 0.00062 -0.00188
Si13 -0.00009 0.00045 -0.00077
Si14 0.00008 -0.00251 0.00200
Si15 -0.00002 0.00055 0.00208
Si16 0.00006 0.00004 -0.00108
Si17 -0.00006 0.00023 -0.00041
Si18 0.00002 -0.00090 0.00067
Si19 0.00009 0.00368 -0.00288
Si20 0.00000 -0.00114 0.00326
Si21 0.00012 0.00136 0.00325
Si22 -0.00004 -0.00156 -0.00058
Si23 -0.00010 -0.00109 0.00131
Si24 -0.00004 -0.00089 -0.00242
Ni1 0.00155 -0.01815 -0.00657
Ni2 0.00007 0.00145 -0.00094
Ni3 0.00014 -0.00164 0.00687
Ni4 0.00001 -0.00035 0.00331
Ni5 0.00015 -0.00054 0.00723
Ni6 -0.00449 -0.01422 -0.06106
Ni7 -0.00017 -0.00006 0.00298
Ni8 0.00013 0.00233 -0.00029
Ni9 0.00013 0.00043 0.00100
Ni10 -0.00042 0.00050 0.00287
Ni11 -0.00011 -0.00073 0.00628
Ni12 0.00014 0.00016 0.00301
Ni13 -0.00012 -0.00047 0.00035
Ni14 0.00006 0.00062 0.00050
Ni15 -0.00012 -0.00087 -0.00048
Ni16 0.00039 0.00005 -0.00084
Ni17 0.00002 0.00005 -0.00175
Ni18 -0.00003 0.00059 0.00075
Ni19 -0.00009 -0.00118 0.00181
Ni20 -0.00006 0.00081 -0.00360
Ni21 -0.00004 -0.00067 0.00066
Ni22 -0.00006 0.00134 -0.00030
Ni23 -0.00011 -0.00128 -0.00529
Ni24 0.00006 0.00056 -0.00454
In1 -0.00017 -0.00181 0.01401
In2 0.00085 0.00667 0.02039
In3 0.00005 -0.00030 0.00079
In4 -0.00002 0.00350 -0.00345
In5 -0.00007 0.00094 -0.00082
In6 -0.00006 -0.00205 0.00180
In7 0.00004 0.00120 0.00098
In8 0.00013 -0.00001 0.00030
In9 -0.00010 -0.00063 -0.00055
In10 0.00009 0.00083 0.00003
In11 0.00002 -0.00005 -0.00009
In12 0.00014 0.00463 0.00266
In13 0.00008 -0.00361 -0.00829
In14 0.00004 -0.00360 0.00321
In15 -0.00007 -0.00014 0.00013
In16 -0.00018 -0.00115 0.00538

Ni6 moved by -0.00051 -0.00049 -0.01498
Si1 -0.00014 -0.00451 -0.00057
Si2 0.00020 -0.00318 0.00213
Si3 -0.00005 0.00063 0.00179
Si4 -0.00184 -0.02128 -0.03001
Si5 -0.00010 0.00383 0.00054
Si6 0.00008 0.00053 0.00916
Si7 0.00018 0.00227 -0.00453
Si8 -0.00013 -0.00368 0.00191
Si9 0.00000 0.00161 0.00129
Si10 -0.00009 -0.00065 -0.00091
Si11 -0.00003 0.00120 0.00149
Si12 0.00008 0.00096 -0.00026
Si13 -0.00008 0.00038 -0.00064
Si14 0.00007 -0.00249 0.00198
Si15 -0.00001 0.00055 0.00205
Si16 0.00006 0.00013 -0.00117
Si17 -0.00005 0.00027 -0.00055
Si18 0.00000 -0.00083 0.00052
Si19 0.00009 0.00366 -0.00280
Si20 0.00000 -0.00104 0.00340
Si21 0.00013 0.00137 0.00303
Si22 -0.00004 -0.00149 -0.00059
Si23 -0.00009 -0.00093 0.00107
Si24 -0.00003 -0.00091 -0.00245
Ni1 -0.00173 0.01718 0.00712
Ni2 0.00003 -0.00035 0.00131
Ni3 -0.00001 0.00249 -0.00771
Ni4 0.00007 -0.00213 -0.00213
Ni5 0.00001 -0.00073 -0.01014
Ni6 0.00439 0.01423 0.06663
Ni7 -0.00018 -0.00095 0.00300
Ni8 0.00009 -0.00008 -0.00233
Ni9 0.00013 0.00099 0.00034
Ni10 -0.00042 0.00086 0.00085
Ni11 -0.00007 -0.00054 0.00270
Ni12 0.00014 0.00011 0.00244
Ni13 -0.00012 -0.00038 0.00031
Ni14 0.00007 0.00059 0.00029
Ni15 -0.00011 -0.00091 -0.00066
Ni16 0.00039 -0.00002 -0.00078
Ni17 0.00002 -0.00002 -0.00154
Ni18 -0.00003 0.00049 0.00097
Ni19 -0.00009 -0.00108 0.00152
Ni20 -0.00005 0.00083 -0.00391
Ni21 -0.00005 -0.00056 0.00050
Ni22 -0.00006 0.00114 -0.00014
Ni23 -0.00011 -0.00125 -0.00483
Ni24 0.00006 0.00049 -0.00442
In1 -0.00015 -0.00018 -0.01432
In2 -0.00050 -0.00528 -0.02254
In3 0.00005 -0.00029 0.00079
In4 -0.00003 0.00350 -0.00330
In5 -0.00004 0.00019 -0.00084
In6 -0.00005 -0.00189 0.00159
In7 0.00002 0.00100 0.00123
In8 0.00013 -0.00001 0.00009
In9 -0.00008 -0.00060 -0.00056
In10 0.00008 0.00083 0.00004
In11 0.00001 0.00016 0.00002
In12 0.00014 0.00432 0.00236
In13 0.00009 -0.00341 -0.00826
In14 0.00004 -0.00376 0.00298
In15 -0.00008 -0.00016 0.00013
In16 -0.00018 -0.00124 0.00532

Ni7 moved by 0.01500 0.00000 0.00000
Si1 -0.00007 0.00269 -0.00247
Si2 0.00108 -0.00219 0.00133
Si3 0.00197 0.00032 0.00056
Si4 0.00008 -0.00055 -0.00275
Si5 -0.00007 0.00104 -0.00155
Si6 -0.00001 0.00033 0.00070
Si7 0.04212 0.00261 -0.00307
Si8 -0.00006 -0.00382 0.00244
Si9 -0.00008 0.00165 0.00066
Si10 -0.00583 -0.00057 -0.00101
Si11 0.06232 -0.00011 0.00016
Si12 0.00017 0.00079 -0.00104
Si13 -0.00009 0.00041 -0.00070
Si14 0.00008 -0.00250 0.00198
Si15 -0.00002 0.00055 0.00206
Si16 0.00003 0.00009 -0.00111
Si17 -0.00004 0.00024 -0.00047
Si18 0.00002 -0.00086 0.00059
Si19 0.00010 0.00367 -0.00284
Si20 -0.00002 -0.00109 0.00333
Si21 0.00015 0.00136 0.00314
Si22 -0.00003 -0.00153 -0.00057
Si23 -0.00010 -0.00101 0.00118
Si24 0.00007 -0.00090 -0.00242
Ni1 -0.00014 -0.00049 0.00044
Ni2 -0.00071 0.00057 0.00016
Ni3 0.00005 0.00044 -0.00041
Ni4 0.00003 -0.00129 0.00054
Ni5 0.00042 -0.00065 -0.00124
Ni6 0.00004 0.00013 0.00246
Ni7 -0.12834 -0.00090 0.00378
Ni8 0.00014 0.00113 -0.00134
Ni9 -0.01018 0.00066 0.00055
Ni10 -0.01346 0.00076 0.00169
Ni11 -0.00010 -0.00062 0.00446
Ni12 0.05417 0.00145 0.00196
Ni13 -0.00013 -0.00042 0.00032
Ni14 0.00009 0.00059 0.00040
Ni15 -0.00008 -0.00090 -0.00056
Ni16 0.00034 0.00002 -0.00082
Ni17 0.00000 0.00002 -0.00165
Ni18 -0.00002 0.00054 0.00085
Ni19 -0.00010 -0.00112 0.00167
Ni20 0.00004 0.00082 -0.00376
Ni21 -0.00005 -0.00061 0.00058
Ni22 -0.00006 0.00124 -0.00022
Ni23 -0.00004 -0.00126 -0.00506
Ni24 0.00006 0.00052 -0.00449
In1 -0.00023 -0.00117 0.00037
In2 0.00028 0.00089 -0.00072
In3 0.00006 -0.00030 0.00079
In4 -0.00003 0.00350 -0.00337
In5 -0.00005 0.00055 -0.00082
In6 -0.00103 -0.00196 0.00169
In7 -0.00320 0.00109 0.00113
In8 0.00012 -0.00002 0.00020
In9 -0.00010 -0.00062 -0.00055
In10 0.00010 0.00083 0.00003
In11 0.00002 0.00005 -0.00003
In12 0.00010 0.00447 0.00251
In13 0.00012 -0.00351 -0.00828
In14 0.00003 -0.00368 0.00309
In15 -0.00006 -0.00015 0.00013
In16 0.00018 -0.00121 0.00537

Ni7 moved by -0.01500 0.00000 0.00000
Si1 -0.00009 0.00269 -0.00246
Si2 -0.00069 -0.00217 0.00131
Si3 -0.00204 0.00031 0.00055
Si4 0.00006 -0.00055 -0.00274
Si5 -0.00029 0.00104 -0.00154
Si6 0.00010 0.00033 0.00070
Si7 -0.04178 0.00258 -0.00320
Si8 -0.00015 -0.00382 0.00244
Si9 0.00009 0.00165 0.00067
Si10 0.00564 -0.00055 -0.00100
Si11 -0.06239 -0.00014 0.00011
Si12 0.00003 0.00079 -0.00105
Si13 -0.00009 0.00041 -0.00071
Si14 0.00007 -0.00250 0.00200
Si15 -0.00001 0.00054 0.00207
Si16 0.00009 0.00009 -0.00113
Si17 -0.00006 0.00025 -0.00048
Si18 0.00000 -0.00087 0.00059
Si19 0.00009 0.00367 -0.00284
Si20 0.00002 -0.00109 0.00334
Si21 0.00010 0.00137 0.00314
Si22 -0.00004 -0.00152 -0.00058
Si23 -0.00009 -0.00102 0.00119
Si24 -0.00015 -0.00090 -0.00243
Ni1 -0.00012 -0.00050 0.00042
Ni2 0.00081 0.00055 0.00018
Ni3 0.00008 0.00046 -0.00042
Ni4 0.00004 -0.00131 0.00054
Ni5 -0.00025 -0.00065 -0.00125
Ni6 0.00005 0.00013 0.00245
Ni7 0.12800 -0.00086 0.00393
Ni8 0.00008 0.00114 -0.00134
Ni9 0.01044 0.00066 0.00057
Ni10 0.01262 0.00077 0.00168
Ni11 -0.00008 -0.00064 0.00446
Ni12 -0.05389 0.00144 0.00200
Ni13 -0.00010 -0.00043 0.00034
Ni14 0.00005 0.00061 0.00039
Ni15 -0.00015 -0.00089 -0.00056
Ni16 0.00045 0.00001 -0.00081
Ni17 0.00004 0.00001 -0.00165
Ni18 -0.00004 0.00054 0.00086
Ni19 -0.00007 -0.00114 0.00167
Ni20 -0.00015 0.00083 -0.00375
Ni21 -0.00004 -0.00062 0.00058
Ni22 -0.00007 0.00125 -0.00023
Ni23 -0.00017 -0.00127 -0.00506
Ni24 0.00006 0.00053 -0.00449
In1 -0.00009 -0.00116 0.00037
In2 0.00015 0.00088 -0.00071
In3 0.00005 -0.00030 0.00079
In4 -0.00002 0.00350 -0.00338
In5 -0.00006 0.00057 -0.00082
In6 0.00092 -0.00198 0.00169
In7 0.00326 0.00109 0.00113
In8 0.00014 -0.00001 0.00019
In9 -0.00007 -0.00061 -0.00055
In10 0.00007 0.00083 0.00004
In11 0.00001 0.00005 -0.00003
In12 0.00018 0.00448 0.00250
In13 0.00005 -0.00351 -0.00828
In14 0.00004 -0.00369 0.00310
In15 -0.00008 -0.00015 0.00013
In16 -0.00054 -0.00119 0.00535

Ni7 moved by 0.00000 0.01500 -0.00001
Si1 -0.00008 0.00268 -0.00242
Si2 0.00019 -0.00247 0.00014
Si3 -0.00004 0.00171 0.00021
Si4 0.00007 -0.00048 -0.00286
Si5 -0.00018 0.00095 -0.00189
Si6 0.00005 0.00004 -0.00044
Si7 0.00018 0.00492 0.00120
Si8 -0.00011 -0.00378 0.00250
Si9 0.00001 0.00168 0.00064
Si10 -0.00009 0.08385 -0.00007
Si11 -0.00003 0.02575 0.01551
Si12 0.00009 0.00079 -0.00108
Si13 -0.00009 0.00049 -0.00082
Si14 0.00008 -0.00255 0.00204
Si15 -0.00002 0.00059 0.00207
Si16 0.00006 -0.00002 -0.00100
Si17 -0.00005 0.00027 -0.00045
Si18 0.00001 -0.00089 0.00064
Si19 0.00010 0.00371 -0.00290
Si20 0.00000 -0.00105 0.00303
Si21 0.00013 0.00155 0.00360
Si22 -0.00003 -0.00155 -0.00061
Si23 -0.00010 -0.00100 0.00120
Si24 -0.00003 -0.00124 -0.00288
Ni1 -0.00013 -0.00046 0.00032
Ni2 0.00005 -0.00087 0.00026
Ni3 0.00006 0.00048 -0.00057
Ni4 0.00005 -0.00139 0.00064
Ni5 0.00008 -0.00074 -0.00019
Ni6 0.00005 0.00012 0.00290
Ni7 -0.00022 -0.16637 0.01873
Ni8 0.00011 0.00116 -0.00142
Ni9 0.00012 0.00797 0.01562
Ni10 -0.00041 0.00667 -0.02419
Ni11 -0.00010 -0.00070 0.00453
Ni12 0.00015 0.04060 -0.01581
Ni13 -0.00012 -0.00046 0.00046
Ni14 0.00006 0.00062 0.00032
Ni15 -0.00012 -0.00097 -0.00047
Ni16 0.00039 0.00003 -0.00063
Ni17 0.00001 0.00005 -0.00161
Ni18 -0.00003 0.00063 0.00075
Ni19 -0.00009 -0.00116 0.00179
Ni20 -0.00006 0.00085 -0.00344
Ni21 -0.00004 -0.00064 0.00056
Ni22 -0.00006 0.00126 -0.00025
Ni23 -0.00011 -0.00127 -0.00575
Ni24 0.00006 0.00054 -0.00451
In1 -0.00016 -0.00130 0.00050
In2 0.00021 0.00106 -0.00045
In3 0.00005 -0.00029 0.00078
In4 -0.00002 0.00351 -0.00333
In5 -0.00005 0.00058 -0.00087
In6 -0.00005 -0.00130 0.00153
In7 0.00004 0.00279 -0.00517
In8 0.00013 -0.00005 0.00018
In9 -0.00008 -0.00067 -0.00048
In10 0.00008 0.00085 -0.00001
In11 0.00001 0.00010 -0.00006
In12 0.00015 0.00321 0.00317
In13 0.00008 -0.00359 -0.00829
In14 0.00003 -0.00371 0.00308
In15 -0.00007 -0.00015 0.00014
In16 -0.00018 -0.00096 0.00584

Ni7 moved by 0.00000 -0.01500 0.00001
Si1 -0.00007 0.00270 -0.00252
Si2 0.00019 -0.00186 0.00260
Si3 -0.00003 -0.00109 0.00094
Si4 0.00007 -0.00062 -0.00264
Si5 -0.00018 0.00112 -0.00121
Si6 0.00005 0.00063 0.00183
Si7 0.00016 0.00002 -0.01039
Si8 -0.00010 -0.00386 0.00238
Si9 0.00001 0.00162 0.00068
Si10 -0.00010 -0.08749 -0.00134
Si11 -0.00004 -0.02354 -0.01337
Si12 0.00010 0.00078 -0.00102
Si13 -0.00009 0.00034 -0.00058
Si14 0.00007 -0.00245 0.00193
Si15 -0.00001 0.00050 0.00206
Si16 0.00006 0.00020 -0.00125
Si17 -0.00006 0.00023 -0.00051
Si18 0.00000 -0.00084 0.00054
Si19 0.00009 0.00363 -0.00279
Si20 0.00000 -0.00113 0.00364
Si21 0.00013 0.00117 0.00267
Si22 -0.00004 -0.00150 -0.00055
Si23 -0.00010 -0.00103 0.00118
Si24 -0.00004 -0.00054 -0.00197
Ni1 -0.00013 -0.00053 0.00054
Ni2 0.00005 0.00195 0.00004
Ni3 0.00007 0.00042 -0.00026
Ni4 0.00003 -0.00121 0.00045
Ni5 0.00009 -0.00057 -0.00227
Ni6 0.00004 0.00013 0.00202
Ni7 -0.00012 0.16713 -0.01255
Ni8 0.00011 0.00112 -0.00127
Ni9 0.00014 -0.00636 -0.01371
Ni10 -0.00043 -0.00521 0.02828
Ni11 -0.00009 -0.00056 0.00439
Ni12 0.00013 -0.04013 0.02027
Ni13 -0.00012 -0.00039 0.00020
Ni14 0.00007 0.00058 0.00048
Ni15 -0.00011 -0.00081 -0.00067
Ni16 0.00039 0.00001 -0.00099
Ni17 0.00002 -0.00003 -0.00169
Ni18 -0.00003 0.00044 0.00097
Ni19 -0.00008 -0.00111 0.00155
Ni20 -0.00005 0.00080 -0.00407
Ni21 -0.00005 -0.00059 0.00060
Ni22 -0.00006 0.00123 -0.00019
Ni23 -0.00011 -0.00127 -0.00435
Ni24 0.00006 0.00051 -0.00446
In1 -0.00016 -0.00104 0.00023
In2 0.00022 0.00071 -0.00099
In3 0.00006 -0.00031 0.00080
In4 -0.00003 0.00349 -0.00342
In5 -0.00006 0.00054 -0.00077
In6 -0.00005 -0.00259 0.00180
In7 0.00002 -0.00068 0.00739
In8 0.00014 0.00002 0.00021
In9 -0.00009 -0.00056 -0.00063
In10 0.00009 0.00081 0.00008
In11 0.00002 0.00001 -0.00001
In12 0.00013 0.00575 0.00183
In13 0.00009 -0.00342 -0.00828
In14 0.00004 -0.00367 0.00312
In15 -0.00007 -0.00016 0.00012
In16 -0.00018 -0.00144 0.00487

Ni7 moved by 0.00051 0.00049 0.01498
Si1 -0.00007 0.00273 -0.00242
Si2 0.00023 -0.00183 0.00472
Si3 0.00004 0.00042 0.00255
Si4 0.00007 -0.00055 -0.00248
Si5 -0.00017 0.00053 -0.00163
Si6 0.00005 -0.00041 0.00238
Si7 0.00176 0.00182 0.02028
Si8 -0.00010 -0.00383 0.00251
Si9 0.00001 0.00161 0.00084
Si10 -0.00029 0.00081 0.00240
Si11 0.00202 0.02313 0.02291
Si12 0.00009 0.00076 -0.00101
Si13 -0.00008 0.00034 -0.00054
Si14 0.00007 -0.00253 0.00190
Si15 -0.00001 0.00054 0.00203
Si16 0.00005 0.00017 -0.00136
Si17 -0.00004 0.00026 -0.00041
Si18 0.00000 -0.00081 0.00054
Si19 0.00009 0.00370 -0.00282
Si20 -0.00001 -0.00086 0.00309
Si21 0.00013 0.00121 0.00289
Si22 -0.00004 -0.00151 -0.00054
Si23 -0.00009 -0.00101 0.00106
Si24 -0.00004 -0.00077 -0.00264
Ni1 -0.00012 -0.00040 0.00058
Ni2 0.00002 0.00047 -0.00890
Ni3 0.00006 0.00025 -0.00044
Ni4 0.00004 -0.00107 0.00052
Ni5 0.00008 -0.00040 -0.00031
Ni6 0.00004 0.00023 0.00246
Ni7 -0.00453 0.00975 -0.13628
Ni8 0.00010 0.00109 -0.00133
Ni9 -0.00026 0.01142 0.02321
Ni10 -0.00089 -0.02134 0.05115
Ni11 -0.00009 -0.00062 0.00429
Ni12 0.00193 -0.01747 0.00020
Ni13 -0.00012 -0.00026 0.00012
Ni14 0.00007 0.00060 0.00056
Ni15 -0.00012 -0.00105 -0.00060
Ni16 0.00039 0.00013 -0.00055
Ni17 0.00002 0.00000 -0.00158
Ni18 -0.00003 0.00050 0.00100
Ni19 -0.00009 -0.00111 0.00161
Ni20 -0.00005 0.00077 -0.00306
Ni21 -0.00004 -0.00066 0.00055
Ni22 -0.00007 0.00124 -0.00012
Ni23 -0.00010 -0.00145 -0.00386
Ni24 0.00005 0.00054 -0.00435
In1 -0.00016 -0.00066 0.00111
In2 0.00021 0.00072 -0.00093
In3 0.00005 -0.00030 0.00082
In4 -0.00004 0.00354 -0.00331
In5 -0.00006 0.00048 -0.00076
In6 -0.00007 -0.00052 0.00309
In7 -0.00008 -0.00485 0.02231
In8 0.00013 0.00005 0.00023
In9 -0.00009 -0.00063 -0.00065
In10 0.00009 0.00083 0.00012
In11 0.00002 -0.00007 -0.00006
In12 0.00014 0.00483 -0.00103
In13 0.00009 -0.00343 -0.00871
In14 0.00006 -0.00365 0.00303
In15 -0.00007 -0.00012 0.00012
In16 -0.00016 -0.00129 0.00551

Ni7 moved by -0.00051 -0.00049 -0.01498
Si1 -0.00008 0.00266 -0.00251
Si2 0.00016 -0.00246 -0.00196
Si3 -0.00011 0.00020 -0.00131
Si4 0.00007 -0.00057 -0.00301
Si5 -0.00019 0.00155 -0.00146
Si6 0.00005 0.00103 -0.00103
Si7 -0.00123 0.00339 -0.02814
Si8 -0.00010 -0.00383 0.00239
Si9 0.00001 0.00169 0.00049
Si10 0.00011 -0.00215 -0.00469
Si11 -0.00228 -0.02155 -0.02055
Si12 0.00010 0.00082 -0.00107
Si13 -0.00010 0.00049 -0.00087
Si14 0.00008 -0.00247 0.00207
Si15 -0.00002 0.00055 0.00210
Si16 0.00007 0.00000 -0.00088
Si17 -0.00006 0.00024 -0.00054
Si18 0.00001 -0.00092 0.00064
Si19 0.00009 0.00364 -0.00287
Si20 0.00000 -0.00132 0.00356
Si21 0.00012 0.00151 0.00338
Si22 -0.00004 -0.00154 -0.00061
Si23 -0.00010 -0.00102 0.00132
Si24 -0.00003 -0.00105 -0.00222
Ni1 -0.00014 -0.00059 0.00027
Ni2 0.00008 0.00058 0.00893
Ni3 0.00007 0.00066 -0.00039
Ni4 0.00003 -0.00153 0.00056
Ni5 0.00009 -0.00095 -0.00216
Ni6 0.00005 0.00002 0.00246
Ni7 0.00430 -0.01045 0.13907
Ni8 0.00011 0.00119 -0.00137
Ni9 0.00050 -0.00887 -0.02038
Ni10 0.00002 0.02127 -0.04480
Ni11 -0.00010 -0.00065 0.00463
Ni12 -0.00173 0.01767 0.00560
Ni13 -0.00012 -0.00059 0.00055
Ni14 0.00007 0.00060 0.00023
Ni15 -0.00011 -0.00074 -0.00052
Ni16 0.00039 -0.00009 -0.00105
Ni17 0.00002 0.00003 -0.00172
Ni18 -0.00002 0.00058 0.00070
Ni19 -0.00009 -0.00115 0.00173
Ni20 -0.00006 0.00087 -0.00442
Ni21 -0.00005 -0.00057 0.00061
Ni22 -0.00005 0.00126 -0.00033
Ni23 -0.00012 -0.00108 -0.00624
Ni24 0.00007 0.00051 -0.00462
In1 -0.00016 -0.00167 -0.00033
In2 0.00022 0.00107 -0.00052
In3 0.00005 -0.00029 0.00076
In4 -0.00002 0.00346 -0.00344
In5 -0.00005 0.00065 -0.00087
In6 -0.00005 -0.00356 0.00026
In7 0.00014 0.00760 -0.02190
In8 0.00013 -0.00008 0.00017
In9 -0.00009 -0.00060 -0.00046
In10 0.00009 0.00083 -0.00004
In11 0.00002 0.00017 0.00000
In12 0.00014 0.00415 0.00608
In13 0.00008 -0.00358 -0.00785
In14 0.00002 -0.00373 0.00316
In15 -0.00007 -0.00018 0.00013
In16 -0.00020 -0.00112 0.00523

Ni8 moved by 0.01500 0.00000 0.00000
Si1 0.00073 0.00267 -0.00245
Si2 0.00016 -0.00218 0.00132
Si3 -0.00002 0.00032 0.00057
Si4 0.00201 -0.00054 -0.00272
Si5 -0.00025 0.00104 -0.00153
Si6 0.00013 0.00033 0.00070
Si7 0.00019 0.00247 -0.00454
Si8 0.04036 -0.00396 0.00108
Si9 -0.00562 0.00146 0.00067
Si10 -0.00017 -0.00074 -0.00100
Si11 0.00001 0.00116 0.00137
Si12 0.06538 0.00210 0.00025
Si13 -0.00009 0.00041 -0.00070
Si14 0.00007 -0.00250 0.00199
Si15 -0.00002 0.00054 0.00206
Si16 0.00006 0.00009 -0.00112
Si17 -0.00005 0.00026 -0.00048
Si18 0.00001 -0.00087 0.00060
Si19 0.00008 0.00367 -0.00283
Si20 0.00000 -0.00109 0.00334
Si21 0.00013 0.00137 0.00314
Si22 -0.00004 -0.00152 -0.00058
Si23 -0.00004 -0.00101 0.00119
Si24 -0.00005 -0.00090 -0.00244
Ni1 -0.00084 -0.00049 0.00039
Ni2 0.00007 0.00055 0.00018
Ni3 -0.00977 0.00051 -0.00033
Ni4 -0.01319 -0.00140 0.00075
Ni5 0.00010 -0.00064 -0.00125
Ni6 0.00044 0.00013 0.00246
Ni7 -0.00014 -0.00051 0.00299
Ni8 -0.13029 0.00153 -0.00229
Ni9 0.00013 0.00070 0.00065
Ni10 -0.00042 0.00068 0.00189
Ni11 0.05548 -0.00199 0.00520
Ni12 0.00012 0.00013 0.00274
Ni13 -0.00009 -0.00042 0.00033
Ni14 0.00004 0.00060 0.00039
Ni15 -0.00012 -0.00089 -0.00057
Ni16 0.00039 0.00001 -0.00080
Ni17 0.00003 0.00001 -0.00165
Ni18 -0.00003 0.00053 0.00086
Ni19 -0.00010 -0.00113 0.00167
Ni20 -0.00007 0.00082 -0.00376
Ni21 -0.00002 -0.00061 0.00058
Ni22 -0.00011 0.00124 -0.00023
Ni23 -0.00011 -0.00126 -0.00506
Ni24 0.00004 0.00053 -0.00449
In1 -0.00011 -0.00117 0.00035
In2 0.00017 0.00088 -0.00073
In3 0.00002 -0.00031 0.00079
In4 0.00031 0.00351 -0.00336
In5 -0.00501 0.00060 -0.00088
In6 -0.00004 -0.00197 0.00169
In7 0.00002 0.00110 0.00110
In8 0.00019 -0.00002 0.00020
In9 -0.00008 -0.00061 -0.00055
In10 0.00008 0.00082 0.00003
In11 0.00001 0.00005 -0.00003
In12 0.00014 0.00447 0.00251
In13 0.00009 -0.00351 -0.00827
In14 -0.00006 -0.00370 0.00312
In15 -0.00005 -0.00014 0.00012
In16 -0.00018 -0.00120 0.00535

Ni8 moved by -0.01500 0.00000 0.00000
Si1 -0.00089 0.00269 -0.00246
Si2 0.00023 -0.00219 0.00133
Si3 -0.00005 0.00031 0.00058
Si4 -0.00187 -0.00055 -0.00273
Si5 -0.00011 0.00104 -0.00155
Si6 -0.00004 0.00032 0.00071
Si7 0.00014 0.00247 -0.00454
Si8 -0.04057 -0.00396 0.00103
Si9 0.00564 0.00148 0.00065
Si10 -0.00002 -0.00074 -0.00101
Si11 -0.00009 0.00115 0.00137
Si12 -0.06518 0.00209 0.00021
Si13 -0.00009 0.00041 -0.00070
Si14 0.00008 -0.00250 0.00199
Si15 -0.00001 0.00055 0.00206
Si16 0.00006 0.00009 -0.00112
Si17 -0.00005 0.00025 -0.00047
Si18 0.00001 -0.00086 0.00058
Si19 0.00011 0.00367 -0.00284
Si20 0.00000 -0.00109 0.00333
Si21 0.00012 0.00136 0.00314
Si22 -0.00003 -0.00152 -0.00057
Si23 -0.00015 -0.00102 0.00118
Si24 -0.00002 -0.00089 -0.00243
Ni1 0.00058 -0.00050 0.00043
Ni2 0.00003 0.00057 0.00015
Ni3 0.00989 0.00049 -0.00032
Ni4 0.01327 -0.00140 0.00078
Ni5 0.00007 -0.00064 -0.00124
Ni6 -0.00034 0.00013 0.00246
Ni7 -0.00020 -0.00050 0.00300
Ni8 0.13051 0.00158 -0.00228
Ni9 0.00013 0.00071 0.00065
Ni10 -0.00042 0.00066 0.00190
Ni11 -0.05567 -0.00202 0.00523
Ni12 0.00016 0.00012 0.00273
Ni13 -0.00015 -0.00043 0.00033
Ni14 0.00009 0.00060 0.00040
Ni15 -0.00011 -0.00089 -0.00057
Ni16 0.00039 0.00002 -0.00082
Ni17 0.00000 0.00002 -0.00165
Ni18 -0.00002 0.00054 0.00085
Ni19 -0.00008 -0.00113 0.00166
Ni20 -0.00004 0.00082 -0.00375
Ni21 -0.00007 -0.00062 0.00058
Ni22 -0.00002 0.00125 -0.00022
Ni23 -0.00011 -0.00126 -0.00506
Ni24 0.00008 0.00052 -0.00449
In1 -0.00021 -0.00116 0.00034
In2 0.00026 0.00088 -0.00073
In3 0.00009 -0.00029 0.00080
In4 -0.00036 0.00349 -0.00336
In5 0.00490 0.00059 -0.00086
In6 -0.00007 -0.00197 0.00169
In7 0.00003 0.00110 0.00111
In8 0.00007 -0.00001 0.00023
In9 -0.00009 -0.00062 -0.00056
In10 0.00009 0.00083 0.00004
In11 0.00002 0.00005 -0.00004
In12 0.00015 0.00447 0.00252
In13 0.00008 -0.00351 -0.00829
In14 0.00014 -0.00369 0.00309
In15 -0.00010 -0.00015 0.00013
In16 -0.00018 -0.00120 0.00536

Ni8 moved by 0.00000 0.01500 -0.00001
Si1 -0.00008 0.00242 -0.00357
Si2 0.00019 -0.00214 0.00146
Si3 -0.00003 0.00033 0.00050
Si4 0.00007 0.00088 -0.00281
Si5 -0.00017 0.00071 -0.00292
Si6 0.00004 0.00028 0.00027
Si7 0.00017 0.00248 -0.00445
Si8 -0.00010 -0.00134 0.00792
Si9 0.00002 0.08874 0.00047
Si10 -0.00009 -0.00071 -0.00103
Si11 -0.00004 0.00117 0.00134
Si12 0.00010 0.02654 0.01353
Si13 -0.00009 0.00037 -0.00068
Si14 0.00007 -0.00245 0.00191
Si15 -0.00001 0.00054 0.00208
Si16 0.00006 0.00012 -0.00112
Si17 -0.00006 0.00023 -0.00049
Si18 0.00000 -0.00085 0.00063
Si19 0.00009 0.00358 -0.00275
Si20 0.00000 -0.00105 0.00330
Si21 0.00013 0.00135 0.00312
Si22 -0.00004 -0.00155 -0.00051
Si23 -0.00010 -0.00100 0.00118
Si24 -0.00004 -0.00090 -0.00242
Ni1 -0.00012 -0.00179 0.00048
Ni2 0.00005 0.00059 -0.00003
Ni3 0.00005 0.00646 0.01211
Ni4 0.00005 0.00386 -0.02517
Ni5 0.00009 -0.00068 -0.00067
Ni6 0.00005 0.00005 0.00365
Ni7 -0.00018 -0.00049 0.00294
Ni8 0.00005 -0.16808 0.02033
Ni9 0.00013 0.00071 0.00050
Ni10 -0.00041 0.00060 0.00190
Ni11 -0.00006 0.04154 -0.01309
Ni12 0.00014 0.00011 0.00279
Ni13 -0.00012 -0.00040 0.00030
Ni14 0.00006 0.00050 0.00052
Ni15 -0.00011 -0.00089 -0.00058
Ni16 0.00039 0.00000 -0.00081
Ni17 0.00002 0.00006 -0.00169
Ni18 -0.00003 0.00054 0.00087
Ni19 -0.00008 -0.00096 0.00181
Ni20 -0.00006 0.00079 -0.00373
Ni21 -0.00004 -0.00065 0.00059
Ni22 -0.00006 0.00128 -0.00031
Ni23 -0.00011 -0.00125 -0.00508
Ni24 0.00006 0.00060 -0.00465
In1 -0.00016 -0.00094 0.00055
In2 0.00021 0.00066 -0.00067
In3 0.00006 -0.00019 0.00116
In4 -0.00003 0.00354 -0.00289
In5 -0.00005 0.00196 -0.01035
In6 -0.00006 -0.00197 0.00166
In7 0.00003 0.00112 0.00107
In8 0.00014 -0.00030 -0.00014
In9 -0.00009 -0.00060 -0.00056
In10 0.00009 0.00080 0.00008
In11 0.00002 -0.00001 -0.00069
In12 0.00014 0.00447 0.00255
In13 0.00008 -0.00348 -0.00827
In14 0.00004 -0.00404 0.00286
In15 -0.00008 -0.00001 0.00031
In16 -0.00018 -0.00122 0.00538

Ni8 moved by 0.00000 -0.01500 0.00001
Si1 -0.00008 0.00293 -0.00142
Si2 0.00020 -0.00223 0.00119
Si3 -0.00004 0.00030 0.00066
Si4 0.00007 -0.00196 -0.00266
Si5 -0.00018 0.00135 -0.00014
Si6 0.00005 0.00037 0.00114
Si7 0.00017 0.00246 -0.00462
Si8 -0.00010 -0.00630 -0.00292
Si9 0.00000 -0.08310 0.00018
Si10 -0.00010 -0.00078 -0.00098
Si11 -0.00004 0.00114 0.00140
Si12 0.00009 -0.02489 -0.01506
Si13 -0.00009 0.00046 -0.00072
Si14 0.00008 -0.00255 0.00206
Si15 -0.00002 0.00055 0.00204
Si16 0.00006 0.00005 -0.00113
Si17 -0.00004 0.00027 -0.00047
Si18 0.00001 -0.00088 0.00056
Si19 0.00010 0.00375 -0.00294
Si20 0.00000 -0.00113 0.00337
Si21 0.00012 0.00138 0.00315
Si22 -0.00004 -0.00150 -0.00064
Si23 -0.00009 -0.00103 0.00119
Si24 -0.00003 -0.00089 -0.00245
Ni1 -0.00014 0.00084 0.00038
Ni2 0.00005 0.00053 0.00035
Ni3 0.00008 -0.00577 -0.01354
Ni4 0.00002 -0.00660 0.02598
Ni5 0.00008 -0.00060 -0.00182
Ni6 0.00005 0.00023 0.00124
Ni7 -0.00017 -0.00053 0.00305
Ni8 0.00017 0.16847 -0.02316
Ni9 0.00013 0.00070 0.00080
Ni10 -0.00042 0.00075 0.00188
Ni11 -0.00013 -0.04306 0.02303
Ni12 0.00014 0.00015 0.00267
Ni13 -0.00012 -0.00045 0.00036
Ni14 0.00007 0.00070 0.00028
Ni15 -0.00012 -0.00089 -0.00056
Ni16 0.00039 0.00003 -0.00081
Ni17 0.00002 -0.00003 -0.00160
Ni18 -0.00003 0.00053 0.00085
Ni19 -0.00009 -0.00129 0.00153
Ni20 -0.00006 0.00085 -0.00378
Ni21 -0.00004 -0.00058 0.00058
Ni22 -0.00006 0.00121 -0.00013
Ni23 -0.00010 -0.00127 -0.00504
Ni24 0.00006 0.00045 -0.00432
In1 -0.00016 -0.00139 0.00016
In2 0.00022 0.00110 -0.00077
In3 0.00005 -0.00040 0.00043
In4 -0.00002 0.00345 -0.00383
In5 -0.00007 -0.00071 0.00866
In6 -0.00005 -0.00196 0.00172
In7 0.00002 0.00108 0.00114
In8 0.00013 0.00023 0.00063
In9 -0.00008 -0.00064 -0.00055
In10 0.00008 0.00086 -0.00001
In11 0.00001 0.00011 0.00062
In12 0.00014 0.00447 0.00248
In13 0.00008 -0.00353 -0.00828
In14 0.00003 -0.00334 0.00333
In15 -0.00007 -0.00028 -0.00004
In16 -0.00018 -0.00117 0.00533

Ni8 moved by 0.00051 0.00049 0.01498
Si1 -0.00004 0.00264 0.00044
Si2 0.00019 -0.00199 0.00120
Si3 -0.00004 0.00026 0.00088
Si4 0.00013 -0.00021 -0.00122
Si5 -0.00017 0.00033 0.00038
Si6 0.00005 -0.00020 0.00052
Si7 0.00017 0.00238 -0.00460
Si8 0.00121 -0.00440 0.02570
Si9 -0.00019 0.00358 0.00494
Si10 -0.00010 -0.00075 -0.00078
Si11 -0.00002 0.00103 0.00152
Si12 0.00244 0.02341 0.01806
Si13 -0.00009 0.00043 -0.00070
Si14 0.00008 -0.00250 0.00195
Si15 -0.00002 0.00067 0.00193
Si16 0.00006 0.00009 -0.00123
Si17 -0.00004 0.00029 -0.00043
Si18 0.00001 -0.00083 0.00060
Si19 0.00009 0.00367 -0.00270
Si20 0.00000 -0.00111 0.00334
Si21 0.00012 0.00141 0.00311
Si22 -0.00004 -0.00159 -0.00061
Si23 -0.00009 -0.00102 0.00131
Si24 -0.00004 -0.00087 -0.00252
Ni1 -0.00017 -0.00059 -0.00771
Ni2 0.00006 0.00063 0.00062
Ni3 -0.00026 0.00861 0.01879
Ni4 -0.00043 -0.02221 0.04729
Ni5 0.00007 -0.00060 -0.00133
Ni6 0.00006 0.00033 0.00352
Ni7 -0.00017 -0.00058 0.00302
Ni8 -0.00438 0.01723 -0.14195
Ni9 0.00012 0.00045 0.00076
Ni10 -0.00041 0.00096 0.00189
Ni11 0.00181 -0.01891 -0.00030
Ni12 0.00014 0.00020 0.00256
Ni13 -0.00012 -0.00044 0.00023
Ni14 0.00007 0.00069 0.00036
Ni15 -0.00011 -0.00086 -0.00065
Ni16 0.00038 -0.00005 -0.00068
Ni17 0.00002 -0.00002 -0.00149
Ni18 -0.00003 0.00049 0.00097
Ni19 -0.00009 -0.00098 0.00108
Ni20 -0.00006 0.00089 -0.00378
Ni21 -0.00004 -0.00071 0.00028
Ni22 -0.00006 0.00112 -0.00009
Ni23 -0.00011 -0.00132 -0.00500
Ni24 0.00006 0.00039 -0.00376
In1 -0.00016 -0.00132 -0.00005
In2 0.00021 0.00120 -0.00005
In3 0.00005 -0.00003 0.00090
In4 0.00000 0.00367 -0.00577
In5 -0.00023 -0.00880 0.03388
In6 -0.00005 -0.00208 0.00178
In7 0.00001 0.00110 0.00119
In8 0.00012 0.00099 0.00244
In9 -0.00008 -0.00066 -0.00059
In10 0.00008 0.00082 0.00004
In11 0.00003 -0.00082 -0.00181
In12 0.00014 0.00461 0.00241
In13 0.00008 -0.00359 -0.00825
In14 0.00003 -0.00337 0.00292
In15 -0.00007 -0.00006 -0.00005
In16 -0.00018 -0.00113 0.00529

Ni8 moved by -0.00051 -0.00049 -0.01498
Si1 -0.00012 0.00266 -0.00546
Si2 0.00020 -0.00239 0.00145
Si3 -0.00003 0.00038 0.00028
Si4 0.00001 -0.00087 -0.00434
Si5 -0.00019 0.00176 -0.00343
Si6 0.00004 0.00085 0.00089
Si7 0.00016 0.00257 -0.00448
Si8 -0.00159 -0.00348 -0.02190
Si9 0.00020 -0.00042 -0.00335
Si10 -0.00009 -0.00074 -0.00124
Si11 -0.00005 0.00128 0.00122
Si12 -0.00205 -0.02123 -0.01979
Si13 -0.00009 0.00039 -0.00070
Si14 0.00008 -0.00250 0.00202
Si15 -0.00002 0.00043 0.00218
Si16 0.00006 0.00009 -0.00102
Si17 -0.00006 0.00021 -0.00053
Si18 0.00001 -0.00090 0.00057
Si19 0.00010 0.00365 -0.00299
Si20 0.00000 -0.00106 0.00333
Si21 0.00013 0.00131 0.00317
Si22 -0.00004 -0.00145 -0.00056
Si23 -0.00010 -0.00101 0.00103
Si24 -0.00003 -0.00092 -0.00234
Ni1 -0.00010 -0.00034 0.00876
Ni2 0.00003 0.00050 -0.00032
Ni3 0.00041 -0.00879 -0.02112
Ni4 0.00054 0.02102 -0.04879
Ni5 0.00010 -0.00069 -0.00116
Ni6 0.00004 0.00000 0.00142
Ni7 -0.00017 -0.00043 0.00298
Ni8 0.00447 -0.01508 0.14137
Ni9 0.00014 0.00096 0.00053
Ni10 -0.00043 0.00038 0.00191
Ni11 -0.00191 0.01772 0.00900
Ni12 0.00014 0.00006 0.00292
Ni13 -0.00012 -0.00040 0.00041
Ni14 0.00006 0.00050 0.00046
Ni15 -0.00012 -0.00092 -0.00050
Ni16 0.00039 0.00008 -0.00094
Ni17 0.00002 0.00005 -0.00180
Ni18 -0.00003 0.00058 0.00075
Ni19 -0.00009 -0.00126 0.00225
Ni20 -0.00006 0.00075 -0.00373
Ni21 -0.00004 -0.00054 0.00087
Ni22 -0.00006 0.00137 -0.00034
Ni23 -0.00011 -0.00120 -0.00512
Ni24 0.00006 0.00067 -0.00516
In1 -0.00016 -0.00101 0.00077
In2 0.00021 0.00054 -0.00143
In3 0.00006 -0.00058 0.00069
In4 -0.00005 0.00327 -0.00096
In5 0.00010 0.00929 -0.03305
In6 -0.00006 -0.00186 0.00160
In7 0.00004 0.00110 0.00101
In8 0.00014 -0.00092 -0.00191
In9 -0.00010 -0.00057 -0.00053
In10 0.00010 0.00083 0.00004
In11 0.00001 0.00089 0.00180
In12 0.00015 0.00433 0.00262
In13 0.00008 -0.00342 -0.00830
In14 0.00005 -0.00400 0.00322
In15 -0.00008 -0.00022 0.00030
In16 -0.00018 -0.00127 0.00543

Ni9 moved by 0.01500 0.00000 0.00000
Si1 -0.00007 0.00269 -0.00246
Si2 0.07814 -0.00043 0.00239
Si3 0.00213 0.00035 0.00040
Si4 -0.00002 -0.00054 -0.00274
Si5 -0.00002 0.00105 -0.00154
Si6 -0.00199 0.00032 0.00074
Si7 0.07496 0.00078 -0.00555
Si8 -0.00007 -0.00383 0.00244
Si9 0.00000 0.00165 0.00067
Si10 0.00153 -0.00078 -0.00081
Si11 -0.00215 0.00118 0.00133
Si12 0.00008 0.00079 -0.00104
Si13 -0.00008 0.00042 -0.00071
Si14 0.00008 -0.00249 0.00200
Si15 -0.00002 0.00055 0.00206
Si16 0.00005 0.00009 -0.00112
Si17 -0.00005 0.00025 -0.00049
Si18 0.00001 -0.00087 0.00059
Si19 0.00010 0.00366 -0.00284
Si20 -0.00001 -0.00109 0.00333
Si21 0.00015 0.00137 0.00314
Si22 -0.00003 -0.00153 -0.00058
Si23 -0.00010 -0.00102 0.00120
Si24 -0.00010 -0.00090 -0.00244
Ni1 0.00002 -0.00049 0.00044
Ni2 -0.00984 0.00055 0.00003
Ni3 -0.00006 0.00045 -0.00041
Ni4 0.00008 -0.00130 0.00054
Ni5 0.00228 -0.00064 -0.00123
Ni6 0.00021 0.00013 0.00245
Ni7 -0.01048 -0.00050 0.00311
Ni8 0.00011 0.00114 -0.00135
Ni9 -0.10560 0.00062 0.00056
Ni10 -0.03215 0.00066 0.00189
Ni11 -0.00009 -0.00063 0.00447
Ni12 0.00216 0.00015 0.00275
Ni13 -0.00013 -0.00042 0.00033
Ni14 0.00005 0.00060 0.00040
Ni15 -0.00010 -0.00089 -0.00057
Ni16 0.00038 0.00001 -0.00081
Ni17 0.00002 0.00002 -0.00165
Ni18 -0.00003 0.00053 0.00087
Ni19 -0.00009 -0.00113 0.00167
Ni20 -0.00005 0.00081 -0.00376
Ni21 -0.00004 -0.00062 0.00058
Ni22 -0.00006 0.00125 -0.00023
Ni23 -0.00015 -0.00126 -0.00506
Ni24 0.00006 0.00052 -0.00449
In1 -0.00001 -0.00115 0.00035
In2 0.00027 0.00087 -0.00072
In3 0.00004 -0.00029 0.00079
In4 -0.00002 0.00350 -0.00339
In5 -0.00005 0.00057 -0.00081
In6 0.00004 -0.00197 0.00170
In7 0.00037 0.00110 0.00110
In8 0.00014 -0.00001 0.00020
In9 -0.00009 -0.00062 -0.00055
In10 0.00009 0.00083 0.00003
In11 0.00001 0.00005 -0.00003
In12 0.00032 0.00448 0.00252
In13 0.00008 -0.00351 -0.00827
In14 0.00004 -0.00369 0.00311
In15 -0.00006 -0.00015 0.00013
In16 -0.00021 -0.00120 0.00535

Ni9 moved by -0.01500 0.00000 0.00000
Si1 -0.00009 0.00269 -0.00246
Si2 -0.07775 -0.00038 0.00238
Si3 -0.00220 0.00037 0.00037
Si4 0.00016 -0.00055 -0.00274
Si5 -0.00034 0.00103 -0.00154
Si6 0.00208 0.00031 0.00074
Si7 -0.07463 0.00071 -0.00561
Si8 -0.00013 -0.00382 0.00244
Si9 0.00001 0.00165 0.00066
Si10 -0.00172 -0.00079 -0.00082
Si11 0.00208 0.00117 0.00134
Si12 0.00011 0.00079 -0.00104
Si13 -0.00009 0.00041 -0.00069
Si14 0.00007 -0.00251 0.00198
Si15 -0.00001 0.00055 0.00207
Si16 0.00007 0.00009 -0.00112
Si17 -0.00005 0.00025 -0.00047
Si18 0.00000 -0.00086 0.00059
Si19 0.00008 0.00367 -0.00284
Si20 0.00001 -0.00109 0.00334
Si21 0.00010 0.00136 0.00314
Si22 -0.00004 -0.00152 -0.00058
Si23 -0.00009 -0.00101 0.00118
Si24 0.00003 -0.00089 -0.00242
Ni1 -0.00028 -0.00049 0.00042
Ni2 0.00993 0.00055 0.00001
Ni3 0.00018 0.00045 -0.00042
Ni4 0.00000 -0.00130 0.00054
Ni5 -0.00212 -0.00066 -0.00124
Ni6 -0.00012 0.00013 0.00246
Ni7 0.01014 -0.00049 0.00317
Ni8 0.00011 0.00114 -0.00132
Ni9 0.10586 0.00065 0.00065
Ni10 0.03131 0.00067 0.00188
Ni11 -0.00010 -0.00063 0.00446
Ni12 -0.00188 0.00014 0.00274
Ni13 -0.00011 -0.00043 0.00033
Ni14 0.00008 0.00060 0.00040
Ni15 -0.00013 -0.00090 -0.00057
Ni16 0.00040 0.00002 -0.00082
Ni17 0.00002 0.00001 -0.00165
Ni18 -0.00003 0.00054 0.00085
Ni19 -0.00008 -0.00113 0.00166
Ni20 -0.00006 0.00082 -0.00375
Ni21 -0.00005 -0.00061 0.00058
Ni22 -0.00006 0.00124 -0.00022
Ni23 -0.00007 -0.00126 -0.00506
Ni24 0.00006 0.00052 -0.00448
In1 -0.00031 -0.00116 0.00036
In2 0.00016 0.00088 -0.00071
In3 0.00006 -0.00030 0.00079
In4 -0.00004 0.00350 -0.00337
In5 -0.00007 0.00056 -0.00082
In6 -0.00015 -0.00196 0.00168
In7 -0.00032 0.00109 0.00112
In8 0.00012 -0.00001 0.00020
In9 -0.00009 -0.00062 -0.00056
In10 0.00009 0.00083 0.00004
In11 0.00003 0.00005 -0.00003
In12 -0.00003 0.00447 0.00250
In13 0.00009 -0.00350 -0.00828
In14 0.00004 -0.00368 0.00309
In15 -0.00008 -0.00015 0.00013
In16 -0.00015 -0.00120 0.00535

Ni9 moved by 0.00000 0.01500 -0.00001
Si1 -0.00008 0.00268 -0.00244
Si2 0.00018 0.02677 0.01476
Si3 -0.00003 0.01181 -0.01744
Si4 0.00007 -0.00054 -0.00269
Si5 -0.00018 0.00124 -0.00126
Si6 0.00004 0.00238 0.00133
Si7 0.00022 0.02916 0.00802
Si8 -0.00010 -0.00389 0.00245
Si9 0.00002 0.00161 0.00071
Si10 -0.00010 0.01096 -0.01959
Si11 -0.00003 0.00269 0.00226
Si12 0.00008 0.00076 -0.00097
Si13 -0.00008 0.00036 -0.00074
Si14 0.00007 -0.00251 0.00198
Si15 -0.00002 0.00056 0.00208
Si16 0.00006 0.00007 -0.00108
Si17 -0.00005 0.00029 -0.00048
Si18 0.00001 -0.00088 0.00058
Si19 0.00009 0.00367 -0.00285
Si20 0.00000 -0.00094 0.00329
Si21 0.00013 0.00130 0.00323
Si22 -0.00004 -0.00153 -0.00056
Si23 -0.00009 -0.00103 0.00122
Si24 -0.00005 -0.00114 -0.00240
Ni1 -0.00013 -0.00050 0.00021
Ni2 0.00006 0.00594 0.00712
Ni3 0.00006 0.00059 -0.00026
Ni4 0.00004 -0.00127 0.00038
Ni5 0.00010 -0.00078 -0.00322
Ni6 0.00004 -0.00004 0.00218
Ni7 -0.00017 0.00652 0.01264
Ni8 0.00010 0.00114 -0.00159
Ni9 0.00007 -0.28531 -0.01002
Ni10 -0.00041 0.19209 0.00916
Ni11 -0.00009 -0.00063 0.00440
Ni12 0.00013 -0.00020 0.00106
Ni13 -0.00012 -0.00044 0.00045
Ni14 0.00006 0.00060 0.00039
Ni15 -0.00012 -0.00090 -0.00045
Ni16 0.00038 0.00006 -0.00091
Ni17 0.00002 0.00002 -0.00165
Ni18 -0.00003 0.00055 0.00082
Ni19 -0.00009 -0.00112 0.00169
Ni20 -0.00006 0.00088 -0.00380
Ni21 -0.00004 -0.00062 0.00058
Ni22 -0.00006 0.00125 -0.00023
Ni23 -0.00011 -0.00127 -0.00509
Ni24 0.00005 0.00053 -0.00452
In1 -0.00016 -0.00091 0.00048
In2 0.00021 0.00074 -0.00117
In3 0.00005 -0.00032 0.00078
In4 -0.00003 0.00346 -0.00340
In5 -0.00005 0.00062 -0.00075
In6 -0.00006 -0.00195 0.00179
In7 0.00003 0.00132 0.00105
In8 0.00013 -0.00003 0.00017
In9 -0.00009 -0.00063 -0.00054
In10 0.00009 0.00084 0.00001
In11 0.00002 0.00005 0.00002
In12 0.00014 0.00432 0.00230
In13 0.00009 -0.00323 -0.00812
In14 0.00004 -0.00370 0.00313
In15 -0.00007 -0.00011 0.00011
In16 -0.00019 -0.00143 0.00539

Ni9 moved by 0.00000 -0.01500 0.00001
Si1 -0.00008 0.00270 -0.00249
Si2 0.00021 -0.03085 -0.01107
Si3 -0.00004 -0.01119 0.01958
Si4 0.00007 -0.00056 -0.00281
Si5 -0.00018 0.00084 -0.00183
Si6 0.00005 -0.00170 0.00025
Si7 0.00011 -0.02452 -0.01817
Si8 -0.00010 -0.00376 0.00244
Si9 0.00000 0.00169 0.00062
Si10 -0.00009 -0.01247 0.01663
Si11 -0.00004 -0.00040 0.00036
Si12 0.00011 0.00082 -0.00112
Si13 -0.00010 0.00047 -0.00066
Si14 0.00008 -0.00249 0.00199
Si15 -0.00002 0.00053 0.00205
Si16 0.00007 0.00011 -0.00116
Si17 -0.00005 0.00021 -0.00048
Si18 0.00000 -0.00085 0.00060
Si19 0.00009 0.00366 -0.00283
Si20 0.00000 -0.00125 0.00338
Si21 0.00012 0.00143 0.00305
Si22 -0.00003 -0.00152 -0.00059
Si23 -0.00010 -0.00100 0.00116
Si24 -0.00002 -0.00066 -0.00246
Ni1 -0.00013 -0.00048 0.00065
Ni2 0.00004 -0.00452 -0.00638
Ni3 0.00007 0.00031 -0.00058
Ni4 0.00004 -0.00133 0.00070
Ni5 0.00007 -0.00048 0.00061
Ni6 0.00005 0.00029 0.00272
Ni7 -0.00017 -0.00781 -0.00715
Ni8 0.00012 0.00114 -0.00109
Ni9 0.00019 0.28674 0.01127
Ni10 -0.00043 -0.19077 -0.00529
Ni11 -0.00010 -0.00063 0.00452
Ni12 0.00015 0.00044 0.00453
Ni13 -0.00012 -0.00041 0.00020
Ni14 0.00007 0.00060 0.00041
Ni15 -0.00012 -0.00088 -0.00070
Ni16 0.00040 -0.00003 -0.00071
Ni17 0.00002 0.00001 -0.00165
Ni18 -0.00003 0.00052 0.00090
Ni19 -0.00009 -0.00113 0.00163
Ni20 -0.00006 0.00076 -0.00371
Ni21 -0.00005 -0.00061 0.00059
Ni22 -0.00006 0.00124 -0.00022
Ni23 -0.00011 -0.00126 -0.00502
Ni24 0.00006 0.00051 -0.00445
In1 -0.00016 -0.00142 0.00023
In2 0.00022 0.00103 -0.00028
In3 0.00005 -0.00027 0.00080
In4 -0.00003 0.00354 -0.00336
In5 -0.00006 0.00050 -0.00088
In6 -0.00005 -0.00200 0.00160
In7 0.00002 0.00088 0.00118
In8 0.00013 0.00000 0.00023
In9 -0.00009 -0.00060 -0.00057
In10 0.00009 0.00082 0.00007
In11 0.00001 0.00005 -0.00008
In12 0.00014 0.00463 0.00272
In13 0.00008 -0.00379 -0.00843
In14 0.00003 -0.00367 0.00307
In15 -0.00007 -0.00019 0.00015
In16 -0.00017 -0.00097 0.00532

Ni9 moved by 0.00051 0.00049 0.01498
Si1 -0.00008 0.00251 -0.00278
Si2 0.00294 0.01386 0.01431
Si3 0.00003 -0.02157 0.04665
Si4 0.00007 -0.00037 -0.00272
Si5 -0.00017 0.00082 -0.00152
Si6 -0.00002 0.00257 -0.00150
Si7 0.00268 0.01936 0.00909
Si8 -0.00011 -0.00380 0.00227
Si9 0.00001 0.00158 0.00067
Si10 -0.00005 -0.02007 0.03802
Si11 -0.00011 0.00289 -0.00050
Si12 0.00009 0.00083 -0.00111
Si13 -0.00008 0.00044 -0.00081
Si14 0.00008 -0.00253 0.00198
Si15 -0.00002 0.00058 0.00203
Si16 0.00006 0.00010 -0.00132
Si17 -0.00005 0.00038 -0.00046
Si18 0.00001 -0.00083 0.00054
Si19 0.00009 0.00368 -0.00281
Si20 0.00000 -0.00107 0.00329
Si21 0.00012 0.00137 0.00300
Si22 -0.00004 -0.00150 -0.00061
Si23 -0.00010 -0.00103 0.00119
Si24 -0.00004 -0.00091 -0.00248
Ni1 -0.00012 -0.00064 0.00024
Ni2 -0.00029 0.01304 0.01961
Ni3 0.00006 0.00066 -0.00019
Ni4 0.00004 -0.00135 0.00052
Ni5 0.00016 -0.00061 0.00601
Ni6 0.00005 0.00026 0.00274
Ni7 -0.00052 0.01379 0.02393
Ni8 0.00011 0.00098 -0.00123
Ni9 -0.00350 -0.01917 -0.13057
Ni10 -0.00149 0.00024 -0.02874
Ni11 -0.00009 -0.00059 0.00437
Ni12 0.00020 0.00001 0.01040
Ni13 -0.00012 -0.00046 0.00048
Ni14 0.00006 0.00064 0.00035
Ni15 -0.00012 -0.00084 -0.00056
Ni16 0.00038 -0.00009 -0.00070
Ni17 0.00002 -0.00004 -0.00155
Ni18 -0.00003 0.00049 0.00101
Ni19 -0.00009 -0.00113 0.00160
Ni20 -0.00006 0.00088 -0.00392
Ni21 -0.00004 -0.00060 0.00053
Ni22 -0.00006 0.00120 -0.00015
Ni23 -0.00011 -0.00129 -0.00456
Ni24 0.00006 0.00048 -0.00445
In1 -0.00016 -0.00150 0.00023
In2 0.00021 0.00026 -0.00052
In3 0.00005 -0.00030 0.00076
In4 -0.00003 0.00352 -0.00341
In5 -0.00005 0.00057 -0.00079
In6 -0.00006 -0.00291 0.00224
In7 0.00004 0.00076 0.00076
In8 0.00013 -0.00001 0.00023
In9 -0.00009 -0.00066 -0.00056
In10 0.00009 0.00087 0.00000
In11 0.00002 0.00008 -0.00005
In12 0.00015 0.00473 0.00128
In13 0.00008 -0.00353 -0.00807
In14 0.00003 -0.00369 0.00313
In15 -0.00007 -0.00014 0.00011
In16 -0.00018 -0.00118 0.00507

Ni9 moved by -0.00051 -0.00049 -0.01498
Si1 -0.00007 0.00287 -0.00215
Si2 -0.00237 -0.01790 -0.01179
Si3 -0.00011 0.02027 -0.04252
Si4 0.00007 -0.00073 -0.00276
Si5 -0.00018 0.00127 -0.00154
Si6 0.00011 -0.00192 0.00312
Si7 -0.00252 -0.01481 -0.01802
Si8 -0.00010 -0.00385 0.00261
Si9 0.00000 0.00173 0.00066
Si10 -0.00013 0.02046 -0.04277
Si11 0.00003 -0.00058 0.00307
Si12 0.00011 0.00074 -0.00097
Si13 -0.00009 0.00038 -0.00058
Si14 0.00007 -0.00247 0.00199
Si15 -0.00001 0.00051 0.00210
Si16 0.00006 0.00007 -0.00093
Si17 -0.00005 0.00012 -0.00050
Si18 0.00000 -0.00090 0.00064
Si19 0.00009 0.00365 -0.00287
Si20 -0.00001 -0.00111 0.00339
Si21 0.00013 0.00135 0.00327
Si22 -0.00004 -0.00154 -0.00055
Si23 -0.00009 -0.00101 0.00119
Si24 -0.00003 -0.00088 -0.00237
Ni1 -0.00014 -0.00035 0.00068
Ni2 0.00037 -0.01080 -0.01803
Ni3 0.00007 0.00023 -0.00063
Ni4 0.00004 -0.00124 0.00057
Ni5 0.00002 -0.00062 -0.00859
Ni6 0.00004 0.00001 0.00211
Ni7 0.00020 -0.01604 -0.01934
Ni8 0.00011 0.00129 -0.00145
Ni9 0.00375 0.02084 0.13181
Ni10 0.00065 0.00108 0.03246
Ni11 -0.00010 -0.00067 0.00455
Ni12 0.00008 0.00018 -0.00489
Ni13 -0.00012 -0.00038 0.00017
Ni14 0.00007 0.00056 0.00046
Ni15 -0.00011 -0.00094 -0.00059
Ni16 0.00040 0.00012 -0.00093
Ni17 0.00002 0.00007 -0.00176
Ni18 -0.00003 0.00058 0.00071
Ni19 -0.00008 -0.00113 0.00172
Ni20 -0.00006 0.00075 -0.00361
Ni21 -0.00005 -0.00063 0.00063
Ni22 -0.00006 0.00129 -0.00030
Ni23 -0.00011 -0.00124 -0.00555
Ni24 0.00006 0.00056 -0.00452
In1 -0.00017 -0.00080 0.00044
In2 0.00021 0.00148 -0.00094
In3 0.00005 -0.00029 0.00082
In4 -0.00003 0.00347 -0.00335
In5 -0.00006 0.00055 -0.00084
In6 -0.00006 -0.00103 0.00115
In7 0.00001 0.00143 0.00149
In8 0.00013 -0.00002 0.00017
In9 -0.00009 -0.00056 -0.00056
In10 0.00009 0.00079 0.00008
In11 0.00001 0.00002 -0.00002
In12 0.00014 0.00422 0.00375
In13 0.00009 -0.00348 -0.00847
In14 0.00004 -0.00368 0.00307
In15 -0.00007 -0.00016 0.00015
In16 -0.00018 -0.00122 0.00564

Ni10 moved by 0.01500 0.00000 0.00000
Si1 -0.00003 0.00269 -0.00247
Si2 0.05218 -0.00357 0.00201
Si3 0.00726 0.00031 0.00043
Si4 0.00012 -0.00055 -0.00275
Si5 0.00002 0.00103 -0.00155
Si6 0.00136 0.00031 0.00062
Si7 0.04744 0.00375 -0.00523
Si8 -0.00005 -0.00382 0.00245
Si9 0.00003 0.00165 0.00066
Si10 0.00638 -0.00075 -0.00086
Si11 0.00177 0.00117 0.00143
Si12 0.00009 0.00079 -0.00105
Si13 -0.00010 0.00041 -0.00069
Si14 0.00007 -0.00251 0.00198
Si15 -0.00001 0.00055 0.00206
Si16 0.00008 0.00008 -0.00112
Si17 -0.00005 0.00026 -0.00048
Si18 0.00001 -0.00087 0.00059
Si19 0.00009 0.00367 -0.00284
Si20 0.00000 -0.00109 0.00333
Si21 0.00013 0.00136 0.00314
Si22 -0.00004 -0.00152 -0.00057
Si23 -0.00009 -0.00101 0.00118
Si24 -0.00001 -0.00090 -0.00243
Ni1 -0.00005 -0.00050 0.00042
Ni2 -0.01364 0.00060 0.00000
Ni3 0.00009 0.00046 -0.00041
Ni4 0.00010 -0.00131 0.00055
Ni5 -0.00033 -0.00059 -0.00121
Ni6 0.00016 0.00013 0.00248
Ni7 -0.01321 -0.00053 0.00317
Ni8 0.00011 0.00114 -0.00133
Ni9 -0.03159 0.00070 0.00068
Ni10 -0.05800 0.00078 0.00187
Ni11 -0.00013 -0.00064 0.00446
Ni12 0.00017 0.00007 0.00269
Ni13 -0.00011 -0.00042 0.00033
Ni14 0.00007 0.00060 0.00041
Ni15 -0.00013 -0.00090 -0.00058
Ni16 0.00042 0.00002 -0.00082
Ni17 0.00002 0.00002 -0.00165
Ni18 -0.00004 0.00054 0.00086
Ni19 -0.00009 -0.00113 0.00166
Ni20 -0.00006 0.00082 -0.00376
Ni21 -0.00005 -0.00061 0.00058
Ni22 -0.00006 0.00124 -0.00022
Ni23 -0.00005 -0.00126 -0.00507
Ni24 0.00006 0.00052 -0.00448
In1 -0.00095 -0.00117 0.00036
In2 0.00083 0.00088 -0.00070
In3 0.00006 -0.00030 0.00079
In4 -0.00003 0.00351 -0.00337
In5 -0.00009 0.00056 -0.00082
In6 0.00023 -0.00197 0.00169
In7 -0.00045 0.00111 0.00111
In8 0.00013 -0.00001 0.00020
In9 -0.00008 -0.00061 -0.00056
In10 0.00008 0.00083 0.00004
In11 0.00003 0.00004 -0.00003
In12 0.00002 0.00446 0.00251
In13 0.00008 -0.00351 -0.00828
In14 0.00003 -0.00368 0.00310
In15 -0.00007 -0.00015 0.00013
In16 -0.00014 -0.00120 0.00536

Ni10 moved by -0.01500 0.00000 0.00000
Si1 -0.00013 0.00269 -0.00246
Si2 -0.05180 -0.00356 0.00199
Si3 -0.00733 0.00032 0.00043
Si4 0.00002 -0.00054 -0.00274
Si5 -0.00038 0.00104 -0.00156
Si6 -0.00127 0.00032 0.00061
Si7 -0.04711 0.00367 -0.00515
Si8 -0.00015 -0.00383 0.00244
Si9 -0.00002 0.00165 0.00066
Si10 -0.00657 -0.00074 -0.00085
Si11 -0.00184 0.00118 0.00144
Si12 0.00010 0.00079 -0.00104
Si13 -0.00008 0.00041 -0.00071
Si14 0.00008 -0.00249 0.00200
Si15 -0.00002 0.00055 0.00206
Si16 0.00004 0.00009 -0.00112
Si17 -0.00005 0.00025 -0.00048
Si18 0.00001 -0.00087 0.00059
Si19 0.00009 0.00366 -0.00284
Si20 0.00000 -0.00109 0.00333
Si21 0.00012 0.00136 0.00314
Si22 -0.00003 -0.00153 -0.00058
Si23 -0.00010 -0.00102 0.00120
Si24 -0.00006 -0.00090 -0.00244
Ni1 -0.00021 -0.00049 0.00044
Ni2 0.01373 0.00061 -0.00003
Ni3 0.00004 0.00045 -0.00042
Ni4 -0.00003 -0.00130 0.00055
Ni5 0.00050 -0.00057 -0.00118
Ni6 -0.00006 0.00013 0.00247
Ni7 0.01287 -0.00054 0.00316
Ni8 0.00011 0.00113 -0.00135
Ni9 0.03186 0.00072 0.00067
Ni10 0.05716 0.00079 0.00187
Ni11 -0.00006 -0.00062 0.00447
Ni12 0.00011 0.00007 0.00269
Ni13 -0.00013 -0.00043 0.00033
Ni14 0.00006 0.00060 0.00039
Ni15 -0.00010 -0.00089 -0.00056
Ni16 0.00036 0.00001 -0.00081
Ni17 0.00002 0.00001 -0.00165
Ni18 -0.00002 0.00053 0.00086
Ni19 -0.00009 -0.00113 0.00167
Ni20 -0.00005 0.00082 -0.00376
Ni21 -0.00004 -0.00061 0.00059
Ni22 -0.00006 0.00125 -0.00022
Ni23 -0.00016 -0.00126 -0.00506
Ni24 0.00006 0.00052 -0.00449
In1 0.00063 -0.00116 0.00034
In2 -0.00040 0.00088 -0.00072
In3 0.00004 -0.00029 0.00079
In4 -0.00002 0.00349 -0.00338
In5 -0.00003 0.00057 -0.00081
In6 -0.00034 -0.00197 0.00169
In7 0.00049 0.00111 0.00110
In8 0.00014 -0.00001 0.00020
In9 -0.00009 -0.00062 -0.00055
In10 0.00009 0.00084 0.00003
In11 0.00001 0.00006 -0.00003
In12 0.00026 0.00447 0.00252
In13 0.00008 -0.00351 -0.00827
In14 0.00004 -0.00369 0.00311
In15 -0.00007 -0.00016 0.00013
In16 -0.00022 -0.00120 0.00535

Ni10 moved by 0.00000 0.01500 -0.00001
Si1 -0.00008 0.00255 -0.00262
Si2 0.00019 0.02249 -0.00615
Si3 -0.00004 0.01245 0.01184
Si4 0.00007 -0.00042 -0.00259
Si5 -0.00018 0.00085 -0.00154
Si6 0.00005 0.00188 0.00181
Si7 0.00020 0.02546 -0.01330
Si8 -0.00010 -0.00367 0.00232
Si9 0.00000 0.00165 0.00072
Si10 -0.00008 0.00900 0.00627
Si11 -0.00005 0.00280 0.00259
Si12 0.00011 0.00085 -0.00116
Si13 -0.00009 0.00045 -0.00064
Si14 0.00008 -0.00250 0.00198
Si15 -0.00002 0.00055 0.00201
Si16 0.00006 0.00013 -0.00122
Si17 -0.00005 0.00031 -0.00047
Si18 0.00001 -0.00083 0.00057
Si19 0.00009 0.00367 -0.00281
Si20 0.00000 -0.00124 0.00342
Si21 0.00012 0.00144 0.00301
Si22 -0.00003 -0.00152 -0.00062
Si23 -0.00010 -0.00100 0.00117
Si24 -0.00003 -0.00070 -0.00254
Ni1 -0.00013 -0.00047 0.00037
Ni2 0.00005 0.00610 -0.02121
Ni3 0.00006 0.00049 -0.00042
Ni4 0.00004 -0.00142 0.00075
Ni5 0.00007 0.00162 -0.00061
Ni6 0.00006 0.00037 0.00228
Ni7 -0.00017 0.00542 -0.01881
Ni8 0.00012 0.00106 -0.00105
Ni9 0.00015 0.19213 -0.00604
Ni10 -0.00048 -0.27958 0.04584
Ni11 -0.00010 -0.00062 0.00441
Ni12 0.00016 0.00246 0.00372
Ni13 -0.00013 -0.00042 0.00021
Ni14 0.00007 0.00061 0.00039
Ni15 -0.00012 -0.00084 -0.00078
Ni16 0.00039 -0.00013 -0.00073
Ni17 0.00001 -0.00003 -0.00160
Ni18 -0.00003 0.00049 0.00102
Ni19 -0.00009 -0.00113 0.00158
Ni20 -0.00005 0.00080 -0.00385
Ni21 -0.00005 -0.00059 0.00057
Ni22 -0.00006 0.00121 -0.00017
Ni23 -0.00011 -0.00122 -0.00492
Ni24 0.00006 0.00049 -0.00443
In1 -0.00016 -0.00125 0.00083
In2 0.00022 0.00089 -0.00072
In3 0.00005 -0.00029 0.00077
In4 -0.00002 0.00354 -0.00336
In5 -0.00006 0.00050 -0.00087
In6 -0.00005 -0.00216 0.00137
In7 0.00002 0.00112 0.00155
In8 0.00013 0.00003 0.00024
In9 -0.00009 -0.00062 -0.00061
In10 0.00009 0.00081 0.00005
In11 0.00002 0.00005 -0.00006
In12 0.00014 0.00441 0.00221
In13 0.00008 -0.00357 -0.00823
In14 0.00003 -0.00367 0.00310
In15 -0.00007 -0.00019 0.00013
In16 -0.00018 -0.00106 0.00504

Ni10 moved by 0.00000 -0.01500 0.00001
Si1 -0.00007 0.00283 -0.00231
Si2 0.00020 -0.02773 0.00970
Si3 -0.00003 -0.01155 -0.00978
Si4 0.00007 -0.00067 -0.00291
Si5 -0.00017 0.00122 -0.00158
Si6 0.00004 -0.00121 -0.00048
Si7 0.00013 -0.01971 0.00332
Si8 -0.00010 -0.00398 0.00256
Si9 0.00001 0.00166 0.00061
Si10 -0.00010 -0.01071 -0.00902
Si11 -0.00003 -0.00051 0.00023
Si12 0.00009 0.00072 -0.00093
Si13 -0.00008 0.00038 -0.00077
Si14 0.00007 -0.00250 0.00199
Si15 -0.00001 0.00055 0.00212
Si16 0.00006 0.00005 -0.00102
Si17 -0.00005 0.00019 -0.00049
Si18 0.00001 -0.00090 0.00062
Si19 0.00009 0.00367 -0.00287
Si20 0.00000 -0.00094 0.00325
Si21 0.00013 0.00129 0.00328
Si22 -0.00004 -0.00153 -0.00054
Si23 -0.00009 -0.00103 0.00121
Si24 -0.00005 -0.00110 -0.00233
Ni1 -0.00013 -0.00052 0.00050
Ni2 0.00005 -0.00494 0.02212
Ni3 0.00006 0.00041 -0.00041
Ni4 0.00004 -0.00118 0.00035
Ni5 0.00010 -0.00289 -0.00182
Ni6 0.00004 -0.00011 0.00266
Ni7 -0.00017 -0.00646 0.02428
Ni8 0.00010 0.00122 -0.00163
Ni9 0.00011 -0.19071 0.00721
Ni10 -0.00036 0.28092 -0.04217
Ni11 -0.00008 -0.00064 0.00452
Ni12 0.00012 -0.00222 0.00170
Ni13 -0.00011 -0.00043 0.00046
Ni14 0.00006 0.00059 0.00040
Ni15 -0.00011 -0.00094 -0.00036
Ni16 0.00039 0.00016 -0.00089
Ni17 0.00002 0.00006 -0.00170
Ni18 -0.00003 0.00058 0.00069
Ni19 -0.00009 -0.00112 0.00175
Ni20 -0.00006 0.00084 -0.00368
Ni21 -0.00004 -0.00064 0.00060
Ni22 -0.00006 0.00128 -0.00028
Ni23 -0.00011 -0.00131 -0.00520
Ni24 0.00006 0.00056 -0.00454
In1 -0.00016 -0.00110 -0.00013
In2 0.00021 0.00089 -0.00071
In3 0.00006 -0.00031 0.00081
In4 -0.00003 0.00346 -0.00339
In5 -0.00006 0.00062 -0.00077
In6 -0.00006 -0.00179 0.00201
In7 0.00003 0.00109 0.00067
In8 0.00014 -0.00006 0.00016
In9 -0.00008 -0.00061 -0.00050
In10 0.00009 0.00084 0.00002
In11 0.00002 0.00005 -0.00001
In12 0.00014 0.00455 0.00283
In13 0.00008 -0.00345 -0.00832
In14 0.00004 -0.00371 0.00311
In15 -0.00007 -0.00012 0.00013
In16 -0.00018 -0.00133 0.00568

Ni10 moved by 0.00051 0.00049 0.01498
Si1 -0.00008 0.00289 -0.00264
Si2 0.00203 -0.01004 0.01519
Si3 0.00021 0.01304 0.02460
Si4 0.00007 -0.00080 -0.00338
Si5 -0.00017 0.00118 -0.00106
Si6 0.00010 0.00019 0.00726
Si7 0.00169 -0.00534 0.00902
Si8 -0.00010 -0.00399 0.00248
Si9 0.00001 0.00175 0.00044
Si10 0.00011 0.00659 0.01574
Si11 0.00003 0.00124 0.00784
Si12 0.00010 0.00061 -0.00104
Si13 -0.00008 0.00045 -0.00072
Si14 0.00007 -0.00249 0.00196
Si15 -0.00001 0.00052 0.00212
Si16 0.00006 0.00005 -0.00103
Si17 -0.00004 0.00019 -0.00043
Si18 0.00000 -0.00092 0.00062
Si19 0.00009 0.00366 -0.00288
Si20 0.00000 -0.00101 0.00299
Si21 0.00013 0.00137 0.00340
Si22 -0.00004 -0.00152 -0.00052
Si23 -0.00010 -0.00099 0.00113
Si24 -0.00003 -0.00110 -0.00261
Ni1 -0.00013 -0.00015 0.00128
Ni2 -0.00043 -0.02706 0.04901
Ni3 0.00006 0.00030 -0.00037
Ni4 0.00005 -0.00105 0.00056
Ni5 0.00007 -0.00183 0.00160
Ni6 0.00005 0.00024 0.00348
Ni7 -0.00061 -0.02564 0.04983
Ni8 0.00011 0.00114 -0.00135
Ni9 -0.00094 0.01409 -0.03034
Ni10 -0.00235 0.03528 -0.15251
Ni11 -0.00010 -0.00065 0.00460
Ni12 0.00013 -0.00096 0.00664
Ni13 -0.00012 -0.00040 0.00039
Ni14 0.00006 0.00059 0.00041
Ni15 -0.00012 -0.00099 -0.00035
Ni16 0.00039 0.00013 -0.00058
Ni17 0.00002 0.00007 -0.00167
Ni18 -0.00004 0.00062 0.00067
Ni19 -0.00009 -0.00114 0.00180
Ni20 -0.00006 0.00083 -0.00317
Ni21 -0.00004 -0.00066 0.00063
Ni22 -0.00006 0.00129 -0.00028
Ni23 -0.00010 -0.00139 -0.00541
Ni24 0.00006 0.00057 -0.00454
In1 -0.00019 0.00047 -0.00032
In2 0.00023 0.00013 -0.00044
In3 0.00005 -0.00030 0.00081
In4 -0.00003 0.00354 -0.00329
In5 -0.00006 0.00054 -0.00087
In6 -0.00004 -0.00165 0.00172
In7 0.00001 0.00207 0.00062
In8 0.00014 0.00005 0.00021
In9 -0.00009 -0.00063 -0.00055
In10 0.00009 0.00084 0.00004
In11 0.00002 -0.00002 -0.00008
In12 0.00015 0.00468 0.00267
In13 0.00008 -0.00368 -0.00850
In14 0.00004 -0.00368 0.00307
In15 -0.00008 -0.00012 0.00015
In16 -0.00018 -0.00102 0.00589

Ni10 moved by -0.00051 -0.00049 -0.01498
Si1 -0.00008 0.00249 -0.00229
Si2 -0.00153 0.00528 -0.01253
Si3 -0.00028 -0.01088 -0.02142
Si4 0.00007 -0.00029 -0.00213
Si5 -0.00019 0.00090 -0.00207
Si6 0.00000 0.00044 -0.00606
Si7 -0.00147 0.01069 -0.01809
Si8 -0.00010 -0.00366 0.00240
Si9 0.00001 0.00155 0.00089
Si10 -0.00030 -0.00938 -0.01949
Si11 -0.00011 0.00110 -0.00495
Si12 0.00010 0.00096 -0.00105
Si13 -0.00009 0.00038 -0.00068
Si14 0.00008 -0.00251 0.00202
Si15 -0.00002 0.00058 0.00200
Si16 0.00007 0.00012 -0.00121
Si17 -0.00006 0.00032 -0.00052
Si18 0.00001 -0.00081 0.00056
Si19 0.00009 0.00368 -0.00281
Si20 0.00000 -0.00117 0.00368
Si21 0.00012 0.00136 0.00289
Si22 -0.00004 -0.00153 -0.00063
Si23 -0.00009 -0.00104 0.00125
Si24 -0.00004 -0.00070 -0.00227
Ni1 -0.00013 -0.00083 -0.00039
Ni2 0.00049 0.02646 -0.04616
Ni3 0.00006 0.00060 -0.00048
Ni4 0.00003 -0.00157 0.00054
Ni5 0.00010 0.00055 -0.00391
Ni6 0.00005 0.00002 0.00148
Ni7 0.00030 0.02635 -0.04643
Ni8 0.00011 0.00113 -0.00135
Ni9 0.00120 -0.01272 0.03176
Ni10 0.00151 -0.03419 0.15592
Ni11 -0.00009 -0.00062 0.00433
Ni12 0.00015 0.00122 -0.00134
Ni13 -0.00013 -0.00045 0.00028
Ni14 0.00007 0.00061 0.00038
Ni15 -0.00012 -0.00080 -0.00079
Ni16 0.00039 -0.00010 -0.00104
Ni17 0.00001 -0.00004 -0.00163
Ni18 -0.00002 0.00045 0.00104
Ni19 -0.00009 -0.00111 0.00154
Ni20 -0.00005 0.00081 -0.00435
Ni21 -0.00005 -0.00057 0.00054
Ni22 -0.00006 0.00120 -0.00017
Ni23 -0.00011 -0.00113 -0.00472
Ni24 0.00006 0.00048 -0.00444
In1 -0.00013 -0.00283 0.00104
In2 0.00019 0.00167 -0.00095
In3 0.00005 -0.00029 0.00077
In4 -0.00002 0.00346 -0.00346
In5 -0.00006 0.00059 -0.00077
In6 -0.00007 -0.00233 0.00163
In7 0.00004 0.00017 0.00157
In8 0.00013 -0.00008 0.00018
In9 -0.00009 -0.00060 -0.00056
In10 0.00009 0.00082 0.00003
In11 0.00002 0.00013 0.00001
In12 0.00014 0.00425 0.00235
In13 0.00008 -0.00334 -0.00804
In14 0.00003 -0.00370 0.00313
In15 -0.00007 -0.00018 0.00011
In16 -0.00018 -0.00137 0.00482

Ni11 moved by 0.01500 0.00000 0.00000
Si1 0.00057 0.00268 -0.00245
Si2 0.00023 -0.00219 0.00133
Si3 -0.00006 0.00031 0.00058
Si4 -0.00011 -0.00054 -0.00274
Si5 0.00022 0.00103 -0.00155
Si6 0.00011 0.00033 0.00070
Si7 0.00017 0.00248 -0.00455
Si8 0.00150 -0.00374 0.00243
Si9 0.07668 0.00010 -0.00072
Si10 -0.00010 -0.00075 -0.00101
Si11 -0.00002 0.00116 0.00137
Si12 -0.00179 0.00098 -0.00113
Si13 -0.00008 0.00040 -0.00070
Si14 0.00010 -0.00250 0.00199
Si15 0.00001 0.00055 0.00207
Si16 0.00005 0.00009 -0.00113
Si17 -0.00004 0.00025 -0.00048
Si18 -0.00001 -0.00086 0.00059
Si19 0.00013 0.00367 -0.00285
Si20 0.00000 -0.00108 0.00333
Si21 0.00013 0.00136 0.00314
Si22 -0.00002 -0.00152 -0.00058
Si23 -0.00023 -0.00103 0.00119
Si24 -0.00003 -0.00089 -0.00242
Ni1 0.00050 -0.00047 0.00042
Ni2 0.00007 0.00055 0.00015
Ni3 0.00198 0.00045 -0.00039
Ni4 0.00001 -0.00128 0.00053
Ni5 0.00004 -0.00064 -0.00124
Ni6 -0.00056 0.00013 0.00245
Ni7 -0.00018 -0.00051 0.00300
Ni8 0.05568 0.00251 -0.00206
Ni9 0.00014 0.00071 0.00066
Ni10 -0.00045 0.00067 0.00189
Ni11 -0.15207 -0.00096 0.00604
Ni12 0.00015 0.00013 0.00273
Ni13 -0.00012 -0.00043 0.00034
Ni14 0.00006 0.00060 0.00039
Ni15 -0.00011 -0.00089 -0.00056
Ni16 0.00039 0.00001 -0.00081
Ni17 0.00001 0.00001 -0.00165
Ni18 -0.00003 0.00054 0.00086
Ni19 -0.00011 -0.00113 0.00167
Ni20 -0.00006 0.00082 -0.00377
Ni21 -0.00004 -0.00062 0.00058
Ni22 -0.00006 0.00125 -0.00022
Ni23 -0.00011 -0.00126 -0.00506
Ni24 0.00030 0.00052 -0.00448
In1 -0.00009 -0.00117 0.00036
In2 0.00003 0.00088 -0.00072
In3 0.00015 -0.00029 0.00079
In4 -0.00028 0.00350 -0.00336
In5 0.01826 0.00080 -0.00027
In6 -0.00005 -0.00197 0.00170
In7 0.00003 0.00110 0.00110
In8 -0.00098 -0.00003 0.00023
In9 -0.00008 -0.00062 -0.00055
In10 0.00009 0.00083 0.00004
In11 0.00036 0.00005 -0.00004
In12 0.00015 0.00448 0.00252
In13 0.00008 -0.00351 -0.00828
In14 -0.00018 -0.00370 0.00310
In15 -0.00013 -0.00014 0.00012
In16 -0.00018 -0.00120 0.00535

Ni11 moved by -0.01500 0.00000 0.00000
Si1 -0.00073 0.00268 -0.00244
Si2 0.00015 -0.00218 0.00132
Si3 -0.00001 0.00031 0.00057
Si4 0.00025 -0.00054 -0.00275
Si5 -0.00058 0.00103 -0.00153
Si6 -0.00002 0.00033 0.00071
Si7 0.00017 0.00247 -0.00453
Si8 -0.00171 -0.00375 0.00241
Si9 -0.07667 0.00008 -0.00079
Si10 -0.00009 -0.00074 -0.00100
Si11 -0.00005 0.00115 0.00136
Si12 0.00199 0.00099 -0.00113
Si13 -0.00010 0.00042 -0.00070
Si14 0.00005 -0.00251 0.00198
Si15 -0.00004 0.00055 0.00206
Si16 0.00007 0.00008 -0.00112
Si17 -0.00006 0.00025 -0.00047
Si18 0.00002 -0.00087 0.00060
Si19 0.00006 0.00367 -0.00283
Si20 0.00000 -0.00110 0.00334
Si21 0.00012 0.00137 0.00314
Si22 -0.00006 -0.00152 -0.00057
Si23 0.00004 -0.00101 0.00118
Si24 -0.00004 -0.00090 -0.00244
Ni1 -0.00076 -0.00048 0.00042
Ni2 0.00003 0.00056 0.00018
Ni3 -0.00185 0.00047 -0.00039
Ni4 0.00007 -0.00130 0.00053
Ni5 0.00013 -0.00065 -0.00126
Ni6 0.00066 0.00013 0.00245
Ni7 -0.00016 -0.00050 0.00299
Ni8 -0.05546 0.00247 -0.00200
Ni9 0.00012 0.00070 0.00064
Ni10 -0.00039 0.00068 0.00189
Ni11 0.15188 -0.00089 0.00610
Ni12 0.00013 0.00013 0.00273
Ni13 -0.00012 -0.00042 0.00032
Ni14 0.00007 0.00060 0.00041
Ni15 -0.00011 -0.00089 -0.00057
Ni16 0.00039 0.00001 -0.00081
Ni17 0.00003 0.00002 -0.00165
Ni18 -0.00003 0.00054 0.00086
Ni19 -0.00007 -0.00113 0.00165
Ni20 -0.00006 0.00082 -0.00375
Ni21 -0.00005 -0.00061 0.00058
Ni22 -0.00006 0.00124 -0.00023
Ni23 -0.00011 -0.00126 -0.00505
Ni24 -0.00018 0.00053 -0.00449
In1 -0.00023 -0.00117 0.00036
In2 0.00040 0.00089 -0.00072
In3 -0.00004 -0.00030 0.00079
In4 0.00022 0.00349 -0.00337
In5 -0.01838 0.00079 -0.00030
In6 -0.00006 -0.00196 0.00169
In7 0.00003 0.00109 0.00110
In8 0.00124 -0.00004 0.00022
In9 -0.00009 -0.00061 -0.00056
In10 0.00008 0.00083 0.00004
In11 -0.00033 0.00006 -0.00003
In12 0.00013 0.00447 0.00251
In13 0.00009 -0.00351 -0.00827
In14 0.00026 -0.00369 0.00310
In15 -0.00001 -0.00015 0.00013
In16 -0.00018 -0.00119 0.00535

Ni11 moved by 0.00000 0.01500 -0.00001
Si1 -0.00008 0.00312 -0.00261
Si2 0.00020 -0.00229 0.00124
Si3 -0.00003 0.00039 0.00052
Si4 0.00007 -0.00062 -0.00226
Si5 -0.00019 0.00112 -0.00141
Si6 0.00004 0.00031 0.00077
Si7 0.00016 0.00255 -0.00448
Si8 -0.00010 -0.00446 -0.00144
Si9 0.00003 0.02929 0.02155
Si10 -0.00010 -0.00079 -0.00096
Si11 -0.00003 0.00115 0.00137
Si12 0.00011 0.08810 0.00334
Si13 -0.00009 0.00041 -0.00068
Si14 0.00007 -0.00249 0.00197
Si15 -0.00002 0.00054 0.00203
Si16 0.00006 0.00010 -0.00115
Si17 -0.00005 0.00024 -0.00049
Si18 0.00001 -0.00083 0.00060
Si19 0.00009 0.00370 -0.00275
Si20 0.00000 -0.00109 0.00335
Si21 0.00012 0.00136 0.00312
Si22 -0.00004 -0.00154 -0.00069
Si23 -0.00010 -0.00114 0.00101
Si24 -0.00003 -0.00089 -0.00247
Ni1 -0.00013 -0.00048 0.00029
Ni2 0.00004 0.00057 0.00027
Ni3 0.00006 0.00027 -0.00022
Ni4 0.00004 0.00135 -0.00059
Ni5 0.00008 -0.00057 -0.00128
Ni6 0.00005 0.00029 0.00235
Ni7 -0.00016 -0.00058 0.00301
Ni8 0.00014 0.04350 -0.02154
Ni9 0.00013 0.00071 0.00069
Ni10 -0.00042 0.00068 0.00188
Ni11 -0.00016 -0.15798 -0.00439
Ni12 0.00014 0.00017 0.00270
Ni13 -0.00012 -0.00040 0.00027
Ni14 0.00007 0.00061 0.00046
Ni15 -0.00012 -0.00088 -0.00060
Ni16 0.00039 -0.00001 -0.00077
Ni17 0.00001 -0.00001 -0.00161
Ni18 -0.00003 0.00052 0.00091
Ni19 -0.00009 -0.00105 0.00153
Ni20 -0.00006 0.00083 -0.00377
Ni21 -0.00005 -0.00066 0.00048
Ni22 -0.00006 0.00128 -0.00024
Ni23 -0.00011 -0.00129 -0.00500
Ni24 0.00006 0.00058 -0.00406
In1 -0.00015 -0.00119 0.00061
In2 0.00021 0.00084 -0.00047
In3 0.00005 -0.00038 0.00088
In4 -0.00002 0.00279 -0.00373
In5 -0.00005 -0.00087 0.00903
In6 -0.00004 -0.00200 0.00168
In7 0.00001 0.00114 0.00111
In8 0.00013 -0.00033 -0.00149
In9 -0.00008 -0.00062 -0.00055
In10 0.00008 0.00084 0.00005
In11 0.00001 -0.00037 -0.00026
In12 0.00014 0.00449 0.00252
In13 0.00008 -0.00351 -0.00831
In14 0.00003 -0.00331 0.00307
In15 -0.00006 -0.00006 0.00028
In16 -0.00018 -0.00119 0.00535

Ni11 moved by 0.00000 -0.01500 0.00001
Si1 -0.00008 0.00225 -0.00226
Si2 0.00019 -0.00209 0.00142
Si3 -0.00004 0.00024 0.00064
Si4 0.00007 -0.00048 -0.00322
Si5 -0.00017 0.00096 -0.00168
Si6 0.00005 0.00035 0.00064
Si7 0.00017 0.00239 -0.00459
Si8 -0.00010 -0.00294 0.00579
Si9 -0.00001 -0.02632 -0.02112
Si10 -0.00009 -0.00070 -0.00105
Si11 -0.00004 0.00116 0.00137
Si12 0.00009 -0.08909 -0.00463
Si13 -0.00009 0.00041 -0.00073
Si14 0.00008 -0.00252 0.00201
Si15 -0.00001 0.00055 0.00210
Si16 0.00006 0.00008 -0.00110
Si17 -0.00006 0.00026 -0.00046
Si18 0.00000 -0.00090 0.00058
Si19 0.00009 0.00364 -0.00292
Si20 0.00000 -0.00109 0.00332
Si21 0.00013 0.00136 0.00316
Si22 -0.00004 -0.00151 -0.00047
Si23 -0.00009 -0.00090 0.00136
Si24 -0.00004 -0.00091 -0.00240
Ni1 -0.00013 -0.00049 0.00056
Ni2 0.00005 0.00055 0.00006
Ni3 0.00006 0.00063 -0.00058
Ni4 0.00003 -0.00394 0.00163
Ni5 0.00009 -0.00072 -0.00122
Ni6 0.00004 -0.00004 0.00256
Ni7 -0.00018 -0.00044 0.00298
Ni8 0.00008 -0.04110 0.01789
Ni9 0.00013 0.00070 0.00061
Ni10 -0.00041 0.00066 0.00190
Ni11 -0.00003 0.15926 0.01473
Ni12 0.00014 0.00009 0.00277
Ni13 -0.00012 -0.00045 0.00039
Ni14 0.00006 0.00059 0.00033
Ni15 -0.00012 -0.00091 -0.00054
Ni16 0.00039 0.00004 -0.00084
Ni17 0.00002 0.00004 -0.00168
Ni18 -0.00003 0.00055 0.00081
Ni19 -0.00008 -0.00120 0.00180
Ni20 -0.00006 0.00081 -0.00374
Ni21 -0.00004 -0.00057 0.00068
Ni22 -0.00006 0.00121 -0.00021
Ni23 -0.00011 -0.00124 -0.00511
Ni24 0.00006 0.00046 -0.00492
In1 -0.00017 -0.00114 0.00009
In2 0.00022 0.00093 -0.00097
In3 0.00006 -0.00021 0.00069
In4 -0.00003 0.00421 -0.00299
In5 -0.00007 0.00196 -0.01058
In6 -0.00007 -0.00193 0.00171
In7 0.00004 0.00106 0.00110
In8 0.00013 0.00031 0.00195
In9 -0.00009 -0.00061 -0.00056
In10 0.00009 0.00082 0.00002
In11 0.00002 0.00048 0.00019
In12 0.00015 0.00446 0.00251
In13 0.00009 -0.00351 -0.00824
In14 0.00004 -0.00406 0.00315
In15 -0.00008 -0.00025 -0.00003
In16 -0.00019 -0.00121 0.00536

Ni11 moved by 0.00051 0.00049 0.01498
Si1 -0.00006 0.00328 -0.00170
Si2 0.00020 -0.00213 0.00124
Si3 -0.00004 0.00026 0.00038
Si4 0.00007 -0.00031 -0.00370
Si5 -0.00016 0.00093 -0.00257
Si6 0.00005 0.00067 0.00050
Si7 0.00016 0.00236 -0.00443
Si8 -0.00005 -0.00362 0.00995
Si9 0.00253 0.02773 0.02650
Si10 -0.00010 -0.00066 -0.00105
Si11 -0.00004 0.00117 0.00142
Si12 0.00003 -0.00294 -0.00064
Si13 -0.00009 0.00039 -0.00070
Si14 0.00007 -0.00257 0.00187
Si15 -0.00002 0.00057 0.00200
Si16 0.00007 0.00010 -0.00106
Si17 -0.00006 0.00017 -0.00042
Si18 0.00001 -0.00104 0.00069
Si19 0.00009 0.00384 -0.00261
Si20 0.00000 -0.00105 0.00329
Si21 0.00012 0.00134 0.00315
Si22 -0.00003 -0.00183 -0.00094
Si23 -0.00011 -0.00093 0.00119
Si24 -0.00003 -0.00092 -0.00241
Ni1 -0.00011 0.00038 0.00177
Ni2 0.00005 0.00059 0.00056
Ni3 0.00014 -0.00151 0.00755
Ni4 0.00004 0.00001 0.00446
Ni5 0.00008 -0.00062 -0.00081
Ni6 0.00002 0.00003 0.00423
Ni7 -0.00017 -0.00044 0.00282
Ni8 0.00195 -0.01554 -0.00593
Ni9 0.00013 0.00064 0.00057
Ni10 -0.00042 0.00062 0.00202
Ni11 -0.00519 -0.01559 -0.05765
Ni12 0.00015 0.00013 0.00285
Ni13 -0.00012 -0.00044 0.00035
Ni14 0.00007 0.00065 0.00062
Ni15 -0.00011 -0.00091 -0.00054
Ni16 0.00039 0.00006 -0.00084
Ni17 0.00002 0.00010 -0.00174
Ni18 -0.00002 0.00060 0.00069
Ni19 -0.00009 -0.00129 0.00238
Ni20 -0.00006 0.00081 -0.00363
Ni21 -0.00005 -0.00093 0.00069
Ni22 -0.00005 0.00162 -0.00062
Ni23 -0.00012 -0.00124 -0.00514
Ni24 0.00007 0.00097 -0.00353
In1 -0.00014 -0.00107 0.00040
In2 0.00019 0.00099 -0.00077
In3 0.00006 0.00040 0.00180
In4 -0.00003 0.00152 -0.00824
In5 0.00062 0.00665 0.02126
In6 -0.00005 -0.00195 0.00169
In7 0.00003 0.00108 0.00105
In8 0.00008 0.00257 0.00140
In9 -0.00009 -0.00062 -0.00053
In10 0.00009 0.00087 0.00013
In11 0.00003 0.00010 -0.00015
In12 0.00014 0.00448 0.00256
In13 0.00008 -0.00350 -0.00828
In14 0.00003 -0.00314 0.00118
In15 -0.00007 -0.00070 0.00008
In16 -0.00017 -0.00120 0.00536

Ni11 moved by -0.00051 -0.00049 -0.01498
Si1 -0.00010 0.00200 -0.00326
Si2 0.00019 -0.00223 0.00142
Si3 -0.00003 0.00035 0.00078
Si4 0.00007 -0.00079 -0.00176
Si5 -0.00019 0.00115 -0.00049
Si6 0.00004 -0.00001 0.00093
Si7 0.00017 0.00257 -0.00464
Si8 -0.00015 -0.00306 -0.00645
Si9 -0.00275 -0.02532 -0.02523
Si10 -0.00009 -0.00083 -0.00096
Si11 -0.00003 0.00114 0.00132
Si12 0.00017 0.00465 -0.00188
Si13 -0.00008 0.00044 -0.00071
Si14 0.00008 -0.00244 0.00211
Si15 -0.00002 0.00053 0.00212
Si16 0.00006 0.00007 -0.00118
Si17 -0.00004 0.00033 -0.00054
Si18 0.00000 -0.00070 0.00049
Si19 0.00009 0.00351 -0.00307
Si20 0.00000 -0.00113 0.00338
Si21 0.00013 0.00138 0.00313
Si22 -0.00004 -0.00122 -0.00022
Si23 -0.00008 -0.00110 0.00116
Si24 -0.00004 -0.00088 -0.00245
Ni1 -0.00015 -0.00133 -0.00096
Ni2 0.00005 0.00052 -0.00024
Ni3 -0.00001 0.00241 -0.00838
Ni4 0.00003 -0.00276 -0.00345
Ni5 0.00009 -0.00067 -0.00169
Ni6 0.00007 0.00022 0.00065
Ni7 -0.00017 -0.00057 0.00317
Ni8 -0.00180 0.01778 0.00348
Ni9 0.00013 0.00077 0.00074
Ni10 -0.00041 0.00074 0.00175
Ni11 0.00522 0.01392 0.06757
Ni12 0.00013 0.00013 0.00262
Ni13 -0.00012 -0.00041 0.00031
Ni14 0.00006 0.00055 0.00017
Ni15 -0.00012 -0.00087 -0.00060
Ni16 0.00039 -0.00003 -0.00078
Ni17 0.00002 -0.00007 -0.00156
Ni18 -0.00004 0.00047 0.00102
Ni19 -0.00009 -0.00098 0.00097
Ni20 -0.00006 0.00083 -0.00388
Ni21 -0.00004 -0.00031 0.00047
Ni22 -0.00007 0.00087 0.00017
Ni23 -0.00010 -0.00128 -0.00498
Ni24 0.00005 0.00009 -0.00542
In1 -0.00018 -0.00127 0.00031
In2 0.00023 0.00077 -0.00065
In3 0.00005 -0.00095 -0.00022
In4 -0.00002 0.00550 0.00150
In5 -0.00066 -0.00516 -0.02222
In6 -0.00006 -0.00199 0.00170
In7 0.00003 0.00112 0.00116
In8 0.00017 -0.00259 -0.00082
In9 -0.00009 -0.00061 -0.00058
In10 0.00008 0.00079 -0.00006
In11 0.00001 0.00005 0.00006
In12 0.00015 0.00447 0.00247
In13 0.00009 -0.00351 -0.00828
In14 0.00004 -0.00425 0.00493
In15 -0.00007 0.00040 0.00017
In16 -0.00019 -0.00119 0.00535

Ni12 moved by 0.01500 0.00000 0.00000
Si1 -0.00006 0.00268 -0.00246
Si2 0.00090 -0.00216 0.00131
Si3 -0.00013 0.00031 0.00058
Si4 0.00003 -0.00054 -0.00274
Si5 -0.00014 0.00104 -0.00155
Si6 0.00042 0.00033 0.00071
Si7 0.00182 0.00239 -0.00451
Si8 -0.00009 -0.00382 0.00245
Si9 0.00001 0.00165 0.00065
Si10 0.07450 0.00079 0.00041
Si11 -0.00083 0.00096 0.00143
Si12 0.00011 0.00080 -0.00105
Si13 -0.00013 0.00041 -0.00070
Si14 0.00009 -0.00250 0.00199
Si15 -0.00002 0.00055 0.00205
Si16 0.00012 0.00009 -0.00112
Si17 -0.00006 0.00025 -0.00048
Si18 0.00000 -0.00088 0.00060
Si19 0.00009 0.00367 -0.00284
Si20 0.00004 -0.00109 0.00334
Si21 0.00008 0.00136 0.00314
Si22 -0.00003 -0.00152 -0.00058
Si23 -0.00008 -0.00101 0.00118
Si24 0.00010 -0.00091 -0.00243
Ni1 -0.00008 -0.00049 0.00042
Ni2 0.00058 0.00055 0.00016
Ni3 0.00007 0.00045 -0.00042
Ni4 0.00000 -0.00130 0.00055
Ni5 -0.00051 -0.00064 -0.00125
Ni6 0.00002 0.00013 0.00247
Ni7 0.05386 -0.00182 0.00366
Ni8 0.00009 0.00114 -0.00134
Ni9 0.00215 0.00068 0.00062
Ni10 -0.00039 0.00067 0.00190
Ni11 -0.00009 -0.00063 0.00447
Ni12 -0.14559 0.00037 0.00107
Ni13 -0.00015 -0.00043 0.00032
Ni14 0.00006 0.00060 0.00039
Ni15 -0.00010 -0.00089 -0.00057
Ni16 0.00041 0.00001 -0.00081
Ni17 0.00002 0.00002 -0.00166
Ni18 -0.00006 0.00053 0.00086
Ni19 -0.00008 -0.00113 0.00167
Ni20 0.00012 0.00082 -0.00376
Ni21 -0.00005 -0.00061 0.00059
Ni22 -0.00006 0.00124 -0.00022
Ni23 -0.00004 -0.00126 -0.00506
Ni24 0.00006 0.00052 -0.00449
In1 -0.00035 -0.00116 0.00035
In2 0.00031 0.00087 -0.00073
In3 0.00005 -0.00030 0.00079
In4 -0.00003 0.00350 -0.00337
In5 -0.00004 0.00056 -0.00082
In6 -0.00097 -0.00191 0.00168
In7 0.01385 0.00086 0.00064
In8 0.00013 -0.00002 0.00020
In9 -0.00007 -0.00061 -0.00055
In10 0.00006 0.00083 0.00003
In11 0.00002 0.00005 -0.00003
In12 -0.00015 0.00446 0.00252
In13 0.00020 -0.00350 -0.00828
In14 0.00004 -0.00369 0.00310
In15 -0.00008 -0.00014 0.00013
In16 0.00005 -0.00120 0.00537

Ni12 moved by -0.01500 0.00000 0.00000
Si1 -0.00010 0.00270 -0.00246
Si2 -0.00052 -0.00218 0.00132
Si3 0.00006 0.00032 0.00056
Si4 0.00011 -0.00056 -0.00275
Si5 -0.00021 0.00104 -0.00155
Si6 -0.00033 0.00034 0.00069
Si7 -0.00149 0.00239 -0.00451
Si8 -0.00011 -0.00383 0.00243
Si9 0.00001 0.00166 0.00067
Si10 -0.07468 0.00078 0.00037
Si11 0.00076 0.00099 0.00146
Si12 0.00009 0.00078 -0.00104
Si13 -0.00005 0.00041 -0.00070
Si14 0.00006 -0.00250 0.00199
Si15 -0.00001 0.00055 0.00207
Si16 0.00000 0.00009 -0.00112
Si17 -0.00004 0.00025 -0.00047
Si18 0.00001 -0.00086 0.00059
Si19 0.00009 0.00367 -0.00284
Si20 -0.00004 -0.00109 0.00333
Si21 0.00017 0.00136 0.00314
Si22 -0.00004 -0.00153 -0.00058
Si23 -0.00011 -0.00102 0.00120
Si24 -0.00017 -0.00089 -0.00244
Ni1 -0.00018 -0.00049 0.00043
Ni2 -0.00048 0.00054 0.00018
Ni3 0.00006 0.00045 -0.00041
Ni4 0.00007 -0.00130 0.00054
Ni5 0.00068 -0.00064 -0.00123
Ni6 0.00008 0.00012 0.00247
Ni7 -0.05420 -0.00181 0.00368
Ni8 0.00013 0.00114 -0.00134
Ni9 -0.00189 0.00071 0.00063
Ni10 -0.00045 0.00064 0.00193
Ni11 -0.00010 -0.00063 0.00446
Ni12 0.14587 0.00034 0.00104
Ni13 -0.00009 -0.00043 0.00033
Ni14 0.00007 0.00060 0.00040
Ni15 -0.00014 -0.00090 -0.00057
Ni16 0.00037 0.00002 -0.00081
Ni17 0.00002 0.00002 -0.00165
Ni18 0.00000 0.00054 0.00085
Ni19 -0.00009 -0.00112 0.00166
Ni20 -0.00023 0.00082 -0.00376
Ni21 -0.00004 -0.00062 0.00057
Ni22 -0.00006 0.00125 -0.00022
Ni23 -0.00018 -0.00126 -0.00506
Ni24 0.00006 0.00052 -0.00449
In1 0.00003 -0.00117 0.00035
In2 0.00011 0.00090 -0.00072
In3 0.00006 -0.00029 0.00079
In4 -0.00002 0.00350 -0.00338
In5 -0.00007 0.00056 -0.00082
In6 0.00086 -0.00192 0.00166
In7 -0.01380 0.00090 0.00065
In8 0.00013 -0.00001 0.00020
In9 -0.00011 -0.00062 -0.00056
In10 0.00011 0.00083 0.00004
In11 0.00002 0.00005 -0.00003
In12 0.00044 0.00445 0.00253
In13 -0.00003 -0.00351 -0.00828
In14 0.00003 -0.00368 0.00310
In15 -0.00007 -0.00016 0.00013
In16 -0.00042 -0.00119 0.00535

Ni12 moved by 0.00000 0.01500 -0.00001
Si1 -0.00008 0.00260 -0.00259
Si2 0.00019 -0.00160 0.00119
Si3 -0.00003 0.00016 0.00111
Si4 0.00007 -0.00049 -0.00280
Si5 -0.00019 0.00104 -0.00155
Si6 0.00004 0.00045 0.00065
Si7 0.00017 0.00202 -0.00676
Si8 -0.00010 -0.00374 0.00249
Si9 0.00001 0.00163 0.00071
Si10 -0.00009 0.02657 0.01997
Si11 -0.00003 0.09099 0.00623
Si12 0.00010 0.00083 -0.00110
Si13 -0.00009 0.00046 -0.00072
Si14 0.00008 -0.00248 0.00202
Si15 -0.00002 0.00055 0.00204
Si16 0.00006 0.00012 -0.00118
Si17 -0.00005 0.00027 -0.00055
Si18 0.00001 -0.00087 0.00059
Si19 0.00009 0.00366 -0.00281
Si20 0.00000 -0.00124 0.00341
Si21 0.00013 0.00145 0.00312
Si22 -0.00004 -0.00151 -0.00060
Si23 -0.00009 -0.00103 0.00118
Si24 -0.00004 -0.00090 -0.00244
Ni1 -0.00013 -0.00051 0.00051
Ni2 0.00004 0.00051 0.00020
Ni3 0.00006 0.00042 -0.00040
Ni4 0.00004 -0.00129 0.00059
Ni5 0.00008 -0.00058 -0.00118
Ni6 0.00005 0.00020 0.00249
Ni7 -0.00016 0.03981 -0.01545
Ni8 0.00011 0.00111 -0.00127
Ni9 0.00013 0.00039 0.00056
Ni10 -0.00042 0.00300 0.00075
Ni11 -0.00009 -0.00059 0.00446
Ni12 0.00013 -0.15756 -0.00769
Ni13 -0.00012 -0.00049 0.00027
Ni14 0.00006 0.00062 0.00036
Ni15 -0.00012 -0.00085 -0.00074
Ni16 0.00039 -0.00005 -0.00077
Ni17 0.00002 0.00000 -0.00164
Ni18 -0.00003 0.00048 0.00097
Ni19 -0.00009 -0.00112 0.00161
Ni20 -0.00006 0.00080 -0.00383
Ni21 -0.00004 -0.00060 0.00055
Ni22 -0.00006 0.00123 -0.00022
Ni23 -0.00011 -0.00117 -0.00506
Ni24 0.00006 0.00050 -0.00445
In1 -0.00017 -0.00121 0.00047
In2 0.00022 0.00089 -0.00047
In3 0.00005 -0.00030 0.00079
In4 -0.00003 0.00349 -0.00342
In5 -0.00006 0.00057 -0.00083
In6 -0.00005 -0.00224 0.00096
In7 0.00002 -0.00026 0.00893
In8 0.00014 0.00000 0.00019
In9 -0.00009 -0.00059 -0.00052
In10 0.00009 0.00082 0.00005
In11 0.00002 0.00003 -0.00004
In12 0.00014 0.00395 0.00155
In13 0.00008 -0.00341 -0.00810
In14 0.00004 -0.00365 0.00313
In15 -0.00008 -0.00016 0.00011
In16 -0.00018 -0.00114 0.00495

Ni12 moved by 0.00000 -0.01500 0.00001
Si1 -0.00008 0.00278 -0.00233
Si2 0.00020 -0.00276 0.00142
Si3 -0.00004 0.00047 0.00005
Si4 0.00007 -0.00061 -0.00269
Si5 -0.00017 0.00104 -0.00154
Si6 0.00005 0.00020 0.00076
Si7 0.00017 0.00271 -0.00185
Si8 -0.00010 -0.00390 0.00239
Si9 0.00001 0.00167 0.00062
Si10 -0.00010 -0.02773 -0.02109
Si11 -0.00005 -0.08625 -0.00424
Si12 0.00009 0.00075 -0.00099
Si13 -0.00009 0.00036 -0.00069
Si14 0.00007 -0.00252 0.00195
Si15 -0.00001 0.00054 0.00208
Si16 0.00006 0.00005 -0.00106
Si17 -0.00005 0.00024 -0.00041
Si18 0.00001 -0.00086 0.00060
Si19 0.00009 0.00368 -0.00287
Si20 0.00000 -0.00095 0.00326
Si21 0.00012 0.00128 0.00316
Si22 -0.00004 -0.00153 -0.00056
Si23 -0.00010 -0.00100 0.00120
Si24 -0.00003 -0.00090 -0.00242
Ni1 -0.00013 -0.00048 0.00034
Ni2 0.00005 0.00059 0.00012
Ni3 0.00006 0.00048 -0.00043
Ni4 0.00004 -0.00131 0.00050
Ni5 0.00009 -0.00071 -0.00130
Ni6 0.00005 0.00006 0.00244
Ni7 -0.00019 -0.04091 0.02236
Ni8 0.00011 0.00116 -0.00141
Ni9 0.00013 0.00102 0.00072
Ni10 -0.00042 -0.00167 0.00309
Ni11 -0.00010 -0.00067 0.00446
Ni12 0.00015 0.15540 0.01176
Ni13 -0.00012 -0.00036 0.00039
Ni14 0.00007 0.00058 0.00044
Ni15 -0.00011 -0.00094 -0.00040
Ni16 0.00039 0.00008 -0.00085
Ni17 0.00002 0.00003 -0.00166
Ni18 -0.00003 0.00059 0.00075
Ni19 -0.00009 -0.00114 0.00172
Ni20 -0.00006 0.00084 -0.00368
Ni21 -0.00004 -0.00063 0.00062
Ni22 -0.00006 0.00126 -0.00023
Ni23 -0.00011 -0.00135 -0.00506
Ni24 0.00006 0.00055 -0.00452
In1 -0.00016 -0.00113 0.00024
In2 0.00021 0.00089 -0.00097
In3 0.00006 -0.00030 0.00079
In4 -0.00003 0.00351 -0.00333
In5 -0.00005 0.00056 -0.00080
In6 -0.00005 -0.00170 0.00237
In7 0.00004 0.00246 -0.00681
In8 0.00012 -0.00002 0.00020
In9 -0.00008 -0.00064 -0.00059
In10 0.00009 0.00084 0.00002
In11 0.00001 0.00007 -0.00002
In12 0.00015 0.00496 0.00348
In13 0.00009 -0.00361 -0.00845
In14 0.00004 -0.00372 0.00308
In15 -0.00007 -0.00015 0.00014
In16 -0.00018 -0.00126 0.00576

Ni12 moved by 0.00051 0.00049 0.01498
Si1 -0.00007 0.00275 -0.00254
Si2 0.00021 -0.00154 0.00219
Si3 -0.00004 0.00045 -0.00009
Si4 0.00007 -0.00064 -0.00292
Si5 -0.00018 0.00131 -0.00181
Si6 0.00007 0.00010 -0.00031
Si7 0.00021 0.00351 0.00190
Si8 -0.00010 -0.00389 0.00254
Si9 0.00001 0.00175 0.00064
Si10 0.00258 0.02546 0.02418
Si11 -0.00007 -0.00321 0.00243
Si12 0.00009 0.00074 -0.00102
Si13 -0.00009 0.00036 -0.00070
Si14 0.00007 -0.00247 0.00196
Si15 -0.00001 0.00054 0.00211
Si16 0.00006 0.00005 -0.00094
Si17 -0.00005 0.00016 -0.00033
Si18 0.00000 -0.00096 0.00062
Si19 0.00010 0.00367 -0.00287
Si20 -0.00001 -0.00095 0.00297
Si21 0.00013 0.00165 0.00372
Si22 -0.00004 -0.00155 -0.00054
Si23 -0.00008 -0.00100 0.00121
Si24 -0.00003 -0.00122 -0.00314
Ni1 -0.00012 -0.00043 0.00097
Ni2 0.00007 0.00130 0.00105
Ni3 0.00006 0.00036 -0.00048
Ni4 0.00004 -0.00129 0.00069
Ni5 0.00006 -0.00081 0.00041
Ni6 0.00004 0.00012 0.00276
Ni7 0.00169 -0.01722 0.00013
Ni8 0.00011 0.00119 -0.00152
Ni9 0.00020 -0.00104 0.00835
Ni10 -0.00041 0.00183 0.00586
Ni11 -0.00009 -0.00066 0.00458
Ni12 -0.00491 -0.01457 -0.05664
Ni13 -0.00012 -0.00034 0.00010
Ni14 0.00005 0.00057 0.00039
Ni15 -0.00012 -0.00110 -0.00062
Ni16 0.00039 0.00010 -0.00056
Ni17 0.00002 0.00006 -0.00168
Ni18 -0.00003 0.00064 0.00084
Ni19 -0.00009 -0.00115 0.00179
Ni20 -0.00005 0.00096 -0.00264
Ni21 -0.00005 -0.00065 0.00064
Ni22 -0.00005 0.00131 -0.00028
Ni23 -0.00010 -0.00150 -0.00596
Ni24 0.00005 0.00056 -0.00457
In1 -0.00018 -0.00102 0.00035
In2 0.00022 0.00103 -0.00077
In3 0.00005 -0.00030 0.00079
In4 -0.00002 0.00353 -0.00335
In5 -0.00006 0.00055 -0.00083
In6 -0.00010 0.00393 0.00173
In7 0.00046 0.00496 0.01729
In8 0.00013 -0.00002 0.00020
In9 -0.00009 -0.00063 -0.00051
In10 0.00010 0.00084 0.00011
In11 0.00001 0.00001 -0.00005
In12 0.00014 0.00180 0.00150
In13 0.00008 -0.00368 -0.00909
In14 0.00004 -0.00368 0.00308
In15 -0.00008 -0.00015 0.00013
In16 -0.00017 -0.00047 0.00654

Ni12 moved by -0.00051 -0.00049 -0.01498
Si1 -0.00008 0.00262 -0.00239
Si2 0.00018 -0.00275 0.00051
Si3 -0.00003 0.00019 0.00122
Si4 0.00008 -0.00045 -0.00258
Si5 -0.00018 0.00076 -0.00130
Si6 0.00002 0.00055 0.00168
Si7 0.00012 0.00056 -0.00969
Si8 -0.00011 -0.00375 0.00234
Si9 0.00001 0.00156 0.00068
Si10 -0.00255 -0.02603 -0.02613
Si11 -0.00001 0.00542 0.00074
Si12 0.00010 0.00083 -0.00107
Si13 -0.00009 0.00047 -0.00071
Si14 0.00008 -0.00253 0.00201
Si15 -0.00002 0.00056 0.00201
Si16 0.00006 0.00013 -0.00131
Si17 -0.00005 0.00035 -0.00062
Si18 0.00002 -0.00077 0.00056
Si19 0.00009 0.00367 -0.00282
Si20 0.00001 -0.00124 0.00370
Si21 0.00012 0.00108 0.00255
Si22 -0.00003 -0.00150 -0.00061
Si23 -0.00011 -0.00103 0.00117
Si24 -0.00004 -0.00060 -0.00173
Ni1 -0.00014 -0.00055 -0.00011
Ni2 0.00003 -0.00022 -0.00068
Ni3 0.00007 0.00054 -0.00036
Ni4 0.00004 -0.00132 0.00042
Ni5 0.00011 -0.00047 -0.00285
Ni6 0.00005 0.00013 0.00218
Ni7 -0.00195 0.01619 0.00560
Ni8 0.00011 0.00108 -0.00116
Ni9 0.00006 0.00244 -0.00706
Ni10 -0.00042 -0.00034 -0.00198
Ni11 -0.00010 -0.00060 0.00435
Ni12 0.00496 0.01511 0.06117
Ni13 -0.00013 -0.00051 0.00058
Ni14 0.00008 0.00063 0.00041
Ni15 -0.00012 -0.00069 -0.00052
Ni16 0.00039 -0.00006 -0.00107
Ni17 0.00002 -0.00002 -0.00162
Ni18 -0.00003 0.00043 0.00087
Ni19 -0.00009 -0.00111 0.00155
Ni20 -0.00006 0.00067 -0.00486
Ni21 -0.00004 -0.00058 0.00052
Ni22 -0.00007 0.00117 -0.00016
Ni23 -0.00012 -0.00101 -0.00410
Ni24 0.00006 0.00048 -0.00441
In1 -0.00015 -0.00131 0.00036
In2 0.00020 0.00075 -0.00066
In3 0.00006 -0.00029 0.00078
In4 -0.00003 0.00346 -0.00341
In5 -0.00006 0.00058 -0.00081
In6 -0.00001 -0.00782 0.00151
In7 -0.00047 -0.00316 -0.01577
In8 0.00013 0.00000 0.00020
In9 -0.00008 -0.00060 -0.00060
In10 0.00008 0.00082 -0.00004
In11 0.00003 0.00009 -0.00002
In12 0.00014 0.00709 0.00362
In13 0.00008 -0.00331 -0.00745
In14 0.00004 -0.00369 0.00313
In15 -0.00007 -0.00016 0.00013
In16 -0.00019 -0.00194 0.00414

Ni13 moved by 0.01500 0.00000 0.00000
Si1 -0.00007 0.00269 -0.00246
Si2 0.00019 -0.00219 0.00132
Si3 -0.00003 0.00031 0.00058
Si4 0.00006 -0.00055 -0.00275
Si5 -0.00018 0.00104 -0.00155
Si6 0.00005 0.00033 0.00071
Si7 0.00018 0.00248 -0.00454
Si8 -0.00011 -0.00382 0.00244
Si9 0.00001 0.00165 0.00067
Si10 -0.00011 -0.00075 -0.00101
Si11 -0.00003 0.00116 0.00137
Si12 0.00010 0.00078 -0.00104
Si13 0.03187 0.00051 0.00044
Si14 0.00012 -0.00251 0.00200
Si15 -0.00001 0.00055 0.00207
Si16 -0.00629 0.00026 -0.00115
Si17 0.07940 -0.00129 -0.00184
Si18 0.00102 -0.00086 0.00057
Si19 0.00008 0.00367 -0.00284
Si20 0.00074 -0.00108 0.00333
Si21 0.00191 0.00136 0.00313
Si22 -0.00006 -0.00153 -0.00059
Si23 -0.00009 -0.00101 0.00120
Si24 -0.00004 -0.00089 -0.00242
Ni1 -0.00014 -0.00049 0.00043
Ni2 0.00006 0.00056 0.00016
Ni3 0.00006 0.00045 -0.00041
Ni4 0.00003 -0.00129 0.00054
Ni5 0.00008 -0.00064 -0.00125
Ni6 0.00005 0.00012 0.00247
Ni7 -0.00018 -0.00050 0.00299
Ni8 0.00013 0.00114 -0.00134
Ni9 0.00012 0.00070 0.00065
Ni10 -0.00041 0.00067 0.00190
Ni11 -0.00009 -0.00063 0.00446
Ni12 0.00011 0.00013 0.00274
Ni13 -0.12870 -0.00040 0.00165
Ni14 -0.00022 0.00060 0.00037
Ni15 -0.00996 -0.00094 -0.00067
Ni16 -0.01319 0.00012 -0.00104
Ni17 0.00021 0.00001 -0.00164
Ni18 0.04870 0.00175 0.00009
Ni19 -0.00009 -0.00113 0.00167
Ni20 -0.00072 0.00083 -0.00375
Ni21 0.00014 -0.00061 0.00057
Ni22 -0.00001 0.00124 -0.00022
Ni23 0.00052 -0.00127 -0.00507
Ni24 0.00009 0.00052 -0.00448
In1 -0.00017 -0.00117 0.00036
In2 0.00023 0.00089 -0.00072
In3 0.00008 -0.00029 0.00079
In4 -0.00003 0.00349 -0.00338
In5 -0.00006 0.00056 -0.00082
In6 -0.00006 -0.00197 0.00170
In7 0.00003 0.00110 0.00110
In8 0.00013 -0.00001 0.00020
In9 0.00011 -0.00061 -0.00057
In10 -0.00564 0.00080 0.00010
In11 0.00002 0.00005 -0.00003
In12 0.00015 0.00448 0.00251
In13 0.00011 -0.00351 -0.00826
In14 0.00001 -0.00368 0.00311
In15 -0.00008 -0.00016 0.00012
In16 -0.00014 -0.00120 0.00536

Ni13 moved by -0.01500 0.00000 0.00000
Si1 -0.00009 0.00269 -0.00246
Si2 0.00020 -0.00218 0.00133
Si3 -0.00004 0.00032 0.00057
Si4 0.00008 -0.00055 -0.00274
Si5 -0.00017 0.00104 -0.00155
Si6 0.00004 0.00032 0.00070
Si7 0.00016 0.00247 -0.00454
Si8 -0.00010 -0.00383 0.00244
Si9 0.00001 0.00165 0.00066
Si10 -0.00008 -0.00074 -0.00100
Si11 -0.00004 0.00116 0.00137
Si12 0.00009 0.00080 -0.00105
Si13 -0.03205 0.00051 0.00055
Si14 0.00003 -0.00249 0.00200
Si15 -0.00002 0.00054 0.00205
Si16 0.00642 0.00030 -0.00117
Si17 -0.07950 -0.00135 -0.00192
Si18 -0.00100 -0.00088 0.00058
Si19 0.00010 0.00366 -0.00283
Si20 -0.00074 -0.00106 0.00332
Si21 -0.00166 0.00136 0.00312
Si22 -0.00001 -0.00152 -0.00057
Si23 -0.00010 -0.00102 0.00119
Si24 -0.00003 -0.00090 -0.00245
Ni1 -0.00012 -0.00049 0.00042
Ni2 0.00004 0.00056 0.00017
Ni3 0.00007 0.00045 -0.00042
Ni4 0.00004 -0.00131 0.00055
Ni5 0.00009 -0.00064 -0.00125
Ni6 0.00004 0.00013 0.00246
Ni7 -0.00016 -0.00051 0.00299
Ni8 0.00008 0.00113 -0.00134
Ni9 0.00014 0.00071 0.00065
Ni10 -0.00043 0.00068 0.00189
Ni11 -0.00010 -0.00063 0.00447
Ni12 0.00017 0.00012 0.00273
Ni13 0.12846 -0.00042 0.00166
Ni14 0.00035 0.00060 0.00040
Ni15 0.00973 -0.00093 -0.00068
Ni16 0.01397 0.00013 -0.00105
Ni17 -0.00017 0.00001 -0.00166
Ni18 -0.04876 0.00178 0.00008
Ni19 -0.00009 -0.00112 0.00164
Ni20 0.00061 0.00081 -0.00374
Ni21 -0.00022 -0.00062 0.00058
Ni22 -0.00012 0.00125 -0.00023
Ni23 -0.00074 -0.00127 -0.00506
Ni24 0.00003 0.00052 -0.00449
In1 -0.00015 -0.00116 0.00036
In2 0.00020 0.00088 -0.00072
In3 0.00002 -0.00030 0.00079
In4 -0.00002 0.00350 -0.00338
In5 -0.00006 0.00056 -0.00082
In6 -0.00005 -0.00197 0.00170
In7 0.00002 0.00110 0.00111
In8 0.00014 -0.00002 0.00020
In9 -0.00029 -0.00060 -0.00056
In10 0.00581 0.00078 0.00011
In11 0.00002 0.00005 -0.00003
In12 0.00014 0.00447 0.00252
In13 0.00006 -0.00350 -0.00827
In14 0.00006 -0.00369 0.00310
In15 -0.00007 -0.00015 0.00013
In16 -0.00022 -0.00120 0.00536

Ni13 moved by 0.00000 0.01500 -0.00001
Si1 -0.00008 0.00271 -0.00247
Si2 0.00019 -0.00223 0.00137
Si3 -0.00004 0.00035 0.00053
Si4 0.00007 -0.00059 -0.00273
Si5 -0.00017 0.00104 -0.00151
Si6 0.00005 0.00025 0.00073
Si7 0.00016 0.00253 -0.00450
Si8 -0.00010 -0.00384 0.00244
Si9 0.00001 0.00165 0.00070
Si10 -0.00009 -0.00074 -0.00105
Si11 -0.00004 0.00119 0.00129
Si12 0.00010 0.00079 -0.00103
Si13 -0.00010 0.00282 0.00384
Si14 0.00008 -0.00256 0.00193
Si15 -0.00001 0.00067 0.00147
Si16 0.00007 0.08055 -0.00036
Si17 -0.00003 0.02980 0.01713
Si18 0.00000 -0.00010 0.00040
Si19 0.00010 0.00368 -0.00272
Si20 0.00000 -0.00145 0.00245
Si21 0.00013 0.00285 0.00326
Si22 -0.00004 -0.00142 -0.00070
Si23 -0.00009 -0.00110 0.00122
Si24 -0.00003 -0.00133 -0.00410
Ni1 -0.00013 -0.00052 0.00046
Ni2 0.00005 0.00063 0.00007
Ni3 0.00006 0.00044 -0.00040
Ni4 0.00004 -0.00128 0.00051
Ni5 0.00008 -0.00063 -0.00127
Ni6 0.00005 0.00014 0.00242
Ni7 -0.00017 -0.00054 0.00316
Ni8 0.00011 0.00116 -0.00136
Ni9 0.00013 0.00069 0.00062
Ni10 -0.00042 0.00068 0.00191
Ni11 -0.00010 -0.00060 0.00445
Ni12 0.00014 0.00007 0.00282
Ni13 -0.00015 -0.16153 0.01994
Ni14 0.00006 0.00116 0.00076
Ni15 -0.00012 0.00481 0.01174
Ni16 0.00040 0.00556 -0.02712
Ni17 0.00002 -0.00013 -0.00080
Ni18 -0.00003 0.03649 -0.01834
Ni19 -0.00009 -0.00112 0.00169
Ni20 -0.00006 -0.00064 -0.00360
Ni21 -0.00005 -0.00064 0.00044
Ni22 -0.00006 0.00132 0.00003
Ni23 -0.00011 -0.00126 -0.00417
Ni24 0.00005 0.00053 -0.00445
In1 -0.00016 -0.00120 0.00040
In2 0.00021 0.00092 -0.00073
In3 0.00005 -0.00030 0.00082
In4 -0.00003 0.00349 -0.00334
In5 -0.00006 0.00055 -0.00080
In6 -0.00006 -0.00185 0.00160
In7 0.00002 0.00114 0.00107
In8 0.00013 0.00001 0.00020
In9 -0.00008 -0.00083 -0.00147
In10 0.00009 0.00201 -0.00801
In11 0.00002 0.00003 -0.00003
In12 0.00015 0.00435 0.00255
In13 0.00008 -0.00341 -0.00826
In14 0.00004 -0.00367 0.00306
In15 -0.00007 -0.00019 0.00015
In16 -0.00019 -0.00136 0.00571

Ni13 moved by 0.00000 -0.01500 0.00001
Si1 -0.00008 0.00267 -0.00245
Si2 0.00020 -0.00215 0.00128
Si3 -0.00003 0.00028 0.00062
Si4 0.00007 -0.00051 -0.00276
Si5 -0.00019 0.00104 -0.00159
Si6 0.00005 0.00040 0.00069
Si7 0.00017 0.00242 -0.00457
Si8 -0.00010 -0.00381 0.00245
Si9 0.00001 0.00165 0.00063
Si10 -0.00010 -0.00075 -0.00096
Si11 -0.00003 0.00113 0.00146
Si12 0.00009 0.00079 -0.00106
Si13 -0.00007 -0.00196 -0.00550
Si14 0.00007 -0.00244 0.00204
Si15 -0.00002 0.00042 0.00267
Si16 0.00005 -0.08169 -0.00124
Si17 -0.00007 -0.02940 -0.01863
Si18 0.00001 -0.00162 0.00078
Si19 0.00009 0.00365 -0.00296
Si20 0.00000 -0.00069 0.00430
Si21 0.00012 -0.00014 0.00300
Si22 -0.00003 -0.00163 -0.00046
Si23 -0.00010 -0.00093 0.00117
Si24 -0.00004 -0.00046 -0.00079
Ni1 -0.00013 -0.00046 0.00039
Ni2 0.00005 0.00049 0.00027
Ni3 0.00006 0.00046 -0.00043
Ni4 0.00004 -0.00132 0.00057
Ni5 0.00009 -0.00065 -0.00123
Ni6 0.00004 0.00011 0.00251
Ni7 -0.00017 -0.00047 0.00282
Ni8 0.00011 0.00111 -0.00132
Ni9 0.00013 0.00072 0.00069
Ni10 -0.00042 0.00067 0.00187
Ni11 -0.00009 -0.00066 0.00448
Ni12 0.00014 0.00019 0.00265
Ni13 -0.00010 0.16172 -0.01908
Ni14 0.00007 0.00004 0.00002
Ni15 -0.00011 -0.00640 -0.01235
Ni16 0.00038 -0.00539 0.02586
Ni17 0.00002 0.00017 -0.00253
Ni18 -0.00003 -0.03531 0.01903
Ni19 -0.00009 -0.00113 0.00162
Ni20 -0.00006 0.00224 -0.00392
Ni21 -0.00004 -0.00057 0.00073
Ni22 -0.00006 0.00117 -0.00048
Ni23 -0.00011 -0.00129 -0.00591
Ni24 0.00006 0.00052 -0.00453
In1 -0.00016 -0.00113 0.00032
In2 0.00022 0.00084 -0.00071
In3 0.00005 -0.00029 0.00076
In4 -0.00002 0.00351 -0.00342
In5 -0.00006 0.00057 -0.00083
In6 -0.00005 -0.00210 0.00178
In7 0.00002 0.00106 0.00114
In8 0.00013 -0.00003 0.00021
In9 -0.00010 -0.00037 0.00028
In10 0.00009 -0.00049 0.00824
In11 0.00002 0.00007 -0.00004
In12 0.00014 0.00460 0.00248
In13 0.00009 -0.00360 -0.00830
In14 0.00003 -0.00369 0.00315
In15 -0.00008 -0.00012 0.00011
In16 -0.00018 -0.00104 0.00501

Ni13 moved by 0.00051 0.00049 0.01498
Si1 -0.00007 0.00267 -0.00242
Si2 0.00019 -0.00212 0.00118
Si3 -0.00003 0.00024 0.00052
Si4 0.00007 -0.00050 -0.00278
Si5 -0.00017 0.00103 -0.00155
Si6 0.00004 0.00038 0.00072
Si7 0.00018 0.00243 -0.00466
Si8 -0.00011 -0.00383 0.00241
Si9 0.00001 0.00166 0.00060
Si10 -0.00010 -0.00069 -0.00083
Si11 -0.00003 0.00099 0.00139
Si12 0.00009 0.00082 -0.00101
Si13 0.00103 -0.00087 0.02285
Si14 0.00007 -0.00298 0.00097
Si15 -0.00001 0.00099 0.00132
Si16 -0.00015 0.00347 0.00623
Si17 0.00258 0.02405 0.01893
Si18 0.00004 -0.00092 -0.00160
Si19 0.00009 0.00386 -0.00340
Si20 0.00003 -0.00054 0.00522
Si21 0.00018 0.00133 0.00511
Si22 -0.00004 -0.00141 -0.00093
Si23 -0.00009 -0.00105 0.00118
Si24 -0.00004 -0.00141 -0.00098
Ni1 -0.00013 -0.00045 0.00035
Ni2 0.00004 0.00041 0.00031
Ni3 0.00005 0.00053 -0.00044
Ni4 0.00004 -0.00137 0.00060
Ni5 0.00009 -0.00062 -0.00127
Ni6 0.00005 0.00009 0.00248
Ni7 -0.00018 -0.00038 0.00277
Ni8 0.00011 0.00110 -0.00143
Ni9 0.00013 0.00083 0.00081
Ni10 -0.00042 0.00055 0.00195
Ni11 -0.00008 -0.00069 0.00448
Ni12 0.00013 0.00007 0.00249
Ni13 -0.00439 0.01385 -0.14912
Ni14 0.00005 0.00098 0.00389
Ni15 -0.00046 0.00727 0.01978
Ni16 -0.00009 -0.02209 0.04746
Ni17 0.00003 0.00100 -0.00288
Ni18 0.00159 -0.01965 -0.00590
Ni19 -0.00008 -0.00129 0.00205
Ni20 -0.00008 0.00069 -0.01141
Ni21 -0.00003 -0.00072 0.00052
Ni22 -0.00006 0.00123 0.00044
Ni23 -0.00009 -0.00131 -0.00392
Ni24 0.00005 0.00065 -0.00411
In1 -0.00016 -0.00108 0.00031
In2 0.00021 0.00080 -0.00070
In3 0.00005 -0.00034 0.00069
In4 -0.00003 0.00347 -0.00335
In5 -0.00006 0.00061 -0.00086
In6 -0.00005 -0.00208 0.00188
In7 0.00002 0.00108 0.00114
In8 0.00013 -0.00007 0.00022
In9 -0.00007 -0.00311 0.00221
In10 -0.00011 -0.00388 0.03735
In11 0.00002 0.00015 -0.00004
In12 0.00014 0.00416 0.00275
In13 0.00009 -0.00294 -0.00833
In14 0.00004 -0.00368 0.00307
In15 -0.00008 -0.00003 0.00016
In16 -0.00019 -0.00135 0.00513

Ni13 moved by -0.00051 -0.00049 -0.01498
Si1 -0.00008 0.00271 -0.00251
Si2 0.00020 -0.00225 0.00147
Si3 -0.00004 0.00038 0.00063
Si4 0.00007 -0.00060 -0.00271
Si5 -0.00018 0.00105 -0.00154
Si6 0.00005 0.00027 0.00069
Si7 0.00015 0.00251 -0.00441
Si8 -0.00010 -0.00382 0.00247
Si9 0.00000 0.00165 0.00073
Si10 -0.00009 -0.00080 -0.00117
Si11 -0.00004 0.00133 0.00138
Si12 0.00010 0.00075 -0.00108
Si13 -0.00105 0.00189 -0.02322
Si14 0.00008 -0.00201 0.00304
Si15 -0.00002 0.00010 0.00277
Si16 0.00027 -0.00316 -0.00875
Si17 -0.00289 -0.02415 -0.02007
Si18 -0.00002 -0.00078 0.00280
Si19 0.00010 0.00345 -0.00228
Si20 -0.00002 -0.00155 0.00160
Si21 0.00007 0.00137 0.00129
Si22 -0.00004 -0.00163 -0.00024
Si23 -0.00010 -0.00099 0.00120
Si24 -0.00004 -0.00042 -0.00393
Ni1 -0.00013 -0.00053 0.00049
Ni2 0.00006 0.00071 0.00004
Ni3 0.00007 0.00037 -0.00039
Ni4 0.00003 -0.00124 0.00049
Ni5 0.00008 -0.00066 -0.00124
Ni6 0.00005 0.00016 0.00244
Ni7 -0.00016 -0.00064 0.00320
Ni8 0.00011 0.00116 -0.00124
Ni9 0.00013 0.00058 0.00051
Ni10 -0.00042 0.00080 0.00182
Ni11 -0.00011 -0.00057 0.00444
Ni12 0.00015 0.00019 0.00296
Ni13 0.00433 -0.01441 0.14834
Ni14 0.00008 0.00020 -0.00321
Ni15 0.00021 -0.00802 -0.01950
Ni16 0.00083 0.02071 -0.04659
Ni17 0.00001 -0.00099 -0.00033
Ni18 -0.00173 0.02072 0.00780
Ni19 -0.00010 -0.00096 0.00126
Ni20 -0.00003 0.00089 0.00364
Ni21 -0.00006 -0.00049 0.00062
Ni22 -0.00006 0.00126 -0.00093
Ni23 -0.00012 -0.00132 -0.00620
Ni24 0.00006 0.00040 -0.00485
In1 -0.00016 -0.00125 0.00041
In2 0.00022 0.00097 -0.00073
In3 0.00005 -0.00025 0.00089
In4 -0.00002 0.00352 -0.00340
In5 -0.00005 0.00052 -0.00077
In6 -0.00006 -0.00188 0.00151
In7 0.00003 0.00112 0.00108
In8 0.00013 0.00004 0.00018
In9 -0.00011 0.00176 -0.00351
In10 0.00030 0.00614 -0.04025
In11 0.00002 -0.00004 -0.00002
In12 0.00014 0.00479 0.00230
In13 0.00008 -0.00407 -0.00822
In14 0.00004 -0.00369 0.00314
In15 -0.00007 -0.00028 0.00009
In16 -0.00018 -0.00102 0.00556

Ni14 moved by 0.01500 0.00000 0.00000
Si1 -0.00008 0.00269 -0.00246
Si2 0.00021 -0.00220 0.00133
Si3 -0.00005 0.00032 0.00057
Si4 0.00007 -0.00055 -0.00274
Si5 -0.00018 0.00105 -0.00154
Si6 0.00005 0.00033 0.00071
Si7 0.00016 0.00248 -0.00453
Si8 -0.00010 -0.00383 0.00244
Si9 0.00002 0.00165 0.00066
Si10 -0.00009 -0.00074 -0.00101
Si11 -0.00004 0.00116 0.00138
Si12 0.00009 0.00079 -0.00105
Si13 -0.00002 0.00041 -0.00072
Si14 0.03221 -0.00260 0.00079
Si15 -0.00627 0.00035 0.00211
Si16 0.00008 0.00009 -0.00112
Si17 0.00098 0.00026 -0.00046
Si18 0.07920 0.00073 0.00202
Si19 0.00079 0.00366 -0.00284
Si20 0.00005 -0.00109 0.00334
Si21 0.00010 0.00137 0.00313
Si22 0.00180 -0.00152 -0.00055
Si23 -0.00011 -0.00102 0.00121
Si24 -0.00006 -0.00090 -0.00244
Ni1 -0.00012 -0.00049 0.00042
Ni2 0.00004 0.00056 0.00017
Ni3 0.00007 0.00045 -0.00041
Ni4 0.00005 -0.00131 0.00054
Ni5 0.00008 -0.00064 -0.00124
Ni6 0.00005 0.00013 0.00246
Ni7 -0.00015 -0.00051 0.00299
Ni8 0.00008 0.00113 -0.00133
Ni9 0.00011 0.00070 0.00065
Ni10 -0.00042 0.00068 0.00189
Ni11 -0.00010 -0.00062 0.00447
Ni12 0.00013 0.00013 0.00272
Ni13 -0.00041 -0.00043 0.00034
Ni14 -0.12839 0.00057 -0.00097
Ni15 0.00003 -0.00089 -0.00057
Ni16 0.00048 0.00002 -0.00080
Ni17 0.04858 -0.00122 -0.00088
Ni18 0.00014 0.00054 0.00086
Ni19 -0.00082 -0.00112 0.00164
Ni20 -0.00008 0.00081 -0.00373
Ni21 -0.00984 -0.00058 0.00069
Ni22 -0.01374 0.00113 0.00002
Ni23 -0.00007 -0.00126 -0.00505
Ni24 0.00068 0.00052 -0.00449
In1 -0.00015 -0.00117 0.00036
In2 0.00021 0.00088 -0.00072
In3 0.00011 -0.00029 0.00078
In4 0.00003 0.00350 -0.00338
In5 -0.00007 0.00057 -0.00081
In6 -0.00004 -0.00196 0.00169
In7 0.00002 0.00110 0.00112
In8 0.00010 -0.00001 0.00019
In9 -0.00577 -0.00058 -0.00064
In10 0.00026 0.00082 0.00004
In11 0.00004 0.00006 -0.00003
In12 0.00012 0.00446 0.00251
In13 0.00010 -0.00350 -0.00828
In14 0.00005 -0.00369 0.00310
In15 -0.00004 -0.00016 0.00011
In16 -0.00018 -0.00120 0.00535

Ni14 moved by -0.01500 0.00000 0.00000
Si1 -0.00008 0.00269 -0.00246
Si2 0.00018 -0.00218 0.00132
Si3 -0.00002 0.00031 0.00058
Si4 0.00007 -0.00055 -0.00275
Si5 -0.00018 0.00103 -0.00155
Si6 0.00004 0.00033 0.00071
Si7 0.00017 0.00247 -0.00454
Si8 -0.00011 -0.00382 0.00244
Si9 0.00000 0.00165 0.00067
Si10 -0.00009 -0.00075 -0.00100
Si11 -0.00003 0.00116 0.00136
Si12 0.00010 0.00078 -0.00104
Si13 -0.00015 0.00041 -0.00070
Si14 -0.03206 -0.00262 0.00081
Si15 0.00624 0.00038 0.00209
Si16 0.00004 0.00009 -0.00112
Si17 -0.00108 0.00024 -0.00045
Si18 -0.07919 0.00066 0.00196
Si19 -0.00060 0.00366 -0.00284
Si20 -0.00005 -0.00108 0.00333
Si21 0.00015 0.00136 0.00315
Si22 -0.00187 -0.00152 -0.00058
Si23 -0.00008 -0.00102 0.00118
Si24 -0.00002 -0.00089 -0.00243
Ni1 -0.00014 -0.00049 0.00043
Ni2 0.00005 0.00056 0.00016
Ni3 0.00006 0.00045 -0.00042
Ni4 0.00003 -0.00130 0.00055
Ni5 0.00009 -0.00064 -0.00125
Ni6 0.00005 0.00012 0.00247
Ni7 -0.00019 -0.00050 0.00299
Ni8 0.00014 0.00114 -0.00135
Ni9 0.00015 0.00071 0.00065
Ni10 -0.00042 0.00067 0.00190
Ni11 -0.00009 -0.00064 0.00446
Ni12 0.00015 0.00013 0.00275
Ni13 0.00017 -0.00042 0.00035
Ni14 0.12851 0.00059 -0.00089
Ni15 -0.00026 -0.00090 -0.00056
Ni16 0.00030 0.00002 -0.00082
Ni17 -0.04854 -0.00118 -0.00089
Ni18 -0.00020 0.00054 0.00084
Ni19 0.00065 -0.00114 0.00168
Ni20 -0.00003 0.00082 -0.00375
Ni21 0.00976 -0.00057 0.00068
Ni22 0.01362 0.00114 0.00000
Ni23 -0.00015 -0.00126 -0.00507
Ni24 -0.00057 0.00054 -0.00448
In1 -0.00017 -0.00116 0.00036
In2 0.00022 0.00088 -0.00071
In3 0.00000 -0.00030 0.00078
In4 -0.00008 0.00350 -0.00338
In5 -0.00005 0.00056 -0.00082
In6 -0.00007 -0.00197 0.00170
In7 0.00003 0.00111 0.00109
In8 0.00016 -0.00001 0.00020
In9 0.00559 -0.00058 -0.00063
In10 -0.00009 0.00082 0.00005
In11 -0.00001 0.00005 -0.00003
In12 0.00016 0.00448 0.00252
In13 0.00007 -0.00352 -0.00828
In14 0.00002 -0.00369 0.00310
In15 -0.00011 -0.00015 0.00013
In16 -0.00018 -0.00120 0.00536

Ni14 moved by 0.00000 0.01500 -0.00001
Si1 -0.00008 0.00265 -0.00237
Si2 0.00020 -0.00217 0.00128
Si3 -0.00004 0.00028 0.00059
Si4 0.00007 -0.00054 -0.00277
Si5 -0.00018 0.00102 -0.00153
Si6 0.00005 0.00034 0.00072
Si7 0.00017 0.00245 -0.00454
Si8 -0.00011 -0.00375 0.00243
Si9 0.00001 0.00163 0.00066
Si10 -0.00009 -0.00074 -0.00099
Si11 -0.00004 0.00114 0.00140
Si12 0.00010 0.00080 -0.00113
Si13 -0.00008 0.00033 -0.00073
Si14 0.00006 0.00015 0.00695
Si15 0.00000 0.08233 0.00214
Si16 0.00006 0.00027 -0.00182
Si17 -0.00005 0.00106 -0.00057
Si18 0.00002 0.02873 0.01879
Si19 0.00010 0.00311 -0.00382
Si20 0.00000 -0.00110 0.00334
Si21 0.00013 0.00148 0.00305
Si22 -0.00004 -0.00004 -0.00030
Si23 -0.00009 -0.00135 -0.00029
Si24 -0.00004 -0.00096 -0.00247
Ni1 -0.00013 -0.00039 0.00035
Ni2 0.00005 0.00053 0.00021
Ni3 0.00006 0.00040 -0.00045
Ni4 0.00004 -0.00128 0.00056
Ni5 0.00008 -0.00064 -0.00128
Ni6 0.00005 0.00013 0.00247
Ni7 -0.00018 -0.00049 0.00300
Ni8 0.00011 0.00104 -0.00124
Ni9 0.00013 0.00070 0.00069
Ni10 -0.00042 0.00069 0.00188
Ni11 -0.00009 -0.00062 0.00451
Ni12 0.00014 0.00015 0.00271
Ni13 -0.00012 0.00014 0.00071
Ni14 0.00003 -0.16209 0.02015
Ni15 -0.00011 -0.00092 -0.00074
Ni16 0.00039 0.00005 -0.00046
Ni17 0.00002 0.03569 -0.01998
Ni18 -0.00003 0.00041 0.00172
Ni19 -0.00008 -0.00244 0.00158
Ni20 -0.00006 0.00083 -0.00368
Ni21 -0.00004 0.00495 0.01252
Ni22 -0.00006 0.00670 -0.02704
Ni23 -0.00011 -0.00127 -0.00501
Ni24 0.00006 0.00055 -0.00366
In1 -0.00016 -0.00115 0.00034
In2 0.00022 0.00087 -0.00070
In3 0.00005 -0.00055 0.00094
In4 -0.00003 0.00363 -0.00347
In5 -0.00006 0.00062 -0.00084
In6 -0.00006 -0.00198 0.00171
In7 0.00003 0.00108 0.00112
In8 0.00014 -0.00002 0.00019
In9 -0.00008 0.00076 -0.00890
In10 0.00010 0.00050 -0.00074
In11 0.00001 0.00001 -0.00016
In12 0.00015 0.00450 0.00250
In13 0.00008 -0.00354 -0.00828
In14 0.00004 -0.00363 0.00306
In15 -0.00007 0.00011 0.00033
In16 -0.00018 -0.00118 0.00536

Ni14 moved by 0.00000 -0.01500 0.00001
Si1 -0.00008 0.00273 -0.00256
Si2 0.00019 -0.00221 0.00137
Si3 -0.00003 0.00035 0.00056
Si4 0.00007 -0.00056 -0.00272
Si5 -0.00018 0.00106 -0.00157
Si6 0.00004 0.00032 0.00069
Si7 0.00016 0.00250 -0.00454
Si8 -0.00010 -0.00390 0.00244
Si9 0.00001 0.00167 0.00067
Si10 -0.00010 -0.00075 -0.00102
Si11 -0.00003 0.00117 0.00134
Si12 0.00009 0.00078 -0.00096
Si13 -0.00009 0.00049 -0.00067
Si14 0.00009 -0.00518 -0.00273
Si15 -0.00003 -0.07990 0.00133
Si16 0.00007 -0.00009 -0.00045
Si17 -0.00006 -0.00058 -0.00038
Si18 -0.00001 -0.03035 -0.01703
Si19 0.00009 0.00419 -0.00194
Si20 0.00000 -0.00108 0.00333
Si21 0.00012 0.00125 0.00323
Si22 -0.00004 -0.00299 -0.00083
Si23 -0.00010 -0.00070 0.00270
Si24 -0.00003 -0.00083 -0.00240
Ni1 -0.00013 -0.00060 0.00050
Ni2 0.00005 0.00059 0.00012
Ni3 0.00006 0.00050 -0.00038
Ni4 0.00004 -0.00133 0.00053
Ni5 0.00009 -0.00065 -0.00121
Ni6 0.00005 0.00012 0.00245
Ni7 -0.00017 -0.00053 0.00299
Ni8 0.00011 0.00124 -0.00144
Ni9 0.00013 0.00070 0.00061
Ni10 -0.00042 0.00066 0.00191
Ni11 -0.00009 -0.00064 0.00442
Ni12 0.00014 0.00011 0.00276
Ni13 -0.00012 -0.00099 -0.00003
Ni14 0.00011 0.16221 -0.01954
Ni15 -0.00011 -0.00087 -0.00040
Ni16 0.00039 -0.00002 -0.00115
Ni17 0.00002 -0.03576 0.01770
Ni18 -0.00003 0.00065 0.00003
Ni19 -0.00009 0.00021 0.00175
Ni20 -0.00005 0.00081 -0.00382
Ni21 -0.00004 -0.00639 -0.01190
Ni22 -0.00006 -0.00435 0.02623
Ni23 -0.00010 -0.00126 -0.00510
Ni24 0.00006 0.00052 -0.00535
In1 -0.00016 -0.00119 0.00037
In2 0.00021 0.00090 -0.00075
In3 0.00006 -0.00005 0.00064
In4 -0.00003 0.00338 -0.00329
In5 -0.00005 0.00050 -0.00079
In6 -0.00005 -0.00195 0.00168
In7 0.00003 0.00111 0.00109
In8 0.00012 -0.00001 0.00020
In9 -0.00009 -0.00185 0.00764
In10 0.00008 0.00113 0.00088
In11 0.00002 0.00010 0.00010
In12 0.00014 0.00445 0.00253
In13 0.00009 -0.00348 -0.00828
In14 0.00004 -0.00375 0.00314
In15 -0.00007 -0.00041 -0.00008
In16 -0.00018 -0.00122 0.00535

Ni14 moved by 0.00051 0.00049 0.01498
Si1 -0.00008 0.00280 -0.00255
Si2 0.00018 -0.00226 0.00142
Si3 -0.00003 0.00040 0.00054
Si4 0.00008 -0.00062 -0.00283
Si5 -0.00019 0.00105 -0.00168
Si6 0.00004 0.00029 0.00074
Si7 0.00016 0.00253 -0.00456
Si8 -0.00010 -0.00390 0.00237
Si9 0.00000 0.00176 0.00069
Si10 -0.00009 -0.00077 -0.00104
Si11 -0.00002 0.00120 0.00132
Si12 0.00009 0.00062 -0.00128
Si13 -0.00008 -0.00018 -0.00189
Si14 0.00108 -0.00379 0.02482
Si15 -0.00023 0.00372 0.01025
Si16 0.00007 0.00058 -0.00190
Si17 -0.00002 0.00013 -0.00295
Si18 0.00286 0.02352 0.02039
Si19 0.00012 0.00386 -0.00068
Si20 0.00000 -0.00081 0.00293
Si21 0.00012 0.00145 0.00261
Si22 0.00002 -0.00082 0.00147
Si23 -0.00009 -0.00209 0.00278
Si24 -0.00003 -0.00071 -0.00245
Ni1 -0.00013 -0.00056 0.00078
Ni2 0.00005 0.00065 -0.00001
Ni3 0.00007 0.00036 -0.00043
Ni4 0.00004 -0.00126 0.00065
Ni5 0.00009 -0.00062 -0.00119
Ni6 0.00005 0.00012 0.00256
Ni7 -0.00017 -0.00058 0.00316
Ni8 0.00011 0.00126 -0.00140
Ni9 0.00013 0.00070 0.00060
Ni10 -0.00041 0.00067 0.00191
Ni11 -0.00010 -0.00057 0.00470
Ni12 0.00014 0.00009 0.00273
Ni13 -0.00014 -0.00003 0.00394
Ni14 -0.00441 0.01490 -0.14972
Ni15 -0.00010 -0.00101 -0.00065
Ni16 0.00039 -0.00015 0.00004
Ni17 0.00172 -0.02035 -0.00878
Ni18 -0.00001 0.00156 -0.00020
Ni19 -0.00012 -0.00110 -0.00629
Ni20 -0.00006 0.00067 -0.00332
Ni21 -0.00039 0.00626 0.01899
Ni22 -0.00049 -0.01933 0.04591
Ni23 -0.00011 -0.00113 -0.00451
Ni24 0.00009 0.00042 -0.00308
In1 -0.00017 -0.00122 0.00049
In2 0.00022 0.00095 -0.00084
In3 0.00006 0.00026 0.00071
In4 -0.00002 0.00336 -0.00353
In5 -0.00005 0.00050 -0.00068
In6 -0.00006 -0.00192 0.00164
In7 0.00002 0.00114 0.00106
In8 0.00013 0.00009 0.00030
In9 -0.00030 -0.00597 0.03984
In10 0.00010 -0.00148 0.00300
In11 0.00002 0.00010 0.00010
In12 0.00014 0.00450 0.00245
In13 0.00008 -0.00356 -0.00836
In14 0.00003 -0.00408 0.00368
In15 -0.00007 -0.00043 -0.00028
In16 -0.00019 -0.00115 0.00549

Ni14 moved by -0.00051 -0.00049 -0.01498
Si1 -0.00008 0.00258 -0.00237
Si2 0.00020 -0.00211 0.00123
Si3 -0.00004 0.00022 0.00061
Si4 0.00006 -0.00048 -0.00267
Si5 -0.00016 0.00104 -0.00142
Si6 0.00005 0.00037 0.00068
Si7 0.00017 0.00242 -0.00451
Si8 -0.00011 -0.00375 0.00252
Si9 0.00001 0.00155 0.00063
Si10 -0.00010 -0.00072 -0.00098
Si11 -0.00005 0.00111 0.00142
Si12 0.00010 0.00098 -0.00082
Si13 -0.00009 0.00100 0.00046
Si14 -0.00109 -0.00141 -0.02192
Si15 0.00020 -0.00277 -0.00589
Si16 0.00005 -0.00039 -0.00033
Si17 -0.00008 0.00034 0.00198
Si18 -0.00263 -0.02462 -0.01901
Si19 0.00006 0.00341 -0.00513
Si20 0.00000 -0.00134 0.00372
Si21 0.00013 0.00127 0.00368
Si22 -0.00009 -0.00221 -0.00272
Si23 -0.00010 0.00005 -0.00036
Si24 -0.00004 -0.00109 -0.00242
Ni1 -0.00013 -0.00042 0.00006
Ni2 0.00004 0.00048 0.00033
Ni3 0.00006 0.00055 -0.00041
Ni4 0.00004 -0.00136 0.00044
Ni5 0.00008 -0.00066 -0.00130
Ni6 0.00004 0.00013 0.00236
Ni7 -0.00017 -0.00043 0.00282
Ni8 0.00011 0.00102 -0.00129
Ni9 0.00013 0.00072 0.00070
Ni10 -0.00043 0.00067 0.00188
Ni11 -0.00009 -0.00070 0.00425
Ni12 0.00014 0.00017 0.00275
Ni13 -0.00009 -0.00081 -0.00316
Ni14 0.00436 -0.01399 0.15217
Ni15 -0.00013 -0.00078 -0.00047
Ni16 0.00039 0.00017 -0.00161
Ni17 -0.00159 0.02040 0.00526
Ni18 -0.00004 -0.00047 0.00180
Ni19 -0.00005 -0.00112 0.00981
Ni20 -0.00006 0.00096 -0.00417
Ni21 0.00032 -0.00853 -0.01925
Ni22 0.00040 0.02324 -0.04887
Ni23 -0.00011 -0.00140 -0.00561
Ni24 0.00003 0.00073 -0.00589
In1 -0.00015 -0.00111 0.00022
In2 0.00020 0.00082 -0.00060
In3 0.00004 -0.00087 0.00087
In4 -0.00003 0.00366 -0.00324
In5 -0.00006 0.00062 -0.00095
In6 -0.00005 -0.00201 0.00175
In7 0.00003 0.00106 0.00115
In8 0.00013 -0.00012 0.00010
In9 0.00011 0.00415 -0.03801
In10 0.00008 0.00323 -0.00273
In11 0.00002 -0.00001 -0.00018
In12 0.00015 0.00444 0.00259
In13 0.00008 -0.00344 -0.00821
In14 0.00004 -0.00329 0.00250
In15 -0.00008 0.00013 0.00054
In16 -0.00017 -0.00126 0.00522

Ni15 moved by 0.01500 0.00000 0.00000
Si1 -0.00008 0.00269 -0.00246
Si2 0.00020 -0.00218 0.00132
Si3 -0.00005 0.00031 0.00058
Si4 0.00007 -0.00055 -0.00274
Si5 -0.00018 0.00104 -0.00154
Si6 0.00005 0.00033 0.00070
Si7 0.00016 0.00247 -0.00454
Si8 -0.00010 -0.00383 0.00244
Si9 0.00001 0.00165 0.00067
Si10 -0.00008 -0.00074 -0.00100
Si11 -0.00002 0.00115 0.00136
Si12 0.00009 0.00079 -0.00105
Si13 0.07852 -0.00140 -0.00176
Si14 0.00009 -0.00250 0.00199
Si15 -0.00010 0.00055 0.00206
Si16 0.00199 0.00004 -0.00091
Si17 -0.00210 0.00027 -0.00051
Si18 0.00019 -0.00086 0.00058
Si19 0.00013 0.00366 -0.00284
Si20 0.07584 0.00070 0.00443
Si21 0.00141 0.00141 0.00294
Si22 -0.00004 -0.00152 -0.00057
Si23 -0.00010 -0.00102 0.00119
Si24 -0.00241 -0.00092 -0.00239
Ni1 -0.00014 -0.00049 0.00042
Ni2 0.00006 0.00056 0.00017
Ni3 0.00007 0.00044 -0.00042
Ni4 0.00003 -0.00130 0.00054
Ni5 0.00009 -0.00064 -0.00125
Ni6 0.00005 0.00013 0.00246
Ni7 -0.00013 -0.00051 0.00298
Ni8 0.00011 0.00114 -0.00133
Ni9 0.00014 0.00071 0.00065
Ni10 -0.00043 0.00067 0.00190
Ni11 -0.00009 -0.00063 0.00446
Ni12 0.00016 0.00012 0.00274
Ni13 -0.00997 -0.00042 0.00047
Ni14 0.00021 0.00060 0.00041
Ni15 -0.10735 -0.00083 -0.00061
Ni16 -0.03143 0.00000 -0.00080
Ni17 0.00017 0.00001 -0.00165
Ni18 0.00231 0.00055 0.00086
Ni19 -0.00010 -0.00113 0.00165
Ni20 -0.01009 0.00081 -0.00392
Ni21 -0.00016 -0.00062 0.00058
Ni22 -0.00003 0.00124 -0.00022
Ni23 0.00222 -0.00128 -0.00506
Ni24 0.00007 0.00052 -0.00448
In1 -0.00016 -0.00116 0.00035
In2 0.00021 0.00088 -0.00071
In3 0.00006 -0.00029 0.00079
In4 -0.00002 0.00350 -0.00338
In5 -0.00006 0.00056 -0.00082
In6 -0.00004 -0.00196 0.00170
In7 0.00007 0.00110 0.00110
In8 0.00014 -0.00002 0.00020
In9 -0.00002 -0.00061 -0.00056
In10 0.00025 0.00082 0.00004
In11 0.00001 0.00005 -0.00003
In12 -0.00004 0.00447 0.00253
In13 0.00040 -0.00350 -0.00828
In14 0.00005 -0.00369 0.00310
In15 -0.00007 -0.00015 0.00013
In16 -0.00002 -0.00119 0.00536

Ni15 moved by -0.01500 0.00000 0.00000
Si1 -0.00008 0.00269 -0.00247
Si2 0.00018 -0.00219 0.00132
Si3 -0.00002 0.00032 0.00057
Si4 0.00007 -0.00055 -0.00275
Si5 -0.00018 0.00104 -0.00155
Si6 0.00004 0.00033 0.00071
Si7 0.00017 0.00247 -0.00454
Si8 -0.00011 -0.00382 0.00244
Si9 0.00000 0.00165 0.00066
Si10 -0.00011 -0.00074 -0.00102
Si11 -0.00005 0.00115 0.00137
Si12 0.00010 0.00078 -0.00104
Si13 -0.07870 -0.00136 -0.00178
Si14 0.00006 -0.00250 0.00198
Si15 0.00007 0.00055 0.00206
Si16 -0.00187 0.00004 -0.00094
Si17 0.00200 0.00026 -0.00050
Si18 -0.00017 -0.00088 0.00058
Si19 0.00006 0.00367 -0.00284
Si20 -0.07583 0.00062 0.00436
Si21 -0.00116 0.00140 0.00295
Si22 -0.00004 -0.00153 -0.00058
Si23 -0.00009 -0.00101 0.00118
Si24 0.00234 -0.00092 -0.00240
Ni1 -0.00012 -0.00049 0.00043
Ni2 0.00004 0.00056 0.00016
Ni3 0.00006 0.00046 -0.00041
Ni4 0.00004 -0.00131 0.00055
Ni5 0.00008 -0.00064 -0.00125
Ni6 0.00005 0.00012 0.00246
Ni7 -0.00021 -0.00050 0.00300
Ni8 0.00011 0.00113 -0.00135
Ni9 0.00012 0.00070 0.00065
Ni10 -0.00041 0.00067 0.00190
Ni11 -0.00010 -0.00063 0.00446
Ni12 0.00012 0.00013 0.00274
Ni13 0.00972 -0.00041 0.00047
Ni14 -0.00008 0.00060 0.00038
Ni15 0.10710 -0.00082 -0.00049
Ni16 0.03221 0.00004 -0.00081
Ni17 -0.00013 0.00001 -0.00164
Ni18 -0.00236 0.00054 0.00084
Ni19 -0.00008 -0.00113 0.00167
Ni20 0.00998 0.00081 -0.00389
Ni21 0.00007 -0.00061 0.00058
Ni22 -0.00009 0.00124 -0.00022
Ni23 -0.00243 -0.00128 -0.00506
Ni24 0.00005 0.00052 -0.00449
In1 -0.00017 -0.00117 0.00036
In2 0.00022 0.00089 -0.00072
In3 0.00004 -0.00030 0.00079
In4 -0.00002 0.00350 -0.00338
In5 -0.00005 0.00057 -0.00081
In6 -0.00007 -0.00197 0.00169
In7 -0.00002 0.00110 0.00111
In8 0.00012 -0.00001 0.00020
In9 -0.00016 -0.00060 -0.00055
In10 -0.00008 0.00082 0.00005
In11 0.00003 0.00005 -0.00003
In12 0.00032 0.00447 0.00252
In13 -0.00023 -0.00349 -0.00830
In14 0.00002 -0.00368 0.00310
In15 -0.00008 -0.00015 0.00013
In16 -0.00034 -0.00122 0.00536

Ni15 moved by 0.00000 0.01500 -0.00001
Si1 -0.00008 0.00268 -0.00248
Si2 0.00020 -0.00217 0.00128
Si3 -0.00004 0.00030 0.00060
Si4 0.00007 -0.00054 -0.00274
Si5 -0.00018 0.00103 -0.00155
Si6 0.00005 0.00034 0.00072
Si7 0.00017 0.00250 -0.00457
Si8 -0.00010 -0.00381 0.00241
Si9 0.00001 0.00165 0.00067
Si10 -0.00009 -0.00077 -0.00090
Si11 -0.00004 0.00119 0.00152
Si12 0.00009 0.00078 -0.00102
Si13 -0.00010 0.02882 0.01210
Si14 0.00008 -0.00251 0.00191
Si15 -0.00002 0.00055 0.00204
Si16 0.00006 0.01197 -0.02110
Si17 -0.00006 0.00229 0.00012
Si18 0.00001 -0.00074 0.00087
Si19 0.00009 0.00362 -0.00282
Si20 0.00005 0.02600 0.01720
Si21 0.00012 0.01312 -0.01465
Si22 -0.00003 -0.00158 -0.00050
Si23 -0.00010 -0.00103 0.00125
Si24 -0.00004 0.00060 -0.00131
Ni1 -0.00013 -0.00049 0.00041
Ni2 0.00005 0.00053 0.00027
Ni3 0.00006 0.00045 -0.00040
Ni4 0.00004 -0.00131 0.00056
Ni5 0.00008 -0.00063 -0.00126
Ni6 0.00005 0.00013 0.00248
Ni7 -0.00018 -0.00059 0.00284
Ni8 0.00011 0.00114 -0.00131
Ni9 0.00014 0.00069 0.00070
Ni10 -0.00043 0.00073 0.00180
Ni11 -0.00009 -0.00062 0.00444
Ni12 0.00015 0.00018 0.00252
Ni13 -0.00012 0.00502 0.00756
Ni14 0.00007 0.00057 0.00027
Ni15 -0.00016 -0.28633 -0.00886
Ni16 0.00040 0.19114 0.00620
Ni17 0.00002 -0.00009 -0.00194
Ni18 -0.00002 0.00036 -0.00106
Ni19 -0.00009 -0.00113 0.00143
Ni20 -0.00006 0.00740 0.00487
Ni21 -0.00004 -0.00046 0.00081
Ni22 -0.00006 0.00127 -0.00035
Ni23 -0.00012 -0.00209 -0.00713
Ni24 0.00006 0.00051 -0.00459
In1 -0.00016 -0.00118 0.00034
In2 0.00022 0.00089 -0.00073
In3 0.00006 -0.00026 0.00084
In4 -0.00003 0.00348 -0.00336
In5 -0.00005 0.00055 -0.00083
In6 -0.00005 -0.00226 0.00165
In7 0.00003 0.00109 0.00112
In8 0.00013 0.00001 0.00019
In9 -0.00008 -0.00076 -0.00104
In10 0.00008 0.00113 0.00013
In11 0.00002 0.00006 0.00001
In12 0.00014 0.00486 0.00248
In13 0.00008 -0.00339 -0.00829
In14 0.00004 -0.00370 0.00311
In15 -0.00007 -0.00016 0.00010
In16 -0.00017 -0.00103 0.00496

Ni15 moved by 0.00000 -0.01500 0.00001
Si1 -0.00008 0.00270 -0.00244
Si2 0.00019 -0.00220 0.00136
Si3 -0.00003 0.00033 0.00056
Si4 0.00007 -0.00055 -0.00275
Si5 -0.00018 0.00104 -0.00154
Si6 0.00004 0.00032 0.00070
Si7 0.00017 0.00245 -0.00451
Si8 -0.00010 -0.00384 0.00247
Si9 0.00001 0.00165 0.00065
Si10 -0.00009 -0.00072 -0.00111
Si11 -0.00003 0.00111 0.00122
Si12 0.00010 0.00080 -0.00107
Si13 -0.00007 -0.02830 -0.01452
Si14 0.00007 -0.00249 0.00207
Si15 -0.00001 0.00055 0.00209
Si16 0.00006 -0.01182 0.01786
Si17 -0.00005 -0.00183 -0.00124
Si18 0.00000 -0.00099 0.00031
Si19 0.00009 0.00372 -0.00286
Si20 -0.00005 -0.02788 -0.00946
Si21 0.00013 -0.01038 0.02185
Si22 -0.00004 -0.00146 -0.00066
Si23 -0.00009 -0.00100 0.00113
Si24 -0.00004 -0.00238 -0.00341
Ni1 -0.00013 -0.00049 0.00044
Ni2 0.00005 0.00059 0.00006
Ni3 0.00006 0.00045 -0.00044
Ni4 0.00004 -0.00129 0.00053
Ni5 0.00009 -0.00066 -0.00123
Ni6 0.00005 0.00013 0.00244
Ni7 -0.00017 -0.00043 0.00314
Ni8 0.00011 0.00114 -0.00137
Ni9 0.00012 0.00071 0.00060
Ni10 -0.00041 0.00062 0.00199
Ni11 -0.00009 -0.00064 0.00448
Ni12 0.00014 0.00009 0.00295
Ni13 -0.00011 -0.00618 -0.00735
Ni14 0.00006 0.00062 0.00050
Ni15 -0.00006 0.28457 0.00780
Ni16 0.00039 -0.19108 -0.00787
Ni17 0.00002 0.00011 -0.00134
Ni18 -0.00004 0.00069 0.00288
Ni19 -0.00008 -0.00113 0.00189
Ni20 -0.00006 -0.00547 -0.01189
Ni21 -0.00004 -0.00076 0.00035
Ni22 -0.00006 0.00121 -0.00009
Ni23 -0.00009 -0.00044 -0.00311
Ni24 0.00006 0.00054 -0.00439
In1 -0.00016 -0.00116 0.00038
In2 0.00021 0.00088 -0.00072
In3 0.00005 -0.00033 0.00074
In4 -0.00002 0.00352 -0.00340
In5 -0.00006 0.00057 -0.00081
In6 -0.00006 -0.00167 0.00174
In7 0.00003 0.00110 0.00109
In8 0.00013 -0.00004 0.00020
In9 -0.00009 -0.00047 -0.00005
In10 0.00009 0.00052 -0.00004
In11 0.00001 0.00005 -0.00007
In12 0.00014 0.00410 0.00252
In13 0.00009 -0.00362 -0.00828
In14 0.00004 -0.00367 0.00309
In15 -0.00007 -0.00014 0.00016
In16 -0.00019 -0.00135 0.00575

Ni15 moved by 0.00051 0.00049 0.01498
Si1 -0.00008 0.00267 -0.00244
Si2 0.00020 -0.00217 0.00112
Si3 -0.00004 0.00031 0.00046
Si4 0.00007 -0.00053 -0.00278
Si5 -0.00018 0.00107 -0.00158
Si6 0.00005 0.00042 0.00071
Si7 0.00017 0.00245 -0.00467
Si8 -0.00010 -0.00381 0.00247
Si9 0.00001 0.00166 0.00063
Si10 -0.00010 -0.00064 -0.00098
Si11 -0.00003 0.00130 0.00129
Si12 0.00009 0.00078 -0.00102
Si13 0.00250 0.01652 0.01233
Si14 0.00007 -0.00272 0.00159
Si15 -0.00002 0.00073 0.00202
Si16 0.00013 -0.02062 0.04269
Si17 -0.00012 0.00248 -0.00296
Si18 0.00002 -0.00115 0.00062
Si19 0.00009 0.00374 -0.00306
Si20 0.00272 0.01625 0.01675
Si21 0.00015 -0.02040 0.04662
Si22 -0.00003 -0.00159 -0.00057
Si23 -0.00010 -0.00095 0.00111
Si24 -0.00012 0.00045 -0.00430
Ni1 -0.00013 -0.00045 0.00036
Ni2 0.00005 0.00048 0.00020
Ni3 0.00007 0.00047 -0.00046
Ni4 0.00004 -0.00133 0.00058
Ni5 0.00009 -0.00067 -0.00109
Ni6 0.00005 0.00007 0.00256
Ni7 -0.00017 -0.00040 0.00295
Ni8 0.00011 0.00112 -0.00141
Ni9 0.00013 0.00083 0.00068
Ni10 -0.00043 0.00047 0.00212
Ni11 -0.00009 -0.00066 0.00449
Ni12 0.00014 -0.00004 0.00269
Ni13 -0.00044 0.01124 0.01918
Ni14 0.00007 0.00044 0.00027
Ni15 -0.00380 -0.01866 -0.13383
Ni16 -0.00068 -0.00020 -0.03149
Ni17 0.00002 0.00017 -0.00129
Ni18 0.00004 0.00052 0.00820
Ni19 -0.00009 -0.00128 0.00184
Ni20 -0.00042 0.01485 0.01669
Ni21 -0.00004 -0.00039 0.00085
Ni22 -0.00006 0.00118 -0.00020
Ni23 -0.00004 -0.00147 0.00343
Ni24 0.00006 0.00055 -0.00460
In1 -0.00016 -0.00113 0.00032
In2 0.00021 0.00083 -0.00071
In3 0.00005 -0.00029 0.00080
In4 -0.00003 0.00351 -0.00334
In5 -0.00005 0.00057 -0.00084
In6 -0.00005 -0.00187 0.00141
In7 0.00002 0.00094 0.00101
In8 0.00013 -0.00003 0.00019
In9 -0.00008 -0.00117 -0.00034
In10 0.00008 0.00035 -0.00012
In11 0.00002 0.00008 -0.00007
In12 0.00014 0.00435 0.00232
In13 0.00009 -0.00375 -0.00859
In14 0.00004 -0.00365 0.00306
In15 -0.00008 -0.00014 0.00017
In16 -0.00016 -0.00164 0.00593

Ni15 moved by -0.00051 -0.00049 -0.01498
Si1 -0.00008 0.00270 -0.00248
Si2 0.00019 -0.00220 0.00152
Si3 -0.00003 0.00032 0.00070
Si4 0.00007 -0.00057 -0.00271
Si5 -0.00018 0.00100 -0.00152
Si6 0.00005 0.00024 0.00070
Si7 0.00016 0.00249 -0.00443
Si8 -0.00010 -0.00383 0.00241
Si9 0.00001 0.00164 0.00070
Si10 -0.00009 -0.00085 -0.00103
Si11 -0.00004 0.00100 0.00145
Si12 0.00010 0.00080 -0.00106
Si13 -0.00285 -0.01602 -0.01361
Si14 0.00008 -0.00229 0.00240
Si15 -0.00001 0.00037 0.00210
Si16 0.00000 0.02275 -0.04796
Si17 0.00002 -0.00197 0.00180
Si18 0.00000 -0.00059 0.00052
Si19 0.00009 0.00361 -0.00262
Si20 -0.00255 -0.01804 -0.01021
Si21 0.00009 0.02122 -0.03757
Si22 -0.00004 -0.00146 -0.00059
Si23 -0.00009 -0.00107 0.00126
Si24 0.00005 -0.00224 -0.00036
Ni1 -0.00013 -0.00053 0.00049
Ni2 0.00005 0.00063 0.00014
Ni3 0.00006 0.00043 -0.00037
Ni4 0.00004 -0.00127 0.00050
Ni5 0.00008 -0.00061 -0.00141
Ni6 0.00005 0.00018 0.00236
Ni7 -0.00017 -0.00061 0.00304
Ni8 0.00011 0.00115 -0.00126
Ni9 0.00013 0.00058 0.00064
Ni10 -0.00041 0.00088 0.00168
Ni11 -0.00010 -0.00060 0.00443
Ni12 0.00014 0.00030 0.00279
Ni13 0.00022 -0.01323 -0.01980
Ni14 0.00006 0.00077 0.00045
Ni15 0.00358 0.01669 0.13282
Ni16 0.00146 0.00023 0.02992
Ni17 0.00002 -0.00016 -0.00195
Ni18 -0.00010 0.00050 -0.00642
Ni19 -0.00009 -0.00097 0.00148
Ni20 0.00029 -0.01202 -0.02288
Ni21 -0.00005 -0.00083 0.00029
Ni22 -0.00006 0.00130 -0.00025
Ni23 -0.00018 -0.00099 -0.01358
Ni24 0.00005 0.00050 -0.00437
In1 -0.00016 -0.00121 0.00039
In2 0.00022 0.00094 -0.00072
In3 0.00005 -0.00030 0.00078
In4 -0.00002 0.00349 -0.00342
In5 -0.00006 0.00055 -0.00079
In6 -0.00006 -0.00207 0.00199
In7 0.00004 0.00126 0.00120
In8 0.00013 0.00000 0.00021
In9 -0.00009 -0.00002 -0.00075
In10 0.00009 0.00126 0.00025
In11 0.00001 0.00002 0.00000
In12 0.00014 0.00461 0.00270
In13 0.00008 -0.00323 -0.00799
In14 0.00003 -0.00372 0.00314
In15 -0.00006 -0.00017 0.00009
In16 -0.00020 -0.00075 0.00477

Ni16 moved by 0.01500 0.00000 0.00000
Si1 -0.00007 0.00269 -0.00246
Si2 0.00018 -0.00219 0.00133
Si3 -0.00001 0.00031 0.00058
Si4 0.00006 -0.00055 -0.00275
Si5 -0.00017 0.00104 -0.00154
Si6 0.00004 0.00033 0.00070
Si7 0.00015 0.00247 -0.00453
Si8 -0.00009 -0.00382 0.00244
Si9 0.00000 0.00165 0.00066
Si10 -0.00010 -0.00074 -0.00101
Si11 -0.00004 0.00116 0.00136
Si12 0.00011 0.00079 -0.00105
Si13 0.05113 0.00174 -0.00136
Si14 0.00013 -0.00250 0.00198
Si15 0.00003 0.00054 0.00206
Si16 0.00741 0.00009 -0.00098
Si17 0.00124 0.00026 -0.00038
Si18 0.00021 -0.00087 0.00060
Si19 0.00015 0.00367 -0.00284
Si20 0.04557 -0.00225 0.00394
Si21 0.00690 0.00137 0.00300
Si22 -0.00003 -0.00152 -0.00058
Si23 -0.00011 -0.00101 0.00119
Si24 0.00220 -0.00091 -0.00250
Ni1 -0.00013 -0.00049 0.00043
Ni2 0.00006 0.00056 0.00017
Ni3 0.00006 0.00045 -0.00042
Ni4 0.00003 -0.00130 0.00055
Ni5 0.00007 -0.00064 -0.00124
Ni6 0.00005 0.00013 0.00246
Ni7 -0.00023 -0.00050 0.00300
Ni8 0.00010 0.00114 -0.00134
Ni9 0.00012 0.00070 0.00064
Ni10 -0.00039 0.00067 0.00190
Ni11 -0.00009 -0.00063 0.00447
Ni12 0.00016 0.00013 0.00274
Ni13 -0.01370 -0.00046 0.00052
Ni14 0.00015 0.00060 0.00038
Ni15 -0.03194 -0.00091 -0.00058
Ni16 -0.05526 -0.00011 -0.00077
Ni17 0.00014 0.00001 -0.00166
Ni18 -0.00059 0.00047 0.00079
Ni19 -0.00009 -0.00113 0.00167
Ni20 -0.01289 0.00086 -0.00393
Ni21 -0.00001 -0.00061 0.00059
Ni22 0.00001 0.00124 -0.00022
Ni23 -0.00025 -0.00121 -0.00501
Ni24 0.00004 0.00052 -0.00449
In1 -0.00018 -0.00117 0.00036
In2 0.00023 0.00089 -0.00072
In3 0.00004 -0.00030 0.00078
In4 -0.00003 0.00350 -0.00338
In5 -0.00005 0.00056 -0.00082
In6 -0.00005 -0.00196 0.00169
In7 0.00000 0.00110 0.00111
In8 0.00014 -0.00001 0.00020
In9 0.00054 -0.00061 -0.00056
In10 -0.00076 0.00083 0.00004
In11 0.00003 0.00004 -0.00003
In12 0.00015 0.00447 0.00251
In13 -0.00067 -0.00351 -0.00827
In14 0.00003 -0.00368 0.00311
In15 -0.00008 -0.00015 0.00013
In16 0.00035 -0.00120 0.00536

Ni16 moved by -0.01500 0.00000 0.00000
Si1 -0.00009 0.00270 -0.00246
Si2 0.00021 -0.00219 0.00132
Si3 -0.00006 0.00031 0.00058
Si4 0.00008 -0.00055 -0.00274
Si5 -0.00019 0.00104 -0.00155
Si6 0.00005 0.00032 0.00071
Si7 0.00018 0.00247 -0.00455
Si8 -0.00011 -0.00383 0.00244
Si9 0.00002 0.00165 0.00066
Si10 -0.00009 -0.00075 -0.00101
Si11 -0.00003 0.00116 0.00138
Si12 0.00009 0.00079 -0.00104
Si13 -0.05131 0.00181 -0.00138
Si14 0.00002 -0.00250 0.00199
Si15 -0.00006 0.00055 0.00207
Si16 -0.00728 0.00010 -0.00098
Si17 -0.00134 0.00027 -0.00040
Si18 -0.00019 -0.00086 0.00060
Si19 0.00004 0.00367 -0.00285
Si20 -0.04558 -0.00237 0.00399
Si21 -0.00665 0.00137 0.00299
Si22 -0.00005 -0.00153 -0.00058
Si23 -0.00008 -0.00101 0.00119
Si24 -0.00227 -0.00091 -0.00249
Ni1 -0.00013 -0.00049 0.00042
Ni2 0.00003 0.00056 0.00017
Ni3 0.00007 0.00045 -0.00042
Ni4 0.00004 -0.00130 0.00054
Ni5 0.00010 -0.00064 -0.00125
Ni6 0.00004 0.00012 0.00246
Ni7 -0.00011 -0.00051 0.00299
Ni8 0.00011 0.00114 -0.00133
Ni9 0.00014 0.00071 0.00066
Ni10 -0.00045 0.00067 0.00189
Ni11 -0.00010 -0.00063 0.00446
Ni12 0.00012 0.00013 0.00274
Ni13 0.01346 -0.00047 0.00050
Ni14 -0.00002 0.00060 0.00040
Ni15 0.03170 -0.00088 -0.00059
Ni16 0.05605 -0.00011 -0.00079
Ni17 -0.00010 0.00001 -0.00166
Ni18 0.00053 0.00048 0.00082
Ni19 -0.00009 -0.00113 0.00166
Ni20 0.01277 0.00083 -0.00394
Ni21 -0.00007 -0.00062 0.00058
Ni22 -0.00013 0.00125 -0.00023
Ni23 0.00003 -0.00119 -0.00500
Ni24 0.00008 0.00053 -0.00449
In1 -0.00015 -0.00116 0.00036
In2 0.00020 0.00088 -0.00071
In3 0.00007 -0.00029 0.00079
In4 -0.00002 0.00350 -0.00338
In5 -0.00006 0.00056 -0.00082
In6 -0.00006 -0.00197 0.00169
In7 0.00005 0.00110 0.00110
In8 0.00012 -0.00001 0.00020
In9 -0.00072 -0.00061 -0.00057
In10 0.00093 0.00083 0.00004
In11 0.00001 0.00006 -0.00003
In12 0.00014 0.00447 0.00252
In13 0.00084 -0.00351 -0.00828
In14 0.00004 -0.00369 0.00310
In15 -0.00007 -0.00015 0.00013
In16 -0.00072 -0.00120 0.00537

Ni16 moved by 0.00000 0.01500 -0.00001
Si1 -0.00008 0.00269 -0.00244
Si2 0.00019 -0.00219 0.00131
Si3 -0.00003 0.00032 0.00053
Si4 0.00007 -0.00055 -0.00279
Si5 -0.00018 0.00108 -0.00156
Si6 0.00004 0.00038 0.00066
Si7 0.00016 0.00245 -0.00451
Si8 -0.00010 -0.00382 0.00248
Si9 0.00001 0.00165 0.00063
Si10 -0.00009 -0.00070 -0.00103
Si11 -0.00003 0.00118 0.00123
Si12 0.00010 0.00080 -0.00106
Si13 -0.00011 0.02573 -0.00929
Si14 0.00007 -0.00265 0.00192
Si15 -0.00001 0.00068 0.00228
Si16 0.00006 0.01185 0.00906
Si17 -0.00005 0.00177 0.00074
Si18 0.00000 -0.00100 0.00066
Si19 0.00009 0.00383 -0.00296
Si20 0.00006 0.02080 -0.00434
Si21 0.00013 0.01160 0.01133
Si22 -0.00004 -0.00153 -0.00054
Si23 -0.00009 -0.00095 0.00107
Si24 -0.00004 0.00077 -0.00126
Ni1 -0.00013 -0.00049 0.00044
Ni2 0.00005 0.00060 0.00007
Ni3 0.00006 0.00045 -0.00044
Ni4 0.00004 -0.00130 0.00057
Ni5 0.00009 -0.00069 -0.00109
Ni6 0.00004 0.00010 0.00249
Ni7 -0.00017 -0.00050 0.00310
Ni8 0.00011 0.00113 -0.00141
Ni9 0.00012 0.00075 0.00054
Ni10 -0.00041 0.00053 0.00202
Ni11 -0.00009 -0.00066 0.00451
Ni12 0.00014 0.00007 0.00282
Ni13 -0.00012 0.00503 -0.02158
Ni14 0.00007 0.00063 0.00023
Ni15 -0.00011 0.19019 -0.00694
Ni16 0.00034 -0.27954 0.04180
Ni17 0.00002 0.00020 -0.00185
Ni18 -0.00004 0.00277 0.00140
Ni19 -0.00008 -0.00121 0.00196
Ni20 -0.00005 0.00674 -0.02474
Ni21 -0.00004 -0.00057 0.00054
Ni22 -0.00006 0.00113 -0.00006
Ni23 -0.00009 0.00122 -0.00384
Ni24 0.00006 0.00054 -0.00453
In1 -0.00016 -0.00117 0.00034
In2 0.00021 0.00088 -0.00073
In3 0.00005 -0.00034 0.00076
In4 -0.00003 0.00353 -0.00338
In5 -0.00006 0.00057 -0.00083
In6 -0.00005 -0.00184 0.00156
In7 0.00002 0.00108 0.00110
In8 0.00013 -0.00005 0.00020
In9 -0.00009 -0.00062 -0.00053
In10 0.00008 0.00073 0.00057
In11 0.00002 0.00005 -0.00006
In12 0.00014 0.00420 0.00246
In13 0.00009 -0.00337 -0.00783
In14 0.00004 -0.00366 0.00309
In15 -0.00007 -0.00012 0.00016
In16 -0.00019 -0.00120 0.00501

Ni16 moved by 0.00000 -0.01500 0.00001
Si1 -0.00008 0.00269 -0.00248
Si2 0.00020 -0.00218 0.00134
Si3 -0.00004 0.00031 0.00062
Si4 0.00007 -0.00055 -0.00270
Si5 -0.00018 0.00100 -0.00154
Si6 0.00005 0.00028 0.00075
Si7 0.00017 0.00250 -0.00457
Si8 -0.00010 -0.00382 0.00240
Si9 0.00001 0.00165 0.00070
Si10 -0.00009 -0.00079 -0.00098
Si11 -0.00004 0.00113 0.00151
Si12 0.00009 0.00078 -0.00103
Si13 -0.00007 -0.02404 0.00699
Si14 0.00008 -0.00235 0.00206
Si15 -0.00002 0.00041 0.00186
Si16 0.00006 -0.01194 -0.01221
Si17 -0.00005 -0.00129 -0.00161
Si18 0.00001 -0.00073 0.00055
Si19 0.00009 0.00351 -0.00272
Si20 -0.00006 -0.02377 0.01190
Si21 0.00012 -0.00864 -0.00429
Si22 -0.00003 -0.00152 -0.00061
Si23 -0.00010 -0.00108 0.00131
Si24 -0.00003 -0.00256 -0.00369
Ni1 -0.00013 -0.00050 0.00041
Ni2 0.00005 0.00052 0.00026
Ni3 0.00006 0.00045 -0.00039
Ni4 0.00004 -0.00130 0.00052
Ni5 0.00008 -0.00060 -0.00140
Ni6 0.00005 0.00015 0.00243
Ni7 -0.00018 -0.00051 0.00289
Ni8 0.00011 0.00115 -0.00127
Ni9 0.00013 0.00066 0.00076
Ni10 -0.00042 0.00082 0.00177
Ni11 -0.00009 -0.00060 0.00442
Ni12 0.00015 0.00019 0.00266
Ni13 -0.00012 -0.00592 0.02167
Ni14 0.00007 0.00057 0.00055
Ni15 -0.00012 -0.19201 0.00588
Ni16 0.00044 0.27961 -0.04329
Ni17 0.00002 -0.00018 -0.00145
Ni18 -0.00002 -0.00171 0.00025
Ni19 -0.00009 -0.00106 0.00137
Ni20 -0.00006 -0.00509 0.01775
Ni21 -0.00004 -0.00066 0.00063
Ni22 -0.00006 0.00136 -0.00039
Ni23 -0.00012 -0.00373 -0.00623
Ni24 0.00006 0.00051 -0.00445
In1 -0.00016 -0.00118 0.00038
In2 0.00022 0.00089 -0.00071
In3 0.00006 -0.00025 0.00083
In4 -0.00003 0.00347 -0.00338
In5 -0.00006 0.00055 -0.00081
In6 -0.00005 -0.00209 0.00182
In7 0.00003 0.00111 0.00111
In8 0.00013 0.00002 0.00020
In9 -0.00009 -0.00063 -0.00060
In10 0.00009 0.00094 -0.00048
In11 0.00001 0.00006 0.00000
In12 0.00014 0.00475 0.00255
In13 0.00008 -0.00366 -0.00872
In14 0.00004 -0.00371 0.00311
In15 -0.00007 -0.00019 0.00010
In16 -0.00017 -0.00119 0.00572

Ni16 moved by 0.00051 0.00049 0.01498
Si1 -0.00008 0.00270 -0.00248
Si2 0.00020 -0.00224 0.00136
Si3 -0.00004 0.00035 0.00058
Si4 0.00008 -0.00058 -0.00269
Si5 -0.00018 0.00102 -0.00150
Si6 0.00005 0.00030 0.00081
Si7 0.00017 0.00255 -0.00482
Si8 -0.00010 -0.00385 0.00240
Si9 0.00000 0.00166 0.00071
Si10 -0.00009 -0.00072 -0.00108
Si11 -0.00004 0.00094 0.00106
Si12 0.00010 0.00082 -0.00112
Si13 0.00161 -0.00710 0.01301
Si14 0.00008 -0.00232 0.00185
Si15 -0.00002 0.00030 0.00141
Si16 0.00031 0.01076 0.02050
Si17 -0.00001 0.00016 0.00613
Si18 0.00002 -0.00072 0.00112
Si19 0.00009 0.00349 -0.00276
Si20 0.00157 -0.00866 0.01671
Si21 0.00035 0.01007 0.02220
Si22 -0.00003 -0.00142 -0.00079
Si23 -0.00010 -0.00119 0.00120
Si24 0.00005 -0.00103 0.00399
Ni1 -0.00013 -0.00051 0.00041
Ni2 0.00004 0.00058 0.00014
Ni3 0.00007 0.00043 -0.00038
Ni4 0.00003 -0.00128 0.00052
Ni5 0.00008 -0.00058 -0.00141
Ni6 0.00005 0.00016 0.00243
Ni7 -0.00018 -0.00033 0.00325
Ni8 0.00011 0.00114 -0.00121
Ni9 0.00014 0.00061 0.00076
Ni10 -0.00042 0.00075 0.00213
Ni11 -0.00009 -0.00060 0.00443
Ni12 0.00014 0.00016 0.00300
Ni13 -0.00057 -0.02583 0.04627
Ni14 0.00008 0.00094 0.00118
Ni15 -0.00119 0.01233 -0.03176
Ni16 -0.00146 0.03341 -0.15283
Ni17 0.00002 0.00016 -0.00067
Ni18 -0.00005 -0.00075 0.00347
Ni19 -0.00009 -0.00112 0.00166
Ni20 -0.00052 -0.02497 0.04494
Ni21 -0.00005 -0.00076 0.00060
Ni22 -0.00005 0.00150 -0.00024
Ni23 -0.00012 -0.00234 -0.00113
Ni24 0.00005 0.00051 -0.00435
In1 -0.00016 -0.00118 0.00040
In2 0.00021 0.00087 -0.00073
In3 0.00006 -0.00031 0.00073
In4 -0.00002 0.00349 -0.00344
In5 -0.00006 0.00055 -0.00079
In6 -0.00005 -0.00157 0.00207
In7 0.00004 0.00100 0.00105
In8 0.00013 0.00003 0.00022
In9 -0.00007 -0.00145 -0.00027
In10 0.00006 0.00253 -0.00072
In11 0.00001 0.00000 -0.00007
In12 0.00015 0.00489 0.00232
In13 0.00005 -0.00178 -0.00905
In14 0.00003 -0.00365 0.00321
In15 -0.00007 -0.00009 0.00013
In16 -0.00016 -0.00224 0.00596

Ni16 moved by -0.00051 -0.00049 -0.01498
Si1 -0.00007 0.00268 -0.00244
Si2 0.00019 -0.00215 0.00128
Si3 -0.00003 0.00028 0.00057
Si4 0.00007 -0.00052 -0.00280
Si5 -0.00017 0.00106 -0.00159
Si6 0.00004 0.00036 0.00060
Si7 0.00017 0.00240 -0.00426
Si8 -0.00010 -0.00380 0.00248
Si9 0.00001 0.00164 0.00062
Si10 -0.00009 -0.00078 -0.00093
Si11 -0.00003 0.00136 0.00168
Si12 0.00009 0.00076 -0.00097
Si13 -0.00190 0.00831 -0.01443
Si14 0.00008 -0.00269 0.00212
Si15 -0.00001 0.00079 0.00273
Si16 -0.00019 -0.01210 -0.02474
Si17 -0.00009 0.00037 -0.00687
Si18 -0.00001 -0.00101 0.00011
Si19 0.00009 0.00384 -0.00292
Si20 -0.00146 0.00609 -0.01004
Si21 -0.00009 -0.00602 -0.01417
Si22 -0.00004 -0.00163 -0.00036
Si23 -0.00009 -0.00084 0.00118
Si24 -0.00012 -0.00082 -0.00900
Ni1 -0.00013 -0.00048 0.00044
Ni2 0.00005 0.00055 0.00017
Ni3 0.00006 0.00047 -0.00045
Ni4 0.00004 -0.00132 0.00056
Ni5 0.00009 -0.00071 -0.00108
Ni6 0.00005 0.00010 0.00249
Ni7 -0.00017 -0.00069 0.00275
Ni8 0.00011 0.00114 -0.00147
Ni9 0.00012 0.00080 0.00054
Ni10 -0.00042 0.00060 0.00166
Ni11 -0.00009 -0.00066 0.00450
Ni12 0.00014 0.00009 0.00249
Ni13 0.00036 0.02669 -0.04810
Ni14 0.00006 0.00025 -0.00043
Ni15 0.00096 -0.01408 0.03052
Ni16 0.00225 -0.03318 0.15147
Ni17 0.00001 -0.00015 -0.00266
Ni18 -0.00001 0.00182 -0.00195
Ni19 -0.00008 -0.00115 0.00169
Ni20 0.00037 0.02494 -0.04989
Ni21 -0.00004 -0.00046 0.00057
Ni22 -0.00007 0.00099 -0.00021
Ni23 -0.00009 -0.00020 -0.00880
Ni24 0.00007 0.00054 -0.00464
In1 -0.00017 -0.00116 0.00031
In2 0.00022 0.00091 -0.00071
In3 0.00005 -0.00028 0.00085
In4 -0.00003 0.00351 -0.00331
In5 -0.00006 0.00057 -0.00084
In6 -0.00005 -0.00235 0.00131
In7 0.00002 0.00120 0.00116
In8 0.00013 -0.00006 0.00017
In9 -0.00010 0.00019 -0.00090
In10 0.00011 -0.00085 0.00077
In11 0.00002 0.00010 0.00001
In12 0.00013 0.00405 0.00272
In13 0.00012 -0.00526 -0.00749
In14 0.00004 -0.00372 0.00299
In15 -0.00007 -0.00021 0.00013
In16 -0.00020 -0.00014 0.00481

Ni17 moved by 0.01500 0.00000 0.00000
Si1 -0.00006 0.00270 -0.00247
Si2 0.00019 -0.00218 0.00133
Si3 -0.00003 0.00032 0.00058
Si4 0.00006 -0.00056 -0.00275
Si5 -0.00016 0.00103 -0.00154
Si6 0.00004 0.00033 0.00070
Si7 0.00018 0.00247 -0.00454
Si8 -0.00012 -0.00383 0.00244
Si9 0.00002 0.00165 0.00067
Si10 -0.00009 -0.00074 -0.00101
Si11 -0.00004 0.00115 0.00136
Si12 0.00012 0.00079 -0.00104
Si13 -0.00008 0.00041 -0.00071
Si14 0.00186 -0.00245 0.00196
Si15 0.05803 -0.00064 0.00079
Si16 0.00067 0.00010 -0.00113
Si17 -0.00135 0.00023 -0.00049
Si18 -0.00207 -0.00075 0.00054
Si19 0.00089 0.00368 -0.00281
Si20 -0.00010 -0.00109 0.00333
Si21 0.00017 0.00137 0.00314
Si22 -0.00017 -0.00153 -0.00058
Si23 0.00028 -0.00103 0.00120
Si24 0.00002 -0.00090 -0.00243
Ni1 -0.00013 -0.00049 0.00043
Ni2 0.00005 0.00056 0.00016
Ni3 0.00007 0.00045 -0.00041
Ni4 0.00002 -0.00130 0.00054
Ni5 0.00008 -0.00064 -0.00125
Ni6 0.00003 0.00013 0.00246
Ni7 -0.00019 -0.00051 0.00300
Ni8 0.00012 0.00114 -0.00135
Ni9 0.00013 0.00071 0.00065
Ni10 -0.00042 0.00067 0.00190
Ni11 -0.00011 -0.00063 0.00446
Ni12 0.00014 0.00013 0.00274
Ni13 0.00007 -0.00043 0.00034
Ni14 0.04862 0.00179 -0.00029
Ni15 0.00003 -0.00089 -0.00058
Ni16 0.00051 0.00002 -0.00080
Ni17 -0.13033 -0.00048 -0.00020
Ni18 0.00232 0.00053 0.00088
Ni19 0.00028 -0.00112 0.00166
Ni20 -0.00003 0.00082 -0.00376
Ni21 0.00227 -0.00059 0.00060
Ni22 -0.00051 0.00125 -0.00026
Ni23 -0.00015 -0.00127 -0.00506
Ni24 -0.00055 0.00053 -0.00450
In1 -0.00018 -0.00117 0.00037
In2 0.00022 0.00089 -0.00072
In3 -0.00007 -0.00030 0.00080
In4 0.00002 0.00351 -0.00338
In5 -0.00007 0.00056 -0.00082
In6 -0.00007 -0.00197 0.00170
In7 0.00003 0.00111 0.00110
In8 0.00016 -0.00001 0.00020
In9 0.01897 -0.00030 0.00002
In10 0.00039 0.00081 0.00001
In11 0.00001 0.00005 -0.00003
In12 0.00015 0.00448 0.00251
In13 0.00004 -0.00352 -0.00828
In14 -0.00002 -0.00369 0.00311
In15 -0.00005 -0.00015 0.00013
In16 -0.00015 -0.00119 0.00535

Ni17 moved by -0.01500 0.00000 0.00000
Si1 -0.00010 0.00269 -0.00246
Si2 0.00020 -0.00219 0.00132
Si3 -0.00004 0.00031 0.00057
Si4 0.00008 -0.00054 -0.00274
Si5 -0.00020 0.00105 -0.00155
Si6 0.00005 0.00032 0.00071
Si7 0.00015 0.00248 -0.00453
Si8 -0.00009 -0.00382 0.00244
Si9 0.00000 0.00165 0.00065
Si10 -0.00010 -0.00075 -0.00101
Si11 -0.00004 0.00116 0.00138
Si12 0.00007 0.00079 -0.00104
Si13 -0.00010 0.00040 -0.00071
Si14 -0.00171 -0.00242 0.00197
Si15 -0.05806 -0.00070 0.00078
Si16 -0.00055 0.00009 -0.00112
Si17 0.00124 0.00025 -0.00051
Si18 0.00209 -0.00069 0.00051
Si19 -0.00071 0.00365 -0.00282
Si20 0.00010 -0.00108 0.00333
Si21 0.00008 0.00136 0.00313
Si22 0.00009 -0.00152 -0.00057
Si23 -0.00047 -0.00103 0.00120
Si24 -0.00009 -0.00090 -0.00243
Ni1 -0.00013 -0.00049 0.00042
Ni2 0.00005 0.00056 0.00017
Ni3 0.00005 0.00046 -0.00042
Ni4 0.00006 -0.00131 0.00055
Ni5 0.00009 -0.00064 -0.00124
Ni6 0.00006 0.00012 0.00246
Ni7 -0.00015 -0.00050 0.00299
Ni8 0.00009 0.00114 -0.00134
Ni9 0.00013 0.00070 0.00065
Ni10 -0.00042 0.00068 0.00189
Ni11 -0.00008 -0.00063 0.00447
Ni12 0.00014 0.00013 0.00273
Ni13 -0.00031 -0.00043 0.00033
Ni14 -0.04849 0.00180 -0.00030
Ni15 -0.00026 -0.00089 -0.00057
Ni16 0.00027 0.00001 -0.00080
Ni17 0.13037 -0.00050 -0.00015
Ni18 -0.00238 0.00054 0.00088
Ni19 -0.00046 -0.00111 0.00166
Ni20 -0.00008 0.00081 -0.00374
Ni21 -0.00236 -0.00061 0.00061
Ni22 0.00039 0.00126 -0.00025
Ni23 -0.00007 -0.00126 -0.00505
Ni24 0.00067 0.00052 -0.00449
In1 -0.00015 -0.00117 0.00035
In2 0.00021 0.00088 -0.00072
In3 0.00018 -0.00030 0.00079
In4 -0.00007 0.00349 -0.00338
In5 -0.00004 0.00057 -0.00081
In6 -0.00004 -0.00196 0.00169
In7 0.00002 0.00109 0.00111
In8 0.00011 -0.00002 0.00019
In9 -0.01915 -0.00030 0.00000
In10 -0.00022 0.00081 0.00002
In11 0.00003 0.00005 -0.00003
In12 0.00013 0.00447 0.00252
In13 0.00013 -0.00350 -0.00828
In14 0.00010 -0.00368 0.00309
In15 -0.00010 -0.00015 0.00014
In16 -0.00021 -0.00121 0.00536

Ni17 moved by 0.00000 0.01500 -0.00001
Si1 -0.00008 0.00269 -0.00245
Si2 0.00019 -0.00217 0.00135
Si3 -0.00003 0.00034 0.00056
Si4 0.00007 -0.00052 -0.00276
Si5 -0.00018 0.00104 -0.00157
Si6 0.00004 0.00032 0.00071
Si7 0.00016 0.00248 -0.00454
Si8 -0.00010 -0.00383 0.00247
Si9 0.00001 0.00166 0.00066
Si10 -0.00009 -0.00073 -0.00103
Si11 -0.00003 0.00115 0.00130
Si12 0.00009 0.00081 -0.00120
Si13 -0.00009 0.00059 -0.00075
Si14 0.00008 -0.00456 0.00195
Si15 0.00000 0.02224 0.02037
Si16 0.00006 0.00035 -0.00085
Si17 -0.00005 -0.00045 -0.00117
Si18 0.00001 0.09086 0.00887
Si19 0.00010 0.00415 -0.00312
Si20 0.00000 -0.00111 0.00311
Si21 0.00012 0.00133 0.00313
Si22 -0.00004 -0.00187 -0.00038
Si23 -0.00010 -0.00095 0.00119
Si24 -0.00003 -0.00090 -0.00235
Ni1 -0.00013 -0.00049 0.00044
Ni2 0.00005 0.00056 0.00012
Ni3 0.00006 0.00044 -0.00046
Ni4 0.00004 -0.00134 0.00061
Ni5 0.00008 -0.00065 -0.00119
Ni6 0.00005 0.00012 0.00250
Ni7 -0.00017 -0.00047 0.00297
Ni8 0.00011 0.00118 -0.00138
Ni9 0.00013 0.00071 0.00059
Ni10 -0.00042 0.00063 0.00195
Ni11 -0.00010 -0.00065 0.00455
Ni12 0.00014 0.00011 0.00278
Ni13 -0.00012 -0.00057 0.00135
Ni14 0.00006 0.03632 -0.02167
Ni15 -0.00012 -0.00099 -0.00041
Ni16 0.00039 0.00021 -0.00066
Ni17 0.00000 -0.15251 -0.01011
Ni18 -0.00003 0.00131 0.00086
Ni19 -0.00009 -0.00120 0.00185
Ni20 -0.00006 0.00080 -0.00364
Ni21 -0.00004 -0.00075 0.00063
Ni22 -0.00007 0.00342 -0.00152
Ni23 -0.00011 -0.00125 -0.00506
Ni24 0.00006 0.00068 -0.00460
In1 -0.00016 -0.00116 0.00036
In2 0.00021 0.00087 -0.00073
In3 0.00005 -0.00031 0.00093
In4 -0.00002 0.00353 -0.00332
In5 -0.00005 0.00055 -0.00082
In6 -0.00005 -0.00195 0.00170
In7 0.00002 0.00111 0.00110
In8 0.00012 0.00002 0.00028
In9 -0.00009 0.00030 0.01095
In10 0.00008 0.00261 -0.00754
In11 0.00002 -0.00009 -0.00014
In12 0.00015 0.00443 0.00249
In13 0.00008 -0.00358 -0.00820
In14 0.00003 -0.00365 0.00317
In15 -0.00007 -0.00010 0.00039
In16 -0.00019 -0.00113 0.00538

Ni17 moved by 0.00000 -0.01500 0.00001
Si1 -0.00008 0.00269 -0.00248
Si2 0.00020 -0.00220 0.00130
Si3 -0.00004 0.00029 0.00060
Si4 0.00007 -0.00058 -0.00272
Si5 -0.00018 0.00104 -0.00152
Si6 0.00005 0.00033 0.00070
Si7 0.00017 0.00247 -0.00454
Si8 -0.00011 -0.00382 0.00241
Si9 0.00001 0.00164 0.00066
Si10 -0.00009 -0.00076 -0.00098
Si11 -0.00004 0.00116 0.00144
Si12 0.00010 0.00077 -0.00089
Si13 -0.00009 0.00021 -0.00068
Si14 0.00007 -0.00022 0.00176
Si15 -0.00003 -0.02150 -0.01701
Si16 0.00006 -0.00017 -0.00142
Si17 -0.00005 0.00095 0.00021
Si18 0.00001 -0.09545 -0.00758
Si19 0.00009 0.00314 -0.00250
Si20 0.00000 -0.00106 0.00356
Si21 0.00013 0.00140 0.00315
Si22 -0.00004 -0.00118 -0.00076
Si23 -0.00009 -0.00107 0.00119
Si24 -0.00004 -0.00089 -0.00251
Ni1 -0.00013 -0.00050 0.00041
Ni2 0.00005 0.00056 0.00021
Ni3 0.00006 0.00046 -0.00037
Ni4 0.00004 -0.00126 0.00048
Ni5 0.00009 -0.00064 -0.00130
Ni6 0.00004 0.00013 0.00243
Ni7 -0.00017 -0.00054 0.00302
Ni8 0.00011 0.00110 -0.00130
Ni9 0.00013 0.00071 0.00071
Ni10 -0.00042 0.00072 0.00184
Ni11 -0.00009 -0.00061 0.00437
Ni12 0.00014 0.00015 0.00270
Ni13 -0.00012 -0.00028 -0.00065
Ni14 0.00007 -0.03513 0.02145
Ni15 -0.00011 -0.00079 -0.00074
Ni16 0.00039 -0.00018 -0.00095
Ni17 0.00004 0.15563 0.00828
Ni18 -0.00003 -0.00023 0.00090
Ni19 -0.00008 -0.00104 0.00147
Ni20 -0.00006 0.00083 -0.00387
Ni21 -0.00005 -0.00048 0.00057
Ni22 -0.00005 -0.00093 0.00098
Ni23 -0.00011 -0.00128 -0.00505
Ni24 0.00006 0.00036 -0.00439
In1 -0.00017 -0.00118 0.00036
In2 0.00022 0.00090 -0.00071
In3 0.00005 -0.00029 0.00065
In4 -0.00003 0.00347 -0.00344
In5 -0.00006 0.00058 -0.00081
In6 -0.00006 -0.00198 0.00168
In7 0.00003 0.00109 0.00111
In8 0.00014 -0.00004 0.00011
In9 -0.00009 -0.00156 -0.01190
In10 0.00009 -0.00098 0.00786
In11 0.00001 0.00020 0.00008
In12 0.00014 0.00451 0.00254
In13 0.00009 -0.00344 -0.00835
In14 0.00004 -0.00373 0.00303
In15 -0.00007 -0.00021 -0.00013
In16 -0.00018 -0.00127 0.00533

Ni17 moved by 0.00051 0.00049 0.01498
Si1 -0.00008 0.00268 -0.00245
Si2 0.00020 -0.00215 0.00129
Si3 -0.00004 0.00028 0.00062
Si4 0.00007 -0.00055 -0.00272
Si5 -0.00017 0.00103 -0.00150
Si6 0.00004 0.00032 0.00076
Si7 0.00017 0.00243 -0.00464
Si8 -0.00011 -0.00382 0.00240
Si9 0.00001 0.00162 0.00066
Si10 -0.00010 -0.00075 -0.00096
Si11 -0.00003 0.00110 0.00137
Si12 0.00009 0.00071 -0.00089
Si13 -0.00010 0.00150 -0.00141
Si14 0.00013 0.00469 0.00016
Si15 0.00190 0.02128 0.02944
Si16 0.00008 -0.00027 -0.00235
Si17 -0.00008 0.00009 -0.00883
Si18 -0.00007 -0.00350 -0.00153
Si19 0.00012 0.00352 -0.00232
Si20 -0.00001 -0.00093 0.00332
Si21 0.00013 0.00134 0.00294
Si22 -0.00003 -0.00152 -0.00120
Si23 -0.00009 -0.00118 0.00040
Si24 -0.00004 -0.00095 -0.00262
Ni1 -0.00013 -0.00049 0.00053
Ni2 0.00005 0.00051 0.00025
Ni3 0.00007 0.00042 -0.00031
Ni4 0.00004 -0.00122 0.00045
Ni5 0.00009 -0.00060 -0.00138
Ni6 0.00005 0.00016 0.00235
Ni7 -0.00017 -0.00047 0.00306
Ni8 0.00011 0.00110 -0.00119
Ni9 0.00013 0.00071 0.00075
Ni10 -0.00042 0.00072 0.00187
Ni11 -0.00009 -0.00060 0.00437
Ni12 0.00014 0.00014 0.00270
Ni13 -0.00010 0.00044 -0.00096
Ni14 0.00168 -0.01707 -0.00656
Ni15 -0.00011 -0.00120 -0.00024
Ni16 0.00040 -0.00018 0.00023
Ni17 -0.00434 -0.01410 -0.06561
Ni18 0.00004 0.00062 0.00952
Ni19 -0.00007 0.00006 0.00268
Ni20 -0.00005 0.00123 -0.00369
Ni21 0.00003 -0.00262 0.00794
Ni22 -0.00009 0.00202 0.00241
Ni23 -0.00011 -0.00121 -0.00473
Ni24 0.00004 0.00043 -0.00274
In1 -0.00015 -0.00118 0.00034
In2 0.00020 0.00088 -0.00072
In3 0.00005 0.00007 0.00081
In4 -0.00003 0.00357 -0.00325
In5 -0.00006 0.00055 -0.00082
In6 -0.00005 -0.00194 0.00177
In7 0.00002 0.00104 0.00113
In8 0.00013 -0.00001 0.00021
In9 0.00063 0.00567 0.02111
In10 0.00007 -0.00037 0.01493
In11 0.00002 -0.00002 -0.00010
In12 0.00014 0.00450 0.00253
In13 0.00009 -0.00338 -0.00833
In14 0.00004 -0.00368 0.00300
In15 -0.00007 -0.00019 0.00027
In16 -0.00018 -0.00127 0.00545

Ni17 moved by -0.00051 -0.00049 -0.01498
Si1 -0.00008 0.00271 -0.00247
Si2 0.00019 -0.00223 0.00136
Si3 -0.00003 0.00035 0.00054
Si4 0.00007 -0.00055 -0.00277
Si5 -0.00019 0.00105 -0.00160
Si6 0.00005 0.00034 0.00066
Si7 0.00016 0.00252 -0.00444
Si8 -0.00010 -0.00383 0.00248
Si9 0.00000 0.00169 0.00067
Si10 -0.00009 -0.00074 -0.00105
Si11 -0.00004 0.00121 0.00138
Si12 0.00010 0.00087 -0.00120
Si13 -0.00008 -0.00072 -0.00005
Si14 0.00002 -0.00919 0.00297
Si15 -0.00213 -0.02117 -0.02560
Si16 0.00004 0.00046 0.00002
Si17 -0.00003 0.00042 0.00777
Si18 0.00009 0.00215 0.00244
Si19 0.00007 0.00374 -0.00339
Si20 0.00001 -0.00122 0.00334
Si21 0.00012 0.00138 0.00332
Si22 -0.00004 -0.00154 0.00007
Si23 -0.00010 -0.00085 0.00203
Si24 -0.00003 -0.00084 -0.00226
Ni1 -0.00013 -0.00050 0.00032
Ni2 0.00005 0.00062 0.00007
Ni3 0.00006 0.00047 -0.00052
Ni4 0.00004 -0.00138 0.00063
Ni5 0.00008 -0.00068 -0.00111
Ni6 0.00005 0.00009 0.00256
Ni7 -0.00017 -0.00055 0.00293
Ni8 0.00011 0.00119 -0.00149
Ni9 0.00013 0.00070 0.00055
Ni10 -0.00042 0.00063 0.00191
Ni11 -0.00009 -0.00066 0.00455
Ni12 0.00015 0.00012 0.00277
Ni13 -0.00013 -0.00127 0.00158
Ni14 -0.00163 0.01825 0.00766
Ni15 -0.00012 -0.00059 -0.00094
Ni16 0.00039 0.00020 -0.00179
Ni17 0.00458 0.01437 0.06166
Ni18 -0.00010 0.00044 -0.00739
Ni19 -0.00010 -0.00229 0.00060
Ni20 -0.00006 0.00041 -0.00383
Ni21 -0.00012 0.00143 -0.00678
Ni22 -0.00003 0.00034 -0.00294
Ni23 -0.00010 -0.00133 -0.00535
Ni24 0.00008 0.00062 -0.00629
In1 -0.00017 -0.00116 0.00038
In2 0.00023 0.00090 -0.00072
In3 0.00006 -0.00067 0.00079
In4 -0.00002 0.00342 -0.00350
In5 -0.00006 0.00056 -0.00081
In6 -0.00006 -0.00200 0.00162
In7 0.00003 0.00116 0.00108
In8 0.00013 -0.00001 0.00018
In9 -0.00072 -0.00651 -0.02152
In10 0.00010 0.00168 -0.01382
In11 0.00001 0.00013 0.00003
In12 0.00014 0.00445 0.00250
In13 0.00008 -0.00363 -0.00823
In14 0.00004 -0.00370 0.00320
In15 -0.00008 -0.00012 -0.00001
In16 -0.00018 -0.00113 0.00526

Ni18 moved by 0.01500 0.00000 0.00000
Si1 -0.00009 0.00269 -0.00246
Si2 0.00021 -0.00218 0.00133
Si3 -0.00008 0.00031 0.00058
Si4 0.00008 -0.00054 -0.00273
Si5 -0.00018 0.00105 -0.00155
Si6 0.00007 0.00032 0.00071
Si7 0.00015 0.00247 -0.00454
Si8 -0.00010 -0.00382 0.00244
Si9 0.00000 0.00165 0.00066
Si10 -0.00009 -0.00074 -0.00101
Si11 0.00002 0.00116 0.00137
Si12 0.00009 0.00079 -0.00105
Si13 0.00163 0.00033 -0.00069
Si14 0.00009 -0.00249 0.00200
Si15 0.00059 0.00054 0.00205
Si16 0.05797 0.00133 0.00017
Si17 -0.00211 0.00009 -0.00041
Si18 -0.00123 -0.00086 0.00062
Si19 0.00005 0.00366 -0.00283
Si20 0.00085 -0.00107 0.00331
Si21 -0.00008 0.00136 0.00314
Si22 -0.00002 -0.00152 -0.00057
Si23 -0.00005 -0.00102 0.00119
Si24 0.00043 -0.00090 -0.00244
Ni1 -0.00013 -0.00049 0.00042
Ni2 0.00006 0.00056 0.00017
Ni3 0.00006 0.00045 -0.00042
Ni4 0.00005 -0.00131 0.00055
Ni5 0.00009 -0.00064 -0.00125
Ni6 0.00004 0.00013 0.00246
Ni7 -0.00016 -0.00051 0.00299
Ni8 0.00010 0.00114 -0.00134
Ni9 0.00013 0.00070 0.00065
Ni10 -0.00042 0.00068 0.00189
Ni11 -0.00009 -0.00063 0.00447
Ni12 0.00012 0.00013 0.00273
Ni13 0.04861 -0.00164 0.00102
Ni14 0.00024 0.00060 0.00040
Ni15 0.00222 -0.00089 -0.00059
Ni16 -0.00017 0.00000 -0.00078
Ni17 0.00237 0.00001 -0.00168
Ni18 -0.13024 0.00104 -0.00067
Ni19 -0.00004 -0.00112 0.00165
Ni20 0.00023 0.00080 -0.00376
Ni21 0.00010 -0.00062 0.00058
Ni22 0.00004 0.00125 -0.00023
Ni23 -0.00070 -0.00126 -0.00504
Ni24 0.00001 0.00051 -0.00449
In1 -0.00015 -0.00117 0.00036
In2 0.00020 0.00088 -0.00073
In3 0.00002 -0.00030 0.00079
In4 -0.00003 0.00350 -0.00338
In5 -0.00007 0.00056 -0.00081
In6 -0.00005 -0.00196 0.00170
In7 0.00002 0.00109 0.00110
In8 0.00016 -0.00002 0.00020
In9 0.00024 -0.00060 -0.00052
In10 0.01900 0.00053 -0.00051
In11 0.00001 0.00005 -0.00003
In12 0.00009 0.00447 0.00252
In13 -0.00004 -0.00350 -0.00829
In14 0.00001 -0.00369 0.00310
In15 -0.00005 -0.00014 0.00013
In16 -0.00005 -0.00120 0.00535

Ni18 moved by -0.01500 0.00000 0.00000
Si1 -0.00007 0.00269 -0.00246
Si2 0.00018 -0.00219 0.00132
Si3 0.00001 0.00032 0.00057
Si4 0.00006 -0.00055 -0.00275
Si5 -0.00018 0.00103 -0.00154
Si6 0.00002 0.00033 0.00070
Si7 0.00019 0.00248 -0.00454
Si8 -0.00010 -0.00382 0.00244
Si9 0.00001 0.00166 0.00067
Si10 -0.00010 -0.00075 -0.00101
Si11 -0.00009 0.00115 0.00137
Si12 0.00011 0.00079 -0.00104
Si13 -0.00181 0.00036 -0.00069
Si14 0.00006 -0.00250 0.00199
Si15 -0.00062 0.00054 0.00207
Si16 -0.05785 0.00128 0.00013
Si17 0.00201 0.00013 -0.00041
Si18 0.00125 -0.00085 0.00060
Si19 0.00014 0.00367 -0.00284
Si20 -0.00085 -0.00109 0.00331
Si21 0.00033 0.00136 0.00313
Si22 -0.00005 -0.00153 -0.00058
Si23 -0.00014 -0.00101 0.00120
Si24 -0.00050 -0.00088 -0.00244
Ni1 -0.00013 -0.00049 0.00043
Ni2 0.00004 0.00056 0.00016
Ni3 0.00006 0.00045 -0.00041
Ni4 0.00003 -0.00129 0.00054
Ni5 0.00008 -0.00064 -0.00124
Ni6 0.00005 0.00013 0.00246
Ni7 -0.00018 -0.00051 0.00300
Ni8 0.00011 0.00113 -0.00134
Ni9 0.00013 0.00071 0.00065
Ni10 -0.00041 0.00067 0.00190
Ni11 -0.00010 -0.00063 0.00446
Ni12 0.00017 0.00013 0.00274
Ni13 -0.04885 -0.00162 0.00101
Ni14 -0.00011 0.00061 0.00038
Ni15 -0.00245 -0.00092 -0.00058
Ni16 0.00095 0.00002 -0.00078
Ni17 -0.00233 0.00002 -0.00167
Ni18 0.13018 0.00103 -0.00058
Ni19 -0.00013 -0.00113 0.00167
Ni20 -0.00034 0.00080 -0.00374
Ni21 -0.00019 -0.00061 0.00059
Ni22 -0.00016 0.00124 -0.00023
Ni23 0.00049 -0.00126 -0.00506
Ni24 0.00010 0.00053 -0.00449
In1 -0.00018 -0.00117 0.00036
In2 0.00022 0.00089 -0.00071
In3 0.00008 -0.00029 0.00079
In4 -0.00002 0.00350 -0.00338
In5 -0.00005 0.00056 -0.00082
In6 -0.00006 -0.00197 0.00169
In7 0.00003 0.00111 0.00111
In8 0.00010 -0.00001 0.00020
In9 -0.00041 -0.00060 -0.00053
In10 -0.01882 0.00051 -0.00054
In11 0.00002 0.00005 -0.00003
In12 0.00019 0.00447 0.00252
In13 0.00021 -0.00351 -0.00828
In14 0.00006 -0.00368 0.00311
In15 -0.00009 -0.00016 0.00012
In16 -0.00032 -0.00120 0.00534

Ni18 moved by 0.00000 0.01500 -0.00001
Si1 -0.00008 0.00268 -0.00247
Si2 0.00020 -0.00217 0.00134
Si3 -0.00003 0.00031 0.00056
Si4 0.00007 -0.00053 -0.00278
Si5 -0.00018 0.00104 -0.00156
Si6 0.00004 0.00034 0.00066
Si7 0.00017 0.00244 -0.00455
Si8 -0.00010 -0.00381 0.00246
Si9 0.00001 0.00165 0.00063
Si10 -0.00010 -0.00072 -0.00100
Si11 -0.00003 0.00119 0.00127
Si12 0.00010 0.00077 -0.00107
Si13 -0.00009 -0.00202 -0.00043
Si14 0.00008 -0.00241 0.00196
Si15 -0.00001 0.00087 0.00231
Si16 0.00008 0.02207 0.01797
Si17 -0.00006 0.09465 0.00750
Si18 0.00001 -0.00144 -0.00006
Si19 0.00009 0.00366 -0.00304
Si20 0.00000 -0.00051 0.00309
Si21 0.00013 0.00104 0.00344
Si22 -0.00003 -0.00159 -0.00058
Si23 -0.00009 -0.00101 0.00127
Si24 -0.00004 -0.00079 -0.00227
Ni1 -0.00013 -0.00048 0.00044
Ni2 0.00005 0.00056 0.00017
Ni3 0.00006 0.00044 -0.00045
Ni4 0.00004 -0.00130 0.00057
Ni5 0.00009 -0.00066 -0.00119
Ni6 0.00005 0.00011 0.00251
Ni7 -0.00017 -0.00041 0.00295
Ni8 0.00011 0.00114 -0.00139
Ni9 0.00013 0.00072 0.00061
Ni10 -0.00042 0.00063 0.00198
Ni11 -0.00009 -0.00065 0.00453
Ni12 0.00014 0.00007 0.00284
Ni13 -0.00013 0.03547 -0.02054
Ni14 0.00007 0.00048 0.00139
Ni15 -0.00012 -0.00105 -0.00058
Ni16 0.00039 0.00225 -0.00213
Ni17 0.00002 0.00078 -0.00162
Ni18 -0.00005 -0.15487 -0.00904
Ni19 -0.00009 -0.00116 0.00171
Ni20 -0.00006 0.00076 -0.00364
Ni21 -0.00004 -0.00072 0.00068
Ni22 -0.00006 0.00139 -0.00007
Ni23 -0.00010 -0.00121 -0.00529
Ni24 0.00006 0.00061 -0.00446
In1 -0.00017 -0.00115 0.00035
In2 0.00022 0.00087 -0.00072
In3 0.00005 -0.00028 0.00089
In4 -0.00003 0.00350 -0.00342
In5 -0.00006 0.00056 -0.00083
In6 -0.00005 -0.00190 0.00168
In7 0.00002 0.00107 0.00108
In8 0.00014 -0.00003 0.00019
In9 -0.00009 0.00109 -0.00829
In10 0.00010 0.00174 0.01125
In11 0.00002 0.00006 0.00001
In12 0.00013 0.00447 0.00262
In13 0.00009 -0.00365 -0.00805
In14 0.00004 -0.00371 0.00307
In15 -0.00008 -0.00016 0.00012
In16 -0.00018 -0.00113 0.00542

Ni18 moved by 0.00000 -0.01500 0.00001
Si1 -0.00008 0.00270 -0.00245
Si2 0.00019 -0.00220 0.00131
Si3 -0.00004 0.00032 0.00060
Si4 0.00007 -0.00057 -0.00271
Si5 -0.00018 0.00103 -0.00153
Si6 0.00005 0.00032 0.00075
Si7 0.00016 0.00251 -0.00452
Si8 -0.00010 -0.00384 0.00242
Si9 0.00001 0.00165 0.00070
Si10 -0.00009 -0.00077 -0.00102
Si11 -0.00004 0.00113 0.00147
Si12 0.00009 0.00080 -0.00102
Si13 -0.00009 0.00261 -0.00072
Si14 0.00008 -0.00258 0.00204
Si15 -0.00002 0.00022 0.00185
Si16 0.00004 -0.02153 -0.01945
Si17 -0.00005 -0.09133 -0.00856
Si18 0.00001 -0.00029 0.00125
Si19 0.00009 0.00367 -0.00264
Si20 -0.00001 -0.00163 0.00352
Si21 0.00012 0.00168 0.00283
Si22 -0.00004 -0.00146 -0.00058
Si23 -0.00010 -0.00102 0.00111
Si24 -0.00003 -0.00101 -0.00259
Ni1 -0.00013 -0.00050 0.00041
Ni2 0.00005 0.00056 0.00016
Ni3 0.00007 0.00045 -0.00039
Ni4 0.00003 -0.00130 0.00052
Ni5 0.00008 -0.00062 -0.00130
Ni6 0.00005 0.00014 0.00241
Ni7 -0.00017 -0.00060 0.00304
Ni8 0.00011 0.00113 -0.00129
Ni9 0.00013 0.00069 0.00069
Ni10 -0.00042 0.00071 0.00181
Ni11 -0.00009 -0.00061 0.00439
Ni12 0.00014 0.00018 0.00263
Ni13 -0.00011 -0.03633 0.02221
Ni14 0.00007 0.00071 -0.00064
Ni15 -0.00012 -0.00072 -0.00060
Ni16 0.00040 -0.00222 0.00060
Ni17 0.00002 -0.00076 -0.00173
Ni18 -0.00001 0.15292 0.00927
Ni19 -0.00009 -0.00109 0.00162
Ni20 -0.00005 0.00087 -0.00386
Ni21 -0.00005 -0.00051 0.00049
Ni22 -0.00006 0.00110 -0.00039
Ni23 -0.00011 -0.00131 -0.00481
Ni24 0.00006 0.00044 -0.00452
In1 -0.00016 -0.00119 0.00036
In2 0.00021 0.00090 -0.00072
In3 0.00006 -0.00031 0.00069
In4 -0.00002 0.00349 -0.00333
In5 -0.00005 0.00057 -0.00081
In6 -0.00005 -0.00204 0.00170
In7 0.00003 0.00113 0.00113
In8 0.00013 0.00000 0.00021
In9 -0.00008 -0.00230 0.00693
In10 0.00007 -0.00007 -0.01134
In11 0.00001 0.00004 -0.00007
In12 0.00015 0.00448 0.00242
In13 0.00008 -0.00336 -0.00851
In14 0.00004 -0.00366 0.00314
In15 -0.00006 -0.00014 0.00014
In16 -0.00018 -0.00127 0.00529

Ni18 moved by 0.00051 0.00049 0.01498
Si1 -0.00008 0.00272 -0.00249
Si2 0.00019 -0.00218 0.00134
Si3 -0.00004 0.00029 0.00064
Si4 0.00008 -0.00059 -0.00268
Si5 -0.00018 0.00100 -0.00147
Si6 0.00005 0.00027 0.00079
Si7 0.00016 0.00245 -0.00454
Si8 -0.00010 -0.00384 0.00240
Si9 0.00000 0.00165 0.00077
Si10 -0.00009 -0.00081 -0.00102
Si11 -0.00004 0.00106 0.00146
Si12 0.00010 0.00070 -0.00103
Si13 -0.00004 0.00706 -0.00134
Si14 0.00008 -0.00127 0.00120
Si15 0.00000 0.00006 0.00097
Si16 0.00216 0.02206 0.02639
Si17 -0.00012 -0.00278 -0.00211
Si18 -0.00002 -0.00099 -0.00782
Si19 0.00009 0.00369 -0.00276
Si20 0.00003 -0.00128 0.00381
Si21 0.00012 0.00114 0.00228
Si22 -0.00003 -0.00140 -0.00074
Si23 -0.00010 -0.00118 0.00111
Si24 -0.00002 -0.00079 -0.00321
Ni1 -0.00013 -0.00052 0.00045
Ni2 0.00005 0.00055 0.00018
Ni3 0.00006 0.00045 -0.00033
Ni4 0.00004 -0.00127 0.00044
Ni5 0.00008 -0.00060 -0.00144
Ni6 0.00005 0.00017 0.00235
Ni7 -0.00017 -0.00062 0.00314
Ni8 0.00011 0.00115 -0.00123
Ni9 0.00014 0.00067 0.00080
Ni10 -0.00042 0.00083 0.00171
Ni11 -0.00009 -0.00058 0.00430
Ni12 0.00015 0.00023 0.00272
Ni13 0.00159 -0.01791 -0.00674
Ni14 0.00008 0.00143 -0.00058
Ni15 -0.00003 -0.00288 0.00681
Ni16 0.00036 0.00073 0.00188
Ni17 0.00010 0.00003 0.00660
Ni18 -0.00460 -0.01377 -0.06264
Ni19 -0.00009 -0.00058 0.00147
Ni20 -0.00005 0.00175 -0.00270
Ni21 -0.00004 -0.00095 0.00094
Ni22 -0.00006 0.00113 0.00086
Ni23 -0.00012 -0.00105 -0.00324
Ni24 0.00005 0.00048 -0.00404
In1 -0.00017 -0.00118 0.00040
In2 0.00022 0.00090 -0.00070
In3 0.00006 -0.00025 0.00070
In4 -0.00002 0.00337 -0.00336
In5 -0.00006 0.00058 -0.00070
In6 -0.00006 -0.00201 0.00185
In7 0.00003 0.00115 0.00108
In8 0.00013 0.00002 0.00031
In9 -0.00011 -0.00137 0.01302
In10 0.00073 0.00663 0.02103
In11 0.00002 0.00000 -0.00017
In12 0.00015 0.00463 0.00240
In13 0.00006 -0.00318 -0.00826
In14 0.00003 -0.00373 0.00322
In15 -0.00007 -0.00010 0.00024
In16 -0.00017 -0.00134 0.00531

Ni18 moved by -0.00051 -0.00049 -0.01498
Si1 -0.00007 0.00266 -0.00244
Si2 0.00020 -0.00220 0.00132
Si3 -0.00003 0.00034 0.00052
Si4 0.00006 -0.00051 -0.00281
Si5 -0.00018 0.00107 -0.00162
Si6 0.00004 0.00038 0.00062
Si7 0.00017 0.00250 -0.00454
Si8 -0.00010 -0.00381 0.00248
Si9 0.00001 0.00165 0.00056
Si10 -0.00010 -0.00068 -0.00100
Si11 -0.00003 0.00125 0.00128
Si12 0.00009 0.00088 -0.00106
Si13 -0.00014 -0.00673 0.00078
Si14 0.00008 -0.00369 0.00283
Si15 -0.00003 0.00103 0.00324
Si16 -0.00184 -0.02091 -0.02835
Si17 0.00002 0.00292 0.00144
Si18 0.00003 -0.00075 0.00913
Si19 0.00010 0.00362 -0.00291
Si20 -0.00003 -0.00082 0.00289
Si21 0.00013 0.00159 0.00396
Si22 -0.00004 -0.00166 -0.00041
Si23 -0.00009 -0.00085 0.00128
Si24 -0.00005 -0.00100 -0.00169
Ni1 -0.00013 -0.00047 0.00041
Ni2 0.00005 0.00057 0.00014
Ni3 0.00006 0.00045 -0.00050
Ni4 0.00004 -0.00133 0.00064
Ni5 0.00009 -0.00068 -0.00104
Ni6 0.00005 0.00008 0.00257
Ni7 -0.00017 -0.00040 0.00285
Ni8 0.00010 0.00113 -0.00146
Ni9 0.00012 0.00074 0.00050
Ni10 -0.00042 0.00051 0.00208
Ni11 -0.00009 -0.00068 0.00463
Ni12 0.00014 0.00002 0.00276
Ni13 -0.00174 0.01708 0.00713
Ni14 0.00005 -0.00024 0.00141
Ni15 -0.00020 0.00105 -0.00794
Ni16 0.00042 -0.00057 -0.00341
Ni17 -0.00006 0.00000 -0.01031
Ni18 0.00434 0.01461 0.06494
Ni19 -0.00009 -0.00168 0.00186
Ni20 -0.00007 -0.00015 -0.00477
Ni21 -0.00005 -0.00027 0.00026
Ni22 -0.00007 0.00137 -0.00136
Ni23 -0.00009 -0.00148 -0.00682
Ni24 0.00006 0.00058 -0.00495
In1 -0.00016 -0.00116 0.00032
In2 0.00021 0.00088 -0.00074
In3 0.00005 -0.00035 0.00089
In4 -0.00004 0.00362 -0.00340
In5 -0.00005 0.00055 -0.00094
In6 -0.00004 -0.00192 0.00152
In7 0.00002 0.00105 0.00113
In8 0.00013 -0.00005 0.00009
In9 -0.00006 0.00049 -0.01517
In10 -0.00064 -0.00536 -0.02165
In11 0.00002 0.00011 0.00011
In12 0.00014 0.00431 0.00264
In13 0.00010 -0.00382 -0.00831
In14 0.00004 -0.00364 0.00298
In15 -0.00007 -0.00021 0.00002
In16 -0.00019 -0.00106 0.00540

Ni19 moved by 0.01500 0.00000 0.00000
Si1 -0.00007 0.00269 -0.00246
Si2 0.00019 -0.00218 0.00133
Si3 -0.00002 0.00031 0.00058
Si4 0.00006 -0.00055 -0.00275
Si5 -0.00018 0.00103 -0.00153
Si6 0.00004 0.00033 0.00070
Si7 0.00017 0.00247 -0.00454
Si8 -0.00011 -0.00382 0.00244
Si9 0.00000 0.00165 0.00066
Si10 -0.00009 -0.00074 -0.00101
Si11 -0.00004 0.00116 0.00137
Si12 0.00015 0.00078 -0.00104
Si13 -0.00011 0.00041 -0.00071
Si14 0.00089 -0.00250 0.00199
Si15 0.00192 0.00055 0.00205
Si16 0.00008 0.00009 -0.00113
Si17 0.00003 0.00025 -0.00047
Si18 -0.00005 -0.00087 0.00059
Si19 0.04057 0.00381 -0.00141
Si20 0.00003 -0.00108 0.00334
Si21 0.00004 0.00136 0.00314
Si22 -0.00572 -0.00135 -0.00058
Si23 0.06515 -0.00231 -0.00009
Si24 0.00002 -0.00089 -0.00242
Ni1 -0.00017 -0.00049 0.00043
Ni2 0.00007 0.00057 0.00016
Ni3 0.00009 0.00045 -0.00041
Ni4 -0.00001 -0.00130 0.00055
Ni5 0.00008 -0.00064 -0.00124
Ni6 0.00007 0.00012 0.00246
Ni7 -0.00019 -0.00051 0.00299
Ni8 0.00010 0.00114 -0.00134
Ni9 0.00012 0.00070 0.00065
Ni10 -0.00042 0.00067 0.00190
Ni11 -0.00012 -0.00063 0.00447
Ni12 0.00015 0.00013 0.00273
Ni13 -0.00012 -0.00043 0.00034
Ni14 -0.00067 0.00061 0.00039
Ni15 -0.00013 -0.00090 -0.00057
Ni16 0.00039 0.00002 -0.00082
Ni17 0.00039 0.00001 -0.00165
Ni18 0.00001 0.00054 0.00085
Ni19 -0.13037 -0.00156 0.00260
Ni20 -0.00002 0.00081 -0.00376
Ni21 -0.00995 -0.00065 0.00048
Ni22 -0.01324 0.00134 -0.00045
Ni23 -0.00013 -0.00125 -0.00506
Ni24 0.05565 0.00190 -0.00525
In1 -0.00017 -0.00117 0.00035
In2 0.00022 0.00088 -0.00071
In3 -0.00492 -0.00033 0.00084
In4 -0.00013 0.00351 -0.00337
In5 -0.00009 0.00056 -0.00083
In6 -0.00006 -0.00197 0.00170
In7 0.00004 0.00110 0.00111
In8 0.00015 -0.00001 0.00020
In9 -0.00013 -0.00061 -0.00055
In10 0.00014 0.00083 0.00005
In11 0.00003 0.00004 -0.00003
In12 0.00015 0.00448 0.00252
In13 0.00010 -0.00350 -0.00828
In14 0.00038 -0.00367 0.00308
In15 -0.00003 -0.00016 0.00011
In16 -0.00019 -0.00121 0.00536

Ni19 moved by -0.01500 0.00000 0.00000
Si1 -0.00009 0.00269 -0.00246
Si2 0.00019 -0.00219 0.00132
Si3 -0.00005 0.00032 0.00057
Si4 0.00008 -0.00055 -0.00273
Si5 -0.00018 0.00104 -0.00156
Si6 0.00005 0.00033 0.00071
Si7 0.00016 0.00247 -0.00453
Si8 -0.00009 -0.00383 0.00243
Si9 0.00002 0.00165 0.00066
Si10 -0.00010 -0.00075 -0.00100
Si11 -0.00003 0.00115 0.00137
Si12 0.00004 0.00079 -0.00104
Si13 -0.00006 0.00042 -0.00070
Si14 -0.00074 -0.00248 0.00197
Si15 -0.00196 0.00054 0.00204
Si16 0.00004 0.00008 -0.00112
Si17 -0.00013 0.00025 -0.00047
Si18 0.00007 -0.00086 0.00058
Si19 -0.04038 0.00380 -0.00150
Si20 -0.00003 -0.00109 0.00333
Si21 0.00021 0.00137 0.00314
Si22 0.00564 -0.00134 -0.00057
Si23 -0.06534 -0.00233 -0.00008
Si24 -0.00009 -0.00090 -0.00244
Ni1 -0.00009 -0.00050 0.00042
Ni2 0.00003 0.00055 0.00017
Ni3 0.00003 0.00045 -0.00042
Ni4 0.00009 -0.00130 0.00054
Ni5 0.00009 -0.00064 -0.00125
Ni6 0.00003 0.00013 0.00246
Ni7 -0.00015 -0.00050 0.00299
Ni8 0.00012 0.00114 -0.00134
Ni9 0.00013 0.00071 0.00065
Ni10 -0.00042 0.00067 0.00189
Ni11 -0.00007 -0.00063 0.00446
Ni12 0.00014 0.00013 0.00274
Ni13 -0.00012 -0.00042 0.00032
Ni14 0.00080 0.00059 0.00042
Ni15 -0.00010 -0.00088 -0.00057
Ni16 0.00039 0.00001 -0.00081
Ni17 -0.00035 0.00001 -0.00165
Ni18 -0.00007 0.00054 0.00085
Ni19 0.13019 -0.00153 0.00263
Ni20 -0.00010 0.00082 -0.00375
Ni21 0.00986 -0.00067 0.00050
Ni22 0.01312 0.00134 -0.00044
Ni23 -0.00008 -0.00127 -0.00505
Ni24 -0.05553 0.00190 -0.00524
In1 -0.00015 -0.00117 0.00036
In2 0.00021 0.00089 -0.00073
In3 0.00502 -0.00032 0.00085
In4 0.00008 0.00351 -0.00339
In5 -0.00003 0.00057 -0.00082
In6 -0.00005 -0.00196 0.00169
In7 0.00002 0.00109 0.00110
In8 0.00011 -0.00003 0.00020
In9 -0.00005 -0.00061 -0.00054
In10 0.00004 0.00083 0.00005
In11 0.00001 0.00006 -0.00003
In12 0.00014 0.00447 0.00251
In13 0.00007 -0.00351 -0.00827
In14 -0.00030 -0.00371 0.00309
In15 -0.00012 -0.00015 0.00012
In16 -0.00017 -0.00119 0.00535

Ni19 moved by 0.00000 0.01500 -0.00001
Si1 -0.00008 0.00273 -0.00252
Si2 0.00020 -0.00223 0.00134
Si3 -0.00003 0.00034 0.00059
Si4 0.00007 -0.00056 -0.00272
Si5 -0.00018 0.00106 -0.00150
Si6 0.00004 0.00032 0.00070
Si7 0.00017 0.00251 -0.00456
Si8 -0.00010 -0.00391 0.00253
Si9 0.00001 0.00163 0.00073
Si10 -0.00009 -0.00077 -0.00101
Si11 -0.00004 0.00116 0.00139
Si12 0.00009 0.00080 -0.00105
Si13 -0.00009 0.00044 -0.00059
Si14 0.00008 -0.00272 0.00097
Si15 -0.00002 0.00193 0.00199
Si16 0.00006 0.00012 -0.00118
Si17 -0.00005 0.00021 -0.00092
Si18 0.00001 -0.00116 -0.00080
Si19 0.00009 0.00614 0.00253
Si20 0.00000 -0.00107 0.00341
Si21 0.00012 0.00138 0.00314
Si22 -0.00003 0.08329 -0.00012
Si23 -0.00009 0.02462 0.01517
Si24 -0.00002 -0.00088 -0.00245
Ni1 -0.00013 -0.00059 0.00053
Ni2 0.00004 0.00058 0.00013
Ni3 0.00006 0.00041 -0.00042
Ni4 0.00004 -0.00127 0.00045
Ni5 0.00009 -0.00064 -0.00125
Ni6 0.00004 0.00017 0.00240
Ni7 -0.00016 -0.00053 0.00301
Ni8 0.00011 0.00130 -0.00120
Ni9 0.00013 0.00071 0.00065
Ni10 -0.00042 0.00067 0.00188
Ni11 -0.00009 -0.00056 0.00430
Ni12 0.00014 0.00014 0.00272
Ni13 -0.00012 -0.00042 0.00017
Ni14 0.00008 -0.00074 0.00046
Ni15 -0.00012 -0.00089 -0.00073
Ni16 0.00039 -0.00006 -0.00079
Ni17 0.00001 -0.00008 -0.00046
Ni18 -0.00002 0.00050 0.00141
Ni19 -0.00014 -0.16847 0.02353
Ni20 -0.00006 0.00085 -0.00384
Ni21 -0.00005 0.00553 0.01368
Ni22 -0.00005 0.00653 -0.02563
Ni23 -0.00011 -0.00129 -0.00496
Ni24 0.00008 0.04303 -0.02304
In1 -0.00016 -0.00120 0.00040
In2 0.00021 0.00090 -0.00072
In3 0.00006 0.00100 -0.00871
In4 -0.00003 0.00315 -0.00360
In5 -0.00005 0.00067 -0.00046
In6 -0.00005 -0.00196 0.00169
In7 0.00003 0.00112 0.00109
In8 0.00012 0.00011 0.00038
In9 -0.00009 -0.00080 -0.00048
In10 0.00008 0.00103 0.00023
In11 0.00002 0.00000 -0.00071
In12 0.00015 0.00446 0.00254
In13 0.00008 -0.00350 -0.00831
In14 0.00004 -0.00365 0.00355
In15 -0.00007 -0.00039 -0.00029
In16 -0.00018 -0.00121 0.00531

Ni19 moved by 0.00000 -0.01500 0.00001
Si1 -0.00007 0.00265 -0.00240
Si2 0.00019 -0.00214 0.00131
Si3 -0.00004 0.00029 0.00057
Si4 0.00007 -0.00054 -0.00277
Si5 -0.00018 0.00102 -0.00159
Si6 0.00005 0.00034 0.00071
Si7 0.00017 0.00243 -0.00452
Si8 -0.00010 -0.00374 0.00235
Si9 0.00001 0.00167 0.00060
Si10 -0.00009 -0.00072 -0.00100
Si11 -0.00003 0.00115 0.00135
Si12 0.00010 0.00077 -0.00103
Si13 -0.00008 0.00039 -0.00082
Si14 0.00007 -0.00225 0.00308
Si15 -0.00001 -0.00085 0.00211
Si16 0.00006 0.00005 -0.00107
Si17 -0.00005 0.00030 -0.00003
Si18 0.00000 -0.00056 0.00196
Si19 0.00009 0.00119 -0.00833
Si20 0.00000 -0.00111 0.00326
Si21 0.00013 0.00135 0.00314
Si22 -0.00005 -0.08869 -0.00036
Si23 -0.00010 -0.02673 -0.01335
Si24 -0.00005 -0.00091 -0.00242
Ni1 -0.00013 -0.00040 0.00031
Ni2 0.00005 0.00054 0.00020
Ni3 0.00006 0.00049 -0.00041
Ni4 0.00004 -0.00133 0.00063
Ni5 0.00008 -0.00065 -0.00125
Ni6 0.00005 0.00008 0.00252
Ni7 -0.00018 -0.00048 0.00297
Ni8 0.00011 0.00097 -0.00148
Ni9 0.00013 0.00070 0.00066
Ni10 -0.00042 0.00068 0.00191
Ni11 -0.00010 -0.00071 0.00461
Ni12 0.00015 0.00012 0.00275
Ni13 -0.00012 -0.00043 0.00050
Ni14 0.00006 0.00191 0.00033
Ni15 -0.00012 -0.00089 -0.00041
Ni16 0.00039 0.00009 -0.00083
Ni17 0.00003 0.00009 -0.00281
Ni18 -0.00004 0.00057 0.00031
Ni19 -0.00004 0.16812 -0.02004
Ni20 -0.00006 0.00079 -0.00368
Ni21 -0.00003 -0.00655 -0.01192
Ni22 -0.00007 -0.00391 0.02546
Ni23 -0.00010 -0.00123 -0.00516
Ni24 0.00004 -0.04171 0.01306
In1 -0.00017 -0.00113 0.00032
In2 0.00022 0.00087 -0.00072
In3 0.00004 -0.00172 0.01035
In4 -0.00003 0.00386 -0.00314
In5 -0.00007 0.00045 -0.00118
In6 -0.00006 -0.00197 0.00169
In7 0.00003 0.00108 0.00112
In8 0.00014 -0.00015 0.00000
In9 -0.00009 -0.00042 -0.00063
In10 0.00009 0.00063 -0.00016
In11 0.00001 0.00011 0.00065
In12 0.00014 0.00449 0.00248
In13 0.00009 -0.00352 -0.00824
In14 0.00004 -0.00371 0.00263
In15 -0.00007 0.00013 0.00047
In16 -0.00018 -0.00118 0.00539

Ni19 moved by 0.00051 0.00049 0.01498
Si1 -0.00008 0.00270 -0.00249
Si2 0.00019 -0.00217 0.00130
Si3 -0.00003 0.00030 0.00050
Si4 0.00007 -0.00042 -0.00288
Si5 -0.00018 0.00111 -0.00152
Si6 0.00005 0.00040 0.00077
Si7 0.00017 0.00247 -0.00454
Si8 -0.00010 -0.00383 0.00258
Si9 0.00000 0.00159 0.00064
Si10 -0.00009 -0.00070 -0.00103
Si11 -0.00005 0.00115 0.00125
Si12 0.00010 0.00080 -0.00090
Si13 -0.00009 0.00062 -0.00081
Si14 0.00012 -0.00246 0.00489
Si15 0.00005 0.00085 0.00359
Si16 0.00006 -0.00001 -0.00075
Si17 -0.00005 -0.00019 -0.00056
Si18 0.00001 -0.00152 0.00234
Si19 0.00160 0.00332 0.02152
Si20 0.00000 -0.00118 0.00319
Si21 0.00012 0.00135 0.00342
Si22 -0.00024 0.00050 0.00338
Si23 0.00206 0.02092 0.01997
Si24 -0.00003 -0.00103 -0.00239
Ni1 -0.00013 -0.00039 0.00039
Ni2 0.00005 0.00052 0.00009
Ni3 0.00006 0.00035 -0.00073
Ni4 0.00004 -0.00143 0.00067
Ni5 0.00009 -0.00069 -0.00115
Ni6 0.00005 0.00011 0.00259
Ni7 -0.00017 -0.00039 0.00293
Ni8 0.00011 0.00128 -0.00193
Ni9 0.00013 0.00074 0.00059
Ni10 -0.00043 0.00059 0.00203
Ni11 -0.00008 -0.00077 0.00514
Ni12 0.00015 0.00008 0.00286
Ni13 -0.00010 -0.00039 0.00073
Ni14 0.00002 0.00044 -0.00775
Ni15 -0.00013 -0.00112 -0.00037
Ni16 0.00040 0.00031 -0.00084
Ni17 0.00003 0.00016 -0.00058
Ni18 -0.00004 0.00058 0.00067
Ni19 -0.00445 0.01512 -0.14111
Ni20 -0.00005 0.00074 -0.00367
Ni21 -0.00040 0.00859 0.02125
Ni22 -0.00055 -0.02103 0.04915
Ni23 -0.00011 -0.00124 -0.00526
Ni24 0.00188 -0.01778 -0.00898
In1 -0.00017 -0.00116 0.00032
In2 0.00022 0.00082 -0.00075
In3 -0.00012 -0.00902 0.03309
In4 -0.00005 0.00376 -0.00354
In5 -0.00006 0.00086 -0.00071
In6 -0.00007 -0.00186 0.00167
In7 0.00005 0.00105 0.00114
In8 0.00014 0.00006 0.00002
In9 -0.00008 -0.00026 0.00009
In10 0.00008 0.00063 -0.00027
In11 0.00002 -0.00071 -0.00185
In12 0.00014 0.00437 0.00255
In13 0.00009 -0.00348 -0.00825
In14 0.00007 -0.00355 0.00066
In15 -0.00007 0.00074 0.00225
In16 -0.00019 -0.00121 0.00538

Ni19 moved by -0.00051 -0.00049 -0.01498
Si1 -0.00008 0.00268 -0.00243
Si2 0.00019 -0.00220 0.00135
Si3 -0.00004 0.00033 0.00065
Si4 0.00007 -0.00068 -0.00259
Si5 -0.00018 0.00096 -0.00156
Si6 0.00005 0.00026 0.00065
Si7 0.00016 0.00247 -0.00454
Si8 -0.00010 -0.00380 0.00230
Si9 0.00001 0.00170 0.00069
Si10 -0.00009 -0.00079 -0.00098
Si11 -0.00002 0.00115 0.00149
Si12 0.00009 0.00078 -0.00115
Si13 -0.00009 0.00022 -0.00060
Si14 0.00004 -0.00247 -0.00081
Si15 -0.00008 0.00023 0.00060
Si16 0.00006 0.00017 -0.00149
Si17 -0.00005 0.00070 -0.00038
Si18 0.00000 -0.00022 -0.00120
Si19 -0.00123 0.00426 -0.02611
Si20 -0.00001 -0.00100 0.00349
Si21 0.00013 0.00137 0.00287
Si22 0.00017 -0.00341 -0.00480
Si23 -0.00245 -0.02356 -0.01795
Si24 -0.00004 -0.00077 -0.00247
Ni1 -0.00013 -0.00059 0.00044
Ni2 0.00005 0.00059 0.00025
Ni3 0.00007 0.00056 -0.00009
Ni4 0.00004 -0.00118 0.00040
Ni5 0.00008 -0.00060 -0.00135
Ni6 0.00005 0.00014 0.00231
Ni7 -0.00017 -0.00062 0.00306
Ni8 0.00011 0.00098 -0.00076
Ni9 0.00013 0.00067 0.00071
Ni10 -0.00041 0.00076 0.00176
Ni11 -0.00010 -0.00050 0.00373
Ni12 0.00013 0.00018 0.00261
Ni13 -0.00013 -0.00046 -0.00004
Ni14 0.00011 0.00070 0.00834
Ni15 -0.00010 -0.00066 -0.00074
Ni16 0.00039 -0.00027 -0.00079
Ni17 0.00001 -0.00021 -0.00272
Ni18 -0.00002 0.00049 0.00103
Ni19 0.00440 -0.01726 0.14234
Ni20 -0.00007 0.00090 -0.00386
Ni21 0.00029 -0.00874 -0.01859
Ni22 0.00040 0.02211 -0.04700
Ni23 -0.00010 -0.00129 -0.00486
Ni24 -0.00185 0.01875 0.00023
In1 -0.00015 -0.00118 0.00039
In2 0.00021 0.00096 -0.00069
In3 0.00024 0.00906 -0.03397
In4 -0.00001 0.00324 -0.00315
In5 -0.00006 0.00028 -0.00094
In6 -0.00004 -0.00207 0.00171
In7 0.00001 0.00115 0.00107
In8 0.00013 -0.00011 0.00038
In9 -0.00010 -0.00094 -0.00116
In10 0.00009 0.00102 0.00035
In11 0.00001 0.00084 0.00172
In12 0.00015 0.00458 0.00248
In13 0.00008 -0.00354 -0.00830
In14 0.00001 -0.00378 0.00551
In15 -0.00007 -0.00113 -0.00212
In16 -0.00017 -0.00118 0.00533

Ni20 moved by 0.01500 0.00000 0.00000
Si1 -0.00008 0.00269 -0.00246
Si2 0.00020 -0.00219 0.00133
Si3 -0.00006 0.00032 0.00058
Si4 0.00007 -0.00054 -0.00275
Si5 -0.00018 0.00104 -0.00155
Si6 0.00005 0.00033 0.00071
Si7 0.00015 0.00247 -0.00454
Si8 -0.00010 -0.00383 0.00244
Si9 0.00001 0.00165 0.00066
Si10 -0.00003 -0.00074 -0.00100
Si11 -0.00004 0.00116 0.00136
Si12 0.00009 0.00079 -0.00104
Si13 0.00083 0.00039 -0.00068
Si14 0.00010 -0.00251 0.00198
Si15 -0.00001 0.00055 0.00206
Si16 0.00186 0.00009 -0.00110
Si17 -0.00006 0.00025 -0.00047
Si18 0.00009 -0.00087 0.00059
Si19 0.00014 0.00368 -0.00284
Si20 0.04085 -0.00119 0.00199
Si21 -0.00550 0.00117 0.00314
Si22 -0.00011 -0.00153 -0.00058
Si23 -0.00004 -0.00101 0.00119
Si24 0.06758 0.00046 -0.00112
Ni1 -0.00010 -0.00049 0.00043
Ni2 0.00004 0.00056 0.00016
Ni3 0.00005 0.00045 -0.00042
Ni4 0.00004 -0.00130 0.00054
Ni5 0.00011 -0.00064 -0.00124
Ni6 0.00003 0.00012 0.00246
Ni7 -0.00008 -0.00050 0.00300
Ni8 0.00010 0.00114 -0.00134
Ni9 0.00014 0.00070 0.00065
Ni10 -0.00042 0.00067 0.00189
Ni11 -0.00010 -0.00063 0.00446
Ni12 0.00032 0.00013 0.00274
Ni13 -0.00079 -0.00042 0.00032
Ni14 0.00004 0.00060 0.00040
Ni15 -0.01015 -0.00084 -0.00049
Ni16 -0.01244 -0.00007 -0.00060
Ni17 0.00004 0.00001 -0.00164
Ni18 0.00026 0.00054 0.00085
Ni19 -0.00005 -0.00113 0.00168
Ni20 -0.13359 0.00113 -0.00479
Ni21 -0.00005 -0.00062 0.00059
Ni22 -0.00008 0.00125 -0.00022
Ni23 0.05462 -0.00260 -0.00429
Ni24 0.00004 0.00053 -0.00449
In1 -0.00015 -0.00117 0.00036
In2 0.00021 0.00088 -0.00072
In3 0.00005 -0.00029 0.00079
In4 -0.00003 0.00350 -0.00337
In5 -0.00005 0.00056 -0.00082
In6 -0.00002 -0.00197 0.00169
In7 0.00007 0.00110 0.00111
In8 0.00014 -0.00002 0.00019
In9 -0.00003 -0.00061 -0.00057
In10 0.00008 0.00082 0.00002
In11 0.00001 0.00006 -0.00003
In12 -0.00015 0.00447 0.00253
In13 -0.00351 -0.00348 -0.00831
In14 0.00004 -0.00369 0.00310
In15 -0.00007 -0.00016 0.00014
In16 -0.00036 -0.00120 0.00535

Ni20 moved by -0.01500 0.00000 0.00000
Si1 -0.00007 0.00269 -0.00246
Si2 0.00019 -0.00219 0.00132
Si3 -0.00001 0.00031 0.00057
Si4 0.00007 -0.00056 -0.00274
Si5 -0.00017 0.00104 -0.00155
Si6 0.00005 0.00033 0.00070
Si7 0.00018 0.00247 -0.00455
Si8 -0.00010 -0.00382 0.00244
Si9 0.00001 0.00165 0.00066
Si10 -0.00016 -0.00074 -0.00100
Si11 -0.00004 0.00115 0.00137
Si12 0.00010 0.00079 -0.00105
Si13 -0.00101 0.00041 -0.00070
Si14 0.00005 -0.00250 0.00200
Si15 -0.00002 0.00055 0.00207
Si16 -0.00174 0.00009 -0.00111
Si17 -0.00004 0.00025 -0.00048
Si18 -0.00007 -0.00086 0.00059
Si19 0.00004 0.00366 -0.00285
Si20 -0.04085 -0.00123 0.00192
Si21 0.00575 0.00118 0.00313
Si22 0.00004 -0.00152 -0.00058
Si23 -0.00016 -0.00102 0.00119
Si24 -0.06765 0.00044 -0.00116
Ni1 -0.00016 -0.00049 0.00042
Ni2 0.00006 0.00056 0.00017
Ni3 0.00007 0.00045 -0.00042
Ni4 0.00004 -0.00130 0.00054
Ni5 0.00006 -0.00065 -0.00124
Ni6 0.00006 0.00013 0.00246
Ni7 -0.00027 -0.00050 0.00300
Ni8 0.00012 0.00114 -0.00134
Ni9 0.00012 0.00071 0.00065
Ni10 -0.00041 0.00067 0.00191
Ni11 -0.00009 -0.00063 0.00446
Ni12 -0.00003 0.00013 0.00274
Ni13 0.00055 -0.00043 0.00034
Ni14 0.00009 0.00060 0.00039
Ni15 0.00992 -0.00084 -0.00047
Ni16 0.01322 -0.00008 -0.00061
Ni17 -0.00001 0.00001 -0.00165
Ni18 -0.00032 0.00054 0.00086
Ni19 -0.00013 -0.00113 0.00166
Ni20 0.13347 0.00116 -0.00467
Ni21 -0.00004 -0.00061 0.00057
Ni22 -0.00004 0.00124 -0.00022
Ni23 -0.05484 -0.00259 -0.00429
Ni24 0.00007 0.00052 -0.00449
In1 -0.00017 -0.00117 0.00036
In2 0.00022 0.00089 -0.00072
In3 0.00006 -0.00030 0.00079
In4 -0.00002 0.00350 -0.00338
In5 -0.00006 0.00056 -0.00082
In6 -0.00009 -0.00196 0.00170
In7 -0.00002 0.00109 0.00109
In8 0.00012 -0.00002 0.00020
In9 -0.00014 -0.00062 -0.00056
In10 0.00009 0.00083 0.00002
In11 0.00002 0.00005 -0.00003
In12 0.00043 0.00448 0.00253
In13 0.00368 -0.00350 -0.00830
In14 0.00004 -0.00369 0.00311
In15 -0.00007 -0.00014 0.00012
In16 0.00000 -0.00119 0.00536

Ni20 moved by 0.00000 0.01500 -0.00001
Si1 -0.00007 0.00268 -0.00245
Si2 0.00019 -0.00214 0.00134
Si3 -0.00003 0.00027 0.00067
Si4 0.00007 -0.00053 -0.00273
Si5 -0.00018 0.00103 -0.00157
Si6 0.00005 0.00035 0.00063
Si7 0.00017 0.00237 -0.00450
Si8 -0.00010 -0.00382 0.00240
Si9 0.00001 0.00164 0.00064
Si10 -0.00010 -0.00083 -0.00113
Si11 -0.00003 0.00123 0.00135
Si12 0.00010 0.00080 -0.00105
Si13 -0.00010 0.00027 -0.00207
Si14 0.00007 -0.00249 0.00210
Si15 -0.00001 0.00063 0.00193
Si16 0.00006 0.00154 -0.00155
Si17 -0.00005 -0.00009 -0.00164
Si18 0.00001 -0.00094 0.00028
Si19 0.00009 0.00369 -0.00279
Si20 -0.00001 0.00104 0.00943
Si21 0.00013 0.08724 0.00292
Si22 -0.00003 -0.00149 -0.00059
Si23 -0.00010 -0.00100 0.00116
Si24 -0.00001 0.02574 0.01328
Ni1 -0.00013 -0.00048 0.00039
Ni2 0.00005 0.00051 0.00027
Ni3 0.00006 0.00045 -0.00042
Ni4 0.00004 -0.00131 0.00054
Ni5 0.00008 -0.00065 -0.00134
Ni6 0.00004 0.00015 0.00245
Ni7 -0.00018 -0.00048 0.00294
Ni8 0.00011 0.00111 -0.00127
Ni9 0.00013 0.00077 0.00072
Ni10 -0.00042 0.00065 0.00190
Ni11 -0.00009 -0.00062 0.00445
Ni12 0.00014 0.00011 0.00288
Ni13 -0.00011 -0.00185 0.00030
Ni14 0.00007 0.00061 0.00024
Ni15 -0.00012 0.00544 0.01237
Ni16 0.00041 0.00587 -0.02615
Ni17 0.00003 0.00000 -0.00124
Ni18 -0.00003 0.00049 0.00179
Ni19 -0.00009 -0.00110 0.00159
Ni20 -0.00011 -0.16877 0.01261
Ni21 -0.00004 -0.00058 0.00041
Ni22 -0.00005 0.00115 -0.00014
Ni23 -0.00009 0.04001 -0.02316
Ni24 0.00006 0.00046 -0.00440
In1 -0.00017 -0.00114 0.00032
In2 0.00022 0.00086 -0.00069
In3 0.00005 -0.00030 0.00074
In4 -0.00002 0.00349 -0.00339
In5 -0.00006 0.00058 -0.00082
In6 -0.00005 -0.00197 0.00183
In7 0.00003 0.00113 0.00122
In8 0.00013 -0.00004 0.00023
In9 -0.00009 -0.00046 -0.00021
In10 0.00009 0.00072 0.00024
In11 0.00001 0.00009 -0.00004
In12 0.00013 0.00513 0.00241
In13 0.00009 -0.00217 -0.01323
In14 0.00004 -0.00369 0.00312
In15 -0.00007 -0.00014 0.00010
In16 -0.00018 -0.00123 0.00436

Ni20 moved by 0.00000 -0.01500 0.00001
Si1 -0.00008 0.00270 -0.00247
Si2 0.00019 -0.00223 0.00131
Si3 -0.00004 0.00036 0.00049
Si4 0.00007 -0.00057 -0.00276
Si5 -0.00018 0.00105 -0.00153
Si6 0.00005 0.00031 0.00078
Si7 0.00016 0.00257 -0.00458
Si8 -0.00011 -0.00383 0.00248
Si9 0.00000 0.00166 0.00068
Si10 -0.00009 -0.00067 -0.00088
Si11 -0.00004 0.00108 0.00138
Si12 0.00010 0.00078 -0.00104
Si13 -0.00008 0.00053 0.00057
Si14 0.00008 -0.00251 0.00188
Si15 -0.00002 0.00047 0.00220
Si16 0.00006 -0.00136 -0.00069
Si17 -0.00005 0.00059 0.00071
Si18 0.00000 -0.00079 0.00092
Si19 0.00010 0.00365 -0.00290
Si20 0.00001 -0.00320 -0.00265
Si21 0.00012 -0.08258 0.00269
Si22 -0.00004 -0.00156 -0.00057
Si23 -0.00009 -0.00103 0.00122
Si24 -0.00006 -0.02743 -0.01756
Ni1 -0.00013 -0.00051 0.00045
Ni2 0.00005 0.00061 0.00006
Ni3 0.00006 0.00045 -0.00042
Ni4 0.00004 -0.00129 0.00054
Ni5 0.00009 -0.00064 -0.00115
Ni6 0.00005 0.00010 0.00247
Ni7 -0.00017 -0.00053 0.00304
Ni8 0.00011 0.00117 -0.00142
Ni9 0.00013 0.00065 0.00058
Ni10 -0.00042 0.00069 0.00189
Ni11 -0.00009 -0.00064 0.00448
Ni12 0.00014 0.00014 0.00259
Ni13 -0.00012 0.00104 0.00039
Ni14 0.00007 0.00059 0.00054
Ni15 -0.00011 -0.00743 -0.01406
Ni16 0.00037 -0.00595 0.02424
Ni17 0.00001 0.00003 -0.00206
Ni18 -0.00003 0.00060 -0.00011
Ni19 -0.00008 -0.00117 0.00175
Ni20 -0.00001 0.16883 -0.02029
Ni21 -0.00005 -0.00065 0.00076
Ni22 -0.00007 0.00134 -0.00030
Ni23 -0.00012 -0.04274 0.01410
Ni24 0.00006 0.00059 -0.00458
In1 -0.00016 -0.00120 0.00039
In2 0.00021 0.00091 -0.00075
In3 0.00005 -0.00029 0.00084
In4 -0.00003 0.00351 -0.00336
In5 -0.00006 0.00054 -0.00082
In6 -0.00005 -0.00197 0.00156
In7 0.00003 0.00106 0.00099
In8 0.00013 0.00001 0.00017
In9 -0.00008 -0.00077 -0.00089
In10 0.00008 0.00093 -0.00018
In11 0.00002 0.00002 -0.00002
In12 0.00015 0.00380 0.00266
In13 0.00008 -0.00477 -0.00341
In14 0.00004 -0.00368 0.00308
In15 -0.00007 -0.00016 0.00016
In16 -0.00018 -0.00120 0.00640

Ni20 moved by 0.00051 0.00049 0.01498
Si1 -0.00008 0.00267 -0.00249
Si2 0.00020 -0.00227 0.00128
Si3 -0.00005 0.00037 0.00039
Si4 0.00007 -0.00055 -0.00284
Si5 -0.00018 0.00107 -0.00153
Si6 0.00006 0.00038 0.00076
Si7 0.00016 0.00267 -0.00499
Si8 -0.00010 -0.00381 0.00253
Si9 0.00001 0.00167 0.00067
Si10 -0.00009 -0.00063 -0.00124
Si11 -0.00004 0.00103 0.00071
Si12 0.00010 0.00079 -0.00117
Si13 -0.00006 0.00049 0.00202
Si14 0.00009 -0.00246 0.00183
Si15 -0.00002 0.00055 0.00228
Si16 0.00012 0.00039 0.00023
Si17 -0.00005 -0.00033 0.00131
Si18 0.00001 -0.00131 0.00050
Si19 0.00010 0.00368 -0.00287
Si20 0.00134 -0.00186 0.02735
Si21 -0.00007 0.00303 0.00831
Si22 -0.00004 -0.00153 -0.00042
Si23 -0.00010 -0.00107 0.00118
Si24 0.00240 0.02104 0.01936
Ni1 -0.00013 -0.00049 0.00051
Ni2 0.00005 0.00063 0.00000
Ni3 0.00007 0.00037 -0.00051
Ni4 0.00003 -0.00126 0.00059
Ni5 0.00008 -0.00069 -0.00105
Ni6 0.00005 0.00012 0.00262
Ni7 -0.00017 -0.00020 0.00364
Ni8 0.00011 0.00116 -0.00137
Ni9 0.00013 0.00066 0.00050
Ni10 -0.00042 0.00058 0.00248
Ni11 -0.00010 -0.00064 0.00459
Ni12 0.00014 0.00005 0.00383
Ni13 -0.00015 -0.00029 -0.00708
Ni14 0.00007 0.00067 0.00080
Ni15 -0.00047 0.00718 0.01865
Ni16 -0.00004 -0.02030 0.04518
Ni17 0.00001 0.00014 -0.00157
Ni18 -0.00003 0.00069 0.00191
Ni19 -0.00009 -0.00121 0.00177
Ni20 -0.00471 0.01145 -0.14278
Ni21 -0.00005 -0.00082 0.00062
Ni22 -0.00006 0.00144 -0.00011
Ni23 0.00179 -0.01886 -0.00871
Ni24 0.00006 0.00055 -0.00464
In1 -0.00016 -0.00118 0.00040
In2 0.00021 0.00086 -0.00076
In3 0.00005 -0.00037 0.00081
In4 -0.00002 0.00353 -0.00344
In5 -0.00006 0.00058 -0.00079
In6 -0.00005 -0.00121 0.00162
In7 0.00003 0.00113 0.00086
In8 0.00013 0.00002 0.00018
In9 -0.00010 -0.00083 -0.00086
In10 0.00010 0.00120 0.00058
In11 0.00002 -0.00011 -0.00007
In12 0.00015 0.00440 -0.00022
In13 -0.00006 -0.00780 0.01731
In14 0.00004 -0.00358 0.00317
In15 -0.00007 -0.00010 0.00017
In16 -0.00017 -0.00147 0.00799

Ni20 moved by -0.00051 -0.00049 -0.01498
Si1 -0.00008 0.00271 -0.00242
Si2 0.00019 -0.00210 0.00137
Si3 -0.00002 0.00026 0.00077
Si4 0.00007 -0.00054 -0.00265
Si5 -0.00018 0.00101 -0.00156
Si6 0.00004 0.00028 0.00064
Si7 0.00017 0.00227 -0.00407
Si8 -0.00011 -0.00384 0.00236
Si9 0.00001 0.00163 0.00065
Si10 -0.00010 -0.00086 -0.00077
Si11 -0.00003 0.00127 0.00206
Si12 0.00009 0.00079 -0.00092
Si13 -0.00013 0.00030 -0.00355
Si14 0.00006 -0.00255 0.00215
Si15 -0.00001 0.00056 0.00185
Si16 0.00000 -0.00020 -0.00257
Si17 -0.00005 0.00086 -0.00220
Si18 0.00000 -0.00044 0.00069
Si19 0.00009 0.00366 -0.00283
Si20 -0.00153 -0.00061 -0.02186
Si21 0.00032 -0.00046 -0.00182
Si22 -0.00004 -0.00152 -0.00074
Si23 -0.00009 -0.00096 0.00119
Si24 -0.00227 -0.02215 -0.02391
Ni1 -0.00013 -0.00049 0.00033
Ni2 0.00004 0.00049 0.00034
Ni3 0.00006 0.00053 -0.00033
Ni4 0.00005 -0.00134 0.00050
Ni5 0.00009 -0.00060 -0.00143
Ni6 0.00004 0.00013 0.00231
Ni7 -0.00017 -0.00083 0.00231
Ni8 0.00011 0.00111 -0.00132
Ni9 0.00013 0.00075 0.00080
Ni10 -0.00042 0.00076 0.00129
Ni11 -0.00008 -0.00062 0.00434
Ni12 0.00014 0.00020 0.00160
Ni13 -0.00009 -0.00051 0.00798
Ni14 0.00006 0.00053 -0.00003
Ni15 0.00026 -0.01002 -0.02123
Ni16 0.00085 0.02171 -0.04938
Ni17 0.00003 -0.00010 -0.00172
Ni18 -0.00003 0.00047 -0.00022
Ni19 -0.00008 -0.00105 0.00158
Ni20 0.00446 -0.01023 0.13823
Ni21 -0.00004 -0.00041 0.00054
Ni22 -0.00006 0.00105 -0.00033
Ni23 -0.00192 0.01645 -0.00168
Ni24 0.00006 0.00050 -0.00433
In1 -0.00016 -0.00115 0.00031
In2 0.00022 0.00091 -0.00068
In3 0.00005 -0.00023 0.00076
In4 -0.00003 0.00347 -0.00331
In5 -0.00005 0.00055 -0.00085
In6 -0.00006 -0.00276 0.00173
In7 0.00002 0.00107 0.00134
In8 0.00013 -0.00005 0.00022
In9 -0.00008 -0.00041 -0.00024
In10 0.00008 0.00044 -0.00054
In11 0.00002 0.00022 0.00001
In12 0.00014 0.00450 0.00530
In13 0.00022 0.00036 -0.03193
In14 0.00003 -0.00380 0.00303
In15 -0.00007 -0.00020 0.00008
In16 -0.00019 -0.00076 0.00278

Ni21 moved by 0.01500 0.00000 0.00000
Si1 -0.00006 0.00269 -0.00246
Si2 0.00020 -0.00219 0.00132
Si3 -0.00003 0.00032 0.00057
Si4 0.00005 -0.00055 -0.00274
Si5 -0.00019 0.00104 -0.00155
Si6 0.00004 0.00032 0.00071
Si7 0.00018 0.00247 -0.00454
Si8 -0.00011 -0.00382 0.00244
Si9 0.00002 0.00165 0.00066
Si10 -0.00009 -0.00075 -0.00101
Si11 -0.00004 0.00115 0.00137
Si12 0.00013 0.00079 -0.00104
Si13 -0.00010 0.00041 -0.00070
Si14 0.07972 -0.00068 0.00310
Si15 0.00171 0.00060 0.00187
Si16 0.00000 0.00008 -0.00112
Si17 0.00005 0.00026 -0.00047
Si18 -0.00212 -0.00088 0.00062
Si19 0.07397 0.00195 -0.00385
Si20 0.00003 -0.00109 0.00332
Si21 0.00011 0.00137 0.00314
Si22 0.00124 -0.00157 -0.00038
Si23 -0.00245 -0.00100 0.00115
Si24 -0.00003 -0.00089 -0.00243
Ni1 -0.00012 -0.00049 0.00042
Ni2 0.00005 0.00056 0.00016
Ni3 0.00005 0.00045 -0.00042
Ni4 0.00003 -0.00130 0.00054
Ni5 0.00008 -0.00064 -0.00125
Ni6 0.00006 0.00012 0.00246
Ni7 -0.00018 -0.00050 0.00300
Ni8 0.00013 0.00114 -0.00134
Ni9 0.00013 0.00071 0.00065
Ni10 -0.00042 0.00067 0.00190
Ni11 -0.00009 -0.00063 0.00446
Ni12 0.00014 0.00013 0.00273
Ni13 0.00006 -0.00043 0.00034
Ni14 -0.00973 0.00059 0.00024
Ni15 -0.00023 -0.00089 -0.00056
Ni16 0.00042 0.00002 -0.00082
Ni17 0.00233 0.00001 -0.00165
Ni18 0.00012 0.00055 0.00085
Ni19 -0.00999 -0.00113 0.00180
Ni20 -0.00006 0.00082 -0.00375
Ni21 -0.10539 -0.00072 0.00047
Ni22 -0.03240 0.00122 -0.00023
Ni23 -0.00010 -0.00127 -0.00506
Ni24 0.00200 0.00054 -0.00446
In1 -0.00016 -0.00117 0.00036
In2 0.00022 0.00089 -0.00072
In3 0.00029 -0.00031 0.00081
In4 0.00003 0.00351 -0.00338
In5 -0.00008 0.00056 -0.00082
In6 -0.00005 -0.00197 0.00169
In7 0.00003 0.00110 0.00110
In8 0.00015 -0.00002 0.00019
In9 0.00016 -0.00060 -0.00057
In10 0.00014 0.00082 0.00003
In11 0.00000 0.00005 -0.00003
In12 0.00014 0.00447 0.00251
In13 0.00008 -0.00352 -0.00827
In14 0.00006 -0.00369 0.00310
In15 0.00007 -0.00014 0.00013
In16 -0.00017 -0.00119 0.00535

Ni21 moved by -0.01500 0.00000 0.00000
Si1 -0.00009 0.00269 -0.00246
Si2 0.00019 -0.00219 0.00133
Si3 -0.00004 0.00031 0.00058
Si4 0.00009 -0.00055 -0.00274
Si5 -0.00017 0.00104 -0.00155
Si6 0.00005 0.00033 0.00070
Si7 0.00015 0.00247 -0.00454
Si8 -0.00010 -0.00383 0.00244
Si9 0.00000 0.00165 0.00066
Si10 -0.00010 -0.00074 -0.00100
Si11 -0.00003 0.00116 0.00137
Si12 0.00007 0.00079 -0.00104
Si13 -0.00008 0.00041 -0.00070
Si14 -0.07957 -0.00071 0.00305
Si15 -0.00174 0.00059 0.00186
Si16 0.00012 0.00009 -0.00112
Si17 -0.00015 0.00025 -0.00048
Si18 0.00213 -0.00088 0.00063
Si19 -0.07378 0.00196 -0.00390
Si20 -0.00003 -0.00109 0.00334
Si21 0.00014 0.00136 0.00313
Si22 -0.00132 -0.00158 -0.00039
Si23 0.00226 -0.00100 0.00116
Si24 -0.00004 -0.00089 -0.00243
Ni1 -0.00014 -0.00049 0.00042
Ni2 0.00005 0.00056 0.00017
Ni3 0.00008 0.00045 -0.00042
Ni4 0.00004 -0.00130 0.00054
Ni5 0.00009 -0.00064 -0.00124
Ni6 0.00003 0.00013 0.00245
Ni7 -0.00016 -0.00051 0.00299
Ni8 0.00008 0.00114 -0.00134
Ni9 0.00013 0.00070 0.00064
Ni10 -0.00041 0.00068 0.00189
Ni11 -0.00010 -0.00063 0.00447
Ni12 0.00014 0.00013 0.00274
Ni13 -0.00030 -0.00042 0.00033
Ni14 0.00987 0.00059 0.00028
Ni15 0.00000 -0.00089 -0.00057
Ni16 0.00036 0.00002 -0.00081
Ni17 -0.00229 0.00000 -0.00165
Ni18 -0.00017 0.00054 0.00085
Ni19 0.00981 -0.00111 0.00181
Ni20 -0.00005 0.00082 -0.00374
Ni21 0.10530 -0.00073 0.00056
Ni22 0.03228 0.00125 -0.00023
Ni23 -0.00011 -0.00126 -0.00505
Ni24 -0.00188 0.00055 -0.00448
In1 -0.00016 -0.00117 0.00036
In2 0.00021 0.00089 -0.00072
In3 -0.00018 -0.00030 0.00081
In4 -0.00008 0.00350 -0.00339
In5 -0.00004 0.00056 -0.00081
In6 -0.00006 -0.00197 0.00169
In7 0.00003 0.00110 0.00110
In8 0.00011 -0.00003 0.00020
In9 -0.00034 -0.00060 -0.00056
In10 0.00003 0.00081 0.00004
In11 0.00003 0.00006 -0.00002
In12 0.00015 0.00448 0.00251
In13 0.00009 -0.00351 -0.00828
In14 0.00001 -0.00369 0.00309
In15 -0.00021 -0.00015 0.00011
In16 -0.00019 -0.00120 0.00535

Ni21 moved by 0.00000 0.01500 -0.00001
Si1 -0.00008 0.00266 -0.00256
Si2 0.00019 -0.00219 0.00132
Si3 -0.00004 0.00032 0.00059
Si4 0.00007 -0.00057 -0.00265
Si5 -0.00018 0.00102 -0.00154
Si6 0.00005 0.00033 0.00066
Si7 0.00017 0.00247 -0.00454
Si8 -0.00010 -0.00379 0.00244
Si9 0.00001 0.00165 0.00077
Si10 -0.00009 -0.00075 -0.00099
Si11 -0.00004 0.00113 0.00140
Si12 0.00010 0.00074 -0.00077
Si13 -0.00010 0.00042 -0.00078
Si14 0.00011 0.02596 0.01565
Si15 0.00000 0.01257 -0.01694
Si16 0.00006 0.00005 -0.00115
Si17 -0.00005 0.00038 -0.00011
Si18 0.00001 0.00120 0.00158
Si19 0.00011 0.03031 0.00927
Si20 -0.00001 -0.00117 0.00336
Si21 0.00013 0.00135 0.00318
Si22 -0.00005 0.01022 -0.02026
Si23 -0.00010 0.00083 0.00230
Si24 -0.00004 -0.00090 -0.00242
Ni1 -0.00013 -0.00056 0.00036
Ni2 0.00005 0.00055 0.00026
Ni3 0.00006 0.00051 -0.00029
Ni4 0.00004 -0.00132 0.00047
Ni5 0.00008 -0.00063 -0.00127
Ni6 0.00004 0.00012 0.00241
Ni7 -0.00017 -0.00053 0.00295
Ni8 0.00011 0.00110 -0.00143
Ni9 0.00013 0.00070 0.00067
Ni10 -0.00042 0.00070 0.00185
Ni11 -0.00009 -0.00068 0.00416
Ni12 0.00015 0.00014 0.00270
Ni13 -0.00011 -0.00046 0.00023
Ni14 0.00006 0.00642 0.00783
Ni15 -0.00012 -0.00074 -0.00035
Ni16 0.00040 0.00006 -0.00096
Ni17 0.00003 -0.00012 -0.00373
Ni18 -0.00003 0.00044 0.00051
Ni19 -0.00008 0.00477 0.00987
Ni20 -0.00006 0.00086 -0.00396
Ni21 -0.00008 -0.28561 -0.00663
Ni22 -0.00007 0.19202 0.00693
Ni23 -0.00010 -0.00129 -0.00512
Ni24 0.00005 0.00032 -0.00639
In1 -0.00016 -0.00117 0.00035
In2 0.00021 0.00091 -0.00072
In3 0.00006 -0.00012 0.00075
In4 -0.00002 0.00338 -0.00324
In5 -0.00006 0.00058 -0.00092
In6 -0.00005 -0.00200 0.00171
In7 0.00004 0.00110 0.00114
In8 0.00013 -0.00017 0.00016
In9 -0.00009 -0.00036 -0.00036
In10 0.00009 0.00069 -0.00046
In11 0.00001 0.00020 0.00014
In12 0.00014 0.00448 0.00250
In13 0.00008 -0.00353 -0.00821
In14 0.00004 -0.00351 0.00333
In15 -0.00008 -0.00033 -0.00040
In16 -0.00018 -0.00114 0.00535

Ni21 moved by 0.00000 -0.01500 0.00001
Si1 -0.00007 0.00272 -0.00236
Si2 0.00019 -0.00218 0.00132
Si3 -0.00003 0.00031 0.00056
Si4 0.00007 -0.00052 -0.00284
Si5 -0.00018 0.00106 -0.00155
Si6 0.00005 0.00033 0.00076
Si7 0.00016 0.00248 -0.00454
Si8 -0.00010 -0.00386 0.00244
Si9 0.00001 0.00164 0.00056
Si10 -0.00010 -0.00074 -0.00102
Si11 -0.00003 0.00118 0.00134
Si12 0.00009 0.00084 -0.00132
Si13 -0.00008 0.00040 -0.00064
Si14 0.00004 -0.03063 -0.01063
Si15 -0.00003 -0.01147 0.02205
Si16 0.00006 0.00013 -0.00110
Si17 -0.00005 0.00013 -0.00084
Si18 0.00000 -0.00289 -0.00021
Si19 0.00008 -0.02325 -0.01601
Si20 0.00001 -0.00101 0.00331
Si21 0.00012 0.00138 0.00310
Si22 -0.00003 -0.01330 0.01817
Si23 -0.00010 -0.00290 -0.00008
Si24 -0.00003 -0.00089 -0.00244
Ni1 -0.00013 -0.00043 0.00049
Ni2 0.00005 0.00057 0.00007
Ni3 0.00007 0.00040 -0.00054
Ni4 0.00004 -0.00129 0.00062
Ni5 0.00008 -0.00065 -0.00122
Ni6 0.00005 0.00013 0.00251
Ni7 -0.00017 -0.00048 0.00303
Ni8 0.00010 0.00117 -0.00126
Ni9 0.00013 0.00071 0.00063
Ni10 -0.00042 0.00065 0.00194
Ni11 -0.00009 -0.00059 0.00477
Ni12 0.00013 0.00012 0.00277
Ni13 -0.00012 -0.00039 0.00046
Ni14 0.00007 -0.00491 -0.00657
Ni15 -0.00011 -0.00105 -0.00078
Ni16 0.00038 -0.00002 -0.00065
Ni17 0.00001 0.00015 0.00032
Ni18 -0.00003 0.00064 0.00119
Ni19 -0.00009 -0.00731 -0.00704
Ni20 -0.00005 0.00078 -0.00354
Ni21 -0.00001 0.28432 0.00769
Ni22 -0.00005 -0.18955 -0.00733
Ni23 -0.00012 -0.00124 -0.00499
Ni24 0.00007 0.00074 -0.00245
In1 -0.00016 -0.00117 0.00037
In2 0.00022 0.00087 -0.00073
In3 0.00005 -0.00048 0.00084
In4 -0.00003 0.00364 -0.00351
In5 -0.00005 0.00054 -0.00072
In6 -0.00005 -0.00193 0.00168
In7 0.00002 0.00109 0.00107
In8 0.00014 0.00014 0.00023
In9 -0.00008 -0.00085 -0.00076
In10 0.00008 0.00095 0.00052
In11 0.00002 -0.00009 -0.00019
In12 0.00015 0.00447 0.00253
In13 0.00009 -0.00349 -0.00835
In14 0.00004 -0.00388 0.00288
In15 -0.00007 0.00002 0.00065
In16 -0.00019 -0.00125 0.00536

Ni21 moved by 0.00051 0.00049 0.01498
Si1 -0.00008 0.00269 -0.00259
Si2 0.00020 -0.00224 0.00137
Si3 -0.00004 0.00035 0.00053
Si4 0.00007 -0.00058 -0.00276
Si5 -0.00018 0.00106 -0.00163
Si6 0.00005 0.00035 0.00069
Si7 0.00017 0.00252 -0.00454
Si8 -0.00010 -0.00380 0.00249
Si9 0.00001 0.00173 0.00064
Si10 -0.00009 -0.00075 -0.00101
Si11 -0.00004 0.00117 0.00131
Si12 0.00010 0.00078 -0.00087
Si13 -0.00009 0.00027 -0.00109
Si14 0.00291 0.01395 0.01492
Si15 0.00002 -0.02205 0.04859
Si16 0.00006 0.00019 -0.00111
Si17 -0.00005 -0.00002 -0.00051
Si18 -0.00006 0.00125 -0.00138
Si19 0.00255 0.02068 0.01023
Si20 0.00000 -0.00109 0.00315
Si21 0.00012 0.00134 0.00309
Si22 0.00001 -0.02234 0.04033
Si23 -0.00018 0.00096 -0.00096
Si24 -0.00004 -0.00087 -0.00248
Ni1 -0.00013 -0.00053 0.00043
Ni2 0.00005 0.00059 0.00013
Ni3 0.00006 0.00056 -0.00040
Ni4 0.00004 -0.00145 0.00061
Ni5 0.00008 -0.00065 -0.00117
Ni6 0.00005 0.00008 0.00254
Ni7 -0.00017 -0.00053 0.00296
Ni8 0.00011 0.00114 -0.00164
Ni9 0.00013 0.00070 0.00060
Ni10 -0.00042 0.00066 0.00194
Ni11 -0.00010 -0.00073 0.00457
Ni12 0.00015 0.00009 0.00280
Ni13 -0.00012 -0.00058 0.00032
Ni14 -0.00028 0.01359 0.02000
Ni15 -0.00012 -0.00066 -0.00028
Ni16 0.00039 -0.00002 -0.00080
Ni17 0.00010 0.00008 0.00560
Ni18 -0.00003 0.00064 0.00115
Ni19 -0.00043 0.01129 0.02079
Ni20 -0.00005 0.00064 -0.00371
Ni21 -0.00366 -0.01706 -0.13105
Ni22 -0.00116 0.00047 -0.03109
Ni23 -0.00011 -0.00125 -0.00511
Ni24 0.00012 0.00067 0.00346
In1 -0.00016 -0.00118 0.00036
In2 0.00021 0.00091 -0.00077
In3 0.00006 -0.00105 0.00019
In4 -0.00002 0.00331 -0.00308
In5 -0.00006 0.00060 -0.00102
In6 -0.00006 -0.00191 0.00165
In7 0.00003 0.00109 0.00111
In8 0.00013 -0.00002 -0.00015
In9 -0.00008 -0.00099 -0.00063
In10 0.00009 0.00024 0.00012
In11 0.00002 0.00018 -0.00011
In12 0.00014 0.00445 0.00250
In13 0.00009 -0.00352 -0.00822
In14 0.00004 -0.00358 0.00312
In15 -0.00007 -0.00062 0.00041
In16 -0.00018 -0.00119 0.00545

Ni21 moved by -0.00051 -0.00049 -0.01498
Si1 -0.00007 0.00269 -0.00232
Si2 0.00019 -0.00213 0.00128
Si3 -0.00003 0.00027 0.00062
Si4 0.00007 -0.00051 -0.00273
Si5 -0.00018 0.00102 -0.00147
Si6 0.00004 0.00031 0.00072
Si7 0.00016 0.00242 -0.00454
Si8 -0.00010 -0.00384 0.00239
Si9 0.00001 0.00157 0.00068
Si10 -0.00009 -0.00073 -0.00100
Si11 -0.00003 0.00114 0.00143
Si12 0.00009 0.00081 -0.00122
Si13 -0.00009 0.00057 -0.00034
Si14 -0.00258 -0.01862 -0.01107
Si15 -0.00007 0.02118 -0.04146
Si16 0.00006 -0.00002 -0.00113
Si17 -0.00005 0.00053 -0.00042
Si18 0.00007 -0.00301 0.00276
Si19 -0.00253 -0.01371 -0.01577
Si20 0.00000 -0.00110 0.00351
Si21 0.00013 0.00139 0.00319
Si22 -0.00007 0.02118 -0.04425
Si23 -0.00001 -0.00299 0.00317
Si24 -0.00004 -0.00093 -0.00239
Ni1 -0.00013 -0.00045 0.00041
Ni2 0.00005 0.00052 0.00020
Ni3 0.00007 0.00035 -0.00043
Ni4 0.00004 -0.00116 0.00049
Ni5 0.00009 -0.00063 -0.00133
Ni6 0.00005 0.00017 0.00238
Ni7 -0.00017 -0.00048 0.00302
Ni8 0.00010 0.00113 -0.00105
Ni9 0.00013 0.00071 0.00070
Ni10 -0.00042 0.00069 0.00185
Ni11 -0.00009 -0.00053 0.00436
Ni12 0.00013 0.00016 0.00268
Ni13 -0.00012 -0.00029 0.00042
Ni14 0.00039 -0.01122 -0.01791
Ni15 -0.00011 -0.00113 -0.00084
Ni16 0.00039 0.00007 -0.00081
Ni17 -0.00005 0.00001 -0.00898
Ni18 -0.00003 0.00045 0.00050
Ni19 0.00027 -0.01473 -0.01877
Ni20 -0.00006 0.00100 -0.00379
Ni21 0.00356 0.01591 0.13201
Ni22 0.00104 0.00202 0.03061
Ni23 -0.00011 -0.00127 -0.00501
Ni24 -0.00001 0.00032 -0.01239
In1 -0.00016 -0.00116 0.00035
In2 0.00021 0.00086 -0.00067
In3 0.00004 0.00044 0.00144
In4 -0.00003 0.00371 -0.00370
In5 -0.00006 0.00053 -0.00063
In6 -0.00005 -0.00202 0.00174
In7 0.00002 0.00110 0.00109
In8 0.00013 -0.00002 0.00054
In9 -0.00009 -0.00019 -0.00053
In10 0.00008 0.00139 -0.00007
In11 0.00001 -0.00006 0.00007
In12 0.00015 0.00450 0.00253
In13 0.00008 -0.00350 -0.00834
In14 0.00004 -0.00378 0.00309
In15 -0.00008 0.00031 -0.00017
In16 -0.00018 -0.00120 0.00526

Ni22 moved by 0.01500 0.00000 0.00000
Si1 -0.00009 0.00270 -0.00246
Si2 0.00020 -0.00219 0.00132
Si3 -0.00004 0.00031 0.00058
Si4 0.00009 -0.00055 -0.00274
Si5 -0.00018 0.00104 -0.00155
Si6 0.00005 0.00033 0.00071
Si7 0.00016 0.00247 -0.00454
Si8 -0.00007 -0.00383 0.00244
Si9 -0.00001 0.00165 0.00066
Si10 -0.00010 -0.00074 -0.00100
Si11 -0.00002 0.00116 0.00137
Si12 0.00011 0.00079 -0.00105
Si13 -0.00001 0.00041 -0.00071
Si14 0.05050 -0.00379 0.00262
Si15 0.00736 0.00053 0.00191
Si16 0.00006 0.00010 -0.00113
Si17 0.00022 0.00024 -0.00049
Si18 0.00158 -0.00087 0.00052
Si19 0.04744 0.00490 -0.00350
Si20 0.00006 -0.00108 0.00334
Si21 0.00014 0.00136 0.00314
Si22 0.00664 -0.00152 -0.00045
Si23 0.00188 -0.00101 0.00126
Si24 -0.00005 -0.00090 -0.00244
Ni1 -0.00012 -0.00050 0.00042
Ni2 0.00005 0.00056 0.00017
Ni3 0.00006 0.00045 -0.00042
Ni4 0.00007 -0.00130 0.00054
Ni5 0.00009 -0.00064 -0.00125
Ni6 0.00003 0.00013 0.00246
Ni7 -0.00017 -0.00051 0.00299
Ni8 0.00006 0.00114 -0.00133
Ni9 0.00013 0.00070 0.00065
Ni10 -0.00042 0.00067 0.00189
Ni11 -0.00009 -0.00063 0.00446
Ni12 0.00014 0.00013 0.00274
Ni13 -0.00006 -0.00042 0.00033
Ni14 -0.01361 0.00064 0.00025
Ni15 -0.00008 -0.00089 -0.00057
Ni16 0.00046 0.00001 -0.00080
Ni17 -0.00044 0.00006 -0.00161
Ni18 0.00007 0.00054 0.00087
Ni19 -0.01326 -0.00116 0.00184
Ni20 -0.00008 0.00083 -0.00375
Ni21 -0.03238 -0.00066 0.00060
Ni22 -0.05577 0.00133 -0.00022
Ni23 -0.00013 -0.00127 -0.00505
Ni24 0.00001 0.00047 -0.00453
In1 -0.00016 -0.00117 0.00036
In2 0.00020 0.00088 -0.00072
In3 -0.00079 -0.00028 0.00079
In4 0.00000 0.00349 -0.00339
In5 0.00000 0.00056 -0.00081
In6 -0.00006 -0.00197 0.00169
In7 0.00003 0.00110 0.00110
In8 0.00013 -0.00001 0.00020
In9 -0.00095 -0.00061 -0.00054
In10 0.00072 0.00082 0.00006
In11 -0.00004 0.00006 -0.00003
In12 0.00015 0.00448 0.00252
In13 0.00007 -0.00351 -0.00828
In14 0.00001 -0.00370 0.00311
In15 0.00041 -0.00016 0.00011
In16 -0.00018 -0.00119 0.00535

Ni22 moved by -0.01500 0.00000 0.00000
Si1 -0.00007 0.00269 -0.00246
Si2 0.00019 -0.00219 0.00133
Si3 -0.00003 0.00031 0.00058
Si4 0.00005 -0.00055 -0.00274
Si5 -0.00018 0.00103 -0.00154
Si6 0.00004 0.00032 0.00070
Si7 0.00017 0.00247 -0.00454
Si8 -0.00014 -0.00382 0.00244
Si9 0.00003 0.00165 0.00066
Si10 -0.00009 -0.00075 -0.00101
Si11 -0.00005 0.00115 0.00137
Si12 0.00008 0.00079 -0.00104
Si13 -0.00017 0.00041 -0.00070
Si14 -0.05035 -0.00389 0.00264
Si15 -0.00740 0.00054 0.00193
Si16 0.00007 0.00008 -0.00112
Si17 -0.00032 0.00026 -0.00048
Si18 -0.00156 -0.00086 0.00051
Si19 -0.04725 0.00491 -0.00347
Si20 -0.00006 -0.00109 0.00333
Si21 0.00011 0.00137 0.00314
Si22 -0.00672 -0.00151 -0.00043
Si23 -0.00207 -0.00101 0.00125
Si24 -0.00002 -0.00089 -0.00242
Ni1 -0.00014 -0.00049 0.00042
Ni2 0.00005 0.00056 0.00016
Ni3 0.00007 0.00045 -0.00042
Ni4 0.00001 -0.00130 0.00054
Ni5 0.00008 -0.00065 -0.00124
Ni6 0.00007 0.00012 0.00246
Ni7 -0.00018 -0.00050 0.00300
Ni8 0.00015 0.00113 -0.00134
Ni9 0.00013 0.00071 0.00066
Ni10 -0.00042 0.00068 0.00189
Ni11 -0.00010 -0.00063 0.00445
Ni12 0.00014 0.00013 0.00273
Ni13 -0.00018 -0.00043 0.00034
Ni14 0.01374 0.00064 0.00018
Ni15 -0.00015 -0.00089 -0.00057
Ni16 0.00032 0.00002 -0.00082
Ni17 0.00047 0.00008 -0.00159
Ni18 -0.00013 0.00054 0.00087
Ni19 0.01309 -0.00118 0.00187
Ni20 -0.00004 0.00081 -0.00376
Ni21 0.03230 -0.00058 0.00061
Ni22 0.05565 0.00133 -0.00026
Ni23 -0.00008 -0.00126 -0.00506
Ni24 0.00011 0.00046 -0.00453
In1 -0.00016 -0.00117 0.00036
In2 0.00023 0.00089 -0.00072
In3 0.00090 -0.00029 0.00078
In4 -0.00005 0.00350 -0.00338
In5 -0.00011 0.00056 -0.00082
In6 -0.00005 -0.00197 0.00169
In7 0.00003 0.00110 0.00111
In8 0.00013 -0.00002 0.00020
In9 0.00078 -0.00062 -0.00056
In10 -0.00055 0.00083 0.00004
In11 0.00007 0.00005 -0.00004
In12 0.00013 0.00447 0.00251
In13 0.00009 -0.00351 -0.00827
In14 0.00006 -0.00368 0.00311
In15 -0.00055 -0.00015 0.00012
In16 -0.00018 -0.00120 0.00535

Ni22 moved by 0.00000 0.01500 -0.00001
Si1 -0.00007 0.00274 -0.00241
Si2 0.00019 -0.00219 0.00133
Si3 -0.00003 0.00032 0.00053
Si4 0.00007 -0.00055 -0.00281
Si5 -0.00018 0.00110 -0.00163
Si6 0.00005 0.00038 0.00073
Si7 0.00016 0.00249 -0.00450
Si8 -0.00010 -0.00394 0.00254
Si9 0.00001 0.00169 0.00055
Si10 -0.00010 -0.00074 -0.00104
Si11 -0.00003 0.00118 0.00133
Si12 0.00010 0.00085 -0.00115
Si13 -0.00008 0.00027 -0.00084
Si14 0.00012 0.02174 -0.00552
Si15 -0.00003 0.01247 0.01298
Si16 0.00006 0.00024 -0.00096
Si17 -0.00006 0.00013 -0.00064
Si18 0.00001 0.00072 0.00158
Si19 0.00009 0.02713 -0.01143
Si20 0.00001 -0.00088 0.00324
Si21 0.00012 0.00134 0.00317
Si22 -0.00002 0.00899 0.00813
Si23 -0.00010 0.00010 0.00247
Si24 -0.00003 -0.00093 -0.00249
Ni1 -0.00013 -0.00046 0.00045
Ni2 0.00005 0.00059 0.00009
Ni3 0.00006 0.00043 -0.00057
Ni4 0.00004 -0.00132 0.00057
Ni5 0.00008 -0.00066 -0.00119
Ni6 0.00005 0.00007 0.00256
Ni7 -0.00017 -0.00049 0.00298
Ni8 0.00011 0.00117 -0.00147
Ni9 0.00013 0.00071 0.00061
Ni10 -0.00042 0.00063 0.00194
Ni11 -0.00009 -0.00059 0.00483
Ni12 0.00014 0.00011 0.00281
Ni13 -0.00012 -0.00035 0.00032
Ni14 0.00007 0.00615 -0.02084
Ni15 -0.00011 -0.00086 -0.00063
Ni16 0.00039 -0.00010 -0.00054
Ni17 0.00001 0.00220 -0.00085
Ni18 -0.00002 0.00068 0.00074
Ni19 -0.00008 0.00407 -0.02039
Ni20 -0.00005 0.00073 -0.00356
Ni21 -0.00003 0.19016 -0.00641
Ni22 -0.00011 -0.27822 0.04187
Ni23 -0.00011 -0.00128 -0.00505
Ni24 0.00007 0.00316 -0.00319
In1 -0.00016 -0.00116 0.00036
In2 0.00022 0.00087 -0.00074
In3 0.00005 -0.00023 0.00108
In4 -0.00003 0.00364 -0.00342
In5 -0.00006 0.00047 -0.00080
In6 -0.00006 -0.00192 0.00167
In7 0.00002 0.00109 0.00107
In8 0.00014 0.00006 0.00008
In9 -0.00008 -0.00064 -0.00007
In10 0.00009 0.00081 0.00004
In11 0.00001 0.00006 -0.00007
In12 0.00014 0.00446 0.00256
In13 0.00008 -0.00346 -0.00835
In14 0.00004 -0.00388 0.00316
In15 -0.00007 -0.00011 -0.00020
In16 -0.00019 -0.00125 0.00536

Ni22 moved by 0.00000 -0.01500 0.00001
Si1 -0.00009 0.00264 -0.00252
Si2 0.00020 -0.00218 0.00132
Si3 -0.00004 0.00031 0.00063
Si4 0.00007 -0.00055 -0.00267
Si5 -0.00018 0.00097 -0.00147
Si6 0.00004 0.00028 0.00068
Si7 0.00017 0.00246 -0.00458
Si8 -0.00010 -0.00372 0.00233
Si9 0.00001 0.00161 0.00078
Si10 -0.00009 -0.00075 -0.00097
Si11 -0.00004 0.00113 0.00141
Si12 0.00010 0.00073 -0.00094
Si13 -0.00009 0.00055 -0.00057
Si14 0.00003 -0.02759 0.01041
Si15 0.00000 -0.01112 -0.00797
Si16 0.00006 -0.00006 -0.00130
Si17 -0.00004 0.00037 -0.00033
Si18 0.00000 -0.00242 -0.00048
Si19 0.00010 -0.01900 0.00484
Si20 -0.00001 -0.00129 0.00343
Si21 0.00013 0.00138 0.00310
Si22 -0.00005 -0.01227 -0.01007
Si23 -0.00009 -0.00217 0.00001
Si24 -0.00004 -0.00086 -0.00237
Ni1 -0.00013 -0.00053 0.00039
Ni2 0.00005 0.00054 0.00024
Ni3 0.00006 0.00047 -0.00026
Ni4 0.00004 -0.00128 0.00051
Ni5 0.00009 -0.00063 -0.00130
Ni6 0.00004 0.00018 0.00236
Ni7 -0.00017 -0.00052 0.00300
Ni8 0.00011 0.00110 -0.00121
Ni9 0.00013 0.00070 0.00069
Ni10 -0.00041 0.00071 0.00184
Ni11 -0.00010 -0.00067 0.00408
Ni12 0.00015 0.00015 0.00266
Ni13 -0.00011 -0.00050 0.00036
Ni14 0.00006 -0.00491 0.02219
Ni15 -0.00011 -0.00092 -0.00051
Ni16 0.00040 0.00012 -0.00106
Ni17 0.00003 -0.00216 -0.00239
Ni18 -0.00003 0.00040 0.00099
Ni19 -0.00009 -0.00637 0.02319
Ni20 -0.00006 0.00092 -0.00396
Ni21 -0.00005 -0.19139 0.00752
Ni22 -0.00001 0.28073 -0.04241
Ni23 -0.00010 -0.00125 -0.00506
Ni24 0.00005 -0.00212 -0.00584
In1 -0.00016 -0.00118 0.00036
In2 0.00021 0.00091 -0.00071
In3 0.00006 -0.00034 0.00050
In4 -0.00003 0.00336 -0.00334
In5 -0.00006 0.00065 -0.00084
In6 -0.00005 -0.00201 0.00171
In7 0.00003 0.00111 0.00113
In8 0.00013 -0.00010 0.00031
In9 -0.00009 -0.00059 -0.00105
In10 0.00009 0.00086 0.00006
In11 0.00002 0.00005 0.00001
In12 0.00014 0.00449 0.00247
In13 0.00008 -0.00356 -0.00821
In14 0.00004 -0.00351 0.00305
In15 -0.00007 -0.00021 0.00042
In16 -0.00018 -0.00114 0.00535

Ni22 moved by 0.00051 0.00049 0.01498
Si1 -0.00008 0.00266 -0.00252
Si2 0.00019 -0.00219 0.00134
Si3 -0.00004 0.00030 0.00062
Si4 0.00007 -0.00052 -0.00272
Si5 -0.00018 0.00099 -0.00153
Si6 0.00004 0.00028 0.00076
Si7 0.00017 0.00247 -0.00460
Si8 -0.00010 -0.00373 0.00254
Si9 0.00001 0.00160 0.00074
Si10 -0.00009 -0.00076 -0.00098
Si11 -0.00003 0.00116 0.00139
Si12 0.00010 0.00061 -0.00086
Si13 -0.00009 0.00050 -0.00092
Si14 0.00183 -0.01026 0.01577
Si15 0.00023 0.01252 0.02547
Si16 0.00005 -0.00008 -0.00176
Si17 -0.00003 0.00046 0.00000
Si18 0.00006 -0.00095 0.00701
Si19 0.00165 -0.00385 0.01032
Si20 0.00000 -0.00129 0.00340
Si21 0.00013 0.00145 0.00291
Si22 0.00018 0.00722 0.01822
Si23 -0.00003 -0.00085 0.00697
Si24 -0.00004 -0.00091 -0.00244
Ni1 -0.00013 -0.00047 0.00054
Ni2 0.00005 0.00055 0.00018
Ni3 0.00007 0.00039 -0.00036
Ni4 0.00004 -0.00129 0.00045
Ni5 0.00009 -0.00061 -0.00135
Ni6 0.00005 0.00018 0.00238
Ni7 -0.00017 -0.00054 0.00310
Ni8 0.00010 0.00105 -0.00123
Ni9 0.00013 0.00070 0.00073
Ni10 -0.00042 0.00073 0.00183
Ni11 -0.00009 -0.00065 0.00408
Ni12 0.00014 0.00013 0.00268
Ni13 -0.00012 -0.00016 0.00102
Ni14 -0.00042 -0.02666 0.04921
Ni15 -0.00012 -0.00102 -0.00055
Ni16 0.00039 0.00017 -0.00082
Ni17 0.00000 -0.00116 0.00118
Ni18 -0.00002 0.00071 0.00198
Ni19 -0.00054 -0.02562 0.04857
Ni20 -0.00006 0.00090 -0.00365
Ni21 -0.00114 0.01265 -0.03069
Ni22 -0.00191 0.03410 -0.15362
Ni23 -0.00011 -0.00122 -0.00491
Ni24 0.00006 -0.00046 -0.00060
In1 -0.00016 -0.00118 0.00039
In2 0.00021 0.00089 -0.00075
In3 0.00002 0.00117 0.00007
In4 -0.00003 0.00322 -0.00305
In5 -0.00005 0.00072 -0.00067
In6 -0.00006 -0.00198 0.00168
In7 0.00002 0.00111 0.00111
In8 0.00013 -0.00009 0.00021
In9 -0.00011 0.00104 -0.00128
In10 0.00010 -0.00005 0.00036
In11 0.00002 0.00014 -0.00052
In12 0.00014 0.00452 0.00249
In13 0.00009 -0.00351 -0.00830
In14 0.00004 -0.00351 0.00305
In15 -0.00006 -0.00054 0.00055
In16 -0.00018 -0.00117 0.00536

Ni22 moved by -0.00051 -0.00049 -0.01498
Si1 -0.00008 0.00272 -0.00241
Si2 0.00020 -0.00219 0.00131
Si3 -0.00003 0.00033 0.00054
Si4 0.00007 -0.00058 -0.00276
Si5 -0.00018 0.00109 -0.00157
Si6 0.00005 0.00037 0.00066
Si7 0.00017 0.00248 -0.00448
Si8 -0.00010 -0.00392 0.00235
Si9 0.00000 0.00170 0.00059
Si10 -0.00010 -0.00073 -0.00103
Si11 -0.00004 0.00115 0.00136
Si12 0.00009 0.00097 -0.00121
Si13 -0.00009 0.00032 -0.00049
Si14 -0.00157 0.00490 -0.01179
Si15 -0.00026 -0.00993 -0.01934
Si16 0.00007 0.00026 -0.00051
Si17 -0.00007 0.00004 -0.00101
Si18 -0.00004 -0.00081 -0.00604
Si19 -0.00157 0.01157 -0.01601
Si20 0.00000 -0.00088 0.00327
Si21 0.00012 0.00127 0.00336
Si22 -0.00026 -0.01164 -0.02120
Si23 -0.00016 -0.00116 -0.00440
Si24 -0.00003 -0.00088 -0.00243
Ni1 -0.00013 -0.00052 0.00032
Ni2 0.00005 0.00057 0.00015
Ni3 0.00006 0.00052 -0.00047
Ni4 0.00004 -0.00131 0.00063
Ni5 0.00008 -0.00067 -0.00114
Ni6 0.00005 0.00007 0.00254
Ni7 -0.00018 -0.00048 0.00289
Ni8 0.00012 0.00123 -0.00147
Ni9 0.00013 0.00071 0.00058
Ni10 -0.00042 0.00062 0.00195
Ni11 -0.00010 -0.00061 0.00484
Ni12 0.00014 0.00012 0.00279
Ni13 -0.00012 -0.00068 -0.00032
Ni14 0.00052 0.02615 -0.04591
Ni15 -0.00012 -0.00076 -0.00060
Ni16 0.00039 -0.00015 -0.00079
Ni17 0.00004 0.00119 -0.00429
Ni18 -0.00004 0.00037 -0.00022
Ni19 0.00040 0.02504 -0.04783
Ni20 -0.00006 0.00074 -0.00388
Ni21 0.00105 -0.01392 0.03194
Ni22 0.00178 -0.03170 0.15301
Ni23 -0.00011 -0.00131 -0.00519
Ni24 0.00006 0.00152 -0.00854
In1 -0.00016 -0.00116 0.00033
In2 0.00022 0.00089 -0.00070
In3 0.00008 -0.00172 0.00147
In4 -0.00002 0.00376 -0.00371
In5 -0.00006 0.00040 -0.00097
In6 -0.00005 -0.00196 0.00171
In7 0.00003 0.00109 0.00110
In8 0.00013 0.00006 0.00017
In9 -0.00006 -0.00229 0.00018
In10 0.00007 0.00173 -0.00023
In11 0.00001 0.00000 0.00048
In12 0.00015 0.00443 0.00254
In13 0.00008 -0.00350 -0.00826
In14 0.00004 -0.00388 0.00318
In15 -0.00008 0.00020 -0.00038
In16 -0.00018 -0.00122 0.00535

Ni23 moved by 0.01500 0.00000 0.00000
Si1 -0.00007 0.00269 -0.00245
Si2 0.00019 -0.00219 0.00132
Si3 0.00000 0.00031 0.00058
Si4 0.00007 -0.00055 -0.00276
Si5 -0.00018 0.00103 -0.00155
Si6 0.00003 0.00033 0.00070
Si7 0.00017 0.00248 -0.00455
Si8 -0.00010 -0.00382 0.00244
Si9 0.00001 0.00165 0.00066
Si10 -0.00013 -0.00074 -0.00101
Si11 -0.00004 0.00115 0.00136
Si12 0.00011 0.00079 -0.00105
Si13 0.00055 0.00040 -0.00069
Si14 0.00010 -0.00251 0.00198
Si15 -0.00005 0.00054 0.00207
Si16 -0.00002 0.00009 -0.00112
Si17 0.00037 0.00025 -0.00047
Si18 0.00007 -0.00086 0.00059
Si19 0.00010 0.00367 -0.00284
Si20 0.00164 -0.00101 0.00332
Si21 0.07610 -0.00019 0.00173
Si22 -0.00005 -0.00152 -0.00058
Si23 -0.00008 -0.00101 0.00120
Si24 -0.00124 -0.00070 -0.00251
Ni1 -0.00012 -0.00049 0.00042
Ni2 0.00004 0.00056 0.00016
Ni3 0.00006 0.00046 -0.00041
Ni4 0.00004 -0.00130 0.00055
Ni5 0.00007 -0.00064 -0.00125
Ni6 0.00004 0.00012 0.00247
Ni7 -0.00011 -0.00050 0.00300
Ni8 0.00011 0.00113 -0.00134
Ni9 0.00009 0.00071 0.00066
Ni10 -0.00037 0.00067 0.00190
Ni11 -0.00010 -0.00063 0.00446
Ni12 0.00021 0.00013 0.00274
Ni13 0.00051 -0.00041 0.00032
Ni14 0.00010 0.00059 0.00040
Ni15 0.00221 -0.00089 -0.00055
Ni16 0.00025 0.00004 -0.00084
Ni17 -0.00002 0.00002 -0.00166
Ni18 -0.00063 0.00053 0.00085
Ni19 -0.00011 -0.00113 0.00166
Ni20 0.05467 0.00214 -0.00444
Ni21 -0.00004 -0.00061 0.00058
Ni22 -0.00008 0.00124 -0.00022
Ni23 -0.14388 -0.00145 -0.00322
Ni24 0.00006 0.00052 -0.00449
In1 -0.00017 -0.00117 0.00036
In2 0.00023 0.00089 -0.00071
In3 0.00008 -0.00029 0.00079
In4 -0.00002 0.00350 -0.00338
In5 -0.00007 0.00056 -0.00082
In6 -0.00025 -0.00197 0.00168
In7 0.00018 0.00111 0.00111
In8 0.00012 -0.00001 0.00020
In9 0.00000 -0.00062 -0.00055
In10 -0.00015 0.00083 0.00004
In11 0.00002 0.00005 -0.00003
In12 -0.00035 0.00445 0.00252
In13 0.01085 -0.00334 -0.00794
In14 0.00003 -0.00369 0.00311
In15 -0.00008 -0.00015 0.00013
In16 -0.00097 -0.00123 0.00537

Ni23 moved by -0.01500 0.00000 0.00000
Si1 -0.00009 0.00269 -0.00247
Si2 0.00020 -0.00218 0.00132
Si3 -0.00007 0.00032 0.00057
Si4 0.00008 -0.00055 -0.00273
Si5 -0.00018 0.00105 -0.00155
Si6 0.00006 0.00032 0.00071
Si7 0.00017 0.00247 -0.00454
Si8 -0.00010 -0.00383 0.00244
Si9 0.00000 0.00165 0.00066
Si10 -0.00006 -0.00074 -0.00099
Si11 -0.00003 0.00116 0.00137
Si12 0.00008 0.00079 -0.00104
Si13 -0.00072 0.00041 -0.00069
Si14 0.00005 -0.00250 0.00199
Si15 0.00001 0.00055 0.00205
Si16 0.00014 0.00008 -0.00112
Si17 -0.00047 0.00024 -0.00047
Si18 -0.00005 -0.00087 0.00060
Si19 0.00009 0.00367 -0.00284
Si20 -0.00164 -0.00102 0.00331
Si21 -0.07585 -0.00016 0.00169
Si22 -0.00003 -0.00153 -0.00057
Si23 -0.00011 -0.00102 0.00118
Si24 0.00117 -0.00070 -0.00253
Ni1 -0.00014 -0.00050 0.00042
Ni2 0.00006 0.00056 0.00017
Ni3 0.00007 0.00044 -0.00043
Ni4 0.00004 -0.00130 0.00054
Ni5 0.00010 -0.00064 -0.00125
Ni6 0.00005 0.00013 0.00246
Ni7 -0.00023 -0.00050 0.00299
Ni8 0.00011 0.00114 -0.00135
Ni9 0.00017 0.00071 0.00065
Ni10 -0.00047 0.00067 0.00189
Ni11 -0.00009 -0.00063 0.00447
Ni12 0.00007 0.00012 0.00273
Ni13 -0.00075 -0.00041 0.00033
Ni14 0.00003 0.00060 0.00040
Ni15 -0.00244 -0.00086 -0.00053
Ni16 0.00053 0.00001 -0.00081
Ni17 0.00006 0.00001 -0.00165
Ni18 0.00057 0.00053 0.00084
Ni19 -0.00006 -0.00113 0.00167
Ni20 -0.05479 0.00214 -0.00443
Ni21 -0.00005 -0.00062 0.00058
Ni22 -0.00004 0.00125 -0.00022
Ni23 0.14367 -0.00148 -0.00319
Ni24 0.00006 0.00053 -0.00449
In1 -0.00015 -0.00117 0.00036
In2 0.00020 0.00088 -0.00073
In3 0.00003 -0.00030 0.00079
In4 -0.00003 0.00350 -0.00337
In5 -0.00005 0.00056 -0.00082
In6 0.00014 -0.00196 0.00170
In7 -0.00012 0.00109 0.00109
In8 0.00014 -0.00002 0.00020
In9 -0.00017 -0.00061 -0.00054
In10 0.00032 0.00083 0.00005
In11 0.00001 0.00006 -0.00004
In12 0.00064 0.00445 0.00252
In13 -0.01068 -0.00334 -0.00797
In14 0.00005 -0.00369 0.00309
In15 -0.00007 -0.00015 0.00013
In16 0.00061 -0.00122 0.00538

Ni23 moved by 0.00000 0.01500 -0.00001
Si1 -0.00008 0.00269 -0.00244
Si2 0.00019 -0.00217 0.00127
Si3 -0.00003 0.00031 0.00060
Si4 0.00007 -0.00053 -0.00278
Si5 -0.00018 0.00102 -0.00155
Si6 0.00004 0.00036 0.00069
Si7 0.00017 0.00241 -0.00437
Si8 -0.00010 -0.00382 0.00247
Si9 0.00001 0.00165 0.00066
Si10 -0.00010 -0.00077 -0.00100
Si11 -0.00004 0.00113 0.00162
Si12 0.00010 0.00077 -0.00104
Si13 -0.00008 0.00087 -0.00073
Si14 0.00008 -0.00260 0.00187
Si15 -0.00002 0.00059 0.00206
Si16 0.00006 0.00001 -0.00057
Si17 -0.00005 0.00049 -0.00060
Si18 0.00000 -0.00079 0.00052
Si19 0.00010 0.00375 -0.00279
Si20 0.00000 -0.00181 -0.00014
Si21 0.00013 0.02813 0.02313
Si22 -0.00004 -0.00153 -0.00056
Si23 -0.00010 -0.00101 0.00114
Si24 -0.00004 0.08807 0.00328
Ni1 -0.00013 -0.00049 0.00044
Ni2 0.00005 0.00049 0.00015
Ni3 0.00006 0.00047 -0.00044
Ni4 0.00004 -0.00132 0.00055
Ni5 0.00008 -0.00066 -0.00125
Ni6 0.00005 0.00014 0.00244
Ni7 -0.00017 -0.00050 0.00281
Ni8 0.00011 0.00115 -0.00140
Ni9 0.00013 0.00070 0.00062
Ni10 -0.00042 0.00071 0.00177
Ni11 -0.00009 -0.00066 0.00448
Ni12 0.00014 0.00022 0.00250
Ni13 -0.00012 -0.00040 0.00034
Ni14 0.00007 0.00060 0.00053
Ni15 -0.00011 -0.00171 -0.00077
Ni16 0.00038 0.00250 -0.00200
Ni17 0.00001 0.00003 -0.00159
Ni18 -0.00003 0.00059 0.00105
Ni19 -0.00008 -0.00116 0.00169
Ni20 -0.00005 0.04223 -0.02328
Ni21 -0.00005 -0.00064 0.00060
Ni22 -0.00007 0.00123 -0.00018
Ni23 -0.00012 -0.15893 -0.01093
Ni24 0.00006 0.00057 -0.00448
In1 -0.00016 -0.00115 0.00036
In2 0.00021 0.00087 -0.00069
In3 0.00005 -0.00026 0.00079
In4 -0.00002 0.00351 -0.00336
In5 -0.00006 0.00057 -0.00082
In6 -0.00005 -0.00210 0.00165
In7 0.00002 0.00120 0.00121
In8 0.00013 -0.00001 0.00016
In9 -0.00008 -0.00059 -0.00036
In10 0.00008 0.00068 0.00015
In11 0.00002 0.00006 -0.00003
In12 0.00015 0.00385 0.00222
In13 0.00008 -0.00402 -0.00106
In14 0.00004 -0.00372 0.00307
In15 -0.00007 -0.00017 0.00015
In16 -0.00018 -0.00106 0.00213

Ni23 moved by 0.00000 -0.01500 0.00001
Si1 -0.00008 0.00269 -0.00248
Si2 0.00020 -0.00220 0.00137
Si3 -0.00004 0.00032 0.00055
Si4 0.00007 -0.00057 -0.00271
Si5 -0.00018 0.00105 -0.00155
Si6 0.00005 0.00030 0.00072
Si7 0.00017 0.00254 -0.00472
Si8 -0.00010 -0.00383 0.00241
Si9 0.00001 0.00165 0.00066
Si10 -0.00009 -0.00071 -0.00101
Si11 -0.00004 0.00118 0.00110
Si12 0.00009 0.00080 -0.00105
Si13 -0.00010 -0.00005 -0.00064
Si14 0.00007 -0.00240 0.00211
Si15 -0.00001 0.00051 0.00207
Si16 0.00006 0.00016 -0.00167
Si17 -0.00005 0.00002 -0.00035
Si18 0.00001 -0.00094 0.00066
Si19 0.00009 0.00359 -0.00289
Si20 -0.00001 -0.00014 0.00636
Si21 0.00012 -0.02578 -0.01774
Si22 -0.00003 -0.00151 -0.00060
Si23 -0.00009 -0.00102 0.00124
Si24 -0.00003 -0.09252 -0.00741
Ni1 -0.00013 -0.00050 0.00041
Ni2 0.00005 0.00063 0.00017
Ni3 0.00006 0.00043 -0.00039
Ni4 0.00004 -0.00129 0.00054
Ni5 0.00009 -0.00062 -0.00123
Ni6 0.00004 0.00012 0.00248
Ni7 -0.00017 -0.00050 0.00319
Ni8 0.00011 0.00113 -0.00128
Ni9 0.00013 0.00071 0.00068
Ni10 -0.00042 0.00063 0.00203
Ni11 -0.00009 -0.00060 0.00444
Ni12 0.00014 0.00004 0.00299
Ni13 -0.00011 -0.00044 0.00034
Ni14 0.00007 0.00060 0.00026
Ni15 -0.00011 -0.00007 -0.00033
Ni16 0.00040 -0.00246 0.00031
Ni17 0.00003 -0.00001 -0.00171
Ni18 -0.00003 0.00048 0.00064
Ni19 -0.00010 -0.00110 0.00164
Ni20 -0.00006 -0.04053 0.01477
Ni21 -0.00004 -0.00058 0.00057
Ni22 -0.00005 0.00126 -0.00027
Ni23 -0.00009 0.15914 0.00219
Ni24 0.00006 0.00048 -0.00450
In1 -0.00017 -0.00120 0.00035
In2 0.00022 0.00090 -0.00076
In3 0.00005 -0.00034 0.00079
In4 -0.00003 0.00349 -0.00340
In5 -0.00006 0.00056 -0.00081
In6 -0.00006 -0.00182 0.00173
In7 0.00003 0.00099 0.00099
In8 0.00013 -0.00002 0.00023
In9 -0.00010 -0.00064 -0.00075
In10 0.00009 0.00098 -0.00008
In11 0.00001 0.00005 -0.00003
In12 0.00013 0.00510 0.00281
In13 0.00008 -0.00301 -0.01538
In14 0.00004 -0.00366 0.00313
In15 -0.00007 -0.00013 0.00011
In16 -0.00018 -0.00135 0.00869

Ni23 moved by 0.00051 0.00049 0.01498
Si1 -0.00008 0.00267 -0.00242
Si2 0.00020 -0.00227 0.00149
Si3 -0.00003 0.00024 0.00083
Si4 0.00007 -0.00053 -0.00263
Si5 -0.00018 0.00097 -0.00149
Si6 0.00003 0.00015 0.00073
Si7 0.00016 0.00246 -0.00444
Si8 -0.00010 -0.00382 0.00242
Si9 0.00001 0.00162 0.00071
Si10 -0.00010 -0.00095 -0.00150
Si11 -0.00003 0.00145 0.00199
Si12 0.00009 0.00080 -0.00101
Si13 -0.00006 0.00109 0.00001
Si14 0.00007 -0.00244 0.00188
Si15 -0.00001 0.00045 0.00192
Si16 0.00005 0.00017 -0.00191
Si17 -0.00003 0.00006 -0.00149
Si18 0.00001 -0.00054 0.00026
Si19 0.00009 0.00358 -0.00272
Si20 0.00005 0.00086 0.00923
Si21 0.00261 0.02690 0.02890
Si22 -0.00004 -0.00145 -0.00059
Si23 -0.00010 -0.00108 0.00124
Si24 -0.00007 -0.00461 -0.00131
Ni1 -0.00013 -0.00050 0.00041
Ni2 0.00005 0.00051 -0.00010
Ni3 0.00007 0.00046 -0.00039
Ni4 0.00004 -0.00129 0.00047
Ni5 0.00009 -0.00060 -0.00153
Ni6 0.00005 0.00020 0.00222
Ni7 -0.00017 -0.00122 0.00420
Ni8 0.00011 0.00112 -0.00128
Ni9 0.00013 0.00068 0.00115
Ni10 -0.00042 0.00081 0.00153
Ni11 -0.00009 -0.00058 0.00438
Ni12 0.00014 0.00012 0.00176
Ni13 -0.00010 0.00047 0.00142
Ni14 0.00008 0.00064 0.00095
Ni15 -0.00004 -0.00291 0.00801
Ni16 0.00038 0.00122 0.00290
Ni17 0.00001 0.00001 -0.00134
Ni18 -0.00005 0.00030 0.00263
Ni19 -0.00009 -0.00104 0.00146
Ni20 0.00177 -0.01645 -0.00716
Ni21 -0.00005 -0.00068 0.00054
Ni22 -0.00006 0.00125 -0.00008
Ni23 -0.00488 -0.01305 -0.06198
Ni24 0.00006 0.00050 -0.00438
In1 -0.00015 -0.00108 0.00038
In2 0.00021 0.00085 -0.00065
In3 0.00006 -0.00030 0.00076
In4 -0.00003 0.00348 -0.00343
In5 -0.00005 0.00057 -0.00078
In6 -0.00005 -0.00180 0.00081
In7 0.00003 0.00129 0.00158
In8 0.00013 -0.00001 0.00020
In9 -0.00008 -0.00054 -0.00052
In10 0.00007 0.00101 -0.00003
In11 0.00002 0.00004 -0.00003
In12 0.00013 0.00478 -0.00132
In13 0.00051 0.00098 0.00386
In14 0.00004 -0.00367 0.00313
In15 -0.00007 -0.00017 0.00015
In16 -0.00023 -0.00121 0.00997

Ni23 moved by -0.00051 -0.00049 -0.01498
Si1 -0.00008 0.00271 -0.00250
Si2 0.00019 -0.00210 0.00117
Si3 -0.00004 0.00039 0.00033
Si4 0.00007 -0.00057 -0.00286
Si5 -0.00018 0.00111 -0.00161
Si6 0.00006 0.00050 0.00069
Si7 0.00017 0.00249 -0.00461
Si8 -0.00010 -0.00383 0.00247
Si9 0.00001 0.00168 0.00062
Si10 -0.00009 -0.00054 -0.00052
Si11 -0.00005 0.00087 0.00075
Si12 0.00010 0.00078 -0.00108
Si13 -0.00012 -0.00035 -0.00146
Si14 0.00008 -0.00256 0.00209
Si15 -0.00002 0.00063 0.00221
Si16 0.00007 -0.00001 -0.00030
Si17 -0.00008 0.00044 0.00059
Si18 0.00001 -0.00119 0.00094
Si19 0.00009 0.00375 -0.00296
Si20 -0.00005 -0.00212 -0.00394
Si21 -0.00259 -0.02508 -0.02276
Si22 -0.00004 -0.00160 -0.00056
Si23 -0.00009 -0.00095 0.00114
Si24 0.00000 0.00294 -0.00403
Ni1 -0.00013 -0.00049 0.00044
Ni2 0.00005 0.00062 0.00040
Ni3 0.00006 0.00044 -0.00045
Ni4 0.00004 -0.00132 0.00061
Ni5 0.00008 -0.00069 -0.00096
Ni6 0.00005 0.00005 0.00269
Ni7 -0.00018 0.00018 0.00178
Ni8 0.00011 0.00116 -0.00141
Ni9 0.00013 0.00075 0.00016
Ni10 -0.00042 0.00052 0.00224
Ni11 -0.00009 -0.00068 0.00455
Ni12 0.00014 0.00011 0.00364
Ni13 -0.00014 -0.00128 -0.00080
Ni14 0.00006 0.00055 -0.00015
Ni15 -0.00019 0.00114 -0.00913
Ni16 0.00040 -0.00133 -0.00462
Ni17 0.00003 0.00002 -0.00197
Ni18 -0.00001 0.00077 -0.00098
Ni19 -0.00008 -0.00122 0.00187
Ni20 -0.00196 0.01807 -0.00010
Ni21 -0.00004 -0.00055 0.00064
Ni22 -0.00006 0.00125 -0.00037
Ni23 0.00492 0.01048 0.05303
Ni24 0.00006 0.00055 -0.00460
In1 -0.00018 -0.00125 0.00034
In2 0.00022 0.00092 -0.00080
In3 0.00004 -0.00029 0.00082
In4 -0.00002 0.00352 -0.00333
In5 -0.00006 0.00056 -0.00086
In6 -0.00006 -0.00209 0.00251
In7 0.00003 0.00089 0.00060
In8 0.00013 -0.00002 0.00019
In9 -0.00009 -0.00069 -0.00060
In10 0.00010 0.00064 0.00012
In11 0.00002 0.00006 -0.00003
In12 0.00015 0.00417 0.00634
In13 -0.00029 -0.00771 -0.01999
In14 0.00004 -0.00371 0.00307
In15 -0.00007 -0.00014 0.00011
In16 -0.00013 -0.00135 0.00119

Ni24 moved by 0.01500 0.00000 0.00000
Si1 -0.00005 0.00269 -0.00246
Si2 0.00020 -0.00219 0.00132
Si3 -0.00004 0.00032 0.00057
Si4 0.00009 -0.00055 -0.00274
Si5 -0.00019 0.00104 -0.00155
Si6 0.00006 0.00033 0.00071
Si7 0.00016 0.00248 -0.00454
Si8 -0.00007 -0.00382 0.00244
Si9 0.00003 0.00165 0.00066
Si10 -0.00009 -0.00075 -0.00100
Si11 -0.00003 0.00116 0.00138
Si12 -0.00004 0.00079 -0.00103
Si13 -0.00007 0.00041 -0.00070
Si14 0.00075 -0.00250 0.00196
Si15 -0.00021 0.00054 0.00206
Si16 0.00006 0.00008 -0.00111
Si17 0.00001 0.00026 -0.00048
Si18 0.00038 -0.00085 0.00057
Si19 0.00170 0.00360 -0.00281
Si20 0.00000 -0.00109 0.00333
Si21 0.00014 0.00136 0.00314
Si22 0.07681 0.00004 0.00087
Si23 -0.00200 -0.00123 0.00129
Si24 -0.00004 -0.00089 -0.00243
Ni1 -0.00013 -0.00050 0.00043
Ni2 0.00005 0.00056 0.00018
Ni3 0.00007 0.00045 -0.00042
Ni4 0.00004 -0.00130 0.00054
Ni5 0.00008 -0.00064 -0.00125
Ni6 0.00003 0.00012 0.00246
Ni7 -0.00017 -0.00051 0.00299
Ni8 0.00009 0.00114 -0.00133
Ni9 0.00013 0.00070 0.00065
Ni10 -0.00042 0.00068 0.00189
Ni11 0.00015 -0.00063 0.00447
Ni12 0.00014 0.00013 0.00273
Ni13 -0.00009 -0.00043 0.00032
Ni14 0.00069 0.00058 0.00041
Ni15 -0.00011 -0.00089 -0.00057
Ni16 0.00037 0.00001 -0.00081
Ni17 -0.00059 0.00002 -0.00164
Ni18 -0.00008 0.00054 0.00086
Ni19 0.05550 -0.00248 0.00232
Ni20 -0.00007 0.00082 -0.00376
Ni21 0.00190 -0.00064 0.00056
Ni22 -0.00011 0.00124 -0.00021
Ni23 -0.00011 -0.00126 -0.00505
Ni24 -0.15209 0.00082 -0.00613
In1 -0.00015 -0.00117 0.00036
In2 0.00022 0.00089 -0.00073
In3 0.01837 -0.00052 0.00028
In4 -0.00025 0.00350 -0.00338
In5 0.00003 0.00056 -0.00082
In6 -0.00005 -0.00196 0.00169
In7 0.00002 0.00110 0.00110
In8 0.00007 -0.00002 0.00019
In9 -0.00026 -0.00062 -0.00056
In10 0.00014 0.00083 0.00004
In11 0.00036 0.00005 -0.00003
In12 0.00014 0.00447 0.00252
In13 0.00008 -0.00351 -0.00827
In14 -0.00020 -0.00368 0.00308
In15 -0.00117 -0.00013 0.00010
In16 -0.00018 -0.00120 0.00535

Ni24 moved by -0.01500 0.00000 0.00000
Si1 -0.00010 0.00269 -0.00246
Si2 0.00019 -0.00218 0.00133
Si3 -0.00003 0.00031 0.00058
Si4 0.00005 -0.00055 -0.00275
Si5 -0.00017 0.00103 -0.00154
Si6 0.00003 0.00033 0.00071
Si7 0.00017 0.00247 -0.00454
Si8 -0.00013 -0.00382 0.00244
Si9 -0.00002 0.00165 0.00066
Si10 -0.00010 -0.00074 -0.00101
Si11 -0.00004 0.00115 0.00136
Si12 0.00023 0.00080 -0.00105
Si13 -0.00011 0.00041 -0.00070
Si14 -0.00059 -0.00249 0.00198
Si15 0.00018 0.00054 0.00206
Si16 0.00006 0.00009 -0.00113
Si17 -0.00011 0.00024 -0.00047
Si18 -0.00037 -0.00086 0.00059
Si19 -0.00151 0.00359 -0.00283
Si20 0.00000 -0.00109 0.00334
Si21 0.00011 0.00136 0.00314
Si22 -0.07688 0.00005 0.00082
Si23 0.00181 -0.00120 0.00125
Si24 -0.00003 -0.00090 -0.00243
Ni1 -0.00013 -0.00050 0.00042
Ni2 0.00005 0.00056 0.00015
Ni3 0.00006 0.00045 -0.00041
Ni4 0.00004 -0.00130 0.00054
Ni5 0.00009 -0.00065 -0.00125
Ni6 0.00007 0.00013 0.00246
Ni7 -0.00017 -0.00051 0.00300
Ni8 0.00013 0.00114 -0.00134
Ni9 0.00013 0.00071 0.00065
Ni10 -0.00042 0.00067 0.00189
Ni11 -0.00033 -0.00063 0.00446
Ni12 0.00014 0.00013 0.00274
Ni13 -0.00015 -0.00042 0.00033
Ni14 -0.00056 0.00058 0.00039
Ni15 -0.00012 -0.00089 -0.00058
Ni16 0.00041 0.00002 -0.00080
Ni17 0.00063 0.00001 -0.00164
Ni18 0.00002 0.00053 0.00086
Ni19 -0.05568 -0.00249 0.00238
Ni20 -0.00004 0.00082 -0.00376
Ni21 -0.00199 -0.00062 0.00056
Ni22 -0.00001 0.00122 -0.00021
Ni23 -0.00011 -0.00127 -0.00506
Ni24 0.15221 0.00081 -0.00606
In1 -0.00017 -0.00117 0.00036
In2 0.00021 0.00089 -0.00072
In3 -0.01826 -0.00054 0.00024
In4 0.00020 0.00351 -0.00338
In5 -0.00015 0.00055 -0.00082
In6 -0.00006 -0.00197 0.00169
In7 0.00004 0.00110 0.00110
In8 0.00019 -0.00002 0.00020
In9 0.00009 -0.00061 -0.00056
In10 0.00003 0.00083 0.00003
In11 -0.00032 0.00005 -0.00003
In12 0.00014 0.00448 0.00251
In13 0.00009 -0.00351 -0.00828
In14 0.00028 -0.00369 0.00309
In15 0.00103 -0.00013 0.00010
In16 -0.00018 -0.00120 0.00535

Ni24 moved by 0.00000 0.01500 -0.00001
Si1 -0.00008 0.00270 -0.00248
Si2 0.00020 -0.00219 0.00134
Si3 -0.00004 0.00032 0.00056
Si4 0.00007 -0.00055 -0.00278
Si5 -0.00018 0.00108 -0.00154
Si6 0.00005 0.00033 0.00069
Si7 0.00017 0.00248 -0.00454
Si8 -0.00010 -0.00379 0.00253
Si9 0.00001 0.00164 0.00054
Si10 -0.00010 -0.00073 -0.00102
Si11 -0.00003 0.00117 0.00131
Si12 0.00009 0.00067 -0.00121
Si13 -0.00009 0.00031 -0.00078
Si14 0.00008 -0.00208 0.00177
Si15 -0.00002 0.00049 0.00255
Si16 0.00006 0.00014 -0.00117
Si17 -0.00005 0.00025 -0.00040
Si18 0.00000 -0.00075 0.00073
Si19 0.00010 0.00282 -0.00623
Si20 0.00000 -0.00101 0.00340
Si21 0.00012 0.00134 0.00317
Si22 -0.00004 0.02646 0.02123
Si23 -0.00008 0.08881 0.00473
Si24 -0.00003 -0.00090 -0.00245
Ni1 -0.00013 -0.00049 0.00050
Ni2 0.00005 0.00059 0.00010
Ni3 0.00006 0.00040 -0.00052
Ni4 0.00004 -0.00126 0.00053
Ni5 0.00009 -0.00065 -0.00119
Ni6 0.00005 0.00011 0.00250
Ni7 -0.00018 -0.00049 0.00301
Ni8 0.00011 0.00121 -0.00148
Ni9 0.00013 0.00072 0.00061
Ni10 -0.00042 0.00064 0.00194
Ni11 -0.00010 -0.00057 0.00490
Ni12 0.00014 0.00010 0.00277
Ni13 -0.00012 -0.00042 0.00045
Ni14 0.00006 0.00061 0.00024
Ni15 -0.00012 -0.00090 -0.00055
Ni16 0.00039 0.00003 -0.00083
Ni17 0.00003 0.00018 -0.00175
Ni18 -0.00004 0.00062 0.00080
Ni19 -0.00008 0.04118 -0.01752
Ni20 -0.00005 0.00075 -0.00373
Ni21 -0.00005 -0.00082 0.00075
Ni22 -0.00006 0.00388 -0.00128
Ni23 -0.00011 -0.00122 -0.00509
Ni24 0.00003 -0.15941 -0.01476
In1 -0.00017 -0.00116 0.00037
In2 0.00022 0.00087 -0.00071
In3 0.00005 -0.00170 0.01053
In4 -0.00003 0.00387 -0.00342
In5 -0.00006 0.00048 -0.00072
In6 -0.00006 -0.00194 0.00169
In7 0.00003 0.00109 0.00111
In8 0.00014 0.00008 0.00036
In9 -0.00009 -0.00070 -0.00032
In10 0.00009 0.00082 0.00029
In11 0.00002 -0.00039 -0.00024
In12 0.00015 0.00444 0.00250
In13 0.00008 -0.00344 -0.00829
In14 0.00004 -0.00439 0.00272
In15 -0.00007 -0.00048 -0.00161
In16 -0.00018 -0.00126 0.00537

Ni24 moved by 0.00000 -0.01500 0.00001
Si1 -0.00008 0.00268 -0.00245
Si2 0.00019 -0.00219 0.00131
Si3 -0.00003 0.00031 0.00060
Si4 0.00007 -0.00055 -0.00271
Si5 -0.00018 0.00100 -0.00155
Si6 0.00004 0.00033 0.00072
Si7 0.00016 0.00247 -0.00454
Si8 -0.00010 -0.00386 0.00235
Si9 0.00001 0.00166 0.00078
Si10 -0.00009 -0.00076 -0.00099
Si11 -0.00004 0.00114 0.00143
Si12 0.00010 0.00092 -0.00087
Si13 -0.00009 0.00051 -0.00063
Si14 0.00007 -0.00291 0.00216
Si15 -0.00002 0.00061 0.00157
Si16 0.00006 0.00003 -0.00108
Si17 -0.00005 0.00025 -0.00055
Si18 0.00001 -0.00099 0.00044
Si19 0.00009 0.00427 0.00107
Si20 0.00000 -0.00117 0.00327
Si21 0.00013 0.00139 0.00311
Si22 -0.00003 -0.02917 -0.02149
Si23 -0.00011 -0.08828 -0.00316
Si24 -0.00004 -0.00089 -0.00242
Ni1 -0.00013 -0.00050 0.00034
Ni2 0.00005 0.00054 0.00023
Ni3 0.00006 0.00050 -0.00031
Ni4 0.00004 -0.00135 0.00056
Ni5 0.00008 -0.00063 -0.00130
Ni6 0.00005 0.00014 0.00242
Ni7 -0.00017 -0.00052 0.00298
Ni8 0.00011 0.00106 -0.00119
Ni9 0.00013 0.00069 0.00069
Ni10 -0.00042 0.00071 0.00184
Ni11 -0.00009 -0.00069 0.00403
Ni12 0.00014 0.00016 0.00270
Ni13 -0.00012 -0.00043 0.00020
Ni14 0.00008 0.00058 0.00055
Ni15 -0.00011 -0.00088 -0.00060
Ni16 0.00040 0.00000 -0.00079
Ni17 0.00001 -0.00015 -0.00154
Ni18 -0.00002 0.00045 0.00091
Ni19 -0.00010 -0.04356 0.02182
Ni20 -0.00006 0.00089 -0.00378
Ni21 -0.00004 -0.00041 0.00039
Ni22 -0.00006 -0.00140 0.00089
Ni23 -0.00011 -0.00131 -0.00502
Ni24 0.00009 0.15792 0.00437
In1 -0.00016 -0.00118 0.00035
In2 0.00021 0.00090 -0.00073
In3 0.00005 0.00115 -0.00903
In4 -0.00002 0.00313 -0.00335
In5 -0.00005 0.00064 -0.00091
In6 -0.00005 -0.00200 0.00169
In7 0.00002 0.00111 0.00110
In8 0.00012 -0.00011 0.00005
In9 -0.00009 -0.00054 -0.00079
In10 0.00008 0.00084 -0.00021
In11 0.00002 0.00048 0.00019
In12 0.00014 0.00450 0.00253
In13 0.00008 -0.00358 -0.00827
In14 0.00003 -0.00299 0.00345
In15 -0.00007 0.00016 0.00180
In16 -0.00018 -0.00114 0.00534

Ni24 moved by 0.00051 0.00049 0.01498
Si1 -0.00008 0.00261 -0.00260
Si2 0.00019 -0.00219 0.00134
Si3 -0.00003 0.00032 0.00064
Si4 0.00007 -0.00052 -0.00281
Si5 -0.00018 0.00085 -0.00146
Si6 0.00004 0.00025 0.00079
Si7 0.00017 0.00250 -0.00459
Si8 -0.00011 -0.00365 0.00269
Si9 0.00001 0.00136 0.00030
Si10 -0.00010 -0.00077 -0.00099
Si11 -0.00003 0.00115 0.00140
Si12 0.00009 0.00087 -0.00100
Si13 -0.00009 0.00044 -0.00079
Si14 0.00009 -0.00180 0.00278
Si15 -0.00002 0.00076 0.00111
Si16 0.00006 0.00008 -0.00134
Si17 -0.00004 0.00058 -0.00072
Si18 0.00001 -0.00099 -0.00044
Si19 0.00014 0.00283 0.00612
Si20 0.00000 -0.00117 0.00346
Si21 0.00013 0.00141 0.00310
Si22 0.00271 0.02547 0.02530
Si23 -0.00015 -0.00485 0.00206
Si24 -0.00004 -0.00084 -0.00239
Ni1 -0.00013 -0.00045 0.00065
Ni2 0.00005 0.00056 0.00016
Ni3 0.00006 0.00015 -0.00031
Ni4 0.00005 -0.00093 0.00015
Ni5 0.00009 -0.00057 -0.00142
Ni6 0.00005 0.00021 0.00239
Ni7 -0.00017 -0.00053 0.00313
Ni8 0.00011 0.00098 -0.00065
Ni9 0.00012 0.00067 0.00068
Ni10 -0.00041 0.00073 0.00184
Ni11 -0.00008 -0.00020 0.00539
Ni12 0.00014 0.00016 0.00265
Ni13 -0.00011 -0.00038 0.00070
Ni14 0.00008 0.00142 0.00179
Ni15 -0.00011 -0.00099 -0.00068
Ni16 0.00039 -0.00003 -0.00066
Ni17 0.00000 -0.00009 0.00015
Ni18 -0.00003 0.00057 0.00131
Ni19 0.00184 -0.01776 -0.00310
Ni20 -0.00006 0.00091 -0.00391
Ni21 0.00003 -0.00258 0.00858
Ni22 -0.00006 0.00273 0.00371
Ni23 -0.00010 -0.00125 -0.00494
Ni24 -0.00526 -0.01403 -0.06775
In1 -0.00017 -0.00113 0.00046
In2 0.00022 0.00088 -0.00071
In3 0.00064 0.00542 0.02223
In4 -0.00004 0.00408 -0.00520
In5 -0.00006 0.00122 0.00018
In6 -0.00006 -0.00200 0.00171
In7 0.00002 0.00110 0.00109
In8 0.00013 -0.00056 0.00015
In9 -0.00009 -0.00046 -0.00061
In10 0.00009 0.00089 0.00010
In11 0.00003 0.00002 -0.00012
In12 0.00014 0.00451 0.00248
In13 0.00008 -0.00355 -0.00829
In14 0.00003 -0.00565 -0.00177
In15 -0.00010 0.00243 0.00112
In16 -0.00018 -0.00118 0.00534

Ni24 moved by -0.00051 -0.00049 -0.01498
Si1 -0.00007 0.00277 -0.00234
Si2 0.00020 -0.00219 0.00131
Si3 -0.00004 0.00031 0.00051
Si4 0.00007 -0.00058 -0.00269
Si5 -0.00017 0.00123 -0.00164
Si6 0.00005 0.00041 0.00063
Si7 0.00016 0.00245 -0.00448
Si8 -0.00010 -0.00401 0.00220
Si9 0.00000 0.00195 0.00103
Si10 -0.00009 -0.00072 -0.00103
Si11 -0.00004 0.00116 0.00133
Si12 0.00010 0.00071 -0.00106
Si13 -0.00009 0.00037 -0.00062
Si14 0.00005 -0.00310 0.00123
Si15 -0.00001 0.00034 0.00298
Si16 0.00007 0.00011 -0.00091
Si17 -0.00006 -0.00008 -0.00025
Si18 0.00000 -0.00074 0.00159
Si19 0.00004 0.00354 -0.01042
Si20 0.00000 -0.00100 0.00320
Si21 0.00012 0.00131 0.00318
Si22 -0.00256 -0.02763 -0.02639
Si23 -0.00004 0.00268 0.00075
Si24 -0.00003 -0.00095 -0.00247
Ni1 -0.00013 -0.00055 0.00021
Ni2 0.00005 0.00056 0.00016
Ni3 0.00006 0.00075 -0.00052
Ni4 0.00003 -0.00167 0.00094
Ni5 0.00008 -0.00071 -0.00106
Ni6 0.00005 0.00004 0.00252
Ni7 -0.00017 -0.00048 0.00286
Ni8 0.00011 0.00131 -0.00205
Ni9 0.00013 0.00074 0.00061
Ni10 -0.00042 0.00062 0.00194
Ni11 -0.00010 -0.00107 0.00350
Ni12 0.00014 0.00010 0.00282
Ni13 -0.00012 -0.00046 -0.00004
Ni14 0.00005 -0.00027 -0.00095
Ni15 -0.00012 -0.00079 -0.00046
Ni16 0.00039 0.00005 -0.00095
Ni17 0.00004 0.00011 -0.00340
Ni18 -0.00003 0.00051 0.00041
Ni19 -0.00194 0.01554 0.00621
Ni20 -0.00006 0.00073 -0.00360
Ni21 -0.00012 0.00135 -0.00741
Ni22 -0.00006 -0.00009 -0.00408
Ni23 -0.00011 -0.00127 -0.00517
Ni24 0.00516 0.01549 0.05778
In1 -0.00015 -0.00121 0.00026
In2 0.00020 0.00089 -0.00074
In3 -0.00062 -0.00639 -0.02132
In4 -0.00001 0.00293 -0.00147
In5 -0.00006 -0.00013 -0.00182
In6 -0.00005 -0.00193 0.00168
In7 0.00003 0.00110 0.00111
In8 0.00013 0.00053 0.00025
In9 -0.00008 -0.00076 -0.00051
In10 0.00009 0.00076 -0.00002
In11 0.00000 0.00005 0.00008
In12 0.00014 0.00444 0.00255
In13 0.00009 -0.00347 -0.00826
In14 0.00004 -0.00174 0.00795
In15 -0.00003 -0.00274 -0.00104
In16 -0.00018 -0.00121 0.00536

In1 moved by 0.01500 0.00000 0.00000
Si1 0.00002 0.00269 -0.00248
Si2 0.00069 -0.00219 0.00132
Si3 0.00227 0.00030 0.00064
Si4 0.00073 -0.00056 -0.00272
Si5 -0.00268 0.00099 -0.00170
Si6 0.01727 0.00057 0.00032
Si7 0.00067 0.00247 -0.00453
Si8 -0.00017 -0.00383 0.00244
Si9 -0.00003 0.00165 0.00065
Si10 -0.00016 -0.00074 -0.00100
Si11 0.00008 0.00116 0.00137
Si12 0.00013 0.00079 -0.00104
Si13 -0.00007 0.00042 -0.00071
Si14 0.00007 -0.00250 0.00199
Si15 -0.00001 0.00054 0.00206
Si16 0.00005 0.00009 -0.00112
Si17 -0.00005 0.00025 -0.00048
Si18 0.00001 -0.00087 0.00059
Si19 0.00010 0.00366 -0.00284
Si20 -0.00002 -0.00109 0.00333
Si21 0.00012 0.00137 0.00313
Si22 -0.00004 -0.00152 -0.00057
Si23 -0.00010 -0.00102 0.00119
Si24 -0.00003 -0.00090 -0.00243
Ni1 0.00004 -0.00049 0.00049
Ni2 -0.00562 0.00055 0.00021
Ni3 0.00012 0.00045 -0.00042
Ni4 0.00067 -0.00130 0.00055
Ni5 0.01938 -0.00095 -0.00185
Ni6 0.00037 0.00014 0.00239
Ni7 -0.00024 -0.00051 0.00300
Ni8 0.00016 0.00113 -0.00134
Ni9 0.00028 0.00071 0.00065
Ni10 -0.00121 0.00068 0.00189
Ni11 -0.00003 -0.00062 0.00448
Ni12 -0.00005 0.00013 0.00272
Ni13 -0.00013 -0.00042 0.00033
Ni14 0.00008 0.00060 0.00039
Ni15 -0.00011 -0.00089 -0.00057
Ni16 0.00038 0.00002 -0.00081
Ni17 0.00001 0.00002 -0.00164
Ni18 -0.00002 0.00053 0.00085
Ni19 -0.00010 -0.00113 0.00166
Ni20 -0.00004 0.00081 -0.00376
Ni21 -0.00005 -0.00062 0.00058
Ni22 -0.00006 0.00124 -0.00022
Ni23 -0.00012 -0.00126 -0.00505
Ni24 0.00007 0.00052 -0.00449
In1 -0.05834 -0.00061 0.00112
In2 0.02560 0.00046 -0.00043
In3 0.00006 -0.00028 0.00079
In4 -0.00005 0.00350 -0.00336
In5 -0.00008 0.00055 -0.00082
In6 0.00003 -0.00196 0.00169
In7 -0.00004 0.00109 0.00112
In8 0.00018 -0.00002 0.00019
In9 -0.00010 -0.00061 -0.00056
In10 0.00010 0.00082 0.00004
In11 0.00001 0.00005 -0.00003
In12 0.00014 0.00447 0.00251
In13 0.00012 -0.00351 -0.00829
In14 0.00005 -0.00369 0.00309
In15 -0.00008 -0.00016 0.00013
In16 -0.00021 -0.00120 0.00535

In1 moved by -0.01500 0.00000 0.00000
Si1 -0.00018 0.00269 -0.00249
Si2 -0.00030 -0.00217 0.00132
Si3 -0.00234 0.00029 0.00065
Si4 -0.00059 -0.00055 -0.00274
Si5 0.00232 0.00099 -0.00167
Si6 -0.01718 0.00060 0.00030
Si7 -0.00034 0.00246 -0.00454
Si8 -0.00004 -0.00382 0.00244
Si9 0.00004 0.00165 0.00067
Si10 -0.00003 -0.00074 -0.00101
Si11 -0.00016 0.00115 0.00137
Si12 0.00006 0.00079 -0.00105
Si13 -0.00010 0.00041 -0.00070
Si14 0.00008 -0.00251 0.00199
Si15 -0.00002 0.00055 0.00207
Si16 0.00007 0.00009 -0.00112
Si17 -0.00005 0.00025 -0.00047
Si18 0.00001 -0.00087 0.00059
Si19 0.00009 0.00367 -0.00284
Si20 0.00002 -0.00109 0.00334
Si21 0.00013 0.00136 0.00315
Si22 -0.00004 -0.00153 -0.00059
Si23 -0.00009 -0.00101 0.00119
Si24 -0.00004 -0.00090 -0.00244
Ni1 -0.00030 -0.00049 0.00045
Ni2 0.00572 0.00054 0.00022
Ni3 0.00001 0.00045 -0.00042
Ni4 -0.00059 -0.00130 0.00056
Ni5 -0.01921 -0.00098 -0.00192
Ni6 -0.00027 0.00015 0.00242
Ni7 -0.00010 -0.00051 0.00300
Ni8 0.00006 0.00114 -0.00134
Ni9 -0.00002 0.00071 0.00064
Ni10 0.00037 0.00068 0.00189
Ni11 -0.00016 -0.00064 0.00445
Ni12 0.00033 0.00014 0.00274
Ni13 -0.00011 -0.00043 0.00033
Ni14 0.00006 0.00060 0.00041
Ni15 -0.00012 -0.00089 -0.00057
Ni16 0.00040 0.00001 -0.00081
Ni17 0.00003 0.00001 -0.00166
Ni18 -0.00004 0.00054 0.00086
Ni19 -0.00007 -0.00113 0.00167
Ni20 -0.00007 0.00083 -0.00376
Ni21 -0.00004 -0.00061 0.00058
Ni22 -0.00006 0.00125 -0.00022
Ni23 -0.00010 -0.00127 -0.00507
Ni24 0.00005 0.00053 -0.00448
In1 0.05802 -0.00065 0.00120
In2 -0.02517 0.00050 -0.00047
In3 0.00005 -0.00031 0.00079
In4 0.00000 0.00350 -0.00339
In5 -0.00004 0.00057 -0.00082
In6 -0.00014 -0.00197 0.00170
In7 0.00009 0.00110 0.00109
In8 0.00008 -0.00002 0.00020
In9 -0.00008 -0.00062 -0.00055
In10 0.00008 0.00083 0.00003
In11 0.00003 0.00006 -0.00003
In12 0.00014 0.00448 0.00251
In13 0.00005 -0.00352 -0.00827
In14 0.00003 -0.00369 0.00311
In15 -0.00006 -0.00015 0.00013
In16 -0.00016 -0.00119 0.00536

In1 moved by 0.00000 0.01500 -0.00001
Si1 -0.00007 0.00407 -0.00117
Si2 0.00020 -0.00369 0.00100
Si3 -0.00003 0.00661 0.00205
Si4 0.00007 -0.00079 -0.00392
Si5 -0.00019 0.00622 0.01568
Si6 0.00004 0.01363 -0.01177
Si7 0.00018 0.00287 -0.00428
Si8 -0.00010 -0.00423 0.00265
Si9 0.00001 0.00159 0.00067
Si10 -0.00010 -0.00058 -0.00120
Si11 -0.00004 0.00114 0.00112
Si12 0.00008 0.00082 -0.00110
Si13 -0.00009 0.00043 -0.00076
Si14 0.00008 -0.00253 0.00202
Si15 -0.00002 0.00058 0.00207
Si16 0.00006 0.00006 -0.00114
Si17 -0.00005 0.00025 -0.00049
Si18 0.00000 -0.00086 0.00062
Si19 0.00009 0.00367 -0.00287
Si20 0.00000 -0.00110 0.00333
Si21 0.00012 0.00138 0.00315
Si22 -0.00004 -0.00155 -0.00061
Si23 -0.00009 -0.00099 0.00117
Si24 -0.00004 -0.00090 -0.00243
Ni1 -0.00013 -0.00072 -0.00199
Ni2 0.00005 0.00165 -0.00483
Ni3 0.00006 0.00029 -0.00105
Ni4 0.00004 -0.00133 -0.00031
Ni5 0.00009 0.00060 0.00455
Ni6 0.00005 0.00187 0.00168
Ni7 -0.00018 -0.00063 0.00350
Ni8 0.00011 0.00137 -0.00151
Ni9 0.00013 0.00095 0.00029
Ni10 -0.00042 0.00060 0.00355
Ni11 -0.00009 -0.00066 0.00457
Ni12 0.00015 0.00009 0.00288
Ni13 -0.00012 -0.00046 0.00041
Ni14 0.00006 0.00062 0.00034
Ni15 -0.00011 -0.00090 -0.00053
Ni16 0.00039 0.00002 -0.00082
Ni17 0.00002 0.00002 -0.00166
Ni18 -0.00002 0.00055 0.00084
Ni19 -0.00009 -0.00117 0.00168
Ni20 -0.00005 0.00085 -0.00377
Ni21 -0.00004 -0.00062 0.00057
Ni22 -0.00006 0.00126 -0.00024
Ni23 -0.00011 -0.00124 -0.00497
Ni24 0.00006 0.00054 -0.00444
In1 -0.00016 -0.08292 0.00711
In2 0.00021 0.05420 -0.01141
In3 0.00006 -0.00026 0.00079
In4 -0.00003 0.00352 -0.00331
In5 -0.00005 0.00049 -0.00081
In6 -0.00005 -0.00193 0.00171
In7 0.00003 0.00103 0.00102
In8 0.00013 0.00012 0.00021
In9 -0.00008 -0.00065 -0.00052
In10 0.00008 0.00085 0.00002
In11 0.00002 0.00005 -0.00008
In12 0.00014 0.00436 0.00257
In13 0.00009 -0.00351 -0.00825
In14 0.00005 -0.00365 0.00291
In15 -0.00007 -0.00020 0.00016
In16 -0.00019 -0.00117 0.00530

In1 moved by 0.00000 -0.01500 0.00001
Si1 -0.00008 0.00129 -0.00378
Si2 0.00019 -0.00070 0.00165
Si3 -0.00004 -0.00593 -0.00092
Si4 0.00007 -0.00032 -0.00155
Si5 -0.00017 -0.00429 -0.01838
Si6 0.00005 -0.01293 0.01282
Si7 0.00016 0.00207 -0.00480
Si8 -0.00010 -0.00341 0.00222
Si9 0.00000 0.00171 0.00066
Si10 -0.00009 -0.00090 -0.00080
Si11 -0.00003 0.00117 0.00162
Si12 0.00011 0.00076 -0.00100
Si13 -0.00009 0.00039 -0.00065
Si14 0.00007 -0.00247 0.00195
Si15 -0.00001 0.00052 0.00206
Si16 0.00006 0.00011 -0.00110
Si17 -0.00005 0.00025 -0.00047
Si18 0.00001 -0.00087 0.00057
Si19 0.00009 0.00367 -0.00282
Si20 -0.00001 -0.00108 0.00334
Si21 0.00013 0.00135 0.00313
Si22 -0.00004 -0.00150 -0.00055
Si23 -0.00010 -0.00105 0.00121
Si24 -0.00003 -0.00090 -0.00243
Ni1 -0.00013 -0.00025 0.00290
Ni2 0.00005 -0.00065 0.00531
Ni3 0.00007 0.00060 0.00022
Ni4 0.00003 -0.00126 0.00142
Ni5 0.00008 -0.00175 -0.00740
Ni6 0.00005 -0.00154 0.00345
Ni7 -0.00016 -0.00038 0.00248
Ni8 0.00011 0.00090 -0.00117
Ni9 0.00013 0.00045 0.00101
Ni10 -0.00042 0.00075 0.00024
Ni11 -0.00010 -0.00061 0.00436
Ni12 0.00013 0.00017 0.00259
Ni13 -0.00012 -0.00039 0.00024
Ni14 0.00007 0.00058 0.00045
Ni15 -0.00012 -0.00088 -0.00061
Ni16 0.00039 0.00001 -0.00080
Ni17 0.00002 0.00001 -0.00164
Ni18 -0.00003 0.00052 0.00087
Ni19 -0.00009 -0.00109 0.00165
Ni20 -0.00006 0.00078 -0.00374
Ni21 -0.00004 -0.00061 0.00059
Ni22 -0.00006 0.00123 -0.00021
Ni23 -0.00010 -0.00129 -0.00514
Ni24 0.00006 0.00051 -0.00453
In1 -0.00017 0.08103 -0.00733
In2 0.00022 -0.05288 0.01080
In3 0.00005 -0.00033 0.00079
In4 -0.00002 0.00348 -0.00344
In5 -0.00006 0.00064 -0.00084
In6 -0.00006 -0.00201 0.00168
In7 0.00002 0.00117 0.00120
In8 0.00013 -0.00016 0.00019
In9 -0.00010 -0.00058 -0.00059
In10 0.00009 0.00081 0.00005
In11 0.00002 0.00005 0.00002
In12 0.00015 0.00458 0.00246
In13 0.00008 -0.00351 -0.00831
In14 0.00003 -0.00372 0.00330
In15 -0.00007 -0.00011 0.00009
In16 -0.00018 -0.00123 0.00542

In1 moved by 0.00051 0.00049 0.01498
Si1 -0.00008 0.00320 -0.00082
Si2 0.00020 -0.00200 0.00439
Si3 0.00004 0.00173 0.00923
Si4 0.00010 0.00000 0.00277
Si5 -0.00029 0.02184 0.03692
Si6 0.00062 -0.01246 0.01062
Si7 0.00018 0.00191 -0.00428
Si8 -0.00011 -0.00400 0.00247
Si9 0.00000 0.00164 0.00074
Si10 -0.00009 -0.00072 -0.00133
Si11 -0.00004 0.00116 0.00108
Si12 0.00011 0.00052 -0.00092
Si13 -0.00009 0.00042 -0.00067
Si14 0.00008 -0.00249 0.00194
Si15 -0.00002 0.00054 0.00204
Si16 0.00006 0.00009 -0.00112
Si17 -0.00006 0.00028 -0.00047
Si18 0.00001 -0.00081 0.00058
Si19 0.00009 0.00363 -0.00283
Si20 0.00000 -0.00110 0.00329
Si21 0.00012 0.00138 0.00311
Si22 -0.00003 -0.00149 -0.00059
Si23 -0.00010 -0.00105 0.00115
Si24 -0.00003 -0.00089 -0.00250
Ni1 -0.00013 -0.00135 0.00329
Ni2 -0.00015 -0.00713 0.03701
Ni3 0.00007 -0.00002 -0.00033
Ni4 0.00007 -0.00131 0.00077
Ni5 0.00073 0.01064 0.01964
Ni6 0.00005 -0.00766 0.01741
Ni7 -0.00018 -0.00038 0.00373
Ni8 0.00011 0.00134 -0.00176
Ni9 0.00013 0.00084 0.00051
Ni10 -0.00044 0.00115 0.00123
Ni11 -0.00009 -0.00037 0.00450
Ni12 0.00013 0.00024 0.00273
Ni13 -0.00012 -0.00039 0.00028
Ni14 0.00006 0.00059 0.00054
Ni15 -0.00012 -0.00091 -0.00060
Ni16 0.00039 -0.00001 -0.00076
Ni17 0.00003 0.00001 -0.00167
Ni18 -0.00003 0.00053 0.00089
Ni19 -0.00009 -0.00109 0.00163
Ni20 -0.00006 0.00079 -0.00371
Ni21 -0.00004 -0.00063 0.00059
Ni22 -0.00006 0.00125 -0.00019
Ni23 -0.00011 -0.00126 -0.00503
Ni24 0.00006 0.00054 -0.00439
In1 -0.00210 0.00264 -0.14301
In2 0.00111 -0.00854 0.00009
In3 0.00005 -0.00033 0.00081
In4 -0.00002 0.00354 -0.00345
In5 -0.00006 0.00065 -0.00076
In6 -0.00006 -0.00173 0.00184
In7 0.00005 0.00102 0.00114
In8 0.00013 -0.00011 0.00014
In9 -0.00009 -0.00063 -0.00057
In10 0.00010 0.00084 0.00004
In11 0.00001 0.00001 0.00010
In12 0.00014 0.00441 0.00217
In13 0.00008 -0.00351 -0.00826
In14 0.00004 -0.00365 0.00308
In15 -0.00007 -0.00014 0.00006
In16 -0.00018 -0.00119 0.00544

In1 moved by -0.00051 -0.00049 -0.01498
Si1 -0.00008 0.00216 -0.00413
Si2 0.00019 -0.00235 -0.00181
Si3 -0.00011 -0.00117 -0.00820
Si4 0.00004 -0.00111 -0.00819
Si5 -0.00008 -0.01855 -0.03792
Si6 -0.00057 0.01356 -0.00941
Si7 0.00015 0.00301 -0.00480
Si8 -0.00010 -0.00365 0.00240
Si9 0.00001 0.00167 0.00058
Si10 -0.00009 -0.00075 -0.00068
Si11 -0.00003 0.00115 0.00166
Si12 0.00008 0.00105 -0.00118
Si13 -0.00008 0.00041 -0.00074
Si14 0.00007 -0.00251 0.00204
Si15 -0.00001 0.00056 0.00208
Si16 0.00006 0.00009 -0.00112
Si17 -0.00004 0.00022 -0.00048
Si18 0.00000 -0.00092 0.00061
Si19 0.00009 0.00370 -0.00285
Si20 -0.00001 -0.00108 0.00338
Si21 0.00013 0.00135 0.00317
Si22 -0.00004 -0.00156 -0.00056
Si23 -0.00009 -0.00098 0.00123
Si24 -0.00004 -0.00090 -0.00237
Ni1 -0.00013 0.00039 -0.00231
Ni2 0.00026 0.00892 -0.03972
Ni3 0.00006 0.00092 -0.00048
Ni4 0.00001 -0.00129 0.00037
Ni5 -0.00065 -0.01248 -0.02290
Ni6 0.00004 0.00737 -0.01135
Ni7 -0.00017 -0.00064 0.00226
Ni8 0.00010 0.00093 -0.00091
Ni9 0.00013 0.00057 0.00076
Ni10 -0.00040 0.00020 0.00252
Ni11 -0.00010 -0.00089 0.00443
Ni12 0.00015 0.00001 0.00273
Ni13 -0.00012 -0.00046 0.00037
Ni14 0.00007 0.00061 0.00026
Ni15 -0.00011 -0.00087 -0.00054
Ni16 0.00039 0.00004 -0.00086
Ni17 0.00001 0.00002 -0.00163
Ni18 -0.00003 0.00054 0.00082
Ni19 -0.00008 -0.00117 0.00170
Ni20 -0.00006 0.00085 -0.00380
Ni21 -0.00005 -0.00060 0.00058
Ni22 -0.00006 0.00124 -0.00025
Ni23 -0.00011 -0.00127 -0.00509
Ni24 0.00006 0.00051 -0.00459
In1 0.00189 -0.00623 0.14482
In2 -0.00065 0.01042 -0.00183
In3 0.00006 -0.00026 0.00077
In4 -0.00003 0.00346 -0.00330
In5 -0.00006 0.00048 -0.00088
In6 -0.00005 -0.00221 0.00154
In7 0.00000 0.00118 0.00108
In8 0.00013 0.00008 0.00026
In9 -0.00008 -0.00060 -0.00054
In10 0.00008 0.00082 0.00004
In11 0.00002 0.00009 -0.00017
In12 0.00015 0.00454 0.00286
In13 0.00008 -0.00350 -0.00829
In14 0.00004 -0.00372 0.00312
In15 -0.00008 -0.00016 0.00019
In16 -0.00018 -0.00121 0.00527

In2 moved by 0.01500 0.00000 0.00000
Si1 0.00039 0.00268 -0.00247
Si2 0.00027 -0.00218 0.00135
Si3 0.00064 0.00032 0.00056
Si4 0.00230 -0.00053 -0.00282
Si5 0.01721 0.00078 -0.00115
Si6 -0.00243 0.00037 0.00084
Si7 0.00006 0.00247 -0.00454
Si8 0.00040 -0.00382 0.00244
Si9 -0.00014 0.00165 0.00067
Si10 -0.00011 -0.00075 -0.00101
Si11 -0.00003 0.00115 0.00137
Si12 0.00024 0.00079 -0.00105
Si13 -0.00010 0.00041 -0.00071
Si14 0.00009 -0.00250 0.00199
Si15 -0.00003 0.00055 0.00206
Si16 0.00007 0.00008 -0.00112
Si17 -0.00005 0.00026 -0.00047
Si18 0.00002 -0.00086 0.00059
Si19 0.00009 0.00367 -0.00284
Si20 0.00000 -0.00109 0.00334
Si21 0.00013 0.00137 0.00315
Si22 -0.00004 -0.00153 -0.00059
Si23 -0.00009 -0.00101 0.00119
Si24 -0.00005 -0.00090 -0.00244
Ni1 -0.00576 -0.00047 0.00037
Ni2 0.00025 0.00056 0.00013
Ni3 0.00027 0.00044 -0.00040
Ni4 -0.00080 -0.00130 0.00055
Ni5 0.00037 -0.00067 -0.00120
Ni6 0.01905 0.00045 0.00312
Ni7 -0.00010 -0.00051 0.00299
Ni8 0.00006 0.00113 -0.00134
Ni9 0.00019 0.00070 0.00065
Ni10 0.00020 0.00067 0.00188
Ni11 -0.00028 -0.00063 0.00445
Ni12 0.00024 0.00014 0.00274
Ni13 -0.00011 -0.00043 0.00032
Ni14 0.00006 0.00060 0.00041
Ni15 -0.00012 -0.00089 -0.00057
Ni16 0.00040 0.00001 -0.00081
Ni17 0.00003 0.00001 -0.00167
Ni18 -0.00004 0.00054 0.00087
Ni19 -0.00008 -0.00113 0.00167
Ni20 -0.00006 0.00082 -0.00376
Ni21 -0.00004 -0.00062 0.00058
Ni22 -0.00007 0.00125 -0.00023
Ni23 -0.00009 -0.00127 -0.00507
Ni24 0.00006 0.00053 -0.00448
In1 0.02522 -0.00077 0.00011
In2 -0.05781 0.00037 -0.00153
In3 0.00005 -0.00031 0.00079
In4 0.00001 0.00350 -0.00339
In5 -0.00003 0.00058 -0.00082
In6 -0.00010 -0.00198 0.00170
In7 0.00007 0.00111 0.00109
In8 0.00010 -0.00002 0.00021
In9 -0.00009 -0.00062 -0.00055
In10 0.00008 0.00084 0.00003
In11 0.00002 0.00005 -0.00003
In12 0.00012 0.00448 0.00251
In13 0.00005 -0.00351 -0.00827
In14 0.00002 -0.00369 0.00312
In15 -0.00005 -0.00015 0.00013
In16 -0.00015 -0.00120 0.00536

In2 moved by -0.01500 0.00000 0.00000
Si1 -0.00055 0.00268 -0.00245
Si2 0.00012 -0.00219 0.00135
Si3 -0.00072 0.00032 0.00056
Si4 -0.00216 -0.00053 -0.00280
Si5 -0.01757 0.00080 -0.00115
Si6 0.00252 0.00038 0.00086
Si7 0.00027 0.00247 -0.00454
Si8 -0.00060 -0.00382 0.00244
Si9 0.00015 0.00165 0.00065
Si10 -0.00008 -0.00075 -0.00100
Si11 -0.00004 0.00116 0.00137
Si12 -0.00005 0.00079 -0.00104
Si13 -0.00007 0.00041 -0.00070
Si14 0.00006 -0.00250 0.00198
Si15 0.00000 0.00054 0.00206
Si16 0.00005 0.00009 -0.00113
Si17 -0.00005 0.00025 -0.00048
Si18 0.00000 -0.00087 0.00059
Si19 0.00009 0.00367 -0.00284
Si20 -0.00001 -0.00108 0.00333
Si21 0.00012 0.00136 0.00313
Si22 -0.00004 -0.00152 -0.00056
Si23 -0.00009 -0.00102 0.00119
Si24 -0.00002 -0.00090 -0.00243
Ni1 0.00550 -0.00048 0.00038
Ni2 -0.00016 0.00055 0.00010
Ni3 -0.00014 0.00045 -0.00042
Ni4 0.00088 -0.00131 0.00055
Ni5 -0.00020 -0.00065 -0.00117
Ni6 -0.01895 0.00043 0.00306
Ni7 -0.00024 -0.00050 0.00300
Ni8 0.00015 0.00114 -0.00134
Ni9 0.00007 0.00071 0.00065
Ni10 -0.00104 0.00067 0.00188
Ni11 0.00009 -0.00063 0.00448
Ni12 0.00004 0.00012 0.00273
Ni13 -0.00013 -0.00042 0.00033
Ni14 0.00007 0.00060 0.00039
Ni15 -0.00011 -0.00089 -0.00057
Ni16 0.00038 0.00002 -0.00081
Ni17 0.00001 0.00002 -0.00164
Ni18 -0.00002 0.00053 0.00085
Ni19 -0.00010 -0.00113 0.00166
Ni20 -0.00005 0.00081 -0.00375
Ni21 -0.00004 -0.00061 0.00058
Ni22 -0.00005 0.00124 -0.00022
Ni23 -0.00012 -0.00126 -0.00505
Ni24 0.00005 0.00051 -0.00450
In1 -0.02555 -0.00074 0.00006
In2 0.05824 0.00033 -0.00148
In3 0.00006 -0.00028 0.00079
In4 -0.00006 0.00350 -0.00336
In5 -0.00009 0.00056 -0.00082
In6 -0.00001 -0.00196 0.00169
In7 -0.00002 0.00109 0.00112
In8 0.00016 -0.00001 0.00019
In9 -0.00009 -0.00061 -0.00056
In10 0.00010 0.00082 0.00004
In11 0.00002 0.00005 -0.00003
In12 0.00016 0.00447 0.00251
In13 0.00011 -0.00351 -0.00828
In14 0.00005 -0.00368 0.00309
In15 -0.00009 -0.00016 0.00013
In16 -0.00021 -0.00120 0.00535

In2 moved by 0.00000 0.01500 -0.00001
Si1 -0.00008 0.00127 -0.00269
Si2 0.00020 -0.00090 0.00266
Si3 -0.00004 0.00015 -0.00063
Si4 0.00007 0.00566 -0.00123
Si5 -0.00018 0.01439 -0.01374
Si6 0.00004 0.00563 0.01726
Si7 0.00016 0.00218 -0.00439
Si8 -0.00011 -0.00350 0.00264
Si9 0.00001 0.00190 0.00051
Si10 -0.00009 -0.00085 -0.00105
Si11 -0.00003 0.00113 0.00128
Si12 0.00010 0.00072 -0.00122
Si13 -0.00009 0.00040 -0.00064
Si14 0.00008 -0.00248 0.00196
Si15 -0.00002 0.00051 0.00205
Si16 0.00006 0.00011 -0.00111
Si17 -0.00005 0.00026 -0.00045
Si18 0.00001 -0.00085 0.00058
Si19 0.00010 0.00366 -0.00282
Si20 0.00000 -0.00108 0.00336
Si21 0.00013 0.00134 0.00312
Si22 -0.00004 -0.00149 -0.00054
Si23 -0.00010 -0.00102 0.00121
Si24 -0.00004 -0.00088 -0.00247
Ni1 -0.00013 0.00084 -0.00479
Ni2 0.00005 0.00034 -0.00230
Ni3 0.00007 0.00069 -0.00078
Ni4 0.00004 -0.00131 0.00219
Ni5 0.00009 0.00105 -0.00233
Ni6 0.00005 0.00105 0.00857
Ni7 -0.00017 -0.00033 0.00281
Ni8 0.00011 0.00092 -0.00099
Ni9 0.00012 0.00057 0.00004
Ni10 -0.00042 0.00067 0.00111
Ni11 -0.00010 -0.00068 0.00457
Ni12 0.00013 0.00013 0.00288
Ni13 -0.00012 -0.00039 0.00024
Ni14 0.00007 0.00059 0.00046
Ni15 -0.00012 -0.00089 -0.00062
Ni16 0.00039 0.00001 -0.00083
Ni17 0.00003 0.00001 -0.00166
Ni18 -0.00004 0.00052 0.00087
Ni19 -0.00009 -0.00111 0.00159
Ni20 -0.00006 0.00079 -0.00377
Ni21 -0.00004 -0.00059 0.00061
Ni22 -0.00006 0.00122 -0.00022
Ni23 -0.00010 -0.00128 -0.00509
Ni24 0.00006 0.00051 -0.00449
In1 -0.00017 0.05260 -0.01130
In2 0.00022 -0.08123 0.00760
In3 0.00005 -0.00031 0.00076
In4 -0.00002 0.00347 -0.00353
In5 -0.00006 0.00045 -0.00072
In6 -0.00006 -0.00189 0.00173
In7 0.00002 0.00105 0.00116
In8 0.00014 -0.00005 0.00023
In9 -0.00010 -0.00058 -0.00060
In10 0.00010 0.00080 0.00005
In11 0.00002 0.00011 0.00002
In12 0.00014 0.00457 0.00243
In13 0.00008 -0.00351 -0.00829
In14 0.00003 -0.00372 0.00325
In15 -0.00007 -0.00014 0.00005
In16 -0.00017 -0.00122 0.00541

In2 moved by 0.00000 -0.01500 0.00001
Si1 -0.00007 0.00412 -0.00223
Si2 0.00019 -0.00346 0.00002
Si3 -0.00003 0.00049 0.00177
Si4 0.00007 -0.00681 -0.00422
Si5 -0.00018 -0.01236 0.01101
Si6 0.00006 -0.00484 -0.01624
Si7 0.00017 0.00276 -0.00468
Si8 -0.00010 -0.00414 0.00223
Si9 0.00001 0.00141 0.00082
Si10 -0.00010 -0.00064 -0.00097
Si11 -0.00004 0.00118 0.00146
Si12 0.00009 0.00086 -0.00087
Si13 -0.00009 0.00043 -0.00077
Si14 0.00008 -0.00252 0.00202
Si15 -0.00002 0.00059 0.00207
Si16 0.00006 0.00007 -0.00114
Si17 -0.00005 0.00024 -0.00050
Si18 0.00000 -0.00089 0.00060
Si19 0.00009 0.00368 -0.00286
Si20 0.00000 -0.00110 0.00330
Si21 0.00012 0.00138 0.00315
Si22 -0.00003 -0.00156 -0.00062
Si23 -0.00009 -0.00101 0.00117
Si24 -0.00003 -0.00092 -0.00240
Ni1 -0.00013 -0.00170 0.00548
Ni2 0.00005 0.00076 0.00256
Ni3 0.00006 0.00021 -0.00006
Ni4 0.00004 -0.00130 -0.00111
Ni5 0.00008 -0.00241 -0.00038
Ni6 0.00005 -0.00093 -0.00329
Ni7 -0.00018 -0.00068 0.00317
Ni8 0.00011 0.00136 -0.00167
Ni9 0.00014 0.00085 0.00126
Ni10 -0.00042 0.00067 0.00265
Ni11 -0.00009 -0.00059 0.00436
Ni12 0.00015 0.00012 0.00259
Ni13 -0.00013 -0.00047 0.00041
Ni14 0.00007 0.00061 0.00033
Ni15 -0.00012 -0.00090 -0.00052
Ni16 0.00039 0.00002 -0.00079
Ni17 0.00001 0.00003 -0.00164
Ni18 -0.00002 0.00055 0.00084
Ni19 -0.00009 -0.00114 0.00174
Ni20 -0.00005 0.00085 -0.00374
Ni21 -0.00005 -0.00064 0.00055
Ni22 -0.00006 0.00127 -0.00023
Ni23 -0.00011 -0.00125 -0.00502
Ni24 0.00006 0.00053 -0.00448
In1 -0.00016 -0.05448 0.01118
In2 0.00021 0.08256 -0.00810
In3 0.00005 -0.00028 0.00082
In4 -0.00003 0.00353 -0.00322
In5 -0.00005 0.00067 -0.00093
In6 -0.00006 -0.00205 0.00166
In7 0.00002 0.00115 0.00105
In8 0.00013 0.00003 0.00018
In9 -0.00008 -0.00066 -0.00052
In10 0.00008 0.00086 0.00002
In11 0.00002 -0.00001 -0.00008
In12 0.00014 0.00437 0.00259
In13 0.00009 -0.00350 -0.00826
In14 0.00004 -0.00365 0.00295
In15 -0.00008 -0.00017 0.00020
In16 -0.00019 -0.00118 0.00530

In2 moved by 0.00051 0.00049 0.01498
Si1 -0.00006 0.00280 0.00062
Si2 0.00020 -0.00155 0.00307
Si3 -0.00002 0.00084 0.00611
Si4 0.00015 0.00114 0.00585
Si5 0.00044 -0.01249 0.00863
Si6 -0.00005 0.01967 0.03626
Si7 0.00017 0.00224 -0.00457
Si8 -0.00009 -0.00425 0.00280
Si9 0.00000 0.00148 0.00045
Si10 -0.00009 -0.00079 -0.00096
Si11 -0.00002 0.00089 0.00148
Si12 0.00010 0.00074 -0.00148
Si13 -0.00008 0.00046 -0.00072
Si14 0.00007 -0.00253 0.00205
Si15 -0.00001 0.00058 0.00206
Si16 0.00006 0.00004 -0.00112
Si17 -0.00004 0.00028 -0.00048
Si18 0.00001 -0.00088 0.00062
Si19 0.00009 0.00368 -0.00280
Si20 0.00000 -0.00112 0.00337
Si21 0.00013 0.00140 0.00312
Si22 -0.00004 -0.00155 -0.00057
Si23 -0.00009 -0.00102 0.00114
Si24 -0.00004 -0.00094 -0.00250
Ni1 -0.00034 -0.00903 0.04106
Ni2 0.00005 -0.00033 0.00281
Ni3 0.00006 0.00069 -0.00045
Ni4 0.00002 -0.00082 -0.00017
Ni5 0.00010 -0.00805 0.01288
Ni6 0.00076 0.01185 0.02413
Ni7 -0.00018 -0.00023 0.00277
Ni8 0.00011 0.00118 -0.00063
Ni9 0.00013 0.00026 0.00084
Ni10 -0.00039 0.00066 0.00209
Ni11 -0.00010 -0.00038 0.00440
Ni12 0.00014 0.00038 0.00268
Ni13 -0.00012 -0.00044 0.00034
Ni14 0.00006 0.00063 0.00029
Ni15 -0.00011 -0.00090 -0.00057
Ni16 0.00039 0.00001 -0.00082
Ni17 0.00002 0.00000 -0.00165
Ni18 -0.00004 0.00054 0.00088
Ni19 -0.00008 -0.00113 0.00163
Ni20 -0.00006 0.00085 -0.00380
Ni21 -0.00005 -0.00061 0.00053
Ni22 -0.00006 0.00123 -0.00025
Ni23 -0.00010 -0.00123 -0.00498
Ni24 0.00005 0.00053 -0.00447
In1 0.00070 -0.01057 0.00147
In2 -0.00182 0.00658 -0.14537
In3 0.00005 -0.00024 0.00081
In4 -0.00003 0.00357 -0.00345
In5 -0.00005 0.00049 -0.00085
In6 -0.00005 -0.00204 0.00168
In7 0.00002 0.00115 0.00118
In8 0.00013 0.00019 0.00035
In9 -0.00009 -0.00065 -0.00052
In10 0.00009 0.00085 0.00000
In11 0.00002 -0.00006 -0.00022
In12 0.00014 0.00445 0.00244
In13 0.00008 -0.00348 -0.00821
In14 0.00003 -0.00365 0.00307
In15 -0.00008 -0.00017 0.00023
In16 -0.00018 -0.00119 0.00539

In2 moved by -0.00051 -0.00049 -0.01498
Si1 -0.00009 0.00256 -0.00546
Si2 0.00019 -0.00281 -0.00038
Si3 -0.00006 -0.00020 -0.00502
Si4 0.00000 -0.00215 -0.01121
Si5 -0.00075 0.01411 -0.01153
Si6 0.00016 -0.02021 -0.03690
Si7 0.00017 0.00271 -0.00450
Si8 -0.00012 -0.00337 0.00207
Si9 0.00001 0.00181 0.00087
Si10 -0.00010 -0.00071 -0.00106
Si11 -0.00005 0.00143 0.00127
Si12 0.00009 0.00083 -0.00062
Si13 -0.00009 0.00037 -0.00068
Si14 0.00008 -0.00247 0.00193
Si15 -0.00002 0.00051 0.00206
Si16 0.00006 0.00014 -0.00112
Si17 -0.00006 0.00022 -0.00047
Si18 0.00001 -0.00085 0.00056
Si19 0.00009 0.00365 -0.00288
Si20 0.00000 -0.00106 0.00330
Si21 0.00012 0.00133 0.00315
Si22 -0.00004 -0.00149 -0.00059
Si23 -0.00010 -0.00102 0.00123
Si24 -0.00003 -0.00085 -0.00237
Ni1 0.00007 0.00737 -0.03715
Ni2 0.00004 0.00143 -0.00262
Ni3 0.00006 0.00022 -0.00036
Ni4 0.00006 -0.00179 0.00130
Ni5 0.00008 0.00733 -0.01654
Ni6 -0.00058 -0.01105 -0.01844
Ni7 -0.00017 -0.00078 0.00322
Ni8 0.00011 0.00110 -0.00203
Ni9 0.00013 0.00116 0.00044
Ni10 -0.00045 0.00068 0.00164
Ni11 -0.00009 -0.00088 0.00453
Ni12 0.00014 -0.00012 0.00279
Ni13 -0.00012 -0.00042 0.00032
Ni14 0.00007 0.00057 0.00051
Ni15 -0.00012 -0.00089 -0.00057
Ni16 0.00039 0.00002 -0.00080
Ni17 0.00002 0.00003 -0.00165
Ni18 -0.00002 0.00054 0.00084
Ni19 -0.00009 -0.00113 0.00169
Ni20 -0.00006 0.00079 -0.00372
Ni21 -0.00004 -0.00062 0.00064
Ni22 -0.00006 0.00126 -0.00019
Ni23 -0.00012 -0.00130 -0.00513
Ni24 0.00006 0.00052 -0.00450
In1 -0.00106 0.00812 -0.00045
In2 0.00214 -0.00356 0.14278
In3 0.00005 -0.00035 0.00077
In4 -0.00002 0.00344 -0.00329
In5 -0.00007 0.00064 -0.00080
In6 -0.00006 -0.00190 0.00170
In7 0.00003 0.00105 0.00103
In8 0.00013 -0.00022 0.00005
In9 -0.00009 -0.00058 -0.00059
In10 0.00009 0.00080 0.00007
In11 0.00001 0.00017 0.00015
In12 0.00015 0.00449 0.00259
In13 0.00009 -0.00354 -0.00834
In14 0.00004 -0.00373 0.00312
In15 -0.00007 -0.00013 0.00003
In16 -0.00018 -0.00121 0.00532

In3 moved by 0.01500 0.00000 0.00000
Si1 -0.00008 0.00269 -0.00246
Si2 0.00019 -0.00218 0.00133
Si3 -0.00003 0.00031 0.00057
Si4 0.00006 -0.00055 -0.00274
Si5 -0.00018 0.00104 -0.00155
Si6 0.00005 0.00033 0.00070
Si7 0.00016 0.00247 -0.00454
Si8 -0.00010 -0.00382 0.00245
Si9 0.00000 0.00165 0.00067
Si10 -0.00009 -0.00075 -0.00100
Si11 -0.00003 0.00116 0.00137
Si12 0.00016 0.00078 -0.00104
Si13 -0.00010 0.00041 -0.00070
Si14 0.00061 -0.00249 0.00197
Si15 -0.00027 0.00055 0.00205
Si16 0.00005 0.00009 -0.00113
Si17 -0.00006 0.00025 -0.00048
Si18 0.00023 -0.00087 0.00060
Si19 0.00052 0.00365 -0.00282
Si20 -0.00003 -0.00108 0.00333
Si21 0.00016 0.00136 0.00314
Si22 0.00304 -0.00150 -0.00062
Si23 0.01409 -0.00128 0.00152
Si24 -0.00006 -0.00090 -0.00243
Ni1 -0.00013 -0.00049 0.00043
Ni2 0.00005 0.00057 0.00016
Ni3 0.00005 0.00046 -0.00042
Ni4 0.00009 -0.00131 0.00054
Ni5 0.00007 -0.00064 -0.00124
Ni6 0.00003 0.00013 0.00246
Ni7 -0.00016 -0.00051 0.00299
Ni8 0.00007 0.00114 -0.00134
Ni9 0.00012 0.00071 0.00065
Ni10 -0.00041 0.00067 0.00189
Ni11 0.00000 -0.00063 0.00445
Ni12 0.00014 0.00013 0.00273
Ni13 -0.00009 -0.00043 0.00033
Ni14 0.00012 0.00060 0.00041
Ni15 -0.00010 -0.00089 -0.00057
Ni16 0.00037 0.00002 -0.00081
Ni17 -0.00011 0.00002 -0.00165
Ni18 -0.00006 0.00053 0.00086
Ni19 -0.00506 -0.00109 0.00160
Ni20 -0.00006 0.00082 -0.00375
Ni21 0.00019 -0.00061 0.00058
Ni22 -0.00091 0.00124 -0.00022
Ni23 -0.00008 -0.00126 -0.00505
Ni24 0.01837 0.00077 -0.00388
In1 -0.00015 -0.00116 0.00035
In2 0.00021 0.00088 -0.00072
In3 -0.04659 -0.00068 0.00013
In4 -0.00055 0.00349 -0.00336
In5 -0.00014 0.00056 -0.00082
In6 -0.00006 -0.00197 0.00169
In7 0.00003 0.00110 0.00110
In8 0.00043 -0.00001 0.00021
In9 -0.00004 -0.00061 -0.00055
In10 0.00005 0.00083 0.00004
In11 0.00023 0.00005 -0.00005
In12 0.00014 0.00447 0.00252
In13 0.00008 -0.00350 -0.00829
In14 -0.00242 -0.00366 0.00318
In15 0.01822 0.00019 -0.00015
In16 -0.00018 -0.00120 0.00535

In3 moved by -0.01500 0.00000 0.00000
Si1 -0.00007 0.00269 -0.00246
Si2 0.00020 -0.00219 0.00132
Si3 -0.00004 0.00032 0.00058
Si4 0.00008 -0.00055 -0.00274
Si5 -0.00017 0.00104 -0.00154
Si6 0.00005 0.00033 0.00071
Si7 0.00017 0.00248 -0.00454
Si8 -0.00011 -0.00382 0.00244
Si9 0.00002 0.00165 0.00067
Si10 -0.00010 -0.00075 -0.00101
Si11 -0.00004 0.00115 0.00137
Si12 0.00004 0.00079 -0.00104
Si13 -0.00008 0.00042 -0.00070
Si14 -0.00046 -0.00250 0.00199
Si15 0.00024 0.00054 0.00207
Si16 0.00008 0.00008 -0.00112
Si17 -0.00004 0.00025 -0.00047
Si18 -0.00021 -0.00086 0.00058
Si19 -0.00034 0.00366 -0.00283
Si20 0.00003 -0.00110 0.00334
Si21 0.00009 0.00136 0.00315
Si22 -0.00311 -0.00148 -0.00063
Si23 -0.01428 -0.00128 0.00152
Si24 -0.00001 -0.00089 -0.00243
Ni1 -0.00013 -0.00049 0.00042
Ni2 0.00005 0.00056 0.00017
Ni3 0.00008 0.00045 -0.00041
Ni4 -0.00001 -0.00129 0.00054
Ni5 0.00010 -0.00064 -0.00125
Ni6 0.00006 0.00013 0.00246
Ni7 -0.00018 -0.00050 0.00299
Ni8 0.00015 0.00114 -0.00134
Ni9 0.00014 0.00070 0.00065
Ni10 -0.00043 0.00068 0.00189
Ni11 -0.00019 -0.00063 0.00445
Ni12 0.00015 0.00013 0.00274
Ni13 -0.00015 -0.00042 0.00033
Ni14 0.00001 0.00060 0.00040
Ni15 -0.00013 -0.00089 -0.00057
Ni16 0.00041 0.00002 -0.00081
Ni17 0.00014 0.00001 -0.00164
Ni18 0.00000 0.00054 0.00085
Ni19 0.00488 -0.00111 0.00161
Ni20 -0.00006 0.00082 -0.00376
Ni21 -0.00028 -0.00062 0.00058
Ni22 0.00079 0.00125 -0.00021
Ni23 -0.00013 -0.00126 -0.00506
Ni24 -0.01825 0.00077 -0.00390
In1 -0.00017 -0.00117 0.00036
In2 0.00022 0.00089 -0.00072
In3 0.04669 -0.00066 0.00013
In4 0.00050 0.00349 -0.00339
In5 0.00003 0.00055 -0.00079
In6 -0.00005 -0.00197 0.00170
In7 0.00003 0.00110 0.00111
In8 -0.00017 0.00000 0.00020
In9 -0.00013 -0.00062 -0.00056
In10 0.00012 0.00083 0.00004
In11 -0.00019 0.00005 -0.00005
In12 0.00015 0.00447 0.00250
In13 0.00009 -0.00351 -0.00827
In14 0.00249 -0.00367 0.00323
In15 -0.01837 0.00017 -0.00017
In16 -0.00018 -0.00119 0.00535

In3 moved by 0.00000 0.01500 -0.00001
Si1 -0.00008 0.00272 -0.00240
Si2 0.00019 -0.00218 0.00129
Si3 -0.00004 0.00030 0.00054
Si4 0.00007 -0.00052 -0.00282
Si5 -0.00018 0.00102 -0.00154
Si6 0.00005 0.00032 0.00072
Si7 0.00017 0.00246 -0.00450
Si8 -0.00010 -0.00376 0.00249
Si9 0.00001 0.00165 0.00026
Si10 -0.00010 -0.00074 -0.00101
Si11 -0.00002 0.00117 0.00136
Si12 0.00008 0.00090 -0.00114
Si13 -0.00009 0.00037 -0.00069
Si14 0.00007 -0.00256 0.00210
Si15 -0.00002 0.00078 0.00189
Si16 0.00006 0.00010 -0.00109
Si17 -0.00005 0.00026 -0.00045
Si18 0.00002 -0.00095 0.00010
Si19 0.00009 0.00285 -0.00247
Si20 0.00000 -0.00106 0.00333
Si21 0.00012 0.00136 0.00312
Si22 -0.00004 0.00413 0.00172
Si23 -0.00009 0.01209 -0.00894
Si24 -0.00003 -0.00091 -0.00242
Ni1 -0.00012 -0.00042 0.00035
Ni2 0.00005 0.00055 0.00024
Ni3 0.00006 0.00048 -0.00038
Ni4 0.00004 -0.00140 0.00072
Ni5 0.00009 -0.00063 -0.00121
Ni6 0.00004 0.00010 0.00245
Ni7 -0.00017 -0.00050 0.00299
Ni8 0.00010 0.00124 -0.00107
Ni9 0.00013 0.00068 0.00065
Ni10 -0.00042 0.00068 0.00189
Ni11 -0.00009 -0.00072 0.00514
Ni12 0.00013 0.00013 0.00273
Ni13 -0.00012 -0.00043 0.00028
Ni14 0.00007 0.00035 0.00098
Ni15 -0.00011 -0.00086 -0.00057
Ni16 0.00039 -0.00003 -0.00083
Ni17 0.00002 0.00000 -0.00127
Ni18 -0.00004 0.00055 0.00091
Ni19 -0.00009 0.00028 -0.00745
Ni20 -0.00005 0.00081 -0.00383
Ni21 -0.00005 -0.00043 -0.00018
Ni22 -0.00006 0.00129 0.00121
Ni23 -0.00011 -0.00123 -0.00507
Ni24 0.00006 -0.00100 0.00151
In1 -0.00015 -0.00114 0.00032
In2 0.00020 0.00087 -0.00066
In3 0.00003 -0.05612 0.01249
In4 -0.00002 0.00395 -0.00244
In5 -0.00005 -0.00009 -0.00067
In6 -0.00003 -0.00196 0.00170
In7 0.00000 0.00107 0.00111
In8 0.00012 0.00055 0.00032
In9 -0.00008 -0.00076 -0.00062
In10 0.00008 0.00080 0.00011
In11 0.00001 -0.00027 -0.00080
In12 0.00014 0.00447 0.00254
In13 0.00007 -0.00348 -0.00826
In14 0.00003 -0.00309 0.01239
In15 -0.00004 0.03708 -0.01245
In16 -0.00017 -0.00120 0.00535

In3 moved by 0.00000 -0.01500 0.00001
Si1 -0.00008 0.00267 -0.00252
Si2 0.00020 -0.00220 0.00136
Si3 -0.00003 0.00033 0.00061
Si4 0.00007 -0.00058 -0.00266
Si5 -0.00018 0.00106 -0.00155
Si6 0.00005 0.00034 0.00069
Si7 0.00017 0.00249 -0.00457
Si8 -0.00010 -0.00389 0.00239
Si9 0.00000 0.00165 0.00107
Si10 -0.00009 -0.00075 -0.00100
Si11 -0.00006 0.00115 0.00138
Si12 0.00011 0.00069 -0.00095
Si13 -0.00009 0.00045 -0.00071
Si14 0.00008 -0.00245 0.00188
Si15 -0.00001 0.00031 0.00224
Si16 0.00006 0.00007 -0.00115
Si17 -0.00006 0.00024 -0.00051
Si18 0.00000 -0.00078 0.00108
Si19 0.00009 0.00449 -0.00317
Si20 0.00000 -0.00112 0.00334
Si21 0.00013 0.00136 0.00316
Si22 -0.00004 -0.00721 -0.00279
Si23 -0.00010 -0.01430 0.01170
Si24 -0.00004 -0.00088 -0.00244
Ni1 -0.00014 -0.00056 0.00050
Ni2 0.00005 0.00057 0.00009
Ni3 0.00007 0.00042 -0.00045
Ni4 0.00004 -0.00121 0.00037
Ni5 0.00008 -0.00065 -0.00128
Ni6 0.00005 0.00016 0.00246
Ni7 -0.00017 -0.00052 0.00300
Ni8 0.00012 0.00103 -0.00162
Ni9 0.00013 0.00073 0.00066
Ni10 -0.00042 0.00066 0.00190
Ni11 -0.00010 -0.00054 0.00378
Ni12 0.00015 0.00013 0.00274
Ni13 -0.00012 -0.00042 0.00038
Ni14 0.00006 0.00085 -0.00017
Ni15 -0.00012 -0.00092 -0.00057
Ni16 0.00039 0.00006 -0.00079
Ni17 0.00002 0.00002 -0.00202
Ni18 -0.00002 0.00052 0.00081
Ni19 -0.00009 -0.00244 0.01077
Ni20 -0.00006 0.00083 -0.00369
Ni21 -0.00004 -0.00080 0.00132
Ni22 -0.00006 0.00118 -0.00167
Ni23 -0.00011 -0.00130 -0.00505
Ni24 0.00005 0.00186 -0.01038
In1 -0.00017 -0.00120 0.00040
In2 0.00023 0.00090 -0.00078
In3 0.00008 0.05542 -0.01054
In4 -0.00003 0.00305 -0.00432
In5 -0.00006 0.00122 -0.00096
In6 -0.00008 -0.00198 0.00168
In7 0.00005 0.00113 0.00110
In8 0.00014 -0.00058 0.00009
In9 -0.00010 -0.00047 -0.00050
In10 0.00010 0.00086 -0.00004
In11 0.00002 0.00038 0.00072
In12 0.00014 0.00448 0.00249
In13 0.00009 -0.00354 -0.00829
In14 0.00005 -0.00417 -0.00631
In15 -0.00010 -0.03711 0.01191
In16 -0.00019 -0.00120 0.00536

In3 moved by 0.00051 0.00049 0.01498
Si1 -0.00008 0.00282 -0.00239
Si2 0.00020 -0.00221 0.00132
Si3 -0.00004 0.00032 0.00053
Si4 0.00007 -0.00052 -0.00284
Si5 -0.00018 0.00112 -0.00145
Si6 0.00004 0.00037 0.00066
Si7 0.00017 0.00249 -0.00454
Si8 -0.00010 -0.00396 0.00219
Si9 0.00001 0.00171 0.00055
Si10 -0.00010 -0.00074 -0.00101
Si11 -0.00003 0.00117 0.00137
Si12 0.00009 0.00052 -0.00164
Si13 -0.00009 0.00032 -0.00053
Si14 0.00009 -0.00290 0.00288
Si15 -0.00002 0.00053 0.00236
Si16 0.00006 0.00012 -0.00096
Si17 -0.00005 0.00029 -0.00065
Si18 0.00001 -0.00074 0.00016
Si19 0.00011 0.00332 0.00108
Si20 0.00000 -0.00104 0.00325
Si21 0.00013 0.00132 0.00302
Si22 0.00007 0.00115 0.00868
Si23 0.00040 -0.01313 0.00926
Si24 -0.00004 -0.00084 -0.00239
Ni1 -0.00013 -0.00052 0.00056
Ni2 0.00005 0.00058 0.00013
Ni3 0.00006 0.00035 -0.00061
Ni4 0.00004 -0.00128 0.00069
Ni5 0.00009 -0.00066 -0.00112
Ni6 0.00005 0.00013 0.00246
Ni7 -0.00018 -0.00052 0.00302
Ni8 0.00011 0.00150 -0.00125
Ni9 0.00013 0.00069 0.00062
Ni10 -0.00042 0.00066 0.00191
Ni11 -0.00009 -0.00054 0.00549
Ni12 0.00014 0.00013 0.00274
Ni13 -0.00012 -0.00040 0.00023
Ni14 0.00007 0.00074 0.00033
Ni15 -0.00011 -0.00085 -0.00056
Ni16 0.00039 -0.00002 -0.00086
Ni17 0.00002 0.00015 -0.00163
Ni18 -0.00003 0.00064 0.00075
Ni19 -0.00028 -0.01096 0.03647
Ni20 -0.00006 0.00076 -0.00373
Ni21 -0.00004 -0.00064 -0.00006
Ni22 -0.00008 0.00153 -0.00087
Ni23 -0.00010 -0.00126 -0.00509
Ni24 0.00074 0.01050 0.01755
In1 -0.00016 -0.00117 0.00038
In2 0.00022 0.00086 -0.00070
In3 -0.00156 0.00986 -0.10927
In4 -0.00005 0.00481 -0.00407
In5 -0.00006 0.00068 -0.00094
In6 -0.00006 -0.00200 0.00170
In7 0.00003 0.00112 0.00108
In8 0.00015 -0.00008 0.00021
In9 -0.00009 -0.00055 -0.00057
In10 0.00009 0.00086 0.00007
In11 0.00002 -0.00136 0.00088
In12 0.00014 0.00449 0.00251
In13 0.00009 -0.00351 -0.00818
In14 -0.00004 0.00551 0.03357
In15 0.00052 -0.01051 0.00184
In16 -0.00018 -0.00122 0.00541

In3 moved by -0.00051 -0.00049 -0.01498
Si1 -0.00008 0.00255 -0.00253
Si2 0.00019 -0.00216 0.00133
Si3 -0.00003 0.00031 0.00062
Si4 0.00007 -0.00058 -0.00265
Si5 -0.00018 0.00096 -0.00164
Si6 0.00005 0.00029 0.00075
Si7 0.00016 0.00246 -0.00454
Si8 -0.00010 -0.00368 0.00269
Si9 0.00001 0.00158 0.00079
Si10 -0.00009 -0.00075 -0.00100
Si11 -0.00004 0.00114 0.00137
Si12 0.00010 0.00106 -0.00043
Si13 -0.00008 0.00051 -0.00088
Si14 0.00006 -0.00209 0.00108
Si15 -0.00001 0.00055 0.00175
Si16 0.00006 0.00006 -0.00129
Si17 -0.00005 0.00022 -0.00030
Si18 0.00000 -0.00099 0.00101
Si19 0.00008 0.00399 -0.00662
Si20 0.00000 -0.00113 0.00342
Si21 0.00012 0.00141 0.00326
Si22 -0.00015 -0.00406 -0.00960
Si23 -0.00055 0.01073 -0.00677
Si24 -0.00003 -0.00095 -0.00247
Ni1 -0.00013 -0.00047 0.00028
Ni2 0.00005 0.00054 0.00020
Ni3 0.00007 0.00056 -0.00022
Ni4 0.00003 -0.00132 0.00040
Ni5 0.00008 -0.00062 -0.00136
Ni6 0.00005 0.00012 0.00246
Ni7 -0.00017 -0.00050 0.00297
Ni8 0.00011 0.00076 -0.00146
Ni9 0.00013 0.00072 0.00068
Ni10 -0.00042 0.00069 0.00187
Ni11 -0.00009 -0.00073 0.00344
Ni12 0.00014 0.00013 0.00273
Ni13 -0.00012 -0.00045 0.00044
Ni14 0.00006 0.00046 0.00046
Ni15 -0.00012 -0.00094 -0.00058
Ni16 0.00039 0.00005 -0.00075
Ni17 0.00002 -0.00013 -0.00167
Ni18 -0.00003 0.00044 0.00095
Ni19 0.00009 0.00796 -0.03061
Ni20 -0.00006 0.00087 -0.00378
Ni21 -0.00005 -0.00057 0.00124
Ni22 -0.00004 0.00094 0.00046
Ni23 -0.00011 -0.00127 -0.00503
Ni24 -0.00054 -0.00900 -0.02575
In1 -0.00016 -0.00117 0.00034
In2 0.00021 0.00092 -0.00074
In3 0.00158 -0.00933 0.10856
In4 0.00000 0.00222 -0.00275
In5 -0.00005 0.00046 -0.00064
In6 -0.00005 -0.00193 0.00169
In7 0.00002 0.00107 0.00113
In8 0.00011 0.00002 0.00021
In9 -0.00008 -0.00068 -0.00054
In10 0.00008 0.00079 0.00001
In11 0.00001 0.00145 -0.00096
In12 0.00015 0.00446 0.00251
In13 0.00008 -0.00351 -0.00837
In14 0.00013 -0.01349 -0.02913
In15 -0.00070 0.01023 -0.00133
In16 -0.00018 -0.00118 0.00530

In4 moved by 0.01500 0.00000 0.00000
Si1 0.00001 0.00269 -0.00246
Si2 0.00019 -0.00220 0.00132
Si3 -0.00003 0.00031 0.00059
Si4 0.00002 -0.00055 -0.00274
Si5 -0.00015 0.00104 -0.00156
Si6 0.00004 0.00034 0.00071
Si7 0.00019 0.00248 -0.00453
Si8 0.00015 -0.00383 0.00243
Si9 -0.00024 0.00165 0.00066
Si10 -0.00010 -0.00075 -0.00100
Si11 -0.00003 0.00116 0.00137
Si12 0.00040 0.00081 -0.00105
Si13 -0.00009 0.00042 -0.00071
Si14 0.00008 -0.00250 0.00199
Si15 -0.00006 0.00054 0.00206
Si16 0.00007 0.00008 -0.00112
Si17 -0.00007 0.00026 -0.00049
Si18 0.00003 -0.00086 0.00060
Si19 0.00016 0.00367 -0.00283
Si20 0.00000 -0.00110 0.00333
Si21 0.00013 0.00137 0.00314
Si22 0.00001 -0.00152 -0.00057
Si23 0.00021 -0.00103 0.00120
Si24 -0.00003 -0.00089 -0.00242
Ni1 -0.00012 -0.00049 0.00042
Ni2 0.00003 0.00056 0.00017
Ni3 0.00009 0.00044 -0.00041
Ni4 0.00002 -0.00129 0.00054
Ni5 0.00006 -0.00064 -0.00125
Ni6 0.00000 0.00013 0.00246
Ni7 -0.00018 -0.00050 0.00298
Ni8 0.00045 0.00113 -0.00131
Ni9 0.00014 0.00070 0.00065
Ni10 -0.00042 0.00067 0.00188
Ni11 -0.00034 -0.00063 0.00446
Ni12 0.00013 0.00013 0.00274
Ni13 -0.00013 -0.00043 0.00033
Ni14 0.00012 0.00060 0.00040
Ni15 -0.00011 -0.00089 -0.00057
Ni16 0.00039 0.00001 -0.00081
Ni17 0.00007 0.00001 -0.00166
Ni18 -0.00003 0.00053 0.00086
Ni19 -0.00019 -0.00113 0.00164
Ni20 -0.00006 0.00083 -0.00375
Ni21 0.00001 -0.00061 0.00058
Ni22 -0.00003 0.00125 -0.00023
Ni23 -0.00010 -0.00126 -0.00506
Ni24 -0.00016 0.00052 -0.00449
In1 -0.00018 -0.00118 0.00036
In2 0.00025 0.00089 -0.00073
In3 -0.00047 -0.00028 0.00078
In4 -0.02088 0.00362 -0.00347
In5 -0.00251 0.00056 -0.00073
In6 -0.00004 -0.00197 0.00169
In7 0.00003 0.00110 0.00110
In8 0.01183 0.00017 -0.00005
In9 -0.00011 -0.00062 -0.00054
In10 0.00010 0.00084 0.00003
In11 0.01340 -0.00025 0.00029
In12 0.00013 0.00447 0.00250
In13 0.00008 -0.00351 -0.00826
In14 -0.00184 -0.00369 0.00304
In15 -0.00003 -0.00016 0.00012
In16 -0.00018 -0.00120 0.00535

In4 moved by -0.01500 0.00000 0.00000
Si1 -0.00017 0.00269 -0.00247
Si2 0.00020 -0.00218 0.00133
Si3 -0.00004 0.00032 0.00057
Si4 0.00012 -0.00055 -0.00275
Si5 -0.00021 0.00103 -0.00153
Si6 0.00005 0.00032 0.00071
Si7 0.00015 0.00247 -0.00455
Si8 -0.00036 -0.00382 0.00245
Si9 0.00026 0.00164 0.00065
Si10 -0.00009 -0.00074 -0.00101
Si11 -0.00004 0.00115 0.00136
Si12 -0.00021 0.00080 -0.00103
Si13 -0.00009 0.00041 -0.00069
Si14 0.00007 -0.00250 0.00198
Si15 0.00003 0.00055 0.00206
Si16 0.00005 0.00009 -0.00112
Si17 -0.00003 0.00024 -0.00047
Si18 -0.00002 -0.00087 0.00059
Si19 0.00003 0.00367 -0.00284
Si20 0.00000 -0.00108 0.00333
Si21 0.00013 0.00136 0.00314
Si22 -0.00008 -0.00152 -0.00058
Si23 -0.00040 -0.00102 0.00118
Si24 -0.00004 -0.00090 -0.00244
Ni1 -0.00014 -0.00049 0.00043
Ni2 0.00007 0.00056 0.00016
Ni3 0.00004 0.00046 -0.00042
Ni4 0.00006 -0.00131 0.00055
Ni5 0.00011 -0.00065 -0.00124
Ni6 0.00009 0.00013 0.00245
Ni7 -0.00016 -0.00051 0.00301
Ni8 -0.00023 0.00114 -0.00134
Ni9 0.00012 0.00070 0.00065
Ni10 -0.00041 0.00067 0.00190
Ni11 0.00016 -0.00064 0.00446
Ni12 0.00015 0.00013 0.00273
Ni13 -0.00011 -0.00042 0.00033
Ni14 0.00001 0.00060 0.00040
Ni15 -0.00011 -0.00089 -0.00057
Ni16 0.00040 0.00002 -0.00081
Ni17 -0.00003 0.00001 -0.00164
Ni18 -0.00003 0.00054 0.00085
Ni19 0.00002 -0.00113 0.00167
Ni20 -0.00006 0.00081 -0.00376
Ni21 -0.00010 -0.00062 0.00058
Ni22 -0.00009 0.00124 -0.00022
Ni23 -0.00011 -0.00127 -0.00505
Ni24 0.00028 0.00053 -0.00448
In1 -0.00014 -0.00116 0.00035
In2 0.00018 0.00088 -0.00072
In3 0.00058 -0.00029 0.00079
In4 0.02084 0.00344 -0.00329
In5 0.00240 0.00057 -0.00069
In6 -0.00006 -0.00197 0.00170
In7 0.00003 0.00109 0.00110
In8 -0.01157 0.00029 -0.00019
In9 -0.00006 -0.00061 -0.00057
In10 0.00007 0.00082 0.00004
In11 -0.01337 -0.00019 0.00024
In12 0.00015 0.00448 0.00253
In13 0.00009 -0.00351 -0.00829
In14 0.00192 -0.00369 0.00300
In15 -0.00011 -0.00015 0.00012
In16 -0.00019 -0.00119 0.00536

In4 moved by 0.00000 0.01500 -0.00001
Si1 -0.00008 0.00290 -0.00260
Si2 0.00019 -0.00213 0.00132
Si3 -0.00003 0.00030 0.00055
Si4 0.00008 -0.00060 -0.00257
Si5 -0.00019 0.00099 -0.00132
Si6 0.00005 0.00033 0.00071
Si7 0.00015 0.00243 -0.00456
Si8 -0.00010 -0.00387 0.00197
Si9 0.00000 0.00174 0.00171
Si10 -0.00009 -0.00074 -0.00102
Si11 -0.00003 0.00119 0.00134
Si12 0.00010 0.00052 -0.00170
Si13 -0.00010 0.00045 -0.00065
Si14 0.00009 -0.00258 0.00197
Si15 -0.00002 0.00050 0.00213
Si16 0.00006 0.00006 -0.00108
Si17 -0.00005 0.00034 -0.00047
Si18 0.00000 -0.00088 0.00066
Si19 0.00009 0.00361 -0.00246
Si20 0.00000 -0.00109 0.00333
Si21 0.00013 0.00136 0.00314
Si22 -0.00004 -0.00146 -0.00070
Si23 -0.00010 -0.00076 0.00122
Si24 -0.00003 -0.00090 -0.00245
Ni1 -0.00014 -0.00044 -0.00001
Ni2 0.00005 0.00056 0.00019
Ni3 0.00007 0.00063 -0.00031
Ni4 0.00004 -0.00146 0.00072
Ni5 0.00008 -0.00068 -0.00128
Ni6 0.00005 0.00018 0.00246
Ni7 -0.00018 -0.00049 0.00303
Ni8 0.00012 0.00118 -0.00114
Ni9 0.00013 0.00066 0.00068
Ni10 -0.00041 0.00072 0.00193
Ni11 -0.00009 -0.00134 0.00252
Ni12 0.00014 0.00012 0.00277
Ni13 -0.00013 -0.00044 0.00030
Ni14 0.00006 0.00072 0.00024
Ni15 -0.00011 -0.00091 -0.00055
Ni16 0.00039 0.00005 -0.00082
Ni17 0.00003 0.00004 -0.00158
Ni18 -0.00003 0.00054 0.00073
Ni19 -0.00009 -0.00149 0.00194
Ni20 -0.00006 0.00081 -0.00372
Ni21 -0.00004 -0.00075 0.00039
Ni22 -0.00007 0.00139 -0.00050
Ni23 -0.00010 -0.00126 -0.00508
Ni24 0.00006 0.00090 -0.00393
In1 -0.00016 -0.00115 0.00040
In2 0.00022 0.00085 -0.00066
In3 0.00005 0.00015 0.00208
In4 0.00006 -0.03142 0.00952
In5 -0.00005 0.00119 0.00863
In6 -0.00006 -0.00197 0.00167
In7 0.00003 0.00108 0.00113
In8 0.00008 0.01351 -0.01507
In9 -0.00009 -0.00065 -0.00055
In10 0.00009 0.00086 0.00009
In11 -0.00001 0.02191 -0.01213
In12 0.00014 0.00449 0.00249
In13 0.00009 -0.00352 -0.00826
In14 0.00004 -0.00453 0.00789
In15 -0.00008 -0.00056 -0.00004
In16 -0.00018 -0.00118 0.00536

In4 moved by 0.00000 -0.01500 0.00001
Si1 -0.00007 0.00247 -0.00232
Si2 0.00020 -0.00224 0.00132
Si3 -0.00004 0.00033 0.00061
Si4 0.00006 -0.00049 -0.00292
Si5 -0.00017 0.00108 -0.00176
Si6 0.00005 0.00033 0.00071
Si7 0.00018 0.00251 -0.00451
Si8 -0.00010 -0.00377 0.00289
Si9 0.00002 0.00156 -0.00039
Si10 -0.00010 -0.00075 -0.00100
Si11 -0.00004 0.00112 0.00139
Si12 0.00009 0.00107 -0.00042
Si13 -0.00008 0.00038 -0.00075
Si14 0.00007 -0.00242 0.00201
Si15 -0.00001 0.00060 0.00200
Si16 0.00006 0.00012 -0.00116
Si17 -0.00005 0.00016 -0.00049
Si18 0.00001 -0.00085 0.00053
Si19 0.00009 0.00372 -0.00321
Si20 0.00000 -0.00109 0.00334
Si21 0.00012 0.00137 0.00314
Si22 -0.00004 -0.00158 -0.00046
Si23 -0.00009 -0.00128 0.00114
Si24 -0.00004 -0.00089 -0.00241
Ni1 -0.00012 -0.00053 0.00085
Ni2 0.00005 0.00056 0.00015
Ni3 0.00006 0.00028 -0.00052
Ni4 0.00004 -0.00114 0.00037
Ni5 0.00008 -0.00060 -0.00121
Ni6 0.00005 0.00007 0.00247
Ni7 -0.00017 -0.00052 0.00295
Ni8 0.00010 0.00109 -0.00154
Ni9 0.00013 0.00075 0.00063
Ni10 -0.00043 0.00063 0.00185
Ni11 -0.00010 0.00009 0.00645
Ni12 0.00014 0.00014 0.00270
Ni13 -0.00011 -0.00041 0.00035
Ni14 0.00007 0.00047 0.00055
Ni15 -0.00012 -0.00087 -0.00059
Ni16 0.00039 -0.00001 -0.00080
Ni17 0.00001 -0.00001 -0.00172
Ni18 -0.00003 0.00053 0.00098
Ni19 -0.00009 -0.00078 0.00140
Ni20 -0.00005 0.00082 -0.00379
Ni21 -0.00005 -0.00049 0.00078
Ni22 -0.00006 0.00111 0.00005
Ni23 -0.00011 -0.00127 -0.00504
Ni24 0.00006 0.00015 -0.00505
In1 -0.00016 -0.00119 0.00031
In2 0.00021 0.00092 -0.00079
In3 0.00005 -0.00075 -0.00048
In4 -0.00011 0.03851 -0.01639
In5 -0.00006 0.00007 -0.01034
In6 -0.00005 -0.00197 0.00172
In7 0.00002 0.00112 0.00108
In8 0.00018 -0.01348 0.01502
In9 -0.00009 -0.00058 -0.00055
In10 0.00009 0.00079 -0.00001
In11 0.00004 -0.02199 0.01267
In12 0.00014 0.00446 0.00254
In13 0.00008 -0.00350 -0.00829
In14 0.00003 -0.00295 -0.00168
In15 -0.00007 0.00024 0.00031
In16 -0.00018 -0.00121 0.00535

In4 moved by 0.00051 0.00049 0.01498
Si1 -0.00007 0.00234 -0.00281
Si2 0.00019 -0.00212 0.00128
Si3 -0.00003 0.00034 0.00047
Si4 0.00006 -0.00035 -0.00308
Si5 -0.00017 0.00096 -0.00145
Si6 0.00004 0.00020 0.00088
Si7 0.00017 0.00242 -0.00458
Si8 -0.00009 -0.00358 0.00245
Si9 0.00000 0.00215 0.00215
Si10 -0.00010 -0.00071 -0.00107
Si11 -0.00003 0.00115 0.00131
Si12 0.00010 -0.00054 0.00106
Si13 -0.00008 0.00042 -0.00069
Si14 0.00008 -0.00249 0.00182
Si15 -0.00002 0.00036 0.00228
Si16 0.00006 0.00008 -0.00104
Si17 -0.00005 0.00022 -0.00053
Si18 0.00000 -0.00074 0.00052
Si19 0.00010 0.00371 -0.00331
Si20 0.00000 -0.00109 0.00333
Si21 0.00012 0.00134 0.00318
Si22 -0.00003 -0.00134 0.00026
Si23 -0.00009 -0.00057 0.00059
Si24 -0.00004 -0.00094 -0.00239
Ni1 -0.00013 -0.00052 0.00098
Ni2 0.00005 0.00052 0.00017
Ni3 0.00007 0.00070 -0.00041
Ni4 0.00004 -0.00127 0.00050
Ni5 0.00008 -0.00067 -0.00117
Ni6 0.00005 0.00018 0.00238
Ni7 -0.00017 -0.00046 0.00306
Ni8 0.00012 0.00159 -0.00376
Ni9 0.00012 0.00068 0.00062
Ni10 -0.00041 0.00069 0.00197
Ni11 -0.00010 -0.00104 -0.00047
Ni12 0.00015 0.00008 0.00277
Ni13 -0.00012 -0.00038 0.00035
Ni14 0.00007 0.00051 0.00025
Ni15 -0.00012 -0.00087 -0.00053
Ni16 0.00039 0.00001 -0.00087
Ni17 0.00002 0.00007 -0.00153
Ni18 -0.00003 0.00049 0.00087
Ni19 -0.00008 -0.00137 0.00149
Ni20 -0.00005 0.00081 -0.00382
Ni21 -0.00004 -0.00049 0.00087
Ni22 -0.00007 0.00121 0.00011
Ni23 -0.00011 -0.00124 -0.00511
Ni24 0.00005 0.00049 -0.00633
In1 -0.00015 -0.00110 0.00028
In2 0.00020 0.00073 -0.00080
In3 0.00005 0.00063 0.00013
In4 -0.00081 0.01529 -0.07052
In5 -0.00017 0.00969 0.02978
In6 -0.00004 -0.00196 0.00168
In7 0.00001 0.00110 0.00112
In8 0.00057 -0.01241 0.01321
In9 -0.00009 -0.00052 -0.00060
In10 0.00009 0.00069 0.00001
In11 0.00052 -0.01397 0.00666
In12 0.00013 0.00450 0.00246
In13 0.00009 -0.00349 -0.00821
In14 -0.00003 0.00128 0.02640
In15 -0.00008 -0.00023 -0.00003
In16 -0.00018 -0.00122 0.00541

In4 moved by -0.00051 -0.00049 -0.01498
Si1 -0.00008 0.00305 -0.00212
Si2 0.00020 -0.00225 0.00137
Si3 -0.00004 0.00028 0.00069
Si4 0.00008 -0.00076 -0.00240
Si5 -0.00019 0.00111 -0.00164
Si6 0.00005 0.00046 0.00053
Si7 0.00016 0.00252 -0.00449
Si8 -0.00011 -0.00406 0.00240
Si9 0.00001 0.00114 -0.00079
Si10 -0.00009 -0.00078 -0.00094
Si11 -0.00005 0.00117 0.00143
Si12 0.00009 0.00211 -0.00321
Si13 -0.00009 0.00040 -0.00071
Si14 0.00008 -0.00251 0.00217
Si15 -0.00001 0.00074 0.00185
Si16 0.00006 0.00009 -0.00120
Si17 -0.00005 0.00028 -0.00043
Si18 0.00001 -0.00100 0.00066
Si19 0.00009 0.00361 -0.00236
Si20 0.00000 -0.00109 0.00334
Si21 0.00013 0.00139 0.00310
Si22 -0.00004 -0.00170 -0.00145
Si23 -0.00010 -0.00143 0.00179
Si24 -0.00003 -0.00085 -0.00247
Ni1 -0.00013 -0.00046 -0.00015
Ni2 0.00005 0.00060 0.00016
Ni3 0.00006 0.00022 -0.00040
Ni4 0.00004 -0.00135 0.00057
Ni5 0.00009 -0.00061 -0.00132
Ni6 0.00005 0.00006 0.00254
Ni7 -0.00018 -0.00055 0.00293
Ni8 0.00010 0.00065 0.00107
Ni9 0.00014 0.00072 0.00069
Ni10 -0.00043 0.00066 0.00181
Ni11 -0.00009 -0.00024 0.00938
Ni12 0.00014 0.00017 0.00270
Ni13 -0.00012 -0.00047 0.00030
Ni14 0.00007 0.00069 0.00054
Ni15 -0.00012 -0.00091 -0.00061
Ni16 0.00039 0.00002 -0.00075
Ni17 0.00002 -0.00004 -0.00177
Ni18 -0.00003 0.00058 0.00084
Ni19 -0.00009 -0.00089 0.00185
Ni20 -0.00006 0.00083 -0.00370
Ni21 -0.00005 -0.00075 0.00028
Ni22 -0.00005 0.00128 -0.00054
Ni23 -0.00010 -0.00129 -0.00501
Ni24 0.00007 0.00054 -0.00265
In1 -0.00017 -0.00123 0.00043
In2 0.00022 0.00104 -0.00064
In3 0.00005 -0.00128 0.00143
In4 0.00076 -0.00821 0.06439
In5 0.00007 -0.00911 -0.03311
In6 -0.00007 -0.00197 0.00170
In7 0.00004 0.00109 0.00110
In8 -0.00035 0.01274 -0.01298
In9 -0.00009 -0.00071 -0.00050
In10 0.00008 0.00098 0.00006
In11 -0.00045 0.01389 -0.00677
In12 0.00015 0.00444 0.00257
In13 0.00008 -0.00353 -0.00834
In14 0.00009 -0.00829 -0.01876
In15 -0.00006 -0.00004 0.00027
In16 -0.00018 -0.00118 0.00530

In5 moved by 0.01500 0.00000 0.00000
Si1 0.00046 0.00269 -0.00246
Si2 0.00020 -0.00218 0.00132
Si3 -0.00007 0.00032 0.00057
Si4 -0.00017 -0.00054 -0.00274
Si5 0.00005 0.00104 -0.00154
Si6 0.00003 0.00032 0.00070
Si7 0.00013 0.00247 -0.00454
Si8 0.00034 -0.00382 0.00242
Si9 0.00309 0.00162 0.00071
Si10 -0.00007 -0.00074 -0.00101
Si11 -0.00005 0.00115 0.00137
Si12 0.01427 0.00105 -0.00137
Si13 -0.00010 0.00041 -0.00070
Si14 0.00008 -0.00250 0.00198
Si15 -0.00003 0.00055 0.00206
Si16 0.00006 0.00009 -0.00112
Si17 -0.00006 0.00024 -0.00048
Si18 0.00001 -0.00087 0.00059
Si19 0.00010 0.00367 -0.00284
Si20 -0.00001 -0.00109 0.00333
Si21 0.00013 0.00136 0.00314
Si22 -0.00005 -0.00152 -0.00058
Si23 -0.00003 -0.00102 0.00119
Si24 -0.00003 -0.00090 -0.00243
Ni1 -0.00007 -0.00049 0.00042
Ni2 0.00007 0.00055 0.00017
Ni3 0.00025 0.00045 -0.00042
Ni4 -0.00080 -0.00130 0.00054
Ni5 0.00006 -0.00064 -0.00124
Ni6 -0.00009 0.00012 0.00245
Ni7 -0.00017 -0.00050 0.00299
Ni8 -0.00485 0.00112 -0.00128
Ni9 0.00014 0.00071 0.00065
Ni10 -0.00045 0.00067 0.00189
Ni11 0.01822 -0.00087 0.00388
Ni12 0.00016 0.00013 0.00273
Ni13 -0.00012 -0.00043 0.00032
Ni14 0.00006 0.00059 0.00040
Ni15 -0.00012 -0.00089 -0.00057
Ni16 0.00039 0.00001 -0.00081
Ni17 0.00000 0.00002 -0.00165
Ni18 -0.00004 0.00053 0.00085
Ni19 -0.00012 -0.00112 0.00167
Ni20 -0.00005 0.00082 -0.00376
Ni21 -0.00006 -0.00062 0.00058
Ni22 0.00000 0.00124 -0.00022
Ni23 -0.00011 -0.00126 -0.00506
Ni24 0.00015 0.00052 -0.00448
In1 -0.00018 -0.00116 0.00036
In2 0.00024 0.00088 -0.00071
In3 -0.00003 -0.00028 0.00077
In4 -0.00248 0.00348 -0.00351
In5 -0.04674 0.00095 -0.00017
In6 -0.00005 -0.00197 0.00170
In7 0.00001 0.00110 0.00111
In8 0.01847 -0.00037 0.00051
In9 -0.00009 -0.00061 -0.00055
In10 0.00009 0.00083 0.00004
In11 0.00023 0.00005 -0.00001
In12 0.00015 0.00447 0.00251
In13 0.00008 -0.00351 -0.00828
In14 -0.00049 -0.00367 0.00310
In15 0.00022 -0.00017 0.00012
In16 -0.00018 -0.00119 0.00535

In5 moved by -0.01500 0.00000 0.00000
Si1 -0.00062 0.00268 -0.00245
Si2 0.00019 -0.00219 0.00133
Si3 -0.00001 0.00031 0.00059
Si4 0.00032 -0.00055 -0.00274
Si5 -0.00041 0.00104 -0.00155
Si6 0.00007 0.00033 0.00071
Si7 0.00020 0.00247 -0.00454
Si8 -0.00054 -0.00379 0.00243
Si9 -0.00307 0.00162 0.00071
Si10 -0.00012 -0.00075 -0.00101
Si11 -0.00003 0.00116 0.00137
Si12 -0.01408 0.00105 -0.00138
Si13 -0.00008 0.00041 -0.00071
Si14 0.00008 -0.00250 0.00199
Si15 0.00000 0.00054 0.00206
Si16 0.00006 0.00009 -0.00113
Si17 -0.00004 0.00026 -0.00047
Si18 0.00001 -0.00087 0.00059
Si19 0.00009 0.00366 -0.00285
Si20 0.00001 -0.00109 0.00334
Si21 0.00012 0.00136 0.00314
Si22 -0.00003 -0.00152 -0.00058
Si23 -0.00016 -0.00101 0.00119
Si24 -0.00004 -0.00090 -0.00243
Ni1 -0.00019 -0.00049 0.00042
Ni2 0.00003 0.00057 0.00016
Ni3 -0.00012 0.00045 -0.00041
Ni4 0.00088 -0.00130 0.00053
Ni5 0.00011 -0.00065 -0.00125
Ni6 0.00019 0.00013 0.00247
Ni7 -0.00018 -0.00051 0.00300
Ni8 0.00507 0.00110 -0.00129
Ni9 0.00012 0.00070 0.00065
Ni10 -0.00039 0.00067 0.00189
Ni11 -0.01841 -0.00088 0.00385
Ni12 0.00012 0.00013 0.00274
Ni13 -0.00012 -0.00043 0.00033
Ni14 0.00007 0.00061 0.00039
Ni15 -0.00011 -0.00090 -0.00058
Ni16 0.00039 0.00002 -0.00081
Ni17 0.00003 0.00001 -0.00165
Ni18 -0.00002 0.00054 0.00086
Ni19 -0.00006 -0.00114 0.00167
Ni20 -0.00006 0.00082 -0.00375
Ni21 -0.00002 -0.00061 0.00058
Ni22 -0.00012 0.00124 -0.00022
Ni23 -0.00010 -0.00126 -0.00506
Ni24 -0.00003 0.00053 -0.00447
In1 -0.00014 -0.00117 0.00035
In2 0.00019 0.00089 -0.00073
In3 0.00014 -0.00030 0.00078
In4 0.00243 0.00347 -0.00345
In5 0.04663 0.00092 -0.00014
In6 -0.00006 -0.00197 0.00169
In7 0.00003 0.00110 0.00110
In8 -0.01821 -0.00032 0.00046
In9 -0.00008 -0.00062 -0.00056
In10 0.00008 0.00083 0.00004
In11 -0.00019 0.00006 -0.00001
In12 0.00014 0.00447 0.00251
In13 0.00009 -0.00351 -0.00827
In14 0.00056 -0.00368 0.00310
In15 -0.00037 -0.00016 0.00012
In16 -0.00018 -0.00120 0.00536

In5 moved by 0.00000 0.01500 -0.00001
Si1 -0.00008 0.00264 -0.00235
Si2 0.00020 -0.00226 0.00133
Si3 -0.00003 0.00034 0.00063
Si4 0.00007 -0.00033 -0.00290
Si5 -0.00018 0.00099 -0.00205
Si6 0.00005 0.00035 0.00076
Si7 0.00017 0.00252 -0.00457
Si8 -0.00010 -0.00465 0.00279
Si9 0.00000 0.00734 0.00292
Si10 -0.00009 -0.00076 -0.00098
Si11 -0.00004 0.00112 0.00140
Si12 0.00011 0.01410 -0.01154
Si13 -0.00010 0.00042 -0.00073
Si14 0.00008 -0.00248 0.00204
Si15 -0.00002 0.00058 0.00198
Si16 0.00006 0.00007 -0.00113
Si17 -0.00006 0.00025 -0.00046
Si18 0.00001 -0.00088 0.00060
Si19 0.00010 0.00373 -0.00279
Si20 0.00000 -0.00109 0.00336
Si21 0.00012 0.00137 0.00313
Si22 -0.00004 -0.00153 -0.00099
Si23 -0.00010 -0.00091 0.00110
Si24 -0.00002 -0.00090 -0.00244
Ni1 -0.00013 -0.00075 0.00101
Ni2 0.00005 0.00054 0.00009
Ni3 0.00006 0.00061 -0.00117
Ni4 0.00004 -0.00122 0.00196
Ni5 0.00008 -0.00061 -0.00122
Ni6 0.00005 0.00013 0.00283
Ni7 -0.00018 -0.00048 0.00291
Ni8 0.00012 0.00243 -0.01045
Ni9 0.00013 0.00076 0.00066
Ni10 -0.00042 0.00061 0.00187
Ni11 -0.00009 -0.00196 0.01035
Ni12 0.00014 0.00013 0.00272
Ni13 -0.00012 -0.00043 0.00038
Ni14 0.00007 0.00066 0.00034
Ni15 -0.00012 -0.00090 -0.00056
Ni16 0.00039 0.00003 -0.00082
Ni17 0.00001 -0.00001 -0.00165
Ni18 -0.00003 0.00053 0.00087
Ni19 -0.00009 -0.00102 0.00195
Ni20 -0.00006 0.00084 -0.00375
Ni21 -0.00005 -0.00059 0.00061
Ni22 -0.00006 0.00115 -0.00006
Ni23 -0.00011 -0.00126 -0.00505
Ni24 0.00006 0.00045 -0.00381
In1 -0.00017 -0.00125 0.00045
In2 0.00023 0.00078 -0.00079
In3 0.00006 -0.00095 0.00092
In4 -0.00003 0.00400 0.00605
In5 -0.00006 -0.05525 0.01050
In6 -0.00007 -0.00198 0.00170
In7 0.00004 0.00115 0.00111
In8 0.00013 0.03701 -0.01163
In9 -0.00010 -0.00063 -0.00050
In10 0.00010 0.00086 -0.00001
In11 0.00001 -0.00029 -0.00081
In12 0.00015 0.00445 0.00252
In13 0.00008 -0.00352 -0.00828
In14 0.00004 -0.00324 0.00405
In15 -0.00007 0.00041 0.00023
In16 -0.00018 -0.00119 0.00536

In5 moved by 0.00000 -0.01500 0.00001
Si1 -0.00008 0.00275 -0.00258
Si2 0.00019 -0.00211 0.00131
Si3 -0.00004 0.00029 0.00053
Si4 0.00007 -0.00077 -0.00258
Si5 -0.00018 0.00109 -0.00103
Si6 0.00005 0.00031 0.00066
Si7 0.00016 0.00242 -0.00450
Si8 -0.00010 -0.00300 0.00205
Si9 0.00001 -0.00400 -0.00168
Si10 -0.00009 -0.00073 -0.00103
Si11 -0.00003 0.00119 0.00134
Si12 0.00008 -0.01234 0.00907
Si13 -0.00008 0.00041 -0.00067
Si14 0.00007 -0.00253 0.00193
Si15 -0.00002 0.00052 0.00215
Si16 0.00006 0.00010 -0.00111
Si17 -0.00005 0.00026 -0.00049
Si18 0.00001 -0.00085 0.00058
Si19 0.00009 0.00361 -0.00289
Si20 0.00000 -0.00108 0.00331
Si21 0.00013 0.00136 0.00315
Si22 -0.00004 -0.00152 -0.00017
Si23 -0.00009 -0.00113 0.00128
Si24 -0.00005 -0.00089 -0.00243
Ni1 -0.00013 -0.00023 -0.00017
Ni2 0.00005 0.00058 0.00024
Ni3 0.00007 0.00029 0.00036
Ni4 0.00004 -0.00137 -0.00087
Ni5 0.00009 -0.00067 -0.00127
Ni6 0.00005 0.00013 0.00209
Ni7 -0.00016 -0.00053 0.00308
Ni8 0.00010 -0.00025 0.00779
Ni9 0.00013 0.00065 0.00064
Ni10 -0.00042 0.00074 0.00192
Ni11 -0.00010 0.00088 -0.00153
Ni12 0.00014 0.00013 0.00275
Ni13 -0.00012 -0.00042 0.00028
Ni14 0.00006 0.00054 0.00046
Ni15 -0.00012 -0.00088 -0.00058
Ni16 0.00039 0.00000 -0.00080
Ni17 0.00002 0.00003 -0.00165
Ni18 -0.00003 0.00054 0.00084
Ni19 -0.00008 -0.00124 0.00138
Ni20 -0.00006 0.00080 -0.00377
Ni21 -0.00004 -0.00064 0.00055
Ni22 -0.00006 0.00134 -0.00039
Ni23 -0.00011 -0.00127 -0.00506
Ni24 0.00005 0.00060 -0.00517
In1 -0.00015 -0.00109 0.00027
In2 0.00020 0.00099 -0.00065
In3 0.00005 0.00036 0.00065
In4 -0.00002 0.00288 -0.01268
In5 -0.00006 0.05649 -0.01251
In6 -0.00004 -0.00196 0.00169
In7 0.00001 0.00105 0.00110
In8 0.00014 -0.03731 0.01283
In9 -0.00008 -0.00060 -0.00061
In10 0.00007 0.00080 0.00008
In11 0.00003 0.00039 0.00076
In12 0.00014 0.00449 0.00251
In13 0.00009 -0.00350 -0.00828
In14 0.00003 -0.00414 0.00216
In15 -0.00007 -0.00072 0.00001
In16 -0.00018 -0.00121 0.00535

In5 moved by 0.00051 0.00049 0.01498
Si1 -0.00006 0.00229 -0.00159
Si2 0.00019 -0.00230 0.00153
Si3 -0.00003 0.00036 0.00073
Si4 0.00006 -0.00058 -0.00246
Si5 -0.00017 0.00116 -0.00199
Si6 0.00005 0.00034 0.00058
Si7 0.00016 0.00253 -0.00465
Si8 -0.00009 -0.00413 0.00624
Si9 0.00011 0.00419 0.00971
Si10 -0.00009 -0.00080 -0.00112
Si11 -0.00004 0.00122 0.00138
Si12 0.00057 -0.01094 0.00700
Si13 -0.00008 0.00039 -0.00071
Si14 0.00007 -0.00235 0.00205
Si15 -0.00002 0.00058 0.00197
Si16 0.00006 0.00009 -0.00118
Si17 -0.00005 0.00027 -0.00050
Si18 0.00001 -0.00080 0.00067
Si19 0.00009 0.00352 -0.00308
Si20 0.00000 -0.00107 0.00333
Si21 0.00012 0.00137 0.00312
Si22 -0.00004 -0.00146 -0.00071
Si23 -0.00009 -0.00129 0.00060
Si24 -0.00003 -0.00089 -0.00246
Ni1 -0.00013 -0.00035 0.00046
Ni2 0.00005 0.00059 0.00000
Ni3 0.00007 0.00040 -0.00109
Ni4 0.00002 -0.00098 -0.00014
Ni5 0.00009 -0.00054 -0.00135
Ni6 0.00005 0.00025 0.00248
Ni7 -0.00017 -0.00056 0.00305
Ni8 -0.00007 -0.00793 0.03087
Ni9 0.00014 0.00077 0.00068
Ni10 -0.00043 0.00062 0.00184
Ni11 0.00050 0.00891 0.02569
Ni12 0.00014 0.00012 0.00273
Ni13 -0.00012 -0.00041 0.00028
Ni14 0.00007 0.00057 0.00054
Ni15 -0.00012 -0.00090 -0.00060
Ni16 0.00039 0.00000 -0.00079
Ni17 0.00002 0.00001 -0.00165
Ni18 -0.00003 0.00053 0.00097
Ni19 -0.00009 -0.00076 0.00179
Ni20 -0.00006 0.00082 -0.00372
Ni21 -0.00005 -0.00072 0.00039
Ni22 -0.00005 0.00126 -0.00007
Ni23 -0.00011 -0.00127 -0.00502
Ni24 0.00006 0.00062 -0.00347
In1 -0.00016 -0.00115 0.00042
In2 0.00022 0.00098 -0.00075
In3 0.00004 -0.00018 0.00062
In4 -0.00014 0.01332 0.02894
In5 -0.00160 0.00959 -0.10866
In6 -0.00005 -0.00194 0.00172
In7 0.00002 0.00109 0.00118
In8 0.00079 -0.01043 0.00161
In9 -0.00008 -0.00064 -0.00054
In10 0.00008 0.00084 0.00008
In11 0.00003 -0.00136 0.00094
In12 0.00014 0.00443 0.00256
In13 0.00008 -0.00349 -0.00831
In14 0.00002 -0.00238 0.00245
In15 -0.00005 -0.00020 0.00009
In16 -0.00019 -0.00119 0.00533

In5 moved by -0.00051 -0.00049 -0.01498
Si1 -0.00009 0.00308 -0.00332
Si2 0.00020 -0.00208 0.00113
Si3 -0.00004 0.00027 0.00043
Si4 0.00008 -0.00050 -0.00301
Si5 -0.00019 0.00091 -0.00110
Si6 0.00005 0.00032 0.00083
Si7 0.00017 0.00241 -0.00442
Si8 -0.00012 -0.00349 -0.00149
Si9 -0.00010 -0.00102 -0.00863
Si10 -0.00010 -0.00069 -0.00089
Si11 -0.00003 0.00110 0.00135
Si12 -0.00042 0.01288 -0.00919
Si13 -0.00009 0.00043 -0.00070
Si14 0.00008 -0.00265 0.00193
Si15 -0.00001 0.00052 0.00215
Si16 0.00006 0.00008 -0.00106
Si17 -0.00005 0.00023 -0.00046
Si18 0.00001 -0.00093 0.00051
Si19 0.00009 0.00382 -0.00260
Si20 0.00000 -0.00110 0.00334
Si21 0.00013 0.00136 0.00316
Si22 -0.00003 -0.00158 -0.00045
Si23 -0.00010 -0.00075 0.00177
Si24 -0.00004 -0.00090 -0.00241
Ni1 -0.00014 -0.00063 0.00040
Ni2 0.00005 0.00053 0.00032
Ni3 0.00006 0.00049 0.00024
Ni4 0.00006 -0.00161 0.00119
Ni5 0.00008 -0.00075 -0.00113
Ni6 0.00005 0.00000 0.00243
Ni7 -0.00017 -0.00045 0.00294
Ni8 0.00030 0.01094 -0.03608
Ni9 0.00012 0.00064 0.00062
Ni10 -0.00041 0.00072 0.00194
Ni11 -0.00077 -0.01063 -0.01753
Ni12 0.00014 0.00014 0.00275
Ni13 -0.00012 -0.00044 0.00037
Ni14 0.00006 0.00062 0.00026
Ni15 -0.00011 -0.00088 -0.00055
Ni16 0.00039 0.00003 -0.00083
Ni17 0.00002 0.00002 -0.00164
Ni18 -0.00003 0.00055 0.00074
Ni19 -0.00008 -0.00149 0.00156
Ni20 -0.00006 0.00082 -0.00379
Ni21 -0.00004 -0.00052 0.00077
Ni22 -0.00007 0.00123 -0.00037
Ni23 -0.00011 -0.00126 -0.00510
Ni24 0.00006 0.00044 -0.00551
In1 -0.00016 -0.00118 0.00029
In2 0.00021 0.00078 -0.00070
In3 0.00007 -0.00043 0.00092
In4 0.00007 -0.00572 -0.03394
In5 0.00158 -0.00959 0.10930
In6 -0.00006 -0.00199 0.00166
In7 0.00003 0.00110 0.00103
In8 -0.00049 0.01038 -0.00147
In9 -0.00009 -0.00059 -0.00057
In10 0.00009 0.00082 0.00000
In11 0.00001 0.00149 -0.00098
In12 0.00014 0.00451 0.00247
In13 0.00008 -0.00353 -0.00824
In14 0.00006 -0.00503 0.00381
In15 -0.00009 -0.00007 0.00015
In16 -0.00018 -0.00120 0.00538

In6 moved by 0.01500 0.00000 0.00000
Si1 -0.00006 0.00269 -0.00245
Si2 0.00021 -0.00219 0.00132
Si3 -0.00006 0.00032 0.00057
Si4 0.00008 -0.00055 -0.00274
Si5 -0.00017 0.00104 -0.00155
Si6 -0.00002 0.00033 0.00070
Si7 0.00043 0.00246 -0.00455
Si8 -0.00009 -0.00382 0.00245
Si9 0.00000 0.00165 0.00066
Si10 -0.00030 -0.00076 -0.00100
Si11 0.00070 0.00116 0.00133
Si12 0.00009 0.00079 -0.00104
Si13 -0.00006 0.00042 -0.00071
Si14 0.00006 -0.00250 0.00199
Si15 -0.00001 0.00054 0.00207
Si16 0.00001 0.00009 -0.00113
Si17 -0.00001 0.00025 -0.00048
Si18 -0.00001 -0.00086 0.00059
Si19 0.00008 0.00367 -0.00285
Si20 0.00000 -0.00109 0.00334
Si21 0.00018 0.00136 0.00313
Si22 -0.00004 -0.00152 -0.00057
Si23 -0.00010 -0.00102 0.00119
Si24 0.00005 -0.00089 -0.00243
Ni1 -0.00017 -0.00048 0.00043
Ni2 0.00009 0.00056 0.00017
Ni3 0.00005 0.00045 -0.00042
Ni4 0.00006 -0.00130 0.00054
Ni5 0.00015 -0.00065 -0.00123
Ni6 0.00008 0.00012 0.00246
Ni7 -0.00115 -0.00050 0.00305
Ni8 0.00013 0.00113 -0.00134
Ni9 0.00023 0.00070 0.00065
Ni10 -0.00013 0.00068 0.00190
Ni11 -0.00009 -0.00062 0.00447
Ni12 -0.00077 0.00013 0.00270
Ni13 -0.00012 -0.00043 0.00033
Ni14 0.00008 0.00060 0.00039
Ni15 -0.00010 -0.00089 -0.00056
Ni16 0.00039 0.00001 -0.00081
Ni17 0.00001 0.00002 -0.00165
Ni18 -0.00002 0.00054 0.00085
Ni19 -0.00010 -0.00112 0.00165
Ni20 -0.00002 0.00082 -0.00375
Ni21 -0.00004 -0.00061 0.00058
Ni22 -0.00007 0.00124 -0.00022
Ni23 -0.00031 -0.00126 -0.00504
Ni24 0.00006 0.00051 -0.00449
In1 -0.00008 -0.00117 0.00035
In2 0.00017 0.00088 -0.00072
In3 0.00005 -0.00027 0.00078
In4 -0.00002 0.00349 -0.00337
In5 -0.00005 0.00055 -0.00081
In6 -0.01337 -0.00169 0.00135
In7 0.01653 0.00087 0.00137
In8 0.00013 0.00000 0.00019
In9 -0.00006 -0.00062 -0.00056
In10 0.00005 0.00083 0.00004
In11 0.00003 0.00005 -0.00003
In12 -0.00259 0.00439 0.00264
In13 0.00012 -0.00350 -0.00828
In14 0.00002 -0.00367 0.00309
In15 -0.00007 -0.00017 0.00014
In16 -0.00008 -0.00119 0.00532

In6 moved by -0.01500 0.00000 0.00000
Si1 -0.00010 0.00269 -0.00247
Si2 0.00018 -0.00219 0.00132
Si3 -0.00001 0.00031 0.00058
Si4 0.00006 -0.00055 -0.00275
Si5 -0.00019 0.00103 -0.00155
Si6 0.00012 0.00033 0.00072
Si7 -0.00010 0.00248 -0.00455
Si8 -0.00011 -0.00382 0.00243
Si9 0.00001 0.00166 0.00067
Si10 0.00011 -0.00075 -0.00100
Si11 -0.00077 0.00114 0.00130
Si12 0.00010 0.00079 -0.00105
Si13 -0.00011 0.00041 -0.00070
Si14 0.00009 -0.00250 0.00199
Si15 -0.00002 0.00055 0.00206
Si16 0.00011 0.00009 -0.00112
Si17 -0.00010 0.00026 -0.00047
Si18 0.00002 -0.00087 0.00060
Si19 0.00010 0.00367 -0.00284
Si20 0.00000 -0.00109 0.00333
Si21 0.00007 0.00137 0.00315
Si22 -0.00004 -0.00153 -0.00059
Si23 -0.00009 -0.00101 0.00119
Si24 -0.00012 -0.00090 -0.00245
Ni1 -0.00009 -0.00050 0.00042
Ni2 0.00000 0.00055 0.00017
Ni3 0.00007 0.00045 -0.00042
Ni4 0.00002 -0.00130 0.00055
Ni5 0.00002 -0.00064 -0.00127
Ni6 0.00001 0.00014 0.00246
Ni7 0.00081 -0.00050 0.00300
Ni8 0.00009 0.00114 -0.00134
Ni9 0.00003 0.00071 0.00066
Ni10 -0.00071 0.00067 0.00189
Ni11 -0.00010 -0.00064 0.00446
Ni12 0.00105 0.00013 0.00273
Ni13 -0.00012 -0.00042 0.00032
Ni14 0.00005 0.00060 0.00041
Ni15 -0.00013 -0.00089 -0.00058
Ni16 0.00039 0.00002 -0.00081
Ni17 0.00003 0.00001 -0.00165
Ni18 -0.00004 0.00054 0.00087
Ni19 -0.00008 -0.00113 0.00168
Ni20 -0.00009 0.00082 -0.00375
Ni21 -0.00005 -0.00061 0.00059
Ni22 -0.00005 0.00125 -0.00022
Ni23 0.00009 -0.00126 -0.00506
Ni24 0.00006 0.00053 -0.00448
In1 -0.00024 -0.00117 0.00037
In2 0.00026 0.00089 -0.00073
In3 0.00006 -0.00032 0.00080
In4 -0.00004 0.00351 -0.00339
In5 -0.00006 0.00057 -0.00082
In6 0.01326 -0.00181 0.00160
In7 -0.01648 0.00096 0.00127
In8 0.00013 -0.00002 0.00020
In9 -0.00012 -0.00061 -0.00056
In10 0.00012 0.00083 0.00003
In11 0.00001 0.00006 -0.00003
In12 0.00287 0.00447 0.00247
In13 0.00005 -0.00351 -0.00826
In14 0.00005 -0.00371 0.00311
In15 -0.00007 -0.00014 0.00012
In16 -0.00028 -0.00120 0.00537

In6 moved by 0.00000 0.01500 -0.00001
Si1 -0.00007 0.00273 -0.00250
Si2 0.00019 -0.00210 0.00151
Si3 -0.00004 0.00047 0.00061
Si4 0.00007 -0.00058 -0.00279
Si5 -0.00017 0.00109 -0.00165
Si6 0.00005 0.00030 0.00083
Si7 0.00017 0.00202 -0.00401
Si8 -0.00010 -0.00385 0.00249
Si9 0.00000 0.00168 0.00069
Si10 -0.00009 0.00007 -0.00392
Si11 -0.00006 0.00372 0.01156
Si12 0.00010 0.00077 -0.00105
Si13 -0.00009 0.00044 -0.00075
Si14 0.00008 -0.00249 0.00194
Si15 -0.00002 0.00053 0.00209
Si16 0.00006 0.00011 -0.00103
Si17 -0.00004 0.00013 -0.00035
Si18 0.00000 -0.00091 0.00059
Si19 0.00010 0.00367 -0.00289
Si20 -0.00001 -0.00090 0.00291
Si21 0.00013 0.00145 0.00360
Si22 -0.00003 -0.00155 -0.00056
Si23 -0.00010 -0.00101 0.00123
Si24 -0.00003 -0.00157 -0.00324
Ni1 -0.00013 -0.00047 0.00053
Ni2 0.00005 0.00047 -0.00094
Ni3 0.00006 0.00047 -0.00039
Ni4 0.00004 -0.00133 0.00059
Ni5 0.00008 -0.00059 -0.00111
Ni6 0.00006 0.00008 0.00237
Ni7 -0.00016 0.00012 0.00447
Ni8 0.00011 0.00113 -0.00145
Ni9 0.00013 0.00074 -0.00028
Ni10 -0.00042 0.00049 0.00223
Ni11 -0.00010 -0.00067 0.00448
Ni12 0.00015 -0.00013 0.00863
Ni13 -0.00012 -0.00030 0.00022
Ni14 0.00007 0.00059 0.00044
Ni15 -0.00011 -0.00119 -0.00046
Ni16 0.00040 0.00014 -0.00042
Ni17 0.00001 0.00003 -0.00162
Ni18 -0.00003 0.00061 0.00081
Ni19 -0.00009 -0.00113 0.00177
Ni20 -0.00006 0.00082 -0.00297
Ni21 -0.00004 -0.00065 0.00064
Ni22 -0.00006 0.00129 -0.00023
Ni23 -0.00011 -0.00140 -0.00490
Ni24 0.00006 0.00056 -0.00452
In1 -0.00015 -0.00113 0.00060
In2 0.00021 0.00097 -0.00080
In3 0.00006 -0.00029 0.00075
In4 -0.00003 0.00350 -0.00338
In5 -0.00006 0.00055 -0.00079
In6 0.00000 -0.06996 -0.00076
In7 0.00001 0.03377 -0.00562
In8 0.00013 -0.00005 0.00020
In9 -0.00008 -0.00056 -0.00060
In10 0.00008 0.00076 0.00011
In11 0.00001 0.00006 -0.00005
In12 0.00013 0.03666 -0.00431
In13 0.00007 -0.00302 -0.00936
In14 0.00004 -0.00367 0.00309
In15 -0.00007 -0.00017 0.00013
In16 -0.00017 -0.00132 0.00756

In6 moved by 0.00000 -0.01500 0.00001
Si1 -0.00008 0.00265 -0.00242
Si2 0.00020 -0.00228 0.00113
Si3 -0.00003 0.00016 0.00055
Si4 0.00007 -0.00051 -0.00270
Si5 -0.00019 0.00098 -0.00144
Si6 0.00005 0.00035 0.00060
Si7 0.00016 0.00293 -0.00505
Si8 -0.00010 -0.00380 0.00239
Si9 0.00001 0.00162 0.00064
Si10 -0.00010 -0.00161 0.00186
Si11 -0.00001 -0.00155 -0.00870
Si12 0.00009 0.00081 -0.00104
Si13 -0.00009 0.00038 -0.00065
Si14 0.00008 -0.00251 0.00204
Si15 -0.00001 0.00056 0.00204
Si16 0.00006 0.00007 -0.00122
Si17 -0.00006 0.00037 -0.00061
Si18 0.00001 -0.00082 0.00059
Si19 0.00009 0.00366 -0.00279
Si20 0.00001 -0.00128 0.00376
Si21 0.00012 0.00127 0.00267
Si22 -0.00004 -0.00150 -0.00060
Si23 -0.00009 -0.00102 0.00115
Si24 -0.00004 -0.00023 -0.00161
Ni1 -0.00013 -0.00052 0.00032
Ni2 0.00005 0.00065 0.00125
Ni3 0.00006 0.00043 -0.00044
Ni4 0.00004 -0.00127 0.00050
Ni5 0.00009 -0.00070 -0.00140
Ni6 0.00004 0.00017 0.00254
Ni7 -0.00018 -0.00118 0.00147
Ni8 0.00011 0.00115 -0.00123
Ni9 0.00013 0.00070 0.00160
Ni10 -0.00042 0.00085 0.00153
Ni11 -0.00009 -0.00060 0.00444
Ni12 0.00014 0.00039 -0.00315
Ni13 -0.00012 -0.00055 0.00043
Ni14 0.00006 0.00061 0.00035
Ni15 -0.00012 -0.00060 -0.00068
Ni16 0.00039 -0.00010 -0.00120
Ni17 0.00002 0.00000 -0.00168
Ni18 -0.00003 0.00047 0.00090
Ni19 -0.00008 -0.00113 0.00156
Ni20 -0.00005 0.00082 -0.00453
Ni21 -0.00004 -0.00058 0.00052
Ni22 -0.00006 0.00120 -0.00021
Ni23 -0.00011 -0.00113 -0.00520
Ni24 0.00006 0.00049 -0.00446
In1 -0.00017 -0.00121 0.00012
In2 0.00022 0.00081 -0.00066
In3 0.00005 -0.00031 0.00083
In4 -0.00003 0.00350 -0.00338
In5 -0.00005 0.00057 -0.00084
In6 -0.00011 0.06633 0.00469
In7 0.00005 -0.03176 0.00870
In8 0.00013 0.00002 0.00020
In9 -0.00009 -0.00066 -0.00051
In10 0.00009 0.00090 -0.00004
In11 0.00002 0.00004 -0.00002
In12 0.00015 -0.02758 0.00782
In13 0.00010 -0.00400 -0.00717
In14 0.00003 -0.00371 0.00311
In15 -0.00007 -0.00013 0.00013
In16 -0.00019 -0.00109 0.00317

In6 moved by 0.00051 0.00049 0.01498
Si1 -0.00008 0.00265 -0.00253
Si2 0.00019 -0.00217 0.00143
Si3 -0.00003 0.00023 0.00080
Si4 0.00007 -0.00054 -0.00278
Si5 -0.00018 0.00102 -0.00156
Si6 0.00005 0.00036 0.00092
Si7 0.00018 0.00334 -0.00405
Si8 -0.00010 -0.00381 0.00242
Si9 0.00001 0.00166 0.00061
Si10 -0.00010 -0.00062 0.00267
Si11 -0.00005 0.01511 0.03218
Si12 0.00009 0.00081 -0.00111
Si13 -0.00010 0.00056 -0.00068
Si14 0.00008 -0.00254 0.00203
Si15 -0.00001 0.00057 0.00205
Si16 0.00006 0.00011 -0.00112
Si17 -0.00006 0.00032 -0.00065
Si18 0.00000 -0.00086 0.00061
Si19 0.00009 0.00369 -0.00281
Si20 0.00000 -0.00125 0.00322
Si21 0.00012 0.00161 0.00365
Si22 -0.00004 -0.00153 -0.00061
Si23 -0.00009 -0.00101 0.00120
Si24 -0.00003 -0.00102 -0.00356
Ni1 -0.00013 -0.00047 0.00048
Ni2 0.00004 0.00066 -0.00025
Ni3 0.00006 0.00044 -0.00036
Ni4 0.00004 -0.00128 0.00055
Ni5 0.00009 -0.00053 -0.00137
Ni6 0.00005 0.00018 0.00256
Ni7 -0.00021 -0.00061 0.00448
Ni8 0.00011 0.00111 -0.00126
Ni9 0.00014 0.00081 0.00116
Ni10 -0.00041 0.00035 0.00196
Ni11 -0.00009 -0.00065 0.00446
Ni12 0.00012 -0.00062 0.00312
Ni13 -0.00012 -0.00051 0.00051
Ni14 0.00006 0.00061 0.00034
Ni15 -0.00011 -0.00095 -0.00086
Ni16 0.00039 -0.00012 -0.00041
Ni17 0.00002 0.00002 -0.00157
Ni18 -0.00003 0.00053 0.00102
Ni19 -0.00008 -0.00113 0.00165
Ni20 -0.00006 0.00096 -0.00380
Ni21 -0.00004 -0.00060 0.00054
Ni22 -0.00006 0.00122 -0.00024
Ni23 -0.00012 -0.00131 -0.00589
Ni24 0.00006 0.00053 -0.00447
In1 -0.00017 -0.00115 0.00052
In2 0.00022 0.00093 -0.00073
In3 0.00005 -0.00029 0.00079
In4 -0.00003 0.00348 -0.00339
In5 -0.00005 0.00056 -0.00079
In6 -0.00063 -0.00741 -0.05651
In7 0.00069 -0.00166 0.00192
In8 0.00013 -0.00002 0.00022
In9 -0.00009 -0.00068 -0.00047
In10 0.00009 0.00082 -0.00004
In11 0.00002 0.00008 -0.00003
In12 0.00013 -0.00240 0.02187
In13 0.00008 -0.00369 -0.00727
In14 0.00004 -0.00371 0.00312
In15 -0.00007 -0.00014 0.00010
In16 -0.00018 -0.00006 0.00596

In6 moved by -0.00051 -0.00049 -0.01498
Si1 -0.00008 0.00273 -0.00240
Si2 0.00020 -0.00221 0.00122
Si3 -0.00004 0.00039 0.00037
Si4 0.00007 -0.00056 -0.00271
Si5 -0.00018 0.00105 -0.00153
Si6 0.00005 0.00029 0.00049
Si7 0.00015 0.00160 -0.00501
Si8 -0.00010 -0.00384 0.00246
Si9 0.00001 0.00164 0.00072
Si10 -0.00008 -0.00086 -0.00460
Si11 -0.00003 -0.01200 -0.02749
Si12 0.00010 0.00077 -0.00098
Si13 -0.00008 0.00026 -0.00072
Si14 0.00007 -0.00247 0.00194
Si15 -0.00002 0.00052 0.00208
Si16 0.00006 0.00006 -0.00113
Si17 -0.00004 0.00019 -0.00030
Si18 0.00001 -0.00087 0.00057
Si19 0.00009 0.00364 -0.00287
Si20 0.00000 -0.00092 0.00345
Si21 0.00013 0.00112 0.00263
Si22 -0.00003 -0.00152 -0.00055
Si23 -0.00010 -0.00102 0.00118
Si24 -0.00004 -0.00078 -0.00133
Ni1 -0.00013 -0.00052 0.00037
Ni2 0.00006 0.00046 0.00058
Ni3 0.00007 0.00046 -0.00048
Ni4 0.00004 -0.00132 0.00053
Ni5 0.00008 -0.00076 -0.00114
Ni6 0.00005 0.00007 0.00236
Ni7 -0.00013 -0.00039 0.00155
Ni8 0.00011 0.00117 -0.00143
Ni9 0.00012 0.00062 0.00015
Ni10 -0.00043 0.00100 0.00183
Ni11 -0.00010 -0.00061 0.00447
Ni12 0.00016 0.00081 0.00247
Ni13 -0.00012 -0.00034 0.00014
Ni14 0.00007 0.00059 0.00045
Ni15 -0.00012 -0.00084 -0.00028
Ni16 0.00039 0.00014 -0.00120
Ni17 0.00001 0.00001 -0.00173
Ni18 -0.00003 0.00055 0.00070
Ni19 -0.00009 -0.00113 0.00168
Ni20 -0.00006 0.00069 -0.00373
Ni21 -0.00004 -0.00063 0.00063
Ni22 -0.00006 0.00126 -0.00020
Ni23 -0.00009 -0.00122 -0.00420
Ni24 0.00006 0.00052 -0.00450
In1 -0.00016 -0.00119 0.00020
In2 0.00021 0.00085 -0.00071
In3 0.00006 -0.00031 0.00079
In4 -0.00002 0.00352 -0.00337
In5 -0.00006 0.00056 -0.00085
In6 0.00050 0.00255 0.05840
In7 -0.00061 0.00392 0.00003
In8 0.00013 -0.00002 0.00018
In9 -0.00009 -0.00056 -0.00064
In10 0.00009 0.00084 0.00011
In11 0.00001 0.00002 -0.00004
In12 0.00016 0.01143 -0.01724
In13 0.00009 -0.00331 -0.00929
In14 0.00004 -0.00367 0.00308
In15 -0.00007 -0.00016 0.00016
In16 -0.00018 -0.00232 0.00470

In7 moved by 0.01500 0.00000 0.00000
Si1 -0.00009 0.00269 -0.00248
Si2 0.00050 -0.00218 0.00133
Si3 -0.00017 0.00031 0.00057
Si4 0.00005 -0.00055 -0.00275
Si5 -0.00019 0.00103 -0.00156
Si6 0.00021 0.00033 0.00071
Si7 0.00087 0.00246 -0.00453
Si8 -0.00013 -0.00382 0.00243
Si9 0.00005 0.00166 0.00068
Si10 0.00289 -0.00072 -0.00104
Si11 0.01382 0.00093 0.00165
Si12 0.00007 0.00079 -0.00105
Si13 -0.00012 0.00041 -0.00071
Si14 0.00008 -0.00250 0.00199
Si15 -0.00001 0.00055 0.00206
Si16 0.00007 0.00009 -0.00112
Si17 -0.00008 0.00026 -0.00048
Si18 0.00001 -0.00087 0.00059
Si19 0.00010 0.00367 -0.00283
Si20 0.00000 -0.00109 0.00334
Si21 0.00019 0.00138 0.00315
Si22 -0.00004 -0.00153 -0.00060
Si23 -0.00008 -0.00100 0.00119
Si24 -0.00006 -0.00091 -0.00244
Ni1 -0.00012 -0.00050 0.00043
Ni2 0.00007 0.00056 0.00018
Ni3 0.00007 0.00044 -0.00042
Ni4 0.00003 -0.00130 0.00055
Ni5 0.00002 -0.00064 -0.00126
Ni6 0.00003 0.00013 0.00247
Ni7 -0.00340 -0.00048 0.00296
Ni8 0.00010 0.00114 -0.00135
Ni9 0.00048 0.00071 0.00065
Ni10 -0.00089 0.00067 0.00190
Ni11 -0.00009 -0.00064 0.00446
Ni12 0.01396 0.00032 0.00324
Ni13 -0.00012 -0.00043 0.00033
Ni14 0.00006 0.00060 0.00040
Ni15 -0.00007 -0.00089 -0.00058
Ni16 0.00037 0.00001 -0.00080
Ni17 0.00003 0.00001 -0.00165
Ni18 -0.00004 0.00054 0.00086
Ni19 -0.00008 -0.00113 0.00168
Ni20 -0.00001 0.00082 -0.00375
Ni21 -0.00005 -0.00060 0.00059
Ni22 -0.00006 0.00124 -0.00023
Ni23 0.00004 -0.00127 -0.00509
Ni24 0.00005 0.00053 -0.00449
In1 -0.00023 -0.00117 0.00038
In2 0.00026 0.00089 -0.00073
In3 0.00006 -0.00032 0.00080
In4 -0.00003 0.00350 -0.00339
In5 -0.00007 0.00058 -0.00082
In6 0.01646 -0.00187 0.00156
In7 -0.04843 0.00102 0.00065
In8 0.00014 -0.00003 0.00020
In9 -0.00011 -0.00062 -0.00055
In10 0.00011 0.00083 0.00003
In11 0.00001 0.00006 -0.00003
In12 0.00337 0.00446 0.00236
In13 0.00002 -0.00352 -0.00826
In14 0.00004 -0.00371 0.00312
In15 -0.00008 -0.00013 0.00012
In16 0.00015 -0.00119 0.00538

In7 moved by -0.01500 0.00000 0.00000
Si1 -0.00007 0.00269 -0.00245
Si2 -0.00011 -0.00220 0.00131
Si3 0.00010 0.00032 0.00057
Si4 0.00009 -0.00055 -0.00274
Si5 -0.00017 0.00105 -0.00154
Si6 -0.00012 0.00033 0.00070
Si7 -0.00054 0.00246 -0.00452
Si8 -0.00007 -0.00382 0.00245
Si9 -0.00003 0.00164 0.00065
Si10 -0.00308 -0.00071 -0.00103
Si11 -0.01389 0.00094 0.00175
Si12 0.00012 0.00079 -0.00104
Si13 -0.00006 0.00042 -0.00070
Si14 0.00007 -0.00250 0.00198
Si15 -0.00002 0.00055 0.00206
Si16 0.00005 0.00008 -0.00112
Si17 -0.00003 0.00024 -0.00048
Si18 0.00000 -0.00086 0.00060
Si19 0.00009 0.00367 -0.00285
Si20 0.00000 -0.00109 0.00334
Si21 0.00006 0.00135 0.00314
Si22 -0.00003 -0.00151 -0.00056
Si23 -0.00011 -0.00103 0.00119
Si24 -0.00001 -0.00089 -0.00242
Ni1 -0.00015 -0.00048 0.00042
Ni2 0.00003 0.00057 0.00017
Ni3 0.00006 0.00045 -0.00042
Ni4 0.00005 -0.00130 0.00054
Ni5 0.00015 -0.00065 -0.00123
Ni6 0.00007 0.00012 0.00245
Ni7 0.00306 -0.00050 0.00295
Ni8 0.00012 0.00114 -0.00133
Ni9 -0.00022 0.00070 0.00064
Ni10 0.00005 0.00068 0.00189
Ni11 -0.00009 -0.00062 0.00446
Ni12 -0.01368 0.00033 0.00324
Ni13 -0.00012 -0.00043 0.00034
Ni14 0.00007 0.00060 0.00040
Ni15 -0.00016 -0.00089 -0.00056
Ni16 0.00042 0.00002 -0.00082
Ni17 0.00001 0.00002 -0.00165
Ni18 -0.00002 0.00054 0.00085
Ni19 -0.00010 -0.00113 0.00165
Ni20 -0.00010 0.00082 -0.00376
Ni21 -0.00004 -0.00062 0.00057
Ni22 -0.00006 0.00125 -0.00022
Ni23 -0.00026 -0.00126 -0.00507
Ni24 0.00007 0.00052 -0.00448
In1 -0.00010 -0.00118 0.00033
In2 0.00017 0.00089 -0.00072
In3 0.00005 -0.00027 0.00078
In4 -0.00002 0.00350 -0.00336
In5 -0.00005 0.00054 -0.00082
In6 -0.01656 -0.00181 0.00139
In7 0.04848 0.00093 0.00066
In8 0.00012 0.00000 0.00019
In9 -0.00006 -0.00062 -0.00055
In10 0.00006 0.00083 0.00004
In11 0.00002 0.00004 -0.00003
In12 -0.00309 0.00446 0.00247
In13 0.00014 -0.00352 -0.00828
In14 0.00003 -0.00367 0.00308
In15 -0.00006 -0.00017 0.00014
In16 -0.00051 -0.00118 0.00533

In7 moved by 0.00000 0.01500 -0.00001
Si1 -0.00008 0.00262 -0.00251
Si2 0.00020 -0.00230 0.00159
Si3 -0.00003 0.00041 0.00035
Si4 0.00007 -0.00052 -0.00268
Si5 -0.00019 0.00102 -0.00154
Si6 0.00005 0.00021 0.00041
Si7 0.00016 0.00245 -0.00424
Si8 -0.00010 -0.00376 0.00245
Si9 0.00001 0.00163 0.00064
Si10 -0.00010 0.00385 0.00174
Si11 -0.00001 0.01189 -0.01022
Si12 0.00010 0.00077 -0.00099
Si13 -0.00009 0.00043 -0.00055
Si14 0.00007 -0.00249 0.00198
Si15 -0.00001 0.00053 0.00207
Si16 0.00006 0.00008 -0.00113
Si17 -0.00005 0.00026 -0.00055
Si18 0.00001 -0.00084 0.00056
Si19 0.00009 0.00365 -0.00279
Si20 0.00000 -0.00120 0.00355
Si21 0.00012 0.00137 0.00289
Si22 -0.00004 -0.00150 -0.00057
Si23 -0.00009 -0.00102 0.00116
Si24 -0.00004 -0.00077 -0.00237
Ni1 -0.00013 -0.00058 0.00039
Ni2 0.00005 0.00067 0.00099
Ni3 0.00006 0.00046 -0.00044
Ni4 0.00004 -0.00130 0.00056
Ni5 0.00010 -0.00074 -0.00111
Ni6 0.00004 0.00012 0.00256
Ni7 -0.00017 0.00126 -0.00337
Ni8 0.00011 0.00116 -0.00134
Ni9 0.00013 0.00094 0.00030
Ni10 -0.00042 0.00067 0.00283
Ni11 -0.00009 -0.00059 0.00445
Ni12 0.00012 -0.00131 0.00687
Ni13 -0.00012 -0.00039 0.00031
Ni14 0.00006 0.00059 0.00044
Ni15 -0.00012 -0.00090 -0.00074
Ni16 0.00039 0.00001 -0.00091
Ni17 0.00003 0.00002 -0.00171
Ni18 -0.00004 0.00050 0.00091
Ni19 -0.00008 -0.00111 0.00161
Ni20 -0.00005 0.00086 -0.00372
Ni21 -0.00004 -0.00061 0.00058
Ni22 -0.00006 0.00123 -0.00022
Ni23 -0.00010 -0.00116 -0.00487
Ni24 0.00006 0.00051 -0.00449
In1 -0.00017 -0.00124 0.00028
In2 0.00022 0.00084 -0.00067
In3 0.00005 -0.00032 0.00082
In4 -0.00002 0.00348 -0.00337
In5 -0.00006 0.00062 -0.00083
In6 -0.00010 0.03085 -0.00255
In7 0.00006 -0.04371 0.01349
In8 0.00013 -0.00001 0.00015
In9 -0.00009 -0.00063 -0.00052
In10 0.00009 0.00088 0.00003
In11 0.00002 0.00003 -0.00001
In12 0.00014 0.00073 0.00264
In13 0.00009 -0.00361 -0.00752
In14 0.00003 -0.00371 0.00313
In15 -0.00007 -0.00012 0.00013
In16 -0.00019 -0.00116 0.00572

In7 moved by 0.00000 -0.01500 0.00001
Si1 -0.00007 0.00277 -0.00242
Si2 0.00019 -0.00208 0.00105
Si3 -0.00004 0.00022 0.00080
Si4 0.00007 -0.00058 -0.00281
Si5 -0.00016 0.00106 -0.00155
Si6 0.00004 0.00044 0.00100
Si7 0.00017 0.00250 -0.00479
Si8 -0.00011 -0.00389 0.00244
Si9 0.00001 0.00167 0.00069
Si10 -0.00009 -0.00536 -0.00366
Si11 -0.00006 -0.00972 0.01335
Si12 0.00009 0.00081 -0.00109
Si13 -0.00009 0.00039 -0.00086
Si14 0.00008 -0.00252 0.00200
Si15 -0.00002 0.00057 0.00206
Si16 0.00006 0.00009 -0.00111
Si17 -0.00005 0.00024 -0.00041
Si18 0.00000 -0.00089 0.00062
Si19 0.00010 0.00368 -0.00289
Si20 -0.00001 -0.00098 0.00312
Si21 0.00013 0.00136 0.00340
Si22 -0.00003 -0.00155 -0.00058
Si23 -0.00010 -0.00101 0.00122
Si24 -0.00003 -0.00102 -0.00248
Ni1 -0.00013 -0.00041 0.00046
Ni2 0.00005 0.00045 -0.00066
Ni3 0.00006 0.00045 -0.00039
Ni4 0.00004 -0.00131 0.00053
Ni5 0.00007 -0.00055 -0.00139
Ni6 0.00006 0.00013 0.00237
Ni7 -0.00017 -0.00222 0.00923
Ni8 0.00011 0.00111 -0.00134
Ni9 0.00013 0.00050 0.00099
Ni10 -0.00042 0.00064 0.00094
Ni11 -0.00010 -0.00068 0.00448
Ni12 0.00016 0.00142 -0.00132
Ni13 -0.00012 -0.00047 0.00035
Ni14 0.00007 0.00061 0.00035
Ni15 -0.00011 -0.00089 -0.00041
Ni16 0.00039 0.00003 -0.00071
Ni17 0.00001 0.00001 -0.00159
Ni18 -0.00002 0.00057 0.00081
Ni19 -0.00009 -0.00115 0.00172
Ni20 -0.00006 0.00079 -0.00378
Ni21 -0.00004 -0.00062 0.00059
Ni22 -0.00006 0.00126 -0.00023
Ni23 -0.00011 -0.00137 -0.00526
Ni24 0.00006 0.00053 -0.00449
In1 -0.00016 -0.00109 0.00044
In2 0.00021 0.00093 -0.00077
In3 0.00005 -0.00027 0.00076
In4 -0.00003 0.00352 -0.00339
In5 -0.00006 0.00051 -0.00081
In6 -0.00002 -0.03468 0.00516
In7 -0.00001 0.04607 -0.01101
In8 0.00014 -0.00002 0.00025
In9 -0.00009 -0.00060 -0.00059
In10 0.00008 0.00078 0.00005
In11 0.00002 0.00007 -0.00005
In12 0.00015 0.00821 0.00249
In13 0.00007 -0.00342 -0.00903
In14 0.00004 -0.00366 0.00308
In15 -0.00007 -0.00019 0.00012
In16 -0.00018 -0.00123 0.00498

In7 moved by 0.00051 0.00049 0.01498
Si1 -0.00007 0.00264 -0.00222
Si2 0.00020 -0.00308 0.00185
Si3 -0.00005 0.00056 0.00088
Si4 0.00007 -0.00055 -0.00258
Si5 -0.00018 0.00101 -0.00168
Si6 0.00004 0.00044 0.00046
Si7 0.00019 0.00251 -0.00147
Si8 -0.00010 -0.00379 0.00232
Si9 0.00001 0.00158 0.00058
Si10 0.00001 0.00195 0.00841
Si11 0.00044 -0.00930 0.00751
Si12 0.00009 0.00086 -0.00106
Si13 -0.00009 0.00058 -0.00073
Si14 0.00007 -0.00257 0.00199
Si15 -0.00002 0.00054 0.00204
Si16 0.00007 0.00002 -0.00113
Si17 -0.00006 0.00033 -0.00048
Si18 0.00002 -0.00081 0.00059
Si19 0.00009 0.00372 -0.00288
Si20 0.00000 -0.00131 0.00362
Si21 0.00012 0.00134 0.00316
Si22 -0.00003 -0.00152 -0.00059
Si23 -0.00010 -0.00102 0.00120
Si24 -0.00003 -0.00069 -0.00269
Ni1 -0.00014 -0.00047 0.00027
Ni2 0.00006 0.00066 0.00016
Ni3 0.00007 0.00050 -0.00037
Ni4 0.00003 -0.00133 0.00045
Ni5 0.00009 -0.00044 -0.00120
Ni6 0.00005 0.00017 0.00234
Ni7 -0.00029 -0.00695 0.02608
Ni8 0.00011 0.00110 -0.00125
Ni9 0.00013 0.00064 0.00030
Ni10 -0.00043 0.00112 0.00146
Ni11 -0.00010 -0.00063 0.00441
Ni12 0.00064 0.00816 0.01960
Ni13 -0.00013 -0.00046 0.00035
Ni14 0.00008 0.00062 0.00036
Ni15 -0.00012 -0.00088 -0.00068
Ni16 0.00040 0.00001 -0.00088
Ni17 0.00002 0.00001 -0.00163
Ni18 -0.00003 0.00051 0.00084
Ni19 -0.00009 -0.00115 0.00170
Ni20 -0.00005 0.00093 -0.00401
Ni21 -0.00005 -0.00058 0.00059
Ni22 -0.00007 0.00121 -0.00022
Ni23 -0.00010 -0.00116 -0.00457
Ni24 0.00006 0.00053 -0.00450
In1 -0.00015 -0.00126 0.00038
In2 0.00020 0.00094 -0.00065
In3 0.00005 -0.00029 0.00077
In4 -0.00003 0.00352 -0.00337
In5 -0.00005 0.00057 -0.00075
In6 0.00054 -0.00803 0.00286
In7 -0.00165 0.01199 -0.06728
In8 0.00012 -0.00005 0.00027
In9 -0.00008 -0.00062 -0.00049
In10 0.00008 0.00081 0.00005
In11 0.00002 0.00007 -0.00005
In12 0.00021 0.00560 0.01047
In13 0.00009 -0.00277 -0.00758
In14 0.00003 -0.00370 0.00312
In15 -0.00006 -0.00016 0.00013
In16 -0.00017 -0.00221 0.00540

In7 moved by -0.00051 -0.00049 -0.01498
Si1 -0.00008 0.00275 -0.00271
Si2 0.00019 -0.00131 0.00078
Si3 -0.00003 0.00006 0.00027
Si4 0.00007 -0.00055 -0.00291
Si5 -0.00018 0.00106 -0.00140
Si6 0.00005 0.00022 0.00095
Si7 0.00014 0.00244 -0.00753
Si8 -0.00010 -0.00385 0.00255
Si9 0.00000 0.00172 0.00074
Si10 -0.00020 -0.00331 -0.01029
Si11 -0.00048 0.01131 -0.00462
Si12 0.00010 0.00072 -0.00103
Si13 -0.00008 0.00024 -0.00066
Si14 0.00008 -0.00243 0.00199
Si15 -0.00001 0.00055 0.00208
Si16 0.00005 0.00016 -0.00112
Si17 -0.00005 0.00018 -0.00048
Si18 0.00000 -0.00092 0.00059
Si19 0.00010 0.00362 -0.00281
Si20 0.00000 -0.00086 0.00306
Si21 0.00013 0.00136 0.00313
Si22 -0.00004 -0.00153 -0.00057
Si23 -0.00009 -0.00101 0.00118
Si24 -0.00004 -0.00112 -0.00218
Ni1 -0.00012 -0.00051 0.00059
Ni2 0.00004 0.00045 0.00016
Ni3 0.00006 0.00039 -0.00046
Ni4 0.00004 -0.00127 0.00064
Ni5 0.00008 -0.00084 -0.00129
Ni6 0.00004 0.00009 0.00259
Ni7 -0.00006 0.00546 -0.01812
Ni8 0.00011 0.00117 -0.00143
Ni9 0.00013 0.00076 0.00105
Ni10 -0.00041 0.00024 0.00237
Ni11 -0.00009 -0.00064 0.00452
Ni12 -0.00029 -0.00750 -0.01323
Ni13 -0.00012 -0.00039 0.00030
Ni14 0.00005 0.00058 0.00044
Ni15 -0.00011 -0.00091 -0.00048
Ni16 0.00038 0.00002 -0.00076
Ni17 0.00002 0.00002 -0.00168
Ni18 -0.00002 0.00056 0.00088
Ni19 -0.00009 -0.00111 0.00164
Ni20 -0.00007 0.00070 -0.00352
Ni21 -0.00004 -0.00065 0.00057
Ni22 -0.00006 0.00128 -0.00023
Ni23 -0.00012 -0.00138 -0.00555
Ni24 0.00006 0.00052 -0.00448
In1 -0.00018 -0.00108 0.00032
In2 0.00023 0.00083 -0.00079
In3 0.00006 -0.00030 0.00081
In4 -0.00003 0.00348 -0.00339
In5 -0.00006 0.00056 -0.00089
In6 -0.00068 0.00414 0.00075
In7 0.00164 -0.00945 0.06625
In8 0.00014 0.00002 0.00013
In9 -0.00009 -0.00061 -0.00062
In10 0.00010 0.00085 0.00002
In11 0.00001 0.00003 -0.00002
In12 0.00007 0.00324 -0.00573
In13 0.00008 -0.00422 -0.00890
In14 0.00004 -0.00367 0.00309
In15 -0.00008 -0.00015 0.00013
In16 -0.00019 -0.00022 0.00531

In8 moved by 0.01500 0.00000 0.00000
Si1 -0.00016 0.00270 -0.00247
Si2 0.00021 -0.00218 0.00133
Si3 -0.00001 0.00031 0.00058
Si4 0.00012 -0.00055 -0.00275
Si5 -0.00023 0.00104 -0.00155
Si6 0.00006 0.00034 0.00070
Si7 0.00018 0.00247 -0.00454
Si8 -0.00001 -0.00382 0.00245
Si9 -0.00012 0.00166 0.00067
Si10 -0.00011 -0.00074 -0.00101
Si11 -0.00005 0.00116 0.00137
Si12 0.00206 0.00077 -0.00097
Si13 -0.00010 0.00042 -0.00071
Si14 0.00007 -0.00250 0.00199
Si15 0.00000 0.00055 0.00207
Si16 0.00006 0.00009 -0.00113
Si17 -0.00007 0.00026 -0.00047
Si18 -0.00002 -0.00087 0.00059
Si19 0.00010 0.00367 -0.00284
Si20 -0.00001 -0.00109 0.00333
Si21 0.00012 0.00136 0.00314
Si22 0.00003 -0.00152 -0.00058
Si23 -0.00043 -0.00102 0.00119
Si24 -0.00002 -0.00090 -0.00243
Ni1 -0.00011 -0.00050 0.00044
Ni2 0.00005 0.00057 0.00016
Ni3 0.00021 0.00045 -0.00042
Ni4 0.00052 -0.00130 0.00054
Ni5 0.00010 -0.00065 -0.00124
Ni6 0.00009 0.00013 0.00246
Ni7 -0.00018 -0.00051 0.00300
Ni8 0.00017 0.00114 -0.00140
Ni9 0.00014 0.00070 0.00065
Ni10 -0.00042 0.00067 0.00190
Ni11 -0.00120 -0.00063 0.00446
Ni12 0.00014 0.00014 0.00274
Ni13 -0.00012 -0.00043 0.00033
Ni14 0.00004 0.00060 0.00040
Ni15 -0.00011 -0.00089 -0.00057
Ni16 0.00040 0.00001 -0.00081
Ni17 0.00004 0.00000 -0.00165
Ni18 0.00000 0.00054 0.00085
Ni19 -0.00006 -0.00113 0.00168
Ni20 -0.00005 0.00082 -0.00376
Ni21 -0.00003 -0.00062 0.00058
Ni22 -0.00006 0.00125 -0.00022
Ni23 -0.00011 -0.00126 -0.00506
Ni24 0.00000 0.00053 -0.00448
In1 -0.00011 -0.00117 0.00035
In2 0.00019 0.00089 -0.00072
In3 0.00035 -0.00032 0.00080
In4 0.01167 0.00322 -0.00301
In5 0.01829 0.00090 -0.00110
In6 -0.00005 -0.00197 0.00169
In7 0.00004 0.00109 0.00110
In8 -0.03104 -0.00006 0.00009
In9 -0.00007 -0.00061 -0.00056
In10 0.00008 0.00082 0.00004
In11 0.00010 0.00007 -0.00006
In12 0.00014 0.00448 0.00252
In13 0.00008 -0.00350 -0.00828
In14 0.00009 -0.00371 0.00311
In15 -0.00063 -0.00013 0.00012
In16 -0.00018 -0.00120 0.00536

In8 moved by -0.01500 0.00000 0.00000
Si1 0.00001 0.00268 -0.00245
Si2 0.00018 -0.00219 0.00132
Si3 -0.00006 0.00032 0.00057
Si4 0.00002 -0.00054 -0.00273
Si5 -0.00012 0.00104 -0.00154
Si6 0.00003 0.00032 0.00071
Si7 0.00015 0.00248 -0.00454
Si8 -0.00020 -0.00382 0.00244
Si9 0.00013 0.00165 0.00067
Si10 -0.00008 -0.00075 -0.00100
Si11 -0.00002 0.00115 0.00137
Si12 -0.00187 0.00079 -0.00097
Si13 -0.00008 0.00041 -0.00070
Si14 0.00008 -0.00250 0.00198
Si15 -0.00003 0.00055 0.00206
Si16 0.00006 0.00009 -0.00112
Si17 -0.00003 0.00025 -0.00048
Si18 0.00003 -0.00086 0.00060
Si19 0.00008 0.00367 -0.00284
Si20 0.00001 -0.00109 0.00334
Si21 0.00013 0.00136 0.00314
Si22 -0.00011 -0.00152 -0.00057
Si23 0.00024 -0.00101 0.00119
Si24 -0.00005 -0.00090 -0.00243
Ni1 -0.00015 -0.00049 0.00042
Ni2 0.00005 0.00055 0.00017
Ni3 -0.00009 0.00044 -0.00043
Ni4 -0.00044 -0.00130 0.00054
Ni5 0.00007 -0.00063 -0.00125
Ni6 0.00001 0.00012 0.00245
Ni7 -0.00016 -0.00050 0.00299
Ni8 0.00005 0.00112 -0.00138
Ni9 0.00012 0.00071 0.00065
Ni10 -0.00041 0.00068 0.00189
Ni11 0.00102 -0.00062 0.00447
Ni12 0.00014 0.00012 0.00273
Ni13 -0.00011 -0.00042 0.00033
Ni14 0.00010 0.00059 0.00040
Ni15 -0.00012 -0.00089 -0.00057
Ni16 0.00039 0.00001 -0.00081
Ni17 -0.00001 0.00002 -0.00165
Ni18 -0.00006 0.00053 0.00086
Ni19 -0.00011 -0.00112 0.00167
Ni20 -0.00007 0.00082 -0.00375
Ni21 -0.00006 -0.00061 0.00059
Ni22 -0.00006 0.00124 -0.00022
Ni23 -0.00010 -0.00126 -0.00506
Ni24 0.00012 0.00051 -0.00449
In1 -0.00021 -0.00117 0.00036
In2 0.00024 0.00088 -0.00072
In3 -0.00024 -0.00030 0.00078
In4 -0.01172 0.00334 -0.00314
In5 -0.01840 0.00092 -0.00114
In6 -0.00005 -0.00197 0.00170
In7 0.00002 0.00110 0.00111
In8 0.03130 -0.00023 0.00027
In9 -0.00010 -0.00062 -0.00055
In10 0.00010 0.00083 0.00003
In11 -0.00007 0.00005 -0.00006
In12 0.00014 0.00447 0.00251
In13 0.00009 -0.00352 -0.00827
In14 -0.00002 -0.00368 0.00311
In15 0.00049 -0.00015 0.00012
In16 -0.00018 -0.00119 0.00535

In8 moved by 0.00000 0.01500 -0.00001
Si1 -0.00008 0.00251 -0.00212
Si2 0.00020 -0.00210 0.00125
Si3 -0.00004 0.00027 0.00050
Si4 0.00007 -0.00048 -0.00294
Si5 -0.00018 0.00098 -0.00137
Si6 0.00005 0.00028 0.00052
Si7 0.00017 0.00246 -0.00453
Si8 -0.00010 -0.00323 0.00302
Si9 0.00001 0.00183 -0.00089
Si10 -0.00009 -0.00071 -0.00102
Si11 -0.00003 0.00114 0.00140
Si12 0.00009 0.00318 0.00626
Si13 -0.00008 0.00038 -0.00070
Si14 0.00006 -0.00252 0.00203
Si15 -0.00001 0.00055 0.00209
Si16 0.00005 0.00011 -0.00111
Si17 -0.00004 0.00022 -0.00050
Si18 0.00001 -0.00087 0.00062
Si19 0.00009 0.00380 -0.00292
Si20 0.00000 -0.00106 0.00329
Si21 0.00013 0.00135 0.00313
Si22 -0.00004 -0.00157 -0.00027
Si23 -0.00009 -0.00126 0.00101
Si24 -0.00005 -0.00089 -0.00242
Ni1 -0.00013 -0.00020 0.00012
Ni2 0.00005 0.00054 0.00031
Ni3 0.00006 0.00028 -0.00087
Ni4 0.00004 -0.00130 0.00020
Ni5 0.00009 -0.00068 -0.00114
Ni6 0.00004 0.00016 0.00246
Ni7 -0.00017 -0.00054 0.00306
Ni8 0.00010 0.00089 -0.00037
Ni9 0.00013 0.00069 0.00065
Ni10 -0.00042 0.00071 0.00196
Ni11 -0.00009 -0.00095 0.00706
Ni12 0.00014 0.00014 0.00273
Ni13 -0.00011 -0.00041 0.00028
Ni14 0.00007 0.00059 0.00050
Ni15 -0.00012 -0.00087 -0.00059
Ni16 0.00039 -0.00002 -0.00077
Ni17 0.00002 0.00004 -0.00165
Ni18 -0.00003 0.00052 0.00089
Ni19 -0.00008 -0.00099 0.00176
Ni20 -0.00006 0.00080 -0.00372
Ni21 -0.00004 -0.00077 0.00058
Ni22 -0.00006 0.00132 -0.00030
Ni23 -0.00010 -0.00126 -0.00505
Ni24 0.00006 0.00062 -0.00504
In1 -0.00016 -0.00103 0.00026
In2 0.00021 0.00085 -0.00052
In3 0.00005 0.00026 0.00073
In4 -0.00008 0.01700 -0.01616
In5 -0.00007 0.03790 -0.01292
In6 -0.00004 -0.00200 0.00170
In7 0.00002 0.00110 0.00107
In8 0.00020 -0.05322 0.01591
In9 -0.00008 -0.00060 -0.00056
In10 0.00008 0.00078 0.00005
In11 0.00002 -0.00041 -0.00024
In12 0.00014 0.00452 0.00251
In13 0.00009 -0.00349 -0.00830
In14 0.00003 -0.00410 0.00300
In15 -0.00007 -0.00003 0.00071
In16 -0.00018 -0.00123 0.00536

In8 moved by 0.00000 -0.01500 0.00001
Si1 -0.00008 0.00285 -0.00281
Si2 0.00019 -0.00227 0.00139
Si3 -0.00003 0.00036 0.00065
Si4 0.00007 -0.00061 -0.00256
Si5 -0.00018 0.00109 -0.00173
Si6 0.00004 0.00038 0.00090
Si7 0.00016 0.00248 -0.00455
Si8 -0.00011 -0.00440 0.00184
Si9 0.00001 0.00148 0.00219
Si10 -0.00010 -0.00078 -0.00100
Si11 -0.00004 0.00117 0.00134
Si12 0.00010 -0.00148 -0.00852
Si13 -0.00010 0.00045 -0.00071
Si14 0.00009 -0.00248 0.00195
Si15 -0.00002 0.00055 0.00204
Si16 0.00007 0.00006 -0.00114
Si17 -0.00006 0.00028 -0.00046
Si18 0.00001 -0.00086 0.00056
Si19 0.00010 0.00354 -0.00276
Si20 0.00000 -0.00112 0.00338
Si21 0.00012 0.00137 0.00315
Si22 -0.00004 -0.00147 -0.00089
Si23 -0.00010 -0.00076 0.00136
Si24 -0.00002 -0.00091 -0.00244
Ni1 -0.00013 -0.00078 0.00074
Ni2 0.00004 0.00058 0.00002
Ni3 0.00006 0.00061 0.00005
Ni4 0.00004 -0.00131 0.00088
Ni5 0.00008 -0.00061 -0.00135
Ni6 0.00005 0.00009 0.00247
Ni7 -0.00017 -0.00047 0.00293
Ni8 0.00011 0.00141 -0.00229
Ni9 0.00013 0.00073 0.00065
Ni10 -0.00042 0.00063 0.00183
Ni11 -0.00010 -0.00032 0.00187
Ni12 0.00015 0.00012 0.00274
Ni13 -0.00013 -0.00044 0.00038
Ni14 0.00007 0.00061 0.00029
Ni15 -0.00011 -0.00091 -0.00055
Ni16 0.00039 0.00005 -0.00085
Ni17 0.00002 -0.00001 -0.00165
Ni18 -0.00003 0.00055 0.00082
Ni19 -0.00009 -0.00126 0.00159
Ni20 -0.00006 0.00084 -0.00379
Ni21 -0.00005 -0.00046 0.00058
Ni22 -0.00006 0.00116 -0.00014
Ni23 -0.00011 -0.00127 -0.00507
Ni24 0.00006 0.00043 -0.00394
In1 -0.00016 -0.00131 0.00045
In2 0.00022 0.00092 -0.00092
In3 0.00006 -0.00087 0.00086
In4 0.00003 -0.01000 0.00990
In5 -0.00004 -0.03642 0.01035
In6 -0.00006 -0.00193 0.00169
In7 0.00004 0.00110 0.00114
In8 0.00006 0.05271 -0.01494
In9 -0.00009 -0.00063 -0.00055
In10 0.00009 0.00087 0.00003
In11 0.00001 0.00049 0.00021
In12 0.00014 0.00442 0.00252
In13 0.00008 -0.00353 -0.00826
In14 0.00004 -0.00329 0.00320
In15 -0.00007 -0.00024 -0.00045
In16 -0.00019 -0.00117 0.00535

In8 moved by 0.00051 0.00049 0.01498
Si1 -0.00008 0.00274 -0.00256
Si2 0.00020 -0.00215 0.00125
Si3 -0.00003 0.00032 0.00056
Si4 0.00008 -0.00063 -0.00265
Si5 -0.00019 0.00100 -0.00124
Si6 0.00005 0.00024 0.00068
Si7 0.00016 0.00243 -0.00453
Si8 -0.00009 -0.00254 0.00290
Si9 0.00000 0.00192 0.00436
Si10 -0.00010 -0.00073 -0.00103
Si11 -0.00003 0.00119 0.00135
Si12 0.00016 0.01116 0.01897
Si13 -0.00009 0.00042 -0.00072
Si14 0.00008 -0.00233 0.00209
Si15 -0.00001 0.00059 0.00203
Si16 0.00006 0.00010 -0.00117
Si17 -0.00006 0.00019 -0.00049
Si18 0.00000 -0.00083 0.00070
Si19 0.00010 0.00367 -0.00276
Si20 0.00000 -0.00108 0.00334
Si21 0.00012 0.00137 0.00313
Si22 -0.00004 -0.00158 -0.00024
Si23 -0.00010 -0.00111 0.00065
Si24 -0.00002 -0.00089 -0.00244
Ni1 -0.00014 -0.00027 -0.00001
Ni2 0.00004 0.00057 0.00022
Ni3 0.00007 -0.00008 -0.00014
Ni4 0.00005 -0.00161 0.00100
Ni5 0.00009 -0.00065 -0.00110
Ni6 0.00004 0.00038 0.00256
Ni7 -0.00017 -0.00052 0.00303
Ni8 0.00010 0.00075 0.00083
Ni9 0.00013 0.00067 0.00068
Ni10 -0.00042 0.00071 0.00191
Ni11 -0.00013 -0.00230 0.00562
Ni12 0.00014 0.00012 0.00274
Ni13 -0.00012 -0.00043 0.00035
Ni14 0.00006 0.00059 0.00050
Ni15 -0.00011 -0.00090 -0.00058
Ni16 0.00039 0.00001 -0.00078
Ni17 0.00002 0.00010 -0.00163
Ni18 -0.00003 0.00052 0.00096
Ni19 -0.00009 -0.00093 0.00148
Ni20 -0.00006 0.00085 -0.00378
Ni21 -0.00004 -0.00066 0.00024
Ni22 -0.00006 0.00113 -0.00020
Ni23 -0.00011 -0.00130 -0.00505
Ni24 0.00005 0.00068 -0.00456
In1 -0.00016 -0.00115 0.00029
In2 0.00022 0.00091 -0.00057
In3 0.00007 -0.00017 0.00078
In4 0.00046 -0.01129 0.00985
In5 0.00057 -0.01044 0.00085
In6 -0.00006 -0.00197 0.00171
In7 0.00003 0.00105 0.00118
In8 -0.00101 0.01407 -0.05004
In9 -0.00008 -0.00068 -0.00048
In10 0.00008 0.00086 -0.00001
In11 0.00002 0.00149 0.00620
In12 0.00014 0.00451 0.00250
In13 0.00009 -0.00352 -0.00831
In14 0.00004 -0.00383 0.00296
In15 -0.00009 0.00043 0.00125
In16 -0.00019 -0.00118 0.00532

In8 moved by -0.00051 -0.00049 -0.01498
Si1 -0.00007 0.00263 -0.00236
Si2 0.00019 -0.00223 0.00140
Si3 -0.00004 0.00031 0.00059
Si4 0.00007 -0.00046 -0.00284
Si5 -0.00017 0.00108 -0.00184
Si6 0.00004 0.00042 0.00073
Si7 0.00017 0.00251 -0.00455
Si8 -0.00011 -0.00509 0.00196
Si9 0.00001 0.00136 -0.00310
Si10 -0.00009 -0.00076 -0.00099
Si11 -0.00004 0.00112 0.00138
Si12 0.00004 -0.01028 -0.02257
Si13 -0.00008 0.00041 -0.00069
Si14 0.00007 -0.00267 0.00188
Si15 -0.00002 0.00051 0.00210
Si16 0.00006 0.00007 -0.00107
Si17 -0.00005 0.00031 -0.00047
Si18 0.00001 -0.00090 0.00048
Si19 0.00009 0.00365 -0.00293
Si20 0.00000 -0.00110 0.00333
Si21 0.00013 0.00136 0.00315
Si22 -0.00004 -0.00146 -0.00093
Si23 -0.00009 -0.00094 0.00171
Si24 -0.00005 -0.00090 -0.00243
Ni1 -0.00012 -0.00071 0.00086
Ni2 0.00006 0.00055 0.00010
Ni3 0.00005 0.00097 -0.00071
Ni4 0.00002 -0.00099 0.00005
Ni5 0.00008 -0.00064 -0.00139
Ni6 0.00005 -0.00012 0.00236
Ni7 -0.00017 -0.00049 0.00296
Ni8 0.00012 0.00153 -0.00361
Ni9 0.00013 0.00074 0.00062
Ni10 -0.00042 0.00063 0.00188
Ni11 -0.00006 0.00116 0.00312
Ni12 0.00014 0.00014 0.00273
Ni13 -0.00011 -0.00042 0.00031
Ni14 0.00007 0.00060 0.00029
Ni15 -0.00012 -0.00088 -0.00056
Ni16 0.00039 0.00002 -0.00083
Ni17 0.00001 -0.00007 -0.00166
Ni18 -0.00003 0.00055 0.00075
Ni19 -0.00009 -0.00132 0.00185
Ni20 -0.00005 0.00079 -0.00373
Ni21 -0.00004 -0.00057 0.00093
Ni22 -0.00006 0.00136 -0.00024
Ni23 -0.00011 -0.00123 -0.00506
Ni24 0.00007 0.00037 -0.00441
In1 -0.00016 -0.00119 0.00042
In2 0.00021 0.00086 -0.00088
In3 0.00004 -0.00044 0.00079
In4 -0.00047 0.01788 -0.01648
In5 -0.00072 0.01157 -0.00226
In6 -0.00005 -0.00197 0.00167
In7 0.00002 0.00115 0.00103
In8 0.00126 -0.01322 0.05155
In9 -0.00009 -0.00055 -0.00062
In10 0.00009 0.00080 0.00008
In11 0.00001 -0.00131 -0.00589
In12 0.00014 0.00444 0.00253
In13 0.00008 -0.00350 -0.00825
In14 0.00004 -0.00352 0.00329
In15 -0.00005 -0.00072 -0.00098
In16 -0.00017 -0.00121 0.00539

In9 moved by 0.01500 0.00000 0.00000
Si1 -0.00006 0.00268 -0.00246
Si2 0.00018 -0.00218 0.00132
Si3 -0.00003 0.00031 0.00058
Si4 0.00006 -0.00054 -0.00274
Si5 -0.00017 0.00104 -0.00155
Si6 0.00005 0.00033 0.00071
Si7 0.00017 0.00247 -0.00453
Si8 -0.00010 -0.00382 0.00244
Si9 0.00001 0.00165 0.00066
Si10 -0.00008 -0.00075 -0.00100
Si11 -0.00005 0.00116 0.00137
Si12 0.00010 0.00079 -0.00104
Si13 -0.00001 0.00041 -0.00072
Si14 0.00058 -0.00250 0.00198
Si15 0.00221 0.00053 0.00212
Si16 0.00077 0.00008 -0.00110
Si17 -0.00261 0.00020 -0.00062
Si18 0.01725 -0.00063 0.00020
Si19 0.00060 0.00366 -0.00284
Si20 -0.00012 -0.00109 0.00333
Si21 0.00012 0.00135 0.00314
Si22 -0.00020 -0.00152 -0.00058
Si23 0.00004 -0.00102 0.00118
Si24 0.00003 -0.00090 -0.00242
Ni1 -0.00014 -0.00049 0.00043
Ni2 0.00006 0.00056 0.00015
Ni3 0.00006 0.00045 -0.00042
Ni4 0.00003 -0.00130 0.00054
Ni5 0.00008 -0.00064 -0.00125
Ni6 0.00006 0.00012 0.00245
Ni7 -0.00019 -0.00050 0.00300
Ni8 0.00011 0.00113 -0.00133
Ni9 0.00013 0.00071 0.00065
Ni10 -0.00041 0.00067 0.00189
Ni11 -0.00009 -0.00063 0.00446
Ni12 0.00016 0.00013 0.00273
Ni13 0.00008 -0.00041 0.00040
Ni14 -0.00561 0.00058 0.00044
Ni15 -0.00005 -0.00089 -0.00056
Ni16 0.00102 0.00002 -0.00080
Ni17 0.01908 -0.00030 -0.00226
Ni18 0.00030 0.00055 0.00077
Ni19 -0.00012 -0.00113 0.00168
Ni20 0.00000 0.00081 -0.00376
Ni21 0.00021 -0.00062 0.00058
Ni22 -0.00093 0.00125 -0.00022
Ni23 -0.00002 -0.00126 -0.00505
Ni24 -0.00011 0.00053 -0.00449
In1 -0.00017 -0.00116 0.00035
In2 0.00022 0.00088 -0.00072
In3 0.00010 -0.00029 0.00078
In4 -0.00005 0.00350 -0.00338
In5 -0.00006 0.00055 -0.00081
In6 -0.00002 -0.00196 0.00169
In7 0.00000 0.00110 0.00110
In8 0.00015 -0.00001 0.00020
In9 -0.05814 -0.00007 0.00021
In10 0.02559 0.00041 0.00032
In11 0.00002 0.00005 -0.00003
In12 0.00012 0.00447 0.00252
In13 -0.00002 -0.00350 -0.00829
In14 0.00007 -0.00369 0.00310
In15 -0.00010 -0.00015 0.00012
In16 -0.00010 -0.00121 0.00535

In9 moved by -0.01500 0.00000 0.00000
Si1 -0.00009 0.00269 -0.00246
Si2 0.00021 -0.00219 0.00132
Si3 -0.00004 0.00032 0.00057
Si4 0.00008 -0.00055 -0.00275
Si5 -0.00019 0.00103 -0.00155
Si6 0.00005 0.00032 0.00070
Si7 0.00016 0.00248 -0.00455
Si8 -0.00011 -0.00382 0.00244
Si9 0.00001 0.00165 0.00067
Si10 -0.00010 -0.00074 -0.00101
Si11 -0.00002 0.00115 0.00137
Si12 0.00009 0.00079 -0.00105
Si13 -0.00017 0.00041 -0.00073
Si14 -0.00043 -0.00249 0.00200
Si15 -0.00224 0.00053 0.00214
Si16 -0.00065 0.00008 -0.00111
Si17 0.00251 0.00021 -0.00062
Si18 -0.01724 -0.00060 0.00020
Si19 -0.00041 0.00366 -0.00283
Si20 0.00012 -0.00109 0.00333
Si21 0.00013 0.00137 0.00314
Si22 0.00013 -0.00153 -0.00058
Si23 -0.00023 -0.00102 0.00120
Si24 -0.00011 -0.00090 -0.00244
Ni1 -0.00012 -0.00050 0.00042
Ni2 0.00004 0.00056 0.00018
Ni3 0.00007 0.00045 -0.00042
Ni4 0.00005 -0.00130 0.00055
Ni5 0.00009 -0.00065 -0.00124
Ni6 0.00004 0.00013 0.00247
Ni7 -0.00016 -0.00051 0.00299
Ni8 0.00011 0.00114 -0.00135
Ni9 0.00013 0.00070 0.00065
Ni10 -0.00042 0.00068 0.00190
Ni11 -0.00010 -0.00063 0.00446
Ni12 0.00012 0.00013 0.00274
Ni13 -0.00032 -0.00043 0.00037
Ni14 0.00575 0.00058 0.00045
Ni15 -0.00018 -0.00090 -0.00057
Ni16 -0.00024 0.00001 -0.00079
Ni17 -0.01904 -0.00030 -0.00231
Ni18 -0.00035 0.00056 0.00083
Ni19 -0.00005 -0.00113 0.00166
Ni20 -0.00011 0.00082 -0.00374
Ni21 -0.00029 -0.00061 0.00058
Ni22 0.00081 0.00124 -0.00023
Ni23 -0.00019 -0.00127 -0.00506
Ni24 0.00023 0.00052 -0.00449
In1 -0.00015 -0.00118 0.00037
In2 0.00021 0.00090 -0.00072
In3 0.00001 -0.00031 0.00080
In4 0.00000 0.00350 -0.00338
In5 -0.00005 0.00057 -0.00083
In6 -0.00008 -0.00197 0.00170
In7 0.00005 0.00110 0.00110
In8 0.00011 -0.00002 0.00019
In9 0.05796 -0.00009 0.00026
In10 -0.02541 0.00042 0.00028
In11 0.00001 0.00006 -0.00004
In12 0.00017 0.00448 0.00251
In13 0.00019 -0.00352 -0.00827
In14 0.00001 -0.00369 0.00309
In15 -0.00004 -0.00015 0.00014
In16 -0.00026 -0.00119 0.00535

In9 moved by 0.00000 0.01500 -0.00001
Si1 -0.00008 0.00271 -0.00248
Si2 0.00020 -0.00220 0.00137
Si3 -0.00003 0.00033 0.00060
Si4 0.00007 -0.00058 -0.00275
Si5 -0.00018 0.00104 -0.00152
Si6 0.00004 0.00033 0.00073
Si7 0.00016 0.00250 -0.00451
Si8 -0.00010 -0.00384 0.00245
Si9 0.00000 0.00167 0.00071
Si10 -0.00009 -0.00076 -0.00099
Si11 -0.00003 0.00116 0.00142
Si12 0.00009 0.00080 -0.00103
Si13 -0.00008 0.00174 0.00069
Si14 0.00007 -0.00395 0.00177
Si15 -0.00001 0.00680 0.00347
Si16 0.00006 -0.00011 -0.00230
Si17 -0.00005 0.00549 0.01675
Si18 0.00000 0.01249 -0.01206
Si19 0.00009 0.00398 -0.00259
Si20 0.00000 -0.00137 0.00338
Si21 0.00012 0.00121 0.00319
Si22 -0.00004 -0.00126 -0.00072
Si23 -0.00009 -0.00110 0.00095
Si24 -0.00003 -0.00087 -0.00249
Ni1 -0.00013 -0.00051 0.00046
Ni2 0.00005 0.00061 0.00013
Ni3 0.00007 0.00047 -0.00039
Ni4 0.00003 -0.00132 0.00054
Ni5 0.00008 -0.00066 -0.00125
Ni6 0.00005 0.00013 0.00244
Ni7 -0.00017 -0.00056 0.00298
Ni8 0.00011 0.00116 -0.00139
Ni9 0.00013 0.00069 0.00060
Ni10 -0.00042 0.00067 0.00188
Ni11 -0.00010 -0.00064 0.00445
Ni12 0.00015 0.00015 0.00272
Ni13 -0.00013 -0.00065 -0.00208
Ni14 0.00007 0.00185 -0.00465
Ni15 -0.00012 -0.00104 -0.00114
Ni16 0.00039 0.00002 -0.00162
Ni17 0.00002 0.00101 0.00423
Ni18 -0.00003 0.00228 -0.00003
Ni19 -0.00009 -0.00132 0.00200
Ni20 -0.00005 0.00097 -0.00397
Ni21 -0.00005 -0.00037 0.00018
Ni22 -0.00006 0.00122 0.00146
Ni23 -0.00011 -0.00124 -0.00498
Ni24 0.00006 0.00045 -0.00433
In1 -0.00016 -0.00120 0.00034
In2 0.00021 0.00093 -0.00075
In3 0.00006 -0.00044 0.00087
In4 -0.00003 0.00346 -0.00328
In5 -0.00005 0.00055 -0.00085
In6 -0.00006 -0.00192 0.00163
In7 0.00003 0.00108 0.00110
In8 0.00013 0.00000 0.00013
In9 -0.00009 -0.08242 0.00646
In10 0.00009 0.05435 -0.01070
In11 0.00002 0.00012 0.00000
In12 0.00014 0.00442 0.00245
In13 0.00009 -0.00348 -0.00827
In14 0.00004 -0.00375 0.00299
In15 -0.00007 -0.00015 0.00016
In16 -0.00019 -0.00113 0.00540

In9 moved by 0.00000 -0.01500 0.00001
Si1 -0.00008 0.00267 -0.00245
Si2 0.00019 -0.00217 0.00128
Si3 -0.00004 0.00030 0.00055
Si4 0.00007 -0.00052 -0.00274
Si5 -0.00018 0.00103 -0.00157
Si6 0.00005 0.00032 0.00068
Si7 0.00017 0.00245 -0.00457
Si8 -0.00011 -0.00381 0.00244
Si9 0.00001 0.00163 0.00062
Si10 -0.00009 -0.00073 -0.00102
Si11 -0.00004 0.00115 0.00132
Si12 0.00010 0.00078 -0.00106
Si13 -0.00010 -0.00094 -0.00213
Si14 0.00008 -0.00106 0.00220
Si15 -0.00002 -0.00566 0.00062
Si16 0.00006 0.00027 0.00007
Si17 -0.00005 -0.00512 -0.01730
Si18 0.00001 -0.01417 0.01288
Si19 0.00009 0.00335 -0.00309
Si20 0.00000 -0.00080 0.00327
Si21 0.00013 0.00152 0.00309
Si22 -0.00003 -0.00179 -0.00043
Si23 -0.00010 -0.00093 0.00144
Si24 -0.00004 -0.00093 -0.00239
Ni1 -0.00013 -0.00047 0.00039
Ni2 0.00005 0.00051 0.00020
Ni3 0.00006 0.00043 -0.00044
Ni4 0.00004 -0.00128 0.00055
Ni5 0.00009 -0.00062 -0.00124
Ni6 0.00004 0.00012 0.00248
Ni7 -0.00017 -0.00045 0.00300
Ni8 0.00011 0.00112 -0.00130
Ni9 0.00013 0.00072 0.00070
Ni10 -0.00042 0.00067 0.00191
Ni11 -0.00009 -0.00062 0.00447
Ni12 0.00013 0.00010 0.00275
Ni13 -0.00012 -0.00019 0.00279
Ni14 0.00006 -0.00077 0.00561
Ni15 -0.00011 -0.00075 0.00000
Ni16 0.00039 0.00002 0.00002
Ni17 0.00002 -0.00084 -0.00787
Ni18 -0.00003 -0.00113 0.00195
Ni19 -0.00009 -0.00094 0.00131
Ni20 -0.00006 0.00066 -0.00354
Ni21 -0.00004 -0.00086 0.00099
Ni22 -0.00006 0.00127 -0.00189
Ni23 -0.00010 -0.00129 -0.00513
Ni24 0.00006 0.00060 -0.00464
In1 -0.00017 -0.00113 0.00037
In2 0.00022 0.00085 -0.00069
In3 0.00005 -0.00015 0.00072
In4 -0.00002 0.00354 -0.00347
In5 -0.00006 0.00058 -0.00079
In6 -0.00005 -0.00202 0.00176
In7 0.00002 0.00112 0.00111
In8 0.00013 -0.00003 0.00027
In9 -0.00009 0.08164 -0.00851
In10 0.00008 -0.05316 0.01161
In11 0.00002 -0.00002 -0.00007
In12 0.00014 0.00453 0.00258
In13 0.00008 -0.00354 -0.00829
In14 0.00003 -0.00362 0.00321
In15 -0.00007 -0.00016 0.00009
In16 -0.00017 -0.00127 0.00531

In9 moved by 0.00051 0.00049 0.01498
Si1 -0.00008 0.00268 -0.00240
Si2 0.00020 -0.00213 0.00127
Si3 -0.00004 0.00027 0.00058
Si4 0.00007 -0.00052 -0.00275
Si5 -0.00019 0.00105 -0.00153
Si6 0.00005 0.00038 0.00070
Si7 0.00017 0.00244 -0.00450
Si8 -0.00010 -0.00383 0.00246
Si9 0.00000 0.00163 0.00067
Si10 -0.00009 -0.00072 -0.00101
Si11 -0.00005 0.00115 0.00129
Si12 0.00010 0.00078 -0.00108
Si13 -0.00008 0.00109 0.00100
Si14 0.00009 -0.00239 0.00498
Si15 0.00006 0.00216 0.01046
Si16 0.00008 0.00060 0.00443
Si17 -0.00018 0.02093 0.03754
Si18 0.00058 -0.01390 0.01048
Si19 0.00010 0.00322 -0.00242
Si20 0.00000 -0.00138 0.00329
Si21 0.00012 0.00132 0.00323
Si22 -0.00004 -0.00166 -0.00079
Si23 -0.00010 -0.00106 0.00080
Si24 -0.00003 -0.00115 -0.00227
Ni1 -0.00013 -0.00047 0.00032
Ni2 0.00005 0.00053 0.00016
Ni3 0.00006 0.00046 -0.00046
Ni4 0.00004 -0.00132 0.00052
Ni5 0.00008 -0.00065 -0.00122
Ni6 0.00005 0.00011 0.00247
Ni7 -0.00017 -0.00044 0.00290
Ni8 0.00011 0.00113 -0.00137
Ni9 0.00014 0.00072 0.00065
Ni10 -0.00043 0.00062 0.00190
Ni11 -0.00009 -0.00063 0.00448
Ni12 0.00015 0.00016 0.00278
Ni13 -0.00012 -0.00129 0.00321
Ni14 -0.00013 -0.00726 0.03789
Ni15 -0.00012 -0.00139 -0.00036
Ni16 0.00042 0.00006 -0.00049
Ni17 0.00063 0.01120 0.01911
Ni18 -0.00002 -0.00728 0.01573
Ni19 -0.00009 -0.00106 0.00229
Ni20 -0.00006 0.00116 -0.00408
Ni21 -0.00004 -0.00041 0.00050
Ni22 -0.00008 0.00174 -0.00093
Ni23 -0.00011 -0.00107 -0.00501
Ni24 0.00005 0.00076 -0.00455
In1 -0.00016 -0.00114 0.00034
In2 0.00022 0.00085 -0.00068
In3 0.00006 -0.00036 0.00078
In4 -0.00002 0.00350 -0.00342
In5 -0.00005 0.00061 -0.00080
In6 -0.00005 -0.00201 0.00177
In7 0.00003 0.00113 0.00117
In8 0.00012 -0.00002 0.00027
In9 -0.00200 0.00346 -0.14373
In10 0.00099 -0.00849 0.00090
In11 0.00001 -0.00002 -0.00019
In12 0.00015 0.00446 0.00243
In13 0.00007 -0.00358 -0.00824
In14 0.00003 -0.00366 0.00303
In15 -0.00007 0.00005 0.00023
In16 -0.00017 -0.00112 0.00527

In9 moved by -0.00051 -0.00049 -0.01498
Si1 -0.00008 0.00270 -0.00253
Si2 0.00019 -0.00225 0.00137
Si3 -0.00003 0.00035 0.00057
Si4 0.00007 -0.00058 -0.00274
Si5 -0.00017 0.00103 -0.00157
Si6 0.00004 0.00027 0.00072
Si7 0.00017 0.00251 -0.00457
Si8 -0.00010 -0.00381 0.00242
Si9 0.00001 0.00167 0.00066
Si10 -0.00010 -0.00077 -0.00100
Si11 -0.00002 0.00116 0.00145
Si12 0.00009 0.00080 -0.00101
Si13 -0.00010 -0.00029 -0.00243
Si14 0.00006 -0.00259 -0.00110
Si15 -0.00009 -0.00115 -0.00647
Si16 0.00004 -0.00043 -0.00660
Si17 0.00005 -0.01921 -0.03641
Si18 -0.00062 0.01262 -0.00950
Si19 0.00008 0.00408 -0.00325
Si20 0.00000 -0.00079 0.00336
Si21 0.00013 0.00141 0.00304
Si22 -0.00003 -0.00137 -0.00036
Si23 -0.00010 -0.00097 0.00158
Si24 -0.00005 -0.00065 -0.00261
Ni1 -0.00013 -0.00052 0.00053
Ni2 0.00005 0.00059 0.00017
Ni3 0.00006 0.00043 -0.00038
Ni4 0.00004 -0.00128 0.00056
Ni5 0.00009 -0.00064 -0.00127
Ni6 0.00005 0.00014 0.00245
Ni7 -0.00017 -0.00058 0.00309
Ni8 0.00011 0.00114 -0.00131
Ni9 0.00012 0.00069 0.00065
Ni10 -0.00041 0.00073 0.00188
Ni11 -0.00009 -0.00064 0.00444
Ni12 0.00013 0.00010 0.00269
Ni13 -0.00012 0.00047 -0.00242
Ni14 0.00028 0.00913 -0.04014
Ni15 -0.00011 -0.00039 -0.00076
Ni16 0.00037 -0.00002 -0.00107
Ni17 -0.00068 -0.01173 -0.02316
Ni18 -0.00004 0.00780 -0.01289
Ni19 -0.00008 -0.00120 0.00103
Ni20 -0.00005 0.00048 -0.00343
Ni21 -0.00005 -0.00083 0.00064
Ni22 -0.00004 0.00076 0.00045
Ni23 -0.00011 -0.00146 -0.00509
Ni24 0.00007 0.00030 -0.00443
In1 -0.00016 -0.00120 0.00038
In2 0.00021 0.00093 -0.00076
In3 0.00005 -0.00024 0.00081
In4 -0.00004 0.00350 -0.00333
In5 -0.00006 0.00051 -0.00083
In6 -0.00005 -0.00192 0.00161
In7 0.00003 0.00106 0.00104
In8 0.00014 -0.00001 0.00013
In9 0.00194 -0.00594 0.14375
In10 -0.00078 0.01024 -0.00111
In11 0.00002 0.00012 0.00013
In12 0.00014 0.00449 0.00260
In13 0.00010 -0.00343 -0.00832
In14 0.00004 -0.00372 0.00316
In15 -0.00007 -0.00035 0.00002
In16 -0.00019 -0.00128 0.00544

In10 moved by 0.01500 0.00000 0.00000
Si1 -0.00009 0.00270 -0.00247
Si2 0.00021 -0.00218 0.00133
Si3 -0.00005 0.00032 0.00058
Si4 0.00008 -0.00055 -0.00275
Si5 -0.00017 0.00104 -0.00155
Si6 0.00006 0.00032 0.00070
Si7 0.00015 0.00247 -0.00455
Si8 -0.00010 -0.00383 0.00244
Si9 0.00000 0.00165 0.00067
Si10 -0.00010 -0.00074 -0.00101
Si11 -0.00002 0.00115 0.00137
Si12 0.00009 0.00079 -0.00105
Si13 0.00033 0.00040 -0.00071
Si14 0.00016 -0.00250 0.00202
Si15 0.00068 0.00055 0.00205
Si16 0.00239 0.00011 -0.00120
Si17 0.01721 -0.00002 -0.00008
Si18 -0.00249 -0.00082 0.00073
Si19 0.00002 0.00367 -0.00284
Si20 0.00055 -0.00108 0.00333
Si21 -0.00004 0.00137 0.00314
Si22 -0.00005 -0.00153 -0.00058
Si23 -0.00008 -0.00102 0.00120
Si24 0.00011 -0.00089 -0.00244
Ni1 -0.00012 -0.00049 0.00042
Ni2 0.00005 0.00056 0.00017
Ni3 0.00006 0.00045 -0.00042
Ni4 0.00004 -0.00130 0.00055
Ni5 0.00009 -0.00064 -0.00125
Ni6 0.00004 0.00013 0.00247
Ni7 -0.00016 -0.00051 0.00299
Ni8 0.00010 0.00114 -0.00135
Ni9 0.00013 0.00071 0.00065
Ni10 -0.00043 0.00067 0.00189
Ni11 -0.00009 -0.00063 0.00447
Ni12 0.00012 0.00013 0.00275
Ni13 -0.00584 -0.00041 0.00028
Ni14 0.00024 0.00060 0.00035
Ni15 0.00005 -0.00090 -0.00057
Ni16 -0.00045 0.00001 -0.00080
Ni17 0.00032 -0.00001 -0.00162
Ni18 0.01888 0.00086 0.00153
Ni19 -0.00004 -0.00113 0.00166
Ni20 -0.00006 0.00082 -0.00375
Ni21 0.00001 -0.00061 0.00058
Ni22 0.00057 0.00124 -0.00024
Ni23 -0.00035 -0.00127 -0.00506
Ni24 0.00011 0.00053 -0.00449
In1 -0.00015 -0.00117 0.00037
In2 0.00020 0.00089 -0.00072
In3 0.00001 -0.00031 0.00080
In4 -0.00001 0.00350 -0.00338
In5 -0.00005 0.00058 -0.00082
In6 -0.00009 -0.00198 0.00170
In7 0.00005 0.00111 0.00109
In8 0.00012 -0.00002 0.00020
In9 0.02541 -0.00021 -0.00081
In10 -0.05774 0.00030 -0.00079
In11 0.00001 0.00005 -0.00004
In12 0.00018 0.00447 0.00251
In13 0.00016 -0.00352 -0.00826
In14 0.00002 -0.00369 0.00310
In15 -0.00002 -0.00015 0.00013
In16 -0.00023 -0.00119 0.00535

In10 moved by -0.01500 0.00000 0.00000
Si1 -0.00007 0.00268 -0.00246
Si2 0.00018 -0.00219 0.00132
Si3 -0.00002 0.00031 0.00058
Si4 0.00006 -0.00054 -0.00274
Si5 -0.00019 0.00104 -0.00154
Si6 0.00004 0.00033 0.00071
Si7 0.00018 0.00247 -0.00453
Si8 -0.00011 -0.00382 0.00244
Si9 0.00001 0.00165 0.00066
Si10 -0.00009 -0.00075 -0.00101
Si11 -0.00005 0.00116 0.00137
Si12 0.00010 0.00079 -0.00104
Si13 -0.00051 0.00041 -0.00069
Si14 -0.00001 -0.00250 0.00200
Si15 -0.00071 0.00055 0.00204
Si16 -0.00226 0.00010 -0.00118
Si17 -0.01731 0.00002 -0.00009
Si18 0.00251 -0.00082 0.00073
Si19 0.00016 0.00367 -0.00284
Si20 -0.00055 -0.00109 0.00333
Si21 0.00029 0.00135 0.00314
Si22 -0.00003 -0.00152 -0.00058
Si23 -0.00011 -0.00101 0.00118
Si24 -0.00018 -0.00090 -0.00242
Ni1 -0.00014 -0.00049 0.00043
Ni2 0.00005 0.00056 0.00016
Ni3 0.00006 0.00045 -0.00042
Ni4 0.00004 -0.00130 0.00054
Ni5 0.00008 -0.00064 -0.00125
Ni6 0.00006 0.00012 0.00246
Ni7 -0.00018 -0.00050 0.00299
Ni8 0.00012 0.00113 -0.00133
Ni9 0.00013 0.00070 0.00065
Ni10 -0.00041 0.00067 0.00189
Ni11 -0.00010 -0.00062 0.00446
Ni12 0.00016 0.00013 0.00272
Ni13 0.00560 -0.00041 0.00029
Ni14 -0.00011 0.00059 0.00034
Ni15 -0.00028 -0.00089 -0.00056
Ni16 0.00123 0.00002 -0.00081
Ni17 -0.00029 0.00001 -0.00157
Ni18 -0.01894 0.00084 0.00145
Ni19 -0.00014 -0.00112 0.00167
Ni20 -0.00005 0.00082 -0.00377
Ni21 -0.00010 -0.00062 0.00058
Ni22 -0.00069 0.00124 -0.00022
Ni23 0.00013 -0.00126 -0.00505
Ni24 0.00000 0.00052 -0.00449
In1 -0.00017 -0.00116 0.00035
In2 0.00022 0.00087 -0.00072
In3 0.00009 -0.00029 0.00078
In4 -0.00004 0.00350 -0.00338
In5 -0.00007 0.00055 -0.00081
In6 -0.00002 -0.00196 0.00169
In7 0.00000 0.00110 0.00111
In8 0.00014 -0.00001 0.00020
In9 -0.02559 -0.00020 -0.00085
In10 0.05791 0.00029 -0.00071
In11 0.00003 0.00005 -0.00003
In12 0.00011 0.00447 0.00252
In13 0.00001 -0.00349 -0.00829
In14 0.00005 -0.00369 0.00310
In15 -0.00012 -0.00015 0.00012
In16 -0.00013 -0.00121 0.00535

In10 moved by 0.00000 0.01500 -0.00001
Si1 -0.00008 0.00268 -0.00244
Si2 0.00019 -0.00217 0.00128
Si3 -0.00004 0.00030 0.00055
Si4 0.00007 -0.00054 -0.00274
Si5 -0.00018 0.00105 -0.00155
Si6 0.00005 0.00033 0.00068
Si7 0.00017 0.00244 -0.00455
Si8 -0.00011 -0.00383 0.00242
Si9 0.00001 0.00164 0.00063
Si10 -0.00009 -0.00072 -0.00103
Si11 -0.00004 0.00120 0.00138
Si12 0.00010 0.00081 -0.00106
Si13 -0.00009 -0.00098 -0.00105
Si14 0.00008 -0.00107 0.00327
Si15 -0.00002 0.00031 0.00087
Si16 0.00006 0.00631 0.00031
Si17 -0.00006 0.01350 -0.01275
Si18 0.00001 0.00455 0.01757
Si19 0.00009 0.00325 -0.00263
Si20 0.00000 -0.00081 0.00372
Si21 0.00013 0.00165 0.00297
Si22 -0.00004 -0.00160 -0.00058
Si23 -0.00010 -0.00098 0.00121
Si24 -0.00005 -0.00101 -0.00266
Ni1 -0.00013 -0.00046 0.00039
Ni2 0.00005 0.00052 0.00018
Ni3 0.00006 0.00045 -0.00042
Ni4 0.00004 -0.00129 0.00054
Ni5 0.00009 -0.00063 -0.00122
Ni6 0.00004 0.00011 0.00246
Ni7 -0.00017 -0.00049 0.00299
Ni8 0.00011 0.00110 -0.00134
Ni9 0.00013 0.00072 0.00069
Ni10 -0.00042 0.00066 0.00190
Ni11 -0.00009 -0.00062 0.00450
Ni12 0.00014 0.00012 0.00274
Ni13 -0.00011 0.00089 -0.00483
Ni14 0.00006 0.00027 -0.00198
Ni15 -0.00012 -0.00059 -0.00104
Ni16 0.00039 -0.00009 0.00088
Ni17 0.00002 0.00178 -0.00284
Ni18 -0.00002 0.00137 0.00698
Ni19 -0.00009 -0.00092 0.00146
Ni20 -0.00006 0.00071 -0.00336
Ni21 -0.00004 -0.00074 0.00000
Ni22 -0.00006 0.00122 -0.00113
Ni23 -0.00011 -0.00141 -0.00486
Ni24 0.00006 0.00051 -0.00442
In1 -0.00017 -0.00114 0.00036
In2 0.00022 0.00085 -0.00069
In3 0.00005 -0.00033 0.00083
In4 -0.00002 0.00353 -0.00352
In5 -0.00006 0.00059 -0.00081
In6 -0.00005 -0.00204 0.00168
In7 0.00002 0.00115 0.00108
In8 0.00013 -0.00006 0.00023
In9 -0.00008 0.05338 -0.01211
In10 0.00008 -0.08147 0.00804
In11 0.00002 0.00004 -0.00007
In12 0.00014 0.00453 0.00255
In13 0.00008 -0.00370 -0.00829
In14 0.00003 -0.00364 0.00312
In15 -0.00007 -0.00005 0.00012
In16 -0.00017 -0.00112 0.00537

In10 moved by 0.00000 -0.01500 0.00001
Si1 -0.00008 0.00270 -0.00248
Si2 0.00020 -0.00220 0.00137
Si3 -0.00003 0.00032 0.00061
Si4 0.00007 -0.00056 -0.00275
Si5 -0.00017 0.00102 -0.00154
Si6 0.00004 0.00032 0.00073
Si7 0.00016 0.00250 -0.00453
Si8 -0.00010 -0.00382 0.00246
Si9 0.00000 0.00167 0.00070
Si10 -0.00009 -0.00077 -0.00098
Si11 -0.00003 0.00111 0.00137
Si12 0.00009 0.00077 -0.00103
Si13 -0.00008 0.00181 -0.00035
Si14 0.00007 -0.00391 0.00073
Si15 -0.00001 0.00080 0.00323
Si16 0.00006 -0.00618 -0.00252
Si17 -0.00004 -0.01304 0.01217
Si18 0.00001 -0.00614 -0.01679
Si19 0.00009 0.00408 -0.00304
Si20 0.00000 -0.00137 0.00294
Si21 0.00012 0.00107 0.00330
Si22 -0.00004 -0.00145 -0.00059
Si23 -0.00009 -0.00105 0.00117
Si24 -0.00002 -0.00079 -0.00221
Ni1 -0.00013 -0.00052 0.00045
Ni2 0.00005 0.00061 0.00015
Ni3 0.00007 0.00045 -0.00041
Ni4 0.00003 -0.00131 0.00055
Ni5 0.00008 -0.00066 -0.00127
Ni6 0.00005 0.00014 0.00246
Ni7 -0.00017 -0.00053 0.00300
Ni8 0.00011 0.00117 -0.00134
Ni9 0.00013 0.00070 0.00062
Ni10 -0.00042 0.00069 0.00188
Ni11 -0.00010 -0.00064 0.00442
Ni12 0.00014 0.00014 0.00273
Ni13 -0.00013 -0.00162 0.00532
Ni14 0.00007 0.00091 0.00272
Ni15 -0.00012 -0.00119 -0.00011
Ni16 0.00039 0.00012 -0.00251
Ni17 0.00002 -0.00182 -0.00067
Ni18 -0.00004 -0.00043 -0.00492
Ni19 -0.00009 -0.00133 0.00187
Ni20 -0.00005 0.00092 -0.00414
Ni21 -0.00005 -0.00048 0.00116
Ni22 -0.00006 0.00126 0.00066
Ni23 -0.00011 -0.00112 -0.00525
Ni24 0.00006 0.00054 -0.00455
In1 -0.00016 -0.00119 0.00035
In2 0.00021 0.00092 -0.00074
In3 0.00005 -0.00026 0.00075
In4 -0.00003 0.00346 -0.00323
In5 -0.00006 0.00054 -0.00082
In6 -0.00006 -0.00190 0.00170
In7 0.00002 0.00105 0.00113
In8 0.00014 0.00003 0.00017
In9 -0.00009 -0.05414 0.01015
In10 0.00010 0.08267 -0.00701
In11 0.00002 0.00007 0.00001
In12 0.00015 0.00441 0.00248
In13 0.00009 -0.00331 -0.00828
In14 0.00004 -0.00373 0.00308
In15 -0.00008 -0.00025 0.00013
In16 -0.00019 -0.00128 0.00534

In10 moved by 0.00051 0.00049 0.01498
Si1 -0.00007 0.00271 -0.00251
Si2 0.00020 -0.00220 0.00141
Si3 -0.00004 0.00032 0.00060
Si4 0.00007 -0.00057 -0.00276
Si5 -0.00018 0.00108 -0.00156
Si6 0.00005 0.00033 0.00070
Si7 0.00017 0.00246 -0.00454
Si8 -0.00010 -0.00386 0.00245
Si9 0.00001 0.00169 0.00064
Si10 -0.00010 -0.00075 -0.00104
Si11 -0.00002 0.00120 0.00135
Si12 0.00009 0.00076 -0.00109
Si13 -0.00007 0.00060 0.00254
Si14 0.00008 -0.00196 0.00363
Si15 0.00001 0.00109 0.00744
Si16 0.00014 0.00165 0.00744
Si17 0.00058 -0.01307 0.00962
Si18 -0.00008 0.01877 0.03692
Si19 0.00009 0.00351 -0.00285
Si20 0.00001 -0.00170 0.00360
Si21 0.00012 0.00140 0.00297
Si22 -0.00004 -0.00154 -0.00051
Si23 -0.00009 -0.00129 0.00128
Si24 -0.00004 -0.00105 -0.00266
Ni1 -0.00013 -0.00051 0.00054
Ni2 0.00005 0.00060 0.00010
Ni3 0.00007 0.00043 -0.00042
Ni4 0.00003 -0.00129 0.00057
Ni5 0.00008 -0.00065 -0.00122
Ni6 0.00005 0.00013 0.00245
Ni7 -0.00017 -0.00055 0.00307
Ni8 0.00011 0.00118 -0.00134
Ni9 0.00013 0.00067 0.00061
Ni10 -0.00042 0.00069 0.00190
Ni11 -0.00010 -0.00062 0.00456
Ni12 0.00014 0.00015 0.00281
Ni13 -0.00034 -0.00882 0.04075
Ni14 0.00007 -0.00023 0.00315
Ni15 -0.00012 -0.00079 -0.00076
Ni16 0.00036 0.00053 -0.00150
Ni17 0.00002 -0.00734 0.01237
Ni18 0.00068 0.01214 0.02240
Ni19 -0.00009 -0.00093 0.00134
Ni20 -0.00006 0.00103 -0.00319
Ni21 -0.00005 -0.00110 0.00066
Ni22 -0.00003 0.00124 0.00001
Ni23 -0.00012 -0.00116 -0.00513
Ni24 0.00006 0.00077 -0.00443
In1 -0.00016 -0.00118 0.00036
In2 0.00021 0.00090 -0.00075
In3 0.00005 -0.00023 0.00082
In4 -0.00003 0.00355 -0.00341
In5 -0.00006 0.00052 -0.00078
In6 -0.00005 -0.00189 0.00161
In7 0.00002 0.00109 0.00112
In8 0.00013 0.00000 0.00016
In9 0.00078 -0.01006 0.00059
In10 -0.00196 0.00620 -0.14485
In11 0.00002 -0.00001 0.00006
In12 0.00015 0.00448 0.00235
In13 0.00010 -0.00353 -0.00826
In14 0.00004 -0.00362 0.00302
In15 -0.00008 -0.00023 0.00010
In16 -0.00019 -0.00110 0.00548

In10 moved by -0.00051 -0.00049 -0.01498
Si1 -0.00008 0.00267 -0.00241
Si2 0.00019 -0.00217 0.00124
Si3 -0.00003 0.00031 0.00055
Si4 0.00007 -0.00053 -0.00272
Si5 -0.00018 0.00100 -0.00153
Si6 0.00005 0.00032 0.00071
Si7 0.00016 0.00248 -0.00453
Si8 -0.00010 -0.00379 0.00243
Si9 0.00001 0.00161 0.00068
Si10 -0.00009 -0.00074 -0.00097
Si11 -0.00005 0.00112 0.00140
Si12 0.00010 0.00082 -0.00100
Si13 -0.00010 0.00020 -0.00386
Si14 0.00007 -0.00302 0.00038
Si15 -0.00004 0.00001 -0.00340
Si16 -0.00002 -0.00139 -0.00956
Si17 -0.00063 0.01313 -0.01036
Si18 0.00011 -0.02173 -0.03783
Si19 0.00010 0.00383 -0.00282
Si20 -0.00001 -0.00045 0.00307
Si21 0.00013 0.00131 0.00331
Si22 -0.00003 -0.00152 -0.00065
Si23 -0.00010 -0.00073 0.00111
Si24 -0.00004 -0.00075 -0.00221
Ni1 -0.00013 -0.00047 0.00031
Ni2 0.00005 0.00052 0.00023
Ni3 0.00006 0.00047 -0.00041
Ni4 0.00004 -0.00131 0.00051
Ni5 0.00009 -0.00063 -0.00127
Ni6 0.00005 0.00012 0.00247
Ni7 -0.00017 -0.00046 0.00291
Ni8 0.00011 0.00109 -0.00133
Ni9 0.00013 0.00074 0.00069
Ni10 -0.00042 0.00066 0.00189
Ni11 -0.00009 -0.00064 0.00437
Ni12 0.00015 0.00011 0.00266
Ni13 0.00008 0.00729 -0.03704
Ni14 0.00006 0.00141 -0.00248
Ni15 -0.00012 -0.00098 -0.00035
Ni16 0.00041 -0.00051 -0.00009
Ni17 0.00002 0.00792 -0.01681
Ni18 -0.00065 -0.01052 -0.01993
Ni19 -0.00009 -0.00132 0.00198
Ni20 -0.00006 0.00061 -0.00432
Ni21 -0.00004 -0.00012 0.00048
Ni22 -0.00009 0.00125 -0.00051
Ni23 -0.00010 -0.00137 -0.00498
Ni24 0.00005 0.00028 -0.00455
In1 -0.00017 -0.00115 0.00035
In2 0.00022 0.00087 -0.00068
In3 0.00005 -0.00036 0.00077
In4 -0.00002 0.00345 -0.00335
In5 -0.00006 0.00061 -0.00086
In6 -0.00006 -0.00204 0.00177
In7 0.00003 0.00111 0.00109
In8 0.00013 -0.00002 0.00024
In9 -0.00099 0.00873 -0.00143
In10 0.00202 -0.00327 0.14382
In11 0.00002 0.00012 -0.00012
In12 0.00014 0.00447 0.00268
In13 0.00007 -0.00348 -0.00831
In14 0.00003 -0.00375 0.00318
In15 -0.00007 -0.00008 0.00015
In16 -0.00018 -0.00130 0.00523

In11 moved by 0.01500 0.00000 0.00000
Si1 -0.00012 0.00269 -0.00246
Si2 0.00021 -0.00219 0.00132
Si3 -0.00003 0.00031 0.00057
Si4 0.00010 -0.00055 -0.00274
Si5 -0.00020 0.00104 -0.00154
Si6 0.00006 0.00032 0.00071
Si7 0.00017 0.00247 -0.00454
Si8 -0.00021 -0.00382 0.00244
Si9 -0.00002 0.00164 0.00068
Si10 -0.00010 -0.00074 -0.00100
Si11 -0.00003 0.00115 0.00137
Si12 -0.00030 0.00078 -0.00105
Si13 -0.00008 0.00041 -0.00070
Si14 0.00004 -0.00250 0.00198
Si15 0.00001 0.00055 0.00206
Si16 0.00006 0.00009 -0.00113
Si17 -0.00004 0.00025 -0.00048
Si18 -0.00001 -0.00087 0.00059
Si19 -0.00001 0.00366 -0.00285
Si20 0.00001 -0.00109 0.00334
Si21 0.00013 0.00136 0.00314
Si22 -0.00007 -0.00152 -0.00059
Si23 -0.00048 -0.00101 0.00118
Si24 -0.00003 -0.00090 -0.00243
Ni1 -0.00011 -0.00049 0.00042
Ni2 0.00004 0.00056 0.00016
Ni3 0.00006 0.00045 -0.00041
Ni4 -0.00002 -0.00130 0.00054
Ni5 0.00008 -0.00064 -0.00124
Ni6 0.00004 0.00013 0.00246
Ni7 -0.00016 -0.00051 0.00299
Ni8 0.00011 0.00114 -0.00135
Ni9 0.00012 0.00071 0.00065
Ni10 -0.00041 0.00067 0.00189
Ni11 0.00025 -0.00063 0.00445
Ni12 0.00014 0.00013 0.00273
Ni13 -0.00012 -0.00043 0.00033
Ni14 0.00009 0.00059 0.00040
Ni15 -0.00013 -0.00089 -0.00057
Ni16 0.00040 0.00002 -0.00081
Ni17 0.00001 0.00001 -0.00164
Ni18 -0.00003 0.00054 0.00085
Ni19 -0.00008 -0.00112 0.00168
Ni20 -0.00006 0.00082 -0.00376
Ni21 -0.00006 -0.00061 0.00058
Ni22 -0.00011 0.00124 -0.00021
Ni23 -0.00011 -0.00126 -0.00506
Ni24 0.00040 0.00052 -0.00447
In1 -0.00017 -0.00117 0.00036
In2 0.00022 0.00089 -0.00072
In3 0.00026 -0.00031 0.00078
In4 0.01336 0.00376 -0.00366
In5 0.00015 0.00056 -0.00080
In6 -0.00005 -0.00197 0.00170
In7 0.00002 0.00110 0.00111
In8 0.00021 -0.00002 0.00024
In9 -0.00009 -0.00061 -0.00056
In10 0.00007 0.00083 0.00003
In11 -0.02683 0.00009 -0.00010
In12 0.00014 0.00448 0.00252
In13 0.00008 -0.00351 -0.00828
In14 0.01342 -0.00399 0.00343
In15 0.00001 -0.00012 0.00009
In16 -0.00018 -0.00120 0.00535

In11 moved by -0.01500 0.00000 0.00000
Si1 -0.00004 0.00269 -0.00246
Si2 0.00018 -0.00219 0.00133
Si3 -0.00004 0.00031 0.00058
Si4 0.00004 -0.00055 -0.00274
Si5 -0.00016 0.00103 -0.00155
Si6 0.00003 0.00033 0.00070
Si7 0.00016 0.00247 -0.00454
Si8 0.00001 -0.00381 0.00245
Si9 0.00004 0.00165 0.00068
Si10 -0.00009 -0.00075 -0.00101
Si11 -0.00004 0.00116 0.00138
Si12 0.00049 0.00077 -0.00105
Si13 -0.00010 0.00041 -0.00071
Si14 0.00011 -0.00250 0.00199
Si15 -0.00005 0.00055 0.00206
Si16 0.00006 0.00009 -0.00112
Si17 -0.00006 0.00025 -0.00048
Si18 0.00002 -0.00087 0.00059
Si19 0.00020 0.00366 -0.00284
Si20 -0.00001 -0.00109 0.00333
Si21 0.00013 0.00136 0.00314
Si22 0.00000 -0.00152 -0.00059
Si23 0.00029 -0.00100 0.00120
Si24 -0.00004 -0.00090 -0.00243
Ni1 -0.00015 -0.00049 0.00043
Ni2 0.00006 0.00056 0.00017
Ni3 0.00006 0.00044 -0.00042
Ni4 0.00009 -0.00130 0.00054
Ni5 0.00009 -0.00064 -0.00125
Ni6 0.00006 0.00013 0.00246
Ni7 -0.00018 -0.00050 0.00300
Ni8 0.00011 0.00113 -0.00136
Ni9 0.00014 0.00070 0.00065
Ni10 -0.00043 0.00068 0.00189
Ni11 -0.00044 -0.00063 0.00445
Ni12 0.00014 0.00013 0.00274
Ni13 -0.00012 -0.00043 0.00032
Ni14 0.00004 0.00060 0.00040
Ni15 -0.00011 -0.00090 -0.00057
Ni16 0.00038 0.00001 -0.00081
Ni17 0.00003 0.00001 -0.00165
Ni18 -0.00003 0.00053 0.00086
Ni19 -0.00010 -0.00113 0.00168
Ni20 -0.00006 0.00082 -0.00375
Ni21 -0.00003 -0.00061 0.00058
Ni22 -0.00001 0.00125 -0.00022
Ni23 -0.00011 -0.00127 -0.00506
Ni24 -0.00028 0.00052 -0.00448
In1 -0.00015 -0.00117 0.00036
In2 0.00021 0.00089 -0.00072
In3 -0.00015 -0.00030 0.00077
In4 -0.01341 0.00381 -0.00373
In5 -0.00027 0.00058 -0.00080
In6 -0.00006 -0.00196 0.00169
In7 0.00003 0.00110 0.00110
In8 0.00005 -0.00004 0.00024
In9 -0.00009 -0.00062 -0.00055
In10 0.00010 0.00083 0.00003
In11 0.02686 0.00001 0.00003
In12 0.00015 0.00446 0.00251
In13 0.00009 -0.00351 -0.00827
In14 -0.01334 -0.00395 0.00340
In15 -0.00016 -0.00015 0.00008
In16 -0.00018 -0.00120 0.00536

In11 moved by 0.00000 0.01500 -0.00001
Si1 -0.00008 0.00265 -0.00247
Si2 0.00019 -0.00221 0.00129
Si3 -0.00003 0.00031 0.00058
Si4 0.00007 -0.00048 -0.00277
Si5 -0.00017 0.00102 -0.00172
Si6 0.00004 0.00032 0.00080
Si7 0.00017 0.00245 -0.00450
Si8 -0.00010 -0.00400 0.00259
Si9 0.00001 0.00152 0.00036
Si10 -0.00010 -0.00076 -0.00096
Si11 -0.00005 0.00114 0.00140
Si12 0.00011 0.00131 0.00029
Si13 -0.00008 0.00043 -0.00075
Si14 0.00007 -0.00254 0.00201
Si15 -0.00002 0.00062 0.00204
Si16 0.00006 0.00006 -0.00106
Si17 -0.00005 0.00027 -0.00046
Si18 0.00001 -0.00089 0.00039
Si19 0.00009 0.00349 -0.00273
Si20 0.00000 -0.00115 0.00338
Si21 0.00012 0.00138 0.00321
Si22 -0.00003 -0.00166 -0.00092
Si23 -0.00009 -0.00048 0.00253
Si24 -0.00004 -0.00091 -0.00242
Ni1 -0.00013 -0.00054 0.00052
Ni2 0.00005 0.00055 0.00027
Ni3 0.00006 0.00061 -0.00032
Ni4 0.00004 -0.00131 0.00061
Ni5 0.00009 -0.00060 -0.00132
Ni6 0.00005 -0.00001 0.00236
Ni7 -0.00017 -0.00046 0.00287
Ni8 0.00011 0.00108 -0.00220
Ni9 0.00013 0.00071 0.00068
Ni10 -0.00043 0.00068 0.00182
Ni11 -0.00010 -0.00106 0.00450
Ni12 0.00014 0.00011 0.00269
Ni13 -0.00012 -0.00045 0.00042
Ni14 0.00007 0.00055 0.00046
Ni15 -0.00011 -0.00089 -0.00054
Ni16 0.00038 0.00001 -0.00086
Ni17 0.00002 -0.00012 -0.00172
Ni18 -0.00003 0.00055 0.00081
Ni19 -0.00010 -0.00118 0.00090
Ni20 -0.00005 0.00085 -0.00392
Ni21 -0.00005 -0.00047 0.00070
Ni22 -0.00005 0.00125 -0.00014
Ni23 -0.00011 -0.00126 -0.00507
Ni24 0.00006 0.00010 -0.00449
In1 -0.00016 -0.00117 0.00032
In2 0.00022 0.00094 -0.00083
In3 0.00005 -0.00063 -0.00061
In4 -0.00005 0.02554 -0.01834
In5 -0.00006 0.00022 -0.00223
In6 -0.00006 -0.00196 0.00172
In7 0.00004 0.00108 0.00113
In8 0.00014 -0.00046 0.00160
In9 -0.00009 -0.00055 -0.00063
In10 0.00009 0.00082 -0.00002
In11 0.00004 -0.04163 0.02875
In12 0.00014 0.00445 0.00251
In13 0.00009 -0.00355 -0.00824
In14 0.00002 0.01810 -0.01122
In15 -0.00007 -0.00064 0.00159
In16 -0.00019 -0.00117 0.00534

In11 moved by 0.00000 -0.01500 0.00001
Si1 -0.00008 0.00272 -0.00245
Si2 0.00019 -0.00217 0.00135
Si3 -0.00004 0.00032 0.00057
Si4 0.00008 -0.00062 -0.00271
Si5 -0.00018 0.00106 -0.00137
Si6 0.00005 0.00032 0.00061
Si7 0.00016 0.00249 -0.00457
Si8 -0.00010 -0.00363 0.00230
Si9 0.00000 0.00177 0.00099
Si10 -0.00009 -0.00073 -0.00105
Si11 -0.00002 0.00117 0.00134
Si12 0.00008 0.00024 -0.00239
Si13 -0.00009 0.00039 -0.00065
Si14 0.00008 -0.00246 0.00195
Si15 -0.00001 0.00048 0.00208
Si16 0.00006 0.00011 -0.00118
Si17 -0.00005 0.00024 -0.00049
Si18 0.00000 -0.00085 0.00079
Si19 0.00009 0.00383 -0.00296
Si20 -0.00001 -0.00103 0.00328
Si21 0.00013 0.00135 0.00307
Si22 -0.00005 -0.00138 -0.00025
Si23 -0.00010 -0.00153 -0.00013
Si24 -0.00003 -0.00088 -0.00245
Ni1 -0.00013 -0.00043 0.00032
Ni2 0.00005 0.00057 0.00007
Ni3 0.00006 0.00030 -0.00052
Ni4 0.00004 -0.00130 0.00046
Ni5 0.00008 -0.00068 -0.00118
Ni6 0.00005 0.00026 0.00256
Ni7 -0.00017 -0.00055 0.00311
Ni8 0.00011 0.00119 -0.00050
Ni9 0.00013 0.00070 0.00062
Ni10 -0.00041 0.00067 0.00197
Ni11 -0.00009 -0.00021 0.00443
Ni12 0.00014 0.00014 0.00278
Ni13 -0.00012 -0.00040 0.00023
Ni14 0.00006 0.00064 0.00035
Ni15 -0.00012 -0.00090 -0.00060
Ni16 0.00040 0.00002 -0.00076
Ni17 0.00002 0.00016 -0.00158
Ni18 -0.00003 0.00052 0.00091
Ni19 -0.00008 -0.00107 0.00245
Ni20 -0.00006 0.00078 -0.00359
Ni21 -0.00004 -0.00076 0.00047
Ni22 -0.00007 0.00124 -0.00029
Ni23 -0.00010 -0.00127 -0.00505
Ni24 0.00006 0.00096 -0.00448
In1 -0.00016 -0.00116 0.00040
In2 0.00021 0.00083 -0.00060
In3 0.00005 0.00003 0.00218
In4 0.00000 -0.01835 0.01100
In5 -0.00005 0.00092 0.00060
In6 -0.00005 -0.00198 0.00167
In7 0.00001 0.00112 0.00109
In8 0.00012 0.00045 -0.00122
In9 -0.00009 -0.00069 -0.00049
In10 0.00008 0.00084 0.00010
In11 -0.00001 0.04172 -0.02882
In12 0.00015 0.00450 0.00252
In13 0.00008 -0.00347 -0.00831
In14 0.00005 -0.02565 0.01800
In15 -0.00008 0.00031 -0.00132
In16 -0.00017 -0.00123 0.00537

In11 moved by 0.00051 0.00049 0.01498
Si1 -0.00008 0.00256 -0.00260
Si2 0.00019 -0.00224 0.00142
Si3 -0.00003 0.00034 0.00058
Si4 0.00007 -0.00064 -0.00270
Si5 -0.00018 0.00105 -0.00181
Si6 0.00005 0.00041 0.00087
Si7 0.00017 0.00249 -0.00455
Si8 -0.00011 -0.00393 0.00320
Si9 0.00001 0.00179 0.00036
Si10 -0.00010 -0.00076 -0.00100
Si11 -0.00003 0.00116 0.00139
Si12 0.00008 0.00085 -0.00011
Si13 -0.00009 0.00037 -0.00064
Si14 0.00007 -0.00264 0.00189
Si15 -0.00001 0.00048 0.00210
Si16 0.00006 0.00011 -0.00113
Si17 -0.00005 0.00033 -0.00034
Si18 0.00000 -0.00085 0.00037
Si19 0.00009 0.00356 -0.00210
Si20 0.00000 -0.00107 0.00336
Si21 0.00013 0.00135 0.00314
Si22 -0.00004 -0.00137 -0.00090
Si23 -0.00011 -0.00098 0.00210
Si24 -0.00004 -0.00087 -0.00240
Ni1 -0.00012 -0.00063 0.00060
Ni2 0.00005 0.00055 0.00011
Ni3 0.00006 0.00061 -0.00051
Ni4 0.00004 -0.00133 0.00005
Ni5 0.00009 -0.00060 -0.00142
Ni6 0.00005 0.00002 0.00240
Ni7 -0.00017 -0.00053 0.00296
Ni8 0.00011 0.00049 -0.00316
Ni9 0.00013 0.00075 0.00063
Ni10 -0.00042 0.00065 0.00184
Ni11 -0.00008 -0.00087 0.00438
Ni12 0.00014 0.00012 0.00272
Ni13 -0.00011 -0.00042 0.00032
Ni14 0.00007 0.00047 0.00055
Ni15 -0.00011 -0.00085 -0.00060
Ni16 0.00039 -0.00002 -0.00085
Ni17 0.00002 -0.00010 -0.00171
Ni18 -0.00003 0.00058 0.00071
Ni19 -0.00008 -0.00182 -0.00012
Ni20 -0.00006 0.00081 -0.00380
Ni21 -0.00005 -0.00045 0.00049
Ni22 -0.00006 0.00120 -0.00072
Ni23 -0.00010 -0.00126 -0.00506
Ni24 0.00007 0.00030 -0.00459
In1 -0.00016 -0.00122 0.00049
In2 0.00022 0.00094 -0.00091
In3 0.00006 -0.00108 0.00173
In4 0.00043 -0.00802 0.00329
In5 -0.00005 -0.00022 0.00008
In6 -0.00005 -0.00198 0.00170
In7 0.00003 0.00112 0.00109
In8 0.00014 -0.00031 0.00611
In9 -0.00008 -0.00058 -0.00071
In10 0.00008 0.00079 0.00013
In11 -0.00095 0.02743 -0.02443
In12 0.00014 0.00448 0.00250
In13 0.00008 -0.00350 -0.00826
In14 0.00053 -0.01551 0.00973
In15 -0.00006 -0.00033 0.00639
In16 -0.00018 -0.00121 0.00537

In11 moved by -0.00051 -0.00049 -0.01498
Si1 -0.00007 0.00282 -0.00233
Si2 0.00020 -0.00214 0.00123
Si3 -0.00004 0.00028 0.00058
Si4 0.00007 -0.00046 -0.00279
Si5 -0.00018 0.00102 -0.00128
Si6 0.00005 0.00024 0.00054
Si7 0.00017 0.00245 -0.00453
Si8 -0.00009 -0.00371 0.00165
Si9 0.00001 0.00150 0.00097
Si10 -0.00009 -0.00073 -0.00101
Si11 -0.00004 0.00115 0.00135
Si12 0.00011 0.00072 -0.00196
Si13 -0.00009 0.00046 -0.00076
Si14 0.00008 -0.00237 0.00208
Si15 -0.00002 0.00062 0.00202
Si16 0.00006 0.00006 -0.00111
Si17 -0.00005 0.00017 -0.00061
Si18 0.00001 -0.00088 0.00082
Si19 0.00010 0.00377 -0.00356
Si20 0.00000 -0.00111 0.00330
Si21 0.00013 0.00138 0.00314
Si22 -0.00004 -0.00167 -0.00026
Si23 -0.00008 -0.00105 0.00027
Si24 -0.00003 -0.00092 -0.00246
Ni1 -0.00014 -0.00036 0.00024
Ni2 0.00005 0.00056 0.00022
Ni3 0.00007 0.00030 -0.00031
Ni4 0.00004 -0.00127 0.00105
Ni5 0.00008 -0.00068 -0.00106
Ni6 0.00005 0.00023 0.00252
Ni7 -0.00017 -0.00048 0.00303
Ni8 0.00011 0.00180 0.00047
Ni9 0.00013 0.00066 0.00067
Ni10 -0.00042 0.00070 0.00194
Ni11 -0.00010 -0.00040 0.00457
Ni12 0.00014 0.00014 0.00275
Ni13 -0.00013 -0.00043 0.00034
Ni14 0.00006 0.00073 0.00025
Ni15 -0.00012 -0.00093 -0.00054
Ni16 0.00039 0.00005 -0.00077
Ni17 0.00002 0.00013 -0.00159
Ni18 -0.00003 0.00049 0.00100
Ni19 -0.00009 -0.00045 0.00346
Ni20 -0.00006 0.00083 -0.00371
Ni21 -0.00004 -0.00079 0.00067
Ni22 -0.00006 0.00129 0.00027
Ni23 -0.00011 -0.00126 -0.00506
Ni24 0.00005 0.00076 -0.00440
In1 -0.00016 -0.00111 0.00022
In2 0.00021 0.00083 -0.00053
In3 0.00005 0.00046 -0.00007
In4 -0.00052 0.01531 -0.01000
In5 -0.00007 0.00137 -0.00179
In6 -0.00006 -0.00196 0.00169
In7 0.00002 0.00108 0.00112
In8 0.00013 0.00017 -0.00609
In9 -0.00009 -0.00065 -0.00040
In10 0.00009 0.00087 -0.00005
In11 0.00099 -0.02732 0.02437
In12 0.00015 0.00447 0.00253
In13 0.00008 -0.00352 -0.00829
In14 -0.00042 0.00784 -0.00357
In15 -0.00008 0.00013 -0.00575
In16 -0.00019 -0.00119 0.00534

In12 moved by 0.01500 0.00000 0.00000
Si1 -0.00007 0.00269 -0.00246
Si2 0.00016 -0.00220 0.00133
Si3 -0.00004 0.00032 0.00057
Si4 0.00007 -0.00055 -0.00275
Si5 -0.00017 0.00104 -0.00155
Si6 0.00005 0.00033 0.00072
Si7 0.00011 0.00248 -0.00454
Si8 -0.00011 -0.00383 0.00244
Si9 0.00001 0.00165 0.00067
Si10 -0.00016 -0.00075 -0.00101
Si11 0.00042 0.00116 0.00135
Si12 0.00008 0.00078 -0.00104
Si13 -0.00007 0.00041 -0.00071
Si14 0.00008 -0.00249 0.00199
Si15 -0.00003 0.00054 0.00206
Si16 0.00006 0.00009 -0.00112
Si17 -0.00007 0.00026 -0.00049
Si18 0.00002 -0.00086 0.00059
Si19 0.00010 0.00366 -0.00284
Si20 0.00008 -0.00108 0.00333
Si21 -0.00006 0.00136 0.00313
Si22 -0.00004 -0.00152 -0.00057
Si23 -0.00008 -0.00101 0.00119
Si24 -0.00013 -0.00090 -0.00244
Ni1 -0.00012 -0.00049 0.00043
Ni2 0.00005 0.00056 0.00016
Ni3 0.00006 0.00045 -0.00042
Ni4 0.00003 -0.00130 0.00054
Ni5 0.00010 -0.00064 -0.00124
Ni6 0.00004 0.00013 0.00246
Ni7 -0.00021 -0.00050 0.00299
Ni8 0.00011 0.00114 -0.00135
Ni9 0.00031 0.00070 0.00065
Ni10 -0.00054 0.00067 0.00190
Ni11 -0.00009 -0.00063 0.00446
Ni12 -0.00016 0.00012 0.00274
Ni13 -0.00011 -0.00042 0.00033
Ni14 0.00005 0.00060 0.00040
Ni15 -0.00030 -0.00089 -0.00057
Ni16 0.00039 0.00001 -0.00080
Ni17 0.00003 0.00002 -0.00165
Ni18 -0.00008 0.00053 0.00086
Ni19 -0.00008 -0.00112 0.00166
Ni20 -0.00035 0.00081 -0.00375
Ni21 -0.00005 -0.00062 0.00058
Ni22 -0.00005 0.00125 -0.00023
Ni23 -0.00060 -0.00126 -0.00505
Ni24 0.00006 0.00053 -0.00448
In1 -0.00016 -0.00117 0.00035
In2 0.00019 0.00089 -0.00073
In3 0.00005 -0.00030 0.00079
In4 -0.00003 0.00350 -0.00339
In5 -0.00005 0.00057 -0.00082
In6 -0.00279 -0.00196 0.00167
In7 0.00326 0.00110 0.00112
In8 0.00013 -0.00001 0.00019
In9 -0.00011 -0.00061 -0.00055
In10 0.00013 0.00083 0.00004
In11 0.00001 0.00005 -0.00003
In12 -0.01278 0.00427 0.00289
In13 -0.00229 -0.00350 -0.00825
In14 0.00004 -0.00369 0.00311
In15 -0.00007 -0.00015 0.00014
In16 0.01577 -0.00102 0.00497

In12 moved by -0.01500 0.00000 0.00000
Si1 -0.00008 0.00269 -0.00246
Si2 0.00023 -0.00218 0.00132
Si3 -0.00003 0.00031 0.00058
Si4 0.00007 -0.00054 -0.00274
Si5 -0.00019 0.00103 -0.00155
Si6 0.00004 0.00033 0.00070
Si7 0.00022 0.00247 -0.00454
Si8 -0.00010 -0.00382 0.00244
Si9 0.00000 0.00165 0.00065
Si10 -0.00003 -0.00074 -0.00101
Si11 -0.00049 0.00116 0.00136
Si12 0.00011 0.00080 -0.00105
Si13 -0.00011 0.00042 -0.00070
Si14 0.00007 -0.00251 0.00198
Si15 0.00000 0.00056 0.00206
Si16 0.00006 0.00008 -0.00112
Si17 -0.00003 0.00025 -0.00046
Si18 -0.00001 -0.00087 0.00059
Si19 0.00009 0.00368 -0.00284
Si20 -0.00008 -0.00110 0.00334
Si21 0.00031 0.00137 0.00316
Si22 -0.00003 -0.00152 -0.00058
Si23 -0.00011 -0.00102 0.00119
Si24 0.00006 -0.00091 -0.00241
Ni1 -0.00014 -0.00049 0.00042
Ni2 0.00005 0.00057 0.00016
Ni3 0.00007 0.00045 -0.00042
Ni4 0.00005 -0.00131 0.00055
Ni5 0.00006 -0.00065 -0.00125
Ni6 0.00005 0.00013 0.00246
Ni7 -0.00014 -0.00052 0.00299
Ni8 0.00011 0.00114 -0.00133
Ni9 -0.00005 0.00071 0.00065
Ni10 -0.00030 0.00067 0.00189
Ni11 -0.00010 -0.00063 0.00447
Ni12 0.00044 0.00013 0.00272
Ni13 -0.00013 -0.00043 0.00033
Ni14 0.00009 0.00059 0.00040
Ni15 0.00006 -0.00089 -0.00057
Ni16 0.00039 0.00002 -0.00081
Ni17 0.00001 0.00001 -0.00165
Ni18 0.00002 0.00055 0.00085
Ni19 -0.00009 -0.00114 0.00167
Ni20 0.00023 0.00083 -0.00377
Ni21 -0.00004 -0.00061 0.00059
Ni22 -0.00007 0.00124 -0.00021
Ni23 0.00039 -0.00128 -0.00505
Ni24 0.00006 0.00052 -0.00449
In1 -0.00016 -0.00117 0.00036
In2 0.00024 0.00089 -0.00072
In3 0.00006 -0.00029 0.00080
In4 -0.00002 0.00350 -0.00337
In5 -0.00006 0.00055 -0.00082
In6 0.00268 -0.00192 0.00150
In7 -0.00320 0.00110 0.00119
In8 0.00013 -0.00002 0.00020
In9 -0.00006 -0.00062 -0.00056
In10 0.00005 0.00083 0.00004
In11 0.00002 0.00006 -0.00003
In12 0.01307 0.00413 0.00320
In13 0.00246 -0.00350 -0.00826
In14 0.00003 -0.00369 0.00309
In15 -0.00007 -0.00015 0.00012
In16 -0.01613 -0.00089 0.00476

In12 moved by 0.00000 0.01500 -0.00001
Si1 -0.00008 0.00270 -0.00242
Si2 0.00020 -0.00200 0.00117
Si3 -0.00003 0.00025 0.00053
Si4 0.00007 -0.00058 -0.00278
Si5 -0.00018 0.00100 -0.00155
Si6 0.00004 0.00031 0.00071
Si7 0.00016 0.00241 -0.00492
Si8 -0.00011 -0.00381 0.00235
Si9 0.00001 0.00164 0.00066
Si10 -0.00010 -0.00053 0.00019
Si11 -0.00002 0.00026 0.00219
Si12 0.00009 0.00078 -0.00108
Si13 -0.00008 0.00052 -0.00084
Si14 0.00008 -0.00250 0.00200
Si15 -0.00002 0.00057 0.00204
Si16 0.00006 0.00010 -0.00111
Si17 -0.00006 0.00033 -0.00049
Si18 0.00001 -0.00085 0.00057
Si19 0.00010 0.00365 -0.00281
Si20 0.00001 -0.00162 0.00312
Si21 0.00013 0.00149 0.00277
Si22 -0.00005 -0.00151 -0.00057
Si23 -0.00009 -0.00101 0.00113
Si24 -0.00004 0.00061 -0.00176
Ni1 -0.00012 -0.00043 0.00036
Ni2 0.00005 0.00063 0.00043
Ni3 0.00007 0.00041 -0.00039
Ni4 0.00004 -0.00126 0.00051
Ni5 0.00009 -0.00064 -0.00117
Ni6 0.00004 0.00014 0.00261
Ni7 -0.00018 -0.00178 0.00334
Ni8 0.00011 0.00114 -0.00120
Ni9 0.00014 0.00056 0.00092
Ni10 -0.00042 0.00061 0.00210
Ni11 -0.00009 -0.00062 0.00447
Ni12 0.00014 -0.00036 0.00010
Ni13 -0.00011 -0.00055 0.00002
Ni14 0.00006 0.00063 0.00043
Ni15 -0.00012 -0.00051 -0.00071
Ni16 0.00039 -0.00026 -0.00038
Ni17 0.00002 -0.00003 -0.00162
Ni18 -0.00003 0.00053 0.00101
Ni19 -0.00008 -0.00115 0.00156
Ni20 -0.00006 0.00148 -0.00382
Ni21 -0.00005 -0.00061 0.00056
Ni22 -0.00006 0.00123 -0.00017
Ni23 -0.00011 -0.00189 -0.00473
Ni24 0.00005 0.00050 -0.00445
In1 -0.00017 -0.00128 0.00030
In2 0.00022 0.00099 -0.00075
In3 0.00006 -0.00030 0.00081
In4 -0.00003 0.00352 -0.00335
In5 -0.00006 0.00054 -0.00086
In6 -0.00008 0.03005 -0.00552
In7 0.00003 -0.00266 0.00235
In8 0.00013 0.00003 0.00023
In9 -0.00009 -0.00067 -0.00057
In10 0.00009 0.00089 0.00004
In11 0.00002 0.00003 -0.00003
In12 0.00020 -0.02959 0.02169
In13 0.00009 -0.00186 -0.00491
In14 0.00004 -0.00371 0.00309
In15 -0.00008 -0.00013 0.00012
In16 -0.00023 0.00415 -0.01152

In12 moved by 0.00000 -0.01500 0.00001
Si1 -0.00008 0.00267 -0.00251
Si2 0.00019 -0.00237 0.00147
Si3 -0.00004 0.00037 0.00063
Si4 0.00007 -0.00052 -0.00271
Si5 -0.00018 0.00107 -0.00155
Si6 0.00005 0.00035 0.00071
Si7 0.00017 0.00253 -0.00415
Si8 -0.00010 -0.00383 0.00253
Si9 0.00000 0.00166 0.00066
Si10 -0.00009 -0.00097 -0.00218
Si11 -0.00005 0.00207 0.00054
Si12 0.00010 0.00080 -0.00101
Si13 -0.00009 0.00030 -0.00057
Si14 0.00007 -0.00251 0.00198
Si15 -0.00001 0.00053 0.00209
Si16 0.00006 0.00008 -0.00113
Si17 -0.00004 0.00017 -0.00048
Si18 0.00000 -0.00088 0.00062
Si19 0.00009 0.00369 -0.00288
Si20 -0.00001 -0.00056 0.00352
Si21 0.00012 0.00124 0.00351
Si22 -0.00003 -0.00154 -0.00058
Si23 -0.00010 -0.00102 0.00125
Si24 -0.00003 -0.00243 -0.00306
Ni1 -0.00014 -0.00055 0.00049
Ni2 0.00005 0.00049 -0.00010
Ni3 0.00006 0.00049 -0.00045
Ni4 0.00004 -0.00134 0.00058
Ni5 0.00008 -0.00065 -0.00133
Ni6 0.00005 0.00011 0.00231
Ni7 -0.00017 0.00076 0.00257
Ni8 0.00011 0.00114 -0.00148
Ni9 0.00012 0.00086 0.00039
Ni10 -0.00042 0.00074 0.00166
Ni11 -0.00010 -0.00064 0.00446
Ni12 0.00014 0.00065 0.00537
Ni13 -0.00012 -0.00031 0.00065
Ni14 0.00008 0.00057 0.00037
Ni15 -0.00011 -0.00127 -0.00042
Ni16 0.00040 0.00029 -0.00124
Ni17 0.00001 0.00005 -0.00167
Ni18 -0.00003 0.00054 0.00069
Ni19 -0.00009 -0.00112 0.00177
Ni20 -0.00006 0.00015 -0.00368
Ni21 -0.00004 -0.00062 0.00060
Ni22 -0.00006 0.00126 -0.00027
Ni23 -0.00011 -0.00063 -0.00539
Ni24 0.00006 0.00055 -0.00452
In1 -0.00016 -0.00106 0.00042
In2 0.00021 0.00079 -0.00070
In3 0.00005 -0.00029 0.00077
In4 -0.00002 0.00349 -0.00341
In5 -0.00006 0.00058 -0.00078
In6 -0.00002 -0.03419 0.01045
In7 0.00003 0.00481 -0.00023
In8 0.00013 -0.00007 0.00017
In9 -0.00009 -0.00056 -0.00054
In10 0.00008 0.00077 0.00003
In11 0.00001 0.00008 -0.00003
In12 0.00008 0.03892 -0.01782
In13 0.00008 -0.00515 -0.01177
In14 0.00004 -0.00367 0.00311
In15 -0.00006 -0.00017 0.00014
In16 -0.00013 -0.00671 0.02210

In12 moved by 0.00051 0.00049 0.01498
Si1 -0.00007 0.00276 -0.00248
Si2 0.00019 -0.00189 0.00124
Si3 -0.00004 0.00029 0.00074
Si4 0.00006 -0.00055 -0.00275
Si5 -0.00017 0.00101 -0.00152
Si6 0.00006 0.00041 0.00066
Si7 0.00016 0.00212 -0.00371
Si8 -0.00010 -0.00392 0.00249
Si9 0.00001 0.00169 0.00060
Si10 -0.00010 -0.00003 0.00065
Si11 0.00000 -0.00141 0.00159
Si12 0.00008 0.00079 -0.00102
Si13 -0.00008 0.00049 -0.00076
Si14 0.00006 -0.00246 0.00197
Si15 -0.00001 0.00059 0.00206
Si16 0.00006 0.00000 -0.00114
Si17 -0.00004 0.00008 -0.00034
Si18 0.00000 -0.00102 0.00073
Si19 0.00009 0.00365 -0.00281
Si20 0.00001 -0.00108 0.00325
Si21 0.00011 0.00175 0.00450
Si22 -0.00004 -0.00155 -0.00058
Si23 -0.00009 -0.00106 0.00123
Si24 -0.00004 -0.00201 -0.00086
Ni1 -0.00012 -0.00052 0.00032
Ni2 0.00005 0.00073 0.00040
Ni3 0.00006 0.00046 -0.00042
Ni4 0.00004 -0.00132 0.00058
Ni5 0.00009 -0.00064 -0.00086
Ni6 0.00004 0.00003 0.00262
Ni7 -0.00017 0.00014 -0.00062
Ni8 0.00010 0.00118 -0.00145
Ni9 0.00015 0.00049 -0.00058
Ni10 -0.00043 0.00037 0.00207
Ni11 -0.00009 -0.00063 0.00451
Ni12 0.00013 -0.00085 0.00165
Ni13 -0.00013 -0.00039 0.00054
Ni14 0.00006 0.00059 0.00033
Ni15 -0.00012 -0.00090 -0.00076
Ni16 0.00039 -0.00005 -0.00098
Ni17 0.00002 -0.00001 -0.00163
Ni18 -0.00003 0.00064 0.00074
Ni19 -0.00008 -0.00110 0.00170
Ni20 -0.00007 0.00071 -0.00651
Ni21 -0.00004 -0.00063 0.00057
Ni22 -0.00006 0.00129 -0.00025
Ni23 -0.00013 -0.00158 -0.00879
Ni24 0.00006 0.00051 -0.00452
In1 -0.00016 -0.00112 0.00001
In2 0.00022 0.00081 -0.00079
In3 0.00006 -0.00027 0.00079
In4 -0.00004 0.00347 -0.00343
In5 -0.00006 0.00057 -0.00078
In6 -0.00008 -0.00700 0.02137
In7 0.00008 0.00105 0.00938
In8 0.00014 -0.00001 0.00018
In9 -0.00008 -0.00068 -0.00064
In10 0.00008 0.00087 -0.00013
In11 0.00002 0.00004 -0.00004
In12 -0.00040 0.02293 -0.05370
In13 0.00001 0.00258 0.00184
In14 0.00004 -0.00364 0.00314
In15 -0.00008 -0.00020 0.00015
In16 0.00042 -0.01657 0.03025

In12 moved by -0.00051 -0.00049 -0.01498
Si1 -0.00008 0.00262 -0.00244
Si2 0.00019 -0.00249 0.00140
Si3 -0.00003 0.00034 0.00043
Si4 0.00008 -0.00055 -0.00274
Si5 -0.00019 0.00106 -0.00157
Si6 0.00004 0.00024 0.00074
Si7 0.00017 0.00283 -0.00532
Si8 -0.00010 -0.00372 0.00239
Si9 0.00000 0.00161 0.00072
Si10 -0.00009 -0.00145 -0.00268
Si11 -0.00008 0.00371 0.00124
Si12 0.00011 0.00079 -0.00107
Si13 -0.00010 0.00035 -0.00065
Si14 0.00009 -0.00254 0.00200
Si15 -0.00002 0.00050 0.00206
Si16 0.00006 0.00017 -0.00110
Si17 -0.00006 0.00043 -0.00060
Si18 0.00001 -0.00072 0.00046
Si19 0.00010 0.00369 -0.00288
Si20 -0.00001 -0.00108 0.00339
Si21 0.00014 0.00099 0.00173
Si22 -0.00004 -0.00150 -0.00057
Si23 -0.00010 -0.00097 0.00115
Si24 -0.00003 0.00016 -0.00407
Ni1 -0.00014 -0.00046 0.00053
Ni2 0.00005 0.00039 -0.00006
Ni3 0.00006 0.00043 -0.00042
Ni4 0.00004 -0.00128 0.00051
Ni5 0.00008 -0.00065 -0.00164
Ni6 0.00006 0.00023 0.00230
Ni7 -0.00018 -0.00110 0.00651
Ni8 0.00012 0.00110 -0.00123
Ni9 0.00011 0.00092 0.00186
Ni10 -0.00041 0.00099 0.00172
Ni11 -0.00010 -0.00063 0.00442
Ni12 0.00015 0.00112 0.00388
Ni13 -0.00011 -0.00046 0.00012
Ni14 0.00007 0.00061 0.00047
Ni15 -0.00011 -0.00088 -0.00037
Ni16 0.00039 0.00006 -0.00061
Ni17 0.00002 0.00004 -0.00166
Ni18 -0.00003 0.00044 0.00097
Ni19 -0.00009 -0.00116 0.00164
Ni20 -0.00005 0.00093 -0.00099
Ni21 -0.00004 -0.00060 0.00060
Ni22 -0.00006 0.00120 -0.00019
Ni23 -0.00009 -0.00095 -0.00117
Ni24 0.00006 0.00054 -0.00445
In1 -0.00016 -0.00122 0.00070
In2 0.00021 0.00097 -0.00065
In3 0.00004 -0.00032 0.00079
In4 -0.00001 0.00353 -0.00332
In5 -0.00006 0.00055 -0.00086
In6 -0.00004 0.00300 -0.01762
In7 -0.00002 0.00113 -0.00690
In8 0.00012 -0.00002 0.00021
In9 -0.00009 -0.00055 -0.00048
In10 0.00009 0.00079 0.00020
In11 0.00001 0.00006 -0.00002
In12 0.00076 -0.01423 0.05952
In13 0.00017 -0.01000 -0.01920
In14 0.00003 -0.00373 0.00306
In15 -0.00006 -0.00011 0.00011
In16 -0.00084 0.01484 -0.02028

In13 moved by 0.01500 0.00000 0.00000
Si1 -0.00008 0.00269 -0.00246
Si2 0.00018 -0.00219 0.00133
Si3 -0.00002 0.00032 0.00058
Si4 0.00007 -0.00054 -0.00274
Si5 -0.00018 0.00104 -0.00155
Si6 0.00001 0.00032 0.00071
Si7 0.00013 0.00248 -0.00455
Si8 -0.00010 -0.00382 0.00244
Si9 0.00000 0.00165 0.00066
Si10 -0.00005 -0.00074 -0.00101
Si11 -0.00007 0.00115 0.00136
Si12 0.00010 0.00079 -0.00104
Si13 0.00030 0.00041 -0.00070
Si14 0.00006 -0.00251 0.00198
Si15 -0.00003 0.00055 0.00206
Si16 -0.00011 0.00009 -0.00112
Si17 0.00012 0.00025 -0.00046
Si18 0.00006 -0.00087 0.00059
Si19 0.00007 0.00367 -0.00284
Si20 0.00087 -0.00109 0.00333
Si21 0.00271 0.00133 0.00318
Si22 -0.00002 -0.00152 -0.00058
Si23 -0.00011 -0.00101 0.00119
Si24 0.01453 -0.00065 -0.00278
Ni1 -0.00013 -0.00049 0.00043
Ni2 0.00004 0.00056 0.00016
Ni3 0.00006 0.00045 -0.00042
Ni4 0.00004 -0.00130 0.00054
Ni5 0.00011 -0.00064 -0.00125
Ni6 0.00006 0.00013 0.00246
Ni7 -0.00014 -0.00051 0.00301
Ni8 0.00012 0.00113 -0.00134
Ni9 0.00013 0.00071 0.00065
Ni10 -0.00042 0.00067 0.00190
Ni11 -0.00010 -0.00063 0.00446
Ni12 0.00026 0.00013 0.00273
Ni13 -0.00009 -0.00043 0.00033
Ni14 0.00008 0.00060 0.00039
Ni15 0.00020 -0.00090 -0.00057
Ni16 -0.00037 0.00002 -0.00083
Ni17 -0.00003 0.00002 -0.00164
Ni18 -0.00016 0.00054 0.00084
Ni19 -0.00008 -0.00113 0.00168
Ni20 -0.00366 0.00081 -0.00373
Ni21 -0.00005 -0.00062 0.00058
Ni22 -0.00007 0.00124 -0.00022
Ni23 0.01066 -0.00142 -0.00540
Ni24 0.00006 0.00052 -0.00449
In1 -0.00013 -0.00116 0.00036
In2 0.00018 0.00088 -0.00072
In3 0.00005 -0.00030 0.00079
In4 -0.00003 0.00350 -0.00337
In5 -0.00006 0.00056 -0.00082
In6 -0.00002 -0.00198 0.00169
In7 -0.00004 0.00112 0.00110
In8 0.00012 -0.00001 0.00020
In9 -0.00020 -0.00061 -0.00057
In10 0.00016 0.00083 0.00005
In11 0.00002 0.00005 -0.00003
In12 -0.00223 0.00445 0.00248
In13 -0.04465 -0.00324 -0.00787
In14 0.00004 -0.00368 0.00310
In15 -0.00007 -0.00015 0.00012
In16 0.02185 -0.00149 0.00563

In13 moved by -0.01500 0.00000 0.00000
Si1 -0.00008 0.00269 -0.00246
Si2 0.00021 -0.00219 0.00132
Si3 -0.00005 0.00031 0.00057
Si4 0.00008 -0.00055 -0.00274
Si5 -0.00018 0.00104 -0.00155
Si6 0.00008 0.00033 0.00071
Si7 0.00020 0.00247 -0.00455
Si8 -0.00010 -0.00383 0.00244
Si9 0.00001 0.00165 0.00067
Si10 -0.00014 -0.00075 -0.00101
Si11 0.00000 0.00116 0.00135
Si12 0.00009 0.00078 -0.00104
Si13 -0.00048 0.00040 -0.00070
Si14 0.00009 -0.00250 0.00200
Si15 0.00000 0.00055 0.00207
Si16 0.00023 0.00009 -0.00112
Si17 -0.00022 0.00025 -0.00050
Si18 -0.00005 -0.00086 0.00060
Si19 0.00012 0.00367 -0.00284
Si20 -0.00087 -0.00107 0.00333
Si21 -0.00246 0.00134 0.00318
Si22 -0.00006 -0.00153 -0.00058
Si23 -0.00008 -0.00102 0.00119
Si24 -0.01460 -0.00064 -0.00277
Ni1 -0.00013 -0.00049 0.00042
Ni2 0.00006 0.00056 0.00017
Ni3 0.00006 0.00045 -0.00042
Ni4 0.00004 -0.00130 0.00054
Ni5 0.00006 -0.00064 -0.00125
Ni6 0.00004 0.00012 0.00246
Ni7 -0.00021 -0.00051 0.00300
Ni8 0.00010 0.00114 -0.00134
Ni9 0.00013 0.00070 0.00066
Ni10 -0.00042 0.00067 0.00190
Ni11 -0.00009 -0.00063 0.00447
Ni12 0.00003 0.00013 0.00274
Ni13 -0.00015 -0.00043 0.00032
Ni14 0.00005 0.00060 0.00039
Ni15 -0.00043 -0.00089 -0.00057
Ni16 0.00115 0.00002 -0.00081
Ni17 0.00006 0.00002 -0.00166
Ni18 0.00010 0.00053 0.00087
Ni19 -0.00010 -0.00113 0.00166
Ni20 0.00354 0.00080 -0.00371
Ni21 -0.00004 -0.00061 0.00058
Ni22 -0.00005 0.00124 -0.00023
Ni23 -0.01087 -0.00142 -0.00547
Ni24 0.00006 0.00052 -0.00449
In1 -0.00020 -0.00117 0.00036
In2 0.00024 0.00089 -0.00072
In3 0.00006 -0.00029 0.00079
In4 -0.00002 0.00350 -0.00338
In5 -0.00006 0.00057 -0.00082
In6 -0.00009 -0.00196 0.00170
In7 0.00008 0.00110 0.00109
In8 0.00014 -0.00001 0.00020
In9 0.00002 -0.00062 -0.00054
In10 0.00001 0.00083 0.00003
In11 0.00002 0.00005 -0.00003
In12 0.00252 0.00445 0.00248
In13 0.04482 -0.00330 -0.00777
In14 0.00003 -0.00369 0.00310
In15 -0.00008 -0.00016 0.00014
In16 -0.02221 -0.00145 0.00557

In13 moved by 0.00000 0.01500 -0.00001
Si1 -0.00008 0.00269 -0.00240
Si2 0.00020 -0.00209 0.00142
Si3 -0.00003 0.00027 0.00062
Si4 0.00007 -0.00057 -0.00270
Si5 -0.00018 0.00107 -0.00154
Si6 0.00004 0.00030 0.00061
Si7 0.00017 0.00232 -0.00418
Si8 -0.00010 -0.00383 0.00249
Si9 0.00001 0.00166 0.00068
Si10 -0.00010 -0.00087 -0.00138
Si11 -0.00004 0.00189 0.00178
Si12 0.00010 0.00078 -0.00103
Si13 -0.00008 0.00018 -0.00046
Si14 0.00008 -0.00255 0.00196
Si15 -0.00002 0.00052 0.00216
Si16 0.00006 0.00035 -0.00146
Si17 -0.00004 0.00017 -0.00073
Si18 0.00000 -0.00086 0.00055
Si19 0.00009 0.00373 -0.00286
Si20 -0.00001 -0.00124 0.00273
Si21 0.00012 0.00614 0.00423
Si22 -0.00004 -0.00155 -0.00060
Si23 -0.00010 -0.00105 0.00122
Si24 -0.00003 0.00998 -0.01664
Ni1 -0.00014 -0.00050 0.00044
Ni2 0.00004 0.00052 -0.00006
Ni3 0.00007 0.00048 -0.00045
Ni4 0.00004 -0.00132 0.00051
Ni5 0.00008 -0.00070 -0.00121
Ni6 0.00005 0.00012 0.00236
Ni7 -0.00017 -0.00060 0.00307
Ni8 0.00011 0.00116 -0.00143
Ni9 0.00013 0.00098 0.00062
Ni10 -0.00042 0.00062 0.00172
Ni11 -0.00009 -0.00063 0.00447
Ni12 0.00015 0.00023 0.00254
Ni13 -0.00013 -0.00033 0.00088
Ni14 0.00007 0.00057 0.00034
Ni15 -0.00012 -0.00079 -0.00083
Ni16 0.00039 0.00017 0.00092
Ni17 0.00001 -0.00005 -0.00152
Ni18 -0.00002 0.00039 0.00118
Ni19 -0.00008 -0.00112 0.00169
Ni20 -0.00005 0.00209 -0.00785
Ni21 -0.00005 -0.00064 0.00057
Ni22 -0.00006 0.00129 -0.00023
Ni23 -0.00011 -0.00170 -0.00077
Ni24 0.00006 0.00059 -0.00453
In1 -0.00016 -0.00116 0.00035
In2 0.00021 0.00087 -0.00069
In3 0.00006 -0.00027 0.00079
In4 -0.00002 0.00349 -0.00335
In5 -0.00006 0.00056 -0.00080
In6 -0.00005 -0.00149 0.00147
In7 0.00003 0.00100 0.00183
In8 0.00014 0.00001 0.00019
In9 -0.00008 -0.00058 -0.00063
In10 0.00007 0.00063 0.00003
In11 0.00002 0.00001 -0.00002
In12 0.00014 0.00610 0.00887
In13 0.00010 -0.06738 0.00401
In14 0.00004 -0.00371 0.00312
In15 -0.00008 -0.00013 0.00011
In16 -0.00020 0.04374 -0.00221

In13 moved by 0.00000 -0.01500 0.00001
Si1 -0.00008 0.00269 -0.00252
Si2 0.00019 -0.00229 0.00122
Si3 -0.00004 0.00035 0.00053
Si4 0.00007 -0.00052 -0.00279
Si5 -0.00018 0.00100 -0.00156
Si6 0.00006 0.00036 0.00080
Si7 0.00016 0.00263 -0.00489
Si8 -0.00010 -0.00382 0.00239
Si9 0.00001 0.00165 0.00065
Si10 -0.00009 -0.00063 -0.00064
Si11 -0.00003 0.00042 0.00096
Si12 0.00009 0.00080 -0.00106
Si13 -0.00009 0.00066 -0.00093
Si14 0.00007 -0.00245 0.00201
Si15 -0.00001 0.00058 0.00196
Si16 0.00006 -0.00018 -0.00077
Si17 -0.00006 0.00034 -0.00022
Si18 0.00001 -0.00087 0.00062
Si19 0.00009 0.00360 -0.00282
Si20 0.00000 -0.00095 0.00393
Si21 0.00013 -0.00339 0.00197
Si22 -0.00004 -0.00150 -0.00056
Si23 -0.00009 -0.00098 0.00116
Si24 -0.00004 -0.01165 0.01151
Ni1 -0.00012 -0.00049 0.00040
Ni2 0.00005 0.00060 0.00039
Ni3 0.00006 0.00042 -0.00039
Ni4 0.00004 -0.00129 0.00057
Ni5 0.00009 -0.00058 -0.00129
Ni6 0.00005 0.00014 0.00256
Ni7 -0.00017 -0.00042 0.00292
Ni8 0.00011 0.00111 -0.00125
Ni9 0.00013 0.00042 0.00069
Ni10 -0.00042 0.00073 0.00206
Ni11 -0.00010 -0.00063 0.00446
Ni12 0.00013 0.00002 0.00292
Ni13 -0.00011 -0.00052 -0.00024
Ni14 0.00006 0.00063 0.00046
Ni15 -0.00011 -0.00101 -0.00030
Ni16 0.00039 -0.00012 -0.00255
Ni17 0.00003 0.00008 -0.00178
Ni18 -0.00003 0.00068 0.00053
Ni19 -0.00009 -0.00114 0.00164
Ni20 -0.00007 -0.00050 0.00043
Ni21 -0.00004 -0.00059 0.00059
Ni22 -0.00006 0.00119 -0.00022
Ni23 -0.00010 -0.00068 -0.00948
Ni24 0.00006 0.00046 -0.00444
In1 -0.00017 -0.00117 0.00036
In2 0.00022 0.00089 -0.00075
In3 0.00005 -0.00033 0.00079
In4 -0.00003 0.00350 -0.00340
In5 -0.00005 0.00057 -0.00083
In6 -0.00006 -0.00246 0.00189
In7 0.00003 0.00119 0.00036
In8 0.00012 -0.00003 0.00021
In9 -0.00010 -0.00064 -0.00048
In10 0.00010 0.00102 0.00006
In11 0.00001 0.00009 -0.00005
In12 0.00014 0.00281 -0.00359
In13 0.00007 0.06046 -0.02112
In14 0.00004 -0.00367 0.00309
In15 -0.00006 -0.00018 0.00014
In16 -0.00016 -0.04641 0.01365

In13 moved by 0.00051 0.00049 0.01498
Si1 -0.00009 0.00267 -0.00246
Si2 0.00019 -0.00213 0.00129
Si3 -0.00003 0.00022 0.00059
Si4 0.00008 -0.00052 -0.00279
Si5 -0.00019 0.00101 -0.00149
Si6 0.00005 0.00036 0.00065
Si7 0.00016 0.00254 -0.00443
Si8 -0.00011 -0.00381 0.00247
Si9 0.00000 0.00164 0.00065
Si10 -0.00009 -0.00082 -0.00058
Si11 -0.00005 0.00126 0.00169
Si12 0.00011 0.00078 -0.00103
Si13 -0.00009 -0.00047 -0.00004
Si14 0.00008 -0.00254 0.00214
Si15 -0.00002 0.00055 0.00218
Si16 0.00006 0.00027 -0.00076
Si17 -0.00006 0.00040 -0.00077
Si18 0.00001 -0.00090 0.00041
Si19 0.00009 0.00368 -0.00296
Si20 0.00003 -0.00111 0.00593
Si21 0.00022 0.00265 0.01089
Si22 -0.00004 -0.00154 -0.00068
Si23 -0.00010 -0.00093 0.00123
Si24 0.00044 -0.01209 0.00741
Ni1 -0.00013 -0.00054 0.00041
Ni2 0.00005 0.00048 0.00032
Ni3 0.00006 0.00046 -0.00042
Ni4 0.00004 -0.00129 0.00050
Ni5 0.00008 -0.00065 -0.00142
Ni6 0.00005 0.00018 0.00244
Ni7 -0.00017 -0.00051 0.00256
Ni8 0.00012 0.00114 -0.00132
Ni9 0.00013 0.00087 0.00084
Ni10 -0.00042 0.00072 0.00165
Ni11 -0.00010 -0.00066 0.00446
Ni12 0.00014 0.00031 0.00191
Ni13 -0.00012 -0.00041 0.00029
Ni14 0.00007 0.00060 0.00032
Ni15 -0.00010 -0.00089 -0.00088
Ni16 0.00037 0.00046 -0.00154
Ni17 0.00002 0.00009 -0.00169
Ni18 -0.00004 0.00076 0.00088
Ni19 -0.00009 -0.00117 0.00169
Ni20 -0.00019 -0.00381 0.01985
Ni21 -0.00004 -0.00054 0.00064
Ni22 -0.00007 0.00118 -0.00024
Ni23 0.00025 0.00571 0.00652
Ni24 0.00006 0.00052 -0.00450
In1 -0.00017 -0.00114 0.00037
In2 0.00022 0.00087 -0.00065
In3 0.00005 -0.00028 0.00088
In4 -0.00001 0.00351 -0.00331
In5 -0.00006 0.00056 -0.00085
In6 -0.00006 -0.00305 0.00273
In7 0.00004 0.00183 0.00172
In8 0.00013 -0.00003 0.00016
In9 -0.00010 -0.00060 -0.00052
In10 0.00010 0.00081 0.00006
In11 0.00001 0.00008 -0.00002
In12 0.00006 0.00814 0.01356
In13 -0.00144 0.00647 -0.07476
In14 0.00004 -0.00372 0.00305
In15 -0.00006 -0.00017 0.00015
In16 0.00062 -0.00746 0.00464

In13 moved by -0.00051 -0.00049 -0.01498
Si1 -0.00007 0.00271 -0.00246
Si2 0.00020 -0.00225 0.00137
Si3 -0.00004 0.00041 0.00058
Si4 0.00006 -0.00057 -0.00270
Si5 -0.00017 0.00106 -0.00160
Si6 0.00005 0.00030 0.00076
Si7 0.00017 0.00240 -0.00464
Si8 -0.00010 -0.00383 0.00241
Si9 0.00001 0.00166 0.00067
Si10 -0.00010 -0.00066 -0.00144
Si11 -0.00002 0.00106 0.00109
Si12 0.00008 0.00080 -0.00106
Si13 -0.00009 0.00129 -0.00138
Si14 0.00007 -0.00247 0.00184
Si15 -0.00001 0.00054 0.00194
Si16 0.00006 -0.00009 -0.00147
Si17 -0.00004 0.00011 -0.00016
Si18 0.00000 -0.00083 0.00077
Si19 0.00009 0.00365 -0.00272
Si20 -0.00003 -0.00104 0.00063
Si21 0.00003 0.00003 -0.00479
Si22 -0.00004 -0.00151 -0.00047
Si23 -0.00009 -0.00110 0.00115
Si24 -0.00055 0.01066 -0.01240
Ni1 -0.00013 -0.00045 0.00044
Ni2 0.00005 0.00064 0.00001
Ni3 0.00007 0.00044 -0.00041
Ni4 0.00003 -0.00131 0.00059
Ni5 0.00008 -0.00064 -0.00108
Ni6 0.00004 0.00008 0.00247
Ni7 -0.00017 -0.00049 0.00341
Ni8 0.00010 0.00113 -0.00136
Ni9 0.00013 0.00054 0.00046
Ni10 -0.00042 0.00063 0.00213
Ni11 -0.00009 -0.00060 0.00446
Ni12 0.00014 -0.00005 0.00358
Ni13 -0.00012 -0.00045 0.00037
Ni14 0.00007 0.00060 0.00048
Ni15 -0.00013 -0.00089 -0.00026
Ni16 0.00041 -0.00043 -0.00007
Ni17 0.00002 -0.00006 -0.00160
Ni18 -0.00002 0.00031 0.00082
Ni19 -0.00008 -0.00109 0.00163
Ni20 0.00008 0.00589 -0.02944
Ni21 -0.00005 -0.00068 0.00053
Ni22 -0.00005 0.00131 -0.00020
Ni23 -0.00052 -0.00858 -0.01715
Ni24 0.00006 0.00053 -0.00447
In1 -0.00016 -0.00120 0.00034
In2 0.00021 0.00090 -0.00078
In3 0.00006 -0.00031 0.00070
In4 -0.00004 0.00348 -0.00344
In5 -0.00005 0.00056 -0.00079
In6 -0.00005 -0.00089 0.00064
In7 0.00002 0.00033 0.00039
In8 0.00013 0.00001 0.00023
In9 -0.00008 -0.00063 -0.00060
In10 0.00007 0.00084 0.00002
In11 0.00002 0.00002 -0.00005
In12 0.00022 0.00116 -0.00766
In13 0.00168 -0.01439 0.06086
In14 0.00004 -0.00366 0.00316
In15 -0.00008 -0.00013 0.00011
In16 -0.00095 0.00521 0.00564

In14 moved by 0.01500 0.00000 0.00000
Si1 -0.00007 0.00269 -0.00247
Si2 0.00020 -0.00217 0.00133
Si3 -0.00004 0.00031 0.00057
Si4 0.00001 -0.00055 -0.00274
Si5 -0.00015 0.00103 -0.00154
Si6 0.00003 0.00032 0.00070
Si7 0.00016 0.00246 -0.00454
Si8 -0.00004 -0.00382 0.00244
Si9 0.00005 0.00165 0.00066
Si10 -0.00009 -0.00074 -0.00102
Si11 -0.00004 0.00115 0.00137
Si12 0.00039 0.00079 -0.00104
Si13 -0.00009 0.00041 -0.00070
Si14 0.00016 -0.00250 0.00199
Si15 -0.00008 0.00055 0.00207
Si16 0.00006 0.00009 -0.00112
Si17 -0.00005 0.00025 -0.00047
Si18 0.00005 -0.00087 0.00058
Si19 0.00035 0.00367 -0.00285
Si20 0.00001 -0.00108 0.00334
Si21 0.00012 0.00136 0.00314
Si22 -0.00029 -0.00152 -0.00058
Si23 0.00020 -0.00103 0.00118
Si24 -0.00004 -0.00089 -0.00244
Ni1 -0.00008 -0.00049 0.00043
Ni2 0.00004 0.00056 0.00016
Ni3 0.00012 0.00045 -0.00042
Ni4 0.00006 -0.00130 0.00055
Ni5 0.00009 -0.00064 -0.00125
Ni6 0.00009 0.00013 0.00246
Ni7 -0.00017 -0.00051 0.00301
Ni8 0.00001 0.00114 -0.00134
Ni9 0.00013 0.00071 0.00065
Ni10 -0.00043 0.00067 0.00190
Ni11 -0.00032 -0.00063 0.00447
Ni12 0.00015 0.00013 0.00273
Ni13 -0.00014 -0.00042 0.00033
Ni14 0.00008 0.00060 0.00039
Ni15 -0.00010 -0.00089 -0.00057
Ni16 0.00038 0.00002 -0.00082
Ni17 -0.00004 0.00001 -0.00165
Ni18 -0.00006 0.00054 0.00085
Ni19 0.00025 -0.00112 0.00167
Ni20 -0.00006 0.00082 -0.00375
Ni21 -0.00002 -0.00061 0.00058
Ni22 -0.00009 0.00124 -0.00022
Ni23 -0.00012 -0.00126 -0.00506
Ni24 -0.00018 0.00053 -0.00448
In1 -0.00015 -0.00116 0.00036
In2 0.00020 0.00088 -0.00072
In3 -0.00240 -0.00031 0.00069
In4 -0.00191 0.00351 -0.00329
In5 -0.00059 0.00056 -0.00081
In6 -0.00007 -0.00197 0.00169
In7 0.00003 0.00110 0.00110
In8 0.00018 -0.00002 0.00021
In9 -0.00006 -0.00062 -0.00057
In10 0.00007 0.00083 0.00004
In11 0.01340 0.00030 -0.00030
In12 0.00015 0.00447 0.00252
In13 0.00009 -0.00351 -0.00828
In14 -0.02090 -0.00367 0.00303
In15 0.01170 -0.00042 0.00048
In16 -0.00018 -0.00120 0.00537

In14 moved by -0.01500 0.00000 0.00000
Si1 -0.00009 0.00269 -0.00245
Si2 0.00019 -0.00220 0.00132
Si3 -0.00003 0.00032 0.00058
Si4 0.00013 -0.00055 -0.00275
Si5 -0.00021 0.00104 -0.00156
Si6 0.00006 0.00034 0.00071
Si7 0.00017 0.00248 -0.00454
Si8 -0.00017 -0.00382 0.00243
Si9 -0.00003 0.00165 0.00066
Si10 -0.00010 -0.00075 -0.00099
Si11 -0.00003 0.00116 0.00137
Si12 -0.00020 0.00080 -0.00104
Si13 -0.00008 0.00042 -0.00070
Si14 -0.00001 -0.00250 0.00198
Si15 0.00005 0.00055 0.00206
Si16 0.00006 0.00009 -0.00112
Si17 -0.00006 0.00025 -0.00048
Si18 -0.00003 -0.00086 0.00060
Si19 -0.00016 0.00367 -0.00283
Si20 -0.00001 -0.00109 0.00333
Si21 0.00013 0.00137 0.00314
Si22 0.00021 -0.00152 -0.00057
Si23 -0.00039 -0.00104 0.00120
Si24 -0.00003 -0.00090 -0.00242
Ni1 -0.00018 -0.00050 0.00042
Ni2 0.00005 0.00056 0.00017
Ni3 0.00001 0.00045 -0.00041
Ni4 0.00002 -0.00130 0.00054
Ni5 0.00008 -0.00064 -0.00124
Ni6 0.00001 0.00013 0.00246
Ni7 -0.00017 -0.00050 0.00298
Ni8 0.00021 0.00113 -0.00133
Ni9 0.00013 0.00070 0.00065
Ni10 -0.00041 0.00067 0.00189
Ni11 0.00013 -0.00063 0.00446
Ni12 0.00013 0.00013 0.00274
Ni13 -0.00010 -0.00043 0.00033
Ni14 0.00005 0.00060 0.00040
Ni15 -0.00013 -0.00089 -0.00057
Ni16 0.00040 0.00001 -0.00080
Ni17 0.00008 0.00002 -0.00165
Ni18 0.00000 0.00053 0.00086
Ni19 -0.00043 -0.00112 0.00163
Ni20 -0.00006 0.00082 -0.00376
Ni21 -0.00007 -0.00062 0.00058
Ni22 -0.00003 0.00125 -0.00023
Ni23 -0.00010 -0.00126 -0.00506
Ni24 0.00030 0.00052 -0.00449
In1 -0.00017 -0.00118 0.00036
In2 0.00023 0.00089 -0.00072
In3 0.00251 -0.00029 0.00068
In4 0.00185 0.00350 -0.00331
In5 0.00047 0.00054 -0.00081
In6 -0.00004 -0.00197 0.00169
In7 0.00002 0.00110 0.00111
In8 0.00008 0.00000 0.00020
In9 -0.00012 -0.00062 -0.00055
In10 0.00010 0.00083 0.00003
In11 -0.01336 0.00035 -0.00035
In12 0.00014 0.00447 0.00251
In13 0.00008 -0.00351 -0.00828
In14 0.02098 -0.00376 0.00316
In15 -0.01185 -0.00037 0.00042
In16 -0.00018 -0.00119 0.00534

In14 moved by 0.00000 0.01500 -0.00001
Si1 -0.00007 0.00262 -0.00245
Si2 0.00019 -0.00215 0.00136
Si3 -0.00005 0.00027 0.00065
Si4 0.00006 -0.00060 -0.00269
Si5 -0.00018 0.00102 -0.00151
Si6 0.00006 0.00042 0.00066
Si7 0.00016 0.00246 -0.00454
Si8 -0.00010 -0.00388 0.00279
Si9 0.00001 0.00170 0.00053
Si10 -0.00009 -0.00073 -0.00101
Si11 -0.00004 0.00115 0.00136
Si12 0.00008 0.00107 -0.00104
Si13 -0.00008 0.00047 -0.00067
Si14 0.00007 -0.00228 0.00180
Si15 -0.00001 0.00049 0.00223
Si16 0.00005 0.00007 -0.00119
Si17 -0.00004 0.00023 -0.00043
Si18 0.00001 -0.00089 0.00079
Si19 0.00009 0.00360 -0.00326
Si20 -0.00001 -0.00112 0.00327
Si21 0.00014 0.00138 0.00311
Si22 -0.00005 -0.00142 0.00051
Si23 -0.00010 -0.00128 0.00054
Si24 -0.00004 -0.00088 -0.00248
Ni1 -0.00013 -0.00037 0.00026
Ni2 0.00006 0.00054 0.00012
Ni3 0.00006 0.00030 -0.00059
Ni4 0.00003 -0.00114 0.00028
Ni5 0.00008 -0.00064 -0.00133
Ni6 0.00006 0.00014 0.00254
Ni7 -0.00017 -0.00053 0.00303
Ni8 0.00011 0.00079 -0.00102
Ni9 0.00013 0.00069 0.00065
Ni10 -0.00042 0.00069 0.00190
Ni11 -0.00010 -0.00025 0.00501
Ni12 0.00013 0.00016 0.00274
Ni13 -0.00011 -0.00042 0.00033
Ni14 0.00006 0.00065 0.00001
Ni15 -0.00012 -0.00091 -0.00054
Ni16 0.00040 0.00004 -0.00078
Ni17 0.00001 0.00006 -0.00164
Ni18 -0.00003 0.00051 0.00081
Ni19 -0.00007 -0.00110 0.00178
Ni20 -0.00006 0.00081 -0.00365
Ni21 -0.00004 -0.00044 0.00067
Ni22 -0.00007 0.00106 -0.00003
Ni23 -0.00011 -0.00129 -0.00504
Ni24 0.00006 -0.00019 -0.00644
In1 -0.00016 -0.00113 0.00039
In2 0.00021 0.00085 -0.00068
In3 0.00006 0.00018 0.01029
In4 -0.00002 0.00276 0.00142
In5 -0.00005 0.00102 0.00049
In6 -0.00004 -0.00195 0.00167
In7 0.00000 0.00108 0.00110
In8 0.00011 -0.00041 0.00005
In9 -0.00009 -0.00068 -0.00052
In10 0.00009 0.00088 0.00011
In11 0.00001 0.02202 -0.01274
In12 0.00014 0.00445 0.00256
In13 0.00008 -0.00353 -0.00831
In14 0.00008 -0.03860 0.01615
In15 -0.00009 0.01330 -0.01475
In16 -0.00017 -0.00117 0.00534

In14 moved by 0.00000 -0.01500 0.00001
Si1 -0.00009 0.00275 -0.00247
Si2 0.00020 -0.00222 0.00129
Si3 -0.00003 0.00036 0.00050
Si4 0.00008 -0.00050 -0.00280
Si5 -0.00018 0.00106 -0.00158
Si6 0.00003 0.00024 0.00075
Si7 0.00017 0.00248 -0.00453
Si8 -0.00010 -0.00376 0.00208
Si9 0.00000 0.00160 0.00080
Si10 -0.00010 -0.00076 -0.00100
Si11 -0.00004 0.00116 0.00138
Si12 0.00011 0.00052 -0.00104
Si13 -0.00010 0.00035 -0.00073
Si14 0.00008 -0.00271 0.00217
Si15 -0.00002 0.00060 0.00190
Si16 0.00007 0.00010 -0.00106
Si17 -0.00006 0.00027 -0.00053
Si18 0.00001 -0.00085 0.00038
Si19 0.00009 0.00373 -0.00241
Si20 0.00001 -0.00106 0.00340
Si21 0.00011 0.00134 0.00317
Si22 -0.00003 -0.00163 -0.00166
Si23 -0.00009 -0.00077 0.00187
Si24 -0.00003 -0.00091 -0.00239
Ni1 -0.00013 -0.00062 0.00059
Ni2 0.00004 0.00058 0.00021
Ni3 0.00007 0.00061 -0.00024
Ni4 0.00004 -0.00147 0.00082
Ni5 0.00009 -0.00065 -0.00116
Ni6 0.00004 0.00011 0.00238
Ni7 -0.00018 -0.00049 0.00295
Ni8 0.00011 0.00149 -0.00167
Ni9 0.00013 0.00073 0.00066
Ni10 -0.00042 0.00065 0.00188
Ni11 -0.00009 -0.00101 0.00392
Ni12 0.00015 0.00010 0.00273
Ni13 -0.00013 -0.00043 0.00032
Ni14 0.00007 0.00054 0.00079
Ni15 -0.00011 -0.00088 -0.00060
Ni16 0.00038 -0.00001 -0.00084
Ni17 0.00002 -0.00003 -0.00166
Ni18 -0.00003 0.00056 0.00090
Ni19 -0.00010 -0.00116 0.00155
Ni20 -0.00005 0.00082 -0.00386
Ni21 -0.00004 -0.00080 0.00049
Ni22 -0.00005 0.00143 -0.00041
Ni23 -0.00011 -0.00124 -0.00508
Ni24 0.00005 0.00122 -0.00258
In1 -0.00016 -0.00120 0.00032
In2 0.00022 0.00092 -0.00076
In3 0.00005 -0.00090 -0.00863
In4 -0.00002 0.00434 -0.00818
In5 -0.00006 0.00012 -0.00214
In6 -0.00007 -0.00199 0.00171
In7 0.00005 0.00112 0.00111
In8 0.00015 0.00039 0.00034
In9 -0.00009 -0.00055 -0.00059
In10 0.00009 0.00078 -0.00003
In11 0.00003 -0.02173 0.01207
In12 0.00014 0.00449 0.00247
In13 0.00008 -0.00349 -0.00825
In14 0.00000 0.03114 -0.00984
In15 -0.00006 -0.01367 0.01545
In16 -0.00020 -0.00122 0.00537

In14 moved by 0.00051 0.00049 0.01498
Si1 -0.00008 0.00276 -0.00264
Si2 0.00020 -0.00221 0.00132
Si3 -0.00004 0.00034 0.00064
Si4 0.00007 -0.00077 -0.00252
Si5 -0.00019 0.00118 -0.00161
Si6 0.00005 0.00028 0.00061
Si7 0.00017 0.00250 -0.00453
Si8 -0.00010 -0.00381 0.00196
Si9 0.00001 0.00183 0.00152
Si10 -0.00009 -0.00077 -0.00100
Si11 -0.00005 0.00112 0.00142
Si12 0.00011 0.00120 -0.00165
Si13 -0.00009 0.00043 -0.00076
Si14 0.00008 -0.00279 0.00164
Si15 -0.00002 0.00072 0.00171
Si16 0.00006 0.00015 -0.00123
Si17 -0.00005 0.00012 -0.00033
Si18 0.00001 -0.00094 0.00070
Si19 0.00010 0.00386 -0.00278
Si20 0.00000 -0.00110 0.00328
Si21 0.00013 0.00139 0.00307
Si22 -0.00005 -0.00097 0.00086
Si23 -0.00008 -0.00233 0.00336
Si24 -0.00004 -0.00088 -0.00242
Ni1 -0.00013 -0.00059 0.00025
Ni2 0.00005 0.00060 0.00020
Ni3 0.00007 0.00056 -0.00009
Ni4 0.00003 -0.00133 0.00084
Ni5 0.00008 -0.00071 -0.00121
Ni6 0.00004 0.00021 0.00258
Ni7 -0.00018 -0.00052 0.00293
Ni8 0.00012 0.00089 -0.00148
Ni9 0.00014 0.00074 0.00068
Ni10 -0.00042 0.00067 0.00187
Ni11 -0.00010 -0.00065 0.00261
Ni12 0.00014 0.00016 0.00271
Ni13 -0.00011 -0.00047 0.00030
Ni14 0.00007 0.00056 0.00098
Ni15 -0.00012 -0.00088 -0.00061
Ni16 0.00039 0.00001 -0.00070
Ni17 0.00002 0.00008 -0.00175
Ni18 -0.00003 0.00050 0.00097
Ni19 -0.00008 -0.00066 -0.00077
Ni20 -0.00006 0.00084 -0.00369
Ni21 -0.00004 -0.00039 0.00058
Ni22 -0.00006 0.00130 -0.00027
Ni23 -0.00010 -0.00129 -0.00503
Ni24 0.00005 0.00015 -0.00939
In1 -0.00017 -0.00136 0.00035
In2 0.00023 0.00103 -0.00076
In3 -0.00007 0.00936 0.03299
In4 -0.00007 0.00810 0.01848
In5 -0.00007 0.00155 -0.00148
In6 -0.00007 -0.00198 0.00171
In7 0.00005 0.00112 0.00112
In8 0.00013 -0.00014 0.00004
In9 -0.00008 -0.00072 -0.00062
In10 0.00008 0.00085 -0.00004
In11 0.00046 -0.01373 0.00671
In12 0.00015 0.00447 0.00256
In13 0.00008 -0.00350 -0.00833
In14 -0.00073 0.00806 -0.06455
In15 0.00040 -0.01294 0.01335
In16 -0.00019 -0.00122 0.00532

In14 moved by -0.00051 -0.00049 -0.01498
Si1 -0.00008 0.00261 -0.00229
Si2 0.00019 -0.00217 0.00133
Si3 -0.00003 0.00029 0.00052
Si4 0.00007 -0.00033 -0.00297
Si5 -0.00017 0.00090 -0.00148
Si6 0.00004 0.00038 0.00081
Si7 0.00016 0.00244 -0.00455
Si8 -0.00010 -0.00382 0.00291
Si9 0.00001 0.00145 -0.00017
Si10 -0.00010 -0.00072 -0.00101
Si11 -0.00002 0.00119 0.00131
Si12 0.00008 0.00035 -0.00042
Si13 -0.00009 0.00040 -0.00065
Si14 0.00007 -0.00222 0.00234
Si15 -0.00001 0.00038 0.00241
Si16 0.00006 0.00003 -0.00101
Si17 -0.00005 0.00038 -0.00063
Si18 0.00000 -0.00078 0.00048
Si19 0.00008 0.00347 -0.00288
Si20 0.00000 -0.00107 0.00338
Si21 0.00012 0.00134 0.00321
Si22 -0.00003 -0.00206 -0.00205
Si23 -0.00011 0.00031 -0.00091
Si24 -0.00003 -0.00091 -0.00244
Ni1 -0.00013 -0.00039 0.00060
Ni2 0.00005 0.00052 0.00013
Ni3 0.00006 0.00034 -0.00073
Ni4 0.00004 -0.00127 0.00023
Ni5 0.00009 -0.00058 -0.00128
Ni6 0.00005 0.00005 0.00234
Ni7 -0.00017 -0.00049 0.00306
Ni8 0.00010 0.00138 -0.00121
Ni9 0.00012 0.00067 0.00062
Ni10 -0.00042 0.00068 0.00192
Ni11 -0.00009 -0.00059 0.00632
Ni12 0.00014 0.00010 0.00276
Ni13 -0.00012 -0.00038 0.00036
Ni14 0.00006 0.00064 -0.00017
Ni15 -0.00011 -0.00090 -0.00053
Ni16 0.00039 0.00002 -0.00091
Ni17 0.00001 -0.00005 -0.00154
Ni18 -0.00002 0.00057 0.00074
Ni19 -0.00009 -0.00158 0.00410
Ni20 -0.00005 0.00080 -0.00382
Ni21 -0.00005 -0.00086 0.00056
Ni22 -0.00006 0.00120 -0.00016
Ni23 -0.00011 -0.00123 -0.00509
Ni24 0.00007 0.00092 0.00043
In1 -0.00015 -0.00098 0.00037
In2 0.00020 0.00074 -0.00069
In3 0.00017 -0.00941 -0.02972
In4 0.00003 -0.00146 -0.02668
In5 -0.00004 -0.00037 -0.00013
In6 -0.00004 -0.00195 0.00167
In7 0.00001 0.00107 0.00109
In8 0.00013 0.00008 0.00037
In9 -0.00009 -0.00051 -0.00049
In10 0.00009 0.00080 0.00011
In11 -0.00047 0.01402 -0.00674
In12 0.00013 0.00448 0.00247
In13 0.00008 -0.00352 -0.00822
In14 0.00080 -0.01551 0.07013
In15 -0.00050 0.01228 -0.01293
In16 -0.00017 -0.00117 0.00539

In15 moved by 0.01500 0.00000 0.00000
Si1 -0.00007 0.00269 -0.00246
Si2 0.00018 -0.00219 0.00132
Si3 -0.00004 0.00032 0.00058
Si4 0.00008 -0.00054 -0.00275
Si5 -0.00020 0.00104 -0.00155
Si6 0.00003 0.00033 0.00071
Si7 0.00016 0.00248 -0.00454
Si8 -0.00009 -0.00382 0.00244
Si9 0.00007 0.00164 0.00066
Si10 -0.00010 -0.00075 -0.00101
Si11 -0.00003 0.00115 0.00138
Si12 -0.00024 0.00079 -0.00104
Si13 -0.00007 0.00042 -0.00070
Si14 -0.00001 -0.00250 0.00198
Si15 0.00003 0.00054 0.00206
Si16 0.00007 0.00009 -0.00112
Si17 -0.00003 0.00026 -0.00048
Si18 -0.00004 -0.00086 0.00058
Si19 0.00019 0.00367 -0.00284
Si20 0.00001 -0.00110 0.00334
Si21 0.00012 0.00137 0.00314
Si22 -0.00016 -0.00153 -0.00059
Si23 0.00186 -0.00101 0.00113
Si24 -0.00004 -0.00090 -0.00243
Ni1 -0.00016 -0.00049 0.00042
Ni2 0.00005 0.00056 0.00016
Ni3 0.00007 0.00045 -0.00042
Ni4 0.00004 -0.00130 0.00054
Ni5 0.00010 -0.00064 -0.00125
Ni6 0.00007 0.00013 0.00246
Ni7 -0.00016 -0.00050 0.00300
Ni8 0.00013 0.00113 -0.00135
Ni9 0.00014 0.00071 0.00065
Ni10 -0.00042 0.00067 0.00189
Ni11 -0.00015 -0.00062 0.00446
Ni12 0.00014 0.00013 0.00273
Ni13 -0.00012 -0.00042 0.00032
Ni14 0.00010 0.00059 0.00039
Ni15 -0.00011 -0.00089 -0.00057
Ni16 0.00039 0.00001 -0.00080
Ni17 0.00005 0.00002 -0.00164
Ni18 -0.00001 0.00053 0.00086
Ni19 -0.00004 -0.00112 0.00171
Ni20 -0.00006 0.00082 -0.00376
Ni21 0.00010 -0.00062 0.00059
Ni22 0.00042 0.00125 -0.00022
Ni23 -0.00011 -0.00126 -0.00506
Ni24 -0.00104 0.00052 -0.00449
In1 -0.00017 -0.00117 0.00036
In2 0.00023 0.00089 -0.00073
In3 0.01835 -0.00062 0.00108
In4 0.00001 0.00350 -0.00340
In5 0.00024 0.00057 -0.00081
In6 -0.00005 -0.00197 0.00169
In7 0.00002 0.00110 0.00111
In8 -0.00043 -0.00002 0.00020
In9 -0.00012 -0.00061 -0.00055
In10 0.00014 0.00083 0.00003
In11 0.00010 0.00005 0.00000
In12 0.00014 0.00447 0.00250
In13 0.00009 -0.00352 -0.00827
In14 0.01181 -0.00349 0.00285
In15 -0.03126 -0.00002 0.00011
In16 -0.00018 -0.00119 0.00535

In15 moved by -0.01500 0.00000 0.00000
Si1 -0.00008 0.00269 -0.00246
Si2 0.00021 -0.00219 0.00133
Si3 -0.00003 0.00031 0.00057
Si4 0.00006 -0.00055 -0.00274
Si5 -0.00016 0.00104 -0.00154
Si6 0.00006 0.00033 0.00070
Si7 0.00018 0.00247 -0.00454
Si8 -0.00012 -0.00383 0.00245
Si9 -0.00006 0.00165 0.00066
Si10 -0.00009 -0.00074 -0.00100
Si11 -0.00004 0.00116 0.00136
Si12 0.00043 0.00079 -0.00105
Si13 -0.00011 0.00041 -0.00070
Si14 0.00016 -0.00250 0.00199
Si15 -0.00006 0.00055 0.00206
Si16 0.00005 0.00009 -0.00112
Si17 -0.00007 0.00025 -0.00048
Si18 0.00006 -0.00087 0.00059
Si19 0.00000 0.00367 -0.00285
Si20 -0.00002 -0.00108 0.00333
Si21 0.00013 0.00136 0.00314
Si22 0.00009 -0.00153 -0.00058
Si23 -0.00205 -0.00101 0.00110
Si24 -0.00003 -0.00089 -0.00244
Ni1 -0.00010 -0.00049 0.00043
Ni2 0.00005 0.00056 0.00017
Ni3 0.00006 0.00045 -0.00042
Ni4 0.00004 -0.00130 0.00054
Ni5 0.00006 -0.00064 -0.00124
Ni6 0.00003 0.00013 0.00246
Ni7 -0.00018 -0.00051 0.00299
Ni8 0.00009 0.00114 -0.00135
Ni9 0.00012 0.00070 0.00065
Ni10 -0.00042 0.00067 0.00189
Ni11 -0.00003 -0.00063 0.00446
Ni12 0.00014 0.00013 0.00274
Ni13 -0.00012 -0.00043 0.00033
Ni14 0.00003 0.00060 0.00039
Ni15 -0.00012 -0.00089 -0.00057
Ni16 0.00039 0.00002 -0.00082
Ni17 -0.00001 0.00001 -0.00165
Ni18 -0.00005 0.00054 0.00086
Ni19 -0.00013 -0.00112 0.00172
Ni20 -0.00005 0.00082 -0.00375
Ni21 -0.00019 -0.00061 0.00059
Ni22 -0.00054 0.00124 -0.00022
Ni23 -0.00010 -0.00126 -0.00506
Ni24 0.00115 0.00051 -0.00449
In1 -0.00015 -0.00116 0.00035
In2 0.00020 0.00088 -0.00071
In3 -0.01825 -0.00067 0.00111
In4 -0.00006 0.00351 -0.00337
In5 -0.00035 0.00058 -0.00083
In6 -0.00006 -0.00197 0.00170
In7 0.00003 0.00110 0.00110
In8 0.00069 -0.00003 0.00021
In9 -0.00006 -0.00062 -0.00056
In10 0.00004 0.00083 0.00004
In11 -0.00006 0.00004 -0.00001
In12 0.00014 0.00448 0.00253
In13 0.00008 -0.00350 -0.00828
In14 -0.01174 -0.00344 0.00275
In15 0.03112 -0.00003 0.00019
In16 -0.00018 -0.00120 0.00536

In15 moved by 0.00000 0.01500 -0.00001
Si1 -0.00008 0.00265 -0.00243
Si2 0.00020 -0.00221 0.00133
Si3 -0.00003 0.00034 0.00061
Si4 0.00007 -0.00055 -0.00272
Si5 -0.00018 0.00104 -0.00151
Si6 0.00004 0.00031 0.00070
Si7 0.00017 0.00250 -0.00460
Si8 -0.00010 -0.00368 0.00236
Si9 0.00000 0.00159 0.00099
Si10 -0.00009 -0.00075 -0.00100
Si11 -0.00004 0.00115 0.00136
Si12 0.00010 0.00054 -0.00119
Si13 -0.00009 0.00043 -0.00078
Si14 0.00008 -0.00265 0.00236
Si15 -0.00001 0.00059 0.00188
Si16 0.00007 0.00007 -0.00119
Si17 -0.00006 0.00021 -0.00062
Si18 -0.00001 -0.00092 0.00078
Si19 0.00010 0.00423 -0.00224
Si20 0.00000 -0.00105 0.00332
Si21 0.00012 0.00135 0.00317
Si22 -0.00004 -0.00135 -0.00209
Si23 -0.00009 0.00126 0.00877
Si24 -0.00003 -0.00091 -0.00239
Ni1 -0.00013 -0.00050 0.00054
Ni2 0.00004 0.00057 0.00012
Ni3 0.00007 0.00031 -0.00042
Ni4 0.00004 -0.00123 0.00046
Ni5 0.00008 -0.00066 -0.00126
Ni6 0.00005 0.00017 0.00247
Ni7 -0.00017 -0.00050 0.00303
Ni8 0.00011 0.00126 -0.00127
Ni9 0.00013 0.00074 0.00066
Ni10 -0.00042 0.00064 0.00193
Ni11 -0.00009 -0.00054 0.00391
Ni12 0.00015 0.00013 0.00274
Ni13 -0.00013 -0.00046 0.00046
Ni14 0.00006 0.00086 0.00010
Ni15 -0.00012 -0.00090 -0.00055
Ni16 0.00039 0.00005 -0.00075
Ni17 0.00002 0.00007 -0.00169
Ni18 -0.00002 0.00053 0.00092
Ni19 -0.00009 -0.00140 0.00260
Ni20 -0.00006 0.00083 -0.00370
Ni21 -0.00004 -0.00079 0.00012
Ni22 -0.00006 0.00129 -0.00059
Ni23 -0.00011 -0.00128 -0.00507
Ni24 0.00006 0.00021 -0.00189
In1 -0.00017 -0.00122 0.00037
In2 0.00022 0.00090 -0.00074
In3 0.00007 0.03663 -0.01033
In4 -0.00003 0.00311 -0.00346
In5 -0.00006 0.00113 -0.00091
In6 -0.00007 -0.00199 0.00171
In7 0.00005 0.00113 0.00110
In8 0.00014 0.00007 0.00077
In9 -0.00009 -0.00062 -0.00036
In10 0.00009 0.00093 -0.00004
In11 0.00003 -0.00041 -0.00028
In12 0.00015 0.00449 0.00247
In13 0.00009 -0.00348 -0.00830
In14 0.00002 0.00981 -0.01022
In15 -0.00008 -0.05281 0.01517
In16 -0.00019 -0.00125 0.00536

In15 moved by 0.00000 -0.01500 0.00001
Si1 -0.00007 0.00273 -0.00250
Si2 0.00019 -0.00216 0.00132
Si3 -0.00004 0.00029 0.00055
Si4 0.00007 -0.00055 -0.00277
Si5 -0.00018 0.00104 -0.00159
Si6 0.00005 0.00035 0.00072
Si7 0.00017 0.00244 -0.00447
Si8 -0.00010 -0.00396 0.00252
Si9 0.00001 0.00170 0.00034
Si10 -0.00009 -0.00074 -0.00101
Si11 -0.00003 0.00116 0.00138
Si12 0.00009 0.00103 -0.00089
Si13 -0.00008 0.00040 -0.00062
Si14 0.00007 -0.00234 0.00161
Si15 -0.00002 0.00050 0.00226
Si16 0.00006 0.00010 -0.00106
Si17 -0.00004 0.00030 -0.00034
Si18 0.00002 -0.00081 0.00041
Si19 0.00009 0.00309 -0.00343
Si20 -0.00001 -0.00113 0.00334
Si21 0.00013 0.00137 0.00311
Si22 -0.00003 -0.00171 0.00096
Si23 -0.00010 -0.00342 -0.00621
Si24 -0.00004 -0.00088 -0.00247
Ni1 -0.00013 -0.00049 0.00032
Ni2 0.00005 0.00056 0.00021
Ni3 0.00006 0.00059 -0.00041
Ni4 0.00004 -0.00137 0.00063
Ni5 0.00009 -0.00062 -0.00123
Ni6 0.00005 0.00008 0.00245
Ni7 -0.00017 -0.00051 0.00296
Ni8 0.00011 0.00100 -0.00142
Ni9 0.00013 0.00067 0.00064
Ni10 -0.00042 0.00071 0.00186
Ni11 -0.00010 -0.00072 0.00502
Ni12 0.00013 0.00014 0.00273
Ni13 -0.00011 -0.00039 0.00020
Ni14 0.00007 0.00034 0.00068
Ni15 -0.00011 -0.00088 -0.00058
Ni16 0.00039 -0.00002 -0.00087
Ni17 0.00002 -0.00004 -0.00161
Ni18 -0.00004 0.00055 0.00080
Ni19 -0.00008 -0.00089 0.00071
Ni20 -0.00005 0.00081 -0.00380
Ni21 -0.00005 -0.00043 0.00104
Ni22 -0.00006 0.00120 0.00015
Ni23 -0.00011 -0.00125 -0.00504
Ni24 0.00006 0.00085 -0.00708
In1 -0.00016 -0.00112 0.00035
In2 0.00021 0.00087 -0.00070
In3 0.00004 -0.03757 0.01285
In4 -0.00002 0.00391 -0.00330
In5 -0.00005 0.00001 -0.00074
In6 -0.00004 -0.00195 0.00168
In7 0.00001 0.00106 0.00111
In8 0.00012 -0.00013 -0.00037
In9 -0.00009 -0.00062 -0.00076
In10 0.00009 0.00073 0.00012
In11 0.00000 0.00054 0.00017
In12 0.00014 0.00446 0.00256
In13 0.00008 -0.00354 -0.00825
In14 0.00005 -0.01717 0.01592
In15 -0.00007 0.05297 -0.01549
In16 -0.00017 -0.00115 0.00535

In15 moved by 0.00051 0.00049 0.01498
Si1 -0.00008 0.00287 -0.00234
Si2 0.00020 -0.00219 0.00130
Si3 -0.00004 0.00030 0.00054
Si4 0.00007 -0.00050 -0.00279
Si5 -0.00017 0.00110 -0.00144
Si6 0.00005 0.00030 0.00067
Si7 0.00016 0.00248 -0.00453
Si8 -0.00010 -0.00383 0.00251
Si9 0.00001 0.00159 0.00101
Si10 -0.00009 -0.00074 -0.00102
Si11 -0.00004 0.00116 0.00139
Si12 0.00009 0.00070 -0.00159
Si13 -0.00009 0.00046 -0.00076
Si14 0.00007 -0.00243 0.00184
Si15 -0.00001 0.00044 0.00216
Si16 0.00006 0.00008 -0.00112
Si17 -0.00005 0.00021 -0.00049
Si18 0.00001 -0.00090 0.00084
Si19 0.00010 0.00491 -0.00234
Si20 -0.00001 -0.00115 0.00331
Si21 0.00013 0.00139 0.00311
Si22 -0.00004 -0.00123 0.00318
Si23 -0.00005 0.01010 0.02283
Si24 -0.00004 -0.00089 -0.00245
Ni1 -0.00013 -0.00050 0.00052
Ni2 0.00005 0.00057 0.00018
Ni3 0.00006 0.00040 -0.00076
Ni4 0.00004 -0.00141 0.00055
Ni5 0.00008 -0.00065 -0.00111
Ni6 0.00005 0.00021 0.00246
Ni7 -0.00017 -0.00049 0.00299
Ni8 0.00011 0.00131 -0.00152
Ni9 0.00013 0.00069 0.00063
Ni10 -0.00042 0.00067 0.00192
Ni11 -0.00010 -0.00047 0.00439
Ni12 0.00014 0.00012 0.00274
Ni13 -0.00012 -0.00040 0.00037
Ni14 0.00006 0.00081 -0.00003
Ni15 -0.00011 -0.00092 -0.00052
Ni16 0.00039 0.00005 -0.00080
Ni17 0.00002 0.00027 -0.00152
Ni18 -0.00002 0.00053 0.00096
Ni19 -0.00009 -0.00152 0.00394
Ni20 -0.00005 0.00079 -0.00371
Ni21 -0.00003 -0.00114 0.00088
Ni22 -0.00005 0.00093 0.00026
Ni23 -0.00011 -0.00124 -0.00504
Ni24 0.00002 -0.00124 -0.00318
In1 -0.00016 -0.00114 0.00029
In2 0.00021 0.00081 -0.00062
In3 0.00070 -0.01125 0.00228
In4 -0.00002 0.00330 -0.00355
In5 -0.00005 0.00070 -0.00084
In6 -0.00005 -0.00197 0.00166
In7 0.00002 0.00110 0.00111
In8 0.00011 0.00056 0.00131
In9 -0.00010 -0.00058 -0.00045
In10 0.00009 0.00083 0.00001
In11 0.00002 0.00147 0.00579
In12 0.00015 0.00447 0.00253
In13 0.00008 -0.00352 -0.00825
In14 0.00044 -0.01812 0.01624
In15 -0.00116 0.01295 -0.05132
In16 -0.00017 -0.00121 0.00537

In15 moved by -0.00051 -0.00049 -0.01498
Si1 -0.00008 0.00250 -0.00258
Si2 0.00019 -0.00219 0.00135
Si3 -0.00003 0.00032 0.00061
Si4 0.00007 -0.00059 -0.00270
Si5 -0.00018 0.00098 -0.00165
Si6 0.00004 0.00036 0.00075
Si7 0.00017 0.00246 -0.00454
Si8 -0.00011 -0.00381 0.00238
Si9 0.00001 0.00170 0.00032
Si10 -0.00010 -0.00075 -0.00099
Si11 -0.00004 0.00115 0.00135
Si12 0.00010 0.00089 -0.00049
Si13 -0.00009 0.00037 -0.00064
Si14 0.00008 -0.00257 0.00212
Si15 -0.00002 0.00065 0.00197
Si16 0.00006 0.00009 -0.00112
Si17 -0.00006 0.00029 -0.00046
Si18 0.00001 -0.00084 0.00033
Si19 0.00009 0.00242 -0.00333
Si20 0.00000 -0.00103 0.00336
Si21 0.00012 0.00133 0.00317
Si22 -0.00003 -0.00181 -0.00427
Si23 -0.00015 -0.01143 -0.01894
Si24 -0.00003 -0.00091 -0.00241
Ni1 -0.00013 -0.00048 0.00032
Ni2 0.00004 0.00055 0.00015
Ni3 0.00006 0.00050 -0.00008
Ni4 0.00004 -0.00119 0.00052
Ni5 0.00009 -0.00064 -0.00139
Ni6 0.00005 0.00004 0.00246
Ni7 -0.00017 -0.00052 0.00300
Ni8 0.00011 0.00096 -0.00116
Ni9 0.00013 0.00073 0.00067
Ni10 -0.00042 0.00068 0.00187
Ni11 -0.00009 -0.00079 0.00452
Ni12 0.00014 0.00014 0.00273
Ni13 -0.00012 -0.00045 0.00029
Ni14 0.00007 0.00038 0.00082
Ni15 -0.00012 -0.00086 -0.00061
Ni16 0.00039 -0.00002 -0.00082
Ni17 0.00002 -0.00025 -0.00178
Ni18 -0.00003 0.00054 0.00074
Ni19 -0.00009 -0.00074 -0.00052
Ni20 -0.00006 0.00085 -0.00381
Ni21 -0.00006 -0.00008 0.00030
Ni22 -0.00007 0.00155 -0.00067
Ni23 -0.00011 -0.00128 -0.00508
Ni24 0.00010 0.00217 -0.00562
In1 -0.00016 -0.00120 0.00043
In2 0.00021 0.00096 -0.00082
In3 -0.00056 0.01066 -0.00093
In4 -0.00003 0.00367 -0.00325
In5 -0.00007 0.00044 -0.00077
In6 -0.00006 -0.00197 0.00173
In7 0.00003 0.00110 0.00110
In8 0.00015 -0.00060 -0.00092
In9 -0.00008 -0.00065 -0.00067
In10 0.00008 0.00083 0.00007
In11 0.00001 -0.00143 -0.00623
In12 0.00014 0.00448 0.00249
In13 0.00009 -0.00350 -0.00830
In14 -0.00041 0.01115 -0.01017
In15 0.00103 -0.01414 0.05046
In16 -0.00019 -0.00119 0.00534

In16 moved by 0.01500 0.00000 0.00000
Si1 -0.00008 0.00269 -0.00246
Si2 0.00019 -0.00219 0.00132
Si3 -0.00006 0.00031 0.00057
Si4 0.00008 -0.00055 -0.00274
Si5 -0.00019 0.00104 -0.00155
Si6 0.00006 0.00033 0.00070
Si7 0.00015 0.00248 -0.00454
Si8 -0.00011 -0.00382 0.00243
Si9 0.00001 0.00165 0.00066
Si10 -0.00006 -0.00075 -0.00101
Si11 0.00038 0.00115 0.00137
Si12 0.00009 0.00079 -0.00104
Si13 -0.00010 0.00042 -0.00070
Si14 0.00007 -0.00250 0.00199
Si15 0.00000 0.00055 0.00207
Si16 0.00004 0.00008 -0.00113
Si17 -0.00008 0.00024 -0.00049
Si18 -0.00004 -0.00086 0.00059
Si19 0.00009 0.00367 -0.00284
Si20 0.00006 -0.00109 0.00335
Si21 0.00019 0.00138 0.00313
Si22 -0.00002 -0.00153 -0.00058
Si23 -0.00010 -0.00102 0.00119
Si24 0.00089 -0.00091 -0.00232
Ni1 -0.00011 -0.00049 0.00042
Ni2 0.00003 0.00057 0.00017
Ni3 0.00007 0.00045 -0.00042
Ni4 0.00003 -0.00130 0.00054
Ni5 0.00007 -0.00064 -0.00124
Ni6 0.00003 0.00012 0.00246
Ni7 0.00019 -0.00050 0.00301
Ni8 0.00011 0.00114 -0.00134
Ni9 0.00010 0.00070 0.00065
Ni10 -0.00038 0.00068 0.00189
Ni11 -0.00009 -0.00063 0.00447
Ni12 0.00037 0.00013 0.00275
Ni13 -0.00008 -0.00043 0.00032
Ni14 0.00007 0.00060 0.00039
Ni15 0.00005 -0.00088 -0.00057
Ni16 0.00093 0.00001 -0.00080
Ni17 0.00005 0.00001 -0.00165
Ni18 0.00010 0.00054 0.00086
Ni19 -0.00009 -0.00113 0.00165
Ni20 -0.00024 0.00081 -0.00378
Ni21 -0.00003 -0.00061 0.00058
Ni22 -0.00006 0.00124 -0.00022
Ni23 -0.00090 -0.00127 -0.00507
Ni24 0.00006 0.00053 -0.00449
In1 -0.00019 -0.00118 0.00036
In2 0.00025 0.00090 -0.00072
In3 0.00005 -0.00029 0.00079
In4 -0.00002 0.00350 -0.00338
In5 -0.00006 0.00056 -0.00082
In6 0.00005 -0.00194 0.00169
In7 0.00036 0.00110 0.00109
In8 0.00013 -0.00001 0.00019
In9 -0.00001 -0.00063 -0.00054
In10 0.00004 0.00084 0.00003
In11 0.00002 0.00005 -0.00003
In12 0.01609 0.00418 0.00309
In13 0.02212 -0.00321 -0.00854
In14 0.00004 -0.00367 0.00309
In15 -0.00007 -0.00016 0.00014
In16 -0.04048 -0.00123 0.00497

In16 moved by -0.01500 0.00000 0.00000
Si1 -0.00008 0.00269 -0.00246
Si2 0.00020 -0.00219 0.00133
Si3 -0.00001 0.00031 0.00058
Si4 0.00006 -0.00054 -0.00275
Si5 -0.00016 0.00104 -0.00154
Si6 0.00004 0.00033 0.00072
Si7 0.00019 0.00247 -0.00454
Si8 -0.00010 -0.00383 0.00245
Si9 0.00001 0.00165 0.00067
Si10 -0.00013 -0.00074 -0.00100
Si11 -0.00045 0.00116 0.00136
Si12 0.00010 0.00079 -0.00105
Si13 -0.00008 0.00041 -0.00070
Si14 0.00008 -0.00250 0.00198
Si15 -0.00003 0.00055 0.00206
Si16 0.00008 0.00009 -0.00111
Si17 -0.00002 0.00026 -0.00047
Si18 0.00006 -0.00088 0.00060
Si19 0.00010 0.00367 -0.00284
Si20 -0.00006 -0.00108 0.00334
Si21 0.00006 0.00137 0.00315
Si22 -0.00005 -0.00152 -0.00058
Si23 -0.00009 -0.00101 0.00119
Si24 -0.00097 -0.00088 -0.00233
Ni1 -0.00015 -0.00049 0.00043
Ni2 0.00007 0.00056 0.00015
Ni3 0.00006 0.00045 -0.00041
Ni4 0.00005 -0.00130 0.00054
Ni5 0.00010 -0.00064 -0.00125
Ni6 0.00007 0.00013 0.00246
Ni7 -0.00053 -0.00050 0.00300
Ni8 0.00011 0.00113 -0.00134
Ni9 0.00016 0.00071 0.00065
Ni10 -0.00046 0.00067 0.00189
Ni11 -0.00010 -0.00063 0.00446
Ni12 -0.00009 0.00012 0.00274
Ni13 -0.00016 -0.00042 0.00033
Ni14 0.00006 0.00059 0.00040
Ni15 -0.00028 -0.00090 -0.00059
Ni16 -0.00015 0.00003 -0.00081
Ni17 -0.00001 0.00002 -0.00165
Ni18 -0.00016 0.00054 0.00085
Ni19 -0.00008 -0.00112 0.00168
Ni20 0.00012 0.00081 -0.00381
Ni21 -0.00006 -0.00062 0.00058
Ni22 -0.00006 0.00125 -0.00022
Ni23 0.00068 -0.00126 -0.00502
Ni24 0.00006 0.00052 -0.00449
In1 -0.00014 -0.00116 0.00036
In2 0.00018 0.00088 -0.00072
In3 0.00005 -0.00030 0.00079
In4 -0.00003 0.00350 -0.00338
In5 -0.00006 0.00056 -0.00081
In6 -0.00016 -0.00196 0.00171
In7 -0.00031 0.00111 0.00110
In8 0.00014 -0.00002 0.00021
In9 -0.00017 -0.00061 -0.00057
In10 0.00014 0.00082 0.00004
In11 0.00002 0.00006 -0.00004
In12 -0.01580 0.00428 0.00290
In13 -0.02195 -0.00315 -0.00861
In14 0.00004 -0.00370 0.00311
In15 -0.00008 -0.00014 0.00012
In16 0.04011 -0.00141 0.00520

In16 moved by 0.00000 0.01500 -0.00001
Si1 -0.00008 0.00268 -0.00251
Si2 0.00020 -0.00222 0.00127
Si3 -0.00005 0.00033 0.00066
Si4 0.00007 -0.00052 -0.00275
Si5 -0.00018 0.00101 -0.00155
Si6 0.00006 0.00033 0.00067
Si7 0.00016 0.00246 -0.00483
Si8 -0.00010 -0.00383 0.00243
Si9 0.00001 0.00164 0.00065
Si10 -0.00008 -0.00074 -0.00092
Si11 -0.00003 0.00069 0.00107
Si12 0.00009 0.00080 -0.00106
Si13 -0.00009 0.00060 -0.00051
Si14 0.00007 -0.00250 0.00197
Si15 -0.00001 0.00059 0.00193
Si16 0.00006 0.00002 -0.00116
Si17 -0.00006 0.00018 -0.00045
Si18 0.00001 -0.00091 0.00054
Si19 0.00009 0.00368 -0.00281
Si20 0.00000 -0.00089 0.00446
Si21 0.00012 0.00158 0.00186
Si22 -0.00003 -0.00151 -0.00054
Si23 -0.00010 -0.00100 0.00119
Si24 -0.00004 0.00434 0.01317
Ni1 -0.00013 -0.00049 0.00040
Ni2 0.00006 0.00051 0.00025
Ni3 0.00006 0.00043 -0.00039
Ni4 0.00004 -0.00129 0.00054
Ni5 0.00008 -0.00059 -0.00132
Ni6 0.00005 0.00015 0.00250
Ni7 -0.00018 -0.00027 0.00290
Ni8 0.00011 0.00111 -0.00127
Ni9 0.00013 0.00048 0.00068
Ni10 -0.00042 0.00081 0.00206
Ni11 -0.00010 -0.00062 0.00446
Ni12 0.00014 0.00019 0.00347
Ni13 -0.00013 -0.00059 0.00017
Ni14 0.00006 0.00062 0.00045
Ni15 -0.00010 -0.00073 -0.00101
Ni16 0.00039 0.00001 -0.00187
Ni17 0.00003 0.00009 -0.00172
Ni18 -0.00003 0.00061 0.00071
Ni19 -0.00010 -0.00114 0.00165
Ni20 -0.00006 0.00081 -0.00410
Ni21 -0.00004 -0.00056 0.00059
Ni22 -0.00006 0.00119 -0.00020
Ni23 -0.00011 -0.00111 -0.00504
Ni24 0.00006 0.00047 -0.00447
In1 -0.00017 -0.00114 0.00037
In2 0.00022 0.00086 -0.00071
In3 0.00005 -0.00030 0.00077
In4 -0.00003 0.00351 -0.00340
In5 -0.00005 0.00057 -0.00081
In6 -0.00005 -0.00208 0.00283
In7 0.00002 0.00113 0.00010
In8 0.00012 -0.00004 0.00022
In9 -0.00010 -0.00054 -0.00048
In10 0.00010 0.00091 0.00015
In11 0.00002 0.00008 -0.00004
In12 0.00009 0.00998 -0.01329
In13 0.00007 0.04177 -0.01653
In14 0.00004 -0.00366 0.00308
In15 -0.00007 -0.00020 0.00012
In16 -0.00010 -0.05773 0.01539

In16 moved by 0.00000 -0.01500 0.00001
Si1 -0.00008 0.00270 -0.00241
Si2 0.00019 -0.00216 0.00138
Si3 -0.00002 0.00029 0.00050
Si4 0.00007 -0.00058 -0.00274
Si5 -0.00018 0.00106 -0.00154
Si6 0.00003 0.00032 0.00073
Si7 0.00017 0.00249 -0.00425
Si8 -0.00010 -0.00381 0.00245
Si9 0.00001 0.00166 0.00068
Si10 -0.00010 -0.00075 -0.00109
Si11 -0.00004 0.00164 0.00167
Si12 0.00010 0.00078 -0.00103
Si13 -0.00008 0.00023 -0.00089
Si14 0.00008 -0.00250 0.00200
Si15 -0.00002 0.00050 0.00219
Si16 0.00006 0.00016 -0.00110
Si17 -0.00005 0.00031 -0.00050
Si18 0.00000 -0.00082 0.00064
Si19 0.00010 0.00366 -0.00287
Si20 0.00000 -0.00129 0.00220
Si21 0.00013 0.00116 0.00442
Si22 -0.00004 -0.00154 -0.00061
Si23 -0.00009 -0.00103 0.00119
Si24 -0.00003 -0.00596 -0.01828
Ni1 -0.00013 -0.00049 0.00045
Ni2 0.00004 0.00061 0.00008
Ni3 0.00006 0.00047 -0.00044
Ni4 0.00004 -0.00131 0.00055
Ni5 0.00008 -0.00069 -0.00118
Ni6 0.00005 0.00010 0.00241
Ni7 -0.00016 -0.00074 0.00309
Ni8 0.00011 0.00117 -0.00141
Ni9 0.00013 0.00094 0.00063
Ni10 -0.00042 0.00054 0.00172
Ni11 -0.00009 -0.00064 0.00447
Ni12 0.00015 0.00007 0.00200
Ni13 -0.00011 -0.00027 0.00049
Ni14 0.00007 0.00058 0.00034
Ni15 -0.00013 -0.00105 -0.00012
Ni16 0.00039 0.00002 0.00023
Ni17 0.00001 -0.00006 -0.00158
Ni18 -0.00002 0.00047 0.00100
Ni19 -0.00008 -0.00112 0.00168
Ni20 -0.00005 0.00084 -0.00338
Ni21 -0.00005 -0.00067 0.00058
Ni22 -0.00006 0.00130 -0.00025
Ni23 -0.00011 -0.00141 -0.00516
Ni24 0.00006 0.00058 -0.00450
In1 -0.00016 -0.00120 0.00035
In2 0.00021 0.00091 -0.00073
In3 0.00006 -0.00030 0.00081
In4 -0.00003 0.00348 -0.00336
In5 -0.00006 0.00055 -0.00082
In6 -0.00006 -0.00185 0.00057
In7 0.00003 0.00106 0.00210
In8 0.00014 0.00002 0.00018
In9 -0.00008 -0.00068 -0.00063
In10 0.00008 0.00074 -0.00006
In11 0.00002 0.00002 -0.00002
In12 0.00020 -0.00088 0.01853
In13 0.00010 -0.04839 -0.00092
In14 0.00004 -0.00371 0.00312
In15 -0.00008 -0.00010 0.00014
In16 -0.00025 0.05454 -0.00370

In16 moved by 0.00051 0.00049 0.01498
Si1 -0.00007 0.00269 -0.00243
Si2 0.00018 -0.00206 0.00137
Si3 -0.00002 0.00046 0.00040
Si4 0.00007 -0.00057 -0.00275
Si5 -0.00018 0.00105 -0.00153
Si6 0.00003 0.00021 0.00058
Si7 0.00016 0.00236 -0.00445
Si8 -0.00011 -0.00379 0.00246
Si9 0.00001 0.00164 0.00067
Si10 -0.00010 -0.00042 -0.00139
Si11 -0.00003 0.00132 0.00062
Si12 0.00010 0.00079 -0.00098
Si13 -0.00009 0.00026 -0.00082
Si14 0.00008 -0.00253 0.00191
Si15 -0.00001 0.00052 0.00209
Si16 0.00006 0.00008 -0.00098
Si17 -0.00005 0.00029 -0.00029
Si18 0.00000 -0.00084 0.00051
Si19 0.00010 0.00367 -0.00289
Si20 0.00000 -0.00026 0.00427
Si21 0.00014 0.00172 0.00735
Si22 -0.00004 -0.00152 -0.00062
Si23 -0.00009 -0.00100 0.00116
Si24 -0.00002 0.01462 0.02883
Ni1 -0.00013 -0.00051 0.00044
Ni2 0.00004 0.00053 0.00011
Ni3 0.00006 0.00046 -0.00044
Ni4 0.00004 -0.00130 0.00054
Ni5 0.00008 -0.00064 -0.00114
Ni6 0.00005 0.00014 0.00249
Ni7 -0.00015 0.00000 0.00311
Ni8 0.00011 0.00117 -0.00141
Ni9 0.00013 0.00073 0.00037
Ni10 -0.00041 0.00036 0.00244
Ni11 -0.00009 -0.00063 0.00447
Ni12 0.00016 -0.00027 0.00398
Ni13 -0.00012 -0.00008 0.00010
Ni14 0.00006 0.00061 0.00053
Ni15 -0.00011 -0.00128 0.00000
Ni16 0.00041 -0.00034 -0.00027
Ni17 0.00002 0.00004 -0.00155
Ni18 -0.00002 0.00060 0.00080
Ni19 -0.00009 -0.00117 0.00169
Ni20 -0.00007 -0.00021 -0.00117
Ni21 -0.00004 -0.00062 0.00067
Ni22 -0.00006 0.00125 -0.00022
Ni23 -0.00014 -0.00442 -0.00080
Ni24 0.00006 0.00054 -0.00450
In1 -0.00017 -0.00123 0.00044
In2 0.00022 0.00094 -0.00069
In3 0.00005 -0.00030 0.00084
In4 -0.00003 0.00351 -0.00332
In5 -0.00006 0.00057 -0.00084
In6 -0.00007 0.00025 0.00231
In7 0.00006 0.00146 0.00110
In8 0.00014 -0.00001 0.00016
In9 -0.00008 -0.00057 -0.00064
In10 0.00009 0.00084 0.00017
In11 0.00001 0.00004 -0.00002
In12 0.00082 -0.01247 0.02814
In13 0.00085 -0.01002 -0.00860
In14 0.00005 -0.00370 0.00306
In15 -0.00008 -0.00015 0.00014
In16 -0.00167 0.00722 -0.06559

In16 moved by -0.00051 -0.00049 -0.01498
Si1 -0.00008 0.00269 -0.00249
Si2 0.00021 -0.00232 0.00127
Si3 -0.00005 0.00016 0.00076
Si4 0.00007 -0.00053 -0.00273
Si5 -0.00018 0.00102 -0.00157
Si6 0.00006 0.00045 0.00083
Si7 0.00017 0.00259 -0.00463
Si8 -0.00010 -0.00386 0.00242
Si9 0.00000 0.00166 0.00066
Si10 -0.00009 -0.00108 -0.00061
Si11 -0.00005 0.00098 0.00214
Si12 0.00009 0.00079 -0.00111
Si13 -0.00009 0.00056 -0.00057
Si14 0.00007 -0.00247 0.00206
Si15 -0.00002 0.00057 0.00204
Si16 0.00007 0.00009 -0.00126
Si17 -0.00005 0.00022 -0.00066
Si18 0.00001 -0.00089 0.00067
Si19 0.00009 0.00367 -0.00279
Si20 -0.00001 -0.00188 0.00239
Si21 0.00011 0.00100 -0.00115
Si22 -0.00003 -0.00153 -0.00054
Si23 -0.00010 -0.00104 0.00122
Si24 -0.00004 -0.01743 -0.03558
Ni1 -0.00014 -0.00048 0.00040
Ni2 0.00006 0.00058 0.00024
Ni3 0.00006 0.00045 -0.00040
Ni4 0.00004 -0.00130 0.00055
Ni5 0.00009 -0.00065 -0.00136
Ni6 0.00005 0.00012 0.00243
Ni7 -0.00020 -0.00099 0.00287
Ni8 0.00011 0.00111 -0.00127
Ni9 0.00013 0.00068 0.00095
Ni10 -0.00042 0.00099 0.00134
Ni11 -0.00009 -0.00063 0.00446
Ni12 0.00013 0.00053 0.00151
Ni13 -0.00012 -0.00077 0.00056
Ni14 0.00007 0.00059 0.00026
Ni15 -0.00012 -0.00050 -0.00115
Ni16 0.00037 0.00037 -0.00138
Ni17 0.00002 -0.00001 -0.00174
Ni18 -0.00004 0.00047 0.00091
Ni19 -0.00009 -0.00109 0.00164
Ni20 -0.00005 0.00184 -0.00642
Ni21 -0.00004 -0.00061 0.00049
Ni22 -0.00006 0.00124 -0.00023
Ni23 -0.00007 0.00212 -0.00980
Ni24 0.00006 0.00051 -0.00448
In1 -0.00015 -0.00111 0.00027
In2 0.00021 0.00084 -0.00075
In3 0.00005 -0.00029 0.00074
In4 -0.00002 0.00349 -0.00343
In5 -0.00005 0.00055 -0.00079
In6 -0.00004 -0.00413 0.00111
In7 -0.00001 0.00072 0.00110
In8 0.00012 -0.00002 0.00023
In9 -0.00009 -0.00066 -0.00047
In10 0.00009 0.00081 -0.00009
In11 0.00002 0.00007 -0.00005
In12 -0.00047 0.02074 -0.02245
In13 -0.00071 0.00289 -0.00761
In14 0.00003 -0.00367 0.00314
In15 -0.00006 -0.00015 0.00012
In16 0.00127 -0.00808 0.07777
```

### The modes' shifts

Each relaxed mode's eigenvector was applied to the two cells' dynamical matrices, which gives its frequency in each to first order and keeps the modes paired. The bulk modulus from the two cells is 2.3031/0.02400 = 96.0 GPa. For the highest mode the slope is (399.49 − 390.41)/2.3031 = 3.94 cm⁻¹ per GPa, and its Grüneisen parameter, the modulus times the slope over the frequency, is 96.0 × 3.94/394.9 = 0.96. An error bar is half the difference between the slopes from squeezing and from stretching, so it holds both the noise and the curvature.

| cm⁻¹ | Symmetry | Squeezed | Stretched | Slope (cm⁻¹ per GPa) | Grüneisen parameter | Kinetic energy and motion |
| --- | --- | --- | --- | --- | --- | --- |
| 9.21 | A | 9.06 | 9.13 | -0.03 ± 0.10 | -0.34 | In 42%, Ni 39%, Si 19% |
| 9.58 | A | 10.64 | 8.85 | 0.78 ± 0.12 | 7.82 | Ni 48%, In 29%, Si 23% |
| 14.64 | A | 16.21 | 13.31 | 1.26 ± 0.06 | 8.24 | In 88% |
| 16.64 | A | 17.16 | 16.18 | 0.43 ± 0.01 | 2.47 | In 79% |
| 19.73 | A | 23.24 | 16.31 | 3.01 ± 0.08 | 14.62 | In 82% |
| 20.76 | A | 20.80 | 20.80 | 0.00 ± 0.04 | 0.01 | In 75%, Ni 17% |
| 21.01 | A | 23.26 | 18.94 | 1.87 ± 0.01 | 8.55 | In 45%, Ni 37%, Si 18% |
| 24.12 | A | 26.32 | 22.17 | 1.80 ± 0.05 | 7.18 | In 78%, Ni 15% |
| 26.28 | A | 27.33 | 25.33 | 0.87 ± 0.01 | 3.17 | In 71%, Ni 20% |
| 27.05 | A | 28.17 | 25.99 | 0.95 ± 0.02 | 3.36 | Ni 46%, In 32%, Si 22% |
| 30.99 | A | 31.72 | 30.33 | 0.60 ± 0.01 | 1.87 | In 60%, Ni 28% |
| 31.86 | A | 33.71 | 30.35 | 1.46 ± 0.10 | 4.39 | In 41%, Ni 40%, Si 19% |
| 35.56 | A | 36.79 | 34.42 | 1.03 ± 0.01 | 2.77 | In 70%, Ni 20% |
| 37.70 | A | 38.83 | 36.64 | 0.95 ± 0.01 | 2.42 | In 64%, Ni 25% |
| 42.65 | A | 44.59 | 40.95 | 1.58 ± 0.05 | 3.56 | In 81% |
| 43.20 | A | 44.24 | 42.13 | 0.92 ± 0.05 | 2.03 | In 62%, Ni 27% |
| 47.90 | A | 50.16 | 45.93 | 1.84 ± 0.06 | 3.68 | In 67%, Ni 23% |
| 49.30 | A | 50.56 | 48.03 | 1.10 ± 0.05 | 2.14 | In 63%, Ni 26% |
| 51.81 | A | 54.05 | 49.78 | 1.85 ± 0.03 | 3.43 | In 50%, Ni 34%, Si 16% |
| 52.71 | A | 54.77 | 50.68 | 1.78 ± 0.06 | 3.23 | In 61%, Ni 26% |
| 53.37 | A | 54.69 | 52.02 | 1.16 ± 0.06 | 2.08 | In 57%, Ni 30% |
| 58.55 | A | 62.08 | 55.41 | 2.89 ± 0.07 | 4.75 | In 80% |
| 59.69 | A | 62.36 | 57.33 | 2.18 ± 0.06 | 3.51 | In 60%, Ni 28% |
| 61.94 | A | 63.57 | 60.30 | 1.42 ± 0.06 | 2.20 | In 54%, Ni 33% |
| 63.50 | A | 65.39 | 61.55 | 1.66 ± 0.10 | 2.52 | In 71%, Ni 20% |
| 65.29 | A | 67.09 | 63.50 | 1.56 ± 0.06 | 2.29 | In 53%, Ni 34% |
| 66.97 | A | 69.54 | 64.64 | 2.13 ± 0.03 | 3.05 | In 71%, Ni 22% |
| 70.61 | A | 72.92 | 68.29 | 2.01 ± 0.09 | 2.74 | In 61%, Ni 30% |
| 70.81 | A | 73.83 | 68.00 | 2.53 ± 0.01 | 3.43 | In 75%, Ni 18% |
| 75.00 | A | 77.22 | 72.84 | 1.90 ± 0.05 | 2.43 | In 45%, Ni 40% |
| 77.60 | A | 80.10 | 75.08 | 2.18 ± 0.09 | 2.69 | In 46%, Ni 40% |
| 78.56 | A | 81.08 | 76.08 | 2.17 ± 0.07 | 2.66 | In 43%, Ni 43% |
| 80.31 | A | 82.44 | 78.19 | 1.85 ± 0.07 | 2.21 | Ni 43%, In 43% |
| 82.82 | A | 85.43 | 80.33 | 2.21 ± 0.04 | 2.57 | In 47%, Ni 42% |
| 83.09 | A | 86.15 | 80.18 | 2.59 ± 0.04 | 2.99 | In 59%, Ni 33% |
| 83.24 | A | 86.06 | 80.63 | 2.35 ± 0.01 | 2.71 | In 47%, Ni 45% |
| 85.24 | A | 87.70 | 82.91 | 2.08 ± 0.03 | 2.34 | Ni 55%, In 34% |
| 86.19 | A | 89.06 | 83.40 | 2.46 ± 0.06 | 2.74 | Ni 48%, In 41% |
| 86.26 | A | 89.28 | 83.43 | 2.54 ± 0.02 | 2.83 | In 52%, Ni 38% |
| 88.76 | A | 92.13 | 85.53 | 2.87 ± 0.05 | 3.10 | In 53%, Ni 37% |
| 88.97 | A | 92.45 | 85.69 | 2.94 ± 0.03 | 3.17 | In 45%, Ni 45% |
| 90.93 | A | 93.63 | 88.36 | 2.29 ± 0.03 | 2.41 | In 82% |
| 92.13 | A | 95.40 | 88.82 | 2.86 ± 0.13 | 2.98 | Ni 51%, In 38% |
| 93.34 | A | 98.24 | 88.75 | 4.12 ± 0.03 | 4.24 | In 62%, Ni 31% |
| 96.04 | A | 98.08 | 94.03 | 1.76 ± 0.06 | 1.76 | In 72%, Ni 19% |
| 97.38 | A | 100.87 | 94.28 | 2.86 ± 0.07 | 2.82 | In 53%, Ni 34% |
| 99.08 | A | 101.86 | 96.29 | 2.42 ± 0.10 | 2.34 | Ni 60%, In 29% |
| 99.17 | A | 101.88 | 96.44 | 2.36 ± 0.10 | 2.29 | Ni 57%, In 31% |
| 103.63 | A | 106.28 | 100.89 | 2.34 ± 0.13 | 2.17 | Ni 44%, In 41%, Si 15% |
| 105.11 | A | 106.74 | 103.56 | 1.38 ± 0.03 | 1.26 | Ni 57%, Si 25%, In 18% |
| 106.04 | A | 108.14 | 103.75 | 1.91 ± 0.16 | 1.72 | Ni 43%, In 40%, Si 17% |
| 108.44 | A | 112.22 | 104.62 | 3.30 ± 0.15 | 2.92 | In 56%, Ni 38% |
| 108.70 | A | 113.63 | 104.11 | 4.13 ± 0.01 | 3.65 | In 59%, Ni 32% |
| 110.20 | A | 111.89 | 108.59 | 1.43 ± 0.03 | 1.25 | Ni 63%, Si 28% |
| 110.38 | A | 114.77 | 106.20 | 3.72 ± 0.05 | 3.24 | In 57%, Ni 37% |
| 110.77 | A | 114.66 | 106.99 | 3.33 ± 0.08 | 2.88 | In 77%, Ni 20% |
| 111.16 | A | 115.65 | 106.86 | 3.82 ± 0.07 | 3.29 | In 60%, Ni 35% |
| 111.20 | A | 113.19 | 109.28 | 1.69 ± 0.04 | 1.46 | Ni 59%, Si 28% |
| 119.92 | A | 123.62 | 116.25 | 3.20 ± 0.12 | 2.56 | Ni 72%, In 23% |
| 120.28 | A | 123.97 | 116.61 | 3.20 ± 0.12 | 2.55 | Ni 72%, In 23% |
| 120.38 | A | 124.52 | 116.40 | 3.52 ± 0.07 | 2.81 | In 77%, Ni 19% |
| 121.97 | A | 125.90 | 118.00 | 3.43 ± 0.15 | 2.70 | Ni 88% |
| 122.90 | A | 126.61 | 119.18 | 3.22 ± 0.13 | 2.52 | Ni 79%, In 15% |
| 123.44 | A | 127.09 | 120.00 | 3.08 ± 0.03 | 2.39 | In 57%, Ni 36% |
| 124.38 | A | 126.79 | 122.04 | 2.06 ± 0.05 | 1.59 | In 78%, Ni 16% |
| 124.88 | A | 127.44 | 122.44 | 2.17 ± 0.03 | 1.67 | In 64%, Ni 30% |
| 124.90 | A | 127.51 | 122.35 | 2.24 ± 0.06 | 1.72 | In 62%, Ni 31% |
| 125.18 | A | 128.77 | 122.54 | 2.70 ± 0.31 | 2.07 | Ni 47%, In 46% |
| 125.28 | A | 128.38 | 122.17 | 2.70 ± 0.11 | 2.07 | Ni 50%, In 44% |
| 127.87 | A | 131.01 | 124.82 | 2.69 ± 0.06 | 2.02 | Ni 52%, In 37% |
| 128.61 | A | 131.13 | 126.16 | 2.16 ± 0.05 | 1.61 | Ni 80% |
| 129.83 | A | 133.07 | 126.71 | 2.76 ± 0.06 | 2.04 | Ni 54%, In 37% |
| 132.24 | A | 134.57 | 130.07 | 1.96 ± 0.01 | 1.42 | Ni 76%, In 16% |
| 133.53 | A | 137.13 | 130.00 | 3.09 ± 0.09 | 2.22 | Ni 49%, In 45% |
| 136.75 | A | 140.17 | 133.51 | 2.89 ± 0.03 | 2.03 | Ni 60%, In 31% |
| 137.77 | A | 140.75 | 134.83 | 2.57 ± 0.08 | 1.79 | Ni 66%, In 25% |
| 139.88 | A | 144.12 | 135.79 | 3.62 ± 0.07 | 2.48 | In 62%, Ni 34% |
| 141.88 | A | 146.68 | 137.32 | 4.06 ± 0.05 | 2.75 | In 78%, Ni 18% |
| 146.75 | A | 150.59 | 143.03 | 3.28 ± 0.08 | 2.15 | Ni 46%, In 44% |
| 148.20 | A | 152.90 | 143.53 | 4.07 ± 0.14 | 2.63 | In 58%, Ni 32% |
| 148.80 | A | 153.84 | 143.94 | 4.30 ± 0.09 | 2.77 | In 60%, Ni 34% |
| 150.49 | A | 153.37 | 147.59 | 2.51 ± 0.11 | 1.60 | Ni 48%, In 38% |
| 152.12 | A | 155.10 | 149.22 | 2.55 ± 0.07 | 1.61 | Ni 47%, In 41% |
| 153.60 | A | 156.37 | 150.94 | 2.36 ± 0.04 | 1.47 | In 43%, Ni 41%, Si 16% |
| 154.20 | A | 156.93 | 151.47 | 2.37 ± 0.10 | 1.48 | Ni 50%, In 33%, Si 17% |
| 158.22 | A | 161.55 | 154.94 | 2.87 ± 0.09 | 1.74 | In 45%, Ni 42% |
| 159.48 | A | 164.09 | 155.08 | 3.91 ± 0.06 | 2.35 | In 45%, Ni 43% |
| 162.02 | A | 165.05 | 159.02 | 2.62 ± 0.09 | 1.55 | Ni 47%, In 44% |
| 162.38 | A | 165.83 | 159.00 | 2.97 ± 0.09 | 1.75 | In 52%, Ni 40% |
| 179.62 | A | 182.81 | 176.54 | 2.72 ± 0.06 | 1.45 | Si 42%, Ni 40%, In 18% |
| 181.38 | A | 184.61 | 178.25 | 2.76 ± 0.07 | 1.46 | Si 42%, Ni 41%, In 17% |
| 190.84 | A | 194.08 | 187.65 | 2.79 ± 0.08 | 1.40 | Ni 40%, Si 39%, In 21% |
| 191.41 | A | 194.58 | 188.31 | 2.72 ± 0.08 | 1.36 | Ni 40%, Si 40%, In 20% |
| 195.40 | A | 198.32 | 192.48 | 2.54 ± 0.09 | 1.25 | Ni 77%, Si 23% |
| 195.64 | A | 198.62 | 192.68 | 2.58 ± 0.10 | 1.26 | Ni 77%, Si 23% |
| 199.24 | A | 202.03 | 196.44 | 2.43 ± 0.10 | 1.17 | Ni 76%, Si 23% |
| 199.40 | A | 202.22 | 196.58 | 2.45 ± 0.10 | 1.18 | Ni 76%, Si 23% |
| 202.26 | A | 204.59 | 199.91 | 2.03 ± 0.09 | 0.96 | Ni 76%, Si 24% |
| 202.32 | A | 204.62 | 199.98 | 2.02 ± 0.10 | 0.96 | Ni 76%, Si 24% |
| 203.46 | A | 205.95 | 201.01 | 2.15 ± 0.07 | 1.01 | Ni 75%, Si 25% |
| 203.70 | A | 206.14 | 201.28 | 2.11 ± 0.07 | 1.00 | Ni 74%, Si 25% |
| 211.78 | A | 214.75 | 208.79 | 2.59 ± 0.11 | 1.17 | Ni 60%, Si 39%; stretches Ni–Si |
| 213.73 | A | 216.60 | 210.90 | 2.47 ± 0.08 | 1.11 | Ni 64%, Si 35% |
| 214.58 | A | 217.33 | 211.86 | 2.37 ± 0.09 | 1.06 | Ni 76%, Si 23% |
| 214.76 | A | 217.42 | 212.12 | 2.30 ± 0.08 | 1.03 | Ni 77%, Si 22% |
| 216.00 | A | 218.18 | 213.87 | 1.87 ± 0.06 | 0.83 | Ni 75%, Si 25% |
| 217.47 | A | 220.07 | 214.90 | 2.25 ± 0.07 | 0.99 | Ni 56%, Si 44% |
| 217.56 | A | 220.08 | 215.05 | 2.19 ± 0.08 | 0.96 | Ni 59%, Si 41% |
| 217.70 | A | 219.93 | 215.51 | 1.92 ± 0.06 | 0.85 | Ni 67%, Si 33% |
| 231.76 | A | 235.28 | 228.26 | 3.05 ± 0.11 | 1.26 | Si 52%, Ni 47%; stretches Ni–Si |
| 232.23 | A | 235.71 | 228.86 | 2.98 ± 0.07 | 1.23 | Si 51%, Ni 49%; stretches Ni–Si |
| 233.71 | A | 236.51 | 230.86 | 2.46 ± 0.12 | 1.01 | Ni 62%, Si 38% |
| 234.61 | A | 238.30 | 231.06 | 3.14 ± 0.07 | 1.29 | Si 52%, Ni 48%; stretches Ni–Si |
| 236.33 | A | 239.64 | 233.09 | 2.85 ± 0.08 | 1.16 | Ni 58%, Si 42% |
| 238.06 | A | 241.08 | 235.09 | 2.60 ± 0.09 | 1.05 | Ni 73%, Si 26% |
| 240.21 | A | 243.72 | 236.80 | 3.00 ± 0.07 | 1.20 | Ni 74%, Si 24% |
| 240.68 | A | 243.95 | 237.49 | 2.81 ± 0.07 | 1.12 | Ni 75%, Si 23% |
| 244.39 | A | 248.69 | 240.24 | 3.67 ± 0.08 | 1.44 | Si 77%, Ni 20% |
| 244.57 | A | 248.90 | 240.38 | 3.70 ± 0.09 | 1.45 | Si 78%, Ni 20% |
| 250.50 | A | 254.05 | 246.91 | 3.10 ± 0.14 | 1.19 | Si 67%, Ni 31% |
| 252.26 | A | 255.04 | 249.49 | 2.41 ± 0.09 | 0.92 | Si 61%, Ni 37% |
| 253.58 | A | 257.12 | 250.04 | 3.07 ± 0.12 | 1.16 | Si 71%, Ni 24% |
| 254.28 | A | 258.02 | 250.57 | 3.23 ± 0.11 | 1.22 | Si 68%, Ni 25% |
| 254.59 | A | 258.46 | 250.73 | 3.36 ± 0.13 | 1.27 | Si 67%, Ni 26% |
| 256.96 | A | 259.90 | 254.08 | 2.53 ± 0.07 | 0.94 | Si 66%, Ni 32% |
| 258.57 | A | 261.07 | 256.07 | 2.17 ± 0.09 | 0.81 | Si 58%, Ni 41% |
| 260.89 | A | 263.92 | 257.95 | 2.59 ± 0.06 | 0.95 | Si 70%, Ni 28% |
| 266.85 | A | 270.23 | 263.48 | 2.93 ± 0.11 | 1.05 | Si 72%, Ni 28%; stretches Ni–Si |
| 267.00 | A | 270.34 | 263.69 | 2.89 ± 0.10 | 1.04 | Si 66%, Ni 31% |
| 267.36 | A | 270.74 | 264.01 | 2.92 ± 0.10 | 1.05 | Si 65%, Ni 32% |
| 267.64 | A | 270.92 | 264.36 | 2.85 ± 0.11 | 1.02 | Si 72%, Ni 28%; stretches Ni–Si |
| 268.97 | A | 272.24 | 265.70 | 2.84 ± 0.11 | 1.01 | Si 71%, Ni 28%; stretches Ni–Si |
| 269.40 | A | 272.71 | 266.10 | 2.87 ± 0.11 | 1.02 | Si 71%, Ni 29%; stretches Ni–Si |
| 272.37 | A | 275.43 | 269.29 | 2.67 ± 0.11 | 0.94 | Si 73%, Ni 27%; stretches Ni–Si |
| 276.16 | A | 279.22 | 273.13 | 2.65 ± 0.09 | 0.92 | Si 73%, Ni 27%; stretches Ni–Si |
| 276.42 | A | 279.45 | 273.41 | 2.62 ± 0.09 | 0.91 | Si 73%, Ni 27%; stretches Ni–Si |
| 276.50 | A | 278.45 | 274.53 | 1.70 ± 0.08 | 0.59 | Si 73%, Ni 27%; stretches Ni–Si |
| 286.43 | A | 290.60 | 282.29 | 3.61 ± 0.13 | 1.21 | Si 64%, Ni 35%; stretches Ni–Si |
| 286.91 | A | 291.20 | 282.64 | 3.72 ± 0.14 | 1.24 | Si 62%, Ni 37%; stretches Ni–Si |
| 287.14 | A | 291.49 | 282.85 | 3.75 ± 0.12 | 1.25 | Si 57%, Ni 42%; stretches Ni–Si |
| 287.53 | A | 291.66 | 283.43 | 3.58 ± 0.12 | 1.19 | Si 59%, Ni 39%; stretches Ni–Si |
| 291.88 | A | 295.35 | 288.42 | 3.01 ± 0.11 | 0.99 | Si 94%; stretches Ni–Si |
| 292.18 | A | 295.53 | 288.85 | 2.90 ± 0.11 | 0.95 | Si 95%; stretches Ni–Si |
| 293.21 | A | 296.85 | 289.62 | 3.14 ± 0.10 | 1.03 | Si 94%; stretches Ni–Si |
| 293.51 | A | 297.01 | 290.04 | 3.03 ± 0.10 | 0.99 | Si 94%; stretches Ni–Si |
| 324.30 | A | 328.53 | 320.17 | 3.63 ± 0.10 | 1.07 | Si 78%, Ni 21%; stretches Ni–Si |
| 327.00 | A | 331.27 | 322.91 | 3.63 ± 0.07 | 1.07 | Si 77%, Ni 23%; stretches Ni–Si |
| 327.95 | A | 332.65 | 323.30 | 4.06 ± 0.14 | 1.19 | Si 76%, Ni 24%; stretches Ni–Si |
| 328.28 | A | 333.00 | 323.59 | 4.08 ± 0.14 | 1.19 | Si 76%, Ni 24%; stretches Ni–Si |
| 335.70 | A | 339.46 | 331.98 | 3.25 ± 0.11 | 0.93 | Si 85%; stretches Ni–Si |
| 335.88 | A | 339.66 | 332.14 | 3.27 ± 0.12 | 0.93 | Si 85%; stretches Ni–Si |
| 336.26 | A | 340.07 | 332.48 | 3.29 ± 0.11 | 0.94 | Si 84%, Ni 15%; stretches Ni–Si |
| 336.61 | A | 340.41 | 332.84 | 3.29 ± 0.11 | 0.94 | Si 85%; stretches Ni–Si |
| 344.99 | A | 349.02 | 340.92 | 3.52 ± 0.15 | 0.98 | Si 79%, Ni 21%; stretches Ni–Si |
| 346.76 | A | 350.52 | 343.02 | 3.26 ± 0.12 | 0.90 | Si 77%, Ni 23%; stretches Ni–Si |
| 346.85 | A | 350.69 | 343.02 | 3.33 ± 0.13 | 0.92 | Si 77%, Ni 23%; stretches Ni–Si |
| 348.15 | A | 351.10 | 345.13 | 2.59 ± 0.13 | 0.71 | Si 79%, Ni 21%; stretches Ni–Si |
| 350.65 | A | 355.35 | 345.95 | 4.08 ± 0.16 | 1.12 | Si 81%, Ni 19%; stretches Ni–Si |
| 351.14 | A | 355.81 | 346.48 | 4.05 ± 0.15 | 1.11 | Si 81%, Ni 19%; stretches Ni–Si |
| 353.37 | A | 358.11 | 348.63 | 4.11 ± 0.16 | 1.12 | Si 83%, Ni 17%; stretches Ni–Si |
| 353.64 | A | 358.36 | 348.94 | 4.09 ± 0.15 | 1.11 | Si 83%, Ni 17%; stretches Ni–Si |
| 360.98 | A | 366.88 | 355.07 | 5.12 ± 0.20 | 1.36 | Si 74%, Ni 25%; stretches Ni–Si |
| 363.52 | A | 369.41 | 357.65 | 5.10 ± 0.19 | 1.35 | Si 74%, Ni 25%; stretches Ni–Si |
| 363.84 | A | 369.86 | 357.85 | 5.22 ± 0.18 | 1.38 | Si 74%, Ni 26%; stretches Ni–Si |
| 366.96 | A | 372.17 | 361.83 | 4.49 ± 0.13 | 1.17 | Si 75%, Ni 25%; stretches Ni–Si |
| 369.80 | A | 374.53 | 365.10 | 4.09 ± 0.15 | 1.06 | Si 79%, Ni 21%; stretches Ni–Si |
| 370.19 | A | 374.91 | 365.48 | 4.09 ± 0.15 | 1.06 | Si 79%, Ni 21%; stretches Ni–Si |
| 372.06 | A | 376.75 | 367.38 | 4.07 ± 0.15 | 1.05 | Si 80%, Ni 20%; stretches Ni–Si |
| 372.42 | A | 377.11 | 367.75 | 4.06 ± 0.15 | 1.05 | Si 80%, Ni 20%; stretches Ni–Si |
| 376.48 | A | 380.93 | 372.00 | 3.88 ± 0.16 | 0.99 | Si 81%, Ni 19%; stretches Ni–Si |
| 377.49 | A | 382.03 | 372.95 | 3.94 ± 0.15 | 1.00 | Si 78%, Ni 22%; stretches Ni–Si |
| 377.73 | A | 382.22 | 373.25 | 3.89 ± 0.15 | 0.99 | Si 78%, Ni 22%; stretches Ni–Si |
| 377.96 | A | 382.46 | 373.45 | 3.91 ± 0.15 | 0.99 | Si 78%, Ni 22%; stretches Ni–Si |
| 378.83 | A | 383.69 | 374.00 | 4.21 ± 0.15 | 1.07 | Si 83%, Ni 17%; stretches Ni–Si |
| 379.12 | A | 383.97 | 374.29 | 4.20 ± 0.16 | 1.06 | Si 85%, Ni 15%; stretches Ni–Si |
| 382.17 | A | 387.09 | 377.29 | 4.25 ± 0.15 | 1.07 | Si 75%, Ni 24%; stretches Ni–Si |
| 382.31 | A | 387.22 | 377.42 | 4.25 ± 0.16 | 1.07 | Si 76%, Ni 23%; stretches Ni–Si |
| 383.50 | A | 389.39 | 377.66 | 5.09 ± 0.18 | 1.27 | Si 95%; stretches Ni–Si |
| 383.53 | A | 389.40 | 377.71 | 5.08 ± 0.17 | 1.27 | Si 95%; stretches Ni–Si |
| 383.60 | A | 389.49 | 377.72 | 5.11 ± 0.19 | 1.28 | Si 95%; stretches Ni–Si |
| 383.94 | A | 389.80 | 378.09 | 5.08 ± 0.19 | 1.27 | Si 95%; stretches Ni–Si |
| 391.43 | A | 397.97 | 384.93 | 5.66 ± 0.20 | 1.39 | Si 75%, Ni 25%; stretches Ni–Si |
| 391.55 | A | 398.09 | 385.04 | 5.67 ± 0.20 | 1.39 | Si 75%, Ni 25%; stretches Ni–Si |
| 391.65 | A | 398.20 | 385.13 | 5.68 ± 0.21 | 1.39 | Si 75%, Ni 25%; stretches Ni–Si |
| 392.17 | A | 398.76 | 385.60 | 5.72 ± 0.21 | 1.40 | Si 76%, Ni 24%; stretches Ni–Si |
| 394.45 | A | 398.90 | 390.03 | 3.85 ± 0.14 | 0.94 | Ni 89% |
| 394.49 | A | 399.00 | 390.01 | 3.90 ± 0.14 | 0.95 | Ni 88%; stretches Ni–Si |
| 394.91 | A | 399.45 | 390.40 | 3.93 ± 0.14 | 0.96 | Ni 84%, Si 16%; stretches Ni–Si |
| 394.94 | A | 399.49 | 390.41 | 3.94 ± 0.14 | 0.96 | Ni 84%, Si 15%; stretches Ni–Si |

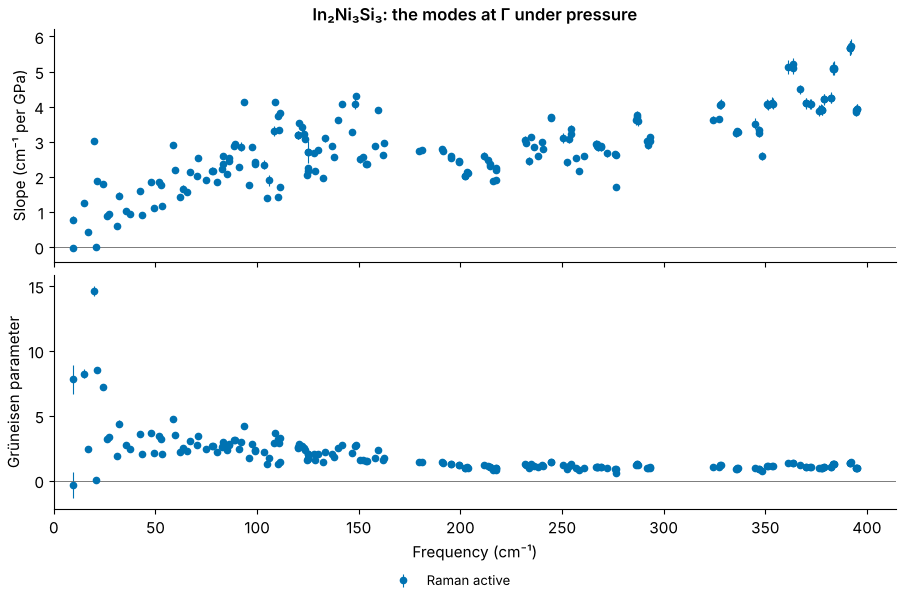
The slope with pressure (top) and the Grüneisen parameter (bottom) of each mode at Γ of polymorph S3 of In2Ni3Si3. An error bar is half the difference between the slopes from squeezing and from stretching.

The error bars are numerical, and rounded up. They leave out the functional's own error, which is usually the larger, and all effects of temperature.

```
Our DFT code, r²SCAN+rVV10, the stress and forces of a strained cell: 64 atoms (P1 at rest), 10×8×1 k-points, 500 eV, 35 s (median of 12 runs) on one NVIDIA H100 GPU
Our DFT code, r²SCAN+rVV10, the forces in the squeezed cell: 64 atoms (P1 at rest), 9×8×1 k-points, 500 eV, 10 s (median of 385 runs) on one NVIDIA H100 GPU
Our DFT code, r²SCAN+rVV10, the forces in the stretched cell: 64 atoms (P1 at rest), 9×8×1 k-points, 500 eV, 10 s (median of 385 runs) on one NVIDIA H100 GPU
```
